# Simulated properties of Al5Bi2Cl21, polymorph F1 (part 5 of 7)

The nominal charges in Al5Bi2Cl21 are Al +3, Bi +3 and Cl -1. A structure search gave the polymorphs and their orderings their names. “The learned potential” is the interatomic potential of that search. Our DFT code, like VASP, is a plane-wave DFT code. These logs supplement a report on the compound, whose other calculations supply the inputs that aren't derived here.

F1-1, one ordering of polymorph F1, as relaxed in r²SCAN+rVV10 with no U, in fractional coordinates:
P1; a 10.136, b 10.767, c 13.074, α 87.6, β 89.6, γ 76.0
Al 0.271 0.934 0.327
Al 0.163 0.342 0.819
Al 0.749 0.064 0.683
Al 0.123 0.524 0.596
Al 0.384 0.376 0.007
Al 0.305 0.751 0.549
Al 0.713 0.244 0.456
Al 0.575 0.598 0.980
Al 0.976 0.118 0.862
Al 0.896 0.473 0.419
Bi 0.549 0.813 0.743
Bi 0.477 0.171 0.251
Bi 0.809 0.668 0.176
Bi 0.017 0.935 0.118
Cl 0.920 0.429 0.245
Cl 0.951 0.177 0.031
Cl 0.223 0.156 0.293
Cl 0.740 0.194 0.286
Cl 0.613 0.378 0.010
Cl 0.153 0.390 0.991
Cl 0.189 0.308 0.645
Cl 0.254 0.968 0.502
Cl 0.520 0.066 0.687
Cl 0.980 0.063 0.692
Cl 0.941 0.255 0.460
Cl 0.481 0.252 0.442
Cl 0.441 0.158 0.042
Cl 0.519 0.819 0.952
Cl 0.749 0.930 0.125
Cl 0.287 0.898 0.153
Cl 0.205 0.122 0.855
Cl 0.746 0.118 0.853
Cl 0.769 0.028 0.508
Cl 0.829 0.692 0.381
Cl 0.077 0.743 0.554
Cl 0.538 0.739 0.552
Cl 0.503 0.925 0.326
Cl 0.039 0.948 0.325
Cl 0.041 0.902 0.914
Cl 0.103 0.559 0.770
Cl 0.347 0.597 0.973
Cl 0.807 0.588 0.984
Cl 0.807 0.845 0.722
Cl 0.286 0.807 0.719
Cl 0.319 0.717 0.373
Cl 0.358 0.412 0.182
Cl 0.669 0.464 0.419
Cl 0.125 0.471 0.425
Cl 0.070 0.679 0.143
Cl 0.558 0.628 0.156
Cl 0.603 0.564 0.805
Cl 0.688 0.281 0.630
Cl 0.936 0.335 0.817
Cl 0.392 0.338 0.833
Cl 0.350 0.533 0.589
Cl 0.893 0.525 0.591
Al has 6 Cl at 2.30–2.35 Å; Bi has 6 Cl at 2.67–2.79 Å.
By those neighbours, the Al polyhedra share edges with one another and form isolated groups; the Bi polyhedra share edges with one another and form isolated groups. All the bonds between cations and anions together form sheets.

F1-3, an ordering of polymorph F1, as relaxed in r²SCAN+rVV10 with no U, in fractional coordinates:
P1; a 10.158, b 10.767, c 13.055, α 87.5, β 89.7, γ 76.0
Al 0.279 0.968 0.303
Al 0.144 0.323 0.824
Al 0.557 0.831 0.730
Al 0.469 0.191 0.274
Al 0.844 0.651 0.192
Al 0.737 0.056 0.677
Al 0.106 0.507 0.598
Al 0.694 0.238 0.454
Al 0.961 0.096 0.861
Al 0.880 0.465 0.414
Bi 0.047 0.886 0.104
Bi 0.383 0.381 0.027
Bi 0.308 0.757 0.543
Bi 0.588 0.651 0.984
Cl 0.895 0.433 0.238
Cl 0.938 0.129 0.037
Cl 0.240 0.187 0.270
Cl 0.698 0.188 0.283
Cl 0.643 0.394 0.002
Cl 0.124 0.366 0.997
Cl 0.163 0.290 0.649
Cl 0.244 0.006 0.477
Cl 0.510 0.046 0.678
Cl 0.966 0.054 0.686
Cl 0.921 0.246 0.448
Cl 0.465 0.239 0.445
Cl 0.498 0.142 0.101
Cl 0.539 0.893 0.899
Cl 0.794 0.873 0.155
Cl 0.302 0.927 0.129
Cl 0.187 0.104 0.860
Cl 0.730 0.108 0.849
Cl 0.759 0.021 0.503
Cl 0.827 0.682 0.367
Cl 0.051 0.726 0.562
Cl 0.570 0.767 0.561
Cl 0.506 0.972 0.315
Cl 0.047 0.979 0.291
Cl 0.022 0.878 0.895
Cl 0.085 0.540 0.775
Cl 0.317 0.641 0.986
Cl 0.855 0.618 0.015
Cl 0.782 0.838 0.721
Cl 0.328 0.831 0.736
Cl 0.330 0.747 0.336
Cl 0.404 0.409 0.233
Cl 0.651 0.459 0.419
Cl 0.112 0.456 0.427
Cl 0.073 0.641 0.190
Cl 0.614 0.663 0.190
Cl 0.622 0.615 0.782
Cl 0.674 0.272 0.628
Cl 0.917 0.316 0.825
Cl 0.375 0.315 0.831
Cl 0.335 0.503 0.596
Cl 0.876 0.511 0.586
Al has 6 Cl at 2.30–2.35 Å; Bi has 6 Cl at 2.68–2.78 Å.
By those neighbours, the Al polyhedra share edges with one another and form isolated groups; the Bi polyhedra share edges with one another and form isolated groups. All the bonds between cations and anions together form sheets.

F1-28, an ordering of polymorph F1, as relaxed in r²SCAN+rVV10 with no U, in fractional coordinates:
P1; a 10.196, b 10.866, c 12.943, α 86.5, β 89.3, γ 75.5
Al 0.241 0.943 0.295
Al 0.754 0.061 0.697
Al 0.700 0.244 0.465
Al 0.606 0.618 0.985
Al 0.972 0.078 0.894
Al 0.873 0.472 0.394
Al 0.828 0.662 0.168
Al 0.009 0.890 0.122
Al 0.424 0.397 0.030
Al 0.306 0.779 0.532
Bi 0.183 0.314 0.846
Bi 0.554 0.814 0.733
Bi 0.435 0.198 0.275
Bi 0.126 0.523 0.585
Cl 0.885 0.443 0.218
Cl 0.944 0.105 0.071
Cl 0.180 0.157 0.249
Cl 0.701 0.181 0.294
Cl 0.650 0.401 0.031
Cl 0.195 0.398 0.037
Cl 0.193 0.269 0.643
Cl 0.233 0.991 0.470
Cl 0.524 0.068 0.704
Cl 0.982 0.050 0.716
Cl 0.924 0.255 0.443
Cl 0.472 0.254 0.477
Cl 0.487 0.178 0.073
Cl 0.541 0.835 0.940
Cl 0.783 0.882 0.133
Cl 0.240 0.882 0.128
Cl 0.203 0.063 0.897
Cl 0.742 0.094 0.873
Cl 0.770 0.030 0.521
Cl 0.811 0.689 0.344
Cl 0.078 0.774 0.540
Cl 0.533 0.786 0.526
Cl 0.471 0.943 0.283
Cl 0.013 0.937 0.295
Cl 0.021 0.861 0.944
Cl 0.086 0.564 0.788
Cl 0.379 0.613 0.984
Cl 0.835 0.615 0.996
Cl 0.810 0.839 0.727
Cl 0.286 0.835 0.702
Cl 0.313 0.731 0.359
Cl 0.402 0.444 0.204
Cl 0.650 0.460 0.410
Cl 0.105 0.461 0.387
Cl 0.054 0.672 0.161
Cl 0.599 0.667 0.158
Cl 0.637 0.570 0.813
Cl 0.702 0.278 0.643
Cl 0.925 0.299 0.865
Cl 0.439 0.348 0.857
Cl 0.379 0.564 0.583
Cl 0.862 0.530 0.566
Al has 6 Cl at 2.30–2.36 Å; Bi has 6 Cl at 2.67–2.77 Å.
By those neighbours, the Al polyhedra share edges with one another and form chains; the Bi polyhedra share edges with one another and form isolated groups. All the bonds between cations and anions together form sheets.

A calculation below may use another cell or other axes, or relax the structure again.

## The vibrations under pressure: polymorph F1 of Al5Bi2Cl21

### Ordering F1-28 (P1)

It stands for 11% of the polymorph at 300 K. Its modes are its own, so what follows isn't averaged with other orderings.

The modes are from r²SCAN+rVV10, in our DFT code.

Pressure shortens bonds and usually raises their frequencies, and a mode that falls instead may point to a coming distortion. The elastic constants and the atoms' shifts under strain, from strained cells, gave the cell and the atoms for a small pressure of each sign. Each of those cells then had its force constants calculated as the relaxed one had, by displacements of 0.015 Å in r²SCAN+rVV10, in our DFT code.

### The squeezed cell

Its vectors, as rows in Å, are:

```
10.1532   0.0246   0.0082
 2.7335  10.4769  -0.0091
 0.1632   0.7621  12.8972
```

It returned this stress in GPa, positive in tension:

```
-0.1965   0.0011   0.0011
 0.0011  -0.1969  -0.0023
 0.0011  -0.0023  -0.1951
```

So its pressure is +0.1962 GPa from the relaxed cell's -0.0001, at a volume -1.20% from it. The largest force left on an atom is 5.4 meV/Å. Its displaced cells returned these forces in eV/Å, with the shifts in Å:

```
at rest
Al1 0.00061 0.00120 0.00023
Al2 0.00079 -0.00023 -0.00063
Al3 0.00092 -0.00017 0.00014
Al4 -0.00157 -0.00026 -0.00104
Al5 -0.00036 0.00046 -0.00092
Al6 -0.00062 -0.00042 0.00080
Al7 -0.00105 -0.00006 -0.00012
Al8 -0.00062 0.00008 0.00015
Al9 0.00057 0.00058 -0.00015
Al10 0.00181 -0.00010 0.00250
Bi1 0.00021 -0.00005 -0.00374
Bi2 -0.00082 -0.00148 0.00095
Bi3 -0.00035 0.00139 -0.00060
Bi4 0.00117 -0.00362 0.00383
Cl1 -0.00032 0.00035 -0.00059
Cl2 0.00043 -0.00065 -0.00045
Cl3 0.00196 -0.00152 -0.00037
Cl4 -0.00166 0.00053 0.00037
Cl5 -0.00076 0.00029 0.00066
Cl6 0.00059 -0.00098 -0.00106
Cl7 -0.00063 0.00380 0.00056
Cl8 -0.00003 -0.00194 -0.00056
Cl9 -0.00038 -0.00063 -0.00038
Cl10 -0.00133 0.00044 0.00082
Cl11 -0.00080 0.00128 0.00005
Cl12 -0.00037 -0.00060 0.00018
Cl13 -0.00021 0.00028 0.00015
Cl14 0.00097 -0.00128 -0.00057
Cl15 0.00105 -0.00066 -0.00043
Cl16 -0.00036 0.00021 0.00047
Cl17 -0.00096 0.00159 0.00114
Cl18 0.00103 -0.00087 0.00024
Cl19 0.00003 0.00062 0.00051
Cl20 -0.00005 -0.00025 -0.00039
Cl21 0.00054 -0.00086 -0.00020
Cl22 -0.00120 0.00081 -0.00044
Cl23 -0.00043 0.00095 0.00037
Cl24 0.00042 -0.00021 -0.00061
Cl25 0.00010 0.00044 0.00006
Cl26 -0.00010 -0.00004 -0.00084
Cl27 0.00046 -0.00081 -0.00034
Cl28 0.00035 0.00059 0.00052
Cl29 -0.00031 0.00098 0.00022
Cl30 0.00173 -0.00043 -0.00102
Cl31 -0.00092 0.00057 0.00024
Cl32 0.00029 -0.00157 -0.00025
Cl33 0.00117 -0.00045 -0.00038
Cl34 -0.00062 0.00056 -0.00063
Cl35 -0.00011 0.00123 0.00021
Cl36 0.00074 -0.00040 -0.00063
Cl37 -0.00064 0.00089 0.00066
Cl38 0.00023 -0.00093 -0.00021
Cl39 0.00026 -0.00093 0.00018
Cl40 -0.00044 0.00125 0.00118
Cl41 -0.00109 0.00141 0.00037
Cl42 0.00071 -0.00041 -0.00024

Al1 moved by 0.01500 0.00004 0.00001
Al1 -0.13721 -0.00300 -0.00806
Al2 0.00125 -0.00045 -0.00083
Al3 0.00439 -0.00115 0.00059
Al4 -0.00096 -0.00015 -0.00269
Al5 -0.00048 0.00079 0.00315
Al6 -0.00046 -0.00069 0.00085
Al7 0.00489 0.00210 -0.00025
Al8 0.00446 0.01014 0.03305
Al9 -0.00001 0.00258 -0.00405
Al10 -0.00232 -0.00060 0.00469
Bi1 -0.00151 -0.00093 -0.00416
Bi2 -0.00017 -0.00079 0.00317
Bi3 0.00618 0.03766 -0.00453
Bi4 0.00038 -0.00146 0.00393
Cl1 -0.00077 -0.00015 -0.00049
Cl2 0.00061 0.00057 -0.00574
Cl3 0.01618 -0.00484 0.00183
Cl4 -0.00407 -0.00015 -0.00022
Cl5 -0.00138 0.00000 0.00123
Cl6 0.00171 -0.00109 -0.00062
Cl7 -0.00054 0.00333 0.00078
Cl8 0.00896 -0.00114 0.00050
Cl9 -0.00093 -0.00080 -0.00035
Cl10 -0.00148 0.00047 0.00054
Cl11 -0.00134 0.00194 -0.00047
Cl12 -0.00268 -0.00091 -0.00174
Cl13 -0.00034 -0.00203 0.00182
Cl14 0.00094 -0.00141 -0.00138
Cl15 -0.00519 -0.00302 -0.00277
Cl16 0.01413 -0.00023 -0.00038
Cl17 -0.00017 0.00210 0.00060
Cl18 0.00043 -0.00091 -0.00056
Cl19 -0.00014 0.00114 0.00076
Cl20 -0.00035 -0.00091 -0.00008
Cl21 0.00209 -0.00210 -0.00040
Cl22 -0.00051 0.00045 -0.00196
Cl23 0.04529 -0.01899 -0.00228
Cl24 0.04652 -0.00295 -0.01742
Cl25 0.00062 0.00019 -0.00032
Cl26 -0.00004 -0.00005 -0.00088
Cl27 0.00059 -0.00159 0.00057
Cl28 -0.00109 0.00029 0.00037
Cl29 -0.00073 0.00081 0.00026
Cl30 0.00207 -0.00055 -0.00117
Cl31 0.00701 -0.00239 0.00092
Cl32 -0.00114 -0.00861 0.00482
Cl33 0.00023 -0.00061 -0.00031
Cl34 -0.00020 0.00053 -0.00080
Cl35 -0.00234 -0.00243 -0.00152
Cl36 -0.00079 -0.00051 0.00035
Cl37 -0.00077 0.00095 0.00061
Cl38 -0.00020 -0.00052 -0.00047
Cl39 0.00089 -0.00008 -0.00062
Cl40 0.00019 0.00103 0.00206
Cl41 -0.00046 0.00141 0.00015
Cl42 0.00081 -0.00030 -0.00007

Al1 moved by -0.01500 -0.00004 -0.00001
Al1 0.13857 0.00556 0.00907
Al2 0.00034 -0.00002 -0.00043
Al3 -0.00254 0.00082 -0.00030
Al4 -0.00219 -0.00036 0.00058
Al5 -0.00023 0.00011 -0.00501
Al6 -0.00077 -0.00016 0.00077
Al7 -0.00699 -0.00225 0.00000
Al8 -0.00566 -0.01007 -0.03308
Al9 0.00113 -0.00141 0.00373
Al10 0.00592 0.00047 0.00018
Bi1 0.00193 0.00083 -0.00334
Bi2 -0.00149 -0.00216 -0.00127
Bi3 -0.00688 -0.03460 0.00331
Bi4 0.00198 -0.00579 0.00372
Cl1 0.00012 0.00085 -0.00069
Cl2 0.00024 -0.00187 0.00490
Cl3 -0.01214 0.00121 -0.00239
Cl4 0.00080 0.00121 0.00096
Cl5 -0.00014 0.00057 0.00010
Cl6 -0.00051 -0.00087 -0.00150
Cl7 -0.00073 0.00427 0.00034
Cl8 -0.00905 -0.00292 -0.00210
Cl9 0.00016 -0.00046 -0.00041
Cl10 -0.00118 0.00041 0.00110
Cl11 -0.00026 0.00062 0.00056
Cl12 0.00194 -0.00030 0.00209
Cl13 -0.00008 0.00258 -0.00153
Cl14 0.00100 -0.00115 0.00023
Cl15 0.00729 0.00171 0.00192
Cl16 -0.01488 0.00085 0.00186
Cl17 -0.00176 0.00110 0.00168
Cl18 0.00162 -0.00083 0.00104
Cl19 0.00020 0.00010 0.00025
Cl20 0.00026 0.00044 -0.00070
Cl21 -0.00104 0.00037 0.00001
Cl22 -0.00185 0.00118 0.00108
Cl23 -0.04066 0.02078 0.00264
Cl24 -0.05133 0.00240 0.01632
Cl25 -0.00043 0.00070 0.00044
Cl26 -0.00016 -0.00003 -0.00080
Cl27 0.00034 -0.00003 -0.00125
Cl28 0.00178 0.00090 0.00067
Cl29 0.00011 0.00115 0.00019
Cl30 0.00140 -0.00033 -0.00085
Cl31 -0.00892 0.00401 -0.00057
Cl32 0.00171 0.00542 -0.00527
Cl33 0.00210 -0.00029 -0.00045
Cl34 -0.00104 0.00060 -0.00046
Cl35 0.00212 0.00492 0.00197
Cl36 0.00227 -0.00028 -0.00160
Cl37 -0.00050 0.00083 0.00073
Cl38 0.00066 -0.00134 0.00005
Cl39 -0.00038 -0.00178 0.00098
Cl40 -0.00107 0.00147 0.00031
Cl41 -0.00172 0.00139 0.00062
Cl42 0.00060 -0.00052 -0.00042

Al1 moved by 0.00379 0.01451 -0.00001
Al1 -0.03803 -0.15033 -0.00073
Al2 0.00073 -0.00120 -0.00005
Al3 0.00152 0.00138 0.00314
Al4 -0.00145 0.00143 -0.00089
Al5 0.00026 -0.00116 -0.00019
Al6 -0.00126 0.00287 0.00207
Al7 0.00121 0.00204 -0.00125
Al8 0.01197 -0.00106 0.00970
Al9 0.00205 0.00436 -0.00222
Al10 0.00003 -0.01977 -0.02352
Bi1 -0.00085 -0.00095 -0.00629
Bi2 -0.00024 -0.00241 -0.00033
Bi3 0.03482 0.01730 0.00115
Bi4 0.00603 0.00194 0.00319
Cl1 -0.00064 -0.00198 -0.00042
Cl2 -0.00066 0.00222 -0.00176
Cl3 -0.01317 0.05412 -0.01729
Cl4 -0.01016 0.00051 -0.00211
Cl5 -0.00113 -0.00082 0.00103
Cl6 0.00025 -0.00129 0.00077
Cl7 -0.00061 0.00265 0.00132
Cl8 0.00214 0.02198 0.01149
Cl9 -0.00030 -0.00001 -0.00050
Cl10 -0.00152 0.00064 0.00048
Cl11 -0.00003 -0.00018 -0.00030
Cl12 -0.00190 -0.00177 -0.00262
Cl13 -0.00121 -0.00151 0.00283
Cl14 0.00096 -0.00140 -0.00033
Cl15 -0.00083 -0.00052 -0.00088
Cl16 -0.00119 0.01399 0.01703
Cl17 -0.00066 0.00273 0.00068
Cl18 0.00086 -0.00061 0.00022
Cl19 0.00001 0.00142 -0.00038
Cl20 -0.00010 -0.00101 -0.00041
Cl21 -0.00180 -0.00077 0.00246
Cl22 0.00082 0.00270 0.00245
Cl23 0.00700 0.00918 0.00021
Cl24 0.01218 0.00736 -0.00313
Cl25 -0.00098 0.00145 -0.00155
Cl26 -0.00012 -0.00044 -0.00052
Cl27 0.00023 -0.00188 0.00032
Cl28 0.00011 0.00013 0.00021
Cl29 -0.00046 0.00149 0.00012
Cl30 0.00117 0.00107 -0.00275
Cl31 -0.00020 0.04821 0.00425
Cl32 -0.00016 -0.00561 0.00156
Cl33 0.00145 -0.00222 -0.00022
Cl34 -0.00132 -0.00085 -0.00216
Cl35 -0.00299 0.00005 0.00028
Cl36 0.00125 -0.00066 -0.00039
Cl37 -0.00066 0.00075 0.00074
Cl38 0.00011 -0.00085 -0.00100
Cl39 0.00045 -0.00063 0.00003
Cl40 -0.00036 0.00090 0.00223
Cl41 -0.00240 -0.00210 0.00514
Cl42 -0.00020 -0.00090 -0.00092

Al1 moved by -0.00379 -0.01451 0.00001
Al1 0.03901 0.15117 0.00154
Al2 0.00086 0.00073 -0.00121
Al3 0.00032 -0.00174 -0.00284
Al4 -0.00171 -0.00194 -0.00121
Al5 -0.00099 0.00206 -0.00165
Al6 0.00002 -0.00369 -0.00046
Al7 -0.00331 -0.00214 0.00100
Al8 -0.01317 0.00128 -0.00936
Al9 -0.00091 -0.00318 0.00192
Al10 0.00362 0.01972 0.02869
Bi1 0.00127 0.00084 -0.00120
Bi2 -0.00141 -0.00053 0.00224
Bi3 -0.03524 -0.01446 -0.00235
Bi4 -0.00370 -0.00920 0.00448
Cl1 -0.00001 0.00267 -0.00075
Cl2 0.00153 -0.00351 0.00087
Cl3 0.01675 -0.05180 0.01492
Cl4 0.00682 0.00055 0.00284
Cl5 -0.00039 0.00139 0.00029
Cl6 0.00094 -0.00068 -0.00289
Cl7 -0.00066 0.00496 -0.00020
Cl8 -0.00223 -0.02600 -0.01262
Cl9 -0.00047 -0.00126 -0.00026
Cl10 -0.00114 0.00024 0.00116
Cl11 -0.00157 0.00275 0.00038
Cl12 0.00117 0.00056 0.00298
Cl13 0.00078 0.00208 -0.00254
Cl14 0.00098 -0.00116 -0.00082
Cl15 0.00291 -0.00083 0.00001
Cl16 0.00046 -0.01347 -0.01636
Cl17 -0.00126 0.00046 0.00160
Cl18 0.00119 -0.00113 0.00025
Cl19 0.00005 -0.00017 0.00140
Cl20 0.00001 0.00050 -0.00036
Cl21 0.00291 -0.00096 -0.00288
Cl22 -0.00325 -0.00110 -0.00337
Cl23 -0.00801 -0.00725 0.00055
Cl24 -0.01131 -0.00767 0.00186
Cl25 0.00117 -0.00055 0.00166
Cl26 -0.00008 0.00035 -0.00117
Cl27 0.00069 0.00026 -0.00100
Cl28 0.00058 0.00106 0.00083
Cl29 -0.00016 0.00047 0.00032
Cl30 0.00229 -0.00194 0.00071
Cl31 -0.00120 -0.05118 -0.00228
Cl32 0.00074 0.00249 -0.00204
Cl33 0.00088 0.00132 -0.00053
Cl34 0.00009 0.00196 0.00089
Cl35 0.00277 0.00238 0.00014
Cl36 0.00024 -0.00014 -0.00087
Cl37 -0.00061 0.00103 0.00059
Cl38 0.00036 -0.00100 0.00058
Cl39 0.00007 -0.00123 0.00032
Cl40 -0.00051 0.00160 0.00014
Cl41 0.00023 0.00493 -0.00440
Cl42 0.00162 0.00008 0.00044

Al1 moved by 0.00019 0.00088 0.01497
Al1 -0.00958 -0.00667 -0.16090
Al2 0.00107 0.00043 0.00123
Al3 0.00001 -0.00105 -0.00182
Al4 -0.00326 -0.00006 0.00133
Al5 0.00103 -0.00239 0.00645
Al6 -0.00018 0.00110 -0.00293
Al7 0.00142 0.00009 -0.00153
Al8 0.03274 -0.00051 -0.00165
Al9 0.00107 0.00194 -0.00025
Al10 0.00472 -0.02921 0.02164
Bi1 -0.00018 -0.00269 0.00260
Bi2 0.00414 -0.00208 0.01069
Bi3 -0.00591 -0.00040 -0.00753
Bi4 -0.00099 -0.00865 0.00562
Cl1 -0.00060 -0.00033 0.00108
Cl2 -0.00187 0.00192 -0.00242
Cl3 0.00726 -0.01171 0.01381
Cl4 0.00060 0.00117 0.00217
Cl5 -0.00042 0.00012 0.00043
Cl6 0.00019 -0.00171 -0.00241
Cl7 -0.00070 0.00442 -0.00281
Cl8 -0.00042 0.02365 0.04556
Cl9 -0.00121 -0.00078 -0.00073
Cl10 -0.00153 0.00036 -0.00134
Cl11 -0.00053 0.00101 0.00070
Cl12 -0.00078 -0.00006 0.00226
Cl13 -0.00030 0.00098 0.00081
Cl14 0.00112 -0.00136 -0.00428
Cl15 0.00071 -0.00032 0.00068
Cl16 -0.01331 0.01800 0.05569
Cl17 -0.00041 0.00399 -0.00045
Cl18 0.00041 -0.00089 -0.00196
Cl19 0.00004 0.00026 0.00084
Cl20 -0.00031 -0.00064 0.00156
Cl21 0.00407 0.00426 -0.00191
Cl22 -0.00635 0.00262 -0.00488
Cl23 -0.00215 0.00267 0.01017
Cl24 -0.00340 0.00262 0.01621
Cl25 -0.00267 0.00158 -0.00521
Cl26 -0.00012 0.00118 -0.00276
Cl27 0.00138 -0.00229 -0.00027
Cl28 -0.00021 0.00035 -0.00021
Cl29 -0.00150 0.00050 -0.00012
Cl30 -0.00077 0.00113 -0.00694
Cl31 -0.00033 -0.00448 0.01409
Cl32 0.00013 -0.00102 0.00035
Cl33 0.00120 -0.00061 0.00011
Cl34 -0.00006 0.00106 0.00076
Cl35 -0.00515 -0.00109 0.00126
Cl36 0.00152 0.00004 -0.00067
Cl37 -0.00054 0.00161 -0.00142
Cl38 0.00028 -0.00090 -0.00061
Cl39 0.00048 -0.00030 -0.00066
Cl40 -0.00057 0.00065 0.00012
Cl41 -0.00059 0.00278 0.00002
Cl42 0.00133 -0.00031 0.00040

Al1 moved by -0.00019 -0.00088 -0.01497
Al1 0.01123 0.01009 0.16127
Al2 0.00051 -0.00089 -0.00251
Al3 0.00183 0.00070 0.00207
Al4 0.00012 -0.00047 -0.00340
Al5 -0.00177 0.00331 -0.00830
Al6 -0.00106 -0.00193 0.00453
Al7 -0.00354 -0.00021 0.00129
Al8 -0.03429 0.00068 0.00203
Al9 0.00006 -0.00079 -0.00002
Al10 -0.00107 0.02867 -0.01648
Bi1 0.00061 0.00261 -0.01008
Bi2 -0.00577 -0.00087 -0.00877
Bi3 0.00512 0.00306 0.00634
Bi4 0.00334 0.00138 0.00201
Cl1 -0.00004 0.00103 -0.00225
Cl2 0.00277 -0.00324 0.00153
Cl3 -0.00330 0.00841 -0.01431
Cl4 -0.00388 -0.00010 -0.00141
Cl5 -0.00110 0.00046 0.00088
Cl6 0.00099 -0.00026 0.00027
Cl7 -0.00057 0.00318 0.00392
Cl8 0.00052 -0.02586 -0.04153
Cl9 0.00044 -0.00049 -0.00003
Cl10 -0.00113 0.00051 0.00297
Cl11 -0.00106 0.00155 -0.00061
Cl12 0.00005 -0.00115 -0.00187
Cl13 -0.00013 -0.00041 -0.00054
Cl14 0.00081 -0.00119 0.00314
Cl15 0.00139 -0.00101 -0.00154
Cl16 0.01221 -0.01973 -0.06018
Cl17 -0.00151 -0.00082 0.00274
Cl18 0.00164 -0.00086 0.00243
Cl19 0.00002 0.00098 0.00019
Cl20 0.00021 0.00014 -0.00233
Cl21 -0.00296 -0.00593 0.00151
Cl22 0.00392 -0.00096 0.00399
Cl23 0.00080 -0.00072 -0.00937
Cl24 0.00477 -0.00304 -0.01751
Cl25 0.00287 -0.00069 0.00533
Cl26 -0.00008 -0.00127 0.00108
Cl27 -0.00047 0.00070 -0.00042
Cl28 0.00091 0.00084 0.00124
Cl29 0.00087 0.00146 0.00056
Cl30 0.00422 -0.00200 0.00490
Cl31 -0.00152 0.00567 -0.01364
Cl32 0.00045 -0.00208 -0.00087
Cl33 0.00113 -0.00029 -0.00086
Cl34 -0.00117 0.00007 -0.00201
Cl35 0.00498 0.00356 -0.00085
Cl36 -0.00004 -0.00084 -0.00060
Cl37 -0.00074 0.00018 0.00275
Cl38 0.00018 -0.00096 0.00020
Cl39 0.00004 -0.00157 0.00101
Cl40 -0.00031 0.00185 0.00224
Cl41 -0.00158 0.00003 0.00074
Cl42 0.00010 -0.00051 -0.00087

Al2 moved by 0.01500 0.00004 0.00001
Al1 0.00107 0.00102 0.00052
Al2 -0.15261 -0.00243 -0.00701
Al3 -0.00261 0.00012 -0.00067
Al4 -0.00190 0.00115 -0.00462
Al5 -0.00121 0.00753 0.03306
Al6 -0.00079 0.00099 0.00088
Al7 -0.00211 -0.00038 -0.00038
Al8 -0.00066 0.00060 0.00338
Al9 0.00125 0.00096 -0.00150
Al10 0.00588 -0.00043 0.00262
Bi1 0.00883 0.00265 -0.00496
Bi2 0.00523 0.03421 -0.00582
Bi3 0.00003 0.00204 0.00106
Bi4 0.00123 -0.00454 0.00394
Cl1 -0.00023 0.00005 -0.00034
Cl2 0.00123 -0.00089 -0.00039
Cl3 0.00164 -0.00159 -0.00038
Cl4 -0.00136 0.00016 0.00068
Cl5 -0.00078 -0.00029 0.00149
Cl6 -0.00025 -0.00119 -0.00113
Cl7 -0.00195 0.00413 0.00066
Cl8 -0.00026 -0.00152 -0.00057
Cl9 0.04333 -0.02051 0.00263
Cl10 0.06372 -0.00434 -0.01154
Cl11 -0.00016 0.00051 -0.00008
Cl12 0.00077 -0.00093 -0.00075
Cl13 -0.00018 0.00007 -0.00036
Cl14 0.00094 -0.00288 0.00085
Cl15 0.00174 -0.00035 -0.00079
Cl16 -0.00083 0.00011 -0.00017
Cl17 -0.00763 -0.00049 -0.00185
Cl18 0.01657 -0.00261 -0.00567
Cl19 0.00913 0.00049 0.00043
Cl20 0.00008 -0.00028 -0.00051
Cl21 0.00003 -0.00005 -0.00058
Cl22 -0.00358 0.00011 -0.00259
Cl23 -0.00083 0.00090 0.00031
Cl24 0.00032 -0.00023 -0.00090
Cl25 0.00035 0.00132 -0.00462
Cl26 -0.00008 -0.00106 -0.00042
Cl27 -0.00014 -0.00102 0.00014
Cl28 0.00123 0.00051 0.00113
Cl29 0.01239 -0.00194 0.00080
Cl30 -0.00171 -0.00052 -0.00142
Cl31 -0.00142 0.00077 -0.00007
Cl32 0.00018 -0.00162 -0.00029
Cl33 0.00165 -0.00083 -0.00020
Cl34 -0.00070 0.00053 -0.00058
Cl35 0.00030 0.00178 -0.00035
Cl36 0.00119 -0.00060 0.00003
Cl37 0.00041 -0.00585 0.00601
Cl38 0.00844 -0.00039 0.00064
Cl39 -0.00211 -0.00517 -0.00186
Cl40 -0.00230 0.00131 0.00219
Cl41 -0.00175 0.00127 0.00043
Cl42 0.00103 -0.00042 -0.00049

Al2 moved by -0.01500 -0.00004 -0.00001
Al1 0.00015 0.00139 -0.00006
Al2 0.15381 0.00224 0.00461
Al3 0.00449 -0.00054 0.00108
Al4 -0.00124 -0.00167 0.00255
Al5 0.00041 -0.00656 -0.03457
Al6 -0.00047 -0.00184 0.00073
Al7 0.00001 0.00026 0.00014
Al8 -0.00058 -0.00042 -0.00305
Al9 -0.00010 0.00019 0.00122
Al10 -0.00227 0.00022 0.00238
Bi1 -0.00840 -0.00272 -0.00252
Bi2 -0.00685 -0.03745 0.00778
Bi3 -0.00070 0.00074 -0.00225
Bi4 0.00110 -0.00269 0.00370
Cl1 -0.00042 0.00064 -0.00084
Cl2 -0.00035 -0.00042 -0.00050
Cl3 0.00227 -0.00145 -0.00035
Cl4 -0.00197 0.00091 0.00004
Cl5 -0.00074 0.00087 -0.00019
Cl6 0.00144 -0.00078 -0.00100
Cl7 0.00068 0.00345 0.00046
Cl8 0.00020 -0.00236 -0.00054
Cl9 -0.04987 0.01953 -0.00316
Cl10 -0.06012 0.00490 0.01372
Cl11 -0.00142 0.00206 0.00016
Cl12 -0.00154 -0.00028 0.00112
Cl13 -0.00025 0.00050 0.00065
Cl14 0.00099 0.00033 -0.00199
Cl15 0.00036 -0.00098 -0.00006
Cl16 0.00011 0.00031 0.00110
Cl17 0.00569 0.00367 0.00412
Cl18 -0.01442 0.00073 0.00557
Cl19 -0.00909 0.00090 0.00112
Cl20 -0.00017 -0.00021 -0.00026
Cl21 0.00106 -0.00167 0.00019
Cl22 0.00118 0.00152 0.00173
Cl23 -0.00004 0.00100 0.00044
Cl24 0.00053 -0.00019 -0.00032
Cl25 -0.00014 -0.00043 0.00470
Cl26 -0.00012 0.00096 -0.00126
Cl27 0.00106 -0.00059 -0.00084
Cl28 -0.00054 0.00068 -0.00010
Cl29 -0.01311 0.00438 -0.00043
Cl30 0.00513 -0.00034 -0.00062
Cl31 -0.00042 0.00038 0.00056
Cl32 0.00039 -0.00152 -0.00020
Cl33 0.00069 -0.00006 -0.00058
Cl34 -0.00052 0.00060 -0.00068
Cl35 -0.00052 0.00067 0.00077
Cl36 0.00030 -0.00021 -0.00130
Cl37 -0.00169 0.00768 -0.00472
Cl38 -0.00800 -0.00196 -0.00095
Cl39 0.00262 0.00328 0.00218
Cl40 0.00142 0.00118 0.00016
Cl41 -0.00042 0.00155 0.00032
Cl42 0.00041 -0.00040 0.00001

Al2 moved by 0.00379 0.01451 -0.00001
Al1 0.00052 0.00025 0.00100
Al2 -0.03965 -0.13070 -0.00060
Al3 -0.00152 -0.01615 -0.02885
Al4 -0.00069 0.00289 -0.00381
Al5 0.00667 -0.00213 0.00734
Al6 0.00283 0.00279 -0.00011
Al7 -0.00147 0.00001 -0.00178
Al8 -0.00012 -0.00095 0.00021
Al9 0.00097 0.00246 0.00039
Al10 0.00296 0.00205 0.00532
Bi1 0.00281 0.00175 -0.00549
Bi2 0.03612 0.00926 -0.00089
Bi3 -0.00033 -0.00017 -0.00283
Bi4 0.00127 0.00073 0.00595
Cl1 -0.00066 -0.00049 0.00046
Cl2 -0.00019 0.00021 -0.00132
Cl3 0.00204 -0.00091 -0.00059
Cl4 -0.00223 0.00176 -0.00094
Cl5 -0.00109 -0.00063 0.00120
Cl6 0.00082 -0.00120 -0.00110
Cl7 -0.00109 0.00359 0.00071
Cl8 -0.00017 -0.00110 -0.00161
Cl9 0.00768 0.00847 0.00004
Cl10 0.00999 0.00664 -0.00088
Cl11 -0.00319 0.00133 0.00270
Cl12 0.00311 0.00135 0.00386
Cl13 -0.00048 0.00018 0.00083
Cl14 0.00053 -0.00268 0.00256
Cl15 0.00123 -0.00016 -0.00041
Cl16 -0.00041 0.00043 0.00056
Cl17 -0.00295 0.00124 0.00082
Cl18 0.00107 0.00922 0.00728
Cl19 0.00188 0.02197 0.01263
Cl20 -0.00027 -0.00090 -0.00014
Cl21 0.00123 -0.00249 -0.00054
Cl22 -0.00345 0.00011 -0.00225
Cl23 -0.00023 0.00176 0.00013
Cl24 0.00029 -0.00005 -0.00090
Cl25 -0.00076 0.00256 -0.00056
Cl26 0.00030 -0.00255 -0.00101
Cl27 -0.00010 -0.00190 0.00006
Cl28 0.00051 0.00057 0.00164
Cl29 -0.01555 0.03795 -0.00524
Cl30 -0.00696 -0.00001 -0.00442
Cl31 -0.00103 0.00046 -0.00059
Cl32 0.00023 -0.00175 0.00000
Cl33 -0.00032 -0.00332 0.00338
Cl34 -0.00111 -0.00001 -0.00132
Cl35 -0.00008 0.00124 0.00029
Cl36 0.00086 -0.00066 0.00035
Cl37 -0.00084 -0.00231 0.00277
Cl38 0.00502 0.05245 0.00571
Cl39 -0.00189 -0.00139 -0.00005
Cl40 -0.00045 0.00103 0.00071
Cl41 -0.00104 -0.00063 0.00074
Cl42 -0.00062 -0.00148 -0.00142

Al2 moved by -0.00379 -0.01451 0.00001
Al1 0.00070 0.00216 -0.00053
Al2 0.04150 0.13071 0.00002
Al3 0.00333 0.01566 0.02892
Al4 -0.00246 -0.00342 0.00173
Al5 -0.00748 0.00300 -0.00925
Al6 -0.00406 -0.00362 0.00170
Al7 -0.00063 -0.00013 0.00153
Al8 -0.00112 0.00113 0.00009
Al9 0.00017 -0.00130 -0.00068
Al10 0.00066 -0.00223 -0.00033
Bi1 -0.00239 -0.00189 -0.00200
Bi2 -0.03808 -0.01225 0.00281
Bi3 -0.00035 0.00294 0.00162
Bi4 0.00108 -0.00800 0.00170
Cl1 0.00001 0.00118 -0.00163
Cl2 0.00107 -0.00152 0.00045
Cl3 0.00187 -0.00212 -0.00014
Cl4 -0.00109 -0.00070 0.00168
Cl5 -0.00043 0.00120 0.00011
Cl6 0.00037 -0.00076 -0.00103
Cl7 -0.00018 0.00402 0.00040
Cl8 0.00011 -0.00278 0.00049
Cl9 -0.00823 -0.00976 -0.00080
Cl10 -0.01295 -0.00587 0.00253
Cl11 0.00157 0.00125 -0.00258
Cl12 -0.00381 -0.00253 -0.00345
Cl13 0.00005 0.00039 -0.00053
Cl14 0.00141 0.00012 -0.00372
Cl15 0.00086 -0.00117 -0.00044
Cl16 -0.00031 -0.00002 0.00038
Cl17 0.00104 0.00196 0.00148
Cl18 0.00099 -0.01111 -0.00707
Cl19 -0.00180 -0.02052 -0.01132
Cl20 0.00018 0.00040 -0.00063
Cl21 -0.00015 0.00077 0.00016
Cl22 0.00105 0.00151 0.00137
Cl23 -0.00064 0.00015 0.00061
Cl24 0.00056 -0.00036 -0.00032
Cl25 0.00096 -0.00169 0.00069
Cl26 -0.00051 0.00248 -0.00068
Cl27 0.00102 0.00029 -0.00075
Cl28 0.00018 0.00061 -0.00061
Cl29 0.01503 -0.04085 0.00653
Cl30 0.01045 -0.00086 0.00240
Cl31 -0.00082 0.00069 0.00108
Cl32 0.00035 -0.00139 -0.00049
Cl33 0.00265 0.00241 -0.00413
Cl34 -0.00012 0.00113 0.00006
Cl35 -0.00014 0.00121 0.00014
Cl36 0.00063 -0.00014 -0.00162
Cl37 -0.00044 0.00407 -0.00144
Cl38 -0.00456 -0.04962 -0.00753
Cl39 0.00241 -0.00043 0.00040
Cl40 -0.00042 0.00147 0.00165
Cl41 -0.00113 0.00345 0.00001
Cl42 0.00204 0.00066 0.00095

Al2 moved by 0.00019 0.00088 0.01497
Al1 0.00041 0.00179 0.00212
Al2 -0.00707 -0.00748 -0.16279
Al3 0.00329 -0.03105 0.01584
Al4 -0.00122 -0.00014 -0.00077
Al5 0.03390 -0.00042 0.00338
Al6 -0.00174 -0.00447 0.00263
Al7 -0.00127 -0.00229 0.00339
Al8 0.00093 -0.00242 0.00816
Al9 -0.00050 0.00132 0.00320
Al10 0.00146 -0.00107 0.00078
Bi1 0.00346 0.00094 -0.00625
Bi2 -0.00456 -0.00255 -0.00568
Bi3 0.00529 0.00165 0.00887
Bi4 0.00128 -0.00188 -0.00078
Cl1 -0.00013 0.00098 -0.00237
Cl2 -0.00234 0.00059 -0.00597
Cl3 0.00074 -0.00206 -0.00084
Cl4 -0.00507 0.00203 -0.00592
Cl5 -0.00043 -0.00055 0.00071
Cl6 0.00058 -0.00105 -0.00131
Cl7 -0.00074 0.00247 0.00301
Cl8 -0.00003 -0.00225 -0.00035
Cl9 -0.00102 0.00007 0.00910
Cl10 -0.00101 0.00213 0.01659
Cl11 0.00180 0.00639 -0.00202
Cl12 -0.00567 0.00130 -0.00334
Cl13 0.00015 -0.00005 -0.00391
Cl14 0.00099 0.00000 0.00041
Cl15 0.00128 0.00062 -0.00146
Cl16 -0.00101 -0.00008 -0.00169
Cl17 -0.00166 0.00149 0.00212
Cl18 -0.01553 0.01144 0.05732
Cl19 -0.00199 0.02485 0.04842
Cl20 0.00012 0.00009 -0.00172
Cl21 0.00087 -0.00178 0.00033
Cl22 -0.00177 0.00117 0.00165
Cl23 -0.00118 0.00081 0.00010
Cl24 0.00042 -0.00040 -0.00301
Cl25 -0.00242 0.00354 -0.00306
Cl26 -0.00030 -0.00074 0.00130
Cl27 0.00065 -0.00080 -0.00076
Cl28 0.00038 0.00065 -0.00017
Cl29 0.00178 -0.00195 0.01060
Cl30 0.00244 0.00023 0.00067
Cl31 -0.00086 0.00056 -0.00026
Cl32 0.00045 -0.00100 -0.00228
Cl33 0.00139 0.00090 -0.00056
Cl34 0.00044 0.00143 0.00000
Cl35 0.00000 0.00188 -0.00083
Cl36 0.00056 -0.00061 -0.00181
Cl37 -0.00077 0.00094 0.00151
Cl38 0.00005 -0.00422 0.01492
Cl39 -0.00484 -0.00404 0.00102
Cl40 -0.00038 0.00102 0.00043
Cl41 -0.00114 0.00161 0.00062
Cl42 0.00152 0.00043 0.00073

Al2 moved by -0.00019 -0.00088 -0.01497
Al1 0.00082 0.00061 -0.00164
Al2 0.00836 0.00656 0.16170
Al3 -0.00145 0.03105 -0.01566
Al4 -0.00193 -0.00038 -0.00136
Al5 -0.03427 0.00133 -0.00523
Al6 0.00050 0.00365 -0.00101
Al7 -0.00084 0.00216 -0.00364
Al8 -0.00215 0.00259 -0.00785
Al9 0.00163 -0.00014 -0.00350
Al10 0.00217 0.00087 0.00427
Bi1 -0.00303 -0.00106 -0.00126
Bi2 0.00303 -0.00029 0.00755
Bi3 -0.00600 0.00113 -0.01007
Bi4 0.00105 -0.00537 0.00845
Cl1 -0.00052 -0.00029 0.00120
Cl2 0.00320 -0.00189 0.00508
Cl3 0.00317 -0.00097 0.00010
Cl4 0.00176 -0.00097 0.00666
Cl5 -0.00109 0.00111 0.00061
Cl6 0.00062 -0.00092 -0.00081
Cl7 -0.00053 0.00515 -0.00189
Cl8 -0.00003 -0.00162 -0.00078
Cl9 0.00080 -0.00140 -0.00986
Cl10 -0.00220 -0.00122 -0.01497
Cl11 -0.00341 -0.00388 0.00211
Cl12 0.00496 -0.00254 0.00371
Cl13 -0.00057 0.00060 0.00419
Cl14 0.00095 -0.00255 -0.00153
Cl15 0.00081 -0.00193 0.00061
Cl16 0.00028 0.00050 0.00263
Cl17 -0.00027 0.00170 0.00018
Cl18 0.01742 -0.01188 -0.05106
Cl19 0.00220 -0.02500 -0.05313
Cl20 -0.00022 -0.00058 0.00095
Cl21 0.00020 0.00006 -0.00073
Cl22 -0.00063 0.00046 -0.00255
Cl23 0.00031 0.00110 0.00065
Cl24 0.00041 -0.00001 0.00179
Cl25 0.00259 -0.00263 0.00317
Cl26 0.00010 0.00065 -0.00299
Cl27 0.00026 -0.00082 0.00007
Cl28 0.00032 0.00054 0.00122
Cl29 -0.00246 0.00434 -0.01028
Cl30 0.00098 -0.00110 -0.00273
Cl31 -0.00098 0.00059 0.00074
Cl32 0.00013 -0.00214 0.00179
Cl33 0.00094 -0.00180 -0.00021
Cl34 -0.00168 -0.00031 -0.00127
Cl35 -0.00022 0.00058 0.00125
Cl36 0.00093 -0.00019 0.00055
Cl37 -0.00050 0.00081 -0.00015
Cl38 0.00040 0.00217 -0.01529
Cl39 0.00530 0.00215 -0.00065
Cl40 -0.00049 0.00148 0.00194
Cl41 -0.00104 0.00121 0.00012
Cl42 -0.00009 -0.00126 -0.00122

Al3 moved by 0.01500 0.00004 0.00001
Al1 0.00408 0.00091 -0.00071
Al2 -0.00275 -0.00184 0.00176
Al3 -0.15819 -0.00417 0.00164
Al4 -0.00266 -0.00081 -0.00103
Al5 -0.00017 0.00100 0.00075
Al6 0.00079 0.03317 -0.00893
Al7 -0.00147 0.00361 -0.00145
Al8 -0.00077 0.00069 -0.00081
Al9 0.00076 -0.00194 0.00283
Al10 0.00226 -0.00166 0.00311
Bi1 0.00133 -0.00058 -0.00290
Bi2 -0.00163 0.00047 0.00128
Bi3 0.00945 0.01148 0.03181
Bi4 0.00966 -0.00457 0.00656
Cl1 -0.00042 -0.00362 0.00254
Cl2 0.00041 -0.00090 -0.00071
Cl3 -0.00238 -0.00201 0.00028
Cl4 0.01053 0.00017 -0.00044
Cl5 0.00004 0.00097 0.00029
Cl6 -0.00038 -0.00089 -0.00171
Cl7 -0.00191 0.00452 0.00059
Cl8 -0.00037 -0.00166 -0.00025
Cl9 0.00110 -0.00166 -0.00063
Cl10 -0.00097 0.00001 -0.00023
Cl11 0.05737 -0.01376 -0.00051
Cl12 0.05213 -0.00686 -0.02034
Cl13 0.00156 0.00073 -0.00778
Cl14 0.00110 -0.00155 -0.00061
Cl15 0.00134 -0.00111 -0.00022
Cl16 -0.00116 0.00018 0.00054
Cl17 -0.00135 0.00163 0.00094
Cl18 0.00152 -0.00084 -0.00050
Cl19 0.00904 -0.00139 0.00069
Cl20 0.00064 -0.00056 -0.00031
Cl21 -0.00012 -0.00089 -0.00022
Cl22 -0.00107 0.00084 -0.00070
Cl23 -0.00266 -0.00159 0.00063
Cl24 0.00011 -0.00035 0.00031
Cl25 0.00006 0.00036 -0.00027
Cl26 -0.00024 0.00029 -0.00187
Cl27 0.00072 -0.00035 -0.00082
Cl28 0.00085 0.00026 0.00128
Cl29 0.00017 0.00099 -0.00033
Cl30 0.00171 -0.00013 -0.00096
Cl31 -0.00132 0.00040 0.00063
Cl32 0.00045 -0.00013 -0.00210
Cl33 0.01672 -0.00486 0.00062
Cl34 -0.00799 -0.00262 -0.00102
Cl35 -0.00036 0.00072 0.00051
Cl36 0.00159 -0.00062 -0.00022
Cl37 -0.00039 0.00051 0.00059
Cl38 0.00856 0.00091 0.00082
Cl39 0.00004 -0.00100 0.00020
Cl40 -0.00081 0.00163 0.00019
Cl41 -0.00280 0.00245 0.00005
Cl42 -0.00177 -0.00399 -0.00285

Al3 moved by -0.01500 -0.00004 -0.00001
Al1 -0.00285 0.00148 0.00117
Al2 0.00435 0.00145 -0.00316
Al3 0.16083 0.00308 -0.00087
Al4 -0.00049 0.00029 -0.00106
Al5 -0.00057 -0.00008 -0.00260
Al6 -0.00209 -0.03369 0.01044
Al7 -0.00064 -0.00371 0.00120
Al8 -0.00047 -0.00051 0.00110
Al9 0.00038 0.00311 -0.00314
Al10 0.00137 0.00146 0.00190
Bi1 -0.00091 0.00047 -0.00456
Bi2 0.00001 -0.00343 0.00063
Bi3 -0.01015 -0.00877 -0.03324
Bi4 -0.00731 -0.00265 0.00110
Cl1 -0.00023 0.00427 -0.00369
Cl2 0.00045 -0.00041 -0.00018
Cl3 0.00628 -0.00102 -0.00102
Cl4 -0.01388 0.00105 0.00162
Cl5 -0.00156 -0.00040 0.00103
Cl6 0.00157 -0.00107 -0.00042
Cl7 0.00063 0.00307 0.00051
Cl8 0.00031 -0.00220 -0.00087
Cl9 -0.00191 0.00040 -0.00013
Cl10 -0.00167 0.00087 0.00188
Cl11 -0.05312 0.01642 -0.00011
Cl12 -0.05934 0.00606 0.02125
Cl13 -0.00201 -0.00016 0.00811
Cl14 0.00083 -0.00101 -0.00054
Cl15 0.00076 -0.00022 -0.00063
Cl16 0.00044 0.00024 0.00041
Cl17 -0.00057 0.00156 0.00134
Cl18 0.00054 -0.00091 0.00100
Cl19 -0.00904 0.00315 0.00020
Cl20 -0.00072 0.00006 -0.00047
Cl21 0.00121 -0.00084 -0.00017
Cl22 -0.00134 0.00079 -0.00017
Cl23 0.00179 0.00350 0.00012
Cl24 0.00073 -0.00006 -0.00152
Cl25 0.00014 0.00053 0.00040
Cl26 0.00004 -0.00038 0.00017
Cl27 0.00019 -0.00126 0.00013
Cl28 -0.00015 0.00093 -0.00024
Cl29 -0.00081 0.00095 0.00080
Cl30 0.00173 -0.00073 -0.00108
Cl31 -0.00053 0.00076 -0.00015
Cl32 0.00012 -0.00302 0.00162
Cl33 -0.01432 0.00342 -0.00122
Cl34 0.00675 0.00374 -0.00024
Cl35 0.00014 0.00174 -0.00009
Cl36 -0.00010 -0.00018 -0.00105
Cl37 -0.00088 0.00127 0.00074
Cl38 -0.00815 -0.00290 -0.00165
Cl39 0.00048 -0.00086 0.00015
Cl40 -0.00007 0.00087 0.00218
Cl41 0.00063 0.00035 0.00069
Cl42 0.00320 0.00313 0.00236

Al3 moved by 0.00379 0.01451 -0.00001
Al1 0.00054 0.00295 -0.00095
Al2 0.00028 -0.01657 -0.02907
Al3 -0.04291 -0.14723 0.01317
Al4 -0.00223 -0.00061 -0.00325
Al5 0.00019 -0.00043 -0.00238
Al6 0.03226 0.00871 -0.00451
Al7 0.00043 0.00383 -0.00436
Al8 -0.00011 0.00197 0.00062
Al9 0.00096 -0.00125 0.00014
Al10 0.00078 0.00271 0.00367
Bi1 0.00036 -0.00187 -0.00313
Bi2 0.00424 0.00308 0.00049
Bi3 0.01347 -0.00013 0.00767
Bi4 0.00630 -0.00223 0.00525
Cl1 -0.00309 -0.00122 0.00383
Cl2 0.00032 -0.00082 -0.00094
Cl3 -0.00149 -0.00227 -0.00042
Cl4 -0.00459 0.01375 0.01079
Cl5 -0.00041 0.00097 0.00068
Cl6 0.00037 -0.00072 -0.00101
Cl7 -0.00109 0.00427 0.00020
Cl8 0.00001 -0.00219 -0.00064
Cl9 -0.00300 -0.00055 0.00213
Cl10 -0.00032 0.00196 0.00440
Cl11 0.00931 0.01224 -0.00199
Cl12 0.01095 0.00834 -0.00277
Cl13 -0.00059 0.00118 -0.00197
Cl14 0.00099 -0.00208 0.00026
Cl15 0.00064 -0.00190 0.00020
Cl16 -0.00016 -0.00018 0.00020
Cl17 -0.00040 0.00225 0.00133
Cl18 0.00074 0.00052 -0.00072
Cl19 -0.00047 0.05457 0.00400
Cl20 -0.00265 -0.00408 0.00232
Cl21 0.00119 -0.00262 -0.00007
Cl22 -0.00223 -0.00010 -0.00157
Cl23 -0.00178 0.00043 0.00035
Cl24 0.00087 -0.00072 -0.00097
Cl25 0.00002 0.00010 0.00056
Cl26 -0.00021 0.00020 -0.00207
Cl27 0.00058 -0.00073 -0.00025
Cl28 0.00040 0.00035 0.00162
Cl29 -0.00274 -0.00338 0.00458
Cl30 0.00079 -0.00081 -0.00181
Cl31 -0.00090 -0.00113 0.00047
Cl32 0.00029 0.00070 -0.00034
Cl33 -0.01015 0.04856 -0.01209
Cl34 -0.00283 0.00069 -0.00109
Cl35 -0.00091 -0.00001 0.00077
Cl36 0.00101 -0.00030 0.00112
Cl37 -0.00052 -0.00008 0.00110
Cl38 0.00354 0.02242 0.00821
Cl39 0.00034 -0.00005 0.00022
Cl40 -0.00049 0.00155 0.00087
Cl41 -0.00117 -0.00012 0.00070
Cl42 -0.00472 -0.00191 -0.00360

Al3 moved by -0.00379 -0.01451 0.00001
Al1 0.00070 -0.00052 0.00141
Al2 0.00131 0.01623 0.02800
Al3 0.04385 0.14670 -0.01243
Al4 -0.00092 0.00009 0.00116
Al5 -0.00093 0.00136 0.00056
Al6 -0.03318 -0.00954 0.00605
Al7 -0.00253 -0.00394 0.00409
Al8 -0.00113 -0.00179 -0.00033
Al9 0.00017 0.00239 -0.00044
Al10 0.00284 -0.00289 0.00133
Bi1 0.00006 0.00176 -0.00436
Bi2 -0.00588 -0.00604 0.00144
Bi3 -0.01411 0.00297 -0.00881
Bi4 -0.00394 -0.00506 0.00239
Cl1 0.00241 0.00191 -0.00498
Cl2 0.00054 -0.00049 0.00004
Cl3 0.00538 -0.00079 -0.00031
Cl4 0.00125 -0.01267 -0.01028
Cl5 -0.00111 -0.00040 0.00064
Cl6 0.00082 -0.00124 -0.00111
Cl7 -0.00018 0.00335 0.00093
Cl8 -0.00007 -0.00170 -0.00048
Cl9 0.00225 -0.00072 -0.00291
Cl10 -0.00235 -0.00109 -0.00280
Cl11 -0.01099 -0.00970 0.00206
Cl12 -0.01135 -0.00946 0.00306
Cl13 0.00016 -0.00060 0.00223
Cl14 0.00095 -0.00047 -0.00142
Cl15 0.00145 0.00057 -0.00105
Cl16 -0.00057 0.00060 0.00074
Cl17 -0.00153 0.00093 0.00095
Cl18 0.00131 -0.00227 0.00119
Cl19 0.00097 -0.05799 -0.00149
Cl20 0.00256 0.00359 -0.00308
Cl21 -0.00011 0.00091 -0.00033
Cl22 -0.00016 0.00172 0.00068
Cl23 0.00091 0.00146 0.00040
Cl24 -0.00004 0.00030 -0.00025
Cl25 0.00018 0.00078 -0.00044
Cl26 0.00000 -0.00028 0.00038
Cl27 0.00034 -0.00087 -0.00045
Cl28 0.00029 0.00084 -0.00058
Cl29 0.00211 0.00535 -0.00414
Cl30 0.00267 -0.00006 -0.00023
Cl31 -0.00095 0.00227 0.00002
Cl32 0.00029 -0.00382 -0.00015
Cl33 0.01243 -0.04474 0.00971
Cl34 0.00160 0.00045 -0.00017
Cl35 0.00069 0.00246 -0.00035
Cl36 0.00048 -0.00051 -0.00237
Cl37 -0.00075 0.00187 0.00023
Cl38 -0.00311 -0.02442 -0.00874
Cl39 0.00018 -0.00181 0.00013
Cl40 -0.00038 0.00096 0.00150
Cl41 -0.00099 0.00293 0.00004
Cl42 0.00609 0.00110 0.00310

Al3 moved by 0.00019 0.00088 0.01497
Al1 0.00104 0.00427 -0.00195
Al2 -0.00004 -0.03097 0.01517
Al3 0.00008 0.00397 -0.13580
Al4 -0.00165 -0.00151 0.00404
Al5 0.00271 -0.00046 0.00736
Al6 -0.00897 -0.00380 -0.00307
Al7 -0.00086 -0.00042 0.00139
Al8 -0.00139 0.00102 0.00373
Al9 0.00146 -0.00052 0.00698
Al10 0.00206 0.00130 -0.00144
Bi1 0.00147 0.00113 -0.00150
Bi2 -0.00292 -0.00572 0.00171
Bi3 0.03336 0.00075 0.00028
Bi4 0.00060 -0.00484 0.00127
Cl1 0.00005 0.00170 -0.00092
Cl2 0.00023 -0.00082 -0.00349
Cl3 -0.00471 -0.00495 -0.00087
Cl4 -0.01828 0.01270 0.03935
Cl5 -0.00061 0.00131 -0.00044
Cl6 0.00000 -0.00132 -0.00307
Cl7 -0.00087 0.00355 0.00101
Cl8 0.00000 -0.00258 0.00153
Cl9 0.00373 0.00405 -0.00175
Cl10 -0.00483 0.00269 -0.00291
Cl11 -0.00504 0.00088 0.00877
Cl12 -0.00427 0.00194 0.01515
Cl13 -0.00185 0.00147 -0.00142
Cl14 0.00102 -0.00093 -0.00191
Cl15 0.00148 -0.00162 -0.00070
Cl16 -0.00070 -0.00040 -0.00056
Cl17 -0.00145 0.00163 0.00020
Cl18 -0.00061 0.00084 -0.00506
Cl19 0.00092 -0.00439 0.01437
Cl20 0.00052 0.00054 0.00003
Cl21 0.00013 -0.00082 0.00025
Cl22 -0.00041 0.00106 0.00109
Cl23 -0.00229 -0.00001 0.00048
Cl24 0.00102 -0.00071 -0.00100
Cl25 -0.00011 0.00089 -0.00245
Cl26 -0.00021 -0.00008 -0.00028
Cl27 0.00067 -0.00038 -0.00153
Cl28 -0.00004 0.00034 -0.00118
Cl29 0.00030 0.00221 0.00018
Cl30 0.00226 -0.00035 -0.00011
Cl31 -0.00093 -0.00005 0.00197
Cl32 -0.00010 0.00003 -0.00316
Cl33 0.00488 -0.01095 0.01172
Cl34 -0.00001 0.00121 0.00086
Cl35 0.00018 0.00121 -0.00030
Cl36 0.00061 -0.00047 -0.00171
Cl37 -0.00054 0.00165 -0.00204
Cl38 0.00426 0.02274 0.04016
Cl39 -0.00128 -0.00096 -0.00072
Cl40 -0.00044 0.00092 -0.00148
Cl41 -0.00089 0.00124 0.00108
Cl42 0.00127 0.00077 0.00269

Al3 moved by -0.00019 -0.00088 -0.01497
Al1 0.00019 -0.00188 0.00244
Al2 0.00163 0.03016 -0.01634
Al3 0.00188 -0.00345 0.13561
Al4 -0.00149 0.00101 -0.00612
Al5 -0.00342 0.00137 -0.00918
Al6 0.00766 0.00287 0.00474
Al7 -0.00125 0.00028 -0.00162
Al8 0.00016 -0.00087 -0.00343
Al9 -0.00033 0.00167 -0.00727
Al10 0.00156 -0.00149 0.00643
Bi1 -0.00105 -0.00122 -0.00600
Bi2 0.00129 0.00275 0.00017
Bi3 -0.03431 0.00203 -0.00142
Bi4 0.00174 -0.00242 0.00634
Cl1 -0.00069 -0.00101 -0.00028
Cl2 0.00063 -0.00048 0.00260
Cl3 0.00867 0.00193 0.00013
Cl4 0.01465 -0.01345 -0.04322
Cl5 -0.00091 -0.00074 0.00176
Cl6 0.00120 -0.00064 0.00096
Cl7 -0.00040 0.00405 0.00013
Cl8 -0.00006 -0.00130 -0.00266
Cl9 -0.00447 -0.00527 0.00099
Cl10 0.00215 -0.00177 0.00453
Cl11 0.00296 0.00172 -0.00858
Cl12 0.00412 -0.00320 -0.01494
Cl13 0.00142 -0.00090 0.00167
Cl14 0.00092 -0.00162 0.00077
Cl15 0.00062 0.00030 -0.00016
Cl16 -0.00003 0.00082 0.00150
Cl17 -0.00048 0.00156 0.00208
Cl18 0.00265 -0.00258 0.00553
Cl19 -0.00088 0.00581 -0.01343
Cl20 -0.00060 -0.00101 -0.00082
Cl21 0.00096 -0.00091 -0.00065
Cl22 -0.00199 0.00056 -0.00195
Cl23 0.00143 0.00191 0.00027
Cl24 -0.00019 0.00030 -0.00022
Cl25 0.00031 0.00001 0.00257
Cl26 0.00000 -0.00001 -0.00140
Cl27 0.00025 -0.00123 0.00084
Cl28 0.00073 0.00085 0.00221
Cl29 -0.00093 -0.00025 0.00029
Cl30 0.00119 -0.00051 -0.00192
Cl31 -0.00092 0.00120 -0.00149
Cl32 0.00068 -0.00318 0.00267
Cl33 -0.00252 0.00996 -0.01232
Cl34 -0.00120 -0.00007 -0.00211
Cl35 -0.00040 0.00125 0.00072
Cl36 0.00087 -0.00034 0.00044
Cl37 -0.00073 0.00012 0.00336
Cl38 -0.00349 -0.02338 -0.03566
Cl39 0.00178 -0.00091 0.00107
Cl40 -0.00043 0.00158 0.00383
Cl41 -0.00128 0.00158 -0.00034
Cl42 0.00015 -0.00158 -0.00314

Al4 moved by 0.01500 0.00004 0.00001
Al1 0.00124 0.00118 -0.00145
Al2 0.00045 0.00077 -0.00033
Al3 -0.00016 -0.00057 0.00010
Al4 -0.15404 -0.00649 -0.00590
Al5 -0.00045 0.00049 -0.00092
Al6 -0.00050 0.00022 0.00471
Al7 0.00014 0.00960 0.03377
Al8 0.00513 0.00302 -0.00035
Al9 0.00442 0.03484 -0.00985
Al10 0.00190 0.00029 0.00331
Bi1 0.00694 0.00045 -0.00150
Bi2 -0.00513 0.00073 0.00168
Bi3 -0.00013 0.00591 -0.00217
Bi4 0.00171 -0.00402 0.00447
Cl1 0.00004 0.00154 -0.00599
Cl2 -0.00003 -0.00118 -0.00030
Cl3 0.00172 -0.00135 -0.00021
Cl4 -0.00095 0.00052 0.00070
Cl5 0.01433 -0.00235 0.00157
Cl6 -0.00534 -0.00453 -0.00130
Cl7 -0.00076 0.00403 -0.00039
Cl8 -0.00012 -0.00196 -0.00078
Cl9 -0.00024 -0.00158 -0.00050
Cl10 -0.00136 0.00049 0.00093
Cl11 -0.00049 0.00186 -0.00062
Cl12 0.00017 -0.00047 0.00063
Cl13 0.00044 0.00024 0.00036
Cl14 0.01044 -0.00287 -0.00079
Cl15 -0.00049 -0.00433 -0.00215
Cl16 -0.00170 0.00013 0.00164
Cl17 -0.00162 0.00128 0.00120
Cl18 0.00142 -0.00088 0.00008
Cl19 0.00017 0.00040 0.00071
Cl20 0.00077 -0.00053 -0.00050
Cl21 0.00029 -0.00086 -0.00027
Cl22 -0.00095 0.00073 -0.00072
Cl23 -0.00063 -0.00075 0.00041
Cl24 -0.00095 -0.00062 -0.00067
Cl25 -0.00027 -0.00035 0.00060
Cl26 -0.00075 0.00069 -0.00106
Cl27 0.04946 -0.01622 0.00453
Cl28 0.05792 -0.00408 -0.01309
Cl29 0.00050 0.00022 0.00036
Cl30 0.00255 -0.00055 -0.00177
Cl31 -0.00100 0.00035 0.00025
Cl32 -0.00031 -0.00576 0.00420
Cl33 0.00192 -0.00010 -0.00089
Cl34 -0.00146 0.00057 -0.00119
Cl35 -0.00593 -0.00157 -0.00243
Cl36 0.01693 -0.00162 -0.00444
Cl37 0.00938 -0.00157 -0.00136
Cl38 0.00035 -0.00093 -0.00036
Cl39 -0.00130 -0.00031 0.00012
Cl40 -0.00299 -0.00309 -0.00179
Cl41 -0.00118 0.00137 0.00034
Cl42 0.00053 -0.00044 -0.00065

Al4 moved by -0.01500 -0.00004 -0.00001
Al1 0.00001 0.00123 0.00195
Al2 0.00111 -0.00124 -0.00094
Al3 0.00201 0.00023 0.00019
Al4 0.15085 0.00632 0.00334
Al5 -0.00029 0.00044 -0.00093
Al6 -0.00075 -0.00104 -0.00308
Al7 -0.00230 -0.00964 -0.03369
Al8 -0.00636 -0.00282 0.00066
Al9 -0.00324 -0.03402 0.00965
Al10 0.00175 -0.00048 0.00171
Bi1 -0.00653 -0.00058 -0.00601
Bi2 0.00351 -0.00377 0.00037
Bi3 -0.00056 -0.00317 0.00097
Bi4 0.00064 -0.00322 0.00316
Cl1 -0.00067 -0.00085 0.00476
Cl2 0.00089 -0.00013 -0.00059
Cl3 0.00219 -0.00169 -0.00052
Cl4 -0.00236 0.00053 0.00004
Cl5 -0.01589 0.00346 -0.00039
Cl6 0.00654 0.00258 -0.00082
Cl7 -0.00051 0.00358 0.00152
Cl8 0.00006 -0.00191 -0.00035
Cl9 -0.00051 0.00035 -0.00027
Cl10 -0.00130 0.00040 0.00071
Cl11 -0.00111 0.00071 0.00070
Cl12 -0.00091 -0.00074 -0.00027
Cl13 -0.00088 0.00033 -0.00007
Cl14 -0.00849 -0.00023 -0.00027
Cl15 0.00259 0.00297 0.00127
Cl16 0.00097 0.00027 -0.00072
Cl17 -0.00031 0.00192 0.00108
Cl18 0.00064 -0.00086 0.00040
Cl19 -0.00011 0.00085 0.00031
Cl20 -0.00085 0.00002 -0.00027
Cl21 0.00080 -0.00087 -0.00012
Cl22 -0.00147 0.00089 -0.00020
Cl23 -0.00024 0.00267 0.00034
Cl24 0.00178 0.00020 -0.00056
Cl25 0.00047 0.00122 -0.00048
Cl26 0.00054 -0.00077 -0.00061
Cl27 -0.05441 0.01463 -0.00532
Cl28 -0.05129 0.00514 0.01435
Cl29 -0.00111 0.00175 0.00009
Cl30 0.00088 -0.00032 -0.00027
Cl31 -0.00085 0.00080 0.00022
Cl32 0.00088 0.00268 -0.00474
Cl33 0.00042 -0.00080 0.00013
Cl34 0.00023 0.00055 -0.00008
Cl35 0.00570 0.00402 0.00285
Cl36 -0.01538 0.00065 0.00265
Cl37 -0.01072 0.00355 0.00318
Cl38 0.00011 -0.00092 -0.00006
Cl39 0.00182 -0.00154 0.00024
Cl40 0.00212 0.00564 0.00417
Cl41 -0.00100 0.00144 0.00040
Cl42 0.00090 -0.00039 0.00016

Al4 moved by 0.00379 0.01451 -0.00001
Al1 0.00087 0.00285 -0.00010
Al2 0.00207 0.00283 -0.00063
Al3 0.00012 -0.00048 -0.00108
Al4 -0.04545 -0.14700 0.00087
Al5 -0.00138 0.00360 0.00025
Al6 0.00009 -0.00192 0.00114
Al7 0.00809 -0.00185 0.00864
Al8 0.00149 0.00203 -0.00099
Al9 0.03400 0.00956 -0.00314
Al10 -0.00107 -0.00112 0.00199
Bi1 0.00399 0.00233 -0.00258
Bi2 -0.00161 -0.01509 -0.03000
Bi3 0.00205 0.00686 -0.00526
Bi4 0.00098 -0.00532 0.00454
Cl1 -0.00125 0.00299 -0.00158
Cl2 0.00030 -0.00269 -0.00027
Cl3 0.00126 -0.00247 -0.00016
Cl4 -0.00159 0.00071 0.00167
Cl5 -0.01042 0.04823 -0.01138
Cl6 -0.00124 -0.00114 -0.00144
Cl7 -0.00068 0.00403 -0.00058
Cl8 0.00022 -0.00245 -0.00007
Cl9 -0.00067 0.00045 0.00028
Cl10 -0.00142 -0.00018 0.00051
Cl11 -0.00075 0.00144 0.00004
Cl12 0.00016 -0.00034 0.00129
Cl13 -0.00347 -0.00409 0.00306
Cl14 0.00221 0.05340 0.00770
Cl15 -0.00143 -0.00141 -0.00046
Cl16 0.00017 -0.00012 0.00079
Cl17 0.00019 -0.00031 0.00131
Cl18 0.00030 -0.00136 -0.00078
Cl19 -0.00002 -0.00027 0.00135
Cl20 -0.00091 0.00077 -0.00142
Cl21 0.00086 -0.00013 -0.00020
Cl22 0.00197 0.00191 0.00691
Cl23 -0.00098 -0.00139 0.00068
Cl24 0.00018 -0.00069 -0.00086
Cl25 0.00002 -0.00003 -0.00002
Cl26 -0.00026 0.00034 -0.00122
Cl27 0.00938 0.00982 -0.00127
Cl28 0.01232 0.00819 -0.00132
Cl29 -0.00233 -0.00056 0.00077
Cl30 0.00246 -0.00034 -0.00032
Cl31 -0.00054 0.00046 0.00052
Cl32 -0.00298 -0.00334 0.00499
Cl33 0.00145 0.00033 -0.00059
Cl34 -0.00090 0.00084 -0.00046
Cl35 -0.00151 0.00139 -0.00012
Cl36 0.00077 0.00993 0.01122
Cl37 0.00010 0.02289 0.01029
Cl38 0.00026 -0.00139 -0.00025
Cl39 -0.00001 -0.00239 0.00042
Cl40 -0.00536 -0.00058 -0.00218
Cl41 -0.00078 0.00252 0.00009
Cl42 0.00067 -0.00028 -0.00060

Al4 moved by -0.00379 -0.01451 0.00001
Al1 0.00036 -0.00045 0.00056
Al2 -0.00049 -0.00329 -0.00065
Al3 0.00173 0.00014 0.00136
Al4 0.04311 0.14685 -0.00317
Al5 0.00066 -0.00270 -0.00209
Al6 -0.00132 0.00109 0.00046
Al7 -0.01025 0.00166 -0.00894
Al8 -0.00272 -0.00189 0.00130
Al9 -0.03322 -0.00840 0.00288
Al10 0.00467 0.00092 0.00302
Bi1 -0.00358 -0.00241 -0.00490
Bi2 -0.00006 0.01202 0.03175
Bi3 -0.00276 -0.00409 0.00408
Bi4 0.00136 -0.00192 0.00311
Cl1 0.00060 -0.00233 0.00041
Cl2 0.00056 0.00139 -0.00062
Cl3 0.00265 -0.00056 -0.00057
Cl4 -0.00172 0.00035 -0.00094
Cl5 0.00878 -0.05278 0.01420
Cl6 0.00242 -0.00085 -0.00069
Cl7 -0.00059 0.00357 0.00170
Cl8 -0.00028 -0.00143 -0.00105
Cl9 -0.00009 -0.00170 -0.00105
Cl10 -0.00125 0.00107 0.00113
Cl11 -0.00085 0.00112 0.00005
Cl12 -0.00090 -0.00087 -0.00093
Cl13 0.00304 0.00466 -0.00278
Cl14 -0.00059 -0.05101 -0.01011
Cl15 0.00352 0.00012 -0.00040
Cl16 -0.00090 0.00054 0.00015
Cl17 -0.00211 0.00349 0.00098
Cl18 0.00175 -0.00038 0.00126
Cl19 0.00008 0.00151 -0.00033
Cl20 0.00083 -0.00127 0.00067
Cl21 0.00023 -0.00160 -0.00019
Cl22 -0.00435 -0.00027 -0.00774
Cl23 0.00012 0.00329 0.00007
Cl24 0.00065 0.00028 -0.00036
Cl25 0.00018 0.00092 0.00015
Cl26 0.00006 -0.00044 -0.00047
Cl27 -0.00835 -0.01142 0.00060
Cl28 -0.01180 -0.00711 0.00238
Cl29 0.00169 0.00252 -0.00032
Cl30 0.00100 -0.00052 -0.00172
Cl31 -0.00130 0.00070 -0.00003
Cl32 0.00359 0.00019 -0.00551
Cl33 0.00088 -0.00123 -0.00016
Cl34 -0.00033 0.00028 -0.00080
Cl35 0.00131 0.00108 0.00056
Cl36 0.00073 -0.01088 -0.01251
Cl37 -0.00134 -0.02091 -0.00890
Cl38 0.00020 -0.00047 -0.00016
Cl39 0.00051 0.00053 -0.00006
Cl40 0.00453 0.00308 0.00457
Cl41 -0.00140 0.00031 0.00065
Cl42 0.00076 -0.00055 0.00012

Al4 moved by 0.00019 0.00088 0.01497
Al1 -0.00101 0.00190 0.00257
Al2 -0.00270 -0.00197 -0.00017
Al3 0.00089 -0.00247 0.00528
Al4 -0.00875 -0.00627 -0.15415
Al5 -0.00012 0.00215 -0.00459
Al6 0.00101 -0.00296 0.00909
Al7 0.03294 0.00016 0.00137
Al8 0.00187 0.00047 -0.00148
Al9 -0.00694 0.00050 -0.00670
Al10 0.00412 -0.00027 0.00888
Bi1 0.00033 -0.00127 -0.00577
Bi2 0.00082 -0.03358 0.02085
Bi3 0.00028 0.00176 0.00110
Bi4 0.00212 -0.00280 0.00678
Cl1 -0.00276 0.00309 -0.00325
Cl2 -0.00002 -0.00155 0.00142
Cl3 0.00220 -0.00166 -0.00063
Cl4 -0.00197 0.00052 -0.00070
Cl5 0.00292 -0.00853 0.01118
Cl6 0.00056 -0.00075 0.00050
Cl7 -0.00064 0.00407 0.00070
Cl8 -0.00016 -0.00174 -0.00276
Cl9 0.00304 0.00744 -0.00117
Cl10 -0.00087 0.00072 0.00130
Cl11 -0.00070 0.00198 -0.00117
Cl12 -0.00077 -0.00071 -0.00154
Cl13 0.00050 0.00114 0.00030
Cl14 0.00129 -0.00504 0.01163
Cl15 -0.00373 -0.00323 0.00043
Cl16 0.00044 0.00043 0.00061
Cl17 -0.00141 0.00142 0.00156
Cl18 0.00199 -0.00057 0.00181
Cl19 0.00029 0.00095 -0.00159
Cl20 -0.00321 0.00082 -0.00591
Cl21 0.00029 -0.00091 -0.00112
Cl22 -0.00298 0.00006 -0.00406
Cl23 0.00032 -0.00024 -0.00006
Cl24 -0.00010 -0.00050 -0.00129
Cl25 -0.00016 -0.00016 0.00212
Cl26 0.00011 -0.00018 -0.00108
Cl27 0.00361 -0.00262 0.00958
Cl28 -0.00227 0.00276 0.01534
Cl29 0.00165 0.00313 -0.00036
Cl30 -0.00115 -0.00080 -0.00352
Cl31 -0.00124 0.00025 -0.00225
Cl32 0.00076 -0.00063 0.00060
Cl33 0.00130 0.00104 -0.00167
Cl34 -0.00151 0.00031 -0.00289
Cl35 -0.00057 0.00145 0.00116
Cl36 -0.01421 0.01362 0.05474
Cl37 -0.00426 0.02879 0.04024
Cl38 0.00068 -0.00065 -0.00213
Cl39 0.00011 -0.00137 0.00067
Cl40 -0.00034 0.00200 0.00393
Cl41 -0.00246 0.00130 -0.00057
Cl42 0.00053 -0.00086 -0.00318

Al4 moved by -0.00019 -0.00088 -0.01497
Al1 0.00223 0.00051 -0.00211
Al2 0.00430 0.00151 -0.00108
Al3 0.00096 0.00211 -0.00500
Al4 0.00478 0.00554 0.15225
Al5 -0.00060 -0.00125 0.00276
Al6 -0.00224 0.00211 -0.00747
Al7 -0.03470 -0.00028 -0.00167
Al8 -0.00309 -0.00032 0.00176
Al9 0.00817 0.00077 0.00636
Al10 -0.00049 0.00007 -0.00388
Bi1 0.00010 0.00118 -0.00169
Bi2 -0.00247 0.03091 -0.01908
Bi3 -0.00097 0.00103 -0.00233
Bi4 0.00022 -0.00445 0.00088
Cl1 0.00208 -0.00237 0.00208
Cl2 0.00088 0.00023 -0.00230
Cl3 0.00171 -0.00138 -0.00009
Cl4 -0.00135 0.00053 0.00145
Cl5 -0.00445 0.00936 -0.01005
Cl6 0.00062 -0.00124 -0.00263
Cl7 -0.00063 0.00353 0.00041
Cl8 0.00010 -0.00215 0.00164
Cl9 -0.00382 -0.00875 0.00040
Cl10 -0.00180 0.00016 0.00033
Cl11 -0.00090 0.00059 0.00126
Cl12 0.00004 -0.00050 0.00191
Cl13 -0.00095 -0.00059 0.00001
Cl14 0.00066 0.00215 -0.01270
Cl15 0.00577 0.00190 -0.00127
Cl16 -0.00116 -0.00001 0.00033
Cl17 -0.00053 0.00177 0.00072
Cl18 0.00006 -0.00117 -0.00135
Cl19 -0.00024 0.00030 0.00261
Cl20 0.00311 -0.00131 0.00514
Cl21 0.00080 -0.00081 0.00072
Cl22 0.00057 0.00157 0.00317
Cl23 -0.00118 0.00212 0.00080
Cl24 0.00094 0.00008 0.00007
Cl25 0.00036 0.00106 -0.00199
Cl26 -0.00032 0.00010 -0.00062
Cl27 -0.00218 0.00099 -0.01023
Cl28 0.00241 -0.00155 -0.01428
Cl29 -0.00228 -0.00118 0.00080
Cl30 0.00462 -0.00006 0.00148
Cl31 -0.00060 0.00090 0.00273
Cl32 -0.00019 -0.00250 -0.00105
Cl33 0.00103 -0.00193 0.00091
Cl34 0.00027 0.00081 0.00162
Cl35 0.00035 0.00102 -0.00073
Cl36 0.01575 -0.01272 -0.05061
Cl37 0.00345 -0.02873 -0.04423
Cl38 -0.00022 -0.00121 0.00172
Cl39 0.00040 -0.00049 -0.00033
Cl40 -0.00053 0.00049 -0.00159
Cl41 0.00029 0.00152 0.00131
Cl42 0.00089 0.00004 0.00270

Al5 moved by 0.01500 0.00004 0.00001
Al1 0.00048 0.00188 0.00160
Al2 0.00002 0.00729 0.03292
Al3 0.00112 0.00034 0.00317
Al4 -0.00164 -0.00129 -0.00074
Al5 -0.15625 -0.00128 -0.00500
Al6 -0.00170 -0.00064 0.00065
Al7 -0.00110 0.00169 0.00000
Al8 -0.00466 0.00227 -0.00204
Al9 0.00413 -0.00019 -0.00001
Al10 0.00254 0.00011 0.00118
Bi1 0.00957 0.03591 -0.01246
Bi2 0.00659 0.00165 -0.00024
Bi3 0.00045 0.00118 -0.00034
Bi4 0.00091 -0.00160 -0.00056
Cl1 -0.00017 0.00030 -0.00063
Cl2 0.00930 -0.00257 -0.00378
Cl3 0.00200 -0.00150 -0.00041
Cl4 -0.00184 0.00053 0.00012
Cl5 -0.00115 0.00091 0.00020
Cl6 -0.00161 -0.00183 -0.00295
Cl7 -0.00079 0.00271 0.00345
Cl8 -0.00012 -0.00211 -0.00042
Cl9 -0.00730 -0.00342 -0.00330
Cl10 0.01469 -0.00081 -0.00420
Cl11 -0.00013 0.00159 -0.00038
Cl12 -0.00103 -0.00056 -0.00019
Cl13 -0.00067 0.00062 0.00008
Cl14 0.00050 -0.00102 -0.00014
Cl15 0.00155 -0.00182 -0.00039
Cl16 0.00120 -0.00051 -0.00016
Cl17 0.05097 -0.01996 0.00745
Cl18 0.05807 -0.00676 -0.01172
Cl19 0.00075 0.00042 0.00044
Cl20 0.00004 -0.00062 -0.00005
Cl21 0.00050 -0.00214 0.00029
Cl22 -0.00203 0.00067 -0.00052
Cl23 -0.00080 0.00084 0.00028
Cl24 0.00124 -0.00065 -0.00020
Cl25 0.00816 0.00167 0.00057
Cl26 0.00110 -0.00780 0.00374
Cl27 -0.00035 -0.00083 -0.00035
Cl28 0.00053 0.00068 0.00024
Cl29 -0.00235 -0.00325 -0.00177
Cl30 0.00000 -0.00016 -0.00002
Cl31 -0.00101 0.00053 -0.00007
Cl32 -0.00017 -0.00134 -0.00066
Cl33 0.00142 0.00001 -0.00087
Cl34 0.00006 0.00082 0.00034
Cl35 0.00029 0.00065 0.00041
Cl36 0.00063 -0.00040 -0.00067
Cl37 -0.00052 -0.00011 0.00135
Cl38 0.00034 -0.00001 -0.00491
Cl39 0.01263 -0.00294 0.00033
Cl40 -0.00440 0.00158 0.00071
Cl41 -0.00143 0.00160 0.00053
Cl42 0.00146 -0.00037 0.00011

Al5 moved by -0.01500 -0.00004 -0.00001
Al1 0.00073 0.00053 -0.00113
Al2 0.00164 -0.00782 -0.03451
Al3 0.00073 -0.00071 -0.00291
Al4 -0.00149 0.00076 -0.00134
Al5 0.15542 0.00203 0.00402
Al6 0.00046 -0.00020 0.00095
Al7 -0.00098 -0.00182 -0.00026
Al8 0.00341 -0.00202 0.00222
Al9 -0.00299 0.00137 -0.00028
Al10 0.00108 -0.00030 0.00380
Bi1 -0.00914 -0.03574 0.00491
Bi2 -0.00823 -0.00463 0.00214
Bi3 -0.00114 0.00160 -0.00083
Bi4 0.00143 -0.00564 0.00819
Cl1 -0.00048 0.00039 -0.00054
Cl2 -0.00837 0.00114 0.00240
Cl3 0.00192 -0.00154 -0.00032
Cl4 -0.00147 0.00052 0.00062
Cl5 -0.00038 -0.00035 0.00112
Cl6 0.00281 -0.00014 0.00081
Cl7 -0.00047 0.00488 -0.00232
Cl8 0.00006 -0.00178 -0.00070
Cl9 0.00654 0.00216 0.00254
Cl10 -0.01745 0.00180 0.00636
Cl11 -0.00148 0.00098 0.00047
Cl12 0.00030 -0.00065 0.00056
Cl13 0.00024 -0.00006 0.00019
Cl14 0.00144 -0.00151 -0.00101
Cl15 0.00051 0.00049 -0.00046
Cl16 -0.00190 0.00093 0.00109
Cl17 -0.04687 0.02262 -0.00503
Cl18 -0.06212 0.00550 0.01161
Cl19 -0.00071 0.00082 0.00058
Cl20 -0.00014 0.00012 -0.00071
Cl21 0.00059 0.00041 -0.00067
Cl22 -0.00037 0.00096 -0.00035
Cl23 -0.00006 0.00107 0.00046
Cl24 -0.00039 0.00023 -0.00100
Cl25 -0.00792 -0.00027 -0.00055
Cl26 -0.00129 0.00767 -0.00541
Cl27 0.00127 -0.00079 -0.00034
Cl28 0.00015 0.00051 0.00080
Cl29 0.00172 0.00524 0.00225
Cl30 0.00346 -0.00069 -0.00200
Cl31 -0.00084 0.00061 0.00055
Cl32 0.00075 -0.00180 0.00017
Cl33 0.00091 -0.00091 0.00011
Cl34 -0.00129 0.00030 -0.00159
Cl35 -0.00052 0.00179 0.00003
Cl36 0.00085 -0.00040 -0.00060
Cl37 -0.00075 0.00189 -0.00002
Cl38 0.00011 -0.00184 0.00454
Cl39 -0.01206 0.00057 0.00009
Cl40 0.00354 0.00093 0.00165
Cl41 -0.00074 0.00122 0.00022
Cl42 -0.00003 -0.00044 -0.00059

Al5 moved by 0.00379 0.01451 -0.00001
Al1 0.00091 -0.00032 -0.00208
Al2 0.00742 -0.00264 0.00723
Al3 0.00150 -0.00108 0.00007
Al4 -0.00158 0.00264 0.00049
Al5 -0.04112 -0.13668 0.00322
Al6 -0.00091 -0.00007 -0.00028
Al7 0.00294 0.00344 -0.00055
Al8 -0.00071 -0.01407 -0.03018
Al9 0.00141 0.00227 0.00289
Al10 0.00229 0.00098 0.00279
Bi1 0.03788 0.01034 -0.00845
Bi2 0.00189 0.00096 -0.00059
Bi3 -0.00042 -0.00012 0.00023
Bi4 0.00210 0.00005 0.00018
Cl1 -0.00059 -0.00043 -0.00043
Cl2 0.00146 0.01978 0.00994
Cl3 0.00210 -0.00052 -0.00036
Cl4 -0.00181 0.00067 0.00020
Cl5 -0.00012 -0.00121 0.00055
Cl6 -0.00158 -0.00190 -0.00257
Cl7 -0.00094 0.00258 0.00435
Cl8 -0.00016 -0.00185 -0.00067
Cl9 -0.00210 -0.00120 -0.00054
Cl10 -0.00077 0.00988 0.00572
Cl11 -0.00065 0.00167 0.00003
Cl12 -0.00063 -0.00046 0.00030
Cl13 -0.00027 0.00112 -0.00072
Cl14 0.00074 -0.00143 -0.00060
Cl15 -0.00150 -0.00059 0.00207
Cl16 0.00177 0.00207 0.00424
Cl17 0.00623 0.01094 0.00148
Cl18 0.01114 0.00573 -0.00123
Cl19 -0.00051 0.00143 -0.00021
Cl20 -0.00038 -0.00117 0.00065
Cl21 0.00019 -0.00223 0.00015
Cl22 -0.00115 0.00065 -0.00047
Cl23 0.00011 0.00184 0.00066
Cl24 0.00005 0.00109 -0.00133
Cl25 0.00481 0.05205 0.00715
Cl26 -0.00110 -0.00304 0.00134
Cl27 0.00094 -0.00254 -0.00024
Cl28 -0.00105 -0.00017 -0.00076
Cl29 -0.00255 0.00057 -0.00013
Cl30 0.00139 -0.00053 -0.00136
Cl31 -0.00093 0.00038 0.00090
Cl32 0.00015 -0.00153 -0.00141
Cl33 0.00112 -0.00047 -0.00029
Cl34 -0.00030 0.00061 0.00036
Cl35 -0.00231 -0.00239 0.00425
Cl36 0.00043 -0.00091 -0.00101
Cl37 -0.00041 -0.00157 0.00086
Cl38 -0.00061 0.00108 -0.00089
Cl39 -0.01403 0.04673 -0.00472
Cl40 -0.00906 -0.00070 -0.00145
Cl41 -0.00152 0.00062 0.00062
Cl42 0.00084 -0.00035 0.00064

Al5 moved by -0.00379 -0.01451 0.00001
Al1 0.00031 0.00274 0.00257
Al2 -0.00575 0.00223 -0.00843
Al3 0.00035 0.00072 0.00022
Al4 -0.00157 -0.00314 -0.00258
Al5 0.04004 0.13716 -0.00561
Al6 -0.00033 -0.00078 0.00190
Al7 -0.00505 -0.00358 0.00032
Al8 -0.00050 0.01439 0.03072
Al9 -0.00028 -0.00112 -0.00316
Al10 0.00133 -0.00117 0.00222
Bi1 -0.03714 -0.01042 0.00092
Bi2 -0.00355 -0.00387 0.00249
Bi3 -0.00028 0.00289 -0.00142
Bi4 0.00025 -0.00728 0.00746
Cl1 -0.00006 0.00113 -0.00075
Cl2 -0.00060 -0.02129 -0.01119
Cl3 0.00182 -0.00251 -0.00037
Cl4 -0.00150 0.00038 0.00054
Cl5 -0.00139 0.00178 0.00076
Cl6 0.00276 -0.00007 0.00045
Cl7 -0.00033 0.00502 -0.00321
Cl8 0.00010 -0.00204 -0.00046
Cl9 0.00131 -0.00009 -0.00023
Cl10 -0.00191 -0.00888 -0.00379
Cl11 -0.00095 0.00091 0.00006
Cl12 -0.00011 -0.00074 0.00007
Cl13 -0.00015 -0.00054 0.00101
Cl14 0.00120 -0.00114 -0.00055
Cl15 0.00362 -0.00074 -0.00295
Cl16 -0.00251 -0.00167 -0.00334
Cl17 -0.00851 -0.00771 0.00078
Cl18 -0.00874 -0.00741 0.00171
Cl19 0.00055 -0.00018 0.00122
Cl20 0.00028 0.00067 -0.00142
Cl21 0.00090 0.00050 -0.00054
Cl22 -0.00125 0.00097 -0.00041
Cl23 -0.00098 0.00006 0.00009
Cl24 0.00079 -0.00152 0.00012
Cl25 -0.00468 -0.05613 -0.00567
Cl26 0.00090 0.00299 -0.00303
Cl27 -0.00003 0.00093 -0.00045
Cl28 0.00176 0.00136 0.00179
Cl29 0.00193 0.00136 0.00058
Cl30 0.00207 -0.00033 -0.00067
Cl31 -0.00092 0.00077 -0.00042
Cl32 0.00042 -0.00161 0.00091
Cl33 0.00122 -0.00042 -0.00047
Cl34 -0.00093 0.00051 -0.00162
Cl35 0.00209 0.00485 -0.00384
Cl36 0.00106 0.00010 -0.00026
Cl37 -0.00086 0.00333 0.00048
Cl38 0.00107 -0.00291 0.00047
Cl39 0.01467 -0.04338 0.00418
Cl40 0.00813 0.00319 0.00381
Cl41 -0.00066 0.00220 0.00012
Cl42 0.00059 -0.00047 -0.00112

Al5 moved by 0.00019 0.00088 0.01497
Al1 0.00471 0.00080 0.00744
Al2 0.03477 -0.00064 0.00365
Al3 0.00263 -0.00217 0.00849
Al4 -0.00157 0.00113 -0.00471
Al5 -0.00641 -0.00225 -0.15615
Al6 -0.00079 -0.00240 0.00474
Al7 -0.00208 -0.00398 0.00075
Al8 0.00000 -0.03206 0.01425
Al9 -0.00033 -0.00012 -0.00212
Al10 0.00096 0.00074 0.00687
Bi1 -0.00407 -0.00105 -0.00995
Bi2 0.00185 -0.00040 -0.00128
Bi3 0.00161 0.00291 0.00170
Bi4 0.00160 -0.00370 0.00461
Cl1 -0.00020 0.00048 -0.00180
Cl2 -0.00353 0.02448 0.05338
Cl3 -0.00033 -0.00198 -0.00160
Cl4 -0.00236 0.00015 -0.00240
Cl5 -0.00055 0.00002 0.00132
Cl6 0.00061 -0.00036 0.00066
Cl7 -0.00010 0.00550 0.00168
Cl8 -0.00049 -0.00197 -0.00339
Cl9 -0.00089 -0.00065 0.00053
Cl10 -0.01819 0.00908 0.04583
Cl11 -0.00059 0.00239 -0.00106
Cl12 -0.00128 -0.00088 -0.00214
Cl13 -0.00002 -0.00002 0.00041
Cl14 0.00095 -0.00186 0.00138
Cl15 0.00408 0.00464 -0.00192
Cl16 -0.00411 0.00201 -0.00205
Cl17 0.00036 0.00081 0.01133
Cl18 0.00197 0.00070 0.01534
Cl19 -0.00297 0.00158 -0.00473
Cl20 0.00008 0.00041 -0.00222
Cl21 0.00106 -0.00147 -0.00066
Cl22 -0.00128 0.00070 -0.00105
Cl23 -0.00089 0.00072 -0.00039
Cl24 -0.00202 0.00127 -0.00625
Cl25 -0.00036 -0.00211 0.01541
Cl26 -0.00008 -0.00050 -0.00011
Cl27 0.00038 -0.00092 0.00015
Cl28 0.00116 0.00130 0.00191
Cl29 -0.00485 -0.00242 0.00075
Cl30 0.00186 -0.00051 -0.00190
Cl31 -0.00129 0.00104 -0.00221
Cl32 0.00048 -0.00172 -0.00015
Cl33 0.00122 0.00009 -0.00147
Cl34 -0.00076 0.00044 -0.00177
Cl35 0.00018 0.00247 0.00040
Cl36 0.00150 -0.00005 -0.00011
Cl37 -0.00070 0.00011 0.00262
Cl38 -0.00249 0.00219 -0.00362
Cl39 0.00193 -0.00472 0.01030
Cl40 0.00019 0.00196 0.00271
Cl41 -0.00113 0.00116 -0.00012
Cl42 0.00055 -0.00042 -0.00127

Al5 moved by -0.00019 -0.00088 -0.01497
Al1 -0.00346 0.00160 -0.00696
Al2 -0.03354 0.00018 -0.00490
Al3 -0.00078 0.00183 -0.00821
Al4 -0.00158 -0.00164 0.00260
Al5 0.00642 0.00345 0.15387
Al6 -0.00045 0.00157 -0.00313
Al7 -0.00001 0.00384 -0.00101
Al8 -0.00123 0.03187 -0.01386
Al9 0.00146 0.00127 0.00179
Al10 0.00267 -0.00095 -0.00186
Bi1 0.00439 0.00084 0.00253
Bi2 -0.00349 -0.00254 0.00322
Bi3 -0.00230 -0.00012 -0.00291
Bi4 0.00074 -0.00355 0.00308
Cl1 -0.00045 0.00021 0.00063
Cl2 0.00387 -0.02451 -0.04856
Cl3 0.00422 -0.00106 0.00085
Cl4 -0.00094 0.00090 0.00313
Cl5 -0.00096 0.00054 0.00000
Cl6 0.00058 -0.00161 -0.00277
Cl7 -0.00119 0.00209 -0.00059
Cl8 0.00042 -0.00191 0.00227
Cl9 0.00012 -0.00063 -0.00131
Cl10 0.01568 -0.00927 -0.04965
Cl11 -0.00102 0.00017 0.00115
Cl12 0.00055 -0.00033 0.00251
Cl13 -0.00040 0.00058 -0.00011
Cl14 0.00099 -0.00071 -0.00253
Cl15 -0.00197 -0.00591 0.00107
Cl16 0.00336 -0.00156 0.00298
Cl17 -0.00284 0.00247 -0.00910
Cl18 0.00061 -0.00248 -0.01483
Cl19 0.00303 -0.00033 0.00576
Cl20 -0.00017 -0.00090 0.00145
Cl21 0.00003 -0.00025 0.00027
Cl22 -0.00112 0.00092 0.00016
Cl23 0.00002 0.00118 0.00113
Cl24 0.00285 -0.00169 0.00503
Cl25 0.00057 0.00328 -0.01535
Cl26 -0.00012 0.00046 -0.00162
Cl27 0.00054 -0.00069 -0.00083
Cl28 -0.00048 -0.00011 -0.00086
Cl29 0.00428 0.00441 -0.00032
Cl30 0.00157 -0.00035 -0.00014
Cl31 -0.00055 0.00011 0.00269
Cl32 0.00009 -0.00143 -0.00033
Cl33 0.00111 -0.00099 0.00071
Cl34 -0.00048 0.00068 0.00050
Cl35 -0.00041 -0.00001 0.00004
Cl36 -0.00001 -0.00075 -0.00115
Cl37 -0.00058 0.00167 -0.00130
Cl38 0.00298 -0.00407 0.00321
Cl39 -0.00139 0.00240 -0.00982
Cl40 -0.00104 0.00055 -0.00032
Cl41 -0.00105 0.00166 0.00086
Cl42 0.00087 -0.00040 0.00079

Al6 moved by 0.01500 0.00004 0.00001
Al1 0.00077 0.00051 0.00071
Al2 0.00063 0.00337 -0.00198
Al3 0.00240 0.03312 -0.01014
Al4 -0.00144 0.00043 0.00054
Al5 -0.00145 0.00044 -0.00108
Al6 -0.14644 -0.00608 0.00178
Al7 -0.00501 -0.00045 0.00108
Al8 -0.00110 0.00185 0.00054
Al9 0.00146 0.00021 0.00070
Al10 0.00571 -0.00007 0.00219
Bi1 0.00061 -0.00286 -0.00037
Bi2 -0.00099 -0.00077 -0.00024
Bi3 0.00852 0.00008 0.00176
Bi4 0.00868 0.00744 0.03821
Cl1 0.00732 0.00092 -0.00163
Cl2 0.00060 -0.00076 -0.00071
Cl3 0.00051 -0.00063 -0.00071
Cl4 -0.00453 -0.00308 -0.00217
Cl5 -0.00085 0.00036 0.00071
Cl6 -0.00031 -0.00120 -0.00238
Cl7 -0.00090 0.00524 -0.00165
Cl8 -0.00043 -0.00240 -0.00036
Cl9 -0.00085 -0.00119 -0.00012
Cl10 -0.00059 0.00016 0.00133
Cl11 0.01433 -0.00275 0.00074
Cl12 -0.00781 -0.00405 -0.00006
Cl13 -0.00036 0.00055 -0.00072
Cl14 0.00091 -0.00121 -0.00069
Cl15 0.00174 -0.00091 -0.00077
Cl16 -0.00049 0.00026 0.00036
Cl17 -0.00037 0.00250 0.00091
Cl18 0.00143 -0.00118 0.00086
Cl19 0.00070 0.00032 0.00054
Cl20 0.00869 -0.00082 -0.00039
Cl21 -0.00140 -0.00310 0.00000
Cl22 -0.00182 0.00088 0.00055
Cl23 -0.00117 0.00086 0.00038
Cl24 0.00074 -0.00021 -0.00081
Cl25 0.00027 -0.00001 0.00021
Cl26 0.00102 0.00030 -0.00946
Cl27 0.00003 -0.00088 -0.00054
Cl28 0.00088 0.00047 0.00003
Cl29 -0.00017 0.00051 0.00036
Cl30 0.00104 -0.00042 -0.00102
Cl31 -0.00112 0.00040 0.00043
Cl32 -0.00035 -0.00121 -0.00052
Cl33 0.05650 -0.01518 0.00208
Cl34 0.04337 -0.00515 -0.01926
Cl35 0.00114 0.00020 -0.00008
Cl36 0.00153 -0.00104 -0.00157
Cl37 -0.00058 0.00055 0.00052
Cl38 0.00029 -0.00461 0.00301
Cl39 0.00079 -0.00048 0.00007
Cl40 -0.00102 0.00125 0.00090
Cl41 -0.00474 0.00111 0.00075
Cl42 0.01372 -0.00163 -0.00286

Al6 moved by -0.01500 -0.00004 -0.00001
Al1 0.00045 0.00190 -0.00025
Al2 0.00096 -0.00385 0.00070
Al3 -0.00049 -0.03379 0.01053
Al4 -0.00169 -0.00095 -0.00263
Al5 0.00072 0.00048 -0.00076
Al6 0.14569 0.00592 -0.00082
Al7 0.00291 0.00024 -0.00120
Al8 -0.00015 -0.00168 -0.00024
Al9 -0.00031 0.00095 -0.00101
Al10 -0.00208 -0.00011 0.00282
Bi1 -0.00020 0.00274 -0.00710
Bi2 -0.00063 -0.00219 0.00215
Bi3 -0.00923 0.00268 -0.00297
Bi4 -0.00634 -0.01461 -0.03028
Cl1 -0.00797 -0.00008 0.00102
Cl2 0.00027 -0.00054 -0.00019
Cl3 0.00341 -0.00239 -0.00002
Cl4 0.00122 0.00417 0.00292
Cl5 -0.00068 0.00021 0.00061
Cl6 0.00150 -0.00077 0.00025
Cl7 -0.00037 0.00236 0.00275
Cl8 0.00037 -0.00149 -0.00076
Cl9 0.00008 -0.00008 -0.00064
Cl10 -0.00207 0.00072 0.00031
Cl11 -0.01600 0.00589 -0.00080
Cl12 0.00709 0.00285 0.00043
Cl13 -0.00007 0.00002 0.00102
Cl14 0.00102 -0.00134 -0.00047
Cl15 0.00037 -0.00040 -0.00010
Cl16 -0.00023 0.00016 0.00058
Cl17 -0.00155 0.00070 0.00137
Cl18 0.00062 -0.00056 -0.00039
Cl19 -0.00066 0.00092 0.00049
Cl20 -0.00877 -0.00019 -0.00027
Cl21 0.00249 0.00136 -0.00040
Cl22 -0.00058 0.00074 -0.00144
Cl23 0.00030 0.00105 0.00037
Cl24 0.00011 -0.00021 -0.00041
Cl25 -0.00006 0.00090 -0.00009
Cl26 -0.00121 -0.00039 0.00771
Cl27 0.00088 -0.00073 -0.00015
Cl28 -0.00020 0.00073 0.00098
Cl29 -0.00046 0.00146 0.00009
Cl30 0.00240 -0.00044 -0.00102
Cl31 -0.00073 0.00074 0.00005
Cl32 0.00093 -0.00192 0.00005
Cl33 -0.06027 0.01415 -0.00231
Cl34 -0.03909 0.00591 0.01766
Cl35 -0.00133 0.00226 0.00050
Cl36 -0.00007 0.00024 0.00030
Cl37 -0.00070 0.00123 0.00080
Cl38 0.00016 0.00279 -0.00344
Cl39 -0.00027 -0.00138 0.00028
Cl40 0.00014 0.00125 0.00147
Cl41 0.00259 0.00170 0.00000
Cl42 -0.01223 0.00065 0.00191

Al6 moved by 0.00379 0.01451 -0.00001
Al1 0.00039 0.00436 0.00163
Al2 0.00211 0.00351 -0.00508
Al3 0.03346 0.00895 -0.00611
Al4 -0.00093 -0.00175 -0.00302
Al5 -0.00085 0.00086 -0.00291
Al6 -0.04256 -0.14931 0.00953
Al7 -0.00107 -0.01541 -0.03026
Al8 0.00328 0.00363 -0.00039
Al9 0.00048 -0.00076 0.00055
Al10 0.00205 0.00196 0.00134
Bi1 0.00062 -0.00199 -0.00345
Bi2 -0.00024 0.00073 0.00167
Bi3 0.00474 0.00206 0.00103
Bi4 0.01423 -0.00536 0.01243
Cl1 0.00223 0.02303 0.01071
Cl2 0.00011 -0.00150 -0.00023
Cl3 0.00185 -0.00323 -0.00039
Cl4 -0.00728 -0.00099 -0.00282
Cl5 -0.00068 0.00131 0.00069
Cl6 0.00049 -0.00071 -0.00118
Cl7 -0.00052 0.00609 0.00057
Cl8 0.00001 -0.00418 -0.00037
Cl9 -0.00142 -0.00185 0.00022
Cl10 -0.00104 0.00036 0.00240
Cl11 -0.01218 0.04965 -0.00958
Cl12 -0.00262 -0.00051 -0.00025
Cl13 -0.00031 0.00040 -0.00090
Cl14 0.00094 -0.00152 -0.00030
Cl15 -0.00111 -0.00424 0.00352
Cl16 -0.00067 -0.00036 0.00012
Cl17 -0.00065 0.00186 0.00122
Cl18 0.00104 -0.00117 0.00123
Cl19 -0.00275 -0.00326 0.00365
Cl20 0.00070 0.05667 0.00381
Cl21 -0.00125 -0.00114 -0.00024
Cl22 -0.00018 0.00044 -0.00078
Cl23 0.00022 -0.00044 0.00018
Cl24 -0.00103 -0.00090 -0.00180
Cl25 -0.00021 -0.00051 0.00122
Cl26 -0.00039 0.00063 -0.00300
Cl27 0.00096 -0.00011 -0.00024
Cl28 -0.00012 0.00218 -0.00071
Cl29 -0.00074 -0.00038 0.00088
Cl30 0.00167 -0.00072 -0.00139
Cl31 -0.00094 0.00006 0.00015
Cl32 0.00013 -0.00110 -0.00077
Cl33 0.01245 0.01060 -0.00219
Cl34 0.00723 0.00959 -0.00271
Cl35 -0.00278 0.00108 0.00262
Cl36 0.00248 0.00148 0.00334
Cl37 -0.00061 0.00053 0.00054
Cl38 -0.00217 -0.00239 0.00454
Cl39 0.00039 -0.00055 0.00029
Cl40 -0.00063 0.00146 0.00119
Cl41 -0.00447 0.00097 0.00059
Cl42 -0.00187 0.01187 0.00922

Al6 moved by -0.00379 -0.01451 0.00001
Al1 0.00085 -0.00197 -0.00116
Al2 -0.00054 -0.00399 0.00383
Al3 -0.03194 -0.00931 0.00646
Al4 -0.00221 0.00122 0.00092
Al5 0.00013 0.00006 0.00107
Al6 0.04200 0.14878 -0.00847
Al7 -0.00104 0.01516 0.02979
Al8 -0.00451 -0.00345 0.00068
Al9 0.00065 0.00192 -0.00084
Al10 0.00157 -0.00219 0.00368
Bi1 -0.00020 0.00191 -0.00404
Bi2 -0.00139 -0.00370 0.00024
Bi3 -0.00545 0.00076 -0.00221
Bi4 -0.01194 -0.00196 -0.00483
Cl1 -0.00284 -0.02214 -0.01160
Cl2 0.00076 0.00019 -0.00066
Cl3 0.00205 0.00020 -0.00033
Cl4 0.00403 0.00204 0.00358
Cl5 -0.00085 -0.00074 0.00063
Cl6 0.00071 -0.00126 -0.00094
Cl7 -0.00076 0.00150 0.00054
Cl8 -0.00007 0.00031 -0.00075
Cl9 0.00066 0.00059 -0.00098
Cl10 -0.00163 0.00052 -0.00077
Cl11 0.01063 -0.05214 0.01122
Cl12 0.00189 -0.00072 0.00061
Cl13 -0.00012 0.00016 0.00119
Cl14 0.00100 -0.00104 -0.00085
Cl15 0.00320 0.00291 -0.00437
Cl16 -0.00006 0.00079 0.00082
Cl17 -0.00128 0.00133 0.00106
Cl18 0.00101 -0.00057 -0.00076
Cl19 0.00280 0.00450 -0.00263
Cl20 -0.00105 -0.05235 -0.00592
Cl21 0.00233 -0.00057 -0.00016
Cl22 -0.00221 0.00119 -0.00010
Cl23 -0.00108 0.00234 0.00056
Cl24 0.00186 0.00048 0.00059
Cl25 0.00041 0.00140 -0.00109
Cl26 0.00019 -0.00072 0.00135
Cl27 -0.00004 -0.00150 -0.00045
Cl28 0.00080 -0.00099 0.00175
Cl29 0.00011 0.00235 -0.00044
Cl30 0.00178 -0.00014 -0.00065
Cl31 -0.00091 0.00110 0.00033
Cl32 0.00044 -0.00205 0.00028
Cl33 -0.01007 -0.01146 0.00147
Cl34 -0.00872 -0.00852 0.00151
Cl35 0.00254 0.00138 -0.00217
Cl36 -0.00098 -0.00227 -0.00456
Cl37 -0.00067 0.00126 0.00079
Cl38 0.00266 0.00053 -0.00498
Cl39 0.00013 -0.00132 0.00007
Cl40 -0.00024 0.00104 0.00118
Cl41 0.00232 0.00187 0.00015
Cl42 0.00330 -0.01275 -0.00961

Al6 moved by 0.00019 0.00088 0.01497
Al1 0.00064 0.00269 -0.00348
Al2 0.00095 -0.00097 0.00096
Al3 -0.00671 -0.00260 -0.00386
Al4 0.00234 -0.00100 0.00710
Al5 -0.00054 -0.00060 0.00296
Al6 -0.00160 -0.00113 -0.15042
Al7 -0.00112 -0.03161 0.01436
Al8 -0.00182 -0.00347 0.00103
Al9 0.00223 0.00126 0.00091
Al10 0.00261 0.00283 0.00007
Bi1 0.00133 -0.00093 0.00442
Bi2 -0.00224 0.00008 0.00603
Bi3 -0.00151 0.00020 -0.00326
Bi4 0.03682 -0.00322 0.00456
Cl1 0.00169 0.02505 0.05037
Cl2 0.00072 -0.00060 -0.00152
Cl3 0.00238 -0.00188 0.00053
Cl4 -0.00075 0.00149 0.00271
Cl5 -0.00296 0.00041 -0.00014
Cl6 0.00092 -0.00195 -0.00350
Cl7 -0.00125 0.00569 -0.00330
Cl8 -0.00013 -0.00251 0.00118
Cl9 -0.00003 -0.00037 -0.00073
Cl10 -0.00155 0.00039 -0.00032
Cl11 0.00237 -0.00855 0.01161
Cl12 0.00009 -0.00026 0.00164
Cl13 -0.00039 0.00000 0.00068
Cl14 0.00058 -0.00046 -0.00348
Cl15 0.00141 0.00056 -0.00037
Cl16 0.00032 0.00059 0.00088
Cl17 -0.00033 0.00251 0.00044
Cl18 0.00068 -0.00102 -0.00133
Cl19 0.00044 0.00128 0.00094
Cl20 0.00038 -0.00278 0.01341
Cl21 -0.00127 -0.00212 0.00017
Cl22 -0.00105 -0.00022 -0.00106
Cl23 -0.00060 0.00093 0.00088
Cl24 0.00129 0.00039 0.00080
Cl25 0.00032 0.00109 -0.00184
Cl26 -0.00133 0.00132 -0.00257
Cl27 -0.00004 -0.00059 -0.00121
Cl28 -0.00185 0.00239 -0.00533
Cl29 0.00012 -0.00016 -0.00002
Cl30 0.00155 -0.00095 -0.00159
Cl31 -0.00094 0.00008 0.00233
Cl32 -0.00009 -0.00168 0.00063
Cl33 -0.00144 -0.00168 0.00840
Cl34 -0.00449 0.00336 0.01403
Cl35 0.00280 0.00593 -0.00124
Cl36 -0.00312 0.00174 -0.00377
Cl37 -0.00086 0.00058 -0.00293
Cl38 0.00051 0.00068 -0.00031
Cl39 0.00038 -0.00053 -0.00048
Cl40 -0.00111 0.00065 -0.00064
Cl41 -0.00867 -0.00205 0.00101
Cl42 -0.01609 0.01171 0.04367

Al6 moved by -0.00019 -0.00088 -0.01497
Al1 0.00059 -0.00028 0.00396
Al2 0.00064 0.00050 -0.00226
Al3 0.00863 0.00234 0.00407
Al4 -0.00550 0.00049 -0.00920
Al5 -0.00019 0.00151 -0.00481
Al6 -0.00002 -0.00040 0.15336
Al7 -0.00098 0.03185 -0.01469
Al8 0.00057 0.00366 -0.00071
Al9 -0.00110 -0.00011 -0.00119
Al10 0.00101 -0.00301 0.00492
Bi1 -0.00091 0.00083 -0.01190
Bi2 0.00059 -0.00302 -0.00413
Bi3 0.00083 0.00260 0.00210
Bi4 -0.03421 -0.00402 0.00304
Cl1 -0.00231 -0.02573 -0.05746
Cl2 0.00015 -0.00070 0.00063
Cl3 0.00152 -0.00115 -0.00126
Cl4 -0.00257 -0.00045 -0.00199
Cl5 0.00145 0.00017 0.00146
Cl6 0.00026 -0.00002 0.00139
Cl7 -0.00002 0.00192 0.00442
Cl8 0.00007 -0.00138 -0.00230
Cl9 -0.00074 -0.00090 -0.00003
Cl10 -0.00111 0.00049 0.00197
Cl11 -0.00400 0.01132 -0.01170
Cl12 -0.00084 -0.00097 -0.00128
Cl13 -0.00004 0.00057 -0.00040
Cl14 0.00136 -0.00210 0.00234
Cl15 0.00069 -0.00188 -0.00050
Cl16 -0.00105 -0.00017 0.00006
Cl17 -0.00160 0.00068 0.00184
Cl18 0.00137 -0.00072 0.00181
Cl19 -0.00040 -0.00005 0.00010
Cl20 -0.00047 0.00200 -0.01411
Cl21 0.00235 0.00040 -0.00056
Cl22 -0.00135 0.00183 0.00019
Cl23 -0.00027 0.00097 -0.00013
Cl24 -0.00045 -0.00080 -0.00203
Cl25 -0.00012 -0.00020 0.00197
Cl26 0.00114 -0.00141 0.00091
Cl27 0.00096 -0.00102 0.00052
Cl28 0.00254 -0.00120 0.00637
Cl29 -0.00074 0.00212 0.00046
Cl30 0.00190 0.00008 -0.00045
Cl31 -0.00090 0.00107 -0.00185
Cl32 0.00067 -0.00146 -0.00113
Cl33 0.00432 0.00077 -0.00923
Cl34 0.00276 -0.00219 -0.01518
Cl35 -0.00304 -0.00352 0.00166
Cl36 0.00464 -0.00258 0.00252
Cl37 -0.00041 0.00119 0.00426
Cl38 -0.00005 -0.00253 -0.00007
Cl39 0.00013 -0.00133 0.00083
Cl40 0.00023 0.00186 0.00301
Cl41 0.00645 0.00485 -0.00025
Cl42 0.01757 -0.01081 -0.03937

Al7 moved by 0.01500 0.00004 0.00001
Al1 0.00655 0.00201 0.00260
Al2 -0.00027 -0.00039 -0.00083
Al3 0.00052 0.00147 0.00024
Al4 -0.00033 0.00889 0.03212
Al5 -0.00043 0.00463 -0.00221
Al6 -0.00459 0.00058 0.00059
Al7 -0.15389 -0.00804 -0.00309
Al8 0.00197 0.03457 -0.00746
Al9 0.00654 0.00306 -0.00025
Al10 0.00280 -0.00020 0.00319
Bi1 0.00037 0.00008 -0.00564
Bi2 -0.00079 -0.00142 0.00564
Bi3 -0.00021 0.00050 -0.00035
Bi4 0.00136 -0.00279 0.00568
Cl1 0.00849 0.00146 -0.00103
Cl2 0.00115 -0.00113 -0.00050
Cl3 0.00082 -0.00221 -0.00056
Cl4 -0.00140 0.00042 0.00015
Cl5 -0.00261 -0.00362 -0.00099
Cl6 -0.00070 -0.00072 0.00014
Cl7 -0.00067 0.00388 0.00100
Cl8 -0.00067 -0.00182 -0.00095
Cl9 0.00005 -0.00015 -0.00058
Cl10 -0.00094 0.00010 0.00156
Cl11 -0.00016 0.00096 -0.00001
Cl12 -0.00047 -0.00070 0.00026
Cl13 -0.00082 -0.00019 0.00021
Cl14 0.00106 0.00056 -0.00645
Cl15 0.01673 -0.00398 -0.00012
Cl16 -0.00642 -0.00333 -0.00053
Cl17 -0.00164 0.00097 0.00138
Cl18 0.00183 -0.00121 0.00071
Cl19 0.00016 0.00058 0.00034
Cl20 0.00866 -0.00098 -0.00193
Cl21 0.00028 -0.00092 -0.00018
Cl22 -0.00200 0.00058 -0.00211
Cl23 -0.00156 0.00179 0.00004
Cl24 -0.00174 -0.00366 -0.00298
Cl25 0.00005 -0.00392 0.00371
Cl26 0.00007 -0.00042 -0.00149
Cl27 -0.00492 -0.00285 -0.00302
Cl28 0.01591 -0.00065 -0.00275
Cl29 0.00036 0.00136 0.00017
Cl30 0.00134 -0.00043 -0.00131
Cl31 -0.00134 0.00092 -0.00041
Cl32 -0.00043 -0.00181 0.00009
Cl33 0.00203 -0.00149 -0.00050
Cl34 0.00054 0.00005 -0.00173
Cl35 0.05647 -0.01443 0.00294
Cl36 0.05388 -0.00571 -0.01501
Cl37 0.00025 0.00094 0.00084
Cl38 0.00037 -0.00125 0.00000
Cl39 0.00033 -0.00135 0.00032
Cl40 -0.00156 0.00078 0.00083
Cl41 -0.00144 0.00139 0.00028
Cl42 0.00103 -0.00075 -0.00005

Al7 moved by -0.01500 -0.00004 -0.00001
Al1 -0.00532 0.00042 -0.00212
Al2 0.00185 -0.00007 -0.00044
Al3 0.00134 -0.00182 0.00004
Al4 -0.00276 -0.00949 -0.03453
Al5 -0.00030 -0.00368 0.00038
Al6 0.00334 -0.00134 0.00088
Al7 0.15194 0.00741 0.00368
Al8 -0.00325 -0.03407 0.00769
Al9 -0.00540 -0.00192 -0.00005
Al10 0.00083 0.00000 0.00184
Bi1 0.00004 -0.00018 -0.00187
Bi2 -0.00084 -0.00155 -0.00376
Bi3 -0.00047 0.00228 -0.00084
Bi4 0.00096 -0.00445 0.00196
Cl1 -0.00913 -0.00030 -0.00023
Cl2 -0.00027 -0.00018 -0.00040
Cl3 0.00310 -0.00084 -0.00017
Cl4 -0.00193 0.00064 0.00059
Cl5 0.00108 0.00424 0.00233
Cl6 0.00189 -0.00122 -0.00224
Cl7 -0.00060 0.00372 0.00013
Cl8 0.00061 -0.00206 -0.00018
Cl9 -0.00082 -0.00111 -0.00017
Cl10 -0.00172 0.00077 0.00008
Cl11 -0.00146 0.00160 0.00012
Cl12 -0.00027 -0.00051 0.00010
Cl13 0.00039 0.00077 0.00008
Cl14 0.00086 -0.00313 0.00537
Cl15 -0.01459 0.00214 -0.00064
Cl16 0.00569 0.00375 0.00147
Cl17 -0.00029 0.00222 0.00090
Cl18 0.00023 -0.00054 -0.00024
Cl19 -0.00010 0.00067 0.00069
Cl20 -0.00873 0.00034 0.00057
Cl21 0.00081 -0.00081 -0.00021
Cl22 -0.00041 0.00105 0.00124
Cl23 0.00069 0.00009 0.00070
Cl24 0.00258 0.00320 0.00175
Cl25 0.00016 0.00476 -0.00355
Cl26 -0.00028 0.00033 -0.00019
Cl27 0.00584 0.00125 0.00234
Cl28 -0.01527 0.00201 0.00438
Cl29 -0.00099 0.00061 0.00027
Cl30 0.00211 -0.00043 -0.00072
Cl31 -0.00051 0.00022 0.00088
Cl32 0.00101 -0.00131 -0.00058
Cl33 0.00028 0.00058 -0.00025
Cl34 -0.00174 0.00107 0.00046
Cl35 -0.05079 0.01698 -0.00274
Cl36 -0.05848 0.00509 0.01352
Cl37 -0.00153 0.00084 0.00049
Cl38 0.00009 -0.00060 -0.00041
Cl39 0.00019 -0.00052 0.00003
Cl40 0.00069 0.00173 0.00154
Cl41 -0.00073 0.00144 0.00047
Cl42 0.00041 -0.00008 -0.00040

Al7 moved by 0.00379 0.01451 -0.00001
Al1 0.00423 0.00293 0.00085
Al2 0.00022 -0.00013 -0.00285
Al3 0.00435 0.00320 -0.00038
Al4 0.00804 -0.00209 0.00774
Al5 0.00132 0.00458 -0.00525
Al6 -0.00188 -0.01531 -0.02898
Al7 -0.04707 -0.14028 -0.00264
Al8 0.03334 0.00896 -0.00390
Al9 0.00296 0.00213 -0.00109
Al10 0.00179 -0.00110 0.00343
Bi1 0.00077 0.00259 -0.00391
Bi2 -0.00033 -0.00313 0.00180
Bi3 -0.00113 0.00488 0.00126
Bi4 0.00152 -0.00553 0.00128
Cl1 0.00198 0.04718 0.00741
Cl2 -0.00260 -0.00491 0.00267
Cl3 0.00183 -0.00387 0.00014
Cl4 -0.00254 -0.00040 -0.00098
Cl5 -0.00354 -0.00008 0.00066
Cl6 0.00150 -0.00113 -0.00090
Cl7 -0.00063 0.00376 0.00071
Cl8 -0.00042 -0.00219 -0.00159
Cl9 -0.00001 -0.00022 -0.00026
Cl10 -0.00135 0.00015 0.00187
Cl11 -0.00250 -0.00178 0.00389
Cl12 -0.00078 -0.00114 -0.00040
Cl13 -0.00030 -0.00182 -0.00002
Cl14 0.00004 0.00137 -0.00174
Cl15 -0.00933 0.04987 -0.00893
Cl16 -0.00219 0.00009 0.00017
Cl17 -0.00212 0.00027 0.00180
Cl18 0.00122 -0.00094 0.00189
Cl19 -0.00025 -0.00003 0.00072
Cl20 0.00156 0.02122 0.01136
Cl21 0.00064 -0.00002 -0.00046
Cl22 -0.00132 0.00092 -0.00078
Cl23 0.00077 -0.00009 0.00034
Cl24 -0.00528 -0.00161 -0.00333
Cl25 -0.00255 -0.00124 0.00452
Cl26 -0.00013 -0.00063 0.00025
Cl27 -0.00095 -0.00036 -0.00084
Cl28 -0.00002 0.01261 0.01284
Cl29 -0.00012 0.00149 0.00032
Cl30 0.00155 -0.00026 -0.00103
Cl31 -0.00125 0.00148 -0.00071
Cl32 0.00006 -0.00194 0.00012
Cl33 -0.00124 -0.00072 0.00218
Cl34 0.00256 0.00250 0.00321
Cl35 0.01015 0.01250 -0.00067
Cl36 0.01295 0.00696 -0.00193
Cl37 -0.00151 0.00156 -0.00081
Cl38 -0.00001 -0.00176 0.00095
Cl39 -0.00022 -0.00229 0.00086
Cl40 -0.00089 0.00083 0.00076
Cl41 -0.00108 0.00201 0.00015
Cl42 0.00020 0.00097 -0.00177

Al7 moved by -0.00379 -0.01451 0.00001
Al1 -0.00298 -0.00055 -0.00040
Al2 0.00136 -0.00034 0.00158
Al3 -0.00251 -0.00356 0.00068
Al4 -0.01113 0.00164 -0.00977
Al5 -0.00203 -0.00365 0.00339
Al6 0.00067 0.01461 0.03080
Al7 0.04431 0.13940 0.00246
Al8 -0.03422 -0.00878 0.00416
Al9 -0.00183 -0.00094 0.00079
Al10 0.00184 0.00090 0.00158
Bi1 -0.00035 -0.00268 -0.00358
Bi2 -0.00131 0.00016 0.00011
Bi3 0.00042 -0.00208 -0.00245
Bi4 0.00082 -0.00170 0.00639
Cl1 -0.00255 -0.05111 -0.00733
Cl2 0.00346 0.00361 -0.00355
Cl3 0.00208 0.00084 -0.00087
Cl4 -0.00076 0.00145 0.00172
Cl5 0.00203 0.00062 0.00066
Cl6 -0.00031 -0.00083 -0.00122
Cl7 -0.00064 0.00384 0.00040
Cl8 0.00036 -0.00168 0.00046
Cl9 -0.00075 -0.00104 -0.00050
Cl10 -0.00132 0.00073 -0.00023
Cl11 0.00089 0.00435 -0.00381
Cl12 0.00005 -0.00007 0.00077
Cl13 -0.00012 0.00238 0.00031
Cl14 0.00190 -0.00390 0.00059
Cl15 0.01152 -0.04604 0.00697
Cl16 0.00147 0.00036 0.00078
Cl17 0.00019 0.00292 0.00048
Cl18 0.00083 -0.00080 -0.00140
Cl19 0.00031 0.00128 0.00030
Cl20 -0.00167 -0.02193 -0.01249
Cl21 0.00045 -0.00170 0.00007
Cl22 -0.00109 0.00070 -0.00010
Cl23 -0.00162 0.00199 0.00041
Cl24 0.00607 0.00120 0.00210
Cl25 0.00272 0.00213 -0.00437
Cl26 -0.00008 0.00054 -0.00195
Cl27 0.00185 -0.00127 0.00014
Cl28 0.00072 -0.01127 -0.01173
Cl29 -0.00050 0.00049 0.00013
Cl30 0.00190 -0.00060 -0.00101
Cl31 -0.00060 -0.00032 0.00120
Cl32 0.00051 -0.00121 -0.00061
Cl33 0.00359 -0.00018 -0.00297
Cl34 -0.00383 -0.00139 -0.00452
Cl35 -0.01042 -0.01007 0.00107
Cl36 -0.01125 -0.00766 0.00063
Cl37 0.00022 0.00022 0.00211
Cl38 0.00048 -0.00009 -0.00137
Cl39 0.00074 0.00042 -0.00050
Cl40 0.00001 0.00167 0.00161
Cl41 -0.00109 0.00081 0.00059
Cl42 0.00122 -0.00180 0.00130

Al7 moved by 0.00019 0.00088 0.01497
Al1 0.00069 0.00018 -0.00109
Al2 0.00050 -0.00186 0.00285
Al3 -0.00017 -0.00400 0.00186
Al4 0.03251 -0.00012 0.00050
Al5 -0.00013 0.00021 -0.00026
Al6 0.00051 -0.03279 0.01538
Al7 -0.00635 -0.01013 -0.17148
Al8 -0.00574 -0.00110 -0.00463
Al9 0.00296 0.00084 -0.00160
Al10 0.00204 0.00050 0.00347
Bi1 -0.00127 0.00085 -0.00014
Bi2 0.00137 -0.00495 0.01172
Bi3 0.00014 0.00242 -0.00459
Bi4 0.00672 -0.00383 0.01360
Cl1 -0.00057 -0.00067 0.01378
Cl2 0.00058 -0.00013 0.00025
Cl3 0.00177 -0.00136 -0.00021
Cl4 -0.00093 0.00128 0.00145
Cl5 -0.00525 -0.00195 0.00142
Cl6 0.00122 -0.00117 -0.00164
Cl7 -0.00077 0.00478 -0.00189
Cl8 0.00001 -0.00201 -0.00064
Cl9 0.00022 0.00074 -0.00103
Cl10 -0.00157 0.00032 -0.00051
Cl11 -0.00052 0.00255 0.00001
Cl12 0.00069 0.00028 0.00068
Cl13 -0.00076 -0.00058 0.00201
Cl14 -0.00179 0.00160 -0.00438
Cl15 0.00302 -0.00629 0.01032
Cl16 -0.00026 0.00067 0.00173
Cl17 -0.00051 0.00188 0.00091
Cl18 0.00090 -0.00086 -0.00049
Cl19 0.00020 0.00085 -0.00079
Cl20 -0.00215 0.02641 0.05987
Cl21 -0.00079 -0.00063 -0.00054
Cl22 -0.00098 0.00023 -0.00371
Cl23 -0.00033 0.00065 0.00045
Cl24 0.00045 0.00063 0.00134
Cl25 0.00015 0.00175 0.00059
Cl26 0.00033 -0.00049 -0.00525
Cl27 -0.00003 -0.00072 0.00064
Cl28 -0.01437 0.01404 0.05602
Cl29 -0.00035 0.00178 -0.00050
Cl30 0.00087 -0.00089 -0.00295
Cl31 -0.00104 0.00044 0.00094
Cl32 -0.00023 -0.00232 0.00194
Cl33 0.00378 0.00449 -0.00238
Cl34 -0.00554 0.00248 -0.00414
Cl35 -0.00030 0.00071 0.00956
Cl36 -0.00107 0.00228 0.01483
Cl37 -0.00405 0.00209 -0.00569
Cl38 0.00040 -0.00030 -0.00199
Cl39 0.00079 -0.00209 0.00016
Cl40 -0.00062 0.00099 0.00084
Cl41 -0.00222 0.00103 0.00012
Cl42 -0.00212 0.00124 -0.00671

Al7 moved by -0.00019 -0.00088 -0.01497
Al1 0.00053 0.00223 0.00153
Al2 0.00108 0.00140 -0.00411
Al3 0.00203 0.00363 -0.00159
Al4 -0.03599 -0.00040 -0.00254
Al5 -0.00060 0.00070 -0.00155
Al6 -0.00175 0.03159 -0.01369
Al7 0.00484 0.01090 0.17065
Al8 0.00442 0.00118 0.00498
Al9 -0.00183 0.00034 0.00132
Al10 0.00158 -0.00069 0.00152
Bi1 0.00170 -0.00097 -0.00733
Bi2 -0.00301 0.00201 -0.00982
Bi3 -0.00084 0.00036 0.00337
Bi4 -0.00436 -0.00342 -0.00594
Cl1 -0.00009 0.00164 -0.01500
Cl2 0.00030 -0.00116 -0.00116
Cl3 0.00215 -0.00168 -0.00052
Cl4 -0.00238 -0.00022 -0.00070
Cl5 0.00378 0.00253 -0.00012
Cl6 -0.00004 -0.00080 -0.00049
Cl7 -0.00050 0.00282 0.00300
Cl8 -0.00006 -0.00187 -0.00048
Cl9 -0.00099 -0.00201 0.00027
Cl10 -0.00110 0.00056 0.00215
Cl11 -0.00109 0.00002 0.00010
Cl12 -0.00142 -0.00148 -0.00030
Cl13 0.00034 0.00116 -0.00172
Cl14 0.00376 -0.00417 0.00323
Cl15 -0.00091 0.00458 -0.01102
Cl16 -0.00045 -0.00023 -0.00078
Cl17 -0.00142 0.00131 0.00136
Cl18 0.00115 -0.00088 0.00096
Cl19 -0.00014 0.00038 0.00182
Cl20 0.00182 -0.02552 -0.05450
Cl21 0.00187 -0.00110 0.00015
Cl22 -0.00141 0.00139 0.00283
Cl23 -0.00053 0.00124 0.00029
Cl24 0.00040 -0.00104 -0.00253
Cl25 0.00006 -0.00087 -0.00050
Cl26 -0.00054 0.00041 0.00357
Cl27 0.00095 -0.00091 -0.00134
Cl28 0.01501 -0.01463 -0.06077
Cl29 -0.00028 0.00017 0.00095
Cl30 0.00259 0.00002 0.00091
Cl31 -0.00080 0.00071 -0.00045
Cl32 0.00081 -0.00084 -0.00244
Cl33 -0.00144 -0.00534 0.00162
Cl34 0.00428 -0.00133 0.00288
Cl35 -0.00047 0.00176 -0.00913
Cl36 0.00312 -0.00311 -0.01612
Cl37 0.00278 -0.00031 0.00703
Cl38 0.00006 -0.00155 0.00158
Cl39 -0.00027 0.00024 0.00018
Cl40 -0.00025 0.00151 0.00153
Cl41 0.00005 0.00179 0.00063
Cl42 0.00354 -0.00206 0.00622

Al8 moved by 0.01500 0.00004 0.00001
Al1 0.00566 0.01296 0.03321
Al2 0.00076 0.00029 0.00088
Al3 0.00078 0.00040 -0.00066
Al4 0.00417 0.00041 0.00132
Al5 -0.00441 0.00130 -0.00031
Al6 -0.00110 0.00372 -0.00064
Al7 0.00159 0.03402 -0.00724
Al8 -0.15167 -0.00617 -0.00415
Al9 0.00083 -0.00154 0.00037
Al10 0.00234 0.00076 0.00624
Bi1 -0.00007 0.00253 -0.00357
Bi2 -0.00024 -0.00176 0.00260
Bi3 0.00574 0.00368 -0.00143
Bi4 -0.00045 -0.00451 0.00363
Cl1 0.00030 -0.00023 -0.00057
Cl2 0.00953 -0.00292 -0.00082
Cl3 -0.00052 -0.00621 -0.00245
Cl4 -0.00311 0.00070 0.00103
Cl5 -0.00198 -0.00003 0.00044
Cl6 0.00063 -0.00106 -0.00151
Cl7 -0.00062 0.00378 0.00046
Cl8 0.00045 -0.00207 -0.00079
Cl9 -0.00061 -0.00059 -0.00054
Cl10 -0.00076 0.00034 0.00061
Cl11 -0.00053 0.00087 0.00022
Cl12 -0.00091 -0.00071 0.00012
Cl13 -0.00048 0.00068 0.00087
Cl14 0.00027 -0.00106 -0.00162
Cl15 0.05215 -0.01605 0.00105
Cl16 0.05392 -0.00696 -0.01495
Cl17 0.00033 0.00010 0.00134
Cl18 0.00179 -0.00145 -0.00043
Cl19 0.00003 0.00043 0.00034
Cl20 0.00016 -0.00474 0.00294
Cl21 0.00125 -0.00043 -0.00074
Cl22 -0.00212 0.00068 -0.00141
Cl23 -0.00716 -0.00174 -0.00212
Cl24 0.01584 -0.00070 -0.00241
Cl25 0.00895 0.00053 0.00039
Cl26 0.00010 -0.00067 -0.00065
Cl27 -0.00097 0.00018 -0.00090
Cl28 -0.00140 -0.00256 -0.00167
Cl29 -0.00014 0.00097 0.00027
Cl30 0.00145 -0.00043 -0.00132
Cl31 -0.00132 0.00116 -0.00520
Cl32 0.00019 -0.00221 0.00032
Cl33 0.00084 -0.00100 0.00000
Cl34 0.00028 0.00009 -0.00027
Cl35 0.01542 -0.00115 0.00053
Cl36 -0.00518 -0.00375 -0.00167
Cl37 -0.00123 0.00107 0.00015
Cl38 0.00021 -0.00097 -0.00054
Cl39 0.00083 -0.00100 -0.00033
Cl40 -0.00046 0.00160 0.00121
Cl41 -0.00075 0.00218 -0.00048
Cl42 0.00141 -0.00079 0.00086

Al8 moved by -0.01500 -0.00004 -0.00001
Al1 -0.00446 -0.01045 -0.03242
Al2 0.00084 -0.00076 -0.00214
Al3 0.00108 -0.00075 0.00095
Al4 -0.00732 -0.00095 -0.00342
Al5 0.00366 -0.00047 -0.00141
Al6 -0.00013 -0.00459 0.00225
Al7 -0.00363 -0.03447 0.00706
Al8 0.15053 0.00687 0.00371
Al9 0.00030 0.00270 -0.00067
Al10 0.00127 -0.00094 -0.00120
Bi1 0.00047 -0.00262 -0.00391
Bi2 -0.00139 -0.00119 -0.00072
Bi3 -0.00642 -0.00087 0.00026
Bi4 0.00279 -0.00273 0.00403
Cl1 -0.00096 0.00092 -0.00059
Cl2 -0.00863 0.00106 0.00006
Cl3 0.00444 0.00313 0.00169
Cl4 -0.00021 0.00035 -0.00030
Cl5 0.00046 0.00061 0.00088
Cl6 0.00057 -0.00091 -0.00062
Cl7 -0.00065 0.00382 0.00065
Cl8 -0.00049 -0.00181 -0.00033
Cl9 -0.00016 -0.00069 -0.00022
Cl10 -0.00191 0.00055 0.00101
Cl11 -0.00108 0.00171 -0.00013
Cl12 0.00017 -0.00050 0.00024
Cl13 0.00005 -0.00013 -0.00057
Cl14 0.00167 -0.00148 0.00050
Cl15 -0.05599 0.01469 -0.00157
Cl16 -0.04884 0.00709 0.01594
Cl17 -0.00223 0.00308 0.00094
Cl18 0.00023 -0.00029 0.00090
Cl19 0.00002 0.00081 0.00068
Cl20 -0.00027 0.00429 -0.00374
Cl21 -0.00016 -0.00131 0.00035
Cl22 -0.00029 0.00094 0.00053
Cl23 0.00629 0.00363 0.00286
Cl24 -0.01498 0.00013 0.00067
Cl25 -0.00874 0.00050 0.00021
Cl26 -0.00031 0.00058 -0.00104
Cl27 0.00189 -0.00177 0.00021
Cl28 0.00209 0.00378 0.00272
Cl29 -0.00050 0.00099 0.00017
Cl30 0.00200 -0.00043 -0.00072
Cl31 -0.00052 -0.00001 0.00562
Cl32 0.00039 -0.00093 -0.00081
Cl33 0.00149 0.00011 -0.00076
Cl34 -0.00151 0.00103 -0.00099
Cl35 -0.01568 0.00418 -0.00023
Cl36 0.00667 0.00296 0.00042
Cl37 -0.00004 0.00071 0.00118
Cl38 0.00025 -0.00088 0.00013
Cl39 -0.00030 -0.00085 0.00066
Cl40 -0.00040 0.00091 0.00116
Cl41 -0.00141 0.00064 0.00121
Cl42 0.00001 -0.00003 -0.00135

Al8 moved by 0.00379 0.01451 -0.00001
Al1 0.01161 0.00039 0.00802
Al2 0.00128 -0.00127 -0.00263
Al3 0.00146 0.00169 0.00075
Al4 0.00268 0.00115 -0.00016
Al5 0.00076 -0.01415 -0.03102
Al6 0.00096 0.00371 -0.00321
Al7 0.03263 0.00878 -0.00344
Al8 -0.04421 -0.15501 0.00701
Al9 -0.00144 0.00244 0.00118
Al10 0.00270 -0.00121 0.00312
Bi1 0.00562 0.00531 -0.00312
Bi2 -0.00065 -0.00314 0.00206
Bi3 0.00200 0.00381 -0.00128
Bi4 -0.00011 -0.00479 0.00093
Cl1 -0.00295 -0.00380 0.00200
Cl2 -0.00023 0.05927 0.00267
Cl3 -0.00082 -0.00250 -0.00097
Cl4 -0.00207 0.00013 -0.00030
Cl5 -0.00097 -0.00148 0.00087
Cl6 0.00050 -0.00228 -0.00299
Cl7 -0.00069 0.00333 0.00058
Cl8 -0.00084 -0.00128 -0.00163
Cl9 0.00038 0.00016 -0.00006
Cl10 -0.00163 0.00175 0.00014
Cl11 -0.00128 0.00013 0.00064
Cl12 -0.00010 -0.00101 -0.00019
Cl13 -0.00002 -0.00030 0.00036
Cl14 0.00050 -0.00033 -0.00154
Cl15 0.01097 0.01120 -0.00135
Cl16 0.00935 0.00810 -0.00084
Cl17 -0.00366 0.00154 0.00384
Cl18 0.00224 0.00065 0.00440
Cl19 -0.00009 0.00057 0.00016
Cl20 -0.00272 -0.00199 0.00381
Cl21 0.00075 0.00015 -0.00067
Cl22 -0.00161 0.00096 -0.00052
Cl23 -0.00223 0.00076 0.00030
Cl24 0.00058 0.01107 0.01064
Cl25 0.00254 0.02249 0.00931
Cl26 -0.00019 -0.00111 0.00022
Cl27 0.00129 -0.00134 -0.00015
Cl28 -0.00523 -0.00055 -0.00236
Cl29 -0.00019 0.00191 0.00028
Cl30 0.00149 -0.00024 -0.00112
Cl31 -0.00216 0.00256 -0.00106
Cl32 0.00041 -0.00359 -0.00009
Cl33 0.00043 -0.00173 0.00028
Cl34 -0.00026 0.00033 0.00160
Cl35 -0.01079 0.05283 -0.00924
Cl36 -0.00113 -0.00047 -0.00101
Cl37 -0.00119 0.00090 -0.00072
Cl38 0.00018 -0.00127 0.00036
Cl39 -0.00274 -0.00509 0.00456
Cl40 -0.00122 0.00073 0.00044
Cl41 -0.00086 0.00175 0.00019
Cl42 0.00098 -0.00065 0.00093

Al8 moved by -0.00379 -0.01451 0.00001
Al1 -0.01043 0.00193 -0.00760
Al2 0.00031 0.00080 0.00135
Al3 0.00039 -0.00205 -0.00045
Al4 -0.00586 -0.00164 -0.00192
Al5 -0.00148 0.01494 0.02897
Al6 -0.00221 -0.00456 0.00483
Al7 -0.03507 -0.00892 0.00323
Al8 0.04386 0.15592 -0.00672
Al9 0.00259 -0.00128 -0.00148
Al10 0.00092 0.00103 0.00188
Bi1 -0.00519 -0.00541 -0.00439
Bi2 -0.00098 0.00019 -0.00015
Bi3 -0.00269 -0.00107 0.00009
Bi4 0.00246 -0.00244 0.00672
Cl1 0.00230 0.00448 -0.00319
Cl2 0.00075 -0.05564 -0.00500
Cl3 0.00472 -0.00050 0.00022
Cl4 -0.00124 0.00092 0.00104
Cl5 -0.00054 0.00205 0.00045
Cl6 0.00068 0.00032 0.00088
Cl7 -0.00058 0.00426 0.00054
Cl8 0.00079 -0.00260 0.00052
Cl9 -0.00115 -0.00143 -0.00070
Cl10 -0.00103 -0.00086 0.00150
Cl11 -0.00032 0.00244 -0.00055
Cl12 -0.00064 -0.00019 0.00056
Cl13 -0.00041 0.00088 -0.00008
Cl14 0.00144 -0.00223 0.00039
Cl15 -0.00877 -0.01250 0.00050
Cl16 -0.01031 -0.00775 0.00182
Cl17 0.00171 0.00166 -0.00153
Cl18 -0.00018 -0.00237 -0.00389
Cl19 0.00015 0.00068 0.00087
Cl20 0.00266 0.00148 -0.00460
Cl21 0.00033 -0.00189 0.00027
Cl22 -0.00079 0.00066 -0.00036
Cl23 0.00138 0.00117 0.00046
Cl24 0.00026 -0.01161 -0.01188
Cl25 -0.00232 -0.02143 -0.00894
Cl26 -0.00002 0.00102 -0.00191
Cl27 -0.00038 -0.00028 -0.00054
Cl28 0.00597 0.00173 0.00341
Cl29 -0.00044 0.00006 0.00016
Cl30 0.00196 -0.00063 -0.00092
Cl31 0.00032 -0.00143 0.00155
Cl32 0.00016 0.00046 -0.00040
Cl33 0.00191 0.00083 -0.00104
Cl34 -0.00098 0.00080 -0.00288
Cl35 0.01046 -0.05585 0.01098
Cl36 0.00262 -0.00035 -0.00026
Cl37 -0.00008 0.00087 0.00206
Cl38 0.00029 -0.00058 -0.00077
Cl39 0.00326 0.00322 -0.00421
Cl40 0.00034 0.00177 0.00193
Cl41 -0.00132 0.00106 0.00055
Cl42 0.00044 -0.00017 -0.00141

Al8 moved by 0.00019 0.00088 0.01497
Al1 0.03444 0.00235 -0.00175
Al2 0.00402 -0.00106 0.00724
Al3 0.00000 0.00069 0.00373
Al4 -0.00183 -0.00123 -0.00253
Al5 -0.00234 -0.03112 0.01311
Al6 -0.00013 -0.00083 0.00145
Al7 -0.00650 -0.00176 -0.00491
Al8 -0.00706 -0.00198 -0.14956
Al9 0.00135 0.00177 -0.00334
Al10 0.00370 -0.00186 0.01007
Bi1 -0.00208 -0.00461 -0.00249
Bi2 0.00144 -0.00061 0.00342
Bi3 0.00173 0.00259 -0.00216
Bi4 0.00082 -0.00649 0.01004
Cl1 -0.00011 0.00098 0.00007
Cl2 0.00041 -0.00502 0.01415
Cl3 -0.00230 -0.00515 0.00065
Cl4 -0.00143 0.00048 -0.00022
Cl5 -0.00101 0.00013 0.00106
Cl6 0.00093 -0.00052 0.00039
Cl7 -0.00054 0.00493 -0.00129
Cl8 -0.00330 -0.00161 -0.00546
Cl9 -0.00090 -0.00077 -0.00125
Cl10 -0.00287 0.00218 -0.00441
Cl11 -0.00047 0.00051 -0.00002
Cl12 -0.00026 -0.00077 -0.00048
Cl13 -0.00042 -0.00005 0.00187
Cl14 0.00105 -0.00148 -0.00029
Cl15 0.00068 -0.00064 0.00878
Cl16 -0.00376 0.00325 0.01617
Cl17 0.00380 0.00641 -0.00019
Cl18 -0.00227 0.00146 -0.00305
Cl19 -0.00029 0.00050 -0.00223
Cl20 0.00000 0.00101 0.00004
Cl21 0.00067 0.00145 -0.00163
Cl22 -0.00222 0.00074 -0.00259
Cl23 -0.00081 0.00106 0.00124
Cl24 -0.01299 0.01281 0.05603
Cl25 0.00117 0.02331 0.03979
Cl26 0.00007 0.00082 -0.00384
Cl27 0.00074 -0.00091 0.00022
Cl28 0.00043 0.00146 0.00271
Cl29 -0.00233 0.00085 -0.00077
Cl30 0.00104 -0.00074 -0.00361
Cl31 -0.00378 0.00305 -0.00221
Cl32 0.00021 -0.00207 0.00147
Cl33 0.00145 -0.00043 -0.00083
Cl34 -0.00106 0.00005 -0.00190
Cl35 0.00226 -0.00624 0.01028
Cl36 0.00096 0.00010 0.00078
Cl37 -0.00056 0.00093 0.00058
Cl38 -0.00009 -0.00048 -0.00259
Cl39 0.00090 0.00010 0.00025
Cl40 0.00005 0.00132 0.00195
Cl41 -0.00111 0.00185 -0.00053
Cl42 0.00047 -0.00076 -0.00145

Al8 moved by -0.00019 -0.00088 -0.01497
Al1 -0.03289 0.00007 0.00214
Al2 -0.00245 0.00060 -0.00852
Al3 0.00185 -0.00102 -0.00345
Al4 -0.00131 0.00071 0.00047
Al5 0.00163 0.03238 -0.01503
Al6 -0.00111 0.00000 0.00013
Al7 0.00449 0.00174 0.00462
Al8 0.00514 0.00120 0.14992
Al9 -0.00021 -0.00061 0.00306
Al10 -0.00007 0.00166 -0.00505
Bi1 0.00250 0.00453 -0.00498
Bi2 -0.00308 -0.00235 -0.00150
Bi3 -0.00242 0.00018 0.00095
Bi4 0.00152 -0.00077 -0.00240
Cl1 -0.00055 -0.00031 -0.00123
Cl2 0.00048 0.00344 -0.01495
Cl3 0.00616 0.00209 -0.00137
Cl4 -0.00187 0.00057 0.00096
Cl5 -0.00051 0.00045 0.00025
Cl6 0.00026 -0.00145 -0.00253
Cl7 -0.00073 0.00267 0.00240
Cl8 0.00323 -0.00227 0.00433
Cl9 0.00013 -0.00050 0.00049
Cl10 0.00021 -0.00130 0.00605
Cl11 -0.00114 0.00205 0.00011
Cl12 -0.00047 -0.00043 0.00085
Cl13 -0.00001 0.00062 -0.00157
Cl14 0.00088 -0.00107 -0.00087
Cl15 0.00195 -0.00071 -0.00967
Cl16 0.00249 -0.00279 -0.01517
Cl17 -0.00577 -0.00327 0.00247
Cl18 0.00434 -0.00324 0.00353
Cl19 0.00035 0.00074 0.00325
Cl20 -0.00010 -0.00150 -0.00078
Cl21 0.00041 -0.00317 0.00123
Cl22 -0.00019 0.00088 0.00171
Cl23 -0.00006 0.00085 -0.00048
Cl24 0.01416 -0.01156 -0.05180
Cl25 -0.00091 -0.02362 -0.04493
Cl26 -0.00027 -0.00090 0.00216
Cl27 0.00017 -0.00070 -0.00092
Cl28 0.00026 -0.00028 -0.00170
Cl29 0.00171 0.00112 0.00123
Cl30 0.00240 -0.00012 0.00158
Cl31 0.00190 -0.00188 0.00269
Cl32 0.00036 -0.00108 -0.00196
Cl33 0.00088 -0.00047 0.00008
Cl34 -0.00017 0.00107 0.00065
Cl35 -0.00250 0.00907 -0.01005
Cl36 0.00051 -0.00093 -0.00206
Cl37 -0.00071 0.00085 0.00074
Cl38 0.00055 -0.00138 0.00218
Cl39 -0.00038 -0.00196 0.00008
Cl40 -0.00092 0.00118 0.00041
Cl41 -0.00106 0.00097 0.00128
Cl42 0.00096 -0.00006 0.00097

Al9 moved by 0.01500 0.00004 0.00001
Al1 0.00005 0.00289 0.00065
Al2 0.00146 0.00002 -0.00173
Al3 0.00110 0.00018 0.00102
Al4 0.00224 0.03366 -0.01071
Al5 0.00319 0.00041 -0.00187
Al6 0.00026 -0.00074 0.00249
Al7 0.00492 0.00086 0.00215
Al8 -0.00035 -0.00206 0.00106
Al9 -0.15402 -0.00922 0.00017
Al10 0.00067 -0.00019 0.00235
Bi1 0.00780 0.01373 0.03093
Bi2 -0.00145 0.00312 -0.00153
Bi3 -0.00523 0.00338 -0.00212
Bi4 0.00092 -0.00654 0.00767
Cl1 -0.00085 0.00037 -0.00173
Cl2 0.00026 -0.00020 -0.00006
Cl3 0.00299 -0.00296 0.00019
Cl4 -0.00065 0.00021 -0.00031
Cl5 0.06239 -0.01505 0.00645
Cl6 0.04500 -0.00945 -0.01916
Cl7 -0.00084 0.00416 -0.00859
Cl8 0.00020 -0.00237 -0.00038
Cl9 -0.00071 -0.00229 -0.00009
Cl10 -0.00216 0.00040 0.00086
Cl11 -0.00122 0.00134 -0.00013
Cl12 0.00005 -0.00081 -0.00012
Cl13 0.00910 -0.00042 -0.00014
Cl14 0.00180 -0.00136 -0.00032
Cl15 -0.00022 -0.00092 -0.00061
Cl16 -0.00028 0.00017 0.00013
Cl17 -0.00309 -0.00031 0.00156
Cl18 0.00041 -0.00104 0.00110
Cl19 -0.00005 0.00058 0.00031
Cl20 -0.00062 -0.00020 -0.00104
Cl21 0.00101 0.00025 -0.00045
Cl22 -0.00066 0.00099 0.00011
Cl23 0.00009 0.00053 0.00008
Cl24 0.00019 -0.00014 -0.00079
Cl25 -0.00030 0.00033 0.00037
Cl26 -0.00026 0.00090 -0.00382
Cl27 0.01571 -0.00410 0.00109
Cl28 -0.00525 -0.00255 -0.00014
Cl29 -0.00056 0.00096 0.00040
Cl30 0.00249 -0.00033 -0.00059
Cl31 -0.00079 0.00048 0.00001
Cl32 0.00850 -0.00172 -0.00207
Cl33 0.00116 -0.00030 -0.00047
Cl34 -0.00159 0.00040 -0.00217
Cl35 -0.00138 0.00213 -0.00041
Cl36 -0.00131 -0.00379 -0.00323
Cl37 -0.00049 -0.00321 0.00572
Cl38 0.00015 -0.00113 -0.00024
Cl39 -0.00271 -0.00165 0.00013
Cl40 0.01317 0.00113 -0.00173
Cl41 -0.00043 0.00180 0.00035
Cl42 0.00015 -0.00034 -0.00060

Al9 moved by -0.01500 -0.00004 -0.00001
Al1 0.00120 -0.00049 -0.00018
Al2 0.00011 -0.00047 0.00045
Al3 0.00073 -0.00053 -0.00073
Al4 -0.00542 -0.03383 0.00853
Al5 -0.00392 0.00050 0.00002
Al6 -0.00151 -0.00010 -0.00087
Al7 -0.00702 -0.00097 -0.00238
Al8 -0.00087 0.00223 -0.00075
Al9 0.15470 0.01021 -0.00059
Al10 0.00296 -0.00001 0.00265
Bi1 -0.00738 -0.01394 -0.03869
Bi2 -0.00020 -0.00604 0.00344
Bi3 0.00458 -0.00051 0.00080
Bi4 0.00144 -0.00068 -0.00004
Cl1 0.00020 0.00031 0.00054
Cl2 0.00061 -0.00110 -0.00083
Cl3 0.00090 -0.00007 -0.00093
Cl4 -0.00265 0.00085 0.00105
Cl5 -0.05757 0.01559 -0.00503
Cl6 -0.04963 0.00755 0.01734
Cl7 -0.00043 0.00344 0.00977
Cl8 -0.00026 -0.00150 -0.00074
Cl9 -0.00006 0.00100 -0.00067
Cl10 -0.00050 0.00048 0.00078
Cl11 -0.00038 0.00123 0.00021
Cl12 -0.00076 -0.00039 0.00051
Cl13 -0.00956 0.00150 0.00036
Cl14 0.00015 -0.00120 -0.00083
Cl15 0.00232 -0.00041 -0.00024
Cl16 -0.00046 0.00025 0.00081
Cl17 0.00116 0.00352 0.00072
Cl18 0.00164 -0.00070 -0.00061
Cl19 0.00011 0.00066 0.00072
Cl20 0.00052 -0.00030 0.00026
Cl21 0.00007 -0.00198 0.00007
Cl22 -0.00174 0.00064 -0.00099
Cl23 -0.00098 0.00133 0.00067
Cl24 0.00065 -0.00028 -0.00043
Cl25 0.00050 0.00056 -0.00024
Cl26 0.00005 -0.00098 0.00216
Cl27 -0.01475 0.00193 -0.00163
Cl28 0.00594 0.00373 0.00117
Cl29 -0.00006 0.00100 0.00005
Cl30 0.00097 -0.00053 -0.00145
Cl31 -0.00106 0.00067 0.00048
Cl32 -0.00791 -0.00162 0.00108
Cl33 0.00118 -0.00059 -0.00029
Cl34 0.00035 0.00072 0.00091
Cl35 0.00117 0.00030 0.00083
Cl36 0.00280 0.00294 0.00194
Cl37 -0.00077 0.00493 -0.00434
Cl38 0.00031 -0.00073 -0.00017
Cl39 0.00319 -0.00021 0.00022
Cl40 -0.01415 0.00152 0.00463
Cl41 -0.00175 0.00102 0.00040
Cl42 0.00128 -0.00048 0.00012

Al9 moved by 0.00379 0.01451 -0.00001
Al1 0.00239 0.00490 0.00145
Al2 0.00133 0.00162 -0.00031
Al3 -0.00146 -0.00126 -0.00060
Al4 0.03288 0.00855 -0.00405
Al5 -0.00022 0.00235 -0.00193
Al6 -0.00075 -0.00175 0.00197
Al7 0.00288 0.00106 0.00060
Al8 -0.00261 0.00194 0.00143
Al9 -0.04767 -0.14688 0.00419
Al10 0.00106 -0.00022 0.00137
Bi1 0.01294 0.00153 0.00693
Bi2 0.00103 0.00385 -0.00531
Bi3 0.00018 -0.01375 -0.03278
Bi4 0.00178 -0.00574 0.00481
Cl1 -0.00061 0.00112 -0.00156
Cl2 0.00060 -0.00141 -0.00050
Cl3 0.00026 -0.00371 0.00006
Cl4 -0.00101 0.00144 0.00236
Cl5 0.00959 0.01094 -0.00033
Cl6 0.01167 0.00665 -0.00451
Cl7 -0.00087 0.00439 -0.00184
Cl8 -0.00004 -0.00279 0.00025
Cl9 -0.00115 -0.00275 0.00000
Cl10 -0.00110 0.00004 0.00056
Cl11 -0.00040 0.00203 0.00001
Cl12 0.00309 0.00151 0.00573
Cl13 -0.00188 0.04506 0.01040
Cl14 -0.00227 -0.00619 0.00267
Cl15 0.00087 -0.00242 -0.00035
Cl16 -0.00032 -0.00071 -0.00135
Cl17 -0.00240 0.00082 0.00120
Cl18 0.00144 -0.00139 -0.00003
Cl19 0.00018 0.00005 0.00113
Cl20 -0.00050 -0.00018 -0.00146
Cl21 0.00083 -0.00033 -0.00022
Cl22 -0.00072 0.00102 0.00094
Cl23 -0.00150 0.00172 0.00172
Cl24 0.00060 -0.00080 -0.00124
Cl25 0.00012 -0.00135 0.00029
Cl26 -0.00040 0.00176 -0.00151
Cl27 -0.00943 0.05593 -0.01408
Cl28 -0.00140 0.00063 0.00029
Cl29 -0.00118 -0.00012 0.00047
Cl30 0.00183 -0.00024 0.00035
Cl31 -0.00101 0.00007 0.00006
Cl32 0.00378 0.02063 0.00920
Cl33 0.00152 0.00066 -0.00065
Cl34 -0.00083 0.00071 -0.00109
Cl35 0.00070 0.00095 0.00024
Cl36 -0.00439 -0.00136 -0.00319
Cl37 -0.00350 -0.00045 0.00593
Cl38 0.00066 -0.00119 0.00002
Cl39 -0.00266 -0.00114 0.00066
Cl40 -0.00145 0.01220 0.01161
Cl41 -0.00094 0.00220 0.00026
Cl42 0.00047 -0.00018 -0.00026

Al9 moved by -0.00379 -0.01451 0.00001
Al1 -0.00116 -0.00250 -0.00096
Al2 0.00025 -0.00208 -0.00096
Al3 0.00333 0.00092 0.00089
Al4 -0.03566 -0.00906 0.00193
Al5 -0.00050 -0.00140 0.00009
Al6 -0.00049 0.00090 -0.00036
Al7 -0.00496 -0.00122 -0.00086
Al8 0.00137 -0.00177 -0.00112
Al9 0.04826 0.14720 -0.00409
Al10 0.00256 0.00001 0.00363
Bi1 -0.01247 -0.00154 -0.01439
Bi2 -0.00266 -0.00679 0.00719
Bi3 -0.00088 0.01665 0.03179
Bi4 0.00057 -0.00153 0.00284
Cl1 -0.00004 -0.00042 0.00039
Cl2 0.00027 0.00009 -0.00039
Cl3 0.00366 0.00067 -0.00080
Cl4 -0.00230 -0.00039 -0.00163
Cl5 -0.01126 -0.01040 0.00162
Cl6 -0.01034 -0.00854 0.00234
Cl7 -0.00040 0.00322 0.00292
Cl8 -0.00002 -0.00108 -0.00137
Cl9 0.00038 0.00147 -0.00075
Cl10 -0.00156 0.00084 0.00108
Cl11 -0.00121 0.00054 0.00008
Cl12 -0.00385 -0.00273 -0.00540
Cl13 0.00167 -0.04912 -0.00900
Cl14 0.00421 0.00363 -0.00380
Cl15 0.00122 0.00110 -0.00050
Cl16 -0.00039 0.00112 0.00228
Cl17 0.00047 0.00235 0.00109
Cl18 0.00061 -0.00035 0.00051
Cl19 -0.00012 0.00119 -0.00011
Cl20 0.00040 -0.00031 0.00069
Cl21 0.00026 -0.00139 -0.00017
Cl22 -0.00168 0.00060 -0.00181
Cl23 0.00063 0.00017 -0.00096
Cl24 0.00024 0.00039 0.00001
Cl25 0.00008 0.00223 -0.00017
Cl26 0.00019 -0.00184 -0.00019
Cl27 0.01042 -0.05225 0.01181
Cl28 0.00210 0.00058 0.00075
Cl29 0.00055 0.00209 -0.00002
Cl30 0.00162 -0.00062 -0.00238
Cl31 -0.00083 0.00109 0.00042
Cl32 -0.00325 -0.02394 -0.00975
Cl33 0.00081 -0.00156 -0.00011
Cl34 -0.00041 0.00042 -0.00017
Cl35 -0.00091 0.00151 0.00018
Cl36 0.00583 0.00057 0.00192
Cl37 0.00219 0.00224 -0.00457
Cl38 -0.00020 -0.00067 -0.00044
Cl39 0.00314 -0.00075 -0.00031
Cl40 0.00055 -0.00957 -0.00917
Cl41 -0.00123 0.00063 0.00048
Cl42 0.00096 -0.00064 -0.00022

Al9 moved by 0.00019 0.00088 0.01497
Al1 -0.00317 0.00031 0.00030
Al2 -0.00054 0.00079 0.00270
Al3 0.00375 -0.00071 0.00721
Al4 -0.00926 -0.00044 -0.00755
Al5 -0.00023 0.00365 -0.00311
Al6 0.00022 0.00000 0.00187
Al7 -0.00093 -0.00094 -0.00150
Al8 -0.00022 0.00144 -0.00306
Al9 -0.00122 -0.00423 -0.14741
Al10 0.00179 -0.00134 0.00749
Bi1 0.03523 0.00504 -0.00408
Bi2 -0.00019 -0.00154 0.00323
Bi3 -0.00545 -0.03188 0.01546
Bi4 0.00272 -0.00473 0.01276
Cl1 -0.00045 0.00033 0.00026
Cl2 0.00032 -0.00124 0.00161
Cl3 0.00431 -0.00033 -0.00024
Cl4 -0.00424 0.00084 -0.00208
Cl5 0.00143 -0.00178 0.00857
Cl6 -0.00326 0.00103 0.01315
Cl7 -0.00094 0.00463 -0.00162
Cl8 0.00025 -0.00192 -0.00248
Cl9 0.00036 -0.00188 -0.00092
Cl10 -0.00151 0.00007 -0.00004
Cl11 -0.00116 0.00147 -0.00086
Cl12 -0.00233 -0.00126 -0.00333
Cl13 0.00041 -0.00138 0.01179
Cl14 0.00173 -0.00036 -0.00068
Cl15 0.00068 -0.00094 0.00000
Cl16 0.00052 0.00078 0.00214
Cl17 -0.00176 -0.00061 0.00172
Cl18 0.00174 -0.00145 0.00014
Cl19 -0.00011 0.00086 -0.00185
Cl20 -0.00001 -0.00024 -0.00056
Cl21 0.00105 0.00017 -0.00105
Cl22 -0.00168 0.00067 -0.00214
Cl23 0.00262 0.00882 0.00079
Cl24 0.00069 -0.00003 -0.00006
Cl25 0.00000 -0.00015 0.00173
Cl26 -0.00097 0.00174 -0.00454
Cl27 0.00436 -0.01123 0.01040
Cl28 0.00032 0.00079 0.00214
Cl29 -0.00015 0.00091 -0.00020
Cl30 0.00144 -0.00049 -0.00223
Cl31 -0.00045 0.00045 -0.00164
Cl32 0.00297 0.02722 0.04383
Cl33 -0.00039 -0.00036 -0.00099
Cl34 0.00012 -0.00055 -0.00341
Cl35 0.00015 0.00128 0.00060
Cl36 0.00071 0.00053 0.00166
Cl37 -0.00019 0.00185 0.00141
Cl38 -0.00013 -0.00115 -0.00314
Cl39 -0.00831 -0.00312 0.00184
Cl40 -0.01922 0.00927 0.04875
Cl41 -0.00141 0.00228 -0.00065
Cl42 -0.00001 -0.00095 -0.00213

Al9 moved by -0.00019 -0.00088 -0.01497
Al1 0.00438 0.00211 0.00016
Al2 0.00213 -0.00126 -0.00397
Al3 -0.00190 0.00036 -0.00692
Al4 0.00602 -0.00018 0.00551
Al5 -0.00048 -0.00275 0.00129
Al6 -0.00146 -0.00083 -0.00028
Al7 -0.00118 0.00081 0.00123
Al8 -0.00101 -0.00127 0.00335
Al9 0.00280 0.00577 0.14720
Al10 0.00183 0.00115 -0.00247
Bi1 -0.03506 -0.00520 -0.00335
Bi2 -0.00146 -0.00142 -0.00129
Bi3 0.00469 0.03435 -0.01655
Bi4 -0.00038 -0.00253 -0.00511
Cl1 -0.00020 0.00036 -0.00142
Cl2 0.00055 -0.00007 -0.00251
Cl3 -0.00038 -0.00270 -0.00048
Cl4 0.00092 0.00022 0.00282
Cl5 -0.00353 0.00237 -0.00729
Cl6 0.00499 -0.00303 -0.01538
Cl7 -0.00034 0.00297 0.00271
Cl8 -0.00031 -0.00196 0.00135
Cl9 -0.00113 0.00062 0.00017
Cl10 -0.00116 0.00081 0.00168
Cl11 -0.00045 0.00110 0.00095
Cl12 0.00160 0.00004 0.00371
Cl13 -0.00086 0.00225 -0.01156
Cl14 0.00022 -0.00218 -0.00048
Cl15 0.00142 -0.00038 -0.00085
Cl16 -0.00125 -0.00036 -0.00120
Cl17 -0.00017 0.00381 0.00055
Cl18 0.00030 -0.00028 0.00033
Cl19 0.00017 0.00039 0.00287
Cl20 -0.00009 -0.00026 -0.00021
Cl21 0.00004 -0.00190 0.00066
Cl22 -0.00073 0.00095 0.00126
Cl23 -0.00348 -0.00687 -0.00002
Cl24 0.00015 -0.00039 -0.00115
Cl25 0.00020 0.00104 -0.00160
Cl26 0.00078 -0.00183 0.00285
Cl27 -0.00343 0.00936 -0.01090
Cl28 0.00039 0.00041 -0.00110
Cl29 -0.00047 0.00106 0.00064
Cl30 0.00201 -0.00038 0.00019
Cl31 -0.00139 0.00069 0.00212
Cl32 -0.00259 -0.02870 -0.03910
Cl33 0.00271 -0.00054 0.00023
Cl34 -0.00135 0.00167 0.00215
Cl35 -0.00036 0.00118 -0.00017
Cl36 0.00077 -0.00132 -0.00290
Cl37 -0.00108 -0.00008 -0.00012
Cl38 0.00060 -0.00070 0.00273
Cl39 0.00888 0.00126 -0.00150
Cl40 0.01847 -0.00846 -0.05188
Cl41 -0.00076 0.00054 0.00140
Cl42 0.00144 0.00013 0.00165

Al10 moved by 0.01500 0.00004 0.00001
Al1 -0.00349 0.00032 0.00325
Al2 0.00487 -0.00009 -0.00104
Al3 0.00137 -0.00134 0.00045
Al4 -0.00150 -0.00325 0.00145
Al5 0.00037 0.00077 -0.00179
Al6 0.00327 -0.00119 0.00160
Al7 -0.00006 -0.00035 0.00011
Al8 -0.00007 0.00086 0.00199
Al9 -0.00057 0.00011 -0.00012
Al10 -0.13617 -0.00204 -0.00296
Bi1 -0.00077 0.00174 -0.00811
Bi2 0.00556 0.00484 0.03710
Bi3 -0.00136 0.00339 -0.00050
Bi4 0.00341 0.03311 -0.00537
Cl1 -0.00081 0.00078 -0.00096
Cl2 0.00031 -0.00062 -0.00091
Cl3 0.00253 -0.00150 -0.00083
Cl4 -0.00157 0.00065 0.00043
Cl5 -0.00054 0.00073 0.00032
Cl6 0.00137 -0.00060 -0.00009
Cl7 -0.00071 -0.00397 0.00548
Cl8 0.00806 -0.00581 0.00045
Cl9 -0.00250 -0.00319 -0.00048
Cl10 -0.00197 0.00018 0.00163
Cl11 -0.00175 0.00118 0.00008
Cl12 -0.00024 -0.00052 0.00022
Cl13 -0.00008 -0.00002 0.00018
Cl14 0.00111 -0.00056 -0.00948
Cl15 0.00033 -0.00084 -0.00055
Cl16 0.00019 0.00000 0.00010
Cl17 -0.00126 0.00044 0.00159
Cl18 -0.00003 -0.00091 0.00015
Cl19 -0.00035 0.00062 0.00073
Cl20 -0.00032 0.00028 -0.00039
Cl21 0.04069 -0.01960 0.00317
Cl22 0.05112 0.00085 -0.02192
Cl23 0.00128 -0.00003 0.00011
Cl24 0.00097 -0.00084 -0.00198
Cl25 -0.00007 0.00027 0.00003
Cl26 -0.00019 -0.00162 0.00148
Cl27 0.00121 -0.00014 -0.00066
Cl28 -0.00043 0.00076 -0.00004
Cl29 -0.00332 0.00060 0.00034
Cl30 0.01490 -0.00183 -0.00517
Cl31 0.00671 0.00181 0.00199
Cl32 0.00044 -0.00189 -0.00021
Cl33 0.00054 0.00030 -0.00098
Cl34 -0.00255 -0.00022 -0.00225
Cl35 -0.00058 0.00120 0.00019
Cl36 0.00027 0.00006 -0.00158
Cl37 -0.00087 0.00244 -0.00062
Cl38 -0.00015 -0.00115 0.00009
Cl39 0.00001 -0.00098 0.00037
Cl40 0.00034 0.00140 0.00137
Cl41 0.01440 -0.00356 0.00303
Cl42 -0.00132 -0.00102 -0.00049

Al10 moved by -0.01500 -0.00004 -0.00001
Al1 0.00474 0.00202 -0.00264
Al2 -0.00328 -0.00036 -0.00021
Al3 0.00047 0.00100 -0.00018
Al4 -0.00166 0.00272 -0.00353
Al5 -0.00109 0.00014 -0.00003
Al6 -0.00451 0.00033 0.00000
Al7 -0.00203 0.00023 -0.00037
Al8 -0.00114 -0.00070 -0.00168
Al9 0.00171 0.00106 -0.00017
Al10 0.13912 0.00190 0.00772
Bi1 0.00120 -0.00185 0.00065
Bi2 -0.00721 -0.00775 -0.03492
Bi3 0.00065 -0.00060 -0.00069
Bi4 -0.00103 -0.04065 0.01309
Cl1 0.00017 -0.00008 -0.00021
Cl2 0.00056 -0.00068 0.00002
Cl3 0.00139 -0.00152 0.00007
Cl4 -0.00174 0.00041 0.00032
Cl5 -0.00098 -0.00015 0.00100
Cl6 -0.00018 -0.00137 -0.00204
Cl7 -0.00056 0.01163 -0.00440
Cl8 -0.00803 0.00145 -0.00144
Cl9 0.00172 0.00191 -0.00029
Cl10 -0.00069 0.00070 0.00000
Cl11 0.00014 0.00140 0.00002
Cl12 -0.00049 -0.00070 0.00014
Cl13 -0.00034 0.00058 0.00011
Cl14 0.00083 -0.00199 0.00827
Cl15 0.00176 -0.00049 -0.00030
Cl16 -0.00093 0.00043 0.00082
Cl17 -0.00067 0.00277 0.00069
Cl18 0.00208 -0.00083 0.00032
Cl19 0.00041 0.00061 0.00030
Cl20 0.00023 -0.00077 -0.00037
Cl21 -0.04499 0.01785 -0.00334
Cl22 -0.04758 0.00098 0.02074
Cl23 -0.00211 0.00193 0.00063
Cl24 -0.00017 0.00043 0.00076
Cl25 0.00027 0.00061 0.00009
Cl26 -0.00002 0.00154 -0.00318
Cl27 -0.00028 -0.00147 -0.00003
Cl28 0.00111 0.00043 0.00107
Cl29 0.00272 0.00137 0.00012
Cl30 -0.01133 0.00078 0.00260
Cl31 -0.00852 -0.00047 -0.00100
Cl32 0.00013 -0.00125 -0.00029
Cl33 0.00179 -0.00119 0.00022
Cl34 0.00132 0.00135 0.00100
Cl35 0.00035 0.00125 0.00023
Cl36 0.00122 -0.00086 0.00031
Cl37 -0.00040 -0.00065 0.00195
Cl38 0.00061 -0.00072 -0.00050
Cl39 0.00050 -0.00088 -0.00002
Cl40 -0.00122 0.00111 0.00100
Cl41 -0.01673 0.00686 -0.00243
Cl42 0.00271 0.00020 0.00001

Al10 moved by 0.00379 0.01451 -0.00001
Al1 -0.00089 -0.01869 -0.02600
Al2 0.00150 0.00200 -0.00180
Al3 -0.00048 0.00272 0.00141
Al4 -0.00118 -0.00212 -0.00053
Al5 0.00002 0.00155 -0.00039
Al6 0.00038 0.00147 0.00371
Al7 -0.00090 -0.00111 0.00057
Al8 0.00034 -0.00106 -0.00104
Al9 0.00020 0.00037 -0.00135
Al10 -0.03431 -0.14477 0.00618
Bi1 0.00157 0.00426 -0.00699
Bi2 0.01118 -0.00419 0.01255
Bi3 0.00538 0.00724 -0.00087
Bi4 0.03610 0.01304 0.00040
Cl1 -0.00053 0.00032 -0.00141
Cl2 0.00033 -0.00073 -0.00011
Cl3 0.00028 -0.00538 0.00443
Cl4 -0.00254 0.00008 -0.00037
Cl5 -0.00068 0.00040 0.00066
Cl6 0.00068 -0.00098 -0.00023
Cl7 -0.00079 -0.00078 0.00263
Cl8 -0.00129 0.05330 0.00074
Cl9 -0.00183 -0.00147 -0.00032
Cl10 -0.00109 -0.00002 0.00069
Cl11 -0.00040 -0.00083 0.00022
Cl12 -0.00101 -0.00218 -0.00149
Cl13 -0.00025 -0.00049 0.00059
Cl14 0.00079 -0.00039 -0.00356
Cl15 0.00127 0.00002 -0.00037
Cl16 -0.00107 0.00165 -0.00107
Cl17 -0.00146 0.00014 0.00152
Cl18 0.00101 -0.00120 -0.00004
Cl19 0.00008 0.00016 0.00045
Cl20 -0.00015 0.00059 -0.00124
Cl21 0.00827 0.00696 -0.00029
Cl22 0.01158 0.00944 -0.00572
Cl23 -0.00252 0.00149 0.00287
Cl24 0.00171 0.00170 0.00236
Cl25 -0.00010 0.00048 -0.00033
Cl26 -0.00067 -0.00158 0.00293
Cl27 0.00069 -0.00018 -0.00039
Cl28 0.00015 0.00085 0.00049
Cl29 -0.00393 0.00041 0.00051
Cl30 -0.00104 0.01318 0.00963
Cl31 0.00121 0.02552 0.01374
Cl32 0.00027 -0.00260 -0.00001
Cl33 0.00211 -0.00186 -0.00071
Cl34 -0.00233 -0.00056 -0.00281
Cl35 -0.00021 0.00209 0.00020
Cl36 0.00057 -0.00011 -0.00109
Cl37 -0.00072 0.00300 0.00056
Cl38 0.00012 -0.00281 0.00009
Cl39 -0.00032 -0.00182 0.00039
Cl40 -0.00061 0.00134 0.00246
Cl41 -0.01686 0.04259 -0.00974
Cl42 -0.00764 -0.00045 -0.00272

Al10 moved by -0.00379 -0.01451 0.00001
Al1 0.00210 0.02096 0.02630
Al2 0.00008 -0.00250 0.00054
Al3 0.00234 -0.00309 -0.00112
Al4 -0.00197 0.00162 -0.00156
Al5 -0.00074 -0.00065 -0.00145
Al6 -0.00161 -0.00229 -0.00211
Al7 -0.00120 0.00099 -0.00082
Al8 -0.00157 0.00122 0.00132
Al9 0.00094 0.00080 0.00105
Al10 0.03816 0.14524 -0.00112
Bi1 -0.00115 -0.00438 -0.00049
Bi2 -0.01288 0.00120 -0.01070
Bi3 -0.00607 -0.00444 -0.00034
Bi4 -0.03406 -0.02037 0.00730
Cl1 -0.00012 0.00036 0.00025
Cl2 0.00054 -0.00058 -0.00078
Cl3 0.00363 0.00233 -0.00515
Cl4 -0.00077 0.00098 0.00112
Cl5 -0.00084 0.00017 0.00066
Cl6 0.00051 -0.00099 -0.00189
Cl7 -0.00049 0.00836 -0.00152
Cl8 0.00072 -0.05289 -0.00340
Cl9 0.00105 0.00021 -0.00044
Cl10 -0.00157 0.00091 0.00094
Cl11 -0.00120 0.00340 -0.00013
Cl12 0.00026 0.00098 0.00186
Cl13 -0.00018 0.00106 -0.00030
Cl14 0.00114 -0.00217 0.00244
Cl15 0.00083 -0.00135 -0.00048
Cl16 0.00034 -0.00122 0.00201
Cl17 -0.00047 0.00307 0.00076
Cl18 0.00104 -0.00054 0.00051
Cl19 -0.00002 0.00110 0.00057
Cl20 0.00005 -0.00110 0.00047
Cl21 -0.00712 -0.00870 -0.00009
Cl22 -0.01400 -0.00793 0.00490
Cl23 0.00163 0.00041 -0.00210
Cl24 -0.00085 -0.00210 -0.00354
Cl25 0.00030 0.00042 0.00046
Cl26 0.00047 0.00150 -0.00463
Cl27 0.00022 -0.00144 -0.00029
Cl28 0.00055 0.00033 0.00055
Cl29 0.00333 0.00157 -0.00006
Cl30 0.00450 -0.01417 -0.01162
Cl31 -0.00302 -0.02423 -0.01329
Cl32 0.00031 -0.00055 -0.00048
Cl33 0.00020 0.00097 -0.00004
Cl34 0.00110 0.00168 0.00155
Cl35 -0.00002 0.00037 0.00022
Cl36 0.00092 -0.00069 -0.00017
Cl37 -0.00056 -0.00123 0.00077
Cl38 0.00035 0.00096 -0.00051
Cl39 0.00083 -0.00004 -0.00005
Cl40 -0.00027 0.00116 -0.00009
Cl41 0.01522 -0.04434 0.01200
Cl42 0.00910 -0.00038 0.00225

Al10 moved by 0.00019 0.00088 0.01497
Al1 0.00282 -0.02734 0.01921
Al2 0.00093 0.00280 -0.00263
Al3 0.00144 0.00105 -0.00378
Al4 -0.00075 -0.00109 0.00539
Al5 -0.00165 0.00117 0.00346
Al6 -0.00088 -0.00143 -0.00136
Al7 -0.00037 0.00065 0.00085
Al8 0.00314 -0.00031 0.00760
Al9 0.00039 -0.00056 0.00482
Al10 -0.00513 -0.00431 -0.15665
Bi1 0.00082 0.00098 -0.00220
Bi2 0.03518 -0.00193 0.00464
Bi3 -0.00322 -0.00347 -0.00053
Bi4 -0.00664 -0.00573 -0.00330
Cl1 -0.00028 0.00027 -0.00063
Cl2 0.00032 -0.00010 -0.00300
Cl3 0.00250 0.00006 -0.00066
Cl4 -0.00097 0.00069 0.00135
Cl5 -0.00047 0.00074 -0.00050
Cl6 0.00011 -0.00123 -0.00252
Cl7 -0.00065 0.00379 0.00097
Cl8 0.00130 -0.00795 0.01354
Cl9 -0.00228 -0.00203 -0.00011
Cl10 -0.00049 -0.00015 0.00031
Cl11 -0.00109 0.00133 0.00055
Cl12 0.00040 0.00010 0.00214
Cl13 -0.00012 0.00060 -0.00118
Cl14 0.00064 -0.00034 -0.00222
Cl15 0.00064 -0.00070 -0.00121
Cl16 -0.00295 0.00142 -0.00498
Cl17 -0.00017 0.00019 0.00027
Cl18 0.00079 -0.00132 -0.00118
Cl19 -0.00004 -0.00006 0.00262
Cl20 -0.00017 -0.00048 0.00054
Cl21 -0.00015 -0.00151 0.00846
Cl22 -0.00441 0.00212 0.01521
Cl23 0.00374 0.00587 -0.00065
Cl24 -0.00359 0.00135 -0.00378
Cl25 -0.00022 0.00052 -0.00291
Cl26 0.00000 0.00096 -0.00015
Cl27 0.00064 0.00014 -0.00147
Cl28 -0.00010 0.00022 -0.00159
Cl29 -0.00874 -0.00179 0.00121
Cl30 -0.01739 0.01700 0.05064
Cl31 0.00005 0.02621 0.04533
Cl32 0.00045 -0.00106 -0.00282
Cl33 0.00114 -0.00039 0.00027
Cl34 -0.00117 0.00131 0.00166
Cl35 -0.00169 0.00092 -0.00029
Cl36 0.00111 -0.00063 -0.00240
Cl37 -0.00074 0.00274 -0.00247
Cl38 0.00027 -0.00166 0.00149
Cl39 0.00035 -0.00115 -0.00029
Cl40 -0.00057 0.00120 -0.00007
Cl41 0.00496 -0.00776 0.01326
Cl42 0.00293 0.00007 0.00168

Al10 moved by -0.00019 -0.00088 -0.01497
Al1 -0.00162 0.03009 -0.01890
Al2 0.00064 -0.00325 0.00134
Al3 0.00041 -0.00140 0.00408
Al4 -0.00239 0.00058 -0.00749
Al5 0.00093 -0.00024 -0.00529
Al6 -0.00036 0.00059 0.00300
Al7 -0.00173 -0.00078 -0.00108
Al8 -0.00439 0.00048 -0.00731
Al9 0.00074 0.00171 -0.00513
Al10 0.00898 0.00356 0.16184
Bi1 -0.00040 -0.00108 -0.00532
Bi2 -0.03655 -0.00102 -0.00275
Bi3 0.00252 0.00628 -0.00063
Bi4 0.00908 -0.00139 0.01090
Cl1 -0.00037 0.00042 -0.00055
Cl2 0.00054 -0.00122 0.00211
Cl3 0.00142 -0.00310 -0.00010
Cl4 -0.00235 0.00036 -0.00062
Cl5 -0.00105 -0.00017 0.00182
Cl6 0.00108 -0.00073 0.00041
Cl7 -0.00063 0.00376 0.00018
Cl8 -0.00135 0.00402 -0.01461
Cl9 0.00151 0.00076 -0.00065
Cl10 -0.00216 0.00102 0.00133
Cl11 -0.00052 0.00124 -0.00047
Cl12 -0.00114 -0.00131 -0.00178
Cl13 -0.00031 -0.00003 0.00147
Cl14 0.00130 -0.00221 0.00110
Cl15 0.00145 -0.00062 0.00036
Cl16 0.00222 -0.00100 0.00592
Cl17 -0.00176 0.00299 0.00201
Cl18 0.00126 -0.00043 0.00165
Cl19 0.00009 0.00131 -0.00159
Cl20 0.00008 -0.00002 -0.00133
Cl21 0.00173 -0.00026 -0.00888
Cl22 0.00146 -0.00050 -0.01597
Cl23 -0.00464 -0.00403 0.00139
Cl24 0.00445 -0.00179 0.00257
Cl25 0.00042 0.00036 0.00303
Cl26 -0.00020 -0.00103 -0.00152
Cl27 0.00028 -0.00174 0.00078
Cl28 0.00079 0.00097 0.00262
Cl29 0.00806 0.00375 -0.00075
Cl30 0.02068 -0.01597 -0.04730
Cl31 -0.00211 -0.02684 -0.05021
Cl32 0.00012 -0.00208 0.00233
Cl33 0.00118 -0.00050 -0.00103
Cl34 -0.00006 -0.00019 -0.00293
Cl35 0.00148 0.00154 0.00071
Cl36 0.00037 -0.00017 0.00114
Cl37 -0.00053 -0.00095 0.00379
Cl38 0.00019 -0.00021 -0.00190
Cl39 0.00016 -0.00072 0.00064
Cl40 -0.00030 0.00131 0.00244
Cl41 -0.00719 0.01073 -0.01269
Cl42 -0.00154 -0.00089 -0.00218

Bi1 moved by 0.01500 0.00004 0.00001
Al1 -0.00111 0.00055 -0.00009
Al2 0.00941 0.00020 0.00247
Al3 0.00205 -0.00031 0.00139
Al4 0.00517 0.00193 -0.00114
Al5 0.00902 0.03660 -0.00739
Al6 -0.00020 -0.00010 0.00191
Al7 -0.00088 0.00048 -0.00162
Al8 -0.00089 0.00573 -0.00248
Al9 0.00815 0.01184 0.03452
Al10 0.00080 0.00158 0.00303
Bi1 -0.13938 -0.01701 -0.01010
Bi2 -0.00107 -0.00338 0.00144
Bi3 -0.00095 0.00104 0.00633
Bi4 -0.00469 -0.00458 0.00518
Cl1 -0.00041 0.00017 -0.00085
Cl2 -0.00011 -0.00607 0.00398
Cl3 0.00294 -0.00069 -0.00047
Cl4 -0.00222 0.00042 -0.00042
Cl5 -0.00802 -0.00178 -0.00239
Cl6 0.00972 -0.00027 -0.00253
Cl7 0.00517 0.00598 0.00111
Cl8 0.00018 -0.00196 -0.00092
Cl9 -0.00273 0.00156 -0.00080
Cl10 -0.00486 -0.00272 -0.00251
Cl11 -0.00107 0.00132 -0.00002
Cl12 -0.00145 -0.00110 -0.00171
Cl13 -0.00005 0.00192 -0.00726
Cl14 0.00042 -0.00216 -0.00027
Cl15 0.00038 -0.00153 0.00011
Cl16 0.00062 -0.00009 0.00134
Cl17 0.00931 0.00429 0.00030
Cl18 -0.00657 -0.00450 -0.00131
Cl19 -0.00086 0.00081 -0.00004
Cl20 -0.00013 -0.00023 -0.00076
Cl21 0.00113 -0.00081 -0.00039
Cl22 -0.00114 0.00073 -0.00039
Cl23 0.00035 0.00188 0.00010
Cl24 0.00104 -0.00058 0.00048
Cl25 0.00020 -0.00093 0.00061
Cl26 0.00815 -0.01032 0.00155
Cl27 -0.00272 -0.00532 -0.00227
Cl28 -0.00101 0.00056 0.00159
Cl29 -0.00177 0.00021 0.00003
Cl30 0.00225 -0.00078 -0.00148
Cl31 -0.00060 0.00019 0.00049
Cl32 0.00035 -0.00147 -0.00129
Cl33 0.00071 -0.00048 -0.00056
Cl34 -0.00057 0.00032 -0.00139
Cl35 0.00018 0.00032 0.00060
Cl36 -0.00079 -0.00076 -0.00082
Cl37 -0.00184 0.00080 0.00093
Cl38 -0.00046 -0.00046 -0.00121
Cl39 0.05903 -0.01533 -0.00213
Cl40 0.04989 0.00481 -0.01232
Cl41 0.00044 0.00009 0.00092
Cl42 0.00148 -0.00063 -0.00109

Bi1 moved by -0.01500 -0.00004 -0.00001
Al1 0.00233 0.00186 0.00057
Al2 -0.00782 -0.00070 -0.00376
Al3 -0.00019 -0.00003 -0.00114
Al4 -0.00830 -0.00240 -0.00093
Al5 -0.00969 -0.03608 0.00563
Al6 -0.00100 -0.00074 -0.00029
Al7 -0.00120 -0.00061 0.00140
Al8 -0.00033 -0.00560 0.00278
Al9 -0.00705 -0.01054 -0.03441
Al10 0.00278 -0.00177 0.00198
Bi1 0.14068 0.01677 0.00173
Bi2 -0.00060 0.00043 0.00045
Bi3 0.00022 0.00176 -0.00748
Bi4 0.00701 -0.00282 0.00267
Cl1 -0.00024 0.00052 -0.00034
Cl2 0.00097 0.00483 -0.00490
Cl3 0.00098 -0.00235 -0.00026
Cl4 -0.00109 0.00063 0.00115
Cl5 0.00650 0.00233 0.00370
Cl6 -0.00849 -0.00182 0.00009
Cl7 -0.00644 0.00175 0.00016
Cl8 -0.00023 -0.00192 -0.00021
Cl9 0.00195 -0.00278 0.00006
Cl10 0.00219 0.00365 0.00417
Cl11 -0.00055 0.00125 0.00011
Cl12 0.00072 -0.00011 0.00206
Cl13 -0.00036 -0.00134 0.00745
Cl14 0.00151 -0.00041 -0.00087
Cl15 0.00171 0.00021 -0.00097
Cl16 -0.00135 0.00051 -0.00039
Cl17 -0.01129 -0.00099 0.00196
Cl18 0.00860 0.00277 0.00179
Cl19 0.00091 0.00044 0.00108
Cl20 0.00003 -0.00026 -0.00002
Cl21 -0.00002 -0.00086 -0.00002
Cl22 -0.00125 0.00089 -0.00048
Cl23 -0.00121 0.00002 0.00064
Cl24 -0.00021 0.00017 -0.00171
Cl25 -0.00002 0.00182 -0.00047
Cl26 -0.00822 0.01008 -0.00325
Cl27 0.00364 0.00366 0.00155
Cl28 0.00169 0.00062 -0.00057
Cl29 0.00115 0.00177 0.00042
Cl30 0.00122 -0.00009 -0.00055
Cl31 -0.00124 0.00096 -0.00001
Cl32 0.00025 -0.00167 0.00079
Cl33 0.00162 -0.00042 -0.00020
Cl34 -0.00069 0.00080 0.00009
Cl35 -0.00041 0.00214 -0.00018
Cl36 0.00228 -0.00005 -0.00046
Cl37 0.00057 0.00094 0.00040
Cl38 0.00092 -0.00138 0.00083
Cl39 -0.06320 0.01336 0.00295
Cl40 -0.04706 -0.00173 0.01477
Cl41 -0.00259 0.00272 -0.00017
Cl42 -0.00008 -0.00019 0.00061

Bi1 moved by 0.00379 0.01451 -0.00001
Al1 -0.00066 0.00038 -0.00236
Al2 0.00553 0.00104 0.00103
Al3 0.00070 -0.00189 0.00170
Al4 0.00062 0.00250 -0.00239
Al5 0.03642 0.01098 -0.00397
Al6 -0.00323 -0.00159 0.00033
Al7 -0.00089 0.00267 0.00022
Al8 0.00179 0.00621 -0.00524
Al9 0.01582 0.00141 0.01344
Al10 0.00329 0.00419 0.00337
Bi1 -0.05068 -0.12918 -0.00313
Bi2 -0.00339 0.00422 0.00281
Bi3 0.00028 -0.00215 0.00245
Bi4 0.00043 -0.02075 -0.03082
Cl1 0.00026 0.00005 -0.00064
Cl2 -0.00274 -0.00311 0.00435
Cl3 0.00250 -0.00003 -0.00039
Cl4 -0.00195 0.00076 0.00008
Cl5 -0.00382 0.00024 -0.00034
Cl6 0.00058 0.01156 0.01778
Cl7 0.00226 0.02150 0.00512
Cl8 -0.00008 -0.00245 -0.00089
Cl9 0.00137 -0.00230 -0.00069
Cl10 -0.00790 -0.00042 -0.00296
Cl11 -0.00046 0.00261 -0.00030
Cl12 -0.00056 -0.00058 -0.00079
Cl13 -0.00127 0.00408 -0.00218
Cl14 0.00107 -0.00452 -0.00039
Cl15 0.00013 -0.00254 0.00034
Cl16 -0.00031 0.00030 0.00320
Cl17 -0.00580 0.04891 -0.01125
Cl18 -0.00208 -0.00137 -0.00011
Cl19 -0.00036 0.00075 -0.00092
Cl20 0.00012 -0.00095 0.00013
Cl21 -0.00027 -0.00033 0.00020
Cl22 -0.00153 0.00007 -0.00132
Cl23 0.00025 0.00201 0.00046
Cl24 0.00038 -0.00047 0.00075
Cl25 -0.00393 -0.00509 0.00347
Cl26 -0.00516 0.04866 0.00849
Cl27 -0.00324 -0.00277 -0.00050
Cl28 0.00112 -0.00006 0.00031
Cl29 -0.00011 -0.00209 0.00041
Cl30 0.00176 -0.00183 -0.00309
Cl31 -0.00087 -0.00054 0.00144
Cl32 -0.00143 -0.00060 -0.00280
Cl33 0.00157 0.00045 -0.00053
Cl34 0.00248 0.00342 0.00631
Cl35 -0.00059 -0.00080 0.00111
Cl36 0.00071 -0.00103 -0.00097
Cl37 -0.00072 -0.00048 0.00136
Cl38 -0.00016 0.00050 -0.00156
Cl39 0.00850 0.00505 -0.00055
Cl40 0.01550 0.00666 -0.00217
Cl41 -0.00279 -0.00154 0.00113
Cl42 0.00155 0.00028 0.00146

Bi1 moved by -0.00379 -0.01451 0.00001
Al1 0.00190 0.00205 0.00286
Al2 -0.00400 -0.00147 -0.00229
Al3 0.00115 0.00155 -0.00142
Al4 -0.00377 -0.00306 0.00031
Al5 -0.03760 -0.01004 0.00217
Al6 0.00198 0.00074 0.00128
Al7 -0.00121 -0.00281 -0.00046
Al8 -0.00304 -0.00606 0.00558
Al9 -0.01470 -0.00033 -0.01377
Al10 0.00032 -0.00439 0.00161
Bi1 0.05200 0.12954 -0.00488
Bi2 0.00178 -0.00719 -0.00092
Bi3 -0.00097 0.00496 -0.00365
Bi4 0.00188 0.01331 0.03836
Cl1 -0.00091 0.00065 -0.00053
Cl2 0.00365 0.00179 -0.00527
Cl3 0.00141 -0.00301 -0.00035
Cl4 -0.00136 0.00029 0.00066
Cl5 0.00232 0.00035 0.00167
Cl6 0.00067 -0.01350 -0.01945
Cl7 -0.00355 -0.01383 -0.00407
Cl8 0.00002 -0.00143 -0.00024
Cl9 -0.00217 0.00103 -0.00006
Cl10 0.00532 0.00129 0.00462
Cl11 -0.00115 -0.00004 0.00039
Cl12 -0.00016 -0.00062 0.00115
Cl13 0.00084 -0.00353 0.00247
Cl14 0.00086 0.00199 -0.00075
Cl15 0.00197 0.00122 -0.00120
Cl16 -0.00041 0.00012 -0.00229
Cl17 0.00335 -0.04921 0.01451
Cl18 0.00412 -0.00039 0.00057
Cl19 0.00043 0.00049 0.00195
Cl20 -0.00021 0.00046 -0.00090
Cl21 0.00138 -0.00135 -0.00062
Cl22 -0.00088 0.00156 0.00045
Cl23 -0.00112 -0.00011 0.00028
Cl24 0.00046 0.00005 -0.00198
Cl25 0.00414 0.00598 -0.00336
Cl26 0.00449 -0.04558 -0.01105
Cl27 0.00414 0.00119 -0.00019
Cl28 -0.00042 0.00125 0.00072
Cl29 -0.00051 0.00405 0.00004
Cl30 0.00167 0.00099 0.00108
Cl31 -0.00097 0.00169 -0.00096
Cl32 0.00202 -0.00254 0.00233
Cl33 0.00076 -0.00134 -0.00023
Cl34 -0.00370 -0.00228 -0.00754
Cl35 0.00038 0.00327 -0.00070
Cl36 0.00078 0.00022 -0.00030
Cl37 -0.00055 0.00227 -0.00003
Cl38 0.00062 -0.00237 0.00115
Cl39 -0.00796 -0.00698 0.00092
Cl40 -0.01597 -0.00417 0.00464
Cl41 0.00062 0.00437 -0.00038
Cl42 -0.00014 -0.00109 -0.00194

Bi1 moved by 0.00019 0.00088 0.01497
Al1 0.00013 -0.00138 0.00655
Al2 -0.00015 -0.00164 -0.00291
Al3 0.00174 0.00014 0.00246
Al4 0.00079 0.00051 -0.00324
Al5 -0.00671 -0.00152 -0.00708
Al6 0.00257 -0.00105 0.00892
Al7 -0.00293 0.00043 0.00349
Al8 -0.00030 0.00106 0.00101
Al9 0.03638 0.00255 -0.00037
Al10 -0.00245 -0.00205 0.00432
Bi1 -0.00860 -0.00610 -0.14495
Bi2 -0.00065 0.00200 -0.00530
Bi3 0.00219 -0.00230 0.01425
Bi4 0.00038 -0.04102 0.02629
Cl1 -0.00070 0.00018 -0.00384
Cl2 0.00070 0.00043 -0.00032
Cl3 0.00148 0.00029 -0.00204
Cl4 -0.00317 -0.00016 -0.00256
Cl5 -0.00187 0.00015 0.00177
Cl6 -0.00980 0.02097 0.05308
Cl7 0.00245 0.03258 0.04395
Cl8 0.00070 -0.00165 -0.00351
Cl9 0.00073 -0.00204 0.00007
Cl10 -0.00159 0.00146 0.00406
Cl11 -0.00256 0.00133 -0.00077
Cl12 0.00011 -0.00206 -0.00397
Cl13 -0.00303 0.00314 -0.00536
Cl14 0.00048 -0.00232 0.00202
Cl15 0.00159 -0.00077 -0.00087
Cl16 -0.00034 0.00009 -0.00040
Cl17 -0.00011 -0.00892 0.00883
Cl18 0.00158 -0.00002 0.00249
Cl19 0.00015 0.00083 -0.00007
Cl20 -0.00017 0.00018 -0.00327
Cl21 0.00383 0.00890 -0.00231
Cl22 -0.00037 0.00145 0.00033
Cl23 0.00041 0.00275 -0.00047
Cl24 0.00012 -0.00062 -0.00262
Cl25 0.00067 0.00109 0.00094
Cl26 0.00158 -0.00873 0.00863
Cl27 -0.00484 -0.00326 0.00060
Cl28 0.00156 0.00066 0.00049
Cl29 -0.00055 0.00082 0.00056
Cl30 0.00268 0.00017 0.00050
Cl31 -0.00051 0.00078 -0.00245
Cl32 -0.00359 -0.00061 -0.00776
Cl33 0.00063 -0.00023 -0.00156
Cl34 -0.00267 -0.00007 -0.00535
Cl35 0.00084 -0.00051 0.00009
Cl36 0.00024 -0.00077 -0.00141
Cl37 -0.00098 -0.00051 0.00387
Cl38 0.00009 -0.00100 0.00045
Cl39 -0.00493 -0.00065 0.00625
Cl40 -0.00216 0.00370 0.01207
Cl41 0.00145 0.00353 -0.00032
Cl42 -0.00253 -0.00025 -0.00324

Bi1 moved by -0.00019 -0.00088 -0.01497
Al1 0.00109 0.00376 -0.00612
Al2 0.00174 0.00118 0.00169
Al3 0.00012 -0.00050 -0.00215
Al4 -0.00394 -0.00104 0.00113
Al5 0.00614 0.00257 0.00522
Al6 -0.00382 0.00022 -0.00732
Al7 0.00082 -0.00054 -0.00376
Al8 -0.00093 -0.00087 -0.00076
Al9 -0.03493 -0.00136 -0.00001
Al10 0.00610 0.00186 0.00071
Bi1 0.00850 0.00509 0.13811
Bi2 -0.00098 -0.00496 0.00725
Bi3 -0.00287 0.00508 -0.01544
Bi4 0.00198 0.03420 -0.01880
Cl1 0.00006 0.00051 0.00267
Cl2 0.00015 -0.00174 -0.00052
Cl3 0.00243 -0.00331 0.00130
Cl4 -0.00015 0.00121 0.00331
Cl5 0.00035 0.00043 -0.00045
Cl6 0.01140 -0.02127 -0.05165
Cl7 -0.00388 -0.02609 -0.04663
Cl8 -0.00077 -0.00222 0.00239
Cl9 -0.00152 0.00079 -0.00084
Cl10 -0.00107 -0.00059 -0.00247
Cl11 0.00097 0.00124 0.00086
Cl12 -0.00088 0.00086 0.00435
Cl13 0.00256 -0.00256 0.00564
Cl14 0.00145 -0.00024 -0.00317
Cl15 0.00050 -0.00055 0.00003
Cl16 -0.00038 0.00034 0.00136
Cl17 -0.00188 0.01210 -0.00665
Cl18 0.00045 -0.00174 -0.00204
Cl19 -0.00010 0.00041 0.00108
Cl20 0.00007 -0.00068 0.00251
Cl21 -0.00277 -0.01071 0.00192
Cl22 -0.00204 0.00017 -0.00122
Cl23 -0.00128 -0.00084 0.00122
Cl24 0.00072 0.00021 0.00141
Cl25 -0.00049 -0.00023 -0.00079
Cl26 -0.00176 0.00859 -0.01033
Cl27 0.00571 0.00165 -0.00127
Cl28 -0.00085 0.00052 0.00056
Cl29 -0.00008 0.00115 -0.00012
Cl30 0.00076 -0.00103 -0.00256
Cl31 -0.00133 0.00037 0.00295
Cl32 0.00417 -0.00254 0.00728
Cl33 0.00170 -0.00067 0.00080
Cl34 0.00143 0.00119 0.00407
Cl35 -0.00106 0.00294 0.00033
Cl36 0.00125 -0.00003 0.00016
Cl37 -0.00029 0.00230 -0.00255
Cl38 0.00037 -0.00085 -0.00088
Cl39 0.00569 -0.00127 -0.00598
Cl40 0.00102 -0.00120 -0.00966
Cl41 -0.00363 -0.00073 0.00107
Cl42 0.00397 -0.00058 0.00276

Bi2 moved by 0.01500 0.00004 0.00001
Al1 0.00128 0.00163 0.00515
Al2 0.00681 0.03675 -0.00672
Al3 0.00009 0.00530 -0.00229
Al4 -0.00589 0.00007 0.00047
Al5 0.00705 0.00136 0.00163
Al6 -0.00081 0.00023 -0.00066
Al7 -0.00104 0.00044 0.00203
Al8 -0.00005 0.00010 0.00243
Al9 -0.00003 0.00266 0.00037
Al10 0.00821 0.01065 0.03753
Bi1 -0.00001 -0.00265 -0.00340
Bi2 -0.14365 -0.01194 -0.00955
Bi3 -0.00260 0.00014 -0.00041
Bi4 0.01121 -0.00026 0.00245
Cl1 -0.00036 0.00035 -0.00118
Cl2 -0.00026 -0.00064 -0.00115
Cl3 0.00240 -0.00048 -0.00138
Cl4 -0.00069 0.00008 0.00165
Cl5 0.00001 0.00004 0.00031
Cl6 0.00055 -0.00106 -0.00104
Cl7 -0.00047 0.00274 0.00138
Cl8 -0.00051 -0.00112 -0.00667
Cl9 0.01123 0.00163 -0.00087
Cl10 -0.00938 -0.00345 -0.00044
Cl11 -0.00129 0.00059 0.00063
Cl12 0.00086 -0.00134 0.00071
Cl13 -0.00004 0.00025 -0.00012
Cl14 0.00639 -0.00170 -0.00432
Cl15 0.00103 -0.00061 -0.00064
Cl16 -0.00096 0.00017 -0.00036
Cl17 -0.00289 0.00367 0.00072
Cl18 -0.00172 -0.00431 -0.00240
Cl19 0.00012 -0.00481 0.00487
Cl20 0.00000 -0.00057 -0.00071
Cl21 -0.00765 -0.00396 -0.00311
Cl22 0.00841 0.00034 -0.00179
Cl23 0.00030 0.00168 -0.00038
Cl24 -0.00042 -0.00034 -0.00162
Cl25 -0.00030 0.00040 -0.00130
Cl26 -0.00100 0.00107 -0.00005
Cl27 0.00191 -0.00214 -0.00041
Cl28 0.00115 -0.00001 -0.00051
Cl29 0.06240 -0.00951 0.00231
Cl30 0.05388 -0.00958 -0.01057
Cl31 -0.00099 0.00054 -0.00087
Cl32 0.00037 -0.00180 -0.00021
Cl33 0.00160 -0.00102 -0.00008
Cl34 -0.00154 0.00038 -0.00065
Cl35 -0.00043 0.00123 -0.00016
Cl36 0.00122 -0.00059 -0.00099
Cl37 0.00488 -0.00391 0.00226
Cl38 0.00053 -0.00211 0.00007
Cl39 -0.00102 -0.00146 -0.00001
Cl40 -0.00004 0.00096 0.00074
Cl41 -0.00550 -0.00433 -0.00184
Cl42 -0.00233 0.00021 0.00112

Bi2 moved by -0.01500 -0.00004 -0.00001
Al1 -0.00003 0.00076 -0.00472
Al2 -0.00526 -0.03682 0.00540
Al3 0.00174 -0.00561 0.00257
Al4 0.00275 -0.00047 -0.00277
Al5 -0.00777 -0.00041 -0.00344
Al6 -0.00045 -0.00106 0.00223
Al7 -0.00109 -0.00057 -0.00230
Al8 -0.00119 0.00006 -0.00210
Al9 0.00120 -0.00149 -0.00067
Al10 -0.00453 -0.01095 -0.03291
Bi1 0.00046 0.00254 -0.00406
Bi2 0.14153 0.00809 0.01241
Bi3 0.00191 0.00263 -0.00080
Bi4 -0.00889 -0.00704 0.00518
Cl1 -0.00029 0.00033 0.00001
Cl2 0.00113 -0.00067 0.00025
Cl3 0.00151 -0.00256 0.00065
Cl4 -0.00262 0.00098 -0.00090
Cl5 -0.00154 0.00050 0.00103
Cl6 0.00063 -0.00092 -0.00109
Cl7 -0.00080 0.00487 -0.00027
Cl8 0.00044 -0.00275 0.00561
Cl9 -0.01199 -0.00317 0.00013
Cl10 0.00673 0.00432 0.00206
Cl11 -0.00031 0.00197 -0.00054
Cl12 -0.00159 0.00014 -0.00035
Cl13 -0.00040 0.00032 0.00042
Cl14 -0.00440 -0.00094 0.00298
Cl15 0.00108 -0.00071 -0.00021
Cl16 0.00023 0.00026 0.00129
Cl17 0.00097 -0.00052 0.00155
Cl18 0.00377 0.00252 0.00285
Cl19 -0.00006 0.00598 -0.00381
Cl20 -0.00009 0.00007 -0.00005
Cl21 0.00873 0.00225 0.00273
Cl22 -0.01088 0.00135 0.00118
Cl23 -0.00118 0.00022 0.00113
Cl24 0.00126 -0.00007 0.00041
Cl25 0.00050 0.00048 0.00139
Cl26 0.00079 -0.00112 -0.00164
Cl27 -0.00104 0.00052 -0.00028
Cl28 -0.00042 0.00120 0.00156
Cl29 -0.05849 0.01183 -0.00196
Cl30 -0.05444 0.00911 0.00805
Cl31 -0.00087 0.00061 0.00135
Cl32 0.00020 -0.00134 -0.00027
Cl33 0.00074 0.00011 -0.00067
Cl34 0.00032 0.00075 -0.00060
Cl35 0.00022 0.00123 0.00058
Cl36 0.00028 -0.00023 -0.00023
Cl37 -0.00622 0.00583 -0.00090
Cl38 -0.00006 0.00024 -0.00049
Cl39 0.00154 -0.00042 0.00036
Cl40 -0.00085 0.00154 0.00162
Cl41 0.00334 0.00720 0.00263
Cl42 0.00376 -0.00101 -0.00157

Bi2 moved by 0.00379 0.01451 -0.00001
Al1 0.00145 0.00020 0.00096
Al2 0.03720 0.01079 -0.00381
Al3 0.00260 0.00528 -0.00486
Al4 -0.00042 -0.01425 -0.03101
Al5 0.00457 0.00229 0.00063
Al6 0.00002 0.00179 0.00180
Al7 -0.00099 -0.00159 -0.00285
Al8 -0.00074 -0.00151 0.00166
Al9 0.00483 0.00528 -0.00036
Al10 0.00955 -0.00159 0.01118
Bi1 -0.00173 0.00548 -0.00062
Bi2 -0.04684 -0.13142 0.00980
Bi3 -0.00194 0.00093 -0.00408
Bi4 0.00395 -0.00058 0.00258
Cl1 -0.00040 -0.00005 0.00027
Cl2 -0.00002 -0.00067 -0.00184
Cl3 0.00224 -0.00111 -0.00055
Cl4 -0.00124 0.00025 0.00190
Cl5 -0.00327 -0.00358 0.00497
Cl6 0.00015 -0.00181 -0.00195
Cl7 0.00013 0.00054 0.00046
Cl8 -0.00102 -0.00033 -0.00186
Cl9 -0.00617 0.05663 -0.00830
Cl10 -0.00430 0.00016 0.00038
Cl11 -0.00175 -0.00052 0.00085
Cl12 0.00027 -0.00113 0.00301
Cl13 -0.00075 -0.00067 0.00111
Cl14 0.00186 0.01454 0.01150
Cl15 0.00142 0.00054 -0.00047
Cl16 -0.00074 0.00044 0.00017
Cl17 0.00049 0.00028 0.00119
Cl18 -0.00568 -0.00192 -0.00359
Cl19 -0.00273 -0.00203 0.00526
Cl20 -0.00014 -0.00020 -0.00071
Cl21 -0.00180 -0.00130 -0.00038
Cl22 -0.00010 0.00623 0.00802
Cl23 -0.00032 0.00178 -0.00015
Cl24 0.00019 0.00008 -0.00057
Cl25 -0.00020 0.00158 -0.00148
Cl26 0.00000 -0.00074 -0.00034
Cl27 -0.00232 -0.00175 0.00218
Cl28 0.00237 0.00244 0.00513
Cl29 0.01678 0.00898 -0.00071
Cl30 0.00817 0.00252 -0.00338
Cl31 -0.00143 0.00130 -0.00055
Cl32 -0.00032 -0.00259 0.00104
Cl33 0.00058 -0.00183 0.00027
Cl34 -0.00025 0.00010 -0.00096
Cl35 0.00064 0.00211 0.00036
Cl36 0.00040 0.00082 -0.00101
Cl37 -0.00320 0.05049 -0.00036
Cl38 -0.00310 -0.00617 0.00295
Cl39 -0.00010 -0.00360 0.00036
Cl40 -0.00169 -0.00054 -0.00093
Cl41 -0.00478 0.00079 -0.00072
Cl42 0.00062 -0.00117 -0.00161

Bi2 moved by -0.00379 -0.01451 0.00001
Al1 -0.00021 0.00220 -0.00046
Al2 -0.03516 -0.01119 0.00250
Al3 -0.00074 -0.00560 0.00510
Al4 -0.00272 0.01386 0.02908
Al5 -0.00524 -0.00141 -0.00247
Al6 -0.00126 -0.00261 -0.00021
Al7 -0.00112 0.00148 0.00262
Al8 -0.00049 0.00167 -0.00135
Al9 -0.00370 -0.00411 0.00010
Al10 -0.00579 0.00153 -0.00606
Bi1 0.00212 -0.00557 -0.00685
Bi2 0.04386 0.12718 -0.00842
Bi3 0.00122 0.00182 0.00288
Bi4 -0.00161 -0.00660 0.00506
Cl1 -0.00025 0.00074 -0.00144
Cl2 0.00088 -0.00063 0.00094
Cl3 0.00168 -0.00191 -0.00019
Cl4 -0.00206 0.00081 -0.00115
Cl5 0.00175 0.00415 -0.00364
Cl6 0.00104 -0.00016 -0.00018
Cl7 -0.00139 0.00703 0.00066
Cl8 0.00094 -0.00353 0.00070
Cl9 0.00582 -0.05379 0.00691
Cl10 0.00163 0.00074 0.00126
Cl11 0.00014 0.00308 -0.00076
Cl12 -0.00100 -0.00009 -0.00261
Cl13 0.00032 0.00125 -0.00083
Cl14 0.00009 -0.01725 -0.01287
Cl15 0.00068 -0.00187 -0.00038
Cl16 0.00001 -0.00002 0.00077
Cl17 -0.00240 0.00292 0.00109
Cl18 0.00765 0.00019 0.00404
Cl19 0.00274 0.00327 -0.00420
Cl20 0.00005 -0.00030 -0.00006
Cl21 0.00285 -0.00047 -0.00003
Cl22 -0.00235 -0.00454 -0.00889
Cl23 -0.00054 0.00014 0.00089
Cl24 0.00065 -0.00049 -0.00066
Cl25 0.00040 -0.00068 0.00160
Cl26 -0.00021 0.00065 -0.00135
Cl27 0.00325 0.00013 -0.00290
Cl28 -0.00169 -0.00128 -0.00414
Cl29 -0.01730 -0.00705 0.00116
Cl30 -0.00466 -0.00339 0.00130
Cl31 -0.00044 -0.00016 0.00101
Cl32 0.00089 -0.00054 -0.00154
Cl33 0.00174 0.00092 -0.00102
Cl34 -0.00099 0.00102 -0.00030
Cl35 -0.00087 0.00034 0.00006
Cl36 0.00109 -0.00163 -0.00025
Cl37 0.00227 -0.05166 0.00292
Cl38 0.00355 0.00432 -0.00334
Cl39 0.00061 0.00174 -0.00001
Cl40 0.00084 0.00304 0.00327
Cl41 0.00264 0.00198 0.00149
Cl42 0.00080 0.00035 0.00115

Bi2 moved by 0.00019 0.00088 0.01497
Al1 0.00287 -0.00075 0.01007
Al2 -0.00388 0.00012 -0.00731
Al3 0.00135 -0.00044 0.00067
Al4 -0.00077 -0.03333 0.01904
Al5 -0.00128 -0.00072 -0.00301
Al6 -0.00178 0.00076 0.00590
Al7 0.00365 -0.00050 0.01044
Al8 0.00103 0.00070 0.00262
Al9 -0.00164 -0.00496 0.00246
Al10 0.03800 0.00239 0.00605
Bi1 0.00059 0.00208 -0.00996
Bi2 -0.01368 0.00305 -0.14194
Bi3 -0.00100 -0.00254 0.00620
Bi4 0.00510 -0.00117 0.00041
Cl1 -0.00064 0.00091 -0.00394
Cl2 0.00050 -0.00071 -0.00109
Cl3 0.00181 -0.00086 -0.00161
Cl4 -0.00209 0.00010 -0.00112
Cl5 -0.00003 0.00253 -0.00021
Cl6 0.00176 0.00017 -0.00018
Cl7 -0.00062 0.00295 0.00367
Cl8 -0.00337 0.00096 -0.00457
Cl9 0.00221 -0.00088 0.00515
Cl10 -0.00166 0.00081 0.00289
Cl11 -0.00053 0.00130 -0.00055
Cl12 -0.00075 -0.00114 -0.00117
Cl13 0.00043 0.00044 -0.00241
Cl14 0.00032 0.02181 0.05223
Cl15 -0.00113 -0.00081 -0.00144
Cl16 -0.00034 -0.00024 -0.00207
Cl17 -0.00009 0.00052 0.00190
Cl18 0.00085 -0.00023 0.00282
Cl19 0.00023 0.00212 0.00154
Cl20 -0.00050 -0.00068 -0.00413
Cl21 -0.00106 -0.00151 0.00034
Cl22 -0.01264 0.00648 0.05003
Cl23 -0.00007 0.00340 -0.00140
Cl24 -0.00076 -0.00068 -0.00362
Cl25 0.00007 0.00010 0.00060
Cl26 -0.00025 -0.00129 0.00242
Cl27 0.00448 0.00567 -0.00284
Cl28 -0.00394 0.00262 -0.00393
Cl29 -0.00293 -0.00093 0.00597
Cl30 0.00221 0.00010 0.00887
Cl31 -0.00478 0.00099 -0.00598
Cl32 0.00097 0.00008 -0.00347
Cl33 0.00159 -0.00138 -0.00045
Cl34 -0.00046 0.00034 -0.00122
Cl35 -0.00086 0.00129 -0.00096
Cl36 -0.00197 0.00149 -0.00804
Cl37 0.00047 -0.00818 0.01233
Cl38 0.00053 -0.00027 0.00094
Cl39 0.00001 -0.00086 0.00051
Cl40 0.00054 0.00269 0.00276
Cl41 -0.00681 -0.00319 0.00130
Cl42 0.00072 -0.00077 -0.00149

Bi2 moved by -0.00019 -0.00088 -0.01497
Al1 -0.00165 0.00317 -0.00961
Al2 0.00531 -0.00074 0.00609
Al3 0.00049 0.00007 -0.00034
Al4 -0.00236 0.03243 -0.02099
Al5 0.00053 0.00163 0.00113
Al6 0.00055 -0.00162 -0.00428
Al7 -0.00574 0.00037 -0.01068
Al8 -0.00226 -0.00052 -0.00235
Al9 0.00278 0.00608 -0.00278
Al10 -0.03477 -0.00260 -0.00099
Bi1 -0.00017 -0.00218 0.00244
Bi2 0.01281 -0.00539 0.14327
Bi3 0.00031 0.00534 -0.00738
Bi4 -0.00277 -0.00607 0.00727
Cl1 -0.00001 -0.00021 0.00276
Cl2 0.00036 -0.00061 0.00021
Cl3 0.00210 -0.00218 0.00088
Cl4 -0.00123 0.00095 0.00186
Cl5 -0.00150 -0.00195 0.00154
Cl6 -0.00056 -0.00213 -0.00193
Cl7 -0.00065 0.00467 -0.00255
Cl8 0.00335 -0.00486 0.00346
Cl9 -0.00295 -0.00059 -0.00589
Cl10 -0.00098 0.00010 -0.00124
Cl11 -0.00107 0.00128 0.00064
Cl12 0.00001 -0.00007 0.00152
Cl13 -0.00086 0.00012 0.00269
Cl14 0.00154 -0.02362 -0.04922
Cl15 0.00321 -0.00052 0.00058
Cl16 -0.00037 0.00065 0.00301
Cl17 -0.00181 0.00266 0.00039
Cl18 0.00121 -0.00150 -0.00230
Cl19 -0.00017 -0.00088 -0.00056
Cl20 0.00040 0.00020 0.00337
Cl21 0.00215 -0.00023 -0.00075
Cl22 0.00986 -0.00548 -0.05476
Cl23 -0.00080 -0.00152 0.00215
Cl24 0.00160 0.00026 0.00241
Cl25 0.00013 0.00078 -0.00046
Cl26 0.00004 0.00119 -0.00411
Cl27 -0.00354 -0.00721 0.00214
Cl28 0.00460 -0.00140 0.00495
Cl29 0.00206 0.00293 -0.00549
Cl30 0.00152 -0.00102 -0.01094
Cl31 0.00294 0.00015 0.00646
Cl32 -0.00039 -0.00322 0.00298
Cl33 0.00074 0.00050 -0.00031
Cl34 -0.00078 0.00078 -0.00005
Cl35 0.00064 0.00117 0.00139
Cl36 0.00345 -0.00230 0.00678
Cl37 -0.00175 0.00984 -0.01094
Cl38 -0.00005 -0.00156 -0.00138
Cl39 0.00051 -0.00101 -0.00016
Cl40 -0.00142 -0.00018 -0.00037
Cl41 0.00471 0.00604 -0.00058
Cl42 0.00068 -0.00003 0.00100

Bi3 moved by 0.01500 0.00004 0.00001
Al1 0.00718 0.03554 -0.00739
Al2 0.00115 -0.00030 0.00505
Al3 0.01069 0.01161 0.03339
Al4 -0.00137 0.00218 -0.00056
Al5 0.00043 0.00018 0.00104
Al6 0.00824 0.00255 -0.00065
Al7 -0.00093 -0.00088 0.00040
Al8 0.00546 0.00092 0.00209
Al9 -0.00433 0.00229 -0.00524
Al10 0.00081 0.00607 -0.00074
Bi1 -0.00035 0.00075 -0.00124
Bi2 -0.00308 -0.00252 0.00039
Bi3 -0.12832 -0.01372 -0.00505
Bi4 0.00051 -0.00301 0.00059
Cl1 -0.00073 -0.00009 0.00018
Cl2 -0.00016 -0.00065 -0.00158
Cl3 0.04079 -0.01022 0.01015
Cl4 0.05674 -0.00889 -0.01154
Cl5 -0.00050 -0.00133 0.00088
Cl6 0.00314 -0.00148 -0.00246
Cl7 -0.00030 0.00327 -0.00022
Cl8 0.00003 -0.00747 0.00413
Cl9 0.00051 0.00023 -0.00118
Cl10 -0.00223 0.00044 -0.00039
Cl11 -0.00832 -0.00175 -0.00209
Cl12 0.00971 0.00039 0.00422
Cl13 0.00890 -0.00204 -0.01451
Cl14 0.00099 -0.00137 -0.00058
Cl15 -0.00004 0.00020 -0.00085
Cl16 -0.00317 -0.00355 -0.00194
Cl17 -0.00135 0.00174 0.00085
Cl18 0.00056 -0.00084 -0.00071
Cl19 -0.00059 0.00187 -0.00622
Cl20 -0.00093 -0.00068 -0.00010
Cl21 -0.00024 -0.00190 0.00035
Cl22 0.00012 0.00031 0.00056
Cl23 0.00801 -0.00376 0.00101
Cl24 -0.00666 -0.00393 -0.00086
Cl25 -0.00040 0.00057 -0.00071
Cl26 -0.00029 0.00013 -0.00028
Cl27 0.00095 -0.00183 0.00033
Cl28 0.00010 0.00053 0.00042
Cl29 0.00036 0.00221 -0.00081
Cl30 0.00262 -0.00101 0.00034
Cl31 -0.00101 -0.00113 0.00086
Cl32 0.00538 0.00419 0.00026
Cl33 -0.00252 -0.00474 -0.00157
Cl34 -0.00342 0.00166 0.00213
Cl35 -0.00150 0.00077 0.00012
Cl36 0.00099 -0.00056 -0.00138
Cl37 -0.00067 0.00064 0.00083
Cl38 0.00018 -0.00118 -0.00157
Cl39 0.00007 -0.00085 -0.00009
Cl40 0.00028 0.00088 0.00156
Cl41 -0.00062 0.00037 0.00074
Cl42 -0.00088 -0.00083 -0.00039

Bi3 moved by -0.01500 -0.00004 -0.00001
Al1 -0.00589 -0.03353 0.00793
Al2 0.00042 -0.00014 -0.00628
Al3 -0.00891 -0.01184 -0.03276
Al4 -0.00181 -0.00270 -0.00153
Al5 -0.00116 0.00074 -0.00291
Al6 -0.00949 -0.00336 0.00228
Al7 -0.00119 0.00077 -0.00067
Al8 -0.00670 -0.00078 -0.00182
Al9 0.00547 -0.00122 0.00514
Al10 0.00283 -0.00632 0.00575
Bi1 0.00081 -0.00085 -0.00624
Bi2 0.00144 -0.00043 0.00153
Bi3 0.12645 0.01735 0.00360
Bi4 0.00187 -0.00425 0.00710
Cl1 0.00009 0.00075 -0.00135
Cl2 0.00103 -0.00064 0.00072
Cl3 -0.03999 0.00673 -0.01141
Cl4 -0.05552 0.00959 0.01258
Cl5 -0.00098 0.00191 0.00042
Cl6 -0.00201 -0.00049 0.00034
Cl7 -0.00097 0.00433 0.00133
Cl8 -0.00010 0.00366 -0.00530
Cl9 -0.00128 -0.00150 0.00042
Cl10 -0.00043 0.00043 0.00202
Cl11 0.00674 0.00431 0.00218
Cl12 -0.01039 -0.00161 -0.00387
Cl13 -0.00950 0.00266 0.01489
Cl14 0.00094 -0.00118 -0.00057
Cl15 0.00214 -0.00150 0.00000
Cl16 0.00244 0.00402 0.00290
Cl17 -0.00059 0.00144 0.00143
Cl18 0.00150 -0.00090 0.00118
Cl19 0.00066 -0.00064 0.00717
Cl20 0.00084 0.00017 -0.00067
Cl21 0.00132 0.00018 -0.00075
Cl22 -0.00253 0.00132 -0.00144
Cl23 -0.00898 0.00603 -0.00028
Cl24 0.00750 0.00354 -0.00035
Cl25 0.00060 0.00032 0.00084
Cl26 0.00008 -0.00021 -0.00142
Cl27 -0.00002 0.00024 -0.00105
Cl28 0.00060 0.00066 0.00062
Cl29 -0.00098 -0.00024 0.00125
Cl30 0.00082 0.00016 -0.00239
Cl31 -0.00086 0.00228 -0.00037
Cl32 -0.00485 -0.00749 -0.00077
Cl33 0.00486 0.00381 0.00078
Cl34 0.00219 -0.00058 -0.00343
Cl35 0.00128 0.00169 0.00031
Cl36 0.00052 -0.00024 0.00012
Cl37 -0.00060 0.00114 0.00050
Cl38 0.00031 -0.00069 0.00116
Cl39 0.00043 -0.00102 0.00044
Cl40 -0.00118 0.00164 0.00078
Cl41 -0.00157 0.00246 0.00000
Cl42 0.00230 0.00001 -0.00010

Bi3 moved by 0.00379 0.01451 -0.00001
Al1 0.03697 0.01664 -0.00420
Al2 0.00151 -0.00196 0.00112
Al3 0.01311 -0.00137 0.00795
Al4 0.00287 0.00469 -0.00089
Al5 -0.00037 -0.00106 0.00113
Al6 0.00035 0.00128 -0.00076
Al7 -0.00188 0.00343 0.00080
Al8 0.00311 0.00219 0.00168
Al9 0.00127 -0.01475 -0.03278
Al10 0.00347 0.00678 -0.00335
Bi1 -0.00027 -0.00333 -0.00650
Bi2 -0.00258 -0.00186 -0.00298
Bi3 -0.04693 -0.13240 0.00279
Bi4 0.00189 0.00088 0.00580
Cl1 -0.00022 -0.00031 -0.00011
Cl2 0.00014 0.00003 -0.00207
Cl3 0.01182 0.00460 0.00174
Cl4 0.00263 0.00547 -0.00117
Cl5 -0.00416 -0.00017 0.00344
Cl6 0.00408 0.00184 0.00354
Cl7 -0.00030 0.00326 0.00173
Cl8 -0.00279 -0.00566 0.00524
Cl9 -0.00005 0.00060 -0.00096
Cl10 -0.00164 0.00076 0.00052
Cl11 -0.00266 0.00194 -0.00029
Cl12 -0.00003 0.00636 0.01042
Cl13 0.00054 0.01689 0.00686
Cl14 0.00050 -0.00245 0.00053
Cl15 0.00223 -0.00242 -0.00033
Cl16 -0.00693 -0.00195 -0.00305
Cl17 -0.00070 0.00288 0.00059
Cl18 0.00070 -0.00063 -0.00044
Cl19 -0.00106 0.00284 -0.00118
Cl20 -0.00009 -0.00283 0.00026
Cl21 -0.00092 -0.00315 0.00080
Cl22 -0.00062 0.00034 0.00268
Cl23 -0.01009 0.05458 0.00015
Cl24 -0.00295 -0.00126 -0.00098
Cl25 -0.00024 0.00034 -0.00150
Cl26 -0.00007 0.00007 -0.00130
Cl27 -0.00195 -0.00485 0.00458
Cl28 0.00031 -0.00013 0.00001
Cl29 0.00009 0.00146 -0.00007
Cl30 0.00206 -0.00101 0.00062
Cl31 -0.00443 -0.00579 0.00410
Cl32 0.00874 0.05239 -0.00005
Cl33 -0.00241 -0.00100 -0.00012
Cl34 0.00205 -0.00041 -0.00184
Cl35 -0.00007 -0.00113 0.00046
Cl36 -0.00049 -0.00159 -0.00269
Cl37 -0.00106 -0.00005 0.00169
Cl38 -0.00095 -0.00002 -0.00188
Cl39 0.00049 0.00001 -0.00009
Cl40 -0.00072 0.00270 0.00013
Cl41 -0.00169 -0.00069 0.00129
Cl42 0.00041 -0.00104 -0.00107

Bi3 moved by -0.00379 -0.01451 0.00001
Al1 -0.03619 -0.01430 0.00469
Al2 0.00007 0.00152 -0.00241
Al3 -0.01137 0.00092 -0.00775
Al4 -0.00601 -0.00521 -0.00122
Al5 -0.00037 0.00198 -0.00297
Al6 -0.00160 -0.00216 0.00238
Al7 -0.00021 -0.00357 -0.00106
Al8 -0.00436 -0.00198 -0.00138
Al9 -0.00015 0.01574 0.03223
Al10 0.00014 -0.00701 0.00841
Bi1 0.00071 0.00321 -0.00100
Bi2 0.00096 -0.00107 0.00490
Bi3 0.04678 0.13621 -0.00314
Bi4 0.00046 -0.00815 0.00187
Cl1 -0.00043 0.00101 -0.00107
Cl2 0.00073 -0.00135 0.00118
Cl3 -0.00817 -0.00773 -0.00251
Cl4 -0.00603 -0.00438 0.00196
Cl5 0.00262 0.00076 -0.00209
Cl6 -0.00286 -0.00378 -0.00561
Cl7 -0.00097 0.00435 -0.00060
Cl8 0.00277 0.00179 -0.00641
Cl9 -0.00073 -0.00188 0.00020
Cl10 -0.00102 0.00012 0.00112
Cl11 0.00109 0.00066 0.00039
Cl12 -0.00060 -0.00756 -0.00983
Cl13 -0.00103 -0.01620 -0.00631
Cl14 0.00144 -0.00011 -0.00167
Cl15 -0.00016 0.00109 -0.00052
Cl16 0.00627 0.00237 0.00400
Cl17 -0.00123 0.00031 0.00170
Cl18 0.00136 -0.00112 0.00092
Cl19 0.00113 -0.00162 0.00224
Cl20 -0.00001 0.00235 -0.00103
Cl21 0.00201 0.00144 -0.00120
Cl22 -0.00179 0.00130 -0.00360
Cl23 0.00891 -0.05694 0.00072
Cl24 0.00379 0.00083 -0.00024
Cl25 0.00045 0.00054 0.00164
Cl26 -0.00013 -0.00015 -0.00040
Cl27 0.00286 0.00323 -0.00526
Cl28 0.00038 0.00132 0.00103
Cl29 -0.00073 0.00049 0.00052
Cl30 0.00139 0.00015 -0.00267
Cl31 0.00260 0.00694 -0.00364
Cl32 -0.00771 -0.05213 -0.00167
Cl33 0.00473 0.00015 -0.00065
Cl34 -0.00325 0.00154 0.00057
Cl35 -0.00014 0.00358 -0.00004
Cl36 0.00196 0.00079 0.00145
Cl37 -0.00021 0.00183 -0.00036
Cl38 0.00144 -0.00185 0.00149
Cl39 0.00002 -0.00187 0.00045
Cl40 -0.00015 -0.00018 0.00223
Cl41 -0.00048 0.00353 -0.00056
Cl42 0.00101 0.00023 0.00058

Bi3 moved by 0.00019 0.00088 0.01497
Al1 -0.00101 0.00496 -0.00711
Al2 0.00249 -0.00306 0.00908
Al3 0.03430 -0.00025 0.00093
Al4 -0.00286 -0.00436 0.00097
Al5 -0.00013 0.00115 0.00147
Al6 0.00179 0.00072 -0.00207
Al7 -0.00086 0.00200 -0.00415
Al8 -0.00123 -0.00027 -0.00126
Al9 -0.00075 -0.03310 0.01578
Al10 0.00201 0.00001 0.00220
Bi1 0.00705 0.00111 0.01075
Bi2 -0.00073 -0.00515 0.00772
Bi3 -0.00781 -0.00310 -0.13988
Bi4 -0.00152 -0.00120 0.00972
Cl1 -0.00055 -0.00011 0.00214
Cl2 0.00057 -0.00102 -0.00003
Cl3 0.00883 -0.00313 0.00602
Cl4 -0.00629 0.00295 0.01034
Cl5 0.00259 0.00600 -0.00133
Cl6 -0.00452 0.00024 -0.00702
Cl7 -0.00021 0.00317 -0.00587
Cl8 0.00027 0.00014 0.00134
Cl9 0.00013 0.00177 -0.00206
Cl10 -0.00193 0.00036 -0.00223
Cl11 -0.00218 0.00119 0.00060
Cl12 -0.00568 0.01024 0.04400
Cl13 -0.01065 0.02401 0.05516
Cl14 0.00123 -0.00132 -0.00281
Cl15 0.00137 -0.00121 0.00009
Cl16 -0.00049 0.00031 0.00162
Cl17 -0.00229 0.00181 0.00046
Cl18 0.00119 -0.00112 -0.00274
Cl19 -0.00270 0.00329 -0.00257
Cl20 -0.00027 -0.00164 0.00190
Cl21 0.00081 -0.00064 -0.00035
Cl22 -0.00148 0.00054 -0.00179
Cl23 0.00169 0.00490 0.00549
Cl24 -0.00044 -0.00051 0.00105
Cl25 0.00013 0.00033 -0.00038
Cl26 -0.00025 0.00114 -0.00440
Cl27 0.00099 0.00071 -0.00041
Cl28 0.00092 0.00094 0.00080
Cl29 -0.00029 0.00158 -0.00085
Cl30 0.00145 -0.00104 -0.00242
Cl31 -0.00118 0.00067 0.00197
Cl32 -0.00237 -0.01430 0.01473
Cl33 -0.00429 -0.00361 0.00120
Cl34 0.00140 -0.00049 -0.00179
Cl35 -0.00028 0.00083 0.00070
Cl36 0.00156 0.00058 0.00088
Cl37 -0.00050 0.00235 -0.00231
Cl38 -0.00338 0.00034 -0.00639
Cl39 -0.00099 -0.00123 -0.00022
Cl40 -0.00288 0.00303 -0.00640
Cl41 -0.00034 -0.00062 0.00061
Cl42 0.00057 -0.00091 -0.00088

Bi3 moved by -0.00019 -0.00088 -0.01497
Al1 0.00240 -0.00238 0.00749
Al2 -0.00089 0.00258 -0.01032
Al3 -0.03208 -0.00010 -0.00072
Al4 -0.00029 0.00387 -0.00303
Al5 -0.00060 -0.00024 -0.00327
Al6 -0.00301 -0.00157 0.00365
Al7 -0.00125 -0.00213 0.00392
Al8 0.00003 0.00046 0.00160
Al9 0.00193 0.03462 -0.01622
Al10 0.00161 -0.00019 0.00276
Bi1 -0.00665 -0.00122 -0.01825
Bi2 -0.00092 0.00217 -0.00582
Bi3 0.00559 0.00518 0.14034
Bi4 0.00384 -0.00601 -0.00209
Cl1 -0.00010 0.00080 -0.00331
Cl2 0.00029 -0.00029 -0.00089
Cl3 -0.00493 0.00002 -0.00668
Cl4 0.00257 -0.00182 -0.00952
Cl5 -0.00412 -0.00549 0.00265
Cl6 0.00574 -0.00225 0.00492
Cl7 -0.00105 0.00441 0.00698
Cl8 -0.00032 -0.00400 -0.00240
Cl9 -0.00091 -0.00302 0.00128
Cl10 -0.00073 0.00052 0.00386
Cl11 0.00058 0.00139 -0.00050
Cl12 0.00554 -0.01055 -0.04072
Cl13 0.01113 -0.02428 -0.05946
Cl14 0.00071 -0.00122 0.00166
Cl15 0.00072 -0.00011 -0.00095
Cl16 -0.00026 0.00009 -0.00072
Cl17 0.00037 0.00139 0.00182
Cl18 0.00084 -0.00062 0.00321
Cl19 0.00272 -0.00202 0.00358
Cl20 0.00017 0.00113 -0.00266
Cl21 0.00027 -0.00110 -0.00003
Cl22 -0.00091 0.00109 0.00093
Cl23 -0.00259 -0.00280 -0.00470
Cl24 0.00125 0.00007 -0.00227
Cl25 0.00007 0.00056 0.00049
Cl26 0.00005 -0.00123 0.00272
Cl27 -0.00007 -0.00233 -0.00029
Cl28 -0.00023 0.00024 0.00022
Cl29 -0.00034 0.00039 0.00130
Cl30 0.00201 0.00018 0.00039
Cl31 -0.00069 0.00045 -0.00144
Cl32 0.00299 0.01123 -0.01516
Cl33 0.00655 0.00269 -0.00194
Cl34 -0.00260 0.00161 0.00055
Cl35 0.00005 0.00162 -0.00028
Cl36 -0.00007 -0.00138 -0.00216
Cl37 -0.00078 -0.00057 0.00364
Cl38 0.00383 -0.00220 0.00597
Cl39 0.00151 -0.00063 0.00056
Cl40 0.00201 -0.00052 0.00877
Cl41 -0.00183 0.00341 0.00014
Cl42 0.00086 0.00009 0.00041

Bi4 moved by 0.01500 0.00004 0.00001
Al1 -0.00020 0.00647 -0.00224
Al2 0.00086 -0.00015 -0.00051
Al3 0.00941 0.00289 -0.00073
Al4 -0.00104 -0.00060 -0.00006
Al5 -0.00060 0.00149 -0.00054
Al6 0.00691 0.01112 0.03542
Al7 -0.00084 0.00024 0.00539
Al8 -0.00224 -0.00083 -0.00013
Al9 0.00028 0.00127 0.00137
Al10 0.00400 0.03580 -0.00757
Bi1 -0.00566 0.00071 -0.00470
Bi2 0.00924 -0.00120 0.00477
Bi3 -0.00105 0.00232 -0.00334
Bi4 -0.13600 -0.01808 -0.00419
Cl1 -0.00003 0.00002 -0.00154
Cl2 0.00062 -0.00093 -0.00022
Cl3 0.00238 -0.00241 -0.00012
Cl4 -0.00313 0.00013 0.00033
Cl5 -0.00123 0.00013 0.00046
Cl6 0.00128 -0.00109 -0.00083
Cl7 0.00450 0.00406 0.00206
Cl8 0.00036 -0.00304 -0.00019
Cl9 -0.00132 -0.00112 -0.00034
Cl10 -0.00083 0.00049 0.00059
Cl11 -0.00392 -0.00291 -0.00144
Cl12 -0.00283 0.00028 0.00238
Cl13 -0.00035 0.00033 0.00041
Cl14 0.00083 -0.00093 -0.00176
Cl15 0.00147 0.00026 -0.00130
Cl16 0.00039 -0.00015 0.00153
Cl17 -0.00085 0.00066 0.00118
Cl18 0.00096 -0.00078 0.00035
Cl19 -0.00074 -0.00014 0.00058
Cl20 -0.00035 0.00112 -0.00702
Cl21 0.01058 -0.00548 0.00103
Cl22 -0.00895 -0.00362 -0.00082
Cl23 -0.00111 0.00000 0.00071
Cl24 0.00151 -0.00043 0.00013
Cl25 0.00024 0.00051 -0.00016
Cl26 0.00740 -0.00260 -0.00972
Cl27 0.00008 -0.00072 -0.00049
Cl28 0.00003 0.00058 -0.00025
Cl29 -0.00252 0.00196 0.00017
Cl30 -0.00117 -0.00500 -0.00429
Cl31 -0.00047 -0.00451 0.00450
Cl32 0.00041 -0.00203 -0.00035
Cl33 -0.00659 -0.00346 -0.00298
Cl34 0.01027 0.00115 0.00258
Cl35 0.00081 0.00198 -0.00046
Cl36 -0.00022 -0.00051 -0.00183
Cl37 -0.00116 0.00162 0.00027
Cl38 -0.00029 -0.00209 0.00035
Cl39 0.00124 -0.00175 0.00031
Cl40 0.00095 0.00117 -0.00042
Cl41 0.05216 -0.00568 0.00483
Cl42 0.05656 -0.00655 -0.01115

Bi4 moved by -0.01500 -0.00004 -0.00001
Al1 0.00141 -0.00402 0.00271
Al2 0.00073 -0.00034 -0.00073
Al3 -0.00756 -0.00328 0.00100
Al4 -0.00211 0.00008 -0.00200
Al5 -0.00009 -0.00057 -0.00129
Al6 -0.00810 -0.01208 -0.03419
Al7 -0.00124 -0.00038 -0.00568
Al8 0.00101 0.00099 0.00042
Al9 0.00081 -0.00011 -0.00167
Al10 -0.00045 -0.03561 0.01248
Bi1 0.00605 -0.00071 -0.00302
Bi2 -0.01087 -0.00172 -0.00283
Bi3 0.00032 0.00047 0.00210
Bi4 0.13897 0.01005 0.01247
Cl1 -0.00064 0.00068 0.00037
Cl2 0.00025 -0.00037 -0.00067
Cl3 0.00154 -0.00063 -0.00061
Cl4 -0.00018 0.00093 0.00042
Cl5 -0.00028 0.00045 0.00085
Cl6 -0.00006 -0.00086 -0.00125
Cl7 -0.00577 0.00370 -0.00090
Cl8 -0.00040 -0.00085 -0.00094
Cl9 0.00056 -0.00016 -0.00042
Cl10 -0.00185 0.00039 0.00104
Cl11 0.00231 0.00552 0.00156
Cl12 0.00209 -0.00145 -0.00197
Cl13 -0.00007 0.00024 -0.00011
Cl14 0.00111 -0.00162 0.00059
Cl15 0.00062 -0.00159 0.00045
Cl16 -0.00111 0.00057 -0.00058
Cl17 -0.00110 0.00249 0.00111
Cl18 0.00108 -0.00096 0.00012
Cl19 0.00079 0.00140 0.00044
Cl20 0.00024 -0.00162 0.00633
Cl21 -0.00941 0.00334 -0.00134
Cl22 0.00654 0.00523 -0.00008
Cl23 0.00025 0.00189 0.00004
Cl24 -0.00066 0.00001 -0.00135
Cl25 -0.00004 0.00037 0.00029
Cl26 -0.00749 0.00243 0.00788
Cl27 0.00085 -0.00089 -0.00021
Cl28 0.00065 0.00061 0.00129
Cl29 0.00188 -0.00002 0.00027
Cl30 0.00463 0.00407 0.00223
Cl31 -0.00136 0.00559 -0.00397
Cl32 0.00017 -0.00112 -0.00013
Cl33 0.00891 0.00258 0.00223
Cl34 -0.01151 0.00004 -0.00367
Cl35 -0.00104 0.00049 0.00088
Cl36 0.00171 -0.00029 0.00057
Cl37 -0.00011 0.00015 0.00103
Cl38 0.00076 0.00026 -0.00077
Cl39 -0.00074 -0.00012 0.00004
Cl40 -0.00179 0.00134 0.00277
Cl41 -0.05053 0.00906 -0.00402
Cl42 -0.05967 0.00592 0.01037

Bi4 moved by 0.00379 0.01451 -0.00001
Al1 0.00250 0.00756 -0.00559
Al2 -0.00010 0.00440 0.00083
Al3 0.00214 0.00229 -0.00133
Al4 -0.00182 -0.00194 0.00010
Al5 0.00153 0.00387 -0.00109
Al6 0.01195 -0.00192 0.01016
Al7 -0.00019 -0.00211 0.00119
Al8 -0.00189 -0.00111 -0.00264
Al9 -0.00232 -0.00061 -0.00072
Al10 0.03824 0.01635 -0.00304
Bi1 -0.00203 -0.01657 -0.03932
Bi2 0.00501 0.00072 0.00412
Bi3 0.00007 0.00599 0.00077
Bi4 -0.04718 -0.13764 0.00965
Cl1 -0.00172 0.00149 -0.00226
Cl2 0.00036 -0.00179 0.00081
Cl3 0.00142 -0.00375 0.00058
Cl4 -0.00181 -0.00009 -0.00027
Cl5 -0.00050 0.00106 0.00053
Cl6 0.00357 0.00301 0.00619
Cl7 0.00336 0.04698 0.01144
Cl8 -0.00362 -0.00789 0.00305
Cl9 0.00092 -0.00317 -0.00054
Cl10 -0.00264 -0.00022 -0.00049
Cl11 -0.00435 0.00029 0.00025
Cl12 0.00186 -0.00122 -0.00043
Cl13 0.00008 -0.00023 0.00013
Cl14 0.00102 -0.00099 -0.00210
Cl15 0.00122 -0.00020 -0.00046
Cl16 -0.00023 -0.00008 0.00206
Cl17 -0.00162 0.00106 0.00156
Cl18 0.00089 -0.00164 -0.00008
Cl19 0.00014 -0.00253 0.00095
Cl20 -0.00115 0.00256 -0.00189
Cl21 -0.01045 0.05770 -0.01226
Cl22 -0.00473 -0.00016 -0.00119
Cl23 -0.00191 -0.00123 0.00109
Cl24 0.00072 -0.00007 0.00217
Cl25 0.00003 -0.00002 0.00000
Cl26 0.00018 0.01666 0.00571
Cl27 0.00089 0.00044 -0.00059
Cl28 0.00006 0.00083 -0.00009
Cl29 -0.00063 -0.00154 0.00041
Cl30 -0.00479 -0.00304 -0.00585
Cl31 -0.00379 -0.00242 0.00634
Cl32 0.00105 -0.00211 0.00032
Cl33 -0.00104 0.00000 -0.00092
Cl34 -0.00035 0.00869 0.01293
Cl35 0.00031 0.00276 -0.00009
Cl36 0.00044 -0.00002 -0.00082
Cl37 -0.00064 0.00156 -0.00030
Cl38 0.00024 -0.00191 -0.00008
Cl39 -0.00218 -0.00255 0.00103
Cl40 0.00109 0.00191 0.00193
Cl41 0.01403 0.00841 -0.00009
Cl42 0.00841 0.00418 -0.00177

Bi4 moved by -0.00379 -0.01451 0.00001
Al1 -0.00126 -0.00513 0.00602
Al2 0.00168 -0.00484 -0.00210
Al3 -0.00028 -0.00259 0.00161
Al4 -0.00132 0.00142 -0.00218
Al5 -0.00225 -0.00296 -0.00072
Al6 -0.01311 0.00119 -0.00845
Al7 -0.00191 0.00197 -0.00141
Al8 0.00064 0.00126 0.00292
Al9 0.00348 0.00178 0.00043
Al10 -0.03420 -0.01646 0.00799
Bi1 0.00249 0.01669 0.03202
Bi2 -0.00662 -0.00373 -0.00221
Bi3 -0.00077 -0.00319 -0.00198
Bi4 0.04875 0.12904 -0.00167
Cl1 0.00106 -0.00080 0.00106
Cl2 0.00051 0.00049 -0.00170
Cl3 0.00249 0.00070 -0.00131
Cl4 -0.00150 0.00114 0.00102
Cl5 -0.00102 -0.00049 0.00078
Cl6 -0.00240 -0.00501 -0.00837
Cl7 -0.00467 -0.04249 -0.00954
Cl8 0.00357 0.00402 -0.00416
Cl9 -0.00171 0.00191 -0.00022
Cl10 -0.00001 0.00110 0.00211
Cl11 0.00276 0.00224 -0.00015
Cl12 -0.00262 0.00002 0.00081
Cl13 -0.00051 0.00079 0.00017
Cl14 0.00091 -0.00156 0.00095
Cl15 0.00088 -0.00111 -0.00039
Cl16 -0.00050 0.00051 -0.00111
Cl17 -0.00032 0.00210 0.00074
Cl18 0.00117 -0.00010 0.00055
Cl19 -0.00008 0.00376 0.00008
Cl20 0.00106 -0.00303 0.00110
Cl21 0.01165 -0.05523 0.01088
Cl22 0.00232 0.00181 0.00032
Cl23 0.00104 0.00312 -0.00034
Cl24 0.00012 -0.00035 -0.00336
Cl25 0.00017 0.00092 0.00012
Cl26 -0.00037 -0.01687 -0.00740
Cl27 0.00003 -0.00205 -0.00010
Cl28 0.00062 0.00036 0.00113
Cl29 0.00002 0.00350 0.00003
Cl30 0.00816 0.00217 0.00379
Cl31 0.00191 0.00357 -0.00582
Cl32 -0.00048 -0.00104 -0.00082
Cl33 0.00333 -0.00093 0.00015
Cl34 -0.00092 -0.00754 -0.01440
Cl35 -0.00052 -0.00030 0.00051
Cl36 0.00104 -0.00078 -0.00045
Cl37 -0.00063 0.00024 0.00162
Cl38 0.00022 0.00003 -0.00032
Cl39 0.00270 0.00068 -0.00069
Cl40 -0.00197 0.00059 0.00045
Cl41 -0.01585 -0.00554 0.00082
Cl42 -0.00698 -0.00500 0.00121

Bi4 moved by 0.00019 0.00088 0.01497
Al1 0.00084 0.00089 0.00175
Al2 0.00086 0.00221 -0.00530
Al3 0.00369 0.00074 -0.00255
Al4 -0.00094 0.00022 0.00192
Al5 -0.00463 -0.00195 0.00003
Al6 0.03413 -0.00057 0.00163
Al7 0.00085 -0.00329 0.00987
Al8 -0.00088 -0.00290 0.00639
Al9 0.00424 0.00053 0.00871
Al10 -0.00526 -0.00044 -0.00468
Bi1 0.00141 -0.03728 0.01882
Bi2 -0.00187 -0.00227 -0.00226
Bi3 -0.00357 0.00454 0.00528
Bi4 -0.00902 -0.00358 -0.13640
Cl1 -0.00419 0.00172 -0.00716
Cl2 0.00092 -0.00019 -0.00319
Cl3 0.00241 -0.00334 -0.00050
Cl4 -0.00187 0.00010 -0.00025
Cl5 -0.00121 0.00031 -0.00059
Cl6 -0.00208 -0.00133 -0.00590
Cl7 -0.00048 -0.00445 0.00936
Cl8 0.00045 -0.00113 0.00046
Cl9 -0.00092 -0.00091 0.00021
Cl10 -0.00009 0.00077 0.00259
Cl11 -0.00641 -0.00168 0.00160
Cl12 0.00103 -0.00136 -0.00046
Cl13 -0.00031 0.00101 -0.00333
Cl14 0.00084 -0.00123 -0.00043
Cl15 0.00123 0.00024 -0.00183
Cl16 -0.00070 -0.00021 -0.00164
Cl17 0.00357 0.01015 -0.00088
Cl18 0.00163 -0.00063 0.00059
Cl19 -0.00029 -0.00059 0.00301
Cl20 -0.00271 0.00251 -0.00346
Cl21 0.00378 -0.00971 0.00658
Cl22 -0.00138 0.00080 0.00152
Cl23 -0.00001 0.00102 0.00012
Cl24 0.00038 -0.00024 -0.00176
Cl25 0.00100 0.00099 -0.00249
Cl26 -0.00745 0.03064 0.04746
Cl27 -0.00105 -0.00083 -0.00138
Cl28 0.00063 0.00031 -0.00262
Cl29 0.00024 0.00017 0.00097
Cl30 0.00228 0.00025 0.00208
Cl31 -0.00065 0.00260 0.00066
Cl32 0.00017 -0.00209 -0.00433
Cl33 -0.00002 -0.00035 0.00047
Cl34 -0.00724 0.01361 0.04953
Cl35 0.00006 0.00317 -0.00133
Cl36 -0.00005 -0.00067 -0.00362
Cl37 -0.00063 0.00044 0.00087
Cl38 0.00007 -0.00169 0.00261
Cl39 0.00229 0.00236 -0.00084
Cl40 -0.00359 0.00093 -0.00247
Cl41 0.00053 -0.00033 0.00599
Cl42 -0.00004 0.00203 0.01056

Bi4 moved by -0.00019 -0.00088 -0.01497
Al1 0.00039 0.00152 -0.00124
Al2 0.00073 -0.00267 0.00401
Al3 -0.00186 -0.00107 0.00285
Al4 -0.00221 -0.00072 -0.00403
Al5 0.00387 0.00286 -0.00190
Al6 -0.03573 -0.00028 0.00003
Al7 -0.00296 0.00317 -0.01012
Al8 -0.00034 0.00309 -0.00606
Al9 -0.00310 0.00063 -0.00899
Al10 0.00875 0.00007 0.00978
Bi1 -0.00099 0.03678 -0.02615
Bi2 0.00019 -0.00069 0.00410
Bi3 0.00290 -0.00178 -0.00645
Bi4 0.01250 -0.00304 0.14342
Cl1 0.00354 -0.00103 0.00599
Cl2 -0.00005 -0.00111 0.00229
Cl3 0.00149 0.00032 -0.00024
Cl4 -0.00145 0.00095 0.00098
Cl5 -0.00031 0.00026 0.00191
Cl6 0.00328 -0.00063 0.00381
Cl7 -0.00081 0.01211 -0.00826
Cl8 -0.00049 -0.00272 -0.00162
Cl9 0.00016 -0.00037 -0.00097
Cl10 -0.00257 0.00011 -0.00093
Cl11 0.00487 0.00427 -0.00152
Cl12 -0.00179 0.00016 0.00081
Cl13 -0.00012 -0.00044 0.00361
Cl14 0.00110 -0.00133 -0.00069
Cl15 0.00086 -0.00157 0.00098
Cl16 -0.00003 0.00063 0.00257
Cl17 -0.00547 -0.00690 0.00316
Cl18 0.00043 -0.00111 -0.00010
Cl19 0.00035 0.00185 -0.00199
Cl20 0.00265 -0.00302 0.00269
Cl21 -0.00266 0.00786 -0.00687
Cl22 -0.00099 0.00086 -0.00239
Cl23 -0.00086 0.00088 0.00062
Cl24 0.00045 -0.00018 0.00052
Cl25 -0.00079 -0.00010 0.00262
Cl26 0.00675 -0.02964 -0.04523
Cl27 0.00196 -0.00078 0.00069
Cl28 0.00008 0.00087 0.00366
Cl29 -0.00086 0.00178 -0.00052
Cl30 0.00118 -0.00109 -0.00407
Cl31 -0.00119 -0.00147 -0.00023
Cl32 0.00041 -0.00104 0.00384
Cl33 0.00235 -0.00056 -0.00124
Cl34 0.00549 -0.01369 -0.05440
Cl35 -0.00027 -0.00073 0.00176
Cl36 0.00154 -0.00013 0.00236
Cl37 -0.00064 0.00133 0.00048
Cl38 0.00039 -0.00017 -0.00303
Cl39 -0.00178 -0.00421 0.00119
Cl40 0.00269 0.00158 0.00482
Cl41 -0.00285 0.00320 -0.00525
Cl42 0.00185 -0.00289 -0.01105

Cl1 moved by 0.01500 0.00004 0.00001
Al1 0.00016 0.00099 -0.00003
Al2 0.00089 -0.00060 -0.00041
Al3 0.00083 -0.00299 0.00069
Al4 -0.00122 -0.00130 -0.00341
Al5 -0.00021 0.00014 -0.00078
Al6 0.00701 0.00018 0.00260
Al7 0.00776 -0.00005 -0.00050
Al8 0.00002 -0.00279 0.00053
Al9 0.00004 0.00042 -0.00026
Al10 0.00132 -0.00018 0.00256
Bi1 0.00012 0.00058 -0.00416
Bi2 -0.00085 -0.00154 0.00065
Bi3 -0.00076 0.00160 -0.00083
Bi4 0.00149 -0.00515 0.00003
Cl1 -0.04707 0.00152 -0.00836
Cl2 0.00042 -0.00056 -0.00041
Cl3 0.00261 -0.00244 -0.00017
Cl4 -0.00105 0.00125 0.00041
Cl5 0.00157 0.00096 0.00300
Cl6 0.00158 -0.00111 -0.00156
Cl7 -0.00061 0.00358 0.00070
Cl8 0.00007 -0.00187 -0.00060
Cl9 -0.00036 -0.00062 -0.00040
Cl10 -0.00146 0.00050 0.00068
Cl11 -0.00186 0.00188 -0.00045
Cl12 0.00024 -0.00030 0.00026
Cl13 -0.00021 0.00026 0.00027
Cl14 0.00092 -0.00137 -0.00002
Cl15 0.00020 -0.00051 -0.00039
Cl16 0.00057 0.00080 0.00065
Cl17 -0.00100 0.00148 0.00116
Cl18 0.00091 -0.00082 0.00013
Cl19 0.00003 0.00072 0.00048
Cl20 -0.00406 -0.00137 -0.00072
Cl21 0.00079 -0.00050 -0.00036
Cl22 -0.00107 0.00085 -0.00035
Cl23 -0.00025 0.00091 0.00040
Cl24 0.00053 0.00009 -0.00032
Cl25 0.00007 0.00084 -0.00033
Cl26 -0.00029 -0.00012 0.00106
Cl27 0.00078 -0.00061 -0.00018
Cl28 -0.00131 0.00067 0.00094
Cl29 -0.00039 0.00100 0.00020
Cl30 0.00183 -0.00042 -0.00101
Cl31 -0.00090 0.00057 0.00024
Cl32 0.00013 -0.00162 -0.00018
Cl33 0.00808 0.00009 -0.00996
Cl34 0.01139 0.00357 0.01526
Cl35 0.00470 0.01100 -0.00241
Cl36 0.00888 -0.00938 0.00435
Cl37 -0.00069 0.00093 0.00064
Cl38 0.00023 -0.00053 -0.00056
Cl39 0.00021 -0.00097 0.00019
Cl40 -0.00016 0.00131 0.00129
Cl41 -0.00055 0.00145 0.00026
Cl42 -0.00004 -0.00045 -0.00050

Cl1 moved by -0.01500 -0.00004 -0.00001
Al1 0.00106 0.00142 0.00049
Al2 0.00069 0.00014 -0.00085
Al3 0.00102 0.00264 -0.00040
Al4 -0.00193 0.00079 0.00131
Al5 -0.00052 0.00078 -0.00105
Al6 -0.00827 -0.00121 -0.00134
Al7 -0.00986 -0.00040 0.00021
Al8 -0.00124 0.00297 -0.00024
Al9 0.00109 0.00074 -0.00004
Al10 0.00230 -0.00002 0.00245
Bi1 0.00029 -0.00068 -0.00332
Bi2 -0.00079 -0.00141 0.00127
Bi3 0.00006 0.00117 -0.00036
Bi4 0.00087 -0.00211 0.00761
Cl1 0.04639 -0.00054 0.00737
Cl2 0.00045 -0.00075 -0.00048
Cl3 0.00132 -0.00063 -0.00056
Cl4 -0.00228 -0.00022 0.00035
Cl5 -0.00316 -0.00040 -0.00176
Cl6 -0.00035 -0.00087 -0.00060
Cl7 -0.00066 0.00402 0.00042
Cl8 -0.00013 -0.00202 -0.00052
Cl9 -0.00041 -0.00065 -0.00036
Cl10 -0.00121 0.00038 0.00095
Cl11 0.00026 0.00072 0.00052
Cl12 -0.00097 -0.00091 0.00011
Cl13 -0.00022 0.00030 0.00003
Cl14 0.00101 -0.00119 -0.00113
Cl15 0.00189 -0.00082 -0.00046
Cl16 -0.00129 -0.00037 0.00030
Cl17 -0.00092 0.00171 0.00112
Cl18 0.00114 -0.00093 0.00034
Cl19 0.00003 0.00053 0.00054
Cl20 0.00398 0.00068 -0.00017
Cl21 0.00030 -0.00122 -0.00004
Cl22 -0.00133 0.00077 -0.00053
Cl23 -0.00061 0.00099 0.00034
Cl24 0.00030 -0.00051 -0.00090
Cl25 0.00013 0.00004 0.00045
Cl26 0.00008 0.00003 -0.00273
Cl27 0.00014 -0.00101 -0.00051
Cl28 0.00200 0.00051 0.00015
Cl29 -0.00024 0.00096 0.00024
Cl30 0.00162 -0.00044 -0.00103
Cl31 -0.00094 0.00058 0.00024
Cl32 0.00044 -0.00152 -0.00031
Cl33 -0.00586 -0.00096 0.00941
Cl34 -0.01240 -0.00238 -0.01616
Cl35 -0.00483 -0.00836 0.00278
Cl36 -0.00754 0.00880 -0.00570
Cl37 -0.00058 0.00085 0.00069
Cl38 0.00023 -0.00133 0.00014
Cl39 0.00030 -0.00090 0.00016
Cl40 -0.00071 0.00120 0.00108
Cl41 -0.00162 0.00137 0.00048
Cl42 0.00146 -0.00037 0.00000

Cl1 moved by 0.00379 0.01451 -0.00001
Al1 0.00003 -0.00104 -0.00037
Al2 0.00053 -0.00109 0.00009
Al3 -0.00292 -0.00148 0.00166
Al4 -0.00034 0.00183 0.00086
Al5 -0.00036 -0.00039 -0.00070
Al6 0.00168 0.02213 0.02459
Al7 0.00182 0.05116 -0.00497
Al8 -0.00100 -0.00464 0.00111
Al9 0.00047 0.00130 -0.00024
Al10 0.00211 -0.00024 0.00245
Bi1 0.00002 -0.00016 -0.00397
Bi2 -0.00082 -0.00189 0.00144
Bi3 -0.00085 0.00088 -0.00107
Bi4 0.00093 -0.00277 0.00418
Cl1 -0.01073 -0.11761 -0.01786
Cl2 0.00050 0.00020 -0.00052
Cl3 0.00103 0.00108 -0.00096
Cl4 0.00014 0.00144 0.00023
Cl5 0.00083 -0.00066 0.00192
Cl6 0.00033 -0.00100 -0.00098
Cl7 -0.00066 0.00357 0.00053
Cl8 -0.00003 -0.00140 -0.00067
Cl9 -0.00020 -0.00031 -0.00050
Cl10 -0.00137 0.00054 0.00045
Cl11 0.00126 0.00675 -0.01010
Cl12 -0.00002 -0.00056 0.00015
Cl13 -0.00026 0.00038 0.00039
Cl14 0.00089 -0.00108 -0.00114
Cl15 0.00136 0.00087 -0.00106
Cl16 0.00055 0.00133 0.00090
Cl17 -0.00092 0.00181 0.00108
Cl18 0.00102 -0.00075 0.00006
Cl19 0.00042 0.00138 -0.00001
Cl20 -0.00179 0.02405 0.01945
Cl21 0.00072 -0.00111 -0.00017
Cl22 -0.00159 0.00079 -0.00045
Cl23 -0.00075 0.00176 0.00043
Cl24 0.00100 0.00034 0.00003
Cl25 0.00017 0.00136 -0.00062
Cl26 -0.00003 -0.00021 -0.00108
Cl27 0.00019 -0.00155 -0.00043
Cl28 -0.00090 0.00207 -0.00653
Cl29 -0.00022 0.00129 0.00009
Cl30 0.00161 -0.00041 -0.00103
Cl31 -0.00090 0.00070 0.00052
Cl32 0.00022 -0.00180 -0.00007
Cl33 0.00376 -0.00249 -0.00317
Cl34 0.00256 -0.00151 0.00288
Cl35 0.00800 0.01258 -0.00350
Cl36 -0.00692 0.00427 -0.00463
Cl37 -0.00094 0.00076 0.00026
Cl38 0.00062 -0.00055 -0.00096
Cl39 0.00031 -0.00089 0.00010
Cl40 -0.00036 0.00123 0.00139
Cl41 -0.00100 0.00108 0.00042
Cl42 0.00079 -0.00137 0.00010

Cl1 moved by -0.00379 -0.01451 0.00001
Al1 0.00121 0.00347 0.00081
Al2 0.00105 0.00062 -0.00136
Al3 0.00476 0.00108 -0.00139
Al4 -0.00283 -0.00237 -0.00294
Al5 -0.00036 0.00131 -0.00112
Al6 -0.00300 -0.02317 -0.02278
Al7 -0.00409 -0.04674 0.00331
Al8 -0.00022 0.00481 -0.00081
Al9 0.00068 -0.00014 -0.00006
Al10 0.00152 0.00006 0.00256
Bi1 0.00040 0.00004 -0.00348
Bi2 -0.00082 -0.00106 0.00047
Bi3 0.00016 0.00188 -0.00014
Bi4 0.00141 -0.00446 0.00355
Cl1 0.01026 0.11336 0.01750
Cl2 0.00036 -0.00153 -0.00038
Cl3 0.00293 -0.00416 0.00025
Cl4 -0.00351 -0.00042 0.00055
Cl5 -0.00237 0.00126 -0.00062
Cl6 0.00085 -0.00097 -0.00115
Cl7 -0.00061 0.00404 0.00057
Cl8 -0.00003 -0.00249 -0.00045
Cl9 -0.00057 -0.00096 -0.00026
Cl10 -0.00129 0.00034 0.00119
Cl11 -0.00286 -0.00419 0.01032
Cl12 -0.00071 -0.00063 0.00022
Cl13 -0.00017 0.00018 -0.00010
Cl14 0.00105 -0.00148 0.00000
Cl15 0.00073 -0.00221 0.00021
Cl16 -0.00127 -0.00090 0.00004
Cl17 -0.00100 0.00138 0.00120
Cl18 0.00103 -0.00099 0.00041
Cl19 -0.00036 -0.00013 0.00104
Cl20 0.00162 -0.02398 -0.01969
Cl21 0.00036 -0.00063 -0.00023
Cl22 -0.00081 0.00084 -0.00043
Cl23 -0.00011 0.00013 0.00032
Cl24 -0.00017 -0.00076 -0.00124
Cl25 0.00003 -0.00048 0.00073
Cl26 -0.00017 0.00013 -0.00064
Cl27 0.00073 -0.00005 -0.00026
Cl28 0.00160 -0.00090 0.00758
Cl29 -0.00041 0.00067 0.00036
Cl30 0.00184 -0.00045 -0.00101
Cl31 -0.00095 0.00045 -0.00003
Cl32 0.00036 -0.00133 -0.00042
Cl33 -0.00133 0.00164 0.00231
Cl34 -0.00392 0.00256 -0.00427
Cl35 -0.00798 -0.00989 0.00384
Cl36 0.00833 -0.00507 0.00336
Cl37 -0.00033 0.00102 0.00106
Cl38 -0.00016 -0.00130 0.00054
Cl39 0.00021 -0.00098 0.00025
Cl40 -0.00052 0.00127 0.00097
Cl41 -0.00118 0.00173 0.00032
Cl42 0.00064 0.00055 -0.00059

Cl1 moved by 0.00019 0.00088 0.01497
Al1 0.00068 0.00122 0.00186
Al2 0.00102 0.00073 -0.00244
Al3 0.00380 0.00350 -0.00035
Al4 -0.00685 0.00023 -0.00357
Al5 -0.00041 0.00059 -0.00214
Al6 -0.00191 0.01351 0.05838
Al7 -0.00132 0.01076 0.01352
Al8 -0.00064 0.00251 0.00069
Al9 -0.00057 -0.00009 0.00074
Al10 0.00146 -0.00087 0.00251
Bi1 -0.00005 -0.00005 -0.00701
Bi2 -0.00141 -0.00047 -0.00242
Bi3 0.00039 0.00166 0.00208
Bi4 0.00022 -0.00504 -0.00263
Cl1 -0.00855 -0.02393 -0.12626
Cl2 0.00041 -0.00058 -0.00044
Cl3 0.00192 -0.00185 -0.00061
Cl4 -0.00253 -0.00024 -0.00063
Cl5 0.00360 0.00097 0.00271
Cl6 -0.00055 -0.00047 0.00036
Cl7 -0.00055 0.00340 0.00216
Cl8 0.00000 -0.00195 -0.00086
Cl9 -0.00068 -0.00114 -0.00007
Cl10 -0.00121 0.00045 0.00157
Cl11 -0.00256 -0.00571 0.00875
Cl12 -0.00112 -0.00145 -0.00054
Cl13 -0.00005 0.00072 -0.00082
Cl14 0.00151 -0.00208 0.00083
Cl15 0.00111 -0.00150 -0.00126
Cl16 -0.00088 -0.00039 -0.00017
Cl17 -0.00116 0.00136 0.00135
Cl18 0.00111 -0.00090 0.00083
Cl19 -0.00039 0.00006 0.00112
Cl20 -0.00038 0.02158 0.00455
Cl21 0.00094 -0.00050 -0.00028
Cl22 -0.00106 0.00107 0.00047
Cl23 -0.00055 0.00093 0.00020
Cl24 0.00035 -0.00068 -0.00159
Cl25 0.00009 -0.00001 0.00058
Cl26 -0.00029 -0.00019 0.00208
Cl27 0.00085 -0.00090 -0.00026
Cl28 0.00407 -0.00934 0.01830
Cl29 -0.00036 0.00069 0.00054
Cl30 0.00205 -0.00019 -0.00042
Cl31 -0.00089 0.00082 -0.00036
Cl32 0.00049 -0.00128 -0.00130
Cl33 -0.00834 -0.00133 0.00878
Cl34 0.01586 0.00340 0.01447
Cl35 -0.00304 -0.00405 0.00035
Cl36 0.00594 -0.00500 -0.00064
Cl37 0.00003 0.00055 0.00241
Cl38 -0.00004 -0.00151 0.00096
Cl39 0.00020 -0.00079 0.00019
Cl40 -0.00008 0.00167 0.00202
Cl41 -0.00084 0.00195 0.00043
Cl42 0.00118 0.00016 0.00124

Cl1 moved by -0.00019 -0.00088 -0.01497
Al1 0.00055 0.00120 -0.00138
Al2 0.00056 -0.00119 0.00117
Al3 -0.00193 -0.00383 0.00063
Al4 0.00373 -0.00077 0.00143
Al5 -0.00032 0.00034 0.00029
Al6 0.00064 -0.01312 -0.05096
Al7 -0.00078 -0.01070 -0.01386
Al8 -0.00059 -0.00229 -0.00040
Al9 0.00171 0.00124 -0.00105
Al10 0.00216 0.00067 0.00251
Bi1 0.00047 -0.00004 -0.00048
Bi2 -0.00023 -0.00248 0.00432
Bi3 -0.00107 0.00112 -0.00327
Bi4 0.00214 -0.00222 0.01026
Cl1 0.00789 0.02288 0.11931
Cl2 0.00045 -0.00073 -0.00045
Cl3 0.00199 -0.00119 -0.00012
Cl4 -0.00079 0.00129 0.00137
Cl5 -0.00523 -0.00041 -0.00146
Cl6 0.00178 -0.00150 -0.00250
Cl7 -0.00072 0.00420 -0.00104
Cl8 -0.00006 -0.00193 -0.00027
Cl9 -0.00009 -0.00013 -0.00068
Cl10 -0.00145 0.00043 0.00007
Cl11 0.00094 0.00812 -0.00846
Cl12 0.00039 0.00024 0.00090
Cl13 -0.00037 -0.00015 0.00111
Cl14 0.00042 -0.00048 -0.00197
Cl15 0.00099 0.00016 0.00042
Cl16 0.00014 0.00080 0.00110
Cl17 -0.00077 0.00182 0.00093
Cl18 0.00094 -0.00084 -0.00035
Cl19 0.00045 0.00118 -0.00009
Cl20 0.00028 -0.02181 -0.00538
Cl21 0.00014 -0.00122 -0.00012
Cl22 -0.00134 0.00056 -0.00135
Cl23 -0.00032 0.00097 0.00054
Cl24 0.00048 0.00026 0.00036
Cl25 0.00011 0.00089 -0.00045
Cl26 0.00008 0.00011 -0.00376
Cl27 0.00007 -0.00070 -0.00042
Cl28 -0.00343 0.01085 -0.01771
Cl29 -0.00028 0.00127 -0.00009
Cl30 0.00140 -0.00067 -0.00162
Cl31 -0.00095 0.00033 0.00083
Cl32 0.00009 -0.00186 0.00082
Cl33 0.01047 0.00045 -0.00939
Cl34 -0.01675 -0.00223 -0.01552
Cl35 0.00277 0.00641 0.00012
Cl36 -0.00437 0.00413 -0.00054
Cl37 -0.00130 0.00123 -0.00108
Cl38 0.00050 -0.00035 -0.00137
Cl39 0.00031 -0.00107 0.00016
Cl40 -0.00080 0.00083 0.00034
Cl41 -0.00134 0.00087 0.00032
Cl42 0.00024 -0.00098 -0.00173

Cl2 moved by 0.01500 0.00004 0.00001
Al1 0.00081 0.00002 -0.00201
Al2 0.00158 -0.00108 -0.00337
Al3 0.00090 -0.00028 -0.00006
Al4 -0.00204 -0.00028 -0.00148
Al5 0.00842 -0.00063 -0.00441
Al6 -0.00046 -0.00080 0.00110
Al7 -0.00034 -0.00339 0.00021
Al8 0.00843 -0.00245 0.00017
Al9 0.00040 0.00079 -0.00027
Al10 0.00169 -0.00017 0.00240
Bi1 -0.00033 -0.00321 -0.00327
Bi2 -0.00151 -0.00176 0.00105
Bi3 -0.00093 0.00124 -0.00043
Bi4 0.00135 -0.00375 0.00431
Cl1 -0.00034 0.00043 -0.00061
Cl2 -0.04258 0.00267 0.00171
Cl3 0.00507 -0.00049 0.00272
Cl4 -0.00105 0.00028 -0.00040
Cl5 -0.00030 -0.00035 0.00087
Cl6 0.00062 -0.00100 -0.00077
Cl7 -0.00064 0.00396 0.00028
Cl8 -0.00006 -0.00191 -0.00061
Cl9 0.00077 -0.00023 0.00011
Cl10 -0.00221 0.00049 0.00083
Cl11 -0.00085 0.00130 0.00006
Cl12 -0.00023 -0.00061 0.00018
Cl13 -0.00034 0.00023 0.00008
Cl14 0.00102 -0.00139 -0.00051
Cl15 0.00737 0.01172 -0.00393
Cl16 0.00703 -0.00734 0.00463
Cl17 0.00818 0.00103 -0.00828
Cl18 0.00544 0.00082 0.01172
Cl19 0.00001 0.00066 0.00056
Cl20 -0.00009 0.00025 -0.00095
Cl21 0.00047 -0.00079 -0.00020
Cl22 -0.00106 0.00084 -0.00038
Cl23 -0.00005 0.00119 0.00052
Cl24 -0.00122 -0.00038 0.00034
Cl25 -0.00392 -0.00063 -0.00038
Cl26 -0.00019 0.00058 -0.00125
Cl27 0.00065 -0.00088 -0.00027
Cl28 0.00045 0.00088 0.00090
Cl29 -0.00020 0.00143 0.00032
Cl30 0.00190 -0.00049 -0.00115
Cl31 -0.00092 0.00060 0.00068
Cl32 0.00032 -0.00149 -0.00025
Cl33 0.00120 -0.00042 -0.00038
Cl34 -0.00080 0.00057 -0.00079
Cl35 -0.00106 0.00138 0.00025
Cl36 0.00180 0.00023 -0.00039
Cl37 -0.00059 0.00099 0.00064
Cl38 0.00023 -0.00110 0.00026
Cl39 -0.00111 0.00052 -0.00136
Cl40 -0.00015 0.00126 0.00127
Cl41 -0.00109 0.00131 0.00042
Cl42 0.00057 -0.00038 -0.00043

Cl2 moved by -0.01500 -0.00004 -0.00001
Al1 0.00043 0.00238 0.00249
Al2 -0.00001 0.00063 0.00210
Al3 0.00095 -0.00007 0.00033
Al4 -0.00111 -0.00024 -0.00060
Al5 -0.00925 0.00173 0.00287
Al6 -0.00079 -0.00004 0.00049
Al7 -0.00177 0.00326 -0.00044
Al8 -0.00973 0.00300 0.00015
Al9 0.00075 0.00037 -0.00002
Al10 0.00194 -0.00003 0.00261
Bi1 0.00075 0.00311 -0.00422
Bi2 -0.00013 -0.00119 0.00086
Bi3 0.00025 0.00154 -0.00075
Bi4 0.00099 -0.00350 0.00333
Cl1 -0.00031 0.00027 -0.00056
Cl2 0.04345 -0.00424 -0.00286
Cl3 -0.00108 -0.00252 -0.00335
Cl4 -0.00228 0.00078 0.00117
Cl5 -0.00123 0.00095 0.00044
Cl6 0.00057 -0.00097 -0.00135
Cl7 -0.00063 0.00364 0.00084
Cl8 0.00000 -0.00197 -0.00051
Cl9 -0.00155 -0.00104 -0.00087
Cl10 -0.00045 0.00038 0.00082
Cl11 -0.00075 0.00127 0.00003
Cl12 -0.00050 -0.00059 0.00018
Cl13 -0.00010 0.00033 0.00020
Cl14 0.00091 -0.00116 -0.00064
Cl15 -0.00538 -0.01328 0.00315
Cl16 -0.00761 0.00757 -0.00362
Cl17 -0.00993 0.00210 0.01033
Cl18 -0.00345 -0.00259 -0.01145
Cl19 0.00005 0.00058 0.00047
Cl20 0.00000 -0.00075 0.00019
Cl21 0.00062 -0.00094 -0.00020
Cl22 -0.00135 0.00079 -0.00050
Cl23 -0.00082 0.00071 0.00022
Cl24 0.00206 -0.00003 -0.00162
Cl25 0.00411 0.00171 0.00063
Cl26 -0.00002 -0.00067 -0.00043
Cl27 0.00026 -0.00073 -0.00042
Cl28 0.00025 0.00031 0.00014
Cl29 -0.00042 0.00053 0.00013
Cl30 0.00155 -0.00037 -0.00089
Cl31 -0.00092 0.00055 -0.00020
Cl32 0.00026 -0.00165 -0.00024
Cl33 0.00113 -0.00048 -0.00038
Cl34 -0.00043 0.00056 -0.00047
Cl35 0.00085 0.00108 0.00017
Cl36 -0.00032 -0.00104 -0.00088
Cl37 -0.00068 0.00079 0.00069
Cl38 0.00024 -0.00076 -0.00068
Cl39 0.00162 -0.00243 0.00174
Cl40 -0.00073 0.00124 0.00110
Cl41 -0.00109 0.00151 0.00033
Cl42 0.00086 -0.00044 -0.00005

Cl2 moved by 0.00379 0.01451 -0.00001
Al1 0.00185 0.00348 0.00200
Al2 0.00077 0.00047 -0.00021
Al3 0.00069 -0.00031 -0.00007
Al4 -0.00220 -0.00219 -0.00189
Al5 0.00008 0.02127 0.02053
Al6 -0.00068 -0.00134 0.00097
Al7 -0.00133 -0.00505 0.00071
Al8 -0.00017 0.05492 -0.00656
Al9 0.00097 -0.00023 -0.00069
Al10 0.00181 -0.00020 0.00303
Bi1 -0.00521 -0.00190 -0.00244
Bi2 -0.00098 -0.00158 0.00093
Bi3 -0.00050 0.00205 -0.00095
Bi4 0.00095 -0.00473 0.00446
Cl1 -0.00024 0.00122 -0.00057
Cl2 -0.00693 -0.12376 -0.00939
Cl3 0.00410 -0.00234 0.00157
Cl4 -0.00161 0.00063 0.00081
Cl5 -0.00148 0.00221 0.00029
Cl6 0.00096 -0.00084 -0.00082
Cl7 -0.00051 0.00420 -0.00023
Cl8 -0.00022 -0.00223 -0.00078
Cl9 -0.00034 -0.00078 -0.00044
Cl10 -0.00137 -0.00037 0.00090
Cl11 -0.00075 0.00136 0.00001
Cl12 -0.00045 -0.00053 0.00030
Cl13 -0.00031 0.00023 0.00040
Cl14 0.00103 -0.00126 -0.00022
Cl15 0.01118 0.01308 -0.00520
Cl16 -0.00659 0.00363 -0.00278
Cl17 0.00103 -0.00052 -0.00095
Cl18 0.00225 -0.00218 0.00218
Cl19 0.00006 0.00035 0.00054
Cl20 0.00000 0.00079 -0.00112
Cl21 0.00062 -0.00044 -0.00040
Cl22 -0.00126 0.00084 -0.00049
Cl23 -0.00069 0.00015 0.00017
Cl24 -0.00112 0.00078 -0.00682
Cl25 -0.00232 0.02397 0.01968
Cl26 0.00008 0.00090 -0.00116
Cl27 0.00011 0.00005 -0.00043
Cl28 0.00085 0.00107 0.00117
Cl29 -0.00010 0.00056 0.00021
Cl30 0.00171 -0.00043 -0.00105
Cl31 -0.00104 0.00068 -0.00036
Cl32 0.00025 -0.00140 0.00010
Cl33 0.00126 -0.00018 -0.00046
Cl34 -0.00067 0.00067 -0.00077
Cl35 0.00017 0.00267 -0.00041
Cl36 0.00171 0.00066 -0.00015
Cl37 -0.00061 0.00136 0.00070
Cl38 0.00026 -0.00111 -0.00037
Cl39 0.00467 0.00872 -0.01461
Cl40 0.00060 0.00160 0.00151
Cl41 -0.00103 0.00165 0.00022
Cl42 0.00070 -0.00034 -0.00057

Cl2 moved by -0.00379 -0.01451 0.00001
Al1 -0.00060 -0.00104 -0.00154
Al2 0.00082 -0.00095 -0.00114
Al3 0.00116 -0.00004 0.00033
Al4 -0.00096 0.00164 -0.00018
Al5 -0.00067 -0.02016 -0.02252
Al6 -0.00056 0.00050 0.00062
Al7 -0.00079 0.00492 -0.00095
Al8 -0.00063 -0.05960 0.00849
Al9 0.00018 0.00140 0.00041
Al10 0.00182 0.00001 0.00198
Bi1 0.00562 0.00184 -0.00504
Bi2 -0.00067 -0.00139 0.00097
Bi3 -0.00020 0.00074 -0.00024
Bi4 0.00139 -0.00252 0.00318
Cl1 -0.00041 -0.00050 -0.00059
Cl2 0.00747 0.12776 0.00748
Cl3 -0.00016 -0.00072 -0.00228
Cl4 -0.00170 0.00042 -0.00006
Cl5 -0.00007 -0.00160 0.00102
Cl6 0.00024 -0.00112 -0.00131
Cl7 -0.00076 0.00340 0.00135
Cl8 0.00015 -0.00166 -0.00033
Cl9 -0.00041 -0.00047 -0.00031
Cl10 -0.00130 0.00125 0.00076
Cl11 -0.00086 0.00121 0.00009
Cl12 -0.00028 -0.00067 0.00008
Cl13 -0.00012 0.00033 -0.00012
Cl14 0.00090 -0.00129 -0.00093
Cl15 -0.00939 -0.01469 0.00448
Cl16 0.00590 -0.00321 0.00371
Cl17 -0.00307 0.00368 0.00332
Cl18 -0.00013 0.00048 -0.00156
Cl19 0.00000 0.00089 0.00049
Cl20 -0.00010 -0.00128 0.00036
Cl21 0.00047 -0.00128 0.00001
Cl22 -0.00115 0.00079 -0.00038
Cl23 -0.00018 0.00174 0.00058
Cl24 0.00195 -0.00119 0.00558
Cl25 0.00261 -0.02364 -0.02009
Cl26 -0.00029 -0.00099 -0.00053
Cl27 0.00080 -0.00166 -0.00026
Cl28 -0.00015 0.00012 -0.00014
Cl29 -0.00052 0.00142 0.00024
Cl30 0.00174 -0.00043 -0.00098
Cl31 -0.00081 0.00047 0.00084
Cl32 0.00033 -0.00174 -0.00059
Cl33 0.00107 -0.00072 -0.00030
Cl34 -0.00056 0.00046 -0.00048
Cl35 -0.00038 -0.00020 0.00082
Cl36 -0.00023 -0.00147 -0.00111
Cl37 -0.00066 0.00043 0.00062
Cl38 0.00020 -0.00076 -0.00002
Cl39 -0.00414 -0.01052 0.01470
Cl40 -0.00147 0.00090 0.00085
Cl41 -0.00115 0.00118 0.00052
Cl42 0.00073 -0.00048 0.00009

Cl2 moved by 0.00019 0.00088 0.01497
Al1 -0.00463 0.00138 -0.00153
Al2 0.00084 -0.00112 -0.00606
Al3 0.00065 -0.00063 -0.00289
Al4 -0.00147 -0.00023 0.00075
Al5 -0.00326 0.01293 0.04791
Al6 -0.00089 -0.00019 -0.00027
Al7 -0.00113 0.00284 0.00045
Al8 -0.00109 0.00761 0.01402
Al9 0.00097 0.00037 0.00188
Al10 0.00135 0.00036 -0.00004
Bi1 0.00430 0.00365 -0.00385
Bi2 -0.00152 -0.00273 0.00038
Bi3 -0.00150 0.00006 -0.00009
Bi4 0.00138 -0.00245 0.00104
Cl1 -0.00028 0.00032 -0.00058
Cl2 0.00223 -0.01704 -0.11976
Cl3 0.00676 -0.00014 0.00244
Cl4 -0.00219 0.00115 0.00262
Cl5 -0.00064 0.00013 0.00038
Cl6 0.00018 -0.00125 -0.00197
Cl7 -0.00072 0.00317 0.00151
Cl8 0.00052 -0.00215 0.00082
Cl9 0.00071 0.00014 0.00064
Cl10 -0.00108 0.00073 0.00256
Cl11 -0.00082 0.00140 0.00025
Cl12 -0.00051 -0.00037 0.00100
Cl13 -0.00028 0.00066 -0.00072
Cl14 0.00092 -0.00093 -0.00100
Cl15 -0.00266 -0.00732 -0.00035
Cl16 0.00387 -0.00350 0.00012
Cl17 -0.01117 0.00163 0.00837
Cl18 0.00940 0.00091 0.01418
Cl19 0.00014 0.00057 0.00180
Cl20 -0.00001 -0.00075 0.00014
Cl21 0.00042 -0.00177 0.00047
Cl22 -0.00089 0.00087 0.00030
Cl23 -0.00013 0.00117 0.00050
Cl24 0.00533 -0.00935 0.01674
Cl25 -0.00081 0.02206 0.00516
Cl26 -0.00033 -0.00085 0.00053
Cl27 0.00031 -0.00088 -0.00069
Cl28 0.00033 0.00008 -0.00057
Cl29 0.00011 0.00160 0.00055
Cl30 0.00195 -0.00028 -0.00015
Cl31 -0.00032 -0.00007 0.00129
Cl32 0.00022 -0.00116 -0.00101
Cl33 0.00116 -0.00040 -0.00004
Cl34 -0.00037 0.00079 0.00018
Cl35 -0.00003 0.00034 -0.00059
Cl36 0.00016 -0.00102 -0.00138
Cl37 -0.00062 0.00092 0.00022
Cl38 0.00032 -0.00126 0.00126
Cl39 -0.00348 -0.01192 0.01164
Cl40 -0.00140 0.00090 0.00025
Cl41 -0.00114 0.00126 0.00071
Cl42 0.00084 -0.00028 0.00045

Cl2 moved by -0.00019 -0.00088 -0.01497
Al1 0.00583 0.00105 0.00205
Al2 0.00073 0.00066 0.00481
Al3 0.00119 0.00027 0.00317
Al4 -0.00168 -0.00029 -0.00285
Al5 0.00306 -0.01317 -0.05536
Al6 -0.00035 -0.00066 0.00189
Al7 -0.00097 -0.00302 -0.00069
Al8 -0.00014 -0.00760 -0.01369
Al9 0.00016 0.00078 -0.00218
Al10 0.00227 -0.00056 0.00505
Bi1 -0.00389 -0.00376 -0.00364
Bi2 -0.00012 -0.00021 0.00152
Bi3 0.00080 0.00273 -0.00109
Bi4 0.00096 -0.00479 0.00661
Cl1 -0.00037 0.00038 -0.00060
Cl2 -0.00196 0.01724 0.12453
Cl3 -0.00273 -0.00287 -0.00311
Cl4 -0.00117 -0.00007 -0.00182
Cl5 -0.00088 0.00044 0.00094
Cl6 0.00101 -0.00072 -0.00015
Cl7 -0.00055 0.00443 -0.00040
Cl8 -0.00057 -0.00174 -0.00194
Cl9 -0.00150 -0.00142 -0.00140
Cl10 -0.00158 0.00015 -0.00091
Cl11 -0.00078 0.00117 -0.00016
Cl12 -0.00023 -0.00083 -0.00063
Cl13 -0.00015 -0.00009 0.00101
Cl14 0.00102 -0.00163 -0.00014
Cl15 0.00481 0.00609 -0.00056
Cl16 -0.00467 0.00397 0.00075
Cl17 0.00942 0.00152 -0.00617
Cl18 -0.00761 -0.00269 -0.01399
Cl19 -0.00008 0.00067 -0.00078
Cl20 -0.00008 0.00026 -0.00092
Cl21 0.00067 0.00004 -0.00086
Cl22 -0.00151 0.00076 -0.00118
Cl23 -0.00075 0.00072 0.00024
Cl24 -0.00441 0.00864 -0.01752
Cl25 0.00102 -0.02144 -0.00499
Cl26 0.00013 0.00076 -0.00222
Cl27 0.00061 -0.00072 0.00000
Cl28 0.00037 0.00111 0.00161
Cl29 -0.00074 0.00036 -0.00010
Cl30 0.00150 -0.00058 -0.00189
Cl31 -0.00152 0.00122 -0.00082
Cl32 0.00035 -0.00197 0.00052
Cl33 0.00117 -0.00050 -0.00072
Cl34 -0.00086 0.00034 -0.00145
Cl35 -0.00019 0.00213 0.00100
Cl36 0.00133 0.00022 0.00012
Cl37 -0.00065 0.00086 0.00111
Cl38 0.00014 -0.00060 -0.00167
Cl39 0.00404 0.01030 -0.01154
Cl40 0.00053 0.00160 0.00213
Cl41 -0.00103 0.00156 0.00003
Cl42 0.00059 -0.00053 -0.00093

Cl3 moved by 0.01500 0.00004 0.00001
Al1 0.01471 -0.01786 0.00647
Al2 0.00047 -0.00005 -0.00187
Al3 -0.00340 -0.00262 -0.00643
Al4 -0.00181 -0.00093 -0.00076
Al5 -0.00033 0.00060 -0.00320
Al6 -0.00208 -0.00016 0.00123
Al7 -0.00220 0.00009 -0.00031
Al8 -0.00314 -0.00213 -0.00393
Al9 0.00162 -0.00146 0.00232
Al10 0.00239 -0.00203 0.00317
Bi1 0.00119 0.00027 -0.00424
Bi2 -0.00036 -0.00130 0.00080
Bi3 0.04150 0.00151 0.00602
Bi4 0.00158 -0.00430 0.00431
Cl1 0.00032 -0.00078 -0.00057
Cl2 0.00346 0.00072 0.00412
Cl3 -0.09321 0.00720 -0.01387
Cl4 0.01596 0.00063 0.00569
Cl5 -0.00043 0.00093 0.00032
Cl6 -0.00046 -0.00052 -0.00136
Cl7 -0.00074 0.00400 0.00072
Cl8 -0.00202 -0.00049 -0.00228
Cl9 -0.00042 -0.00087 -0.00018
Cl10 -0.00104 0.00039 0.00114
Cl11 0.00392 0.00089 -0.00123
Cl12 0.00001 0.00116 0.00603
Cl13 0.00049 0.00119 -0.00449
Cl14 0.00099 -0.00123 -0.00046
Cl15 0.00224 -0.00038 -0.00006
Cl16 -0.00158 0.00372 0.00259
Cl17 -0.00117 0.00133 0.00139
Cl18 0.00150 -0.00088 0.00085
Cl19 0.00034 0.00023 0.00175
Cl20 0.00019 -0.00013 -0.00064
Cl21 0.00053 -0.00048 -0.00031
Cl22 -0.00177 0.00107 -0.00043
Cl23 0.00725 -0.00955 0.00323
Cl24 0.01383 0.01332 -0.00144
Cl25 0.00020 0.00066 0.00054
Cl26 -0.00010 -0.00010 -0.00091
Cl27 0.00033 -0.00027 -0.00079
Cl28 0.00074 0.00068 0.00062
Cl29 -0.00036 0.00075 0.00043
Cl30 0.00140 -0.00019 -0.00146
Cl31 -0.00166 0.00099 0.00008
Cl32 -0.00126 0.00235 -0.00322
Cl33 0.00241 0.00031 -0.00016
Cl34 -0.00063 0.00060 -0.00098
Cl35 0.00056 0.00193 0.00050
Cl36 0.00114 -0.00047 -0.00073
Cl37 -0.00059 0.00094 0.00063
Cl38 0.00083 -0.00101 0.00016
Cl39 0.00004 -0.00123 0.00046
Cl40 -0.00094 0.00155 0.00066
Cl41 -0.00133 0.00178 0.00025
Cl42 0.00089 -0.00038 -0.00024

Cl3 moved by -0.01500 -0.00004 -0.00001
Al1 -0.01368 0.02021 -0.00598
Al2 0.00111 -0.00040 0.00059
Al3 0.00524 0.00224 0.00660
Al4 -0.00134 0.00040 -0.00133
Al5 -0.00042 0.00033 0.00138
Al6 0.00082 -0.00070 0.00037
Al7 0.00009 -0.00023 0.00007
Al8 0.00182 0.00232 0.00423
Al9 -0.00047 0.00261 -0.00260
Al10 0.00124 0.00174 0.00187
Bi1 -0.00077 -0.00036 -0.00325
Bi2 -0.00125 -0.00164 0.00112
Bi3 -0.03925 0.00185 -0.00677
Bi4 0.00075 -0.00297 0.00333
Cl1 -0.00098 0.00151 -0.00061
Cl2 -0.00268 -0.00209 -0.00515
Cl3 0.09421 -0.01051 0.01267
Cl4 -0.01889 0.00040 -0.00485
Cl5 -0.00109 -0.00035 0.00099
Cl6 0.00164 -0.00146 -0.00077
Cl7 -0.00053 0.00360 0.00039
Cl8 0.00195 -0.00324 0.00098
Cl9 -0.00036 -0.00041 -0.00058
Cl10 -0.00162 0.00049 0.00050
Cl11 -0.00557 0.00174 0.00141
Cl12 -0.00076 -0.00235 -0.00557
Cl13 -0.00088 -0.00063 0.00470
Cl14 0.00095 -0.00132 -0.00069
Cl15 -0.00014 -0.00094 -0.00080
Cl16 0.00093 -0.00315 -0.00157
Cl17 -0.00075 0.00185 0.00089
Cl18 0.00055 -0.00086 -0.00038
Cl19 -0.00028 0.00100 -0.00070
Cl20 -0.00028 -0.00036 -0.00013
Cl21 0.00057 -0.00123 -0.00009
Cl22 -0.00065 0.00056 -0.00045
Cl23 -0.00799 0.01118 -0.00243
Cl24 -0.01316 -0.01404 0.00028
Cl25 0.00001 0.00021 -0.00041
Cl26 -0.00011 0.00002 -0.00078
Cl27 0.00059 -0.00133 0.00010
Cl28 -0.00005 0.00051 0.00042
Cl29 -0.00028 0.00120 0.00002
Cl30 0.00204 -0.00067 -0.00060
Cl31 -0.00019 0.00018 0.00039
Cl32 0.00180 -0.00544 0.00269
Cl33 -0.00007 -0.00119 -0.00060
Cl34 -0.00059 0.00052 -0.00028
Cl35 -0.00076 0.00053 -0.00009
Cl36 0.00034 -0.00033 -0.00054
Cl37 -0.00068 0.00084 0.00070
Cl38 -0.00037 -0.00085 -0.00056
Cl39 0.00048 -0.00064 -0.00011
Cl40 0.00007 0.00096 0.00171
Cl41 -0.00084 0.00105 0.00049
Cl42 0.00054 -0.00043 -0.00024

Cl3 moved by 0.00379 0.01451 -0.00001
Al1 0.00133 0.04744 -0.01027
Al2 0.00065 0.00043 -0.00151
Al3 -0.00065 -0.00141 -0.00479
Al4 -0.00147 -0.00142 -0.00105
Al5 -0.00033 0.00148 -0.00200
Al6 -0.00012 -0.00227 0.00066
Al7 -0.00199 -0.00220 0.00012
Al8 -0.00574 -0.00031 -0.00433
Al9 -0.00057 -0.00175 0.00174
Al10 0.00197 -0.00445 0.00442
Bi1 0.00126 0.00132 -0.00221
Bi2 0.00030 -0.00130 0.00153
Bi3 0.00171 0.00969 -0.00089
Bi4 0.00042 -0.00579 0.00229
Cl1 -0.00106 0.00292 -0.00106
Cl2 0.00218 -0.00135 0.00209
Cl3 -0.01300 -0.09789 0.01752
Cl4 0.01202 0.00073 0.00428
Cl5 -0.00050 0.00105 0.00036
Cl6 0.00108 0.00048 -0.00432
Cl7 -0.00071 0.00400 0.00017
Cl8 -0.00121 0.00520 -0.01234
Cl9 -0.00058 -0.00101 -0.00024
Cl10 -0.00111 0.00029 0.00101
Cl11 -0.00044 0.00180 0.00111
Cl12 -0.00018 0.00074 0.00370
Cl13 0.00018 0.00055 -0.00326
Cl14 0.00097 -0.00108 -0.00062
Cl15 0.00176 -0.00031 0.00007
Cl16 0.00302 0.01498 0.00948
Cl17 -0.00128 0.00093 0.00127
Cl18 0.00133 -0.00104 0.00049
Cl19 0.00017 -0.00009 0.00152
Cl20 0.00000 0.00095 -0.00063
Cl21 0.00119 0.00035 -0.00051
Cl22 -0.00193 0.00113 -0.00096
Cl23 -0.01605 0.00310 -0.00171
Cl24 0.01602 0.01219 -0.00163
Cl25 0.00050 -0.00001 0.00096
Cl26 -0.00018 0.00003 -0.00049
Cl27 0.00054 0.00024 -0.00064
Cl28 0.00047 0.00088 0.00061
Cl29 -0.00057 0.00068 0.00040
Cl30 0.00120 0.00015 -0.00224
Cl31 -0.00144 0.00204 -0.00080
Cl32 -0.00060 -0.00115 -0.00090
Cl33 0.00172 0.00048 -0.00031
Cl34 -0.00114 0.00394 0.00211
Cl35 0.00110 0.00251 0.00029
Cl36 0.00058 -0.00012 -0.00057
Cl37 -0.00065 0.00113 0.00059
Cl38 0.00044 -0.00124 0.00045
Cl39 -0.00001 -0.00132 0.00036
Cl40 -0.00051 0.00150 0.00062
Cl41 -0.00083 0.00228 -0.00002
Cl42 0.00077 -0.00011 0.00008

Cl3 moved by -0.00379 -0.01451 0.00001
Al1 0.00027 -0.05040 0.01243
Al2 0.00094 -0.00090 0.00024
Al3 0.00249 0.00106 0.00508
Al4 -0.00168 0.00091 -0.00104
Al5 -0.00039 -0.00057 0.00015
Al6 -0.00110 0.00146 0.00095
Al7 -0.00010 0.00208 -0.00037
Al8 0.00453 0.00045 0.00465
Al9 0.00169 0.00293 -0.00204
Al10 0.00165 0.00423 0.00058
Bi1 -0.00083 -0.00140 -0.00527
Bi2 -0.00194 -0.00166 0.00038
Bi3 -0.00220 -0.00683 -0.00027
Bi4 0.00192 -0.00145 0.00533
Cl1 0.00038 -0.00220 -0.00012
Cl2 -0.00133 0.00007 -0.00299
Cl3 0.01667 0.10066 -0.01985
Cl4 -0.01530 0.00034 -0.00353
Cl5 -0.00101 -0.00048 0.00096
Cl6 0.00013 -0.00241 0.00211
Cl7 -0.00056 0.00360 0.00095
Cl8 0.00117 -0.00903 0.01131
Cl9 -0.00019 -0.00026 -0.00052
Cl10 -0.00155 0.00059 0.00063
Cl11 -0.00114 0.00075 -0.00104
Cl12 -0.00056 -0.00195 -0.00337
Cl13 -0.00062 0.00000 0.00354
Cl14 0.00097 -0.00148 -0.00053
Cl15 0.00033 -0.00101 -0.00093
Cl16 -0.00378 -0.01494 -0.00880
Cl17 -0.00065 0.00226 0.00102
Cl18 0.00073 -0.00070 -0.00002
Cl19 -0.00011 0.00134 -0.00050
Cl20 -0.00010 -0.00144 -0.00014
Cl21 -0.00009 -0.00207 0.00012
Cl22 -0.00048 0.00050 0.00008
Cl23 0.01523 -0.00124 0.00246
Cl24 -0.01558 -0.01289 0.00049
Cl25 -0.00031 0.00091 -0.00084
Cl26 -0.00003 -0.00011 -0.00119
Cl27 0.00038 -0.00186 -0.00004
Cl28 0.00022 0.00030 0.00043
Cl29 -0.00006 0.00128 0.00004
Cl30 0.00225 -0.00101 0.00020
Cl31 -0.00041 -0.00088 0.00129
Cl32 0.00121 -0.00204 0.00044
Cl33 0.00061 -0.00138 -0.00044
Cl34 -0.00011 -0.00271 -0.00328
Cl35 -0.00132 -0.00006 0.00014
Cl36 0.00091 -0.00068 -0.00069
Cl37 -0.00062 0.00065 0.00074
Cl38 0.00002 -0.00061 -0.00087
Cl39 0.00053 -0.00055 -0.00001
Cl40 -0.00036 0.00100 0.00175
Cl41 -0.00134 0.00054 0.00076
Cl42 0.00065 -0.00071 -0.00056

Cl3 moved by 0.00019 0.00088 0.01497
Al1 0.00272 -0.01291 0.01446
Al2 0.00077 -0.00042 -0.00113
Al3 0.00149 -0.00046 -0.00062
Al4 -0.00141 -0.00015 -0.00133
Al5 -0.00041 0.00054 -0.00220
Al6 -0.00093 -0.00047 0.00168
Al7 -0.00130 0.00036 0.00001
Al8 -0.00299 -0.00001 0.00092
Al9 0.00105 0.00073 0.00006
Al10 0.00136 0.00472 0.00205
Bi1 0.00017 0.00004 -0.00530
Bi2 -0.00177 -0.00139 -0.00025
Bi3 0.01030 0.00131 0.00553
Bi4 0.00136 -0.00284 0.00355
Cl1 -0.00017 -0.00016 -0.00082
Cl2 0.00351 0.00048 0.00233
Cl3 -0.01171 0.01523 -0.03791
Cl4 0.00069 0.00051 0.00136
Cl5 -0.00083 0.00018 0.00069
Cl6 -0.00003 -0.00228 0.00100
Cl7 -0.00062 0.00365 0.00109
Cl8 0.00083 -0.01615 0.01408
Cl9 -0.00027 -0.00057 -0.00030
Cl10 -0.00129 0.00048 0.00113
Cl11 -0.00287 0.00236 0.00203
Cl12 -0.00131 -0.00109 -0.00123
Cl13 -0.00213 -0.00041 -0.00177
Cl14 0.00096 -0.00132 -0.00014
Cl15 0.00115 -0.00070 -0.00057
Cl16 0.00173 0.00939 0.00364
Cl17 -0.00097 0.00141 0.00115
Cl18 0.00116 -0.00082 0.00071
Cl19 0.00002 0.00068 0.00067
Cl20 -0.00002 -0.00035 -0.00070
Cl21 -0.00013 -0.00176 0.00001
Cl22 -0.00045 0.00053 -0.00005
Cl23 0.00094 0.00028 -0.00180
Cl24 -0.00098 -0.00183 -0.00256
Cl25 0.00023 0.00046 0.00043
Cl26 -0.00009 -0.00024 -0.00055
Cl27 0.00025 -0.00067 -0.00036
Cl28 0.00044 0.00058 0.00062
Cl29 -0.00010 0.00107 0.00029
Cl30 0.00230 -0.00093 0.00053
Cl31 -0.00097 -0.00013 -0.00063
Cl32 0.00005 -0.00025 -0.00090
Cl33 0.00120 -0.00023 -0.00047
Cl34 -0.00074 0.00181 -0.00035
Cl35 0.00035 0.00127 0.00010
Cl36 0.00077 -0.00055 -0.00067
Cl37 -0.00064 0.00076 0.00096
Cl38 0.00009 -0.00090 -0.00007
Cl39 0.00024 -0.00099 0.00027
Cl40 -0.00050 0.00143 0.00127
Cl41 -0.00116 0.00116 0.00040
Cl42 0.00069 -0.00044 -0.00032

Cl3 moved by -0.00019 -0.00088 -0.01497
Al1 -0.00154 0.01530 -0.01423
Al2 0.00082 -0.00004 -0.00012
Al3 0.00036 0.00013 0.00094
Al4 -0.00173 -0.00037 -0.00076
Al5 -0.00032 0.00038 0.00037
Al6 -0.00031 -0.00036 -0.00009
Al7 -0.00080 -0.00051 -0.00026
Al8 0.00175 0.00018 -0.00064
Al9 0.00007 0.00041 -0.00035
Al10 0.00226 -0.00489 0.00297
Bi1 0.00025 -0.00013 -0.00216
Bi2 0.00012 -0.00156 0.00216
Bi3 -0.01122 0.00152 -0.00690
Bi4 0.00098 -0.00440 0.00411
Cl1 -0.00047 0.00087 -0.00035
Cl2 -0.00275 -0.00183 -0.00329
Cl3 0.01611 -0.01800 0.03733
Cl4 -0.00407 0.00054 -0.00063
Cl5 -0.00069 0.00040 0.00062
Cl6 0.00125 0.00037 -0.00319
Cl7 -0.00065 0.00394 0.00001
Cl8 -0.00087 0.01191 -0.01481
Cl9 -0.00050 -0.00069 -0.00046
Cl10 -0.00138 0.00040 0.00051
Cl11 0.00119 0.00024 -0.00189
Cl12 0.00058 -0.00012 0.00156
Cl13 0.00175 0.00098 0.00204
Cl14 0.00097 -0.00124 -0.00100
Cl15 0.00094 -0.00063 -0.00028
Cl16 -0.00247 -0.00908 -0.00270
Cl17 -0.00096 0.00178 0.00114
Cl18 0.00089 -0.00092 -0.00024
Cl19 0.00003 0.00057 0.00035
Cl20 -0.00007 -0.00013 -0.00006
Cl21 0.00121 0.00003 -0.00040
Cl22 -0.00195 0.00109 -0.00083
Cl23 -0.00190 0.00167 0.00251
Cl24 0.00188 0.00147 0.00134
Cl25 -0.00003 0.00043 -0.00030
Cl26 -0.00012 0.00015 -0.00114
Cl27 0.00068 -0.00094 -0.00032
Cl28 0.00025 0.00061 0.00042
Cl29 -0.00053 0.00090 0.00016
Cl30 0.00116 0.00007 -0.00255
Cl31 -0.00088 0.00129 0.00111
Cl32 0.00054 -0.00291 0.00043
Cl33 0.00113 -0.00067 -0.00029
Cl34 -0.00050 -0.00067 -0.00091
Cl35 -0.00057 0.00120 0.00032
Cl36 0.00072 -0.00026 -0.00059
Cl37 -0.00063 0.00102 0.00037
Cl38 0.00037 -0.00096 -0.00034
Cl39 0.00028 -0.00087 0.00008
Cl40 -0.00037 0.00107 0.00109
Cl41 -0.00101 0.00166 0.00034
Cl42 0.00073 -0.00038 -0.00017

Cl4 moved by 0.01500 0.00004 0.00001
Al1 -0.00182 -0.00687 0.00296
Al2 0.00109 -0.00089 -0.00397
Al3 0.01323 -0.00632 -0.01600
Al4 -0.00087 -0.00037 -0.00135
Al5 -0.00055 0.00034 -0.00161
Al6 -0.00345 -0.00552 0.00205
Al7 -0.00078 -0.00106 0.00065
Al8 -0.00205 0.00004 0.00041
Al9 0.00156 0.00099 -0.00276
Al10 0.00189 -0.00103 0.00324
Bi1 -0.00035 -0.00021 -0.00523
Bi2 0.00013 -0.00131 0.00051
Bi3 0.05370 -0.00854 -0.00531
Bi4 -0.00031 -0.00340 0.00361
Cl1 0.00029 0.00209 -0.00157
Cl2 0.00105 -0.00077 -0.00097
Cl3 0.01917 0.00797 0.00122
Cl4 -0.10478 0.01291 0.00551
Cl5 -0.00149 0.00035 0.00103
Cl6 0.00090 -0.00081 -0.00021
Cl7 -0.00028 0.00373 0.00105
Cl8 0.00004 -0.00100 -0.00177
Cl9 -0.00110 -0.00061 0.00001
Cl10 -0.00102 0.00055 0.00152
Cl11 0.01496 0.00967 0.01089
Cl12 0.00338 -0.00462 -0.00943
Cl13 -0.00072 0.00041 0.00272
Cl14 0.00087 -0.00128 -0.00037
Cl15 0.00121 -0.00081 -0.00037
Cl16 0.00076 0.00103 0.00079
Cl17 -0.00063 0.00158 0.00123
Cl18 0.00104 -0.00082 0.00069
Cl19 -0.00141 -0.00063 0.00675
Cl20 0.00018 0.00016 -0.00065
Cl21 0.00089 -0.00077 -0.00031
Cl22 -0.00157 0.00094 -0.00047
Cl23 -0.00042 0.00313 0.00030
Cl24 0.00587 -0.00126 -0.00106
Cl25 0.00022 0.00036 0.00030
Cl26 -0.00002 -0.00023 -0.00057
Cl27 -0.00001 -0.00100 0.00008
Cl28 0.00018 0.00063 0.00035
Cl29 -0.00077 0.00031 0.00099
Cl30 0.00149 -0.00035 -0.00126
Cl31 -0.00051 0.00090 -0.00016
Cl32 -0.00085 -0.00598 0.00298
Cl33 0.00042 0.00400 0.00132
Cl34 0.00105 0.00096 -0.00103
Cl35 0.00044 0.00150 0.00008
Cl36 0.00021 -0.00040 -0.00067
Cl37 -0.00074 0.00090 0.00086
Cl38 -0.00044 -0.00065 0.00047
Cl39 0.00047 -0.00085 0.00024
Cl40 -0.00040 0.00123 0.00165
Cl41 -0.00088 0.00138 0.00033
Cl42 0.00151 0.00028 0.00029

Cl4 moved by -0.01500 -0.00004 -0.00001
Al1 0.00302 0.00940 -0.00255
Al2 0.00048 0.00045 0.00280
Al3 -0.01122 0.00605 0.01645
Al4 -0.00228 -0.00015 -0.00073
Al5 -0.00018 0.00057 -0.00019
Al6 0.00230 0.00467 -0.00046
Al7 -0.00131 0.00093 -0.00091
Al8 0.00084 0.00015 -0.00008
Al9 -0.00044 0.00017 0.00248
Al10 0.00172 0.00085 0.00175
Bi1 0.00077 0.00011 -0.00223
Bi2 -0.00179 -0.00165 0.00141
Bi3 -0.05855 0.01177 0.00375
Bi4 0.00265 -0.00385 0.00402
Cl1 -0.00093 -0.00136 0.00040
Cl2 -0.00018 -0.00055 0.00004
Cl3 -0.01564 -0.01119 -0.00198
Cl4 0.10557 -0.01237 -0.00466
Cl5 -0.00002 0.00022 0.00029
Cl6 0.00029 -0.00116 -0.00193
Cl7 -0.00099 0.00387 0.00006
Cl8 -0.00010 -0.00290 0.00067
Cl9 0.00034 -0.00065 -0.00077
Cl10 -0.00165 0.00033 0.00010
Cl11 -0.01628 -0.00694 -0.01049
Cl12 -0.00411 0.00348 0.00998
Cl13 0.00029 0.00016 -0.00246
Cl14 0.00107 -0.00128 -0.00078
Cl15 0.00088 -0.00052 -0.00048
Cl16 -0.00150 -0.00063 0.00014
Cl17 -0.00130 0.00161 0.00104
Cl18 0.00101 -0.00092 -0.00023
Cl19 0.00143 0.00193 -0.00594
Cl20 -0.00028 -0.00067 -0.00011
Cl21 0.00019 -0.00096 -0.00008
Cl22 -0.00082 0.00068 -0.00041
Cl23 -0.00046 -0.00126 0.00045
Cl24 -0.00497 0.00072 -0.00017
Cl25 -0.00002 0.00053 -0.00019
Cl26 -0.00018 0.00015 -0.00112
Cl27 0.00093 -0.00061 -0.00078
Cl28 0.00050 0.00056 0.00068
Cl29 0.00015 0.00168 -0.00056
Cl30 0.00197 -0.00052 -0.00078
Cl31 -0.00134 0.00023 0.00065
Cl32 0.00145 0.00292 -0.00351
Cl33 0.00183 -0.00505 -0.00214
Cl34 -0.00229 0.00017 -0.00022
Cl35 -0.00067 0.00095 0.00034
Cl36 0.00128 -0.00041 -0.00060
Cl37 -0.00053 0.00089 0.00046
Cl38 0.00089 -0.00122 -0.00090
Cl39 0.00005 -0.00102 0.00010
Cl40 -0.00047 0.00127 0.00072
Cl41 -0.00129 0.00143 0.00041
Cl42 -0.00010 -0.00109 -0.00077

Cl4 moved by 0.00379 0.01451 -0.00001
Al1 -0.00064 -0.00072 0.00154
Al2 0.00050 0.00093 -0.00009
Al3 0.00357 0.01158 0.00808
Al4 -0.00140 -0.00010 -0.00114
Al5 -0.00040 0.00057 -0.00146
Al6 -0.00486 -0.00229 0.00214
Al7 -0.00108 -0.00121 0.00085
Al8 -0.00082 -0.00037 0.00019
Al9 0.00051 0.00167 -0.00056
Al10 0.00195 -0.00081 0.00288
Bi1 -0.00003 0.00017 -0.00479
Bi2 -0.00101 -0.00160 0.00044
Bi3 0.00501 0.00605 0.00020
Bi4 0.00041 -0.00408 0.00340
Cl1 0.00056 0.00154 -0.00163
Cl2 0.00035 -0.00051 0.00001
Cl3 0.00650 0.00109 0.00002
Cl4 -0.01614 -0.03380 -0.01929
Cl5 -0.00089 0.00027 0.00053
Cl6 0.00080 -0.00106 -0.00078
Cl7 -0.00062 0.00384 0.00116
Cl8 0.00003 -0.00169 -0.00114
Cl9 -0.00027 -0.00073 -0.00037
Cl10 -0.00148 0.00037 0.00074
Cl11 0.00760 0.00335 0.00539
Cl12 -0.00517 -0.00245 0.00143
Cl13 0.00085 -0.00043 0.00133
Cl14 0.00094 -0.00121 -0.00045
Cl15 0.00096 0.00066 0.00001
Cl16 0.00009 0.00052 0.00073
Cl17 -0.00103 0.00143 0.00125
Cl18 0.00108 -0.00092 0.00050
Cl19 -0.00104 0.00082 -0.00730
Cl20 0.00033 0.00027 -0.00101
Cl21 0.00067 -0.00062 -0.00027
Cl22 -0.00129 0.00101 -0.00022
Cl23 0.00209 0.00006 0.00039
Cl24 -0.00075 0.00134 -0.00091
Cl25 0.00012 0.00051 0.00024
Cl26 -0.00007 -0.00016 -0.00048
Cl27 0.00042 -0.00089 -0.00021
Cl28 0.00032 0.00071 0.00047
Cl29 -0.00016 0.00136 0.00001
Cl30 0.00175 -0.00032 -0.00095
Cl31 -0.00075 0.00116 -0.00028
Cl32 -0.00279 -0.00254 -0.00017
Cl33 0.00482 0.01447 0.00731
Cl34 -0.00004 0.00080 -0.00075
Cl35 0.00004 0.00158 0.00003
Cl36 0.00059 -0.00048 -0.00078
Cl37 -0.00066 0.00091 0.00084
Cl38 0.00008 -0.00175 0.00059
Cl39 0.00025 -0.00105 0.00026
Cl40 -0.00035 0.00119 0.00154
Cl41 -0.00100 0.00167 0.00026
Cl42 0.00157 -0.00009 0.00025

Cl4 moved by -0.00379 -0.01451 0.00001
Al1 0.00190 0.00308 -0.00107
Al2 0.00108 -0.00139 -0.00115
Al3 -0.00167 -0.01195 -0.00736
Al4 -0.00175 -0.00041 -0.00095
Al5 -0.00032 0.00034 -0.00036
Al6 0.00360 0.00148 -0.00052
Al7 -0.00101 0.00109 -0.00110
Al8 -0.00042 0.00054 0.00011
Al9 0.00062 -0.00052 0.00027
Al10 0.00168 0.00061 0.00212
Bi1 0.00045 -0.00027 -0.00269
Bi2 -0.00063 -0.00135 0.00146
Bi3 -0.00543 -0.00333 -0.00149
Bi4 0.00192 -0.00316 0.00426
Cl1 -0.00117 -0.00081 0.00045
Cl2 0.00052 -0.00079 -0.00090
Cl3 -0.00250 -0.00408 -0.00074
Cl4 0.01230 0.03447 0.01948
Cl5 -0.00063 0.00030 0.00078
Cl6 0.00039 -0.00090 -0.00135
Cl7 -0.00064 0.00375 -0.00005
Cl8 -0.00009 -0.00219 0.00002
Cl9 -0.00049 -0.00054 -0.00040
Cl10 -0.00119 0.00051 0.00090
Cl11 -0.00913 -0.00080 -0.00523
Cl12 0.00453 0.00120 -0.00112
Cl13 -0.00131 0.00102 -0.00105
Cl14 0.00099 -0.00135 -0.00070
Cl15 0.00114 -0.00203 -0.00089
Cl16 -0.00082 -0.00009 0.00021
Cl17 -0.00090 0.00176 0.00103
Cl18 0.00097 -0.00082 -0.00003
Cl19 0.00111 0.00047 0.00833
Cl20 -0.00042 -0.00076 0.00024
Cl21 0.00042 -0.00110 -0.00013
Cl22 -0.00112 0.00062 -0.00065
Cl23 -0.00307 0.00183 0.00035
Cl24 0.00163 -0.00176 -0.00031
Cl25 0.00008 0.00037 -0.00012
Cl26 -0.00013 0.00008 -0.00121
Cl27 0.00050 -0.00072 -0.00048
Cl28 0.00037 0.00048 0.00057
Cl29 -0.00047 0.00061 0.00043
Cl30 0.00170 -0.00054 -0.00108
Cl31 -0.00110 -0.00002 0.00077
Cl32 0.00333 -0.00056 -0.00034
Cl33 -0.00244 -0.01494 -0.00781
Cl34 -0.00119 0.00032 -0.00052
Cl35 -0.00026 0.00088 0.00039
Cl36 0.00090 -0.00032 -0.00048
Cl37 -0.00061 0.00087 0.00049
Cl38 0.00038 -0.00011 -0.00101
Cl39 0.00027 -0.00081 0.00009
Cl40 -0.00052 0.00132 0.00082
Cl41 -0.00117 0.00115 0.00048
Cl42 -0.00014 -0.00073 -0.00073

Cl4 moved by 0.00019 0.00088 0.01497
Al1 -0.00004 -0.00133 0.00226
Al2 0.00110 -0.00162 -0.00682
Al3 0.00017 0.01268 0.04355
Al4 -0.00124 0.00101 -0.00220
Al5 -0.00061 0.00036 -0.00371
Al6 -0.00341 -0.00316 0.00342
Al7 -0.00127 -0.00146 0.00108
Al8 0.00003 -0.00081 -0.00040
Al9 -0.00011 0.00286 -0.00275
Al10 0.00188 -0.00093 0.00356
Bi1 -0.00058 -0.00014 -0.00672
Bi2 0.00044 -0.00024 -0.00065
Bi3 -0.01214 0.00322 0.00938
Bi4 0.00109 -0.00430 0.00323
Cl1 -0.00024 0.00024 -0.00163
Cl2 -0.00034 0.00000 0.00175
Cl3 0.00752 0.00132 0.00043
Cl4 0.00270 -0.02391 -0.09542
Cl5 -0.00100 -0.00090 0.00152
Cl6 0.00129 -0.00094 0.00001
Cl7 -0.00086 0.00408 0.00215
Cl8 -0.00002 -0.00172 -0.00164
Cl9 -0.00119 -0.00110 0.00020
Cl10 -0.00069 0.00060 0.00231
Cl11 0.01013 0.00605 0.00495
Cl12 -0.01775 0.00444 0.00806
Cl13 0.00500 -0.00106 0.00327
Cl14 0.00090 -0.00141 0.00014
Cl15 0.00081 0.00104 -0.00023
Cl16 -0.00013 0.00056 0.00065
Cl17 -0.00097 0.00143 0.00161
Cl18 0.00123 -0.00079 0.00125
Cl19 0.00205 -0.00627 0.02173
Cl20 0.00032 0.00039 -0.00143
Cl21 0.00080 -0.00070 -0.00032
Cl22 -0.00145 0.00099 -0.00029
Cl23 0.00047 0.00162 0.00027
Cl24 0.00042 0.00013 -0.00112
Cl25 0.00008 0.00056 0.00082
Cl26 -0.00005 -0.00032 -0.00024
Cl27 0.00040 -0.00117 0.00001
Cl28 0.00035 0.00081 0.00080
Cl29 -0.00106 -0.00038 0.00178
Cl30 0.00150 -0.00026 -0.00101
Cl31 -0.00083 0.00113 -0.00067
Cl32 0.00140 -0.00354 0.00070
Cl33 0.00373 0.00902 0.00204
Cl34 -0.00005 0.00097 -0.00102
Cl35 -0.00013 0.00157 0.00010
Cl36 0.00061 -0.00044 -0.00069
Cl37 -0.00070 0.00038 0.00169
Cl38 0.00010 -0.00056 0.00133
Cl39 0.00037 -0.00096 0.00048
Cl40 -0.00015 0.00119 0.00229
Cl41 -0.00109 0.00181 0.00020
Cl42 0.00122 -0.00006 -0.00005

Cl4 moved by -0.00019 -0.00088 -0.01497
Al1 0.00126 0.00366 -0.00177
Al2 0.00049 0.00113 0.00552
Al3 0.00208 -0.01120 -0.03877
Al4 -0.00191 -0.00153 0.00011
Al5 -0.00011 0.00056 0.00186
Al6 0.00217 0.00232 -0.00181
Al7 -0.00083 0.00134 -0.00135
Al8 -0.00129 0.00098 0.00069
Al9 0.00126 -0.00174 0.00243
Al10 0.00175 0.00072 0.00146
Bi1 0.00101 0.00003 -0.00076
Bi2 -0.00207 -0.00271 0.00256
Bi3 0.01165 -0.00049 -0.01073
Bi4 0.00126 -0.00294 0.00443
Cl1 -0.00041 0.00045 0.00046
Cl2 0.00125 -0.00133 -0.00269
Cl3 -0.00344 -0.00426 -0.00115
Cl4 -0.00656 0.02324 0.09126
Cl5 -0.00053 0.00151 -0.00023
Cl6 -0.00011 -0.00102 -0.00213
Cl7 -0.00041 0.00352 -0.00103
Cl8 -0.00004 -0.00214 0.00051
Cl9 0.00042 -0.00017 -0.00096
Cl10 -0.00196 0.00029 -0.00066
Cl11 -0.01156 -0.00342 -0.00481
Cl12 0.01671 -0.00552 -0.00749
Cl13 -0.00562 0.00164 -0.00314
Cl14 0.00104 -0.00115 -0.00129
Cl15 0.00128 -0.00240 -0.00063
Cl16 -0.00059 -0.00013 0.00030
Cl17 -0.00095 0.00175 0.00067
Cl18 0.00083 -0.00095 -0.00077
Cl19 -0.00192 0.00724 -0.02017
Cl20 -0.00041 -0.00088 0.00066
Cl21 0.00029 -0.00102 -0.00007
Cl22 -0.00096 0.00064 -0.00059
Cl23 -0.00134 0.00029 0.00048
Cl24 0.00042 -0.00052 -0.00010
Cl25 0.00012 0.00032 -0.00069
Cl26 -0.00016 0.00023 -0.00145
Cl27 0.00051 -0.00045 -0.00069
Cl28 0.00034 0.00038 0.00024
Cl29 0.00042 0.00233 -0.00132
Cl30 0.00195 -0.00060 -0.00103
Cl31 -0.00102 0.00003 0.00114
Cl32 -0.00086 0.00038 -0.00114
Cl33 -0.00139 -0.00983 -0.00281
Cl34 -0.00118 0.00015 -0.00025
Cl35 -0.00009 0.00089 0.00033
Cl36 0.00087 -0.00037 -0.00057
Cl37 -0.00057 0.00140 -0.00036
Cl38 0.00036 -0.00129 -0.00174
Cl39 0.00015 -0.00091 -0.00013
Cl40 -0.00073 0.00132 0.00007
Cl41 -0.00109 0.00101 0.00054
Cl42 0.00020 -0.00076 -0.00044

Cl5 moved by 0.01500 0.00004 0.00001
Al1 -0.00001 0.00099 0.00059
Al2 0.00078 -0.00056 -0.00028
Al3 0.00172 -0.00002 0.00027
Al4 0.01360 -0.01404 0.00326
Al5 -0.00075 0.00122 -0.00075
Al6 -0.00070 -0.00031 -0.00142
Al7 -0.00287 -0.00247 -0.00450
Al8 -0.00184 0.00018 -0.00009
Al9 0.05741 -0.00428 0.00182
Al10 0.00203 -0.00007 0.00279
Bi1 -0.00706 -0.00134 -0.00470
Bi2 -0.00004 -0.00425 0.00183
Bi3 -0.00011 -0.00216 0.00298
Bi4 0.00070 -0.00324 0.00336
Cl1 0.00207 0.00141 0.00381
Cl2 0.00090 -0.00151 -0.00028
Cl3 0.00229 -0.00134 -0.00045
Cl4 -0.00239 0.00058 0.00014
Cl5 -0.12845 0.01206 -0.00312
Cl6 0.00245 -0.00062 -0.00064
Cl7 -0.00041 0.00371 0.00103
Cl8 -0.00001 -0.00190 -0.00071
Cl9 -0.00019 0.00063 -0.00053
Cl10 -0.00129 0.00037 0.00072
Cl11 -0.00090 0.00106 0.00022
Cl12 -0.00109 -0.00076 -0.00055
Cl13 0.00694 0.01007 -0.00373
Cl14 -0.00001 -0.00094 -0.00064
Cl15 0.00151 0.00002 -0.00015
Cl16 0.00009 0.00016 0.00032
Cl17 -0.00037 0.00177 0.00112
Cl18 0.00107 -0.00083 0.00008
Cl19 -0.00005 0.00072 0.00038
Cl20 0.00005 0.00001 0.00006
Cl21 0.00061 -0.00097 -0.00022
Cl22 -0.00149 0.00076 -0.00071
Cl23 -0.00005 0.00229 0.00020
Cl24 0.00082 -0.00011 -0.00049
Cl25 0.00032 0.00045 -0.00013
Cl26 0.00009 -0.00038 -0.00054
Cl27 0.01306 -0.02052 0.00531
Cl28 0.01248 0.01245 0.00072
Cl29 -0.00037 0.00114 0.00014
Cl30 0.00128 -0.00047 -0.00106
Cl31 -0.00084 0.00060 0.00011
Cl32 0.01081 -0.00192 -0.01307
Cl33 0.00080 -0.00070 -0.00016
Cl34 0.00035 0.00050 -0.00023
Cl35 0.00100 0.00172 0.00065
Cl36 -0.00094 0.00316 0.00187
Cl37 -0.00249 0.00466 -0.00410
Cl38 0.00016 -0.00084 -0.00032
Cl39 0.00669 -0.00246 -0.00297
Cl40 0.01274 0.00553 0.01256
Cl41 -0.00107 0.00127 0.00037
Cl42 0.00095 -0.00050 -0.00021

Cl5 moved by -0.01500 -0.00004 -0.00001
Al1 0.00123 0.00142 -0.00013
Al2 0.00081 0.00010 -0.00098
Al3 0.00013 -0.00033 0.00001
Al4 -0.01666 0.01346 -0.00534
Al5 0.00002 -0.00029 -0.00108
Al6 -0.00053 -0.00054 0.00301
Al7 0.00083 0.00233 0.00423
Al8 0.00060 0.00000 0.00039
Al9 -0.06250 0.00536 -0.00221
Al10 0.00159 -0.00013 0.00221
Bi1 0.00746 0.00123 -0.00280
Bi2 -0.00160 0.00136 0.00005
Bi3 -0.00058 0.00496 -0.00418
Bi4 0.00165 -0.00402 0.00429
Cl1 -0.00265 -0.00068 -0.00486
Cl2 -0.00003 0.00018 -0.00061
Cl3 0.00163 -0.00170 -0.00028
Cl4 -0.00092 0.00047 0.00060
Cl5 0.13330 -0.01156 0.00456
Cl6 -0.00125 -0.00134 -0.00148
Cl7 -0.00086 0.00389 0.00008
Cl8 -0.00005 -0.00198 -0.00042
Cl9 -0.00059 -0.00192 -0.00023
Cl10 -0.00137 0.00051 0.00091
Cl11 -0.00071 0.00151 -0.00012
Cl12 0.00036 -0.00045 0.00091
Cl13 -0.00747 -0.00968 0.00407
Cl14 0.00195 -0.00163 -0.00051
Cl15 0.00057 -0.00135 -0.00070
Cl16 -0.00082 0.00026 0.00062
Cl17 -0.00155 0.00141 0.00116
Cl18 0.00097 -0.00091 0.00039
Cl19 0.00011 0.00052 0.00065
Cl20 -0.00015 -0.00050 -0.00084
Cl21 0.00048 -0.00075 -0.00018
Cl22 -0.00091 0.00087 -0.00016
Cl23 -0.00082 -0.00040 0.00055
Cl24 0.00001 -0.00031 -0.00073
Cl25 -0.00011 0.00044 0.00026
Cl26 -0.00030 0.00030 -0.00115
Cl27 -0.01230 0.01929 -0.00611
Cl28 -0.01156 -0.01097 0.00028
Cl29 -0.00027 0.00082 0.00030
Cl30 0.00218 -0.00039 -0.00098
Cl31 -0.00100 0.00054 0.00037
Cl32 -0.01041 -0.00117 0.01285
Cl33 0.00153 -0.00019 -0.00060
Cl34 -0.00158 0.00063 -0.00102
Cl35 -0.00122 0.00074 -0.00023
Cl36 0.00236 -0.00410 -0.00322
Cl37 0.00119 -0.00299 0.00559
Cl38 0.00030 -0.00102 -0.00009
Cl39 -0.00605 0.00053 0.00321
Cl40 -0.01379 -0.00310 -0.01043
Cl41 -0.00110 0.00155 0.00037
Cl42 0.00048 -0.00032 -0.00027

Cl5 moved by 0.00379 0.01451 -0.00001
Al1 0.00019 0.00012 0.00022
Al2 0.00023 -0.00109 -0.00129
Al3 0.00178 0.00038 0.00113
Al4 -0.00058 0.05000 -0.01242
Al5 0.00015 -0.00101 -0.00104
Al6 -0.00057 0.00062 0.00030
Al7 -0.00533 -0.00002 -0.00339
Al8 -0.00123 -0.00157 0.00004
Al9 0.00069 0.01392 -0.00233
Al10 0.00229 -0.00009 0.00301
Bi1 -0.00362 0.00009 -0.00413
Bi2 -0.00083 -0.00599 0.00357
Bi3 -0.00186 0.00039 0.00588
Bi4 0.00089 -0.00271 0.00368
Cl1 0.00093 -0.00053 0.00124
Cl2 -0.00007 0.00119 -0.00067
Cl3 0.00265 -0.00087 -0.00053
Cl4 -0.00178 0.00051 -0.00085
Cl5 -0.02197 -0.11450 0.01840
Cl6 0.00137 -0.00181 -0.00095
Cl7 -0.00052 0.00352 0.00107
Cl8 -0.00007 -0.00168 -0.00084
Cl9 0.00031 0.00110 -0.00059
Cl10 -0.00143 0.00064 0.00099
Cl11 -0.00097 0.00099 0.00006
Cl12 -0.00107 -0.00104 -0.00108
Cl13 0.01449 0.01437 -0.00708
Cl14 0.00084 0.00029 -0.00161
Cl15 0.00191 0.00035 -0.00038
Cl16 -0.00038 0.00049 0.00074
Cl17 -0.00075 0.00202 0.00113
Cl18 0.00090 0.00008 0.00133
Cl19 -0.00002 0.00090 0.00003
Cl20 0.00043 -0.00070 0.00036
Cl21 0.00045 -0.00107 -0.00021
Cl22 -0.00157 0.00072 -0.00106
Cl23 -0.00001 0.00240 0.00006
Cl24 0.00054 0.00008 -0.00046
Cl25 0.00017 0.00145 -0.00003
Cl26 0.00006 -0.00077 -0.00075
Cl27 -0.01628 0.00676 -0.00359
Cl28 0.01150 0.00856 0.00041
Cl29 0.00009 0.00174 0.00018
Cl30 0.00133 -0.00053 -0.00142
Cl31 -0.00089 0.00077 0.00020
Cl32 0.00243 -0.00377 -0.00313
Cl33 0.00084 -0.00093 -0.00030
Cl34 -0.00024 0.00034 -0.00067
Cl35 0.00043 0.00156 0.00060
Cl36 0.00450 0.01517 0.01005
Cl37 0.00012 0.00818 -0.01261
Cl38 0.00020 -0.00085 -0.00027
Cl39 0.00078 -0.00088 0.00035
Cl40 0.00887 0.00217 0.00858
Cl41 -0.00121 0.00114 0.00037
Cl42 0.00088 -0.00061 -0.00033

Cl5 moved by -0.00379 -0.01451 0.00001
Al1 0.00104 0.00229 0.00024
Al2 0.00136 0.00062 0.00004
Al3 0.00006 -0.00073 -0.00085
Al4 -0.00237 -0.04553 0.00878
Al5 -0.00088 0.00192 -0.00080
Al6 -0.00067 -0.00145 0.00130
Al7 0.00320 -0.00009 0.00313
Al8 -0.00001 0.00175 0.00027
Al9 0.00016 -0.01272 0.00203
Al10 0.00133 -0.00011 0.00199
Bi1 0.00401 -0.00019 -0.00337
Bi2 -0.00080 0.00303 -0.00167
Bi3 0.00116 0.00230 -0.00711
Bi4 0.00145 -0.00453 0.00397
Cl1 -0.00157 0.00121 -0.00240
Cl2 0.00096 -0.00252 -0.00022
Cl3 0.00126 -0.00217 -0.00019
Cl4 -0.00154 0.00055 0.00160
Cl5 0.02070 0.10993 -0.01565
Cl6 -0.00016 -0.00015 -0.00117
Cl7 -0.00075 0.00408 0.00005
Cl8 0.00001 -0.00221 -0.00028
Cl9 -0.00108 -0.00237 -0.00017
Cl10 -0.00123 0.00024 0.00064
Cl11 -0.00063 0.00158 0.00003
Cl12 0.00034 -0.00017 0.00145
Cl13 -0.01536 -0.01417 0.00753
Cl14 0.00109 -0.00286 0.00046
Cl15 0.00018 -0.00167 -0.00048
Cl16 -0.00034 -0.00007 0.00020
Cl17 -0.00118 0.00118 0.00115
Cl18 0.00116 -0.00186 -0.00089
Cl19 0.00007 0.00035 0.00099
Cl20 -0.00052 0.00020 -0.00112
Cl21 0.00063 -0.00066 -0.00019
Cl22 -0.00084 0.00091 0.00018
Cl23 -0.00085 -0.00048 0.00069
Cl24 0.00030 -0.00049 -0.00076
Cl25 0.00004 -0.00056 0.00016
Cl26 -0.00027 0.00068 -0.00094
Cl27 0.01704 -0.00843 0.00288
Cl28 -0.01053 -0.00719 0.00060
Cl29 -0.00072 0.00022 0.00027
Cl30 0.00212 -0.00033 -0.00062
Cl31 -0.00096 0.00038 0.00028
Cl32 -0.00173 0.00065 0.00250
Cl33 0.00149 0.00003 -0.00046
Cl34 -0.00099 0.00078 -0.00059
Cl35 -0.00064 0.00090 -0.00018
Cl36 -0.00297 -0.01557 -0.01100
Cl37 -0.00139 -0.00639 0.01380
Cl38 0.00026 -0.00101 -0.00014
Cl39 -0.00028 -0.00097 0.00002
Cl40 -0.00973 0.00039 -0.00621
Cl41 -0.00096 0.00168 0.00038
Cl42 0.00055 -0.00021 -0.00015

Cl5 moved by 0.00019 0.00088 0.01497
Al1 0.00115 0.00138 -0.00001
Al2 0.00159 0.00006 -0.00066
Al3 0.00061 -0.00003 -0.00091
Al4 -0.00051 -0.01076 0.00981
Al5 -0.00079 0.00039 -0.00026
Al6 -0.00057 -0.00034 -0.00002
Al7 -0.00296 0.00038 0.00046
Al8 -0.00087 0.00027 0.00054
Al9 0.00634 -0.00114 0.00777
Al10 0.00150 -0.00001 0.00138
Bi1 -0.00304 -0.00029 -0.00261
Bi2 -0.00119 0.00278 -0.00004
Bi3 -0.00021 0.00414 -0.00237
Bi4 0.00096 -0.00365 0.00258
Cl1 0.00216 0.00099 0.00155
Cl2 0.00061 -0.00098 -0.00072
Cl3 0.00166 -0.00170 -0.00032
Cl4 -0.00129 0.00029 0.00120
Cl5 -0.00569 0.01182 -0.05376
Cl6 0.00036 -0.00108 -0.00194
Cl7 -0.00058 0.00368 0.00073
Cl8 -0.00003 -0.00200 -0.00013
Cl9 -0.00124 -0.00229 -0.00017
Cl10 -0.00129 0.00036 0.00073
Cl11 -0.00080 0.00125 0.00019
Cl12 -0.00005 -0.00050 0.00076
Cl13 -0.00282 -0.00247 -0.00009
Cl14 0.00091 -0.00154 -0.00129
Cl15 0.00142 -0.00060 -0.00053
Cl16 -0.00045 0.00007 0.00027
Cl17 -0.00083 0.00190 0.00101
Cl18 0.00100 -0.00051 0.00012
Cl19 0.00000 0.00050 0.00097
Cl20 0.00006 -0.00036 -0.00010
Cl21 0.00054 -0.00093 -0.00002
Cl22 -0.00096 0.00092 0.00002
Cl23 -0.00082 0.00045 0.00048
Cl24 0.00045 -0.00023 -0.00057
Cl25 0.00017 0.00036 -0.00027
Cl26 -0.00010 -0.00016 -0.00044
Cl27 0.00507 -0.00499 -0.00281
Cl28 -0.00051 -0.00033 -0.00088
Cl29 -0.00056 0.00073 0.00029
Cl30 0.00224 -0.00028 -0.00062
Cl31 -0.00093 0.00058 0.00062
Cl32 -0.01153 -0.00066 0.00942
Cl33 0.00127 -0.00051 -0.00038
Cl34 -0.00069 0.00076 0.00002
Cl35 -0.00011 0.00117 0.00009
Cl36 0.00286 0.00964 0.00346
Cl37 -0.00212 -0.01136 0.01621
Cl38 0.00017 -0.00103 0.00011
Cl39 -0.00092 0.00031 0.00173
Cl40 0.01154 0.00442 0.00868
Cl41 -0.00093 0.00141 0.00052
Cl42 0.00074 -0.00029 0.00022

Cl5 moved by -0.00019 -0.00088 -0.01497
Al1 0.00008 0.00104 0.00048
Al2 -0.00002 -0.00053 -0.00061
Al3 0.00124 -0.00033 0.00118
Al4 -0.00254 0.01019 -0.01167
Al5 0.00007 0.00054 -0.00156
Al6 -0.00067 -0.00050 0.00163
Al7 0.00087 -0.00050 -0.00070
Al8 -0.00037 -0.00008 -0.00023
Al9 -0.00481 0.00220 -0.00795
Al10 0.00212 -0.00018 0.00363
Bi1 0.00346 0.00018 -0.00489
Bi2 -0.00044 -0.00576 0.00192
Bi3 -0.00048 -0.00135 0.00117
Bi4 0.00138 -0.00360 0.00507
Cl1 -0.00273 -0.00028 -0.00267
Cl2 0.00025 -0.00034 -0.00018
Cl3 0.00225 -0.00134 -0.00041
Cl4 -0.00202 0.00075 -0.00042
Cl5 0.00385 -0.01142 0.05504
Cl6 0.00084 -0.00088 -0.00018
Cl7 -0.00069 0.00392 0.00039
Cl8 -0.00002 -0.00188 -0.00099
Cl9 0.00048 0.00105 -0.00059
Cl10 -0.00138 0.00052 0.00091
Cl11 -0.00081 0.00133 -0.00010
Cl12 -0.00068 -0.00070 -0.00039
Cl13 0.00240 0.00307 0.00035
Cl14 0.00102 -0.00103 0.00015
Cl15 0.00067 -0.00073 -0.00033
Cl16 -0.00027 0.00035 0.00067
Cl17 -0.00109 0.00129 0.00127
Cl18 0.00105 -0.00124 0.00035
Cl19 0.00006 0.00074 0.00006
Cl20 -0.00016 -0.00014 -0.00067
Cl21 0.00054 -0.00080 -0.00037
Cl22 -0.00145 0.00071 -0.00089
Cl23 -0.00005 0.00145 0.00027
Cl24 0.00039 -0.00019 -0.00065
Cl25 0.00003 0.00052 0.00039
Cl26 -0.00010 0.00008 -0.00124
Cl27 -0.00403 0.00326 0.00220
Cl28 0.00116 0.00150 0.00192
Cl29 -0.00007 0.00123 0.00016
Cl30 0.00120 -0.00059 -0.00142
Cl31 -0.00091 0.00057 -0.00013
Cl32 0.01184 -0.00243 -0.00977
Cl33 0.00106 -0.00038 -0.00038
Cl34 -0.00054 0.00037 -0.00127
Cl35 -0.00011 0.00128 0.00033
Cl36 -0.00137 -0.01029 -0.00471
Cl37 0.00090 0.01346 -0.01527
Cl38 0.00029 -0.00083 -0.00052
Cl39 0.00151 -0.00221 -0.00142
Cl40 -0.01265 -0.00198 -0.00644
Cl41 -0.00125 0.00141 0.00023
Cl42 0.00069 -0.00053 -0.00071

Cl6 moved by 0.01500 0.00004 0.00001
Al1 0.00173 0.00056 -0.00015
Al2 -0.00006 0.00022 -0.00067
Al3 -0.00005 -0.00015 -0.00045
Al4 -0.00752 -0.00060 -0.00097
Al5 -0.00258 -0.00120 -0.00077
Al6 -0.00154 -0.00029 0.00112
Al7 -0.00235 0.00121 0.00044
Al8 -0.00059 -0.00001 0.00050
Al9 0.05071 -0.00036 -0.00494
Al10 0.00260 -0.00021 0.00201
Bi1 0.00928 -0.00240 -0.01414
Bi2 -0.00086 -0.00193 0.00215
Bi3 0.00223 0.00430 -0.00595
Bi4 0.00184 -0.00066 0.00094
Cl1 0.00063 -0.00017 -0.00171
Cl2 0.00046 -0.00029 -0.00089
Cl3 0.00091 -0.00075 -0.00105
Cl4 -0.00135 0.00066 0.00106
Cl5 0.00109 0.00059 0.00037
Cl6 -0.09977 0.00549 0.00330
Cl7 -0.00004 0.00323 0.00941
Cl8 -0.00024 -0.00168 -0.00035
Cl9 -0.00034 -0.00071 -0.00039
Cl10 -0.00065 0.00064 0.00106
Cl11 -0.00023 0.00137 0.00004
Cl12 0.00015 -0.00026 0.00149
Cl13 0.00975 -0.01195 0.00592
Cl14 0.00210 -0.00041 -0.00130
Cl15 0.00157 -0.00085 -0.00049
Cl16 -0.00080 0.00023 0.00040
Cl17 0.00010 0.00331 0.00070
Cl18 0.00175 -0.00075 0.00014
Cl19 0.00018 0.00046 0.00077
Cl20 0.00013 -0.00055 -0.00023
Cl21 0.00004 -0.00182 0.00010
Cl22 -0.00140 0.00075 -0.00060
Cl23 -0.00140 -0.00014 0.00055
Cl24 0.00031 -0.00028 -0.00069
Cl25 0.00038 0.00074 -0.00014
Cl26 -0.00026 -0.00076 0.00165
Cl27 0.01208 0.00696 -0.00250
Cl28 0.00288 -0.00009 0.00039
Cl29 -0.00004 0.00095 0.00021
Cl30 0.00148 -0.00040 -0.00111
Cl31 -0.00113 0.00069 0.00057
Cl32 0.01154 0.00084 0.01676
Cl33 0.00188 -0.00039 -0.00040
Cl34 -0.00029 0.00072 0.00044
Cl35 -0.00019 -0.00054 -0.00029
Cl36 0.00196 -0.00041 -0.00052
Cl37 -0.00017 0.00099 0.00000
Cl38 0.00048 -0.00112 -0.00021
Cl39 0.00008 0.00048 0.00182
Cl40 0.00418 -0.00421 -0.01394
Cl41 -0.00170 0.00132 0.00040
Cl42 0.00109 -0.00038 0.00011

Cl6 moved by -0.01500 -0.00004 -0.00001
Al1 -0.00049 0.00185 0.00061
Al2 0.00164 -0.00068 -0.00059
Al3 0.00190 -0.00020 0.00073
Al4 0.00437 0.00009 -0.00111
Al5 0.00184 0.00214 -0.00106
Al6 0.00028 -0.00054 0.00046
Al7 0.00024 -0.00134 -0.00071
Al8 -0.00065 0.00019 -0.00020
Al9 -0.04385 0.00149 0.00439
Al10 0.00104 0.00002 0.00300
Bi1 -0.00896 0.00238 0.00688
Bi2 -0.00077 -0.00103 -0.00023
Bi3 -0.00291 -0.00153 0.00475
Bi4 0.00051 -0.00651 0.00668
Cl1 -0.00131 0.00087 0.00059
Cl2 0.00041 -0.00102 -0.00001
Cl3 0.00301 -0.00228 0.00031
Cl4 -0.00196 0.00040 -0.00032
Cl5 -0.00261 -0.00002 0.00094
Cl6 0.09477 -0.00753 -0.00555
Cl7 -0.00123 0.00436 -0.00810
Cl8 0.00018 -0.00220 -0.00076
Cl9 -0.00044 -0.00056 -0.00037
Cl10 -0.00200 0.00024 0.00057
Cl11 -0.00137 0.00119 0.00005
Cl12 -0.00089 -0.00094 -0.00112
Cl13 -0.01002 0.01224 -0.00555
Cl14 -0.00017 -0.00213 0.00014
Cl15 0.00053 -0.00047 -0.00037
Cl16 0.00007 0.00019 0.00054
Cl17 -0.00200 -0.00010 0.00155
Cl18 0.00029 -0.00099 0.00033
Cl19 -0.00012 0.00078 0.00026
Cl20 -0.00022 0.00005 -0.00053
Cl21 0.00104 0.00008 -0.00049
Cl22 -0.00101 0.00088 -0.00029
Cl23 0.00053 0.00204 0.00020
Cl24 0.00054 -0.00014 -0.00053
Cl25 -0.00017 0.00015 0.00026
Cl26 0.00007 0.00065 -0.00333
Cl27 -0.01099 -0.00837 0.00175
Cl28 -0.00226 0.00132 0.00064
Cl29 -0.00059 0.00101 0.00023
Cl30 0.00197 -0.00046 -0.00093
Cl31 -0.00072 0.00046 -0.00008
Cl32 -0.01077 -0.00388 -0.01692
Cl33 0.00045 -0.00051 -0.00035
Cl34 -0.00093 0.00040 -0.00168
Cl35 -0.00001 0.00297 0.00070
Cl36 -0.00047 -0.00040 -0.00074
Cl37 -0.00110 0.00080 0.00132
Cl38 -0.00002 -0.00074 -0.00020
Cl39 0.00039 -0.00240 -0.00157
Cl40 -0.00491 0.00665 0.01607
Cl41 -0.00048 0.00150 0.00034
Cl42 0.00034 -0.00044 -0.00058

Cl6 moved by 0.00379 0.01451 -0.00001
Al1 0.00079 0.00076 -0.00054
Al2 0.00038 -0.00029 -0.00069
Al3 0.00077 0.00007 -0.00035
Al4 -0.00653 0.00042 -0.00079
Al5 -0.00173 -0.00066 -0.00023
Al6 -0.00106 -0.00006 -0.00007
Al7 -0.00114 0.00004 -0.00015
Al8 -0.00068 -0.00122 0.00077
Al9 0.00433 0.01006 0.00017
Al10 0.00238 -0.00022 0.00214
Bi1 0.00317 0.01172 0.01311
Bi2 -0.00090 -0.00240 0.00242
Bi3 -0.00018 0.00506 -0.00088
Bi4 0.00122 0.00115 0.00254
Cl1 -0.00019 0.00023 -0.00038
Cl2 0.00043 -0.00042 -0.00082
Cl3 0.00214 -0.00001 -0.00188
Cl4 -0.00141 0.00043 0.00059
Cl5 0.00005 -0.00056 0.00054
Cl6 -0.01769 -0.04068 -0.02947
Cl7 -0.00024 0.00349 0.01219
Cl8 -0.00014 -0.00166 -0.00031
Cl9 -0.00039 -0.00033 -0.00043
Cl10 -0.00090 0.00055 0.00088
Cl11 -0.00054 0.00113 0.00016
Cl12 -0.00056 -0.00058 0.00051
Cl13 -0.00796 0.00447 -0.00251
Cl14 0.00194 0.00008 -0.00160
Cl15 0.00097 -0.00029 -0.00055
Cl16 -0.00043 0.00027 0.00056
Cl17 -0.00018 0.00235 0.00112
Cl18 0.00128 -0.00078 0.00011
Cl19 0.00007 0.00063 0.00066
Cl20 0.00000 -0.00034 0.00003
Cl21 0.00017 -0.00195 0.00004
Cl22 -0.00138 0.00077 -0.00063
Cl23 -0.00070 0.00028 0.00040
Cl24 0.00054 0.00010 -0.00032
Cl25 0.00027 0.00077 -0.00029
Cl26 -0.00024 -0.00286 -0.00381
Cl27 0.01480 0.00614 -0.00259
Cl28 0.00043 0.00068 0.00031
Cl29 -0.00011 0.00116 0.00018
Cl30 0.00154 -0.00041 -0.00113
Cl31 -0.00101 0.00072 0.00058
Cl32 0.00784 -0.00304 0.01000
Cl33 0.00139 -0.00067 -0.00018
Cl34 -0.00047 0.00047 -0.00021
Cl35 -0.00165 0.00716 0.00314
Cl36 0.00155 -0.00032 -0.00027
Cl37 -0.00019 0.00096 -0.00034
Cl38 0.00030 -0.00098 -0.00011
Cl39 0.00135 -0.00047 -0.00030
Cl40 -0.00125 -0.00173 -0.00185
Cl41 -0.00135 0.00128 0.00047
Cl42 0.00110 -0.00045 0.00007

Cl6 moved by -0.00379 -0.01451 0.00001
Al1 0.00044 0.00164 0.00101
Al2 0.00121 -0.00018 -0.00058
Al3 0.00108 -0.00041 0.00063
Al4 0.00335 -0.00091 -0.00130
Al5 0.00101 0.00158 -0.00161
Al6 -0.00018 -0.00078 0.00166
Al7 -0.00096 -0.00017 -0.00010
Al8 -0.00056 0.00139 -0.00046
Al9 -0.00306 -0.00896 -0.00043
Al10 0.00124 0.00003 0.00287
Bi1 -0.00284 -0.01174 -0.02089
Bi2 -0.00074 -0.00056 -0.00050
Bi3 -0.00050 -0.00228 -0.00027
Bi4 0.00112 -0.00838 0.00513
Cl1 -0.00045 0.00047 -0.00079
Cl2 0.00044 -0.00089 -0.00007
Cl3 0.00176 -0.00306 0.00120
Cl4 -0.00190 0.00062 0.00015
Cl5 -0.00158 0.00112 0.00078
Cl6 0.01856 0.03834 0.02743
Cl7 -0.00103 0.00409 -0.01107
Cl8 0.00008 -0.00222 -0.00081
Cl9 -0.00038 -0.00093 -0.00033
Cl10 -0.00177 0.00033 0.00076
Cl11 -0.00107 0.00144 -0.00007
Cl12 -0.00018 -0.00063 -0.00015
Cl13 0.00761 -0.00389 0.00280
Cl14 0.00000 -0.00262 0.00044
Cl15 0.00112 -0.00103 -0.00030
Cl16 -0.00029 0.00016 0.00038
Cl17 -0.00175 0.00083 0.00111
Cl18 0.00077 -0.00096 0.00037
Cl19 -0.00001 0.00062 0.00036
Cl20 -0.00010 -0.00015 -0.00080
Cl21 0.00092 0.00022 -0.00043
Cl22 -0.00103 0.00086 -0.00024
Cl23 -0.00016 0.00163 0.00035
Cl24 0.00030 -0.00051 -0.00090
Cl25 -0.00007 0.00012 0.00041
Cl26 0.00003 0.00280 0.00208
Cl27 -0.01355 -0.00758 0.00183
Cl28 0.00026 0.00051 0.00073
Cl29 -0.00052 0.00081 0.00026
Cl30 0.00191 -0.00046 -0.00091
Cl31 -0.00084 0.00043 -0.00010
Cl32 -0.00723 -0.00016 -0.01046
Cl33 0.00094 -0.00023 -0.00057
Cl34 -0.00076 0.00065 -0.00105
Cl35 0.00136 -0.00451 -0.00260
Cl36 -0.00006 -0.00048 -0.00098
Cl37 -0.00107 0.00082 0.00166
Cl38 0.00016 -0.00087 -0.00030
Cl39 -0.00084 -0.00141 0.00063
Cl40 0.00034 0.00427 0.00432
Cl41 -0.00082 0.00154 0.00027
Cl42 0.00032 -0.00037 -0.00055

Cl6 moved by 0.00019 0.00088 0.01497
Al1 0.00105 0.00296 -0.00125
Al2 0.00070 -0.00026 -0.00089
Al3 0.00028 0.00006 -0.00190
Al4 -0.00205 -0.00054 0.00056
Al5 -0.00230 -0.00067 0.00092
Al6 -0.00195 -0.00019 -0.00168
Al7 0.00014 -0.00021 -0.00070
Al8 -0.00106 -0.00188 0.00177
Al9 -0.01750 0.00239 0.01441
Al10 0.00281 0.00050 0.00097
Bi1 -0.00129 0.01949 0.04694
Bi2 -0.00080 -0.00244 0.00195
Bi3 -0.00177 0.00670 -0.00681
Bi4 0.00136 0.00406 -0.00154
Cl1 -0.00081 0.00056 0.00085
Cl2 0.00072 -0.00047 -0.00139
Cl3 0.00168 -0.00471 0.00186
Cl4 -0.00079 0.00059 0.00143
Cl5 -0.00031 0.00024 -0.00024
Cl6 0.00441 -0.03328 -0.10324
Cl7 -0.00008 0.00208 0.02119
Cl8 -0.00019 -0.00216 0.00080
Cl9 -0.00064 -0.00020 -0.00039
Cl10 -0.00074 0.00052 0.00074
Cl11 -0.00028 0.00117 0.00043
Cl12 -0.00022 -0.00019 0.00181
Cl13 0.00366 -0.00410 -0.00011
Cl14 0.00104 -0.00077 -0.00134
Cl15 0.00079 -0.00027 -0.00058
Cl16 -0.00045 0.00015 0.00014
Cl17 0.00109 0.00550 -0.00193
Cl18 0.00102 -0.00080 -0.00023
Cl19 0.00009 0.00057 0.00115
Cl20 -0.00005 -0.00038 0.00048
Cl21 -0.00027 -0.00304 0.00044
Cl22 -0.00132 0.00071 -0.00026
Cl23 -0.00094 -0.00053 0.00056
Cl24 0.00040 0.00001 -0.00021
Cl25 0.00048 0.00109 -0.00098
Cl26 0.00064 -0.00281 0.00334
Cl27 0.00077 -0.00099 -0.00159
Cl28 0.00003 0.00039 0.00014
Cl29 -0.00020 0.00108 0.00024
Cl30 0.00150 -0.00048 -0.00091
Cl31 -0.00108 0.00056 0.00117
Cl32 0.01729 0.00095 0.01701
Cl33 0.00160 -0.00066 0.00017
Cl34 0.00020 0.00071 0.00139
Cl35 -0.00128 0.00630 0.00134
Cl36 0.00094 -0.00039 -0.00082
Cl37 -0.00053 0.00096 -0.00041
Cl38 0.00035 -0.00089 0.00041
Cl39 0.00296 -0.00098 -0.00214
Cl40 -0.00896 0.00342 0.00556
Cl41 -0.00169 0.00091 0.00062
Cl42 0.00155 -0.00035 0.00076

Cl6 moved by -0.00019 -0.00088 -0.01497
Al1 0.00016 -0.00053 0.00174
Al2 0.00088 -0.00021 -0.00039
Al3 0.00158 -0.00040 0.00219
Al4 -0.00101 0.00002 -0.00265
Al5 0.00160 0.00159 -0.00276
Al6 0.00072 -0.00066 0.00330
Al7 -0.00223 0.00007 0.00047
Al8 -0.00017 0.00204 -0.00145
Al9 0.01876 -0.00125 -0.01450
Al10 0.00080 -0.00069 0.00404
Bi1 0.00118 -0.02121 -0.05764
Bi2 -0.00084 -0.00049 -0.00008
Bi3 0.00104 -0.00390 0.00570
Bi4 0.00097 -0.01142 0.00920
Cl1 0.00014 0.00014 -0.00202
Cl2 0.00014 -0.00084 0.00050
Cl3 0.00223 0.00159 -0.00254
Cl4 -0.00253 0.00046 -0.00071
Cl5 -0.00124 0.00034 0.00155
Cl6 -0.00305 0.03287 0.10437
Cl7 -0.00119 0.00554 -0.02048
Cl8 0.00013 -0.00173 -0.00193
Cl9 -0.00013 -0.00107 -0.00037
Cl10 -0.00193 0.00036 0.00090
Cl11 -0.00133 0.00140 -0.00034
Cl12 -0.00051 -0.00103 -0.00147
Cl13 -0.00418 0.00478 0.00028
Cl14 0.00088 -0.00180 0.00022
Cl15 0.00130 -0.00105 -0.00028
Cl16 -0.00028 0.00027 0.00079
Cl17 -0.00304 -0.00237 0.00427
Cl18 0.00103 -0.00094 0.00071
Cl19 -0.00003 0.00067 -0.00013
Cl20 -0.00005 -0.00011 -0.00125
Cl21 0.00137 0.00134 -0.00084
Cl22 -0.00108 0.00092 -0.00061
Cl23 0.00009 0.00243 0.00018
Cl24 0.00044 -0.00042 -0.00102
Cl25 -0.00028 -0.00021 0.00111
Cl26 -0.00087 0.00278 -0.00516
Cl27 -0.00002 -0.00070 0.00093
Cl28 0.00066 0.00080 0.00090
Cl29 -0.00043 0.00089 0.00021
Cl30 0.00195 -0.00039 -0.00112
Cl31 -0.00076 0.00059 -0.00069
Cl32 -0.01629 -0.00397 -0.01728
Cl33 0.00072 -0.00024 -0.00092
Cl34 -0.00144 0.00041 -0.00267
Cl35 0.00104 -0.00374 -0.00092
Cl36 0.00054 -0.00042 -0.00046
Cl37 -0.00075 0.00081 0.00175
Cl38 0.00011 -0.00096 -0.00082
Cl39 -0.00246 -0.00087 0.00252
Cl40 0.00827 -0.00096 -0.00325
Cl41 -0.00047 0.00191 0.00013
Cl42 -0.00014 -0.00047 -0.00125

Cl7 moved by 0.01500 0.00004 0.00001
Al1 0.00071 0.00121 0.00017
Al2 -0.00052 -0.00036 -0.00072
Al3 -0.00034 -0.00031 -0.00007
Al4 -0.00170 -0.00028 -0.00105
Al5 -0.00053 0.00019 -0.00035
Al6 -0.00088 -0.00022 0.00019
Al7 -0.00109 -0.00004 -0.00026
Al8 -0.00060 0.00003 0.00025
Al9 0.00039 0.00039 -0.00044
Al10 0.00174 -0.00024 0.00251
Bi1 0.00600 0.00144 -0.00083
Bi2 -0.00066 -0.00074 0.00092
Bi3 -0.00001 0.00165 -0.00019
Bi4 0.00629 -0.00087 0.00379
Cl1 -0.00030 0.00032 -0.00050
Cl2 0.00043 -0.00053 -0.00054
Cl3 0.00185 -0.00157 -0.00035
Cl4 -0.00130 0.00044 0.00014
Cl5 -0.00053 0.00034 0.00071
Cl6 0.00117 -0.00074 -0.00057
Cl7 -0.01439 0.00328 0.00082
Cl8 0.00003 -0.00173 -0.00046
Cl9 0.00273 -0.00307 0.00027
Cl10 0.00128 0.00221 -0.00007
Cl11 0.00058 0.00136 0.00101
Cl12 0.00365 -0.00123 -0.00289
Cl13 -0.00017 0.00021 0.00012
Cl14 0.00098 -0.00130 -0.00058
Cl15 0.00107 -0.00067 -0.00042
Cl16 -0.00041 0.00022 0.00043
Cl17 -0.00095 0.00129 0.00083
Cl18 0.00119 -0.00099 0.00021
Cl19 0.00017 0.00061 0.00054
Cl20 -0.00004 -0.00026 -0.00020
Cl21 0.00108 -0.00050 -0.00028
Cl22 -0.00113 0.00080 -0.00048
Cl23 -0.00050 0.00087 0.00040
Cl24 0.00040 -0.00021 -0.00062
Cl25 0.00011 0.00047 -0.00003
Cl26 -0.00057 -0.00018 -0.00110
Cl27 0.00054 -0.00069 -0.00033
Cl28 0.00037 0.00060 0.00054
Cl29 0.00010 0.00085 0.00025
Cl30 0.00173 -0.00039 -0.00099
Cl31 -0.00094 0.00064 0.00021
Cl32 0.00037 -0.00155 -0.00015
Cl33 0.00134 -0.00042 -0.00046
Cl34 -0.00057 0.00015 -0.00056
Cl35 -0.00013 0.00122 0.00022
Cl36 0.00080 -0.00040 -0.00059
Cl37 -0.00061 0.00070 0.00074
Cl38 0.00012 -0.00090 -0.00016
Cl39 -0.00137 -0.00125 -0.00189
Cl40 -0.00277 0.00105 0.00229
Cl41 -0.00360 0.00147 0.00006
Cl42 -0.00062 -0.00237 0.00053

Cl7 moved by -0.01500 -0.00004 -0.00001
Al1 0.00052 0.00120 0.00030
Al2 0.00210 -0.00010 -0.00055
Al3 0.00219 -0.00003 0.00035
Al4 -0.00145 -0.00024 -0.00104
Al5 -0.00021 0.00073 -0.00149
Al6 -0.00036 -0.00062 0.00144
Al7 -0.00102 -0.00008 0.00001
Al8 -0.00063 0.00015 0.00005
Al9 0.00080 0.00076 0.00013
Al10 0.00193 0.00004 0.00250
Bi1 -0.00561 -0.00164 -0.00705
Bi2 -0.00098 -0.00221 0.00098
Bi3 -0.00068 0.00113 -0.00098
Bi4 -0.00397 -0.00674 0.00395
Cl1 -0.00035 0.00037 -0.00068
Cl2 0.00044 -0.00078 -0.00035
Cl3 0.00206 -0.00147 -0.00038
Cl4 -0.00201 0.00061 0.00059
Cl5 -0.00099 0.00023 0.00061
Cl6 -0.00002 -0.00127 -0.00165
Cl7 0.01312 0.00500 0.00070
Cl8 -0.00010 -0.00216 -0.00066
Cl9 -0.00340 0.00171 -0.00099
Cl10 -0.00401 -0.00141 0.00174
Cl11 -0.00223 0.00121 -0.00096
Cl12 -0.00426 0.00000 0.00314
Cl13 -0.00026 0.00036 0.00016
Cl14 0.00095 -0.00126 -0.00056
Cl15 0.00103 -0.00065 -0.00044
Cl16 -0.00032 0.00020 0.00051
Cl17 -0.00097 0.00193 0.00146
Cl18 0.00087 -0.00075 0.00027
Cl19 -0.00011 0.00063 0.00048
Cl20 -0.00005 -0.00024 -0.00058
Cl21 -0.00003 -0.00134 -0.00010
Cl22 -0.00127 0.00082 -0.00039
Cl23 -0.00037 0.00103 0.00035
Cl24 0.00044 -0.00021 -0.00060
Cl25 0.00009 0.00042 0.00016
Cl26 0.00037 0.00010 -0.00058
Cl27 0.00038 -0.00092 -0.00036
Cl28 0.00032 0.00059 0.00050
Cl29 -0.00073 0.00110 0.00019
Cl30 0.00171 -0.00047 -0.00105
Cl31 -0.00091 0.00051 0.00027
Cl32 0.00019 -0.00158 -0.00035
Cl33 0.00100 -0.00048 -0.00030
Cl34 -0.00065 0.00099 -0.00069
Cl35 -0.00009 0.00123 0.00020
Cl36 0.00069 -0.00041 -0.00067
Cl37 -0.00066 0.00108 0.00060
Cl38 0.00034 -0.00096 -0.00025
Cl39 0.00187 -0.00061 0.00231
Cl40 0.00188 0.00147 0.00014
Cl41 0.00141 0.00138 0.00067
Cl42 0.00202 0.00161 -0.00104

Cl7 moved by 0.00379 0.01451 -0.00001
Al1 0.00018 0.00016 0.00092
Al2 0.00080 -0.00058 -0.00195
Al3 0.00132 0.00006 -0.00018
Al4 -0.00138 -0.00008 -0.00080
Al5 -0.00146 -0.00059 0.00093
Al6 0.00071 0.00157 0.00235
Al7 -0.00098 -0.00012 0.00081
Al8 -0.00063 -0.00039 0.00130
Al9 0.00093 0.00103 0.00057
Al10 -0.00581 -0.00272 0.00277
Bi1 0.00363 0.01741 0.02453
Bi2 -0.00181 -0.00426 0.00028
Bi3 -0.00078 0.00102 -0.00105
Bi4 0.00250 0.04325 -0.00737
Cl1 -0.00053 0.00015 -0.00095
Cl2 0.00058 -0.00026 -0.00111
Cl3 0.00212 -0.00137 -0.00052
Cl4 -0.00164 0.00057 0.00058
Cl5 -0.00079 0.00004 0.00056
Cl6 0.00014 -0.00114 -0.00272
Cl7 -0.00458 -0.07556 -0.01118
Cl8 0.00151 0.00098 -0.00033
Cl9 -0.00330 0.00144 -0.00051
Cl10 0.00265 0.00219 0.00007
Cl11 -0.00016 0.00040 0.00048
Cl12 -0.00042 -0.00080 -0.00007
Cl13 -0.00026 0.00026 0.00008
Cl14 0.00093 -0.00103 -0.00042
Cl15 0.00108 -0.00044 -0.00064
Cl16 -0.00033 0.00028 -0.00009
Cl17 -0.00095 -0.00045 -0.00103
Cl18 0.00109 -0.00087 -0.00024
Cl19 -0.00013 0.00113 0.00103
Cl20 -0.00017 -0.00027 -0.00108
Cl21 0.00668 0.01841 -0.00353
Cl22 -0.00071 0.00128 0.00005
Cl23 -0.00021 0.00128 0.00025
Cl24 0.00051 -0.00023 -0.00117
Cl25 0.00011 0.00092 -0.00038
Cl26 -0.00006 -0.00118 0.00509
Cl27 0.00041 -0.00107 -0.00041
Cl28 0.00025 0.00058 0.00040
Cl29 -0.00017 0.00245 0.00019
Cl30 0.00296 0.00014 0.00033
Cl31 -0.00036 0.00150 -0.00083
Cl32 0.00019 -0.00170 -0.00059
Cl33 0.00075 -0.00134 -0.00047
Cl34 -0.00168 -0.00245 -0.00361
Cl35 -0.00008 0.00135 0.00003
Cl36 0.00059 -0.00046 -0.00090
Cl37 -0.00072 0.00128 0.00061
Cl38 0.00015 -0.00126 0.00032
Cl39 0.00043 -0.00095 -0.00090
Cl40 -0.00131 0.00126 0.00083
Cl41 0.00241 0.00098 0.00101
Cl42 -0.00420 -0.00186 -0.00141

Cl7 moved by -0.00379 -0.01451 0.00001
Al1 0.00104 0.00223 -0.00040
Al2 0.00080 0.00009 0.00067
Al3 0.00055 -0.00042 0.00047
Al4 -0.00175 -0.00042 -0.00130
Al5 0.00073 0.00144 -0.00280
Al6 -0.00194 -0.00240 -0.00072
Al7 -0.00112 0.00000 -0.00104
Al8 -0.00060 0.00056 -0.00099
Al9 0.00031 0.00014 -0.00084
Al10 0.00932 0.00255 0.00224
Bi1 -0.00326 -0.01766 -0.03168
Bi2 0.00015 0.00132 0.00159
Bi3 0.00008 0.00172 -0.00011
Bi4 -0.00024 -0.04757 0.01404
Cl1 -0.00012 0.00053 -0.00024
Cl2 0.00028 -0.00104 0.00021
Cl3 0.00179 -0.00165 -0.00022
Cl4 -0.00168 0.00049 0.00016
Cl5 -0.00073 0.00053 0.00075
Cl6 0.00095 -0.00093 0.00037
Cl7 0.00363 0.08019 0.01305
Cl8 -0.00155 -0.00489 -0.00087
Cl9 0.00255 -0.00270 -0.00024
Cl10 -0.00543 -0.00136 0.00163
Cl11 -0.00145 0.00217 -0.00040
Cl12 -0.00035 -0.00041 0.00045
Cl13 -0.00018 0.00033 0.00019
Cl14 0.00100 -0.00153 -0.00072
Cl15 0.00102 -0.00088 -0.00022
Cl16 -0.00040 0.00014 0.00102
Cl17 -0.00098 0.00364 0.00340
Cl18 0.00097 -0.00086 0.00074
Cl19 0.00018 0.00012 -0.00001
Cl20 0.00007 -0.00023 0.00030
Cl21 -0.00548 -0.01975 0.00308
Cl22 -0.00169 0.00035 -0.00092
Cl23 -0.00064 0.00063 0.00049
Cl24 0.00033 -0.00019 -0.00007
Cl25 0.00009 -0.00003 0.00051
Cl26 -0.00016 0.00116 -0.00666
Cl27 0.00049 -0.00056 -0.00028
Cl28 0.00044 0.00060 0.00063
Cl29 -0.00046 -0.00049 0.00026
Cl30 0.00051 -0.00101 -0.00235
Cl31 -0.00147 -0.00036 0.00129
Cl32 0.00036 -0.00144 0.00006
Cl33 0.00157 0.00044 -0.00029
Cl34 0.00044 0.00352 0.00231
Cl35 -0.00014 0.00110 0.00039
Cl36 0.00090 -0.00035 -0.00037
Cl37 -0.00056 0.00049 0.00073
Cl38 0.00031 -0.00059 -0.00073
Cl39 0.00016 -0.00086 0.00124
Cl40 0.00039 0.00124 0.00154
Cl41 -0.00456 0.00182 -0.00026
Cl42 0.00555 0.00101 0.00092

Cl7 moved by 0.00019 0.00088 0.01497
Al1 0.00081 0.00187 -0.00316
Al2 0.00089 -0.00011 0.00173
Al3 0.00099 -0.00054 0.00057
Al4 -0.00252 -0.00118 -0.00081
Al5 0.00245 0.00357 0.00013
Al6 -0.00272 0.00028 -0.00300
Al7 -0.00061 -0.00003 -0.00253
Al8 -0.00071 0.00009 -0.00163
Al9 -0.00865 0.00054 -0.00215
Al10 0.00632 0.00061 0.00279
Bi1 0.00087 0.00611 0.04474
Bi2 -0.00005 -0.00197 0.00405
Bi3 -0.00115 0.00279 -0.00715
Bi4 0.00269 0.00964 0.01130
Cl1 -0.00020 0.00028 0.00100
Cl2 0.00016 -0.00138 0.00052
Cl3 0.00213 -0.00196 0.00019
Cl4 -0.00116 0.00103 0.00194
Cl5 -0.00029 0.00068 0.00079
Cl6 0.00935 0.00886 0.01921
Cl7 -0.00076 -0.01409 -0.07553
Cl8 -0.00074 -0.00139 0.00141
Cl9 0.00064 -0.00115 -0.00059
Cl10 -0.00237 -0.00052 -0.00082
Cl11 0.00152 0.00140 0.00108
Cl12 -0.00471 0.00050 0.00386
Cl13 0.00033 -0.00098 0.00266
Cl14 0.00114 -0.00099 -0.00153
Cl15 0.00080 -0.00068 -0.00005
Cl16 -0.00026 0.00033 0.00140
Cl17 -0.00318 -0.00287 0.00101
Cl18 0.00054 -0.00152 -0.00076
Cl19 0.00000 0.00073 -0.00010
Cl20 0.00013 -0.00059 0.00102
Cl21 -0.00299 -0.01205 0.00244
Cl22 -0.00178 0.00042 -0.00126
Cl23 -0.00084 0.00031 0.00078
Cl24 0.00062 0.00003 0.00067
Cl25 -0.00026 0.00008 0.00027
Cl26 -0.00004 0.00593 -0.00871
Cl27 0.00197 0.00021 -0.00037
Cl28 0.00007 0.00067 0.00092
Cl29 -0.00043 0.00078 -0.00005
Cl30 0.00086 -0.00089 -0.00244
Cl31 -0.00129 0.00059 0.00162
Cl32 0.00210 -0.00225 0.00309
Cl33 0.00139 -0.00073 0.00011
Cl34 0.00026 -0.00172 0.00097
Cl35 -0.00045 0.00171 0.00049
Cl36 0.00103 -0.00014 0.00004
Cl37 -0.00050 0.00153 -0.00043
Cl38 0.00026 -0.00069 -0.00134
Cl39 -0.00581 -0.00319 0.00012
Cl40 0.00390 0.00158 0.00020
Cl41 -0.00346 0.00116 0.00048
Cl42 0.00370 -0.00072 0.00078

Cl7 moved by -0.00019 -0.00088 -0.01497
Al1 0.00043 0.00055 0.00358
Al2 0.00069 -0.00034 -0.00299
Al3 0.00085 0.00020 -0.00032
Al4 -0.00064 0.00065 -0.00126
Al5 -0.00316 -0.00262 -0.00193
Al6 0.00150 -0.00113 0.00454
Al7 -0.00148 -0.00011 0.00226
Al8 -0.00052 0.00007 0.00192
Al9 0.00964 0.00062 0.00186
Al10 -0.00261 -0.00078 0.00220
Bi1 -0.00037 -0.00538 -0.04869
Bi2 -0.00158 -0.00100 -0.00211
Bi3 0.00045 0.00003 0.00590
Bi4 -0.00035 -0.01680 -0.00375
Cl1 -0.00045 0.00041 -0.00216
Cl2 0.00070 0.00006 -0.00141
Cl3 0.00178 -0.00109 -0.00092
Cl4 -0.00215 0.00003 -0.00119
Cl5 -0.00123 -0.00010 0.00052
Cl6 -0.00799 -0.01062 -0.02090
Cl7 -0.00063 0.02065 0.07292
Cl8 0.00066 -0.00255 -0.00252
Cl9 -0.00143 -0.00011 -0.00018
Cl10 -0.00028 0.00140 0.00243
Cl11 -0.00317 0.00117 -0.00101
Cl12 0.00409 -0.00171 -0.00351
Cl13 -0.00074 0.00153 -0.00235
Cl14 0.00079 -0.00156 0.00037
Cl15 0.00129 -0.00064 -0.00080
Cl16 -0.00047 0.00009 -0.00045
Cl17 0.00122 0.00600 0.00130
Cl18 0.00150 -0.00023 0.00122
Cl19 0.00006 0.00051 0.00113
Cl20 -0.00023 0.00009 -0.00177
Cl21 0.00402 0.01011 -0.00281
Cl22 -0.00064 0.00120 0.00038
Cl23 -0.00004 0.00158 -0.00003
Cl24 0.00022 -0.00044 -0.00188
Cl25 0.00046 0.00081 -0.00015
Cl26 -0.00017 -0.00594 0.00698
Cl27 -0.00103 -0.00180 -0.00033
Cl28 0.00061 0.00051 0.00011
Cl29 -0.00020 0.00118 0.00049
Cl30 0.00258 0.00002 0.00038
Cl31 -0.00057 0.00055 -0.00111
Cl32 -0.00150 -0.00090 -0.00355
Cl33 0.00095 -0.00016 -0.00086
Cl34 -0.00151 0.00299 -0.00230
Cl35 0.00022 0.00076 -0.00007
Cl36 0.00046 -0.00066 -0.00130
Cl37 -0.00077 0.00026 0.00174
Cl38 0.00020 -0.00117 0.00093
Cl39 0.00622 0.00130 0.00024
Cl40 -0.00471 0.00092 0.00215
Cl41 0.00124 0.00166 0.00026
Cl42 -0.00223 -0.00009 -0.00123

Cl8 moved by 0.01500 0.00004 0.00001
Al1 0.00962 0.00128 -0.00013
Al2 0.00057 -0.00032 -0.00062
Al3 0.00059 -0.00005 0.00017
Al4 -0.00166 0.00002 -0.00119
Al5 -0.00045 0.00035 -0.00137
Al6 -0.00102 -0.00029 0.00071
Al7 -0.00169 -0.00030 -0.00007
Al8 -0.00015 -0.00088 -0.00307
Al9 0.00079 0.00051 0.00013
Al10 0.00981 -0.00294 0.00391
Bi1 0.00041 -0.00016 -0.00302
Bi2 -0.00129 -0.00237 -0.00235
Bi3 -0.00029 -0.00150 -0.00013
Bi4 0.00154 -0.00745 0.00453
Cl1 -0.00022 0.00032 -0.00056
Cl2 0.00041 -0.00084 0.00011
Cl3 -0.00002 -0.00224 0.00055
Cl4 -0.00158 0.00057 0.00037
Cl5 -0.00074 0.00024 0.00066
Cl6 0.00039 -0.00104 -0.00121
Cl7 -0.00057 0.00537 -0.00022
Cl8 -0.04500 0.00331 -0.00103
Cl9 -0.00027 -0.00032 -0.00048
Cl10 -0.00118 0.00046 0.00069
Cl11 0.00024 -0.00019 0.00036
Cl12 0.00009 -0.00035 0.00030
Cl13 -0.00026 0.00051 0.00006
Cl14 0.00098 -0.00135 0.00023
Cl15 0.00216 -0.00025 0.00003
Cl16 -0.00122 0.00032 0.00071
Cl17 -0.00095 0.00175 0.00112
Cl18 0.00114 -0.00084 0.00036
Cl19 -0.00015 0.00065 0.00048
Cl20 -0.00004 -0.00027 -0.00045
Cl21 0.00864 0.01268 -0.00479
Cl22 0.00941 -0.00876 0.00526
Cl23 0.00750 -0.00032 -0.00979
Cl24 0.00640 0.00296 0.00996
Cl25 0.00011 0.00048 0.00019
Cl26 -0.00009 0.00007 -0.00109
Cl27 0.00036 -0.00086 -0.00037
Cl28 0.00055 0.00062 0.00060
Cl29 0.00000 0.00110 0.00025
Cl30 0.00058 -0.00088 0.00004
Cl31 -0.00452 0.00012 -0.00043
Cl32 0.00036 -0.00108 -0.00059
Cl33 0.00141 -0.00052 -0.00034
Cl34 -0.00039 0.00058 -0.00036
Cl35 0.00010 0.00166 0.00037
Cl36 0.00094 -0.00046 -0.00065
Cl37 -0.00061 0.00074 0.00087
Cl38 0.00027 -0.00092 -0.00019
Cl39 0.00027 -0.00095 0.00024
Cl40 -0.00058 0.00124 0.00109
Cl41 -0.00184 0.00109 0.00037
Cl42 0.00116 -0.00034 -0.00021

Cl8 moved by -0.01500 -0.00004 -0.00001
Al1 -0.00840 0.00133 0.00086
Al2 0.00102 -0.00015 -0.00064
Al3 0.00127 -0.00030 0.00012
Al4 -0.00148 -0.00054 -0.00090
Al5 -0.00027 0.00057 -0.00047
Al6 -0.00022 -0.00056 0.00091
Al7 -0.00041 0.00017 -0.00018
Al8 -0.00110 0.00106 0.00338
Al9 0.00034 0.00065 -0.00043
Al10 -0.00628 0.00304 0.00111
Bi1 0.00000 0.00006 -0.00450
Bi2 -0.00034 -0.00059 0.00426
Bi3 -0.00040 0.00429 -0.00107
Bi4 0.00078 0.00020 0.00314
Cl1 -0.00042 0.00037 -0.00061
Cl2 0.00046 -0.00047 -0.00101
Cl3 0.00394 -0.00084 -0.00124
Cl4 -0.00173 0.00048 0.00037
Cl5 -0.00078 0.00033 0.00066
Cl6 0.00080 -0.00092 -0.00090
Cl7 -0.00070 0.00222 0.00136
Cl8 0.04498 -0.00728 -0.00020
Cl9 -0.00050 -0.00095 -0.00028
Cl10 -0.00149 0.00043 0.00096
Cl11 -0.00188 0.00281 -0.00027
Cl12 -0.00081 -0.00084 0.00007
Cl13 -0.00017 0.00006 0.00023
Cl14 0.00096 -0.00121 -0.00138
Cl15 -0.00007 -0.00108 -0.00088
Cl16 0.00050 0.00010 0.00024
Cl17 -0.00098 0.00144 0.00116
Cl18 0.00091 -0.00090 0.00012
Cl19 0.00021 0.00059 0.00054
Cl20 -0.00006 -0.00022 -0.00032
Cl21 -0.00766 -0.01466 0.00449
Cl22 -0.01160 0.01013 -0.00605
Cl23 -0.00824 0.00215 0.01032
Cl24 -0.00568 -0.00345 -0.01140
Cl25 0.00009 0.00040 -0.00006
Cl26 -0.00011 -0.00015 -0.00060
Cl27 0.00055 -0.00076 -0.00032
Cl28 0.00014 0.00057 0.00044
Cl29 -0.00063 0.00086 0.00020
Cl30 0.00286 0.00002 -0.00213
Cl31 0.00266 0.00123 0.00102
Cl32 0.00022 -0.00206 0.00011
Cl33 0.00091 -0.00038 -0.00042
Cl34 -0.00084 0.00055 -0.00091
Cl35 -0.00032 0.00079 0.00006
Cl36 0.00054 -0.00035 -0.00061
Cl37 -0.00066 0.00104 0.00046
Cl38 0.00019 -0.00094 -0.00022
Cl39 0.00025 -0.00091 0.00011
Cl40 -0.00029 0.00126 0.00129
Cl41 -0.00032 0.00175 0.00036
Cl42 0.00026 -0.00048 -0.00027

Cl8 moved by 0.00379 0.01451 -0.00001
Al1 0.00373 0.02503 0.02235
Al2 0.00114 0.00049 -0.00099
Al3 0.00110 -0.00044 -0.00046
Al4 -0.00162 -0.00070 -0.00085
Al5 -0.00055 0.00057 -0.00107
Al6 -0.00116 -0.00253 0.00037
Al7 -0.00110 -0.00042 -0.00016
Al8 -0.00063 0.00053 -0.00041
Al9 0.00021 -0.00019 -0.00001
Al10 0.00051 0.05101 -0.00525
Bi1 0.00025 -0.00058 -0.00327
Bi2 -0.00014 -0.00029 0.00286
Bi3 -0.00572 -0.00164 0.00177
Bi4 0.00021 -0.01029 0.00513
Cl1 -0.00023 0.00087 -0.00062
Cl2 0.00045 -0.00100 -0.00048
Cl3 0.00275 0.00504 -0.01424
Cl4 -0.00072 0.00055 0.00056
Cl5 -0.00071 0.00053 0.00058
Cl6 0.00080 -0.00078 -0.00132
Cl7 -0.00042 0.00711 0.00078
Cl8 -0.00610 -0.12269 -0.00735
Cl9 -0.00052 -0.00117 -0.00036
Cl10 -0.00133 0.00042 0.00102
Cl11 -0.00228 0.00357 -0.00030
Cl12 0.00077 -0.00011 0.00031
Cl13 -0.00001 0.00067 -0.00042
Cl14 0.00096 -0.00126 -0.00119
Cl15 0.00125 -0.00081 -0.00027
Cl16 -0.00036 -0.00058 0.00085
Cl17 -0.00083 0.00161 0.00105
Cl18 0.00089 -0.00093 0.00027
Cl19 -0.00005 0.00038 0.00092
Cl20 -0.00004 -0.00003 -0.00013
Cl21 0.01375 0.01517 -0.00656
Cl22 -0.00831 0.00369 -0.00396
Cl23 0.00078 -0.00153 -0.00154
Cl24 0.00327 -0.00033 0.00319
Cl25 0.00014 0.00021 0.00009
Cl26 -0.00010 0.00047 -0.00128
Cl27 0.00056 -0.00059 -0.00046
Cl28 0.00027 0.00067 0.00048
Cl29 -0.00050 0.00042 0.00024
Cl30 0.00080 -0.00017 -0.00578
Cl31 -0.00267 0.02502 0.01581
Cl32 0.00042 -0.00054 -0.00038
Cl33 0.00089 0.00058 -0.00052
Cl34 -0.00016 0.00086 -0.00002
Cl35 0.00005 0.00110 0.00018
Cl36 0.00065 -0.00033 -0.00070
Cl37 -0.00062 0.00092 0.00049
Cl38 0.00022 -0.00089 0.00014
Cl39 0.00028 -0.00083 0.00016
Cl40 -0.00041 0.00133 0.00095
Cl41 -0.00101 0.00261 -0.00046
Cl42 0.00120 0.00021 0.00028

Cl8 moved by -0.00379 -0.01451 0.00001
Al1 -0.00238 -0.02251 -0.02240
Al2 0.00045 -0.00094 -0.00028
Al3 0.00075 0.00012 0.00074
Al4 -0.00153 0.00017 -0.00124
Al5 -0.00018 0.00035 -0.00078
Al6 -0.00009 0.00166 0.00126
Al7 -0.00101 0.00027 -0.00009
Al8 -0.00061 -0.00037 0.00065
Al9 0.00093 0.00134 -0.00029
Al10 0.00375 -0.05548 0.01200
Bi1 0.00017 0.00048 -0.00426
Bi2 -0.00147 -0.00264 -0.00094
Bi3 0.00501 0.00446 -0.00289
Bi4 0.00211 0.00302 0.00253
Cl1 -0.00042 -0.00017 -0.00056
Cl2 0.00041 -0.00032 -0.00040
Cl3 0.00111 -0.00813 0.01335
Cl4 -0.00260 0.00050 0.00017
Cl5 -0.00081 0.00005 0.00073
Cl6 0.00040 -0.00118 -0.00079
Cl7 -0.00085 0.00055 0.00040
Cl8 0.00575 0.12375 0.00530
Cl9 -0.00025 -0.00011 -0.00039
Cl10 -0.00133 0.00046 0.00062
Cl11 0.00063 -0.00096 0.00039
Cl12 -0.00146 -0.00108 0.00004
Cl13 -0.00041 -0.00011 0.00070
Cl14 0.00097 -0.00129 0.00004
Cl15 0.00086 -0.00051 -0.00057
Cl16 -0.00037 0.00101 0.00011
Cl17 -0.00110 0.00157 0.00124
Cl18 0.00116 -0.00081 0.00021
Cl19 0.00010 0.00086 0.00010
Cl20 -0.00006 -0.00046 -0.00065
Cl21 -0.01302 -0.01722 0.00634
Cl22 0.00591 -0.00203 0.00307
Cl23 -0.00177 0.00341 0.00238
Cl24 -0.00239 -0.00004 -0.00434
Cl25 0.00006 0.00067 0.00005
Cl26 -0.00011 -0.00055 -0.00041
Cl27 0.00036 -0.00102 -0.00023
Cl28 0.00042 0.00052 0.00056
Cl29 -0.00014 0.00154 0.00021
Cl30 0.00263 -0.00066 0.00367
Cl31 0.00090 -0.02450 -0.01579
Cl32 0.00015 -0.00261 -0.00011
Cl33 0.00144 -0.00146 -0.00024
Cl34 -0.00107 0.00027 -0.00124
Cl35 -0.00026 0.00137 0.00024
Cl36 0.00084 -0.00047 -0.00056
Cl37 -0.00065 0.00086 0.00085
Cl38 0.00024 -0.00097 -0.00054
Cl39 0.00024 -0.00104 0.00020
Cl40 -0.00046 0.00118 0.00142
Cl41 -0.00115 0.00023 0.00120
Cl42 0.00022 -0.00103 -0.00076

Cl8 moved by 0.00019 0.00088 0.01497
Al1 0.00193 0.01404 0.04188
Al2 0.00080 -0.00127 -0.00038
Al3 0.00125 -0.00035 0.00220
Al4 -0.00179 0.00027 -0.00326
Al5 -0.00023 0.00032 -0.00375
Al6 -0.00045 -0.00040 0.00251
Al7 -0.00143 -0.00103 -0.00015
Al8 -0.00085 -0.00094 -0.00470
Al9 0.00072 0.00132 -0.00210
Al10 0.00262 0.00492 0.01596
Bi1 -0.00014 -0.00033 -0.00664
Bi2 -0.00693 -0.00113 -0.00285
Bi3 0.00402 0.00599 0.00106
Bi4 0.00147 -0.00041 0.00473
Cl1 -0.00036 0.00028 -0.00088
Cl2 0.00038 -0.00089 0.00094
Cl3 0.00040 -0.01274 0.01377
Cl4 -0.00282 0.00025 -0.00066
Cl5 -0.00090 0.00005 0.00110
Cl6 0.00081 -0.00077 0.00027
Cl7 -0.00053 0.00427 0.00252
Cl8 -0.00053 -0.01506 -0.10789
Cl9 0.00020 -0.00026 -0.00043
Cl10 -0.00163 0.00066 0.00181
Cl11 -0.00067 0.00111 -0.00030
Cl12 -0.00063 -0.00087 -0.00108
Cl13 -0.00032 -0.00021 0.00072
Cl14 0.00109 -0.00156 0.00094
Cl15 0.00162 0.00005 0.00025
Cl16 0.00012 0.00084 0.00204
Cl17 -0.00121 0.00155 0.00150
Cl18 0.00106 -0.00064 0.00113
Cl19 0.00002 0.00105 -0.00024
Cl20 -0.00002 0.00000 -0.00109
Cl21 -0.00465 -0.00851 0.00023
Cl22 0.00443 -0.00369 0.00013
Cl23 -0.01181 0.00141 0.00962
Cl24 0.00857 0.00285 0.00952
Cl25 0.00014 0.00041 0.00135
Cl26 -0.00009 -0.00037 -0.00062
Cl27 0.00032 -0.00115 0.00011
Cl28 0.00057 0.00078 0.00123
Cl29 0.00104 0.00159 0.00015
Cl30 0.00608 -0.00897 0.01670
Cl31 -0.00197 0.01893 0.00165
Cl32 0.00016 -0.00244 0.00089
Cl33 0.00104 -0.00052 -0.00066
Cl34 -0.00066 0.00023 -0.00171
Cl35 0.00029 0.00195 0.00041
Cl36 0.00078 -0.00032 -0.00001
Cl37 -0.00054 0.00025 0.00176
Cl38 0.00017 -0.00066 -0.00067
Cl39 0.00017 -0.00094 0.00052
Cl40 -0.00031 0.00131 0.00188
Cl41 -0.00119 0.00055 -0.00043
Cl42 0.00038 -0.00080 -0.00100

Cl8 moved by -0.00019 -0.00088 -0.01497
Al1 -0.00086 -0.01321 -0.04648
Al2 0.00079 0.00080 -0.00088
Al3 0.00060 0.00000 -0.00192
Al4 -0.00136 -0.00079 0.00117
Al5 -0.00049 0.00060 0.00191
Al6 -0.00079 -0.00044 -0.00091
Al7 -0.00067 0.00092 -0.00011
Al8 -0.00040 0.00112 0.00501
Al9 0.00041 -0.00016 0.00181
Al10 0.00102 -0.00543 -0.01088
Bi1 0.00056 0.00023 -0.00083
Bi2 0.00524 -0.00182 0.00480
Bi3 -0.00472 -0.00322 -0.00227
Bi4 0.00086 -0.00688 0.00293
Cl1 -0.00029 0.00042 -0.00029
Cl2 0.00048 -0.00042 -0.00183
Cl3 0.00350 0.00998 -0.01486
Cl4 -0.00049 0.00081 0.00140
Cl5 -0.00062 0.00052 0.00022
Cl6 0.00038 -0.00120 -0.00240
Cl7 -0.00074 0.00337 -0.00140
Cl8 0.00058 0.01314 0.11195
Cl9 -0.00096 -0.00101 -0.00033
Cl10 -0.00105 0.00023 -0.00015
Cl11 -0.00093 0.00145 0.00039
Cl12 -0.00011 -0.00034 0.00145
Cl13 -0.00011 0.00078 -0.00042
Cl14 0.00084 -0.00099 -0.00209
Cl15 0.00047 -0.00138 -0.00111
Cl16 -0.00085 -0.00042 -0.00109
Cl17 -0.00071 0.00164 0.00078
Cl18 0.00099 -0.00110 -0.00066
Cl19 0.00003 0.00020 0.00126
Cl20 -0.00008 -0.00050 0.00032
Cl21 0.00580 0.00688 -0.00069
Cl22 -0.00691 0.00536 -0.00110
Cl23 0.01120 0.00044 -0.00904
Cl24 -0.00793 -0.00333 -0.01088
Cl25 0.00007 0.00048 -0.00122
Cl26 -0.00011 0.00029 -0.00107
Cl27 0.00060 -0.00046 -0.00080
Cl28 0.00012 0.00041 -0.00020
Cl29 -0.00166 0.00038 0.00030
Cl30 -0.00257 0.00784 -0.01828
Cl31 0.00013 -0.01791 -0.00107
Cl32 0.00041 -0.00069 -0.00138
Cl33 0.00129 -0.00037 -0.00010
Cl34 -0.00057 0.00089 0.00046
Cl35 -0.00051 0.00050 0.00001
Cl36 0.00071 -0.00048 -0.00125
Cl37 -0.00072 0.00153 -0.00043
Cl38 0.00029 -0.00119 0.00026
Cl39 0.00035 -0.00092 -0.00017
Cl40 -0.00056 0.00119 0.00048
Cl41 -0.00098 0.00227 0.00117
Cl42 0.00105 -0.00002 0.00052

Cl9 moved by 0.01500 0.00004 0.00001
Al1 0.00006 0.00144 -0.00060
Al2 0.05018 -0.00423 -0.00201
Al3 0.00244 -0.00328 0.00442
Al4 -0.00144 -0.00058 0.00247
Al5 -0.00729 0.00050 -0.00133
Al6 -0.00108 -0.00138 0.00122
Al7 -0.00061 0.00021 0.00047
Al8 -0.00084 0.00094 -0.00042
Al9 0.00024 -0.00013 0.00064
Al10 -0.00032 -0.00103 0.00070
Bi1 -0.00213 0.00237 -0.00274
Bi2 0.01078 -0.01048 0.00393
Bi3 0.00055 0.00151 -0.00009
Bi4 0.00022 -0.00203 0.00321
Cl1 -0.00030 0.00054 -0.00089
Cl2 0.00160 -0.00092 0.00067
Cl3 0.00193 -0.00171 -0.00024
Cl4 -0.00238 0.00083 -0.00045
Cl5 -0.00055 0.00096 -0.00026
Cl6 0.00065 -0.00100 -0.00132
Cl7 0.00238 0.00004 0.00176
Cl8 0.00008 -0.00211 0.00003
Cl9 -0.10146 0.00926 -0.00310
Cl10 0.00052 0.00021 0.00133
Cl11 -0.00017 0.00211 -0.00056
Cl12 -0.00198 -0.00059 0.00001
Cl13 -0.00017 0.00047 -0.00013
Cl14 0.00097 -0.00047 -0.00129
Cl15 0.00086 -0.00103 -0.00038
Cl16 0.00003 0.00007 0.00050
Cl17 0.00119 0.00115 0.00110
Cl18 0.01818 0.00132 0.01368
Cl19 0.00824 0.00047 -0.01030
Cl20 -0.00004 -0.00021 -0.00044
Cl21 0.00117 -0.00132 0.00007
Cl22 -0.00030 0.00143 0.00195
Cl23 -0.00052 0.00075 0.00054
Cl24 0.00077 -0.00033 -0.00056
Cl25 0.00057 -0.00010 0.00054
Cl26 0.00014 -0.00069 -0.00071
Cl27 0.00085 -0.00055 -0.00074
Cl28 -0.00027 0.00062 -0.00010
Cl29 0.00485 -0.01561 0.00220
Cl30 0.00197 0.00159 -0.00062
Cl31 -0.00065 0.00057 0.00057
Cl32 0.00032 -0.00140 -0.00055
Cl33 0.00114 0.00013 -0.00092
Cl34 -0.00032 0.00072 -0.00049
Cl35 -0.00018 0.00101 0.00022
Cl36 0.00043 -0.00032 -0.00118
Cl37 -0.00127 0.00787 -0.00499
Cl38 0.00864 0.00986 -0.00597
Cl39 0.00167 -0.00008 0.00002
Cl40 -0.00019 0.00097 0.00076
Cl41 -0.00059 0.00196 0.00050
Cl42 0.00141 -0.00029 -0.00014

Cl9 moved by -0.01500 -0.00004 -0.00001
Al1 0.00116 0.00097 0.00107
Al2 -0.04294 0.00354 0.00051
Al3 -0.00058 0.00292 -0.00414
Al4 -0.00171 0.00008 -0.00448
Al5 0.00656 0.00042 -0.00049
Al6 -0.00016 0.00053 0.00039
Al7 -0.00148 -0.00033 -0.00070
Al8 -0.00039 -0.00076 0.00072
Al9 0.00088 0.00128 -0.00093
Al10 0.00391 0.00085 0.00433
Bi1 0.00255 -0.00250 -0.00476
Bi2 -0.01249 0.00772 -0.00203
Bi3 -0.00124 0.00127 -0.00110
Bi4 0.00211 -0.00523 0.00445
Cl1 -0.00035 0.00016 -0.00029
Cl2 -0.00073 -0.00039 -0.00155
Cl3 0.00199 -0.00132 -0.00049
Cl4 -0.00094 0.00023 0.00118
Cl5 -0.00096 -0.00037 0.00155
Cl6 0.00055 -0.00096 -0.00080
Cl7 -0.00375 0.00768 -0.00068
Cl8 -0.00014 -0.00177 -0.00116
Cl9 0.09460 -0.01055 0.00251
Cl10 -0.00319 0.00067 0.00031
Cl11 -0.00144 0.00046 0.00065
Cl12 0.00124 -0.00064 0.00039
Cl13 -0.00026 0.00010 0.00042
Cl14 0.00097 -0.00209 0.00013
Cl15 0.00123 -0.00030 -0.00048
Cl16 -0.00075 0.00035 0.00044
Cl17 -0.00316 0.00205 0.00119
Cl18 -0.01586 -0.00299 -0.01286
Cl19 -0.00805 0.00074 0.01111
Cl20 -0.00005 -0.00028 -0.00033
Cl21 -0.00008 -0.00040 -0.00047
Cl22 -0.00208 0.00019 -0.00279
Cl23 -0.00035 0.00115 0.00021
Cl24 0.00006 -0.00009 -0.00066
Cl25 -0.00037 0.00098 -0.00041
Cl26 -0.00034 0.00061 -0.00098
Cl27 0.00008 -0.00106 0.00005
Cl28 0.00095 0.00057 0.00113
Cl29 -0.00532 0.01730 -0.00172
Cl30 0.00146 -0.00258 -0.00142
Cl31 -0.00120 0.00058 -0.00008
Cl32 0.00026 -0.00173 0.00006
Cl33 0.00119 -0.00103 0.00016
Cl34 -0.00092 0.00040 -0.00077
Cl35 -0.00005 0.00144 0.00020
Cl36 0.00105 -0.00049 -0.00009
Cl37 -0.00004 -0.00596 0.00620
Cl38 -0.00804 -0.01150 0.00547
Cl39 -0.00116 -0.00177 0.00033
Cl40 -0.00068 0.00152 0.00160
Cl41 -0.00158 0.00086 0.00024
Cl42 0.00001 -0.00052 -0.00034

Cl9 moved by 0.00379 0.01451 -0.00001
Al1 0.00031 0.00193 -0.00015
Al2 -0.00667 0.01297 -0.00084
Al3 0.00031 -0.00057 0.00572
Al4 -0.00248 0.00096 0.00754
Al5 -0.00477 0.00061 -0.00100
Al6 -0.00127 -0.00174 0.00123
Al7 -0.00048 0.00030 0.00132
Al8 -0.00063 0.00107 -0.00017
Al9 -0.00109 -0.00128 -0.00105
Al10 -0.00117 -0.00054 0.00074
Bi1 0.00173 -0.00164 -0.00474
Bi2 0.00404 0.04894 -0.00146
Bi3 0.00071 0.00245 0.00177
Bi4 0.00048 -0.00563 0.00355
Cl1 -0.00030 0.00072 -0.00117
Cl2 0.00111 -0.00098 0.00060
Cl3 0.00172 -0.00188 -0.00025
Cl4 -0.00181 0.00050 -0.00027
Cl5 0.00052 0.00186 -0.00127
Cl6 0.00053 -0.00067 -0.00073
Cl7 -0.00218 0.00550 0.00023
Cl8 0.00030 -0.00258 -0.00002
Cl9 -0.01535 -0.09741 0.01033
Cl10 -0.00030 -0.00040 0.00083
Cl11 -0.00011 0.00186 -0.00071
Cl12 -0.00116 0.00092 -0.00534
Cl13 0.00006 0.00055 -0.00053
Cl14 0.00104 -0.00213 -0.00321
Cl15 0.00075 -0.00116 -0.00045
Cl16 -0.00015 0.00003 0.00045
Cl17 -0.00086 0.00180 0.00110
Cl18 0.01154 -0.00177 0.00735
Cl19 0.00162 -0.00139 -0.00216
Cl20 -0.00004 -0.00006 -0.00051
Cl21 0.00090 -0.00035 -0.00008
Cl22 0.00106 0.00096 0.00485
Cl23 -0.00059 0.00029 0.00059
Cl24 0.00058 -0.00041 -0.00064
Cl25 0.00048 -0.00054 0.00047
Cl26 -0.00024 0.00069 -0.00081
Cl27 0.00183 0.00035 -0.00097
Cl28 -0.00054 0.00035 -0.00100
Cl29 -0.00779 0.00253 -0.00012
Cl30 0.00505 -0.00203 0.00050
Cl31 -0.00058 0.00039 0.00072
Cl32 0.00053 -0.00123 -0.00081
Cl33 0.00160 0.00048 -0.00116
Cl34 -0.00062 0.00082 -0.00046
Cl35 -0.00037 0.00100 0.00011
Cl36 0.00053 -0.00037 -0.00142
Cl37 -0.00265 0.01746 -0.01333
Cl38 0.01382 0.01167 -0.00851
Cl39 0.00054 -0.00006 0.00008
Cl40 -0.00036 0.00460 0.00478
Cl41 -0.00029 0.00221 0.00040
Cl42 0.00115 0.00005 0.00009

Cl9 moved by -0.00379 -0.01451 0.00001
Al1 0.00092 0.00047 0.00062
Al2 0.00865 -0.01341 -0.00042
Al3 0.00155 0.00031 -0.00546
Al4 -0.00066 -0.00152 -0.00976
Al5 0.00411 0.00031 -0.00082
Al6 0.00003 0.00091 0.00037
Al7 -0.00163 -0.00043 -0.00159
Al8 -0.00061 -0.00092 0.00047
Al9 0.00225 0.00247 0.00073
Al10 0.00483 0.00033 0.00428
Bi1 -0.00130 0.00156 -0.00272
Bi2 -0.00622 -0.05567 0.00385
Bi3 -0.00141 0.00034 -0.00298
Bi4 0.00187 -0.00161 0.00409
Cl1 -0.00035 -0.00003 0.00001
Cl2 -0.00026 -0.00033 -0.00150
Cl3 0.00219 -0.00116 -0.00048
Cl4 -0.00149 0.00055 0.00103
Cl5 -0.00205 -0.00131 0.00262
Cl6 0.00065 -0.00130 -0.00140
Cl7 0.00090 0.00208 0.00088
Cl8 -0.00036 -0.00129 -0.00111
Cl9 0.01449 0.09990 -0.01169
Cl10 -0.00238 0.00127 0.00080
Cl11 -0.00150 0.00069 0.00080
Cl12 0.00042 -0.00213 0.00564
Cl13 -0.00049 0.00001 0.00083
Cl14 0.00090 -0.00040 0.00211
Cl15 0.00135 -0.00016 -0.00040
Cl16 -0.00059 0.00040 0.00049
Cl17 -0.00107 0.00139 0.00118
Cl18 -0.00960 -0.00003 -0.00692
Cl19 -0.00168 0.00261 0.00332
Cl20 -0.00005 -0.00044 -0.00026
Cl21 0.00018 -0.00138 -0.00031
Cl22 -0.00349 0.00065 -0.00582
Cl23 -0.00028 0.00161 0.00016
Cl24 0.00026 -0.00001 -0.00058
Cl25 -0.00028 0.00144 -0.00035
Cl26 0.00003 -0.00078 -0.00088
Cl27 -0.00092 -0.00196 0.00029
Cl28 0.00124 0.00085 0.00206
Cl29 0.00725 -0.00049 0.00056
Cl30 -0.00163 0.00118 -0.00255
Cl31 -0.00127 0.00076 -0.00024
Cl32 0.00004 -0.00192 0.00033
Cl33 0.00073 -0.00138 0.00040
Cl34 -0.00061 0.00030 -0.00080
Cl35 0.00015 0.00146 0.00031
Cl36 0.00096 -0.00043 0.00017
Cl37 0.00143 -0.01605 0.01495
Cl38 -0.01299 -0.01327 0.00794
Cl39 -0.00004 -0.00183 0.00028
Cl40 -0.00053 -0.00201 -0.00231
Cl41 -0.00189 0.00061 0.00035
Cl42 0.00027 -0.00087 -0.00058

Cl9 moved by 0.00019 0.00088 0.01497
Al1 0.00063 0.00111 -0.00013
Al2 0.00294 0.00030 0.00881
Al3 0.00063 0.00247 -0.00107
Al4 -0.00175 0.00056 -0.00133
Al5 -0.00353 0.00107 0.00001
Al6 -0.00040 0.00006 0.00044
Al7 -0.00122 0.00014 -0.00070
Al8 -0.00077 0.00052 -0.00076
Al9 0.00075 0.00078 -0.00077
Al10 0.00154 -0.00004 0.00267
Bi1 -0.00011 -0.00038 -0.00335
Bi2 -0.00105 -0.00576 0.00672
Bi3 -0.00108 0.00106 -0.00208
Bi4 0.00118 -0.00393 0.00441
Cl1 -0.00034 0.00025 -0.00031
Cl2 0.00096 -0.00087 0.00064
Cl3 0.00214 -0.00145 -0.00029
Cl4 -0.00127 0.00044 0.00091
Cl5 -0.00082 0.00021 0.00076
Cl6 0.00058 -0.00101 -0.00105
Cl7 -0.00011 0.00362 0.00034
Cl8 -0.00011 -0.00194 -0.00058
Cl9 -0.00387 0.00503 -0.03414
Cl10 -0.00133 0.00031 -0.00031
Cl11 -0.00106 0.00073 0.00028
Cl12 0.00001 -0.00396 0.00576
Cl13 -0.00029 0.00025 0.00054
Cl14 0.00084 -0.00443 -0.00129
Cl15 0.00104 -0.00076 -0.00033
Cl16 -0.00031 0.00025 0.00075
Cl17 -0.00120 0.00166 0.00115
Cl18 0.01637 0.00051 0.00826
Cl19 -0.00917 0.00062 0.00887
Cl20 -0.00005 -0.00030 -0.00017
Cl21 0.00057 -0.00073 -0.00026
Cl22 -0.00096 0.00270 -0.00195
Cl23 -0.00033 0.00108 0.00039
Cl24 0.00042 -0.00018 -0.00022
Cl25 0.00031 -0.00001 0.00028
Cl26 -0.00008 0.00009 -0.00113
Cl27 0.00029 -0.00093 -0.00018
Cl28 0.00050 0.00054 0.00069
Cl29 0.00027 0.00083 -0.00201
Cl30 0.00163 -0.00023 -0.00112
Cl31 -0.00094 0.00055 0.00033
Cl32 0.00026 -0.00165 0.00011
Cl33 0.00108 -0.00058 -0.00030
Cl34 -0.00074 0.00047 -0.00070
Cl35 -0.00011 0.00118 0.00034
Cl36 0.00090 -0.00047 -0.00017
Cl37 -0.00058 0.00048 0.00122
Cl38 -0.00241 -0.00405 -0.00052
Cl39 0.00092 -0.00040 0.00000
Cl40 -0.00031 0.00328 0.00251
Cl41 -0.00100 0.00145 0.00031
Cl42 0.00056 -0.00053 -0.00033

Cl9 moved by -0.00019 -0.00088 -0.01497
Al1 0.00060 0.00129 0.00060
Al2 -0.00165 -0.00070 -0.01010
Al3 0.00123 -0.00282 0.00133
Al4 -0.00141 -0.00103 -0.00071
Al5 0.00281 -0.00015 -0.00183
Al6 -0.00084 -0.00090 0.00116
Al7 -0.00088 -0.00026 0.00045
Al8 -0.00046 -0.00034 0.00106
Al9 0.00038 0.00038 0.00048
Al10 0.00209 -0.00016 0.00234
Bi1 0.00054 0.00026 -0.00417
Bi2 -0.00064 0.00323 -0.00490
Bi3 0.00039 0.00173 0.00090
Bi4 0.00117 -0.00334 0.00324
Cl1 -0.00031 0.00045 -0.00087
Cl2 -0.00010 -0.00044 -0.00153
Cl3 0.00177 -0.00159 -0.00044
Cl4 -0.00204 0.00062 -0.00017
Cl5 -0.00069 0.00037 0.00055
Cl6 0.00061 -0.00095 -0.00107
Cl7 -0.00116 0.00400 0.00078
Cl8 0.00005 -0.00194 -0.00054
Cl9 0.00301 -0.00699 0.03366
Cl10 -0.00134 0.00057 0.00194
Cl11 -0.00055 0.00185 -0.00019
Cl12 -0.00074 0.00290 -0.00558
Cl13 -0.00014 0.00032 -0.00026
Cl14 0.00109 0.00177 0.00018
Cl15 0.00105 -0.00057 -0.00053
Cl16 -0.00042 0.00017 0.00019
Cl17 -0.00074 0.00154 0.00114
Cl18 -0.01402 -0.00222 -0.00765
Cl19 0.00945 0.00059 -0.00800
Cl20 -0.00005 -0.00019 -0.00060
Cl21 0.00052 -0.00099 -0.00014
Cl22 -0.00146 -0.00113 0.00106
Cl23 -0.00053 0.00082 0.00035
Cl24 0.00042 -0.00024 -0.00100
Cl25 -0.00011 0.00089 -0.00016
Cl26 -0.00013 -0.00016 -0.00056
Cl27 0.00063 -0.00068 -0.00051
Cl28 0.00019 0.00065 0.00034
Cl29 -0.00093 0.00123 0.00244
Cl30 0.00183 -0.00066 -0.00091
Cl31 -0.00091 0.00060 0.00015
Cl32 0.00032 -0.00149 -0.00060
Cl33 0.00125 -0.00032 -0.00046
Cl34 -0.00050 0.00066 -0.00056
Cl35 -0.00012 0.00127 0.00008
Cl36 0.00059 -0.00034 -0.00109
Cl37 -0.00070 0.00137 0.00004
Cl38 0.00284 0.00215 0.00015
Cl39 -0.00040 -0.00146 0.00035
Cl40 -0.00056 -0.00072 -0.00012
Cl41 -0.00117 0.00137 0.00044
Cl42 0.00086 -0.00029 -0.00015

Cl10 moved by 0.01500 0.00004 0.00001
Al1 0.00047 0.00105 0.00005
Al2 0.05963 -0.00435 -0.00089
Al3 0.00128 0.00079 -0.00341
Al4 -0.00161 -0.00033 -0.00057
Al5 0.01578 -0.00312 -0.01782
Al6 0.00012 -0.00031 0.00058
Al7 -0.00067 -0.00018 -0.00036
Al8 -0.00004 -0.00037 -0.00134
Al9 -0.00026 0.00103 -0.00034
Al10 0.00117 0.00032 0.00333
Bi1 -0.00328 -0.00598 -0.00362
Bi2 -0.00890 -0.00245 0.00076
Bi3 -0.00124 0.00130 -0.00118
Bi4 0.00169 -0.00512 0.00514
Cl1 -0.00045 0.00034 -0.00046
Cl2 -0.00045 -0.00046 -0.00020
Cl3 0.00225 -0.00137 -0.00034
Cl4 -0.00134 0.00030 0.00102
Cl5 -0.00072 0.00017 0.00071
Cl6 0.00127 -0.00070 -0.00049
Cl7 0.00205 0.00734 -0.00074
Cl8 0.00013 -0.00198 -0.00086
Cl9 0.00147 -0.00004 -0.00043
Cl10 -0.13609 0.00729 0.01463
Cl11 -0.00150 0.00111 0.00048
Cl12 0.00044 -0.00063 0.00073
Cl13 0.00000 0.00007 0.00019
Cl14 0.00095 -0.00122 -0.00100
Cl15 0.00061 -0.00051 -0.00022
Cl16 -0.00038 0.00035 0.00090
Cl17 0.01289 0.00607 0.01340
Cl18 0.01808 -0.00669 -0.02206
Cl19 0.00430 0.00086 0.00738
Cl20 -0.00015 -0.00022 -0.00031
Cl21 0.00077 -0.00044 -0.00026
Cl22 -0.00051 0.00085 -0.00048
Cl23 -0.00012 0.00107 0.00037
Cl24 0.00028 -0.00015 -0.00045
Cl25 -0.00100 0.00010 0.00229
Cl26 -0.00023 0.00124 -0.00159
Cl27 0.00077 -0.00078 -0.00038
Cl28 0.00013 0.00059 0.00052
Cl29 0.01625 0.01552 -0.00065
Cl30 0.01054 -0.00570 -0.00094
Cl31 -0.00082 0.00050 0.00032
Cl32 0.00040 -0.00172 -0.00002
Cl33 0.00080 -0.00079 0.00012
Cl34 -0.00090 0.00042 -0.00090
Cl35 -0.00043 0.00106 0.00051
Cl36 0.00070 -0.00038 -0.00064
Cl37 -0.00048 0.00129 0.00013
Cl38 0.00732 -0.00971 0.00574
Cl39 -0.00095 0.00264 0.00228
Cl40 0.00080 0.00132 0.00135
Cl41 -0.00095 0.00114 0.00028
Cl42 0.00014 -0.00040 -0.00028

Cl10 moved by -0.01500 -0.00004 -0.00001
Al1 0.00077 0.00136 0.00043
Al2 -0.06418 0.00419 -0.00108
Al3 0.00058 -0.00114 0.00370
Al4 -0.00155 -0.00018 -0.00152
Al5 -0.01638 0.00407 0.01597
Al6 -0.00136 -0.00054 0.00104
Al7 -0.00144 0.00005 0.00012
Al8 -0.00119 0.00055 0.00171
Al9 0.00139 0.00013 0.00005
Al10 0.00245 -0.00051 0.00169
Bi1 0.00376 0.00586 -0.00390
Bi2 0.00723 -0.00053 0.00112
Bi3 0.00055 0.00148 -0.00001
Bi4 0.00066 -0.00214 0.00250
Cl1 -0.00020 0.00035 -0.00072
Cl2 0.00131 -0.00085 -0.00071
Cl3 0.00166 -0.00167 -0.00040
Cl4 -0.00197 0.00076 -0.00028
Cl5 -0.00080 0.00040 0.00061
Cl6 -0.00008 -0.00126 -0.00163
Cl7 -0.00324 0.00037 0.00184
Cl8 -0.00019 -0.00190 -0.00028
Cl9 -0.00223 -0.00122 -0.00032
Cl10 0.13966 -0.00653 -0.01272
Cl11 -0.00010 0.00146 -0.00039
Cl12 -0.00117 -0.00057 -0.00037
Cl13 -0.00043 0.00050 0.00010
Cl14 0.00098 -0.00134 -0.00014
Cl15 0.00149 -0.00081 -0.00064
Cl16 -0.00035 0.00006 0.00002
Cl17 -0.01462 -0.00284 -0.01081
Cl18 -0.01632 0.00509 0.02306
Cl19 -0.00430 0.00038 -0.00645
Cl20 0.00006 -0.00027 -0.00047
Cl21 0.00032 -0.00128 -0.00013
Cl22 -0.00189 0.00078 -0.00040
Cl23 -0.00074 0.00084 0.00038
Cl24 0.00056 -0.00027 -0.00078
Cl25 0.00119 0.00083 -0.00230
Cl26 0.00002 -0.00133 -0.00009
Cl27 0.00015 -0.00083 -0.00031
Cl28 0.00057 0.00059 0.00052
Cl29 -0.01711 -0.01388 0.00111
Cl30 -0.00690 0.00465 -0.00111
Cl31 -0.00103 0.00065 0.00016
Cl32 0.00018 -0.00142 -0.00047
Cl33 0.00153 -0.00010 -0.00088
Cl34 -0.00033 0.00070 -0.00036
Cl35 0.00021 0.00141 -0.00011
Cl36 0.00079 -0.00043 -0.00063
Cl37 -0.00080 0.00048 0.00121
Cl38 -0.00696 0.00802 -0.00622
Cl39 0.00140 -0.00464 -0.00201
Cl40 -0.00168 0.00118 0.00101
Cl41 -0.00123 0.00167 0.00046
Cl42 0.00128 -0.00042 -0.00020

Cl10 moved by 0.00379 0.01451 -0.00001
Al1 0.00061 0.00136 0.00011
Al2 0.01199 0.00618 0.00056
Al3 0.00059 0.00170 0.00131
Al4 -0.00154 -0.00091 -0.00062
Al5 0.00246 0.00920 0.00302
Al6 -0.00070 -0.00040 0.00070
Al7 -0.00128 -0.00030 -0.00029
Al8 -0.00058 0.00130 0.00140
Al9 0.00032 0.00031 -0.00053
Al10 0.00140 -0.00038 0.00218
Bi1 -0.00376 -0.00159 -0.00267
Bi2 -0.00659 -0.00104 0.00125
Bi3 -0.00057 0.00168 -0.00083
Bi4 0.00136 -0.00467 0.00452
Cl1 -0.00030 0.00043 -0.00055
Cl2 0.00026 -0.00143 -0.00006
Cl3 0.00198 -0.00162 -0.00031
Cl4 -0.00147 0.00037 0.00069
Cl5 -0.00082 0.00047 0.00058
Cl6 0.00096 -0.00085 -0.00084
Cl7 0.00183 0.00604 -0.00081
Cl8 0.00002 -0.00198 -0.00043
Cl9 -0.00012 -0.00126 -0.00047
Cl10 -0.02930 -0.04743 -0.01206
Cl11 -0.00072 0.00115 -0.00005
Cl12 -0.00039 -0.00084 -0.00004
Cl13 -0.00015 0.00020 0.00029
Cl14 0.00091 -0.00118 -0.00125
Cl15 0.00120 -0.00068 -0.00050
Cl16 -0.00056 0.00012 0.00036
Cl17 0.00357 0.00158 0.00492
Cl18 -0.00023 -0.00510 -0.00069
Cl19 0.00268 -0.00063 0.00390
Cl20 -0.00003 -0.00014 -0.00039
Cl21 0.00061 0.00050 0.00046
Cl22 -0.00092 0.00090 -0.00027
Cl23 -0.00045 0.00080 0.00040
Cl24 0.00041 -0.00027 -0.00051
Cl25 0.00004 0.00149 -0.00651
Cl26 -0.00007 0.00054 -0.00135
Cl27 0.00058 -0.00055 -0.00040
Cl28 0.00028 0.00072 0.00066
Cl29 0.01882 0.01410 -0.00079
Cl30 0.00093 0.00138 -0.00023
Cl31 -0.00089 0.00060 0.00033
Cl32 0.00032 -0.00159 -0.00004
Cl33 0.00131 -0.00038 -0.00054
Cl34 -0.00072 0.00054 -0.00073
Cl35 0.00005 0.00159 -0.00015
Cl36 0.00072 -0.00030 -0.00064
Cl37 -0.00054 0.00145 0.00019
Cl38 -0.00649 0.00372 -0.00410
Cl39 0.00290 0.01241 0.01025
Cl40 0.00051 0.00146 0.00146
Cl41 -0.00103 0.00164 0.00029
Cl42 0.00058 -0.00044 -0.00017

Cl10 moved by -0.00379 -0.01451 0.00001
Al1 0.00062 0.00105 0.00037
Al2 -0.01029 -0.00651 -0.00193
Al3 0.00125 -0.00205 -0.00104
Al4 -0.00161 0.00040 -0.00148
Al5 -0.00308 -0.00840 -0.00499
Al6 -0.00054 -0.00044 0.00091
Al7 -0.00082 0.00017 0.00004
Al8 -0.00065 -0.00113 -0.00107
Al9 0.00081 0.00086 0.00024
Al10 0.00223 0.00020 0.00284
Bi1 0.00417 0.00149 -0.00481
Bi2 0.00500 -0.00194 0.00065
Bi3 -0.00013 0.00110 -0.00035
Bi4 0.00100 -0.00258 0.00313
Cl1 -0.00035 0.00026 -0.00062
Cl2 0.00060 0.00012 -0.00085
Cl3 0.00193 -0.00142 -0.00043
Cl4 -0.00184 0.00068 0.00005
Cl5 -0.00070 0.00010 0.00074
Cl6 0.00023 -0.00111 -0.00128
Cl7 -0.00300 0.00163 0.00190
Cl8 -0.00008 -0.00191 -0.00070
Cl9 -0.00063 0.00000 -0.00029
Cl10 0.02668 0.04832 0.01377
Cl11 -0.00089 0.00142 0.00014
Cl12 -0.00034 -0.00037 0.00041
Cl13 -0.00027 0.00036 -0.00001
Cl14 0.00103 -0.00137 0.00011
Cl15 0.00090 -0.00064 -0.00035
Cl16 -0.00017 0.00030 0.00058
Cl17 -0.00551 0.00159 -0.00261
Cl18 0.00247 0.00332 0.00100
Cl19 -0.00263 0.00189 -0.00287
Cl20 -0.00007 -0.00036 -0.00038
Cl21 0.00048 -0.00227 -0.00089
Cl22 -0.00148 0.00072 -0.00061
Cl23 -0.00042 0.00110 0.00034
Cl24 0.00042 -0.00015 -0.00071
Cl25 0.00016 -0.00061 0.00669
Cl26 -0.00014 -0.00062 -0.00034
Cl27 0.00034 -0.00107 -0.00029
Cl28 0.00041 0.00047 0.00038
Cl29 -0.01997 -0.01247 0.00127
Cl30 0.00254 -0.00225 -0.00182
Cl31 -0.00096 0.00055 0.00015
Cl32 0.00026 -0.00155 -0.00046
Cl33 0.00102 -0.00052 -0.00021
Cl34 -0.00051 0.00058 -0.00053
Cl35 -0.00027 0.00087 0.00057
Cl36 0.00076 -0.00050 -0.00062
Cl37 -0.00073 0.00033 0.00115
Cl38 0.00687 -0.00556 0.00367
Cl39 -0.00238 -0.01394 -0.00960
Cl40 -0.00138 0.00104 0.00091
Cl41 -0.00115 0.00118 0.00045
Cl42 0.00084 -0.00038 -0.00031

Cl10 moved by 0.00019 0.00088 0.01497
Al1 0.00034 0.00094 -0.00191
Al2 -0.01131 0.00171 0.01525
Al3 -0.00015 0.00391 -0.00374
Al4 -0.00146 -0.00065 -0.00051
Al5 -0.00558 0.00789 0.04947
Al6 -0.00012 0.00107 -0.00045
Al7 -0.00032 0.00081 -0.00152
Al8 -0.00081 -0.00050 -0.00497
Al9 0.00060 0.00028 -0.00101
Al10 0.00260 -0.00046 0.00198
Bi1 -0.00335 -0.00317 -0.00019
Bi2 -0.00245 -0.00157 0.00306
Bi3 -0.00156 0.00141 -0.00364
Bi4 0.00096 -0.00496 0.00570
Cl1 -0.00046 0.00001 0.00019
Cl2 0.00042 -0.00063 0.00131
Cl3 0.00227 -0.00141 -0.00006
Cl4 -0.00094 0.00026 0.00188
Cl5 -0.00086 0.00050 0.00055
Cl6 0.00086 -0.00098 -0.00113
Cl7 -0.00140 0.00335 -0.00110
Cl8 -0.00015 -0.00171 0.00040
Cl9 0.00014 -0.00079 -0.00151
Cl10 0.01128 -0.02013 -0.11028
Cl11 -0.00114 0.00000 0.00087
Cl12 0.00087 -0.00077 0.00136
Cl13 -0.00033 0.00045 0.00151
Cl14 0.00102 -0.00153 -0.00148
Cl15 0.00049 -0.00098 0.00013
Cl16 0.00013 0.00047 0.00158
Cl17 0.01052 0.00458 0.00801
Cl18 -0.02221 0.00401 0.01176
Cl19 0.01036 0.00003 0.01179
Cl20 -0.00017 -0.00044 0.00027
Cl21 0.00029 0.00113 0.00026
Cl22 -0.00116 0.00078 -0.00079
Cl23 -0.00037 0.00093 0.00067
Cl24 0.00059 -0.00008 0.00037
Cl25 0.00010 -0.00432 0.01208
Cl26 -0.00005 0.00111 -0.00236
Cl27 0.00059 -0.00069 -0.00029
Cl28 0.00003 0.00062 0.00073
Cl29 0.00284 0.00310 -0.00231
Cl30 0.00151 -0.00029 -0.00167
Cl31 -0.00097 0.00058 0.00091
Cl32 0.00025 -0.00172 0.00045
Cl33 0.00113 -0.00094 0.00002
Cl34 -0.00089 0.00042 -0.00064
Cl35 -0.00058 0.00044 0.00132
Cl36 0.00069 -0.00031 -0.00032
Cl37 -0.00058 0.00138 -0.00021
Cl38 0.00555 -0.00681 0.00077
Cl39 0.00321 0.01119 0.00596
Cl40 0.00022 0.00151 0.00133
Cl41 -0.00106 0.00149 0.00038
Cl42 0.00057 -0.00053 -0.00024

Cl10 moved by -0.00019 -0.00088 -0.01497
Al1 0.00089 0.00147 0.00238
Al2 0.01295 -0.00219 -0.01659
Al3 0.00201 -0.00429 0.00398
Al4 -0.00168 0.00013 -0.00157
Al5 0.00482 -0.00590 -0.04598
Al6 -0.00112 -0.00193 0.00205
Al7 -0.00177 -0.00094 0.00128
Al8 -0.00042 0.00065 0.00525
Al9 0.00054 0.00088 0.00072
Al10 0.00101 0.00027 0.00302
Bi1 0.00377 0.00306 -0.00730
Bi2 0.00072 -0.00138 -0.00116
Bi3 0.00086 0.00137 0.00245
Bi4 0.00139 -0.00228 0.00194
Cl1 -0.00019 0.00068 -0.00137
Cl2 0.00044 -0.00068 -0.00221
Cl3 0.00164 -0.00162 -0.00067
Cl4 -0.00237 0.00080 -0.00114
Cl5 -0.00066 0.00007 0.00076
Cl6 0.00033 -0.00098 -0.00099
Cl7 0.00012 0.00424 0.00223
Cl8 0.00011 -0.00219 -0.00155
Cl9 -0.00090 -0.00048 0.00075
Cl10 -0.01365 0.01980 0.10638
Cl11 -0.00047 0.00260 -0.00080
Cl12 -0.00159 -0.00043 -0.00099
Cl13 -0.00010 0.00012 -0.00123
Cl14 0.00091 -0.00103 0.00033
Cl15 0.00160 -0.00034 -0.00098
Cl16 -0.00086 -0.00005 -0.00064
Cl17 -0.01226 -0.00138 -0.00560
Cl18 0.02385 -0.00567 -0.01119
Cl19 -0.01057 0.00119 -0.01099
Cl20 0.00007 -0.00006 -0.00104
Cl21 0.00080 -0.00291 -0.00067
Cl22 -0.00123 0.00085 -0.00009
Cl23 -0.00049 0.00097 0.00007
Cl24 0.00025 -0.00033 -0.00159
Cl25 0.00009 0.00505 -0.01171
Cl26 -0.00016 -0.00119 0.00067
Cl27 0.00033 -0.00092 -0.00040
Cl28 0.00066 0.00056 0.00030
Cl29 -0.00328 -0.00099 0.00275
Cl30 0.00194 -0.00055 -0.00036
Cl31 -0.00087 0.00057 -0.00043
Cl32 0.00033 -0.00142 -0.00094
Cl33 0.00120 0.00004 -0.00077
Cl34 -0.00034 0.00071 -0.00062
Cl35 0.00035 0.00200 -0.00089
Cl36 0.00079 -0.00049 -0.00095
Cl37 -0.00069 0.00040 0.00154
Cl38 -0.00504 0.00490 -0.00108
Cl39 -0.00269 -0.01285 -0.00555
Cl40 -0.00109 0.00099 0.00103
Cl41 -0.00112 0.00133 0.00037
Cl42 0.00085 -0.00028 -0.00023

Cl11 moved by 0.01500 0.00004 0.00001
Al1 0.00007 0.00214 0.00045
Al2 0.00143 -0.00285 0.00213
Al3 0.05328 -0.00417 -0.00396
Al4 -0.00127 -0.00029 -0.00095
Al5 0.00031 0.00044 -0.00071
Al6 0.01463 -0.01607 0.00473
Al7 -0.00039 -0.00196 0.00026
Al8 -0.00034 -0.00048 0.00052
Al9 0.00015 0.00111 -0.00053
Al10 0.00086 0.00056 0.00219
Bi1 -0.00005 0.00037 -0.00554
Bi2 -0.00131 -0.00233 0.00128
Bi3 -0.00788 0.00141 -0.00189
Bi4 -0.00191 -0.00650 -0.00163
Cl1 -0.00139 0.00270 -0.00243
Cl2 0.00038 -0.00058 -0.00047
Cl3 0.00673 -0.00242 -0.00244
Cl4 0.01384 0.00506 0.01066
Cl5 -0.00085 0.00014 0.00067
Cl6 0.00116 -0.00086 -0.00055
Cl7 0.00079 0.00411 0.00290
Cl8 0.00104 -0.00374 -0.00033
Cl9 0.00025 -0.00009 -0.00068
Cl10 -0.00203 0.00071 0.00048
Cl11 -0.12503 0.01691 0.00408
Cl12 0.00163 -0.00046 0.00052
Cl13 0.00022 0.00002 0.00081
Cl14 0.00095 -0.00120 -0.00069
Cl15 0.00081 -0.00035 -0.00051
Cl16 -0.00027 0.00015 0.00043
Cl17 -0.00115 0.00131 0.00117
Cl18 0.00060 -0.00058 -0.00030
Cl19 0.00521 0.00836 -0.00383
Cl20 -0.00091 0.00015 -0.00038
Cl21 0.00099 -0.00021 -0.00021
Cl22 -0.00077 0.00074 -0.00053
Cl23 0.00034 0.00101 0.00040
Cl24 0.00043 -0.00015 -0.00080
Cl25 0.00001 0.00060 -0.00007
Cl26 -0.00020 -0.00012 0.00068
Cl27 0.00056 -0.00086 -0.00030
Cl28 -0.00002 0.00082 0.00010
Cl29 -0.00019 0.00165 -0.00034
Cl30 0.00205 -0.00044 -0.00083
Cl31 -0.00077 0.00039 0.00009
Cl32 0.00033 -0.00192 0.00004
Cl33 0.01737 -0.02375 0.00482
Cl34 0.01510 0.01424 -0.00202
Cl35 -0.00020 0.00166 0.00009
Cl36 0.00027 -0.00013 -0.00062
Cl37 -0.00069 0.00108 0.00051
Cl38 0.00634 -0.00021 -0.01022
Cl39 -0.00003 -0.00113 0.00019
Cl40 -0.00011 0.00118 0.00121
Cl41 0.00014 0.00165 0.00035
Cl42 -0.00050 0.00313 0.00200

Cl11 moved by -0.01500 -0.00004 -0.00001
Al1 0.00116 0.00028 0.00002
Al2 0.00016 0.00239 -0.00340
Al3 -0.05716 0.00358 0.00501
Al4 -0.00189 -0.00023 -0.00114
Al5 -0.00104 0.00048 -0.00113
Al6 -0.01575 0.01517 -0.00308
Al7 -0.00170 0.00189 -0.00052
Al8 -0.00088 0.00066 -0.00021
Al9 0.00098 0.00004 0.00023
Al10 0.00276 -0.00074 0.00281
Bi1 0.00047 -0.00048 -0.00196
Bi2 -0.00033 -0.00062 0.00063
Bi3 0.00719 0.00135 0.00068
Bi4 0.00431 -0.00077 0.00926
Cl1 0.00073 -0.00212 0.00136
Cl2 0.00048 -0.00073 -0.00043
Cl3 -0.00276 -0.00066 0.00163
Cl4 -0.01742 -0.00412 -0.01017
Cl5 -0.00066 0.00044 0.00064
Cl6 0.00003 -0.00110 -0.00157
Cl7 -0.00202 0.00351 -0.00173
Cl8 -0.00108 -0.00019 -0.00078
Cl9 -0.00102 -0.00119 -0.00008
Cl10 -0.00063 0.00017 0.00116
Cl11 0.12932 -0.01439 -0.00452
Cl12 -0.00235 -0.00074 -0.00016
Cl13 -0.00066 0.00055 -0.00053
Cl14 0.00098 -0.00136 -0.00045
Cl15 0.00128 -0.00098 -0.00034
Cl16 -0.00046 0.00027 0.00051
Cl17 -0.00078 0.00188 0.00111
Cl18 0.00145 -0.00117 0.00077
Cl19 -0.00521 -0.00723 0.00490
Cl20 0.00081 -0.00067 -0.00039
Cl21 0.00009 -0.00152 -0.00018
Cl22 -0.00163 0.00088 -0.00035
Cl23 -0.00121 0.00089 0.00035
Cl24 0.00040 -0.00026 -0.00043
Cl25 0.00019 0.00028 0.00020
Cl26 -0.00001 0.00004 -0.00237
Cl27 0.00036 -0.00075 -0.00039
Cl28 0.00071 0.00036 0.00096
Cl29 -0.00044 0.00031 0.00079
Cl30 0.00140 -0.00043 -0.00120
Cl31 -0.00108 0.00076 0.00039
Cl32 0.00025 -0.00122 -0.00053
Cl33 -0.01528 0.02336 -0.00570
Cl34 -0.01607 -0.01279 0.00066
Cl35 -0.00003 0.00079 0.00033
Cl36 0.00123 -0.00067 -0.00064
Cl37 -0.00058 0.00070 0.00082
Cl38 -0.00595 -0.00163 0.00997
Cl39 0.00054 -0.00074 0.00016
Cl40 -0.00076 0.00132 0.00116
Cl41 -0.00232 0.00116 0.00039
Cl42 0.00187 -0.00406 -0.00256

Cl11 moved by 0.00379 0.01451 -0.00001
Al1 0.00112 -0.00019 0.00011
Al2 0.00019 -0.00069 0.00502
Al3 0.00004 0.01363 -0.00208
Al4 -0.00094 -0.00025 -0.00036
Al5 0.00010 0.00075 0.00019
Al6 -0.00107 0.05009 -0.01169
Al7 -0.00118 -0.00354 0.00138
Al8 -0.00095 -0.00111 -0.00043
Al9 0.00052 0.00145 -0.00011
Al10 0.00147 -0.00202 0.00259
Bi1 0.00017 0.00138 -0.00423
Bi2 -0.00160 -0.00332 0.00115
Bi3 -0.00519 0.00280 -0.00107
Bi4 -0.00370 -0.00425 -0.00040
Cl1 -0.00005 0.00629 -0.00814
Cl2 0.00043 -0.00056 -0.00034
Cl3 0.00273 -0.00111 0.00012
Cl4 0.01029 0.00168 0.00746
Cl5 -0.00100 0.00001 0.00064
Cl6 0.00083 -0.00113 -0.00104
Cl7 -0.00021 0.00297 0.00130
Cl8 -0.00120 0.00024 -0.00081
Cl9 0.00057 -0.00011 -0.00103
Cl10 -0.00168 0.00042 -0.00052
Cl11 -0.01727 -0.11313 0.01957
Cl12 0.00044 -0.00169 0.00022
Cl13 0.00008 -0.00019 0.00076
Cl14 0.00091 -0.00097 -0.00082
Cl15 0.00123 0.00003 -0.00066
Cl16 -0.00045 0.00043 0.00065
Cl17 -0.00131 0.00121 0.00112
Cl18 0.00101 -0.00082 -0.00018
Cl19 0.01216 0.01258 -0.00819
Cl20 -0.00014 0.00118 -0.00128
Cl21 0.00098 -0.00015 -0.00026
Cl22 -0.00113 0.00120 -0.00032
Cl23 -0.00016 0.00110 0.00040
Cl24 0.00035 0.00072 0.00036
Cl25 0.00007 0.00077 -0.00031
Cl26 -0.00002 -0.00048 0.00067
Cl27 0.00039 -0.00086 -0.00038
Cl28 0.00000 0.00105 -0.00042
Cl29 0.00008 0.00239 -0.00077
Cl30 0.00195 -0.00020 -0.00082
Cl31 -0.00089 0.00151 0.00012
Cl32 0.00026 -0.00248 -0.00022
Cl33 -0.01735 0.00720 -0.00215
Cl34 0.01378 0.00976 -0.00207
Cl35 0.00034 0.00220 0.00003
Cl36 0.00025 -0.00025 -0.00108
Cl37 -0.00075 0.00130 0.00050
Cl38 0.00211 -0.00293 -0.00319
Cl39 0.00003 -0.00135 0.00014
Cl40 -0.00032 0.00109 0.00113
Cl41 -0.00006 0.00224 0.00041
Cl42 0.00372 0.01410 0.00931

Cl11 moved by -0.00379 -0.01451 0.00001
Al1 0.00010 0.00260 0.00035
Al2 0.00138 0.00016 -0.00632
Al3 0.00146 -0.01397 0.00239
Al4 -0.00221 -0.00027 -0.00173
Al5 -0.00082 0.00016 -0.00203
Al6 -0.00015 -0.04599 0.01168
Al7 -0.00091 0.00341 -0.00163
Al8 -0.00028 0.00128 0.00074
Al9 0.00062 -0.00028 -0.00019
Al10 0.00215 0.00183 0.00242
Bi1 0.00025 -0.00147 -0.00326
Bi2 -0.00002 0.00036 0.00075
Bi3 0.00448 -0.00002 -0.00013
Bi4 0.00602 -0.00298 0.00803
Cl1 -0.00061 -0.00558 0.00688
Cl2 0.00043 -0.00074 -0.00055
Cl3 0.00116 -0.00192 -0.00084
Cl4 -0.01363 -0.00059 -0.00675
Cl5 -0.00052 0.00056 0.00068
Cl6 0.00036 -0.00084 -0.00109
Cl7 -0.00107 0.00462 -0.00019
Cl8 0.00118 -0.00415 -0.00031
Cl9 -0.00134 -0.00115 0.00027
Cl10 -0.00099 0.00047 0.00216
Cl11 0.01611 0.11057 -0.01801
Cl12 -0.00116 0.00049 0.00015
Cl13 -0.00051 0.00076 -0.00047
Cl14 0.00103 -0.00158 -0.00032
Cl15 0.00086 -0.00135 -0.00019
Cl16 -0.00028 -0.00001 0.00029
Cl17 -0.00062 0.00198 0.00116
Cl18 0.00104 -0.00091 0.00065
Cl19 -0.01246 -0.01164 0.00943
Cl20 0.00004 -0.00168 0.00051
Cl21 0.00012 -0.00157 -0.00014
Cl22 -0.00128 0.00042 -0.00055
Cl23 -0.00070 0.00080 0.00035
Cl24 0.00049 -0.00118 -0.00161
Cl25 0.00013 0.00012 0.00044
Cl26 -0.00018 0.00039 -0.00235
Cl27 0.00053 -0.00076 -0.00031
Cl28 0.00069 0.00014 0.00146
Cl29 -0.00071 -0.00042 0.00122
Cl30 0.00150 -0.00066 -0.00122
Cl31 -0.00095 -0.00036 0.00036
Cl32 0.00031 -0.00066 -0.00027
Cl33 0.01953 -0.00818 0.00139
Cl34 -0.01468 -0.00844 0.00072
Cl35 -0.00057 0.00025 0.00039
Cl36 0.00123 -0.00055 -0.00018
Cl37 -0.00052 0.00048 0.00083
Cl38 -0.00156 0.00111 0.00266
Cl39 0.00048 -0.00051 0.00021
Cl40 -0.00056 0.00141 0.00124
Cl41 -0.00210 0.00058 0.00034
Cl42 -0.00228 -0.01453 -0.00952

Cl11 moved by 0.00019 0.00088 0.01497
Al1 0.00014 0.00090 0.00091
Al2 0.00062 0.00251 -0.00252
Al3 0.00069 -0.00140 0.00880
Al4 -0.00219 -0.00009 -0.00222
Al5 -0.00076 0.00057 -0.00196
Al6 0.00016 -0.00838 0.01246
Al7 -0.00113 0.00371 -0.00032
Al8 -0.00047 0.00058 0.00002
Al9 0.00040 0.00064 -0.00105
Al10 0.00182 -0.00003 0.00301
Bi1 0.00015 -0.00030 -0.00456
Bi2 -0.00028 -0.00091 0.00032
Bi3 -0.00276 0.00167 -0.00006
Bi4 -0.00061 -0.00305 0.00513
Cl1 -0.00077 -0.00959 0.00807
Cl2 0.00045 -0.00069 -0.00023
Cl3 0.00071 -0.00005 0.00153
Cl4 0.00960 0.00326 0.00534
Cl5 -0.00061 0.00024 0.00081
Cl6 0.00060 -0.00087 -0.00068
Cl7 0.00039 0.00395 0.00163
Cl8 0.00021 -0.00224 -0.00090
Cl9 -0.00093 -0.00123 -0.00014
Cl10 -0.00092 0.00022 0.00160
Cl11 0.00269 0.01264 -0.04596
Cl12 -0.00093 -0.00059 -0.00071
Cl13 -0.00004 0.00018 0.00040
Cl14 0.00102 -0.00144 -0.00017
Cl15 0.00095 -0.00085 -0.00041
Cl16 -0.00029 0.00017 0.00046
Cl17 -0.00091 0.00157 0.00125
Cl18 0.00129 -0.00104 0.00087
Cl19 -0.00344 -0.00345 0.00136
Cl20 -0.00004 -0.00093 -0.00109
Cl21 0.00071 -0.00090 -0.00027
Cl22 -0.00135 0.00077 -0.00053
Cl23 -0.00026 0.00107 0.00029
Cl24 0.00047 0.00004 -0.00071
Cl25 0.00012 0.00028 0.00047
Cl26 -0.00001 -0.00011 -0.00102
Cl27 0.00048 -0.00085 -0.00015
Cl28 0.00077 0.00014 0.00178
Cl29 -0.00047 0.00081 0.00047
Cl30 0.00162 -0.00044 -0.00108
Cl31 -0.00089 0.00050 -0.00006
Cl32 0.00022 -0.00168 0.00000
Cl33 0.00525 -0.00319 -0.00454
Cl34 -0.00376 -0.00197 -0.00211
Cl35 -0.00050 0.00060 0.00035
Cl36 0.00123 -0.00064 -0.00034
Cl37 -0.00058 0.00075 0.00126
Cl38 -0.00928 -0.00109 0.01020
Cl39 0.00036 -0.00089 0.00023
Cl40 -0.00047 0.00134 0.00169
Cl41 -0.00070 0.00148 0.00024
Cl42 0.00224 0.00826 0.00286

Cl11 moved by -0.00019 -0.00088 -0.01497
Al1 0.00110 0.00152 -0.00043
Al2 0.00095 -0.00296 0.00125
Al3 0.00146 0.00096 -0.00856
Al4 -0.00095 -0.00042 0.00013
Al5 0.00004 0.00034 0.00012
Al6 -0.00128 0.00748 -0.01068
Al7 -0.00096 -0.00386 0.00006
Al8 -0.00076 -0.00042 0.00029
Al9 0.00074 0.00052 0.00075
Al10 0.00180 -0.00014 0.00200
Bi1 0.00028 0.00020 -0.00292
Bi2 -0.00136 -0.00204 0.00159
Bi3 0.00205 0.00109 -0.00114
Bi4 0.00297 -0.00419 0.00252
Cl1 0.00013 0.01052 -0.00948
Cl2 0.00042 -0.00061 -0.00066
Cl3 0.00328 -0.00302 -0.00232
Cl4 -0.01309 -0.00225 -0.00464
Cl5 -0.00091 0.00033 0.00051
Cl6 0.00059 -0.00110 -0.00144
Cl7 -0.00162 0.00366 -0.00049
Cl8 -0.00027 -0.00165 -0.00023
Cl9 0.00016 -0.00005 -0.00062
Cl10 -0.00175 0.00065 0.00007
Cl11 -0.00453 -0.01005 0.04596
Cl12 0.00021 -0.00061 0.00107
Cl13 -0.00039 0.00039 -0.00011
Cl14 0.00091 -0.00112 -0.00098
Cl15 0.00115 -0.00047 -0.00044
Cl16 -0.00043 0.00025 0.00048
Cl17 -0.00102 0.00162 0.00103
Cl18 0.00077 -0.00070 -0.00039
Cl19 0.00348 0.00469 -0.00036
Cl20 -0.00007 0.00043 0.00033
Cl21 0.00037 -0.00083 -0.00012
Cl22 -0.00106 0.00085 -0.00035
Cl23 -0.00061 0.00083 0.00046
Cl24 0.00036 -0.00047 -0.00052
Cl25 0.00008 0.00061 -0.00035
Cl26 -0.00019 0.00002 -0.00067
Cl27 0.00044 -0.00076 -0.00053
Cl28 -0.00008 0.00105 -0.00075
Cl29 -0.00016 0.00116 -0.00003
Cl30 0.00184 -0.00043 -0.00096
Cl31 -0.00095 0.00064 0.00054
Cl32 0.00036 -0.00146 -0.00049
Cl33 -0.00275 0.00214 0.00384
Cl34 0.00250 0.00310 0.00087
Cl35 0.00028 0.00186 0.00007
Cl36 0.00025 -0.00016 -0.00092
Cl37 -0.00069 0.00103 0.00007
Cl38 0.00949 -0.00074 -0.01038
Cl39 0.00016 -0.00097 0.00012
Cl40 -0.00041 0.00116 0.00068
Cl41 -0.00148 0.00134 0.00050
Cl42 -0.00082 -0.00896 -0.00334

Cl12 moved by 0.01500 0.00004 0.00001
Al1 -0.00170 0.00021 -0.00008
Al2 0.00195 0.00305 -0.00617
Al3 0.05984 -0.00334 -0.00484
Al4 -0.00103 0.00015 -0.00148
Al5 -0.00103 0.00036 -0.00183
Al6 -0.00808 -0.00080 0.00139
Al7 -0.00115 -0.00047 0.00097
Al8 -0.00116 0.00050 0.00023
Al9 0.00096 0.00409 -0.00234
Al10 0.00193 -0.00079 0.00332
Bi1 -0.00089 0.00002 -0.00326
Bi2 0.00040 -0.00114 0.00053
Bi3 0.00969 -0.00092 -0.00610
Bi4 -0.00130 -0.00068 0.00508
Cl1 0.00028 0.00054 -0.00137
Cl2 0.00057 -0.00078 -0.00058
Cl3 0.00239 -0.00140 -0.00134
Cl4 0.00216 -0.00553 -0.01667
Cl5 -0.00149 -0.00025 0.00101
Cl6 0.00112 -0.00131 -0.00089
Cl7 0.00326 0.00273 -0.00374
Cl8 0.00041 -0.00092 -0.00089
Cl9 -0.00200 -0.00102 0.00002
Cl10 -0.00053 0.00021 0.00206
Cl11 0.00118 0.00159 -0.00057
Cl12 -0.11019 0.00404 0.01111
Cl13 -0.00242 -0.00032 0.01075
Cl14 0.00086 -0.00123 -0.00035
Cl15 0.00107 -0.00075 -0.00051
Cl16 0.00025 0.00030 0.00056
Cl17 -0.00037 0.00178 0.00122
Cl18 0.00099 -0.00111 0.00124
Cl19 0.00840 -0.00872 0.00505
Cl20 0.00116 0.00056 -0.00118
Cl21 0.00094 -0.00130 -0.00023
Cl22 -0.00169 0.00085 -0.00053
Cl23 0.00080 0.00376 -0.00030
Cl24 0.00104 -0.00012 -0.00067
Cl25 0.00022 0.00030 0.00031
Cl26 0.00004 -0.00029 -0.00092
Cl27 0.00012 -0.00113 -0.00002
Cl28 0.00024 0.00057 0.00045
Cl29 -0.00098 0.00034 0.00096
Cl30 0.00142 -0.00048 -0.00128
Cl31 -0.00061 0.00101 -0.00004
Cl32 0.00003 -0.00352 0.00041
Cl33 0.01679 0.01049 -0.00517
Cl34 0.00270 -0.00026 -0.00102
Cl35 0.00020 0.00125 0.00009
Cl36 0.00041 -0.00048 -0.00087
Cl37 -0.00075 0.00081 0.00110
Cl38 0.01144 -0.00094 0.01442
Cl39 0.00108 -0.00070 0.00020
Cl40 -0.00014 0.00075 0.00242
Cl41 -0.00111 0.00066 0.00013
Cl42 0.00225 -0.00025 0.00024

Cl12 moved by -0.01500 -0.00004 -0.00001
Al1 0.00292 0.00219 0.00057
Al2 -0.00035 -0.00351 0.00489
Al3 -0.05159 0.00261 0.00460
Al4 -0.00211 -0.00066 -0.00061
Al5 0.00030 0.00056 -0.00002
Al6 0.00684 -0.00003 0.00022
Al7 -0.00095 0.00034 -0.00120
Al8 -0.00008 -0.00033 0.00007
Al9 0.00017 -0.00290 0.00202
Al10 0.00168 0.00060 0.00169
Bi1 0.00129 -0.00013 -0.00426
Bi2 -0.00204 -0.00182 0.00137
Bi3 -0.01044 0.00370 0.00502
Bi4 0.00363 -0.00659 0.00254
Cl1 -0.00093 0.00015 0.00019
Cl2 0.00030 -0.00053 -0.00031
Cl3 0.00161 -0.00160 0.00058
Cl4 -0.00535 0.00649 0.01719
Cl5 -0.00004 0.00082 0.00031
Cl6 0.00008 -0.00065 -0.00121
Cl7 -0.00466 0.00488 0.00503
Cl8 -0.00048 -0.00299 -0.00024
Cl9 0.00122 -0.00022 -0.00081
Cl10 -0.00214 0.00067 -0.00042
Cl11 -0.00280 0.00098 0.00066
Cl12 0.10261 -0.00496 -0.01047
Cl13 0.00196 0.00088 -0.01039
Cl14 0.00107 -0.00132 -0.00080
Cl15 0.00102 -0.00058 -0.00034
Cl16 -0.00097 0.00012 0.00038
Cl17 -0.00155 0.00141 0.00106
Cl18 0.00105 -0.00063 -0.00076
Cl19 -0.00822 0.00976 -0.00396
Cl20 -0.00125 -0.00104 0.00040
Cl21 0.00015 -0.00043 -0.00016
Cl22 -0.00071 0.00077 -0.00034
Cl23 -0.00166 -0.00183 0.00104
Cl24 -0.00020 -0.00029 -0.00055
Cl25 -0.00002 0.00059 -0.00019
Cl26 -0.00025 0.00020 -0.00076
Cl27 0.00080 -0.00048 -0.00066
Cl28 0.00045 0.00062 0.00058
Cl29 0.00035 0.00162 -0.00051
Cl30 0.00203 -0.00038 -0.00075
Cl31 -0.00123 0.00014 0.00052
Cl32 0.00053 0.00036 -0.00089
Cl33 -0.01423 -0.01111 0.00430
Cl34 -0.00400 0.00142 -0.00024
Cl35 -0.00042 0.00121 0.00033
Cl36 0.00107 -0.00032 -0.00039
Cl37 -0.00052 0.00097 0.00023
Cl38 -0.01078 -0.00089 -0.01454
Cl39 -0.00056 -0.00117 0.00016
Cl40 -0.00072 0.00175 -0.00004
Cl41 -0.00105 0.00213 0.00060
Cl42 -0.00082 -0.00056 -0.00071

Cl12 moved by 0.00379 0.01451 -0.00001
Al1 -0.00026 -0.00013 0.00075
Al2 0.00076 0.00261 -0.00026
Al3 0.00870 0.00955 0.00091
Al4 -0.00131 0.00008 -0.00127
Al5 -0.00048 0.00056 -0.00142
Al6 -0.00585 0.00047 0.00128
Al7 -0.00116 -0.00068 0.00104
Al8 -0.00085 -0.00020 0.00003
Al9 0.00045 0.00364 -0.00144
Al10 0.00193 -0.00187 0.00349
Bi1 -0.00054 0.00011 -0.00504
Bi2 -0.00123 -0.00173 0.00036
Bi3 0.00310 0.00757 0.00763
Bi4 0.00138 -0.00372 0.00345
Cl1 0.00013 0.00035 -0.00161
Cl2 0.00046 -0.00061 -0.00026
Cl3 0.00376 -0.00059 -0.00115
Cl4 -0.00463 -0.00176 0.00106
Cl5 -0.00109 -0.00024 0.00087
Cl6 0.00106 -0.00113 -0.00062
Cl7 -0.00023 0.00350 0.00053
Cl8 0.00031 -0.00126 -0.00093
Cl9 -0.00076 0.00078 -0.00366
Cl10 -0.00116 0.00015 0.00098
Cl11 -0.00017 0.00023 -0.00003
Cl12 -0.02293 -0.03133 -0.01286
Cl13 -0.00181 -0.00014 0.00777
Cl14 0.00093 -0.00114 -0.00043
Cl15 0.00107 -0.00043 -0.00058
Cl16 -0.00009 0.00037 0.00054
Cl17 -0.00089 0.00149 0.00124
Cl18 0.00102 -0.00102 0.00084
Cl19 -0.00607 0.00391 -0.00225
Cl20 0.00082 0.00091 -0.00138
Cl21 0.00046 -0.00051 -0.00030
Cl22 -0.00104 0.00092 -0.00038
Cl23 0.00018 0.00126 0.00017
Cl24 0.00063 0.00001 -0.00066
Cl25 0.00014 0.00049 0.00020
Cl26 -0.00005 -0.00022 -0.00044
Cl27 0.00037 -0.00092 -0.00023
Cl28 0.00027 0.00062 0.00045
Cl29 -0.00016 0.00111 0.00014
Cl30 0.00184 -0.00001 -0.00076
Cl31 -0.00086 0.00097 -0.00010
Cl32 -0.00038 -0.00550 -0.00057
Cl33 0.01855 0.00838 -0.00505
Cl34 -0.00052 0.00054 -0.00074
Cl35 0.00009 0.00145 0.00009
Cl36 0.00051 -0.00047 -0.00088
Cl37 -0.00069 0.00088 0.00100
Cl38 0.00575 -0.00345 0.00621
Cl39 0.00048 -0.00103 0.00027
Cl40 -0.00011 0.00090 0.00210
Cl41 -0.00133 0.00650 0.00158
Cl42 0.00149 -0.00023 0.00033

Cl12 moved by -0.00379 -0.01451 0.00001
Al1 0.00149 0.00253 -0.00027
Al2 0.00082 -0.00308 -0.00097
Al3 -0.00690 -0.01000 -0.00058
Al4 -0.00184 -0.00059 -0.00082
Al5 -0.00024 0.00036 -0.00042
Al6 0.00459 -0.00129 0.00032
Al7 -0.00094 0.00055 -0.00128
Al8 -0.00038 0.00036 0.00027
Al9 0.00068 -0.00246 0.00116
Al10 0.00169 0.00167 0.00153
Bi1 0.00096 -0.00022 -0.00247
Bi2 -0.00042 -0.00123 0.00155
Bi3 -0.00387 -0.00469 -0.00878
Bi4 0.00095 -0.00354 0.00420
Cl1 -0.00077 0.00034 0.00043
Cl2 0.00041 -0.00069 -0.00063
Cl3 0.00018 -0.00244 0.00042
Cl4 0.00129 0.00288 -0.00021
Cl5 -0.00043 0.00081 0.00045
Cl6 0.00013 -0.00084 -0.00150
Cl7 -0.00104 0.00411 0.00060
Cl8 -0.00039 -0.00263 -0.00019
Cl9 0.00001 -0.00206 0.00297
Cl10 -0.00151 0.00073 0.00066
Cl11 -0.00145 0.00233 0.00013
Cl12 0.02190 0.02966 0.01304
Cl13 0.00138 0.00070 -0.00747
Cl14 0.00100 -0.00141 -0.00072
Cl15 0.00102 -0.00089 -0.00028
Cl16 -0.00064 0.00006 0.00040
Cl17 -0.00104 0.00170 0.00104
Cl18 0.00103 -0.00072 -0.00037
Cl19 0.00619 -0.00266 0.00328
Cl20 -0.00091 -0.00139 0.00060
Cl21 0.00062 -0.00122 -0.00009
Cl22 -0.00135 0.00071 -0.00050
Cl23 -0.00105 0.00067 0.00054
Cl24 0.00021 -0.00043 -0.00057
Cl25 0.00007 0.00040 -0.00007
Cl26 -0.00015 0.00014 -0.00124
Cl27 0.00055 -0.00070 -0.00046
Cl28 0.00042 0.00057 0.00059
Cl29 -0.00047 0.00086 0.00030
Cl30 0.00161 -0.00085 -0.00127
Cl31 -0.00099 0.00017 0.00058
Cl32 0.00096 0.00238 0.00004
Cl33 -0.01583 -0.00908 0.00417
Cl34 -0.00072 0.00059 -0.00052
Cl35 -0.00032 0.00101 0.00034
Cl36 0.00098 -0.00033 -0.00039
Cl37 -0.00059 0.00090 0.00033
Cl38 -0.00530 0.00154 -0.00664
Cl39 0.00003 -0.00084 0.00008
Cl40 -0.00076 0.00160 0.00027
Cl41 -0.00085 -0.00350 -0.00076
Cl42 -0.00006 -0.00058 -0.00080

Cl12 moved by 0.00019 0.00088 0.01497
Al1 -0.00133 -0.00124 0.00249
Al2 -0.00016 0.00395 -0.00430
Al3 -0.01948 0.00286 0.01548
Al4 -0.00111 0.00079 -0.00285
Al5 -0.00074 0.00068 -0.00327
Al6 -0.00112 -0.00074 0.00231
Al7 -0.00097 -0.00072 0.00046
Al8 -0.00069 -0.00030 -0.00050
Al9 0.00024 0.00653 -0.00407
Al10 0.00186 -0.00194 0.00463
Bi1 -0.00170 -0.00056 -0.00792
Bi2 -0.00033 0.00128 -0.00058
Bi3 0.00346 0.01079 0.04030
Bi4 0.00337 -0.00485 0.00322
Cl1 -0.00023 0.00029 -0.00135
Cl2 0.00043 -0.00054 0.00037
Cl3 0.00780 0.00066 -0.00199
Cl4 -0.01142 0.00421 0.00806
Cl5 -0.00150 -0.00086 0.00132
Cl6 0.00191 -0.00098 0.00059
Cl7 -0.00367 0.00431 0.00427
Cl8 0.00011 -0.00180 -0.00186
Cl9 -0.00058 -0.00625 0.00551
Cl10 -0.00078 0.00005 0.00201
Cl11 -0.00044 0.00117 -0.00085
Cl12 0.00964 -0.01818 -0.09343
Cl13 -0.00354 -0.00119 0.01628
Cl14 0.00088 -0.00152 0.00029
Cl15 0.00089 -0.00032 -0.00048
Cl16 0.00014 0.00051 0.00068
Cl17 -0.00079 0.00143 0.00151
Cl18 0.00129 -0.00101 0.00177
Cl19 0.00325 -0.00309 0.00009
Cl20 0.00001 0.00015 -0.00113
Cl21 0.00056 -0.00056 -0.00043
Cl22 -0.00123 0.00100 -0.00072
Cl23 0.00145 0.00604 -0.00152
Cl24 0.00061 0.00024 -0.00087
Cl25 0.00014 0.00043 0.00078
Cl26 -0.00004 -0.00032 -0.00013
Cl27 0.00021 -0.00130 0.00021
Cl28 0.00028 0.00063 0.00088
Cl29 -0.00030 0.00061 0.00048
Cl30 0.00168 0.00006 -0.00081
Cl31 -0.00059 0.00126 -0.00104
Cl32 -0.00028 -0.00480 0.00071
Cl33 -0.00009 -0.00136 -0.00180
Cl34 -0.00088 0.00051 -0.00090
Cl35 -0.00002 0.00147 0.00020
Cl36 0.00046 -0.00051 -0.00049
Cl37 -0.00067 0.00018 0.00206
Cl38 0.01414 -0.00147 0.01272
Cl39 0.00077 -0.00097 0.00057
Cl40 0.00039 0.00061 0.00346
Cl41 -0.00171 0.00511 0.00027
Cl42 0.00044 -0.00043 -0.00070

Cl12 moved by -0.00019 -0.00088 -0.01497
Al1 0.00258 0.00368 -0.00204
Al2 0.00174 -0.00441 0.00312
Al3 0.02141 -0.00320 -0.01497
Al4 -0.00204 -0.00131 0.00076
Al5 0.00001 0.00024 0.00145
Al6 -0.00003 -0.00010 -0.00071
Al7 -0.00112 0.00060 -0.00073
Al8 -0.00054 0.00048 0.00080
Al9 0.00090 -0.00546 0.00379
Al10 0.00177 0.00175 0.00039
Bi1 0.00214 0.00045 0.00045
Bi2 -0.00132 -0.00421 0.00252
Bi3 -0.00489 -0.00888 -0.04423
Bi4 -0.00101 -0.00241 0.00445
Cl1 -0.00043 0.00040 0.00020
Cl2 0.00043 -0.00077 -0.00127
Cl3 -0.00399 -0.00372 0.00129
Cl4 0.00837 -0.00325 -0.00745
Cl5 -0.00001 0.00144 0.00000
Cl6 -0.00074 -0.00098 -0.00272
Cl7 0.00233 0.00330 -0.00313
Cl8 -0.00017 -0.00209 0.00074
Cl9 -0.00018 0.00480 -0.00609
Cl10 -0.00189 0.00083 -0.00039
Cl11 -0.00119 0.00140 0.00094
Cl12 -0.00996 0.01815 0.09633
Cl13 0.00320 0.00178 -0.01632
Cl14 0.00106 -0.00104 -0.00144
Cl15 0.00120 -0.00101 -0.00037
Cl16 -0.00088 -0.00009 0.00027
Cl17 -0.00114 0.00176 0.00077
Cl18 0.00076 -0.00073 -0.00131
Cl19 -0.00328 0.00442 0.00085
Cl20 -0.00012 -0.00066 0.00038
Cl21 0.00053 -0.00116 0.00003
Cl22 -0.00117 0.00063 -0.00017
Cl23 -0.00233 -0.00423 0.00230
Cl24 0.00023 -0.00066 -0.00035
Cl25 0.00006 0.00045 -0.00066
Cl26 -0.00016 0.00024 -0.00157
Cl27 0.00071 -0.00031 -0.00090
Cl28 0.00041 0.00056 0.00016
Cl29 -0.00032 0.00136 -0.00005
Cl30 0.00178 -0.00092 -0.00123
Cl31 -0.00126 -0.00012 0.00153
Cl32 0.00086 0.00170 -0.00122
Cl33 0.00225 0.00037 0.00110
Cl34 -0.00037 0.00062 -0.00037
Cl35 -0.00021 0.00098 0.00023
Cl36 0.00103 -0.00029 -0.00077
Cl37 -0.00060 0.00159 -0.00073
Cl38 -0.01338 -0.00036 -0.01298
Cl39 -0.00026 -0.00090 -0.00022
Cl40 -0.00128 0.00190 -0.00112
Cl41 -0.00046 -0.00225 0.00046
Cl42 0.00097 -0.00039 0.00021

Cl13 moved by 0.01500 0.00004 0.00001
Al1 0.00048 0.00021 0.00021
Al2 0.00083 -0.00052 -0.00025
Al3 0.00273 -0.00103 -0.00148
Al4 -0.00090 -0.00380 -0.00012
Al5 -0.00082 0.00051 -0.00072
Al6 -0.00076 -0.00048 0.00063
Al7 -0.00166 0.00000 -0.00068
Al8 -0.00089 0.00036 -0.00006
Al9 0.00994 -0.00369 0.00061
Al10 0.00194 -0.00017 0.00260
Bi1 0.00036 -0.00118 -0.00648
Bi2 -0.00064 -0.00208 0.00164
Bi3 0.00896 -0.00023 -0.01154
Bi4 0.00103 -0.00328 0.00372
Cl1 -0.00032 0.00030 -0.00042
Cl2 0.00031 -0.00072 -0.00051
Cl3 0.00262 -0.00128 -0.00229
Cl4 -0.00214 0.00179 0.00568
Cl5 0.00650 0.01400 -0.00289
Cl6 0.01039 -0.01146 0.00333
Cl7 -0.00059 0.00375 0.00110
Cl8 -0.00007 -0.00172 -0.00068
Cl9 -0.00034 -0.00036 -0.00047
Cl10 -0.00112 0.00045 0.00070
Cl11 -0.00036 0.00148 0.00020
Cl12 -0.00257 -0.00169 -0.00312
Cl13 -0.03396 0.00677 0.01352
Cl14 0.00098 -0.00122 -0.00074
Cl15 0.00151 -0.00128 -0.00021
Cl16 -0.00035 0.00022 0.00065
Cl17 -0.00041 0.00184 0.00127
Cl18 0.00213 -0.00137 -0.00151
Cl19 -0.00008 0.00068 0.00080
Cl20 0.00002 -0.00030 -0.00024
Cl21 0.00053 -0.00095 -0.00019
Cl22 -0.00133 0.00079 -0.00064
Cl23 -0.00050 0.00185 0.00015
Cl24 0.00057 -0.00013 -0.00049
Cl25 0.00015 0.00045 0.00003
Cl26 -0.00014 -0.00005 -0.00065
Cl27 -0.00049 -0.00058 -0.00037
Cl28 0.00149 0.00125 0.00066
Cl29 -0.00032 0.00096 0.00021
Cl30 0.00160 -0.00046 -0.00116
Cl31 -0.00093 0.00062 0.00028
Cl32 -0.00163 -0.00133 0.00012
Cl33 0.00099 -0.00042 -0.00027
Cl34 -0.00039 0.00055 -0.00057
Cl35 0.00013 0.00106 0.00029
Cl36 0.00091 0.00002 -0.00014
Cl37 -0.00066 0.00136 -0.00017
Cl38 -0.00009 -0.00077 -0.00054
Cl39 0.00040 -0.00085 0.00018
Cl40 -0.00274 0.00127 0.00087
Cl41 -0.00112 0.00128 0.00038
Cl42 0.00080 -0.00042 -0.00022

Cl13 moved by -0.01500 -0.00004 -0.00001
Al1 0.00075 0.00220 0.00025
Al2 0.00076 0.00005 -0.00100
Al3 -0.00083 0.00067 0.00174
Al4 -0.00224 0.00329 -0.00197
Al5 0.00009 0.00040 -0.00111
Al6 -0.00048 -0.00036 0.00097
Al7 -0.00044 -0.00012 0.00042
Al8 -0.00036 -0.00019 0.00037
Al9 -0.00873 0.00458 -0.00092
Al10 0.00168 -0.00002 0.00241
Bi1 0.00005 0.00108 -0.00101
Bi2 -0.00100 -0.00087 0.00028
Bi3 -0.00944 0.00287 0.01009
Bi4 0.00131 -0.00396 0.00394
Cl1 -0.00033 0.00039 -0.00075
Cl2 0.00055 -0.00058 -0.00039
Cl3 0.00125 -0.00175 0.00165
Cl4 -0.00112 -0.00072 -0.00482
Cl5 -0.00790 -0.01316 0.00414
Cl6 -0.00938 0.00977 -0.00551
Cl7 -0.00068 0.00385 0.00002
Cl8 0.00001 -0.00216 -0.00045
Cl9 -0.00043 -0.00091 -0.00029
Cl10 -0.00154 0.00043 0.00093
Cl11 -0.00124 0.00109 -0.00011
Cl12 0.00178 0.00046 0.00342
Cl13 0.03329 -0.00618 -0.01291
Cl14 0.00095 -0.00134 -0.00041
Cl15 0.00060 -0.00007 -0.00064
Cl16 -0.00037 0.00020 0.00029
Cl17 -0.00153 0.00134 0.00100
Cl18 -0.00005 -0.00039 0.00193
Cl19 0.00013 0.00057 0.00022
Cl20 -0.00011 -0.00020 -0.00052
Cl21 0.00055 -0.00078 -0.00020
Cl22 -0.00107 0.00083 -0.00024
Cl23 -0.00038 0.00007 0.00061
Cl24 0.00027 -0.00029 -0.00072
Cl25 0.00005 0.00044 0.00010
Cl26 -0.00007 -0.00003 -0.00104
Cl27 0.00140 -0.00104 -0.00031
Cl28 -0.00079 -0.00006 0.00038
Cl29 -0.00031 0.00101 0.00023
Cl30 0.00185 -0.00040 -0.00088
Cl31 -0.00092 0.00052 0.00020
Cl32 0.00222 -0.00188 -0.00068
Cl33 0.00133 -0.00047 -0.00049
Cl34 -0.00084 0.00057 -0.00069
Cl35 -0.00034 0.00139 0.00013
Cl36 0.00057 -0.00082 -0.00112
Cl37 -0.00061 0.00042 0.00149
Cl38 0.00054 -0.00108 0.00011
Cl39 0.00013 -0.00101 0.00017
Cl40 0.00186 0.00121 0.00159
Cl41 -0.00106 0.00153 0.00037
Cl42 0.00063 -0.00040 -0.00026

Cl13 moved by 0.00379 0.01451 -0.00001
Al1 -0.00163 -0.00028 0.00099
Al2 0.00060 -0.00036 -0.00083
Al3 0.00185 0.00039 0.00084
Al4 -0.00143 -0.00552 0.00029
Al5 -0.00015 0.00122 -0.00121
Al6 -0.00040 -0.00037 0.00047
Al7 -0.00166 -0.00202 -0.00099
Al8 -0.00030 -0.00055 -0.00020
Al9 0.00173 0.04913 -0.00515
Al10 0.00156 -0.00081 0.00287
Bi1 0.00182 0.00305 -0.00188
Bi2 -0.00080 -0.00259 0.00136
Bi3 -0.00034 0.01805 0.01894
Bi4 0.00118 -0.00405 0.00454
Cl1 -0.00035 0.00044 -0.00013
Cl2 0.00035 -0.00070 -0.00009
Cl3 0.00303 -0.00139 -0.00153
Cl4 -0.00167 0.00008 0.00042
Cl5 0.01077 0.01567 -0.00379
Cl6 -0.00867 0.00357 -0.00454
Cl7 -0.00070 0.00377 -0.00052
Cl8 0.00018 -0.00155 -0.00109
Cl9 -0.00019 -0.00034 -0.00046
Cl10 -0.00149 0.00042 0.00094
Cl11 -0.00095 0.00093 0.00001
Cl12 -0.00156 -0.00118 -0.00215
Cl13 -0.00215 -0.09950 -0.00303
Cl14 0.00103 -0.00019 -0.00067
Cl15 0.00031 0.00114 -0.00066
Cl16 0.00004 0.00032 0.00080
Cl17 -0.00049 0.00088 0.00150
Cl18 0.00065 -0.00087 0.00071
Cl19 -0.00003 0.00065 0.00029
Cl20 -0.00001 0.00011 -0.00036
Cl21 0.00064 -0.00056 -0.00029
Cl22 -0.00119 0.00089 -0.00076
Cl23 0.00185 0.00183 -0.00481
Cl24 0.00052 -0.00001 -0.00060
Cl25 0.00006 0.00068 0.00023
Cl26 -0.00011 -0.00009 -0.00126
Cl27 0.00057 0.00059 -0.00076
Cl28 0.00125 0.00176 0.00091
Cl29 -0.00027 0.00119 0.00019
Cl30 0.00170 -0.00039 -0.00121
Cl31 -0.00061 0.00146 0.00001
Cl32 -0.00219 0.00951 0.01289
Cl33 0.00109 -0.00089 -0.00035
Cl34 -0.00077 0.00054 -0.00074
Cl35 -0.00035 0.00209 0.00018
Cl36 0.00111 0.00012 0.00006
Cl37 -0.00065 0.00180 -0.00030
Cl38 0.00006 -0.00109 -0.00048
Cl39 -0.00028 -0.00167 0.00029
Cl40 -0.00213 0.00349 -0.00884
Cl41 -0.00103 0.00162 0.00026
Cl42 0.00062 -0.00043 -0.00034

Cl13 moved by -0.00379 -0.01451 0.00001
Al1 0.00289 0.00266 -0.00054
Al2 0.00099 -0.00012 -0.00041
Al3 0.00008 -0.00073 -0.00055
Al4 -0.00170 0.00499 -0.00238
Al5 -0.00057 -0.00031 -0.00063
Al6 -0.00084 -0.00045 0.00113
Al7 -0.00044 0.00191 0.00072
Al8 -0.00095 0.00070 0.00049
Al9 -0.00089 -0.04341 0.00360
Al10 0.00207 0.00062 0.00213
Bi1 -0.00140 -0.00318 -0.00559
Bi2 -0.00084 -0.00038 0.00058
Bi3 -0.00036 -0.01547 -0.02027
Bi4 0.00116 -0.00318 0.00312
Cl1 -0.00030 0.00025 -0.00104
Cl2 0.00051 -0.00060 -0.00079
Cl3 0.00092 -0.00160 0.00083
Cl4 -0.00165 0.00096 0.00030
Cl5 -0.01193 -0.01475 0.00499
Cl6 0.00978 -0.00554 0.00240
Cl7 -0.00057 0.00383 0.00163
Cl8 -0.00024 -0.00233 -0.00003
Cl9 -0.00058 -0.00092 -0.00031
Cl10 -0.00118 0.00046 0.00068
Cl11 -0.00066 0.00164 0.00008
Cl12 0.00072 -0.00008 0.00236
Cl13 0.00182 0.09525 0.00459
Cl14 0.00091 -0.00240 -0.00050
Cl15 0.00182 -0.00249 -0.00019
Cl16 -0.00078 0.00010 0.00015
Cl17 -0.00145 0.00232 0.00077
Cl18 0.00140 -0.00087 -0.00024
Cl19 0.00008 0.00060 0.00072
Cl20 -0.00008 -0.00062 -0.00041
Cl21 0.00044 -0.00117 -0.00010
Cl22 -0.00121 0.00074 -0.00013
Cl23 -0.00277 0.00000 0.00573
Cl24 0.00032 -0.00040 -0.00061
Cl25 0.00014 0.00021 -0.00011
Cl26 -0.00009 0.00001 -0.00044
Cl27 0.00034 -0.00221 0.00007
Cl28 -0.00055 -0.00057 0.00013
Cl29 -0.00036 0.00078 0.00025
Cl30 0.00175 -0.00048 -0.00084
Cl31 -0.00124 -0.00031 0.00048
Cl32 0.00271 -0.01230 -0.01308
Cl33 0.00123 -0.00002 -0.00041
Cl34 -0.00046 0.00058 -0.00052
Cl35 0.00014 0.00035 0.00025
Cl36 0.00037 -0.00092 -0.00132
Cl37 -0.00062 -0.00002 0.00161
Cl38 0.00039 -0.00076 0.00005
Cl39 0.00080 -0.00019 0.00006
Cl40 0.00125 -0.00099 0.01115
Cl41 -0.00114 0.00119 0.00048
Cl42 0.00080 -0.00039 -0.00014

Cl13 moved by 0.00019 0.00088 0.01497
Al1 0.00214 0.00347 0.00080
Al2 0.00028 0.00060 -0.00475
Al3 -0.00701 -0.00023 -0.00125
Al4 -0.00136 0.00243 -0.00101
Al5 -0.00041 -0.00038 -0.00064
Al6 -0.00148 -0.00127 0.00140
Al7 -0.00102 -0.00037 0.00172
Al8 0.00013 0.00009 0.00185
Al9 0.00032 0.01367 0.01060
Al10 0.00183 0.00030 0.00118
Bi1 -0.00702 -0.00037 -0.00905
Bi2 -0.00109 -0.00046 -0.00165
Bi3 -0.01564 0.01343 0.05961
Bi4 0.00144 -0.00374 0.00039
Cl1 -0.00021 0.00058 -0.00155
Cl2 0.00037 -0.00037 -0.00130
Cl3 -0.00259 -0.00384 -0.00217
Cl4 0.00097 0.00106 0.00356
Cl5 -0.00402 -0.00543 0.00064
Cl6 0.00581 -0.00495 -0.00125
Cl7 -0.00066 0.00375 0.00302
Cl8 -0.00010 -0.00248 0.00001
Cl9 -0.00065 -0.00125 0.00006
Cl10 -0.00130 0.00059 0.00219
Cl11 -0.00014 0.00173 0.00027
Cl12 0.01020 0.00455 0.01608
Cl13 0.01346 -0.01376 -0.10821
Cl14 0.00089 -0.00118 0.00007
Cl15 0.00113 -0.00076 -0.00063
Cl16 -0.00084 -0.00033 -0.00047
Cl17 0.00024 0.00185 0.00141
Cl18 -0.00071 -0.00010 0.00311
Cl19 0.00064 -0.00026 0.00204
Cl20 0.00001 0.00004 -0.00094
Cl21 0.00033 -0.00121 0.00007
Cl22 -0.00093 0.00090 0.00052
Cl23 -0.00157 -0.00260 0.00037
Cl24 -0.00002 -0.00066 -0.00131
Cl25 0.00009 0.00070 -0.00038
Cl26 0.00011 -0.00079 0.00083
Cl27 0.00042 -0.00171 -0.00096
Cl28 -0.00013 0.00008 -0.00007
Cl29 -0.00027 0.00093 0.00067
Cl30 0.00189 -0.00028 -0.00028
Cl31 -0.00106 0.00038 0.00047
Cl32 -0.00013 0.00624 -0.00074
Cl33 0.00256 0.00053 -0.00065
Cl34 -0.00092 0.00103 0.00023
Cl35 -0.00028 0.00111 -0.00007
Cl36 0.00067 -0.00103 -0.00173
Cl37 -0.00068 0.00022 0.00154
Cl38 0.00190 -0.00146 0.00259
Cl39 0.00172 -0.00052 0.00005
Cl40 0.00297 -0.00998 0.02284
Cl41 -0.00121 0.00163 0.00058
Cl42 0.00095 -0.00012 0.00032

Cl13 moved by -0.00019 -0.00088 -0.01497
Al1 -0.00091 -0.00103 -0.00032
Al2 0.00131 -0.00104 0.00346
Al3 0.00875 -0.00011 0.00154
Al4 -0.00179 -0.00286 -0.00110
Al5 -0.00032 0.00129 -0.00122
Al6 0.00023 0.00042 0.00023
Al7 -0.00108 0.00024 -0.00194
Al8 -0.00135 0.00008 -0.00153
Al9 0.00078 -0.01221 -0.01102
Al10 0.00179 -0.00050 0.00383
Bi1 0.00745 0.00023 0.00147
Bi2 -0.00055 -0.00246 0.00352
Bi3 0.01393 -0.01002 -0.05658
Bi4 0.00092 -0.00351 0.00724
Cl1 -0.00044 0.00012 0.00036
Cl2 0.00050 -0.00093 0.00041
Cl3 0.00643 0.00078 0.00139
Cl4 -0.00419 0.00000 -0.00270
Cl5 0.00240 0.00583 0.00074
Cl6 -0.00448 0.00291 -0.00077
Cl7 -0.00061 0.00385 -0.00187
Cl8 0.00004 -0.00141 -0.00113
Cl9 -0.00012 -0.00003 -0.00081
Cl10 -0.00136 0.00029 -0.00055
Cl11 -0.00145 0.00085 -0.00017
Cl12 -0.01072 -0.00565 -0.01539
Cl13 -0.01310 0.01318 0.10447
Cl14 0.00105 -0.00139 -0.00121
Cl15 0.00097 -0.00056 -0.00023
Cl16 0.00011 0.00075 0.00140
Cl17 -0.00218 0.00134 0.00087
Cl18 0.00284 -0.00166 -0.00269
Cl19 -0.00057 0.00149 -0.00100
Cl20 -0.00010 -0.00053 0.00016
Cl21 0.00076 -0.00052 -0.00046
Cl22 -0.00147 0.00072 -0.00139
Cl23 0.00069 0.00446 0.00040
Cl24 0.00085 0.00024 0.00008
Cl25 0.00011 0.00018 0.00051
Cl26 -0.00031 0.00070 -0.00250
Cl27 0.00050 0.00008 0.00028
Cl28 0.00081 0.00109 0.00110
Cl29 -0.00036 0.00103 -0.00022
Cl30 0.00157 -0.00059 -0.00175
Cl31 -0.00079 0.00077 0.00001
Cl32 0.00071 -0.00930 0.00017
Cl33 -0.00021 -0.00141 -0.00012
Cl34 -0.00032 0.00009 -0.00149
Cl35 0.00006 0.00134 0.00049
Cl36 0.00082 0.00021 0.00045
Cl37 -0.00060 0.00155 -0.00018
Cl38 -0.00142 -0.00041 -0.00297
Cl39 -0.00120 -0.00134 0.00030
Cl40 -0.00385 0.01286 -0.02097
Cl41 -0.00097 0.00120 0.00016
Cl42 0.00048 -0.00069 -0.00079

Cl14 moved by 0.01500 0.00004 0.00001
Al1 0.00058 0.00120 0.00038
Al2 0.00076 -0.00069 -0.00058
Al3 0.00106 -0.00019 0.00019
Al4 0.00787 -0.00097 -0.00080
Al5 -0.00083 0.00035 -0.00093
Al6 -0.00067 -0.00044 0.00041
Al7 -0.00094 -0.00105 -0.00285
Al8 -0.00131 -0.00021 0.00026
Al9 0.00139 -0.00299 0.00081
Al10 0.00192 -0.00031 0.00219
Bi1 -0.00033 0.00019 -0.00423
Bi2 0.00455 -0.00183 0.00060
Bi3 -0.00032 0.00090 -0.00032
Bi4 0.00103 -0.00353 0.00370
Cl1 -0.00037 0.00027 -0.00003
Cl2 0.00049 -0.00060 -0.00050
Cl3 0.00197 -0.00152 -0.00037
Cl4 -0.00176 0.00053 0.00030
Cl5 -0.00174 0.00042 0.00060
Cl6 0.00172 -0.00027 -0.00104
Cl7 -0.00062 0.00376 0.00073
Cl8 -0.00001 -0.00195 -0.00043
Cl9 -0.00038 -0.00058 -0.00053
Cl10 -0.00135 0.00038 0.00088
Cl11 -0.00082 0.00123 0.00010
Cl12 -0.00047 -0.00061 0.00010
Cl13 -0.00020 0.00035 0.00007
Cl14 -0.02796 0.00017 0.00057
Cl15 0.00279 -0.00010 0.00112
Cl16 0.00053 0.00008 -0.00024
Cl17 0.00070 0.00012 0.00147
Cl18 0.00160 -0.00033 0.00011
Cl19 -0.00001 0.00076 0.00044
Cl20 -0.00007 -0.00023 -0.00034
Cl21 0.00075 -0.00085 -0.00016
Cl22 -0.00094 0.00079 -0.00064
Cl23 -0.00041 0.00114 0.00039
Cl24 0.00070 -0.00017 -0.00063
Cl25 -0.00007 0.00050 -0.00001
Cl26 -0.00004 -0.00023 -0.00075
Cl27 0.00783 0.01321 -0.00405
Cl28 0.00845 -0.00806 0.00545
Cl29 -0.00117 0.00076 -0.00211
Cl30 -0.00044 0.00003 -0.00008
Cl31 -0.00089 0.00061 0.00026
Cl32 0.00034 -0.00112 -0.00095
Cl33 0.00108 -0.00050 -0.00032
Cl34 -0.00050 0.00056 -0.00056
Cl35 0.00031 0.00152 0.00038
Cl36 -0.00128 -0.00083 0.00063
Cl37 -0.00272 -0.00047 -0.00053
Cl38 0.00022 -0.00093 -0.00020
Cl39 0.00057 -0.00108 0.00020
Cl40 -0.00030 0.00175 0.00165
Cl41 -0.00106 0.00146 0.00039
Cl42 0.00077 -0.00042 -0.00021

Cl14 moved by -0.01500 -0.00004 -0.00001
Al1 0.00065 0.00121 0.00007
Al2 0.00082 0.00022 -0.00068
Al3 0.00079 -0.00016 0.00009
Al4 -0.01105 0.00078 -0.00130
Al5 0.00011 0.00057 -0.00091
Al6 -0.00056 -0.00041 0.00119
Al7 -0.00115 0.00091 0.00259
Al8 0.00008 0.00039 0.00004
Al9 -0.00027 0.00415 -0.00110
Al10 0.00165 0.00012 0.00283
Bi1 0.00076 -0.00030 -0.00325
Bi2 -0.00624 -0.00094 0.00171
Bi3 -0.00037 0.00189 -0.00089
Bi4 0.00131 -0.00372 0.00396
Cl1 -0.00028 0.00042 -0.00114
Cl2 0.00038 -0.00071 -0.00039
Cl3 0.00194 -0.00152 -0.00036
Cl4 -0.00156 0.00053 0.00044
Cl5 0.00022 0.00016 0.00071
Cl6 -0.00054 -0.00170 -0.00109
Cl7 -0.00065 0.00384 0.00038
Cl8 -0.00004 -0.00193 -0.00069
Cl9 -0.00038 -0.00071 -0.00025
Cl10 -0.00132 0.00049 0.00076
Cl11 -0.00079 0.00134 -0.00001
Cl12 -0.00026 -0.00059 0.00027
Cl13 -0.00023 0.00023 0.00023
Cl14 0.02997 -0.00293 -0.00227
Cl15 -0.00064 -0.00122 -0.00192
Cl16 -0.00129 0.00035 0.00121
Cl17 -0.00269 0.00313 0.00080
Cl18 0.00047 -0.00139 0.00036
Cl19 0.00007 0.00048 0.00058
Cl20 -0.00003 -0.00027 -0.00043
Cl21 0.00033 -0.00088 -0.00023
Cl22 -0.00141 0.00086 -0.00013
Cl23 -0.00046 0.00075 0.00036
Cl24 0.00014 -0.00025 -0.00058
Cl25 0.00027 0.00038 0.00013
Cl26 -0.00017 0.00015 -0.00094
Cl27 -0.00704 -0.01510 0.00344
Cl28 -0.00761 0.00904 -0.00433
Cl29 0.00057 0.00120 0.00248
Cl30 0.00389 -0.00091 -0.00202
Cl31 -0.00094 0.00054 0.00023
Cl32 0.00024 -0.00202 0.00047
Cl33 0.00125 -0.00039 -0.00044
Cl34 -0.00074 0.00057 -0.00070
Cl35 -0.00053 0.00094 0.00004
Cl36 0.00275 0.00005 -0.00198
Cl37 0.00143 0.00230 0.00192
Cl38 0.00024 -0.00093 -0.00022
Cl39 -0.00005 -0.00078 0.00015
Cl40 -0.00058 0.00075 0.00072
Cl41 -0.00111 0.00136 0.00035
Cl42 0.00065 -0.00040 -0.00027

Cl14 moved by 0.00379 0.01451 -0.00001
Al1 0.00048 0.00112 0.00018
Al2 -0.00078 -0.00132 0.00070
Al3 0.00070 -0.00092 0.00054
Al4 -0.00039 0.04960 -0.00688
Al5 -0.00025 0.00023 -0.00147
Al6 -0.00057 -0.00068 0.00152
Al7 0.00077 0.00187 0.00183
Al8 -0.00060 0.00091 -0.00007
Al9 0.00070 -0.00521 0.00126
Al10 0.00250 0.00055 0.00327
Bi1 -0.00076 -0.00304 -0.00468
Bi2 0.00015 0.01454 0.02183
Bi3 -0.00043 0.00013 -0.00052
Bi4 0.00146 -0.00341 0.00383
Cl1 -0.00043 0.00055 -0.00124
Cl2 0.00033 -0.00060 -0.00012
Cl3 0.00201 -0.00133 -0.00041
Cl4 -0.00168 0.00060 0.00022
Cl5 -0.00067 0.00181 0.00031
Cl6 0.00170 0.00032 -0.00064
Cl7 -0.00065 0.00405 0.00086
Cl8 -0.00009 -0.00191 -0.00080
Cl9 0.00042 -0.00167 -0.00342
Cl10 -0.00128 0.00050 0.00058
Cl11 -0.00073 0.00156 -0.00011
Cl12 -0.00035 -0.00048 -0.00008
Cl13 -0.00016 0.00140 0.00017
Cl14 -0.00470 -0.10055 -0.00749
Cl15 0.00202 -0.00155 0.00036
Cl16 -0.00051 0.00025 0.00046
Cl17 -0.00305 0.00341 0.00081
Cl18 0.00267 -0.00021 0.00002
Cl19 0.00021 0.00101 0.00008
Cl20 -0.00038 -0.00043 -0.00086
Cl21 0.00048 -0.00113 -0.00031
Cl22 -0.00186 0.00090 -0.00249
Cl23 -0.00033 0.00132 0.00029
Cl24 0.00040 -0.00023 -0.00049
Cl25 0.00003 0.00004 0.00045
Cl26 -0.00016 0.00044 -0.00078
Cl27 0.01289 0.01572 -0.00508
Cl28 -0.00646 0.00455 -0.00280
Cl29 0.00002 0.00074 -0.00087
Cl30 0.00125 -0.00033 -0.00148
Cl31 -0.00100 0.00037 0.00006
Cl32 0.00044 -0.00055 -0.00121
Cl33 0.00125 -0.00019 -0.00054
Cl34 -0.00075 0.00058 -0.00074
Cl35 -0.00046 0.00043 0.00009
Cl36 -0.00134 0.00220 -0.01033
Cl37 -0.00240 0.01147 0.01442
Cl38 0.00037 -0.00028 -0.00048
Cl39 0.00045 0.00019 0.00006
Cl40 0.00009 0.00201 0.00200
Cl41 -0.00115 0.00097 0.00042
Cl42 0.00058 -0.00035 -0.00026

Cl14 moved by -0.00379 -0.01451 0.00001
Al1 0.00075 0.00130 0.00025
Al2 0.00234 0.00090 -0.00194
Al3 0.00115 0.00057 -0.00025
Al4 -0.00236 -0.05500 0.00619
Al5 -0.00049 0.00070 -0.00037
Al6 -0.00067 -0.00016 0.00009
Al7 -0.00286 -0.00198 -0.00209
Al8 -0.00065 -0.00073 0.00037
Al9 0.00042 0.00638 -0.00156
Al10 0.00103 -0.00076 0.00172
Bi1 0.00119 0.00292 -0.00279
Bi2 -0.00173 -0.01723 -0.01990
Bi3 -0.00026 0.00267 -0.00071
Bi4 0.00087 -0.00386 0.00383
Cl1 -0.00023 0.00015 0.00006
Cl2 0.00053 -0.00071 -0.00077
Cl3 0.00191 -0.00171 -0.00031
Cl4 -0.00163 0.00046 0.00052
Cl5 -0.00084 -0.00123 0.00101
Cl6 -0.00053 -0.00230 -0.00149
Cl7 -0.00062 0.00356 0.00025
Cl8 0.00004 -0.00198 -0.00031
Cl9 -0.00116 0.00043 0.00255
Cl10 -0.00138 0.00037 0.00105
Cl11 -0.00088 0.00102 0.00020
Cl12 -0.00038 -0.00072 0.00045
Cl13 -0.00027 -0.00081 0.00014
Cl14 0.00642 0.10318 0.00495
Cl15 0.00009 0.00021 -0.00121
Cl16 -0.00021 0.00017 0.00048
Cl17 0.00108 -0.00022 0.00147
Cl18 -0.00056 -0.00151 0.00043
Cl19 -0.00015 0.00022 0.00094
Cl20 0.00029 -0.00007 0.00010
Cl21 0.00062 -0.00059 -0.00009
Cl22 -0.00045 0.00075 0.00182
Cl23 -0.00054 0.00057 0.00046
Cl24 0.00044 -0.00018 -0.00072
Cl25 0.00017 0.00084 -0.00033
Cl26 -0.00004 -0.00051 -0.00092
Cl27 -0.01237 -0.01771 0.00451
Cl28 0.00720 -0.00336 0.00384
Cl29 -0.00070 0.00118 0.00130
Cl30 0.00222 -0.00054 -0.00056
Cl31 -0.00083 0.00078 0.00045
Cl32 0.00013 -0.00259 0.00073
Cl33 0.00109 -0.00070 -0.00021
Cl34 -0.00049 0.00054 -0.00052
Cl35 0.00023 0.00202 0.00034
Cl36 0.00284 -0.00299 0.00912
Cl37 0.00120 -0.01003 -0.01340
Cl38 0.00009 -0.00158 0.00006
Cl39 0.00007 -0.00204 0.00029
Cl40 -0.00096 0.00049 0.00036
Cl41 -0.00101 0.00187 0.00032
Cl42 0.00085 -0.00046 -0.00022

Cl14 moved by 0.00019 0.00088 0.01497
Al1 -0.00019 0.00165 -0.00348
Al2 0.00211 0.00256 0.00022
Al3 0.00087 0.00066 -0.00123
Al4 -0.00183 0.01207 0.01024
Al5 0.00007 0.00030 0.00100
Al6 -0.00073 -0.00012 -0.00207
Al7 -0.00684 0.00040 -0.00370
Al8 -0.00167 -0.00058 0.00050
Al9 0.00082 0.00347 -0.00035
Al10 -0.00692 -0.00084 0.00105
Bi1 0.00044 -0.00013 -0.00124
Bi2 -0.00441 0.01276 0.05029
Bi3 -0.00036 0.00243 -0.00288
Bi4 0.00003 -0.00486 0.00403
Cl1 0.00022 -0.00037 0.00080
Cl2 0.00049 -0.00031 -0.00088
Cl3 0.00208 -0.00158 0.00006
Cl4 -0.00145 0.00061 0.00106
Cl5 -0.00081 -0.00066 -0.00002
Cl6 -0.00005 -0.00176 -0.00175
Cl7 -0.00065 0.00397 -0.00037
Cl8 0.00076 -0.00277 0.00097
Cl9 -0.00103 -0.00325 -0.00114
Cl10 -0.00176 -0.00014 -0.00006
Cl11 -0.00092 0.00108 0.00045
Cl12 -0.00014 -0.00050 0.00102
Cl13 -0.00037 0.00031 0.00078
Cl14 0.00209 -0.01383 -0.09935
Cl15 0.00444 -0.00006 0.00107
Cl16 -0.00154 0.00053 0.00188
Cl17 -0.00070 0.00158 0.00086
Cl18 0.00067 -0.00142 -0.00091
Cl19 -0.00010 -0.00011 0.00114
Cl20 0.00064 -0.00030 0.00162
Cl21 0.00097 -0.00037 -0.00002
Cl22 0.00756 0.00373 0.01901
Cl23 -0.00056 0.00014 0.00090
Cl24 0.00088 0.00012 0.00069
Cl25 0.00014 0.00078 -0.00083
Cl26 -0.00014 0.00040 -0.00163
Cl27 -0.00337 -0.00670 -0.00062
Cl28 0.00532 -0.00362 0.00072
Cl29 -0.00579 -0.00147 -0.00031
Cl30 0.00485 -0.00096 -0.00187
Cl31 0.00062 0.00045 0.00269
Cl32 0.00011 -0.00222 0.00059
Cl33 0.00103 -0.00065 -0.00003
Cl34 -0.00044 0.00068 -0.00003
Cl35 0.00031 0.00114 0.00046
Cl36 0.00545 -0.01185 0.02055
Cl37 -0.00110 0.00884 -0.00069
Cl38 0.00015 -0.00121 -0.00003
Cl39 0.00014 -0.00095 -0.00007
Cl40 -0.00060 0.00050 0.00005
Cl41 0.00033 0.00268 0.00028
Cl42 0.00086 -0.00027 0.00056

Cl14 moved by -0.00019 -0.00088 -0.01497
Al1 0.00143 0.00074 0.00398
Al2 -0.00053 -0.00305 -0.00151
Al3 0.00098 -0.00100 0.00151
Al4 -0.00131 -0.01290 -0.01220
Al5 -0.00080 0.00061 -0.00285
Al6 -0.00052 -0.00071 0.00369
Al7 0.00473 -0.00051 0.00355
Al8 0.00044 0.00076 -0.00017
Al9 0.00031 -0.00239 0.00008
Al10 0.01070 0.00065 0.00395
Bi1 -0.00003 0.00002 -0.00629
Bi2 0.00295 -0.01636 -0.05220
Bi3 -0.00034 0.00032 0.00172
Bi4 0.00233 -0.00236 0.00359
Cl1 -0.00087 0.00106 -0.00200
Cl2 0.00037 -0.00100 -0.00002
Cl3 0.00184 -0.00145 -0.00080
Cl4 -0.00186 0.00045 -0.00033
Cl5 -0.00071 0.00126 0.00133
Cl6 0.00125 -0.00019 -0.00036
Cl7 -0.00062 0.00363 0.00151
Cl8 -0.00083 -0.00110 -0.00211
Cl9 0.00027 0.00200 0.00037
Cl10 -0.00090 0.00103 0.00171
Cl11 -0.00068 0.00149 -0.00037
Cl12 -0.00060 -0.00070 -0.00066
Cl13 -0.00005 0.00027 -0.00051
Cl14 -0.00043 0.01244 0.10181
Cl15 -0.00228 -0.00126 -0.00189
Cl16 0.00077 -0.00010 -0.00094
Cl17 -0.00123 0.00160 0.00143
Cl18 0.00138 -0.00032 0.00140
Cl19 0.00016 0.00137 -0.00012
Cl20 -0.00073 -0.00019 -0.00240
Cl21 0.00011 -0.00137 -0.00037
Cl22 -0.01015 -0.00218 -0.02034
Cl23 -0.00030 0.00178 -0.00016
Cl24 -0.00005 -0.00054 -0.00192
Cl25 0.00006 0.00010 0.00096
Cl26 -0.00007 -0.00049 -0.00004
Cl27 0.00439 0.00527 -0.00014
Cl28 -0.00473 0.00488 0.00022
Cl29 0.00526 0.00347 0.00077
Cl30 -0.00144 0.00010 -0.00015
Cl31 -0.00249 0.00070 -0.00224
Cl32 0.00048 -0.00091 -0.00110
Cl33 0.00131 -0.00025 -0.00072
Cl34 -0.00079 0.00045 -0.00123
Cl35 -0.00054 0.00130 -0.00004
Cl36 -0.00391 0.01069 -0.02133
Cl37 -0.00017 -0.00714 0.00213
Cl38 0.00031 -0.00065 -0.00037
Cl39 0.00038 -0.00091 0.00042
Cl40 -0.00027 0.00202 0.00233
Cl41 -0.00253 0.00011 0.00047
Cl42 0.00056 -0.00055 -0.00105

Cl15 moved by 0.01500 0.00004 0.00001
Al1 -0.00563 0.00091 0.00000
Al2 0.00148 -0.00022 -0.00040
Al3 0.00122 -0.00068 0.00059
Al4 -0.00314 -0.00241 -0.00565
Al5 0.00016 -0.00233 0.00228
Al6 0.00007 -0.00286 0.00131
Al7 0.01459 -0.01480 0.00250
Al8 0.05632 -0.00367 -0.00112
Al9 -0.00071 0.00073 -0.00051
Al10 0.00110 0.00032 0.00208
Bi1 -0.00045 -0.00084 -0.00314
Bi2 -0.00085 -0.00108 -0.00123
Bi3 -0.00144 0.00290 -0.00035
Bi4 0.00160 -0.00355 0.00400
Cl1 -0.00117 0.00091 -0.00055
Cl2 0.00686 0.00841 -0.00485
Cl3 0.00314 -0.00109 -0.00030
Cl4 -0.00149 0.00039 0.00015
Cl5 -0.00029 0.00106 0.00098
Cl6 0.00111 -0.00120 -0.00131
Cl7 -0.00061 0.00383 0.00031
Cl8 0.00108 -0.00203 0.00002
Cl9 -0.00057 -0.00090 -0.00037
Cl10 -0.00177 0.00071 0.00025
Cl11 -0.00104 0.00154 -0.00007
Cl12 -0.00034 -0.00058 0.00003
Cl13 0.00024 -0.00060 0.00027
Cl14 0.00266 -0.00074 0.00270
Cl15 -0.12567 0.01327 0.00057
Cl16 0.00167 0.00043 0.00088
Cl17 -0.00021 0.00220 0.00081
Cl18 0.00024 -0.00059 -0.00015
Cl19 -0.00003 0.00068 0.00046
Cl20 -0.00165 0.00347 -0.00332
Cl21 0.00056 -0.00105 -0.00012
Cl22 -0.00064 0.00083 0.00013
Cl23 0.00367 0.00012 -0.00084
Cl24 0.01331 0.00284 0.00755
Cl25 0.00754 0.00105 -0.01012
Cl26 -0.00014 0.00021 -0.00098
Cl27 0.00154 -0.00040 0.00012
Cl28 -0.00116 0.00375 0.00276
Cl29 -0.00070 0.00077 0.00022
Cl30 0.00201 -0.00051 -0.00095
Cl31 -0.00044 0.00024 0.00062
Cl32 0.00057 -0.00180 -0.00023
Cl33 0.00117 -0.00005 -0.00054
Cl34 -0.00126 0.00083 -0.00054
Cl35 0.01498 -0.02234 0.00435
Cl36 0.01316 0.01150 0.00055
Cl37 -0.00052 0.00092 0.00106
Cl38 0.00013 -0.00079 -0.00035
Cl39 0.00046 -0.00028 -0.00046
Cl40 -0.00001 0.00135 0.00142
Cl41 -0.00102 0.00131 0.00044
Cl42 0.00031 -0.00012 -0.00095

Cl15 moved by -0.01500 -0.00004 -0.00001
Al1 0.00686 0.00151 0.00048
Al2 0.00010 -0.00025 -0.00086
Al3 0.00063 0.00032 -0.00032
Al4 -0.00006 0.00191 0.00358
Al5 -0.00089 0.00323 -0.00412
Al6 -0.00131 0.00196 0.00031
Al7 -0.01678 0.01470 -0.00277
Al8 -0.05176 0.00402 0.00106
Al9 0.00184 0.00043 0.00022
Al10 0.00253 -0.00051 0.00292
Bi1 0.00087 0.00073 -0.00434
Bi2 -0.00080 -0.00186 0.00316
Bi3 0.00075 -0.00014 -0.00085
Bi4 0.00075 -0.00369 0.00365
Cl1 0.00052 -0.00020 -0.00062
Cl2 -0.00591 -0.00957 0.00390
Cl3 0.00077 -0.00194 -0.00043
Cl4 -0.00182 0.00066 0.00060
Cl5 -0.00122 -0.00049 0.00033
Cl6 0.00008 -0.00077 -0.00081
Cl7 -0.00066 0.00377 0.00081
Cl8 -0.00114 -0.00185 -0.00113
Cl9 -0.00020 -0.00037 -0.00039
Cl10 -0.00089 0.00017 0.00139
Cl11 -0.00057 0.00103 0.00016
Cl12 -0.00039 -0.00062 0.00034
Cl13 -0.00067 0.00119 0.00002
Cl14 -0.00077 -0.00185 -0.00393
Cl15 0.12182 -0.01444 -0.00112
Cl16 -0.00241 -0.00002 0.00006
Cl17 -0.00172 0.00099 0.00147
Cl18 0.00181 -0.00115 0.00063
Cl19 0.00009 0.00057 0.00057
Cl20 0.00157 -0.00384 0.00243
Cl21 0.00053 -0.00068 -0.00027
Cl22 -0.00177 0.00079 -0.00102
Cl23 -0.00467 0.00181 0.00166
Cl24 -0.01225 -0.00319 -0.00856
Cl25 -0.00723 -0.00019 0.01005
Cl26 -0.00006 -0.00029 -0.00071
Cl27 -0.00062 -0.00121 -0.00081
Cl28 0.00191 -0.00245 -0.00165
Cl29 0.00007 0.00119 0.00022
Cl30 0.00144 -0.00036 -0.00109
Cl31 -0.00141 0.00090 -0.00013
Cl32 0.00000 -0.00133 -0.00026
Cl33 0.00117 -0.00084 -0.00022
Cl34 0.00002 0.00030 -0.00072
Cl35 -0.01500 0.02431 -0.00384
Cl36 -0.01190 -0.01259 -0.00178
Cl37 -0.00074 0.00085 0.00028
Cl38 0.00033 -0.00106 -0.00006
Cl39 0.00006 -0.00158 0.00081
Cl40 -0.00087 0.00116 0.00095
Cl41 -0.00116 0.00150 0.00031
Cl42 0.00110 -0.00069 0.00045

Cl15 moved by 0.00379 0.01451 -0.00001
Al1 -0.00323 0.00188 0.00049
Al2 0.00127 0.00020 0.00063
Al3 0.00057 -0.00142 -0.00061
Al4 -0.00548 -0.00066 -0.00465
Al5 -0.00135 0.00016 0.00500
Al6 -0.00069 -0.00454 0.00232
Al7 -0.00025 0.04243 -0.00701
Al8 -0.00172 0.01483 -0.00084
Al9 0.00001 -0.00108 -0.00041
Al10 0.00146 0.00073 0.00232
Bi1 -0.00080 -0.00191 -0.00359
Bi2 -0.00078 -0.00019 0.00019
Bi3 0.00021 -0.00020 -0.00096
Bi4 0.00217 -0.00339 0.00473
Cl1 -0.00039 0.00199 -0.00147
Cl2 0.01432 0.01250 -0.00893
Cl3 0.00252 -0.00113 -0.00040
Cl4 -0.00176 0.00190 0.00192
Cl5 0.00002 0.00132 0.00075
Cl6 0.00054 -0.00062 -0.00077
Cl7 -0.00064 0.00403 0.00046
Cl8 0.00065 -0.00222 0.00029
Cl9 -0.00079 -0.00110 -0.00044
Cl10 -0.00130 0.00045 0.00037
Cl11 -0.00055 0.00195 -0.00021
Cl12 -0.00045 -0.00035 0.00046
Cl13 -0.00070 0.00204 -0.00003
Cl14 0.00194 -0.00215 0.00089
Cl15 -0.01669 -0.10815 0.01479
Cl16 0.00054 -0.00072 0.00035
Cl17 0.00005 0.00209 0.00044
Cl18 0.00076 -0.00082 -0.00143
Cl19 0.00003 0.00066 0.00063
Cl20 0.00027 0.00833 -0.01056
Cl21 0.00041 -0.00120 -0.00013
Cl22 -0.00090 0.00073 -0.00036
Cl23 -0.00012 0.00093 0.00029
Cl24 0.00988 0.00014 0.00444
Cl25 0.00219 -0.00165 -0.00284
Cl26 -0.00017 0.00041 -0.00116
Cl27 0.00093 -0.00048 0.00001
Cl28 0.00306 0.01252 0.00887
Cl29 -0.00059 0.00051 0.00018
Cl30 0.00188 -0.00057 -0.00105
Cl31 -0.00050 -0.00032 0.00050
Cl32 0.00043 -0.00040 -0.00043
Cl33 0.00169 0.00069 -0.00066
Cl34 -0.00122 0.00079 -0.00111
Cl35 -0.01897 0.00980 -0.00162
Cl36 0.01253 0.00807 -0.00001
Cl37 -0.00010 0.00048 0.00166
Cl38 0.00020 -0.00061 -0.00061
Cl39 0.00084 0.00042 -0.00093
Cl40 -0.00015 0.00152 0.00137
Cl41 -0.00125 0.00123 0.00042
Cl42 0.00018 0.00013 -0.00157

Cl15 moved by -0.00379 -0.01451 0.00001
Al1 0.00449 0.00053 -0.00002
Al2 0.00031 -0.00066 -0.00190
Al3 0.00128 0.00108 0.00088
Al4 0.00235 0.00013 0.00258
Al5 0.00063 0.00083 -0.00682
Al6 -0.00056 0.00370 -0.00071
Al7 -0.00202 -0.04757 0.00792
Al8 0.00083 -0.01468 0.00114
Al9 0.00114 0.00224 0.00011
Al10 0.00216 -0.00093 0.00269
Bi1 0.00121 0.00181 -0.00390
Bi2 -0.00086 -0.00277 0.00172
Bi3 -0.00089 0.00298 -0.00023
Bi4 0.00017 -0.00386 0.00292
Cl1 -0.00025 -0.00129 0.00030
Cl2 -0.01305 -0.01349 0.00785
Cl3 0.00138 -0.00191 -0.00033
Cl4 -0.00155 -0.00080 -0.00113
Cl5 -0.00154 -0.00075 0.00057
Cl6 0.00065 -0.00134 -0.00135
Cl7 -0.00063 0.00357 0.00066
Cl8 -0.00071 -0.00166 -0.00141
Cl9 0.00002 -0.00016 -0.00032
Cl10 -0.00136 0.00043 0.00128
Cl11 -0.00105 0.00061 0.00030
Cl12 -0.00029 -0.00086 -0.00009
Cl13 0.00025 -0.00145 0.00031
Cl14 -0.00001 -0.00039 -0.00205
Cl15 0.01843 0.11196 -0.01672
Cl16 -0.00128 0.00114 0.00058
Cl17 -0.00197 0.00109 0.00184
Cl18 0.00130 -0.00092 0.00189
Cl19 0.00003 0.00058 0.00040
Cl20 -0.00035 -0.00888 0.00996
Cl21 0.00068 -0.00053 -0.00026
Cl22 -0.00150 0.00090 -0.00052
Cl23 -0.00074 0.00097 0.00045
Cl24 -0.00905 -0.00059 -0.00564
Cl25 -0.00208 0.00251 0.00308
Cl26 -0.00004 -0.00050 -0.00053
Cl27 -0.00002 -0.00113 -0.00071
Cl28 -0.00239 -0.01164 -0.00807
Cl29 -0.00004 0.00146 0.00026
Cl30 0.00157 -0.00029 -0.00099
Cl31 -0.00134 0.00147 -0.00002
Cl32 0.00015 -0.00274 -0.00006
Cl33 0.00064 -0.00158 -0.00009
Cl34 -0.00001 0.00034 -0.00016
Cl35 0.01894 -0.00728 0.00205
Cl36 -0.01133 -0.00907 -0.00123
Cl37 -0.00118 0.00130 -0.00034
Cl38 0.00027 -0.00125 0.00020
Cl39 -0.00032 -0.00228 0.00127
Cl40 -0.00072 0.00098 0.00100
Cl41 -0.00093 0.00159 0.00032
Cl42 0.00125 -0.00095 0.00109

Cl15 moved by 0.00019 0.00088 0.01497
Al1 -0.00194 0.00141 0.00139
Al2 0.00045 -0.00010 -0.00159
Al3 0.00110 0.00034 -0.00021
Al4 -0.00352 0.00013 -0.00041
Al5 -0.00039 0.00302 -0.00222
Al6 -0.00098 0.00351 0.00073
Al7 -0.00082 -0.00543 0.01049
Al8 0.00029 -0.00024 0.00938
Al9 0.00035 0.00059 0.00026
Al10 0.00167 0.00004 0.00171
Bi1 0.00069 0.00049 -0.00423
Bi2 -0.00103 -0.00139 -0.00010
Bi3 -0.00074 0.00149 -0.00011
Bi4 0.00035 -0.00342 0.00247
Cl1 -0.00029 -0.00022 -0.00145
Cl2 -0.00227 -0.00397 -0.00055
Cl3 0.00236 -0.00107 -0.00054
Cl4 -0.00161 0.00107 0.00065
Cl5 -0.00044 0.00033 0.00056
Cl6 0.00053 -0.00107 -0.00118
Cl7 -0.00062 0.00360 0.00095
Cl8 0.00046 -0.00192 0.00016
Cl9 -0.00036 -0.00070 -0.00028
Cl10 -0.00112 0.00031 0.00135
Cl11 -0.00087 0.00111 0.00006
Cl12 -0.00046 -0.00072 0.00015
Cl13 -0.00003 0.00010 -0.00005
Cl14 0.00251 -0.00093 0.00092
Cl15 0.00131 0.00853 -0.04489
Cl16 -0.00041 0.00006 -0.00049
Cl17 -0.00150 0.00102 0.00132
Cl18 0.00132 -0.00129 0.00120
Cl19 0.00004 0.00057 0.00073
Cl20 -0.00061 -0.01297 0.01005
Cl21 0.00062 -0.00101 -0.00009
Cl22 -0.00113 0.00086 -0.00002
Cl23 -0.00178 0.00113 0.00099
Cl24 0.01111 0.00162 0.00360
Cl25 -0.00910 0.00024 0.00866
Cl26 -0.00012 -0.00017 -0.00021
Cl27 0.00043 -0.00083 -0.00048
Cl28 0.00210 0.00890 0.00410
Cl29 -0.00019 0.00098 0.00026
Cl30 0.00180 -0.00035 -0.00057
Cl31 -0.00070 0.00030 0.00036
Cl32 0.00033 -0.00160 -0.00053
Cl33 0.00073 -0.00111 -0.00013
Cl34 -0.00001 0.00039 -0.00033
Cl35 0.00257 -0.00097 -0.00384
Cl36 0.00016 -0.00125 -0.00233
Cl37 -0.00046 0.00075 0.00101
Cl38 0.00026 -0.00108 0.00018
Cl39 0.00010 -0.00099 0.00032
Cl40 -0.00051 0.00125 0.00114
Cl41 -0.00092 0.00146 0.00047
Cl42 0.00127 -0.00081 0.00123

Cl15 moved by -0.00019 -0.00088 -0.01497
Al1 0.00319 0.00101 -0.00091
Al2 0.00113 -0.00036 0.00033
Al3 0.00074 -0.00069 0.00049
Al4 0.00036 -0.00066 -0.00168
Al5 -0.00033 -0.00211 0.00038
Al6 -0.00027 -0.00433 0.00090
Al7 -0.00139 0.00550 -0.01089
Al8 -0.00187 0.00052 -0.00908
Al9 0.00079 0.00055 -0.00055
Al10 0.00195 -0.00024 0.00330
Bi1 -0.00027 -0.00060 -0.00326
Bi2 -0.00061 -0.00156 0.00200
Bi3 0.00004 0.00127 -0.00110
Bi4 0.00198 -0.00383 0.00518
Cl1 -0.00036 0.00092 0.00026
Cl2 0.00314 0.00264 -0.00032
Cl3 0.00156 -0.00196 -0.00019
Cl4 -0.00170 0.00001 0.00011
Cl5 -0.00108 0.00025 0.00075
Cl6 0.00066 -0.00089 -0.00094
Cl7 -0.00064 0.00400 0.00017
Cl8 -0.00052 -0.00196 -0.00128
Cl9 -0.00041 -0.00057 -0.00048
Cl10 -0.00155 0.00057 0.00028
Cl11 -0.00073 0.00146 0.00003
Cl12 -0.00028 -0.00048 0.00022
Cl13 -0.00040 0.00048 0.00034
Cl14 -0.00063 -0.00165 -0.00211
Cl15 0.00108 -0.00994 0.04414
Cl16 -0.00033 0.00035 0.00143
Cl17 -0.00043 0.00217 0.00096
Cl18 0.00073 -0.00043 -0.00076
Cl19 0.00002 0.00067 0.00030
Cl20 0.00049 0.01217 -0.01056
Cl21 0.00047 -0.00072 -0.00030
Cl22 -0.00127 0.00076 -0.00086
Cl23 0.00087 0.00078 -0.00023
Cl24 -0.01009 -0.00200 -0.00476
Cl25 0.00954 0.00062 -0.00871
Cl26 -0.00009 0.00008 -0.00148
Cl27 0.00048 -0.00078 -0.00021
Cl28 -0.00142 -0.00785 -0.00309
Cl29 -0.00043 0.00099 0.00019
Cl30 0.00165 -0.00051 -0.00147
Cl31 -0.00115 0.00084 0.00012
Cl32 0.00025 -0.00153 0.00004
Cl33 0.00160 0.00021 -0.00062
Cl34 -0.00122 0.00073 -0.00093
Cl35 -0.00296 0.00359 0.00421
Cl36 0.00137 0.00047 0.00107
Cl37 -0.00081 0.00103 0.00032
Cl38 0.00020 -0.00078 -0.00060
Cl39 0.00041 -0.00088 0.00003
Cl40 -0.00036 0.00126 0.00123
Cl41 -0.00125 0.00136 0.00028
Cl42 0.00016 -0.00001 -0.00169

Cl16 moved by 0.01500 0.00004 0.00001
Al1 0.01518 -0.00340 -0.01241
Al2 0.00032 -0.00016 -0.00127
Al3 0.00012 0.00024 -0.00020
Al4 -0.00291 0.00064 -0.00027
Al5 0.00119 0.00227 -0.00478
Al6 -0.00075 -0.00070 0.00150
Al7 -0.00711 -0.00038 0.00007
Al8 0.04791 -0.00301 -0.00350
Al9 0.00066 0.00060 0.00074
Al10 0.00237 -0.00096 -0.00001
Bi1 0.00119 -0.00025 -0.00372
Bi2 -0.00141 -0.00171 0.00100
Bi3 -0.00312 -0.00472 -0.00031
Bi4 0.00191 -0.00368 0.00349
Cl1 0.00061 0.00104 -0.00115
Cl2 0.00769 -0.00892 0.00419
Cl3 0.00067 0.00229 0.00152
Cl4 -0.00053 0.00071 0.00058
Cl5 -0.00031 0.00015 0.00057
Cl6 0.00016 -0.00094 -0.00114
Cl7 -0.00068 0.00385 0.00066
Cl8 -0.00089 -0.00172 -0.00008
Cl9 0.00000 -0.00051 -0.00034
Cl10 -0.00135 0.00024 0.00133
Cl11 -0.00071 0.00117 0.00012
Cl12 0.00024 -0.00047 0.00068
Cl13 -0.00020 0.00071 -0.00035
Cl14 0.00190 -0.00168 -0.00174
Cl15 0.00309 -0.00025 -0.00051
Cl16 -0.11510 0.00778 0.01321
Cl17 -0.00248 0.00183 0.00092
Cl18 0.00156 -0.00098 0.00105
Cl19 0.00013 0.00040 0.00044
Cl20 0.00030 -0.00007 -0.00094
Cl21 -0.00022 -0.00064 0.00007
Cl22 -0.00103 0.00089 -0.00002
Cl23 0.01381 0.00898 0.01110
Cl24 0.01420 -0.00774 -0.02284
Cl25 0.00596 0.00058 0.00957
Cl26 -0.00019 0.00006 -0.00071
Cl27 0.00054 -0.00196 -0.00094
Cl28 0.00160 0.00064 0.00071
Cl29 0.00021 0.00116 0.00033
Cl30 0.00172 -0.00039 -0.00077
Cl31 -0.00203 -0.00038 0.00581
Cl32 0.00053 -0.00039 -0.00118
Cl33 0.00149 -0.00039 -0.00046
Cl34 -0.00087 0.00069 -0.00064
Cl35 0.01344 0.01044 -0.00162
Cl36 0.00333 -0.00087 -0.00075
Cl37 -0.00046 0.00076 0.00072
Cl38 0.00037 -0.00115 0.00006
Cl39 -0.00042 -0.00139 0.00074
Cl40 -0.00074 0.00110 0.00085
Cl41 -0.00144 0.00096 0.00101
Cl42 0.00056 -0.00040 -0.00034

Cl16 moved by -0.01500 -0.00004 -0.00001
Al1 -0.01387 0.00580 0.01281
Al2 0.00126 -0.00030 0.00001
Al3 0.00172 -0.00059 0.00049
Al4 -0.00024 -0.00116 -0.00181
Al5 -0.00191 -0.00136 0.00295
Al6 -0.00049 -0.00014 0.00009
Al7 0.00501 0.00024 -0.00032
Al8 -0.05481 0.00341 0.00362
Al9 0.00049 0.00057 -0.00104
Al10 0.00125 0.00079 0.00508
Bi1 -0.00077 0.00014 -0.00376
Bi2 -0.00022 -0.00124 0.00093
Bi3 0.00248 0.00747 -0.00088
Bi4 0.00042 -0.00357 0.00418
Cl1 -0.00126 -0.00036 -0.00001
Cl2 -0.00695 0.00779 -0.00515
Cl3 0.00318 -0.00548 -0.00231
Cl4 -0.00279 0.00035 0.00016
Cl5 -0.00121 0.00042 0.00075
Cl6 0.00103 -0.00103 -0.00098
Cl7 -0.00059 0.00376 0.00045
Cl8 0.00083 -0.00217 -0.00105
Cl9 -0.00077 -0.00076 -0.00042
Cl10 -0.00132 0.00064 0.00031
Cl11 -0.00089 0.00139 -0.00003
Cl12 -0.00098 -0.00073 -0.00031
Cl13 -0.00023 -0.00014 0.00065
Cl14 0.00007 -0.00089 0.00054
Cl15 -0.00098 -0.00107 -0.00034
Cl16 0.12026 -0.00759 -0.01240
Cl17 0.00055 0.00135 0.00140
Cl18 0.00050 -0.00076 -0.00058
Cl19 -0.00008 0.00084 0.00058
Cl20 -0.00040 -0.00042 0.00018
Cl21 0.00131 -0.00108 -0.00047
Cl22 -0.00138 0.00073 -0.00088
Cl23 -0.01442 -0.00694 -0.01008
Cl24 -0.01353 0.00747 0.02207
Cl25 -0.00584 0.00028 -0.00959
Cl26 -0.00001 -0.00014 -0.00098
Cl27 0.00038 0.00035 0.00026
Cl28 -0.00091 0.00054 0.00032
Cl29 -0.00084 0.00081 0.00012
Cl30 0.00173 -0.00048 -0.00127
Cl31 0.00015 0.00157 -0.00549
Cl32 0.00005 -0.00275 0.00069
Cl33 0.00084 -0.00051 -0.00030
Cl34 -0.00036 0.00043 -0.00063
Cl35 -0.01390 -0.00824 0.00210
Cl36 -0.00177 0.00003 -0.00050
Cl37 -0.00081 0.00102 0.00060
Cl38 0.00009 -0.00071 -0.00047
Cl39 0.00094 -0.00047 -0.00039
Cl40 -0.00014 0.00140 0.00151
Cl41 -0.00073 0.00187 -0.00028
Cl42 0.00087 -0.00042 -0.00014

Cl16 moved by 0.00379 0.01451 -0.00001
Al1 0.00375 0.01385 0.01464
Al2 0.00058 0.00003 -0.00109
Al3 0.00070 -0.00045 -0.00051
Al4 -0.00198 -0.00033 -0.00062
Al5 -0.00068 0.00296 -0.00029
Al6 -0.00060 -0.00108 0.00138
Al7 -0.00599 0.00060 0.00035
Al8 0.00556 0.00900 0.00162
Al9 0.00055 -0.00031 0.00068
Al10 0.00174 0.00118 0.00296
Bi1 0.00017 0.00007 -0.00386
Bi2 -0.00101 -0.00129 0.00053
Bi3 -0.00473 -0.00135 -0.00030
Bi4 0.00101 -0.00385 0.00335
Cl1 0.00047 0.00148 -0.00136
Cl2 -0.00497 0.00254 -0.00310
Cl3 0.00493 0.01377 0.00832
Cl4 -0.00056 0.00067 0.00074
Cl5 -0.00069 0.00054 0.00048
Cl6 0.00050 -0.00092 -0.00114
Cl7 -0.00064 0.00388 0.00069
Cl8 -0.00014 -0.00271 0.00022
Cl9 -0.00042 -0.00075 -0.00032
Cl10 -0.00120 0.00026 0.00120
Cl11 -0.00084 0.00149 0.00001
Cl12 -0.00012 -0.00044 0.00059
Cl13 -0.00020 0.00050 -0.00051
Cl14 0.00107 -0.00131 -0.00056
Cl15 0.00179 -0.00154 -0.00053
Cl16 -0.02245 -0.05048 -0.02330
Cl17 -0.00126 0.00260 -0.00211
Cl18 0.00122 -0.00114 0.00018
Cl19 0.00007 0.00052 0.00082
Cl20 0.00031 -0.00023 -0.00107
Cl21 0.00064 -0.00096 -0.00019
Cl22 -0.00134 0.00073 -0.00039
Cl23 0.00634 0.00286 0.00502
Cl24 -0.00308 -0.00417 -0.00051
Cl25 0.00411 -0.00133 0.00522
Cl26 -0.00012 -0.00007 -0.00063
Cl27 -0.00053 0.00300 0.00181
Cl28 0.00125 0.00070 0.00089
Cl29 -0.00015 0.00086 0.00034
Cl30 0.00180 -0.00047 -0.00078
Cl31 -0.00179 0.00049 -0.00639
Cl32 0.00044 -0.00095 -0.00082
Cl33 0.00131 -0.00018 -0.00045
Cl34 -0.00074 0.00090 -0.00036
Cl35 0.01572 0.00919 -0.00195
Cl36 0.00086 -0.00023 -0.00092
Cl37 -0.00058 0.00087 0.00087
Cl38 0.00028 -0.00096 0.00003
Cl39 0.00037 -0.00093 0.00009
Cl40 -0.00042 0.00145 0.00112
Cl41 -0.00103 0.00171 0.00008
Cl42 0.00073 -0.00031 -0.00019

Cl16 moved by -0.00379 -0.01451 0.00001
Al1 -0.00245 -0.01156 -0.01374
Al2 0.00101 -0.00050 -0.00018
Al3 0.00115 0.00011 0.00079
Al4 -0.00117 -0.00017 -0.00147
Al5 -0.00006 -0.00206 -0.00158
Al6 -0.00063 0.00024 0.00022
Al7 0.00392 -0.00076 -0.00061
Al8 -0.00674 -0.00878 -0.00142
Al9 0.00059 0.00148 -0.00098
Al10 0.00189 -0.00137 0.00207
Bi1 0.00026 -0.00016 -0.00362
Bi2 -0.00063 -0.00166 0.00140
Bi3 0.00400 0.00413 -0.00089
Bi4 0.00132 -0.00341 0.00430
Cl1 -0.00113 -0.00080 0.00020
Cl2 0.00578 -0.00384 0.00221
Cl3 -0.00099 -0.01639 -0.00879
Cl4 -0.00274 0.00039 0.00000
Cl5 -0.00083 0.00003 0.00084
Cl6 0.00069 -0.00105 -0.00099
Cl7 -0.00063 0.00372 0.00042
Cl8 0.00008 -0.00118 -0.00135
Cl9 -0.00034 -0.00051 -0.00044
Cl10 -0.00147 0.00062 0.00043
Cl11 -0.00077 0.00107 0.00008
Cl12 -0.00060 -0.00077 -0.00022
Cl13 -0.00023 0.00007 0.00080
Cl14 0.00086 -0.00125 -0.00059
Cl15 0.00032 0.00023 -0.00032
Cl16 0.02180 0.05091 0.02387
Cl17 -0.00068 0.00058 0.00435
Cl18 0.00084 -0.00060 0.00030
Cl19 -0.00002 0.00072 0.00020
Cl20 -0.00041 -0.00026 0.00031
Cl21 0.00045 -0.00077 -0.00021
Cl22 -0.00106 0.00090 -0.00049
Cl23 -0.00715 -0.00096 -0.00421
Cl24 0.00408 0.00368 -0.00088
Cl25 -0.00393 0.00225 -0.00511
Cl26 -0.00009 -0.00002 -0.00106
Cl27 0.00149 -0.00475 -0.00260
Cl28 -0.00057 0.00049 0.00014
Cl29 -0.00048 0.00111 0.00011
Cl30 0.00165 -0.00039 -0.00126
Cl31 -0.00006 0.00070 0.00687
Cl32 0.00013 -0.00219 0.00033
Cl33 0.00102 -0.00072 -0.00030
Cl34 -0.00049 0.00023 -0.00089
Cl35 -0.01634 -0.00695 0.00243
Cl36 0.00064 -0.00058 -0.00035
Cl37 -0.00069 0.00091 0.00045
Cl38 0.00018 -0.00090 -0.00044
Cl39 0.00014 -0.00094 0.00026
Cl40 -0.00046 0.00104 0.00124
Cl41 -0.00114 0.00112 0.00065
Cl42 0.00069 -0.00051 -0.00029

Cl16 moved by 0.00019 0.00088 0.01497
Al1 -0.00017 0.02070 0.06069
Al2 0.00015 0.00004 -0.00283
Al3 0.00098 -0.00049 -0.00091
Al4 -0.00043 -0.00024 -0.00090
Al5 -0.00101 0.00467 -0.00364
Al6 -0.00072 -0.00079 0.00128
Al7 -0.00237 -0.00007 0.00117
Al8 -0.01579 0.00332 0.01590
Al9 0.00023 -0.00125 0.00167
Al10 0.00146 -0.00153 -0.00282
Bi1 0.00106 0.00254 -0.00480
Bi2 -0.00165 -0.00156 -0.00160
Bi3 -0.00301 -0.00177 0.00080
Bi4 0.00222 -0.00228 0.00161
Cl1 -0.00010 0.00081 -0.00130
Cl2 0.00424 -0.00489 -0.00069
Cl3 0.00419 0.00832 0.00276
Cl4 -0.00127 0.00072 0.00055
Cl5 -0.00090 0.00061 0.00043
Cl6 0.00052 -0.00087 -0.00140
Cl7 -0.00067 0.00324 0.00153
Cl8 0.00020 -0.00166 0.00102
Cl9 -0.00036 -0.00067 -0.00010
Cl10 -0.00089 0.00020 0.00196
Cl11 -0.00084 0.00149 0.00002
Cl12 -0.00027 -0.00054 0.00041
Cl13 -0.00003 0.00058 -0.00085
Cl14 0.00026 -0.00111 0.00083
Cl15 0.00151 -0.00094 -0.00139
Cl16 0.01143 -0.03188 -0.13040
Cl17 -0.00151 -0.00365 0.00711
Cl18 0.00166 -0.00128 0.00103
Cl19 0.00010 0.00069 0.00138
Cl20 0.00014 -0.00042 -0.00108
Cl21 -0.00013 -0.00150 0.00040
Cl22 -0.00032 0.00105 0.00098
Cl23 0.00841 0.00470 0.00471
Cl24 -0.02217 0.00579 0.01356
Cl25 0.01120 -0.00034 0.01242
Cl26 -0.00012 -0.00073 0.00041
Cl27 -0.00073 0.00335 0.00073
Cl28 0.00057 0.00056 0.00031
Cl29 0.00020 0.00099 0.00062
Cl30 0.00204 -0.00028 -0.00004
Cl31 0.00111 -0.00493 0.01805
Cl32 0.00047 -0.00059 -0.00146
Cl33 0.00125 -0.00033 -0.00034
Cl34 -0.00071 0.00083 -0.00022
Cl35 0.00161 0.00173 -0.00160
Cl36 0.00069 -0.00067 -0.00108
Cl37 -0.00074 0.00078 0.00118
Cl38 0.00031 -0.00102 0.00051
Cl39 0.00017 -0.00133 0.00037
Cl40 -0.00057 0.00167 0.00125
Cl41 -0.00144 0.00047 0.00181
Cl42 0.00057 -0.00028 -0.00002

Cl16 moved by -0.00019 -0.00088 -0.01497
Al1 0.00193 -0.01611 -0.05493
Al2 0.00144 -0.00051 0.00156
Al3 0.00087 0.00014 0.00120
Al4 -0.00274 -0.00027 -0.00119
Al5 0.00030 -0.00377 0.00175
Al6 -0.00052 -0.00005 0.00035
Al7 0.00019 -0.00005 -0.00142
Al8 0.01462 -0.00312 -0.01572
Al9 0.00091 0.00243 -0.00198
Al10 0.00217 0.00131 0.00782
Bi1 -0.00064 -0.00268 -0.00270
Bi2 0.00001 -0.00139 0.00350
Bi3 0.00232 0.00454 -0.00199
Bi4 0.00014 -0.00496 0.00606
Cl1 -0.00054 -0.00011 0.00011
Cl2 -0.00332 0.00352 -0.00013
Cl3 -0.00029 -0.01128 -0.00351
Cl4 -0.00204 0.00033 0.00019
Cl5 -0.00061 -0.00005 0.00089
Cl6 0.00067 -0.00110 -0.00072
Cl7 -0.00059 0.00436 -0.00041
Cl8 -0.00026 -0.00222 -0.00216
Cl9 -0.00041 -0.00060 -0.00066
Cl10 -0.00178 0.00068 -0.00032
Cl11 -0.00076 0.00108 0.00007
Cl12 -0.00046 -0.00066 -0.00004
Cl13 -0.00040 -0.00001 0.00114
Cl14 0.00170 -0.00146 -0.00199
Cl15 0.00061 -0.00038 0.00053
Cl16 -0.01242 0.03004 0.12597
Cl17 -0.00041 0.00703 -0.00504
Cl18 0.00039 -0.00046 -0.00055
Cl19 -0.00004 0.00055 -0.00036
Cl20 -0.00023 -0.00007 0.00030
Cl21 0.00121 -0.00022 -0.00079
Cl22 -0.00208 0.00057 -0.00186
Cl23 -0.00917 -0.00277 -0.00391
Cl24 0.02256 -0.00609 -0.01458
Cl25 -0.01129 0.00121 -0.01251
Cl26 -0.00009 0.00065 -0.00211
Cl27 0.00167 -0.00506 -0.00143
Cl28 0.00014 0.00063 0.00073
Cl29 -0.00084 0.00097 -0.00018
Cl30 0.00141 -0.00058 -0.00200
Cl31 -0.00290 0.00586 -0.01712
Cl32 0.00011 -0.00255 0.00098
Cl33 0.00108 -0.00057 -0.00042
Cl34 -0.00053 0.00029 -0.00105
Cl35 -0.00167 0.00082 0.00200
Cl36 0.00081 -0.00013 -0.00018
Cl37 -0.00052 0.00100 0.00016
Cl38 0.00015 -0.00083 -0.00092
Cl39 0.00034 -0.00054 -0.00002
Cl40 -0.00031 0.00083 0.00112
Cl41 -0.00074 0.00234 -0.00105
Cl42 0.00085 -0.00054 -0.00046

Cl17 moved by 0.01500 0.00004 0.00001
Al1 0.00141 0.00131 0.00077
Al2 -0.00588 -0.00056 -0.00123
Al3 0.00053 0.00050 -0.00038
Al4 -0.00223 0.00110 -0.00156
Al5 0.04554 -0.00439 0.00031
Al6 -0.00003 -0.00025 0.00142
Al7 -0.00172 -0.00108 0.00040
Al8 0.00066 -0.00301 0.00512
Al9 -0.00155 -0.00036 -0.00087
Al10 0.00152 -0.00053 0.00333
Bi1 0.01058 -0.00745 -0.00254
Bi2 -0.00275 0.00054 0.00173
Bi3 -0.00072 0.00176 -0.00195
Bi4 0.00129 -0.00432 0.00838
Cl1 -0.00036 0.00040 -0.00078
Cl2 0.00941 -0.00090 -0.01074
Cl3 0.00175 -0.00179 -0.00035
Cl4 -0.00132 0.00037 0.00037
Cl5 -0.00017 0.00035 0.00078
Cl6 0.00164 -0.00045 0.00095
Cl7 -0.00063 0.00381 -0.00164
Cl8 -0.00002 -0.00181 -0.00082
Cl9 0.00181 -0.00110 -0.00062
Cl10 0.01234 0.00154 0.01187
Cl11 -0.00098 0.00097 0.00012
Cl12 0.00022 -0.00067 0.00036
Cl13 0.00035 0.00064 0.00134
Cl14 0.00269 -0.00389 -0.00017
Cl15 0.00181 0.00018 -0.00102
Cl16 -0.00187 0.00031 -0.00010
Cl17 -0.09458 0.01002 -0.00079
Cl18 0.00291 -0.00117 0.00088
Cl19 0.00111 0.00050 0.00134
Cl20 -0.00003 -0.00003 -0.00076
Cl21 0.00073 0.00019 -0.00071
Cl22 -0.00114 0.00086 -0.00067
Cl23 -0.00053 0.00077 0.00032
Cl24 -0.00027 0.00002 -0.00137
Cl25 0.01184 0.01412 -0.00626
Cl26 -0.00122 0.00919 -0.00632
Cl27 0.00089 -0.00068 -0.00024
Cl28 0.00105 0.00054 0.00061
Cl29 0.00088 0.00189 0.00015
Cl30 0.00200 -0.00089 -0.00171
Cl31 -0.00101 0.00074 -0.00009
Cl32 0.00059 -0.00154 0.00013
Cl33 0.00119 -0.00061 -0.00039
Cl34 -0.00123 0.00027 -0.00168
Cl35 -0.00003 0.00199 -0.00053
Cl36 0.00110 -0.00036 -0.00044
Cl37 -0.00040 0.00018 0.00086
Cl38 0.00077 -0.00148 0.00039
Cl39 0.00361 -0.01749 0.00364
Cl40 -0.00097 0.00067 0.00159
Cl41 -0.00081 0.00154 0.00021
Cl42 0.00024 -0.00047 -0.00062

Cl17 moved by -0.01500 -0.00004 -0.00001
Al1 -0.00018 0.00110 -0.00031
Al2 0.00746 0.00010 -0.00005
Al3 0.00131 -0.00086 0.00067
Al4 -0.00091 -0.00160 -0.00053
Al5 -0.05222 0.00581 -0.00229
Al6 -0.00122 -0.00059 0.00018
Al7 -0.00038 0.00096 -0.00065
Al8 -0.00190 0.00320 -0.00482
Al9 0.00270 0.00150 0.00058
Al10 0.00211 0.00034 0.00168
Bi1 -0.01007 0.00717 -0.00487
Bi2 0.00112 -0.00346 0.00019
Bi3 0.00004 0.00101 0.00074
Bi4 0.00105 -0.00292 -0.00079
Cl1 -0.00028 0.00029 -0.00039
Cl2 -0.00870 -0.00038 0.01007
Cl3 0.00216 -0.00125 -0.00038
Cl4 -0.00199 0.00069 0.00038
Cl5 -0.00135 0.00022 0.00054
Cl6 -0.00046 -0.00152 -0.00311
Cl7 -0.00064 0.00380 0.00279
Cl8 -0.00004 -0.00208 -0.00030
Cl9 -0.00253 -0.00018 -0.00016
Cl10 -0.01519 -0.00069 -0.01050
Cl11 -0.00062 0.00160 -0.00003
Cl12 -0.00096 -0.00053 0.00001
Cl13 -0.00076 -0.00006 -0.00103
Cl14 -0.00070 0.00125 -0.00096
Cl15 0.00029 -0.00151 0.00017
Cl16 0.00115 0.00013 0.00100
Cl17 0.09912 -0.00700 0.00313
Cl18 -0.00085 -0.00058 -0.00041
Cl19 -0.00105 0.00075 -0.00032
Cl20 -0.00007 -0.00046 -0.00001
Cl21 0.00035 -0.00193 0.00032
Cl22 -0.00127 0.00077 -0.00021
Cl23 -0.00034 0.00113 0.00042
Cl24 0.00111 -0.00044 0.00016
Cl25 -0.01185 -0.01354 0.00649
Cl26 0.00104 -0.00937 0.00470
Cl27 0.00003 -0.00093 -0.00044
Cl28 -0.00035 0.00065 0.00043
Cl29 -0.00151 0.00006 0.00030
Cl30 0.00145 0.00004 -0.00031
Cl31 -0.00084 0.00041 0.00057
Cl32 -0.00002 -0.00159 -0.00063
Cl33 0.00115 -0.00029 -0.00036
Cl34 0.00001 0.00086 0.00044
Cl35 -0.00019 0.00046 0.00095
Cl36 0.00039 -0.00045 -0.00082
Cl37 -0.00087 0.00159 0.00046
Cl38 -0.00031 -0.00037 -0.00080
Cl39 -0.00322 0.01586 -0.00332
Cl40 0.00002 0.00187 0.00076
Cl41 -0.00137 0.00128 0.00054
Cl42 0.00120 -0.00035 0.00015

Cl17 moved by 0.00379 0.01451 -0.00001
Al1 0.00130 0.00223 0.00265
Al2 -0.00294 -0.00015 -0.00087
Al3 0.00086 0.00066 0.00000
Al4 -0.00205 -0.00174 -0.00123
Al5 -0.00883 0.01386 -0.00203
Al6 0.00041 -0.00034 0.00185
Al7 -0.00182 -0.00149 0.00036
Al8 -0.00174 -0.00043 0.00610
Al9 -0.00183 0.00007 -0.00244
Al10 0.00061 -0.00139 0.00145
Bi1 0.00559 0.04809 -0.01705
Bi2 0.00072 -0.00283 0.00018
Bi3 -0.00030 0.00274 -0.00081
Bi4 0.00031 -0.00407 0.01335
Cl1 -0.00045 0.00060 -0.00087
Cl2 0.00228 -0.00267 -0.00297
Cl3 0.00165 -0.00219 -0.00051
Cl4 -0.00159 0.00033 0.00022
Cl5 -0.00043 0.00068 0.00096
Cl6 0.00251 -0.00050 0.00325
Cl7 -0.00094 0.00181 -0.00421
Cl8 0.00012 -0.00192 -0.00068
Cl9 -0.00027 -0.00043 -0.00039
Cl10 0.00650 -0.00038 0.00657
Cl11 -0.00112 0.00089 0.00006
Cl12 -0.00003 -0.00077 0.00007
Cl13 0.00017 -0.00041 0.00074
Cl14 -0.00006 0.00027 -0.00059
Cl15 0.00183 -0.00009 -0.00116
Cl16 -0.00051 0.00118 -0.00487
Cl17 -0.01694 -0.09521 0.02264
Cl18 0.00196 -0.00169 0.00043
Cl19 0.00059 0.00038 0.00126
Cl20 -0.00006 0.00019 -0.00096
Cl21 0.00163 0.00089 -0.00085
Cl22 -0.00134 0.00106 -0.00009
Cl23 -0.00077 0.00046 0.00021
Cl24 0.00051 -0.00035 -0.00140
Cl25 0.01709 0.01499 -0.00814
Cl26 -0.00258 0.01831 -0.01214
Cl27 0.00109 -0.00020 -0.00028
Cl28 0.00060 0.00101 0.00072
Cl29 -0.00033 0.00183 0.00016
Cl30 0.00138 0.00213 0.00305
Cl31 -0.00094 0.00093 -0.00074
Cl32 0.00070 -0.00182 0.00040
Cl33 0.00104 -0.00061 -0.00048
Cl34 -0.00159 -0.00008 -0.00271
Cl35 0.00040 0.00237 -0.00068
Cl36 0.00080 -0.00016 -0.00058
Cl37 -0.00069 0.00170 0.00071
Cl38 0.00060 -0.00184 0.00019
Cl39 -0.00792 0.00183 -0.00072
Cl40 0.00475 0.00012 0.00367
Cl41 -0.00012 0.00275 0.00023
Cl42 0.00019 -0.00058 -0.00104

Cl17 moved by -0.00379 -0.01451 0.00001
Al1 -0.00006 0.00016 -0.00216
Al2 0.00445 -0.00032 -0.00041
Al3 0.00099 -0.00099 0.00028
Al4 -0.00110 0.00122 -0.00086
Al5 0.00778 -0.01297 0.00017
Al6 -0.00163 -0.00050 -0.00022
Al7 -0.00028 0.00135 -0.00061
Al8 0.00050 0.00050 -0.00578
Al9 0.00294 0.00110 0.00212
Al10 0.00301 0.00117 0.00358
Bi1 -0.00454 -0.04500 0.00855
Bi2 -0.00236 -0.00014 0.00170
Bi3 -0.00039 0.00005 -0.00038
Bi4 0.00203 -0.00315 -0.00555
Cl1 -0.00021 0.00009 -0.00031
Cl2 -0.00128 0.00139 0.00195
Cl3 0.00226 -0.00085 -0.00023
Cl4 -0.00172 0.00072 0.00052
Cl5 -0.00108 -0.00010 0.00036
Cl6 -0.00131 -0.00144 -0.00532
Cl7 -0.00034 0.00574 0.00526
Cl8 -0.00018 -0.00196 -0.00045
Cl9 -0.00050 -0.00083 -0.00037
Cl10 -0.00904 0.00130 -0.00486
Cl11 -0.00049 0.00168 0.00003
Cl12 -0.00069 -0.00044 0.00029
Cl13 -0.00059 0.00097 -0.00044
Cl14 0.00200 -0.00282 -0.00055
Cl15 0.00027 -0.00122 0.00031
Cl16 -0.00022 -0.00076 0.00588
Cl17 0.01505 0.09526 -0.01930
Cl18 0.00012 -0.00004 0.00006
Cl19 -0.00053 0.00087 -0.00022
Cl20 -0.00003 -0.00068 0.00018
Cl21 -0.00053 -0.00259 0.00045
Cl22 -0.00106 0.00057 -0.00079
Cl23 -0.00010 0.00144 0.00054
Cl24 0.00032 -0.00006 0.00016
Cl25 -0.01735 -0.01440 0.00842
Cl26 0.00231 -0.01798 0.01024
Cl27 -0.00016 -0.00141 -0.00041
Cl28 0.00008 0.00018 0.00032
Cl29 -0.00029 0.00015 0.00028
Cl30 0.00209 -0.00304 -0.00518
Cl31 -0.00091 0.00022 0.00122
Cl32 -0.00012 -0.00133 -0.00088
Cl33 0.00129 -0.00030 -0.00028
Cl34 0.00034 0.00119 0.00142
Cl35 -0.00061 0.00010 0.00110
Cl36 0.00069 -0.00064 -0.00069
Cl37 -0.00058 0.00008 0.00062
Cl38 -0.00013 -0.00003 -0.00060
Cl39 0.00830 -0.00374 0.00106
Cl40 -0.00557 0.00235 -0.00126
Cl41 -0.00204 0.00008 0.00051
Cl42 0.00123 -0.00025 0.00054

Cl17 moved by 0.00019 0.00088 0.01497
Al1 0.00011 0.00093 -0.00120
Al2 -0.00240 0.00021 0.00033
Al3 0.00072 0.00012 -0.00082
Al4 -0.00154 -0.00019 -0.00064
Al5 0.00537 0.00000 0.00927
Al6 -0.00079 -0.00027 0.00016
Al7 -0.00086 0.00048 -0.00036
Al8 -0.00050 0.00278 -0.00098
Al9 0.00084 0.00050 0.00030
Al10 0.00219 0.00010 0.00155
Bi1 -0.00028 -0.01037 0.00410
Bi2 -0.00113 -0.00140 0.00166
Bi3 -0.00063 0.00097 -0.00126
Bi4 0.00116 -0.00325 0.00232
Cl1 -0.00031 0.00030 -0.00039
Cl2 -0.00888 -0.00054 0.00686
Cl3 0.00219 -0.00149 -0.00038
Cl4 -0.00156 0.00060 0.00083
Cl5 -0.00076 0.00031 0.00055
Cl6 0.00029 -0.00083 -0.00391
Cl7 -0.00095 0.00152 0.00024
Cl8 -0.00004 -0.00203 -0.00020
Cl9 -0.00042 -0.00065 -0.00038
Cl10 0.01105 0.00112 0.00768
Cl11 -0.00079 0.00123 0.00016
Cl12 -0.00026 -0.00053 0.00054
Cl13 -0.00006 0.00059 0.00043
Cl14 0.00123 -0.00161 -0.00085
Cl15 0.00077 -0.00127 -0.00025
Cl16 -0.00062 -0.00307 0.00652
Cl17 -0.00365 0.01815 -0.03379
Cl18 0.00113 -0.00096 -0.00085
Cl19 0.00058 0.00047 0.00142
Cl20 -0.00005 -0.00036 -0.00008
Cl21 0.00029 -0.00140 0.00009
Cl22 -0.00127 0.00077 -0.00042
Cl23 -0.00034 0.00102 0.00047
Cl24 0.00057 -0.00025 -0.00008
Cl25 -0.00274 -0.00266 -0.00104
Cl26 0.00022 -0.00230 0.00108
Cl27 0.00046 -0.00083 -0.00040
Cl28 0.00025 0.00045 0.00036
Cl29 0.00023 0.00137 0.00010
Cl30 0.00159 0.00194 0.00171
Cl31 -0.00088 0.00043 0.00090
Cl32 0.00012 -0.00151 -0.00034
Cl33 0.00119 -0.00046 -0.00024
Cl34 -0.00045 0.00068 -0.00020
Cl35 -0.00023 0.00104 0.00030
Cl36 0.00067 -0.00045 -0.00066
Cl37 -0.00061 0.00091 0.00038
Cl38 0.00050 -0.00133 0.00004
Cl39 0.00104 -0.00161 -0.00211
Cl40 -0.00145 0.00148 0.00090
Cl41 -0.00121 0.00150 0.00055
Cl42 0.00090 -0.00035 0.00002

Cl17 moved by -0.00019 -0.00088 -0.01497
Al1 0.00111 0.00147 0.00165
Al2 0.00398 -0.00068 -0.00161
Al3 0.00112 -0.00047 0.00110
Al4 -0.00161 -0.00031 -0.00145
Al5 -0.00579 0.00084 -0.01101
Al6 -0.00045 -0.00057 0.00144
Al7 -0.00124 -0.00060 0.00011
Al8 -0.00074 -0.00261 0.00131
Al9 0.00029 0.00066 -0.00059
Al10 0.00143 -0.00030 0.00346
Bi1 0.00076 0.01003 -0.01138
Bi2 -0.00050 -0.00154 0.00026
Bi3 -0.00006 0.00181 0.00006
Bi4 0.00119 -0.00402 0.00528
Cl1 -0.00034 0.00039 -0.00078
Cl2 0.00955 -0.00075 -0.00765
Cl3 0.00172 -0.00154 -0.00036
Cl4 -0.00175 0.00045 -0.00008
Cl5 -0.00076 0.00027 0.00077
Cl6 0.00091 -0.00111 0.00178
Cl7 -0.00030 0.00617 0.00083
Cl8 -0.00002 -0.00185 -0.00092
Cl9 -0.00034 -0.00062 -0.00039
Cl10 -0.01397 -0.00026 -0.00618
Cl11 -0.00081 0.00134 -0.00007
Cl12 -0.00047 -0.00068 -0.00017
Cl13 -0.00037 -0.00001 -0.00013
Cl14 0.00070 -0.00096 -0.00031
Cl15 0.00133 -0.00006 -0.00060
Cl16 -0.00013 0.00335 -0.00537
Cl17 0.00172 -0.01440 0.03573
Cl18 0.00094 -0.00078 0.00132
Cl19 -0.00052 0.00078 -0.00040
Cl20 -0.00004 -0.00013 -0.00069
Cl21 0.00079 -0.00032 -0.00048
Cl22 -0.00113 0.00086 -0.00046
Cl23 -0.00053 0.00088 0.00028
Cl24 0.00027 -0.00017 -0.00114
Cl25 0.00299 0.00361 0.00111
Cl26 -0.00041 0.00213 -0.00272
Cl27 0.00046 -0.00078 -0.00029
Cl28 0.00045 0.00073 0.00067
Cl29 -0.00086 0.00059 0.00035
Cl30 0.00186 -0.00290 -0.00383
Cl31 -0.00097 0.00072 -0.00040
Cl32 0.00046 -0.00163 -0.00015
Cl33 0.00115 -0.00044 -0.00051
Cl34 -0.00078 0.00045 -0.00105
Cl35 0.00001 0.00142 0.00012
Cl36 0.00081 -0.00035 -0.00060
Cl37 -0.00066 0.00086 0.00094
Cl38 -0.00004 -0.00052 -0.00045
Cl39 -0.00049 -0.00035 0.00248
Cl40 0.00054 0.00103 0.00145
Cl41 -0.00097 0.00131 0.00020
Cl42 0.00052 -0.00047 -0.00049

Cl18 moved by 0.01500 0.00004 0.00001
Al1 0.00002 0.00119 -0.00038
Al2 0.01624 -0.00423 -0.01700
Al3 0.00141 -0.00060 -0.00150
Al4 -0.00119 -0.00111 -0.00002
Al5 0.06270 -0.00514 -0.00027
Al6 -0.00021 -0.00051 0.00045
Al7 -0.00025 -0.00006 -0.00026
Al8 0.00016 0.00113 -0.00323
Al9 -0.00005 0.00117 0.00054
Al10 0.00076 0.00016 0.00226
Bi1 -0.00738 -0.00127 -0.00300
Bi2 -0.00359 -0.00764 0.00118
Bi3 -0.00082 0.00117 -0.00042
Bi4 0.00111 -0.00376 0.00444
Cl1 -0.00044 0.00037 -0.00050
Cl2 0.00491 -0.00057 0.00808
Cl3 0.00243 -0.00133 -0.00025
Cl4 -0.00164 0.00058 0.00057
Cl5 -0.00071 0.00014 0.00064
Cl6 0.00132 -0.00091 -0.00108
Cl7 -0.00048 0.00382 0.00007
Cl8 0.00009 -0.00211 -0.00052
Cl9 0.01649 0.00583 0.01406
Cl10 0.01601 -0.00554 -0.02236
Cl11 -0.00123 0.00138 0.00031
Cl12 -0.00039 -0.00060 0.00045
Cl13 0.00086 -0.00038 -0.00157
Cl14 0.00152 0.00022 -0.00103
Cl15 0.00026 -0.00074 -0.00012
Cl16 0.00016 0.00027 0.00110
Cl17 0.00091 0.00205 0.00118
Cl18 -0.13703 0.00816 0.00974
Cl19 -0.00082 0.00077 0.00084
Cl20 -0.00017 -0.00023 -0.00024
Cl21 0.00064 -0.00095 -0.00011
Cl22 -0.00054 0.00106 0.00021
Cl23 -0.00011 0.00107 0.00043
Cl24 0.00058 -0.00039 -0.00004
Cl25 0.00672 -0.00816 0.00566
Cl26 0.00029 0.00046 -0.00142
Cl27 0.00087 -0.00070 -0.00052
Cl28 -0.00015 0.00063 0.00038
Cl29 -0.00154 0.00395 0.00192
Cl30 0.00297 -0.00043 -0.00081
Cl31 -0.00075 0.00044 0.00052
Cl32 0.00038 -0.00168 -0.00023
Cl33 0.00089 -0.00061 -0.00007
Cl34 -0.00071 0.00052 -0.00071
Cl35 -0.00062 0.00085 0.00075
Cl36 0.00048 -0.00040 -0.00086
Cl37 -0.00079 0.00217 -0.00029
Cl38 -0.00078 -0.00143 0.00228
Cl39 0.01661 0.01193 -0.00082
Cl40 0.00491 -0.00102 0.00134
Cl41 -0.00083 0.00140 0.00040
Cl42 0.00052 -0.00038 -0.00017

Cl18 moved by -0.01500 -0.00004 -0.00001
Al1 0.00121 0.00122 0.00084
Al2 -0.01478 0.00374 0.01578
Al3 0.00043 0.00024 0.00172
Al4 -0.00197 0.00060 -0.00206
Al5 -0.05746 0.00560 -0.00081
Al6 -0.00102 -0.00032 0.00114
Al7 -0.00185 -0.00005 0.00000
Al8 -0.00140 -0.00097 0.00353
Al9 0.00119 -0.00001 -0.00085
Al10 0.00287 -0.00035 0.00274
Bi1 0.00781 0.00118 -0.00447
Bi2 0.00190 0.00472 0.00074
Bi3 0.00012 0.00161 -0.00080
Bi4 0.00124 -0.00350 0.00322
Cl1 -0.00021 0.00032 -0.00067
Cl2 -0.00399 -0.00072 -0.00887
Cl3 0.00148 -0.00170 -0.00048
Cl4 -0.00167 0.00048 0.00018
Cl5 -0.00081 0.00043 0.00067
Cl6 -0.00014 -0.00105 -0.00104
Cl7 -0.00080 0.00378 0.00104
Cl8 -0.00015 -0.00177 -0.00060
Cl9 -0.01753 -0.00718 -0.01521
Cl10 -0.01839 0.00629 0.02348
Cl11 -0.00038 0.00118 -0.00021
Cl12 -0.00033 -0.00060 -0.00007
Cl13 -0.00131 0.00097 0.00192
Cl14 0.00040 -0.00282 -0.00012
Cl15 0.00184 -0.00059 -0.00074
Cl16 -0.00089 0.00015 -0.00016
Cl17 -0.00285 0.00113 0.00109
Cl18 0.13295 -0.00956 -0.00955
Cl19 0.00088 0.00048 0.00020
Cl20 0.00007 -0.00027 -0.00052
Cl21 0.00044 -0.00078 -0.00028
Cl22 -0.00187 0.00057 -0.00109
Cl23 -0.00076 0.00083 0.00031
Cl24 0.00026 -0.00003 -0.00118
Cl25 -0.00644 0.00889 -0.00547
Cl26 -0.00050 -0.00054 -0.00028
Cl27 0.00005 -0.00091 -0.00017
Cl28 0.00084 0.00055 0.00066
Cl29 0.00096 -0.00185 -0.00140
Cl30 0.00049 -0.00043 -0.00122
Cl31 -0.00110 0.00071 -0.00003
Cl32 0.00020 -0.00146 -0.00026
Cl33 0.00144 -0.00030 -0.00067
Cl34 -0.00052 0.00061 -0.00055
Cl35 0.00040 0.00160 -0.00033
Cl36 0.00101 -0.00040 -0.00040
Cl37 -0.00048 -0.00039 0.00162
Cl38 0.00125 -0.00047 -0.00255
Cl39 -0.01582 -0.01349 0.00115
Cl40 -0.00587 0.00362 0.00102
Cl41 -0.00135 0.00142 0.00035
Cl42 0.00090 -0.00044 -0.00031

Cl18 moved by 0.00379 0.01451 -0.00001
Al1 0.00043 0.00147 0.00005
Al2 0.00302 0.00943 0.00589
Al3 0.00107 0.00111 0.00130
Al4 -0.00149 -0.00096 -0.00047
Al5 0.00877 0.00716 0.00032
Al6 -0.00082 -0.00067 0.00059
Al7 -0.00118 -0.00006 -0.00014
Al8 -0.00098 0.00201 0.00150
Al9 0.00025 0.00025 -0.00052
Al10 0.00151 -0.00036 0.00203
Bi1 -0.00524 0.00008 -0.00270
Bi2 -0.00481 -0.00322 0.00167
Bi3 -0.00044 0.00157 -0.00082
Bi4 0.00124 -0.00445 0.00426
Cl1 -0.00030 0.00046 -0.00060
Cl2 0.00320 -0.00240 0.00350
Cl3 0.00206 -0.00164 -0.00027
Cl4 -0.00160 0.00048 0.00051
Cl5 -0.00071 0.00123 0.00096
Cl6 0.00089 -0.00090 -0.00101
Cl7 -0.00071 0.00383 -0.00019
Cl8 0.00003 -0.00205 -0.00033
Cl9 0.00598 -0.00040 0.00466
Cl10 -0.00275 -0.00375 0.00003
Cl11 -0.00062 0.00128 -0.00005
Cl12 -0.00060 -0.00069 0.00012
Cl13 -0.00041 0.00024 0.00046
Cl14 0.00160 -0.00040 -0.00125
Cl15 0.00112 -0.00070 -0.00077
Cl16 -0.00034 -0.00001 0.00025
Cl17 -0.00078 0.00096 0.00111
Cl18 -0.02437 -0.04495 -0.01616
Cl19 -0.00011 -0.00018 0.00096
Cl20 -0.00002 -0.00017 -0.00035
Cl21 0.00049 -0.00061 -0.00019
Cl22 -0.00085 0.00091 -0.00014
Cl23 -0.00048 0.00081 0.00041
Cl24 0.00057 -0.00036 -0.00033
Cl25 -0.00643 0.00531 -0.00377
Cl26 0.00012 0.00058 -0.00136
Cl27 0.00057 -0.00050 -0.00047
Cl28 0.00028 0.00055 0.00049
Cl29 0.00178 0.01339 0.00916
Cl30 0.00268 -0.00041 -0.00065
Cl31 -0.00088 0.00057 0.00040
Cl32 0.00033 -0.00156 -0.00013
Cl33 0.00128 -0.00017 -0.00070
Cl34 -0.00065 0.00060 -0.00065
Cl35 0.00007 0.00133 0.00004
Cl36 0.00069 -0.00033 -0.00069
Cl37 -0.00065 0.00146 0.00012
Cl38 -0.00003 0.00001 -0.00687
Cl39 0.01887 0.01024 -0.00103
Cl40 -0.00032 0.00321 0.00145
Cl41 -0.00100 0.00165 0.00035
Cl42 0.00068 -0.00026 -0.00002

Cl18 moved by -0.00379 -0.01451 0.00001
Al1 0.00080 0.00094 0.00041
Al2 -0.00153 -0.00974 -0.00706
Al3 0.00077 -0.00145 -0.00104
Al4 -0.00166 0.00044 -0.00162
Al5 -0.00966 -0.00636 -0.00206
Al6 -0.00042 -0.00017 0.00102
Al7 -0.00093 -0.00007 -0.00011
Al8 -0.00025 -0.00183 -0.00118
Al9 0.00089 0.00090 0.00022
Al10 0.00212 0.00016 0.00297
Bi1 0.00562 -0.00016 -0.00477
Bi2 0.00319 0.00027 0.00023
Bi3 -0.00026 0.00121 -0.00040
Bi4 0.00109 -0.00280 0.00340
Cl1 -0.00035 0.00023 -0.00057
Cl2 -0.00232 0.00107 -0.00441
Cl3 0.00185 -0.00140 -0.00046
Cl4 -0.00171 0.00057 0.00024
Cl5 -0.00081 -0.00061 0.00038
Cl6 0.00030 -0.00106 -0.00112
Cl7 -0.00056 0.00377 0.00130
Cl8 -0.00009 -0.00183 -0.00079
Cl9 -0.00675 -0.00084 -0.00546
Cl10 -0.00010 0.00468 0.00178
Cl11 -0.00098 0.00129 0.00014
Cl12 -0.00013 -0.00051 0.00025
Cl13 -0.00002 0.00034 -0.00016
Cl14 0.00030 -0.00219 0.00011
Cl15 0.00098 -0.00063 -0.00008
Cl16 -0.00039 0.00044 0.00069
Cl17 -0.00116 0.00222 0.00117
Cl18 0.02640 0.04317 0.01662
Cl19 0.00017 0.00143 0.00007
Cl20 -0.00008 -0.00033 -0.00042
Cl21 0.00060 -0.00111 -0.00020
Cl22 -0.00156 0.00071 -0.00074
Cl23 -0.00039 0.00108 0.00034
Cl24 0.00027 -0.00005 -0.00089
Cl25 0.00673 -0.00446 0.00392
Cl26 -0.00032 -0.00066 -0.00034
Cl27 0.00035 -0.00111 -0.00022
Cl28 0.00041 0.00064 0.00055
Cl29 -0.00241 -0.01174 -0.00899
Cl30 0.00076 -0.00045 -0.00139
Cl31 -0.00097 0.00058 0.00008
Cl32 0.00025 -0.00158 -0.00036
Cl33 0.00105 -0.00073 -0.00006
Cl34 -0.00058 0.00052 -0.00061
Cl35 -0.00029 0.00113 0.00038
Cl36 0.00080 -0.00047 -0.00058
Cl37 -0.00062 0.00032 0.00120
Cl38 0.00049 -0.00188 0.00641
Cl39 -0.01788 -0.01183 0.00135
Cl40 -0.00057 -0.00068 0.00092
Cl41 -0.00117 0.00117 0.00040
Cl42 0.00075 -0.00056 -0.00047

Cl18 moved by 0.00019 0.00088 0.01497
Al1 -0.00019 0.00141 -0.00197
Al2 -0.00477 0.00866 0.05071
Al3 0.00019 -0.00088 -0.00502
Al4 -0.00173 -0.00131 0.00064
Al5 -0.01166 0.00243 0.01431
Al6 -0.00001 0.00042 -0.00084
Al7 -0.00059 0.00152 -0.00095
Al8 -0.00132 0.00467 -0.00328
Al9 0.00141 0.00005 -0.00024
Al10 0.00172 -0.00038 0.00108
Bi1 -0.00161 0.00002 -0.00140
Bi2 -0.00366 -0.00481 0.00378
Bi3 -0.00129 0.00094 -0.00355
Bi4 0.00129 -0.00402 0.00421
Cl1 -0.00043 0.00020 0.00001
Cl2 0.01231 -0.00183 0.01393
Cl3 0.00258 -0.00142 0.00010
Cl4 -0.00119 0.00068 0.00138
Cl5 -0.00091 0.00154 0.00049
Cl6 0.00052 -0.00109 -0.00153
Cl7 -0.00066 0.00330 -0.00044
Cl8 0.00010 -0.00195 0.00035
Cl9 0.01307 0.00326 0.00738
Cl10 -0.02380 0.00518 0.01225
Cl11 -0.00132 0.00099 0.00069
Cl12 0.00062 -0.00024 0.00168
Cl13 -0.00199 0.00124 0.00307
Cl14 0.00088 -0.00140 -0.00175
Cl15 0.00067 -0.00229 0.00065
Cl16 0.00045 -0.00008 0.00125
Cl17 -0.00032 0.00158 0.00004
Cl18 0.00951 -0.02245 -0.11591
Cl19 0.00019 0.00066 0.00227
Cl20 -0.00015 -0.00064 0.00045
Cl21 0.00043 -0.00066 -0.00009
Cl22 -0.00095 0.00089 -0.00027
Cl23 -0.00041 0.00089 0.00063
Cl24 0.00095 -0.00049 0.00079
Cl25 0.00477 -0.00489 0.00053
Cl26 -0.00005 0.00053 -0.00159
Cl27 0.00046 -0.00064 -0.00050
Cl28 0.00010 0.00050 0.00026
Cl29 0.00188 0.01174 0.00530
Cl30 0.00209 -0.00015 -0.00069
Cl31 -0.00083 0.00045 0.00104
Cl32 0.00017 -0.00152 0.00017
Cl33 0.00089 -0.00105 0.00064
Cl34 -0.00071 0.00055 -0.00034
Cl35 -0.00022 0.00071 0.00052
Cl36 0.00064 -0.00025 -0.00054
Cl37 -0.00062 0.00192 -0.00086
Cl38 0.00064 -0.00551 0.01199
Cl39 0.00345 0.00076 -0.00229
Cl40 -0.00004 0.00108 0.00078
Cl41 -0.00100 0.00154 0.00051
Cl42 0.00049 -0.00038 0.00018

Cl18 moved by -0.00019 -0.00088 -0.01497
Al1 0.00142 0.00100 0.00244
Al2 0.00639 -0.01043 -0.05764
Al3 0.00166 0.00055 0.00532
Al4 -0.00142 0.00079 -0.00271
Al5 0.01089 -0.00150 -0.01611
Al6 -0.00123 -0.00127 0.00245
Al7 -0.00151 -0.00163 0.00071
Al8 0.00008 -0.00446 0.00363
Al9 -0.00026 0.00110 -0.00004
Al10 0.00191 0.00018 0.00393
Bi1 0.00211 -0.00012 -0.00609
Bi2 0.00203 0.00187 -0.00187
Bi3 0.00060 0.00184 0.00235
Bi4 0.00105 -0.00322 0.00343
Cl1 -0.00022 0.00049 -0.00119
Cl2 -0.01112 0.00053 -0.01452
Cl3 0.00134 -0.00162 -0.00083
Cl4 -0.00212 0.00038 -0.00063
Cl5 -0.00061 -0.00094 0.00083
Cl6 0.00067 -0.00088 -0.00060
Cl7 -0.00061 0.00430 0.00157
Cl8 -0.00015 -0.00193 -0.00147
Cl9 -0.01408 -0.00456 -0.00827
Cl10 0.02154 -0.00438 -0.01071
Cl11 -0.00028 0.00158 -0.00060
Cl12 -0.00135 -0.00096 -0.00132
Cl13 0.00149 -0.00064 -0.00272
Cl14 0.00106 -0.00115 0.00060
Cl15 0.00143 0.00093 -0.00147
Cl16 -0.00118 0.00050 -0.00032
Cl17 -0.00162 0.00161 0.00224
Cl18 -0.00771 0.02213 0.12219
Cl19 -0.00012 0.00058 -0.00123
Cl20 0.00006 0.00014 -0.00122
Cl21 0.00066 -0.00107 -0.00030
Cl22 -0.00145 0.00074 -0.00061
Cl23 -0.00046 0.00101 0.00012
Cl24 -0.00011 0.00008 -0.00200
Cl25 -0.00462 0.00583 -0.00049
Cl26 -0.00016 -0.00062 -0.00009
Cl27 0.00045 -0.00098 -0.00019
Cl28 0.00059 0.00069 0.00078
Cl29 -0.00251 -0.00996 -0.00490
Cl30 0.00136 -0.00072 -0.00135
Cl31 -0.00102 0.00070 -0.00056
Cl32 0.00040 -0.00161 -0.00067
Cl33 0.00144 0.00016 -0.00140
Cl34 -0.00052 0.00058 -0.00092
Cl35 0.00001 0.00175 -0.00011
Cl36 0.00084 -0.00055 -0.00073
Cl37 -0.00065 -0.00015 0.00219
Cl38 -0.00018 0.00380 -0.01266
Cl39 -0.00311 -0.00275 0.00265
Cl40 -0.00085 0.00141 0.00158
Cl41 -0.00117 0.00128 0.00023
Cl42 0.00094 -0.00044 -0.00066

Cl19 moved by 0.01500 0.00004 0.00001
Al1 0.00044 0.00123 0.00024
Al2 0.00993 -0.00074 -0.00289
Al3 0.01001 -0.00331 0.00110
Al4 -0.00143 -0.00035 -0.00077
Al5 0.00038 -0.00029 -0.00389
Al6 0.00007 -0.00347 0.00139
Al7 -0.00092 -0.00039 0.00007
Al8 -0.00061 -0.00004 -0.00016
Al9 0.00049 0.00075 -0.00029
Al10 0.00142 0.00005 0.00243
Bi1 -0.00067 -0.00023 -0.00359
Bi2 -0.00074 -0.00433 0.00133
Bi3 -0.00098 0.00043 -0.00324
Bi4 0.00041 -0.00331 0.00349
Cl1 -0.00032 0.00075 -0.00104
Cl2 0.00041 -0.00062 -0.00034
Cl3 0.00227 -0.00145 -0.00038
Cl4 -0.00307 -0.00022 0.00245
Cl5 -0.00084 0.00026 0.00063
Cl6 0.00074 -0.00098 -0.00101
Cl7 -0.00049 0.00360 0.00054
Cl8 -0.00021 -0.00197 -0.00056
Cl9 0.00768 -0.00105 -0.00967
Cl10 0.00300 0.00209 0.01125
Cl11 0.00444 0.01277 -0.00421
Cl12 0.00786 -0.00899 0.00382
Cl13 -0.00032 0.00026 0.00075
Cl14 0.00093 -0.00108 -0.00072
Cl15 0.00099 -0.00064 -0.00042
Cl16 -0.00026 0.00023 0.00054
Cl17 0.00012 0.00189 0.00166
Cl18 0.00017 -0.00079 0.00039
Cl19 -0.03930 0.00637 0.00305
Cl20 -0.00006 -0.00019 -0.00042
Cl21 0.00188 -0.00266 0.00008
Cl22 -0.00048 0.00124 -0.00033
Cl23 -0.00034 0.00117 0.00028
Cl24 0.00076 -0.00039 -0.00119
Cl25 0.00008 0.00030 0.00053
Cl26 -0.00009 0.00004 -0.00079
Cl27 0.00048 -0.00083 -0.00034
Cl28 0.00022 0.00064 0.00039
Cl29 -0.00222 0.00135 -0.00007
Cl30 0.00191 -0.00043 -0.00098
Cl31 -0.00089 0.00058 0.00025
Cl32 0.00027 -0.00167 -0.00006
Cl33 0.00026 -0.00033 -0.00037
Cl34 0.00063 0.00111 -0.00058
Cl35 -0.00011 0.00124 0.00024
Cl36 0.00062 -0.00036 -0.00073
Cl37 -0.00074 0.00139 0.00030
Cl38 -0.00406 -0.00058 -0.00015
Cl39 0.00045 -0.00046 0.00030
Cl40 -0.00026 0.00118 0.00118
Cl41 -0.00079 0.00131 0.00037
Cl42 0.00088 -0.00011 0.00012

Cl19 moved by -0.01500 -0.00004 -0.00001
Al1 0.00078 0.00118 0.00022
Al2 -0.00830 0.00009 0.00129
Al3 -0.00808 0.00260 -0.00082
Al4 -0.00172 -0.00017 -0.00131
Al5 -0.00109 0.00119 0.00205
Al6 -0.00130 0.00264 0.00020
Al7 -0.00118 0.00026 -0.00031
Al8 -0.00062 0.00021 0.00047
Al9 0.00065 0.00041 0.00000
Al10 0.00219 -0.00025 0.00257
Bi1 0.00110 0.00013 -0.00389
Bi2 -0.00091 0.00137 0.00058
Bi3 0.00028 0.00236 0.00205
Bi4 0.00194 -0.00392 0.00415
Cl1 -0.00033 -0.00006 -0.00014
Cl2 0.00045 -0.00069 -0.00056
Cl3 0.00165 -0.00158 -0.00035
Cl4 -0.00024 0.00127 -0.00165
Cl5 -0.00068 0.00031 0.00068
Cl6 0.00045 -0.00099 -0.00112
Cl7 -0.00078 0.00399 0.00058
Cl8 0.00015 -0.00191 -0.00056
Cl9 -0.00860 -0.00017 0.00913
Cl10 -0.00559 -0.00118 -0.00943
Cl11 -0.00596 -0.00999 0.00422
Cl12 -0.00875 0.00800 -0.00350
Cl13 -0.00011 0.00031 -0.00046
Cl14 0.00100 -0.00148 -0.00043
Cl15 0.00111 -0.00068 -0.00044
Cl16 -0.00047 0.00019 0.00040
Cl17 -0.00204 0.00130 0.00062
Cl18 0.00188 -0.00095 0.00007
Cl19 0.03934 -0.00482 -0.00185
Cl20 -0.00004 -0.00031 -0.00036
Cl21 -0.00075 0.00087 -0.00046
Cl22 -0.00195 0.00036 -0.00054
Cl23 -0.00053 0.00073 0.00047
Cl24 0.00009 -0.00003 -0.00005
Cl25 0.00012 0.00059 -0.00041
Cl26 -0.00011 -0.00012 -0.00090
Cl27 0.00044 -0.00078 -0.00035
Cl28 0.00047 0.00055 0.00064
Cl29 0.00159 0.00068 0.00048
Cl30 0.00155 -0.00043 -0.00105
Cl31 -0.00095 0.00057 0.00023
Cl32 0.00030 -0.00147 -0.00044
Cl33 0.00207 -0.00057 -0.00038
Cl34 -0.00186 0.00001 -0.00068
Cl35 -0.00011 0.00121 0.00018
Cl36 0.00087 -0.00044 -0.00053
Cl37 -0.00053 0.00039 0.00102
Cl38 0.00452 -0.00150 -0.00038
Cl39 0.00006 -0.00140 0.00005
Cl40 -0.00061 0.00132 0.00119
Cl41 -0.00138 0.00151 0.00038
Cl42 0.00055 -0.00071 -0.00059

Cl19 moved by 0.00379 0.01451 -0.00001
Al1 0.00107 0.00187 -0.00016
Al2 0.00276 0.02087 0.02177
Al3 0.00060 0.05822 -0.00877
Al4 -0.00175 -0.00111 -0.00061
Al5 -0.00038 0.00113 -0.00075
Al6 -0.00072 -0.00499 0.00183
Al7 -0.00106 -0.00079 0.00020
Al8 -0.00080 0.00004 -0.00003
Al9 0.00051 0.00007 0.00008
Al10 0.00172 -0.00054 0.00184
Bi1 0.00017 0.00000 -0.00351
Bi2 -0.00601 -0.00351 0.00263
Bi3 0.00070 0.00306 0.00118
Bi4 0.00024 -0.00648 0.00273
Cl1 -0.00023 0.00117 -0.00129
Cl2 0.00047 -0.00092 -0.00046
Cl3 0.00166 -0.00212 -0.00028
Cl4 -0.00325 0.00083 -0.00566
Cl5 -0.00068 0.00053 0.00052
Cl6 0.00048 -0.00094 -0.00110
Cl7 -0.00061 0.00425 0.00063
Cl8 -0.00004 -0.00219 -0.00013
Cl9 0.00162 -0.00269 -0.00267
Cl10 -0.00005 -0.00049 0.00287
Cl11 0.00817 0.01444 -0.00573
Cl12 -0.00723 0.00287 -0.00275
Cl13 -0.00018 0.00029 -0.00055
Cl14 0.00109 -0.00087 -0.00135
Cl15 0.00109 -0.00063 -0.00048
Cl16 -0.00055 0.00017 0.00055
Cl17 -0.00082 0.00145 0.00113
Cl18 0.00095 -0.00169 0.00035
Cl19 -0.00397 -0.12861 -0.00453
Cl20 -0.00001 0.00030 -0.00053
Cl21 -0.00122 0.00167 -0.00051
Cl22 0.00039 0.00138 -0.00052
Cl23 -0.00056 0.00039 0.00043
Cl24 0.00023 -0.00018 -0.00023
Cl25 0.00013 0.00023 -0.00014
Cl26 -0.00017 0.00036 -0.00056
Cl27 0.00055 -0.00052 -0.00047
Cl28 0.00034 0.00068 0.00018
Cl29 0.00249 0.01103 -0.01478
Cl30 0.00277 -0.00044 -0.00067
Cl31 -0.00097 0.00069 0.00060
Cl32 0.00031 -0.00157 -0.00048
Cl33 0.00128 0.00084 -0.00111
Cl34 0.00051 0.00167 -0.00017
Cl35 -0.00003 0.00147 0.00015
Cl36 0.00072 -0.00029 -0.00087
Cl37 -0.00060 0.00181 0.00036
Cl38 -0.00117 0.02517 0.01989
Cl39 0.00038 -0.00127 0.00016
Cl40 -0.00055 0.00129 0.00119
Cl41 -0.00103 0.00252 0.00014
Cl42 0.00127 0.00007 0.00041

Cl19 moved by -0.00379 -0.01451 0.00001
Al1 0.00015 0.00053 0.00063
Al2 -0.00131 -0.02153 -0.02281
Al3 0.00070 -0.05397 0.00735
Al4 -0.00139 0.00060 -0.00148
Al5 -0.00036 -0.00021 -0.00102
Al6 -0.00050 0.00416 -0.00022
Al7 -0.00104 0.00066 -0.00043
Al8 -0.00043 0.00013 0.00036
Al9 0.00062 0.00110 -0.00037
Al10 0.00190 0.00033 0.00316
Bi1 0.00026 -0.00008 -0.00397
Bi2 0.00439 0.00051 -0.00075
Bi3 -0.00141 -0.00029 -0.00238
Bi4 0.00211 -0.00073 0.00490
Cl1 -0.00041 -0.00049 0.00011
Cl2 0.00040 -0.00038 -0.00044
Cl3 0.00225 -0.00091 -0.00046
Cl4 -0.00005 0.00020 0.00646
Cl5 -0.00084 0.00004 0.00080
Cl6 0.00071 -0.00103 -0.00103
Cl7 -0.00066 0.00333 0.00049
Cl8 -0.00001 -0.00168 -0.00099
Cl9 -0.00227 0.00146 0.00183
Cl10 -0.00267 0.00133 -0.00135
Cl11 -0.00951 -0.01160 0.00568
Cl12 0.00647 -0.00408 0.00311
Cl13 -0.00024 0.00028 0.00084
Cl14 0.00084 -0.00168 0.00021
Cl15 0.00101 -0.00069 -0.00038
Cl16 -0.00018 0.00025 0.00038
Cl17 -0.00112 0.00173 0.00114
Cl18 0.00110 -0.00005 0.00011
Cl19 0.00442 0.12474 0.00648
Cl20 -0.00009 -0.00080 -0.00024
Cl21 0.00236 -0.00343 0.00013
Cl22 -0.00284 0.00023 -0.00034
Cl23 -0.00031 0.00152 0.00031
Cl24 0.00062 -0.00024 -0.00099
Cl25 0.00007 0.00066 0.00025
Cl26 -0.00003 -0.00045 -0.00112
Cl27 0.00037 -0.00110 -0.00022
Cl28 0.00034 0.00051 0.00085
Cl29 -0.00309 -0.00910 0.01548
Cl30 0.00069 -0.00042 -0.00136
Cl31 -0.00088 0.00046 -0.00012
Cl32 0.00027 -0.00157 -0.00002
Cl33 0.00105 -0.00175 0.00036
Cl34 -0.00173 -0.00054 -0.00109
Cl35 -0.00019 0.00099 0.00026
Cl36 0.00077 -0.00051 -0.00040
Cl37 -0.00067 -0.00003 0.00096
Cl38 0.00157 -0.02639 -0.01975
Cl39 0.00013 -0.00060 0.00019
Cl40 -0.00033 0.00121 0.00118
Cl41 -0.00115 0.00028 0.00061
Cl42 0.00015 -0.00089 -0.00088

Cl19 moved by 0.00019 0.00088 0.01497
Al1 0.00090 0.00026 0.00058
Al2 0.00041 0.01421 0.05358
Al3 0.00111 0.00618 0.01337
Al4 -0.00139 0.00050 -0.00317
Al5 -0.00042 -0.00023 -0.00611
Al6 -0.00061 0.00256 0.00109
Al7 -0.00122 0.00016 -0.00143
Al8 -0.00080 -0.00024 -0.00258
Al9 0.00036 0.00124 -0.00253
Al10 0.00202 -0.00024 0.00458
Bi1 -0.00035 -0.00139 -0.00421
Bi2 0.00320 0.00217 0.00183
Bi3 -0.00694 0.00146 -0.00350
Bi4 0.00118 -0.00336 0.00625
Cl1 -0.00035 -0.00014 0.00001
Cl2 0.00048 -0.00065 0.00084
Cl3 0.00316 -0.00084 -0.00026
Cl4 0.00454 -0.00899 0.02116
Cl5 -0.00089 -0.00015 0.00113
Cl6 0.00084 -0.00089 -0.00043
Cl7 -0.00060 0.00436 -0.00009
Cl8 -0.00006 -0.00153 -0.00131
Cl9 -0.01109 -0.00077 0.00814
Cl10 0.00572 0.00210 0.01223
Cl11 -0.00464 -0.00594 0.00112
Cl12 0.00374 -0.00442 -0.00017
Cl13 0.00007 -0.00001 0.00164
Cl14 0.00091 -0.00168 0.00003
Cl15 0.00099 -0.00053 -0.00022
Cl16 -0.00045 0.00054 0.00133
Cl17 -0.00013 0.00214 0.00201
Cl18 0.00134 -0.00054 0.00196
Cl19 0.00252 -0.01447 -0.12369
Cl20 -0.00007 -0.00036 -0.00040
Cl21 0.00071 -0.00085 -0.00054
Cl22 -0.00141 0.00067 -0.00165
Cl23 0.00011 0.00129 0.00031
Cl24 -0.00043 0.00031 0.00109
Cl25 0.00011 0.00019 0.00144
Cl26 0.00002 -0.00009 -0.00158
Cl27 0.00031 -0.00105 0.00012
Cl28 0.00049 0.00066 0.00134
Cl29 -0.00301 -0.01147 0.01284
Cl30 0.00075 -0.00067 -0.00215
Cl31 -0.00098 0.00083 -0.00025
Cl32 0.00041 -0.00224 0.00081
Cl33 0.00118 -0.00139 -0.00099
Cl34 -0.00140 -0.00030 -0.00139
Cl35 -0.00012 0.00125 0.00057
Cl36 0.00083 -0.00041 -0.00002
Cl37 -0.00073 0.00011 0.00188
Cl38 -0.00017 0.02139 0.00413
Cl39 0.00067 -0.00035 0.00048
Cl40 -0.00030 0.00135 0.00203
Cl41 -0.00120 0.00125 0.00010
Cl42 0.00069 -0.00102 -0.00137

Cl19 moved by -0.00019 -0.00088 -0.01497
Al1 0.00033 0.00215 -0.00013
Al2 0.00104 -0.01342 -0.04923
Al3 0.00072 -0.00628 -0.01312
Al4 -0.00176 -0.00102 0.00108
Al5 -0.00029 0.00114 0.00426
Al6 -0.00063 -0.00336 0.00051
Al7 -0.00088 -0.00028 0.00117
Al8 -0.00043 0.00041 0.00288
Al9 0.00078 -0.00008 0.00223
Al10 0.00160 0.00004 0.00044
Bi1 0.00077 0.00128 -0.00326
Bi2 -0.00482 -0.00511 0.00008
Bi3 0.00629 0.00130 0.00225
Bi4 0.00116 -0.00388 0.00142
Cl1 -0.00030 0.00083 -0.00118
Cl2 0.00039 -0.00065 -0.00173
Cl3 0.00075 -0.00220 -0.00047
Cl4 -0.00796 0.01037 -0.02098
Cl5 -0.00063 0.00073 0.00018
Cl6 0.00035 -0.00107 -0.00169
Cl7 -0.00067 0.00324 0.00120
Cl8 0.00000 -0.00235 0.00018
Cl9 0.01010 -0.00046 -0.00877
Cl10 -0.00819 -0.00119 -0.01038
Cl11 0.00300 0.00844 -0.00097
Cl12 -0.00438 0.00316 0.00061
Cl13 -0.00051 0.00058 -0.00134
Cl14 0.00103 -0.00088 -0.00118
Cl15 0.00110 -0.00080 -0.00063
Cl16 -0.00028 -0.00012 -0.00039
Cl17 -0.00179 0.00106 0.00028
Cl18 0.00071 -0.00119 -0.00150
Cl19 -0.00230 0.01397 0.11911
Cl20 -0.00002 -0.00014 -0.00037
Cl21 0.00037 -0.00086 0.00014
Cl22 -0.00099 0.00095 0.00077
Cl23 -0.00098 0.00061 0.00044
Cl24 0.00131 -0.00075 -0.00236
Cl25 0.00009 0.00070 -0.00131
Cl26 -0.00022 0.00000 -0.00011
Cl27 0.00061 -0.00056 -0.00081
Cl28 0.00020 0.00053 -0.00030
Cl29 0.00237 0.01316 -0.01211
Cl30 0.00270 -0.00020 0.00010
Cl31 -0.00087 0.00031 0.00073
Cl32 0.00016 -0.00090 -0.00130
Cl33 0.00115 0.00048 0.00024
Cl34 0.00016 0.00141 0.00013
Cl35 -0.00011 0.00121 -0.00015
Cl36 0.00066 -0.00040 -0.00124
Cl37 -0.00054 0.00167 -0.00055
Cl38 0.00063 -0.02300 -0.00461
Cl39 -0.00015 -0.00151 -0.00013
Cl40 -0.00058 0.00115 0.00033
Cl41 -0.00097 0.00156 0.00064
Cl42 0.00074 0.00020 0.00088

Cl20 moved by 0.01500 0.00004 0.00001
Al1 0.00031 0.00123 -0.00002
Al2 0.00091 -0.00050 -0.00046
Al3 0.00160 -0.00306 0.00087
Al4 -0.00077 -0.00137 -0.00416
Al5 -0.00027 0.00009 -0.00078
Al6 0.00810 -0.00146 0.00121
Al7 0.00762 -0.00051 -0.00189
Al8 -0.00040 -0.00275 0.00037
Al9 0.00000 0.00027 -0.00008
Al10 0.00154 -0.00013 0.00239
Bi1 0.00013 0.00014 -0.00388
Bi2 -0.00078 -0.00158 0.00050
Bi3 -0.00123 0.00157 -0.00081
Bi4 0.00088 -0.00469 0.00121
Cl1 -0.00435 -0.00019 -0.00071
Cl2 0.00039 -0.00059 -0.00041
Cl3 0.00219 -0.00152 -0.00034
Cl4 -0.00143 0.00086 0.00071
Cl5 -0.00066 0.00075 0.00074
Cl6 0.00077 -0.00098 -0.00106
Cl7 -0.00063 0.00368 0.00075
Cl8 -0.00002 -0.00193 -0.00053
Cl9 -0.00038 -0.00063 -0.00038
Cl10 -0.00143 0.00049 0.00070
Cl11 -0.00166 0.00143 0.00006
Cl12 0.00083 -0.00002 0.00020
Cl13 -0.00015 0.00030 0.00020
Cl14 0.00095 -0.00162 0.00013
Cl15 -0.00056 0.00007 -0.00101
Cl16 -0.00001 0.00049 0.00064
Cl17 -0.00095 0.00158 0.00114
Cl18 0.00090 -0.00081 0.00013
Cl19 0.00002 0.00067 0.00048
Cl20 -0.04168 0.00177 0.00302
Cl21 0.00099 -0.00053 0.00002
Cl22 0.00026 0.00019 -0.00183
Cl23 0.00008 0.00054 0.00053
Cl24 0.00132 0.00075 -0.00063
Cl25 0.00007 0.00091 -0.00025
Cl26 -0.00018 -0.00004 -0.00020
Cl27 0.00140 -0.00041 0.00015
Cl28 -0.00059 0.00066 0.00065
Cl29 -0.00038 0.00099 0.00021
Cl30 0.00187 -0.00043 -0.00101
Cl31 -0.00110 0.00057 0.00028
Cl32 0.00034 -0.00160 -0.00032
Cl33 0.00594 0.00984 -0.00397
Cl34 0.00748 -0.00801 0.00277
Cl35 0.00819 0.00173 -0.00977
Cl36 0.00691 0.00230 0.01174
Cl37 -0.00068 0.00093 0.00075
Cl38 0.00020 -0.00062 -0.00058
Cl39 0.00021 -0.00094 0.00017
Cl40 -0.00030 0.00132 0.00124
Cl41 -0.00084 0.00147 0.00037
Cl42 -0.00100 -0.00068 0.00075

Cl20 moved by -0.01500 -0.00004 -0.00001
Al1 0.00092 0.00118 0.00049
Al2 0.00067 0.00003 -0.00082
Al3 0.00023 0.00271 -0.00058
Al4 -0.00239 0.00086 0.00207
Al5 -0.00045 0.00082 -0.00107
Al6 -0.00937 0.00099 0.00042
Al7 -0.00977 0.00057 0.00202
Al8 -0.00083 0.00292 -0.00007
Al9 0.00114 0.00089 -0.00021
Al10 0.00209 -0.00006 0.00263
Bi1 0.00030 -0.00024 -0.00362
Bi2 -0.00086 -0.00136 0.00140
Bi3 0.00054 0.00121 -0.00037
Bi4 0.00147 -0.00256 0.00644
Cl1 0.00369 0.00108 -0.00034
Cl2 0.00048 -0.00072 -0.00048
Cl3 0.00172 -0.00151 -0.00039
Cl4 -0.00189 0.00020 0.00002
Cl5 -0.00086 -0.00018 0.00058
Cl6 0.00042 -0.00099 -0.00106
Cl7 -0.00064 0.00392 0.00037
Cl8 -0.00004 -0.00195 -0.00059
Cl9 -0.00039 -0.00064 -0.00038
Cl10 -0.00123 0.00039 0.00094
Cl11 0.00006 0.00115 0.00002
Cl12 -0.00157 -0.00119 0.00017
Cl13 -0.00028 0.00027 0.00009
Cl14 0.00099 -0.00094 -0.00128
Cl15 0.00265 -0.00144 0.00018
Cl16 -0.00072 -0.00007 0.00030
Cl17 -0.00098 0.00161 0.00115
Cl18 0.00115 -0.00093 0.00035
Cl19 0.00004 0.00058 0.00054
Cl20 0.04160 -0.00260 -0.00397
Cl21 0.00011 -0.00119 -0.00040
Cl22 -0.00271 0.00146 0.00101
Cl23 -0.00097 0.00138 0.00021
Cl24 -0.00046 -0.00114 -0.00060
Cl25 0.00013 -0.00002 0.00037
Cl26 -0.00003 -0.00005 -0.00149
Cl27 -0.00049 -0.00121 -0.00084
Cl28 0.00128 0.00053 0.00040
Cl29 -0.00025 0.00098 0.00024
Cl30 0.00158 -0.00043 -0.00103
Cl31 -0.00075 0.00058 0.00020
Cl32 0.00023 -0.00154 -0.00018
Cl33 -0.00369 -0.01093 0.00328
Cl34 -0.00857 0.00892 -0.00398
Cl35 -0.00824 0.00070 0.00996
Cl36 -0.00552 -0.00315 -0.01324
Cl37 -0.00059 0.00084 0.00058
Cl38 0.00026 -0.00123 0.00017
Cl39 0.00030 -0.00092 0.00018
Cl40 -0.00058 0.00119 0.00112
Cl41 -0.00134 0.00135 0.00037
Cl42 0.00242 -0.00013 -0.00129

Cl20 moved by 0.00379 0.01451 -0.00001
Al1 -0.00012 0.00063 -0.00016
Al2 0.00079 -0.00094 -0.00023
Al3 0.00080 -0.00466 0.00130
Al4 -0.00164 0.00054 -0.00089
Al5 -0.00070 -0.00046 -0.00019
Al6 0.00132 0.05148 -0.00390
Al7 0.00049 0.02166 0.02311
Al8 -0.00493 -0.00120 0.00152
Al9 0.00047 0.00054 -0.00012
Al10 0.00225 0.00061 0.00220
Bi1 0.00021 -0.00071 -0.00332
Bi2 -0.00112 -0.00137 0.00039
Bi3 -0.00097 -0.00106 -0.00184
Bi4 0.00243 -0.00142 0.00568
Cl1 -0.00237 0.02418 0.01869
Cl2 0.00090 0.00026 -0.00099
Cl3 0.00213 -0.00035 -0.00054
Cl4 -0.00120 0.00102 0.00104
Cl5 -0.00048 -0.00011 0.00060
Cl6 0.00035 -0.00100 -0.00119
Cl7 -0.00064 0.00375 0.00028
Cl8 -0.00005 -0.00171 -0.00032
Cl9 -0.00035 -0.00045 -0.00044
Cl10 -0.00133 0.00056 0.00060
Cl11 -0.00062 0.00265 -0.00069
Cl12 0.00070 0.00049 0.00052
Cl13 -0.00025 0.00067 0.00041
Cl14 0.00098 -0.00155 -0.00043
Cl15 0.00417 0.00723 -0.01337
Cl16 -0.00011 0.00025 0.00034
Cl17 -0.00075 0.00197 0.00100
Cl18 0.00101 -0.00078 -0.00017
Cl19 0.00008 0.00117 0.00037
Cl20 -0.00831 -0.11900 -0.01136
Cl21 0.00089 -0.00150 0.00008
Cl22 -0.00190 0.00072 0.00019
Cl23 -0.00129 0.00220 0.00037
Cl24 0.00294 0.00086 -0.00077
Cl25 0.00056 0.00085 -0.00068
Cl26 -0.00014 0.00004 -0.00172
Cl27 0.00053 -0.00112 -0.00028
Cl28 0.00032 -0.00036 0.00072
Cl29 -0.00024 0.00101 0.00015
Cl30 0.00165 -0.00047 -0.00080
Cl31 -0.00090 0.00034 0.00058
Cl32 0.00030 -0.00123 -0.00019
Cl33 0.00916 0.01138 -0.00517
Cl34 -0.00766 0.00443 -0.00352
Cl35 0.00257 -0.00095 -0.00247
Cl36 0.00265 -0.00149 0.00210
Cl37 -0.00060 0.00063 0.00059
Cl38 0.00027 -0.00017 -0.00088
Cl39 0.00035 -0.00062 0.00005
Cl40 -0.00045 0.00127 0.00120
Cl41 -0.00145 0.00069 0.00052
Cl42 -0.00072 0.00059 -0.00800

Cl20 moved by -0.00379 -0.01451 0.00001
Al1 0.00134 0.00179 0.00064
Al2 0.00079 0.00048 -0.00105
Al3 0.00103 0.00431 -0.00102
Al4 -0.00151 -0.00107 -0.00127
Al5 -0.00003 0.00138 -0.00165
Al6 -0.00222 -0.05706 0.00703
Al7 -0.00248 -0.02158 -0.02351
Al8 0.00370 0.00142 -0.00120
Al9 0.00066 0.00060 -0.00017
Al10 0.00138 -0.00080 0.00281
Bi1 0.00022 0.00060 -0.00418
Bi2 -0.00052 -0.00158 0.00147
Bi3 0.00028 0.00382 0.00066
Bi4 -0.00007 -0.00580 0.00196
Cl1 0.00180 -0.02405 -0.02040
Cl2 -0.00004 -0.00158 0.00009
Cl3 0.00179 -0.00268 -0.00020
Cl4 -0.00211 0.00003 -0.00030
Cl5 -0.00103 0.00069 0.00072
Cl6 0.00084 -0.00096 -0.00093
Cl7 -0.00063 0.00385 0.00084
Cl8 -0.00001 -0.00217 -0.00080
Cl9 -0.00042 -0.00082 -0.00031
Cl10 -0.00133 0.00033 0.00104
Cl11 -0.00098 -0.00007 0.00078
Cl12 -0.00145 -0.00170 -0.00015
Cl13 -0.00018 -0.00010 -0.00013
Cl14 0.00095 -0.00101 -0.00070
Cl15 -0.00208 -0.00852 0.01230
Cl16 -0.00062 0.00016 0.00059
Cl17 -0.00118 0.00122 0.00128
Cl18 0.00104 -0.00096 0.00065
Cl19 -0.00002 0.00008 0.00066
Cl20 0.00787 0.12368 0.00971
Cl21 0.00021 -0.00024 -0.00047
Cl22 -0.00051 0.00090 -0.00106
Cl23 0.00040 -0.00029 0.00037
Cl24 -0.00203 -0.00124 -0.00048
Cl25 -0.00036 0.00003 0.00081
Cl26 -0.00007 -0.00012 0.00003
Cl27 0.00040 -0.00049 -0.00040
Cl28 0.00036 0.00155 0.00033
Cl29 -0.00039 0.00096 0.00030
Cl30 0.00180 -0.00039 -0.00123
Cl31 -0.00094 0.00081 -0.00010
Cl32 0.00028 -0.00190 -0.00031
Cl33 -0.00708 -0.01252 0.00453
Cl34 0.00648 -0.00332 0.00226
Cl35 -0.00290 0.00336 0.00299
Cl36 -0.00109 0.00074 -0.00325
Cl37 -0.00067 0.00114 0.00074
Cl38 0.00019 -0.00169 0.00048
Cl39 0.00017 -0.00124 0.00030
Cl40 -0.00042 0.00124 0.00117
Cl41 -0.00073 0.00212 0.00022
Cl42 0.00213 -0.00139 0.00749

Cl20 moved by 0.00019 0.00088 0.01497
Al1 0.00088 0.00106 0.00216
Al2 0.00067 0.00000 -0.00196
Al3 0.00099 0.00231 0.00047
Al4 -0.00169 -0.00126 -0.00648
Al5 -0.00005 0.00138 -0.00277
Al6 -0.00061 0.00788 0.01395
Al7 -0.00221 0.01336 0.05475
Al8 0.00244 0.00348 0.00040
Al9 -0.00008 -0.00036 -0.00026
Al10 0.00183 -0.00093 0.00348
Bi1 -0.00016 0.00053 -0.00664
Bi2 -0.00116 -0.00172 -0.00281
Bi3 -0.00010 0.00183 0.00156
Bi4 -0.00544 -0.00328 0.00097
Cl1 -0.00077 0.02196 0.00440
Cl2 -0.00010 -0.00121 0.00009
Cl3 0.00172 -0.00164 -0.00068
Cl4 -0.00189 -0.00002 -0.00059
Cl5 -0.00029 0.00091 0.00090
Cl6 0.00073 -0.00060 -0.00023
Cl7 -0.00044 0.00303 0.00198
Cl8 -0.00009 -0.00164 -0.00127
Cl9 -0.00044 -0.00074 -0.00016
Cl10 -0.00125 0.00042 0.00147
Cl11 -0.00078 0.00045 -0.00066
Cl12 -0.00109 -0.00135 -0.00049
Cl13 -0.00008 0.00030 -0.00039
Cl14 0.00101 -0.00180 0.00147
Cl15 -0.00160 -0.00991 0.00960
Cl16 -0.00091 -0.00035 -0.00019
Cl17 -0.00133 0.00113 0.00147
Cl18 0.00116 -0.00086 0.00104
Cl19 0.00000 0.00052 0.00050
Cl20 0.00312 -0.01875 -0.12624
Cl21 0.00183 -0.00058 0.00002
Cl22 -0.00334 0.00177 0.00217
Cl23 -0.00026 0.00082 0.00027
Cl24 -0.00020 -0.00086 -0.00174
Cl25 -0.00020 -0.00016 0.00120
Cl26 0.00016 -0.00043 0.00069
Cl27 0.00124 -0.00022 0.00038
Cl28 0.00073 0.00108 0.00221
Cl29 -0.00030 0.00118 0.00031
Cl30 0.00182 -0.00013 -0.00022
Cl31 -0.00093 0.00088 -0.00069
Cl32 0.00048 -0.00121 -0.00087
Cl33 -0.00186 -0.00608 0.00021
Cl34 0.00348 -0.00320 -0.00117
Cl35 -0.01030 0.00028 0.00876
Cl36 0.01045 0.00225 0.01269
Cl37 -0.00058 0.00085 0.00204
Cl38 0.00022 -0.00142 0.00027
Cl39 0.00016 -0.00117 0.00046
Cl40 -0.00018 0.00155 0.00178
Cl41 0.00022 0.00201 0.00027
Cl42 0.00541 -0.01134 0.02212

Cl20 moved by -0.00019 -0.00088 -0.01497
Al1 0.00035 0.00134 -0.00169
Al2 0.00092 -0.00048 0.00069
Al3 0.00086 -0.00270 -0.00018
Al4 -0.00147 0.00075 0.00441
Al5 -0.00067 -0.00047 0.00093
Al6 -0.00061 -0.00889 -0.01230
Al7 0.00032 -0.01471 -0.06101
Al8 -0.00369 -0.00332 -0.00010
Al9 0.00122 0.00153 -0.00004
Al10 0.00180 0.00074 0.00154
Bi1 0.00058 -0.00064 -0.00085
Bi2 -0.00048 -0.00123 0.00472
Bi3 -0.00059 0.00094 -0.00277
Bi4 0.00774 -0.00394 0.00673
Cl1 0.00012 -0.02153 -0.00553
Cl2 0.00097 -0.00009 -0.00099
Cl3 0.00220 -0.00139 -0.00005
Cl4 -0.00142 0.00108 0.00134
Cl5 -0.00122 -0.00034 0.00042
Cl6 0.00046 -0.00137 -0.00189
Cl7 -0.00082 0.00457 -0.00086
Cl8 0.00003 -0.00224 0.00014
Cl9 -0.00033 -0.00053 -0.00060
Cl10 -0.00141 0.00046 0.00017
Cl11 -0.00083 0.00214 0.00074
Cl12 0.00036 0.00015 0.00086
Cl13 -0.00035 0.00027 0.00068
Cl14 0.00093 -0.00076 -0.00262
Cl15 0.00373 0.00880 -0.01068
Cl16 0.00018 0.00077 0.00113
Cl17 -0.00060 0.00206 0.00081
Cl18 0.00089 -0.00088 -0.00057
Cl19 0.00006 0.00074 0.00052
Cl20 -0.00337 0.01997 0.13142
Cl21 -0.00072 -0.00115 -0.00040
Cl22 0.00086 -0.00013 -0.00301
Cl23 -0.00061 0.00108 0.00048
Cl24 0.00104 0.00044 0.00053
Cl25 0.00040 0.00105 -0.00107
Cl26 -0.00036 0.00034 -0.00239
Cl27 -0.00033 -0.00140 -0.00107
Cl28 -0.00004 0.00011 -0.00116
Cl29 -0.00033 0.00079 0.00013
Cl30 0.00163 -0.00073 -0.00181
Cl31 -0.00091 0.00027 0.00117
Cl32 0.00010 -0.00193 0.00038
Cl33 0.00424 0.00528 -0.00102
Cl34 -0.00480 0.00439 -0.00016
Cl35 0.01030 0.00216 -0.00847
Cl36 -0.00923 -0.00310 -0.01418
Cl37 -0.00069 0.00093 -0.00071
Cl38 0.00025 -0.00043 -0.00069
Cl39 0.00035 -0.00070 -0.00011
Cl40 -0.00069 0.00095 0.00059
Cl41 -0.00238 0.00080 0.00048
Cl42 -0.00393 0.01016 -0.02203

Cl21 moved by 0.01500 0.00004 0.00001
Al1 0.00218 -0.00164 0.00392
Al2 0.00027 0.00060 -0.00035
Al3 0.00026 0.00067 -0.00031
Al4 -0.00183 0.00014 -0.00132
Al5 -0.00042 0.00010 -0.00038
Al6 -0.00258 -0.00176 -0.00090
Al7 -0.00132 0.00011 -0.00145
Al8 0.00009 0.00012 0.00028
Al9 0.00105 0.00076 0.00035
Al10 0.04726 -0.00322 0.00109
Bi1 0.00078 -0.00104 -0.00031
Bi2 -0.00902 -0.00174 -0.00054
Bi3 -0.00113 0.00007 -0.00024
Bi4 0.01111 -0.01739 0.00769
Cl1 -0.00008 0.00046 -0.00020
Cl2 0.00036 -0.00055 -0.00058
Cl3 0.00194 -0.00085 -0.00108
Cl4 -0.00131 0.00057 0.00062
Cl5 -0.00069 0.00017 0.00066
Cl6 0.00009 -0.00124 -0.00188
Cl7 -0.00009 0.01008 -0.00341
Cl8 0.00818 0.00991 -0.00666
Cl9 0.00024 -0.00042 -0.00038
Cl10 -0.00110 0.00045 0.00056
Cl11 -0.00035 0.00161 0.00019
Cl12 0.00002 -0.00078 0.00020
Cl13 -0.00022 0.00039 -0.00008
Cl14 0.00118 -0.00141 -0.00014
Cl15 0.00106 -0.00081 -0.00034
Cl16 -0.00113 0.00051 -0.00022
Cl17 -0.00077 0.00267 0.00082
Cl18 0.00113 -0.00095 0.00013
Cl19 0.00133 -0.00153 0.00079
Cl20 0.00038 -0.00002 0.00085
Cl21 -0.09870 0.00908 0.00196
Cl22 0.00051 0.00074 0.00011
Cl23 0.00025 0.00170 0.00006
Cl24 -0.00075 -0.00022 -0.00030
Cl25 0.00010 0.00053 -0.00011
Cl26 -0.00010 0.00098 -0.00221
Cl27 0.00041 -0.00103 -0.00032
Cl28 0.00064 0.00049 0.00053
Cl29 0.00563 0.00030 -0.00233
Cl30 0.01836 0.00431 0.01316
Cl31 0.00875 -0.00018 -0.01355
Cl32 0.00023 -0.00140 -0.00056
Cl33 0.00187 -0.00030 -0.00024
Cl34 -0.00002 0.00136 0.00076
Cl35 -0.00035 0.00099 0.00033
Cl36 0.00122 -0.00047 -0.00044
Cl37 -0.00064 0.00051 0.00101
Cl38 0.00036 -0.00116 -0.00034
Cl39 0.00036 -0.00074 0.00003
Cl40 -0.00090 0.00116 0.00103
Cl41 0.00501 -0.01332 0.00408
Cl42 0.00087 0.00262 -0.00006

Cl21 moved by -0.01500 -0.00004 -0.00001
Al1 -0.00095 0.00404 -0.00345
Al2 0.00131 -0.00108 -0.00093
Al3 0.00159 -0.00101 0.00060
Al4 -0.00132 -0.00064 -0.00077
Al5 -0.00032 0.00081 -0.00145
Al6 0.00131 0.00094 0.00253
Al7 -0.00079 -0.00023 0.00122
Al8 -0.00132 0.00005 0.00003
Al9 0.00010 0.00041 -0.00064
Al10 -0.03834 0.00313 0.00368
Bi1 -0.00036 0.00095 -0.00707
Bi2 0.00738 -0.00121 0.00245
Bi3 0.00044 0.00270 -0.00096
Bi4 -0.00892 0.01039 -0.00011
Cl1 -0.00056 0.00022 -0.00098
Cl2 0.00051 -0.00075 -0.00032
Cl3 0.00197 -0.00219 0.00034
Cl4 -0.00201 0.00049 0.00012
Cl5 -0.00083 0.00040 0.00065
Cl6 0.00109 -0.00073 -0.00027
Cl7 -0.00118 -0.00229 0.00441
Cl8 -0.00812 -0.01356 0.00544
Cl9 -0.00101 -0.00085 -0.00038
Cl10 -0.00155 0.00043 0.00107
Cl11 -0.00125 0.00095 -0.00010
Cl12 -0.00076 -0.00042 0.00016
Cl13 -0.00021 0.00018 0.00037
Cl14 0.00076 -0.00115 -0.00100
Cl15 0.00103 -0.00052 -0.00051
Cl16 0.00040 -0.00008 0.00115
Cl17 -0.00115 0.00053 0.00146
Cl18 0.00093 -0.00079 0.00035
Cl19 -0.00131 0.00284 0.00023
Cl20 -0.00049 -0.00050 -0.00165
Cl21 0.09415 -0.01131 -0.00216
Cl22 -0.00292 0.00088 -0.00099
Cl23 -0.00112 0.00020 0.00069
Cl24 0.00159 -0.00021 -0.00089
Cl25 0.00010 0.00036 0.00024
Cl26 -0.00010 -0.00108 0.00049
Cl27 0.00050 -0.00059 -0.00036
Cl28 0.00006 0.00069 0.00051
Cl29 -0.00635 0.00171 0.00287
Cl30 -0.01467 -0.00506 -0.01489
Cl31 -0.01045 0.00128 0.01377
Cl32 0.00035 -0.00174 0.00007
Cl33 0.00046 -0.00060 -0.00052
Cl34 -0.00118 -0.00025 -0.00199
Cl35 0.00013 0.00147 0.00009
Cl36 0.00027 -0.00033 -0.00083
Cl37 -0.00063 0.00127 0.00032
Cl38 0.00010 -0.00070 -0.00006
Cl39 0.00017 -0.00112 0.00032
Cl40 0.00001 0.00134 0.00133
Cl41 -0.00699 0.01587 -0.00326
Cl42 0.00049 -0.00357 -0.00042

Cl21 moved by 0.00379 0.01451 -0.00001
Al1 -0.00018 0.00095 0.00609
Al2 0.00145 -0.00184 -0.00135
Al3 0.00073 -0.00172 0.00017
Al4 -0.00164 0.00057 -0.00120
Al5 -0.00160 -0.00066 -0.00131
Al6 -0.00325 -0.00049 -0.00083
Al7 -0.00117 0.00083 -0.00028
Al8 -0.00002 0.00101 0.00236
Al9 0.00175 0.00088 0.00094
Al10 -0.00526 0.01168 0.00105
Bi1 0.00037 0.00020 0.00650
Bi2 -0.00587 -0.00117 -0.00001
Bi3 -0.00155 -0.00097 -0.00015
Bi4 -0.00076 0.04854 -0.00657
Cl1 0.00008 0.00005 -0.00013
Cl2 0.00049 -0.00023 -0.00138
Cl3 0.00231 -0.00024 -0.00148
Cl4 -0.00148 0.00075 0.00057
Cl5 -0.00085 0.00008 0.00061
Cl6 -0.00044 -0.00189 -0.00331
Cl7 -0.00013 0.02411 -0.01218
Cl8 0.01545 0.01395 -0.01058
Cl9 -0.00067 0.00005 -0.00028
Cl10 -0.00088 0.00174 0.00265
Cl11 -0.00006 0.00191 0.00001
Cl12 -0.00069 -0.00018 0.00045
Cl13 -0.00030 0.00064 -0.00026
Cl14 0.00104 -0.00158 0.00004
Cl15 0.00088 -0.00099 -0.00053
Cl16 -0.00034 0.00013 -0.00031
Cl17 0.00010 0.00333 0.00044
Cl18 0.00097 -0.00062 0.00040
Cl19 -0.00137 0.00307 0.00043
Cl20 0.00038 -0.00089 0.00025
Cl21 -0.01399 -0.10075 0.01804
Cl22 -0.00036 -0.00001 -0.00011
Cl23 0.00045 0.00148 -0.00028
Cl24 -0.00005 0.00000 -0.00445
Cl25 0.00026 0.00057 -0.00010
Cl26 0.00040 -0.00125 -0.00520
Cl27 0.00018 -0.00125 -0.00035
Cl28 0.00057 0.00040 0.00040
Cl29 0.00123 0.00160 0.00008
Cl30 0.01415 0.00064 0.00880
Cl31 0.00041 -0.00209 -0.00255
Cl32 0.00008 -0.00120 -0.00076
Cl33 0.00136 -0.00026 -0.00019
Cl34 0.00145 0.00125 0.00367
Cl35 -0.00034 0.00057 0.00020
Cl36 0.00096 -0.00062 -0.00071
Cl37 -0.00068 0.00015 0.00101
Cl38 0.00028 -0.00022 -0.00011
Cl39 0.00125 0.00008 -0.00007
Cl40 -0.00111 0.00103 0.00055
Cl41 -0.00736 -0.00006 0.00039
Cl42 0.00338 -0.00103 0.00091

Cl21 moved by -0.00379 -0.01451 0.00001
Al1 0.00143 0.00157 -0.00564
Al2 0.00014 0.00139 0.00009
Al3 0.00111 0.00137 0.00011
Al4 -0.00151 -0.00110 -0.00089
Al5 0.00089 0.00160 -0.00055
Al6 0.00203 -0.00036 0.00245
Al7 -0.00093 -0.00096 0.00003
Al8 -0.00122 -0.00083 -0.00207
Al9 -0.00064 0.00028 -0.00125
Al10 0.00944 -0.01183 0.00396
Bi1 0.00004 -0.00033 -0.01415
Bi2 0.00427 -0.00177 0.00195
Bi3 0.00085 0.00376 -0.00104
Bi4 0.00297 -0.05959 0.01520
Cl1 -0.00074 0.00065 -0.00105
Cl2 0.00038 -0.00108 0.00050
Cl3 0.00160 -0.00281 0.00075
Cl4 -0.00184 0.00030 0.00017
Cl5 -0.00067 0.00049 0.00071
Cl6 0.00165 -0.00006 0.00122
Cl7 -0.00115 -0.01694 0.01352
Cl8 -0.01507 -0.01747 0.00923
Cl9 -0.00010 -0.00133 -0.00048
Cl10 -0.00180 -0.00082 -0.00096
Cl11 -0.00155 0.00066 0.00008
Cl12 -0.00004 -0.00102 -0.00009
Cl13 -0.00013 -0.00007 0.00055
Cl14 0.00090 -0.00098 -0.00119
Cl15 0.00122 -0.00034 -0.00032
Cl16 -0.00038 0.00029 0.00126
Cl17 -0.00204 -0.00016 0.00185
Cl18 0.00108 -0.00112 0.00008
Cl19 0.00139 -0.00182 0.00059
Cl20 -0.00048 0.00041 -0.00102
Cl21 0.01447 0.10276 -0.01948
Cl22 -0.00207 0.00164 -0.00078
Cl23 -0.00133 0.00040 0.00102
Cl24 0.00089 -0.00043 0.00321
Cl25 -0.00006 0.00031 0.00023
Cl26 -0.00062 0.00119 0.00358
Cl27 0.00074 -0.00035 -0.00034
Cl28 0.00012 0.00079 0.00064
Cl29 -0.00184 0.00035 0.00036
Cl30 -0.01074 -0.00157 -0.01085
Cl31 -0.00241 0.00322 0.00322
Cl32 0.00050 -0.00194 0.00028
Cl33 0.00096 -0.00063 -0.00057
Cl34 -0.00271 -0.00015 -0.00499
Cl35 0.00012 0.00189 0.00022
Cl36 0.00053 -0.00018 -0.00055
Cl37 -0.00059 0.00164 0.00031
Cl38 0.00018 -0.00164 -0.00031
Cl39 -0.00074 -0.00195 0.00042
Cl40 0.00025 0.00148 0.00183
Cl41 0.00522 0.00301 0.00033
Cl42 -0.00198 0.00018 -0.00140

Cl21 moved by 0.00019 0.00088 0.01497
Al1 0.00036 0.00400 -0.00130
Al2 0.00045 -0.00060 -0.00014
Al3 0.00089 -0.00014 0.00059
Al4 -0.00165 -0.00019 -0.00197
Al5 0.00004 0.00062 -0.00143
Al6 -0.00057 -0.00051 0.00108
Al7 -0.00104 -0.00029 -0.00045
Al8 -0.00112 -0.00020 -0.00111
Al9 0.00038 0.00064 -0.00093
Al10 0.00436 -0.00029 0.01109
Bi1 0.00003 0.00046 -0.00524
Bi2 -0.00402 -0.00087 0.00145
Bi3 0.00013 0.00214 -0.00079
Bi4 0.00219 -0.01235 0.01048
Cl1 -0.00046 0.00040 -0.00064
Cl2 0.00044 -0.00084 0.00017
Cl3 0.00187 -0.00174 -0.00021
Cl4 -0.00176 0.00050 0.00026
Cl5 -0.00079 0.00027 0.00083
Cl6 0.00083 -0.00087 -0.00057
Cl7 -0.00069 0.00171 0.00258
Cl8 -0.00375 -0.00648 -0.00028
Cl9 -0.00014 -0.00054 -0.00044
Cl10 -0.00137 0.00125 0.00136
Cl11 -0.00078 0.00126 -0.00003
Cl12 -0.00042 -0.00068 -0.00002
Cl13 -0.00021 0.00020 0.00039
Cl14 0.00101 -0.00142 -0.00035
Cl15 0.00111 -0.00063 -0.00033
Cl16 -0.00009 0.00015 0.00102
Cl17 -0.00141 0.00116 0.00142
Cl18 0.00111 -0.00087 0.00036
Cl19 0.00022 0.00038 0.00019
Cl20 0.00018 -0.00006 -0.00016
Cl21 0.00195 0.01141 -0.03772
Cl22 -0.00162 0.00080 -0.00144
Cl23 -0.00088 0.00030 0.00049
Cl24 0.00090 -0.00202 0.00393
Cl25 0.00008 0.00037 0.00038
Cl26 -0.00008 -0.00310 -0.00087
Cl27 0.00046 -0.00084 -0.00021
Cl28 0.00037 0.00066 0.00083
Cl29 -0.00126 0.00211 0.00179
Cl30 0.01571 0.00317 0.00723
Cl31 -0.01272 0.00125 0.01144
Cl32 0.00030 -0.00170 0.00015
Cl33 0.00121 -0.00045 -0.00046
Cl34 -0.00101 0.00161 -0.00302
Cl35 0.00004 0.00131 0.00018
Cl36 0.00067 -0.00033 -0.00029
Cl37 -0.00070 0.00056 0.00109
Cl38 0.00025 -0.00091 -0.00045
Cl39 0.00012 -0.00106 0.00030
Cl40 -0.00027 0.00133 0.00142
Cl41 0.00079 0.00008 -0.00118
Cl42 0.00036 -0.00014 -0.00045

Cl21 moved by -0.00019 -0.00088 -0.01497
Al1 0.00088 -0.00159 0.00175
Al2 0.00113 0.00012 -0.00115
Al3 0.00096 -0.00023 -0.00030
Al4 -0.00150 -0.00032 -0.00011
Al5 -0.00077 0.00030 -0.00041
Al6 -0.00066 -0.00033 0.00053
Al7 -0.00106 0.00016 0.00021
Al8 -0.00011 0.00038 0.00142
Al9 0.00076 0.00052 0.00064
Al10 -0.00100 0.00015 -0.00611
Bi1 0.00039 -0.00052 -0.00220
Bi2 0.00239 -0.00207 0.00047
Bi3 -0.00082 0.00064 -0.00041
Bi4 0.00005 0.00544 -0.00303
Cl1 -0.00019 0.00029 -0.00053
Cl2 0.00043 -0.00047 -0.00107
Cl3 0.00204 -0.00130 -0.00052
Cl4 -0.00155 0.00055 0.00048
Cl5 -0.00074 0.00030 0.00049
Cl6 0.00036 -0.00110 -0.00156
Cl7 -0.00058 0.00600 -0.00152
Cl8 0.00367 0.00257 -0.00079
Cl9 -0.00064 -0.00073 -0.00032
Cl10 -0.00129 -0.00034 0.00030
Cl11 -0.00083 0.00131 0.00012
Cl12 -0.00032 -0.00053 0.00039
Cl13 -0.00022 0.00037 -0.00010
Cl14 0.00093 -0.00114 -0.00080
Cl15 0.00099 -0.00069 -0.00052
Cl16 -0.00064 0.00027 -0.00008
Cl17 -0.00052 0.00202 0.00086
Cl18 0.00095 -0.00087 0.00012
Cl19 -0.00015 0.00087 0.00084
Cl20 -0.00028 -0.00044 -0.00062
Cl21 -0.00092 -0.01368 0.03772
Cl22 -0.00080 0.00082 0.00057
Cl23 0.00001 0.00160 0.00026
Cl24 -0.00007 0.00170 -0.00534
Cl25 0.00012 0.00052 -0.00026
Cl26 -0.00014 0.00290 -0.00076
Cl27 0.00046 -0.00077 -0.00048
Cl28 0.00032 0.00053 0.00021
Cl29 0.00056 -0.00011 -0.00130
Cl30 -0.01201 -0.00396 -0.00916
Cl31 0.01116 -0.00015 -0.01116
Cl32 0.00027 -0.00144 -0.00064
Cl33 0.00112 -0.00045 -0.00030
Cl34 -0.00023 -0.00053 0.00175
Cl35 -0.00026 0.00115 0.00025
Cl36 0.00082 -0.00047 -0.00098
Cl37 -0.00057 0.00121 0.00024
Cl38 0.00021 -0.00095 0.00004
Cl39 0.00040 -0.00080 0.00005
Cl40 -0.00061 0.00117 0.00095
Cl41 -0.00299 0.00279 0.00190
Cl42 0.00107 -0.00070 -0.00002

Cl22 moved by 0.01500 0.00004 0.00001
Al1 0.00128 0.00313 -0.00502
Al2 -0.00158 -0.00195 -0.00108
Al3 0.00107 -0.00129 0.00100
Al4 -0.00132 0.00291 -0.00301
Al5 -0.00119 0.00072 -0.00101
Al6 -0.00124 0.00079 0.00090
Al7 -0.00184 0.00002 0.00011
Al8 -0.00153 -0.00010 -0.00084
Al9 0.00110 0.00093 -0.00065
Al10 0.04822 0.00017 -0.00094
Bi1 0.00027 -0.00040 -0.00289
Bi2 0.00890 -0.00284 -0.01041
Bi3 0.00098 0.00165 -0.00091
Bi4 -0.00658 -0.00525 0.00382
Cl1 -0.00020 -0.00009 -0.00042
Cl2 0.00058 -0.00075 -0.00013
Cl3 0.00140 -0.00212 0.00043
Cl4 -0.00203 0.00054 0.00013
Cl5 -0.00105 -0.00001 0.00093
Cl6 0.00040 -0.00111 -0.00117
Cl7 -0.00057 0.00428 -0.00004
Cl8 0.01038 -0.01190 0.00552
Cl9 0.00049 0.00147 -0.00026
Cl10 -0.00064 0.00055 0.00084
Cl11 -0.00038 0.00125 -0.00011
Cl12 -0.00086 -0.00032 0.00014
Cl13 -0.00034 0.00033 0.00041
Cl14 0.00121 -0.00206 0.00828
Cl15 0.00161 -0.00050 -0.00038
Cl16 -0.00019 0.00002 0.00136
Cl17 -0.00090 0.00143 0.00108
Cl18 0.00169 -0.00068 0.00047
Cl19 0.00077 0.00212 0.00020
Cl20 0.00146 -0.00137 -0.00248
Cl21 0.00226 -0.00043 -0.00065
Cl22 -0.09762 -0.00115 0.01230
Cl23 -0.00195 0.00047 0.00104
Cl24 0.00124 -0.00019 0.00041
Cl25 0.00025 0.00039 0.00016
Cl26 0.00003 0.00011 -0.00151
Cl27 -0.00024 -0.00129 -0.00005
Cl28 0.00088 0.00046 0.00103
Cl29 -0.00091 0.00155 0.00127
Cl30 0.00671 -0.00388 -0.01721
Cl31 0.00805 0.00239 0.01141
Cl32 0.00019 -0.00159 0.00013
Cl33 0.00123 -0.00085 -0.00025
Cl34 0.00010 0.00057 -0.00043
Cl35 0.00056 0.00137 0.00016
Cl36 0.00097 -0.00086 0.00025
Cl37 -0.00026 -0.00068 0.00120
Cl38 0.00045 -0.00041 -0.00038
Cl39 0.00049 -0.00094 0.00017
Cl40 -0.00064 0.00121 0.00111
Cl41 0.01352 0.01605 -0.00398
Cl42 0.00532 -0.00194 -0.00005

Cl22 moved by -0.01500 -0.00004 -0.00001
Al1 -0.00005 -0.00072 0.00551
Al2 0.00319 0.00147 -0.00021
Al3 0.00079 0.00092 -0.00071
Al4 -0.00183 -0.00350 0.00095
Al5 0.00047 0.00019 -0.00084
Al6 0.00001 -0.00163 0.00073
Al7 -0.00024 -0.00015 -0.00033
Al8 0.00030 0.00027 0.00115
Al9 0.00003 0.00022 0.00036
Al10 -0.05044 -0.00060 0.00621
Bi1 0.00015 0.00030 -0.00461
Bi2 -0.01041 -0.00015 0.01211
Bi3 -0.00168 0.00113 -0.00027
Bi4 0.00892 -0.00200 0.00382
Cl1 -0.00045 0.00078 -0.00076
Cl2 0.00029 -0.00056 -0.00076
Cl3 0.00252 -0.00091 -0.00116
Cl4 -0.00128 0.00052 0.00061
Cl5 -0.00047 0.00059 0.00039
Cl6 0.00079 -0.00085 -0.00095
Cl7 -0.00070 0.00331 0.00117
Cl8 -0.01063 0.00826 -0.00675
Cl9 -0.00129 -0.00278 -0.00048
Cl10 -0.00202 0.00033 0.00080
Cl11 -0.00123 0.00132 0.00019
Cl12 0.00012 -0.00089 0.00022
Cl13 -0.00008 0.00024 -0.00012
Cl14 0.00074 -0.00048 -0.00960
Cl15 0.00048 -0.00082 -0.00048
Cl16 -0.00054 0.00040 -0.00043
Cl17 -0.00103 0.00175 0.00120
Cl18 0.00036 -0.00106 0.00001
Cl19 -0.00069 -0.00084 0.00083
Cl20 -0.00152 0.00084 0.00163
Cl21 -0.00117 -0.00130 0.00026
Cl22 0.10147 0.00313 -0.01317
Cl23 0.00110 0.00143 -0.00027
Cl24 -0.00040 -0.00023 -0.00164
Cl25 -0.00005 0.00049 -0.00003
Cl26 -0.00024 -0.00020 -0.00017
Cl27 0.00116 -0.00031 -0.00065
Cl28 -0.00020 0.00073 0.00000
Cl29 0.00027 0.00044 -0.00072
Cl30 -0.00342 0.00310 0.01544
Cl31 -0.01005 -0.00131 -0.01116
Cl32 0.00039 -0.00155 -0.00063
Cl33 0.00109 -0.00004 -0.00051
Cl34 -0.00133 0.00055 -0.00083
Cl35 -0.00078 0.00109 0.00026
Cl36 0.00050 0.00007 -0.00153
Cl37 -0.00101 0.00250 0.00014
Cl38 0.00000 -0.00145 -0.00002
Cl39 0.00003 -0.00093 0.00018
Cl40 -0.00024 0.00129 0.00126
Cl41 -0.01584 -0.01350 0.00481
Cl42 -0.00385 0.00108 -0.00043

Cl22 moved by 0.00379 0.01451 -0.00001
Al1 0.00043 0.00368 0.00052
Al2 -0.00049 -0.00118 -0.00037
Al3 0.00098 -0.00137 0.00065
Al4 -0.00159 0.00163 -0.00233
Al5 -0.00072 0.00041 -0.00104
Al6 -0.00070 -0.00050 -0.00014
Al7 -0.00148 0.00013 -0.00063
Al8 -0.00098 0.00022 -0.00017
Al9 0.00087 0.00083 -0.00042
Al10 0.01406 0.00878 0.00232
Bi1 0.00015 -0.00085 -0.00287
Bi2 0.00115 0.00365 0.00338
Bi3 -0.00049 0.00110 -0.00091
Bi4 -0.00504 -0.00391 0.00385
Cl1 -0.00025 0.00020 -0.00030
Cl2 0.00049 -0.00066 -0.00031
Cl3 0.00206 -0.00142 -0.00045
Cl4 -0.00163 0.00069 0.00047
Cl5 -0.00089 0.00013 0.00083
Cl6 0.00048 -0.00105 -0.00119
Cl7 -0.00063 0.00439 0.00001
Cl8 -0.00654 0.00075 -0.00359
Cl9 0.00044 -0.00009 0.00154
Cl10 -0.00112 0.00055 0.00079
Cl11 -0.00077 0.00169 -0.00005
Cl12 -0.00045 -0.00044 0.00035
Cl13 -0.00027 0.00037 0.00029
Cl14 0.00099 -0.00138 0.00448
Cl15 0.00121 -0.00071 -0.00036
Cl16 -0.00024 0.00006 0.00093
Cl17 -0.00091 0.00178 0.00107
Cl18 0.00143 -0.00079 0.00036
Cl19 0.00065 0.00148 0.00027
Cl20 -0.00029 -0.00045 0.00002
Cl21 0.00092 -0.00156 -0.00027
Cl22 -0.02802 -0.02954 -0.00587
Cl23 -0.00100 0.00146 -0.00206
Cl24 0.00060 -0.00043 -0.00059
Cl25 0.00017 0.00042 0.00021
Cl26 -0.00006 0.00017 -0.00175
Cl27 0.00013 -0.00116 -0.00016
Cl28 0.00064 0.00048 0.00081
Cl29 0.00003 0.00142 0.00021
Cl30 0.00008 -0.00283 -0.00234
Cl31 0.00465 -0.00023 0.00636
Cl32 0.00022 -0.00155 0.00001
Cl33 0.00111 0.00122 0.00004
Cl34 -0.00039 0.00072 -0.00020
Cl35 0.00007 0.00112 0.00028
Cl36 0.00094 -0.00065 -0.00011
Cl37 -0.00025 -0.00257 0.00156
Cl38 0.00029 -0.00053 -0.00044
Cl39 0.00042 -0.00081 0.00015
Cl40 -0.00055 0.00124 0.00109
Cl41 0.01757 0.01585 -0.00420
Cl42 0.00252 0.00003 0.00030

Cl22 moved by -0.00379 -0.01451 0.00001
Al1 0.00080 -0.00127 -0.00007
Al2 0.00206 0.00072 -0.00091
Al3 0.00087 0.00101 -0.00037
Al4 -0.00155 -0.00219 0.00025
Al5 -0.00001 0.00051 -0.00080
Al6 -0.00053 -0.00032 0.00176
Al7 -0.00062 -0.00026 0.00040
Al8 -0.00026 -0.00005 0.00048
Al9 0.00027 0.00032 0.00012
Al10 -0.01067 -0.00881 0.00264
Bi1 0.00027 0.00076 -0.00463
Bi2 -0.00271 -0.00669 -0.00175
Bi3 -0.00019 0.00168 -0.00028
Bi4 0.00744 -0.00336 0.00382
Cl1 -0.00040 0.00049 -0.00088
Cl2 0.00037 -0.00065 -0.00058
Cl3 0.00185 -0.00162 -0.00028
Cl4 -0.00169 0.00036 0.00027
Cl5 -0.00063 0.00044 0.00049
Cl6 0.00071 -0.00092 -0.00094
Cl7 -0.00064 0.00321 0.00111
Cl8 0.00644 -0.00466 0.00247
Cl9 -0.00119 -0.00115 -0.00221
Cl10 -0.00154 0.00033 0.00085
Cl11 -0.00084 0.00088 0.00014
Cl12 -0.00028 -0.00077 0.00002
Cl13 -0.00016 0.00019 0.00000
Cl14 0.00095 -0.00116 -0.00571
Cl15 0.00088 -0.00061 -0.00050
Cl16 -0.00048 0.00036 0.00001
Cl17 -0.00102 0.00140 0.00121
Cl18 0.00062 -0.00095 0.00012
Cl19 -0.00057 -0.00021 0.00076
Cl20 0.00018 -0.00004 -0.00079
Cl21 0.00018 -0.00016 -0.00012
Cl22 0.02621 0.03152 0.00530
Cl23 0.00012 0.00044 0.00278
Cl24 0.00024 0.00002 -0.00063
Cl25 0.00003 0.00047 -0.00009
Cl26 -0.00014 -0.00026 0.00007
Cl27 0.00079 -0.00045 -0.00053
Cl28 0.00005 0.00071 0.00023
Cl29 -0.00068 0.00055 0.00027
Cl30 0.00342 0.00195 0.00021
Cl31 -0.00652 0.00141 -0.00590
Cl32 0.00035 -0.00159 -0.00050
Cl33 0.00123 -0.00219 -0.00082
Cl34 -0.00084 0.00040 -0.00106
Cl35 -0.00029 0.00134 0.00014
Cl36 0.00054 -0.00015 -0.00117
Cl37 -0.00102 0.00435 -0.00020
Cl38 0.00017 -0.00132 0.00003
Cl39 0.00010 -0.00106 0.00021
Cl40 -0.00032 0.00127 0.00129
Cl41 -0.02022 -0.01339 0.00509
Cl42 -0.00113 -0.00085 -0.00079

Cl22 moved by 0.00019 0.00088 0.01497
Al1 -0.00092 0.00474 -0.00440
Al2 -0.00145 -0.00159 0.00160
Al3 0.00066 -0.00134 0.00176
Al4 -0.00185 0.00755 -0.00520
Al5 -0.00047 0.00044 -0.00152
Al6 0.00037 -0.00104 0.00013
Al7 -0.00275 0.00004 -0.00342
Al8 -0.00160 0.00025 -0.00202
Al9 0.00114 0.00188 -0.00195
Al10 -0.01894 0.00052 0.01826
Bi1 0.00026 -0.00103 -0.00284
Bi2 -0.00203 0.00836 0.05479
Bi3 0.00064 0.00434 -0.00218
Bi4 0.00039 -0.00433 0.00583
Cl1 -0.00023 0.00031 0.00035
Cl2 0.00049 -0.00072 0.00030
Cl3 0.00197 -0.00205 0.00005
Cl4 -0.00168 0.00077 0.00051
Cl5 -0.00104 -0.00029 0.00116
Cl6 0.00043 -0.00115 -0.00089
Cl7 -0.00068 0.00435 -0.00033
Cl8 0.00525 -0.00689 0.00014
Cl9 0.00203 0.00433 -0.00210
Cl10 -0.00136 0.00063 0.00045
Cl11 -0.00089 0.00145 -0.00006
Cl12 -0.00046 -0.00050 -0.00008
Cl13 -0.00042 0.00002 0.00113
Cl14 0.00069 -0.00343 0.01974
Cl15 0.00164 -0.00073 -0.00001
Cl16 0.00007 0.00014 0.00192
Cl17 -0.00120 0.00203 0.00113
Cl18 0.00170 -0.00072 0.00040
Cl19 0.00017 0.00055 -0.00071
Cl20 -0.00146 0.00075 0.00218
Cl21 0.00112 -0.00071 -0.00122
Cl22 0.01014 -0.01068 -0.10414
Cl23 -0.00002 -0.00357 0.00641
Cl24 0.00128 -0.00036 0.00060
Cl25 0.00020 0.00045 0.00072
Cl26 -0.00001 0.00008 -0.00187
Cl27 -0.00050 -0.00220 0.00039
Cl28 0.00144 0.00021 0.00179
Cl29 0.00316 0.00148 -0.00236
Cl30 -0.00735 0.00061 0.00301
Cl31 0.01144 0.00201 0.01174
Cl32 0.00006 -0.00221 0.00107
Cl33 0.00093 0.00099 -0.00056
Cl34 -0.00063 0.00053 -0.00092
Cl35 0.00022 0.00115 0.00075
Cl36 0.00165 -0.00140 0.00191
Cl37 -0.00033 -0.00368 0.00071
Cl38 0.00057 -0.00038 -0.00138
Cl39 0.00037 -0.00083 0.00021
Cl40 -0.00066 0.00108 0.00135
Cl41 -0.00222 0.00046 -0.00182
Cl42 0.00070 -0.00068 -0.00053

Cl22 moved by -0.00019 -0.00088 -0.01497
Al1 0.00216 -0.00234 0.00477
Al2 0.00301 0.00112 -0.00285
Al3 0.00118 0.00099 -0.00148
Al4 -0.00130 -0.00792 0.00308
Al5 -0.00026 0.00047 -0.00031
Al6 -0.00161 0.00020 0.00144
Al7 0.00063 -0.00015 0.00315
Al8 0.00037 -0.00009 0.00231
Al9 0.00001 -0.00070 0.00165
Al10 0.02243 -0.00074 -0.01344
Bi1 0.00017 0.00091 -0.00461
Bi2 0.00086 -0.01063 -0.04932
Bi3 -0.00133 -0.00158 0.00095
Bi4 0.00185 -0.00294 0.00183
Cl1 -0.00042 0.00038 -0.00151
Cl2 0.00037 -0.00059 -0.00119
Cl3 0.00193 -0.00099 -0.00077
Cl4 -0.00163 0.00029 0.00023
Cl5 -0.00048 0.00086 0.00016
Cl6 0.00075 -0.00082 -0.00124
Cl7 -0.00059 0.00326 0.00143
Cl8 -0.00521 0.00294 -0.00115
Cl9 -0.00278 -0.00551 0.00131
Cl10 -0.00130 0.00025 0.00118
Cl11 -0.00071 0.00112 0.00015
Cl12 -0.00027 -0.00070 0.00046
Cl13 -0.00001 0.00055 -0.00083
Cl14 0.00123 0.00084 -0.02044
Cl15 0.00047 -0.00059 -0.00084
Cl16 -0.00080 0.00028 -0.00097
Cl17 -0.00073 0.00116 0.00115
Cl18 0.00035 -0.00102 0.00007
Cl19 -0.00011 0.00070 0.00173
Cl20 0.00143 -0.00127 -0.00298
Cl21 -0.00001 -0.00102 0.00083
Cl22 -0.01272 0.01142 0.09989
Cl23 -0.00089 0.00562 -0.00590
Cl24 -0.00043 -0.00005 -0.00180
Cl25 0.00000 0.00044 -0.00060
Cl26 -0.00019 -0.00016 0.00016
Cl27 0.00140 0.00057 -0.00107
Cl28 -0.00074 0.00097 -0.00075
Cl29 -0.00375 0.00048 0.00277
Cl30 0.01060 -0.00144 -0.00500
Cl31 -0.01354 -0.00092 -0.01139
Cl32 0.00051 -0.00093 -0.00155
Cl33 0.00141 -0.00191 -0.00019
Cl34 -0.00060 0.00060 -0.00033
Cl35 -0.00044 0.00131 -0.00032
Cl36 -0.00015 0.00058 -0.00314
Cl37 -0.00094 0.00540 0.00060
Cl38 -0.00010 -0.00147 0.00097
Cl39 0.00015 -0.00104 0.00014
Cl40 -0.00022 0.00142 0.00101
Cl41 0.00024 0.00252 0.00249
Cl42 0.00076 -0.00014 0.00006

Cl23 moved by 0.01500 0.00004 0.00001
Al1 0.04086 -0.00219 -0.00138
Al2 0.00040 0.00008 -0.00140
Al3 -0.00129 -0.00100 -0.00167
Al4 -0.00176 -0.00078 -0.00026
Al5 -0.00073 0.00112 -0.00141
Al6 -0.00136 0.00044 0.00059
Al7 -0.00217 0.00147 -0.00010
Al8 -0.00735 -0.00003 -0.00013
Al9 0.00110 -0.00066 0.00295
Al10 0.00351 -0.00267 0.00684
Bi1 0.00098 0.00045 -0.00294
Bi2 -0.00007 -0.00155 0.00131
Bi3 0.00824 -0.01061 0.00216
Bi4 0.00049 -0.00497 0.00434
Cl1 -0.00014 -0.00003 -0.00069
Cl2 0.00082 -0.00102 -0.00012
Cl3 0.00949 -0.01952 0.00200
Cl4 -0.00161 0.00325 0.00113
Cl5 -0.00038 0.00062 0.00025
Cl6 -0.00036 -0.00101 -0.00156
Cl7 -0.00070 0.00404 0.00015
Cl8 0.00779 -0.00267 -0.01203
Cl9 -0.00047 -0.00077 -0.00027
Cl10 -0.00102 0.00034 0.00088
Cl11 -0.00003 0.00137 0.00021
Cl12 0.00085 -0.00028 0.00202
Cl13 -0.00028 0.00268 -0.00113
Cl14 0.00100 -0.00118 -0.00071
Cl15 0.00528 -0.00145 -0.00180
Cl16 0.01364 0.00347 0.00879
Cl17 -0.00105 0.00127 0.00126
Cl18 0.00135 -0.00101 0.00027
Cl19 0.00012 0.00047 0.00107
Cl20 0.00049 -0.00127 -0.00016
Cl21 0.00123 -0.00012 -0.00070
Cl22 -0.00273 0.00064 0.00000
Cl23 -0.09157 0.01197 0.00741
Cl24 0.00237 -0.00025 -0.00019
Cl25 0.00116 0.00028 0.00086
Cl26 -0.00008 -0.00002 -0.00105
Cl27 0.00043 -0.00017 -0.00113
Cl28 0.00059 0.00054 0.00047
Cl29 -0.00037 0.00079 0.00033
Cl30 0.00106 -0.00011 -0.00180
Cl31 0.00775 0.01293 -0.00692
Cl32 0.00192 0.00448 -0.00462
Cl33 0.00175 -0.00011 -0.00024
Cl34 -0.00031 0.00048 -0.00063
Cl35 0.00126 0.00145 0.00018
Cl36 0.00078 -0.00123 -0.00129
Cl37 -0.00061 0.00099 0.00043
Cl38 0.00053 -0.00093 0.00014
Cl39 0.00018 -0.00113 0.00025
Cl40 -0.00084 0.00143 0.00045
Cl41 -0.00118 0.00205 -0.00039
Cl42 0.00105 -0.00038 -0.00001

Cl23 moved by -0.01500 -0.00004 -0.00001
Al1 -0.04501 0.00463 0.00224
Al2 0.00119 -0.00055 0.00012
Al3 0.00317 0.00063 0.00192
Al4 -0.00137 0.00027 -0.00183
Al5 0.00001 -0.00021 -0.00042
Al6 0.00012 -0.00128 0.00101
Al7 0.00008 -0.00158 -0.00015
Al8 0.00612 0.00019 0.00043
Al9 0.00003 0.00181 -0.00333
Al10 0.00011 0.00248 -0.00184
Bi1 -0.00057 -0.00056 -0.00456
Bi2 -0.00156 -0.00139 0.00059
Bi3 -0.00878 0.01318 -0.00335
Bi4 0.00185 -0.00226 0.00331
Cl1 -0.00051 0.00072 -0.00049
Cl2 0.00005 -0.00028 -0.00078
Cl3 -0.00578 0.01679 -0.00280
Cl4 -0.00165 -0.00207 -0.00037
Cl5 -0.00116 -0.00005 0.00107
Cl6 0.00157 -0.00095 -0.00055
Cl7 -0.00057 0.00356 0.00098
Cl8 -0.00795 -0.00117 0.01112
Cl9 -0.00030 -0.00050 -0.00049
Cl10 -0.00164 0.00054 0.00076
Cl11 -0.00157 0.00121 -0.00011
Cl12 -0.00161 -0.00092 -0.00171
Cl13 -0.00016 -0.00211 0.00143
Cl14 0.00094 -0.00138 -0.00044
Cl15 -0.00306 0.00008 0.00087
Cl16 -0.01462 -0.00314 -0.00810
Cl17 -0.00087 0.00192 0.00102
Cl18 0.00070 -0.00073 0.00021
Cl19 -0.00007 0.00078 -0.00004
Cl20 -0.00057 0.00074 -0.00061
Cl21 -0.00015 -0.00160 0.00030
Cl22 0.00032 0.00100 -0.00091
Cl23 0.09647 -0.00983 -0.00699
Cl24 -0.00153 -0.00017 -0.00103
Cl25 -0.00096 0.00061 -0.00076
Cl26 -0.00012 -0.00007 -0.00064
Cl27 0.00049 -0.00146 0.00046
Cl28 0.00009 0.00065 0.00057
Cl29 -0.00026 0.00118 0.00012
Cl30 0.00240 -0.00076 -0.00024
Cl31 -0.00973 -0.01202 0.00752
Cl32 -0.00137 -0.00778 0.00426
Cl33 0.00057 -0.00079 -0.00051
Cl34 -0.00091 0.00064 -0.00063
Cl35 -0.00148 0.00099 0.00025
Cl36 0.00069 0.00045 0.00004
Cl37 -0.00066 0.00078 0.00091
Cl38 -0.00007 -0.00092 -0.00055
Cl39 0.00034 -0.00073 0.00010
Cl40 -0.00003 0.00107 0.00192
Cl41 -0.00099 0.00077 0.00114
Cl42 0.00038 -0.00043 -0.00047

Cl23 moved by 0.00379 0.01451 -0.00001
Al1 -0.00808 0.01356 0.00089
Al2 0.00064 0.00067 -0.00101
Al3 -0.00212 -0.00025 -0.00122
Al4 -0.00328 -0.00232 -0.00184
Al5 -0.00057 0.00155 -0.00132
Al6 -0.00090 -0.00157 0.00081
Al7 -0.00051 -0.00094 -0.00035
Al8 -0.00493 0.00053 0.00018
Al9 0.00032 0.00117 0.00826
Al10 0.00128 -0.00001 0.00837
Bi1 0.00131 0.00091 -0.00184
Bi2 0.00008 -0.00086 0.00340
Bi3 -0.00292 0.05736 0.00048
Bi4 0.00009 -0.00591 0.00415
Cl1 -0.00032 0.00108 -0.00068
Cl2 0.00077 -0.00160 -0.00010
Cl3 -0.00618 -0.00138 -0.00059
Cl4 0.00048 -0.00023 0.00127
Cl5 0.00064 0.00147 -0.00002
Cl6 -0.00071 -0.00140 -0.00260
Cl7 -0.00073 0.00421 -0.00019
Cl8 0.00084 -0.00428 -0.00296
Cl9 -0.00060 -0.00128 -0.00019
Cl10 -0.00114 0.00024 0.00082
Cl11 -0.00054 0.00144 0.00019
Cl12 0.00267 -0.00094 0.00567
Cl13 0.00064 0.00160 -0.00370
Cl14 0.00116 -0.00093 -0.00143
Cl15 0.00128 -0.00066 -0.00060
Cl16 0.01090 0.00097 0.00612
Cl17 -0.00116 0.00106 0.00127
Cl18 0.00123 -0.00107 0.00020
Cl19 0.00027 -0.00004 0.00102
Cl20 -0.00032 0.00085 -0.00053
Cl21 0.00145 -0.00031 -0.00099
Cl22 -0.00205 0.00141 -0.00481
Cl23 -0.01317 -0.10829 0.00813
Cl24 0.00148 -0.00098 -0.00067
Cl25 0.00079 0.00009 0.00121
Cl26 -0.00013 0.00013 -0.00107
Cl27 0.00144 0.00079 -0.00240
Cl28 0.00017 0.00086 0.00080
Cl29 -0.00054 0.00064 0.00033
Cl30 0.00163 -0.00038 -0.00159
Cl31 0.01412 0.01616 -0.01058
Cl32 0.00401 0.01601 -0.01367
Cl33 0.00198 0.00013 -0.00042
Cl34 -0.00091 0.00101 -0.00027
Cl35 0.00053 0.00201 0.00004
Cl36 -0.00004 0.00512 0.00367
Cl37 -0.00047 0.00126 0.00022
Cl38 0.00069 -0.00120 0.00039
Cl39 0.00004 -0.00124 0.00024
Cl40 -0.00080 0.00136 0.00021
Cl41 -0.00076 0.00259 -0.00071
Cl42 0.00096 -0.00019 0.00002

Cl23 moved by -0.00379 -0.01451 0.00001
Al1 0.00880 -0.01119 -0.00039
Al2 0.00094 -0.00113 -0.00025
Al3 0.00393 -0.00009 0.00150
Al4 0.00011 0.00177 -0.00022
Al5 -0.00016 -0.00062 -0.00052
Al6 -0.00034 0.00072 0.00080
Al7 -0.00160 0.00080 0.00008
Al8 0.00365 -0.00036 0.00011
Al9 0.00083 0.00003 -0.00843
Al10 0.00233 -0.00028 -0.00334
Bi1 -0.00088 -0.00100 -0.00562
Bi2 -0.00170 -0.00210 -0.00147
Bi3 0.00252 -0.05062 -0.00176
Bi4 0.00226 -0.00136 0.00350
Cl1 -0.00032 -0.00039 -0.00049
Cl2 0.00010 0.00029 -0.00079
Cl3 0.01003 -0.00178 -0.00014
Cl4 -0.00377 0.00130 -0.00052
Cl5 -0.00215 -0.00090 0.00132
Cl6 0.00188 -0.00058 0.00045
Cl7 -0.00054 0.00340 0.00129
Cl8 -0.00078 0.00042 0.00168
Cl9 -0.00017 0.00000 -0.00057
Cl10 -0.00152 0.00064 0.00081
Cl11 -0.00106 0.00113 -0.00010
Cl12 -0.00336 -0.00028 -0.00521
Cl13 -0.00105 -0.00100 0.00389
Cl14 0.00077 -0.00162 0.00028
Cl15 0.00081 -0.00066 -0.00025
Cl16 -0.01160 -0.00051 -0.00519
Cl17 -0.00077 0.00212 0.00101
Cl18 0.00083 -0.00067 0.00028
Cl19 -0.00021 0.00128 0.00001
Cl20 0.00023 -0.00134 -0.00024
Cl21 -0.00036 -0.00139 0.00059
Cl22 -0.00035 0.00024 0.00394
Cl23 0.01268 0.10646 -0.00707
Cl24 -0.00062 0.00056 -0.00054
Cl25 -0.00059 0.00080 -0.00108
Cl26 -0.00007 -0.00021 -0.00062
Cl27 -0.00051 -0.00238 0.00168
Cl28 0.00053 0.00033 0.00024
Cl29 -0.00009 0.00132 0.00012
Cl30 0.00182 -0.00047 -0.00046
Cl31 -0.01639 -0.01535 0.01129
Cl32 -0.00335 -0.01876 0.01291
Cl33 0.00036 -0.00103 -0.00033
Cl34 -0.00034 0.00012 -0.00098
Cl35 -0.00074 0.00046 0.00039
Cl36 0.00159 -0.00611 -0.00507
Cl37 -0.00080 0.00053 0.00110
Cl38 -0.00022 -0.00067 -0.00080
Cl39 0.00047 -0.00063 0.00011
Cl40 -0.00008 0.00114 0.00215
Cl41 -0.00141 0.00024 0.00145
Cl42 0.00046 -0.00063 -0.00050

Cl23 moved by 0.00019 0.00088 0.01497
Al1 -0.00235 0.00241 0.01002
Al2 0.00072 -0.00041 -0.00091
Al3 0.00100 -0.00027 0.00016
Al4 -0.00164 -0.00007 -0.00154
Al5 -0.00047 0.00084 -0.00172
Al6 -0.00063 -0.00068 0.00132
Al7 -0.00135 -0.00006 -0.00005
Al8 -0.00335 0.00068 0.00101
Al9 0.00026 0.00206 0.00066
Al10 0.00150 0.00255 0.00169
Bi1 0.00001 0.00017 -0.00448
Bi2 -0.00152 -0.00178 -0.00065
Bi3 0.00015 0.00403 0.00457
Bi4 0.00144 -0.00310 0.00356
Cl1 -0.00029 0.00044 -0.00076
Cl2 0.00060 -0.00096 -0.00029
Cl3 0.00430 -0.00439 -0.00239
Cl4 -0.00161 0.00053 0.00032
Cl5 -0.00085 0.00008 0.00074
Cl6 0.00070 -0.00103 -0.00097
Cl7 -0.00062 0.00370 0.00093
Cl8 -0.01017 -0.00145 0.00884
Cl9 -0.00023 -0.00049 -0.00036
Cl10 -0.00133 0.00046 0.00112
Cl11 -0.00076 0.00131 -0.00003
Cl12 -0.00086 -0.00063 -0.00140
Cl13 -0.00037 -0.00496 0.00019
Cl14 0.00099 -0.00135 -0.00008
Cl15 -0.00018 -0.00042 0.00017
Cl16 0.01075 0.00224 0.00482
Cl17 -0.00102 0.00140 0.00126
Cl18 0.00110 -0.00086 0.00049
Cl19 -0.00005 0.00067 0.00047
Cl20 0.00009 -0.00023 -0.00050
Cl21 0.00029 -0.00142 -0.00009
Cl22 -0.00059 -0.00188 0.00571
Cl23 0.00621 0.00067 -0.03151
Cl24 0.00043 -0.00046 -0.00153
Cl25 0.00054 0.00027 0.00095
Cl26 -0.00010 -0.00018 -0.00062
Cl27 0.00046 -0.00074 -0.00050
Cl28 0.00038 0.00056 0.00060
Cl29 -0.00012 0.00104 0.00024
Cl30 0.00200 -0.00057 -0.00058
Cl31 -0.00423 -0.00362 0.00004
Cl32 0.00069 0.00019 -0.00141
Cl33 0.00122 -0.00039 -0.00044
Cl34 -0.00075 0.00056 -0.00076
Cl35 0.00043 0.00167 0.00005
Cl36 0.00021 0.00287 0.00095
Cl37 -0.00063 0.00081 0.00093
Cl38 0.00014 -0.00090 -0.00023
Cl39 0.00028 -0.00097 0.00025
Cl40 -0.00027 0.00118 0.00170
Cl41 -0.00118 0.00131 0.00039
Cl42 0.00061 -0.00040 -0.00034

Cl23 moved by -0.00019 -0.00088 -0.01497
Al1 0.00384 -0.00007 -0.00962
Al2 0.00086 -0.00005 -0.00035
Al3 0.00085 -0.00008 0.00011
Al4 -0.00150 -0.00044 -0.00054
Al5 -0.00026 0.00008 -0.00012
Al6 -0.00061 -0.00014 0.00028
Al7 -0.00076 -0.00005 -0.00019
Al8 0.00210 -0.00052 -0.00072
Al9 0.00089 -0.00094 -0.00099
Al10 0.00210 -0.00275 0.00335
Bi1 0.00042 -0.00027 -0.00301
Bi2 -0.00012 -0.00118 0.00255
Bi3 -0.00076 -0.00170 -0.00578
Bi4 0.00090 -0.00414 0.00410
Cl1 -0.00035 0.00025 -0.00041
Cl2 0.00026 -0.00034 -0.00061
Cl3 -0.00034 0.00127 0.00169
Cl4 -0.00172 0.00055 0.00042
Cl5 -0.00067 0.00049 0.00058
Cl6 0.00049 -0.00094 -0.00115
Cl7 -0.00065 0.00390 0.00019
Cl8 0.00987 -0.00239 -0.00979
Cl9 -0.00054 -0.00077 -0.00040
Cl10 -0.00134 0.00042 0.00052
Cl11 -0.00084 0.00126 0.00012
Cl12 0.00012 -0.00055 0.00174
Cl13 -0.00004 0.00566 0.00003
Cl14 0.00094 -0.00121 -0.00105
Cl15 0.00232 -0.00091 -0.00104
Cl16 -0.01166 -0.00186 -0.00394
Cl17 -0.00090 0.00179 0.00103
Cl18 0.00096 -0.00088 -0.00002
Cl19 0.00011 0.00058 0.00055
Cl20 -0.00019 -0.00028 -0.00027
Cl21 0.00080 -0.00031 -0.00030
Cl22 -0.00180 0.00338 -0.00637
Cl23 -0.00712 0.00195 0.03209
Cl24 0.00042 0.00005 0.00031
Cl25 -0.00034 0.00061 -0.00084
Cl26 -0.00011 0.00009 -0.00107
Cl27 0.00045 -0.00087 -0.00018
Cl28 0.00031 0.00062 0.00044
Cl29 -0.00051 0.00093 0.00020
Cl30 0.00145 -0.00029 -0.00146
Cl31 0.00241 0.00481 0.00040
Cl32 -0.00013 -0.00340 0.00099
Cl33 0.00111 -0.00051 -0.00031
Cl34 -0.00048 0.00056 -0.00051
Cl35 -0.00065 0.00078 0.00037
Cl36 0.00129 -0.00375 -0.00223
Cl37 -0.00065 0.00097 0.00040
Cl38 0.00032 -0.00096 -0.00018
Cl39 0.00024 -0.00089 0.00010
Cl40 -0.00061 0.00132 0.00066
Cl41 -0.00099 0.00151 0.00035
Cl42 0.00081 -0.00042 -0.00014

Cl24 moved by 0.01500 0.00004 0.00001
Al1 0.05228 0.00071 -0.00442
Al2 0.00069 -0.00034 -0.00063
Al3 0.00061 0.00038 0.00071
Al4 -0.00294 -0.00014 -0.00155
Al5 0.00046 -0.00015 -0.00337
Al6 -0.00031 -0.00200 0.00177
Al7 -0.00323 -0.00536 0.00025
Al8 0.01477 -0.00375 -0.01333
Al9 0.00034 0.00082 0.00012
Al10 0.00238 0.00108 -0.00161
Bi1 0.00085 -0.00025 -0.00405
Bi2 -0.00166 -0.00149 -0.00023
Bi3 -0.00743 -0.00024 -0.00125
Bi4 0.00226 -0.00358 0.00377
Cl1 -0.00020 0.00092 -0.00070
Cl2 -0.00120 -0.00184 0.00460
Cl3 0.01554 0.01144 -0.00277
Cl4 0.00372 -0.00206 0.00045
Cl5 -0.00035 0.00031 0.00068
Cl6 0.00048 -0.00083 -0.00109
Cl7 -0.00065 0.00390 0.00076
Cl8 0.00607 -0.00056 0.00763
Cl9 -0.00003 -0.00056 -0.00039
Cl10 -0.00147 0.00047 0.00100
Cl11 -0.00079 0.00121 0.00011
Cl12 0.00025 -0.00054 0.00036
Cl13 -0.00006 0.00035 -0.00030
Cl14 0.00125 -0.00138 -0.00011
Cl15 0.01370 0.00575 0.00952
Cl16 0.01358 -0.00721 -0.02187
Cl17 -0.00166 0.00187 0.00129
Cl18 0.00118 -0.00076 0.00076
Cl19 0.00036 0.00034 -0.00033
Cl20 0.00082 0.00206 -0.00116
Cl21 -0.00063 -0.00105 0.00031
Cl22 -0.00038 0.00079 0.00041
Cl23 0.00151 0.00153 0.00032
Cl24 -0.12041 0.00241 0.01495
Cl25 -0.00078 0.00062 0.00058
Cl26 -0.00019 0.00003 -0.00075
Cl27 0.00078 -0.00116 -0.00027
Cl28 0.00101 0.00118 0.00104
Cl29 -0.00006 0.00114 0.00021
Cl30 0.00193 -0.00065 -0.00040
Cl31 0.00834 -0.00830 0.00592
Cl32 0.00043 -0.00128 -0.00062
Cl33 0.00148 -0.00029 -0.00059
Cl34 -0.00113 0.00078 -0.00067
Cl35 -0.00127 0.00551 0.00234
Cl36 0.00197 0.00020 -0.00046
Cl37 -0.00047 0.00076 0.00091
Cl38 0.00029 -0.00111 -0.00014
Cl39 -0.00025 -0.00138 0.00077
Cl40 -0.00055 0.00117 0.00111
Cl41 -0.00156 0.00091 0.00105
Cl42 0.00034 -0.00036 -0.00063

Cl24 moved by -0.01500 -0.00004 -0.00001
Al1 -0.04553 0.00188 0.00489
Al2 0.00089 -0.00012 -0.00065
Al3 0.00123 -0.00073 -0.00044
Al4 -0.00021 -0.00037 -0.00053
Al5 -0.00117 0.00105 0.00146
Al6 -0.00094 0.00116 -0.00016
Al7 0.00107 0.00525 -0.00049
Al8 -0.01608 0.00392 0.01367
Al9 0.00080 0.00033 -0.00040
Al10 0.00124 -0.00128 0.00660
Bi1 -0.00041 0.00016 -0.00345
Bi2 0.00002 -0.00145 0.00212
Bi3 0.00674 0.00304 0.00007
Bi4 0.00009 -0.00365 0.00387
Cl1 -0.00044 -0.00023 -0.00049
Cl2 0.00208 0.00048 -0.00533
Cl3 -0.01146 -0.01423 0.00197
Cl4 -0.00713 0.00321 0.00029
Cl5 -0.00116 0.00026 0.00064
Cl6 0.00071 -0.00113 -0.00103
Cl7 -0.00062 0.00370 0.00037
Cl8 -0.00603 -0.00328 -0.00862
Cl9 -0.00074 -0.00071 -0.00037
Cl10 -0.00119 0.00041 0.00065
Cl11 -0.00081 0.00136 -0.00002
Cl12 -0.00099 -0.00066 0.00000
Cl13 -0.00037 0.00022 0.00058
Cl14 0.00068 -0.00118 -0.00104
Cl15 -0.01184 -0.00719 -0.01065
Cl16 -0.01415 0.00749 0.02237
Cl17 -0.00028 0.00131 0.00100
Cl18 0.00087 -0.00098 -0.00027
Cl19 -0.00031 0.00091 0.00138
Cl20 -0.00095 -0.00262 0.00039
Cl21 0.00171 -0.00068 -0.00072
Cl22 -0.00202 0.00084 -0.00128
Cl23 -0.00239 0.00037 0.00042
Cl24 0.11555 -0.00297 -0.01585
Cl25 0.00098 0.00027 -0.00044
Cl26 -0.00001 -0.00012 -0.00094
Cl27 0.00014 -0.00046 -0.00042
Cl28 -0.00031 0.00000 0.00000
Cl29 -0.00056 0.00083 0.00024
Cl30 0.00152 -0.00021 -0.00164
Cl31 -0.01002 0.00924 -0.00535
Cl32 0.00014 -0.00186 0.00012
Cl33 0.00085 -0.00061 -0.00016
Cl34 -0.00011 0.00035 -0.00059
Cl35 0.00112 -0.00293 -0.00185
Cl36 -0.00049 -0.00101 -0.00080
Cl37 -0.00080 0.00102 0.00042
Cl38 0.00017 -0.00074 -0.00027
Cl39 0.00075 -0.00049 -0.00041
Cl40 -0.00033 0.00134 0.00126
Cl41 -0.00062 0.00190 -0.00030
Cl42 0.00109 -0.00046 0.00015

Cl24 moved by 0.00379 0.01451 -0.00001
Al1 0.01043 0.00919 0.00139
Al2 0.00074 -0.00010 -0.00083
Al3 0.00070 -0.00051 -0.00017
Al4 -0.00231 -0.00061 -0.00142
Al5 -0.00059 0.00173 -0.00019
Al6 -0.00054 -0.00151 0.00166
Al7 -0.00490 -0.00194 0.00085
Al8 0.00280 0.01062 0.00772
Al9 0.00058 0.00002 0.00013
Al10 0.00134 0.00226 0.00289
Bi1 0.00001 -0.00027 -0.00420
Bi2 -0.00116 -0.00116 0.00018
Bi3 -0.00577 0.00088 -0.00100
Bi4 0.00123 -0.00343 0.00377
Cl1 -0.00001 0.00097 -0.00110
Cl2 -0.00015 0.00007 -0.00800
Cl3 0.01879 0.01096 -0.00332
Cl4 -0.00125 0.00166 0.00062
Cl5 -0.00056 0.00055 0.00063
Cl6 0.00050 -0.00062 -0.00088
Cl7 -0.00064 0.00380 0.00084
Cl8 0.00461 -0.00256 0.00451
Cl9 -0.00042 -0.00079 -0.00034
Cl10 -0.00131 0.00038 0.00099
Cl11 -0.00074 0.00222 0.00026
Cl12 -0.00012 -0.00039 0.00065
Cl13 -0.00010 0.00047 -0.00042
Cl14 0.00108 -0.00134 -0.00013
Cl15 0.00715 0.00058 0.00382
Cl16 -0.00428 -0.00362 0.00092
Cl17 -0.00091 0.00146 0.00115
Cl18 0.00089 -0.00095 0.00010
Cl19 -0.00006 0.00063 0.00081
Cl20 0.00106 0.00112 -0.00126
Cl21 0.00025 -0.00069 -0.00188
Cl22 -0.00098 0.00058 -0.00037
Cl23 0.00001 0.00033 0.00016
Cl24 -0.02673 -0.04860 -0.01435
Cl25 -0.00009 -0.00041 0.00080
Cl26 -0.00011 0.00001 -0.00076
Cl27 0.00050 -0.00071 -0.00044
Cl28 0.00117 0.00089 0.00098
Cl29 -0.00028 0.00089 0.00027
Cl30 0.00193 -0.00061 -0.00058
Cl31 -0.00653 0.00305 -0.00248
Cl32 0.00032 -0.00104 -0.00063
Cl33 0.00130 -0.00010 -0.00057
Cl34 -0.00079 0.00061 -0.00067
Cl35 0.00338 0.01434 0.00857
Cl36 0.00116 -0.00016 -0.00062
Cl37 -0.00054 0.00085 0.00099
Cl38 0.00027 -0.00092 -0.00009
Cl39 0.00044 -0.00058 -0.00010
Cl40 -0.00041 0.00135 0.00121
Cl41 -0.00100 0.00143 0.00028
Cl42 0.00065 -0.00030 -0.00035

Cl24 moved by -0.00379 -0.01451 0.00001
Al1 -0.00905 -0.00690 -0.00081
Al2 0.00084 -0.00036 -0.00046
Al3 0.00114 0.00015 0.00045
Al4 -0.00083 0.00009 -0.00067
Al5 -0.00014 -0.00081 -0.00168
Al6 -0.00071 0.00067 -0.00006
Al7 0.00282 0.00181 -0.00110
Al8 -0.00412 -0.01034 -0.00758
Al9 0.00055 0.00113 -0.00042
Al10 0.00229 -0.00244 0.00214
Bi1 0.00042 0.00018 -0.00328
Bi2 -0.00047 -0.00179 0.00172
Bi3 0.00503 0.00192 -0.00020
Bi4 0.00111 -0.00382 0.00388
Cl1 -0.00064 -0.00028 -0.00007
Cl2 0.00101 -0.00140 0.00708
Cl3 -0.01445 -0.01369 0.00249
Cl4 -0.00206 -0.00060 0.00013
Cl5 -0.00096 0.00002 0.00069
Cl6 0.00069 -0.00135 -0.00125
Cl7 -0.00063 0.00380 0.00028
Cl8 -0.00462 -0.00135 -0.00559
Cl9 -0.00036 -0.00048 -0.00041
Cl10 -0.00135 0.00050 0.00065
Cl11 -0.00086 0.00039 -0.00015
Cl12 -0.00061 -0.00081 -0.00028
Cl13 -0.00033 0.00010 0.00070
Cl14 0.00086 -0.00122 -0.00101
Cl15 -0.00511 -0.00189 -0.00473
Cl16 0.00338 0.00411 0.00019
Cl17 -0.00102 0.00172 0.00114
Cl18 0.00116 -0.00079 0.00038
Cl19 0.00012 0.00062 0.00022
Cl20 -0.00121 -0.00167 0.00050
Cl21 0.00085 -0.00103 0.00150
Cl22 -0.00143 0.00105 -0.00051
Cl23 -0.00090 0.00156 0.00059
Cl24 0.02736 0.04818 0.01339
Cl25 0.00030 0.00130 -0.00066
Cl26 -0.00010 -0.00010 -0.00093
Cl27 0.00042 -0.00090 -0.00025
Cl28 -0.00048 0.00030 0.00006
Cl29 -0.00035 0.00107 0.00018
Cl30 0.00152 -0.00026 -0.00145
Cl31 0.00472 -0.00188 0.00296
Cl32 0.00026 -0.00210 0.00014
Cl33 0.00103 -0.00080 -0.00019
Cl34 -0.00044 0.00051 -0.00059
Cl35 -0.00365 -0.01225 -0.00841
Cl36 0.00032 -0.00064 -0.00065
Cl37 -0.00074 0.00093 0.00034
Cl38 0.00019 -0.00093 -0.00031
Cl39 0.00008 -0.00129 0.00046
Cl40 -0.00046 0.00115 0.00116
Cl41 -0.00117 0.00140 0.00046
Cl42 0.00078 -0.00052 -0.00013

Cl24 moved by 0.00019 0.00088 0.01497
Al1 -0.01580 0.00353 0.01735
Al2 0.00050 -0.00045 -0.00303
Al3 0.00183 -0.00081 -0.00024
Al4 -0.00167 -0.00053 -0.00173
Al5 0.00003 -0.00031 -0.00645
Al6 -0.00081 -0.00166 0.00234
Al7 -0.00364 -0.00235 0.00203
Al8 -0.00228 0.01200 0.05122
Al9 0.00039 -0.00005 0.00044
Al10 0.00040 0.00345 -0.00080
Bi1 0.00128 0.00105 -0.00587
Bi2 -0.00185 -0.00115 -0.00211
Bi3 -0.00087 0.00106 0.00107
Bi4 0.00191 -0.00094 0.00252
Cl1 -0.00002 0.00096 -0.00163
Cl2 0.00136 -0.00713 0.01639
Cl3 0.00200 -0.00174 -0.00241
Cl4 -0.00210 0.00040 -0.00011
Cl5 -0.00063 0.00043 0.00069
Cl6 0.00051 -0.00064 -0.00066
Cl7 -0.00065 0.00323 0.00189
Cl8 0.01100 -0.00084 0.00980
Cl9 -0.00034 -0.00069 0.00001
Cl10 -0.00117 0.00050 0.00180
Cl11 -0.00098 0.00242 -0.00010
Cl12 -0.00042 -0.00062 -0.00005
Cl13 -0.00009 0.00027 -0.00058
Cl14 0.00095 -0.00115 0.00075
Cl15 0.00936 0.00249 0.00368
Cl16 -0.02285 0.00599 0.01445
Cl17 -0.00172 0.00098 0.00172
Cl18 0.00159 -0.00073 0.00161
Cl19 -0.00057 0.00118 0.00226
Cl20 0.00000 -0.00031 -0.00157
Cl21 0.00084 -0.00495 0.00466
Cl22 -0.00017 0.00055 0.00077
Cl23 0.00000 0.00074 -0.00056
Cl24 0.01468 -0.02076 -0.11901
Cl25 0.00016 0.00054 0.00182
Cl26 -0.00017 -0.00063 0.00013
Cl27 0.00038 -0.00044 -0.00047
Cl28 0.00092 0.00090 0.00084
Cl29 -0.00009 0.00104 0.00048
Cl30 0.00233 -0.00059 0.00025
Cl31 0.00392 -0.00413 0.00052
Cl32 0.00037 -0.00120 -0.00092
Cl33 0.00109 -0.00021 -0.00053
Cl34 -0.00071 0.00064 -0.00088
Cl35 0.00287 0.01072 0.00390
Cl36 0.00094 -0.00015 -0.00082
Cl37 -0.00059 0.00067 0.00140
Cl38 0.00021 -0.00085 0.00042
Cl39 -0.00053 -0.00201 0.00150
Cl40 -0.00060 0.00140 0.00136
Cl41 -0.00108 0.00102 0.00067
Cl42 0.00059 -0.00017 -0.00021

Cl24 moved by -0.00019 -0.00088 -0.01497
Al1 0.01700 -0.00113 -0.01675
Al2 0.00108 -0.00002 0.00176
Al3 0.00003 0.00045 0.00053
Al4 -0.00147 0.00001 -0.00036
Al5 -0.00076 0.00125 0.00463
Al6 -0.00043 0.00082 -0.00073
Al7 0.00154 0.00223 -0.00227
Al8 0.00058 -0.01351 -0.05623
Al9 0.00075 0.00121 -0.00075
Al10 0.00321 -0.00363 0.00585
Bi1 -0.00087 -0.00116 -0.00163
Bi2 0.00021 -0.00180 0.00402
Bi3 0.00026 0.00174 -0.00225
Bi4 0.00043 -0.00628 0.00514
Cl1 -0.00063 -0.00027 0.00046
Cl2 -0.00054 0.00606 -0.01769
Cl3 0.00175 -0.00143 0.00171
Cl4 -0.00123 0.00064 0.00084
Cl5 -0.00089 0.00015 0.00063
Cl6 0.00068 -0.00132 -0.00146
Cl7 -0.00062 0.00436 -0.00076
Cl8 -0.01082 -0.00299 -0.01077
Cl9 -0.00044 -0.00058 -0.00077
Cl10 -0.00149 0.00038 -0.00016
Cl11 -0.00062 0.00018 0.00019
Cl12 -0.00032 -0.00059 0.00041
Cl13 -0.00034 0.00030 0.00088
Cl14 0.00099 -0.00140 -0.00190
Cl15 -0.00737 -0.00384 -0.00458
Cl16 0.02258 -0.00569 -0.01371
Cl17 -0.00020 0.00221 0.00057
Cl18 0.00046 -0.00101 -0.00113
Cl19 0.00059 0.00009 -0.00118
Cl20 -0.00009 -0.00019 0.00079
Cl21 0.00027 0.00308 -0.00487
Cl22 -0.00224 0.00107 -0.00165
Cl23 -0.00088 0.00116 0.00130
Cl24 -0.01370 0.02212 0.12323
Cl25 0.00005 0.00034 -0.00168
Cl26 -0.00004 0.00054 -0.00182
Cl27 0.00054 -0.00117 -0.00021
Cl28 -0.00022 0.00029 0.00020
Cl29 -0.00054 0.00092 -0.00004
Cl30 0.00113 -0.00027 -0.00229
Cl31 -0.00583 0.00533 -0.00013
Cl32 0.00020 -0.00194 0.00044
Cl33 0.00123 -0.00069 -0.00023
Cl34 -0.00052 0.00048 -0.00039
Cl35 -0.00310 -0.00839 -0.00350
Cl36 0.00055 -0.00065 -0.00044
Cl37 -0.00068 0.00110 -0.00007
Cl38 0.00025 -0.00101 -0.00083
Cl39 0.00105 0.00016 -0.00116
Cl40 -0.00027 0.00110 0.00101
Cl41 -0.00108 0.00181 0.00007
Cl42 0.00084 -0.00065 -0.00027

Cl25 moved by 0.01500 0.00004 0.00001
Al1 0.00115 -0.00006 -0.00247
Al2 0.00103 -0.00118 -0.00309
Al3 0.00088 -0.00025 -0.00006
Al4 -0.00195 -0.00025 -0.00130
Al5 0.00765 0.00324 -0.00167
Al6 -0.00045 -0.00078 0.00104
Al7 -0.00111 -0.00277 0.00009
Al8 0.00823 0.00026 0.00102
Al9 0.00017 0.00070 -0.00025
Al10 0.00164 -0.00026 0.00219
Bi1 0.00034 -0.00426 -0.00292
Bi2 -0.00122 -0.00168 0.00093
Bi3 -0.00085 0.00116 -0.00055
Bi4 0.00131 -0.00373 0.00474
Cl1 -0.00036 0.00043 -0.00060
Cl2 -0.00357 -0.00218 -0.00124
Cl3 0.00205 -0.00112 -0.00026
Cl4 -0.00153 0.00052 0.00035
Cl5 -0.00055 0.00030 0.00072
Cl6 0.00087 -0.00088 -0.00069
Cl7 -0.00062 0.00381 0.00019
Cl8 -0.00002 -0.00190 -0.00053
Cl9 0.00009 -0.00037 -0.00020
Cl10 -0.00243 0.00066 0.00084
Cl11 -0.00089 0.00128 0.00007
Cl12 -0.00024 -0.00060 0.00022
Cl13 -0.00017 0.00023 0.00014
Cl14 0.00080 -0.00131 -0.00053
Cl15 0.00836 -0.00039 -0.00976
Cl16 0.00558 0.00286 0.01162
Cl17 0.01098 0.01649 -0.00280
Cl18 0.00756 -0.00928 0.00531
Cl19 0.00001 0.00066 0.00052
Cl20 -0.00008 0.00023 -0.00072
Cl21 0.00054 -0.00069 -0.00022
Cl22 -0.00105 0.00085 -0.00034
Cl23 0.00063 0.00139 0.00078
Cl24 -0.00047 -0.00018 -0.00055
Cl25 -0.04594 -0.00648 -0.00009
Cl26 -0.00029 0.00168 -0.00183
Cl27 0.00108 -0.00129 -0.00017
Cl28 0.00174 0.00214 0.00030
Cl29 0.00092 0.00147 0.00198
Cl30 0.00190 -0.00043 -0.00112
Cl31 -0.00088 0.00043 0.00083
Cl32 0.00037 -0.00150 -0.00025
Cl33 0.00118 -0.00044 -0.00038
Cl34 -0.00082 0.00055 -0.00088
Cl35 -0.00140 0.00206 -0.00052
Cl36 0.00108 -0.00016 -0.00048
Cl37 -0.00063 0.00095 0.00068
Cl38 0.00023 -0.00099 0.00025
Cl39 -0.00049 -0.00109 0.00029
Cl40 0.00011 0.00115 0.00131
Cl41 -0.00104 0.00138 0.00044
Cl42 0.00056 -0.00039 -0.00043

Cl25 moved by -0.01500 -0.00004 -0.00001
Al1 0.00009 0.00245 0.00295
Al2 0.00054 0.00072 0.00181
Al3 0.00097 -0.00010 0.00035
Al4 -0.00120 -0.00027 -0.00079
Al5 -0.00842 -0.00266 -0.00020
Al6 -0.00078 -0.00006 0.00057
Al7 -0.00100 0.00264 -0.00033
Al8 -0.00947 -0.00027 -0.00099
Al9 0.00096 0.00046 -0.00005
Al10 0.00198 0.00006 0.00282
Bi1 0.00010 0.00416 -0.00458
Bi2 -0.00042 -0.00127 0.00096
Bi3 0.00015 0.00162 -0.00065
Bi4 0.00103 -0.00351 0.00294
Cl1 -0.00029 0.00026 -0.00058
Cl2 0.00446 0.00067 0.00022
Cl3 0.00186 -0.00191 -0.00047
Cl4 -0.00178 0.00054 0.00039
Cl5 -0.00097 0.00027 0.00059
Cl6 0.00032 -0.00109 -0.00143
Cl7 -0.00065 0.00379 0.00092
Cl8 -0.00004 -0.00198 -0.00060
Cl9 -0.00086 -0.00090 -0.00056
Cl10 -0.00024 0.00022 0.00083
Cl11 -0.00071 0.00129 0.00002
Cl12 -0.00049 -0.00061 0.00014
Cl13 -0.00026 0.00034 0.00015
Cl14 0.00114 -0.00125 -0.00061
Cl15 -0.00640 -0.00091 0.00912
Cl16 -0.00620 -0.00240 -0.01046
Cl17 -0.01269 -0.01298 0.00500
Cl18 -0.00561 0.00772 -0.00491
Cl19 0.00005 0.00058 0.00050
Cl20 -0.00002 -0.00073 -0.00006
Cl21 0.00055 -0.00103 -0.00017
Cl22 -0.00135 0.00078 -0.00054
Cl23 -0.00149 0.00051 -0.00003
Cl24 0.00130 -0.00024 -0.00068
Cl25 0.04610 0.00758 0.00041
Cl26 0.00009 -0.00175 0.00012
Cl27 -0.00014 -0.00034 -0.00051
Cl28 -0.00110 -0.00100 0.00075
Cl29 -0.00158 0.00050 -0.00158
Cl30 0.00156 -0.00043 -0.00093
Cl31 -0.00096 0.00072 -0.00035
Cl32 0.00021 -0.00164 -0.00024
Cl33 0.00115 -0.00046 -0.00038
Cl34 -0.00042 0.00057 -0.00039
Cl35 0.00118 0.00043 0.00093
Cl36 0.00041 -0.00064 -0.00078
Cl37 -0.00064 0.00083 0.00065
Cl38 0.00023 -0.00087 -0.00067
Cl39 0.00100 -0.00080 0.00007
Cl40 -0.00098 0.00135 0.00107
Cl41 -0.00113 0.00144 0.00030
Cl42 0.00086 -0.00043 -0.00006

Cl25 moved by 0.00379 0.01451 -0.00001
Al1 0.00050 0.00197 0.00063
Al2 0.00169 0.00142 0.00161
Al3 0.00083 -0.00051 0.00054
Al4 -0.00242 -0.00054 -0.00168
Al5 0.00248 0.05748 -0.00770
Al6 -0.00102 -0.00135 0.00155
Al7 -0.00527 -0.00137 0.00128
Al8 0.00151 0.02204 0.02191
Al9 0.00036 -0.00114 -0.00066
Al10 0.00160 -0.00007 0.00252
Bi1 -0.00106 -0.00631 -0.00258
Bi2 -0.00096 -0.00038 0.00055
Bi3 -0.00035 0.00121 -0.00069
Bi4 0.00128 -0.00414 0.00463
Cl1 0.00005 0.00119 -0.00108
Cl2 -0.00183 0.02337 0.01930
Cl3 0.00220 -0.00194 -0.00030
Cl4 -0.00171 0.00062 0.00047
Cl5 -0.00071 0.00129 0.00054
Cl6 0.00095 -0.00071 -0.00035
Cl7 -0.00061 0.00427 0.00008
Cl8 0.00001 -0.00217 -0.00058
Cl9 -0.00078 -0.00142 -0.00071
Cl10 -0.00196 0.00164 -0.00379
Cl11 -0.00067 0.00157 -0.00013
Cl12 -0.00047 -0.00052 0.00018
Cl13 -0.00020 0.00050 0.00039
Cl14 0.00098 -0.00170 -0.00021
Cl15 0.00358 -0.00282 -0.00293
Cl16 0.00123 -0.00098 0.00254
Cl17 0.01558 0.01666 -0.00377
Cl18 -0.00561 0.00403 -0.00398
Cl19 -0.00011 0.00046 0.00028
Cl20 0.00039 0.00017 -0.00109
Cl21 0.00062 -0.00071 -0.00028
Cl22 -0.00121 0.00081 -0.00041
Cl23 -0.00033 0.00074 0.00032
Cl24 0.00037 -0.00110 -0.00045
Cl25 -0.01804 -0.12789 -0.01200
Cl26 -0.00025 0.00306 -0.00115
Cl27 -0.00035 0.00015 -0.00056
Cl28 0.00363 0.00233 0.00012
Cl29 0.00047 0.00009 0.00109
Cl30 0.00179 -0.00039 -0.00092
Cl31 -0.00087 0.00041 0.00011
Cl32 0.00036 -0.00112 -0.00025
Cl33 0.00131 -0.00012 -0.00057
Cl34 -0.00063 0.00069 -0.00112
Cl35 0.00279 0.00823 -0.01156
Cl36 0.00104 -0.00039 -0.00075
Cl37 -0.00059 0.00087 0.00123
Cl38 0.00015 -0.00073 -0.00081
Cl39 0.00072 0.00043 -0.00040
Cl40 -0.00004 0.00166 0.00175
Cl41 -0.00108 0.00151 0.00031
Cl42 0.00068 -0.00035 -0.00049

Cl25 moved by -0.00379 -0.01451 0.00001
Al1 0.00073 0.00047 -0.00009
Al2 -0.00013 -0.00191 -0.00288
Al3 0.00101 0.00017 -0.00026
Al4 -0.00071 0.00001 -0.00041
Al5 -0.00320 -0.05167 0.00434
Al6 -0.00022 0.00051 0.00006
Al7 0.00317 0.00118 -0.00155
Al8 -0.00285 -0.02204 -0.02134
Al9 0.00078 0.00232 0.00035
Al10 0.00202 -0.00013 0.00252
Bi1 0.00151 0.00621 -0.00491
Bi2 -0.00067 -0.00257 0.00135
Bi3 -0.00034 0.00159 -0.00050
Bi4 0.00107 -0.00311 0.00305
Cl1 -0.00070 -0.00049 -0.00009
Cl2 0.00261 -0.02412 -0.01966
Cl3 0.00171 -0.00111 -0.00044
Cl4 -0.00161 0.00044 0.00027
Cl5 -0.00082 -0.00072 0.00078
Cl6 0.00024 -0.00126 -0.00177
Cl7 -0.00066 0.00333 0.00103
Cl8 -0.00007 -0.00171 -0.00055
Cl9 0.00002 0.00015 -0.00005
Cl10 -0.00070 -0.00077 0.00543
Cl11 -0.00093 0.00100 0.00022
Cl12 -0.00026 -0.00069 0.00019
Cl13 -0.00023 0.00006 -0.00009
Cl14 0.00095 -0.00085 -0.00093
Cl15 -0.00138 0.00153 0.00198
Cl16 -0.00203 0.00135 -0.00172
Cl17 -0.01711 -0.01319 0.00594
Cl18 0.00760 -0.00575 0.00445
Cl19 0.00017 0.00079 0.00075
Cl20 -0.00049 -0.00066 0.00031
Cl21 0.00047 -0.00101 -0.00011
Cl22 -0.00119 0.00081 -0.00047
Cl23 -0.00055 0.00115 0.00041
Cl24 0.00047 0.00068 -0.00078
Cl25 0.01816 0.12345 0.01299
Cl26 0.00005 -0.00320 -0.00059
Cl27 0.00129 -0.00176 -0.00013
Cl28 -0.00306 -0.00121 0.00096
Cl29 -0.00112 0.00189 -0.00065
Cl30 0.00166 -0.00048 -0.00113
Cl31 -0.00097 0.00075 0.00035
Cl32 0.00022 -0.00203 -0.00023
Cl33 0.00102 -0.00078 -0.00018
Cl34 -0.00061 0.00043 -0.00015
Cl35 -0.00300 -0.00579 0.01215
Cl36 0.00044 -0.00041 -0.00050
Cl37 -0.00069 0.00091 0.00010
Cl38 0.00031 -0.00113 0.00040
Cl39 -0.00021 -0.00231 0.00076
Cl40 -0.00084 0.00084 0.00062
Cl41 -0.00109 0.00131 0.00043
Cl42 0.00075 -0.00047 0.00000

Cl25 moved by 0.00019 0.00088 0.01497
Al1 0.00025 -0.00032 -0.00492
Al2 -0.00379 0.00042 -0.00360
Al3 0.00058 0.00041 -0.00238
Al4 -0.00109 -0.00050 0.00098
Al5 0.00033 0.01035 0.01367
Al6 -0.00050 0.00068 -0.00113
Al7 0.00231 0.00352 0.00025
Al8 -0.00050 0.01143 0.04585
Al9 0.00086 0.00064 0.00148
Al10 0.00178 -0.00050 -0.00044
Bi1 0.00066 0.00299 -0.00303
Bi2 -0.00216 -0.00265 0.00154
Bi3 -0.00111 -0.00004 -0.00094
Bi4 0.00095 -0.00366 0.00131
Cl1 -0.00069 -0.00020 -0.00006
Cl2 -0.00026 0.02159 0.00459
Cl3 0.00244 -0.00073 -0.00005
Cl4 -0.00142 0.00065 0.00112
Cl5 -0.00095 0.00030 0.00032
Cl6 0.00041 -0.00128 -0.00205
Cl7 -0.00073 0.00340 0.00077
Cl8 0.00009 -0.00196 0.00072
Cl9 0.00007 -0.00038 -0.00020
Cl10 0.00092 -0.00678 0.01270
Cl11 -0.00093 0.00095 0.00047
Cl12 -0.00013 -0.00053 0.00090
Cl13 -0.00025 0.00048 -0.00030
Cl14 0.00090 -0.00088 -0.00147
Cl15 -0.00900 -0.00121 0.00836
Cl16 0.00939 0.00301 0.01285
Cl17 -0.00641 -0.00449 0.00030
Cl18 0.00620 -0.00599 0.00077
Cl19 0.00049 0.00029 0.00189
Cl20 -0.00033 -0.00091 0.00075
Cl21 0.00037 -0.00098 0.00013
Cl22 -0.00110 0.00094 0.00022
Cl23 0.00038 0.00192 0.00120
Cl24 0.00092 0.00036 0.00110
Cl25 -0.00092 -0.02087 -0.10831
Cl26 -0.00005 -0.00007 0.00057
Cl27 0.00046 -0.00080 -0.00062
Cl28 -0.00045 -0.00013 -0.00073
Cl29 0.00320 0.00161 0.00274
Cl30 0.00174 -0.00022 0.00015
Cl31 -0.00080 0.00028 0.00181
Cl32 0.00026 -0.00146 -0.00073
Cl33 0.00105 -0.00071 0.00006
Cl34 -0.00036 0.00068 0.00056
Cl35 -0.00286 -0.00792 0.01049
Cl36 0.00021 -0.00084 -0.00139
Cl37 -0.00071 0.00125 -0.00012
Cl38 0.00076 -0.00167 0.00096
Cl39 0.00030 -0.00158 -0.00076
Cl40 -0.00061 0.00098 0.00041
Cl41 -0.00107 0.00147 0.00072
Cl42 0.00087 -0.00036 0.00050

Cl25 moved by -0.00019 -0.00088 -0.01497
Al1 0.00100 0.00271 0.00537
Al2 0.00540 -0.00091 0.00229
Al3 0.00127 -0.00076 0.00266
Al4 -0.00206 -0.00001 -0.00307
Al5 -0.00104 -0.00929 -0.01557
Al6 -0.00074 -0.00151 0.00274
Al7 -0.00440 -0.00363 -0.00049
Al8 -0.00078 -0.01018 -0.04039
Al9 0.00028 0.00053 -0.00176
Al10 0.00185 0.00030 0.00545
Bi1 -0.00023 -0.00304 -0.00447
Bi2 0.00054 -0.00031 0.00035
Bi3 0.00042 0.00282 -0.00025
Bi4 0.00139 -0.00358 0.00632
Cl1 0.00004 0.00089 -0.00111
Cl2 0.00111 -0.02263 -0.00552
Cl3 0.00147 -0.00230 -0.00068
Cl4 -0.00190 0.00040 -0.00038
Cl5 -0.00057 0.00027 0.00099
Cl6 0.00077 -0.00069 -0.00008
Cl7 -0.00054 0.00420 0.00035
Cl8 -0.00015 -0.00192 -0.00184
Cl9 -0.00083 -0.00088 -0.00055
Cl10 -0.00361 0.00787 -0.01135
Cl11 -0.00068 0.00162 -0.00038
Cl12 -0.00061 -0.00068 -0.00053
Cl13 -0.00018 0.00009 0.00059
Cl14 0.00104 -0.00167 0.00033
Cl15 0.01088 -0.00010 -0.00907
Cl16 -0.00987 -0.00254 -0.01171
Cl17 0.00435 0.00755 0.00205
Cl18 -0.00410 0.00420 -0.00021
Cl19 -0.00043 0.00096 -0.00086
Cl20 0.00023 0.00041 -0.00152
Cl21 0.00071 -0.00075 -0.00052
Cl22 -0.00130 0.00068 -0.00109
Cl23 -0.00124 -0.00001 -0.00045
Cl24 -0.00009 -0.00077 -0.00233
Cl25 0.00129 0.02036 0.10313
Cl26 -0.00016 -0.00005 -0.00225
Cl27 0.00046 -0.00081 -0.00007
Cl28 0.00114 0.00132 0.00176
Cl29 -0.00394 0.00035 -0.00239
Cl30 0.00172 -0.00065 -0.00221
Cl31 -0.00105 0.00087 -0.00133
Cl32 0.00032 -0.00168 0.00024
Cl33 0.00128 -0.00019 -0.00082
Cl34 -0.00087 0.00044 -0.00182
Cl35 0.00261 0.01017 -0.00984
Cl36 0.00128 0.00003 0.00012
Cl37 -0.00056 0.00053 0.00145
Cl38 -0.00031 -0.00019 -0.00137
Cl39 0.00022 -0.00029 0.00111
Cl40 -0.00026 0.00152 0.00195
Cl41 -0.00110 0.00135 0.00002
Cl42 0.00055 -0.00046 -0.00098

Cl26 moved by 0.01500 0.00004 0.00001
Al1 0.00067 0.00117 0.00022
Al2 0.00081 0.00017 -0.00085
Al3 0.00078 -0.00025 0.00004
Al4 -0.00222 -0.00026 -0.00082
Al5 0.00080 -0.00088 -0.00084
Al6 0.00046 -0.00100 -0.00040
Al7 -0.00088 -0.00013 0.00030
Al8 -0.00042 -0.00006 0.00032
Al9 0.00042 0.00032 -0.00101
Al10 0.00173 -0.00067 0.00264
Bi1 0.00831 -0.00688 -0.00180
Bi2 -0.00170 -0.00114 0.00080
Bi3 -0.00053 0.00147 -0.00075
Bi4 0.00853 -0.00518 -0.00301
Cl1 -0.00050 0.00046 -0.00077
Cl2 0.00035 -0.00044 -0.00069
Cl3 0.00196 -0.00160 -0.00035
Cl4 -0.00158 0.00054 0.00043
Cl5 -0.00057 0.00040 0.00065
Cl6 0.00043 -0.00110 -0.00031
Cl7 -0.00110 0.00398 0.00063
Cl8 -0.00002 -0.00193 -0.00055
Cl9 -0.00015 -0.00083 -0.00035
Cl10 -0.00145 0.00051 0.00087
Cl11 -0.00089 0.00139 0.00013
Cl12 -0.00022 -0.00059 0.00024
Cl13 -0.00025 0.00028 0.00036
Cl14 0.00103 -0.00135 -0.00060
Cl15 0.00101 -0.00072 -0.00044
Cl16 -0.00045 0.00022 0.00046
Cl17 -0.00204 -0.00056 0.00159
Cl18 0.00142 -0.00074 0.00028
Cl19 0.00004 0.00055 0.00063
Cl20 -0.00012 -0.00027 -0.00013
Cl21 0.00055 -0.00036 -0.00021
Cl22 -0.00107 0.00082 -0.00035
Cl23 -0.00041 0.00092 0.00038
Cl24 0.00033 -0.00019 -0.00067
Cl25 -0.00008 0.00035 0.00012
Cl26 -0.01417 0.01219 0.00503
Cl27 0.00098 -0.00066 -0.00018
Cl28 0.00148 0.00016 -0.00124
Cl29 0.00077 -0.00103 0.00073
Cl30 0.00224 -0.00012 -0.00105
Cl31 -0.00096 0.00072 0.00019
Cl32 0.00031 -0.00159 -0.00027
Cl33 0.00155 -0.00027 -0.00024
Cl34 -0.00141 -0.00019 -0.00272
Cl35 -0.00020 0.00126 0.00018
Cl36 0.00103 -0.00042 -0.00076
Cl37 -0.00061 0.00069 0.00058
Cl38 0.00022 -0.00094 -0.00015
Cl39 -0.00112 0.00303 -0.00078
Cl40 -0.00005 -0.00113 0.00257
Cl41 -0.00189 0.00121 -0.00142
Cl42 -0.00113 0.00064 0.00335

Cl26 moved by -0.01500 -0.00004 -0.00001
Al1 0.00056 0.00124 0.00025
Al2 0.00077 -0.00064 -0.00041
Al3 0.00106 -0.00010 0.00024
Al4 -0.00092 -0.00026 -0.00127
Al5 -0.00158 0.00181 -0.00100
Al6 -0.00176 0.00018 0.00203
Al7 -0.00123 0.00001 -0.00056
Al8 -0.00082 0.00023 -0.00003
Al9 0.00072 0.00084 0.00070
Al10 0.00190 0.00047 0.00237
Bi1 -0.00805 0.00708 -0.00574
Bi2 0.00009 -0.00182 0.00111
Bi3 -0.00016 0.00131 -0.00045
Bi4 -0.00634 -0.00195 0.01099
Cl1 -0.00014 0.00022 -0.00039
Cl2 0.00052 -0.00087 -0.00020
Cl3 0.00195 -0.00144 -0.00039
Cl4 -0.00174 0.00052 0.00032
Cl5 -0.00095 0.00017 0.00067
Cl6 0.00076 -0.00089 -0.00183
Cl7 -0.00016 0.00362 0.00049
Cl8 -0.00004 -0.00195 -0.00057
Cl9 -0.00063 -0.00043 -0.00041
Cl10 -0.00121 0.00037 0.00076
Cl11 -0.00071 0.00118 -0.00004
Cl12 -0.00051 -0.00062 0.00012
Cl13 -0.00018 0.00028 -0.00006
Cl14 0.00090 -0.00120 -0.00054
Cl15 0.00109 -0.00061 -0.00041
Cl16 -0.00027 0.00020 0.00048
Cl17 0.00018 0.00384 0.00068
Cl18 0.00063 -0.00100 0.00020
Cl19 0.00002 0.00070 0.00039
Cl20 0.00003 -0.00023 -0.00065
Cl21 0.00054 -0.00140 -0.00019
Cl22 -0.00134 0.00081 -0.00053
Cl23 -0.00046 0.00099 0.00036
Cl24 0.00051 -0.00023 -0.00055
Cl25 0.00029 0.00054 0.00000
Cl26 0.01427 -0.01267 -0.00702
Cl27 -0.00005 -0.00095 -0.00050
Cl28 -0.00082 0.00104 0.00234
Cl29 -0.00142 0.00305 -0.00030
Cl30 0.00122 -0.00073 -0.00099
Cl31 -0.00089 0.00043 0.00029
Cl32 0.00027 -0.00155 -0.00022
Cl33 0.00078 -0.00063 -0.00052
Cl34 0.00023 0.00134 0.00155
Cl35 -0.00002 0.00120 0.00025
Cl36 0.00046 -0.00039 -0.00049
Cl37 -0.00066 0.00110 0.00075
Cl38 0.00024 -0.00092 -0.00026
Cl39 0.00161 -0.00500 0.00116
Cl40 -0.00079 0.00355 -0.00017
Cl41 -0.00028 0.00160 0.00210
Cl42 0.00253 -0.00148 -0.00393

Cl26 moved by 0.00379 0.01451 -0.00001
Al1 0.00062 0.00080 0.00143
Al2 -0.00017 -0.00241 -0.00121
Al3 0.00120 -0.00005 0.00007
Al4 -0.00104 -0.00005 -0.00114
Al5 -0.00750 -0.00096 -0.00120
Al6 -0.00005 0.00002 0.00177
Al7 -0.00137 -0.00056 -0.00043
Al8 -0.00116 -0.00085 0.00107
Al9 0.00143 0.00208 0.00126
Al10 0.00026 -0.00136 0.00360
Bi1 -0.00739 0.04643 -0.01397
Bi2 0.00001 -0.00234 -0.00024
Bi3 -0.00023 0.00148 0.00050
Bi4 0.00060 0.01349 0.03011
Cl1 -0.00044 0.00022 -0.00076
Cl2 0.00101 0.00019 -0.00133
Cl3 0.00190 -0.00145 -0.00055
Cl4 -0.00182 0.00046 0.00013
Cl5 -0.00104 -0.00032 0.00058
Cl6 -0.00012 -0.00364 -0.00341
Cl7 -0.00088 0.00267 0.00634
Cl8 0.00008 -0.00145 -0.00091
Cl9 -0.00096 0.00022 -0.00030
Cl10 -0.00013 0.00072 0.00191
Cl11 -0.00090 0.00091 0.00003
Cl12 -0.00057 -0.00071 -0.00006
Cl13 -0.00023 0.00024 -0.00052
Cl14 0.00080 -0.00078 -0.00018
Cl15 0.00127 -0.00029 -0.00057
Cl16 -0.00029 0.00016 -0.00020
Cl17 0.00763 0.01672 -0.00191
Cl18 0.00160 -0.00034 0.00077
Cl19 0.00011 0.00099 0.00047
Cl20 -0.00006 -0.00018 -0.00069
Cl21 0.00155 -0.00221 -0.00308
Cl22 -0.00102 0.00099 -0.00031
Cl23 -0.00040 0.00110 0.00023
Cl24 0.00047 -0.00017 -0.00119
Cl25 0.00170 0.00313 -0.00009
Cl26 0.00823 -0.07718 -0.01076
Cl27 0.00071 -0.00146 -0.00031
Cl28 0.00002 0.00074 0.00090
Cl29 -0.00215 0.00457 -0.00045
Cl30 0.00259 0.00026 -0.00091
Cl31 -0.00076 0.00093 -0.00047
Cl32 0.00018 -0.00170 -0.00060
Cl33 0.00101 -0.00076 -0.00045
Cl34 -0.00112 0.00040 -0.00247
Cl35 0.00014 0.00139 0.00002
Cl36 0.00049 -0.00035 -0.00047
Cl37 -0.00085 0.00078 0.00104
Cl38 0.00027 -0.00100 0.00015
Cl39 0.00187 0.00088 -0.00028
Cl40 -0.00462 -0.00148 0.00047
Cl41 -0.00084 0.00160 -0.00086
Cl42 0.00034 -0.00053 -0.00058

Cl26 moved by -0.00379 -0.01451 0.00001
Al1 0.00061 0.00160 -0.00098
Al2 0.00176 0.00192 -0.00004
Al3 0.00063 -0.00032 0.00022
Al4 -0.00212 -0.00046 -0.00095
Al5 0.00686 0.00185 -0.00063
Al6 -0.00129 -0.00087 -0.00019
Al7 -0.00073 0.00046 0.00015
Al8 -0.00006 0.00104 -0.00081
Al9 -0.00030 -0.00092 -0.00158
Al10 0.00336 0.00121 0.00143
Bi1 0.00846 -0.04939 0.00747
Bi2 -0.00165 -0.00058 0.00216
Bi3 -0.00046 0.00129 -0.00172
Bi4 0.00182 -0.02052 -0.02264
Cl1 -0.00019 0.00046 -0.00039
Cl2 -0.00015 -0.00149 0.00046
Cl3 0.00201 -0.00158 -0.00018
Cl4 -0.00149 0.00060 0.00062
Cl5 -0.00048 0.00089 0.00074
Cl6 0.00132 0.00171 0.00131
Cl7 -0.00037 0.00486 -0.00535
Cl8 -0.00014 -0.00243 -0.00022
Cl9 0.00019 -0.00148 -0.00047
Cl10 -0.00255 0.00016 -0.00029
Cl11 -0.00069 0.00168 0.00006
Cl12 -0.00017 -0.00049 0.00043
Cl13 -0.00020 0.00033 0.00082
Cl14 0.00114 -0.00179 -0.00097
Cl15 0.00082 -0.00105 -0.00027
Cl16 -0.00044 0.00026 0.00115
Cl17 -0.00970 -0.01379 0.00424
Cl18 0.00044 -0.00140 -0.00030
Cl19 -0.00005 0.00026 0.00054
Cl20 -0.00003 -0.00033 -0.00006
Cl21 -0.00045 0.00049 0.00259
Cl22 -0.00139 0.00063 -0.00057
Cl23 -0.00046 0.00080 0.00051
Cl24 0.00037 -0.00025 -0.00002
Cl25 -0.00151 -0.00221 0.00027
Cl26 -0.00906 0.07990 0.00816
Cl27 0.00022 -0.00015 -0.00037
Cl28 0.00067 0.00044 0.00014
Cl29 0.00145 -0.00254 0.00088
Cl30 0.00089 -0.00111 -0.00116
Cl31 -0.00109 0.00021 0.00096
Cl32 0.00040 -0.00144 0.00012
Cl33 0.00133 -0.00013 -0.00030
Cl34 -0.00001 0.00079 0.00142
Cl35 -0.00036 0.00106 0.00041
Cl36 0.00100 -0.00046 -0.00078
Cl37 -0.00042 0.00099 0.00028
Cl38 0.00019 -0.00085 -0.00057
Cl39 -0.00140 -0.00283 0.00066
Cl40 0.00380 0.00404 0.00190
Cl41 -0.00139 0.00117 0.00159
Cl42 0.00110 -0.00028 0.00012

Cl26 moved by 0.00019 0.00088 0.01497
Al1 0.00058 0.00152 -0.00162
Al2 0.00115 -0.00064 0.00147
Al3 -0.00007 -0.00116 0.00076
Al4 -0.00176 -0.00057 -0.00124
Al5 0.00371 0.00143 -0.00030
Al6 -0.00909 -0.00040 -0.00077
Al7 -0.00172 0.00119 -0.00460
Al8 -0.00046 0.00106 -0.00283
Al9 -0.00237 0.00077 -0.00369
Al10 0.00402 0.00310 0.00302
Bi1 0.00206 0.01232 0.00454
Bi2 0.00002 -0.00122 0.00410
Bi3 0.00022 0.00079 -0.00405
Bi4 -0.00746 0.00611 0.04959
Cl1 0.00155 -0.00038 0.00233
Cl2 0.00006 -0.00082 0.00088
Cl3 0.00189 -0.00114 -0.00010
Cl4 -0.00139 0.00083 0.00094
Cl5 -0.00048 0.00026 0.00104
Cl6 0.00308 -0.00492 0.00331
Cl7 -0.00092 0.00982 -0.00726
Cl8 -0.00026 -0.00230 -0.00033
Cl9 -0.00028 -0.00058 -0.00066
Cl10 -0.00199 0.00013 -0.00059
Cl11 0.00070 0.00241 -0.00021
Cl12 -0.00046 -0.00018 0.00087
Cl13 -0.00002 -0.00019 0.00179
Cl14 0.00105 -0.00119 -0.00135
Cl15 0.00093 -0.00092 0.00022
Cl16 -0.00023 0.00039 0.00166
Cl17 -0.00586 -0.00749 0.00351
Cl18 0.00049 -0.00122 -0.00044
Cl19 0.00009 0.00092 -0.00023
Cl20 0.00059 -0.00130 0.00119
Cl21 -0.00072 -0.00509 -0.00018
Cl22 -0.00186 0.00006 -0.00139
Cl23 -0.00064 0.00078 0.00061
Cl24 0.00052 -0.00014 0.00032
Cl25 -0.00077 0.00060 0.00146
Cl26 0.00635 -0.01578 -0.07689
Cl27 0.00171 -0.00061 0.00010
Cl28 -0.00163 0.00121 0.00366
Cl29 -0.00014 0.00029 0.00008
Cl30 0.00114 -0.00120 -0.00251
Cl31 -0.00111 -0.00017 0.00119
Cl32 0.00043 -0.00149 0.00159
Cl33 0.00180 0.00000 -0.00021
Cl34 0.00872 0.00733 0.01869
Cl35 -0.00027 0.00060 0.00071
Cl36 0.00083 -0.00017 0.00079
Cl37 -0.00061 0.00127 -0.00016
Cl38 0.00028 -0.00048 -0.00127
Cl39 -0.00067 -0.00296 0.00055
Cl40 0.00260 0.00152 0.00213
Cl41 -0.00680 -0.00169 -0.00100
Cl42 0.00343 -0.00034 0.00079

Cl26 moved by -0.00019 -0.00088 -0.01497
Al1 0.00065 0.00089 0.00211
Al2 0.00043 0.00018 -0.00277
Al3 0.00193 0.00083 -0.00050
Al4 -0.00138 0.00006 -0.00082
Al5 -0.00453 -0.00053 -0.00154
Al6 0.00798 -0.00044 0.00237
Al7 -0.00038 -0.00135 0.00439
Al8 -0.00078 -0.00091 0.00318
Al9 0.00349 0.00040 0.00346
Al10 -0.00041 -0.00333 0.00196
Bi1 -0.00166 -0.01252 -0.01193
Bi2 -0.00167 -0.00174 -0.00223
Bi3 -0.00094 0.00201 0.00288
Bi4 0.01036 -0.01422 -0.04551
Cl1 -0.00222 0.00108 -0.00354
Cl2 0.00081 -0.00048 -0.00180
Cl3 0.00202 -0.00191 -0.00063
Cl4 -0.00192 0.00022 -0.00020
Cl5 -0.00105 0.00031 0.00026
Cl6 -0.00182 0.00277 -0.00526
Cl7 -0.00036 -0.00230 0.00843
Cl8 0.00021 -0.00158 -0.00079
Cl9 -0.00049 -0.00069 -0.00010
Cl10 -0.00065 0.00075 0.00225
Cl11 -0.00233 0.00014 0.00031
Cl12 -0.00027 -0.00103 -0.00050
Cl13 -0.00041 0.00076 -0.00152
Cl14 0.00088 -0.00135 0.00020
Cl15 0.00117 -0.00040 -0.00108
Cl16 -0.00050 0.00003 -0.00074
Cl17 0.00404 0.01087 -0.00126
Cl18 0.00156 -0.00052 0.00092
Cl19 -0.00003 0.00032 0.00127
Cl20 -0.00070 0.00082 -0.00197
Cl21 0.00183 0.00343 -0.00025
Cl22 -0.00054 0.00157 0.00053
Cl23 -0.00023 0.00112 0.00014
Cl24 0.00032 -0.00027 -0.00155
Cl25 0.00099 0.00033 -0.00136
Cl26 -0.00701 0.01675 0.07889
Cl27 -0.00078 -0.00101 -0.00079
Cl28 0.00224 0.00000 -0.00257
Cl29 -0.00048 0.00167 0.00037
Cl30 0.00231 0.00034 0.00050
Cl31 -0.00074 0.00132 -0.00071
Cl32 0.00015 -0.00165 -0.00209
Cl33 0.00052 -0.00090 -0.00055
Cl34 -0.01014 -0.00635 -0.02036
Cl35 0.00005 0.00187 -0.00030
Cl36 0.00064 -0.00063 -0.00206
Cl37 -0.00067 0.00050 0.00148
Cl38 0.00018 -0.00139 0.00087
Cl39 0.00120 0.00110 -0.00020
Cl40 -0.00352 0.00097 0.00020
Cl41 0.00472 0.00456 0.00177
Cl42 -0.00207 -0.00049 -0.00132

Cl27 moved by 0.01500 0.00004 0.00001
Al1 0.00073 0.00093 0.00117
Al2 0.00020 -0.00066 -0.00041
Al3 0.00119 -0.00012 0.00034
Al4 0.05321 -0.00454 0.00150
Al5 -0.00118 0.00116 -0.00102
Al6 -0.00104 0.00021 0.00027
Al7 -0.00643 -0.00010 -0.00054
Al8 -0.00205 0.00132 0.00038
Al9 0.01578 -0.01348 0.00437
Al10 0.00256 -0.00005 0.00268
Bi1 -0.00300 -0.00304 -0.00880
Bi2 0.00066 -0.00475 0.00515
Bi3 0.00013 -0.00126 0.00010
Bi4 0.00078 -0.00307 0.00230
Cl1 0.00000 -0.00003 -0.00018
Cl2 0.00063 -0.00105 -0.00057
Cl3 0.00183 -0.00140 -0.00058
Cl4 -0.00213 0.00061 0.00032
Cl5 0.01200 -0.02042 0.00631
Cl6 0.01202 0.01055 -0.00147
Cl7 -0.00055 0.00374 0.00207
Cl8 -0.00012 -0.00181 -0.00071
Cl9 0.00000 0.00069 -0.00063
Cl10 -0.00102 0.00048 0.00094
Cl11 -0.00071 0.00119 0.00007
Cl12 -0.00071 -0.00061 -0.00007
Cl13 -0.00116 0.00065 0.00009
Cl14 0.00846 0.00996 -0.00525
Cl15 0.00213 -0.00045 -0.00048
Cl16 -0.00028 -0.00085 -0.00066
Cl17 -0.00053 0.00213 0.00110
Cl18 0.00144 -0.00086 0.00023
Cl19 0.00005 0.00071 0.00036
Cl20 0.00090 -0.00043 0.00041
Cl21 0.00050 -0.00115 -0.00018
Cl22 -0.00190 0.00065 -0.00137
Cl23 -0.00046 0.00198 0.00032
Cl24 0.00074 -0.00025 -0.00069
Cl25 0.00070 -0.00054 0.00011
Cl26 0.00041 0.00007 0.00038
Cl27 -0.11736 0.01150 -0.00279
Cl28 0.00225 0.00078 0.00093
Cl29 -0.00001 0.00133 0.00009
Cl30 0.00097 -0.00045 -0.00105
Cl31 -0.00098 0.00065 0.00004
Cl32 -0.00108 0.00189 -0.00420
Cl33 0.00105 -0.00067 -0.00031
Cl34 -0.00005 0.00052 -0.00028
Cl35 0.00166 0.00114 0.00013
Cl36 0.01162 0.00206 0.00700
Cl37 0.00846 0.00059 -0.01066
Cl38 0.00029 -0.00087 -0.00028
Cl39 0.00143 -0.00068 0.00017
Cl40 -0.00183 0.00538 0.00369
Cl41 -0.00126 0.00122 0.00039
Cl42 0.00110 -0.00056 -0.00023

Cl27 moved by -0.01500 -0.00004 -0.00001
Al1 0.00049 0.00147 -0.00071
Al2 0.00139 0.00019 -0.00086
Al3 0.00066 -0.00023 -0.00006
Al4 -0.05061 0.00412 -0.00351
Al5 0.00045 -0.00026 -0.00081
Al6 -0.00019 -0.00104 0.00133
Al7 0.00434 -0.00002 0.00030
Al8 0.00082 -0.00116 -0.00008
Al9 -0.01473 0.01474 -0.00469
Al10 0.00107 -0.00015 0.00234
Bi1 0.00336 0.00295 0.00134
Bi2 -0.00230 0.00178 -0.00325
Bi3 -0.00084 0.00398 -0.00128
Bi4 0.00155 -0.00417 0.00537
Cl1 -0.00065 0.00071 -0.00100
Cl2 0.00024 -0.00025 -0.00032
Cl3 0.00209 -0.00164 -0.00015
Cl4 -0.00119 0.00044 0.00042
Cl5 -0.01336 0.02060 -0.00488
Cl6 -0.01102 -0.01277 -0.00059
Cl7 -0.00071 0.00386 -0.00095
Cl8 0.00007 -0.00207 -0.00041
Cl9 -0.00077 -0.00195 -0.00012
Cl10 -0.00165 0.00040 0.00070
Cl11 -0.00090 0.00138 0.00002
Cl12 -0.00003 -0.00060 0.00043
Cl13 0.00073 -0.00008 0.00019
Cl14 -0.00642 -0.01233 0.00406
Cl15 -0.00003 -0.00087 -0.00038
Cl16 -0.00044 0.00126 0.00160
Cl17 -0.00139 0.00106 0.00118
Cl18 0.00061 -0.00088 0.00024
Cl19 0.00000 0.00054 0.00067
Cl20 -0.00099 -0.00007 -0.00117
Cl21 0.00059 -0.00058 -0.00021
Cl22 -0.00050 0.00097 0.00050
Cl23 -0.00040 -0.00005 0.00043
Cl24 0.00010 -0.00017 -0.00053
Cl25 -0.00052 0.00146 0.00000
Cl26 -0.00063 -0.00017 -0.00209
Cl27 0.11225 -0.01309 0.00198
Cl28 -0.00157 0.00040 0.00011
Cl29 -0.00062 0.00064 0.00035
Cl30 0.00249 -0.00042 -0.00099
Cl31 -0.00086 0.00050 0.00044
Cl32 0.00169 -0.00492 0.00355
Cl33 0.00128 -0.00023 -0.00045
Cl34 -0.00119 0.00060 -0.00099
Cl35 -0.00193 0.00132 0.00031
Cl36 -0.00997 -0.00281 -0.00808
Cl37 -0.00956 0.00114 0.01175
Cl38 0.00017 -0.00099 -0.00014
Cl39 -0.00090 -0.00118 0.00018
Cl40 0.00103 -0.00272 -0.00123
Cl41 -0.00091 0.00159 0.00036
Cl42 0.00033 -0.00026 -0.00025

Cl27 moved by 0.00379 0.01451 -0.00001
Al1 -0.00011 0.00026 -0.00092
Al2 0.00044 -0.00138 -0.00050
Al3 0.00143 -0.00020 0.00060
Al4 -0.00329 0.01315 -0.00284
Al5 -0.00058 -0.00109 -0.00096
Al6 -0.00080 0.00045 0.00083
Al7 -0.00438 0.00090 -0.00017
Al8 -0.00003 -0.00038 0.00015
Al9 0.00130 0.04929 -0.01140
Al10 0.00264 0.00038 0.00343
Bi1 -0.00491 -0.00166 -0.00728
Bi2 -0.00173 -0.00286 0.00832
Bi3 -0.00122 -0.00305 0.00128
Bi4 0.00115 -0.00227 0.00334
Cl1 -0.00005 -0.00055 -0.00054
Cl2 0.00041 0.00012 -0.00061
Cl3 0.00244 -0.00057 -0.00035
Cl4 -0.00196 0.00051 0.00001
Cl5 -0.01676 0.00776 -0.00241
Cl6 0.01078 0.00680 -0.00167
Cl7 -0.00050 0.00351 0.00192
Cl8 -0.00010 -0.00169 -0.00095
Cl9 -0.00004 0.00078 -0.00063
Cl10 -0.00123 0.00070 0.00095
Cl11 -0.00083 0.00122 0.00001
Cl12 -0.00077 -0.00063 -0.00035
Cl13 -0.00023 0.00172 -0.00082
Cl14 0.01675 0.01487 -0.00857
Cl15 0.00171 -0.00038 -0.00049
Cl16 -0.00149 0.00417 0.00408
Cl17 -0.00074 0.00230 0.00107
Cl18 0.00123 -0.00059 0.00038
Cl19 0.00001 0.00094 0.00022
Cl20 0.00057 -0.00071 0.00040
Cl21 0.00032 -0.00133 -0.00020
Cl22 -0.00185 0.00054 -0.00200
Cl23 0.00018 0.00264 0.00033
Cl24 0.00016 -0.00004 -0.00028
Cl25 -0.00021 0.00127 0.00002
Cl26 0.00017 -0.00070 -0.00030
Cl27 -0.01652 -0.11787 0.01662
Cl28 0.00124 -0.00022 0.00061
Cl29 0.00043 0.00159 -0.00002
Cl30 0.00152 -0.00049 -0.00197
Cl31 -0.00092 0.00059 0.00021
Cl32 0.00130 0.00541 -0.01238
Cl33 0.00095 -0.00072 -0.00034
Cl34 -0.00029 0.00039 -0.00069
Cl35 0.00014 0.00094 0.00025
Cl36 0.00871 -0.00018 0.00408
Cl37 0.00140 -0.00105 -0.00185
Cl38 0.00023 -0.00069 -0.00022
Cl39 0.00141 -0.00024 0.00014
Cl40 0.00302 0.01798 0.01237
Cl41 -0.00133 0.00093 0.00038
Cl42 0.00086 -0.00059 -0.00031

Cl27 moved by -0.00379 -0.01451 0.00001
Al1 0.00133 0.00215 0.00138
Al2 0.00114 0.00092 -0.00076
Al3 0.00042 -0.00014 -0.00032
Al4 0.00045 -0.01369 0.00075
Al5 -0.00014 0.00201 -0.00088
Al6 -0.00044 -0.00130 0.00077
Al7 0.00231 -0.00103 -0.00008
Al8 -0.00120 0.00055 0.00016
Al9 -0.00032 -0.05328 0.01273
Al10 0.00098 -0.00057 0.00158
Bi1 0.00537 0.00155 -0.00018
Bi2 0.00009 -0.00002 -0.00639
Bi3 0.00052 0.00584 -0.00248
Bi4 0.00119 -0.00499 0.00431
Cl1 -0.00060 0.00124 -0.00064
Cl2 0.00046 -0.00143 -0.00029
Cl3 0.00148 -0.00246 -0.00038
Cl4 -0.00135 0.00054 0.00073
Cl5 0.01539 -0.00713 0.00375
Cl6 -0.00985 -0.00894 -0.00040
Cl7 -0.00077 0.00410 -0.00082
Cl8 0.00004 -0.00220 -0.00017
Cl9 -0.00073 -0.00207 -0.00013
Cl10 -0.00144 0.00018 0.00069
Cl11 -0.00078 0.00135 0.00008
Cl12 0.00004 -0.00057 0.00072
Cl13 -0.00019 -0.00114 0.00110
Cl14 -0.01434 -0.01703 0.00727
Cl15 0.00038 -0.00094 -0.00037
Cl16 0.00072 -0.00363 -0.00303
Cl17 -0.00119 0.00089 0.00121
Cl18 0.00082 -0.00115 0.00009
Cl19 0.00005 0.00031 0.00081
Cl20 -0.00067 0.00021 -0.00117
Cl21 0.00077 -0.00040 -0.00019
Cl22 -0.00056 0.00109 0.00112
Cl23 -0.00104 -0.00073 0.00042
Cl24 0.00068 -0.00038 -0.00093
Cl25 0.00041 -0.00038 0.00010
Cl26 -0.00037 0.00062 -0.00139
Cl27 0.01706 0.12145 -0.01891
Cl28 -0.00056 0.00140 0.00042
Cl29 -0.00106 0.00037 0.00047
Cl30 0.00193 -0.00038 -0.00007
Cl31 -0.00092 0.00055 0.00027
Cl32 -0.00071 -0.00855 0.01201
Cl33 0.00138 -0.00017 -0.00042
Cl34 -0.00094 0.00074 -0.00058
Cl35 -0.00036 0.00152 0.00017
Cl36 -0.00724 -0.00066 -0.00534
Cl37 -0.00277 0.00281 0.00330
Cl38 0.00023 -0.00116 -0.00019
Cl39 -0.00090 -0.00163 0.00021
Cl40 -0.00391 -0.01591 -0.01033
Cl41 -0.00084 0.00189 0.00037
Cl42 0.00057 -0.00023 -0.00017

Cl27 moved by 0.00019 0.00088 0.01497
Al1 0.00148 0.00159 0.00020
Al2 0.00126 -0.00001 -0.00107
Al3 0.00048 0.00005 -0.00102
Al4 0.00292 -0.00161 0.00876
Al5 -0.00037 0.00046 -0.00044
Al6 -0.00082 -0.00021 -0.00006
Al7 -0.00391 0.00019 0.00089
Al8 -0.00113 0.00039 0.00070
Al9 0.00191 -0.00992 0.01043
Al10 0.00155 -0.00004 0.00145
Bi1 -0.00201 0.00019 -0.00301
Bi2 -0.00095 0.00108 -0.00126
Bi3 0.00028 0.00604 -0.00083
Bi4 0.00103 -0.00376 0.00278
Cl1 -0.00015 0.00016 -0.00050
Cl2 0.00050 -0.00071 -0.00079
Cl3 0.00154 -0.00165 -0.00037
Cl4 -0.00124 0.00055 0.00069
Cl5 0.00387 -0.00397 -0.00187
Cl6 -0.00091 -0.00226 -0.00224
Cl7 -0.00061 0.00371 0.00062
Cl8 -0.00006 -0.00204 -0.00012
Cl9 -0.00076 -0.00110 -0.00019
Cl10 -0.00136 0.00041 0.00088
Cl11 -0.00076 0.00124 0.00023
Cl12 -0.00007 -0.00057 0.00070
Cl13 -0.00024 -0.00004 -0.00052
Cl14 -0.00184 -0.00433 -0.00098
Cl15 0.00155 -0.00040 -0.00059
Cl16 -0.00104 0.00292 0.00164
Cl17 -0.00085 0.00168 0.00108
Cl18 0.00086 -0.00093 0.00010
Cl19 0.00003 0.00052 0.00096
Cl20 0.00048 -0.00034 0.00039
Cl21 0.00055 -0.00090 -0.00006
Cl22 -0.00094 0.00091 0.00019
Cl23 -0.00119 -0.00086 0.00033
Cl24 0.00048 -0.00031 -0.00072
Cl25 0.00025 0.00024 -0.00020
Cl26 0.00007 -0.00010 -0.00037
Cl27 -0.00253 0.01083 -0.04943
Cl28 0.00048 0.00055 -0.00044
Cl29 -0.00058 0.00071 0.00033
Cl30 0.00202 -0.00050 -0.00036
Cl31 -0.00099 0.00050 0.00049
Cl32 -0.00154 -0.01441 0.01511
Cl33 0.00132 -0.00052 -0.00026
Cl34 -0.00065 0.00070 -0.00019
Cl35 -0.00009 0.00125 0.00031
Cl36 0.01072 0.00122 0.00393
Cl37 -0.01039 0.00177 0.00835
Cl38 0.00024 -0.00099 0.00022
Cl39 0.00082 -0.00083 0.00000
Cl40 0.00148 0.01229 0.00539
Cl41 -0.00097 0.00142 0.00042
Cl42 0.00075 -0.00029 0.00029

Cl27 moved by -0.00019 -0.00088 -0.01497
Al1 -0.00024 0.00082 0.00027
Al2 0.00032 -0.00046 -0.00020
Al3 0.00136 -0.00040 0.00131
Al4 -0.00639 0.00120 -0.01096
Al5 -0.00035 0.00043 -0.00140
Al6 -0.00042 -0.00063 0.00168
Al7 0.00182 -0.00031 -0.00113
Al8 -0.00010 -0.00023 -0.00041
Al9 -0.00087 0.01113 -0.01095
Al10 0.00208 -0.00015 0.00357
Bi1 0.00242 -0.00030 -0.00448
Bi2 -0.00069 -0.00404 0.00316
Bi3 -0.00097 -0.00322 -0.00034
Bi4 0.00131 -0.00349 0.00487
Cl1 -0.00050 0.00053 -0.00068
Cl2 0.00036 -0.00059 -0.00010
Cl3 0.00237 -0.00138 -0.00036
Cl4 -0.00207 0.00050 0.00005
Cl5 -0.00552 0.00467 0.00312
Cl6 0.00214 0.00031 0.00011
Cl7 -0.00066 0.00388 0.00050
Cl8 0.00000 -0.00184 -0.00100
Cl9 -0.00001 -0.00017 -0.00057
Cl10 -0.00130 0.00047 0.00076
Cl11 -0.00084 0.00133 -0.00015
Cl12 -0.00066 -0.00064 -0.00033
Cl13 -0.00019 0.00063 0.00080
Cl14 0.00377 0.00174 -0.00013
Cl15 0.00054 -0.00093 -0.00027
Cl16 0.00030 -0.00243 -0.00069
Cl17 -0.00108 0.00151 0.00120
Cl18 0.00119 -0.00080 0.00038
Cl19 0.00003 0.00073 0.00006
Cl20 -0.00058 -0.00016 -0.00115
Cl21 0.00054 -0.00083 -0.00034
Cl22 -0.00146 0.00071 -0.00106
Cl23 0.00031 0.00273 0.00042
Cl24 0.00036 -0.00011 -0.00051
Cl25 -0.00005 0.00066 0.00033
Cl26 -0.00028 0.00001 -0.00133
Cl27 0.00365 -0.01229 0.04873
Cl28 0.00020 0.00063 0.00148
Cl29 -0.00005 0.00126 0.00012
Cl30 0.00144 -0.00036 -0.00169
Cl31 -0.00086 0.00064 -0.00001
Cl32 0.00207 0.01094 -0.01522
Cl33 0.00102 -0.00038 -0.00050
Cl34 -0.00059 0.00043 -0.00108
Cl35 -0.00015 0.00121 0.00012
Cl36 -0.00905 -0.00199 -0.00510
Cl37 0.00934 -0.00004 -0.00712
Cl38 0.00022 -0.00087 -0.00063
Cl39 -0.00031 -0.00103 0.00035
Cl40 -0.00236 -0.00994 -0.00302
Cl41 -0.00121 0.00140 0.00032
Cl42 0.00068 -0.00053 -0.00077

Cl28 moved by 0.01500 0.00004 0.00001
Al1 -0.00082 0.00133 -0.00032
Al2 0.00168 -0.00030 -0.00061
Al3 0.00142 -0.00025 -0.00025
Al4 0.05011 -0.00196 -0.00414
Al5 -0.00017 -0.00105 -0.00001
Al6 -0.00007 -0.00103 -0.00133
Al7 0.01461 -0.00450 -0.01475
Al8 -0.00233 -0.00526 0.00057
Al9 -0.00504 0.00023 -0.00009
Al10 0.00104 -0.00010 0.00206
Bi1 -0.00114 0.00110 -0.00258
Bi2 -0.00004 0.00042 -0.00344
Bi3 -0.00060 0.00142 -0.00002
Bi4 0.00086 -0.00383 0.00413
Cl1 -0.00198 -0.00048 0.00315
Cl2 0.00053 -0.00016 -0.00049
Cl3 0.00236 -0.00149 -0.00028
Cl4 -0.00181 0.00054 0.00038
Cl5 0.01117 0.00844 -0.00080
Cl6 0.00320 -0.00158 -0.00137
Cl7 -0.00061 0.00369 0.00029
Cl8 0.00018 -0.00207 -0.00033
Cl9 -0.00099 -0.00140 -0.00017
Cl10 -0.00155 0.00043 0.00051
Cl11 -0.00117 0.00103 0.00049
Cl12 -0.00047 -0.00065 0.00012
Cl13 0.00092 0.00091 -0.00037
Cl14 0.00893 -0.01032 0.00485
Cl15 -0.00052 0.00254 0.00116
Cl16 0.00089 0.00083 0.00063
Cl17 -0.00026 0.00168 0.00103
Cl18 0.00053 -0.00081 -0.00001
Cl19 -0.00010 0.00066 0.00066
Cl20 -0.00099 -0.00003 -0.00001
Cl21 0.00083 -0.00071 -0.00018
Cl22 -0.00066 0.00098 0.00064
Cl23 -0.00018 0.00070 0.00042
Cl24 0.00107 0.00047 -0.00009
Cl25 0.00154 0.00357 -0.00094
Cl26 0.00106 -0.00068 -0.00278
Cl27 0.00238 -0.00038 -0.00025
Cl28 -0.12113 0.00436 0.01171
Cl29 -0.00103 0.00089 0.00029
Cl30 0.00208 -0.00037 -0.00067
Cl31 -0.00067 0.00040 0.00040
Cl32 0.00072 -0.00152 -0.00069
Cl33 0.00061 -0.00033 -0.00006
Cl34 -0.00059 0.00058 -0.00047
Cl35 0.01366 0.00846 0.01187
Cl36 0.01557 -0.00713 -0.02178
Cl37 0.00577 0.00218 0.01196
Cl38 0.00009 -0.00087 -0.00008
Cl39 0.00049 -0.00132 0.00006
Cl40 0.00064 0.00149 0.00151
Cl41 -0.00064 0.00155 0.00045
Cl42 0.00063 -0.00033 0.00002

Cl28 moved by -0.01500 -0.00004 -0.00001
Al1 0.00205 0.00107 0.00079
Al2 -0.00010 -0.00017 -0.00065
Al3 0.00042 -0.00010 0.00054
Al4 -0.05906 0.00152 0.00168
Al5 -0.00055 0.00196 -0.00183
Al6 -0.00116 0.00020 0.00300
Al7 -0.01661 0.00435 0.01440
Al8 0.00116 0.00541 -0.00028
Al9 0.00617 0.00092 -0.00021
Al10 0.00258 -0.00009 0.00295
Bi1 0.00156 -0.00120 -0.00489
Bi2 -0.00160 -0.00337 0.00536
Bi3 -0.00010 0.00136 -0.00118
Bi4 0.00149 -0.00341 0.00355
Cl1 0.00132 0.00123 -0.00449
Cl2 0.00033 -0.00115 -0.00039
Cl3 0.00156 -0.00154 -0.00045
Cl4 -0.00149 0.00051 0.00036
Cl5 -0.01289 -0.00809 0.00216
Cl6 -0.00194 -0.00042 -0.00075
Cl7 -0.00066 0.00391 0.00082
Cl8 -0.00024 -0.00181 -0.00080
Cl9 0.00022 0.00013 -0.00059
Cl10 -0.00111 0.00045 0.00113
Cl11 -0.00043 0.00155 -0.00041
Cl12 -0.00026 -0.00056 0.00025
Cl13 -0.00135 -0.00036 0.00068
Cl14 -0.00713 0.00796 -0.00607
Cl15 0.00255 -0.00398 -0.00207
Cl16 -0.00161 -0.00040 0.00031
Cl17 -0.00166 0.00151 0.00125
Cl18 0.00152 -0.00093 0.00048
Cl19 0.00016 0.00059 0.00036
Cl20 0.00089 -0.00047 -0.00078
Cl21 0.00025 -0.00102 -0.00021
Cl22 -0.00174 0.00065 -0.00152
Cl23 -0.00068 0.00120 0.00033
Cl24 -0.00025 -0.00089 -0.00113
Cl25 -0.00130 -0.00260 0.00106
Cl26 -0.00124 0.00059 0.00103
Cl27 -0.00145 -0.00123 -0.00043
Cl28 0.12781 -0.00338 -0.01054
Cl29 0.00040 0.00108 0.00016
Cl30 0.00137 -0.00049 -0.00137
Cl31 -0.00118 0.00075 0.00008
Cl32 -0.00014 -0.00162 0.00020
Cl33 0.00173 -0.00057 -0.00071
Cl34 -0.00066 0.00054 -0.00081
Cl35 -0.01365 -0.00588 -0.01115
Cl36 -0.01430 0.00646 0.02096
Cl37 -0.00712 -0.00044 -0.01078
Cl38 0.00038 -0.00098 -0.00033
Cl39 0.00002 -0.00054 0.00029
Cl40 -0.00151 0.00101 0.00086
Cl41 -0.00154 0.00126 0.00030
Cl42 0.00079 -0.00049 -0.00051

Cl28 moved by 0.00379 0.01451 -0.00001
Al1 -0.00005 0.00085 -0.00012
Al2 0.00094 -0.00025 -0.00057
Al3 0.00072 -0.00036 -0.00019
Al4 0.00773 0.00816 -0.00022
Al5 -0.00023 -0.00071 0.00004
Al6 -0.00061 0.00105 0.00192
Al7 0.00160 0.01101 0.00934
Al8 -0.00413 -0.00160 0.00117
Al9 -0.00387 0.00130 0.00004
Al10 0.00177 0.00012 0.00202
Bi1 -0.00016 -0.00040 -0.00335
Bi2 -0.00122 0.00101 0.00167
Bi3 -0.00047 0.00069 -0.00007
Bi4 0.00108 -0.00343 0.00363
Cl1 -0.00066 0.00161 -0.00948
Cl2 0.00073 -0.00012 -0.00098
Cl3 0.00214 -0.00124 -0.00037
Cl4 -0.00166 0.00064 0.00057
Cl5 0.01341 0.00719 -0.00100
Cl6 0.00057 -0.00086 -0.00135
Cl7 -0.00063 0.00376 0.00057
Cl8 0.00004 -0.00190 -0.00033
Cl9 -0.00051 -0.00108 -0.00036
Cl10 -0.00139 0.00056 0.00076
Cl11 -0.00067 0.00162 -0.00031
Cl12 -0.00042 -0.00058 0.00020
Cl13 0.00070 0.00143 -0.00054
Cl14 -0.00532 0.00253 -0.00357
Cl15 0.00364 0.01162 0.00751
Cl16 0.00000 0.00046 0.00047
Cl17 -0.00084 0.00205 0.00095
Cl18 0.00094 -0.00091 0.00009
Cl19 0.00004 0.00071 0.00060
Cl20 -0.00022 -0.00117 0.00023
Cl21 0.00052 -0.00099 -0.00012
Cl22 -0.00120 0.00077 -0.00052
Cl23 -0.00043 0.00117 0.00034
Cl24 0.00116 0.00011 -0.00020
Cl25 0.00201 0.00263 -0.00100
Cl26 -0.00024 0.00005 -0.00076
Cl27 0.00113 -0.00155 -0.00031
Cl28 -0.02717 -0.04561 -0.01880
Cl29 -0.00023 0.00095 0.00016
Cl30 0.00187 -0.00048 -0.00096
Cl31 -0.00084 0.00050 0.00056
Cl32 0.00067 -0.00164 -0.00096
Cl33 0.00135 -0.00048 -0.00043
Cl34 -0.00093 0.00046 -0.00074
Cl35 0.00653 0.00243 0.00524
Cl36 -0.00219 -0.00414 -0.00076
Cl37 0.00443 -0.00025 0.00779
Cl38 0.00022 -0.00083 -0.00018
Cl39 0.00034 0.00092 0.00065
Cl40 0.00024 0.00140 0.00157
Cl41 -0.00098 0.00127 0.00050
Cl42 0.00074 -0.00046 -0.00004

Cl28 moved by -0.00379 -0.01451 0.00001
Al1 0.00127 0.00156 0.00059
Al2 0.00065 -0.00021 -0.00069
Al3 0.00112 0.00001 0.00047
Al4 -0.01087 -0.00858 -0.00197
Al5 -0.00049 0.00163 -0.00188
Al6 -0.00062 -0.00189 -0.00029
Al7 -0.00364 -0.01130 -0.00948
Al8 0.00288 0.00178 -0.00085
Al9 0.00503 -0.00016 -0.00034
Al10 0.00185 -0.00032 0.00300
Bi1 0.00058 0.00031 -0.00414
Bi2 -0.00043 -0.00397 0.00021
Bi3 -0.00022 0.00209 -0.00113
Bi4 0.00127 -0.00381 0.00404
Cl1 0.00002 -0.00089 0.00836
Cl2 0.00014 -0.00119 0.00009
Cl3 0.00177 -0.00179 -0.00036
Cl4 -0.00165 0.00042 0.00017
Cl5 -0.01529 -0.00681 0.00238
Cl6 0.00063 -0.00110 -0.00078
Cl7 -0.00064 0.00383 0.00055
Cl8 -0.00010 -0.00198 -0.00080
Cl9 -0.00026 -0.00019 -0.00040
Cl10 -0.00128 0.00031 0.00088
Cl11 -0.00093 0.00095 0.00040
Cl12 -0.00032 -0.00062 0.00017
Cl13 -0.00114 -0.00088 0.00084
Cl14 0.00719 -0.00508 0.00242
Cl15 -0.00151 -0.01261 -0.00812
Cl16 -0.00073 -0.00004 0.00047
Cl17 -0.00108 0.00114 0.00133
Cl18 0.00111 -0.00083 0.00039
Cl19 0.00002 0.00054 0.00042
Cl20 0.00012 0.00067 -0.00101
Cl21 0.00057 -0.00073 -0.00028
Cl22 -0.00120 0.00085 -0.00035
Cl23 -0.00044 0.00073 0.00041
Cl24 -0.00032 -0.00053 -0.00102
Cl25 -0.00173 -0.00167 0.00111
Cl26 0.00003 -0.00015 -0.00094
Cl27 -0.00020 -0.00005 -0.00037
Cl28 0.02792 0.04674 0.01966
Cl29 -0.00040 0.00102 0.00028
Cl30 0.00158 -0.00038 -0.00107
Cl31 -0.00100 0.00065 -0.00008
Cl32 -0.00009 -0.00150 0.00048
Cl33 0.00099 -0.00041 -0.00033
Cl34 -0.00031 0.00066 -0.00053
Cl35 -0.00671 0.00001 -0.00476
Cl36 0.00386 0.00327 -0.00067
Cl37 -0.00575 0.00208 -0.00650
Cl38 0.00024 -0.00103 -0.00023
Cl39 0.00018 -0.00286 -0.00033
Cl40 -0.00112 0.00110 0.00079
Cl41 -0.00119 0.00155 0.00024
Cl42 0.00069 -0.00036 -0.00044

Cl28 moved by 0.00019 0.00088 0.01497
Al1 0.00043 0.00090 -0.00049
Al2 0.00141 0.00076 -0.00140
Al3 0.00167 0.00075 -0.00163
Al4 -0.01485 0.00196 0.01385
Al5 -0.00063 -0.00085 0.00060
Al6 -0.00108 -0.00149 -0.00491
Al7 -0.00447 0.01523 0.06095
Al8 -0.00301 -0.00241 0.00258
Al9 -0.00038 0.00056 0.00149
Al10 0.00126 0.00003 0.00037
Bi1 0.00126 -0.00056 -0.00375
Bi2 -0.00188 0.00370 -0.00374
Bi3 -0.00046 0.00085 -0.00024
Bi4 0.00040 -0.00404 0.00071
Cl1 0.00006 -0.00708 0.01751
Cl2 0.00083 -0.00005 -0.00160
Cl3 0.00207 -0.00144 -0.00027
Cl4 -0.00182 0.00052 0.00066
Cl5 0.00038 0.00058 -0.00085
Cl6 0.00047 -0.00116 -0.00145
Cl7 -0.00062 0.00367 0.00098
Cl8 0.00006 -0.00200 0.00017
Cl9 -0.00100 -0.00208 -0.00012
Cl10 -0.00133 0.00060 0.00102
Cl11 -0.00123 0.00045 0.00135
Cl12 -0.00044 -0.00065 0.00055
Cl13 -0.00002 0.00072 -0.00051
Cl14 0.00549 -0.00575 -0.00026
Cl15 0.00339 0.00829 0.00314
Cl16 -0.00015 0.00056 0.00024
Cl17 -0.00087 0.00180 0.00096
Cl18 0.00088 -0.00087 -0.00003
Cl19 -0.00009 0.00032 0.00135
Cl20 0.00006 -0.00014 0.00132
Cl21 0.00055 -0.00100 0.00013
Cl22 -0.00069 0.00098 0.00081
Cl23 -0.00048 0.00127 0.00043
Cl24 0.00098 0.00015 -0.00029
Cl25 -0.00002 0.00019 -0.00122
Cl26 -0.00187 0.00081 0.00222
Cl27 0.00091 -0.00086 -0.00130
Cl28 0.01033 -0.02597 -0.12815
Cl29 -0.00055 0.00010 0.00075
Cl30 0.00246 -0.00038 -0.00024
Cl31 -0.00080 0.00071 0.00116
Cl32 0.00044 -0.00180 -0.00114
Cl33 0.00055 -0.00081 0.00030
Cl34 0.00044 0.00098 0.00102
Cl35 0.00987 0.00516 0.00564
Cl36 -0.02114 0.00483 0.01137
Cl37 0.01323 0.00179 0.01693
Cl38 0.00009 -0.00108 0.00054
Cl39 0.00003 0.00088 0.00020
Cl40 -0.00045 0.00119 0.00073
Cl41 -0.00070 0.00139 0.00076
Cl42 0.00103 -0.00024 0.00079

Cl28 moved by -0.00019 -0.00088 -0.01497
Al1 0.00080 0.00151 0.00096
Al2 0.00018 -0.00124 0.00012
Al3 0.00019 -0.00110 0.00192
Al4 0.01175 -0.00244 -0.01603
Al5 -0.00009 0.00176 -0.00244
Al6 -0.00015 0.00063 0.00650
Al7 0.00256 -0.01355 -0.05554
Al8 0.00178 0.00258 -0.00229
Al9 0.00144 0.00060 -0.00179
Al10 0.00236 -0.00023 0.00464
Bi1 -0.00085 0.00047 -0.00374
Bi2 0.00026 -0.00669 0.00561
Bi3 -0.00024 0.00193 -0.00094
Bi4 0.00194 -0.00320 0.00695
Cl1 -0.00070 0.00751 -0.01827
Cl2 0.00004 -0.00126 0.00071
Cl3 0.00185 -0.00160 -0.00046
Cl4 -0.00149 0.00053 0.00008
Cl5 -0.00175 0.00008 0.00214
Cl6 0.00073 -0.00080 -0.00068
Cl7 -0.00065 0.00393 0.00014
Cl8 -0.00012 -0.00188 -0.00129
Cl9 0.00023 0.00081 -0.00064
Cl10 -0.00133 0.00028 0.00062
Cl11 -0.00038 0.00211 -0.00125
Cl12 -0.00030 -0.00055 -0.00019
Cl13 -0.00040 -0.00014 0.00079
Cl14 -0.00349 0.00314 -0.00080
Cl15 -0.00129 -0.00951 -0.00398
Cl16 -0.00058 -0.00014 0.00070
Cl17 -0.00105 0.00139 0.00132
Cl18 0.00117 -0.00087 0.00051
Cl19 0.00015 0.00093 -0.00033
Cl20 -0.00017 -0.00036 -0.00210
Cl21 0.00054 -0.00073 -0.00052
Cl22 -0.00171 0.00065 -0.00168
Cl23 -0.00038 0.00063 0.00031
Cl24 -0.00014 -0.00057 -0.00093
Cl25 0.00021 0.00070 0.00135
Cl26 0.00173 -0.00093 -0.00398
Cl27 0.00002 -0.00076 0.00062
Cl28 -0.00953 0.02549 0.12333
Cl29 -0.00009 0.00189 -0.00033
Cl30 0.00099 -0.00048 -0.00180
Cl31 -0.00105 0.00044 -0.00068
Cl32 0.00015 -0.00134 0.00064
Cl33 0.00177 -0.00009 -0.00105
Cl34 -0.00167 0.00014 -0.00228
Cl35 -0.00993 -0.00266 -0.00514
Cl36 0.02223 -0.00554 -0.01250
Cl37 -0.01487 -0.00009 -0.01589
Cl38 0.00037 -0.00077 -0.00096
Cl39 0.00049 -0.00277 0.00015
Cl40 -0.00042 0.00132 0.00165
Cl41 -0.00148 0.00143 -0.00001
Cl42 0.00039 -0.00058 -0.00127

Cl29 moved by 0.01500 0.00004 0.00001
Al1 0.00020 0.00115 -0.00094
Al2 0.01367 -0.01917 0.00244
Al3 0.00142 -0.00277 0.00090
Al4 -0.00078 -0.00254 0.00105
Al5 -0.00236 -0.00134 -0.00537
Al6 -0.00047 -0.00090 0.00126
Al7 -0.00037 -0.00004 -0.00017
Al8 -0.00043 0.00016 -0.00188
Al9 0.00032 -0.00024 0.00006
Al10 -0.00120 -0.00305 -0.00564
Bi1 -0.00125 0.00053 -0.00400
Bi2 0.05749 0.00013 -0.00231
Bi3 0.00031 0.00164 -0.00060
Bi4 -0.00101 -0.00337 0.00439
Cl1 -0.00040 0.00046 -0.00063
Cl2 0.00054 -0.00046 -0.00003
Cl3 0.00192 -0.00177 -0.00014
Cl4 -0.00211 0.00080 -0.00037
Cl5 -0.00081 0.00072 0.00039
Cl6 0.00087 -0.00084 -0.00096
Cl7 -0.00022 0.00384 0.00044
Cl8 0.00029 -0.00221 0.00080
Cl9 0.00466 -0.00962 0.00068
Cl10 0.01547 0.01636 0.00274
Cl11 -0.00068 0.00165 -0.00013
Cl12 -0.00103 -0.00027 0.00018
Cl13 -0.00022 0.00033 0.00019
Cl14 0.00010 -0.00068 -0.00609
Cl15 0.00066 -0.00085 -0.00029
Cl16 0.00016 0.00024 0.00098
Cl17 0.00023 0.00126 0.00169
Cl18 -0.00026 0.00159 0.00228
Cl19 -0.00188 0.00392 -0.00229
Cl20 -0.00011 -0.00016 -0.00038
Cl21 0.00656 -0.00087 -0.00124
Cl22 -0.00179 0.00134 0.00298
Cl23 -0.00048 0.00073 0.00058
Cl24 0.00067 -0.00024 -0.00038
Cl25 0.00136 0.00095 0.00363
Cl26 0.00100 -0.00221 -0.00055
Cl27 0.00077 -0.00012 -0.00065
Cl28 -0.00037 0.00087 0.00028
Cl29 -0.11091 0.00822 0.00078
Cl30 0.02135 -0.00101 0.00778
Cl31 -0.00037 0.00055 0.00042
Cl32 0.00033 -0.00146 -0.00034
Cl33 0.00098 -0.00018 -0.00051
Cl34 -0.00050 0.00060 -0.00073
Cl35 -0.00026 0.00102 0.00041
Cl36 0.00029 -0.00011 -0.00113
Cl37 -0.00314 0.00410 -0.00131
Cl38 -0.00041 -0.00034 -0.00026
Cl39 0.00086 -0.00006 0.00052
Cl40 0.00001 0.00138 0.00115
Cl41 0.00014 0.00273 0.00083
Cl42 0.00121 -0.00044 -0.00047

Cl29 moved by -0.01500 -0.00004 -0.00001
Al1 0.00104 0.00125 0.00143
Al2 -0.01190 0.01891 -0.00374
Al3 0.00042 0.00251 -0.00064
Al4 -0.00238 0.00204 -0.00315
Al5 0.00173 0.00224 0.00353
Al6 -0.00076 0.00007 0.00035
Al7 -0.00173 -0.00009 -0.00008
Al8 -0.00079 0.00000 0.00218
Al9 0.00081 0.00142 -0.00036
Al10 0.00481 0.00290 0.01077
Bi1 0.00167 -0.00063 -0.00350
Bi2 -0.06335 -0.00364 0.00445
Bi3 -0.00103 0.00114 -0.00060
Bi4 0.00339 -0.00383 0.00326
Cl1 -0.00025 0.00023 -0.00054
Cl2 0.00032 -0.00083 -0.00087
Cl3 0.00200 -0.00126 -0.00060
Cl4 -0.00119 0.00024 0.00114
Cl5 -0.00071 -0.00015 0.00093
Cl6 0.00032 -0.00113 -0.00116
Cl7 -0.00105 0.00375 0.00068
Cl8 -0.00034 -0.00166 -0.00194
Cl9 -0.00549 0.00857 -0.00147
Cl10 -0.01788 -0.01509 -0.00111
Cl11 -0.00093 0.00090 0.00023
Cl12 0.00031 -0.00094 0.00019
Cl13 -0.00021 0.00023 0.00011
Cl14 0.00184 -0.00187 0.00503
Cl15 0.00143 -0.00047 -0.00056
Cl16 -0.00089 0.00018 -0.00004
Cl17 -0.00217 0.00193 0.00059
Cl18 0.00224 -0.00348 -0.00191
Cl19 0.00193 -0.00286 0.00349
Cl20 0.00002 -0.00034 -0.00039
Cl21 -0.00541 -0.00092 0.00073
Cl22 -0.00060 0.00028 -0.00390
Cl23 -0.00038 0.00117 0.00017
Cl24 0.00017 -0.00018 -0.00084
Cl25 -0.00114 -0.00004 -0.00343
Cl26 -0.00119 0.00207 -0.00112
Cl27 0.00015 -0.00150 -0.00003
Cl28 0.00107 0.00032 0.00076
Cl29 0.11442 -0.00617 -0.00049
Cl30 -0.01834 0.00019 -0.00999
Cl31 -0.00148 0.00060 0.00005
Cl32 0.00025 -0.00168 -0.00014
Cl33 0.00135 -0.00072 -0.00024
Cl34 -0.00074 0.00052 -0.00054
Cl35 0.00003 0.00143 0.00001
Cl36 0.00120 -0.00070 -0.00013
Cl37 0.00191 -0.00236 0.00266
Cl38 0.00087 -0.00154 -0.00015
Cl39 -0.00036 -0.00181 -0.00017
Cl40 -0.00088 0.00112 0.00121
Cl41 -0.00232 0.00006 -0.00009
Cl42 0.00020 -0.00038 -0.00002

Cl29 moved by 0.00379 0.01451 -0.00001
Al1 0.00034 0.00175 -0.00056
Al2 0.00081 0.03757 -0.00570
Al3 0.00108 -0.00521 0.00178
Al4 -0.00211 -0.00220 0.00166
Al5 -0.00498 0.00069 -0.00534
Al6 -0.00104 -0.00179 -0.00010
Al7 -0.00052 0.00035 0.00061
Al8 -0.00059 0.00104 -0.00054
Al9 0.00049 -0.00073 -0.00010
Al10 0.00069 -0.00135 -0.00223
Bi1 -0.00090 -0.00278 -0.00379
Bi2 0.00401 0.00971 -0.00227
Bi3 0.00101 0.00163 -0.00005
Bi4 0.00157 -0.00635 0.00333
Cl1 -0.00032 0.00068 -0.00090
Cl2 0.00089 -0.00115 0.00028
Cl3 0.00173 -0.00183 -0.00021
Cl4 -0.00244 0.00114 -0.00116
Cl5 -0.00062 0.00112 0.00030
Cl6 0.00063 -0.00076 -0.00096
Cl7 -0.00065 0.00531 0.00025
Cl8 0.00017 -0.00260 0.00041
Cl9 -0.01507 0.00276 -0.00044
Cl10 0.01731 0.01414 0.00254
Cl11 -0.00013 0.00261 -0.00025
Cl12 -0.00116 -0.00023 -0.00019
Cl13 -0.00024 0.00051 0.00009
Cl14 0.00054 -0.00129 -0.00436
Cl15 0.00075 -0.00113 -0.00037
Cl16 -0.00006 0.00005 0.00061
Cl17 0.00022 0.00212 0.00161
Cl18 0.00348 0.01174 0.01067
Cl19 -0.00015 0.01148 -0.01286
Cl20 -0.00006 -0.00020 -0.00019
Cl21 0.00136 -0.00005 0.00060
Cl22 -0.00083 0.00124 0.00090
Cl23 -0.00064 0.00060 0.00050
Cl24 0.00063 -0.00035 -0.00049
Cl25 0.00088 -0.00046 0.00161
Cl26 -0.00178 0.00346 -0.00165
Cl27 0.00087 -0.00010 -0.00073
Cl28 0.00008 0.00065 -0.00040
Cl29 -0.02161 -0.08968 0.01278
Cl30 0.01408 -0.00050 0.00425
Cl31 -0.00072 0.00038 0.00084
Cl32 0.00030 -0.00128 -0.00041
Cl33 0.00143 0.00026 -0.00060
Cl34 -0.00059 0.00090 -0.00024
Cl35 -0.00031 0.00097 0.00027
Cl36 0.00066 -0.00020 -0.00114
Cl37 0.00071 0.00154 -0.00038
Cl38 -0.00008 0.00071 -0.00098
Cl39 0.00132 0.00020 0.00033
Cl40 -0.00025 0.00162 0.00142
Cl41 -0.00075 0.00229 0.00057
Cl42 0.00056 0.00098 0.00137

Cl29 moved by -0.00379 -0.01451 0.00001
Al1 0.00089 0.00066 0.00102
Al2 0.00066 -0.03321 0.00355
Al3 0.00077 0.00487 -0.00150
Al4 -0.00104 0.00165 -0.00376
Al5 0.00424 0.00025 0.00350
Al6 -0.00020 0.00095 0.00172
Al7 -0.00158 -0.00048 -0.00086
Al8 -0.00065 -0.00086 0.00085
Al9 0.00065 0.00189 -0.00020
Al10 0.00294 0.00114 0.00721
Bi1 0.00133 0.00268 -0.00370
Bi2 -0.00578 -0.01265 0.00418
Bi3 -0.00170 0.00115 -0.00115
Bi4 0.00075 -0.00092 0.00431
Cl1 -0.00033 0.00001 -0.00028
Cl2 -0.00003 -0.00017 -0.00117
Cl3 0.00218 -0.00121 -0.00052
Cl4 -0.00088 -0.00009 0.00190
Cl5 -0.00090 -0.00054 0.00102
Cl6 0.00056 -0.00120 -0.00117
Cl7 -0.00061 0.00229 0.00087
Cl8 -0.00023 -0.00129 -0.00152
Cl9 0.01422 -0.00398 -0.00033
Cl10 -0.01949 -0.01295 -0.00090
Cl11 -0.00148 -0.00005 0.00034
Cl12 0.00042 -0.00098 0.00056
Cl13 -0.00019 0.00006 0.00020
Cl14 0.00140 -0.00126 0.00321
Cl15 0.00135 -0.00019 -0.00048
Cl16 -0.00066 0.00037 0.00032
Cl17 -0.00215 0.00106 0.00067
Cl18 -0.00142 -0.01320 -0.00993
Cl19 0.00019 -0.01020 0.01368
Cl20 -0.00004 -0.00029 -0.00058
Cl21 -0.00029 -0.00166 -0.00097
Cl22 -0.00160 0.00039 -0.00175
Cl23 -0.00023 0.00129 0.00025
Cl24 0.00020 -0.00007 -0.00073
Cl25 -0.00069 0.00133 -0.00150
Cl26 0.00163 -0.00360 -0.00002
Cl27 0.00005 -0.00150 0.00004
Cl28 0.00062 0.00054 0.00145
Cl29 0.02091 0.08628 -0.01152
Cl30 -0.01058 -0.00038 -0.00627
Cl31 -0.00113 0.00077 -0.00036
Cl32 0.00028 -0.00186 -0.00008
Cl33 0.00090 -0.00115 -0.00015
Cl34 -0.00064 0.00023 -0.00102
Cl35 0.00009 0.00149 0.00015
Cl36 0.00082 -0.00060 -0.00013
Cl37 -0.00210 0.00022 0.00173
Cl38 0.00054 -0.00257 0.00057
Cl39 -0.00080 -0.00207 0.00002
Cl40 -0.00062 0.00088 0.00095
Cl41 -0.00142 0.00054 0.00017
Cl42 0.00087 -0.00184 -0.00189

Cl29 moved by 0.00019 0.00088 0.01497
Al1 0.00063 0.00112 -0.00015
Al2 0.00141 -0.00433 0.00993
Al3 0.00036 0.00416 -0.00009
Al4 -0.00148 0.00017 -0.00150
Al5 -0.00264 0.00064 -0.00062
Al6 -0.00051 0.00014 0.00047
Al7 -0.00107 0.00007 -0.00081
Al8 -0.00056 0.00019 -0.00089
Al9 0.00074 0.00071 -0.00058
Al10 0.00186 0.00009 0.00317
Bi1 -0.00005 0.00004 -0.00341
Bi2 0.00168 -0.00234 0.00656
Bi3 -0.00129 0.00137 -0.00162
Bi4 0.00114 -0.00358 0.00454
Cl1 -0.00034 0.00023 -0.00028
Cl2 0.00056 -0.00072 -0.00008
Cl3 0.00214 -0.00140 -0.00030
Cl4 -0.00093 0.00015 0.00184
Cl5 -0.00083 0.00031 0.00071
Cl6 0.00059 -0.00101 -0.00104
Cl7 -0.00061 0.00385 0.00027
Cl8 0.00001 -0.00197 -0.00058
Cl9 0.00071 -0.00129 -0.00258
Cl10 -0.00117 0.00036 -0.00156
Cl11 -0.00132 0.00049 0.00034
Cl12 0.00032 -0.00086 0.00043
Cl13 -0.00023 0.00027 0.00058
Cl14 -0.00138 -0.00181 -0.00125
Cl15 0.00103 -0.00073 -0.00038
Cl16 -0.00024 0.00029 0.00087
Cl17 -0.00097 0.00158 0.00104
Cl18 0.00281 0.00891 0.00544
Cl19 -0.00022 -0.01408 0.01295
Cl20 -0.00006 -0.00032 -0.00028
Cl21 -0.00197 -0.00028 0.00138
Cl22 -0.00021 0.00054 -0.00293
Cl23 -0.00035 0.00101 0.00040
Cl24 0.00042 -0.00016 -0.00035
Cl25 0.00196 0.00084 0.00271
Cl26 0.00031 -0.00065 -0.00100
Cl27 0.00035 -0.00099 -0.00025
Cl28 0.00039 0.00051 0.00101
Cl29 -0.00102 0.00786 -0.03145
Cl30 0.00088 -0.00040 -0.00107
Cl31 -0.00095 0.00058 0.00052
Cl32 0.00027 -0.00168 0.00003
Cl33 0.00114 -0.00067 -0.00035
Cl34 -0.00077 0.00042 -0.00071
Cl35 -0.00013 0.00117 0.00032
Cl36 0.00079 -0.00031 -0.00048
Cl37 -0.00118 0.00106 0.00075
Cl38 0.00024 -0.00145 -0.00116
Cl39 0.00067 -0.00080 0.00007
Cl40 -0.00045 0.00119 0.00120
Cl41 -0.00109 0.00147 0.00027
Cl42 0.00062 0.00000 -0.00006

Cl29 moved by -0.00019 -0.00088 -0.01497
Al1 0.00060 0.00128 0.00061
Al2 0.00023 0.00367 -0.01109
Al3 0.00149 -0.00453 0.00035
Al4 -0.00167 -0.00068 -0.00059
Al5 0.00192 0.00028 -0.00120
Al6 -0.00073 -0.00099 0.00114
Al7 -0.00103 -0.00020 0.00056
Al8 -0.00067 -0.00002 0.00119
Al9 0.00040 0.00045 0.00028
Al10 0.00177 -0.00031 0.00178
Bi1 0.00047 -0.00011 -0.00407
Bi2 -0.00285 -0.00066 -0.00465
Bi3 0.00061 0.00141 0.00043
Bi4 0.00119 -0.00367 0.00313
Cl1 -0.00031 0.00046 -0.00089
Cl2 0.00031 -0.00058 -0.00081
Cl3 0.00177 -0.00164 -0.00043
Cl4 -0.00239 0.00091 -0.00111
Cl5 -0.00069 0.00026 0.00061
Cl6 0.00060 -0.00096 -0.00108
Cl7 -0.00066 0.00375 0.00084
Cl8 -0.00007 -0.00191 -0.00054
Cl9 -0.00139 -0.00002 0.00183
Cl10 -0.00158 0.00046 0.00319
Cl11 -0.00028 0.00209 -0.00025
Cl12 -0.00106 -0.00035 -0.00007
Cl13 -0.00020 0.00030 -0.00029
Cl14 0.00324 -0.00075 0.00013
Cl15 0.00107 -0.00059 -0.00047
Cl16 -0.00049 0.00013 0.00007
Cl17 -0.00096 0.00160 0.00124
Cl18 -0.00075 -0.01047 -0.00491
Cl19 0.00029 0.01568 -0.01223
Cl20 -0.00003 -0.00018 -0.00049
Cl21 0.00316 -0.00145 -0.00181
Cl22 -0.00225 0.00108 0.00205
Cl23 -0.00052 0.00089 0.00035
Cl24 0.00042 -0.00025 -0.00087
Cl25 -0.00168 0.00007 -0.00250
Cl26 -0.00051 0.00055 -0.00069
Cl27 0.00056 -0.00063 -0.00044
Cl28 0.00030 0.00067 0.00004
Cl29 -0.00031 -0.00604 0.03194
Cl30 0.00269 -0.00047 -0.00091
Cl31 -0.00090 0.00057 -0.00004
Cl32 0.00031 -0.00146 -0.00052
Cl33 0.00119 -0.00023 -0.00040
Cl34 -0.00046 0.00070 -0.00055
Cl35 -0.00009 0.00129 0.00010
Cl36 0.00070 -0.00049 -0.00079
Cl37 -0.00012 0.00073 0.00058
Cl38 0.00022 -0.00041 0.00076
Cl39 -0.00016 -0.00107 0.00028
Cl40 -0.00042 0.00131 0.00116
Cl41 -0.00108 0.00136 0.00047
Cl42 0.00081 -0.00083 -0.00043

Cl30 moved by 0.01500 0.00004 0.00001
Al1 0.00095 0.00052 -0.00228
Al2 -0.00260 -0.00840 0.00065
Al3 0.00092 -0.00116 0.00075
Al4 -0.00074 0.00028 -0.00399
Al5 -0.00210 0.00055 -0.00077
Al6 -0.00130 -0.00030 0.00063
Al7 -0.00144 -0.00014 -0.00099
Al8 -0.00089 -0.00009 -0.00054
Al9 0.00133 0.00049 -0.00044
Al10 0.01486 -0.00639 -0.01634
Bi1 0.00072 -0.00014 -0.00277
Bi2 0.05519 -0.00917 0.00138
Bi3 0.00057 0.00151 -0.00091
Bi4 -0.00178 -0.00957 0.00478
Cl1 -0.00022 0.00020 -0.00025
Cl2 0.00061 -0.00072 -0.00021
Cl3 0.00163 -0.00198 0.00025
Cl4 -0.00190 0.00062 0.00014
Cl5 -0.00121 -0.00001 0.00121
Cl6 0.00035 -0.00111 -0.00128
Cl7 -0.00063 0.00507 -0.00039
Cl8 -0.00116 -0.00261 0.00391
Cl9 -0.00013 0.00278 -0.00069
Cl10 0.00730 -0.00255 0.00069
Cl11 -0.00048 0.00143 -0.00008
Cl12 -0.00067 -0.00040 0.00013
Cl13 -0.00034 0.00029 0.00031
Cl14 -0.00122 -0.00121 0.00262
Cl15 0.00133 -0.00058 -0.00036
Cl16 -0.00037 0.00029 0.00079
Cl17 -0.00069 0.00117 0.00103
Cl18 0.00227 -0.00020 0.00056
Cl19 0.00020 0.00166 -0.00054
Cl20 0.00010 -0.00036 -0.00029
Cl21 0.01694 0.00764 0.01282
Cl22 0.00389 -0.00228 -0.00941
Cl23 -0.00111 0.00102 0.00065
Cl24 0.00063 -0.00005 -0.00001
Cl25 0.00027 0.00046 0.00008
Cl26 0.00040 0.00069 -0.00149
Cl27 -0.00031 -0.00082 -0.00004
Cl28 0.00070 0.00065 0.00126
Cl29 0.01974 0.00863 -0.00141
Cl30 -0.10741 0.01465 0.00451
Cl31 -0.00157 0.00074 0.00065
Cl32 0.00017 -0.00155 -0.00009
Cl33 0.00118 -0.00047 -0.00031
Cl34 -0.00007 0.00084 -0.00017
Cl35 0.00016 0.00128 0.00032
Cl36 0.00082 -0.00046 -0.00016
Cl37 -0.00227 -0.00388 0.00438
Cl38 0.00073 -0.00068 -0.00040
Cl39 0.00057 -0.00092 0.00017
Cl40 -0.00089 0.00122 0.00121
Cl41 -0.00295 0.00385 0.00109
Cl42 0.00189 -0.00035 -0.00035

Cl30 moved by -0.01500 -0.00004 -0.00001
Al1 0.00028 0.00186 0.00265
Al2 0.00421 0.00782 -0.00188
Al3 0.00093 0.00078 -0.00044
Al4 -0.00240 -0.00079 0.00188
Al5 0.00136 0.00035 -0.00110
Al6 0.00006 -0.00054 0.00098
Al7 -0.00067 0.00002 0.00072
Al8 -0.00035 0.00026 0.00081
Al9 -0.00019 0.00067 0.00014
Al10 -0.01143 0.00613 0.02123
Bi1 -0.00031 0.00004 -0.00470
Bi2 -0.05311 0.00581 0.00114
Bi3 -0.00124 0.00129 -0.00030
Bi4 0.00402 0.00233 0.00289
Cl1 -0.00043 0.00049 -0.00091
Cl2 0.00025 -0.00059 -0.00067
Cl3 0.00227 -0.00107 -0.00096
Cl4 -0.00142 0.00044 0.00060
Cl5 -0.00032 0.00058 0.00012
Cl6 0.00084 -0.00086 -0.00085
Cl7 -0.00064 0.00253 0.00149
Cl8 0.00112 -0.00131 -0.00484
Cl9 -0.00063 -0.00399 -0.00008
Cl10 -0.01013 0.00365 0.00097
Cl11 -0.00112 0.00114 0.00017
Cl12 -0.00007 -0.00080 0.00024
Cl13 -0.00009 0.00028 -0.00001
Cl14 0.00311 -0.00134 -0.00373
Cl15 0.00076 -0.00075 -0.00049
Cl16 -0.00035 0.00014 0.00016
Cl17 -0.00123 0.00202 0.00124
Cl18 -0.00022 -0.00153 -0.00007
Cl19 -0.00015 -0.00040 0.00154
Cl20 -0.00020 -0.00014 -0.00048
Cl21 -0.01608 -0.00951 -0.01355
Cl22 -0.00623 0.00385 0.00832
Cl23 0.00023 0.00087 0.00010
Cl24 0.00022 -0.00036 -0.00119
Cl25 -0.00007 0.00043 0.00006
Cl26 -0.00062 -0.00080 -0.00021
Cl27 0.00122 -0.00079 -0.00064
Cl28 -0.00001 0.00054 -0.00021
Cl29 -0.01993 -0.00651 0.00181
Cl30 0.10728 -0.01523 -0.00679
Cl31 -0.00027 0.00042 -0.00015
Cl32 0.00040 -0.00159 -0.00039
Cl33 0.00115 -0.00042 -0.00045
Cl34 -0.00116 0.00028 -0.00109
Cl35 -0.00037 0.00117 0.00011
Cl36 0.00066 -0.00034 -0.00110
Cl37 0.00096 0.00558 -0.00300
Cl38 -0.00028 -0.00116 -0.00003
Cl39 -0.00004 -0.00094 0.00018
Cl40 0.00001 0.00128 0.00116
Cl41 0.00083 -0.00082 -0.00026
Cl42 -0.00045 -0.00047 -0.00013

Cl30 moved by 0.00379 0.01451 -0.00001
Al1 0.00059 0.00257 0.00103
Al2 -0.00016 -0.00180 0.00030
Al3 0.00121 -0.00086 0.00040
Al4 -0.00147 0.00000 -0.00215
Al5 -0.00054 0.00031 -0.00095
Al6 -0.00078 -0.00069 0.00028
Al7 -0.00114 0.00009 -0.00079
Al8 -0.00069 0.00024 -0.00033
Al9 0.00085 0.00072 -0.00028
Al10 0.00382 0.01239 0.01271
Bi1 0.00001 -0.00140 -0.00283
Bi2 0.00366 0.00196 0.00134
Bi3 -0.00068 0.00099 -0.00123
Bi4 -0.00393 -0.00659 0.00485
Cl1 -0.00029 0.00033 -0.00028
Cl2 0.00042 -0.00066 -0.00024
Cl3 0.00211 -0.00111 -0.00073
Cl4 -0.00163 0.00063 0.00047
Cl5 -0.00091 0.00012 0.00095
Cl6 0.00056 -0.00100 -0.00116
Cl7 -0.00059 0.00469 -0.00015
Cl8 -0.00075 -0.00176 -0.00763
Cl9 0.00175 -0.00192 -0.00015
Cl10 -0.00418 0.00277 0.00079
Cl11 -0.00073 0.00155 0.00000
Cl12 -0.00049 -0.00012 0.00061
Cl13 -0.00027 0.00034 0.00033
Cl14 0.00089 -0.00127 -0.00030
Cl15 0.00105 -0.00076 -0.00033
Cl16 -0.00032 0.00018 0.00070
Cl17 -0.00136 0.00423 0.00334
Cl18 0.00134 -0.00069 0.00059
Cl19 0.00008 0.00087 0.00002
Cl20 -0.00001 -0.00032 -0.00006
Cl21 0.00920 0.00125 0.00649
Cl22 -0.00333 -0.00146 -0.00154
Cl23 -0.00029 0.00093 0.00031
Cl24 0.00026 -0.00029 -0.00061
Cl25 0.00015 0.00050 0.00027
Cl26 0.00031 0.00075 -0.00179
Cl27 0.00025 -0.00086 -0.00033
Cl28 0.00049 0.00055 0.00076
Cl29 0.00405 0.00297 -0.00014
Cl30 -0.01058 -0.03404 -0.02588
Cl31 -0.00104 -0.00027 0.00092
Cl32 0.00024 -0.00152 -0.00007
Cl33 0.00102 -0.00028 -0.00036
Cl34 -0.00030 0.00073 -0.00029
Cl35 -0.00010 0.00111 0.00032
Cl36 0.00082 -0.00040 -0.00038
Cl37 -0.00147 -0.00208 0.00256
Cl38 0.00036 -0.00034 -0.00068
Cl39 0.00039 -0.00075 0.00010
Cl40 -0.00049 0.00116 0.00109
Cl41 0.00072 0.01866 0.01010
Cl42 0.00197 -0.00034 0.00001

Cl30 moved by -0.00379 -0.01451 0.00001
Al1 0.00064 -0.00017 -0.00059
Al2 0.00173 0.00139 -0.00157
Al3 0.00063 0.00052 -0.00011
Al4 -0.00167 -0.00051 0.00006
Al5 -0.00017 0.00060 -0.00089
Al6 -0.00046 -0.00016 0.00133
Al7 -0.00096 -0.00021 0.00054
Al8 -0.00055 -0.00007 0.00063
Al9 0.00028 0.00044 -0.00001
Al10 -0.00020 -0.01247 -0.00798
Bi1 0.00041 0.00128 -0.00465
Bi2 -0.00560 -0.00488 0.00062
Bi3 -0.00001 0.00180 0.00004
Bi4 0.00630 -0.00068 0.00280
Cl1 -0.00036 0.00037 -0.00090
Cl2 0.00045 -0.00065 -0.00065
Cl3 0.00180 -0.00193 0.00001
Cl4 -0.00168 0.00042 0.00027
Cl5 -0.00061 0.00045 0.00036
Cl6 0.00063 -0.00097 -0.00096
Cl7 -0.00068 0.00292 0.00127
Cl8 0.00068 -0.00215 0.00650
Cl9 -0.00242 0.00064 -0.00061
Cl10 0.00145 -0.00190 0.00085
Cl11 -0.00088 0.00102 0.00009
Cl12 -0.00024 -0.00109 -0.00025
Cl13 -0.00016 0.00023 -0.00004
Cl14 0.00107 -0.00129 -0.00087
Cl15 0.00105 -0.00056 -0.00053
Cl16 -0.00041 0.00025 0.00024
Cl17 -0.00058 -0.00096 -0.00098
Cl18 0.00072 -0.00106 -0.00012
Cl19 -0.00002 0.00037 0.00100
Cl20 -0.00009 -0.00018 -0.00070
Cl21 -0.00816 -0.00292 -0.00695
Cl22 0.00083 0.00311 0.00070
Cl23 -0.00058 0.00097 0.00044
Cl24 0.00058 -0.00013 -0.00061
Cl25 0.00006 0.00039 -0.00014
Cl26 -0.00053 -0.00084 0.00010
Cl27 0.00067 -0.00075 -0.00035
Cl28 0.00020 0.00064 0.00028
Cl29 -0.00478 -0.00104 0.00060
Cl30 0.01450 0.03344 0.02432
Cl31 -0.00081 0.00142 -0.00043
Cl32 0.00034 -0.00162 -0.00042
Cl33 0.00132 -0.00062 -0.00040
Cl34 -0.00093 0.00039 -0.00097
Cl35 -0.00012 0.00134 0.00011
Cl36 0.00067 -0.00040 -0.00088
Cl37 0.00021 0.00385 -0.00123
Cl38 0.00011 -0.00151 0.00026
Cl39 0.00013 -0.00111 0.00025
Cl40 -0.00038 0.00134 0.00127
Cl41 -0.00285 -0.01630 -0.00965
Cl42 -0.00055 -0.00048 -0.00049

Cl30 moved by 0.00019 0.00088 0.01497
Al1 0.00046 -0.00045 -0.00551
Al2 0.00035 -0.00368 0.00132
Al3 0.00100 -0.00103 0.00110
Al4 -0.00233 0.00069 -0.00364
Al5 0.00063 -0.00016 -0.00177
Al6 -0.00063 -0.00082 0.00022
Al7 -0.00135 0.00001 -0.00209
Al8 -0.00092 0.00007 -0.00246
Al9 0.00101 0.00189 -0.00145
Al10 -0.00199 0.01178 0.04885
Bi1 -0.00027 -0.00217 -0.00202
Bi2 -0.01011 -0.00122 0.01105
Bi3 0.00099 0.00270 -0.00214
Bi4 -0.00238 -0.00790 0.00724
Cl1 -0.00031 0.00033 0.00003
Cl2 0.00030 -0.00065 0.00043
Cl3 0.00154 -0.00263 0.00121
Cl4 -0.00189 0.00066 0.00038
Cl5 -0.00080 -0.00013 0.00110
Cl6 0.00050 -0.00107 -0.00095
Cl7 -0.00060 0.00522 -0.00098
Cl8 0.00100 -0.00696 0.01656
Cl9 0.00014 0.00074 -0.00056
Cl10 -0.00143 0.00137 0.00011
Cl11 -0.00062 0.00145 -0.00003
Cl12 -0.00064 -0.00024 0.00040
Cl13 -0.00036 0.00013 0.00090
Cl14 0.00198 -0.00201 -0.00139
Cl15 0.00112 -0.00072 0.00003
Cl16 -0.00011 0.00039 0.00144
Cl17 -0.00171 0.00626 0.00383
Cl18 0.00124 -0.00054 0.00056
Cl19 0.00007 0.00097 -0.00065
Cl20 -0.00004 -0.00004 0.00041
Cl21 0.01487 0.00570 0.00775
Cl22 -0.01752 0.00360 0.00348
Cl23 -0.00120 0.00057 0.00084
Cl24 0.00102 0.00008 0.00063
Cl25 0.00000 0.00059 0.00126
Cl26 -0.00011 0.00014 -0.00242
Cl27 0.00042 -0.00179 0.00039
Cl28 0.00070 0.00056 0.00130
Cl29 0.00868 0.00417 -0.00016
Cl30 0.00714 -0.02913 -0.09274
Cl31 -0.00105 0.00095 0.00173
Cl32 0.00013 -0.00205 0.00070
Cl33 0.00112 -0.00025 -0.00046
Cl34 -0.00046 0.00064 -0.00068
Cl35 -0.00008 0.00117 0.00060
Cl36 0.00100 -0.00033 0.00019
Cl37 -0.00065 -0.00065 0.00222
Cl38 0.00029 -0.00028 -0.00112
Cl39 0.00026 -0.00061 0.00015
Cl40 -0.00048 0.00111 0.00133
Cl41 0.00043 0.01383 0.00377
Cl42 0.00162 -0.00028 -0.00031

Cl30 moved by -0.00019 -0.00088 -0.01497
Al1 0.00077 0.00288 0.00601
Al2 0.00123 0.00329 -0.00260
Al3 0.00084 0.00070 -0.00083
Al4 -0.00084 -0.00118 0.00157
Al5 -0.00133 0.00108 -0.00004
Al6 -0.00061 -0.00002 0.00138
Al7 -0.00075 -0.00013 0.00185
Al8 -0.00031 0.00011 0.00277
Al9 0.00012 -0.00072 0.00116
Al10 0.00573 -0.01390 -0.04913
Bi1 0.00068 0.00205 -0.00543
Bi2 0.00824 -0.00172 -0.00904
Bi3 -0.00170 0.00007 0.00094
Bi4 0.00472 0.00066 0.00040
Cl1 -0.00034 0.00036 -0.00121
Cl2 0.00056 -0.00065 -0.00133
Cl3 0.00237 -0.00039 -0.00196
Cl4 -0.00142 0.00039 0.00036
Cl5 -0.00071 0.00070 0.00021
Cl6 0.00069 -0.00089 -0.00117
Cl7 -0.00067 0.00237 0.00209
Cl8 -0.00109 0.00330 -0.01812
Cl9 -0.00091 -0.00203 -0.00020
Cl10 -0.00121 -0.00053 0.00152
Cl11 -0.00099 0.00111 0.00012
Cl12 -0.00009 -0.00097 -0.00003
Cl13 -0.00007 0.00043 -0.00061
Cl14 0.00005 -0.00056 0.00025
Cl15 0.00098 -0.00061 -0.00088
Cl16 -0.00062 0.00003 -0.00051
Cl17 -0.00024 -0.00292 -0.00147
Cl18 0.00080 -0.00121 -0.00010
Cl19 -0.00001 0.00026 0.00169
Cl20 -0.00006 -0.00046 -0.00118
Cl21 -0.01406 -0.00751 -0.00826
Cl22 0.01537 -0.00203 -0.00451
Cl23 0.00034 0.00133 -0.00010
Cl24 -0.00019 -0.00049 -0.00185
Cl25 0.00019 0.00031 -0.00112
Cl26 -0.00010 -0.00022 0.00072
Cl27 0.00050 0.00016 -0.00106
Cl28 -0.00001 0.00063 -0.00027
Cl29 -0.00947 -0.00226 0.00063
Cl30 -0.00350 0.03008 0.09641
Cl31 -0.00079 0.00020 -0.00124
Cl32 0.00044 -0.00109 -0.00119
Cl33 0.00121 -0.00065 -0.00030
Cl34 -0.00077 0.00048 -0.00058
Cl35 -0.00015 0.00128 -0.00018
Cl36 0.00049 -0.00048 -0.00145
Cl37 -0.00059 0.00247 -0.00093
Cl38 0.00017 -0.00159 0.00072
Cl39 0.00025 -0.00125 0.00020
Cl40 -0.00040 0.00139 0.00104
Cl41 -0.00259 -0.01112 -0.00300
Cl42 -0.00019 -0.00054 -0.00017

Cl31 moved by 0.01500 0.00004 0.00001
Al1 0.00861 -0.00037 0.00080
Al2 0.00029 -0.00021 -0.00057
Al3 0.00053 -0.00005 0.00013
Al4 -0.00165 0.00016 -0.00139
Al5 -0.00045 0.00047 -0.00129
Al6 -0.00082 -0.00039 0.00078
Al7 -0.00147 -0.00029 -0.00023
Al8 -0.00101 -0.00109 -0.00262
Al9 0.00071 0.00045 0.00034
Al10 0.00941 0.00007 0.00343
Bi1 0.00053 -0.00008 -0.00333
Bi2 -0.00087 -0.00197 -0.00290
Bi3 -0.00040 -0.00223 -0.00063
Bi4 0.00161 -0.00669 0.00428
Cl1 -0.00031 0.00036 -0.00056
Cl2 0.00043 -0.00077 0.00016
Cl3 0.00122 -0.00186 -0.00038
Cl4 -0.00124 0.00060 0.00046
Cl5 -0.00068 0.00031 0.00065
Cl6 0.00039 -0.00102 -0.00122
Cl7 -0.00065 0.00438 0.00016
Cl8 -0.00361 -0.00288 -0.00152
Cl9 -0.00011 -0.00035 -0.00042
Cl10 -0.00123 0.00045 0.00077
Cl11 -0.00065 0.00128 0.00007
Cl12 -0.00005 -0.00062 0.00052
Cl13 -0.00022 0.00061 -0.00001
Cl14 0.00099 -0.00137 0.00101
Cl15 0.00153 -0.00036 -0.00022
Cl16 -0.00144 -0.00040 0.00255
Cl17 -0.00105 0.00160 0.00119
Cl18 0.00120 -0.00087 0.00033
Cl19 0.00006 0.00057 0.00046
Cl20 -0.00022 -0.00018 -0.00040
Cl21 0.01006 -0.00189 -0.01207
Cl22 0.00792 0.00428 0.01190
Cl23 0.00836 0.01459 -0.00392
Cl24 0.00950 -0.00830 0.00459
Cl25 0.00014 0.00049 0.00019
Cl26 -0.00014 0.00014 -0.00104
Cl27 0.00040 -0.00079 -0.00041
Cl28 0.00060 0.00061 0.00064
Cl29 0.00024 0.00105 0.00018
Cl30 0.00107 -0.00038 -0.00115
Cl31 -0.04897 0.00211 -0.00036
Cl32 0.00048 -0.00052 -0.00104
Cl33 0.00159 -0.00085 -0.00023
Cl34 -0.00018 0.00098 -0.00049
Cl35 0.00056 0.00167 0.00073
Cl36 0.00147 -0.00062 -0.00120
Cl37 -0.00058 0.00062 0.00078
Cl38 0.00033 -0.00095 -0.00022
Cl39 0.00020 -0.00104 0.00024
Cl40 -0.00059 0.00126 0.00107
Cl41 -0.00266 0.00063 0.00161
Cl42 0.00080 -0.00036 -0.00023

Cl31 moved by -0.01500 -0.00004 -0.00001
Al1 -0.00731 0.00248 -0.00035
Al2 0.00129 -0.00025 -0.00070
Al3 0.00131 -0.00030 0.00014
Al4 -0.00150 -0.00067 -0.00070
Al5 -0.00028 0.00044 -0.00055
Al6 -0.00042 -0.00045 0.00082
Al7 -0.00064 0.00016 -0.00003
Al8 -0.00023 0.00126 0.00292
Al9 0.00043 0.00071 -0.00061
Al10 -0.00582 -0.00048 0.00129
Bi1 -0.00011 -0.00001 -0.00414
Bi2 -0.00075 -0.00098 0.00479
Bi3 -0.00027 0.00503 -0.00058
Bi4 0.00073 -0.00057 0.00338
Cl1 -0.00034 0.00033 -0.00061
Cl2 0.00043 -0.00054 -0.00106
Cl3 0.00269 -0.00119 -0.00035
Cl4 -0.00207 0.00046 0.00029
Cl5 -0.00084 0.00027 0.00067
Cl6 0.00079 -0.00095 -0.00091
Cl7 -0.00062 0.00322 0.00095
Cl8 0.00356 -0.00120 0.00030
Cl9 -0.00066 -0.00092 -0.00034
Cl10 -0.00144 0.00043 0.00087
Cl11 -0.00095 0.00129 0.00002
Cl12 -0.00068 -0.00059 -0.00015
Cl13 -0.00021 -0.00005 0.00030
Cl14 0.00094 -0.00118 -0.00213
Cl15 0.00057 -0.00097 -0.00063
Cl16 0.00073 0.00083 -0.00157
Cl17 -0.00088 0.00159 0.00109
Cl18 0.00085 -0.00087 0.00014
Cl19 0.00000 0.00068 0.00057
Cl20 0.00013 -0.00031 -0.00037
Cl21 -0.00913 0.00024 0.01195
Cl22 -0.01016 -0.00258 -0.01252
Cl23 -0.00911 -0.01243 0.00457
Cl24 -0.00886 0.00811 -0.00590
Cl25 0.00006 0.00040 -0.00006
Cl26 -0.00007 -0.00022 -0.00065
Cl27 0.00052 -0.00082 -0.00028
Cl28 0.00009 0.00058 0.00040
Cl29 -0.00087 0.00092 0.00026
Cl30 0.00237 -0.00048 -0.00091
Cl31 0.04712 -0.00087 0.00094
Cl32 0.00010 -0.00262 0.00054
Cl33 0.00076 -0.00007 -0.00052
Cl34 -0.00107 0.00013 -0.00076
Cl35 -0.00080 0.00078 -0.00032
Cl36 0.00004 -0.00019 -0.00009
Cl37 -0.00069 0.00115 0.00054
Cl38 0.00013 -0.00091 -0.00019
Cl39 0.00031 -0.00083 0.00011
Cl40 -0.00029 0.00124 0.00129
Cl41 0.00047 0.00223 -0.00089
Cl42 0.00063 -0.00046 -0.00025

Cl31 moved by 0.00379 0.01451 -0.00001
Al1 -0.00088 0.05338 -0.00836
Al2 0.00086 -0.00039 -0.00062
Al3 0.00066 -0.00179 -0.00038
Al4 -0.00181 -0.00022 -0.00143
Al5 -0.00042 0.00028 -0.00055
Al6 -0.00083 -0.00090 0.00034
Al7 -0.00082 0.00069 -0.00034
Al8 -0.00017 0.00163 0.00173
Al9 0.00051 0.00006 -0.00009
Al10 0.00470 0.02451 0.02719
Bi1 -0.00008 -0.00108 -0.00337
Bi2 -0.00086 -0.00086 0.00039
Bi3 -0.00199 -0.00545 -0.00014
Bi4 -0.00360 -0.00615 0.00605
Cl1 -0.00033 0.00048 -0.00035
Cl2 0.00045 -0.00059 -0.00092
Cl3 0.00215 -0.00025 -0.00114
Cl4 -0.00123 0.00105 0.00089
Cl5 -0.00071 0.00048 0.00064
Cl6 0.00065 -0.00087 -0.00113
Cl7 -0.00058 0.00487 0.00042
Cl8 -0.00158 0.02307 0.01582
Cl9 -0.00033 -0.00075 -0.00040
Cl10 -0.00138 0.00048 0.00081
Cl11 -0.00095 0.00226 -0.00007
Cl12 0.00013 -0.00031 0.00092
Cl13 -0.00017 0.00124 -0.00014
Cl14 0.00101 -0.00151 -0.00030
Cl15 0.00086 -0.00140 -0.00058
Cl16 -0.00157 0.00019 -0.00422
Cl17 -0.00083 0.00191 0.00099
Cl18 0.00094 -0.00084 0.00014
Cl19 0.00004 0.00072 0.00075
Cl20 -0.00010 -0.00046 -0.00008
Cl21 0.00235 -0.00359 -0.00246
Cl22 0.00283 0.00036 0.00407
Cl23 0.01400 0.01713 -0.00577
Cl24 -0.00576 0.00239 -0.00403
Cl25 -0.00003 0.00032 -0.00019
Cl26 0.00003 0.00032 -0.00164
Cl27 0.00052 -0.00080 -0.00043
Cl28 0.00024 0.00057 0.00068
Cl29 -0.00020 0.00080 0.00023
Cl30 0.00172 -0.00131 -0.00064
Cl31 -0.01117 -0.12116 -0.01052
Cl32 0.00059 0.00178 0.00024
Cl33 0.00061 0.00072 -0.00059
Cl34 0.00078 0.00122 -0.00069
Cl35 0.00030 0.00053 0.00042
Cl36 0.00057 -0.00036 -0.00037
Cl37 -0.00061 0.00065 0.00054
Cl38 0.00029 -0.00053 -0.00022
Cl39 0.00036 -0.00070 0.00007
Cl40 -0.00037 0.00132 0.00080
Cl41 -0.00046 0.00728 -0.01196
Cl42 0.00168 -0.00040 -0.00003

Cl31 moved by -0.00379 -0.01451 0.00001
Al1 0.00155 -0.04687 0.00714
Al2 0.00073 -0.00006 -0.00065
Al3 0.00120 0.00147 0.00064
Al4 -0.00134 -0.00031 -0.00064
Al5 -0.00030 0.00064 -0.00129
Al6 -0.00040 0.00004 0.00126
Al7 -0.00128 -0.00082 0.00008
Al8 -0.00109 -0.00148 -0.00142
Al9 0.00063 0.00110 -0.00017
Al10 -0.00119 -0.02483 -0.02166
Bi1 0.00050 0.00098 -0.00411
Bi2 -0.00077 -0.00209 0.00159
Bi3 0.00132 0.00826 -0.00107
Bi4 0.00595 -0.00115 0.00156
Cl1 -0.00032 0.00022 -0.00083
Cl2 0.00041 -0.00072 0.00003
Cl3 0.00175 -0.00280 0.00041
Cl4 -0.00208 0.00000 -0.00015
Cl5 -0.00081 0.00010 0.00067
Cl6 0.00054 -0.00110 -0.00100
Cl7 -0.00069 0.00274 0.00069
Cl8 0.00145 -0.02631 -0.01648
Cl9 -0.00045 -0.00053 -0.00036
Cl10 -0.00128 0.00040 0.00083
Cl11 -0.00066 0.00030 0.00017
Cl12 -0.00086 -0.00089 -0.00055
Cl13 -0.00026 -0.00068 0.00042
Cl14 0.00093 -0.00104 -0.00087
Cl15 0.00124 0.00008 -0.00027
Cl16 0.00087 0.00021 0.00523
Cl17 -0.00110 0.00128 0.00129
Cl18 0.00111 -0.00090 0.00033
Cl19 0.00002 0.00052 0.00028
Cl20 0.00000 -0.00003 -0.00069
Cl21 -0.00112 0.00189 0.00196
Cl22 -0.00529 0.00121 -0.00502
Cl23 -0.01450 -0.01492 0.00634
Cl24 0.00659 -0.00283 0.00282
Cl25 0.00023 0.00057 0.00031
Cl26 -0.00023 -0.00041 -0.00005
Cl27 0.00040 -0.00081 -0.00026
Cl28 0.00045 0.00062 0.00035
Cl29 -0.00043 0.00116 0.00021
Cl30 0.00173 0.00044 -0.00141
Cl31 0.00958 0.11758 0.01191
Cl32 -0.00001 -0.00500 -0.00080
Cl33 0.00174 -0.00164 -0.00016
Cl34 -0.00207 -0.00011 -0.00054
Cl35 -0.00053 0.00194 -0.00001
Cl36 0.00092 -0.00044 -0.00090
Cl37 -0.00066 0.00114 0.00079
Cl38 0.00017 -0.00133 -0.00018
Cl39 0.00015 -0.00116 0.00028
Cl40 -0.00051 0.00118 0.00156
Cl41 -0.00166 -0.00441 0.01283
Cl42 -0.00025 -0.00042 -0.00044

Cl31 moved by 0.00019 0.00088 0.01497
Al1 0.00123 0.00764 0.01338
Al2 0.00048 -0.00102 -0.00108
Al3 0.00129 -0.00014 0.00183
Al4 -0.00157 0.00002 -0.00357
Al5 -0.00067 0.00121 -0.00339
Al6 -0.00044 -0.00059 0.00287
Al7 -0.00168 -0.00084 0.00061
Al8 -0.00596 0.00024 -0.00216
Al9 0.00033 0.00042 -0.00203
Al10 0.00352 0.01588 0.05359
Bi1 0.00044 0.00105 -0.00649
Bi2 -0.00192 -0.00196 -0.00526
Bi3 0.00016 0.00484 0.00090
Bi4 0.00510 0.00142 0.00406
Cl1 -0.00033 0.00064 -0.00118
Cl2 0.00087 -0.00138 0.00062
Cl3 0.00182 -0.00248 -0.00122
Cl4 -0.00203 0.00012 -0.00047
Cl5 -0.00089 0.00029 0.00104
Cl6 0.00093 -0.00071 -0.00015
Cl7 -0.00066 0.00278 0.00198
Cl8 -0.00088 0.01613 0.00077
Cl9 -0.00006 -0.00023 -0.00032
Cl10 -0.00125 0.00052 0.00148
Cl11 -0.00096 0.00126 -0.00025
Cl12 -0.00061 -0.00087 -0.00104
Cl13 -0.00017 0.00009 0.00037
Cl14 0.00098 -0.00149 0.00192
Cl15 0.00141 -0.00053 -0.00033
Cl16 0.00515 -0.00795 0.01794
Cl17 -0.00129 0.00069 0.00184
Cl18 0.00129 -0.00077 0.00102
Cl19 0.00004 0.00100 0.00001
Cl20 -0.00001 0.00008 -0.00132
Cl21 -0.01317 -0.00040 0.01123
Cl22 0.01038 0.00421 0.01110
Cl23 -0.00681 -0.00756 0.00051
Cl24 0.00569 -0.00432 -0.00028
Cl25 0.00068 0.00016 0.00162
Cl26 -0.00015 -0.00075 0.00010
Cl27 0.00026 -0.00079 -0.00009
Cl28 0.00050 0.00088 0.00143
Cl29 -0.00012 0.00154 0.00047
Cl30 0.00212 0.00011 0.00044
Cl31 -0.00201 -0.01935 -0.11896
Cl32 0.00018 -0.00096 0.00140
Cl33 0.00118 -0.00061 -0.00062
Cl34 -0.00084 0.00017 -0.00169
Cl35 0.00172 0.00187 0.00056
Cl36 -0.00030 -0.00021 0.00067
Cl37 -0.00060 0.00050 0.00178
Cl38 0.00019 -0.00097 -0.00035
Cl39 0.00012 -0.00118 0.00051
Cl40 -0.00040 0.00141 0.00197
Cl41 -0.00189 -0.00839 0.01342
Cl42 -0.00037 -0.00072 -0.00120

Cl31 moved by -0.00019 -0.00088 -0.01497
Al1 -0.00002 -0.00489 -0.01301
Al2 0.00110 0.00055 -0.00018
Al3 0.00055 -0.00020 -0.00154
Al4 -0.00158 -0.00054 0.00148
Al5 -0.00005 -0.00030 0.00155
Al6 -0.00080 -0.00025 -0.00126
Al7 -0.00042 0.00070 -0.00087
Al8 0.00477 -0.00008 0.00241
Al9 0.00080 0.00074 0.00172
Al10 0.00035 -0.01440 -0.04329
Bi1 -0.00002 -0.00116 -0.00099
Bi2 0.00029 -0.00099 0.00715
Bi3 -0.00084 -0.00201 -0.00209
Bi4 -0.00274 -0.00865 0.00361
Cl1 -0.00032 0.00005 0.00001
Cl2 -0.00001 0.00008 -0.00150
Cl3 0.00209 -0.00056 0.00049
Cl4 -0.00128 0.00093 0.00121
Cl5 -0.00064 0.00028 0.00028
Cl6 0.00027 -0.00125 -0.00197
Cl7 -0.00061 0.00482 -0.00087
Cl8 0.00081 -0.01988 -0.00199
Cl9 -0.00071 -0.00103 -0.00044
Cl10 -0.00141 0.00037 0.00015
Cl11 -0.00064 0.00131 0.00034
Cl12 -0.00012 -0.00034 0.00140
Cl13 -0.00026 0.00047 -0.00008
Cl14 0.00095 -0.00106 -0.00306
Cl15 0.00069 -0.00079 -0.00052
Cl16 -0.00599 0.00865 -0.01749
Cl17 -0.00064 0.00250 0.00044
Cl18 0.00076 -0.00097 -0.00055
Cl19 0.00002 0.00025 0.00101
Cl20 -0.00009 -0.00057 0.00055
Cl21 0.01396 -0.00126 -0.01144
Cl22 -0.01257 -0.00252 -0.01184
Cl23 0.00587 0.00937 0.00030
Cl24 -0.00478 0.00386 -0.00085
Cl25 -0.00048 0.00073 -0.00150
Cl26 -0.00006 0.00066 -0.00180
Cl27 0.00066 -0.00083 -0.00059
Cl28 0.00020 0.00031 -0.00039
Cl29 -0.00051 0.00043 -0.00002
Cl30 0.00132 -0.00097 -0.00249
Cl31 0.00005 0.01835 0.11414
Cl32 0.00039 -0.00223 -0.00189
Cl33 0.00115 -0.00029 -0.00014
Cl34 -0.00039 0.00095 0.00043
Cl35 -0.00197 0.00058 -0.00016
Cl36 0.00182 -0.00060 -0.00196
Cl37 -0.00067 0.00128 -0.00045
Cl38 0.00027 -0.00089 -0.00007
Cl39 0.00040 -0.00069 -0.00016
Cl40 -0.00047 0.00109 0.00040
Cl41 -0.00026 0.01097 -0.01234
Cl42 0.00179 -0.00010 0.00072

Cl32 moved by 0.01500 0.00004 0.00001
Al1 -0.00085 0.00110 0.00010
Al2 0.00068 -0.00027 -0.00047
Al3 0.00109 -0.00022 -0.00026
Al4 -0.00216 -0.00350 -0.00037
Al5 -0.00082 0.00044 -0.00072
Al6 -0.00125 -0.00042 0.00044
Al7 -0.00177 -0.00010 -0.00063
Al8 -0.00072 0.00024 0.00007
Al9 0.00877 0.00221 0.00268
Al10 0.00196 -0.00017 0.00267
Bi1 0.00026 -0.00185 -0.00752
Bi2 -0.00074 -0.00212 0.00167
Bi3 0.00482 0.00886 -0.00383
Bi4 0.00129 -0.00287 0.00365
Cl1 -0.00048 0.00031 -0.00038
Cl2 0.00046 -0.00070 -0.00051
Cl3 0.00045 -0.00207 -0.00055
Cl4 -0.00279 -0.00237 0.00170
Cl5 0.00995 -0.00038 -0.01128
Cl6 0.01165 0.00387 0.01518
Cl7 -0.00055 0.00369 0.00236
Cl8 0.00004 -0.00181 -0.00070
Cl9 -0.00035 -0.00039 -0.00042
Cl10 -0.00122 0.00044 0.00078
Cl11 -0.00076 0.00125 -0.00003
Cl12 -0.00062 -0.00125 -0.00036
Cl13 -0.00213 -0.00166 -0.00011
Cl14 0.00102 -0.00113 -0.00077
Cl15 0.00133 -0.00059 -0.00039
Cl16 -0.00012 0.00031 0.00064
Cl17 -0.00066 0.00194 0.00095
Cl18 0.00111 -0.00085 0.00012
Cl19 0.00001 0.00065 0.00063
Cl20 0.00001 -0.00025 -0.00020
Cl21 0.00048 -0.00106 -0.00017
Cl22 -0.00130 0.00077 -0.00066
Cl23 0.00123 0.00440 0.00056
Cl24 0.00057 -0.00022 -0.00053
Cl25 0.00018 0.00050 0.00003
Cl26 -0.00008 -0.00016 -0.00070
Cl27 -0.00094 0.00057 -0.00220
Cl28 0.00078 0.00087 0.00064
Cl29 -0.00028 0.00098 0.00020
Cl30 0.00161 -0.00045 -0.00117
Cl31 -0.00073 0.00085 0.00012
Cl32 -0.03551 -0.01138 0.00024
Cl33 0.00233 -0.00036 0.00080
Cl34 0.00095 0.00026 -0.00171
Cl35 0.00104 0.00039 0.00051
Cl36 0.00379 0.00214 -0.00091
Cl37 -0.00062 0.00145 -0.00002
Cl38 0.00022 -0.00090 -0.00027
Cl39 0.00081 -0.00085 0.00014
Cl40 -0.00126 0.00097 0.00085
Cl41 -0.00119 0.00134 0.00037
Cl42 0.00099 -0.00045 -0.00026

Cl32 moved by -0.01500 -0.00004 -0.00001
Al1 0.00203 0.00129 0.00038
Al2 0.00090 -0.00020 -0.00080
Al3 0.00075 -0.00013 0.00053
Al4 -0.00097 0.00298 -0.00173
Al5 0.00010 0.00048 -0.00112
Al6 0.00002 -0.00043 0.00118
Al7 -0.00033 -0.00002 0.00038
Al8 -0.00052 -0.00006 0.00023
Al9 -0.00762 -0.00092 -0.00272
Al10 0.00165 -0.00004 0.00233
Bi1 0.00015 0.00176 0.00005
Bi2 -0.00090 -0.00083 0.00023
Bi3 -0.00541 -0.00573 0.00258
Bi4 0.00105 -0.00438 0.00400
Cl1 -0.00017 0.00038 -0.00080
Cl2 0.00040 -0.00061 -0.00038
Cl3 0.00349 -0.00099 -0.00016
Cl4 -0.00048 0.00336 -0.00092
Cl5 -0.01127 0.00090 0.01231
Cl6 -0.01064 -0.00593 -0.01764
Cl7 -0.00073 0.00391 -0.00126
Cl8 -0.00010 -0.00206 -0.00043
Cl9 -0.00042 -0.00088 -0.00034
Cl10 -0.00144 0.00044 0.00086
Cl11 -0.00084 0.00132 0.00012
Cl12 -0.00012 0.00002 0.00072
Cl13 0.00170 0.00232 0.00042
Cl14 0.00092 -0.00143 -0.00038
Cl15 0.00076 -0.00073 -0.00046
Cl16 -0.00060 0.00012 0.00029
Cl17 -0.00127 0.00125 0.00134
Cl18 0.00094 -0.00089 0.00036
Cl19 0.00004 0.00060 0.00039
Cl20 -0.00010 -0.00025 -0.00058
Cl21 0.00060 -0.00066 -0.00022
Cl22 -0.00110 0.00086 -0.00021
Cl23 -0.00207 -0.00241 0.00018
Cl24 0.00027 -0.00020 -0.00070
Cl25 0.00002 0.00039 0.00010
Cl26 -0.00012 0.00007 -0.00099
Cl27 0.00183 -0.00224 0.00158
Cl28 -0.00009 0.00031 0.00040
Cl29 -0.00035 0.00098 0.00024
Cl30 0.00184 -0.00041 -0.00086
Cl31 -0.00111 0.00031 0.00036
Cl32 0.03589 0.00774 -0.00048
Cl33 0.00003 -0.00053 -0.00152
Cl34 -0.00224 0.00087 0.00050
Cl35 -0.00131 0.00211 -0.00010
Cl36 -0.00222 -0.00285 -0.00038
Cl37 -0.00065 0.00033 0.00135
Cl38 0.00024 -0.00095 -0.00014
Cl39 -0.00030 -0.00102 0.00021
Cl40 0.00039 0.00154 0.00154
Cl41 -0.00098 0.00148 0.00038
Cl42 0.00044 -0.00037 -0.00022

Cl32 moved by 0.00379 0.01451 -0.00001
Al1 -0.00649 -0.00111 0.00094
Al2 0.00071 -0.00041 -0.00003
Al3 0.00235 0.00172 0.00147
Al4 -0.00580 -0.00174 0.00013
Al5 -0.00026 0.00042 -0.00101
Al6 -0.00044 -0.00003 0.00058
Al7 -0.00148 -0.00037 -0.00095
Al8 -0.00125 -0.00175 -0.00022
Al9 0.00257 0.02336 0.02595
Al10 0.00155 -0.00106 0.00308
Bi1 0.00031 0.00043 -0.00387
Bi2 -0.00102 -0.00260 0.00278
Bi3 0.00632 0.05239 -0.01613
Bi4 0.00077 -0.00384 0.00329
Cl1 -0.00041 0.00011 -0.00025
Cl2 0.00051 -0.00051 -0.00008
Cl3 0.00533 -0.00218 0.00085
Cl4 -0.00622 -0.00006 -0.00115
Cl5 0.00150 -0.00200 -0.00128
Cl6 0.00572 -0.00173 0.00558
Cl7 -0.00060 0.00364 0.00039
Cl8 0.00046 -0.00099 -0.00150
Cl9 -0.00022 -0.00027 -0.00049
Cl10 -0.00145 0.00046 0.00067
Cl11 -0.00113 0.00045 -0.00002
Cl12 -0.00228 -0.00419 -0.00285
Cl13 -0.00045 0.01046 0.00684
Cl14 0.00141 -0.00033 -0.00132
Cl15 0.00090 0.00059 -0.00053
Cl16 0.00083 0.00056 0.00143
Cl17 -0.00086 0.00144 0.00116
Cl18 0.00094 -0.00083 0.00025
Cl19 -0.00008 0.00066 -0.00011
Cl20 -0.00006 0.00009 -0.00001
Cl21 0.00069 -0.00060 -0.00034
Cl22 -0.00124 0.00083 -0.00111
Cl23 0.00583 0.01751 0.00114
Cl24 0.00073 0.00025 -0.00026
Cl25 0.00019 0.00090 0.00013
Cl26 -0.00012 -0.00020 -0.00072
Cl27 0.00339 0.00566 -0.01359
Cl28 0.00050 0.00057 0.00032
Cl29 -0.00020 0.00124 0.00010
Cl30 0.00172 -0.00040 -0.00152
Cl31 0.00013 0.00380 0.00066
Cl32 -0.01767 -0.10493 -0.00820
Cl33 0.00192 -0.00138 0.00018
Cl34 -0.00092 0.00064 -0.00049
Cl35 -0.00141 0.00249 0.00002
Cl36 0.00555 0.00229 -0.00076
Cl37 -0.00018 0.00132 -0.00028
Cl38 -0.00001 -0.00106 -0.00055
Cl39 0.00029 -0.00120 0.00019
Cl40 -0.00073 0.00039 0.00124
Cl41 -0.00094 0.00147 0.00024
Cl42 0.00079 -0.00038 -0.00001

Cl32 moved by -0.00379 -0.01451 0.00001
Al1 0.00780 0.00349 -0.00046
Al2 0.00087 -0.00006 -0.00125
Al3 -0.00052 -0.00206 -0.00119
Al4 0.00267 0.00131 -0.00221
Al5 -0.00047 0.00047 -0.00083
Al6 -0.00081 -0.00080 0.00103
Al7 -0.00064 0.00027 0.00071
Al8 0.00003 0.00191 0.00054
Al9 -0.00133 -0.02205 -0.02683
Al10 0.00208 0.00087 0.00188
Bi1 0.00010 -0.00057 -0.00373
Bi2 -0.00062 -0.00034 -0.00090
Bi3 -0.00734 -0.05282 0.01642
Bi4 0.00158 -0.00338 0.00433
Cl1 -0.00024 0.00057 -0.00094
Cl2 0.00035 -0.00079 -0.00082
Cl3 -0.00144 -0.00083 -0.00160
Cl4 0.00298 0.00112 0.00189
Cl5 -0.00317 0.00254 0.00273
Cl6 -0.00444 -0.00013 -0.00761
Cl7 -0.00067 0.00396 0.00078
Cl8 -0.00052 -0.00288 0.00039
Cl9 -0.00055 -0.00100 -0.00027
Cl10 -0.00121 0.00042 0.00098
Cl11 -0.00047 0.00212 0.00012
Cl12 0.00158 0.00304 0.00326
Cl13 0.00006 -0.01019 -0.00679
Cl14 0.00052 -0.00223 0.00017
Cl15 0.00121 -0.00190 -0.00033
Cl16 -0.00157 -0.00014 -0.00050
Cl17 -0.00106 0.00176 0.00111
Cl18 0.00111 -0.00091 0.00023
Cl19 0.00013 0.00059 0.00114
Cl20 -0.00003 -0.00060 -0.00076
Cl21 0.00039 -0.00114 -0.00005
Cl22 -0.00115 0.00080 0.00025
Cl23 -0.00679 -0.01590 -0.00042
Cl24 0.00010 -0.00066 -0.00096
Cl25 0.00002 0.00000 -0.00002
Cl26 -0.00009 0.00011 -0.00096
Cl27 -0.00249 -0.00729 0.01275
Cl28 0.00019 0.00060 0.00069
Cl29 -0.00043 0.00072 0.00035
Cl30 0.00174 -0.00047 -0.00051
Cl31 -0.00199 -0.00259 -0.00010
Cl32 0.01834 0.10511 0.00703
Cl33 0.00042 0.00047 -0.00094
Cl34 -0.00030 0.00048 -0.00077
Cl35 0.00116 -0.00004 0.00040
Cl36 -0.00390 -0.00301 -0.00056
Cl37 -0.00109 0.00044 0.00163
Cl38 0.00047 -0.00080 0.00014
Cl39 0.00023 -0.00065 0.00016
Cl40 -0.00014 0.00212 0.00115
Cl41 -0.00124 0.00135 0.00051
Cl42 0.00064 -0.00044 -0.00047

Cl32 moved by 0.00019 0.00088 0.01497
Al1 0.00520 0.00160 0.00080
Al2 0.00074 0.00002 -0.00265
Al3 -0.00085 0.00033 -0.00268
Al4 0.00262 0.00391 -0.00047
Al5 -0.00076 -0.00063 -0.00077
Al6 -0.00089 -0.00086 0.00171
Al7 -0.00075 0.00020 0.00200
Al8 -0.00010 -0.00001 0.00183
Al9 -0.00087 0.01140 0.03974
Al10 0.00184 0.00007 -0.00004
Bi1 -0.00081 -0.00240 -0.01109
Bi2 -0.00080 -0.00022 -0.00224
Bi3 0.00057 0.00531 0.01332
Bi4 0.00104 -0.00304 -0.00033
Cl1 -0.00026 0.00050 -0.00164
Cl2 0.00043 -0.00029 -0.00120
Cl3 -0.00078 -0.00148 -0.00092
Cl4 0.00130 -0.00026 0.00119
Cl5 -0.01347 0.00061 0.01024
Cl6 0.01748 0.00510 0.01575
Cl7 -0.00053 0.00343 0.00388
Cl8 -0.00035 -0.00193 0.00052
Cl9 -0.00068 -0.00113 0.00001
Cl10 -0.00112 0.00060 0.00149
Cl11 -0.00054 0.00118 0.00028
Cl12 0.00016 -0.00136 0.00100
Cl13 0.00016 0.01416 -0.00069
Cl14 0.00029 -0.00203 0.00028
Cl15 0.00105 -0.00078 -0.00071
Cl16 -0.00122 -0.00012 -0.00066
Cl17 -0.00058 0.00214 0.00101
Cl18 0.00103 -0.00075 0.00065
Cl19 0.00021 0.00034 0.00154
Cl20 -0.00012 -0.00015 -0.00100
Cl21 0.00024 -0.00130 0.00022
Cl22 -0.00083 0.00098 0.00081
Cl23 -0.00444 -0.01057 0.00003
Cl24 0.00007 -0.00048 -0.00125
Cl25 0.00010 0.00046 -0.00041
Cl26 -0.00013 -0.00042 0.00103
Cl27 -0.00318 -0.01184 0.01458
Cl28 -0.00009 -0.00004 -0.00034
Cl29 -0.00041 0.00085 0.00050
Cl30 0.00187 -0.00029 -0.00012
Cl31 -0.00165 0.00154 0.00188
Cl32 -0.00033 -0.01524 -0.09452
Cl33 0.00367 -0.00018 0.00084
Cl34 -0.00285 0.00135 0.00165
Cl35 0.00001 0.00092 0.00006
Cl36 -0.00023 -0.00153 -0.00235
Cl37 -0.00103 0.00009 0.00210
Cl38 0.00035 -0.00113 0.00088
Cl39 0.00056 -0.00019 0.00036
Cl40 -0.00017 0.00213 0.00253
Cl41 -0.00113 0.00138 0.00061
Cl42 0.00094 -0.00001 0.00075

Cl32 moved by -0.00019 -0.00088 -0.01497
Al1 -0.00401 0.00080 -0.00032
Al2 0.00084 -0.00048 0.00138
Al3 0.00268 -0.00067 0.00298
Al4 -0.00577 -0.00443 -0.00164
Al5 0.00004 0.00156 -0.00108
Al6 -0.00035 0.00002 -0.00009
Al7 -0.00135 -0.00034 -0.00224
Al8 -0.00114 0.00019 -0.00153
Al9 0.00221 -0.01188 -0.04522
Al10 0.00178 -0.00027 0.00506
Bi1 0.00122 0.00231 0.00363
Bi2 -0.00084 -0.00273 0.00415
Bi3 -0.00124 -0.00253 -0.01450
Bi4 0.00130 -0.00422 0.00798
Cl1 -0.00039 0.00020 0.00046
Cl2 0.00043 -0.00102 0.00032
Cl3 0.00471 -0.00156 0.00020
Cl4 -0.00462 0.00130 -0.00046
Cl5 0.01219 -0.00008 -0.00904
Cl6 -0.01664 -0.00716 -0.01810
Cl7 -0.00074 0.00417 -0.00277
Cl8 0.00029 -0.00195 -0.00165
Cl9 -0.00009 -0.00015 -0.00076
Cl10 -0.00155 0.00028 0.00015
Cl11 -0.00106 0.00138 -0.00019
Cl12 -0.00090 0.00005 -0.00061
Cl13 -0.00057 -0.01371 0.00096
Cl14 0.00165 -0.00052 -0.00143
Cl15 0.00104 -0.00054 -0.00015
Cl16 0.00050 0.00055 0.00160
Cl17 -0.00135 0.00104 0.00128
Cl18 0.00102 -0.00099 -0.00017
Cl19 -0.00015 0.00090 -0.00052
Cl20 0.00002 -0.00034 0.00022
Cl21 0.00085 -0.00043 -0.00061
Cl22 -0.00158 0.00064 -0.00170
Cl23 0.00360 0.01253 0.00074
Cl24 0.00077 0.00007 0.00003
Cl25 0.00010 0.00042 0.00054
Cl26 -0.00007 0.00033 -0.00271
Cl27 0.00416 0.01052 -0.01563
Cl28 0.00078 0.00123 0.00138
Cl29 -0.00022 0.00112 -0.00006
Cl30 0.00158 -0.00058 -0.00192
Cl31 -0.00020 -0.00034 -0.00139
Cl32 0.00076 0.01370 0.09977
Cl33 -0.00128 -0.00072 -0.00156
Cl34 0.00156 -0.00022 -0.00289
Cl35 -0.00023 0.00153 0.00036
Cl36 0.00170 0.00072 0.00111
Cl37 -0.00024 0.00169 -0.00076
Cl38 0.00011 -0.00073 -0.00129
Cl39 -0.00005 -0.00168 -0.00001
Cl40 -0.00070 0.00037 -0.00016
Cl41 -0.00104 0.00144 0.00013
Cl42 0.00049 -0.00081 -0.00123

Cl33 moved by 0.01500 0.00004 0.00001
Al1 -0.00032 0.00173 0.00025
Al2 0.00127 -0.00193 -0.00031
Al3 0.01641 -0.01577 0.00454
Al4 -0.00082 -0.00015 -0.00091
Al5 -0.00010 0.00034 -0.00085
Al6 0.06073 -0.00382 -0.00291
Al7 -0.00018 -0.00279 0.00265
Al8 -0.00094 -0.00060 0.00048
Al9 0.00055 0.00096 -0.00171
Al10 0.00118 0.00104 0.00242
Bi1 -0.00024 0.00050 -0.00431
Bi2 -0.00039 -0.00219 0.00141
Bi3 -0.00407 -0.00133 -0.00582
Bi4 -0.00658 -0.00385 0.00276
Cl1 0.00669 0.00113 -0.01022
Cl2 0.00047 -0.00056 -0.00045
Cl3 0.00320 -0.00126 -0.00036
Cl4 -0.00232 0.00456 0.00277
Cl5 -0.00113 0.00005 0.00078
Cl6 0.00131 -0.00094 -0.00064
Cl7 -0.00046 0.00333 0.00080
Cl8 0.00022 -0.00229 -0.00067
Cl9 -0.00041 -0.00017 -0.00049
Cl10 -0.00170 0.00069 0.00077
Cl11 0.01565 -0.02226 0.00527
Cl12 0.01502 0.01297 -0.00194
Cl13 -0.00039 0.00025 0.00154
Cl14 0.00088 -0.00117 -0.00072
Cl15 0.00105 -0.00011 -0.00089
Cl16 -0.00004 0.00028 0.00055
Cl17 -0.00095 0.00146 0.00117
Cl18 0.00075 -0.00068 -0.00005
Cl19 -0.00088 0.00099 0.00052
Cl20 0.00480 0.00696 -0.00396
Cl21 0.00125 -0.00084 -0.00016
Cl22 -0.00113 0.00074 -0.00067
Cl23 0.00016 0.00164 0.00038
Cl24 0.00073 -0.00015 -0.00069
Cl25 0.00011 0.00059 -0.00006
Cl26 0.00029 -0.00031 -0.00018
Cl27 0.00035 -0.00100 -0.00018
Cl28 -0.00021 0.00093 -0.00011
Cl29 -0.00050 0.00131 0.00018
Cl30 0.00174 -0.00059 -0.00105
Cl31 -0.00051 -0.00010 0.00029
Cl32 0.00142 -0.00110 0.00216
Cl33 -0.13393 0.01401 -0.00029
Cl34 0.00139 0.00067 -0.00024
Cl35 0.00035 0.00181 -0.00012
Cl36 -0.00013 -0.00015 -0.00090
Cl37 -0.00076 0.00107 0.00055
Cl38 -0.00077 0.00100 -0.00180
Cl39 0.00026 -0.00103 0.00016
Cl40 -0.00021 0.00115 0.00129
Cl41 0.00491 0.00024 -0.00227
Cl42 0.01694 0.00475 0.01223

Cl33 moved by -0.01500 -0.00004 -0.00001
Al1 0.00155 0.00066 0.00022
Al2 0.00031 0.00140 -0.00095
Al3 -0.01468 0.01544 -0.00429
Al4 -0.00232 -0.00036 -0.00116
Al5 -0.00061 0.00058 -0.00098
Al6 -0.05600 0.00327 0.00393
Al7 -0.00193 0.00265 -0.00290
Al8 -0.00029 0.00076 -0.00018
Al9 0.00058 0.00022 0.00143
Al10 0.00244 -0.00125 0.00259
Bi1 0.00067 -0.00059 -0.00318
Bi2 -0.00125 -0.00077 0.00049
Bi3 0.00332 0.00413 0.00463
Bi4 0.00893 -0.00338 0.00491
Cl1 -0.00724 -0.00046 0.00888
Cl2 0.00040 -0.00075 -0.00044
Cl3 0.00071 -0.00177 -0.00037
Cl4 -0.00092 -0.00339 -0.00195
Cl5 -0.00039 0.00052 0.00053
Cl6 -0.00012 -0.00103 -0.00149
Cl7 -0.00081 0.00427 0.00032
Cl8 -0.00028 -0.00159 -0.00046
Cl9 -0.00035 -0.00109 -0.00027
Cl10 -0.00097 0.00019 0.00086
Cl11 -0.01701 0.02432 -0.00507
Cl12 -0.01599 -0.01450 0.00243
Cl13 -0.00004 0.00031 -0.00125
Cl14 0.00106 -0.00138 -0.00043
Cl15 0.00104 -0.00120 0.00004
Cl16 -0.00069 0.00015 0.00039
Cl17 -0.00098 0.00173 0.00111
Cl18 0.00130 -0.00106 0.00051
Cl19 0.00094 0.00027 0.00050
Cl20 -0.00484 -0.00735 0.00315
Cl21 -0.00017 -0.00089 -0.00023
Cl22 -0.00127 0.00089 -0.00020
Cl23 -0.00102 0.00026 0.00036
Cl24 0.00010 -0.00027 -0.00053
Cl25 0.00009 0.00030 0.00018
Cl26 -0.00049 0.00022 -0.00150
Cl27 0.00057 -0.00061 -0.00051
Cl28 0.00090 0.00026 0.00114
Cl29 -0.00013 0.00066 0.00026
Cl30 0.00171 -0.00027 -0.00098
Cl31 -0.00135 0.00128 0.00019
Cl32 -0.00088 -0.00206 -0.00272
Cl33 0.13013 -0.01485 -0.00021
Cl34 -0.00264 0.00044 -0.00102
Cl35 -0.00057 0.00065 0.00054
Cl36 0.00162 -0.00066 -0.00036
Cl37 -0.00051 0.00071 0.00078
Cl38 0.00123 -0.00276 0.00128
Cl39 0.00025 -0.00083 0.00019
Cl40 -0.00067 0.00136 0.00107
Cl41 -0.00718 0.00264 0.00312
Cl42 -0.01526 -0.00545 -0.01243

Cl33 moved by 0.00379 0.01451 -0.00001
Al1 0.00023 -0.00039 0.00018
Al2 0.00054 -0.00343 0.00093
Al3 0.00072 0.04128 -0.01084
Al4 -0.00105 0.00047 0.00038
Al5 0.00014 0.00029 -0.00038
Al6 0.00005 0.01341 -0.00195
Al7 -0.00183 -0.00072 0.00537
Al8 -0.00124 -0.00123 0.00033
Al9 0.00070 0.00175 -0.00052
Al10 0.00238 -0.00141 0.00262
Bi1 0.00007 0.00099 -0.00372
Bi2 -0.00126 -0.00289 0.00023
Bi3 -0.00539 0.00119 -0.00494
Bi4 -0.00370 -0.00245 0.00362
Cl1 0.00191 -0.00167 -0.00369
Cl2 0.00047 -0.00037 -0.00042
Cl3 0.00299 -0.00071 -0.00021
Cl4 0.00247 0.01489 0.00911
Cl5 -0.00110 -0.00019 0.00065
Cl6 0.00084 -0.00120 -0.00114
Cl7 -0.00056 0.00278 0.00039
Cl8 -0.00004 -0.00099 -0.00072
Cl9 0.00017 0.00026 -0.00059
Cl10 -0.00176 0.00066 0.00033
Cl11 -0.01942 0.00908 -0.00174
Cl12 0.01382 0.00877 -0.00164
Cl13 -0.00023 -0.00016 0.00146
Cl14 0.00089 -0.00098 -0.00082
Cl15 0.00143 0.00051 -0.00125
Cl16 -0.00023 0.00048 0.00059
Cl17 -0.00112 0.00145 0.00115
Cl18 0.00080 -0.00050 -0.00044
Cl19 -0.00008 0.00198 -0.00047
Cl20 0.01136 0.01103 -0.00755
Cl21 0.00087 -0.00071 -0.00020
Cl22 -0.00158 0.00264 0.00083
Cl23 0.00004 0.00162 0.00040
Cl24 0.00066 0.00011 -0.00042
Cl25 0.00011 0.00081 -0.00024
Cl26 0.00017 -0.00047 -0.00022
Cl27 0.00022 -0.00108 -0.00035
Cl28 0.00033 0.00060 0.00002
Cl29 -0.00010 0.00170 -0.00004
Cl30 0.00171 -0.00030 -0.00084
Cl31 -0.00120 0.00168 0.00003
Cl32 0.00066 -0.00239 0.00068
Cl33 -0.01815 -0.10467 0.01603
Cl34 0.00019 -0.00051 -0.00064
Cl35 0.00065 0.00176 -0.00040
Cl36 0.00041 -0.00030 -0.00265
Cl37 -0.00072 0.00107 0.00051
Cl38 0.00020 0.00397 -0.00689
Cl39 0.00013 -0.00114 0.00014
Cl40 -0.00035 0.00105 0.00119
Cl41 -0.00018 0.00179 0.00069
Cl42 0.01294 0.00077 0.00806

Cl33 moved by -0.00379 -0.01451 0.00001
Al1 0.00100 0.00280 0.00028
Al2 0.00104 0.00296 -0.00219
Al3 0.00109 -0.04622 0.01280
Al4 -0.00210 -0.00097 -0.00247
Al5 -0.00087 0.00062 -0.00146
Al6 -0.00094 -0.01427 0.00354
Al7 -0.00027 0.00066 -0.00559
Al8 -0.00001 0.00140 -0.00003
Al9 0.00043 -0.00059 0.00023
Al10 0.00125 0.00122 0.00239
Bi1 0.00035 -0.00109 -0.00377
Bi2 -0.00039 -0.00006 0.00166
Bi3 0.00473 0.00157 0.00376
Bi4 0.00606 -0.00480 0.00404
Cl1 -0.00265 0.00232 0.00262
Cl2 0.00040 -0.00094 -0.00048
Cl3 0.00092 -0.00232 -0.00053
Cl4 -0.00584 -0.01425 -0.00863
Cl5 -0.00042 0.00076 0.00066
Cl6 0.00035 -0.00076 -0.00098
Cl7 -0.00071 0.00482 0.00073
Cl8 -0.00002 -0.00288 -0.00040
Cl9 -0.00094 -0.00153 -0.00017
Cl10 -0.00091 0.00022 0.00131
Cl11 0.01797 -0.00643 0.00184
Cl12 -0.01488 -0.01017 0.00211
Cl13 -0.00020 0.00073 -0.00117
Cl14 0.00104 -0.00158 -0.00033
Cl15 0.00067 -0.00184 0.00040
Cl16 -0.00050 -0.00006 0.00035
Cl17 -0.00081 0.00174 0.00113
Cl18 0.00125 -0.00124 0.00091
Cl19 0.00015 -0.00073 0.00149
Cl20 -0.01112 -0.01124 0.00661
Cl21 0.00022 -0.00102 -0.00020
Cl22 -0.00083 -0.00093 -0.00166
Cl23 -0.00091 0.00028 0.00035
Cl24 0.00018 -0.00053 -0.00080
Cl25 0.00009 0.00008 0.00036
Cl26 -0.00037 0.00038 -0.00147
Cl27 0.00070 -0.00054 -0.00034
Cl28 0.00037 0.00058 0.00102
Cl29 -0.00053 0.00026 0.00049
Cl30 0.00175 -0.00057 -0.00119
Cl31 -0.00066 -0.00053 0.00046
Cl32 -0.00008 -0.00074 -0.00118
Cl33 0.02006 0.10860 -0.01834
Cl34 -0.00144 0.00162 -0.00062
Cl35 -0.00087 0.00069 0.00082
Cl36 0.00108 -0.00050 0.00136
Cl37 -0.00056 0.00070 0.00082
Cl38 0.00028 -0.00583 0.00654
Cl39 0.00039 -0.00072 0.00021
Cl40 -0.00053 0.00146 0.00118
Cl41 -0.00197 0.00102 0.00003
Cl42 -0.01148 -0.00164 -0.00851

Cl33 moved by 0.00019 0.00088 0.01497
Al1 0.00066 0.00124 0.00071
Al2 0.00096 0.00342 -0.00093
Al3 0.00175 -0.00895 0.01202
Al4 -0.00205 -0.00030 -0.00224
Al5 -0.00082 0.00066 -0.00199
Al6 0.00127 -0.00198 0.00958
Al7 -0.00123 0.00259 -0.00196
Al8 -0.00028 0.00059 -0.00033
Al9 0.00048 0.00040 -0.00076
Al10 0.00125 -0.00037 0.00317
Bi1 0.00003 -0.00009 -0.00491
Bi2 -0.00055 -0.00097 0.00080
Bi3 -0.00182 0.00197 0.00070
Bi4 -0.00170 -0.00342 0.00470
Cl1 -0.00976 -0.00008 0.00838
Cl2 0.00043 -0.00072 -0.00010
Cl3 0.00223 -0.00146 -0.00045
Cl4 0.00030 0.00871 0.00288
Cl5 -0.00056 0.00028 0.00066
Cl6 0.00058 -0.00079 -0.00054
Cl7 -0.00071 0.00367 0.00104
Cl8 0.00001 -0.00203 -0.00084
Cl9 -0.00089 -0.00125 -0.00027
Cl10 -0.00086 0.00015 0.00119
Cl11 0.00319 -0.00130 -0.00418
Cl12 -0.00424 -0.00359 -0.00112
Cl13 -0.00011 0.00026 -0.00005
Cl14 0.00103 -0.00145 -0.00024
Cl15 0.00091 -0.00084 -0.00021
Cl16 -0.00044 0.00017 0.00052
Cl17 -0.00099 0.00149 0.00128
Cl18 0.00131 -0.00126 0.00124
Cl19 0.00003 -0.00005 -0.00013
Cl20 -0.00298 -0.00366 0.00011
Cl21 0.00070 -0.00069 -0.00029
Cl22 -0.00109 0.00134 -0.00057
Cl23 -0.00027 0.00091 0.00031
Cl24 0.00022 -0.00033 -0.00074
Cl25 0.00010 0.00027 0.00050
Cl26 0.00005 -0.00018 -0.00063
Cl27 0.00052 -0.00080 -0.00022
Cl28 0.00067 0.00046 0.00117
Cl29 -0.00044 0.00083 0.00025
Cl30 0.00179 -0.00042 -0.00109
Cl31 -0.00079 0.00039 0.00001
Cl32 0.00144 -0.00135 0.00096
Cl33 0.00045 0.01069 -0.04697
Cl34 -0.00114 0.00054 -0.00154
Cl35 -0.00052 0.00069 0.00050
Cl36 0.00111 -0.00099 0.00080
Cl37 -0.00060 0.00080 0.00110
Cl38 0.00021 -0.00983 0.00813
Cl39 0.00037 -0.00092 0.00029
Cl40 -0.00039 0.00136 0.00156
Cl41 -0.00264 0.00316 0.00224
Cl42 0.01382 0.00303 0.00648

Cl33 moved by -0.00019 -0.00088 -0.01497
Al1 0.00057 0.00115 -0.00024
Al2 0.00062 -0.00386 -0.00032
Al3 -0.00002 0.00855 -0.01190
Al4 -0.00109 -0.00021 0.00015
Al5 0.00009 0.00025 0.00015
Al6 -0.00286 0.00122 -0.00797
Al7 -0.00087 -0.00272 0.00171
Al8 -0.00096 -0.00042 0.00063
Al9 0.00065 0.00077 0.00047
Al10 0.00238 0.00016 0.00183
Bi1 0.00039 0.00000 -0.00257
Bi2 -0.00109 -0.00198 0.00111
Bi3 0.00112 0.00081 -0.00190
Bi4 0.00406 -0.00381 0.00296
Cl1 0.00935 0.00075 -0.00973
Cl2 0.00043 -0.00059 -0.00079
Cl3 0.00168 -0.00157 -0.00028
Cl4 -0.00362 -0.00776 -0.00213
Cl5 -0.00096 0.00029 0.00066
Cl6 0.00061 -0.00118 -0.00159
Cl7 -0.00056 0.00393 0.00008
Cl8 -0.00007 -0.00184 -0.00028
Cl9 0.00012 -0.00002 -0.00049
Cl10 -0.00180 0.00073 0.00044
Cl11 -0.00496 0.00402 0.00421
Cl12 0.00353 0.00238 0.00147
Cl13 -0.00032 0.00031 0.00034
Cl14 0.00091 -0.00111 -0.00091
Cl15 0.00118 -0.00048 -0.00064
Cl16 -0.00029 0.00025 0.00042
Cl17 -0.00094 0.00170 0.00100
Cl18 0.00074 -0.00049 -0.00076
Cl19 0.00003 0.00130 0.00114
Cl20 0.00289 0.00315 -0.00085
Cl21 0.00039 -0.00104 -0.00010
Cl22 -0.00131 0.00030 -0.00031
Cl23 -0.00060 0.00099 0.00043
Cl24 0.00062 -0.00009 -0.00048
Cl25 0.00010 0.00062 -0.00037
Cl26 -0.00025 0.00010 -0.00106
Cl27 0.00040 -0.00081 -0.00047
Cl28 0.00002 0.00072 -0.00013
Cl29 -0.00019 0.00114 0.00020
Cl30 0.00166 -0.00044 -0.00095
Cl31 -0.00105 0.00077 0.00048
Cl32 -0.00091 -0.00180 -0.00149
Cl33 0.00215 -0.01159 0.04629
Cl34 -0.00011 0.00058 0.00028
Cl35 0.00030 0.00177 -0.00007
Cl36 0.00038 0.00022 -0.00212
Cl37 -0.00067 0.00098 0.00023
Cl38 0.00026 0.00776 -0.00832
Cl39 0.00014 -0.00094 0.00006
Cl40 -0.00048 0.00114 0.00081
Cl41 0.00038 -0.00030 -0.00144
Cl42 -0.01217 -0.00379 -0.00688

Cl34 moved by 0.01500 0.00004 0.00001
Al1 0.00104 0.00036 0.00084
Al2 0.00070 -0.00072 0.00045
Al3 -0.00646 -0.00054 0.00086
Al4 -0.00242 -0.00033 -0.00192
Al5 0.00031 0.00061 -0.00108
Al6 0.03787 -0.00273 -0.00304
Al7 0.00008 0.00295 -0.00522
Al8 0.00028 0.00023 -0.00031
Al9 -0.00039 0.00061 0.00061
Al10 -0.00011 -0.00137 0.00204
Bi1 0.00027 0.00311 -0.00597
Bi2 -0.00175 -0.00085 0.00109
Bi3 -0.00315 0.00488 0.00125
Bi4 0.01210 -0.00617 -0.00256
Cl1 0.01147 0.00058 0.01544
Cl2 0.00025 -0.00066 -0.00020
Cl3 0.00193 -0.00203 -0.00045
Cl4 0.00002 0.00069 0.00090
Cl5 0.00021 0.00042 0.00056
Cl6 0.00091 -0.00092 -0.00025
Cl7 -0.00059 0.00270 0.00150
Cl8 0.00019 -0.00153 -0.00063
Cl9 -0.00009 -0.00072 -0.00050
Cl10 -0.00162 0.00041 0.00055
Cl11 0.01467 0.01180 -0.00388
Cl12 0.00302 -0.00140 -0.00007
Cl13 0.00001 0.00007 -0.00015
Cl14 0.00109 -0.00144 -0.00039
Cl15 0.00042 -0.00112 0.00021
Cl16 -0.00062 0.00014 0.00038
Cl17 -0.00158 0.00077 0.00136
Cl18 0.00093 -0.00088 0.00015
Cl19 0.00127 0.00145 -0.00033
Cl20 0.00792 -0.00954 0.00417
Cl21 0.00111 0.00113 -0.00070
Cl22 -0.00049 0.00086 -0.00047
Cl23 -0.00014 0.00058 0.00026
Cl24 -0.00009 -0.00026 -0.00070
Cl25 -0.00010 0.00048 0.00032
Cl26 -0.00092 -0.00039 0.00859
Cl27 0.00103 -0.00062 -0.00040
Cl28 0.00038 0.00026 0.00159
Cl29 -0.00019 0.00098 0.00007
Cl30 0.00227 -0.00025 -0.00088
Cl31 -0.00047 0.00195 -0.00007
Cl32 0.00191 -0.00231 -0.00247
Cl33 0.00318 -0.00013 -0.00094
Cl34 -0.08840 0.00237 0.00261
Cl35 -0.00136 0.00101 0.00054
Cl36 0.00159 -0.00049 0.00041
Cl37 -0.00047 0.00070 0.00057
Cl38 0.00075 -0.00068 -0.00087
Cl39 -0.00019 -0.00120 0.00029
Cl40 -0.00002 0.00135 0.00145
Cl41 -0.00188 0.00145 0.00038
Cl42 0.00432 -0.00563 -0.01502

Cl34 moved by -0.01500 -0.00004 -0.00001
Al1 0.00020 0.00204 -0.00037
Al2 0.00088 0.00026 -0.00173
Al3 0.00830 0.00018 -0.00057
Al4 -0.00073 -0.00019 -0.00016
Al5 -0.00104 0.00030 -0.00076
Al6 -0.04454 0.00222 0.00494
Al7 -0.00219 -0.00307 0.00499
Al8 -0.00151 -0.00005 0.00062
Al9 0.00155 0.00055 -0.00087
Al10 0.00375 0.00117 0.00295
Bi1 0.00016 -0.00327 -0.00148
Bi2 0.00011 -0.00210 0.00081
Bi3 0.00246 -0.00206 -0.00241
Bi4 -0.00971 -0.00112 0.01003
Cl1 -0.01233 0.00007 -0.01695
Cl2 0.00062 -0.00065 -0.00070
Cl3 0.00197 -0.00100 -0.00028
Cl4 -0.00333 0.00036 -0.00017
Cl5 -0.00172 0.00015 0.00075
Cl6 0.00027 -0.00105 -0.00189
Cl7 -0.00068 0.00493 -0.00039
Cl8 -0.00025 -0.00235 -0.00048
Cl9 -0.00069 -0.00055 -0.00026
Cl10 -0.00104 0.00047 0.00109
Cl11 -0.01652 -0.00951 0.00407
Cl12 -0.00368 0.00015 0.00044
Cl13 -0.00044 0.00050 0.00042
Cl14 0.00085 -0.00111 -0.00076
Cl15 0.00169 -0.00020 -0.00107
Cl16 -0.00011 0.00028 0.00055
Cl17 -0.00034 0.00244 0.00092
Cl18 0.00112 -0.00086 0.00033
Cl19 -0.00122 -0.00022 0.00137
Cl20 -0.00814 0.00924 -0.00501
Cl21 -0.00004 -0.00289 0.00033
Cl22 -0.00191 0.00076 -0.00041
Cl23 -0.00073 0.00132 0.00049
Cl24 0.00093 -0.00016 -0.00053
Cl25 0.00030 0.00040 -0.00020
Cl26 0.00074 0.00031 -0.01043
Cl27 -0.00011 -0.00099 -0.00030
Cl28 0.00031 0.00092 -0.00056
Cl29 -0.00044 0.00099 0.00038
Cl30 0.00118 -0.00061 -0.00115
Cl31 -0.00136 -0.00077 0.00056
Cl32 -0.00129 -0.00084 0.00189
Cl33 -0.00085 -0.00076 0.00018
Cl34 0.09311 -0.00145 -0.00384
Cl35 0.00114 0.00143 -0.00010
Cl36 -0.00010 -0.00031 -0.00168
Cl37 -0.00080 0.00108 0.00076
Cl38 -0.00028 -0.00117 0.00047
Cl39 0.00071 -0.00066 0.00006
Cl40 -0.00086 0.00115 0.00091
Cl41 -0.00034 0.00137 0.00042
Cl42 -0.00303 0.00489 0.01475

Cl34 moved by 0.00379 0.01451 -0.00001
Al1 0.00069 -0.00040 0.00095
Al2 0.00073 -0.00092 0.00051
Al3 -0.00400 0.00065 0.00092
Al4 -0.00178 0.00000 -0.00152
Al5 0.00006 0.00048 -0.00108
Al6 0.00441 0.00943 0.00189
Al7 -0.00127 0.00277 0.00031
Al8 -0.00084 0.00001 -0.00045
Al9 0.00017 0.00078 -0.00104
Al10 0.00056 -0.00133 0.00317
Bi1 -0.00001 0.00364 -0.00509
Bi2 -0.00123 -0.00172 0.00080
Bi3 0.00003 0.00102 -0.00109
Bi4 0.00446 0.00365 0.01492
Cl1 0.00555 -0.00234 0.00635
Cl2 0.00039 -0.00055 -0.00017
Cl3 0.00197 0.00161 0.00059
Cl4 -0.00085 0.00071 0.00089
Cl5 -0.00058 0.00012 0.00084
Cl6 0.00083 -0.00110 -0.00071
Cl7 -0.00102 0.00063 -0.00128
Cl8 0.00004 -0.00154 -0.00092
Cl9 -0.00016 -0.00044 -0.00052
Cl10 -0.00154 0.00045 0.00061
Cl11 0.01600 0.00956 -0.00386
Cl12 -0.00033 -0.00061 0.00007
Cl13 -0.00017 0.00021 0.00053
Cl14 0.00099 -0.00130 -0.00042
Cl15 0.00115 -0.00062 -0.00044
Cl16 -0.00031 0.00050 0.00069
Cl17 -0.00141 0.00083 0.00134
Cl18 0.00096 -0.00082 0.00020
Cl19 0.00087 0.00179 -0.00059
Cl20 -0.00626 0.00340 -0.00316
Cl21 0.00147 0.00015 0.00071
Cl22 -0.00102 0.00098 -0.00049
Cl23 -0.00044 0.00132 0.00032
Cl24 0.00050 -0.00023 -0.00056
Cl25 0.00004 0.00059 0.00024
Cl26 -0.00105 -0.00011 0.00815
Cl27 0.00057 -0.00093 -0.00022
Cl28 0.00037 0.00041 0.00120
Cl29 -0.00024 0.00130 0.00003
Cl30 0.00213 -0.00028 -0.00091
Cl31 -0.00039 0.00149 -0.00026
Cl32 0.00040 -0.00161 -0.00005
Cl33 0.00179 -0.00146 -0.00047
Cl34 -0.02141 -0.03149 -0.01871
Cl35 -0.00027 0.00242 -0.00191
Cl36 0.00091 -0.00070 -0.00055
Cl37 -0.00062 0.00092 0.00084
Cl38 0.00055 -0.00089 -0.00117
Cl39 0.00011 -0.00119 0.00028
Cl40 -0.00012 0.00128 0.00156
Cl41 0.00002 0.00194 -0.00050
Cl42 -0.00140 -0.00246 -0.00081

Cl34 moved by -0.00379 -0.01451 0.00001
Al1 0.00054 0.00281 -0.00048
Al2 0.00085 0.00046 -0.00179
Al3 0.00587 -0.00102 -0.00064
Al4 -0.00137 -0.00051 -0.00056
Al5 -0.00079 0.00044 -0.00076
Al6 -0.00566 -0.01021 -0.00034
Al7 -0.00084 -0.00289 -0.00058
Al8 -0.00039 0.00017 0.00075
Al9 0.00096 0.00039 0.00076
Al10 0.00305 0.00114 0.00183
Bi1 0.00044 -0.00377 -0.00241
Bi2 -0.00041 -0.00122 0.00110
Bi3 -0.00072 0.00178 -0.00010
Bi4 -0.00205 -0.01102 -0.00727
Cl1 -0.00619 0.00309 -0.00750
Cl2 0.00047 -0.00076 -0.00072
Cl3 0.00193 -0.00475 -0.00138
Cl4 -0.00246 0.00034 -0.00016
Cl5 -0.00094 0.00045 0.00048
Cl6 0.00036 -0.00086 -0.00142
Cl7 -0.00025 0.00695 0.00245
Cl8 -0.00010 -0.00234 -0.00021
Cl9 -0.00061 -0.00083 -0.00024
Cl10 -0.00112 0.00043 0.00103
Cl11 -0.01800 -0.00719 0.00406
Cl12 -0.00039 -0.00060 0.00030
Cl13 -0.00026 0.00036 -0.00024
Cl14 0.00094 -0.00126 -0.00073
Cl15 0.00095 -0.00071 -0.00041
Cl16 -0.00042 -0.00008 0.00025
Cl17 -0.00052 0.00237 0.00094
Cl18 0.00109 -0.00092 0.00028
Cl19 -0.00082 -0.00056 0.00163
Cl20 0.00609 -0.00388 0.00238
Cl21 -0.00037 -0.00185 -0.00102
Cl22 -0.00139 0.00064 -0.00039
Cl23 -0.00043 0.00058 0.00043
Cl24 0.00034 -0.00019 -0.00066
Cl25 0.00016 0.00030 -0.00011
Cl26 0.00085 0.00005 -0.00988
Cl27 0.00035 -0.00069 -0.00047
Cl28 0.00032 0.00078 -0.00017
Cl29 -0.00039 0.00066 0.00042
Cl30 0.00132 -0.00058 -0.00112
Cl31 -0.00143 -0.00031 0.00073
Cl32 0.00018 -0.00154 -0.00046
Cl33 0.00055 0.00057 -0.00029
Cl34 0.02051 0.03293 0.01752
Cl35 0.00004 0.00006 0.00228
Cl36 0.00059 -0.00011 -0.00072
Cl37 -0.00065 0.00086 0.00048
Cl38 -0.00009 -0.00097 0.00077
Cl39 0.00041 -0.00067 0.00007
Cl40 -0.00075 0.00122 0.00081
Cl41 -0.00222 0.00088 0.00125
Cl42 0.00286 0.00159 0.00024

Cl34 moved by 0.00019 0.00088 0.01497
Al1 0.00045 -0.00042 0.00175
Al2 0.00084 -0.00100 0.00013
Al3 0.00020 -0.00050 0.00171
Al4 -0.00214 0.00007 -0.00334
Al5 0.00063 0.00123 -0.00212
Al6 -0.01895 0.00284 0.01548
Al7 -0.00217 0.00437 -0.00388
Al8 -0.00027 0.00229 -0.00131
Al9 -0.00099 0.00052 -0.00297
Al10 0.00012 -0.00201 0.00498
Bi1 -0.00056 0.00756 -0.00897
Bi2 -0.00087 -0.00183 0.00039
Bi3 0.00245 -0.00060 -0.00173
Bi4 0.00472 0.01077 0.05731
Cl1 0.01548 -0.00022 0.01451
Cl2 0.00027 -0.00075 0.00040
Cl3 0.00160 0.00152 -0.00019
Cl4 -0.00201 0.00053 0.00003
Cl5 -0.00035 0.00013 0.00132
Cl6 0.00167 -0.00083 0.00098
Cl7 -0.00059 0.00052 0.00227
Cl8 0.00025 -0.00135 -0.00171
Cl9 -0.00023 -0.00048 -0.00047
Cl10 -0.00162 0.00041 0.00079
Cl11 -0.00105 0.00072 -0.00163
Cl12 -0.00076 -0.00061 -0.00008
Cl13 -0.00015 0.00015 0.00104
Cl14 0.00104 -0.00141 0.00004
Cl15 0.00114 -0.00117 -0.00009
Cl16 -0.00036 0.00050 0.00089
Cl17 -0.00205 -0.00032 0.00171
Cl18 0.00094 -0.00086 0.00052
Cl19 0.00013 0.00116 -0.00035
Cl20 0.00298 -0.00391 -0.00084
Cl21 0.00196 0.00333 -0.00281
Cl22 -0.00099 0.00122 -0.00077
Cl23 -0.00044 0.00134 0.00022
Cl24 0.00038 -0.00023 -0.00085
Cl25 -0.00015 0.00002 0.00129
Cl26 -0.00234 -0.00148 0.01952
Cl27 0.00082 -0.00096 0.00011
Cl28 0.00052 0.00043 0.00222
Cl29 -0.00041 0.00143 0.00011
Cl30 0.00221 -0.00019 -0.00108
Cl31 -0.00076 0.00051 -0.00084
Cl32 -0.00080 -0.00114 0.00202
Cl33 0.00160 -0.00062 -0.00129
Cl34 0.00159 -0.02176 -0.10372
Cl35 -0.00018 -0.00278 0.00360
Cl36 0.00139 -0.00073 0.00049
Cl37 -0.00063 0.00103 0.00149
Cl38 0.00030 -0.00094 -0.00109
Cl39 -0.00027 -0.00169 0.00048
Cl40 0.00045 0.00142 0.00225
Cl41 0.00344 0.00260 -0.00238
Cl42 -0.00749 0.00218 0.00445

Cl34 moved by -0.00019 -0.00088 -0.01497
Al1 0.00078 0.00283 -0.00130
Al2 0.00074 0.00053 -0.00137
Al3 0.00155 0.00015 -0.00141
Al4 -0.00101 -0.00060 0.00124
Al5 -0.00134 -0.00031 0.00029
Al6 0.01754 -0.00366 -0.01405
Al7 0.00007 -0.00450 0.00354
Al8 -0.00095 -0.00213 0.00158
Al9 0.00212 0.00064 0.00266
Al10 0.00349 0.00179 0.00005
Bi1 0.00097 -0.00754 0.00145
Bi2 -0.00077 -0.00113 0.00153
Bi3 -0.00317 0.00341 0.00051
Bi4 -0.00172 -0.01686 -0.04636
Cl1 -0.01651 0.00088 -0.01588
Cl2 0.00059 -0.00055 -0.00128
Cl3 0.00232 -0.00461 -0.00054
Cl4 -0.00128 0.00053 0.00073
Cl5 -0.00116 0.00045 0.00000
Cl6 -0.00047 -0.00114 -0.00308
Cl7 -0.00068 0.00703 -0.00112
Cl8 -0.00030 -0.00252 0.00058
Cl9 -0.00053 -0.00078 -0.00030
Cl10 -0.00105 0.00047 0.00083
Cl11 -0.00036 0.00194 0.00166
Cl12 0.00004 -0.00059 0.00045
Cl13 -0.00028 0.00041 -0.00074
Cl14 0.00090 -0.00114 -0.00119
Cl15 0.00094 -0.00016 -0.00075
Cl16 -0.00036 -0.00008 0.00006
Cl17 0.00011 0.00348 0.00058
Cl18 0.00111 -0.00088 -0.00005
Cl19 -0.00006 0.00010 0.00135
Cl20 -0.00298 0.00332 0.00016
Cl21 -0.00087 -0.00500 0.00237
Cl22 -0.00141 0.00041 -0.00012
Cl23 -0.00043 0.00056 0.00052
Cl24 0.00045 -0.00018 -0.00036
Cl25 0.00035 0.00088 -0.00117
Cl26 0.00207 0.00138 -0.02080
Cl27 0.00010 -0.00065 -0.00080
Cl28 0.00017 0.00076 -0.00117
Cl29 -0.00022 0.00054 0.00034
Cl30 0.00124 -0.00067 -0.00096
Cl31 -0.00109 0.00064 0.00132
Cl32 0.00141 -0.00201 -0.00253
Cl33 0.00076 -0.00028 0.00053
Cl34 -0.00302 0.02150 0.09927
Cl35 -0.00005 0.00535 -0.00328
Cl36 0.00011 -0.00006 -0.00174
Cl37 -0.00064 0.00075 -0.00016
Cl38 0.00016 -0.00091 0.00066
Cl39 0.00078 -0.00019 -0.00012
Cl40 -0.00132 0.00108 0.00012
Cl41 -0.00555 0.00023 0.00308
Cl42 0.00872 -0.00294 -0.00487

Cl35 moved by 0.01500 0.00004 0.00001
Al1 -0.00158 -0.00121 -0.00469
Al2 0.00120 -0.00031 -0.00053
Al3 0.00068 -0.00093 0.00048
Al4 -0.00740 -0.00020 -0.00144
Al5 0.00005 -0.00190 -0.00049
Al6 0.00062 -0.00348 0.00390
Al7 0.04968 -0.00350 -0.00040
Al8 0.01501 -0.01486 0.00322
Al9 -0.00071 0.00175 0.00006
Al10 0.00135 -0.00008 0.00091
Bi1 0.00051 -0.00062 -0.00276
Bi2 -0.00115 -0.00062 0.00015
Bi3 -0.00174 0.00179 -0.00077
Bi4 0.00210 -0.00344 0.00396
Cl1 0.00441 0.00733 -0.00397
Cl2 -0.00052 -0.00013 -0.00039
Cl3 0.00261 -0.00044 0.00002
Cl4 -0.00110 0.00054 0.00034
Cl5 0.00035 0.00055 0.00063
Cl6 0.00050 -0.00249 -0.00212
Cl7 -0.00065 0.00383 0.00022
Cl8 0.00018 -0.00183 -0.00017
Cl9 -0.00045 -0.00088 -0.00036
Cl10 -0.00165 0.00068 0.00035
Cl11 -0.00089 0.00178 -0.00038
Cl12 -0.00006 -0.00047 0.00027
Cl13 0.00002 -0.00003 -0.00001
Cl14 0.00139 -0.00174 -0.00013
Cl15 0.01594 -0.02389 0.00349
Cl16 0.01342 0.01339 0.00115
Cl17 -0.00089 0.00209 0.00100
Cl18 0.00051 -0.00055 0.00011
Cl19 0.00003 0.00070 0.00050
Cl20 0.00810 0.00043 -0.01074
Cl21 0.00031 -0.00104 -0.00003
Cl22 -0.00053 0.00082 -0.00012
Cl23 0.00094 0.00125 0.00088
Cl24 -0.00081 0.00372 0.00215
Cl25 -0.00120 0.00372 -0.00281
Cl26 -0.00019 0.00024 -0.00102
Cl27 0.00228 -0.00102 -0.00033
Cl28 0.01390 0.00384 0.00996
Cl29 -0.00046 0.00082 0.00022
Cl30 0.00199 -0.00049 -0.00098
Cl31 -0.00023 0.00084 0.00209
Cl32 0.00148 -0.00323 -0.00004
Cl33 0.00163 0.00022 -0.00084
Cl34 -0.00186 0.00074 -0.00070
Cl35 -0.11924 0.01704 -0.00205
Cl36 0.00273 -0.00022 -0.00025
Cl37 0.00051 0.00066 0.00187
Cl38 0.00022 -0.00077 -0.00032
Cl39 0.00007 -0.00063 0.00012
Cl40 -0.00027 0.00116 0.00116
Cl41 -0.00116 0.00114 0.00062
Cl42 0.00004 -0.00007 -0.00100

Cl35 moved by -0.01500 -0.00004 -0.00001
Al1 0.00287 0.00360 0.00513
Al2 0.00037 -0.00015 -0.00074
Al3 0.00117 0.00059 -0.00020
Al4 0.00425 -0.00032 -0.00066
Al5 -0.00077 0.00288 -0.00136
Al6 -0.00185 0.00265 -0.00230
Al7 -0.05752 0.00312 0.00039
Al8 -0.01614 0.01497 -0.00290
Al9 0.00184 -0.00057 -0.00035
Al10 0.00228 -0.00013 0.00409
Bi1 -0.00008 0.00054 -0.00472
Bi2 -0.00049 -0.00235 0.00176
Bi3 0.00105 0.00100 -0.00043
Bi4 0.00024 -0.00381 0.00367
Cl1 -0.00513 -0.00674 0.00283
Cl2 0.00139 -0.00120 -0.00050
Cl3 0.00129 -0.00260 -0.00075
Cl4 -0.00221 0.00051 0.00040
Cl5 -0.00187 0.00002 0.00069
Cl6 0.00068 0.00054 0.00000
Cl7 -0.00062 0.00377 0.00089
Cl8 -0.00024 -0.00204 -0.00096
Cl9 -0.00032 -0.00038 -0.00040
Cl10 -0.00101 0.00019 0.00130
Cl11 -0.00072 0.00079 0.00047
Cl12 -0.00067 -0.00073 0.00010
Cl13 -0.00045 0.00059 0.00030
Cl14 0.00054 -0.00081 -0.00102
Cl15 -0.01404 0.02306 -0.00443
Cl16 -0.01390 -0.01266 -0.00025
Cl17 -0.00105 0.00109 0.00129
Cl18 0.00154 -0.00120 0.00037
Cl19 0.00003 0.00054 0.00052
Cl20 -0.00833 -0.00090 0.01018
Cl21 0.00078 -0.00069 -0.00036
Cl22 -0.00187 0.00081 -0.00076
Cl23 -0.00180 0.00065 -0.00013
Cl24 0.00158 -0.00425 -0.00345
Cl25 0.00139 -0.00295 0.00306
Cl26 -0.00001 -0.00033 -0.00066
Cl27 -0.00131 -0.00060 -0.00037
Cl28 -0.01343 -0.00274 -0.00917
Cl29 -0.00017 0.00115 0.00023
Cl30 0.00146 -0.00037 -0.00105
Cl31 -0.00159 0.00033 -0.00157
Cl32 -0.00087 0.00003 -0.00044
Cl33 0.00071 -0.00112 0.00008
Cl34 0.00063 0.00040 -0.00057
Cl35 0.12496 -0.01470 0.00231
Cl36 -0.00123 -0.00058 -0.00101
Cl37 -0.00179 0.00113 -0.00055
Cl38 0.00024 -0.00109 -0.00009
Cl39 0.00044 -0.00124 0.00024
Cl40 -0.00061 0.00134 0.00120
Cl41 -0.00101 0.00168 0.00013
Cl42 0.00138 -0.00075 0.00053

Cl35 moved by 0.00379 0.01451 -0.00001
Al1 -0.00351 0.00036 -0.00321
Al2 0.00143 -0.00037 0.00002
Al3 0.00037 -0.00147 0.00028
Al4 -0.00576 0.00062 -0.00095
Al5 -0.00080 -0.00363 0.00060
Al6 -0.00131 -0.00111 0.00616
Al7 -0.00294 0.01436 -0.00145
Al8 0.00070 0.05401 -0.01042
Al9 0.00113 0.00036 -0.00003
Al10 0.00167 0.00078 0.00175
Bi1 -0.00058 -0.00201 -0.00504
Bi2 -0.00090 -0.00037 0.00076
Bi3 -0.00114 -0.00075 -0.00089
Bi4 0.00212 -0.00224 0.00566
Cl1 0.01007 0.01078 -0.00708
Cl2 0.00033 0.00088 -0.00138
Cl3 0.00280 -0.00014 -0.00031
Cl4 -0.00125 0.00081 0.00067
Cl5 0.00000 0.00056 0.00058
Cl6 -0.00112 0.00482 0.00311
Cl7 -0.00064 0.00394 0.00092
Cl8 0.00045 -0.00216 0.00025
Cl9 -0.00061 -0.00088 -0.00040
Cl10 -0.00158 0.00091 -0.00008
Cl11 -0.00041 0.00227 -0.00072
Cl12 -0.00027 -0.00035 0.00043
Cl13 -0.00032 0.00111 -0.00006
Cl14 0.00135 -0.00226 -0.00049
Cl15 -0.01785 0.00781 -0.00221
Cl16 0.01226 0.00932 0.00062
Cl17 -0.00021 0.00266 0.00085
Cl18 0.00053 -0.00060 -0.00031
Cl19 0.00004 0.00088 0.00052
Cl20 0.00259 -0.00234 -0.00387
Cl21 0.00025 -0.00150 -0.00004
Cl22 -0.00089 0.00067 -0.00043
Cl23 0.00014 0.00174 0.00089
Cl24 0.00418 0.01319 0.00871
Cl25 0.00055 0.00810 -0.00993
Cl26 -0.00010 0.00019 -0.00152
Cl27 0.00083 -0.00112 -0.00030
Cl28 0.01071 0.00085 0.00665
Cl29 -0.00055 0.00073 0.00018
Cl30 0.00185 -0.00058 -0.00105
Cl31 -0.00032 -0.00018 0.00137
Cl32 -0.00025 -0.00050 -0.00057
Cl33 0.00184 0.00012 -0.00105
Cl34 -0.00113 0.00183 -0.00462
Cl35 -0.01520 -0.12064 0.01567
Cl36 0.00173 -0.00124 -0.00067
Cl37 0.00018 0.00052 0.00189
Cl38 0.00022 -0.00056 -0.00052
Cl39 0.00059 -0.00017 -0.00015
Cl40 -0.00051 0.00134 0.00138
Cl41 -0.00133 0.00102 0.00055
Cl42 0.00055 -0.00037 -0.00074

Cl35 moved by -0.00379 -0.01451 0.00001
Al1 0.00471 0.00206 0.00366
Al2 0.00015 -0.00009 -0.00129
Al3 0.00148 0.00112 0.00000
Al4 0.00259 -0.00113 -0.00114
Al5 0.00008 0.00454 -0.00244
Al6 0.00007 0.00020 -0.00457
Al7 0.00049 -0.01447 0.00121
Al8 -0.00176 -0.04848 0.00936
Al9 0.00000 0.00080 -0.00027
Al10 0.00195 -0.00097 0.00325
Bi1 0.00102 0.00190 -0.00243
Bi2 -0.00074 -0.00258 0.00114
Bi3 0.00044 0.00353 -0.00031
Bi4 0.00022 -0.00502 0.00198
Cl1 -0.01103 -0.01035 0.00605
Cl2 0.00053 -0.00219 0.00049
Cl3 0.00112 -0.00290 -0.00042
Cl4 -0.00206 0.00024 0.00007
Cl5 -0.00151 0.00002 0.00074
Cl6 0.00237 -0.00698 -0.00538
Cl7 -0.00063 0.00366 0.00018
Cl8 -0.00050 -0.00172 -0.00137
Cl9 -0.00016 -0.00039 -0.00035
Cl10 -0.00108 -0.00002 0.00172
Cl11 -0.00120 0.00030 0.00082
Cl12 -0.00046 -0.00085 -0.00006
Cl13 -0.00011 -0.00055 0.00035
Cl14 0.00058 -0.00030 -0.00065
Cl15 0.01976 -0.00919 0.00134
Cl16 -0.01268 -0.00869 0.00028
Cl17 -0.00173 0.00053 0.00143
Cl18 0.00152 -0.00114 0.00079
Cl19 0.00001 0.00037 0.00051
Cl20 -0.00258 0.00189 0.00299
Cl21 0.00084 -0.00022 -0.00036
Cl22 -0.00150 0.00096 -0.00045
Cl23 -0.00100 0.00016 -0.00014
Cl24 -0.00330 -0.01327 -0.00967
Cl25 -0.00036 -0.00719 0.00992
Cl26 -0.00011 -0.00027 -0.00017
Cl27 0.00009 -0.00049 -0.00038
Cl28 -0.01002 0.00038 -0.00564
Cl29 -0.00008 0.00124 0.00027
Cl30 0.00161 -0.00029 -0.00098
Cl31 -0.00152 0.00133 -0.00089
Cl32 0.00083 -0.00264 0.00008
Cl33 0.00049 -0.00100 0.00029
Cl34 -0.00010 -0.00072 0.00343
Cl35 0.01514 0.11767 -0.01389
Cl36 -0.00023 0.00044 -0.00059
Cl37 -0.00145 0.00126 -0.00056
Cl38 0.00024 -0.00130 0.00011
Cl39 -0.00008 -0.00169 0.00050
Cl40 -0.00037 0.00116 0.00098
Cl41 -0.00084 0.00180 0.00019
Cl42 0.00087 -0.00044 0.00025

Cl35 moved by 0.00019 0.00088 0.01497
Al1 -0.00137 0.00169 0.00108
Al2 0.00027 -0.00002 -0.00164
Al3 0.00119 0.00025 -0.00040
Al4 -0.00445 0.00013 -0.00008
Al5 -0.00020 0.00433 -0.00091
Al6 -0.00096 0.00209 -0.00047
Al7 0.00171 -0.00085 0.00922
Al8 -0.00013 -0.00736 0.01042
Al9 -0.00001 0.00076 0.00025
Al10 0.00179 -0.00005 0.00196
Bi1 0.00055 0.00066 -0.00400
Bi2 -0.00120 -0.00116 -0.00024
Bi3 -0.00049 0.00156 -0.00014
Bi4 0.00056 -0.00368 0.00240
Cl1 -0.00228 -0.00213 -0.00066
Cl2 0.00047 -0.00121 -0.00126
Cl3 0.00230 -0.00144 -0.00047
Cl4 -0.00176 0.00039 0.00028
Cl5 -0.00028 0.00059 0.00051
Cl6 0.00000 0.00244 0.00015
Cl7 -0.00063 0.00363 0.00088
Cl8 0.00015 -0.00203 -0.00031
Cl9 -0.00038 -0.00075 -0.00025
Cl10 -0.00104 0.00001 0.00189
Cl11 -0.00090 0.00119 0.00015
Cl12 -0.00048 -0.00069 0.00019
Cl13 -0.00014 0.00028 -0.00014
Cl14 0.00116 -0.00151 -0.00031
Cl15 0.00404 -0.00313 -0.00442
Cl16 -0.00151 -0.00106 -0.00119
Cl17 -0.00165 0.00093 0.00126
Cl18 0.00153 -0.00117 0.00053
Cl19 0.00006 0.00057 0.00087
Cl20 -0.00988 -0.00061 0.00827
Cl21 0.00064 -0.00094 -0.00023
Cl22 -0.00123 0.00089 0.00009
Cl23 -0.00044 0.00082 0.00026
Cl24 0.00272 0.00888 0.00314
Cl25 -0.00056 -0.01100 0.01022
Cl26 -0.00014 -0.00022 -0.00037
Cl27 0.00040 -0.00076 -0.00025
Cl28 0.01231 0.00274 0.00594
Cl29 -0.00013 0.00098 0.00033
Cl30 0.00183 -0.00036 -0.00064
Cl31 -0.00035 0.00062 0.00066
Cl32 0.00056 -0.00178 -0.00040
Cl33 0.00088 -0.00096 -0.00010
Cl34 -0.00032 -0.00165 0.00275
Cl35 -0.00297 0.00981 -0.04711
Cl36 0.00076 -0.00051 -0.00160
Cl37 -0.00005 0.00079 0.00166
Cl38 0.00026 -0.00109 0.00020
Cl39 0.00013 -0.00108 0.00017
Cl40 -0.00042 0.00120 0.00107
Cl41 -0.00094 0.00146 0.00043
Cl42 0.00107 -0.00050 0.00034

Cl35 moved by -0.00019 -0.00088 -0.01497
Al1 0.00261 0.00073 -0.00062
Al2 0.00132 -0.00044 0.00037
Al3 0.00066 -0.00060 0.00068
Al4 0.00129 -0.00065 -0.00202
Al5 -0.00052 -0.00344 -0.00095
Al6 -0.00028 -0.00293 0.00209
Al7 -0.00346 0.00063 -0.00943
Al8 -0.00099 0.00732 -0.00993
Al9 0.00114 0.00041 -0.00053
Al10 0.00184 -0.00015 0.00305
Bi1 -0.00013 -0.00077 -0.00348
Bi2 -0.00044 -0.00179 0.00214
Bi3 -0.00021 0.00125 -0.00105
Bi4 0.00178 -0.00358 0.00524
Cl1 0.00163 0.00284 -0.00054
Cl2 0.00039 -0.00010 0.00037
Cl3 0.00161 -0.00160 -0.00026
Cl4 -0.00155 0.00066 0.00046
Cl5 -0.00124 -0.00002 0.00080
Cl6 0.00121 -0.00447 -0.00228
Cl7 -0.00064 0.00398 0.00024
Cl8 -0.00021 -0.00186 -0.00081
Cl9 -0.00038 -0.00052 -0.00051
Cl10 -0.00163 0.00087 -0.00026
Cl11 -0.00071 0.00138 -0.00006
Cl12 -0.00025 -0.00052 0.00017
Cl13 -0.00029 0.00029 0.00043
Cl14 0.00078 -0.00105 -0.00083
Cl15 -0.00179 0.00164 0.00362
Cl16 0.00075 0.00147 0.00214
Cl17 -0.00027 0.00226 0.00102
Cl18 0.00051 -0.00056 -0.00005
Cl19 0.00000 0.00067 0.00015
Cl20 0.00955 0.00013 -0.00888
Cl21 0.00044 -0.00078 -0.00017
Cl22 -0.00117 0.00074 -0.00097
Cl23 -0.00043 0.00107 0.00049
Cl24 -0.00187 -0.00915 -0.00434
Cl25 0.00078 0.01216 -0.01036
Cl26 -0.00007 0.00014 -0.00131
Cl27 0.00054 -0.00085 -0.00045
Cl28 -0.01184 -0.00160 -0.00499
Cl29 -0.00050 0.00098 0.00012
Cl30 0.00162 -0.00051 -0.00140
Cl31 -0.00147 0.00054 -0.00016
Cl32 0.00002 -0.00137 -0.00009
Cl33 0.00146 0.00006 -0.00066
Cl34 -0.00092 0.00268 -0.00390
Cl35 0.00255 -0.00710 0.04735
Cl36 0.00073 -0.00029 0.00034
Cl37 -0.00122 0.00099 -0.00033
Cl38 0.00020 -0.00077 -0.00061
Cl39 0.00039 -0.00078 0.00018
Cl40 -0.00045 0.00130 0.00130
Cl41 -0.00123 0.00136 0.00031
Cl42 0.00036 -0.00032 -0.00083

Cl36 moved by 0.01500 0.00004 0.00001
Al1 -0.00092 0.00212 0.00097
Al2 0.00124 -0.00023 -0.00083
Al3 0.00177 -0.00012 -0.00001
Al4 0.01454 -0.00442 -0.01591
Al5 -0.00047 0.00015 -0.00013
Al6 0.00018 0.00116 -0.00319
Al7 0.05809 -0.00225 -0.00260
Al8 -0.00654 -0.00030 0.00048
Al9 -0.00152 -0.00416 0.00014
Al10 0.00134 -0.00016 0.00288
Bi1 -0.00132 0.00031 -0.00425
Bi2 -0.00035 -0.00196 -0.00178
Bi3 -0.00011 0.00007 0.00030
Bi4 0.00020 -0.00368 0.00304
Cl1 0.00795 -0.00977 0.00510
Cl2 0.00149 0.00009 -0.00110
Cl3 0.00236 -0.00179 -0.00033
Cl4 -0.00219 0.00050 0.00025
Cl5 -0.00238 0.00470 0.00260
Cl6 0.00181 -0.00047 -0.00091
Cl7 -0.00058 0.00363 0.00086
Cl8 0.00017 -0.00209 -0.00052
Cl9 -0.00070 -0.00078 -0.00021
Cl10 -0.00137 0.00043 0.00077
Cl11 -0.00128 0.00090 0.00057
Cl12 -0.00069 -0.00076 -0.00009
Cl13 -0.00004 0.00063 0.00004
Cl14 -0.00104 -0.00295 0.00433
Cl15 0.01369 0.00853 -0.00174
Cl16 0.00214 -0.00032 0.00041
Cl17 -0.00061 0.00156 0.00107
Cl18 0.00076 -0.00086 0.00014
Cl19 -0.00010 0.00063 0.00060
Cl20 0.00622 0.00008 0.00947
Cl21 0.00102 -0.00076 -0.00028
Cl22 -0.00096 0.00096 0.00047
Cl23 -0.00039 0.00010 -0.00011
Cl24 0.00165 -0.00009 -0.00044
Cl25 0.00043 0.00067 -0.00049
Cl26 0.00018 -0.00038 -0.00073
Cl27 0.01115 0.00459 0.00899
Cl28 0.01539 -0.00653 -0.02118
Cl29 -0.00077 0.00102 0.00027
Cl30 0.00181 -0.00037 -0.00077
Cl31 -0.00022 0.00021 -0.00079
Cl32 0.00325 0.00247 -0.00149
Cl33 0.00029 -0.00057 0.00000
Cl34 0.00023 0.00051 0.00000
Cl35 0.00186 0.00172 0.00017
Cl36 -0.12616 0.00599 0.01251
Cl37 -0.00168 0.00109 0.00083
Cl38 0.00009 -0.00093 -0.00009
Cl39 0.00059 -0.00105 0.00007
Cl40 0.00026 0.00203 0.00177
Cl41 -0.00072 0.00161 0.00032
Cl42 0.00097 -0.00071 0.00057

Cl36 moved by -0.01500 -0.00004 -0.00001
Al1 0.00215 0.00028 -0.00052
Al2 0.00035 -0.00023 -0.00044
Al3 0.00008 -0.00022 0.00028
Al4 -0.01780 0.00393 0.01388
Al5 -0.00025 0.00076 -0.00169
Al6 -0.00142 -0.00201 0.00479
Al7 -0.05424 0.00198 0.00271
Al8 0.00532 0.00048 -0.00017
Al9 0.00259 0.00534 -0.00042
Al10 0.00228 -0.00004 0.00211
Bi1 0.00175 -0.00041 -0.00323
Bi2 -0.00129 -0.00100 0.00360
Bi3 -0.00059 0.00273 -0.00149
Bi4 0.00214 -0.00356 0.00460
Cl1 -0.00847 0.01025 -0.00619
Cl2 -0.00062 -0.00138 0.00019
Cl3 0.00156 -0.00125 -0.00040
Cl4 -0.00112 0.00055 0.00049
Cl5 0.00093 -0.00398 -0.00121
Cl6 -0.00062 -0.00150 -0.00122
Cl7 -0.00069 0.00397 0.00026
Cl8 -0.00023 -0.00179 -0.00060
Cl9 -0.00008 -0.00050 -0.00054
Cl10 -0.00129 0.00045 0.00087
Cl11 -0.00033 0.00167 -0.00047
Cl12 -0.00004 -0.00045 0.00046
Cl13 -0.00038 -0.00005 0.00024
Cl14 0.00300 0.00031 -0.00527
Cl15 -0.01139 -0.00962 0.00086
Cl16 -0.00295 0.00078 0.00052
Cl17 -0.00132 0.00163 0.00121
Cl18 0.00129 -0.00088 0.00034
Cl19 0.00015 0.00062 0.00043
Cl20 -0.00623 -0.00055 -0.01009
Cl21 0.00007 -0.00096 -0.00011
Cl22 -0.00143 0.00067 -0.00132
Cl23 -0.00047 0.00177 0.00085
Cl24 -0.00081 -0.00032 -0.00078
Cl25 -0.00023 0.00022 0.00061
Cl26 -0.00039 0.00029 -0.00096
Cl27 -0.01042 -0.00630 -0.00992
Cl28 -0.01448 0.00757 0.02177
Cl29 0.00014 0.00094 0.00018
Cl30 0.00165 -0.00049 -0.00127
Cl31 -0.00164 0.00095 0.00131
Cl32 -0.00276 -0.00574 0.00102
Cl33 0.00204 -0.00033 -0.00076
Cl34 -0.00146 0.00062 -0.00126
Cl35 -0.00209 0.00073 0.00025
Cl36 0.12150 -0.00647 -0.01393
Cl37 0.00041 0.00069 0.00051
Cl38 0.00037 -0.00093 -0.00032
Cl39 -0.00008 -0.00082 0.00028
Cl40 -0.00113 0.00047 0.00060
Cl41 -0.00145 0.00121 0.00043
Cl42 0.00045 -0.00011 -0.00105

Cl36 moved by 0.00379 0.01451 -0.00001
Al1 0.00012 0.00120 0.00087
Al2 0.00072 -0.00044 -0.00087
Al3 0.00092 0.00000 0.00004
Al4 0.00135 0.00945 0.00719
Al5 -0.00039 -0.00012 -0.00035
Al6 -0.00104 0.00202 0.00179
Al7 0.00786 0.00803 0.00141
Al8 -0.00537 0.00079 0.00073
Al9 -0.00319 -0.00074 0.00086
Al10 0.00214 0.00006 0.00235
Bi1 -0.00051 -0.00050 -0.00420
Bi2 -0.00088 -0.00032 0.00203
Bi3 -0.00044 -0.00010 0.00065
Bi4 0.00082 -0.00323 0.00334
Cl1 -0.00702 0.00477 -0.00388
Cl2 0.00132 0.00044 -0.00128
Cl3 0.00199 -0.00129 -0.00051
Cl4 -0.00178 0.00044 0.00031
Cl5 0.00227 0.01561 0.00974
Cl6 0.00089 -0.00077 -0.00102
Cl7 -0.00062 0.00370 0.00089
Cl8 -0.00003 -0.00189 -0.00047
Cl9 -0.00038 -0.00066 -0.00041
Cl10 -0.00132 0.00053 0.00089
Cl11 -0.00066 0.00127 -0.00007
Cl12 -0.00052 -0.00069 0.00001
Cl13 0.00023 0.00078 -0.00051
Cl14 0.00003 0.00100 -0.01049
Cl15 0.01604 0.00726 -0.00209
Cl16 -0.00016 0.00036 0.00018
Cl17 -0.00083 0.00181 0.00106
Cl18 0.00096 -0.00080 0.00035
Cl19 0.00003 0.00072 0.00052
Cl20 0.00416 -0.00199 0.00474
Cl21 0.00060 -0.00104 -0.00014
Cl22 -0.00159 0.00071 -0.00116
Cl23 -0.00127 0.00666 0.00318
Cl24 0.00131 -0.00009 -0.00034
Cl25 0.00042 0.00045 -0.00050
Cl26 -0.00005 -0.00007 -0.00060
Cl27 0.00552 0.00019 0.00356
Cl28 -0.00251 -0.00315 0.00038
Cl29 -0.00015 0.00112 0.00031
Cl30 0.00169 -0.00041 -0.00088
Cl31 -0.00095 0.00058 0.00017
Cl32 0.00339 0.00144 -0.00179
Cl33 0.00119 -0.00044 -0.00087
Cl34 -0.00049 0.00027 -0.00078
Cl35 0.00056 0.00046 0.00014
Cl36 -0.02432 -0.05440 -0.01844
Cl37 -0.00082 0.00026 0.00166
Cl38 0.00023 -0.00088 -0.00012
Cl39 0.00041 -0.00069 0.00001
Cl40 0.00029 0.00163 0.00170
Cl41 -0.00108 0.00129 0.00043
Cl42 0.00092 -0.00062 0.00024

Cl36 moved by -0.00379 -0.01451 0.00001
Al1 0.00111 0.00120 -0.00039
Al2 0.00087 -0.00002 -0.00040
Al3 0.00092 -0.00035 0.00024
Al4 -0.00456 -0.00983 -0.00942
Al5 -0.00034 0.00104 -0.00148
Al6 -0.00019 -0.00285 -0.00016
Al7 -0.01000 -0.00825 -0.00155
Al8 0.00411 -0.00059 -0.00042
Al9 0.00435 0.00189 -0.00117
Al10 0.00148 -0.00026 0.00264
Bi1 0.00094 0.00039 -0.00329
Bi2 -0.00076 -0.00263 -0.00016
Bi3 -0.00026 0.00287 -0.00184
Bi4 0.00152 -0.00402 0.00430
Cl1 0.00645 -0.00410 0.00271
Cl2 -0.00044 -0.00174 0.00037
Cl3 0.00192 -0.00174 -0.00022
Cl4 -0.00153 0.00062 0.00043
Cl5 -0.00383 -0.01548 -0.00873
Cl6 0.00029 -0.00119 -0.00111
Cl7 -0.00065 0.00390 0.00023
Cl8 -0.00003 -0.00199 -0.00064
Cl9 -0.00039 -0.00061 -0.00035
Cl10 -0.00134 0.00035 0.00075
Cl11 -0.00094 0.00130 0.00016
Cl12 -0.00021 -0.00051 0.00035
Cl13 -0.00066 -0.00021 0.00080
Cl14 0.00189 -0.00359 0.00928
Cl15 -0.01356 -0.00837 0.00118
Cl16 -0.00057 0.00006 0.00076
Cl17 -0.00109 0.00138 0.00122
Cl18 0.00109 -0.00094 0.00012
Cl19 0.00002 0.00052 0.00050
Cl20 -0.00423 0.00146 -0.00550
Cl21 0.00049 -0.00069 -0.00025
Cl22 -0.00081 0.00091 0.00028
Cl23 0.00036 -0.00457 -0.00232
Cl24 -0.00047 -0.00032 -0.00088
Cl25 -0.00022 0.00044 0.00062
Cl26 -0.00016 -0.00002 -0.00109
Cl27 -0.00463 -0.00180 -0.00429
Cl28 0.00304 0.00440 0.00080
Cl29 -0.00048 0.00085 0.00014
Cl30 0.00176 -0.00046 -0.00115
Cl31 -0.00089 0.00058 0.00032
Cl32 -0.00294 -0.00467 0.00132
Cl33 0.00114 -0.00046 0.00012
Cl34 -0.00074 0.00085 -0.00048
Cl35 -0.00079 0.00198 0.00028
Cl36 0.02585 0.05369 0.01733
Cl37 -0.00045 0.00153 -0.00031
Cl38 0.00023 -0.00097 -0.00029
Cl39 0.00011 -0.00117 0.00034
Cl40 -0.00117 0.00087 0.00067
Cl41 -0.00109 0.00153 0.00032
Cl42 0.00050 -0.00020 -0.00072

Cl36 moved by 0.00019 0.00088 0.01497
Al1 0.00157 0.00119 0.00022
Al2 0.00144 0.00060 -0.00189
Al3 0.00133 0.00154 -0.00104
Al4 -0.00515 0.01273 0.04880
Al5 -0.00040 0.00005 -0.00035
Al6 -0.00159 0.00406 -0.00249
Al7 -0.01495 0.00284 0.01554
Al8 -0.00189 0.00001 0.00163
Al9 -0.00223 -0.00144 0.00235
Al10 0.00089 -0.00032 0.00075
Bi1 -0.00001 -0.00038 -0.00454
Bi2 -0.00120 -0.00169 -0.00635
Bi3 -0.00110 -0.00064 0.00113
Bi4 -0.00004 -0.00348 0.00082
Cl1 0.00424 -0.00475 -0.00064
Cl2 0.00072 -0.00016 -0.00127
Cl3 0.00186 -0.00141 -0.00042
Cl4 -0.00169 0.00038 0.00032
Cl5 0.00194 0.01136 0.00467
Cl6 0.00072 -0.00063 -0.00126
Cl7 -0.00059 0.00351 0.00127
Cl8 -0.00005 -0.00200 0.00007
Cl9 -0.00093 -0.00131 0.00013
Cl10 -0.00134 0.00044 0.00114
Cl11 -0.00078 0.00082 0.00035
Cl12 -0.00061 -0.00080 0.00033
Cl13 0.00030 0.00090 -0.00103
Cl14 0.00221 -0.01133 0.02011
Cl15 0.00300 0.00007 -0.00225
Cl16 -0.00049 -0.00004 0.00002
Cl17 -0.00077 0.00162 0.00111
Cl18 0.00080 -0.00086 0.00035
Cl19 -0.00007 0.00041 0.00114
Cl20 0.01282 -0.00082 0.01333
Cl21 0.00074 -0.00101 0.00016
Cl22 -0.00034 0.00112 0.00200
Cl23 -0.00117 0.00602 0.00187
Cl24 0.00063 -0.00023 -0.00079
Cl25 0.00027 0.00027 -0.00071
Cl26 -0.00024 0.00015 0.00058
Cl27 0.00819 0.00213 0.00408
Cl28 -0.02102 0.00587 0.01238
Cl29 -0.00080 0.00060 0.00041
Cl30 0.00219 -0.00029 -0.00021
Cl31 -0.00150 0.00100 0.00155
Cl32 0.00022 -0.00143 -0.00207
Cl33 0.00091 -0.00248 0.00120
Cl34 0.00043 0.00036 0.00047
Cl35 0.00030 0.00104 -0.00076
Cl36 0.01287 -0.02498 -0.11835
Cl37 -0.00060 0.00090 0.00224
Cl38 0.00012 -0.00132 0.00063
Cl39 0.00027 -0.00066 0.00005
Cl40 0.00004 0.00164 0.00141
Cl41 -0.00075 0.00154 0.00057
Cl42 0.00127 -0.00069 0.00127

Cl36 moved by -0.00019 -0.00088 -0.01497
Al1 -0.00033 0.00121 0.00025
Al2 0.00013 -0.00106 0.00062
Al3 0.00051 -0.00187 0.00133
Al4 0.00180 -0.01497 -0.05617
Al5 -0.00032 0.00087 -0.00150
Al6 0.00034 -0.00487 0.00414
Al7 0.01279 -0.00299 -0.01568
Al8 0.00074 0.00015 -0.00132
Al9 0.00337 0.00261 -0.00263
Al10 0.00273 0.00012 0.00426
Bi1 0.00043 0.00027 -0.00295
Bi2 -0.00045 -0.00123 0.00828
Bi3 0.00040 0.00341 -0.00231
Bi4 0.00238 -0.00376 0.00683
Cl1 -0.00495 0.00551 -0.00062
Cl2 0.00013 -0.00115 0.00039
Cl3 0.00205 -0.00162 -0.00032
Cl4 -0.00162 0.00067 0.00042
Cl5 -0.00346 -0.01091 -0.00335
Cl6 0.00047 -0.00133 -0.00086
Cl7 -0.00068 0.00409 -0.00015
Cl8 -0.00001 -0.00188 -0.00119
Cl9 0.00016 0.00004 -0.00089
Cl10 -0.00133 0.00044 0.00050
Cl11 -0.00082 0.00175 -0.00026
Cl12 -0.00012 -0.00041 0.00004
Cl13 -0.00073 -0.00033 0.00131
Cl14 -0.00030 0.00909 -0.02173
Cl15 -0.00106 -0.00148 0.00141
Cl16 -0.00025 0.00046 0.00092
Cl17 -0.00116 0.00157 0.00118
Cl18 0.00126 -0.00088 0.00014
Cl19 0.00013 0.00083 -0.00012
Cl20 -0.01259 0.00035 -0.01385
Cl21 0.00035 -0.00072 -0.00055
Cl22 -0.00207 0.00050 -0.00289
Cl23 0.00029 -0.00404 -0.00112
Cl24 0.00019 -0.00019 -0.00044
Cl25 -0.00007 0.00061 0.00085
Cl26 0.00003 -0.00024 -0.00227
Cl27 -0.00740 -0.00377 -0.00484
Cl28 0.02211 -0.00478 -0.01147
Cl29 0.00017 0.00137 0.00004
Cl30 0.00126 -0.00057 -0.00183
Cl31 -0.00038 0.00016 -0.00105
Cl32 0.00037 -0.00170 0.00156
Cl33 0.00143 0.00152 -0.00190
Cl34 -0.00167 0.00076 -0.00174
Cl35 -0.00054 0.00142 0.00118
Cl36 -0.01146 0.02577 0.12262
Cl37 -0.00067 0.00088 -0.00090
Cl38 0.00034 -0.00054 -0.00103
Cl39 0.00024 -0.00120 0.00031
Cl40 -0.00091 0.00087 0.00096
Cl41 -0.00143 0.00128 0.00017
Cl42 0.00015 -0.00013 -0.00175

Cl37 moved by 0.01500 0.00004 0.00001
Al1 0.00048 0.00122 0.00033
Al2 0.00186 -0.00072 -0.00075
Al3 0.00117 -0.00011 0.00023
Al4 0.00853 -0.00214 -0.00494
Al5 -0.00024 0.00065 -0.00099
Al6 -0.00056 -0.00041 0.00058
Al7 -0.00015 -0.00120 -0.00349
Al8 -0.00121 -0.00034 0.00026
Al9 0.00070 -0.00239 0.00048
Al10 0.00158 -0.00012 0.00241
Bi1 -0.00100 0.00018 -0.00409
Bi2 0.00478 -0.00582 0.00225
Bi3 -0.00038 0.00096 -0.00043
Bi4 0.00064 -0.00349 0.00383
Cl1 -0.00038 0.00005 0.00010
Cl2 0.00048 -0.00064 -0.00044
Cl3 0.00200 -0.00155 -0.00037
Cl4 -0.00176 0.00053 0.00030
Cl5 -0.00258 0.00158 -0.00096
Cl6 0.00106 -0.00065 -0.00098
Cl7 -0.00061 0.00371 0.00070
Cl8 -0.00001 -0.00193 -0.00047
Cl9 -0.00101 -0.00260 -0.00019
Cl10 -0.00117 0.00050 0.00087
Cl11 -0.00085 0.00118 0.00011
Cl12 -0.00048 -0.00063 0.00015
Cl13 -0.00024 0.00028 0.00010
Cl14 -0.00110 -0.00260 -0.00093
Cl15 0.00116 -0.00013 -0.00028
Cl16 -0.00019 0.00023 0.00036
Cl17 -0.00072 0.00147 0.00117
Cl18 0.00087 -0.00084 0.00025
Cl19 -0.00008 0.00068 0.00041
Cl20 -0.00009 -0.00020 -0.00033
Cl21 0.00054 -0.00091 -0.00026
Cl22 -0.00083 0.00111 -0.00015
Cl23 -0.00041 0.00112 0.00037
Cl24 0.00058 -0.00015 -0.00057
Cl25 0.00011 0.00049 -0.00002
Cl26 -0.00008 -0.00028 -0.00080
Cl27 0.00938 -0.00100 -0.01020
Cl28 0.00683 0.00422 0.01444
Cl29 -0.00283 0.00313 -0.00041
Cl30 0.00011 -0.00087 -0.00101
Cl31 -0.00086 0.00059 0.00027
Cl32 0.00030 -0.00110 -0.00067
Cl33 0.00104 -0.00050 -0.00034
Cl34 -0.00045 0.00053 -0.00063
Cl35 0.00104 0.00178 0.00075
Cl36 -0.00030 -0.00032 -0.00059
Cl37 -0.02979 0.00638 0.00332
Cl38 0.00010 -0.00105 -0.00012
Cl39 0.00164 -0.00294 0.00066
Cl40 0.00274 0.00404 0.00066
Cl41 -0.00045 0.00156 0.00086
Cl42 0.00110 -0.00059 -0.00084

Cl37 moved by -0.01500 -0.00004 -0.00001
Al1 0.00075 0.00119 0.00013
Al2 -0.00022 0.00024 -0.00052
Al3 0.00068 -0.00023 0.00006
Al4 -0.01157 0.00149 0.00260
Al5 -0.00048 0.00027 -0.00085
Al6 -0.00068 -0.00043 0.00104
Al7 -0.00194 0.00106 0.00324
Al8 -0.00003 0.00050 0.00004
Al9 0.00041 0.00356 -0.00076
Al10 0.00204 -0.00008 0.00260
Bi1 0.00141 -0.00028 -0.00340
Bi2 -0.00632 0.00246 -0.00030
Bi3 -0.00031 0.00183 -0.00076
Bi4 0.00168 -0.00375 0.00382
Cl1 -0.00027 0.00064 -0.00127
Cl2 0.00039 -0.00067 -0.00046
Cl3 0.00191 -0.00149 -0.00036
Cl4 -0.00155 0.00052 0.00044
Cl5 0.00108 -0.00095 0.00220
Cl6 0.00013 -0.00132 -0.00115
Cl7 -0.00066 0.00388 0.00042
Cl8 -0.00005 -0.00195 -0.00065
Cl9 0.00019 0.00124 -0.00055
Cl10 -0.00149 0.00038 0.00077
Cl11 -0.00075 0.00139 -0.00002
Cl12 -0.00026 -0.00058 0.00021
Cl13 -0.00018 0.00029 0.00018
Cl14 0.00306 -0.00004 -0.00023
Cl15 0.00094 -0.00119 -0.00057
Cl16 -0.00053 0.00020 0.00058
Cl17 -0.00120 0.00171 0.00112
Cl18 0.00117 -0.00090 0.00022
Cl19 0.00013 0.00056 0.00061
Cl20 -0.00001 -0.00030 -0.00044
Cl21 0.00055 -0.00081 -0.00014
Cl22 -0.00157 0.00054 -0.00070
Cl23 -0.00046 0.00078 0.00037
Cl24 0.00026 -0.00027 -0.00065
Cl25 0.00009 0.00039 0.00014
Cl26 -0.00012 0.00019 -0.00089
Cl27 -0.00864 -0.00057 0.00975
Cl28 -0.00604 -0.00297 -0.01315
Cl29 0.00221 -0.00109 0.00083
Cl30 0.00336 0.00004 -0.00104
Cl31 -0.00098 0.00056 0.00021
Cl32 0.00028 -0.00204 0.00017
Cl33 0.00129 -0.00040 -0.00042
Cl34 -0.00078 0.00059 -0.00063
Cl35 -0.00126 0.00068 -0.00032
Cl36 0.00178 -0.00048 -0.00068
Cl37 0.02841 -0.00399 -0.00222
Cl38 0.00035 -0.00082 -0.00029
Cl39 -0.00110 0.00102 -0.00029
Cl40 -0.00370 -0.00164 0.00173
Cl41 -0.00174 0.00126 -0.00013
Cl42 0.00034 -0.00024 0.00034

Cl37 moved by 0.00379 0.01451 -0.00001
Al1 0.00064 0.00106 0.00097
Al2 -0.00552 -0.00182 -0.00044
Al3 0.00062 -0.00104 0.00098
Al4 -0.00167 0.02175 0.02476
Al5 -0.00129 -0.00167 -0.00156
Al6 -0.00094 -0.00070 0.00049
Al7 -0.00078 0.00032 0.00020
Al8 -0.00059 -0.00004 0.00022
Al9 -0.00335 -0.00053 0.00101
Al10 0.00325 0.00162 0.00416
Bi1 -0.00015 -0.00137 -0.00512
Bi2 -0.00446 0.05111 -0.01116
Bi3 -0.00060 0.00040 0.00093
Bi4 0.00175 -0.00312 0.00335
Cl1 -0.00030 0.00014 -0.00074
Cl2 0.00053 -0.00021 -0.00044
Cl3 0.00202 -0.00129 -0.00051
Cl4 -0.00168 0.00054 -0.00014
Cl5 0.00248 0.00693 -0.01212
Cl6 0.00081 -0.00085 -0.00097
Cl7 -0.00082 0.00422 0.00119
Cl8 -0.00017 -0.00187 -0.00117
Cl9 0.00616 0.01401 -0.00174
Cl10 -0.00090 0.00091 0.00127
Cl11 -0.00063 0.00162 -0.00010
Cl12 -0.00047 -0.00060 -0.00052
Cl13 0.00024 0.00108 -0.00056
Cl14 -0.00096 0.00964 0.00656
Cl15 0.00111 -0.00096 -0.00050
Cl16 -0.00045 0.00022 0.00033
Cl17 -0.00159 0.00255 0.00113
Cl18 0.00223 -0.00061 0.00122
Cl19 0.00049 0.00143 -0.00033
Cl20 -0.00001 -0.00050 -0.00041
Cl21 0.00017 -0.00153 -0.00048
Cl22 -0.00264 -0.00220 -0.00460
Cl23 -0.00033 0.00133 0.00028
Cl24 0.00033 -0.00020 -0.00081
Cl25 0.00016 0.00041 0.00040
Cl26 -0.00030 -0.00014 -0.00045
Cl27 0.00255 -0.00271 -0.00194
Cl28 0.00320 -0.00003 0.00491
Cl29 0.00219 0.00137 0.00019
Cl30 -0.00329 -0.00233 -0.00236
Cl31 -0.00117 0.00040 -0.00012
Cl32 0.00083 -0.00115 -0.00116
Cl33 0.00131 -0.00032 -0.00047
Cl34 -0.00076 0.00064 -0.00050
Cl35 -0.00006 0.00105 0.00027
Cl36 0.00067 -0.00107 -0.00059
Cl37 -0.00236 -0.10407 -0.00376
Cl38 0.00132 0.00114 -0.00038
Cl39 -0.00084 0.00223 -0.00047
Cl40 0.00435 0.00445 0.00080
Cl41 -0.00084 0.00049 0.00074
Cl42 0.00048 -0.00016 0.00025

Cl37 moved by -0.00379 -0.01451 0.00001
Al1 0.00060 0.00135 -0.00049
Al2 0.00704 0.00139 -0.00084
Al3 0.00123 0.00069 -0.00067
Al4 -0.00164 -0.02246 -0.02633
Al5 0.00057 0.00262 -0.00029
Al6 -0.00031 -0.00015 0.00115
Al7 -0.00132 -0.00042 -0.00036
Al8 -0.00063 0.00023 0.00009
Al9 0.00446 0.00161 -0.00131
Al10 0.00038 -0.00182 0.00087
Bi1 0.00059 0.00123 -0.00238
Bi2 0.00240 -0.05138 0.01176
Bi3 -0.00009 0.00237 -0.00210
Bi4 0.00059 -0.00413 0.00429
Cl1 -0.00035 0.00056 -0.00045
Cl2 0.00033 -0.00111 -0.00044
Cl3 0.00190 -0.00174 -0.00023
Cl4 -0.00163 0.00051 0.00088
Cl5 -0.00399 -0.00634 0.01359
Cl6 0.00039 -0.00111 -0.00115
Cl7 -0.00045 0.00338 -0.00007
Cl8 0.00011 -0.00201 0.00004
Cl9 -0.00684 -0.01506 0.00097
Cl10 -0.00176 -0.00003 0.00037
Cl11 -0.00097 0.00095 0.00018
Cl12 -0.00027 -0.00060 0.00087
Cl13 -0.00066 -0.00050 0.00085
Cl14 0.00283 -0.01189 -0.00748
Cl15 0.00098 -0.00038 -0.00035
Cl16 -0.00028 0.00019 0.00060
Cl17 -0.00034 0.00063 0.00116
Cl18 -0.00017 -0.00113 -0.00073
Cl19 -0.00043 -0.00019 0.00134
Cl20 -0.00008 0.00001 -0.00038
Cl21 0.00091 -0.00020 0.00009
Cl22 0.00022 0.00379 0.00366
Cl23 -0.00054 0.00057 0.00047
Cl24 0.00051 -0.00022 -0.00042
Cl25 0.00004 0.00046 -0.00027
Cl26 0.00009 0.00007 -0.00123
Cl27 -0.00150 0.00112 0.00114
Cl28 -0.00257 0.00115 -0.00398
Cl29 -0.00279 0.00062 0.00024
Cl30 0.00667 0.00144 0.00033
Cl31 -0.00068 0.00075 0.00059
Cl32 -0.00025 -0.00198 0.00065
Cl33 0.00102 -0.00057 -0.00029
Cl34 -0.00047 0.00049 -0.00077
Cl35 -0.00018 0.00140 0.00014
Cl36 0.00082 0.00026 -0.00070
Cl37 0.00177 0.10311 0.00572
Cl38 -0.00085 -0.00303 -0.00007
Cl39 0.00140 -0.00415 0.00084
Cl40 -0.00539 -0.00204 0.00163
Cl41 -0.00134 0.00233 0.00000
Cl42 0.00095 -0.00066 -0.00074

Cl37 moved by 0.00019 0.00088 0.01497
Al1 0.00056 0.00128 -0.00181
Al2 0.00578 0.00045 0.00009
Al3 0.00083 0.00024 -0.00254
Al4 -0.00417 0.01253 0.04480
Al5 0.00026 0.00034 0.00100
Al6 -0.00077 -0.00053 -0.00280
Al7 -0.00085 -0.00160 -0.00638
Al8 -0.00113 -0.00123 0.00016
Al9 0.00535 0.00464 0.00039
Al10 0.00062 0.00023 -0.00053
Bi1 0.00045 0.00052 -0.00066
Bi2 0.00052 -0.00041 0.01196
Bi3 -0.00020 0.00234 -0.00354
Bi4 0.00082 -0.00448 0.00404
Cl1 -0.00035 -0.00007 0.00117
Cl2 0.00042 -0.00057 -0.00089
Cl3 0.00192 -0.00157 -0.00008
Cl4 -0.00146 0.00066 0.00136
Cl5 -0.00541 -0.01182 0.01660
Cl6 -0.00005 -0.00184 -0.00208
Cl7 -0.00057 0.00374 -0.00048
Cl8 0.00017 -0.00217 0.00051
Cl9 -0.00555 -0.01290 0.00097
Cl10 -0.00184 0.00011 0.00000
Cl11 -0.00095 0.00117 0.00064
Cl12 0.00006 -0.00037 0.00152
Cl13 -0.00102 -0.00044 0.00101
Cl14 -0.00040 0.01411 -0.00239
Cl15 0.00144 0.00026 -0.00015
Cl16 -0.00031 0.00042 0.00096
Cl17 -0.00080 0.00165 0.00086
Cl18 0.00015 -0.00117 -0.00120
Cl19 -0.00030 0.00046 0.00170
Cl20 0.00004 -0.00036 0.00099
Cl21 0.00086 -0.00063 0.00019
Cl22 -0.00076 0.00143 -0.00066
Cl23 -0.00067 0.00058 0.00066
Cl24 0.00066 0.00007 0.00009
Cl25 0.00011 0.00102 -0.00074
Cl26 -0.00020 0.00037 -0.00166
Cl27 -0.01073 -0.00064 0.00749
Cl28 0.01199 0.00502 0.01689
Cl29 -0.00215 0.00043 0.00036
Cl30 0.00512 0.00046 0.00037
Cl31 -0.00082 0.00041 0.00134
Cl32 -0.00037 -0.00235 0.00118
Cl33 0.00106 -0.00057 0.00006
Cl34 -0.00071 0.00078 0.00019
Cl35 0.00110 0.00217 0.00114
Cl36 0.00090 0.00053 0.00088
Cl37 0.00237 -0.01203 -0.09677
Cl38 -0.00051 -0.00086 0.00107
Cl39 0.00050 -0.00167 0.00006
Cl40 -0.00146 0.00002 -0.00075
Cl41 0.00047 0.00168 0.00140
Cl42 0.00000 0.00017 0.00200

Cl37 moved by -0.00019 -0.00088 -0.01497
Al1 0.00067 0.00112 0.00227
Al2 -0.00416 -0.00091 -0.00137
Al3 0.00102 -0.00058 0.00281
Al4 0.00056 -0.01132 -0.04161
Al5 -0.00099 0.00056 -0.00283
Al6 -0.00046 -0.00030 0.00441
Al7 -0.00124 0.00147 0.00611
Al8 -0.00011 0.00139 0.00015
Al9 -0.00420 -0.00347 -0.00066
Al10 0.00300 -0.00044 0.00552
Bi1 -0.00004 -0.00062 -0.00683
Bi2 -0.00218 -0.00252 -0.01012
Bi3 -0.00049 0.00044 0.00234
Bi4 0.00151 -0.00276 0.00359
Cl1 -0.00030 0.00076 -0.00234
Cl2 0.00045 -0.00073 0.00000
Cl3 0.00199 -0.00146 -0.00065
Cl4 -0.00186 0.00040 -0.00061
Cl5 0.00382 0.01208 -0.01491
Cl6 0.00124 -0.00013 -0.00005
Cl7 -0.00069 0.00385 0.00160
Cl8 -0.00023 -0.00171 -0.00163
Cl9 0.00476 0.01159 -0.00174
Cl10 -0.00082 0.00077 0.00164
Cl11 -0.00066 0.00139 -0.00055
Cl12 -0.00080 -0.00083 -0.00115
Cl13 0.00059 0.00100 -0.00073
Cl14 0.00233 -0.01655 0.00128
Cl15 0.00066 -0.00157 -0.00071
Cl16 -0.00042 0.00001 -0.00002
Cl17 -0.00112 0.00154 0.00143
Cl18 0.00190 -0.00058 0.00167
Cl19 0.00036 0.00078 -0.00067
Cl20 -0.00013 -0.00013 -0.00176
Cl21 0.00022 -0.00109 -0.00058
Cl22 -0.00164 0.00026 -0.00017
Cl23 -0.00020 0.00132 0.00009
Cl24 0.00018 -0.00048 -0.00131
Cl25 0.00009 -0.00013 0.00086
Cl26 0.00000 -0.00045 -0.00002
Cl27 0.01146 -0.00095 -0.00810
Cl28 -0.01098 -0.00375 -0.01559
Cl29 0.00150 0.00154 0.00008
Cl30 -0.00165 -0.00131 -0.00240
Cl31 -0.00103 0.00075 -0.00086
Cl32 0.00094 -0.00079 -0.00168
Cl33 0.00127 -0.00033 -0.00082
Cl34 -0.00051 0.00035 -0.00145
Cl35 -0.00131 0.00030 -0.00071
Cl36 0.00059 -0.00134 -0.00215
Cl37 -0.00327 0.01214 0.09222
Cl38 0.00096 -0.00103 -0.00149
Cl39 0.00001 -0.00018 0.00028
Cl40 0.00061 0.00250 0.00310
Cl41 -0.00268 0.00114 -0.00068
Cl42 0.00147 -0.00101 -0.00253

Cl38 moved by 0.01500 0.00004 0.00001
Al1 0.00019 0.00119 0.00029
Al2 0.00904 0.00288 -0.00107
Al3 0.00932 0.00124 0.00403
Al4 -0.00145 -0.00026 -0.00061
Al5 -0.00025 -0.00044 -0.00360
Al6 -0.00056 -0.00293 0.00123
Al7 -0.00091 -0.00036 0.00005
Al8 -0.00064 0.00003 -0.00017
Al9 0.00049 0.00104 -0.00054
Al10 0.00143 -0.00012 0.00255
Bi1 -0.00048 -0.00027 -0.00386
Bi2 -0.00053 -0.00500 0.00146
Bi3 -0.00042 0.00018 -0.00413
Bi4 0.00064 -0.00348 0.00366
Cl1 -0.00032 0.00075 -0.00088
Cl2 0.00043 -0.00062 -0.00036
Cl3 0.00255 -0.00146 -0.00052
Cl4 -0.00232 0.00054 0.00026
Cl5 -0.00083 0.00027 0.00060
Cl6 0.00085 -0.00098 -0.00095
Cl7 -0.00074 0.00374 0.00059
Cl8 0.00001 -0.00196 -0.00062
Cl9 0.00788 0.01095 -0.00378
Cl10 0.00587 -0.00841 0.00658
Cl11 0.00539 0.00155 -0.00954
Cl12 0.01063 0.00219 0.01352
Cl13 -0.00052 0.00020 0.00181
Cl14 0.00095 -0.00113 -0.00066
Cl15 0.00094 -0.00067 -0.00040
Cl16 -0.00023 0.00023 0.00055
Cl17 -0.00042 0.00183 0.00139
Cl18 0.00001 -0.00088 0.00065
Cl19 -0.00426 0.00051 0.00030
Cl20 -0.00007 -0.00020 -0.00040
Cl21 0.00067 -0.00085 -0.00018
Cl22 -0.00098 0.00081 -0.00011
Cl23 -0.00014 0.00134 0.00026
Cl24 0.00048 -0.00018 -0.00063
Cl25 0.00010 0.00036 0.00060
Cl26 -0.00011 0.00000 -0.00079
Cl27 0.00051 -0.00082 -0.00033
Cl28 0.00020 0.00062 0.00038
Cl29 -0.00095 0.00084 0.00025
Cl30 0.00223 -0.00043 -0.00097
Cl31 -0.00082 0.00061 0.00020
Cl32 0.00028 -0.00181 -0.00011
Cl33 0.00017 -0.00023 -0.00042
Cl34 -0.00010 0.00076 -0.00058
Cl35 -0.00012 0.00122 0.00024
Cl36 0.00061 -0.00036 -0.00074
Cl37 -0.00077 0.00205 -0.00013
Cl38 -0.04572 -0.00710 -0.00580
Cl39 0.00114 -0.00055 0.00125
Cl40 0.00022 0.00097 0.00055
Cl41 -0.00076 0.00110 0.00045
Cl42 0.00219 0.00147 -0.00083

Cl38 moved by -0.01500 -0.00004 -0.00001
Al1 0.00105 0.00122 0.00018
Al2 -0.00740 -0.00301 -0.00017
Al3 -0.00739 -0.00142 -0.00353
Al4 -0.00170 -0.00026 -0.00150
Al5 -0.00048 0.00136 0.00176
Al6 -0.00068 0.00210 0.00037
Al7 -0.00119 0.00023 -0.00031
Al8 -0.00060 0.00014 0.00047
Al9 0.00065 0.00011 0.00025
Al10 0.00220 -0.00008 0.00246
Bi1 0.00090 0.00017 -0.00361
Bi2 -0.00113 0.00204 0.00046
Bi3 -0.00030 0.00262 0.00295
Bi4 0.00169 -0.00376 0.00399
Cl1 -0.00033 -0.00006 -0.00029
Cl2 0.00044 -0.00069 -0.00053
Cl3 0.00136 -0.00158 -0.00021
Cl4 -0.00099 0.00051 0.00050
Cl5 -0.00069 0.00030 0.00072
Cl6 0.00034 -0.00099 -0.00118
Cl7 -0.00053 0.00385 0.00052
Cl8 -0.00007 -0.00192 -0.00050
Cl9 -0.00879 -0.01245 0.00309
Cl10 -0.00842 0.00910 -0.00486
Cl11 -0.00691 0.00100 0.00944
Cl12 -0.01157 -0.00346 -0.01345
Cl13 0.00010 0.00037 -0.00154
Cl14 0.00098 -0.00143 -0.00048
Cl15 0.00115 -0.00065 -0.00045
Cl16 -0.00050 0.00019 0.00039
Cl17 -0.00151 0.00136 0.00089
Cl18 0.00204 -0.00086 -0.00020
Cl19 0.00432 0.00095 0.00085
Cl20 -0.00002 -0.00030 -0.00037
Cl21 0.00042 -0.00088 -0.00022
Cl22 -0.00143 0.00081 -0.00077
Cl23 -0.00073 0.00055 0.00049
Cl24 0.00036 -0.00024 -0.00059
Cl25 0.00010 0.00053 -0.00048
Cl26 -0.00009 -0.00009 -0.00090
Cl27 0.00040 -0.00080 -0.00035
Cl28 0.00049 0.00057 0.00066
Cl29 0.00033 0.00114 0.00019
Cl30 0.00122 -0.00043 -0.00108
Cl31 -0.00102 0.00054 0.00029
Cl32 0.00030 -0.00133 -0.00038
Cl33 0.00216 -0.00069 -0.00033
Cl34 -0.00113 0.00037 -0.00068
Cl35 -0.00010 0.00124 0.00018
Cl36 0.00088 -0.00044 -0.00052
Cl37 -0.00051 -0.00028 0.00148
Cl38 0.04621 0.00497 0.00532
Cl39 -0.00060 -0.00132 -0.00087
Cl40 -0.00112 0.00154 0.00184
Cl41 -0.00142 0.00173 0.00029
Cl42 -0.00073 -0.00224 0.00033

Cl38 moved by 0.00379 0.01451 -0.00001
Al1 0.00090 0.00116 0.00027
Al2 0.00354 0.04903 -0.00610
Al3 0.00484 0.02319 0.02182
Al4 -0.00155 -0.00072 -0.00065
Al5 0.00056 0.00201 0.00133
Al6 -0.00418 -0.00155 0.00255
Al7 -0.00133 -0.00089 0.00058
Al8 -0.00067 -0.00026 0.00053
Al9 0.00035 0.00049 -0.00046
Al10 0.00151 -0.00195 0.00193
Bi1 0.00048 0.00121 -0.00393
Bi2 -0.00188 -0.00732 0.00201
Bi3 -0.00061 0.00205 -0.00035
Bi4 -0.00011 -0.00425 0.00310
Cl1 0.00007 0.00072 -0.00124
Cl2 0.00027 -0.00078 -0.00074
Cl3 0.00203 -0.00180 -0.00036
Cl4 -0.00155 -0.00036 0.00075
Cl5 -0.00069 0.00034 0.00054
Cl6 0.00048 -0.00099 -0.00099
Cl7 -0.00063 0.00344 0.00082
Cl8 -0.00001 -0.00190 -0.00032
Cl9 0.01188 0.01198 -0.00490
Cl10 -0.00809 0.00511 -0.00370
Cl11 0.00140 -0.00086 -0.00235
Cl12 0.00246 -0.00235 0.00324
Cl13 -0.00014 0.00006 0.00009
Cl14 0.00096 -0.00058 -0.00091
Cl15 0.00115 -0.00038 -0.00059
Cl16 -0.00054 0.00024 0.00040
Cl17 -0.00137 0.00089 0.00086
Cl18 0.00030 0.00020 -0.00424
Cl19 -0.00066 0.02592 0.02013
Cl20 0.00024 0.00045 -0.00092
Cl21 0.00035 -0.00009 -0.00022
Cl22 -0.00064 0.00108 0.00015
Cl23 -0.00036 0.00079 0.00039
Cl24 0.00025 -0.00015 -0.00054
Cl25 0.00004 0.00064 -0.00053
Cl26 -0.00012 -0.00010 -0.00039
Cl27 0.00053 -0.00059 -0.00041
Cl28 0.00036 0.00068 0.00033
Cl29 0.00010 0.00244 -0.00037
Cl30 0.00208 0.00009 -0.00041
Cl31 -0.00092 0.00099 0.00016
Cl32 0.00031 -0.00177 -0.00039
Cl33 0.00272 0.00403 -0.00925
Cl34 -0.00025 0.00058 -0.00064
Cl35 0.00004 0.00156 0.00005
Cl36 0.00071 -0.00035 -0.00104
Cl37 -0.00078 0.00332 0.00044
Cl38 -0.01692 -0.11933 -0.01639
Cl39 0.00058 -0.00185 0.00069
Cl40 -0.00065 0.00128 0.00157
Cl41 -0.00135 0.00303 -0.00006
Cl42 0.00448 0.00215 -0.00136

Cl38 moved by -0.00379 -0.01451 0.00001
Al1 0.00032 0.00123 0.00020
Al2 -0.00188 -0.05410 0.00641
Al3 -0.00292 -0.02339 -0.02190
Al4 -0.00160 0.00020 -0.00147
Al5 -0.00127 -0.00107 -0.00316
Al6 0.00295 0.00078 -0.00093
Al7 -0.00077 0.00077 -0.00083
Al8 -0.00057 0.00043 -0.00023
Al9 0.00079 0.00068 0.00014
Al10 0.00211 0.00173 0.00310
Bi1 -0.00006 -0.00131 -0.00355
Bi2 0.00022 0.00436 -0.00010
Bi3 -0.00010 0.00071 -0.00092
Bi4 0.00243 -0.00297 0.00456
Cl1 -0.00072 -0.00003 0.00007
Cl2 0.00060 -0.00053 -0.00016
Cl3 0.00189 -0.00123 -0.00037
Cl4 -0.00177 0.00141 0.00001
Cl5 -0.00083 0.00023 0.00078
Cl6 0.00071 -0.00098 -0.00113
Cl7 -0.00064 0.00415 0.00030
Cl8 -0.00005 -0.00197 -0.00080
Cl9 -0.01296 -0.01348 0.00425
Cl10 0.00549 -0.00423 0.00535
Cl11 -0.00311 0.00340 0.00255
Cl12 -0.00307 0.00121 -0.00276
Cl13 -0.00029 0.00051 0.00024
Cl14 0.00097 -0.00197 -0.00024
Cl15 0.00094 -0.00095 -0.00027
Cl16 -0.00019 0.00018 0.00054
Cl17 -0.00056 0.00230 0.00142
Cl18 0.00174 -0.00193 0.00470
Cl19 0.00078 -0.02530 -0.01968
Cl20 -0.00034 -0.00095 0.00014
Cl21 0.00074 -0.00163 -0.00018
Cl22 -0.00176 0.00055 -0.00104
Cl23 -0.00051 0.00112 0.00035
Cl24 0.00058 -0.00027 -0.00068
Cl25 0.00016 0.00025 0.00066
Cl26 -0.00009 0.00002 -0.00130
Cl27 0.00039 -0.00102 -0.00028
Cl28 0.00033 0.00050 0.00072
Cl29 -0.00073 -0.00046 0.00081
Cl30 0.00137 -0.00096 -0.00163
Cl31 -0.00093 0.00016 0.00031
Cl32 0.00026 -0.00138 -0.00009
Cl33 -0.00040 -0.00493 0.00840
Cl34 -0.00098 0.00053 -0.00063
Cl35 -0.00026 0.00090 0.00038
Cl36 0.00078 -0.00046 -0.00022
Cl37 -0.00049 -0.00150 0.00093
Cl38 0.01733 0.12254 0.01515
Cl39 -0.00006 -0.00003 -0.00034
Cl40 -0.00023 0.00122 0.00080
Cl41 -0.00084 -0.00019 0.00080
Cl42 -0.00292 -0.00288 0.00080

Cl38 moved by 0.00019 0.00088 0.01497
Al1 0.00038 0.00046 -0.00012
Al2 0.00170 0.00945 0.01373
Al3 0.00217 0.00917 0.03645
Al4 -0.00172 -0.00030 -0.00294
Al5 -0.00504 0.00109 -0.00413
Al6 0.00236 0.00358 0.00051
Al7 -0.00086 0.00103 -0.00193
Al8 -0.00096 0.00074 -0.00224
Al9 0.00052 0.00081 -0.00311
Al10 0.00208 0.00002 0.00414
Bi1 -0.00079 -0.00110 -0.00300
Bi2 -0.00061 0.00132 0.00199
Bi3 -0.00172 0.00005 -0.00664
Bi4 0.00165 -0.00368 0.00659
Cl1 -0.00065 -0.00031 0.00058
Cl2 0.00089 -0.00097 0.00101
Cl3 0.00232 -0.00095 -0.00027
Cl4 -0.00097 0.00112 0.00189
Cl5 -0.00087 0.00025 0.00096
Cl6 0.00058 -0.00088 -0.00045
Cl7 -0.00059 0.00431 -0.00059
Cl8 -0.00002 -0.00159 -0.00103
Cl9 -0.00529 -0.00684 -0.00052
Cl10 0.00419 -0.00479 0.00165
Cl11 -0.01065 0.00076 0.01027
Cl12 0.01407 0.00213 0.01275
Cl13 -0.00053 0.00008 0.00293
Cl14 0.00098 -0.00151 -0.00041
Cl15 0.00091 -0.00102 -0.00002
Cl16 -0.00011 0.00039 0.00117
Cl17 -0.00040 0.00180 0.00134
Cl18 0.00341 -0.00838 0.01285
Cl19 0.00006 0.02248 0.00492
Cl20 -0.00040 -0.00081 0.00010
Cl21 0.00039 -0.00068 -0.00045
Cl22 -0.00134 0.00063 -0.00156
Cl23 -0.00009 0.00146 0.00032
Cl24 0.00047 -0.00011 0.00002
Cl25 0.00056 -0.00029 0.00122
Cl26 -0.00005 0.00031 -0.00191
Cl27 0.00039 -0.00079 0.00007
Cl28 0.00047 0.00059 0.00125
Cl29 -0.00034 0.00029 -0.00073
Cl30 0.00156 -0.00083 -0.00187
Cl31 -0.00093 0.00058 0.00010
Cl32 0.00023 -0.00192 0.00085
Cl33 -0.00026 -0.00663 0.00762
Cl34 -0.00126 -0.00026 -0.00145
Cl35 -0.00022 0.00096 0.00062
Cl36 0.00086 -0.00034 0.00017
Cl37 -0.00056 0.00087 0.00194
Cl38 -0.00597 -0.02248 -0.09869
Cl39 0.00280 -0.00045 0.00168
Cl40 -0.00128 0.00162 0.00347
Cl41 -0.00115 0.00109 0.00024
Cl42 -0.00038 -0.00157 -0.00132

Cl38 moved by -0.00019 -0.00088 -0.01497
Al1 0.00085 0.00195 0.00059
Al2 -0.00013 -0.01014 -0.01491
Al3 -0.00064 -0.01063 -0.04099
Al4 -0.00143 -0.00022 0.00087
Al5 0.00428 -0.00015 0.00235
Al6 -0.00362 -0.00443 0.00110
Al7 -0.00124 -0.00115 0.00169
Al8 -0.00028 -0.00056 0.00255
Al9 0.00061 0.00035 0.00282
Al10 0.00154 -0.00022 0.00086
Bi1 0.00121 0.00101 -0.00447
Bi2 -0.00103 -0.00433 -0.00007
Bi3 0.00101 0.00274 0.00546
Bi4 0.00069 -0.00357 0.00105
Cl1 0.00000 0.00101 -0.00176
Cl2 -0.00002 -0.00034 -0.00190
Cl3 0.00160 -0.00209 -0.00046
Cl4 -0.00234 -0.00008 -0.00113
Cl5 -0.00065 0.00032 0.00035
Cl6 0.00061 -0.00108 -0.00167
Cl7 -0.00068 0.00329 0.00171
Cl8 -0.00004 -0.00229 -0.00009
Cl9 0.00462 0.00567 -0.00029
Cl10 -0.00691 0.00572 -0.00011
Cl11 0.00928 0.00178 -0.01037
Cl12 -0.01508 -0.00338 -0.01254
Cl13 0.00011 0.00048 -0.00264
Cl14 0.00096 -0.00104 -0.00074
Cl15 0.00118 -0.00030 -0.00083
Cl16 -0.00062 0.00003 -0.00023
Cl17 -0.00153 0.00138 0.00093
Cl18 -0.00134 0.00642 -0.01208
Cl19 0.00000 -0.02150 -0.00383
Cl20 0.00031 0.00032 -0.00088
Cl21 0.00070 -0.00105 0.00005
Cl22 -0.00106 0.00099 0.00069
Cl23 -0.00078 0.00043 0.00043
Cl24 0.00036 -0.00031 -0.00123
Cl25 -0.00036 0.00118 -0.00111
Cl26 -0.00016 -0.00040 0.00022
Cl27 0.00053 -0.00082 -0.00077
Cl28 0.00022 0.00060 -0.00022
Cl29 -0.00029 0.00169 0.00117
Cl30 0.00189 -0.00003 -0.00016
Cl31 -0.00091 0.00057 0.00039
Cl32 0.00035 -0.00122 -0.00134
Cl33 0.00260 0.00587 -0.00856
Cl34 0.00003 0.00139 0.00019
Cl35 0.00000 0.00150 -0.00020
Cl36 0.00063 -0.00046 -0.00143
Cl37 -0.00071 0.00094 -0.00061
Cl38 0.00675 0.02218 0.10315
Cl39 -0.00221 -0.00142 -0.00128
Cl40 0.00036 0.00090 -0.00106
Cl41 -0.00102 0.00173 0.00050
Cl42 0.00181 0.00075 0.00085

Cl39 moved by 0.01500 0.00004 0.00001
Al1 0.00126 0.00123 0.00045
Al2 -0.00163 -0.00183 -0.00559
Al3 0.00070 -0.00003 -0.00139
Al4 -0.00315 -0.00014 -0.00118
Al5 0.01193 -0.01757 0.00166
Al6 -0.00009 -0.00042 0.00093
Al7 -0.00098 -0.00059 0.00043
Al8 -0.00004 -0.00322 0.00099
Al9 -0.00236 -0.00167 -0.00866
Al10 0.00157 -0.00064 0.00264
Bi1 0.06347 -0.00740 -0.00967
Bi2 -0.00210 -0.00152 0.00073
Bi3 -0.00052 0.00169 -0.00188
Bi4 0.00217 -0.00642 0.00603
Cl1 -0.00037 0.00041 -0.00064
Cl2 -0.00092 0.00435 -0.00458
Cl3 0.00174 -0.00174 -0.00037
Cl4 -0.00144 0.00046 0.00048
Cl5 0.00556 -0.00078 -0.00051
Cl6 0.00044 0.00020 0.00160
Cl7 -0.00227 0.00435 -0.00553
Cl8 -0.00002 -0.00192 -0.00065
Cl9 0.00103 -0.00070 0.00027
Cl10 -0.00247 0.00359 0.00370
Cl11 -0.00108 0.00113 0.00016
Cl12 0.00045 -0.00058 0.00069
Cl13 -0.00008 -0.00031 0.00165
Cl14 0.00128 -0.00116 -0.00071
Cl15 0.00125 -0.00011 -0.00062
Cl16 -0.00105 0.00051 0.00037
Cl17 0.00244 -0.00776 0.00242
Cl18 0.01710 0.01374 0.00245
Cl19 0.00023 0.00070 0.00092
Cl20 -0.00009 -0.00014 -0.00049
Cl21 0.00064 0.00015 -0.00040
Cl22 -0.00097 0.00092 -0.00034
Cl23 -0.00052 0.00074 0.00041
Cl24 -0.00009 0.00011 -0.00143
Cl25 -0.00064 0.00114 0.00007
Cl26 -0.00147 0.00202 -0.00189
Cl27 0.00163 0.00010 0.00016
Cl28 0.00058 0.00062 0.00029
Cl29 0.00031 0.00192 0.00057
Cl30 0.00203 -0.00038 -0.00102
Cl31 -0.00098 0.00070 0.00009
Cl32 0.00084 -0.00169 0.00007
Cl33 0.00117 -0.00058 -0.00026
Cl34 -0.00107 0.00052 -0.00115
Cl35 -0.00029 0.00163 0.00006
Cl36 0.00108 -0.00033 -0.00062
Cl37 0.00073 -0.00059 0.00097
Cl38 0.00109 -0.00084 0.00227
Cl39 -0.11475 0.00994 0.00794
Cl40 0.01969 0.00669 0.00822
Cl41 -0.00107 0.00181 0.00020
Cl42 0.00012 -0.00031 -0.00031

Cl39 moved by -0.01500 -0.00004 -0.00001
Al1 -0.00001 0.00118 0.00003
Al2 0.00311 0.00138 0.00433
Al3 0.00114 -0.00031 0.00169
Al4 -0.00003 -0.00040 -0.00092
Al5 -0.01282 0.01833 -0.00348
Al6 -0.00115 -0.00042 0.00068
Al7 -0.00112 0.00045 -0.00068
Al8 -0.00118 0.00330 -0.00066
Al9 0.00352 0.00281 0.00823
Al10 0.00206 0.00043 0.00237
Bi1 -0.05872 0.00743 0.00164
Bi2 0.00046 -0.00144 0.00119
Bi3 -0.00016 0.00111 0.00066
Bi4 0.00018 -0.00086 0.00163
Cl1 -0.00028 0.00029 -0.00053
Cl2 0.00182 -0.00549 0.00354
Cl3 0.00217 -0.00130 -0.00036
Cl4 -0.00187 0.00059 0.00026
Cl5 -0.00718 0.00144 0.00195
Cl6 0.00075 -0.00215 -0.00369
Cl7 0.00097 0.00324 0.00656
Cl8 -0.00004 -0.00196 -0.00047
Cl9 -0.00180 -0.00057 -0.00102
Cl10 -0.00012 -0.00257 -0.00194
Cl11 -0.00052 0.00144 -0.00007
Cl12 -0.00118 -0.00062 -0.00032
Cl13 -0.00035 0.00087 -0.00134
Cl14 0.00066 -0.00139 -0.00044
Cl15 0.00086 -0.00120 -0.00024
Cl16 0.00031 -0.00009 0.00056
Cl17 -0.00436 0.01076 -0.00011
Cl18 -0.01532 -0.01585 -0.00197
Cl19 -0.00016 0.00054 0.00011
Cl20 0.00000 -0.00035 -0.00028
Cl21 0.00045 -0.00186 0.00000
Cl22 -0.00143 0.00071 -0.00054
Cl23 -0.00035 0.00115 0.00034
Cl24 0.00091 -0.00052 0.00019
Cl25 0.00085 -0.00023 0.00005
Cl26 0.00125 -0.00208 0.00020
Cl27 -0.00070 -0.00169 -0.00084
Cl28 0.00012 0.00057 0.00075
Cl29 -0.00092 0.00005 -0.00013
Cl30 0.00142 -0.00049 -0.00102
Cl31 -0.00087 0.00046 0.00038
Cl32 -0.00027 -0.00146 -0.00054
Cl33 0.00116 -0.00031 -0.00050
Cl34 -0.00017 0.00060 -0.00011
Cl35 0.00007 0.00084 0.00036
Cl36 0.00041 -0.00047 -0.00064
Cl37 -0.00201 0.00243 0.00034
Cl38 -0.00065 -0.00104 -0.00272
Cl39 0.11103 -0.01171 -0.00714
Cl40 -0.02012 -0.00408 -0.00571
Cl41 -0.00110 0.00101 0.00055
Cl42 0.00130 -0.00051 -0.00018

Cl39 moved by 0.00379 0.01451 -0.00001
Al1 0.00159 0.00130 0.00089
Al2 -0.00388 -0.00007 -0.00486
Al3 0.00080 0.00076 -0.00033
Al4 -0.00136 -0.00183 -0.00141
Al5 0.00090 0.03886 -0.00594
Al6 -0.00005 -0.00015 0.00120
Al7 -0.00143 -0.00144 -0.00104
Al8 -0.00054 -0.00487 0.00161
Al9 -0.00088 0.00001 -0.00437
Al10 0.00170 -0.00111 0.00238
Bi1 0.00174 0.00774 -0.00526
Bi2 -0.00164 -0.00402 0.00112
Bi3 -0.00032 0.00238 -0.00126
Bi4 0.00063 -0.00571 0.00767
Cl1 -0.00037 0.00041 -0.00047
Cl2 0.00150 0.00981 -0.01271
Cl3 0.00162 -0.00189 -0.00040
Cl4 -0.00152 0.00037 0.00038
Cl5 -0.00059 0.00042 0.00155
Cl6 0.00197 -0.00059 -0.00048
Cl7 -0.00135 0.00397 -0.00312
Cl8 -0.00005 -0.00182 -0.00060
Cl9 0.00078 0.00002 0.00024
Cl10 0.00184 0.01333 0.01226
Cl11 -0.00106 0.00087 0.00014
Cl12 0.00007 -0.00075 0.00028
Cl13 -0.00010 -0.00062 0.00096
Cl14 0.00089 -0.00010 -0.00069
Cl15 0.00173 0.00066 -0.00061
Cl16 -0.00098 0.00041 0.00006
Cl17 -0.01619 0.00622 0.00066
Cl18 0.01718 0.01056 0.00188
Cl19 0.00053 0.00019 0.00120
Cl20 -0.00007 0.00009 -0.00066
Cl21 0.00075 0.00036 -0.00043
Cl22 -0.00115 0.00096 -0.00032
Cl23 -0.00065 0.00064 0.00036
Cl24 -0.00014 0.00034 -0.00188
Cl25 -0.00023 0.00202 -0.00064
Cl26 0.00352 0.00137 -0.00322
Cl27 0.00099 0.00004 -0.00016
Cl28 0.00002 0.00263 0.00214
Cl29 0.00068 0.00213 0.00038
Cl30 0.00182 -0.00024 -0.00072
Cl31 -0.00104 0.00086 -0.00004
Cl32 0.00051 -0.00189 0.00057
Cl33 0.00107 -0.00067 -0.00032
Cl34 -0.00099 0.00036 -0.00148
Cl35 0.00013 0.00201 -0.00002
Cl36 0.00071 -0.00012 -0.00038
Cl37 -0.00224 0.00421 -0.00018
Cl38 0.00082 -0.00190 0.00095
Cl39 -0.01736 -0.09249 0.01109
Cl40 0.00987 0.00437 0.00458
Cl41 -0.00072 0.00207 0.00017
Cl42 0.00051 -0.00050 -0.00071

Cl39 moved by -0.00379 -0.01451 0.00001
Al1 -0.00037 0.00111 -0.00042
Al2 0.00548 -0.00042 0.00360
Al3 0.00105 -0.00111 0.00060
Al4 -0.00177 0.00133 -0.00067
Al5 -0.00175 -0.04307 0.00504
Al6 -0.00119 -0.00069 0.00041
Al7 -0.00067 0.00132 0.00078
Al8 -0.00070 0.00505 -0.00131
Al9 0.00200 0.00117 0.00413
Al10 0.00192 0.00091 0.00263
Bi1 -0.00129 -0.00780 -0.00221
Bi2 0.00000 0.00107 0.00078
Bi3 -0.00038 0.00040 0.00007
Bi4 0.00171 -0.00150 0.00001
Cl1 -0.00028 0.00028 -0.00071
Cl2 -0.00064 -0.01118 0.01202
Cl3 0.00230 -0.00115 -0.00033
Cl4 -0.00179 0.00069 0.00036
Cl5 -0.00091 0.00013 -0.00026
Cl6 -0.00073 -0.00139 -0.00166
Cl7 0.00008 0.00362 0.00427
Cl8 -0.00001 -0.00206 -0.00052
Cl9 -0.00156 -0.00129 -0.00101
Cl10 -0.00452 -0.01274 -0.01091
Cl11 -0.00054 0.00170 -0.00005
Cl12 -0.00080 -0.00045 0.00009
Cl13 -0.00033 0.00119 -0.00068
Cl14 0.00104 -0.00246 -0.00045
Cl15 0.00037 -0.00198 -0.00025
Cl16 0.00026 0.00001 0.00088
Cl17 0.01438 -0.00310 0.00165
Cl18 -0.01556 -0.01256 -0.00141
Cl19 -0.00048 0.00106 -0.00018
Cl20 -0.00003 -0.00059 -0.00011
Cl21 0.00034 -0.00209 0.00004
Cl22 -0.00125 0.00066 -0.00056
Cl23 -0.00022 0.00126 0.00038
Cl24 0.00098 -0.00076 0.00067
Cl25 0.00043 -0.00113 0.00077
Cl26 -0.00356 -0.00135 0.00144
Cl27 -0.00008 -0.00167 -0.00053
Cl28 0.00066 -0.00136 -0.00105
Cl29 -0.00131 -0.00017 0.00007
Cl30 0.00164 -0.00062 -0.00132
Cl31 -0.00081 0.00029 0.00053
Cl32 0.00007 -0.00125 -0.00106
Cl33 0.00126 -0.00023 -0.00043
Cl34 -0.00024 0.00076 0.00021
Cl35 -0.00035 0.00044 0.00044
Cl36 0.00077 -0.00069 -0.00088
Cl37 0.00091 -0.00240 0.00150
Cl38 -0.00036 0.00006 -0.00135
Cl39 0.01823 0.09617 -0.01162
Cl40 -0.01086 -0.00189 -0.00226
Cl41 -0.00145 0.00075 0.00058
Cl42 0.00091 -0.00032 0.00023

Cl39 moved by 0.00019 0.00088 0.01497
Al1 -0.00013 0.00127 -0.00056
Al2 -0.00151 0.00007 -0.00005
Al3 0.00094 -0.00008 -0.00078
Al4 -0.00161 -0.00009 -0.00059
Al5 -0.00022 -0.00149 0.00903
Al6 -0.00069 -0.00026 0.00017
Al7 -0.00093 0.00052 -0.00024
Al8 -0.00113 0.00446 0.00006
Al9 0.00044 0.00108 0.00128
Al10 0.00200 0.00002 0.00202
Bi1 -0.00262 0.00041 0.00237
Bi2 -0.00105 -0.00140 0.00129
Bi3 -0.00061 0.00124 -0.00100
Bi4 0.00127 -0.00289 0.00299
Cl1 -0.00031 0.00026 -0.00056
Cl2 -0.00104 -0.01490 0.01142
Cl3 0.00222 -0.00142 -0.00028
Cl4 -0.00158 0.00059 0.00067
Cl5 -0.00390 0.00129 0.00228
Cl6 0.00240 -0.00188 -0.00333
Cl7 -0.00273 0.00325 0.00034
Cl8 0.00004 -0.00197 -0.00022
Cl9 -0.00047 -0.00065 -0.00051
Cl10 0.00097 0.01082 0.00664
Cl11 -0.00080 0.00122 0.00011
Cl12 -0.00032 -0.00052 0.00058
Cl13 -0.00020 0.00035 0.00006
Cl14 0.00099 -0.00133 -0.00081
Cl15 0.00045 -0.00156 -0.00023
Cl16 0.00016 -0.00001 0.00065
Cl17 0.00154 0.00009 -0.00113
Cl18 0.00104 -0.00115 -0.00207
Cl19 0.00019 0.00055 0.00086
Cl20 -0.00005 -0.00036 -0.00011
Cl21 0.00041 -0.00100 -0.00007
Cl22 -0.00121 0.00079 -0.00040
Cl23 -0.00038 0.00098 0.00045
Cl24 0.00098 -0.00062 0.00067
Cl25 0.00020 -0.00008 -0.00089
Cl26 -0.00084 -0.00020 -0.00059
Cl27 0.00048 -0.00079 -0.00051
Cl28 0.00021 0.00126 0.00061
Cl29 0.00009 0.00112 0.00011
Cl30 0.00173 -0.00050 -0.00102
Cl31 -0.00086 0.00046 0.00057
Cl32 0.00026 -0.00157 -0.00001
Cl33 0.00115 -0.00050 -0.00026
Cl34 -0.00052 0.00063 -0.00039
Cl35 -0.00015 0.00096 0.00021
Cl36 0.00064 -0.00053 -0.00074
Cl37 -0.00026 0.00030 0.00054
Cl38 0.00130 -0.00074 0.00128
Cl39 0.00734 0.00304 -0.03093
Cl40 -0.00292 0.00052 0.00059
Cl41 -0.00118 0.00130 0.00045
Cl42 0.00082 -0.00035 -0.00007

Cl39 moved by -0.00019 -0.00088 -0.01497
Al1 0.00135 0.00114 0.00103
Al2 0.00308 -0.00055 -0.00124
Al3 0.00091 -0.00026 0.00106
Al4 -0.00153 -0.00043 -0.00151
Al5 -0.00056 0.00263 -0.01096
Al6 -0.00054 -0.00058 0.00144
Al7 -0.00117 -0.00064 -0.00002
Al8 -0.00012 -0.00427 0.00025
Al9 0.00069 0.00011 -0.00153
Al10 0.00163 -0.00022 0.00299
Bi1 0.00260 -0.00039 -0.00978
Bi2 -0.00058 -0.00158 0.00062
Bi3 -0.00009 0.00154 -0.00018
Bi4 0.00107 -0.00435 0.00466
Cl1 -0.00034 0.00043 -0.00062
Cl2 0.00187 0.01327 -0.01205
Cl3 0.00170 -0.00161 -0.00045
Cl4 -0.00173 0.00047 0.00007
Cl5 0.00228 -0.00069 -0.00094
Cl6 -0.00115 -0.00008 0.00121
Cl7 0.00154 0.00435 0.00076
Cl8 -0.00009 -0.00191 -0.00090
Cl9 -0.00029 -0.00061 -0.00025
Cl10 -0.00365 -0.01014 -0.00507
Cl11 -0.00080 0.00134 -0.00002
Cl12 -0.00041 -0.00069 -0.00022
Cl13 -0.00023 0.00022 0.00023
Cl14 0.00095 -0.00122 -0.00033
Cl15 0.00164 0.00022 -0.00062
Cl16 -0.00089 0.00043 0.00029
Cl17 -0.00354 0.00313 0.00340
Cl18 0.00109 -0.00053 0.00255
Cl19 -0.00013 0.00070 0.00016
Cl20 -0.00004 -0.00014 -0.00066
Cl21 0.00068 -0.00072 -0.00032
Cl22 -0.00120 0.00083 -0.00048
Cl23 -0.00049 0.00092 0.00030
Cl24 -0.00013 0.00020 -0.00188
Cl25 0.00000 0.00098 0.00100
Cl26 0.00067 0.00011 -0.00111
Cl27 0.00044 -0.00082 -0.00019
Cl28 0.00048 -0.00006 0.00043
Cl29 -0.00072 0.00085 0.00033
Cl30 0.00172 -0.00036 -0.00101
Cl31 -0.00099 0.00069 -0.00008
Cl32 0.00031 -0.00157 -0.00048
Cl33 0.00118 -0.00040 -0.00050
Cl34 -0.00071 0.00049 -0.00087
Cl35 -0.00007 0.00150 0.00021
Cl36 0.00085 -0.00028 -0.00053
Cl37 -0.00101 0.00149 0.00079
Cl38 -0.00088 -0.00113 -0.00174
Cl39 -0.00617 -0.00483 0.03115
Cl40 0.00194 0.00195 0.00173
Cl41 -0.00099 0.00152 0.00029
Cl42 0.00060 -0.00047 -0.00042

Cl40 moved by 0.01500 0.00004 0.00001
Al1 0.00124 0.00111 0.00010
Al2 -0.00106 0.00024 -0.00057
Al3 0.00056 -0.00013 0.00015
Al4 -0.00408 -0.00471 -0.00066
Al5 -0.00431 -0.00734 0.00020
Al6 -0.00120 -0.00047 0.00014
Al7 -0.00217 -0.00024 -0.00029
Al8 -0.00065 -0.00071 0.00068
Al9 0.01435 -0.00400 -0.01881
Al10 0.00259 -0.00048 0.00239
Bi1 0.04694 0.00332 -0.00627
Bi2 -0.00040 -0.00290 0.00201
Bi3 0.00038 0.00091 -0.00298
Bi4 0.00253 -0.00240 0.00059
Cl1 -0.00005 0.00036 -0.00023
Cl2 0.00072 0.00033 -0.00147
Cl3 0.00146 -0.00146 -0.00043
Cl4 -0.00163 0.00061 0.00065
Cl5 0.01259 0.00651 0.01240
Cl6 0.00510 -0.00298 -0.00953
Cl7 -0.00294 0.00353 0.00489
Cl8 -0.00018 -0.00188 -0.00044
Cl9 -0.00014 -0.00059 -0.00025
Cl10 -0.00010 0.00109 0.00141
Cl11 -0.00048 0.00133 0.00001
Cl12 -0.00009 -0.00035 0.00099
Cl13 -0.00251 -0.00082 0.00353
Cl14 0.00110 -0.00078 -0.00076
Cl15 0.00148 -0.00048 -0.00052
Cl16 -0.00066 0.00031 0.00034
Cl17 -0.00146 0.00701 -0.00016
Cl18 0.00644 -0.00220 0.00065
Cl19 0.00020 0.00046 0.00066
Cl20 0.00009 -0.00030 -0.00013
Cl21 0.00009 -0.00145 0.00001
Cl22 -0.00140 0.00074 -0.00066
Cl23 -0.00083 0.00069 0.00057
Cl24 0.00031 -0.00016 -0.00077
Cl25 0.00065 0.00071 -0.00013
Cl26 0.00026 -0.00445 0.00246
Cl27 -0.00101 0.00311 0.00134
Cl28 0.00142 0.00102 0.00047
Cl29 0.00012 0.00106 0.00019
Cl30 0.00127 -0.00037 -0.00106
Cl31 -0.00107 0.00068 0.00027
Cl32 -0.00054 -0.00166 0.00003
Cl33 0.00139 -0.00041 -0.00034
Cl34 -0.00019 0.00078 0.00024
Cl35 0.00006 0.00111 0.00023
Cl36 0.00143 0.00017 -0.00020
Cl37 0.00263 0.00516 -0.00067
Cl38 0.00091 -0.00133 -0.00103
Cl39 0.01995 0.00455 -0.00280
Cl40 -0.09810 -0.00312 0.01308
Cl41 -0.00184 0.00159 0.00030
Cl42 0.00086 -0.00035 0.00016

Cl40 moved by -0.01500 -0.00004 -0.00001
Al1 -0.00002 0.00129 0.00038
Al2 0.00266 -0.00069 -0.00067
Al3 0.00130 -0.00021 0.00016
Al4 0.00103 0.00419 -0.00145
Al5 0.00359 0.00838 -0.00207
Al6 -0.00004 -0.00037 0.00147
Al7 0.00008 0.00011 0.00004
Al8 -0.00059 0.00090 -0.00039
Al9 -0.01302 0.00518 0.01863
Al10 0.00103 0.00028 0.00263
Bi1 -0.04999 -0.00397 -0.00147
Bi2 -0.00121 -0.00006 -0.00011
Bi3 -0.00109 0.00188 0.00189
Bi4 -0.00021 -0.00485 0.00707
Cl1 -0.00060 0.00034 -0.00094
Cl2 0.00014 -0.00166 0.00060
Cl3 0.00247 -0.00157 -0.00031
Cl4 -0.00169 0.00044 0.00008
Cl5 -0.01394 -0.00583 -0.01080
Cl6 -0.00396 0.00106 0.00760
Cl7 0.00171 0.00407 -0.00382
Cl8 0.00012 -0.00200 -0.00069
Cl9 -0.00063 -0.00066 -0.00050
Cl10 -0.00257 -0.00022 0.00021
Cl11 -0.00113 0.00124 0.00008
Cl12 -0.00066 -0.00087 -0.00065
Cl13 0.00209 0.00148 -0.00348
Cl14 0.00082 -0.00179 -0.00037
Cl15 0.00062 -0.00085 -0.00033
Cl16 -0.00006 0.00011 0.00060
Cl17 -0.00044 -0.00391 0.00247
Cl18 -0.00433 0.00034 -0.00018
Cl19 -0.00015 0.00078 0.00036
Cl20 -0.00019 -0.00020 -0.00065
Cl21 0.00100 -0.00028 -0.00041
Cl22 -0.00100 0.00088 -0.00022
Cl23 -0.00003 0.00122 0.00017
Cl24 0.00053 -0.00026 -0.00044
Cl25 -0.00044 0.00016 0.00027
Cl26 -0.00049 0.00445 -0.00419
Cl27 0.00184 -0.00491 -0.00213
Cl28 -0.00073 0.00017 0.00058
Cl29 -0.00076 0.00090 0.00025
Cl30 0.00218 -0.00049 -0.00098
Cl31 -0.00077 0.00047 0.00021
Cl32 0.00111 -0.00148 -0.00054
Cl33 0.00094 -0.00049 -0.00042
Cl34 -0.00104 0.00034 -0.00150
Cl35 -0.00028 0.00134 0.00019
Cl36 0.00004 -0.00097 -0.00107
Cl37 -0.00381 -0.00324 0.00199
Cl38 -0.00043 -0.00054 0.00057
Cl39 -0.01988 -0.00651 0.00323
Cl40 0.10065 0.00609 -0.01073
Cl41 -0.00032 0.00122 0.00045
Cl42 0.00057 -0.00047 -0.00065

Cl40 moved by 0.00379 0.01451 -0.00001
Al1 0.00056 0.00088 -0.00036
Al2 0.00038 -0.00035 -0.00084
Al3 0.00120 0.00003 -0.00019
Al4 -0.00644 -0.00209 -0.00012
Al5 -0.00104 -0.00355 0.00016
Al6 -0.00077 -0.00022 0.00004
Al7 -0.00179 -0.00041 -0.00039
Al8 -0.00028 -0.00072 0.00038
Al9 0.00381 0.01032 0.00310
Al10 0.00215 -0.00014 0.00242
Bi1 0.01551 0.00551 -0.00235
Bi2 -0.00099 -0.00355 0.00271
Bi3 -0.00053 0.00281 0.00045
Bi4 0.00143 -0.00263 0.00266
Cl1 -0.00020 0.00031 -0.00009
Cl2 0.00051 -0.00006 -0.00107
Cl3 0.00211 -0.00132 -0.00022
Cl4 -0.00167 0.00049 0.00038
Cl5 0.00675 0.00162 0.00666
Cl6 -0.00345 -0.00313 -0.00096
Cl7 -0.00144 0.00379 0.00199
Cl8 -0.00008 -0.00185 -0.00048
Cl9 -0.00059 0.00270 0.00136
Cl10 -0.00096 0.00080 0.00121
Cl11 -0.00079 0.00115 0.00013
Cl12 -0.00078 -0.00077 -0.00023
Cl13 -0.00075 0.00224 -0.01016
Cl14 0.00148 -0.00051 -0.00140
Cl15 0.00125 -0.00037 -0.00047
Cl16 -0.00058 0.00048 0.00083
Cl17 -0.00168 0.00203 0.00108
Cl18 0.00016 0.00133 0.00006
Cl19 0.00001 0.00064 0.00064
Cl20 0.00005 -0.00026 -0.00003
Cl21 0.00034 -0.00121 -0.00005
Cl22 -0.00129 0.00079 -0.00066
Cl23 -0.00036 0.00095 0.00034
Cl24 0.00031 -0.00007 -0.00052
Cl25 0.00014 0.00095 -0.00027
Cl26 -0.00227 -0.00331 0.00040
Cl27 0.00398 0.01635 0.01003
Cl28 0.00085 0.00079 0.00044
Cl29 -0.00007 0.00134 0.00014
Cl30 0.00158 -0.00050 -0.00116
Cl31 -0.00095 0.00067 0.00040
Cl32 -0.00020 -0.00239 0.00072
Cl33 0.00112 -0.00062 -0.00025
Cl34 -0.00041 0.00062 -0.00025
Cl35 -0.00016 0.00131 0.00016
Cl36 0.00167 -0.00007 -0.00017
Cl37 0.00299 0.00453 -0.00107
Cl38 0.00012 -0.00093 -0.00006
Cl39 0.01047 0.00223 -0.00145
Cl40 -0.02994 -0.03766 -0.01376
Cl41 -0.00127 0.00145 0.00018
Cl42 0.00081 -0.00044 -0.00006

Cl40 moved by -0.00379 -0.01451 0.00001
Al1 0.00067 0.00152 0.00083
Al2 0.00120 -0.00012 -0.00044
Al3 0.00065 -0.00038 0.00048
Al4 0.00328 0.00161 -0.00197
Al5 0.00032 0.00446 -0.00201
Al6 -0.00047 -0.00062 0.00157
Al7 -0.00031 0.00028 0.00015
Al8 -0.00094 0.00089 -0.00008
Al9 -0.00266 -0.00922 -0.00318
Al10 0.00147 -0.00005 0.00260
Bi1 -0.01526 -0.00552 -0.00524
Bi2 -0.00064 0.00060 -0.00081
Bi3 -0.00016 -0.00003 -0.00161
Bi4 0.00091 -0.00462 0.00500
Cl1 -0.00045 0.00038 -0.00108
Cl2 0.00035 -0.00125 0.00017
Cl3 0.00180 -0.00171 -0.00051
Cl4 -0.00164 0.00056 0.00036
Cl5 -0.00825 -0.00109 -0.00530
Cl6 0.00474 0.00115 -0.00120
Cl7 0.00015 0.00380 -0.00085
Cl8 0.00002 -0.00203 -0.00065
Cl9 -0.00016 -0.00407 -0.00219
Cl10 -0.00171 0.00008 0.00043
Cl11 -0.00082 0.00142 -0.00004
Cl12 0.00005 -0.00044 0.00058
Cl13 0.00034 -0.00164 0.01050
Cl14 0.00045 -0.00204 0.00025
Cl15 0.00085 -0.00095 -0.00039
Cl16 -0.00014 -0.00006 0.00011
Cl17 -0.00026 0.00121 0.00118
Cl18 0.00194 -0.00309 0.00042
Cl19 0.00005 0.00061 0.00038
Cl20 -0.00014 -0.00024 -0.00074
Cl21 0.00075 -0.00051 -0.00034
Cl22 -0.00111 0.00084 -0.00022
Cl23 -0.00050 0.00095 0.00040
Cl24 0.00053 -0.00034 -0.00071
Cl25 0.00006 -0.00006 0.00040
Cl26 0.00205 0.00328 -0.00212
Cl27 -0.00304 -0.01752 -0.01040
Cl28 -0.00016 0.00039 0.00060
Cl29 -0.00055 0.00063 0.00031
Cl30 0.00187 -0.00037 -0.00088
Cl31 -0.00090 0.00048 0.00008
Cl32 0.00077 -0.00076 -0.00122
Cl33 0.00121 -0.00028 -0.00051
Cl34 -0.00082 0.00050 -0.00101
Cl35 -0.00006 0.00114 0.00026
Cl36 -0.00018 -0.00073 -0.00109
Cl37 -0.00412 -0.00264 0.00237
Cl38 0.00034 -0.00093 -0.00035
Cl39 -0.00997 -0.00410 0.00180
Cl40 0.02892 0.03962 0.01576
Cl41 -0.00090 0.00137 0.00056
Cl42 0.00062 -0.00038 -0.00042

Cl40 moved by 0.00019 0.00088 0.01497
Al1 0.00149 0.00203 -0.00092
Al2 0.00177 -0.00099 -0.00139
Al3 -0.00005 -0.00023 -0.00252
Al4 -0.00483 -0.00306 0.00197
Al5 -0.00086 -0.00239 0.00082
Al6 -0.00091 -0.00033 -0.00106
Al7 -0.00145 -0.00043 -0.00046
Al8 -0.00057 -0.00074 0.00099
Al9 -0.00255 0.01369 0.05248
Al10 0.00201 0.00116 0.00117
Bi1 -0.01241 0.00031 0.00731
Bi2 -0.00127 -0.00364 0.00274
Bi3 0.00004 0.00027 -0.00806
Bi4 -0.00039 -0.00240 0.00006
Cl1 -0.00021 0.00053 0.00027
Cl2 0.00052 -0.00030 -0.00145
Cl3 0.00144 -0.00195 -0.00024
Cl4 -0.00119 0.00078 0.00146
Cl5 0.01123 0.00503 0.00820
Cl6 -0.01477 -0.00034 0.00359
Cl7 0.00035 0.00315 -0.00031
Cl8 -0.00013 -0.00215 0.00016
Cl9 -0.00083 0.00330 0.00082
Cl10 -0.00114 0.00070 0.00098
Cl11 -0.00078 0.00122 0.00056
Cl12 0.00083 0.00002 0.00240
Cl13 -0.00059 -0.00996 0.02226
Cl14 0.00146 -0.00051 -0.00181
Cl15 0.00129 -0.00051 -0.00048
Cl16 -0.00071 0.00025 0.00056
Cl17 -0.00060 0.00406 0.00071
Cl18 0.00111 -0.00048 -0.00019
Cl19 0.00002 0.00063 0.00137
Cl20 0.00002 -0.00025 0.00023
Cl21 0.00038 -0.00150 0.00009
Cl22 -0.00128 0.00073 -0.00027
Cl23 -0.00116 0.00014 0.00096
Cl24 0.00033 -0.00015 -0.00043
Cl25 0.00022 0.00103 -0.00076
Cl26 0.00112 -0.00134 0.00026
Cl27 0.00310 0.01136 0.00379
Cl28 0.00070 0.00092 0.00003
Cl29 -0.00033 0.00126 0.00023
Cl30 0.00174 -0.00053 -0.00087
Cl31 -0.00103 0.00022 0.00106
Cl32 -0.00009 -0.00148 0.00115
Cl33 0.00127 -0.00048 0.00000
Cl34 -0.00034 0.00088 0.00044
Cl35 -0.00013 0.00144 0.00008
Cl36 0.00138 0.00000 -0.00042
Cl37 -0.00097 0.00079 -0.00133
Cl38 -0.00040 -0.00037 0.00202
Cl39 0.00786 0.00098 -0.00070
Cl40 0.00994 -0.02036 -0.09923
Cl41 -0.00085 0.00031 0.00125
Cl42 0.00119 -0.00033 0.00044

Cl40 moved by -0.00019 -0.00088 -0.01497
Al1 -0.00025 0.00038 0.00140
Al2 -0.00021 0.00053 0.00009
Al3 0.00190 -0.00011 0.00280
Al4 0.00169 0.00255 -0.00406
Al5 0.00013 0.00324 -0.00265
Al6 -0.00033 -0.00052 0.00267
Al7 -0.00065 0.00030 0.00022
Al8 -0.00066 0.00090 -0.00067
Al9 0.00361 -0.01079 -0.04736
Al10 0.00162 -0.00137 0.00384
Bi1 0.01304 -0.00039 -0.01494
Bi2 -0.00037 0.00071 -0.00086
Bi3 -0.00073 0.00249 0.00684
Bi4 0.00277 -0.00487 0.00758
Cl1 -0.00044 0.00016 -0.00144
Cl2 0.00034 -0.00100 0.00054
Cl3 0.00247 -0.00108 -0.00050
Cl4 -0.00212 0.00028 -0.00072
Cl5 -0.01252 -0.00439 -0.00675
Cl6 0.01571 -0.00156 -0.00558
Cl7 -0.00172 0.00444 0.00144
Cl8 0.00007 -0.00173 -0.00128
Cl9 0.00006 -0.00465 -0.00159
Cl10 -0.00152 0.00018 0.00067
Cl11 -0.00082 0.00135 -0.00047
Cl12 -0.00156 -0.00122 -0.00202
Cl13 0.00016 0.01021 -0.02149
Cl14 0.00047 -0.00204 0.00066
Cl15 0.00081 -0.00081 -0.00037
Cl16 -0.00003 0.00017 0.00037
Cl17 -0.00133 -0.00083 0.00156
Cl18 0.00093 -0.00123 0.00067
Cl19 0.00004 0.00061 -0.00034
Cl20 -0.00011 -0.00025 -0.00100
Cl21 0.00070 -0.00022 -0.00048
Cl22 -0.00112 0.00090 -0.00060
Cl23 0.00029 0.00176 -0.00020
Cl24 0.00050 -0.00026 -0.00079
Cl25 -0.00002 -0.00013 0.00088
Cl26 -0.00135 0.00122 -0.00190
Cl27 -0.00218 -0.01284 -0.00448
Cl28 -0.00001 0.00027 0.00100
Cl29 -0.00029 0.00071 0.00022
Cl30 0.00171 -0.00033 -0.00116
Cl31 -0.00082 0.00093 -0.00058
Cl32 0.00066 -0.00166 -0.00165
Cl33 0.00106 -0.00041 -0.00076
Cl34 -0.00089 0.00024 -0.00169
Cl35 -0.00009 0.00101 0.00034
Cl36 0.00011 -0.00080 -0.00085
Cl37 -0.00032 0.00096 0.00268
Cl38 0.00091 -0.00151 -0.00248
Cl39 -0.00717 -0.00280 0.00101
Cl40 -0.01104 0.02126 0.09570
Cl41 -0.00134 0.00254 -0.00053
Cl42 0.00023 -0.00049 -0.00092

Cl41 moved by 0.01500 0.00004 0.00001
Al1 0.00124 -0.00028 0.00080
Al2 0.00012 0.00000 -0.00069
Al3 -0.00078 0.00019 0.00034
Al4 -0.00165 0.00008 -0.00245
Al5 -0.00071 0.00011 -0.00093
Al6 -0.00428 -0.00297 -0.00652
Al7 -0.00140 0.00003 -0.00126
Al8 -0.00029 0.00023 0.00011
Al9 0.00123 0.00056 -0.00048
Al10 0.01752 -0.02053 0.00957
Bi1 0.00172 -0.00221 -0.00109
Bi2 -0.00519 -0.00418 -0.00461
Bi3 0.00013 0.00065 0.00019
Bi4 0.05072 -0.00188 0.00476
Cl1 0.00021 0.00030 -0.00035
Cl2 0.00043 -0.00059 -0.00050
Cl3 0.00171 -0.00120 -0.00045
Cl4 -0.00146 0.00056 0.00036
Cl5 -0.00075 0.00015 0.00083
Cl6 -0.00002 -0.00110 -0.00166
Cl7 -0.00313 0.00803 -0.00200
Cl8 -0.00079 -0.00168 -0.00067
Cl9 0.00011 0.00007 -0.00034
Cl10 -0.00119 0.00047 0.00085
Cl11 0.00042 0.00201 0.00038
Cl12 -0.00040 -0.00083 -0.00042
Cl13 -0.00024 0.00035 0.00002
Cl14 0.00099 -0.00136 0.00086
Cl15 0.00112 -0.00084 -0.00026
Cl16 -0.00071 0.00036 0.00012
Cl17 -0.00069 0.00251 0.00096
Cl18 0.00129 -0.00085 0.00032
Cl19 0.00032 0.00061 0.00040
Cl20 0.00020 -0.00068 0.00093
Cl21 0.00647 -0.00882 0.00206
Cl22 0.01355 0.01671 -0.00285
Cl23 -0.00054 0.00130 0.00026
Cl24 -0.00005 0.00000 -0.00061
Cl25 0.00015 0.00044 0.00008
Cl26 -0.00091 0.00045 -0.00660
Cl27 0.00028 -0.00101 -0.00021
Cl28 0.00080 0.00059 0.00091
Cl29 0.00091 0.00101 0.00020
Cl30 -0.00020 0.00187 0.00034
Cl31 -0.00248 0.00153 -0.00055
Cl32 0.00018 -0.00139 -0.00030
Cl33 0.00725 -0.00114 -0.00199
Cl34 -0.00138 0.00192 0.00377
Cl35 -0.00018 0.00100 0.00037
Cl36 0.00111 -0.00049 -0.00029
Cl37 0.00002 0.00099 0.00225
Cl38 0.00056 -0.00129 -0.00025
Cl39 0.00028 -0.00056 0.00006
Cl40 -0.00120 0.00126 0.00144
Cl41 -0.10030 0.00982 -0.00104
Cl42 0.01988 -0.00028 0.00583

Cl41 moved by -0.01500 -0.00004 -0.00001
Al1 -0.00002 0.00278 -0.00036
Al2 0.00146 -0.00044 -0.00059
Al3 0.00265 -0.00051 -0.00006
Al4 -0.00148 -0.00061 0.00034
Al5 -0.00003 0.00082 -0.00090
Al6 0.00302 0.00216 0.00825
Al7 -0.00070 -0.00016 0.00103
Al8 -0.00096 -0.00007 0.00018
Al9 -0.00010 0.00060 0.00018
Al10 -0.01367 0.02053 -0.00461
Bi1 -0.00131 0.00212 -0.00641
Bi2 0.00365 0.00118 0.00652
Bi3 -0.00081 0.00215 -0.00138
Bi4 -0.05193 -0.00605 0.00292
Cl1 -0.00086 0.00039 -0.00084
Cl2 0.00044 -0.00072 -0.00039
Cl3 0.00220 -0.00185 -0.00027
Cl4 -0.00186 0.00049 0.00037
Cl5 -0.00078 0.00042 0.00049
Cl6 0.00121 -0.00087 -0.00046
Cl7 0.00190 -0.00049 0.00315
Cl8 0.00073 -0.00223 -0.00045
Cl9 -0.00088 -0.00134 -0.00041
Cl10 -0.00147 0.00041 0.00079
Cl11 -0.00203 0.00054 -0.00029
Cl12 -0.00034 -0.00037 0.00078
Cl13 -0.00018 0.00022 0.00027
Cl14 0.00094 -0.00119 -0.00202
Cl15 0.00098 -0.00048 -0.00060
Cl16 0.00000 0.00005 0.00084
Cl17 -0.00124 0.00067 0.00132
Cl18 0.00077 -0.00089 0.00016
Cl19 -0.00027 0.00063 0.00063
Cl20 -0.00030 0.00019 -0.00172
Cl21 -0.00550 0.00731 -0.00252
Cl22 -0.01580 -0.01475 0.00185
Cl23 -0.00035 0.00058 0.00049
Cl24 0.00090 -0.00042 -0.00060
Cl25 0.00006 0.00045 0.00005
Cl26 0.00071 -0.00052 0.00500
Cl27 0.00064 -0.00060 -0.00048
Cl28 -0.00010 0.00060 0.00014
Cl29 -0.00156 0.00095 0.00025
Cl30 0.00358 -0.00292 -0.00251
Cl31 0.00065 -0.00053 0.00120
Cl32 0.00039 -0.00176 -0.00019
Cl33 -0.00484 0.00016 0.00111
Cl34 0.00018 -0.00081 -0.00509
Cl35 -0.00003 0.00147 0.00005
Cl36 0.00038 -0.00031 -0.00098
Cl37 -0.00127 0.00081 -0.00088
Cl38 -0.00009 -0.00060 -0.00016
Cl39 0.00024 -0.00131 0.00029
Cl40 0.00032 0.00125 0.00093
Cl41 0.10167 -0.00665 0.00202
Cl42 -0.01888 -0.00052 -0.00643

Cl41 moved by 0.00379 0.01451 -0.00001
Al1 0.00079 -0.00269 0.00192
Al2 0.00049 -0.00219 -0.00034
Al3 0.00150 -0.00189 0.00012
Al4 -0.00163 0.00095 -0.00156
Al5 -0.00026 -0.00048 -0.00112
Al6 -0.00182 -0.00145 -0.00439
Al7 -0.00117 0.00057 -0.00082
Al8 0.00021 0.00027 0.00055
Al9 0.00111 0.00126 0.00057
Al10 0.00031 0.04180 -0.00806
Bi1 -0.00067 -0.00322 -0.00084
Bi2 -0.00751 -0.00128 -0.00491
Bi3 -0.00123 -0.00065 -0.00222
Bi4 0.00685 0.00571 0.00192
Cl1 -0.00015 0.00000 0.00002
Cl2 0.00034 -0.00038 -0.00062
Cl3 0.00224 -0.00066 -0.00068
Cl4 -0.00163 0.00080 0.00074
Cl5 -0.00089 0.00002 0.00072
Cl6 0.00036 -0.00112 -0.00169
Cl7 -0.00125 0.00446 -0.00032
Cl8 -0.00054 -0.00060 -0.00150
Cl9 0.00027 0.00020 -0.00038
Cl10 -0.00156 0.00074 0.00089
Cl11 -0.00026 0.00225 0.00015
Cl12 -0.00109 0.00444 0.00324
Cl13 -0.00034 0.00055 0.00031
Cl14 0.00102 -0.00176 0.00106
Cl15 0.00097 -0.00087 -0.00032
Cl16 -0.00089 0.00066 -0.00054
Cl17 -0.00077 0.00313 0.00111
Cl18 0.00108 -0.00062 0.00037
Cl19 0.00001 0.00176 0.00027
Cl20 0.00008 -0.00109 0.00058
Cl21 -0.01207 -0.00074 -0.00089
Cl22 0.01700 0.01585 -0.00293
Cl23 0.00016 0.00205 0.00018
Cl24 -0.00018 -0.00002 -0.00100
Cl25 0.00009 0.00055 0.00012
Cl26 -0.00049 0.00034 -0.00534
Cl27 0.00024 -0.00129 -0.00028
Cl28 0.00060 0.00041 0.00061
Cl29 0.00129 0.00153 0.00022
Cl30 0.00343 0.01728 0.01056
Cl31 -0.00211 0.00686 -0.00974
Cl32 0.00020 -0.00144 -0.00029
Cl33 0.00152 0.00008 0.00089
Cl34 -0.00078 0.00143 0.00162
Cl35 -0.00039 0.00085 0.00032
Cl36 0.00103 -0.00059 -0.00041
Cl37 -0.00032 -0.00005 0.00138
Cl38 0.00001 0.00067 -0.00062
Cl39 0.00065 -0.00028 0.00000
Cl40 -0.00045 0.00124 0.00017
Cl41 -0.01814 -0.09320 0.01720
Cl42 0.01475 -0.00015 0.00401

Cl41 moved by -0.00379 -0.01451 0.00001
Al1 0.00044 0.00513 -0.00145
Al2 0.00109 0.00172 -0.00093
Al3 0.00033 0.00152 0.00016
Al4 -0.00152 -0.00146 -0.00052
Al5 -0.00046 0.00139 -0.00072
Al6 0.00059 0.00061 0.00598
Al7 -0.00094 -0.00069 0.00057
Al8 -0.00144 -0.00010 -0.00025
Al9 0.00003 -0.00011 -0.00086
Al10 0.00274 -0.03740 0.01150
Bi1 0.00110 0.00311 -0.00666
Bi2 0.00586 -0.00163 0.00680
Bi3 0.00054 0.00343 0.00105
Bi4 -0.00473 -0.01301 0.00575
Cl1 -0.00050 0.00069 -0.00119
Cl2 0.00053 -0.00093 -0.00027
Cl3 0.00167 -0.00238 -0.00005
Cl4 -0.00168 0.00026 0.00000
Cl5 -0.00062 0.00056 0.00060
Cl6 0.00083 -0.00084 -0.00043
Cl7 -0.00007 0.00317 0.00142
Cl8 0.00049 -0.00329 0.00037
Cl9 -0.00104 -0.00147 -0.00038
Cl10 -0.00111 0.00014 0.00075
Cl11 -0.00135 0.00033 -0.00006
Cl12 0.00038 -0.00583 -0.00298
Cl13 -0.00009 0.00002 -0.00002
Cl14 0.00091 -0.00080 -0.00221
Cl15 0.00112 -0.00046 -0.00053
Cl16 0.00017 -0.00024 0.00149
Cl17 -0.00116 0.00007 0.00117
Cl18 0.00097 -0.00112 0.00010
Cl19 0.00006 -0.00052 0.00076
Cl20 -0.00017 0.00059 -0.00135
Cl21 0.01315 -0.00096 0.00048
Cl22 -0.01895 -0.01387 0.00190
Cl23 -0.00103 -0.00015 0.00057
Cl24 0.00102 -0.00040 -0.00022
Cl25 0.00012 0.00034 0.00001
Cl26 0.00028 -0.00042 0.00366
Cl27 0.00068 -0.00032 -0.00041
Cl28 0.00009 0.00077 0.00043
Cl29 -0.00191 0.00044 0.00022
Cl30 -0.00003 -0.01771 -0.01228
Cl31 0.00024 -0.00576 0.01017
Cl32 0.00038 -0.00169 -0.00020
Cl33 0.00078 -0.00096 -0.00163
Cl34 -0.00046 -0.00030 -0.00285
Cl35 0.00017 0.00161 0.00010
Cl36 0.00046 -0.00021 -0.00085
Cl37 -0.00095 0.00182 -0.00005
Cl38 0.00046 -0.00254 0.00021
Cl39 -0.00013 -0.00158 0.00035
Cl40 -0.00042 0.00126 0.00221
Cl41 0.01644 0.09087 -0.01492
Cl42 -0.01335 -0.00068 -0.00449

Cl41 moved by 0.00019 0.00088 0.01497
Al1 0.00038 0.00593 -0.00032
Al2 0.00083 0.00002 -0.00039
Al3 0.00064 0.00014 0.00084
Al4 -0.00160 -0.00047 -0.00200
Al5 -0.00020 0.00062 -0.00144
Al6 -0.00031 -0.00036 0.00110
Al7 -0.00115 -0.00023 -0.00041
Al8 -0.00141 0.00013 -0.00072
Al9 0.00057 0.00051 -0.00113
Al10 0.00446 -0.00948 0.01562
Bi1 0.00070 0.00040 -0.00431
Bi2 -0.00344 -0.00202 0.00162
Bi3 -0.00004 0.00212 -0.00052
Bi4 0.00600 -0.00468 0.00940
Cl1 -0.00042 0.00040 -0.00050
Cl2 0.00047 -0.00081 -0.00011
Cl3 0.00185 -0.00184 -0.00033
Cl4 -0.00169 0.00044 0.00023
Cl5 -0.00077 0.00027 0.00081
Cl6 0.00061 -0.00089 -0.00086
Cl7 -0.00098 0.00458 0.00057
Cl8 -0.00005 -0.00272 -0.00136
Cl9 -0.00022 -0.00060 -0.00044
Cl10 -0.00143 0.00040 0.00083
Cl11 -0.00079 0.00139 -0.00008
Cl12 -0.00065 0.00097 0.00021
Cl13 -0.00022 0.00018 0.00037
Cl14 0.00099 -0.00126 -0.00058
Cl15 0.00111 -0.00064 -0.00033
Cl16 0.00024 -0.00022 0.00185
Cl17 -0.00112 0.00159 0.00132
Cl18 0.00105 -0.00089 0.00039
Cl19 0.00002 0.00045 0.00024
Cl20 -0.00004 -0.00014 -0.00044
Cl21 0.00346 -0.00177 -0.00176
Cl22 -0.00456 -0.00200 -0.00245
Cl23 -0.00116 0.00010 0.00044
Cl24 0.00106 -0.00046 -0.00033
Cl25 0.00017 0.00037 0.00042
Cl26 -0.00191 -0.00083 -0.00242
Cl27 0.00046 -0.00083 -0.00029
Cl28 0.00044 0.00070 0.00090
Cl29 0.00023 0.00110 0.00011
Cl30 0.00247 0.01072 0.00245
Cl31 0.00026 -0.01199 0.01310
Cl32 0.00028 -0.00169 0.00000
Cl33 -0.00147 0.00062 0.00149
Cl34 -0.00066 -0.00029 -0.00317
Cl35 0.00012 0.00133 0.00027
Cl36 0.00070 -0.00034 -0.00042
Cl37 -0.00012 0.00109 0.00173
Cl38 0.00030 -0.00130 -0.00034
Cl39 0.00011 -0.00106 0.00026
Cl40 -0.00052 0.00107 0.00204
Cl41 -0.00366 0.01252 -0.03124
Cl42 0.00058 -0.00038 0.00006

Cl41 moved by -0.00019 -0.00088 -0.01497
Al1 0.00085 -0.00356 0.00078
Al2 0.00076 -0.00046 -0.00088
Al3 0.00120 -0.00050 -0.00054
Al4 -0.00154 -0.00005 -0.00010
Al5 -0.00052 0.00030 -0.00040
Al6 -0.00093 -0.00051 0.00046
Al7 -0.00095 0.00010 0.00015
Al8 0.00018 0.00004 0.00102
Al9 0.00056 0.00064 0.00082
Al10 -0.00080 0.00937 -0.01045
Bi1 -0.00027 -0.00049 -0.00318
Bi2 0.00181 -0.00094 0.00031
Bi3 -0.00066 0.00065 -0.00067
Bi4 -0.00326 -0.00259 -0.00168
Cl1 -0.00023 0.00029 -0.00067
Cl2 0.00039 -0.00050 -0.00078
Cl3 0.00206 -0.00120 -0.00040
Cl4 -0.00162 0.00061 0.00052
Cl5 -0.00075 0.00031 0.00051
Cl6 0.00058 -0.00107 -0.00127
Cl7 -0.00031 0.00305 0.00053
Cl8 -0.00001 -0.00116 0.00025
Cl9 -0.00055 -0.00068 -0.00032
Cl10 -0.00123 0.00048 0.00080
Cl11 -0.00081 0.00119 0.00017
Cl12 -0.00008 -0.00219 0.00016
Cl13 -0.00021 0.00038 -0.00008
Cl14 0.00094 -0.00129 -0.00058
Cl15 0.00099 -0.00069 -0.00052
Cl16 -0.00098 0.00064 -0.00093
Cl17 -0.00081 0.00160 0.00096
Cl18 0.00100 -0.00085 0.00009
Cl19 0.00003 0.00079 0.00078
Cl20 -0.00006 -0.00035 -0.00032
Cl21 -0.00231 0.00003 0.00140
Cl22 0.00209 0.00357 0.00160
Cl23 0.00030 0.00180 0.00030
Cl24 -0.00023 0.00005 -0.00089
Cl25 0.00003 0.00051 -0.00029
Cl26 0.00164 0.00073 0.00074
Cl27 0.00046 -0.00078 -0.00040
Cl28 0.00026 0.00049 0.00014
Cl29 -0.00087 0.00086 0.00033
Cl30 0.00096 -0.01144 -0.00451
Cl31 -0.00214 0.01346 -0.01297
Cl32 0.00030 -0.00144 -0.00049
Cl33 0.00390 -0.00154 -0.00229
Cl34 -0.00061 0.00142 0.00193
Cl35 -0.00034 0.00112 0.00016
Cl36 0.00078 -0.00046 -0.00084
Cl37 -0.00113 0.00069 -0.00038
Cl38 0.00016 -0.00057 -0.00008
Cl39 0.00041 -0.00080 0.00009
Cl40 -0.00036 0.00142 0.00036
Cl41 0.00097 -0.01007 0.03206
Cl42 0.00097 -0.00043 -0.00050

Cl42 moved by 0.01500 0.00004 0.00001
Al1 0.00073 0.00022 0.00092
Al2 0.00110 -0.00169 0.00026
Al3 -0.00161 -0.00512 0.00104
Al4 -0.00176 -0.00025 -0.00124
Al5 0.00039 0.00039 -0.00109
Al6 0.01229 -0.00649 -0.01590
Al7 -0.00073 -0.00068 -0.00298
Al8 0.00009 0.00019 -0.00011
Al9 0.00000 0.00048 -0.00087
Al10 -0.00017 -0.00829 0.00528
Bi1 0.00100 0.00062 -0.00706
Bi2 -0.00388 -0.00079 0.00095
Bi3 -0.00194 0.00149 -0.00073
Bi4 0.06137 -0.01094 0.00281
Cl1 -0.00107 0.00062 -0.00010
Cl2 0.00028 -0.00063 -0.00032
Cl3 0.00213 -0.00150 -0.00039
Cl4 -0.00084 0.00120 0.00084
Cl5 -0.00052 0.00039 0.00068
Cl6 0.00097 -0.00068 -0.00023
Cl7 -0.00196 -0.00094 0.00384
Cl8 0.00042 -0.00154 -0.00094
Cl9 0.00032 -0.00036 -0.00055
Cl10 -0.00191 0.00046 0.00068
Cl11 -0.00195 0.00482 0.00145
Cl12 0.00117 -0.00020 -0.00013
Cl13 -0.00013 0.00017 0.00039
Cl14 0.00103 -0.00143 -0.00040
Cl15 0.00065 -0.00112 0.00017
Cl16 -0.00052 0.00028 0.00033
Cl17 -0.00145 0.00118 0.00136
Cl18 0.00084 -0.00086 0.00001
Cl19 0.00020 0.00116 0.00044
Cl20 -0.00175 -0.00130 0.00448
Cl21 0.00074 0.00188 -0.00072
Cl22 0.00336 0.00155 -0.00058
Cl23 -0.00009 0.00112 0.00026
Cl24 0.00004 -0.00018 -0.00073
Cl25 -0.00005 0.00045 0.00023
Cl26 -0.00194 0.00005 0.00194
Cl27 0.00085 -0.00076 -0.00031
Cl28 0.00027 0.00064 0.00084
Cl29 0.00020 0.00070 0.00014
Cl30 0.00290 0.00058 -0.00018
Cl31 -0.00084 0.00155 -0.00091
Cl32 0.00056 -0.00156 -0.00002
Cl33 0.01713 0.00791 0.01179
Cl34 0.00306 -0.00264 -0.00868
Cl35 -0.00078 0.00124 0.00058
Cl36 0.00101 -0.00025 -0.00007
Cl37 -0.00026 0.00055 -0.00004
Cl38 0.00167 0.00248 -0.00153
Cl39 -0.00034 -0.00098 0.00030
Cl40 -0.00030 0.00131 0.00166
Cl41 0.01849 0.01098 -0.00064
Cl42 -0.10842 0.00448 0.00379

Cl42 moved by -0.01500 -0.00004 -0.00001
Al1 0.00051 0.00216 -0.00043
Al2 0.00047 0.00123 -0.00152
Al3 0.00337 0.00477 -0.00074
Al4 -0.00139 -0.00026 -0.00088
Al5 -0.00111 0.00052 -0.00076
Al6 -0.01369 0.00559 0.01733
Al7 -0.00136 0.00054 0.00263
Al8 -0.00130 -0.00001 0.00041
Al9 0.00113 0.00069 0.00056
Al10 0.00382 0.00797 -0.00022
Bi1 -0.00056 -0.00072 -0.00045
Bi2 0.00221 -0.00219 0.00092
Bi3 0.00125 0.00129 -0.00046
Bi4 -0.05485 0.00344 0.00527
Cl1 0.00043 0.00008 -0.00105
Cl2 0.00058 -0.00068 -0.00057
Cl3 0.00178 -0.00153 -0.00034
Cl4 -0.00245 -0.00015 -0.00009
Cl5 -0.00099 0.00018 0.00064
Cl6 0.00022 -0.00129 -0.00188
Cl7 0.00067 0.00846 -0.00269
Cl8 -0.00048 -0.00232 -0.00020
Cl9 -0.00108 -0.00091 -0.00021
Cl10 -0.00076 0.00042 0.00095
Cl11 0.00042 -0.00209 -0.00129
Cl12 -0.00190 -0.00101 0.00048
Cl13 -0.00030 0.00040 -0.00009
Cl14 0.00091 -0.00112 -0.00073
Cl15 0.00144 -0.00022 -0.00100
Cl16 -0.00021 0.00015 0.00061
Cl17 -0.00049 0.00200 0.00092
Cl18 0.00122 -0.00088 0.00047
Cl19 -0.00013 0.00009 0.00057
Cl20 0.00167 0.00074 -0.00502
Cl21 0.00036 -0.00356 0.00032
Cl22 -0.00580 0.00016 -0.00031
Cl23 -0.00077 0.00078 0.00049
Cl24 0.00079 -0.00024 -0.00049
Cl25 0.00025 0.00044 -0.00010
Cl26 0.00171 -0.00012 -0.00361
Cl27 0.00007 -0.00086 -0.00037
Cl28 0.00043 0.00055 0.00021
Cl29 -0.00082 0.00127 0.00030
Cl30 0.00056 -0.00142 -0.00185
Cl31 -0.00101 -0.00039 0.00137
Cl32 0.00001 -0.00158 -0.00047
Cl33 -0.01506 -0.00897 -0.01288
Cl34 -0.00427 0.00370 0.00725
Cl35 0.00055 0.00121 -0.00015
Cl36 0.00049 -0.00055 -0.00117
Cl37 -0.00102 0.00123 0.00140
Cl38 -0.00124 -0.00442 0.00113
Cl39 0.00085 -0.00088 0.00005
Cl40 -0.00058 0.00119 0.00071
Cl41 -0.02023 -0.00797 0.00136
Cl42 0.10568 -0.00493 -0.00434

Cl42 moved by 0.00379 0.01451 -0.00001
Al1 0.00075 0.00044 0.00053
Al2 0.00086 -0.00167 0.00047
Al3 -0.00313 -0.00204 0.00157
Al4 -0.00164 -0.00012 -0.00154
Al5 -0.00014 0.00049 -0.00097
Al6 0.00151 0.01068 0.00656
Al7 -0.00130 0.00126 0.00068
Al8 -0.00081 -0.00004 -0.00024
Al9 0.00049 0.00077 -0.00087
Al10 0.00070 -0.00200 0.00366
Bi1 0.00020 0.00086 -0.00446
Bi2 -0.00099 -0.00222 0.00065
Bi3 -0.00115 0.00088 -0.00108
Bi4 0.00968 0.00073 0.00564
Cl1 -0.00055 -0.00053 0.00015
Cl2 0.00042 -0.00059 -0.00030
Cl3 0.00202 -0.00122 -0.00042
Cl4 -0.00079 0.00085 0.00081
Cl5 -0.00079 0.00013 0.00079
Cl6 0.00072 -0.00096 -0.00079
Cl7 -0.00288 0.00167 0.00116
Cl8 0.00015 -0.00124 -0.00107
Cl9 -0.00010 -0.00014 -0.00057
Cl10 -0.00147 0.00042 0.00066
Cl11 0.00232 0.01537 0.00777
Cl12 0.00017 -0.00036 0.00008
Cl13 -0.00020 0.00024 0.00048
Cl14 0.00097 -0.00126 -0.00040
Cl15 0.00122 -0.00030 -0.00069
Cl16 -0.00039 0.00032 0.00055
Cl17 -0.00115 0.00134 0.00126
Cl18 0.00100 -0.00072 0.00020
Cl19 0.00036 0.00116 -0.00012
Cl20 -0.00074 0.00052 -0.00969
Cl21 0.00365 -0.00156 -0.00001
Cl22 -0.00152 0.00181 -0.00077
Cl23 -0.00032 0.00121 0.00034
Cl24 0.00037 -0.00011 -0.00041
Cl25 0.00008 0.00050 0.00015
Cl26 0.00047 -0.00042 -0.00006
Cl27 0.00041 -0.00094 -0.00021
Cl28 0.00040 0.00054 0.00077
Cl29 -0.00022 0.00235 0.00054
Cl30 0.00208 -0.00013 -0.00069
Cl31 -0.00085 0.00081 -0.00035
Cl32 0.00031 -0.00152 0.00020
Cl33 0.01011 0.00161 0.00594
Cl34 -0.00480 -0.00092 -0.00004
Cl35 0.00005 0.00118 0.00021
Cl36 0.00052 -0.00050 -0.00075
Cl37 -0.00071 0.00110 0.00104
Cl38 0.00234 0.00194 -0.00179
Cl39 0.00021 -0.00106 0.00027
Cl40 -0.00035 0.00122 0.00139
Cl41 0.00387 0.00401 0.00013
Cl42 -0.02143 -0.03388 -0.01636

Cl42 moved by -0.00379 -0.01451 0.00001
Al1 0.00048 0.00197 -0.00006
Al2 0.00071 0.00120 -0.00174
Al3 0.00500 0.00167 -0.00130
Al4 -0.00150 -0.00040 -0.00057
Al5 -0.00058 0.00042 -0.00087
Al6 -0.00277 -0.01147 -0.00528
Al7 -0.00080 -0.00139 -0.00096
Al8 -0.00042 0.00021 0.00054
Al9 0.00065 0.00040 0.00056
Al10 0.00289 0.00186 0.00134
Bi1 0.00023 -0.00095 -0.00303
Bi2 -0.00063 -0.00075 0.00126
Bi3 0.00046 0.00189 -0.00012
Bi4 -0.00757 -0.00798 0.00210
Cl1 -0.00010 0.00123 -0.00131
Cl2 0.00044 -0.00072 -0.00059
Cl3 0.00189 -0.00182 -0.00032
Cl4 -0.00252 0.00021 -0.00007
Cl5 -0.00073 0.00044 0.00053
Cl6 0.00047 -0.00101 -0.00133
Cl7 0.00164 0.00590 -0.00003
Cl8 -0.00021 -0.00264 -0.00006
Cl9 -0.00067 -0.00113 -0.00019
Cl10 -0.00119 0.00047 0.00097
Cl11 -0.00396 -0.01319 -0.00793
Cl12 -0.00090 -0.00084 0.00029
Cl13 -0.00023 0.00033 -0.00019
Cl14 0.00096 -0.00130 -0.00075
Cl15 0.00087 -0.00103 -0.00016
Cl16 -0.00034 0.00010 0.00039
Cl17 -0.00078 0.00185 0.00102
Cl18 0.00105 -0.00102 0.00028
Cl19 -0.00030 0.00009 0.00115
Cl20 0.00064 -0.00106 0.00889
Cl21 -0.00243 -0.00016 -0.00038
Cl22 -0.00091 -0.00019 -0.00012
Cl23 -0.00054 0.00069 0.00041
Cl24 0.00047 -0.00031 -0.00081
Cl25 0.00012 0.00038 -0.00002
Cl26 -0.00064 0.00032 -0.00162
Cl27 0.00050 -0.00068 -0.00047
Cl28 0.00029 0.00065 0.00027
Cl29 -0.00041 -0.00034 -0.00007
Cl30 0.00137 -0.00074 -0.00135
Cl31 -0.00099 0.00033 0.00083
Cl32 0.00026 -0.00161 -0.00068
Cl33 -0.00784 -0.00248 -0.00676
Cl34 0.00349 0.00208 -0.00118
Cl35 -0.00028 0.00127 0.00021
Cl36 0.00097 -0.00030 -0.00051
Cl37 -0.00056 0.00068 0.00030
Cl38 -0.00198 -0.00390 0.00141
Cl39 0.00031 -0.00081 0.00008
Cl40 -0.00053 0.00128 0.00098
Cl41 -0.00613 -0.00123 0.00062
Cl42 0.02331 0.03351 0.01638

Cl42 moved by 0.00019 0.00088 0.01497
Al1 0.00080 0.00042 0.00092
Al2 0.00055 -0.00148 0.00048
Al3 -0.00191 -0.00305 0.00334
Al4 -0.00198 -0.00052 -0.00399
Al5 0.00000 0.00128 -0.00200
Al6 -0.00303 0.00980 0.03980
Al7 -0.00088 -0.00161 -0.00642
Al8 0.00047 0.00099 -0.00115
Al9 0.00021 0.00067 -0.00208
Al10 0.00151 -0.00266 0.00463
Bi1 -0.00065 0.00199 -0.00687
Bi2 0.00055 -0.00331 -0.00021
Bi3 -0.00054 0.00055 -0.00123
Bi4 -0.00934 -0.00205 0.01485
Cl1 -0.00059 0.00071 0.00092
Cl2 0.00025 -0.00094 0.00027
Cl3 0.00196 -0.00117 -0.00046
Cl4 -0.00107 0.00091 0.00056
Cl5 -0.00073 0.00018 0.00114
Cl6 0.00095 -0.00076 -0.00006
Cl7 0.00003 0.00230 0.00164
Cl8 0.00001 -0.00138 -0.00138
Cl9 -0.00028 -0.00028 -0.00050
Cl10 -0.00138 0.00052 0.00080
Cl11 0.00164 0.01122 0.00305
Cl12 0.00013 -0.00013 -0.00031
Cl13 -0.00019 0.00017 0.00073
Cl14 0.00100 -0.00131 0.00024
Cl15 0.00036 -0.00182 0.00109
Cl16 -0.00046 0.00030 0.00069
Cl17 -0.00136 0.00086 0.00145
Cl18 0.00109 -0.00064 0.00064
Cl19 0.00040 0.00122 -0.00069
Cl20 0.00092 -0.00827 0.02131
Cl21 0.00090 0.00023 -0.00047
Cl22 -0.00105 0.00137 -0.00078
Cl23 -0.00020 0.00117 0.00026
Cl24 0.00003 -0.00021 -0.00056
Cl25 -0.00008 0.00024 0.00082
Cl26 0.00365 -0.00138 0.00033
Cl27 0.00046 -0.00088 0.00020
Cl28 0.00061 0.00073 0.00155
Cl29 -0.00054 0.00282 0.00033
Cl30 0.00162 -0.00014 -0.00109
Cl31 -0.00091 0.00079 -0.00076
Cl32 0.00026 -0.00133 0.00076
Cl33 0.01385 0.00496 0.00614
Cl34 -0.01563 0.00378 0.00400
Cl35 -0.00086 0.00091 0.00082
Cl36 0.00153 -0.00013 0.00084
Cl37 -0.00125 0.00158 0.00295
Cl38 -0.00022 -0.00172 -0.00132
Cl39 0.00020 -0.00141 0.00038
Cl40 -0.00003 0.00133 0.00187
Cl41 0.00519 0.00429 0.00041
Cl42 0.00403 -0.01976 -0.08788

Cl42 moved by -0.00019 -0.00088 -0.01497
Al1 0.00043 0.00200 -0.00047
Al2 0.00104 0.00101 -0.00174
Al3 0.00376 0.00270 -0.00306
Al4 -0.00117 0.00000 0.00190
Al5 -0.00073 -0.00036 0.00017
Al6 0.00166 -0.01239 -0.04289
Al7 -0.00122 0.00151 0.00620
Al8 -0.00171 -0.00083 0.00145
Al9 0.00093 0.00050 0.00178
Al10 0.00212 0.00253 0.00035
Bi1 0.00106 -0.00206 -0.00059
Bi2 -0.00215 0.00034 0.00214
Bi3 -0.00016 0.00224 0.00002
Bi4 0.01145 -0.00517 -0.00710
Cl1 -0.00006 -0.00002 -0.00209
Cl2 0.00062 -0.00037 -0.00116
Cl3 0.00195 -0.00186 -0.00027
Cl4 -0.00224 0.00014 0.00018
Cl5 -0.00079 0.00039 0.00018
Cl6 0.00024 -0.00121 -0.00206
Cl7 -0.00127 0.00534 -0.00056
Cl8 -0.00007 -0.00251 0.00026
Cl9 -0.00050 -0.00098 -0.00026
Cl10 -0.00128 0.00036 0.00083
Cl11 -0.00326 -0.00875 -0.00296
Cl12 -0.00087 -0.00107 0.00068
Cl13 -0.00024 0.00039 -0.00043
Cl14 0.00094 -0.00125 -0.00139
Cl15 0.00174 0.00051 -0.00196
Cl16 -0.00026 0.00012 0.00025
Cl17 -0.00057 0.00232 0.00083
Cl18 0.00096 -0.00109 -0.00017
Cl19 -0.00035 0.00002 0.00171
Cl20 -0.00105 0.00810 -0.02262
Cl21 0.00018 -0.00196 0.00008
Cl22 -0.00137 0.00023 -0.00010
Cl23 -0.00067 0.00073 0.00049
Cl24 0.00081 -0.00020 -0.00066
Cl25 0.00029 0.00065 -0.00070
Cl26 -0.00370 0.00128 -0.00193
Cl27 0.00045 -0.00073 -0.00088
Cl28 0.00008 0.00046 -0.00052
Cl29 -0.00009 -0.00083 0.00012
Cl30 0.00182 -0.00074 -0.00096
Cl31 -0.00094 0.00035 0.00125
Cl32 0.00031 -0.00182 -0.00124
Cl33 -0.01174 -0.00593 -0.00698
Cl34 0.01464 -0.00274 -0.00541
Cl35 0.00064 0.00154 -0.00040
Cl36 -0.00005 -0.00068 -0.00211
Cl37 -0.00005 0.00022 -0.00157
Cl38 0.00068 -0.00013 0.00090
Cl39 0.00033 -0.00046 -0.00003
Cl40 -0.00084 0.00117 0.00050
Cl41 -0.00754 -0.00156 0.00035
Cl42 -0.00219 0.02053 0.09261
```

### The stretched cell

Its vectors, as rows in Å, are:

```
10.2329  -0.0283  -0.0194
 2.7001  10.5674   0.0189
 0.1252   0.8126  12.9801
```

It returned this stress in GPa, positive in tension:

```
 0.1840   0.0010   0.0011
 0.0010   0.1835  -0.0021
 0.0011  -0.0021   0.1854
```

So its pressure is -0.1842 GPa from the relaxed cell's -0.0001, at a volume +1.20% from it. The largest force left on an atom is 5.4 meV/Å. Its displaced cells returned these forces in eV/Å, with the shifts in Å:

```
at rest
Al1 0.00064 0.00116 0.00025
Al2 0.00075 -0.00019 -0.00064
Al3 0.00087 -0.00018 0.00013
Al4 -0.00157 -0.00026 -0.00107
Al5 -0.00033 0.00043 -0.00092
Al6 -0.00057 -0.00039 0.00082
Al7 -0.00105 -0.00010 -0.00012
Al8 -0.00061 0.00012 0.00015
Al9 0.00056 0.00059 -0.00015
Al10 0.00180 -0.00007 0.00251
Bi1 0.00026 -0.00007 -0.00375
Bi2 -0.00086 -0.00158 0.00096
Bi3 -0.00038 0.00151 -0.00045
Bi4 0.00119 -0.00368 0.00377
Cl1 -0.00026 0.00013 -0.00060
Cl2 0.00037 -0.00045 -0.00043
Cl3 0.00167 -0.00132 -0.00042
Cl4 -0.00149 0.00046 0.00029
Cl5 -0.00059 0.00008 0.00069
Cl6 0.00048 -0.00087 -0.00094
Cl7 -0.00075 0.00348 0.00049
Cl8 -0.00010 -0.00171 -0.00049
Cl9 -0.00043 -0.00040 -0.00037
Cl10 -0.00112 0.00037 0.00076
Cl11 -0.00060 0.00106 0.00007
Cl12 -0.00041 -0.00052 0.00027
Cl13 -0.00010 0.00008 0.00006
Cl14 0.00088 -0.00106 -0.00050
Cl15 0.00089 -0.00046 -0.00045
Cl16 -0.00024 0.00011 0.00036
Cl17 -0.00088 0.00131 0.00117
Cl18 0.00085 -0.00075 0.00033
Cl19 0.00009 0.00045 0.00049
Cl20 -0.00012 -0.00005 -0.00035
Cl21 0.00042 -0.00064 -0.00024
Cl22 -0.00108 0.00075 -0.00060
Cl23 -0.00034 0.00072 0.00035
Cl24 0.00029 -0.00015 -0.00053
Cl25 0.00014 0.00025 0.00004
Cl26 -0.00018 0.00016 -0.00080
Cl27 0.00032 -0.00059 -0.00037
Cl28 0.00049 0.00052 0.00044
Cl29 -0.00007 0.00083 0.00021
Cl30 0.00151 -0.00029 -0.00094
Cl31 -0.00085 0.00040 0.00019
Cl32 0.00024 -0.00131 -0.00024
Cl33 0.00097 -0.00026 -0.00037
Cl34 -0.00051 0.00044 -0.00076
Cl35 0.00007 0.00098 0.00023
Cl36 0.00059 -0.00034 -0.00055
Cl37 -0.00058 0.00068 0.00069
Cl38 0.00016 -0.00072 -0.00013
Cl39 0.00000 -0.00072 0.00020
Cl40 -0.00016 0.00118 0.00107
Cl41 -0.00080 0.00125 0.00038
Cl42 0.00053 -0.00036 -0.00018

Al1 moved by 0.01500 -0.00004 -0.00003
Al1 -0.13509 -0.00235 -0.00739
Al2 0.00125 -0.00040 -0.00070
Al3 0.00434 -0.00106 0.00066
Al4 -0.00087 -0.00013 -0.00262
Al5 -0.00048 0.00071 0.00325
Al6 -0.00032 -0.00054 0.00077
Al7 0.00485 0.00222 -0.00026
Al8 0.00429 0.01025 0.03297
Al9 -0.00001 0.00262 -0.00413
Al10 -0.00226 -0.00048 0.00466
Bi1 -0.00153 -0.00098 -0.00421
Bi2 -0.00023 -0.00091 0.00311
Bi3 0.00621 0.03759 -0.00408
Bi4 0.00041 -0.00156 0.00383
Cl1 -0.00072 -0.00035 -0.00049
Cl2 0.00055 0.00078 -0.00581
Cl3 0.01607 -0.00448 0.00164
Cl4 -0.00382 -0.00020 -0.00032
Cl5 -0.00124 -0.00025 0.00127
Cl6 0.00161 -0.00097 -0.00043
Cl7 -0.00064 0.00301 0.00072
Cl8 0.00903 -0.00105 0.00041
Cl9 -0.00097 -0.00057 -0.00036
Cl10 -0.00129 0.00040 0.00046
Cl11 -0.00119 0.00168 -0.00039
Cl12 -0.00277 -0.00084 -0.00174
Cl13 -0.00024 -0.00225 0.00175
Cl14 0.00083 -0.00118 -0.00125
Cl15 -0.00527 -0.00291 -0.00278
Cl16 0.01444 -0.00045 -0.00067
Cl17 -0.00006 0.00183 0.00062
Cl18 0.00023 -0.00079 -0.00051
Cl19 -0.00011 0.00096 0.00067
Cl20 -0.00044 -0.00075 0.00000
Cl21 0.00194 -0.00186 -0.00042
Cl22 -0.00039 0.00039 -0.00210
Cl23 0.04409 -0.01948 -0.00255
Cl24 0.04500 -0.00325 -0.01740
Cl25 0.00068 0.00000 -0.00038
Cl26 -0.00012 0.00015 -0.00083
Cl27 0.00041 -0.00135 0.00054
Cl28 -0.00097 0.00020 0.00026
Cl29 -0.00049 0.00067 0.00023
Cl30 0.00185 -0.00041 -0.00107
Cl31 0.00715 -0.00266 0.00087
Cl32 -0.00109 -0.00836 0.00484
Cl33 0.00001 -0.00044 -0.00030
Cl34 -0.00014 0.00039 -0.00090
Cl35 -0.00214 -0.00269 -0.00149
Cl36 -0.00098 -0.00044 0.00037
Cl37 -0.00072 0.00073 0.00063
Cl38 -0.00028 -0.00031 -0.00043
Cl39 0.00066 0.00015 -0.00061
Cl40 0.00050 0.00095 0.00197
Cl41 -0.00018 0.00126 0.00015
Cl42 0.00062 -0.00027 -0.00001

Al1 moved by -0.01500 0.00004 0.00003
Al1 0.13647 0.00483 0.00845
Al2 0.00024 0.00001 -0.00057
Al3 -0.00258 0.00071 -0.00039
Al4 -0.00229 -0.00039 0.00046
Al5 -0.00016 0.00012 -0.00512
Al6 -0.00081 -0.00026 0.00087
Al7 -0.00695 -0.00244 0.00001
Al8 -0.00547 -0.01011 -0.03300
Al9 0.00112 -0.00144 0.00379
Al10 0.00584 0.00041 0.00023
Bi1 0.00205 0.00084 -0.00330
Bi2 -0.00152 -0.00224 -0.00121
Bi3 -0.00698 -0.03429 0.00317
Bi4 0.00199 -0.00580 0.00372
Cl1 0.00020 0.00061 -0.00073
Cl2 0.00018 -0.00169 0.00501
Cl3 -0.01261 0.00125 -0.00231
Cl4 0.00088 0.00111 0.00091
Cl5 0.00006 0.00041 0.00013
Cl6 -0.00064 -0.00077 -0.00144
Cl7 -0.00086 0.00396 0.00026
Cl8 -0.00926 -0.00254 -0.00187
Cl9 0.00011 -0.00023 -0.00038
Cl10 -0.00096 0.00033 0.00105
Cl11 -0.00002 0.00044 0.00053
Cl12 0.00194 -0.00020 0.00226
Cl13 0.00003 0.00240 -0.00162
Cl14 0.00093 -0.00095 0.00026
Cl15 0.00705 0.00199 0.00189
Cl16 -0.01494 0.00086 0.00192
Cl17 -0.00171 0.00079 0.00172
Cl18 0.00146 -0.00072 0.00117
Cl19 0.00029 -0.00007 0.00030
Cl20 0.00021 0.00066 -0.00071
Cl21 -0.00114 0.00058 -0.00005
Cl22 -0.00173 0.00110 0.00091
Cl23 -0.03933 0.02078 0.00283
Cl24 -0.04999 0.00284 0.01645
Cl25 -0.00041 0.00052 0.00045
Cl26 -0.00024 0.00016 -0.00076
Cl27 0.00023 0.00016 -0.00127
Cl28 0.00195 0.00085 0.00062
Cl29 0.00036 0.00100 0.00019
Cl30 0.00118 -0.00017 -0.00078
Cl31 -0.00892 0.00392 -0.00061
Cl32 0.00156 0.00570 -0.00529
Cl33 0.00193 -0.00008 -0.00045
Cl34 -0.00090 0.00049 -0.00061
Cl35 0.00229 0.00469 0.00199
Cl36 0.00216 -0.00022 -0.00146
Cl37 -0.00043 0.00063 0.00076
Cl38 0.00060 -0.00112 0.00016
Cl39 -0.00066 -0.00160 0.00101
Cl40 -0.00083 0.00140 0.00017
Cl41 -0.00143 0.00123 0.00063
Cl42 0.00044 -0.00044 -0.00035

Al1 moved by 0.00371 0.01453 0.00003
Al1 -0.03696 -0.14967 -0.00065
Al2 0.00070 -0.00116 0.00004
Al3 0.00159 0.00138 0.00324
Al4 -0.00139 0.00143 -0.00096
Al5 0.00026 -0.00125 -0.00013
Al6 -0.00096 0.00287 0.00198
Al7 0.00129 0.00197 -0.00119
Al8 0.01203 -0.00108 0.00935
Al9 0.00205 0.00438 -0.00237
Al10 -0.00003 -0.01990 -0.02347
Bi1 -0.00085 -0.00095 -0.00640
Bi2 -0.00031 -0.00255 -0.00040
Bi3 0.03471 0.01640 0.00134
Bi4 0.00611 0.00171 0.00300
Cl1 -0.00059 -0.00208 -0.00042
Cl2 -0.00072 0.00241 -0.00176
Cl3 -0.01317 0.05397 -0.01679
Cl4 -0.01000 0.00039 -0.00227
Cl5 -0.00098 -0.00105 0.00109
Cl6 0.00018 -0.00115 0.00092
Cl7 -0.00072 0.00231 0.00128
Cl8 0.00209 0.02231 0.01123
Cl9 -0.00033 0.00024 -0.00051
Cl10 -0.00131 0.00057 0.00040
Cl11 0.00004 -0.00043 -0.00029
Cl12 -0.00197 -0.00167 -0.00247
Cl13 -0.00110 -0.00170 0.00280
Cl14 0.00085 -0.00120 -0.00019
Cl15 -0.00091 -0.00032 -0.00086
Cl16 -0.00116 0.01398 0.01648
Cl17 -0.00056 0.00243 0.00073
Cl18 0.00066 -0.00049 0.00028
Cl19 0.00005 0.00122 -0.00046
Cl20 -0.00020 -0.00083 -0.00036
Cl21 -0.00190 -0.00049 0.00244
Cl22 0.00096 0.00265 0.00235
Cl23 0.00647 0.00935 0.00026
Cl24 0.01127 0.00756 -0.00282
Cl25 -0.00096 0.00128 -0.00162
Cl26 -0.00020 -0.00025 -0.00041
Cl27 0.00008 -0.00170 0.00027
Cl28 0.00021 0.00005 0.00012
Cl29 -0.00019 0.00135 0.00010
Cl30 0.00095 0.00122 -0.00267
Cl31 0.00010 0.04805 0.00432
Cl32 -0.00019 -0.00517 0.00154
Cl33 0.00116 -0.00201 -0.00024
Cl34 -0.00128 -0.00085 -0.00215
Cl35 -0.00282 -0.00018 0.00031
Cl36 0.00103 -0.00062 -0.00034
Cl37 -0.00061 0.00054 0.00077
Cl38 0.00002 -0.00062 -0.00094
Cl39 0.00021 -0.00040 0.00005
Cl40 -0.00006 0.00083 0.00213
Cl41 -0.00222 -0.00227 0.00518
Cl42 -0.00043 -0.00085 -0.00086

Al1 moved by -0.00371 -0.01453 -0.00003
Al1 0.03797 0.15041 0.00144
Al2 0.00079 0.00077 -0.00132
Al3 0.00014 -0.00176 -0.00296
Al4 -0.00177 -0.00195 -0.00118
Al5 -0.00092 0.00209 -0.00171
Al6 -0.00018 -0.00364 -0.00035
Al7 -0.00339 -0.00214 0.00095
Al8 -0.01322 0.00136 -0.00899
Al9 -0.00092 -0.00320 0.00205
Al10 0.00365 0.01990 0.02865
Bi1 0.00137 0.00081 -0.00110
Bi2 -0.00142 -0.00060 0.00232
Bi3 -0.03520 -0.01332 -0.00223
Bi4 -0.00373 -0.00909 0.00457
Cl1 0.00007 0.00233 -0.00078
Cl2 0.00148 -0.00330 0.00090
Cl3 0.01623 -0.05122 0.01436
Cl4 0.00699 0.00052 0.00285
Cl5 -0.00019 0.00120 0.00030
Cl6 0.00078 -0.00059 -0.00280
Cl7 -0.00079 0.00465 -0.00031
Cl8 -0.00233 -0.02585 -0.01222
Cl9 -0.00053 -0.00104 -0.00023
Cl10 -0.00093 0.00016 0.00111
Cl11 -0.00124 0.00255 0.00042
Cl12 0.00115 0.00063 0.00300
Cl13 0.00088 0.00186 -0.00266
Cl14 0.00091 -0.00093 -0.00081
Cl15 0.00268 -0.00062 -0.00004
Cl16 0.00067 -0.01368 -0.01606
Cl17 -0.00120 0.00019 0.00161
Cl18 0.00103 -0.00102 0.00038
Cl19 0.00013 -0.00032 0.00144
Cl20 -0.00004 0.00071 -0.00034
Cl21 0.00276 -0.00079 -0.00294
Cl22 -0.00313 -0.00117 -0.00357
Cl23 -0.00731 -0.00788 0.00045
Cl24 -0.01065 -0.00776 0.00171
Cl25 0.00124 -0.00077 0.00168
Cl26 -0.00016 0.00056 -0.00119
Cl27 0.00055 0.00050 -0.00101
Cl28 0.00078 0.00098 0.00075
Cl29 0.00006 0.00031 0.00033
Cl30 0.00208 -0.00180 0.00079
Cl31 -0.00138 -0.05136 -0.00244
Cl32 0.00067 0.00257 -0.00203
Cl33 0.00078 0.00148 -0.00051
Cl34 0.00026 0.00172 0.00063
Cl35 0.00297 0.00212 0.00016
Cl36 0.00015 -0.00006 -0.00076
Cl37 -0.00055 0.00083 0.00061
Cl38 0.00030 -0.00080 0.00067
Cl39 -0.00020 -0.00104 0.00035
Cl40 -0.00027 0.00152 0.00000
Cl41 0.00062 0.00479 -0.00443
Cl42 0.00150 0.00013 0.00051

Al1 moved by 0.00014 0.00094 0.01497
Al1 -0.00893 -0.00677 -0.15779
Al2 0.00118 0.00051 0.00126
Al3 0.00002 -0.00099 -0.00182
Al4 -0.00312 -0.00016 0.00132
Al5 0.00106 -0.00251 0.00638
Al6 -0.00028 0.00108 -0.00284
Al7 0.00154 0.00016 -0.00154
Al8 0.03270 -0.00063 -0.00190
Al9 0.00103 0.00183 -0.00016
Al10 0.00457 -0.02922 0.02141
Bi1 -0.00022 -0.00280 0.00243
Bi2 0.00422 -0.00218 0.01059
Bi3 -0.00567 -0.00041 -0.00724
Bi4 -0.00103 -0.00888 0.00570
Cl1 -0.00055 -0.00058 0.00105
Cl2 -0.00196 0.00213 -0.00239
Cl3 0.00662 -0.01067 0.01361
Cl4 0.00069 0.00110 0.00209
Cl5 -0.00024 -0.00007 0.00046
Cl6 0.00008 -0.00156 -0.00222
Cl7 -0.00077 0.00426 -0.00284
Cl8 -0.00043 0.02353 0.04434
Cl9 -0.00131 -0.00056 -0.00071
Cl10 -0.00135 0.00028 -0.00137
Cl11 -0.00028 0.00080 0.00070
Cl12 -0.00083 0.00000 0.00231
Cl13 -0.00019 0.00076 0.00073
Cl14 0.00103 -0.00109 -0.00415
Cl15 0.00058 -0.00013 0.00065
Cl16 -0.01329 0.01718 0.05384
Cl17 -0.00033 0.00371 -0.00040
Cl18 0.00018 -0.00076 -0.00186
Cl19 0.00010 0.00006 0.00079
Cl20 -0.00038 -0.00046 0.00157
Cl21 0.00402 0.00456 -0.00202
Cl22 -0.00622 0.00258 -0.00502
Cl23 -0.00234 0.00273 0.01032
Cl24 -0.00358 0.00279 0.01650
Cl25 -0.00265 0.00145 -0.00525
Cl26 -0.00020 0.00140 -0.00276
Cl27 0.00120 -0.00192 -0.00031
Cl28 -0.00010 0.00028 -0.00029
Cl29 -0.00132 0.00033 -0.00011
Cl30 -0.00107 0.00129 -0.00689
Cl31 -0.00031 -0.00449 0.01425
Cl32 0.00011 -0.00075 0.00026
Cl33 0.00101 -0.00042 0.00012
Cl34 0.00009 0.00084 0.00054
Cl35 -0.00499 -0.00137 0.00130
Cl36 0.00130 0.00005 -0.00061
Cl37 -0.00049 0.00141 -0.00140
Cl38 0.00019 -0.00070 -0.00053
Cl39 0.00023 -0.00006 -0.00062
Cl40 -0.00028 0.00062 0.00004
Cl41 -0.00025 0.00263 0.00005
Cl42 0.00119 -0.00026 0.00048

Al1 moved by -0.00014 -0.00094 -0.01497
Al1 0.01062 0.01011 0.15815
Al2 0.00031 -0.00088 -0.00255
Al3 0.00171 0.00062 0.00205
Al4 -0.00002 -0.00038 -0.00344
Al5 -0.00173 0.00337 -0.00823
Al6 -0.00086 -0.00186 0.00446
Al7 -0.00366 -0.00034 0.00132
Al8 -0.03423 0.00087 0.00228
Al9 0.00009 -0.00067 -0.00011
Al10 -0.00094 0.02873 -0.01625
Bi1 0.00075 0.00268 -0.00991
Bi2 -0.00593 -0.00098 -0.00866
Bi3 0.00481 0.00331 0.00634
Bi4 0.00342 0.00149 0.00183
Cl1 0.00003 0.00084 -0.00226
Cl2 0.00273 -0.00305 0.00152
Cl3 -0.00324 0.00775 -0.01422
Cl4 -0.00364 -0.00018 -0.00148
Cl5 -0.00093 0.00024 0.00093
Cl6 0.00087 -0.00019 0.00033
Cl7 -0.00074 0.00270 0.00381
Cl8 0.00039 -0.02531 -0.04024
Cl9 0.00044 -0.00025 -0.00002
Cl10 -0.00089 0.00045 0.00288
Cl11 -0.00091 0.00132 -0.00055
Cl12 0.00001 -0.00104 -0.00175
Cl13 -0.00002 -0.00059 -0.00062
Cl14 0.00073 -0.00102 0.00315
Cl15 0.00121 -0.00080 -0.00155
Cl16 0.01241 -0.01907 -0.05845
Cl17 -0.00143 -0.00111 0.00275
Cl18 0.00151 -0.00075 0.00251
Cl19 0.00008 0.00083 0.00021
Cl20 0.00015 0.00035 -0.00228
Cl21 -0.00316 -0.00578 0.00154
Cl22 0.00404 -0.00106 0.00382
Cl23 0.00121 -0.00124 -0.00957
Cl24 0.00466 -0.00310 -0.01764
Cl25 0.00294 -0.00095 0.00532
Cl26 -0.00016 -0.00109 0.00116
Cl27 -0.00057 0.00075 -0.00044
Cl28 0.00109 0.00076 0.00116
Cl29 0.00118 0.00133 0.00053
Cl30 0.00409 -0.00187 0.00500
Cl31 -0.00139 0.00534 -0.01389
Cl32 0.00037 -0.00184 -0.00078
Cl33 0.00094 -0.00010 -0.00085
Cl34 -0.00112 0.00003 -0.00204
Cl35 0.00519 0.00334 -0.00084
Cl36 -0.00013 -0.00073 -0.00050
Cl37 -0.00066 -0.00004 0.00277
Cl38 0.00013 -0.00074 0.00028
Cl39 -0.00023 -0.00138 0.00102
Cl40 -0.00005 0.00173 0.00209
Cl41 -0.00135 -0.00013 0.00073
Cl42 -0.00013 -0.00045 -0.00083

Al2 moved by 0.01500 -0.00004 -0.00003
Al1 0.00114 0.00099 0.00068
Al2 -0.15016 -0.00167 -0.00641
Al3 -0.00265 0.00044 -0.00059
Al4 -0.00189 0.00118 -0.00476
Al5 -0.00170 0.00764 0.03297
Al6 -0.00076 0.00102 0.00089
Al7 -0.00216 -0.00043 -0.00042
Al8 -0.00069 0.00061 0.00345
Al9 0.00131 0.00100 -0.00138
Al10 0.00586 -0.00032 0.00278
Bi1 0.00852 0.00308 -0.00485
Bi2 0.00491 0.03402 -0.00581
Bi3 -0.00008 0.00215 0.00120
Bi4 0.00134 -0.00448 0.00379
Cl1 -0.00015 -0.00017 -0.00035
Cl2 0.00120 -0.00069 -0.00041
Cl3 0.00136 -0.00137 -0.00046
Cl4 -0.00115 0.00006 0.00066
Cl5 -0.00065 -0.00052 0.00153
Cl6 -0.00040 -0.00109 -0.00106
Cl7 -0.00197 0.00375 0.00070
Cl8 -0.00035 -0.00130 -0.00059
Cl9 0.04234 -0.02054 0.00261
Cl10 0.06225 -0.00456 -0.01158
Cl11 0.00005 0.00026 -0.00004
Cl12 0.00079 -0.00086 -0.00067
Cl13 -0.00009 -0.00011 -0.00041
Cl14 0.00085 -0.00270 0.00098
Cl15 0.00161 -0.00014 -0.00082
Cl16 -0.00073 0.00000 -0.00031
Cl17 -0.00750 -0.00094 -0.00189
Cl18 0.01673 -0.00264 -0.00577
Cl19 0.00934 -0.00006 -0.00005
Cl20 0.00001 -0.00009 -0.00048
Cl21 -0.00016 0.00014 -0.00060
Cl22 -0.00348 0.00005 -0.00281
Cl23 -0.00072 0.00067 0.00027
Cl24 0.00016 -0.00017 -0.00083
Cl25 0.00043 0.00113 -0.00470
Cl26 -0.00016 -0.00089 -0.00029
Cl27 -0.00031 -0.00087 0.00012
Cl28 0.00140 0.00045 0.00109
Cl29 0.01291 -0.00205 0.00072
Cl30 -0.00173 -0.00045 -0.00138
Cl31 -0.00135 0.00060 -0.00016
Cl32 0.00012 -0.00136 -0.00030
Cl33 0.00147 -0.00063 -0.00021
Cl34 -0.00059 0.00039 -0.00070
Cl35 0.00051 0.00155 -0.00033
Cl36 0.00105 -0.00053 0.00012
Cl37 0.00044 -0.00600 0.00612
Cl38 0.00850 -0.00055 0.00065
Cl39 -0.00224 -0.00492 -0.00186
Cl40 -0.00206 0.00123 0.00193
Cl41 -0.00153 0.00108 0.00041
Cl42 0.00083 -0.00039 -0.00042

Al2 moved by -0.01500 0.00004 0.00003
Al1 0.00013 0.00133 -0.00019
Al2 0.15132 0.00158 0.00399
Al3 0.00443 -0.00088 0.00098
Al4 -0.00125 -0.00170 0.00265
Al5 0.00096 -0.00673 -0.03450
Al6 -0.00039 -0.00181 0.00075
Al7 0.00006 0.00023 0.00018
Al8 -0.00054 -0.00036 -0.00312
Al9 -0.00018 0.00016 0.00109
Al10 -0.00227 0.00016 0.00223
Bi1 -0.00799 -0.00318 -0.00264
Bi2 -0.00661 -0.03746 0.00778
Bi3 -0.00066 0.00088 -0.00209
Bi4 0.00102 -0.00286 0.00374
Cl1 -0.00036 0.00042 -0.00086
Cl2 -0.00044 -0.00022 -0.00045
Cl3 0.00198 -0.00127 -0.00038
Cl4 -0.00185 0.00086 -0.00010
Cl5 -0.00053 0.00068 -0.00015
Cl6 0.00135 -0.00065 -0.00083
Cl7 0.00046 0.00319 0.00028
Cl8 0.00015 -0.00211 -0.00039
Cl9 -0.04891 0.02002 -0.00313
Cl10 -0.05835 0.00497 0.01366
Cl11 -0.00123 0.00187 0.00018
Cl12 -0.00164 -0.00017 0.00122
Cl13 -0.00012 0.00027 0.00054
Cl14 0.00091 0.00059 -0.00198
Cl15 0.00018 -0.00079 -0.00007
Cl16 0.00025 0.00021 0.00102
Cl17 0.00573 0.00355 0.00422
Cl18 -0.01494 0.00100 0.00586
Cl19 -0.00918 0.00110 0.00155
Cl20 -0.00025 -0.00002 -0.00023
Cl21 0.00100 -0.00141 0.00012
Cl22 0.00133 0.00145 0.00163
Cl23 0.00005 0.00077 0.00043
Cl24 0.00042 -0.00013 -0.00024
Cl25 -0.00013 -0.00063 0.00473
Cl26 -0.00020 0.00119 -0.00130
Cl27 0.00094 -0.00032 -0.00086
Cl28 -0.00042 0.00059 -0.00022
Cl29 -0.01313 0.00419 -0.00037
Cl30 0.00472 -0.00013 -0.00049
Cl31 -0.00035 0.00021 0.00055
Cl32 0.00036 -0.00125 -0.00020
Cl33 0.00048 0.00011 -0.00055
Cl34 -0.00043 0.00049 -0.00081
Cl35 -0.00036 0.00042 0.00079
Cl36 0.00013 -0.00015 -0.00123
Cl37 -0.00161 0.00741 -0.00477
Cl38 -0.00820 -0.00136 -0.00081
Cl39 0.00225 0.00345 0.00223
Cl40 0.00173 0.00112 0.00018
Cl41 -0.00006 0.00143 0.00035
Cl42 0.00025 -0.00032 0.00007

Al2 moved by 0.00371 0.01453 0.00003
Al1 0.00056 0.00020 0.00109
Al2 -0.03833 -0.12943 -0.00108
Al3 -0.00148 -0.01627 -0.02884
Al4 -0.00070 0.00291 -0.00397
Al5 0.00681 -0.00215 0.00716
Al6 0.00292 0.00282 -0.00016
Al7 -0.00150 -0.00003 -0.00183
Al8 -0.00012 -0.00095 0.00026
Al9 0.00099 0.00247 0.00029
Al10 0.00306 0.00205 0.00548
Bi1 0.00289 0.00189 -0.00537
Bi2 0.03584 0.00861 -0.00081
Bi3 -0.00041 -0.00009 -0.00275
Bi4 0.00156 0.00068 0.00581
Cl1 -0.00059 -0.00072 0.00046
Cl2 -0.00026 0.00043 -0.00135
Cl3 0.00178 -0.00070 -0.00067
Cl4 -0.00207 0.00168 -0.00100
Cl5 -0.00092 -0.00087 0.00125
Cl6 0.00066 -0.00111 -0.00099
Cl7 -0.00114 0.00319 0.00070
Cl8 -0.00025 -0.00089 -0.00159
Cl9 0.00730 0.00892 0.00001
Cl10 0.00943 0.00690 -0.00081
Cl11 -0.00298 0.00113 0.00276
Cl12 0.00310 0.00147 0.00401
Cl13 -0.00038 -0.00003 0.00080
Cl14 0.00045 -0.00248 0.00270
Cl15 0.00109 0.00004 -0.00043
Cl16 -0.00030 0.00033 0.00043
Cl17 -0.00281 0.00093 0.00086
Cl18 0.00074 0.00952 0.00741
Cl19 0.00178 0.02187 0.01235
Cl20 -0.00034 -0.00071 -0.00008
Cl21 0.00099 -0.00229 -0.00061
Cl22 -0.00333 0.00005 -0.00244
Cl23 -0.00011 0.00154 0.00010
Cl24 0.00014 0.00000 -0.00084
Cl25 -0.00072 0.00237 -0.00062
Cl26 0.00020 -0.00228 -0.00093
Cl27 -0.00025 -0.00170 0.00005
Cl28 0.00068 0.00050 0.00160
Cl29 -0.01528 0.03714 -0.00503
Cl30 -0.00701 0.00013 -0.00439
Cl31 -0.00098 0.00031 -0.00065
Cl32 0.00017 -0.00148 0.00001
Cl33 -0.00054 -0.00313 0.00340
Cl34 -0.00104 -0.00013 -0.00144
Cl35 0.00010 0.00101 0.00031
Cl36 0.00072 -0.00059 0.00045
Cl37 -0.00081 -0.00242 0.00284
Cl38 0.00489 0.05181 0.00617
Cl39 -0.00219 -0.00119 -0.00005
Cl40 -0.00025 0.00089 0.00058
Cl41 -0.00089 -0.00077 0.00068
Cl42 -0.00087 -0.00142 -0.00131

Al2 moved by -0.00371 -0.01453 -0.00003
Al1 0.00071 0.00212 -0.00060
Al2 0.04011 0.12956 0.00048
Al3 0.00318 0.01575 0.02889
Al4 -0.00245 -0.00344 0.00185
Al5 -0.00755 0.00295 -0.00908
Al6 -0.00405 -0.00360 0.00178
Al7 -0.00060 -0.00016 0.00159
Al8 -0.00110 0.00120 0.00005
Al9 0.00013 -0.00131 -0.00059
Al10 0.00054 -0.00218 -0.00048
Bi1 -0.00237 -0.00206 -0.00212
Bi2 -0.03788 -0.01179 0.00274
Bi3 -0.00034 0.00311 0.00184
Bi4 0.00083 -0.00806 0.00174
Cl1 0.00007 0.00098 -0.00166
Cl2 0.00102 -0.00135 0.00051
Cl3 0.00155 -0.00193 -0.00018
Cl4 -0.00092 -0.00076 0.00158
Cl5 -0.00025 0.00103 0.00014
Cl6 0.00029 -0.00064 -0.00089
Cl7 -0.00037 0.00378 0.00026
Cl8 0.00005 -0.00253 0.00060
Cl9 -0.00793 -0.00974 -0.00075
Cl10 -0.01197 -0.00626 0.00233
Cl11 0.00176 0.00100 -0.00258
Cl12 -0.00389 -0.00248 -0.00343
Cl13 0.00017 0.00020 -0.00067
Cl14 0.00132 0.00035 -0.00371
Cl15 0.00069 -0.00097 -0.00046
Cl16 -0.00018 -0.00012 0.00028
Cl17 0.00106 0.00171 0.00149
Cl18 0.00097 -0.01118 -0.00700
Cl19 -0.00158 -0.02077 -0.01108
Cl20 0.00011 0.00060 -0.00062
Cl21 -0.00016 0.00102 0.00014
Cl22 0.00118 0.00144 0.00125
Cl23 -0.00056 -0.00010 0.00059
Cl24 0.00044 -0.00031 -0.00023
Cl25 0.00100 -0.00189 0.00070
Cl26 -0.00057 0.00261 -0.00068
Cl27 0.00088 0.00051 -0.00080
Cl28 0.00031 0.00054 -0.00073
Cl29 0.01523 -0.04031 0.00628
Cl30 0.01008 -0.00071 0.00254
Cl31 -0.00073 0.00049 0.00105
Cl32 0.00030 -0.00113 -0.00050
Cl33 0.00248 0.00260 -0.00413
Cl34 0.00002 0.00100 -0.00007
Cl35 0.00004 0.00095 0.00016
Cl36 0.00046 -0.00008 -0.00156
Cl37 -0.00035 0.00376 -0.00145
Cl38 -0.00457 -0.04862 -0.00783
Cl39 0.00220 -0.00022 0.00044
Cl40 -0.00007 0.00147 0.00154
Cl41 -0.00071 0.00327 0.00008
Cl42 0.00193 0.00070 0.00096

Al2 moved by 0.00014 0.00094 0.01497
Al1 0.00058 0.00181 0.00216
Al2 -0.00647 -0.00795 -0.16101
Al3 0.00337 -0.03107 0.01562
Al4 -0.00125 -0.00021 -0.00073
Al5 0.03388 -0.00045 0.00344
Al6 -0.00172 -0.00455 0.00268
Al7 -0.00131 -0.00238 0.00336
Al8 0.00092 -0.00245 0.00811
Al9 -0.00039 0.00120 0.00321
Al10 0.00144 -0.00096 0.00083
Bi1 0.00371 0.00111 -0.00623
Bi2 -0.00442 -0.00264 -0.00552
Bi3 0.00537 0.00179 0.00891
Bi4 0.00112 -0.00195 -0.00078
Cl1 -0.00005 0.00081 -0.00238
Cl2 -0.00238 0.00082 -0.00593
Cl3 0.00040 -0.00189 -0.00088
Cl4 -0.00499 0.00194 -0.00601
Cl5 -0.00026 -0.00067 0.00071
Cl6 0.00043 -0.00094 -0.00123
Cl7 -0.00083 0.00221 0.00292
Cl8 -0.00011 -0.00204 -0.00032
Cl9 -0.00115 0.00035 0.00922
Cl10 -0.00091 0.00213 0.01665
Cl11 0.00197 0.00621 -0.00201
Cl12 -0.00568 0.00138 -0.00324
Cl13 0.00023 -0.00017 -0.00390
Cl14 0.00090 0.00018 0.00046
Cl15 0.00115 0.00083 -0.00149
Cl16 -0.00093 -0.00018 -0.00180
Cl17 -0.00157 0.00117 0.00214
Cl18 -0.01586 0.01139 0.05606
Cl19 -0.00222 0.02456 0.04769
Cl20 0.00006 0.00032 -0.00169
Cl21 0.00077 -0.00154 0.00026
Cl22 -0.00162 0.00110 0.00145
Cl23 -0.00109 0.00053 0.00007
Cl24 0.00022 -0.00034 -0.00289
Cl25 -0.00237 0.00335 -0.00311
Cl26 -0.00038 -0.00058 0.00135
Cl27 0.00051 -0.00057 -0.00079
Cl28 0.00054 0.00059 -0.00026
Cl29 0.00186 -0.00172 0.01065
Cl30 0.00223 0.00035 0.00072
Cl31 -0.00081 0.00039 -0.00031
Cl32 0.00038 -0.00072 -0.00228
Cl33 0.00121 0.00111 -0.00055
Cl34 0.00059 0.00132 -0.00011
Cl35 0.00019 0.00167 -0.00080
Cl36 0.00042 -0.00052 -0.00170
Cl37 -0.00071 0.00072 0.00150
Cl38 -0.00004 -0.00368 0.01513
Cl39 -0.00520 -0.00394 0.00103
Cl40 -0.00025 0.00092 0.00024
Cl41 -0.00082 0.00142 0.00062
Cl42 0.00137 0.00047 0.00076

Al2 moved by -0.00014 -0.00094 -0.01497
Al1 0.00070 0.00051 -0.00165
Al2 0.00764 0.00710 0.15994
Al3 -0.00163 0.03105 -0.01546
Al4 -0.00189 -0.00031 -0.00143
Al5 -0.03419 0.00130 -0.00529
Al6 0.00058 0.00379 -0.00104
Al7 -0.00080 0.00218 -0.00360
Al8 -0.00213 0.00268 -0.00779
Al9 0.00151 -0.00002 -0.00352
Al10 0.00217 0.00083 0.00423
Bi1 -0.00318 -0.00126 -0.00129
Bi2 0.00280 -0.00041 0.00740
Bi3 -0.00615 0.00124 -0.00982
Bi4 0.00126 -0.00541 0.00835
Cl1 -0.00046 -0.00055 0.00118
Cl2 0.00313 -0.00173 0.00507
Cl3 0.00294 -0.00074 0.00003
Cl4 0.00201 -0.00102 0.00660
Cl5 -0.00092 0.00082 0.00068
Cl6 0.00053 -0.00081 -0.00064
Cl7 -0.00067 0.00477 -0.00195
Cl8 -0.00010 -0.00137 -0.00068
Cl9 0.00083 -0.00122 -0.00995
Cl10 -0.00186 -0.00136 -0.01516
Cl11 -0.00319 -0.00414 0.00216
Cl12 0.00488 -0.00244 0.00378
Cl13 -0.00043 0.00032 0.00402
Cl14 0.00087 -0.00229 -0.00144
Cl15 0.00064 -0.00175 0.00059
Cl16 0.00045 0.00040 0.00251
Cl17 -0.00020 0.00145 0.00021
Cl18 0.01738 -0.01160 -0.04970
Cl19 0.00259 -0.02503 -0.05240
Cl20 -0.00029 -0.00042 0.00098
Cl21 0.00006 0.00028 -0.00074
Cl22 -0.00053 0.00040 -0.00266
Cl23 0.00043 0.00091 0.00063
Cl24 0.00034 0.00005 0.00183
Cl25 0.00263 -0.00282 0.00318
Cl26 0.00002 0.00088 -0.00295
Cl27 0.00012 -0.00062 0.00005
Cl28 0.00045 0.00045 0.00114
Cl29 -0.00204 0.00380 -0.01035
Cl30 0.00077 -0.00093 -0.00263
Cl31 -0.00090 0.00042 0.00069
Cl32 0.00010 -0.00190 0.00179
Cl33 0.00074 -0.00164 -0.00020
Cl34 -0.00162 -0.00045 -0.00141
Cl35 -0.00005 0.00031 0.00127
Cl36 0.00076 -0.00016 0.00060
Cl37 -0.00045 0.00062 -0.00009
Cl38 0.00036 0.00205 -0.01535
Cl39 0.00515 0.00247 -0.00062
Cl40 -0.00006 0.00142 0.00190
Cl41 -0.00078 0.00109 0.00013
Cl42 -0.00030 -0.00119 -0.00112

Al3 moved by 0.01500 -0.00004 -0.00003
Al1 0.00409 0.00101 -0.00062
Al2 -0.00278 -0.00155 0.00198
Al3 -0.15663 -0.00322 0.00188
Al4 -0.00270 -0.00084 -0.00106
Al5 -0.00014 0.00097 0.00075
Al6 0.00011 0.03314 -0.00879
Al7 -0.00149 0.00360 -0.00149
Al8 -0.00070 0.00073 -0.00073
Al9 0.00075 -0.00201 0.00289
Al10 0.00232 -0.00140 0.00296
Bi1 0.00146 -0.00061 -0.00280
Bi2 -0.00169 0.00034 0.00124
Bi3 0.00884 0.01172 0.03198
Bi4 0.00935 -0.00424 0.00691
Cl1 -0.00029 -0.00388 0.00255
Cl2 0.00034 -0.00068 -0.00066
Cl3 -0.00242 -0.00180 0.00017
Cl4 0.01094 -0.00007 -0.00079
Cl5 0.00023 0.00078 0.00031
Cl6 -0.00052 -0.00077 -0.00160
Cl7 -0.00192 0.00427 0.00038
Cl8 -0.00046 -0.00156 -0.00015
Cl9 0.00110 -0.00143 -0.00063
Cl10 -0.00075 -0.00007 -0.00031
Cl11 0.05617 -0.01388 -0.00046
Cl12 0.05197 -0.00698 -0.02020
Cl13 0.00166 0.00064 -0.00797
Cl14 0.00102 -0.00132 -0.00053
Cl15 0.00118 -0.00091 -0.00025
Cl16 -0.00106 0.00006 0.00039
Cl17 -0.00128 0.00134 0.00097
Cl18 0.00133 -0.00074 -0.00039
Cl19 0.00931 -0.00218 0.00059
Cl20 0.00061 -0.00038 -0.00027
Cl21 -0.00031 -0.00071 -0.00024
Cl22 -0.00095 0.00073 -0.00081
Cl23 -0.00259 -0.00190 0.00061
Cl24 -0.00007 -0.00029 0.00031
Cl25 0.00010 0.00017 -0.00031
Cl26 -0.00031 0.00053 -0.00194
Cl27 0.00059 -0.00013 -0.00085
Cl28 0.00102 0.00019 0.00120
Cl29 0.00047 0.00090 -0.00040
Cl30 0.00150 -0.00004 -0.00088
Cl31 -0.00127 0.00020 0.00059
Cl32 0.00039 0.00010 -0.00217
Cl33 0.01684 -0.00499 0.00063
Cl34 -0.00767 -0.00295 -0.00131
Cl35 -0.00019 0.00043 0.00053
Cl36 0.00146 -0.00056 -0.00013
Cl37 -0.00033 0.00032 0.00062
Cl38 0.00862 0.00087 0.00066
Cl39 -0.00023 -0.00080 0.00020
Cl40 -0.00061 0.00158 0.00006
Cl41 -0.00257 0.00217 0.00013
Cl42 -0.00184 -0.00395 -0.00274

Al3 moved by -0.01500 0.00004 0.00003
Al1 -0.00282 0.00129 0.00111
Al2 0.00429 0.00125 -0.00339
Al3 0.15926 0.00210 -0.00109
Al4 -0.00045 0.00031 -0.00107
Al5 -0.00053 -0.00012 -0.00260
Al6 -0.00131 -0.03362 0.01032
Al7 -0.00061 -0.00378 0.00125
Al8 -0.00053 -0.00049 0.00102
Al9 0.00038 0.00319 -0.00321
Al10 0.00128 0.00126 0.00207
Bi1 -0.00096 0.00047 -0.00468
Bi2 -0.00001 -0.00350 0.00067
Bi3 -0.00960 -0.00877 -0.03310
Bi4 -0.00696 -0.00309 0.00066
Cl1 -0.00022 0.00410 -0.00373
Cl2 0.00040 -0.00023 -0.00020
Cl3 0.00575 -0.00083 -0.00101
Cl4 -0.01397 0.00115 0.00181
Cl5 -0.00141 -0.00062 0.00108
Cl6 0.00148 -0.00097 -0.00027
Cl7 0.00041 0.00268 0.00057
Cl8 0.00025 -0.00184 -0.00083
Cl9 -0.00200 0.00064 -0.00010
Cl10 -0.00147 0.00079 0.00183
Cl11 -0.05163 0.01613 -0.00012
Cl12 -0.05925 0.00634 0.02126
Cl13 -0.00189 -0.00048 0.00814
Cl14 0.00074 -0.00080 -0.00046
Cl15 0.00061 -0.00002 -0.00064
Cl16 0.00059 0.00016 0.00032
Cl17 -0.00048 0.00128 0.00137
Cl18 0.00037 -0.00078 0.00106
Cl19 -0.00919 0.00358 0.00026
Cl20 -0.00083 0.00028 -0.00044
Cl21 0.00115 -0.00057 -0.00023
Cl22 -0.00121 0.00076 -0.00038
Cl23 0.00191 0.00335 0.00008
Cl24 0.00065 -0.00001 -0.00137
Cl25 0.00019 0.00033 0.00038
Cl26 -0.00005 -0.00022 0.00033
Cl27 0.00004 -0.00107 0.00011
Cl28 -0.00003 0.00085 -0.00032
Cl29 -0.00062 0.00073 0.00085
Cl30 0.00152 -0.00054 -0.00100
Cl31 -0.00044 0.00060 -0.00020
Cl32 0.00009 -0.00272 0.00169
Cl33 -0.01483 0.00393 -0.00121
Cl34 0.00663 0.00382 -0.00021
Cl35 0.00034 0.00153 -0.00006
Cl36 -0.00027 -0.00012 -0.00098
Cl37 -0.00082 0.00105 0.00076
Cl38 -0.00835 -0.00244 -0.00134
Cl39 0.00025 -0.00064 0.00019
Cl40 0.00028 0.00077 0.00208
Cl41 0.00097 0.00031 0.00063
Cl42 0.00291 0.00320 0.00238

Al3 moved by 0.00371 0.01453 0.00003
Al1 0.00064 0.00293 -0.00086
Al2 0.00041 -0.01664 -0.02901
Al3 -0.04159 -0.14562 0.01285
Al4 -0.00226 -0.00060 -0.00329
Al5 0.00022 -0.00049 -0.00244
Al6 0.03212 0.00875 -0.00448
Al7 0.00040 0.00381 -0.00447
Al8 -0.00005 0.00201 0.00057
Al9 0.00093 -0.00127 0.00015
Al10 0.00091 0.00275 0.00360
Bi1 0.00041 -0.00187 -0.00304
Bi2 0.00423 0.00294 0.00043
Bi3 0.01349 -0.00002 0.00774
Bi4 0.00645 -0.00211 0.00543
Cl1 -0.00300 -0.00147 0.00384
Cl2 0.00026 -0.00061 -0.00089
Cl3 -0.00174 -0.00209 -0.00051
Cl4 -0.00467 0.01369 0.01029
Cl5 -0.00022 0.00076 0.00072
Cl6 0.00025 -0.00061 -0.00091
Cl7 -0.00116 0.00399 0.00007
Cl8 -0.00007 -0.00203 -0.00055
Cl9 -0.00302 -0.00033 0.00212
Cl10 -0.00011 0.00191 0.00438
Cl11 0.00906 0.01226 -0.00190
Cl12 0.01066 0.00858 -0.00257
Cl13 -0.00049 0.00103 -0.00205
Cl14 0.00091 -0.00187 0.00037
Cl15 0.00047 -0.00173 0.00019
Cl16 -0.00009 -0.00030 0.00008
Cl17 -0.00030 0.00199 0.00137
Cl18 0.00055 0.00065 -0.00062
Cl19 -0.00066 0.05349 0.00433
Cl20 -0.00270 -0.00387 0.00243
Cl21 0.00098 -0.00240 -0.00011
Cl22 -0.00208 -0.00015 -0.00167
Cl23 -0.00166 0.00017 0.00032
Cl24 0.00068 -0.00068 -0.00090
Cl25 0.00006 -0.00009 0.00055
Cl26 -0.00029 0.00043 -0.00208
Cl27 0.00044 -0.00051 -0.00028
Cl28 0.00057 0.00028 0.00156
Cl29 -0.00257 -0.00352 0.00456
Cl30 0.00056 -0.00066 -0.00173
Cl31 -0.00085 -0.00123 0.00042
Cl32 0.00025 0.00098 -0.00037
Cl33 -0.01056 0.04759 -0.01162
Cl34 -0.00264 0.00049 -0.00129
Cl35 -0.00074 -0.00028 0.00082
Cl36 0.00088 -0.00024 0.00120
Cl37 -0.00046 -0.00030 0.00114
Cl38 0.00342 0.02278 0.00805
Cl39 0.00008 0.00016 0.00023
Cl40 -0.00024 0.00146 0.00073
Cl41 -0.00108 -0.00037 0.00069
Cl42 -0.00499 -0.00191 -0.00360

Al3 moved by -0.00371 -0.01453 -0.00003
Al1 0.00064 -0.00059 0.00135
Al2 0.00109 0.01639 0.02793
Al3 0.04242 0.14508 -0.01214
Al4 -0.00089 0.00007 0.00116
Al5 -0.00088 0.00136 0.00061
Al6 -0.03294 -0.00953 0.00605
Al7 -0.00249 -0.00400 0.00421
Al8 -0.00117 -0.00177 -0.00026
Al9 0.00019 0.00242 -0.00046
Al10 0.00268 -0.00287 0.00141
Bi1 0.00011 0.00172 -0.00445
Bi2 -0.00596 -0.00610 0.00151
Bi3 -0.01419 0.00310 -0.00858
Bi4 -0.00405 -0.00529 0.00211
Cl1 0.00245 0.00173 -0.00502
Cl2 0.00049 -0.00030 0.00002
Cl3 0.00506 -0.00056 -0.00033
Cl4 0.00165 -0.01277 -0.00996
Cl5 -0.00095 -0.00060 0.00066
Cl6 0.00071 -0.00113 -0.00097
Cl7 -0.00035 0.00298 0.00090
Cl8 -0.00013 -0.00139 -0.00043
Cl9 0.00217 -0.00047 -0.00288
Cl10 -0.00214 -0.00119 -0.00291
Cl11 -0.01034 -0.01016 0.00202
Cl12 -0.01114 -0.00953 0.00303
Cl13 0.00028 -0.00085 0.00214
Cl14 0.00086 -0.00025 -0.00137
Cl15 0.00131 0.00080 -0.00107
Cl16 -0.00039 0.00051 0.00063
Cl17 -0.00147 0.00063 0.00097
Cl18 0.00114 -0.00216 0.00128
Cl19 0.00130 -0.05718 -0.00186
Cl20 0.00247 0.00377 -0.00313
Cl21 -0.00015 0.00114 -0.00036
Cl22 -0.00007 0.00164 0.00047
Cl23 0.00099 0.00125 0.00038
Cl24 -0.00011 0.00038 -0.00016
Cl25 0.00023 0.00060 -0.00048
Cl26 -0.00007 -0.00011 0.00048
Cl27 0.00019 -0.00067 -0.00047
Cl28 0.00042 0.00076 -0.00068
Cl29 0.00244 0.00519 -0.00413
Cl30 0.00247 0.00008 -0.00015
Cl31 -0.00085 0.00202 -0.00003
Cl32 0.00024 -0.00358 -0.00011
Cl33 0.01244 -0.04346 0.00928
Cl34 0.00162 0.00040 -0.00022
Cl35 0.00089 0.00224 -0.00034
Cl36 0.00030 -0.00044 -0.00229
Cl37 -0.00069 0.00167 0.00024
Cl38 -0.00313 -0.02435 -0.00842
Cl39 -0.00007 -0.00161 0.00016
Cl40 -0.00008 0.00089 0.00139
Cl41 -0.00051 0.00287 0.00006
Cl42 0.00600 0.00120 0.00322

Al3 moved by 0.00014 0.00094 0.01497
Al1 0.00115 0.00432 -0.00193
Al2 -0.00009 -0.03097 0.01495
Al3 0.00044 0.00361 -0.13347
Al4 -0.00166 -0.00156 0.00395
Al5 0.00284 -0.00049 0.00730
Al6 -0.00874 -0.00393 -0.00296
Al7 -0.00086 -0.00052 0.00143
Al8 -0.00129 0.00095 0.00376
Al9 0.00145 -0.00059 0.00687
Al10 0.00197 0.00126 -0.00137
Bi1 0.00177 0.00118 -0.00150
Bi2 -0.00306 -0.00600 0.00177
Bi3 0.03321 0.00080 0.00039
Bi4 0.00068 -0.00480 0.00123
Cl1 0.00010 0.00148 -0.00095
Cl2 0.00016 -0.00057 -0.00342
Cl3 -0.00497 -0.00475 -0.00092
Cl4 -0.01842 0.01212 0.03760
Cl5 -0.00041 0.00111 -0.00041
Cl6 -0.00017 -0.00121 -0.00294
Cl7 -0.00094 0.00322 0.00086
Cl8 -0.00008 -0.00236 0.00158
Cl9 0.00371 0.00440 -0.00173
Cl10 -0.00462 0.00263 -0.00296
Cl11 -0.00510 0.00079 0.00901
Cl12 -0.00417 0.00205 0.01542
Cl13 -0.00172 0.00128 -0.00142
Cl14 0.00094 -0.00068 -0.00184
Cl15 0.00132 -0.00134 -0.00073
Cl16 -0.00060 -0.00050 -0.00069
Cl17 -0.00144 0.00131 0.00024
Cl18 -0.00082 0.00096 -0.00499
Cl19 0.00094 -0.00421 0.01442
Cl20 0.00042 0.00071 0.00004
Cl21 0.00001 -0.00060 0.00021
Cl22 -0.00027 0.00097 0.00091
Cl23 -0.00218 -0.00027 0.00044
Cl24 0.00082 -0.00068 -0.00096
Cl25 -0.00008 0.00072 -0.00249
Cl26 -0.00030 0.00011 -0.00023
Cl27 0.00053 -0.00014 -0.00154
Cl28 0.00012 0.00029 -0.00122
Cl29 0.00058 0.00208 0.00017
Cl30 0.00211 -0.00019 0.00001
Cl31 -0.00086 -0.00023 0.00189
Cl32 -0.00013 0.00036 -0.00317
Cl33 0.00458 -0.01018 0.01172
Cl34 0.00013 0.00112 0.00070
Cl35 0.00037 0.00098 -0.00028
Cl36 0.00047 -0.00038 -0.00163
Cl37 -0.00050 0.00151 -0.00202
Cl38 0.00407 0.02285 0.03933
Cl39 -0.00162 -0.00078 -0.00070
Cl40 -0.00028 0.00084 -0.00151
Cl41 -0.00059 0.00108 0.00102
Cl42 0.00109 0.00082 0.00277

Al3 moved by -0.00014 -0.00094 -0.01497
Al1 0.00013 -0.00203 0.00246
Al2 0.00158 0.03024 -0.01614
Al3 0.00140 -0.00310 0.13319
Al4 -0.00149 0.00105 -0.00607
Al5 -0.00349 0.00134 -0.00914
Al6 0.00753 0.00305 0.00465
Al7 -0.00125 0.00032 -0.00165
Al8 0.00007 -0.00073 -0.00345
Al9 -0.00033 0.00175 -0.00717
Al10 0.00163 -0.00140 0.00638
Bi1 -0.00125 -0.00130 -0.00601
Bi2 0.00135 0.00283 0.00012
Bi3 -0.03422 0.00222 -0.00123
Bi4 0.00170 -0.00257 0.00628
Cl1 -0.00062 -0.00122 -0.00029
Cl2 0.00058 -0.00033 0.00256
Cl3 0.00836 0.00214 0.00008
Cl4 0.01514 -0.01298 -0.04152
Cl5 -0.00076 -0.00096 0.00180
Cl6 0.00113 -0.00053 0.00107
Cl7 -0.00057 0.00374 0.00013
Cl8 -0.00013 -0.00106 -0.00258
Cl9 -0.00455 -0.00515 0.00099
Cl10 0.00236 -0.00187 0.00445
Cl11 0.00343 0.00136 -0.00877
Cl12 0.00394 -0.00314 -0.01504
Cl13 0.00150 -0.00111 0.00151
Cl14 0.00083 -0.00144 0.00085
Cl15 0.00047 0.00042 -0.00017
Cl16 0.00012 0.00072 0.00140
Cl17 -0.00033 0.00131 0.00210
Cl18 0.00251 -0.00247 0.00564
Cl19 -0.00077 0.00528 -0.01352
Cl20 -0.00064 -0.00079 -0.00077
Cl21 0.00083 -0.00068 -0.00069
Cl22 -0.00188 0.00053 -0.00209
Cl23 0.00151 0.00170 0.00025
Cl24 -0.00026 0.00039 -0.00011
Cl25 0.00037 -0.00021 0.00256
Cl26 -0.00007 0.00020 -0.00136
Cl27 0.00010 -0.00105 0.00080
Cl28 0.00087 0.00075 0.00209
Cl29 -0.00073 -0.00043 0.00028
Cl30 0.00091 -0.00037 -0.00188
Cl31 -0.00084 0.00104 -0.00151
Cl32 0.00062 -0.00298 0.00268
Cl33 -0.00260 0.00955 -0.01230
Cl34 -0.00114 -0.00022 -0.00221
Cl35 -0.00022 0.00099 0.00075
Cl36 0.00071 -0.00029 0.00052
Cl37 -0.00066 -0.00015 0.00339
Cl38 -0.00345 -0.02308 -0.03473
Cl39 0.00161 -0.00066 0.00109
Cl40 -0.00004 0.00151 0.00363
Cl41 -0.00100 0.00142 -0.00026
Cl42 -0.00002 -0.00153 -0.00309

Al4 moved by 0.01500 -0.00004 -0.00003
Al1 0.00135 0.00117 -0.00130
Al2 0.00042 0.00079 -0.00038
Al3 -0.00025 -0.00060 0.00008
Al4 -0.15278 -0.00551 -0.00533
Al5 -0.00031 0.00064 -0.00104
Al6 -0.00047 0.00022 0.00480
Al7 -0.00015 0.00960 0.03370
Al8 0.00505 0.00319 -0.00030
Al9 0.00392 0.03480 -0.00974
Al10 0.00190 0.00030 0.00328
Bi1 0.00695 0.00052 -0.00130
Bi2 -0.00500 0.00079 0.00189
Bi3 -0.00020 0.00606 -0.00204
Bi4 0.00178 -0.00409 0.00456
Cl1 0.00010 0.00133 -0.00607
Cl2 -0.00009 -0.00098 -0.00027
Cl3 0.00142 -0.00122 -0.00028
Cl4 -0.00077 0.00046 0.00063
Cl5 0.01480 -0.00284 0.00159
Cl6 -0.00546 -0.00448 -0.00128
Cl7 -0.00088 0.00373 -0.00054
Cl8 -0.00020 -0.00173 -0.00071
Cl9 -0.00029 -0.00131 -0.00049
Cl10 -0.00116 0.00039 0.00086
Cl11 -0.00028 0.00165 -0.00059
Cl12 0.00016 -0.00038 0.00073
Cl13 0.00058 0.00002 0.00030
Cl14 0.01053 -0.00313 -0.00084
Cl15 -0.00062 -0.00413 -0.00218
Cl16 -0.00162 0.00002 0.00142
Cl17 -0.00163 0.00098 0.00124
Cl18 0.00122 -0.00080 0.00021
Cl19 0.00024 0.00022 0.00069
Cl20 0.00072 -0.00034 -0.00049
Cl21 0.00017 -0.00062 -0.00031
Cl22 -0.00086 0.00065 -0.00094
Cl23 -0.00058 -0.00098 0.00035
Cl24 -0.00109 -0.00058 -0.00064
Cl25 -0.00024 -0.00064 0.00060
Cl26 -0.00084 0.00089 -0.00110
Cl27 0.04883 -0.01612 0.00416
Cl28 0.05714 -0.00421 -0.01330
Cl29 0.00074 0.00008 0.00035
Cl30 0.00231 -0.00040 -0.00165
Cl31 -0.00095 0.00020 0.00021
Cl32 -0.00033 -0.00555 0.00418
Cl33 0.00174 0.00010 -0.00089
Cl34 -0.00136 0.00041 -0.00139
Cl35 -0.00570 -0.00188 -0.00240
Cl36 0.01699 -0.00166 -0.00448
Cl37 0.00961 -0.00190 -0.00141
Cl38 0.00029 -0.00072 -0.00027
Cl39 -0.00159 -0.00015 0.00019
Cl40 -0.00269 -0.00313 -0.00185
Cl41 -0.00090 0.00121 0.00034
Cl42 0.00033 -0.00038 -0.00058

Al4 moved by -0.01500 0.00004 0.00003
Al1 -0.00006 0.00115 0.00183
Al2 0.00105 -0.00117 -0.00090
Al3 0.00199 0.00023 0.00019
Al4 0.14960 0.00533 0.00267
Al5 -0.00036 0.00022 -0.00081
Al6 -0.00067 -0.00099 -0.00314
Al7 -0.00200 -0.00971 -0.03361
Al8 -0.00627 -0.00293 0.00061
Al9 -0.00277 -0.03397 0.00953
Al10 0.00172 -0.00044 0.00174
Bi1 -0.00644 -0.00069 -0.00622
Bi2 0.00328 -0.00403 0.00017
Bi3 -0.00055 -0.00306 0.00115
Bi4 0.00060 -0.00326 0.00297
Cl1 -0.00060 -0.00107 0.00480
Cl2 0.00084 0.00007 -0.00058
Cl3 0.00191 -0.00142 -0.00057
Cl4 -0.00222 0.00045 -0.00005
Cl5 -0.01601 0.00353 -0.00034
Cl6 0.00642 0.00276 -0.00059
Cl7 -0.00063 0.00323 0.00152
Cl8 -0.00001 -0.00168 -0.00029
Cl9 -0.00056 0.00055 -0.00026
Cl10 -0.00107 0.00034 0.00065
Cl11 -0.00092 0.00048 0.00073
Cl12 -0.00098 -0.00066 -0.00019
Cl13 -0.00081 0.00015 -0.00016
Cl14 -0.00874 0.00047 -0.00007
Cl15 0.00241 0.00317 0.00126
Cl16 0.00114 0.00018 -0.00073
Cl17 -0.00014 0.00164 0.00110
Cl18 0.00048 -0.00071 0.00045
Cl19 -0.00005 0.00067 0.00029
Cl20 -0.00093 0.00022 -0.00021
Cl21 0.00067 -0.00066 -0.00016
Cl22 -0.00132 0.00084 -0.00029
Cl23 -0.00009 0.00243 0.00034
Cl24 0.00167 0.00027 -0.00044
Cl25 0.00053 0.00112 -0.00052
Cl26 0.00047 -0.00057 -0.00048
Cl27 -0.05402 0.01494 -0.00495
Cl28 -0.05028 0.00512 0.01441
Cl29 -0.00086 0.00158 0.00008
Cl30 0.00070 -0.00017 -0.00023
Cl31 -0.00075 0.00060 0.00016
Cl32 0.00080 0.00299 -0.00472
Cl33 0.00021 -0.00063 0.00015
Cl34 0.00034 0.00046 -0.00012
Cl35 0.00584 0.00384 0.00286
Cl36 -0.01574 0.00083 0.00285
Cl37 -0.01083 0.00346 0.00327
Cl38 0.00004 -0.00071 0.00000
Cl39 0.00160 -0.00128 0.00021
Cl40 0.00237 0.00553 0.00400
Cl41 -0.00070 0.00129 0.00042
Cl42 0.00074 -0.00034 0.00022

Al4 moved by 0.00371 0.01453 0.00003
Al1 0.00094 0.00282 -0.00013
Al2 0.00206 0.00287 -0.00072
Al3 0.00004 -0.00048 -0.00112
Al4 -0.04420 -0.14503 0.00037
Al5 -0.00113 0.00357 0.00017
Al6 0.00009 -0.00193 0.00118
Al7 0.00820 -0.00192 0.00838
Al8 0.00154 0.00203 -0.00091
Al9 0.03385 0.00931 -0.00322
Al10 -0.00113 -0.00109 0.00193
Bi1 0.00422 0.00222 -0.00244
Bi2 -0.00147 -0.01540 -0.02970
Bi3 0.00198 0.00700 -0.00526
Bi4 0.00100 -0.00539 0.00460
Cl1 -0.00118 0.00277 -0.00161
Cl2 0.00022 -0.00241 -0.00025
Cl3 0.00096 -0.00231 -0.00021
Cl4 -0.00140 0.00064 0.00160
Cl5 -0.01045 0.04707 -0.01090
Cl6 -0.00132 -0.00103 -0.00136
Cl7 -0.00082 0.00374 -0.00071
Cl8 0.00015 -0.00223 0.00003
Cl9 -0.00072 0.00076 0.00030
Cl10 -0.00124 -0.00026 0.00045
Cl11 -0.00054 0.00123 0.00007
Cl12 0.00015 -0.00024 0.00141
Cl13 -0.00334 -0.00427 0.00309
Cl14 0.00190 0.05238 0.00801
Cl15 -0.00158 -0.00121 -0.00048
Cl16 0.00024 -0.00023 0.00062
Cl17 0.00012 -0.00052 0.00132
Cl18 0.00011 -0.00126 -0.00063
Cl19 0.00004 -0.00045 0.00134
Cl20 -0.00101 0.00098 -0.00145
Cl21 0.00076 0.00012 -0.00024
Cl22 0.00215 0.00187 0.00669
Cl23 -0.00092 -0.00165 0.00062
Cl24 0.00002 -0.00063 -0.00078
Cl25 0.00005 -0.00027 -0.00004
Cl26 -0.00034 0.00057 -0.00125
Cl27 0.00892 0.01025 -0.00128
Cl28 0.01192 0.00832 -0.00127
Cl29 -0.00212 -0.00070 0.00076
Cl30 0.00222 -0.00017 -0.00017
Cl31 -0.00047 0.00027 0.00051
Cl32 -0.00301 -0.00312 0.00500
Cl33 0.00127 0.00051 -0.00057
Cl34 -0.00079 0.00070 -0.00064
Cl35 -0.00129 0.00114 -0.00008
Cl36 0.00046 0.01026 0.01125
Cl37 0.00020 0.02277 0.01014
Cl38 0.00019 -0.00120 -0.00015
Cl39 -0.00036 -0.00224 0.00043
Cl40 -0.00518 -0.00067 -0.00227
Cl41 -0.00046 0.00236 0.00011
Cl42 0.00048 -0.00021 -0.00052

Al4 moved by -0.00371 -0.01453 -0.00003
Al1 0.00033 -0.00050 0.00063
Al2 -0.00058 -0.00325 -0.00057
Al3 0.00171 0.00012 0.00138
Al4 0.04188 0.14490 -0.00270
Al5 0.00048 -0.00274 -0.00201
Al6 -0.00123 0.00116 0.00044
Al7 -0.01036 0.00166 -0.00868
Al8 -0.00276 -0.00183 0.00123
Al9 -0.03309 -0.00815 0.00295
Al10 0.00471 0.00094 0.00309
Bi1 -0.00371 -0.00233 -0.00505
Bi2 -0.00028 0.01213 0.03147
Bi3 -0.00275 -0.00398 0.00438
Bi4 0.00137 -0.00196 0.00295
Cl1 0.00066 -0.00254 0.00041
Cl2 0.00052 0.00151 -0.00061
Cl3 0.00238 -0.00032 -0.00064
Cl4 -0.00159 0.00027 -0.00102
Cl5 0.00916 -0.05197 0.01376
Cl6 0.00227 -0.00073 -0.00052
Cl7 -0.00068 0.00322 0.00168
Cl8 -0.00035 -0.00119 -0.00101
Cl9 -0.00013 -0.00154 -0.00105
Cl10 -0.00100 0.00099 0.00106
Cl11 -0.00066 0.00089 0.00007
Cl12 -0.00098 -0.00079 -0.00088
Cl13 0.00313 0.00443 -0.00297
Cl14 -0.00047 -0.04965 -0.01028
Cl15 0.00336 0.00031 -0.00042
Cl16 -0.00071 0.00045 0.00009
Cl17 -0.00188 0.00313 0.00102
Cl18 0.00158 -0.00025 0.00129
Cl19 0.00014 0.00134 -0.00036
Cl20 0.00079 -0.00109 0.00076
Cl21 0.00008 -0.00139 -0.00023
Cl22 -0.00428 -0.00036 -0.00784
Cl23 0.00025 0.00310 0.00008
Cl24 0.00055 0.00033 -0.00029
Cl25 0.00024 0.00079 0.00011
Cl26 -0.00002 -0.00027 -0.00035
Cl27 -0.00817 -0.01142 0.00056
Cl28 -0.01111 -0.00738 0.00217
Cl29 0.00197 0.00236 -0.00033
Cl30 0.00081 -0.00040 -0.00171
Cl31 -0.00123 0.00053 -0.00012
Cl32 0.00353 0.00050 -0.00552
Cl33 0.00067 -0.00104 -0.00017
Cl34 -0.00023 0.00017 -0.00088
Cl35 0.00145 0.00085 0.00056
Cl36 0.00072 -0.01107 -0.01236
Cl37 -0.00133 -0.02120 -0.00870
Cl38 0.00013 -0.00023 -0.00011
Cl39 0.00036 0.00080 -0.00002
Cl40 0.00490 0.00302 0.00442
Cl41 -0.00114 0.00015 0.00065
Cl42 0.00059 -0.00051 0.00017

Al4 moved by 0.00014 0.00094 0.01497
Al1 -0.00089 0.00177 0.00259
Al2 -0.00286 -0.00205 -0.00012
Al3 0.00083 -0.00251 0.00520
Al4 -0.00807 -0.00684 -0.15226
Al5 -0.00021 0.00209 -0.00457
Al6 0.00105 -0.00303 0.00904
Al7 0.03286 -0.00006 0.00124
Al8 0.00201 0.00060 -0.00149
Al9 -0.00681 0.00021 -0.00643
Al10 0.00418 -0.00022 0.00884
Bi1 0.00031 -0.00122 -0.00579
Bi2 0.00070 -0.03348 0.02055
Bi3 0.00024 0.00177 0.00131
Bi4 0.00229 -0.00282 0.00672
Cl1 -0.00270 0.00288 -0.00328
Cl2 -0.00008 -0.00136 0.00142
Cl3 0.00191 -0.00145 -0.00070
Cl4 -0.00180 0.00046 -0.00078
Cl5 0.00296 -0.00813 0.01117
Cl6 0.00050 -0.00060 0.00059
Cl7 -0.00078 0.00374 0.00066
Cl8 -0.00025 -0.00149 -0.00270
Cl9 0.00311 0.00769 -0.00116
Cl10 -0.00061 0.00065 0.00125
Cl11 -0.00050 0.00177 -0.00113
Cl12 -0.00080 -0.00059 -0.00143
Cl13 0.00058 0.00090 0.00018
Cl14 0.00117 -0.00474 0.01175
Cl15 -0.00396 -0.00305 0.00042
Cl16 0.00051 0.00028 0.00047
Cl17 -0.00131 0.00114 0.00159
Cl18 0.00185 -0.00046 0.00187
Cl19 0.00037 0.00082 -0.00160
Cl20 -0.00327 0.00108 -0.00589
Cl21 0.00011 -0.00072 -0.00113
Cl22 -0.00289 0.00001 -0.00419
Cl23 0.00044 -0.00037 -0.00009
Cl24 -0.00028 -0.00044 -0.00122
Cl25 -0.00012 -0.00038 0.00209
Cl26 0.00004 -0.00001 -0.00106
Cl27 0.00286 -0.00213 0.00954
Cl28 -0.00216 0.00277 0.01548
Cl29 0.00192 0.00300 -0.00038
Cl30 -0.00142 -0.00064 -0.00347
Cl31 -0.00118 0.00012 -0.00224
Cl32 0.00072 -0.00033 0.00052
Cl33 0.00112 0.00122 -0.00167
Cl34 -0.00146 0.00020 -0.00300
Cl35 -0.00038 0.00120 0.00119
Cl36 -0.01441 0.01348 0.05336
Cl37 -0.00409 0.02845 0.03989
Cl38 0.00063 -0.00037 -0.00204
Cl39 -0.00008 -0.00114 0.00069
Cl40 -0.00003 0.00195 0.00378
Cl41 -0.00217 0.00112 -0.00052
Cl42 0.00028 -0.00077 -0.00306

Al4 moved by -0.00014 -0.00094 -0.01497
Al1 0.00215 0.00055 -0.00210
Al2 0.00436 0.00167 -0.00114
Al3 0.00091 0.00213 -0.00494
Al4 0.00409 0.00608 0.15041
Al5 -0.00045 -0.00125 0.00274
Al6 -0.00218 0.00223 -0.00740
Al7 -0.03463 -0.00014 -0.00154
Al8 -0.00322 -0.00038 0.00178
Al9 0.00802 0.00106 0.00608
Al10 -0.00058 0.00008 -0.00382
Bi1 0.00021 0.00109 -0.00167
Bi2 -0.00243 0.03059 -0.01876
Bi3 -0.00099 0.00126 -0.00223
Bi4 0.00009 -0.00454 0.00084
Cl1 0.00215 -0.00260 0.00207
Cl2 0.00082 0.00045 -0.00227
Cl3 0.00142 -0.00119 -0.00015
Cl4 -0.00118 0.00046 0.00137
Cl5 -0.00415 0.00855 -0.00997
Cl6 0.00044 -0.00117 -0.00248
Cl7 -0.00072 0.00322 0.00030
Cl8 0.00005 -0.00193 0.00171
Cl9 -0.00399 -0.00853 0.00041
Cl10 -0.00163 0.00008 0.00026
Cl11 -0.00071 0.00035 0.00128
Cl12 -0.00002 -0.00043 0.00197
Cl13 -0.00081 -0.00075 -0.00003
Cl14 0.00061 0.00229 -0.01269
Cl15 0.00570 0.00212 -0.00130
Cl16 -0.00098 -0.00007 0.00025
Cl17 -0.00046 0.00148 0.00074
Cl18 -0.00016 -0.00105 -0.00123
Cl19 -0.00019 0.00007 0.00259
Cl20 0.00303 -0.00119 0.00518
Cl21 0.00073 -0.00056 0.00066
Cl22 0.00073 0.00149 0.00299
Cl23 -0.00110 0.00179 0.00078
Cl24 0.00085 0.00014 0.00015
Cl25 0.00041 0.00089 -0.00201
Cl26 -0.00041 0.00032 -0.00055
Cl27 -0.00171 0.00092 -0.01026
Cl28 0.00261 -0.00171 -0.01458
Cl29 -0.00206 -0.00135 0.00080
Cl30 0.00445 0.00007 0.00160
Cl31 -0.00052 0.00068 0.00262
Cl32 -0.00025 -0.00228 -0.00097
Cl33 0.00082 -0.00174 0.00092
Cl34 0.00043 0.00067 0.00148
Cl35 0.00053 0.00078 -0.00071
Cl36 0.01566 -0.01247 -0.04916
Cl37 0.00338 -0.02878 -0.04383
Cl38 -0.00031 -0.00106 0.00178
Cl39 0.00007 -0.00029 -0.00029
Cl40 -0.00029 0.00039 -0.00168
Cl41 0.00058 0.00138 0.00128
Cl42 0.00078 0.00006 0.00271

Al5 moved by 0.01500 -0.00004 -0.00003
Al1 0.00046 0.00181 0.00161
Al2 -0.00055 0.00746 0.03283
Al3 0.00108 0.00033 0.00324
Al4 -0.00154 -0.00111 -0.00088
Al5 -0.15419 -0.00068 -0.00444
Al6 -0.00169 -0.00064 0.00064
Al7 -0.00111 0.00164 -0.00004
Al8 -0.00459 0.00249 -0.00190
Al9 0.00411 -0.00007 0.00010
Al10 0.00260 0.00017 0.00131
Bi1 0.00882 0.03575 -0.01219
Bi2 0.00635 0.00178 -0.00011
Bi3 0.00046 0.00133 -0.00001
Bi4 0.00088 -0.00161 -0.00071
Cl1 -0.00010 0.00008 -0.00064
Cl2 0.00945 -0.00256 -0.00396
Cl3 0.00169 -0.00129 -0.00050
Cl4 -0.00171 0.00047 0.00004
Cl5 -0.00103 0.00064 0.00029
Cl6 -0.00174 -0.00172 -0.00288
Cl7 -0.00093 0.00230 0.00337
Cl8 -0.00020 -0.00187 -0.00036
Cl9 -0.00722 -0.00331 -0.00335
Cl10 0.01518 -0.00102 -0.00443
Cl11 0.00008 0.00138 -0.00037
Cl12 -0.00111 -0.00049 -0.00018
Cl13 -0.00054 0.00040 -0.00010
Cl14 0.00044 -0.00095 -0.00005
Cl15 0.00141 -0.00163 -0.00041
Cl16 0.00134 -0.00061 -0.00027
Cl17 0.05071 -0.02011 0.00710
Cl18 0.05626 -0.00654 -0.01175
Cl19 0.00085 0.00024 0.00041
Cl20 -0.00002 -0.00043 -0.00002
Cl21 0.00031 -0.00194 0.00024
Cl22 -0.00194 0.00059 -0.00074
Cl23 -0.00070 0.00062 0.00026
Cl24 0.00113 -0.00061 -0.00008
Cl25 0.00834 0.00114 0.00048
Cl26 0.00109 -0.00763 0.00393
Cl27 -0.00056 -0.00066 -0.00037
Cl28 0.00069 0.00058 0.00020
Cl29 -0.00203 -0.00336 -0.00179
Cl30 -0.00023 -0.00001 -0.00007
Cl31 -0.00094 0.00035 -0.00011
Cl32 -0.00023 -0.00108 -0.00068
Cl33 0.00123 0.00020 -0.00086
Cl34 0.00020 0.00071 0.00023
Cl35 0.00050 0.00043 0.00041
Cl36 0.00046 -0.00036 -0.00058
Cl37 -0.00049 -0.00029 0.00140
Cl38 0.00029 0.00020 -0.00490
Cl39 0.01271 -0.00305 0.00034
Cl40 -0.00385 0.00145 0.00059
Cl41 -0.00115 0.00137 0.00054
Cl42 0.00131 -0.00030 0.00020

Al5 moved by -0.01500 0.00004 0.00003
Al1 0.00079 0.00051 -0.00111
Al2 0.00212 -0.00790 -0.03443
Al3 0.00068 -0.00071 -0.00300
Al4 -0.00159 0.00058 -0.00124
Al5 0.15333 0.00135 0.00348
Al6 0.00056 -0.00015 0.00098
Al7 -0.00097 -0.00184 -0.00021
Al8 0.00336 -0.00219 0.00208
Al9 -0.00299 0.00125 -0.00040
Al10 0.00099 -0.00031 0.00369
Bi1 -0.00829 -0.03562 0.00464
Bi2 -0.00808 -0.00496 0.00201
Bi3 -0.00121 0.00170 -0.00087
Bi4 0.00150 -0.00574 0.00824
Cl1 -0.00042 0.00018 -0.00056
Cl2 -0.00863 0.00153 0.00262
Cl3 0.00165 -0.00134 -0.00035
Cl4 -0.00128 0.00045 0.00054
Cl5 -0.00014 -0.00049 0.00110
Cl6 0.00269 -0.00003 0.00099
Cl7 -0.00057 0.00466 -0.00239
Cl8 0.00000 -0.00155 -0.00062
Cl9 0.00637 0.00252 0.00262
Cl10 -0.01752 0.00186 0.00645
Cl11 -0.00129 0.00075 0.00051
Cl12 0.00028 -0.00054 0.00072
Cl13 0.00034 -0.00025 0.00022
Cl14 0.00133 -0.00116 -0.00095
Cl15 0.00035 0.00070 -0.00047
Cl16 -0.00179 0.00083 0.00098
Cl17 -0.04647 0.02224 -0.00466
Cl18 -0.06053 0.00550 0.01181
Cl19 -0.00068 0.00066 0.00058
Cl20 -0.00021 0.00032 -0.00068
Cl21 0.00053 0.00065 -0.00071
Cl22 -0.00022 0.00090 -0.00044
Cl23 0.00003 0.00082 0.00044
Cl24 -0.00054 0.00030 -0.00096
Cl25 -0.00802 -0.00013 -0.00051
Cl26 -0.00144 0.00789 -0.00551
Cl27 0.00119 -0.00053 -0.00038
Cl28 0.00029 0.00046 0.00067
Cl29 0.00189 0.00505 0.00225
Cl30 0.00326 -0.00056 -0.00179
Cl31 -0.00076 0.00045 0.00050
Cl32 0.00071 -0.00154 0.00019
Cl33 0.00071 -0.00073 0.00012
Cl34 -0.00122 0.00016 -0.00173
Cl35 -0.00036 0.00152 0.00008
Cl36 0.00071 -0.00032 -0.00052
Cl37 -0.00067 0.00167 -0.00003
Cl38 0.00002 -0.00163 0.00468
Cl39 -0.01265 0.00110 0.00012
Cl40 0.00354 0.00091 0.00154
Cl41 -0.00044 0.00114 0.00023
Cl42 -0.00024 -0.00041 -0.00055

Al5 moved by 0.00371 0.01453 0.00003
Al1 0.00088 -0.00041 -0.00214
Al2 0.00748 -0.00259 0.00708
Al3 0.00145 -0.00113 0.00010
Al4 -0.00135 0.00264 0.00039
Al5 -0.03989 -0.13499 0.00245
Al6 -0.00090 -0.00006 -0.00032
Al7 0.00300 0.00340 -0.00064
Al8 -0.00066 -0.01414 -0.03014
Al9 0.00153 0.00226 0.00301
Al10 0.00231 0.00101 0.00273
Bi1 0.03764 0.01011 -0.00837
Bi2 0.00189 0.00083 -0.00047
Bi3 -0.00044 -0.00001 0.00047
Bi4 0.00207 0.00003 -0.00004
Cl1 -0.00053 -0.00067 -0.00042
Cl2 0.00140 0.02009 0.00973
Cl3 0.00182 -0.00030 -0.00042
Cl4 -0.00166 0.00060 0.00011
Cl5 -0.00006 -0.00143 0.00055
Cl6 -0.00166 -0.00181 -0.00251
Cl7 -0.00103 0.00222 0.00435
Cl8 -0.00024 -0.00162 -0.00059
Cl9 -0.00209 -0.00096 -0.00053
Cl10 -0.00073 0.01006 0.00585
Cl11 -0.00045 0.00145 0.00006
Cl12 -0.00069 -0.00038 0.00035
Cl13 -0.00017 0.00091 -0.00087
Cl14 0.00067 -0.00130 -0.00051
Cl15 -0.00166 -0.00037 0.00207
Cl16 0.00193 0.00200 0.00420
Cl17 0.00624 0.01096 0.00149
Cl18 0.01032 0.00611 -0.00103
Cl19 -0.00047 0.00128 -0.00028
Cl20 -0.00045 -0.00098 0.00070
Cl21 0.00004 -0.00205 0.00011
Cl22 -0.00106 0.00058 -0.00065
Cl23 0.00025 0.00163 0.00064
Cl24 -0.00010 0.00116 -0.00125
Cl25 0.00473 0.05063 0.00760
Cl26 -0.00116 -0.00284 0.00148
Cl27 0.00068 -0.00232 -0.00030
Cl28 -0.00091 -0.00023 -0.00077
Cl29 -0.00233 0.00039 -0.00015
Cl30 0.00115 -0.00042 -0.00133
Cl31 -0.00086 0.00020 0.00088
Cl32 0.00008 -0.00122 -0.00142
Cl33 0.00092 -0.00028 -0.00028
Cl34 -0.00016 0.00051 0.00028
Cl35 -0.00216 -0.00262 0.00427
Cl36 0.00024 -0.00085 -0.00092
Cl37 -0.00040 -0.00166 0.00088
Cl38 -0.00069 0.00131 -0.00084
Cl39 -0.01448 0.04580 -0.00441
Cl40 -0.00872 -0.00070 -0.00161
Cl41 -0.00125 0.00043 0.00064
Cl42 0.00068 -0.00029 0.00073

Al5 moved by -0.00371 -0.01453 -0.00003
Al1 0.00039 0.00274 0.00265
Al2 -0.00591 0.00226 -0.00829
Al3 0.00030 0.00074 0.00017
Al4 -0.00180 -0.00314 -0.00253
Al5 0.03890 0.13536 -0.00485
Al6 -0.00024 -0.00074 0.00196
Al7 -0.00511 -0.00361 0.00041
Al8 -0.00054 0.01452 0.03068
Al9 -0.00042 -0.00111 -0.00330
Al10 0.00129 -0.00114 0.00229
Bi1 -0.03681 -0.01023 0.00083
Bi2 -0.00363 -0.00394 0.00237
Bi3 -0.00032 0.00303 -0.00136
Bi4 0.00032 -0.00737 0.00758
Cl1 0.00001 0.00093 -0.00080
Cl2 -0.00066 -0.02121 -0.01094
Cl3 0.00153 -0.00233 -0.00043
Cl4 -0.00132 0.00031 0.00047
Cl5 -0.00111 0.00159 0.00083
Cl6 0.00261 0.00007 0.00064
Cl7 -0.00048 0.00474 -0.00336
Cl8 0.00003 -0.00180 -0.00040
Cl9 0.00120 0.00014 -0.00022
Cl10 -0.00154 -0.00921 -0.00407
Cl11 -0.00075 0.00068 0.00008
Cl12 -0.00014 -0.00065 0.00019
Cl13 -0.00004 -0.00073 0.00100
Cl14 0.00109 -0.00084 -0.00048
Cl15 0.00346 -0.00057 -0.00298
Cl16 -0.00243 -0.00181 -0.00353
Cl17 -0.00836 -0.00829 0.00082
Cl18 -0.00827 -0.00755 0.00169
Cl19 0.00064 -0.00038 0.00125
Cl20 0.00022 0.00088 -0.00141
Cl21 0.00080 0.00077 -0.00058
Cl22 -0.00109 0.00092 -0.00055
Cl23 -0.00092 -0.00019 0.00006
Cl24 0.00068 -0.00147 0.00018
Cl25 -0.00452 -0.05501 -0.00620
Cl26 0.00080 0.00319 -0.00308
Cl27 -0.00005 0.00113 -0.00045
Cl28 0.00191 0.00127 0.00164
Cl29 0.00220 0.00123 0.00058
Cl30 0.00188 -0.00015 -0.00055
Cl31 -0.00085 0.00060 -0.00049
Cl32 0.00040 -0.00139 0.00092
Cl33 0.00102 -0.00025 -0.00046
Cl34 -0.00086 0.00037 -0.00179
Cl35 0.00231 0.00460 -0.00380
Cl36 0.00095 0.00017 -0.00019
Cl37 -0.00076 0.00301 0.00051
Cl38 0.00101 -0.00272 0.00057
Cl39 0.01459 -0.04210 0.00395
Cl40 0.00835 0.00305 0.00373
Cl41 -0.00035 0.00207 0.00012
Cl42 0.00039 -0.00043 -0.00108

Al5 moved by 0.00014 0.00094 0.01497
Al1 0.00485 0.00078 0.00737
Al2 0.03468 -0.00064 0.00370
Al3 0.00259 -0.00226 0.00843
Al4 -0.00168 0.00109 -0.00470
Al5 -0.00573 -0.00307 -0.15469
Al6 -0.00074 -0.00243 0.00469
Al7 -0.00216 -0.00415 0.00079
Al8 0.00006 -0.03204 0.01396
Al9 -0.00029 -0.00004 -0.00209
Al10 0.00105 0.00069 0.00687
Bi1 -0.00379 -0.00116 -0.00978
Bi2 0.00198 -0.00037 -0.00122
Bi3 0.00171 0.00305 0.00189
Bi4 0.00160 -0.00375 0.00459
Cl1 -0.00013 0.00030 -0.00181
Cl2 -0.00361 0.02450 0.05261
Cl3 -0.00062 -0.00180 -0.00163
Cl4 -0.00226 0.00008 -0.00244
Cl5 -0.00036 -0.00018 0.00133
Cl6 0.00048 -0.00026 0.00074
Cl7 -0.00026 0.00508 0.00157
Cl8 -0.00057 -0.00171 -0.00327
Cl9 -0.00094 -0.00047 0.00053
Cl10 -0.01808 0.00902 0.04484
Cl11 -0.00038 0.00218 -0.00105
Cl12 -0.00139 -0.00077 -0.00204
Cl13 0.00010 -0.00024 0.00026
Cl14 0.00087 -0.00166 0.00144
Cl15 0.00394 0.00488 -0.00195
Cl16 -0.00399 0.00193 -0.00215
Cl17 0.00003 0.00075 0.01142
Cl18 0.00163 0.00092 0.01563
Cl19 -0.00289 0.00146 -0.00476
Cl20 0.00002 0.00065 -0.00218
Cl21 0.00093 -0.00121 -0.00071
Cl22 -0.00119 0.00064 -0.00123
Cl23 -0.00085 0.00046 -0.00039
Cl24 -0.00223 0.00134 -0.00618
Cl25 -0.00031 -0.00189 0.01548
Cl26 -0.00017 -0.00027 -0.00012
Cl27 0.00024 -0.00072 0.00011
Cl28 0.00134 0.00120 0.00179
Cl29 -0.00473 -0.00263 0.00073
Cl30 0.00154 -0.00041 -0.00190
Cl31 -0.00125 0.00089 -0.00226
Cl32 0.00042 -0.00147 -0.00014
Cl33 0.00103 0.00029 -0.00146
Cl34 -0.00066 0.00034 -0.00187
Cl35 0.00037 0.00225 0.00042
Cl36 0.00139 0.00004 -0.00001
Cl37 -0.00063 -0.00010 0.00265
Cl38 -0.00255 0.00239 -0.00356
Cl39 0.00155 -0.00407 0.01048
Cl40 0.00046 0.00184 0.00256
Cl41 -0.00083 0.00103 -0.00011
Cl42 0.00039 -0.00035 -0.00120

Al5 moved by -0.00014 -0.00094 -0.01497
Al1 -0.00356 0.00153 -0.00686
Al2 -0.03354 0.00026 -0.00497
Al3 -0.00085 0.00190 -0.00818
Al4 -0.00147 -0.00161 0.00256
Al5 0.00581 0.00425 0.15238
Al6 -0.00039 0.00165 -0.00306
Al7 0.00007 0.00392 -0.00105
Al8 -0.00128 0.03193 -0.01357
Al9 0.00140 0.00121 0.00175
Al10 0.00256 -0.00084 -0.00185
Bi1 0.00420 0.00092 0.00234
Bi2 -0.00371 -0.00277 0.00317
Bi3 -0.00246 -0.00001 -0.00280
Bi4 0.00078 -0.00361 0.00300
Cl1 -0.00039 -0.00005 0.00061
Cl2 0.00383 -0.02417 -0.04779
Cl3 0.00393 -0.00084 0.00077
Cl4 -0.00071 0.00082 0.00302
Cl5 -0.00081 0.00033 0.00006
Cl6 0.00047 -0.00148 -0.00261
Cl7 -0.00125 0.00187 -0.00063
Cl8 0.00037 -0.00170 0.00228
Cl9 0.00007 -0.00034 -0.00128
Cl10 0.01601 -0.00938 -0.04872
Cl11 -0.00082 -0.00006 0.00119
Cl12 0.00058 -0.00026 0.00258
Cl13 -0.00030 0.00040 -0.00012
Cl14 0.00089 -0.00047 -0.00245
Cl15 -0.00214 -0.00575 0.00105
Cl16 0.00350 -0.00169 0.00286
Cl17 -0.00235 0.00195 -0.00913
Cl18 0.00057 -0.00247 -0.01495
Cl19 0.00308 -0.00056 0.00575
Cl20 -0.00025 -0.00075 0.00147
Cl21 -0.00010 -0.00005 0.00023
Cl22 -0.00097 0.00085 0.00003
Cl23 0.00017 0.00097 0.00109
Cl24 0.00280 -0.00164 0.00511
Cl25 0.00060 0.00267 -0.01546
Cl26 -0.00019 0.00062 -0.00152
Cl27 0.00039 -0.00047 -0.00085
Cl28 -0.00036 -0.00016 -0.00091
Cl29 0.00465 0.00431 -0.00031
Cl30 0.00146 -0.00015 0.00002
Cl31 -0.00046 -0.00008 0.00265
Cl32 0.00006 -0.00115 -0.00034
Cl33 0.00091 -0.00083 0.00072
Cl34 -0.00037 0.00053 0.00035
Cl35 -0.00023 -0.00028 0.00007
Cl36 -0.00020 -0.00071 -0.00108
Cl37 -0.00053 0.00148 -0.00127
Cl38 0.00290 -0.00385 0.00330
Cl39 -0.00152 0.00217 -0.00996
Cl40 -0.00075 0.00052 -0.00041
Cl41 -0.00077 0.00148 0.00087
Cl42 0.00067 -0.00037 0.00084

Al6 moved by 0.01500 -0.00004 -0.00003
Al1 0.00088 0.00068 0.00057
Al2 0.00056 0.00343 -0.00202
Al3 0.00161 0.03305 -0.01005
Al4 -0.00147 0.00040 0.00050
Al5 -0.00146 0.00038 -0.00108
Al6 -0.14548 -0.00515 0.00210
Al7 -0.00495 -0.00021 0.00130
Al8 -0.00113 0.00185 0.00052
Al9 0.00152 0.00021 0.00089
Al10 0.00570 0.00015 0.00225
Bi1 0.00062 -0.00295 -0.00027
Bi2 -0.00092 -0.00087 -0.00014
Bi3 0.00806 0.00076 0.00231
Bi4 0.00799 0.00744 0.03825
Cl1 0.00756 0.00042 -0.00193
Cl2 0.00055 -0.00056 -0.00069
Cl3 0.00018 -0.00053 -0.00073
Cl4 -0.00421 -0.00313 -0.00220
Cl5 -0.00066 0.00016 0.00070
Cl6 -0.00052 -0.00109 -0.00228
Cl7 -0.00102 0.00492 -0.00180
Cl8 -0.00053 -0.00216 -0.00029
Cl9 -0.00090 -0.00099 -0.00011
Cl10 -0.00036 0.00009 0.00128
Cl11 0.01492 -0.00334 0.00077
Cl12 -0.00769 -0.00415 -0.00005
Cl13 -0.00023 0.00036 -0.00093
Cl14 0.00083 -0.00100 -0.00063
Cl15 0.00161 -0.00067 -0.00084
Cl16 -0.00037 0.00013 0.00026
Cl17 -0.00027 0.00223 0.00094
Cl18 0.00127 -0.00106 0.00096
Cl19 0.00081 0.00013 0.00052
Cl20 0.00880 -0.00113 -0.00048
Cl21 -0.00153 -0.00294 0.00000
Cl22 -0.00178 0.00080 0.00031
Cl23 -0.00116 0.00052 0.00037
Cl24 0.00060 -0.00018 -0.00069
Cl25 0.00032 -0.00019 0.00017
Cl26 0.00094 0.00064 -0.00953
Cl27 -0.00012 -0.00066 -0.00058
Cl28 0.00104 0.00037 0.00000
Cl29 0.00005 0.00035 0.00035
Cl30 0.00078 -0.00031 -0.00098
Cl31 -0.00107 0.00011 0.00043
Cl32 -0.00036 -0.00098 -0.00069
Cl33 0.05522 -0.01489 0.00217
Cl34 0.04386 -0.00554 -0.01957
Cl35 0.00134 -0.00004 -0.00006
Cl36 0.00138 -0.00098 -0.00149
Cl37 -0.00052 0.00037 0.00058
Cl38 0.00026 -0.00443 0.00309
Cl39 0.00056 -0.00025 0.00009
Cl40 -0.00077 0.00118 0.00072
Cl41 -0.00418 0.00091 0.00069
Cl42 0.01380 -0.00168 -0.00298

Al6 moved by -0.01500 0.00004 0.00003
Al1 0.00039 0.00164 -0.00007
Al2 0.00093 -0.00384 0.00073
Al3 0.00020 -0.03374 0.01042
Al4 -0.00166 -0.00092 -0.00263
Al5 0.00080 0.00047 -0.00076
Al6 0.14473 0.00506 -0.00114
Al7 0.00284 -0.00008 -0.00141
Al8 -0.00011 -0.00161 -0.00021
Al9 -0.00039 0.00096 -0.00122
Al10 -0.00209 -0.00027 0.00278
Bi1 -0.00012 0.00280 -0.00721
Bi2 -0.00079 -0.00229 0.00207
Bi3 -0.00883 0.00224 -0.00322
Bi4 -0.00561 -0.01472 -0.03043
Cl1 -0.00808 -0.00001 0.00128
Cl2 0.00020 -0.00035 -0.00017
Cl3 0.00316 -0.00209 -0.00012
Cl4 0.00123 0.00408 0.00279
Cl5 -0.00053 0.00000 0.00069
Cl6 0.00148 -0.00065 0.00040
Cl7 -0.00048 0.00205 0.00276
Cl8 0.00033 -0.00126 -0.00070
Cl9 0.00003 0.00019 -0.00062
Cl10 -0.00188 0.00065 0.00024
Cl11 -0.01619 0.00602 -0.00077
Cl12 0.00688 0.00312 0.00060
Cl13 0.00002 -0.00019 0.00106
Cl14 0.00093 -0.00112 -0.00038
Cl15 0.00018 -0.00024 -0.00007
Cl16 -0.00010 0.00009 0.00046
Cl17 -0.00149 0.00039 0.00139
Cl18 0.00042 -0.00045 -0.00031
Cl19 -0.00064 0.00076 0.00047
Cl20 -0.00901 0.00053 -0.00012
Cl21 0.00237 0.00165 -0.00047
Cl22 -0.00038 0.00068 -0.00152
Cl23 0.00048 0.00092 0.00033
Cl24 -0.00002 -0.00012 -0.00038
Cl25 -0.00003 0.00069 -0.00010
Cl26 -0.00129 -0.00033 0.00788
Cl27 0.00074 -0.00053 -0.00016
Cl28 -0.00006 0.00068 0.00085
Cl29 -0.00019 0.00132 0.00008
Cl30 0.00223 -0.00026 -0.00090
Cl31 -0.00064 0.00068 -0.00004
Cl32 0.00084 -0.00163 0.00022
Cl33 -0.05929 0.01419 -0.00238
Cl34 -0.03936 0.00608 0.01775
Cl35 -0.00116 0.00201 0.00053
Cl36 -0.00023 0.00030 0.00038
Cl37 -0.00064 0.00100 0.00080
Cl38 0.00005 0.00303 -0.00337
Cl39 -0.00055 -0.00119 0.00030
Cl40 0.00044 0.00118 0.00141
Cl41 0.00260 0.00160 0.00008
Cl42 -0.01267 0.00080 0.00216

Al6 moved by 0.00371 0.01453 0.00003
Al1 0.00058 0.00432 0.00155
Al2 0.00207 0.00357 -0.00521
Al3 0.03322 0.00895 -0.00614
Al4 -0.00096 -0.00180 -0.00312
Al5 -0.00084 0.00082 -0.00296
Al6 -0.04143 -0.14720 0.00875
Al7 -0.00093 -0.01563 -0.03013
Al8 0.00334 0.00362 -0.00046
Al9 0.00050 -0.00077 0.00065
Al10 0.00213 0.00203 0.00142
Bi1 0.00066 -0.00201 -0.00333
Bi2 -0.00021 0.00063 0.00160
Bi3 0.00478 0.00240 0.00142
Bi4 0.01424 -0.00534 0.01230
Cl1 0.00223 0.02298 0.01037
Cl2 0.00004 -0.00131 -0.00018
Cl3 0.00141 -0.00310 -0.00048
Cl4 -0.00716 -0.00110 -0.00294
Cl5 -0.00049 0.00112 0.00071
Cl6 0.00033 -0.00062 -0.00111
Cl7 -0.00066 0.00574 0.00039
Cl8 -0.00011 -0.00385 -0.00032
Cl9 -0.00150 -0.00164 0.00025
Cl10 -0.00082 0.00028 0.00236
Cl11 -0.01217 0.04802 -0.00896
Cl12 -0.00261 -0.00049 -0.00021
Cl13 -0.00019 0.00023 -0.00103
Cl14 0.00086 -0.00131 -0.00018
Cl15 -0.00132 -0.00402 0.00350
Cl16 -0.00056 -0.00046 0.00002
Cl17 -0.00056 0.00159 0.00126
Cl18 0.00087 -0.00106 0.00134
Cl19 -0.00266 -0.00342 0.00370
Cl20 0.00037 0.05573 0.00421
Cl21 -0.00136 -0.00097 -0.00026
Cl22 -0.00014 0.00034 -0.00094
Cl23 0.00022 -0.00071 0.00015
Cl24 -0.00116 -0.00084 -0.00166
Cl25 -0.00016 -0.00070 0.00121
Cl26 -0.00046 0.00087 -0.00298
Cl27 0.00083 0.00012 -0.00026
Cl28 0.00002 0.00211 -0.00076
Cl29 -0.00053 -0.00057 0.00088
Cl30 0.00141 -0.00059 -0.00133
Cl31 -0.00088 -0.00017 0.00012
Cl32 0.00010 -0.00085 -0.00084
Cl33 0.01190 0.01104 -0.00211
Cl34 0.00729 0.00951 -0.00281
Cl35 -0.00255 0.00089 0.00264
Cl36 0.00235 0.00157 0.00349
Cl37 -0.00055 0.00033 0.00060
Cl38 -0.00223 -0.00220 0.00464
Cl39 0.00015 -0.00033 0.00031
Cl40 -0.00036 0.00139 0.00104
Cl41 -0.00414 0.00078 0.00061
Cl42 -0.00219 0.01208 0.00924

Al6 moved by -0.00371 -0.01453 -0.00003
Al1 0.00071 -0.00202 -0.00104
Al2 -0.00058 -0.00397 0.00394
Al3 -0.03180 -0.00933 0.00647
Al4 -0.00218 0.00126 0.00098
Al5 0.00019 0.00004 0.00112
Al6 0.04098 0.14673 -0.00765
Al7 -0.00118 0.01530 0.02967
Al8 -0.00455 -0.00337 0.00075
Al9 0.00062 0.00194 -0.00095
Al10 0.00147 -0.00220 0.00361
Bi1 -0.00014 0.00191 -0.00417
Bi2 -0.00151 -0.00380 0.00032
Bi3 -0.00556 0.00067 -0.00230
Bi4 -0.01191 -0.00209 -0.00480
Cl1 -0.00271 -0.02252 -0.01131
Cl2 0.00070 0.00040 -0.00067
Cl3 0.00192 0.00047 -0.00037
Cl4 0.00423 0.00201 0.00354
Cl5 -0.00069 -0.00095 0.00068
Cl6 0.00063 -0.00112 -0.00076
Cl7 -0.00085 0.00121 0.00058
Cl8 -0.00009 0.00044 -0.00067
Cl9 0.00064 0.00085 -0.00098
Cl10 -0.00142 0.00045 -0.00085
Cl11 0.01104 -0.05088 0.01062
Cl12 0.00178 -0.00057 0.00074
Cl13 -0.00001 -0.00007 0.00116
Cl14 0.00091 -0.00082 -0.00082
Cl15 0.00310 0.00309 -0.00438
Cl16 0.00008 0.00068 0.00069
Cl17 -0.00121 0.00102 0.00108
Cl18 0.00082 -0.00045 -0.00069
Cl19 0.00283 0.00431 -0.00273
Cl20 -0.00087 -0.05110 -0.00625
Cl21 0.00219 -0.00029 -0.00022
Cl22 -0.00200 0.00116 -0.00026
Cl23 -0.00089 0.00214 0.00054
Cl24 0.00172 0.00055 0.00060
Cl25 0.00045 0.00121 -0.00113
Cl26 0.00010 -0.00057 0.00142
Cl27 -0.00019 -0.00131 -0.00048
Cl28 0.00097 -0.00106 0.00163
Cl29 0.00039 0.00224 -0.00046
Cl30 0.00161 0.00002 -0.00055
Cl31 -0.00082 0.00098 0.00026
Cl32 0.00038 -0.00178 0.00035
Cl33 -0.00992 -0.01153 0.00139
Cl34 -0.00858 -0.00869 0.00136
Cl35 0.00268 0.00108 -0.00214
Cl36 -0.00115 -0.00223 -0.00455
Cl37 -0.00060 0.00104 0.00078
Cl38 0.00258 0.00077 -0.00493
Cl39 -0.00015 -0.00112 0.00008
Cl40 0.00004 0.00096 0.00109
Cl41 0.00257 0.00174 0.00015
Cl42 0.00326 -0.01285 -0.00948

Al6 moved by 0.00014 0.00094 0.01497
Al1 0.00058 0.00258 -0.00339
Al2 0.00090 -0.00099 0.00098
Al3 -0.00655 -0.00274 -0.00377
Al4 0.00243 -0.00101 0.00700
Al5 -0.00052 -0.00069 0.00289
Al6 -0.00115 -0.00191 -0.14888
Al7 -0.00105 -0.03164 0.01418
Al8 -0.00188 -0.00358 0.00108
Al9 0.00235 0.00132 0.00089
Al10 0.00266 0.00297 0.00006
Bi1 0.00136 -0.00104 0.00429
Bi2 -0.00213 -0.00022 0.00600
Bi3 -0.00150 0.00043 -0.00309
Bi4 0.03681 -0.00332 0.00445
Cl1 0.00159 0.02470 0.04916
Cl2 0.00066 -0.00036 -0.00151
Cl3 0.00210 -0.00167 0.00040
Cl4 -0.00060 0.00142 0.00262
Cl5 -0.00279 0.00017 -0.00009
Cl6 0.00073 -0.00183 -0.00331
Cl7 -0.00130 0.00544 -0.00336
Cl8 -0.00020 -0.00229 0.00123
Cl9 -0.00006 -0.00010 -0.00071
Cl10 -0.00133 0.00033 -0.00038
Cl11 0.00245 -0.00803 0.01160
Cl12 0.00005 -0.00015 0.00169
Cl13 -0.00030 -0.00020 0.00060
Cl14 0.00049 -0.00022 -0.00341
Cl15 0.00127 0.00079 -0.00040
Cl16 0.00048 0.00051 0.00078
Cl17 -0.00024 0.00225 0.00048
Cl18 0.00051 -0.00089 -0.00122
Cl19 0.00047 0.00109 0.00092
Cl20 0.00026 -0.00233 0.01357
Cl21 -0.00137 -0.00196 0.00016
Cl22 -0.00098 -0.00031 -0.00124
Cl23 -0.00052 0.00070 0.00084
Cl24 0.00119 0.00044 0.00083
Cl25 0.00037 0.00095 -0.00186
Cl26 -0.00138 0.00154 -0.00255
Cl27 -0.00024 -0.00040 -0.00122
Cl28 -0.00175 0.00232 -0.00540
Cl29 0.00035 -0.00024 -0.00002
Cl30 0.00129 -0.00081 -0.00153
Cl31 -0.00088 -0.00012 0.00228
Cl32 -0.00012 -0.00144 0.00059
Cl33 -0.00192 -0.00136 0.00856
Cl34 -0.00427 0.00323 0.01406
Cl35 0.00303 0.00576 -0.00124
Cl36 -0.00327 0.00182 -0.00369
Cl37 -0.00083 0.00044 -0.00285
Cl38 0.00043 0.00090 -0.00024
Cl39 0.00012 -0.00031 -0.00046
Cl40 -0.00088 0.00056 -0.00074
Cl41 -0.00840 -0.00218 0.00114
Cl42 -0.01654 0.01165 0.04322

Al6 moved by -0.00014 -0.00094 -0.01497
Al1 0.00069 -0.00027 0.00390
Al2 0.00059 0.00061 -0.00229
Al3 0.00837 0.00246 0.00396
Al4 -0.00559 0.00050 -0.00915
Al5 -0.00014 0.00154 -0.00475
Al6 -0.00035 0.00040 0.15179
Al7 -0.00104 0.03180 -0.01450
Al8 0.00065 0.00383 -0.00076
Al9 -0.00123 -0.00015 -0.00118
Al10 0.00093 -0.00310 0.00494
Bi1 -0.00084 0.00091 -0.01179
Bi2 0.00040 -0.00292 -0.00409
Bi3 0.00075 0.00262 0.00223
Bi4 -0.03416 -0.00403 0.00305
Cl1 -0.00206 -0.02578 -0.05622
Cl2 0.00009 -0.00054 0.00065
Cl3 0.00123 -0.00096 -0.00125
Cl4 -0.00239 -0.00053 -0.00206
Cl5 0.00163 -0.00001 0.00148
Cl6 0.00022 0.00009 0.00143
Cl7 -0.00021 0.00152 0.00433
Cl8 0.00000 -0.00113 -0.00221
Cl9 -0.00081 -0.00070 -0.00002
Cl10 -0.00091 0.00040 0.00190
Cl11 -0.00368 0.01037 -0.01163
Cl12 -0.00089 -0.00090 -0.00116
Cl13 0.00009 0.00037 -0.00049
Cl14 0.00128 -0.00191 0.00242
Cl15 0.00052 -0.00171 -0.00051
Cl16 -0.00096 -0.00030 -0.00008
Cl17 -0.00152 0.00038 0.00186
Cl18 0.00118 -0.00062 0.00187
Cl19 -0.00030 -0.00021 0.00009
Cl20 -0.00048 0.00194 -0.01420
Cl21 0.00220 0.00068 -0.00063
Cl22 -0.00116 0.00179 0.00005
Cl23 -0.00016 0.00074 -0.00015
Cl24 -0.00061 -0.00074 -0.00191
Cl25 -0.00008 -0.00044 0.00194
Cl26 0.00102 -0.00123 0.00098
Cl27 0.00087 -0.00079 0.00048
Cl28 0.00274 -0.00127 0.00627
Cl29 -0.00048 0.00189 0.00045
Cl30 0.00173 0.00024 -0.00035
Cl31 -0.00083 0.00092 -0.00189
Cl32 0.00060 -0.00117 -0.00109
Cl33 0.00439 0.00082 -0.00938
Cl34 0.00274 -0.00231 -0.01546
Cl35 -0.00290 -0.00384 0.00171
Cl36 0.00447 -0.00252 0.00260
Cl37 -0.00033 0.00092 0.00423
Cl38 -0.00011 -0.00232 0.00000
Cl39 -0.00012 -0.00113 0.00086
Cl40 0.00055 0.00179 0.00287
Cl41 0.00675 0.00467 -0.00037
Cl42 0.01765 -0.01065 -0.03880

Al7 moved by 0.01500 -0.00004 -0.00003
Al1 0.00654 0.00206 0.00275
Al2 -0.00036 -0.00037 -0.00088
Al3 0.00044 0.00142 0.00023
Al4 -0.00062 0.00897 0.03199
Al5 -0.00040 0.00463 -0.00229
Al6 -0.00447 0.00087 0.00077
Al7 -0.15211 -0.00703 -0.00244
Al8 0.00167 0.03455 -0.00738
Al9 0.00645 0.00324 -0.00025
Al10 0.00285 -0.00015 0.00335
Bi1 0.00054 0.00012 -0.00549
Bi2 -0.00087 -0.00156 0.00570
Bi3 -0.00015 0.00088 -0.00030
Bi4 0.00132 -0.00288 0.00562
Cl1 0.00871 0.00082 -0.00115
Cl2 0.00110 -0.00095 -0.00047
Cl3 0.00047 -0.00201 -0.00064
Cl4 -0.00124 0.00034 0.00009
Cl5 -0.00239 -0.00382 -0.00096
Cl6 -0.00090 -0.00064 0.00017
Cl7 -0.00081 0.00356 0.00087
Cl8 -0.00073 -0.00160 -0.00092
Cl9 0.00003 0.00010 -0.00057
Cl10 -0.00071 0.00003 0.00152
Cl11 0.00006 0.00077 -0.00002
Cl12 -0.00050 -0.00061 0.00035
Cl13 -0.00070 -0.00039 0.00015
Cl14 0.00098 0.00078 -0.00643
Cl15 0.01681 -0.00393 -0.00017
Cl16 -0.00619 -0.00345 -0.00070
Cl17 -0.00156 0.00065 0.00142
Cl18 0.00166 -0.00109 0.00083
Cl19 0.00023 0.00041 0.00033
Cl20 0.00880 -0.00110 -0.00233
Cl21 0.00017 -0.00069 -0.00026
Cl22 -0.00195 0.00051 -0.00226
Cl23 -0.00156 0.00146 0.00004
Cl24 -0.00184 -0.00360 -0.00290
Cl25 0.00010 -0.00416 0.00370
Cl26 -0.00002 -0.00019 -0.00141
Cl27 -0.00503 -0.00275 -0.00303
Cl28 0.01633 -0.00082 -0.00294
Cl29 0.00063 0.00122 0.00017
Cl30 0.00111 -0.00029 -0.00126
Cl31 -0.00129 0.00070 -0.00056
Cl32 -0.00046 -0.00169 0.00014
Cl33 0.00184 -0.00130 -0.00050
Cl34 0.00068 -0.00011 -0.00187
Cl35 0.05541 -0.01484 0.00286
Cl36 0.05285 -0.00587 -0.01496
Cl37 0.00032 0.00074 0.00082
Cl38 0.00031 -0.00103 0.00008
Cl39 0.00004 -0.00115 0.00035
Cl40 -0.00132 0.00069 0.00069
Cl41 -0.00114 0.00124 0.00027
Cl42 0.00088 -0.00072 0.00006

Al7 moved by -0.01500 0.00004 0.00003
Al1 -0.00526 0.00027 -0.00224
Al2 0.00185 -0.00001 -0.00041
Al3 0.00132 -0.00178 0.00003
Al4 -0.00247 -0.00958 -0.03445
Al5 -0.00027 -0.00375 0.00045
Al6 0.00332 -0.00158 0.00073
Al7 0.15018 0.00630 0.00306
Al8 -0.00294 -0.03399 0.00762
Al9 -0.00533 -0.00209 -0.00007
Al10 0.00075 0.00001 0.00169
Bi1 -0.00004 -0.00025 -0.00202
Bi2 -0.00084 -0.00161 -0.00381
Bi3 -0.00059 0.00214 -0.00058
Bi4 0.00104 -0.00447 0.00192
Cl1 -0.00922 -0.00009 -0.00015
Cl2 -0.00034 0.00004 -0.00039
Cl3 0.00287 -0.00064 -0.00021
Cl4 -0.00175 0.00057 0.00050
Cl5 0.00121 0.00401 0.00237
Cl6 0.00185 -0.00109 -0.00203
Cl7 -0.00069 0.00340 0.00011
Cl8 0.00053 -0.00181 -0.00008
Cl9 -0.00090 -0.00090 -0.00017
Cl10 -0.00152 0.00070 0.00000
Cl11 -0.00127 0.00134 0.00018
Cl12 -0.00033 -0.00042 0.00018
Cl13 0.00049 0.00056 -0.00003
Cl14 0.00077 -0.00292 0.00550
Cl15 -0.01498 0.00249 -0.00062
Cl16 0.00571 0.00366 0.00141
Cl17 -0.00020 0.00197 0.00092
Cl18 0.00003 -0.00042 -0.00018
Cl19 -0.00005 0.00049 0.00066
Cl20 -0.00900 0.00085 0.00105
Cl21 0.00067 -0.00059 -0.00022
Cl22 -0.00021 0.00099 0.00107
Cl23 0.00089 -0.00005 0.00065
Cl24 0.00241 0.00326 0.00181
Cl25 0.00019 0.00462 -0.00360
Cl26 -0.00034 0.00050 -0.00019
Cl27 0.00566 0.00157 0.00229
Cl28 -0.01540 0.00203 0.00440
Cl29 -0.00077 0.00044 0.00026
Cl30 0.00191 -0.00028 -0.00062
Cl31 -0.00042 0.00009 0.00093
Cl32 0.00095 -0.00091 -0.00063
Cl33 0.00008 0.00076 -0.00023
Cl34 -0.00167 0.00098 0.00035
Cl35 -0.04945 0.01691 -0.00263
Cl36 -0.05768 0.00540 0.01361
Cl37 -0.00149 0.00063 0.00056
Cl38 0.00001 -0.00040 -0.00034
Cl39 -0.00003 -0.00029 0.00005
Cl40 0.00100 0.00167 0.00144
Cl41 -0.00045 0.00127 0.00049
Cl42 0.00020 -0.00001 -0.00039

Al7 moved by 0.00371 0.01453 0.00003
Al1 0.00437 0.00285 0.00099
Al2 0.00014 -0.00010 -0.00291
Al3 0.00434 0.00319 -0.00046
Al4 0.00811 -0.00211 0.00739
Al5 0.00134 0.00455 -0.00540
Al6 -0.00168 -0.01547 -0.02889
Al7 -0.04561 -0.13871 -0.00281
Al8 0.03326 0.00859 -0.00390
Al9 0.00300 0.00214 -0.00103
Al10 0.00179 -0.00107 0.00352
Bi1 0.00088 0.00259 -0.00395
Bi2 -0.00040 -0.00327 0.00187
Bi3 -0.00086 0.00503 0.00135
Bi4 0.00149 -0.00562 0.00116
Cl1 0.00197 0.04611 0.00775
Cl2 -0.00266 -0.00469 0.00276
Cl3 0.00140 -0.00362 0.00000
Cl4 -0.00243 -0.00047 -0.00102
Cl5 -0.00336 -0.00027 0.00069
Cl6 0.00130 -0.00105 -0.00081
Cl7 -0.00075 0.00344 0.00066
Cl8 -0.00051 -0.00194 -0.00153
Cl9 -0.00005 0.00004 -0.00024
Cl10 -0.00112 0.00008 0.00183
Cl11 -0.00233 -0.00200 0.00394
Cl12 -0.00085 -0.00105 -0.00030
Cl13 -0.00021 -0.00193 -0.00009
Cl14 -0.00005 0.00155 -0.00169
Cl15 -0.00957 0.04913 -0.00860
Cl16 -0.00201 0.00000 0.00005
Cl17 -0.00206 -0.00004 0.00185
Cl18 0.00105 -0.00083 0.00202
Cl19 -0.00019 -0.00021 0.00073
Cl20 0.00141 0.02155 0.01104
Cl21 0.00053 0.00021 -0.00052
Cl22 -0.00122 0.00086 -0.00095
Cl23 0.00074 -0.00036 0.00027
Cl24 -0.00545 -0.00155 -0.00327
Cl25 -0.00251 -0.00142 0.00452
Cl26 -0.00021 -0.00045 0.00035
Cl27 -0.00104 -0.00016 -0.00082
Cl28 0.00002 0.01265 0.01252
Cl29 0.00014 0.00134 0.00032
Cl30 0.00133 -0.00012 -0.00097
Cl31 -0.00119 0.00128 -0.00081
Cl32 0.00002 -0.00179 0.00013
Cl33 -0.00144 -0.00050 0.00221
Cl34 0.00263 0.00242 0.00316
Cl35 0.00977 0.01260 -0.00063
Cl36 0.01212 0.00726 -0.00167
Cl37 -0.00147 0.00137 -0.00083
Cl38 -0.00008 -0.00156 0.00105
Cl39 -0.00051 -0.00213 0.00089
Cl40 -0.00065 0.00075 0.00064
Cl41 -0.00076 0.00186 0.00015
Cl42 0.00003 0.00103 -0.00168

Al7 moved by -0.00371 -0.01453 -0.00003
Al1 -0.00308 -0.00056 -0.00050
Al2 0.00134 -0.00029 0.00163
Al3 -0.00260 -0.00357 0.00074
Al4 -0.01120 0.00166 -0.00947
Al5 -0.00199 -0.00368 0.00353
Al6 0.00057 0.01482 0.03073
Al7 0.04283 0.13777 0.00263
Al8 -0.03413 -0.00835 0.00417
Al9 -0.00188 -0.00094 0.00072
Al10 0.00182 0.00092 0.00150
Bi1 -0.00037 -0.00271 -0.00355
Bi2 -0.00133 0.00009 0.00006
Bi3 0.00009 -0.00198 -0.00224
Bi4 0.00088 -0.00172 0.00641
Cl1 -0.00240 -0.05041 -0.00772
Cl2 0.00341 0.00378 -0.00361
Cl3 0.00193 0.00099 -0.00085
Cl4 -0.00054 0.00137 0.00159
Cl5 0.00219 0.00039 0.00070
Cl6 -0.00035 -0.00069 -0.00106
Cl7 -0.00076 0.00352 0.00032
Cl8 0.00030 -0.00147 0.00053
Cl9 -0.00081 -0.00083 -0.00050
Cl10 -0.00112 0.00065 -0.00032
Cl11 0.00113 0.00413 -0.00380
Cl12 0.00003 0.00002 0.00084
Cl13 0.00000 0.00209 0.00022
Cl14 0.00181 -0.00365 0.00068
Cl15 0.01146 -0.04495 0.00662
Cl16 0.00154 0.00023 0.00067
Cl17 0.00029 0.00266 0.00049
Cl18 0.00064 -0.00068 -0.00135
Cl19 0.00037 0.00111 0.00025
Cl20 -0.00167 -0.02187 -0.01210
Cl21 0.00031 -0.00149 0.00005
Cl22 -0.00094 0.00064 -0.00024
Cl23 -0.00140 0.00180 0.00043
Cl24 0.00597 0.00125 0.00219
Cl25 0.00276 0.00193 -0.00442
Cl26 -0.00016 0.00075 -0.00196
Cl27 0.00166 -0.00105 0.00007
Cl28 0.00098 -0.01146 -0.01159
Cl29 -0.00027 0.00033 0.00011
Cl30 0.00169 -0.00045 -0.00091
Cl31 -0.00051 -0.00047 0.00120
Cl32 0.00046 -0.00084 -0.00062
Cl33 0.00339 -0.00003 -0.00298
Cl34 -0.00369 -0.00157 -0.00472
Cl35 -0.00969 -0.01064 0.00108
Cl36 -0.01070 -0.00784 0.00053
Cl37 0.00030 0.00000 0.00218
Cl38 0.00041 0.00013 -0.00131
Cl39 0.00051 0.00068 -0.00048
Cl40 0.00033 0.00160 0.00149
Cl41 -0.00084 0.00064 0.00061
Cl42 0.00104 -0.00175 0.00134

Al7 moved by 0.00014 0.00094 0.01497
Al1 0.00070 0.00020 -0.00109
Al2 0.00042 -0.00187 0.00281
Al3 -0.00027 -0.00411 0.00190
Al4 0.03246 -0.00024 0.00034
Al5 -0.00014 0.00010 -0.00023
Al6 0.00068 -0.03272 0.01521
Al7 -0.00570 -0.01031 -0.16872
Al8 -0.00556 -0.00121 -0.00449
Al9 0.00309 0.00094 -0.00164
Al10 0.00216 0.00060 0.00348
Bi1 -0.00112 0.00072 -0.00019
Bi2 0.00128 -0.00513 0.01159
Bi3 -0.00007 0.00256 -0.00436
Bi4 0.00684 -0.00387 0.01350
Cl1 -0.00056 -0.00067 0.01388
Cl2 0.00050 0.00004 0.00025
Cl3 0.00151 -0.00117 -0.00026
Cl4 -0.00073 0.00119 0.00134
Cl5 -0.00516 -0.00219 0.00148
Cl6 0.00104 -0.00110 -0.00151
Cl7 -0.00088 0.00448 -0.00196
Cl8 -0.00008 -0.00178 -0.00056
Cl9 0.00019 0.00101 -0.00101
Cl10 -0.00134 0.00027 -0.00054
Cl11 -0.00031 0.00235 0.00003
Cl12 0.00070 0.00038 0.00076
Cl13 -0.00066 -0.00079 0.00192
Cl14 -0.00188 0.00182 -0.00429
Cl15 0.00272 -0.00564 0.01031
Cl16 -0.00009 0.00058 0.00160
Cl17 -0.00041 0.00162 0.00094
Cl18 0.00074 -0.00073 -0.00041
Cl19 0.00027 0.00072 -0.00081
Cl20 -0.00239 0.02638 0.05860
Cl21 -0.00091 -0.00045 -0.00057
Cl22 -0.00094 0.00014 -0.00377
Cl23 -0.00021 0.00040 0.00043
Cl24 0.00034 0.00069 0.00140
Cl25 0.00020 0.00157 0.00055
Cl26 0.00024 -0.00022 -0.00515
Cl27 -0.00016 -0.00050 0.00061
Cl28 -0.01433 0.01360 0.05437
Cl29 -0.00009 0.00164 -0.00051
Cl30 0.00061 -0.00075 -0.00286
Cl31 -0.00097 0.00024 0.00086
Cl32 -0.00028 -0.00205 0.00192
Cl33 0.00356 0.00471 -0.00240
Cl34 -0.00541 0.00233 -0.00433
Cl35 -0.00046 0.00064 0.00971
Cl36 -0.00126 0.00242 0.01507
Cl37 -0.00400 0.00192 -0.00568
Cl38 0.00034 -0.00004 -0.00191
Cl39 0.00052 -0.00179 0.00018
Cl40 -0.00040 0.00089 0.00071
Cl41 -0.00200 0.00084 0.00016
Cl42 -0.00236 0.00130 -0.00664

Al7 moved by -0.00014 -0.00094 -0.01497
Al1 0.00057 0.00211 0.00157
Al2 0.00107 0.00150 -0.00408
Al3 0.00202 0.00372 -0.00165
Al4 -0.03594 -0.00029 -0.00243
Al5 -0.00053 0.00075 -0.00159
Al6 -0.00181 0.03157 -0.01350
Al7 0.00422 0.01101 0.16786
Al8 0.00425 0.00135 0.00485
Al9 -0.00198 0.00024 0.00134
Al10 0.00143 -0.00074 0.00152
Bi1 0.00164 -0.00087 -0.00729
Bi2 -0.00301 0.00198 -0.00968
Bi3 -0.00069 0.00047 0.00345
Bi4 -0.00444 -0.00350 -0.00594
Cl1 0.00003 0.00119 -0.01513
Cl2 0.00026 -0.00093 -0.00114
Cl3 0.00183 -0.00146 -0.00058
Cl4 -0.00226 -0.00027 -0.00074
Cl5 0.00403 0.00236 -0.00010
Cl6 -0.00009 -0.00065 -0.00038
Cl7 -0.00062 0.00249 0.00293
Cl8 -0.00012 -0.00164 -0.00042
Cl9 -0.00106 -0.00181 0.00027
Cl10 -0.00090 0.00047 0.00205
Cl11 -0.00090 -0.00023 0.00014
Cl12 -0.00151 -0.00141 -0.00022
Cl13 0.00046 0.00097 -0.00179
Cl14 0.00367 -0.00397 0.00329
Cl15 -0.00092 0.00434 -0.01105
Cl16 -0.00037 -0.00035 -0.00088
Cl17 -0.00135 0.00101 0.00139
Cl18 0.00095 -0.00078 0.00105
Cl19 -0.00009 0.00017 0.00180
Cl20 0.00190 -0.02514 -0.05324
Cl21 0.00174 -0.00083 0.00010
Cl22 -0.00120 0.00135 0.00258
Cl23 -0.00045 0.00103 0.00027
Cl24 0.00024 -0.00098 -0.00245
Cl25 0.00009 -0.00107 -0.00051
Cl26 -0.00061 0.00054 0.00356
Cl27 0.00079 -0.00070 -0.00136
Cl28 0.01525 -0.01431 -0.05919
Cl29 -0.00005 0.00001 0.00094
Cl30 0.00241 0.00017 0.00099
Cl31 -0.00074 0.00056 -0.00046
Cl32 0.00076 -0.00058 -0.00241
Cl33 -0.00161 -0.00519 0.00165
Cl34 0.00436 -0.00142 0.00282
Cl35 0.00006 0.00135 -0.00924
Cl36 0.00300 -0.00313 -0.01620
Cl37 0.00284 -0.00055 0.00707
Cl38 -0.00002 -0.00138 0.00165
Cl39 -0.00052 0.00036 0.00022
Cl40 0.00008 0.00146 0.00142
Cl41 0.00040 0.00166 0.00060
Cl42 0.00342 -0.00202 0.00629

Al8 moved by 0.01500 -0.00004 -0.00003
Al1 0.00551 0.01292 0.03317
Al2 0.00067 0.00033 0.00085
Al3 0.00080 0.00041 -0.00059
Al4 0.00409 0.00049 0.00144
Al5 -0.00432 0.00144 -0.00016
Al6 -0.00107 0.00378 -0.00071
Al7 0.00128 0.03392 -0.00715
Al8 -0.15019 -0.00521 -0.00368
Al9 0.00092 -0.00133 0.00024
Al10 0.00233 0.00074 0.00633
Bi1 -0.00006 0.00247 -0.00362
Bi2 -0.00025 -0.00186 0.00273
Bi3 0.00569 0.00398 -0.00124
Bi4 -0.00049 -0.00458 0.00354
Cl1 0.00039 -0.00047 -0.00058
Cl2 0.00964 -0.00302 -0.00089
Cl3 -0.00080 -0.00597 -0.00253
Cl4 -0.00297 0.00063 0.00088
Cl5 -0.00185 -0.00026 0.00048
Cl6 0.00052 -0.00095 -0.00134
Cl7 -0.00073 0.00346 0.00040
Cl8 0.00039 -0.00185 -0.00078
Cl9 -0.00065 -0.00035 -0.00053
Cl10 -0.00054 0.00025 0.00057
Cl11 -0.00036 0.00064 0.00024
Cl12 -0.00098 -0.00063 0.00017
Cl13 -0.00038 0.00039 0.00079
Cl14 0.00020 -0.00083 -0.00163
Cl15 0.05088 -0.01600 0.00095
Cl16 0.05325 -0.00717 -0.01516
Cl17 0.00043 -0.00019 0.00137
Cl18 0.00163 -0.00134 -0.00036
Cl19 0.00009 0.00028 0.00034
Cl20 0.00009 -0.00459 0.00303
Cl21 0.00114 -0.00019 -0.00079
Cl22 -0.00202 0.00062 -0.00161
Cl23 -0.00703 -0.00205 -0.00215
Cl24 0.01594 -0.00074 -0.00242
Cl25 0.00912 0.00013 0.00018
Cl26 0.00002 -0.00046 -0.00059
Cl27 -0.00114 0.00030 -0.00090
Cl28 -0.00123 -0.00264 -0.00176
Cl29 0.00009 0.00082 0.00025
Cl30 0.00121 -0.00028 -0.00126
Cl31 -0.00125 0.00097 -0.00529
Cl32 0.00010 -0.00197 0.00036
Cl33 0.00063 -0.00086 0.00001
Cl34 0.00040 0.00001 -0.00034
Cl35 0.01590 -0.00161 0.00052
Cl36 -0.00525 -0.00372 -0.00167
Cl37 -0.00116 0.00086 0.00014
Cl38 0.00014 -0.00076 -0.00047
Cl39 0.00059 -0.00076 -0.00033
Cl40 -0.00020 0.00148 0.00109
Cl41 -0.00044 0.00203 -0.00048
Cl42 0.00125 -0.00073 0.00094

Al8 moved by -0.01500 0.00004 0.00003
Al1 -0.00426 -0.01050 -0.03235
Al2 0.00083 -0.00071 -0.00213
Al3 0.00096 -0.00078 0.00087
Al4 -0.00724 -0.00103 -0.00359
Al5 0.00364 -0.00067 -0.00156
Al6 -0.00006 -0.00460 0.00233
Al7 -0.00333 -0.03445 0.00698
Al8 0.14903 0.00599 0.00323
Al9 0.00019 0.00250 -0.00055
Al10 0.00126 -0.00087 -0.00128
Bi1 0.00056 -0.00260 -0.00388
Bi2 -0.00147 -0.00129 -0.00084
Bi3 -0.00644 -0.00093 0.00037
Bi4 0.00287 -0.00278 0.00401
Cl1 -0.00092 0.00072 -0.00062
Cl2 -0.00887 0.00158 0.00016
Cl3 0.00414 0.00330 0.00165
Cl4 -0.00001 0.00028 -0.00031
Cl5 0.00067 0.00043 0.00091
Cl6 0.00044 -0.00079 -0.00054
Cl7 -0.00077 0.00350 0.00057
Cl8 -0.00057 -0.00157 -0.00021
Cl9 -0.00022 -0.00045 -0.00021
Cl10 -0.00171 0.00049 0.00092
Cl11 -0.00085 0.00149 -0.00010
Cl12 0.00016 -0.00040 0.00036
Cl13 0.00018 -0.00024 -0.00066
Cl14 0.00156 -0.00129 0.00065
Cl15 -0.05495 0.01503 -0.00148
Cl16 -0.04797 0.00710 0.01593
Cl17 -0.00216 0.00280 0.00097
Cl18 0.00004 -0.00016 0.00100
Cl19 0.00009 0.00062 0.00064
Cl20 -0.00033 0.00453 -0.00376
Cl21 -0.00030 -0.00109 0.00032
Cl22 -0.00013 0.00088 0.00042
Cl23 0.00636 0.00348 0.00284
Cl24 -0.01535 0.00028 0.00084
Cl25 -0.00882 0.00051 0.00037
Cl26 -0.00039 0.00077 -0.00102
Cl27 0.00177 -0.00147 0.00016
Cl28 0.00221 0.00372 0.00264
Cl29 -0.00024 0.00084 0.00018
Cl30 0.00182 -0.00029 -0.00062
Cl31 -0.00045 -0.00016 0.00562
Cl32 0.00038 -0.00065 -0.00085
Cl33 0.00131 0.00033 -0.00076
Cl34 -0.00143 0.00087 -0.00117
Cl35 -0.01580 0.00414 -0.00017
Cl36 0.00643 0.00305 0.00058
Cl37 0.00000 0.00050 0.00124
Cl38 0.00018 -0.00067 0.00020
Cl39 -0.00057 -0.00067 0.00071
Cl40 -0.00012 0.00088 0.00105
Cl41 -0.00116 0.00047 0.00124
Cl42 -0.00019 0.00002 -0.00130

Al8 moved by 0.00371 0.01453 0.00003
Al1 0.01175 0.00028 0.00774
Al2 0.00120 -0.00126 -0.00269
Al3 0.00145 0.00169 0.00067
Al4 0.00278 0.00111 -0.00006
Al5 0.00085 -0.01429 -0.03098
Al6 0.00098 0.00371 -0.00336
Al7 0.03256 0.00834 -0.00342
Al8 -0.04300 -0.15194 0.00600
Al9 -0.00121 0.00246 0.00109
Al10 0.00267 -0.00125 0.00316
Bi1 0.00569 0.00528 -0.00328
Bi2 -0.00070 -0.00325 0.00215
Bi3 0.00202 0.00384 -0.00106
Bi4 -0.00012 -0.00485 0.00080
Cl1 -0.00289 -0.00400 0.00210
Cl2 -0.00031 0.05812 0.00321
Cl3 -0.00112 -0.00231 -0.00103
Cl4 -0.00194 0.00004 -0.00040
Cl5 -0.00089 -0.00165 0.00088
Cl6 0.00039 -0.00212 -0.00276
Cl7 -0.00078 0.00301 0.00058
Cl8 -0.00093 -0.00102 -0.00160
Cl9 0.00035 0.00041 -0.00005
Cl10 -0.00142 0.00169 0.00008
Cl11 -0.00109 -0.00012 0.00068
Cl12 -0.00019 -0.00093 -0.00010
Cl13 0.00007 -0.00055 0.00028
Cl14 0.00041 -0.00012 -0.00151
Cl15 0.01034 0.01166 -0.00135
Cl16 0.00901 0.00822 -0.00077
Cl17 -0.00358 0.00125 0.00388
Cl18 0.00205 0.00077 0.00451
Cl19 -0.00003 0.00040 0.00017
Cl20 -0.00279 -0.00176 0.00384
Cl21 0.00064 0.00037 -0.00070
Cl22 -0.00149 0.00090 -0.00071
Cl23 -0.00206 0.00054 0.00028
Cl24 0.00030 0.01135 0.01082
Cl25 0.00256 0.02245 0.00913
Cl26 -0.00026 -0.00096 0.00030
Cl27 0.00105 -0.00116 -0.00022
Cl28 -0.00512 -0.00062 -0.00247
Cl29 0.00006 0.00176 0.00027
Cl30 0.00127 -0.00009 -0.00106
Cl31 -0.00210 0.00242 -0.00110
Cl32 0.00032 -0.00321 -0.00009
Cl33 0.00022 -0.00156 0.00031
Cl34 -0.00015 0.00027 0.00152
Cl35 -0.01076 0.05062 -0.00861
Cl36 -0.00123 -0.00039 -0.00094
Cl37 -0.00115 0.00072 -0.00072
Cl38 0.00010 -0.00106 0.00046
Cl39 -0.00304 -0.00490 0.00460
Cl40 -0.00099 0.00065 0.00031
Cl41 -0.00056 0.00160 0.00020
Cl42 0.00082 -0.00059 0.00101

Al8 moved by -0.00371 -0.01453 -0.00003
Al1 -0.01053 0.00195 -0.00728
Al2 0.00030 0.00086 0.00139
Al3 0.00030 -0.00207 -0.00040
Al4 -0.00596 -0.00160 -0.00206
Al5 -0.00151 0.01501 0.02893
Al6 -0.00213 -0.00451 0.00501
Al7 -0.03500 -0.00855 0.00322
Al8 0.04267 0.15287 -0.00571
Al9 0.00234 -0.00130 -0.00140
Al10 0.00093 0.00112 0.00185
Bi1 -0.00517 -0.00541 -0.00424
Bi2 -0.00102 0.00010 -0.00024
Bi3 -0.00277 -0.00084 0.00017
Bi4 0.00251 -0.00249 0.00675
Cl1 0.00237 0.00426 -0.00331
Cl2 0.00070 -0.05417 -0.00548
Cl3 0.00444 -0.00029 0.00017
Cl4 -0.00104 0.00087 0.00097
Cl5 -0.00028 0.00181 0.00051
Cl6 0.00056 0.00039 0.00089
Cl7 -0.00072 0.00395 0.00039
Cl8 0.00074 -0.00239 0.00063
Cl9 -0.00122 -0.00121 -0.00068
Cl10 -0.00083 -0.00095 0.00143
Cl11 -0.00011 0.00225 -0.00054
Cl12 -0.00062 -0.00011 0.00063
Cl13 -0.00028 0.00072 -0.00015
Cl14 0.00135 -0.00201 0.00051
Cl15 -0.00845 -0.01257 0.00047
Cl16 -0.00973 -0.00808 0.00152
Cl17 0.00180 0.00137 -0.00152
Cl18 -0.00034 -0.00227 -0.00381
Cl19 0.00021 0.00050 0.00082
Cl20 0.00259 0.00165 -0.00457
Cl21 0.00020 -0.00166 0.00022
Cl22 -0.00066 0.00059 -0.00048
Cl23 0.00141 0.00092 0.00042
Cl24 0.00028 -0.01176 -0.01188
Cl25 -0.00225 -0.02177 -0.00881
Cl26 -0.00010 0.00126 -0.00190
Cl27 -0.00043 -0.00003 -0.00052
Cl28 0.00617 0.00165 0.00335
Cl29 -0.00020 -0.00010 0.00015
Cl30 0.00176 -0.00048 -0.00081
Cl31 0.00040 -0.00164 0.00150
Cl32 0.00016 0.00061 -0.00040
Cl33 0.00173 0.00103 -0.00106
Cl34 -0.00088 0.00061 -0.00305
Cl35 0.01078 -0.05402 0.01036
Cl36 0.00241 -0.00031 -0.00017
Cl37 0.00000 0.00064 0.00211
Cl38 0.00022 -0.00037 -0.00072
Cl39 0.00304 0.00345 -0.00420
Cl40 0.00067 0.00170 0.00182
Cl41 -0.00104 0.00090 0.00057
Cl42 0.00025 -0.00012 -0.00137

Al8 moved by 0.00014 0.00094 0.01497
Al1 0.03439 0.00207 -0.00199
Al2 0.00406 -0.00101 0.00717
Al3 0.00004 0.00058 0.00374
Al4 -0.00179 -0.00116 -0.00257
Al5 -0.00226 -0.03118 0.01281
Al6 -0.00010 -0.00087 0.00151
Al7 -0.00634 -0.00195 -0.00477
Al8 -0.00649 -0.00298 -0.14814
Al9 0.00122 0.00174 -0.00331
Al10 0.00368 -0.00191 0.01003
Bi1 -0.00210 -0.00474 -0.00246
Bi2 0.00156 -0.00069 0.00344
Bi3 0.00184 0.00279 -0.00198
Bi4 0.00083 -0.00660 0.00991
Cl1 -0.00007 0.00073 0.00003
Cl2 0.00029 -0.00434 0.01427
Cl3 -0.00269 -0.00496 0.00057
Cl4 -0.00135 0.00038 -0.00034
Cl5 -0.00083 -0.00009 0.00110
Cl6 0.00085 -0.00047 0.00045
Cl7 -0.00068 0.00464 -0.00137
Cl8 -0.00335 -0.00133 -0.00536
Cl9 -0.00101 -0.00056 -0.00121
Cl10 -0.00269 0.00212 -0.00449
Cl11 -0.00026 0.00036 -0.00002
Cl12 -0.00034 -0.00067 -0.00040
Cl13 -0.00030 -0.00027 0.00177
Cl14 0.00096 -0.00128 -0.00026
Cl15 0.00020 -0.00026 0.00890
Cl16 -0.00376 0.00328 0.01630
Cl17 0.00389 0.00621 -0.00016
Cl18 -0.00246 0.00160 -0.00296
Cl19 -0.00023 0.00037 -0.00219
Cl20 -0.00006 0.00119 0.00005
Cl21 0.00059 0.00167 -0.00168
Cl22 -0.00213 0.00069 -0.00275
Cl23 -0.00067 0.00081 0.00122
Cl24 -0.01320 0.01277 0.05504
Cl25 0.00118 0.02310 0.03941
Cl26 -0.00003 0.00107 -0.00379
Cl27 0.00059 -0.00071 0.00017
Cl28 0.00059 0.00139 0.00262
Cl29 -0.00212 0.00066 -0.00076
Cl30 0.00076 -0.00059 -0.00351
Cl31 -0.00372 0.00289 -0.00226
Cl32 0.00017 -0.00184 0.00145
Cl33 0.00125 -0.00023 -0.00083
Cl34 -0.00094 -0.00004 -0.00200
Cl35 0.00230 -0.00572 0.01041
Cl36 0.00084 0.00019 0.00084
Cl37 -0.00051 0.00072 0.00063
Cl38 -0.00017 -0.00024 -0.00252
Cl39 0.00067 0.00034 0.00028
Cl40 0.00038 0.00124 0.00185
Cl41 -0.00080 0.00174 -0.00052
Cl42 0.00031 -0.00069 -0.00135

Al8 moved by -0.00014 -0.00094 -0.01497
Al1 -0.03281 0.00025 0.00240
Al2 -0.00258 0.00063 -0.00847
Al3 0.00170 -0.00094 -0.00348
Al4 -0.00136 0.00064 0.00047
Al5 0.00162 0.03238 -0.01474
Al6 -0.00103 0.00009 0.00010
Al7 0.00433 0.00185 0.00448
Al8 0.00458 0.00226 0.14856
Al9 -0.00010 -0.00058 0.00301
Al10 -0.00007 0.00176 -0.00501
Bi1 0.00262 0.00463 -0.00502
Bi2 -0.00329 -0.00248 -0.00150
Bi3 -0.00259 0.00023 0.00107
Bi4 0.00155 -0.00078 -0.00237
Cl1 -0.00047 -0.00049 -0.00121
Cl2 0.00047 0.00316 -0.01504
Cl3 0.00598 0.00230 -0.00140
Cl4 -0.00162 0.00053 0.00093
Cl5 -0.00035 0.00024 0.00029
Cl6 0.00011 -0.00128 -0.00234
Cl7 -0.00082 0.00232 0.00234
Cl8 0.00314 -0.00209 0.00437
Cl9 0.00015 -0.00024 0.00048
Cl10 0.00046 -0.00139 0.00600
Cl11 -0.00095 0.00176 0.00017
Cl12 -0.00047 -0.00036 0.00094
Cl13 0.00009 0.00044 -0.00164
Cl14 0.00080 -0.00084 -0.00075
Cl15 0.00210 -0.00068 -0.00982
Cl16 0.00274 -0.00302 -0.01553
Cl17 -0.00569 -0.00364 0.00250
Cl18 0.00417 -0.00314 0.00363
Cl19 0.00042 0.00052 0.00318
Cl20 -0.00018 -0.00130 -0.00073
Cl21 0.00025 -0.00293 0.00119
Cl22 -0.00003 0.00081 0.00155
Cl23 0.00000 0.00064 -0.00051
Cl24 0.01413 -0.01141 -0.05073
Cl25 -0.00083 -0.02376 -0.04458
Cl26 -0.00034 -0.00076 0.00219
Cl27 0.00004 -0.00048 -0.00092
Cl28 0.00040 -0.00036 -0.00178
Cl29 0.00199 0.00100 0.00120
Cl30 0.00226 0.00002 0.00163
Cl31 0.00199 -0.00207 0.00265
Cl32 0.00031 -0.00078 -0.00194
Cl33 0.00069 -0.00030 0.00009
Cl34 -0.00008 0.00091 0.00050
Cl35 -0.00217 0.00807 -0.01012
Cl36 0.00032 -0.00089 -0.00195
Cl37 -0.00065 0.00065 0.00074
Cl38 0.00049 -0.00119 0.00226
Cl39 -0.00066 -0.00178 0.00010
Cl40 -0.00071 0.00111 0.00027
Cl41 -0.00080 0.00077 0.00128
Cl42 0.00076 -0.00002 0.00100

Al9 moved by 0.01500 -0.00004 -0.00003
Al1 0.00010 0.00282 0.00062
Al2 0.00149 0.00006 -0.00163
Al3 0.00105 0.00016 0.00099
Al4 0.00175 0.03360 -0.01068
Al5 0.00322 0.00051 -0.00181
Al6 0.00038 -0.00070 0.00263
Al7 0.00484 0.00092 0.00231
Al8 -0.00024 -0.00181 0.00094
Al9 -0.15199 -0.00806 0.00052
Al10 0.00062 -0.00020 0.00236
Bi1 0.00749 0.01355 0.03076
Bi2 -0.00147 0.00306 -0.00161
Bi3 -0.00515 0.00359 -0.00158
Bi4 0.00104 -0.00668 0.00771
Cl1 -0.00078 0.00015 -0.00183
Cl2 0.00017 -0.00009 -0.00002
Cl3 0.00271 -0.00274 0.00011
Cl4 -0.00049 0.00015 -0.00038
Cl5 0.06113 -0.01531 0.00612
Cl6 0.04407 -0.00947 -0.01913
Cl7 -0.00071 0.00393 -0.00871
Cl8 0.00013 -0.00212 -0.00031
Cl9 -0.00080 -0.00209 -0.00009
Cl10 -0.00197 0.00032 0.00076
Cl11 -0.00101 0.00111 -0.00010
Cl12 -0.00003 -0.00074 -0.00008
Cl13 0.00932 -0.00102 -0.00036
Cl14 0.00173 -0.00117 -0.00023
Cl15 -0.00042 -0.00075 -0.00063
Cl16 -0.00016 0.00006 0.00006
Cl17 -0.00302 -0.00068 0.00160
Cl18 0.00019 -0.00091 0.00112
Cl19 0.00001 0.00041 0.00029
Cl20 -0.00068 0.00000 -0.00105
Cl21 0.00092 0.00049 -0.00050
Cl22 -0.00051 0.00093 -0.00003
Cl23 0.00021 0.00031 0.00005
Cl24 0.00004 -0.00011 -0.00072
Cl25 -0.00027 0.00013 0.00035
Cl26 -0.00036 0.00116 -0.00381
Cl27 0.01576 -0.00415 0.00103
Cl28 -0.00503 -0.00267 -0.00029
Cl29 -0.00033 0.00077 0.00038
Cl30 0.00230 -0.00018 -0.00049
Cl31 -0.00071 0.00032 -0.00003
Cl32 0.00859 -0.00165 -0.00227
Cl33 0.00097 -0.00012 -0.00049
Cl34 -0.00157 0.00027 -0.00230
Cl35 -0.00125 0.00183 -0.00034
Cl36 -0.00141 -0.00374 -0.00312
Cl37 -0.00042 -0.00347 0.00582
Cl38 0.00006 -0.00090 -0.00014
Cl39 -0.00289 -0.00145 0.00021
Cl40 0.01362 0.00099 -0.00175
Cl41 -0.00014 0.00167 0.00034
Cl42 -0.00006 -0.00030 -0.00056

Al9 moved by -0.01500 0.00004 0.00003
Al1 0.00121 -0.00052 -0.00012
Al2 -0.00001 -0.00043 0.00034
Al3 0.00067 -0.00052 -0.00073
Al4 -0.00494 -0.03378 0.00845
Al5 -0.00388 0.00033 -0.00005
Al6 -0.00152 -0.00009 -0.00098
Al7 -0.00694 -0.00109 -0.00254
Al8 -0.00097 0.00205 -0.00063
Al9 0.15271 0.00901 -0.00090
Al10 0.00298 0.00006 0.00265
Bi1 -0.00697 -0.01379 -0.03852
Bi2 -0.00026 -0.00619 0.00352
Bi3 0.00444 -0.00047 0.00056
Bi4 0.00136 -0.00066 -0.00018
Cl1 0.00026 0.00010 0.00060
Cl2 0.00058 -0.00080 -0.00084
Cl3 0.00061 0.00012 -0.00098
Cl4 -0.00248 0.00077 0.00097
Cl5 -0.05606 0.01545 -0.00468
Cl6 -0.04889 0.00784 0.01755
Cl7 -0.00080 0.00303 0.00974
Cl8 -0.00033 -0.00129 -0.00068
Cl9 -0.00006 0.00128 -0.00064
Cl10 -0.00027 0.00042 0.00076
Cl11 -0.00019 0.00101 0.00025
Cl12 -0.00076 -0.00028 0.00064
Cl13 -0.00956 0.00168 0.00042
Cl14 0.00005 -0.00096 -0.00077
Cl15 0.00221 -0.00019 -0.00026
Cl16 -0.00032 0.00016 0.00065
Cl17 0.00126 0.00331 0.00074
Cl18 0.00151 -0.00060 -0.00045
Cl19 0.00018 0.00048 0.00070
Cl20 0.00045 -0.00011 0.00033
Cl21 -0.00008 -0.00177 0.00003
Cl22 -0.00164 0.00057 -0.00116
Cl23 -0.00090 0.00109 0.00066
Cl24 0.00053 -0.00020 -0.00036
Cl25 0.00056 0.00038 -0.00028
Cl26 0.00000 -0.00085 0.00223
Cl27 -0.01509 0.00240 -0.00162
Cl28 0.00601 0.00370 0.00116
Cl29 0.00020 0.00089 0.00005
Cl30 0.00073 -0.00039 -0.00139
Cl31 -0.00100 0.00049 0.00042
Cl32 -0.00809 -0.00116 0.00129
Cl33 0.00098 -0.00040 -0.00025
Cl34 0.00054 0.00060 0.00079
Cl35 0.00140 0.00011 0.00081
Cl36 0.00260 0.00301 0.00199
Cl37 -0.00073 0.00478 -0.00439
Cl38 0.00027 -0.00053 -0.00012
Cl39 0.00287 0.00001 0.00019
Cl40 -0.01405 0.00151 0.00441
Cl41 -0.00147 0.00084 0.00042
Cl42 0.00112 -0.00041 0.00021

Al9 moved by 0.00371 0.01453 0.00003
Al1 0.00247 0.00485 0.00134
Al2 0.00134 0.00166 -0.00040
Al3 -0.00159 -0.00130 -0.00068
Al4 0.03275 0.00830 -0.00421
Al5 -0.00008 0.00232 -0.00186
Al6 -0.00069 -0.00174 0.00206
Al7 0.00300 0.00102 0.00073
Al8 -0.00237 0.00199 0.00134
Al9 -0.04607 -0.14584 0.00401
Al10 0.00100 -0.00017 0.00134
Bi1 0.01294 0.00124 0.00635
Bi2 0.00092 0.00372 -0.00545
Bi3 0.00015 -0.01353 -0.03264
Bi4 0.00177 -0.00578 0.00479
Cl1 -0.00056 0.00090 -0.00163
Cl2 0.00051 -0.00125 -0.00047
Cl3 -0.00009 -0.00348 0.00000
Cl4 -0.00082 0.00135 0.00230
Cl5 0.00922 0.01100 -0.00031
Cl6 0.01091 0.00700 -0.00415
Cl7 -0.00097 0.00410 -0.00183
Cl8 -0.00011 -0.00257 0.00033
Cl9 -0.00123 -0.00256 0.00000
Cl10 -0.00094 -0.00004 0.00050
Cl11 -0.00019 0.00181 0.00003
Cl12 0.00309 0.00164 0.00581
Cl13 -0.00176 0.04406 0.01074
Cl14 -0.00234 -0.00594 0.00291
Cl15 0.00063 -0.00220 -0.00038
Cl16 -0.00023 -0.00080 -0.00136
Cl17 -0.00231 0.00053 0.00123
Cl18 0.00121 -0.00130 0.00004
Cl19 0.00024 -0.00013 0.00114
Cl20 -0.00058 0.00003 -0.00146
Cl21 0.00071 -0.00010 -0.00026
Cl22 -0.00056 0.00097 0.00082
Cl23 -0.00139 0.00147 0.00171
Cl24 0.00042 -0.00076 -0.00115
Cl25 0.00013 -0.00146 0.00026
Cl26 -0.00046 0.00198 -0.00149
Cl27 -0.00970 0.05569 -0.01367
Cl28 -0.00122 0.00056 0.00019
Cl29 -0.00095 -0.00029 0.00047
Cl30 0.00166 -0.00010 0.00042
Cl31 -0.00095 -0.00014 0.00002
Cl32 0.00371 0.02080 0.00874
Cl33 0.00135 0.00086 -0.00065
Cl34 -0.00076 0.00058 -0.00121
Cl35 0.00079 0.00064 0.00024
Cl36 -0.00462 -0.00132 -0.00315
Cl37 -0.00343 -0.00068 0.00599
Cl38 0.00058 -0.00098 0.00014
Cl39 -0.00292 -0.00096 0.00069
Cl40 -0.00131 0.01243 0.01164
Cl41 -0.00064 0.00201 0.00029
Cl42 0.00030 -0.00013 -0.00021

Al9 moved by -0.00371 -0.01453 -0.00003
Al1 -0.00119 -0.00254 -0.00082
Al2 0.00015 -0.00204 -0.00089
Al3 0.00335 0.00094 0.00094
Al4 -0.03554 -0.00881 0.00205
Al5 -0.00057 -0.00143 0.00001
Al6 -0.00044 0.00094 -0.00043
Al7 -0.00508 -0.00124 -0.00099
Al8 0.00114 -0.00176 -0.00103
Al9 0.04659 0.14615 -0.00390
Al10 0.00259 0.00002 0.00367
Bi1 -0.01238 -0.00129 -0.01381
Bi2 -0.00264 -0.00687 0.00734
Bi3 -0.00090 0.01668 0.03195
Bi4 0.00061 -0.00161 0.00276
Cl1 0.00004 -0.00064 0.00043
Cl2 0.00023 0.00034 -0.00038
Cl3 0.00344 0.00085 -0.00085
Cl4 -0.00216 -0.00045 -0.00173
Cl5 -0.01055 -0.01087 0.00168
Cl6 -0.00978 -0.00868 0.00222
Cl7 -0.00054 0.00287 0.00276
Cl8 -0.00009 -0.00084 -0.00132
Cl9 0.00037 0.00176 -0.00074
Cl10 -0.00130 0.00077 0.00101
Cl11 -0.00102 0.00031 0.00011
Cl12 -0.00393 -0.00269 -0.00531
Cl13 0.00178 -0.04848 -0.00952
Cl14 0.00411 0.00382 -0.00390
Cl15 0.00115 0.00127 -0.00051
Cl16 -0.00023 0.00101 0.00206
Cl17 0.00055 0.00206 0.00112
Cl18 0.00047 -0.00022 0.00062
Cl19 -0.00006 0.00102 -0.00016
Cl20 0.00034 -0.00013 0.00075
Cl21 0.00013 -0.00117 -0.00022
Cl22 -0.00159 0.00053 -0.00201
Cl23 0.00071 -0.00005 -0.00100
Cl24 0.00015 0.00046 0.00008
Cl25 0.00016 0.00196 -0.00019
Cl26 0.00010 -0.00166 -0.00012
Cl27 0.01041 -0.05161 0.01138
Cl28 0.00221 0.00050 0.00069
Cl29 0.00081 0.00195 -0.00004
Cl30 0.00137 -0.00047 -0.00229
Cl31 -0.00076 0.00094 0.00036
Cl32 -0.00327 -0.02358 -0.00930
Cl33 0.00059 -0.00139 -0.00009
Cl34 -0.00027 0.00029 -0.00031
Cl35 -0.00064 0.00133 0.00023
Cl36 0.00575 0.00065 0.00204
Cl37 0.00224 0.00205 -0.00459
Cl38 -0.00026 -0.00045 -0.00041
Cl39 0.00290 -0.00050 -0.00029
Cl40 0.00096 -0.00995 -0.00948
Cl41 -0.00096 0.00050 0.00047
Cl42 0.00077 -0.00058 -0.00014

Al9 moved by 0.00014 0.00094 0.01497
Al1 -0.00321 0.00012 0.00040
Al2 -0.00044 0.00068 0.00271
Al3 0.00377 -0.00074 0.00709
Al4 -0.00907 -0.00068 -0.00730
Al5 -0.00008 0.00373 -0.00309
Al6 0.00048 0.00008 0.00186
Al7 -0.00092 -0.00091 -0.00153
Al8 -0.00033 0.00143 -0.00302
Al9 -0.00078 -0.00441 -0.14505
Al10 0.00176 -0.00133 0.00738
Bi1 0.03522 0.00444 -0.00438
Bi2 -0.00024 -0.00180 0.00330
Bi3 -0.00514 -0.03188 0.01496
Bi4 0.00272 -0.00494 0.01253
Cl1 -0.00039 0.00008 0.00021
Cl2 0.00025 -0.00107 0.00161
Cl3 0.00397 -0.00007 -0.00035
Cl4 -0.00415 0.00075 -0.00214
Cl5 0.00101 -0.00176 0.00874
Cl6 -0.00342 0.00125 0.01337
Cl7 -0.00121 0.00439 -0.00163
Cl8 0.00018 -0.00162 -0.00239
Cl9 0.00027 -0.00142 -0.00088
Cl10 -0.00133 -0.00001 -0.00013
Cl11 -0.00103 0.00122 -0.00080
Cl12 -0.00238 -0.00110 -0.00314
Cl13 0.00041 -0.00124 0.01171
Cl14 0.00159 -0.00020 -0.00065
Cl15 0.00053 -0.00072 -0.00002
Cl16 0.00070 0.00065 0.00196
Cl17 -0.00174 -0.00083 0.00171
Cl18 0.00146 -0.00137 0.00017
Cl19 -0.00007 0.00072 -0.00185
Cl20 -0.00010 -0.00005 -0.00049
Cl21 0.00095 0.00043 -0.00108
Cl22 -0.00155 0.00062 -0.00228
Cl23 0.00286 0.00860 0.00082
Cl24 0.00061 0.00005 0.00003
Cl25 0.00004 -0.00035 0.00167
Cl26 -0.00102 0.00203 -0.00449
Cl27 0.00405 -0.01033 0.01035
Cl28 0.00049 0.00075 0.00203
Cl29 0.00008 0.00077 -0.00021
Cl30 0.00123 -0.00034 -0.00215
Cl31 -0.00037 0.00037 -0.00165
Cl32 0.00291 0.02707 0.04305
Cl33 -0.00062 -0.00020 -0.00097
Cl34 0.00006 -0.00062 -0.00342
Cl35 0.00032 0.00102 0.00061
Cl36 0.00059 0.00059 0.00173
Cl37 -0.00013 0.00170 0.00138
Cl38 -0.00022 -0.00088 -0.00297
Cl39 -0.00849 -0.00303 0.00183
Cl40 -0.01879 0.00914 0.04748
Cl41 -0.00106 0.00210 -0.00061
Cl42 -0.00023 -0.00090 -0.00204

Al9 moved by -0.00014 -0.00094 -0.01497
Al1 0.00446 0.00220 0.00008
Al2 0.00194 -0.00108 -0.00399
Al3 -0.00203 0.00037 -0.00683
Al4 0.00583 0.00006 0.00522
Al5 -0.00057 -0.00289 0.00126
Al6 -0.00161 -0.00086 -0.00025
Al7 -0.00118 0.00070 0.00126
Al8 -0.00089 -0.00120 0.00332
Al9 0.00237 0.00603 0.14475
Al10 0.00185 0.00120 -0.00235
Bi1 -0.03495 -0.00462 -0.00306
Bi2 -0.00149 -0.00136 -0.00136
Bi3 0.00432 0.03459 -0.01576
Bi4 -0.00035 -0.00242 -0.00498
Cl1 -0.00012 0.00018 -0.00141
Cl2 0.00050 0.00016 -0.00247
Cl3 -0.00062 -0.00256 -0.00049
Cl4 0.00116 0.00017 0.00273
Cl5 -0.00276 0.00194 -0.00738
Cl6 0.00491 -0.00303 -0.01535
Cl7 -0.00031 0.00257 0.00258
Cl8 -0.00039 -0.00179 0.00140
Cl9 -0.00113 0.00063 0.00014
Cl10 -0.00091 0.00074 0.00164
Cl11 -0.00018 0.00090 0.00094
Cl12 0.00157 0.00006 0.00370
Cl13 -0.00065 0.00172 -0.01163
Cl14 0.00019 -0.00191 -0.00037
Cl15 0.00126 -0.00021 -0.00087
Cl16 -0.00117 -0.00044 -0.00124
Cl17 -0.00003 0.00346 0.00062
Cl18 0.00022 -0.00013 0.00048
Cl19 0.00024 0.00018 0.00283
Cl20 -0.00014 -0.00006 -0.00021
Cl21 -0.00011 -0.00170 0.00061
Cl22 -0.00061 0.00087 0.00107
Cl23 -0.00352 -0.00711 -0.00011
Cl24 -0.00003 -0.00035 -0.00109
Cl25 0.00025 0.00086 -0.00160
Cl26 0.00066 -0.00172 0.00289
Cl27 -0.00340 0.00886 -0.01090
Cl28 0.00051 0.00031 -0.00115
Cl29 -0.00022 0.00089 0.00063
Cl30 0.00180 -0.00024 0.00027
Cl31 -0.00133 0.00043 0.00203
Cl32 -0.00263 -0.02809 -0.03834
Cl33 0.00255 -0.00033 0.00023
Cl34 -0.00107 0.00149 0.00190
Cl35 -0.00017 0.00094 -0.00014
Cl36 0.00059 -0.00125 -0.00280
Cl37 -0.00102 -0.00034 -0.00004
Cl38 0.00054 -0.00054 0.00271
Cl39 0.00854 0.00160 -0.00144
Cl40 0.01855 -0.00848 -0.05074
Cl41 -0.00053 0.00040 0.00137
Cl42 0.00130 0.00018 0.00168

Al10 moved by 0.01500 -0.00004 -0.00003
Al1 -0.00340 0.00036 0.00321
Al2 0.00482 0.00007 -0.00105
Al3 0.00139 -0.00123 0.00037
Al4 -0.00150 -0.00331 0.00150
Al5 0.00048 0.00074 -0.00171
Al6 0.00332 -0.00107 0.00168
Al7 0.00000 -0.00038 0.00024
Al8 -0.00007 0.00088 0.00197
Al9 -0.00062 0.00007 -0.00016
Al10 -0.13436 -0.00118 -0.00247
Bi1 -0.00062 0.00171 -0.00818
Bi2 0.00522 0.00488 0.03677
Bi3 -0.00136 0.00345 -0.00038
Bi4 0.00315 0.03290 -0.00536
Cl1 -0.00076 0.00056 -0.00102
Cl2 0.00024 -0.00043 -0.00089
Cl3 0.00223 -0.00129 -0.00089
Cl4 -0.00142 0.00055 0.00034
Cl5 -0.00034 0.00054 0.00035
Cl6 0.00128 -0.00048 0.00003
Cl7 -0.00055 -0.00428 0.00549
Cl8 0.00813 -0.00570 0.00053
Cl9 -0.00260 -0.00300 -0.00043
Cl10 -0.00180 0.00014 0.00150
Cl11 -0.00158 0.00095 0.00011
Cl12 -0.00029 -0.00048 0.00030
Cl13 0.00003 -0.00021 0.00011
Cl14 0.00108 -0.00025 -0.00941
Cl15 0.00018 -0.00063 -0.00057
Cl16 0.00031 -0.00011 0.00000
Cl17 -0.00120 0.00014 0.00160
Cl18 -0.00023 -0.00081 0.00021
Cl19 -0.00030 0.00041 0.00075
Cl20 -0.00041 0.00045 -0.00044
Cl21 0.03929 -0.01958 0.00306
Cl22 0.05041 0.00023 -0.02189
Cl23 0.00137 -0.00024 0.00011
Cl24 0.00084 -0.00078 -0.00189
Cl25 -0.00003 0.00009 0.00001
Cl26 -0.00027 -0.00142 0.00155
Cl27 0.00108 0.00010 -0.00070
Cl28 -0.00030 0.00068 -0.00015
Cl29 -0.00298 0.00041 0.00031
Cl30 0.01479 -0.00178 -0.00496
Cl31 0.00693 0.00150 0.00179
Cl32 0.00041 -0.00162 -0.00020
Cl33 0.00030 0.00044 -0.00092
Cl34 -0.00249 -0.00036 -0.00245
Cl35 -0.00038 0.00096 0.00019
Cl36 0.00008 0.00013 -0.00151
Cl37 -0.00081 0.00222 -0.00065
Cl38 -0.00024 -0.00093 0.00018
Cl39 -0.00027 -0.00081 0.00038
Cl40 0.00062 0.00134 0.00130
Cl41 0.01467 -0.00362 0.00281
Cl42 -0.00145 -0.00093 -0.00046

Al10 moved by -0.01500 0.00004 0.00003
Al1 0.00470 0.00189 -0.00257
Al2 -0.00332 -0.00044 -0.00022
Al3 0.00035 0.00087 -0.00011
Al4 -0.00166 0.00277 -0.00362
Al5 -0.00113 0.00011 -0.00012
Al6 -0.00446 0.00026 -0.00005
Al7 -0.00209 0.00018 -0.00050
Al8 -0.00113 -0.00065 -0.00166
Al9 0.00174 0.00110 -0.00014
Al10 0.13725 0.00112 0.00717
Bi1 0.00114 -0.00186 0.00071
Bi2 -0.00696 -0.00800 -0.03459
Bi3 0.00058 -0.00042 -0.00051
Bi4 -0.00073 -0.04054 0.01298
Cl1 0.00024 -0.00029 -0.00019
Cl2 0.00050 -0.00048 0.00003
Cl3 0.00111 -0.00133 0.00002
Cl4 -0.00156 0.00036 0.00025
Cl5 -0.00083 -0.00038 0.00104
Cl6 -0.00033 -0.00127 -0.00192
Cl7 -0.00096 0.01130 -0.00456
Cl8 -0.00824 0.00181 -0.00139
Cl9 0.00173 0.00219 -0.00031
Cl10 -0.00044 0.00059 0.00000
Cl11 0.00038 0.00118 0.00004
Cl12 -0.00052 -0.00056 0.00024
Cl13 -0.00024 0.00037 0.00002
Cl14 0.00069 -0.00187 0.00835
Cl15 0.00160 -0.00030 -0.00032
Cl16 -0.00080 0.00033 0.00069
Cl17 -0.00057 0.00249 0.00073
Cl18 0.00192 -0.00070 0.00044
Cl19 0.00048 0.00047 0.00024
Cl20 0.00017 -0.00055 -0.00025
Cl21 -0.04376 0.01831 -0.00328
Cl22 -0.04666 0.00142 0.02042
Cl23 -0.00200 0.00168 0.00059
Cl24 -0.00030 0.00049 0.00082
Cl25 0.00032 0.00042 0.00006
Cl26 -0.00010 0.00174 -0.00316
Cl27 -0.00044 -0.00129 -0.00005
Cl28 0.00128 0.00036 0.00102
Cl29 0.00287 0.00125 0.00012
Cl30 -0.01165 0.00102 0.00256
Cl31 -0.00860 -0.00051 -0.00090
Cl32 0.00007 -0.00100 -0.00029
Cl33 0.00164 -0.00096 0.00017
Cl34 0.00146 0.00125 0.00095
Cl35 0.00052 0.00100 0.00028
Cl36 0.00111 -0.00081 0.00040
Cl37 -0.00034 -0.00084 0.00203
Cl38 0.00056 -0.00050 -0.00044
Cl39 0.00027 -0.00063 0.00002
Cl40 -0.00095 0.00101 0.00083
Cl41 -0.01642 0.00660 -0.00218
Cl42 0.00249 0.00021 0.00010

Al10 moved by 0.00371 0.01453 0.00003
Al1 -0.00091 -0.01889 -0.02599
Al2 0.00152 0.00204 -0.00175
Al3 -0.00028 0.00269 0.00129
Al4 -0.00120 -0.00211 -0.00050
Al5 0.00011 0.00152 -0.00043
Al6 0.00061 0.00150 0.00383
Al7 -0.00087 -0.00115 0.00068
Al8 0.00031 -0.00108 -0.00109
Al9 0.00014 0.00040 -0.00137
Al10 -0.03314 -0.14389 0.00615
Bi1 0.00157 0.00416 -0.00724
Bi2 0.01121 -0.00423 0.01204
Bi3 0.00545 0.00723 -0.00087
Bi4 0.03617 0.01191 0.00019
Cl1 -0.00049 0.00012 -0.00146
Cl2 0.00027 -0.00053 -0.00007
Cl3 -0.00008 -0.00521 0.00442
Cl4 -0.00244 0.00000 -0.00045
Cl5 -0.00050 0.00019 0.00069
Cl6 0.00062 -0.00083 -0.00004
Cl7 -0.00089 -0.00088 0.00267
Cl8 -0.00110 0.05346 0.00091
Cl9 -0.00189 -0.00122 -0.00031
Cl10 -0.00091 -0.00011 0.00060
Cl11 -0.00031 -0.00102 0.00023
Cl12 -0.00109 -0.00200 -0.00126
Cl13 -0.00015 -0.00069 0.00056
Cl14 0.00071 -0.00013 -0.00339
Cl15 0.00113 0.00024 -0.00039
Cl16 -0.00095 0.00156 -0.00116
Cl17 -0.00139 -0.00018 0.00152
Cl18 0.00079 -0.00109 0.00004
Cl19 0.00012 -0.00006 0.00045
Cl20 -0.00023 0.00076 -0.00128
Cl21 0.00754 0.00752 -0.00035
Cl22 0.01085 0.00942 -0.00550
Cl23 -0.00239 0.00133 0.00286
Cl24 0.00157 0.00179 0.00247
Cl25 -0.00006 0.00029 -0.00033
Cl26 -0.00070 -0.00138 0.00305
Cl27 0.00056 0.00002 -0.00041
Cl28 0.00028 0.00078 0.00038
Cl29 -0.00367 0.00022 0.00050
Cl30 -0.00141 0.01359 0.00960
Cl31 0.00135 0.02541 0.01336
Cl32 0.00023 -0.00237 0.00000
Cl33 0.00176 -0.00171 -0.00071
Cl34 -0.00233 -0.00065 -0.00289
Cl35 -0.00001 0.00186 0.00021
Cl36 0.00039 -0.00005 -0.00102
Cl37 -0.00065 0.00276 0.00053
Cl38 0.00002 -0.00250 0.00016
Cl39 -0.00059 -0.00163 0.00043
Cl40 -0.00028 0.00128 0.00232
Cl41 -0.01652 0.04195 -0.00911
Cl42 -0.00784 -0.00045 -0.00277

Al10 moved by -0.00371 -0.01453 -0.00003
Al1 0.00216 0.02107 0.02631
Al2 -0.00004 -0.00245 0.00047
Al3 0.00203 -0.00307 -0.00102
Al4 -0.00195 0.00161 -0.00164
Al5 -0.00076 -0.00067 -0.00141
Al6 -0.00174 -0.00228 -0.00222
Al7 -0.00124 0.00095 -0.00093
Al8 -0.00152 0.00131 0.00138
Al9 0.00098 0.00078 0.00106
Al10 0.03700 0.14441 -0.00106
Bi1 -0.00105 -0.00431 -0.00024
Bi2 -0.01300 0.00104 -0.01019
Bi3 -0.00620 -0.00419 -0.00004
Bi4 -0.03408 -0.01935 0.00741
Cl1 -0.00003 0.00013 0.00025
Cl2 0.00048 -0.00037 -0.00079
Cl3 0.00342 0.00256 -0.00526
Cl4 -0.00055 0.00091 0.00104
Cl5 -0.00067 -0.00004 0.00071
Cl6 0.00034 -0.00091 -0.00184
Cl7 -0.00062 0.00781 -0.00170
Cl8 0.00040 -0.05259 -0.00345
Cl9 0.00103 0.00043 -0.00043
Cl10 -0.00133 0.00085 0.00091
Cl11 -0.00089 0.00314 -0.00009
Cl12 0.00027 0.00097 0.00181
Cl13 -0.00006 0.00086 -0.00043
Cl14 0.00106 -0.00200 0.00243
Cl15 0.00065 -0.00116 -0.00049
Cl16 0.00047 -0.00134 0.00187
Cl17 -0.00038 0.00281 0.00082
Cl18 0.00091 -0.00042 0.00061
Cl19 0.00006 0.00097 0.00052
Cl20 0.00000 -0.00088 0.00057
Cl21 -0.00662 -0.00882 -0.00011
Cl22 -0.01306 -0.00804 0.00437
Cl23 0.00170 0.00011 -0.00214
Cl24 -0.00098 -0.00207 -0.00350
Cl25 0.00034 0.00021 0.00041
Cl26 0.00034 0.00169 -0.00467
Cl27 0.00007 -0.00121 -0.00033
Cl28 0.00071 0.00026 0.00049
Cl29 0.00356 0.00146 -0.00007
Cl30 0.00444 -0.01426 -0.01139
Cl31 -0.00301 -0.02447 -0.01301
Cl32 0.00025 -0.00026 -0.00048
Cl33 0.00017 0.00119 -0.00002
Cl34 0.00131 0.00152 0.00138
Cl35 0.00015 0.00011 0.00026
Cl36 0.00080 -0.00063 -0.00008
Cl37 -0.00050 -0.00141 0.00085
Cl38 0.00030 0.00108 -0.00043
Cl39 0.00060 0.00019 -0.00003
Cl40 -0.00004 0.00107 -0.00019
Cl41 0.01541 -0.04404 0.01134
Cl42 0.00894 -0.00027 0.00243

Al10 moved by 0.00014 0.00094 0.01497
Al1 0.00272 -0.02739 0.01900
Al2 0.00105 0.00296 -0.00262
Al3 0.00124 0.00103 -0.00373
Al4 -0.00077 -0.00117 0.00532
Al5 -0.00148 0.00102 0.00345
Al6 -0.00079 -0.00132 -0.00135
Al7 -0.00021 0.00066 0.00086
Al8 0.00325 -0.00028 0.00756
Al9 0.00040 -0.00060 0.00470
Al10 -0.00460 -0.00445 -0.15344
Bi1 0.00088 0.00082 -0.00207
Bi2 0.03486 -0.00228 0.00446
Bi3 -0.00341 -0.00353 -0.00034
Bi4 -0.00642 -0.00595 -0.00304
Cl1 -0.00023 0.00004 -0.00064
Cl2 0.00024 0.00013 -0.00298
Cl3 0.00225 0.00026 -0.00070
Cl4 -0.00074 0.00062 0.00130
Cl5 -0.00029 0.00056 -0.00045
Cl6 0.00000 -0.00111 -0.00240
Cl7 -0.00074 0.00348 0.00077
Cl8 0.00117 -0.00753 0.01376
Cl9 -0.00239 -0.00180 -0.00010
Cl10 -0.00037 -0.00026 0.00021
Cl11 -0.00088 0.00109 0.00059
Cl12 0.00041 0.00008 0.00214
Cl13 0.00000 0.00045 -0.00126
Cl14 0.00052 -0.00009 -0.00213
Cl15 0.00043 -0.00052 -0.00121
Cl16 -0.00286 0.00132 -0.00508
Cl17 -0.00010 0.00010 0.00035
Cl18 0.00058 -0.00121 -0.00109
Cl19 0.00002 -0.00027 0.00259
Cl20 -0.00024 -0.00031 0.00053
Cl21 -0.00067 -0.00106 0.00852
Cl22 -0.00415 0.00214 0.01518
Cl23 0.00393 0.00572 -0.00069
Cl24 -0.00376 0.00143 -0.00372
Cl25 -0.00019 0.00037 -0.00289
Cl26 -0.00009 0.00116 -0.00016
Cl27 0.00052 0.00033 -0.00148
Cl28 -0.00001 0.00015 -0.00165
Cl29 -0.00841 -0.00200 0.00119
Cl30 -0.01740 0.01669 0.04890
Cl31 0.00023 0.02570 0.04400
Cl32 0.00042 -0.00066 -0.00277
Cl33 0.00100 -0.00021 0.00025
Cl34 -0.00103 0.00117 0.00149
Cl35 -0.00155 0.00066 -0.00026
Cl36 0.00091 -0.00057 -0.00227
Cl37 -0.00069 0.00256 -0.00248
Cl38 0.00018 -0.00146 0.00154
Cl39 0.00009 -0.00092 -0.00027
Cl40 -0.00031 0.00114 -0.00017
Cl41 0.00482 -0.00705 0.01308
Cl42 0.00266 0.00014 0.00173

Al10 moved by -0.00014 -0.00094 -0.01497
Al1 -0.00148 0.03005 -0.01865
Al2 0.00043 -0.00333 0.00131
Al3 0.00051 -0.00140 0.00401
Al4 -0.00237 0.00065 -0.00746
Al5 0.00083 -0.00016 -0.00530
Al6 -0.00034 0.00054 0.00301
Al7 -0.00189 -0.00086 -0.00108
Al8 -0.00448 0.00051 -0.00726
Al9 0.00072 0.00176 -0.00502
Al10 0.00841 0.00371 0.15869
Bi1 -0.00036 -0.00095 -0.00546
Bi2 -0.03632 -0.00087 -0.00256
Bi3 0.00265 0.00658 -0.00053
Bi4 0.00889 -0.00129 0.01054
Cl1 -0.00029 0.00022 -0.00058
Cl2 0.00050 -0.00104 0.00212
Cl3 0.00109 -0.00290 -0.00017
Cl4 -0.00224 0.00028 -0.00072
Cl5 -0.00089 -0.00040 0.00184
Cl6 0.00096 -0.00063 0.00053
Cl7 -0.00077 0.00344 0.00024
Cl8 -0.00137 0.00406 -0.01469
Cl9 0.00152 0.00100 -0.00063
Cl10 -0.00185 0.00098 0.00130
Cl11 -0.00033 0.00103 -0.00045
Cl12 -0.00123 -0.00111 -0.00161
Cl13 -0.00021 -0.00029 0.00138
Cl14 0.00125 -0.00204 0.00115
Cl15 0.00136 -0.00041 0.00032
Cl16 0.00238 -0.00110 0.00579
Cl17 -0.00167 0.00252 0.00199
Cl18 0.00112 -0.00031 0.00174
Cl19 0.00016 0.00117 -0.00160
Cl20 0.00000 0.00021 -0.00125
Cl21 0.00199 -0.00026 -0.00903
Cl22 0.00146 -0.00065 -0.01625
Cl23 -0.00463 -0.00434 0.00139
Cl24 0.00435 -0.00176 0.00267
Cl25 0.00048 0.00013 0.00296
Cl26 -0.00027 -0.00084 -0.00142
Cl27 0.00011 -0.00152 0.00073
Cl28 0.00100 0.00089 0.00252
Cl29 0.00822 0.00365 -0.00075
Cl30 0.02030 -0.01538 -0.04551
Cl31 -0.00216 -0.02664 -0.04892
Cl32 0.00006 -0.00195 0.00229
Cl33 0.00094 -0.00032 -0.00099
Cl34 0.00001 -0.00029 -0.00302
Cl35 0.00171 0.00131 0.00073
Cl36 0.00027 -0.00011 0.00118
Cl37 -0.00047 -0.00118 0.00386
Cl38 0.00014 0.00003 -0.00180
Cl39 -0.00009 -0.00053 0.00067
Cl40 -0.00001 0.00122 0.00231
Cl41 -0.00647 0.00974 -0.01249
Cl42 -0.00162 -0.00087 -0.00210

Bi1 moved by 0.01500 -0.00004 -0.00003
Al1 -0.00115 0.00048 -0.00017
Al2 0.00900 0.00039 0.00268
Al3 0.00209 -0.00033 0.00162
Al4 0.00513 0.00213 -0.00121
Al5 0.00826 0.03645 -0.00723
Al6 -0.00018 -0.00008 0.00189
Al7 -0.00075 0.00046 -0.00154
Al8 -0.00090 0.00577 -0.00255
Al9 0.00777 0.01179 0.03442
Al10 0.00091 0.00150 0.00303
Bi1 -0.13719 -0.01531 -0.00953
Bi2 -0.00084 -0.00298 0.00122
Bi3 -0.00095 0.00113 0.00651
Bi4 -0.00444 -0.00371 0.00549
Cl1 -0.00037 -0.00003 -0.00083
Cl2 -0.00013 -0.00592 0.00402
Cl3 0.00268 -0.00048 -0.00050
Cl4 -0.00208 0.00035 -0.00051
Cl5 -0.00769 -0.00212 -0.00231
Cl6 0.01007 -0.00003 -0.00185
Cl7 0.00529 0.00465 -0.00027
Cl8 0.00010 -0.00170 -0.00082
Cl9 -0.00270 0.00141 -0.00079
Cl10 -0.00453 -0.00285 -0.00255
Cl11 -0.00084 0.00110 -0.00004
Cl12 -0.00164 -0.00102 -0.00165
Cl13 0.00006 0.00178 -0.00738
Cl14 0.00031 -0.00192 -0.00016
Cl15 0.00019 -0.00138 0.00009
Cl16 0.00078 -0.00018 0.00125
Cl17 0.00968 0.00340 0.00047
Cl18 -0.00657 -0.00445 -0.00131
Cl19 -0.00076 0.00063 -0.00016
Cl20 -0.00021 -0.00004 -0.00071
Cl21 0.00096 -0.00079 -0.00040
Cl22 -0.00103 0.00067 -0.00056
Cl23 0.00047 0.00166 0.00010
Cl24 0.00095 -0.00051 0.00059
Cl25 0.00029 -0.00114 0.00059
Cl26 0.00831 -0.01019 0.00126
Cl27 -0.00283 -0.00508 -0.00230
Cl28 -0.00092 0.00047 0.00143
Cl29 -0.00158 0.00003 0.00000
Cl30 0.00195 -0.00062 -0.00137
Cl31 -0.00053 0.00004 0.00045
Cl32 0.00037 -0.00120 -0.00129
Cl33 0.00051 -0.00029 -0.00056
Cl34 -0.00048 0.00014 -0.00156
Cl35 0.00034 0.00013 0.00061
Cl36 -0.00099 -0.00072 -0.00077
Cl37 -0.00176 0.00042 0.00107
Cl38 -0.00054 -0.00028 -0.00130
Cl39 0.05703 -0.01490 -0.00179
Cl40 0.04903 0.00382 -0.01271
Cl41 0.00067 0.00002 0.00089
Cl42 0.00134 -0.00057 -0.00103

Bi1 moved by -0.01500 0.00004 0.00003
Al1 0.00242 0.00184 0.00068
Al2 -0.00751 -0.00080 -0.00399
Al3 -0.00034 -0.00003 -0.00139
Al4 -0.00826 -0.00261 -0.00090
Al5 -0.00886 -0.03599 0.00546
Al6 -0.00092 -0.00071 -0.00024
Al7 -0.00133 -0.00067 0.00132
Al8 -0.00030 -0.00557 0.00286
Al9 -0.00668 -0.01049 -0.03433
Al10 0.00265 -0.00163 0.00199
Bi1 0.13852 0.01509 0.00118
Bi2 -0.00091 -0.00017 0.00067
Bi3 0.00016 0.00191 -0.00735
Bi4 0.00681 -0.00380 0.00225
Cl1 -0.00016 0.00028 -0.00039
Cl2 0.00086 0.00508 -0.00491
Cl3 0.00067 -0.00216 -0.00035
Cl4 -0.00090 0.00056 0.00109
Cl5 0.00652 0.00226 0.00369
Cl6 -0.00908 -0.00183 -0.00032
Cl7 -0.00681 0.00245 0.00139
Cl8 -0.00030 -0.00171 -0.00018
Cl9 0.00182 -0.00217 0.00007
Cl10 0.00228 0.00363 0.00408
Cl11 -0.00038 0.00102 0.00019
Cl12 0.00083 -0.00002 0.00218
Cl13 -0.00026 -0.00160 0.00740
Cl14 0.00145 -0.00022 -0.00084
Cl15 0.00158 0.00046 -0.00099
Cl16 -0.00126 0.00040 -0.00053
Cl17 -0.01149 -0.00066 0.00184
Cl18 0.00825 0.00295 0.00198
Cl19 0.00093 0.00027 0.00115
Cl20 -0.00003 -0.00006 0.00000
Cl21 -0.00010 -0.00043 -0.00009
Cl22 -0.00111 0.00083 -0.00063
Cl23 -0.00113 -0.00022 0.00060
Cl24 -0.00038 0.00021 -0.00167
Cl25 -0.00003 0.00164 -0.00050
Cl26 -0.00855 0.01036 -0.00288
Cl27 0.00346 0.00385 0.00152
Cl28 0.00190 0.00056 -0.00058
Cl29 0.00145 0.00165 0.00043
Cl30 0.00109 0.00004 -0.00050
Cl31 -0.00117 0.00076 -0.00007
Cl32 0.00012 -0.00142 0.00080
Cl33 0.00143 -0.00024 -0.00019
Cl34 -0.00057 0.00073 0.00001
Cl35 -0.00020 0.00185 -0.00015
Cl36 0.00216 0.00004 -0.00035
Cl37 0.00060 0.00092 0.00031
Cl38 0.00086 -0.00114 0.00107
Cl39 -0.06158 0.01333 0.00263
Cl40 -0.04568 -0.00095 0.01493
Cl41 -0.00224 0.00248 -0.00013
Cl42 -0.00030 -0.00015 0.00067

Bi1 moved by 0.00371 0.01453 0.00003
Al1 -0.00069 0.00034 -0.00244
Al2 0.00580 0.00116 0.00123
Al3 0.00065 -0.00188 0.00182
Al4 0.00068 0.00244 -0.00237
Al5 0.03615 0.01074 -0.00391
Al6 -0.00327 -0.00157 0.00026
Al7 -0.00079 0.00264 0.00015
Al8 0.00176 0.00624 -0.00536
Al9 0.01567 0.00118 0.01274
Al10 0.00331 0.00410 0.00324
Bi1 -0.04847 -0.12722 -0.00347
Bi2 -0.00303 0.00388 0.00264
Bi3 0.00016 -0.00201 0.00254
Bi4 0.00101 -0.02068 -0.03033
Cl1 0.00032 -0.00017 -0.00060
Cl2 -0.00278 -0.00293 0.00439
Cl3 0.00224 0.00014 -0.00040
Cl4 -0.00178 0.00069 0.00000
Cl5 -0.00348 0.00003 -0.00025
Cl6 0.00050 0.01175 0.01775
Cl7 0.00165 0.02116 0.00454
Cl8 -0.00015 -0.00222 -0.00078
Cl9 0.00100 -0.00206 -0.00067
Cl10 -0.00777 -0.00056 -0.00308
Cl11 -0.00021 0.00239 -0.00029
Cl12 -0.00067 -0.00049 -0.00069
Cl13 -0.00116 0.00382 -0.00224
Cl14 0.00095 -0.00415 -0.00030
Cl15 -0.00007 -0.00237 0.00034
Cl16 -0.00015 0.00020 0.00307
Cl17 -0.00632 0.04692 -0.01024
Cl18 -0.00218 -0.00128 -0.00008
Cl19 -0.00034 0.00057 -0.00094
Cl20 0.00004 -0.00076 0.00019
Cl21 -0.00036 -0.00010 0.00014
Cl22 -0.00140 0.00002 -0.00143
Cl23 0.00036 0.00177 0.00047
Cl24 0.00027 -0.00040 0.00087
Cl25 -0.00383 -0.00524 0.00350
Cl26 -0.00525 0.04845 0.00840
Cl27 -0.00335 -0.00247 -0.00052
Cl28 0.00120 -0.00014 0.00020
Cl29 -0.00006 -0.00218 0.00036
Cl30 0.00147 -0.00165 -0.00286
Cl31 -0.00080 -0.00070 0.00141
Cl32 -0.00147 -0.00028 -0.00283
Cl33 0.00139 0.00064 -0.00053
Cl34 0.00262 0.00330 0.00621
Cl35 -0.00042 -0.00106 0.00113
Cl36 0.00050 -0.00096 -0.00090
Cl37 -0.00066 -0.00070 0.00137
Cl38 -0.00026 0.00065 -0.00159
Cl39 0.00815 0.00560 -0.00045
Cl40 0.01459 0.00665 -0.00204
Cl41 -0.00262 -0.00156 0.00111
Cl42 0.00136 0.00029 0.00151

Bi1 moved by -0.00371 -0.01453 -0.00003
Al1 0.00198 0.00199 0.00297
Al2 -0.00436 -0.00152 -0.00251
Al3 0.00109 0.00152 -0.00156
Al4 -0.00383 -0.00300 0.00024
Al5 -0.03725 -0.00987 0.00211
Al6 0.00212 0.00077 0.00138
Al7 -0.00130 -0.00285 -0.00038
Al8 -0.00300 -0.00603 0.00571
Al9 -0.01457 -0.00009 -0.01309
Al10 0.00027 -0.00424 0.00175
Bi1 0.04990 0.12749 -0.00449
Bi2 0.00133 -0.00705 -0.00075
Bi3 -0.00091 0.00506 -0.00345
Bi4 0.00135 0.01314 0.03778
Cl1 -0.00083 0.00043 -0.00061
Cl2 0.00357 0.00201 -0.00527
Cl3 0.00109 -0.00278 -0.00045
Cl4 -0.00121 0.00022 0.00059
Cl5 0.00232 0.00015 0.00165
Cl6 0.00052 -0.01346 -0.01917
Cl7 -0.00317 -0.01413 -0.00362
Cl8 -0.00005 -0.00120 -0.00021
Cl9 -0.00189 0.00126 -0.00006
Cl10 0.00561 0.00128 0.00461
Cl11 -0.00100 -0.00027 0.00043
Cl12 -0.00014 -0.00054 0.00123
Cl13 0.00094 -0.00367 0.00238
Cl14 0.00081 0.00205 -0.00070
Cl15 0.00185 0.00145 -0.00124
Cl16 -0.00032 0.00002 -0.00239
Cl17 0.00406 -0.04770 0.01349
Cl18 0.00387 -0.00025 0.00073
Cl19 0.00052 0.00031 0.00194
Cl20 -0.00028 0.00066 -0.00091
Cl21 0.00122 -0.00114 -0.00064
Cl22 -0.00075 0.00147 0.00024
Cl23 -0.00104 -0.00034 0.00023
Cl24 0.00030 0.00010 -0.00194
Cl25 0.00412 0.00575 -0.00345
Cl26 0.00441 -0.04500 -0.01089
Cl27 0.00397 0.00132 -0.00023
Cl28 -0.00020 0.00118 0.00066
Cl29 -0.00007 0.00383 0.00007
Cl30 0.00154 0.00109 0.00101
Cl31 -0.00090 0.00150 -0.00103
Cl32 0.00196 -0.00234 0.00237
Cl33 0.00055 -0.00116 -0.00022
Cl34 -0.00363 -0.00241 -0.00770
Cl35 0.00057 0.00304 -0.00066
Cl36 0.00068 0.00029 -0.00021
Cl37 -0.00050 0.00208 0.00001
Cl38 0.00059 -0.00209 0.00132
Cl39 -0.00812 -0.00710 0.00086
Cl40 -0.01455 -0.00432 0.00427
Cl41 0.00103 0.00407 -0.00034
Cl42 -0.00030 -0.00100 -0.00186

Bi1 moved by 0.00014 0.00094 0.01497
Al1 0.00011 -0.00153 0.00640
Al2 -0.00008 -0.00150 -0.00289
Al3 0.00180 0.00019 0.00245
Al4 0.00098 0.00061 -0.00329
Al5 -0.00635 -0.00165 -0.00691
Al6 0.00273 -0.00094 0.00880
Al7 -0.00276 0.00031 0.00344
Al8 -0.00032 0.00094 0.00104
Al9 0.03621 0.00212 -0.00067
Al10 -0.00252 -0.00228 0.00446
Bi1 -0.00796 -0.00647 -0.14289
Bi2 -0.00087 0.00172 -0.00513
Bi3 0.00220 -0.00234 0.01398
Bi4 0.00120 -0.04081 0.02582
Cl1 -0.00065 -0.00002 -0.00378
Cl2 0.00063 0.00063 -0.00029
Cl3 0.00122 0.00053 -0.00207
Cl4 -0.00304 -0.00022 -0.00259
Cl5 -0.00166 -0.00006 0.00180
Cl6 -0.00974 0.02044 0.05205
Cl7 0.00053 0.03196 0.04294
Cl8 0.00064 -0.00128 -0.00339
Cl9 0.00056 -0.00172 0.00006
Cl10 -0.00136 0.00136 0.00392
Cl11 -0.00234 0.00106 -0.00072
Cl12 -0.00006 -0.00192 -0.00374
Cl13 -0.00290 0.00298 -0.00526
Cl14 0.00038 -0.00215 0.00208
Cl15 0.00142 -0.00056 -0.00089
Cl16 -0.00019 0.00002 -0.00050
Cl17 0.00004 -0.00797 0.00864
Cl18 0.00141 0.00011 0.00252
Cl19 0.00019 0.00064 -0.00006
Cl20 -0.00026 0.00039 -0.00322
Cl21 0.00385 0.00912 -0.00239
Cl22 -0.00019 0.00141 0.00016
Cl23 0.00052 0.00254 -0.00045
Cl24 0.00001 -0.00052 -0.00247
Cl25 0.00066 0.00084 0.00090
Cl26 0.00145 -0.00861 0.00904
Cl27 -0.00507 -0.00308 0.00060
Cl28 0.00163 0.00055 0.00040
Cl29 -0.00027 0.00071 0.00054
Cl30 0.00255 0.00030 0.00049
Cl31 -0.00044 0.00071 -0.00249
Cl32 -0.00365 -0.00019 -0.00774
Cl33 0.00037 -0.00009 -0.00152
Cl34 -0.00267 -0.00016 -0.00536
Cl35 0.00100 -0.00057 0.00011
Cl36 0.00003 -0.00071 -0.00134
Cl37 -0.00094 -0.00065 0.00385
Cl38 0.00000 -0.00084 0.00047
Cl39 -0.00498 -0.00031 0.00642
Cl40 -0.00192 0.00374 0.01225
Cl41 0.00164 0.00350 -0.00040
Cl42 -0.00277 -0.00030 -0.00318

Bi1 moved by -0.00014 -0.00094 -0.01497
Al1 0.00116 0.00382 -0.00593
Al2 0.00159 0.00112 0.00165
Al3 -0.00004 -0.00056 -0.00217
Al4 -0.00412 -0.00115 0.00114
Al5 0.00586 0.00264 0.00504
Al6 -0.00387 0.00016 -0.00719
Al7 0.00065 -0.00049 -0.00371
Al8 -0.00089 -0.00069 -0.00078
Al9 -0.03479 -0.00092 0.00028
Al10 0.00615 0.00215 0.00058
Bi1 0.00786 0.00544 0.13606
Bi2 -0.00085 -0.00489 0.00709
Bi3 -0.00294 0.00537 -0.01487
Bi4 0.00118 0.03387 -0.01842
Cl1 0.00013 0.00027 0.00258
Cl2 0.00010 -0.00155 -0.00052
Cl3 0.00212 -0.00314 0.00122
Cl4 0.00005 0.00114 0.00318
Cl5 0.00049 0.00022 -0.00040
Cl6 0.01113 -0.02056 -0.05044
Cl7 -0.00208 -0.02607 -0.04575
Cl8 -0.00085 -0.00213 0.00240
Cl9 -0.00144 0.00094 -0.00080
Cl10 -0.00088 -0.00063 -0.00246
Cl11 0.00115 0.00107 0.00086
Cl12 -0.00078 0.00089 0.00429
Cl13 0.00264 -0.00280 0.00538
Cl14 0.00138 0.00002 -0.00308
Cl15 0.00036 -0.00037 0.00000
Cl16 -0.00028 0.00020 0.00123
Cl17 -0.00187 0.01059 -0.00638
Cl18 0.00026 -0.00164 -0.00189
Cl19 -0.00002 0.00026 0.00103
Cl20 0.00003 -0.00051 0.00252
Cl21 -0.00303 -0.01047 0.00192
Cl22 -0.00197 0.00008 -0.00137
Cl23 -0.00120 -0.00109 0.00115
Cl24 0.00056 0.00022 0.00141
Cl25 -0.00040 -0.00036 -0.00080
Cl26 -0.00179 0.00887 -0.01064
Cl27 0.00566 0.00189 -0.00133
Cl28 -0.00062 0.00049 0.00048
Cl29 0.00013 0.00095 -0.00012
Cl30 0.00047 -0.00087 -0.00238
Cl31 -0.00126 0.00010 0.00289
Cl32 0.00414 -0.00243 0.00726
Cl33 0.00157 -0.00044 0.00078
Cl34 0.00165 0.00103 0.00383
Cl35 -0.00085 0.00251 0.00036
Cl36 0.00115 0.00004 0.00024
Cl37 -0.00022 0.00204 -0.00247
Cl38 0.00031 -0.00058 -0.00075
Cl39 0.00520 -0.00118 -0.00610
Cl40 0.00133 -0.00139 -0.01009
Cl41 -0.00325 -0.00101 0.00116
Cl42 0.00386 -0.00042 0.00283

Bi2 moved by 0.01500 -0.00004 -0.00003
Al1 0.00129 0.00155 0.00527
Al2 0.00649 0.03656 -0.00661
Al3 0.00003 0.00531 -0.00241
Al4 -0.00572 0.00034 0.00046
Al5 0.00689 0.00144 0.00181
Al6 -0.00064 0.00029 -0.00052
Al7 -0.00108 0.00039 0.00198
Al8 0.00000 0.00012 0.00258
Al9 -0.00003 0.00258 0.00035
Al10 0.00793 0.01074 0.03724
Bi1 0.00031 -0.00235 -0.00360
Bi2 -0.14098 -0.01126 -0.00861
Bi3 -0.00272 0.00023 -0.00035
Bi4 0.01110 -0.00013 0.00233
Cl1 -0.00030 0.00013 -0.00118
Cl2 -0.00030 -0.00044 -0.00119
Cl3 0.00214 -0.00025 -0.00145
Cl4 -0.00049 0.00002 0.00160
Cl5 0.00017 -0.00014 0.00034
Cl6 0.00043 -0.00095 -0.00092
Cl7 -0.00064 0.00241 0.00136
Cl8 -0.00059 -0.00090 -0.00665
Cl9 0.01142 0.00169 -0.00079
Cl10 -0.00889 -0.00356 -0.00059
Cl11 -0.00113 0.00031 0.00067
Cl12 0.00084 -0.00120 0.00088
Cl13 0.00007 0.00006 -0.00017
Cl14 0.00657 -0.00177 -0.00467
Cl15 0.00088 -0.00039 -0.00069
Cl16 -0.00087 0.00006 -0.00049
Cl17 -0.00285 0.00317 0.00077
Cl18 -0.00184 -0.00420 -0.00234
Cl19 0.00019 -0.00502 0.00490
Cl20 -0.00009 -0.00034 -0.00064
Cl21 -0.00770 -0.00386 -0.00311
Cl22 0.00881 0.00019 -0.00207
Cl23 0.00043 0.00146 -0.00040
Cl24 -0.00057 -0.00028 -0.00158
Cl25 -0.00027 0.00021 -0.00140
Cl26 -0.00109 0.00113 0.00003
Cl27 0.00172 -0.00187 -0.00045
Cl28 0.00133 -0.00009 -0.00058
Cl29 0.06077 -0.00990 0.00231
Cl30 0.05197 -0.00959 -0.01066
Cl31 -0.00090 0.00036 -0.00097
Cl32 0.00032 -0.00152 -0.00023
Cl33 0.00136 -0.00084 -0.00008
Cl34 -0.00148 0.00024 -0.00081
Cl35 -0.00025 0.00100 -0.00014
Cl36 0.00109 -0.00055 -0.00085
Cl37 0.00514 -0.00410 0.00221
Cl38 0.00050 -0.00193 0.00018
Cl39 -0.00134 -0.00128 0.00000
Cl40 0.00017 0.00089 0.00066
Cl41 -0.00514 -0.00437 -0.00179
Cl42 -0.00246 0.00023 0.00105

Bi2 moved by -0.01500 0.00004 0.00003
Al1 0.00000 0.00075 -0.00481
Al2 -0.00504 -0.03655 0.00527
Al3 0.00170 -0.00563 0.00266
Al4 0.00258 -0.00075 -0.00280
Al5 -0.00755 -0.00055 -0.00363
Al6 -0.00051 -0.00107 0.00212
Al7 -0.00105 -0.00058 -0.00224
Al8 -0.00123 0.00011 -0.00225
Al9 0.00118 -0.00140 -0.00067
Al10 -0.00427 -0.01098 -0.03260
Bi1 0.00024 0.00221 -0.00387
Bi2 0.13877 0.00721 0.01147
Bi3 0.00197 0.00279 -0.00056
Bi4 -0.00874 -0.00728 0.00520
Cl1 -0.00022 0.00012 -0.00002
Cl2 0.00104 -0.00047 0.00032
Cl3 0.00119 -0.00238 0.00061
Cl4 -0.00249 0.00089 -0.00100
Cl5 -0.00136 0.00028 0.00108
Cl6 0.00052 -0.00080 -0.00097
Cl7 -0.00087 0.00456 -0.00040
Cl8 0.00038 -0.00251 0.00573
Cl9 -0.01228 -0.00276 0.00008
Cl10 0.00666 0.00428 0.00209
Cl11 -0.00008 0.00181 -0.00052
Cl12 -0.00166 0.00017 -0.00034
Cl13 -0.00028 0.00011 0.00031
Cl14 -0.00475 -0.00044 0.00349
Cl15 0.00092 -0.00053 -0.00020
Cl16 0.00039 0.00015 0.00120
Cl17 0.00109 -0.00058 0.00155
Cl18 0.00354 0.00264 0.00297
Cl19 0.00000 0.00585 -0.00388
Cl20 -0.00014 0.00023 -0.00005
Cl21 0.00854 0.00260 0.00265
Cl22 -0.01103 0.00137 0.00113
Cl23 -0.00111 -0.00002 0.00110
Cl24 0.00115 -0.00001 0.00052
Cl25 0.00055 0.00029 0.00144
Cl26 0.00072 -0.00079 -0.00163
Cl27 -0.00114 0.00067 -0.00029
Cl28 -0.00030 0.00113 0.00147
Cl29 -0.05647 0.01191 -0.00198
Cl30 -0.05286 0.00942 0.00830
Cl31 -0.00082 0.00045 0.00136
Cl32 0.00015 -0.00110 -0.00025
Cl33 0.00059 0.00030 -0.00066
Cl34 0.00046 0.00064 -0.00069
Cl35 0.00040 0.00098 0.00061
Cl36 0.00011 -0.00014 -0.00022
Cl37 -0.00635 0.00560 -0.00081
Cl38 -0.00016 0.00049 -0.00045
Cl39 0.00134 -0.00017 0.00039
Cl40 -0.00051 0.00146 0.00146
Cl41 0.00355 0.00692 0.00259
Cl42 0.00354 -0.00092 -0.00138

Bi2 moved by 0.00371 0.01453 0.00003
Al1 0.00145 0.00010 0.00102
Al2 0.03703 0.01024 -0.00365
Al3 0.00254 0.00523 -0.00508
Al4 -0.00035 -0.01442 -0.03078
Al5 0.00475 0.00220 0.00078
Al6 0.00011 0.00182 0.00167
Al7 -0.00104 -0.00165 -0.00291
Al8 -0.00073 -0.00149 0.00173
Al9 0.00490 0.00522 -0.00052
Al10 0.00969 -0.00154 0.01074
Bi1 -0.00108 0.00518 -0.00086
Bi2 -0.04543 -0.12977 0.00915
Bi3 -0.00201 0.00101 -0.00409
Bi4 0.00399 -0.00074 0.00257
Cl1 -0.00033 -0.00028 0.00028
Cl2 -0.00009 -0.00044 -0.00184
Cl3 0.00196 -0.00090 -0.00061
Cl4 -0.00106 0.00019 0.00185
Cl5 -0.00314 -0.00376 0.00502
Cl6 0.00001 -0.00168 -0.00178
Cl7 -0.00004 0.00035 0.00035
Cl8 -0.00110 -0.00007 -0.00178
Cl9 -0.00635 0.05646 -0.00810
Cl10 -0.00395 0.00009 0.00029
Cl11 -0.00157 -0.00075 0.00091
Cl12 0.00023 -0.00099 0.00318
Cl13 -0.00065 -0.00090 0.00111
Cl14 0.00168 0.01494 0.01120
Cl15 0.00127 0.00075 -0.00050
Cl16 -0.00062 0.00034 0.00004
Cl17 0.00037 -0.00001 0.00117
Cl18 -0.00590 -0.00180 -0.00357
Cl19 -0.00269 -0.00213 0.00526
Cl20 -0.00021 -0.00002 -0.00064
Cl21 -0.00183 -0.00108 -0.00039
Cl22 -0.00012 0.00645 0.00792
Cl23 -0.00021 0.00155 -0.00015
Cl24 0.00005 0.00014 -0.00052
Cl25 -0.00018 0.00138 -0.00153
Cl26 -0.00008 -0.00058 -0.00033
Cl27 -0.00244 -0.00141 0.00217
Cl28 0.00254 0.00237 0.00508
Cl29 0.01612 0.00918 -0.00070
Cl30 0.00701 0.00312 -0.00316
Cl31 -0.00139 0.00113 -0.00065
Cl32 -0.00037 -0.00233 0.00107
Cl33 0.00037 -0.00169 0.00030
Cl34 -0.00021 -0.00001 -0.00107
Cl35 0.00083 0.00188 0.00038
Cl36 0.00025 0.00088 -0.00089
Cl37 -0.00281 0.04845 0.00037
Cl38 -0.00315 -0.00592 0.00311
Cl39 -0.00053 -0.00335 0.00037
Cl40 -0.00149 -0.00053 -0.00086
Cl41 -0.00439 0.00065 -0.00064
Cl42 0.00040 -0.00111 -0.00151

Bi2 moved by -0.00371 -0.01453 -0.00003
Al1 -0.00017 0.00220 -0.00048
Al2 -0.03510 -0.01057 0.00232
Al3 -0.00078 -0.00558 0.00530
Al4 -0.00279 0.01403 0.02882
Al5 -0.00536 -0.00138 -0.00263
Al6 -0.00125 -0.00260 -0.00006
Al7 -0.00107 0.00146 0.00269
Al8 -0.00048 0.00172 -0.00141
Al9 -0.00378 -0.00405 0.00024
Al10 -0.00595 0.00153 -0.00561
Bi1 0.00157 -0.00531 -0.00662
Bi2 0.04239 0.12527 -0.00773
Bi3 0.00123 0.00198 0.00319
Bi4 -0.00161 -0.00657 0.00496
Cl1 -0.00018 0.00053 -0.00149
Cl2 0.00083 -0.00046 0.00096
Cl3 0.00138 -0.00172 -0.00024
Cl4 -0.00192 0.00072 -0.00126
Cl5 0.00196 0.00391 -0.00363
Cl6 0.00095 -0.00006 -0.00010
Cl7 -0.00145 0.00658 0.00063
Cl8 0.00088 -0.00332 0.00076
Cl9 0.00592 -0.05317 0.00674
Cl10 0.00170 0.00066 0.00123
Cl11 0.00036 0.00286 -0.00076
Cl12 -0.00105 -0.00005 -0.00261
Cl13 0.00044 0.00107 -0.00099
Cl14 0.00010 -0.01721 -0.01242
Cl15 0.00051 -0.00168 -0.00040
Cl16 0.00014 -0.00012 0.00067
Cl17 -0.00212 0.00264 0.00116
Cl18 0.00751 0.00030 0.00420
Cl19 0.00283 0.00303 -0.00424
Cl20 -0.00002 -0.00010 -0.00007
Cl21 0.00263 -0.00024 -0.00010
Cl22 -0.00208 -0.00489 -0.00912
Cl23 -0.00046 -0.00009 0.00084
Cl24 0.00052 -0.00044 -0.00055
Cl25 0.00047 -0.00086 0.00160
Cl26 -0.00029 0.00088 -0.00127
Cl27 0.00308 0.00022 -0.00294
Cl28 -0.00155 -0.00135 -0.00424
Cl29 -0.01616 -0.00756 0.00113
Cl30 -0.00392 -0.00370 0.00123
Cl31 -0.00034 -0.00033 0.00101
Cl32 0.00085 -0.00028 -0.00156
Cl33 0.00156 0.00115 -0.00104
Cl34 -0.00082 0.00088 -0.00044
Cl35 -0.00069 0.00008 0.00008
Cl36 0.00094 -0.00156 -0.00021
Cl37 0.00197 -0.04994 0.00222
Cl38 0.00346 0.00449 -0.00335
Cl39 0.00053 0.00191 0.00003
Cl40 0.00119 0.00287 0.00296
Cl41 0.00283 0.00180 0.00143
Cl42 0.00066 0.00040 0.00118

Bi2 moved by 0.00014 0.00094 0.01497
Al1 0.00285 -0.00088 0.00998
Al2 -0.00384 0.00009 -0.00716
Al3 0.00127 -0.00051 0.00070
Al4 -0.00065 -0.03312 0.01870
Al5 -0.00112 -0.00065 -0.00296
Al6 -0.00161 0.00066 0.00589
Al7 0.00372 -0.00051 0.01030
Al8 0.00117 0.00079 0.00263
Al9 -0.00172 -0.00509 0.00253
Al10 0.03769 0.00210 0.00586
Bi1 0.00044 0.00197 -0.00980
Bi2 -0.01266 0.00210 -0.13889
Bi3 -0.00105 -0.00247 0.00622
Bi4 0.00529 -0.00113 0.00035
Cl1 -0.00059 0.00072 -0.00394
Cl2 0.00042 -0.00051 -0.00104
Cl3 0.00155 -0.00062 -0.00166
Cl4 -0.00190 0.00006 -0.00115
Cl5 0.00015 0.00235 -0.00018
Cl6 0.00170 0.00030 -0.00008
Cl7 -0.00078 0.00258 0.00359
Cl8 -0.00342 0.00119 -0.00449
Cl9 0.00219 -0.00033 0.00534
Cl10 -0.00139 0.00074 0.00278
Cl11 -0.00034 0.00108 -0.00053
Cl12 -0.00077 -0.00100 -0.00104
Cl13 0.00054 0.00032 -0.00246
Cl14 -0.00009 0.02186 0.05109
Cl15 -0.00127 -0.00065 -0.00143
Cl16 -0.00029 -0.00033 -0.00215
Cl17 -0.00008 0.00026 0.00185
Cl18 0.00068 -0.00012 0.00290
Cl19 0.00029 0.00189 0.00149
Cl20 -0.00058 -0.00042 -0.00403
Cl21 -0.00117 -0.00133 0.00029
Cl22 -0.01268 0.00647 0.04770
Cl23 0.00009 0.00312 -0.00138
Cl24 -0.00094 -0.00061 -0.00351
Cl25 0.00009 -0.00013 0.00054
Cl26 -0.00031 -0.00108 0.00244
Cl27 0.00431 0.00589 -0.00289
Cl28 -0.00379 0.00253 -0.00402
Cl29 -0.00288 -0.00096 0.00617
Cl30 0.00180 0.00041 0.00917
Cl31 -0.00465 0.00089 -0.00598
Cl32 0.00091 0.00038 -0.00344
Cl33 0.00140 -0.00111 -0.00049
Cl34 -0.00042 0.00024 -0.00133
Cl35 -0.00075 0.00101 -0.00091
Cl36 -0.00217 0.00153 -0.00789
Cl37 0.00043 -0.00777 0.01243
Cl38 0.00046 -0.00009 0.00096
Cl39 -0.00021 -0.00064 0.00052
Cl40 0.00087 0.00256 0.00253
Cl41 -0.00661 -0.00332 0.00131
Cl42 0.00043 -0.00074 -0.00145

Bi2 moved by -0.00014 -0.00094 -0.01497
Al1 -0.00158 0.00320 -0.00950
Al2 0.00517 -0.00063 0.00593
Al3 0.00047 0.00012 -0.00039
Al4 -0.00248 0.03222 -0.02070
Al5 0.00044 0.00150 0.00107
Al6 0.00048 -0.00147 -0.00424
Al7 -0.00581 0.00031 -0.01053
Al8 -0.00239 -0.00054 -0.00235
Al9 0.00285 0.00622 -0.00286
Al10 -0.03447 -0.00225 -0.00079
Bi1 0.00008 -0.00211 0.00227
Bi2 0.01172 -0.00464 0.14017
Bi3 0.00031 0.00552 -0.00710
Bi4 -0.00292 -0.00622 0.00723
Cl1 0.00007 -0.00045 0.00272
Cl2 0.00033 -0.00040 0.00020
Cl3 0.00178 -0.00202 0.00082
Cl4 -0.00108 0.00085 0.00173
Cl5 -0.00134 -0.00219 0.00159
Cl6 -0.00074 -0.00203 -0.00178
Cl7 -0.00073 0.00439 -0.00261
Cl8 0.00326 -0.00462 0.00351
Cl9 -0.00303 -0.00067 -0.00606
Cl10 -0.00082 0.00002 -0.00126
Cl11 -0.00086 0.00105 0.00066
Cl12 -0.00006 -0.00003 0.00156
Cl13 -0.00075 -0.00017 0.00258
Cl14 0.00176 -0.02325 -0.04799
Cl15 0.00304 -0.00028 0.00054
Cl16 -0.00017 0.00054 0.00286
Cl17 -0.00167 0.00234 0.00049
Cl18 0.00102 -0.00138 -0.00220
Cl19 -0.00011 -0.00100 -0.00056
Cl20 0.00034 0.00032 0.00333
Cl21 0.00201 0.00004 -0.00078
Cl22 0.01014 -0.00560 -0.05262
Cl23 -0.00075 -0.00170 0.00209
Cl24 0.00151 0.00031 0.00244
Cl25 0.00020 0.00062 -0.00044
Cl26 -0.00005 0.00138 -0.00405
Cl27 -0.00366 -0.00701 0.00213
Cl28 0.00475 -0.00146 0.00488
Cl29 0.00251 0.00266 -0.00570
Cl30 0.00149 -0.00103 -0.01108
Cl31 0.00296 -0.00009 0.00637
Cl32 -0.00043 -0.00300 0.00295
Cl33 0.00054 0.00060 -0.00026
Cl34 -0.00061 0.00063 -0.00019
Cl35 0.00089 0.00096 0.00138
Cl36 0.00335 -0.00221 0.00679
Cl37 -0.00159 0.00903 -0.01099
Cl38 -0.00012 -0.00131 -0.00126
Cl39 0.00022 -0.00080 -0.00012
Cl40 -0.00120 -0.00020 -0.00038
Cl41 0.00508 0.00586 -0.00058
Cl42 0.00062 0.00004 0.00109

Bi3 moved by 0.01500 -0.00004 -0.00003
Al1 0.00725 0.03532 -0.00716
Al2 0.00103 -0.00029 0.00513
Al3 0.01006 0.01173 0.03326
Al4 -0.00141 0.00212 -0.00060
Al5 0.00051 0.00015 0.00115
Al6 0.00788 0.00279 -0.00058
Al7 -0.00084 -0.00066 0.00022
Al8 0.00545 0.00102 0.00224
Al9 -0.00424 0.00242 -0.00481
Al10 0.00085 0.00615 -0.00089
Bi1 -0.00028 0.00063 -0.00122
Bi2 -0.00321 -0.00264 0.00037
Bi3 -0.12669 -0.01213 -0.00429
Bi4 0.00091 -0.00299 0.00097
Cl1 -0.00069 -0.00043 0.00021
Cl2 -0.00022 -0.00043 -0.00159
Cl3 0.03860 -0.01083 0.00958
Cl4 0.05669 -0.00888 -0.01152
Cl5 -0.00027 -0.00150 0.00089
Cl6 0.00295 -0.00136 -0.00232
Cl7 -0.00045 0.00297 -0.00026
Cl8 -0.00007 -0.00728 0.00428
Cl9 0.00049 0.00047 -0.00117
Cl10 -0.00204 0.00037 -0.00050
Cl11 -0.00793 -0.00207 -0.00206
Cl12 0.00984 0.00036 0.00376
Cl13 0.00906 -0.00223 -0.01463
Cl14 0.00092 -0.00116 -0.00051
Cl15 -0.00026 0.00033 -0.00084
Cl16 -0.00307 -0.00362 -0.00207
Cl17 -0.00127 0.00147 0.00085
Cl18 0.00035 -0.00071 -0.00061
Cl19 -0.00049 0.00170 -0.00630
Cl20 -0.00095 -0.00054 -0.00002
Cl21 -0.00043 -0.00173 0.00034
Cl22 0.00030 0.00025 0.00044
Cl23 0.00825 -0.00373 0.00089
Cl24 -0.00668 -0.00388 -0.00089
Cl25 -0.00036 0.00038 -0.00077
Cl26 -0.00036 0.00032 -0.00037
Cl27 0.00083 -0.00154 0.00024
Cl28 0.00025 0.00043 0.00034
Cl29 0.00065 0.00207 -0.00083
Cl30 0.00244 -0.00086 0.00047
Cl31 -0.00093 -0.00133 0.00085
Cl32 0.00546 0.00360 0.00031
Cl33 -0.00258 -0.00457 -0.00157
Cl34 -0.00318 0.00133 0.00162
Cl35 -0.00140 0.00048 0.00015
Cl36 0.00087 -0.00052 -0.00122
Cl37 -0.00060 0.00043 0.00083
Cl38 0.00016 -0.00097 -0.00153
Cl39 -0.00019 -0.00063 -0.00008
Cl40 0.00055 0.00079 0.00145
Cl41 -0.00044 0.00024 0.00077
Cl42 -0.00108 -0.00082 -0.00043

Bi3 moved by -0.01500 0.00004 0.00003
Al1 -0.00592 -0.03340 0.00773
Al2 0.00044 -0.00007 -0.00638
Al3 -0.00838 -0.01198 -0.03265
Al4 -0.00176 -0.00265 -0.00153
Al5 -0.00117 0.00071 -0.00302
Al6 -0.00902 -0.00355 0.00222
Al7 -0.00128 0.00047 -0.00048
Al8 -0.00668 -0.00081 -0.00196
Al9 0.00536 -0.00134 0.00469
Al10 0.00277 -0.00635 0.00591
Bi1 0.00084 -0.00076 -0.00626
Bi2 0.00148 -0.00051 0.00155
Bi3 0.12469 0.01597 0.00311
Bi4 0.00150 -0.00438 0.00662
Cl1 0.00017 0.00066 -0.00142
Cl2 0.00096 -0.00047 0.00076
Cl3 -0.03829 0.00779 -0.01092
Cl4 -0.05517 0.00945 0.01242
Cl5 -0.00086 0.00166 0.00048
Cl6 -0.00205 -0.00039 0.00045
Cl7 -0.00105 0.00400 0.00122
Cl8 -0.00015 0.00394 -0.00531
Cl9 -0.00135 -0.00128 0.00043
Cl10 -0.00020 0.00036 0.00200
Cl11 0.00675 0.00419 0.00220
Cl12 -0.01060 -0.00141 -0.00324
Cl13 -0.00945 0.00246 0.01485
Cl14 0.00085 -0.00096 -0.00050
Cl15 0.00205 -0.00124 -0.00005
Cl16 0.00259 0.00388 0.00280
Cl17 -0.00051 0.00114 0.00149
Cl18 0.00135 -0.00080 0.00126
Cl19 0.00068 -0.00081 0.00722
Cl20 0.00072 0.00043 -0.00068
Cl21 0.00127 0.00047 -0.00081
Cl22 -0.00246 0.00125 -0.00164
Cl23 -0.00902 0.00553 -0.00020
Cl24 0.00725 0.00360 -0.00017
Cl25 0.00065 0.00013 0.00085
Cl26 -0.00001 -0.00001 -0.00124
Cl27 -0.00018 0.00038 -0.00101
Cl28 0.00075 0.00061 0.00054
Cl29 -0.00078 -0.00041 0.00125
Cl30 0.00058 0.00029 -0.00235
Cl31 -0.00079 0.00214 -0.00045
Cl32 -0.00503 -0.00638 -0.00081
Cl33 0.00453 0.00401 0.00079
Cl34 0.00216 -0.00049 -0.00318
Cl35 0.00155 0.00150 0.00032
Cl36 0.00033 -0.00016 0.00012
Cl37 -0.00055 0.00093 0.00054
Cl38 0.00019 -0.00047 0.00127
Cl39 0.00018 -0.00082 0.00048
Cl40 -0.00089 0.00158 0.00064
Cl41 -0.00117 0.00227 -0.00001
Cl42 0.00214 0.00010 0.00007

Bi3 moved by 0.00371 0.01453 0.00003
Al1 0.03690 0.01561 -0.00412
Al2 0.00143 -0.00197 0.00116
Al3 0.01309 -0.00139 0.00772
Al4 0.00290 0.00468 -0.00103
Al5 -0.00031 -0.00112 0.00118
Al6 0.00081 0.00142 -0.00065
Al7 -0.00159 0.00342 0.00075
Al8 0.00326 0.00209 0.00179
Al9 0.00123 -0.01464 -0.03275
Al10 0.00344 0.00670 -0.00356
Bi1 -0.00025 -0.00333 -0.00663
Bi2 -0.00268 -0.00200 -0.00302
Bi3 -0.04518 -0.13018 0.00240
Bi4 0.00200 0.00075 0.00535
Cl1 -0.00022 -0.00063 -0.00015
Cl2 0.00007 0.00026 -0.00205
Cl3 0.01029 0.00498 0.00147
Cl4 0.00265 0.00565 -0.00106
Cl5 -0.00396 -0.00038 0.00352
Cl6 0.00403 0.00193 0.00375
Cl7 -0.00047 0.00286 0.00175
Cl8 -0.00286 -0.00530 0.00527
Cl9 -0.00007 0.00083 -0.00094
Cl10 -0.00145 0.00069 0.00043
Cl11 -0.00242 0.00166 -0.00023
Cl12 -0.00025 0.00669 0.01038
Cl13 0.00070 0.01676 0.00648
Cl14 0.00041 -0.00225 0.00062
Cl15 0.00194 -0.00219 -0.00038
Cl16 -0.00685 -0.00200 -0.00315
Cl17 -0.00061 0.00260 0.00060
Cl18 0.00051 -0.00050 -0.00035
Cl19 -0.00101 0.00267 -0.00123
Cl20 -0.00021 -0.00255 0.00026
Cl21 -0.00107 -0.00293 0.00080
Cl22 -0.00045 0.00029 0.00254
Cl23 -0.00975 0.05324 0.00061
Cl24 -0.00298 -0.00116 -0.00094
Cl25 -0.00023 0.00019 -0.00155
Cl26 -0.00016 0.00025 -0.00114
Cl27 -0.00210 -0.00459 0.00450
Cl28 0.00040 -0.00021 -0.00006
Cl29 0.00035 0.00133 -0.00008
Cl30 0.00188 -0.00083 0.00073
Cl31 -0.00438 -0.00583 0.00417
Cl32 0.00821 0.05165 0.00066
Cl33 -0.00261 -0.00084 -0.00012
Cl34 0.00178 -0.00050 -0.00182
Cl35 -0.00002 -0.00134 0.00047
Cl36 -0.00063 -0.00149 -0.00248
Cl37 -0.00101 -0.00027 0.00175
Cl38 -0.00102 0.00022 -0.00185
Cl39 0.00026 0.00022 -0.00009
Cl40 -0.00046 0.00264 0.00002
Cl41 -0.00142 -0.00087 0.00132
Cl42 0.00013 -0.00098 -0.00098

Bi3 moved by -0.00371 -0.01453 -0.00003
Al1 -0.03607 -0.01335 0.00463
Al2 0.00006 0.00161 -0.00247
Al3 -0.01146 0.00092 -0.00754
Al4 -0.00604 -0.00520 -0.00113
Al5 -0.00036 0.00198 -0.00303
Al6 -0.00196 -0.00225 0.00229
Al7 -0.00050 -0.00363 -0.00099
Al8 -0.00450 -0.00182 -0.00148
Al9 -0.00012 0.01564 0.03220
Al10 0.00014 -0.00687 0.00863
Bi1 0.00078 0.00318 -0.00088
Bi2 0.00098 -0.00113 0.00495
Bi3 0.04499 0.13418 -0.00246
Bi4 0.00038 -0.00813 0.00221
Cl1 -0.00030 0.00090 -0.00106
Cl2 0.00068 -0.00118 0.00120
Cl3 -0.00717 -0.00770 -0.00235
Cl4 -0.00572 -0.00470 0.00170
Cl5 0.00277 0.00055 -0.00209
Cl6 -0.00305 -0.00364 -0.00557
Cl7 -0.00103 0.00411 -0.00077
Cl8 0.00270 0.00189 -0.00631
Cl9 -0.00080 -0.00165 0.00020
Cl10 -0.00078 0.00004 0.00109
Cl11 0.00125 0.00050 0.00039
Cl12 -0.00047 -0.00771 -0.00961
Cl13 -0.00097 -0.01647 -0.00607
Cl14 0.00135 0.00012 -0.00162
Cl15 -0.00018 0.00126 -0.00050
Cl16 0.00644 0.00221 0.00387
Cl17 -0.00115 0.00002 0.00173
Cl18 0.00119 -0.00101 0.00101
Cl19 0.00120 -0.00180 0.00224
Cl20 -0.00002 0.00246 -0.00097
Cl21 0.00192 0.00167 -0.00128
Cl22 -0.00171 0.00121 -0.00377
Cl23 0.00873 -0.05599 0.00017
Cl24 0.00355 0.00085 -0.00014
Cl25 0.00052 0.00030 0.00164
Cl26 -0.00020 0.00006 -0.00046
Cl27 0.00273 0.00340 -0.00523
Cl28 0.00058 0.00125 0.00094
Cl29 -0.00049 0.00031 0.00051
Cl30 0.00114 0.00027 -0.00261
Cl31 0.00269 0.00664 -0.00381
Cl32 -0.00731 -0.05090 -0.00235
Cl33 0.00454 0.00036 -0.00064
Cl34 -0.00278 0.00137 0.00029
Cl35 0.00018 0.00331 0.00000
Cl36 0.00179 0.00082 0.00139
Cl37 -0.00015 0.00163 -0.00036
Cl38 0.00137 -0.00165 0.00162
Cl39 -0.00026 -0.00166 0.00049
Cl40 0.00013 -0.00028 0.00210
Cl41 -0.00018 0.00339 -0.00057
Cl42 0.00094 0.00027 0.00062

Bi3 moved by 0.00014 0.00094 0.01497
Al1 -0.00059 0.00473 -0.00696
Al2 0.00245 -0.00312 0.00897
Al3 0.03426 -0.00023 0.00087
Al4 -0.00288 -0.00450 0.00102
Al5 0.00010 0.00115 0.00151
Al6 0.00224 0.00092 -0.00204
Al7 -0.00096 0.00195 -0.00408
Al8 -0.00119 -0.00018 -0.00123
Al9 -0.00047 -0.03323 0.01515
Al10 0.00197 -0.00011 0.00223
Bi1 0.00716 0.00100 0.01032
Bi2 -0.00086 -0.00540 0.00760
Bi3 -0.00716 -0.00354 -0.13862
Bi4 -0.00109 -0.00169 0.00930
Cl1 -0.00053 -0.00038 0.00207
Cl2 0.00049 -0.00084 -0.00007
Cl3 0.00785 -0.00286 0.00599
Cl4 -0.00613 0.00296 0.01042
Cl5 0.00274 0.00586 -0.00130
Cl6 -0.00464 0.00044 -0.00668
Cl7 -0.00030 0.00288 -0.00578
Cl8 0.00021 0.00038 0.00144
Cl9 0.00010 0.00207 -0.00202
Cl10 -0.00180 0.00029 -0.00225
Cl11 -0.00199 0.00091 0.00062
Cl12 -0.00649 0.01013 0.04248
Cl13 -0.01036 0.02352 0.05562
Cl14 0.00115 -0.00103 -0.00271
Cl15 0.00124 -0.00101 0.00006
Cl16 -0.00040 0.00021 0.00148
Cl17 -0.00223 0.00149 0.00050
Cl18 0.00092 -0.00100 -0.00258
Cl19 -0.00266 0.00313 -0.00259
Cl20 -0.00038 -0.00141 0.00188
Cl21 0.00072 -0.00036 -0.00040
Cl22 -0.00132 0.00052 -0.00191
Cl23 0.00161 0.00529 0.00570
Cl24 -0.00051 -0.00043 0.00108
Cl25 0.00015 0.00014 -0.00042
Cl26 -0.00035 0.00136 -0.00426
Cl27 0.00084 0.00093 -0.00040
Cl28 0.00111 0.00089 0.00073
Cl29 -0.00003 0.00147 -0.00085
Cl30 0.00125 -0.00084 -0.00227
Cl31 -0.00116 0.00044 0.00192
Cl32 -0.00224 -0.01336 0.01491
Cl33 -0.00456 -0.00352 0.00124
Cl34 0.00116 -0.00055 -0.00182
Cl35 -0.00008 0.00058 0.00072
Cl36 0.00142 0.00058 0.00088
Cl37 -0.00044 0.00219 -0.00229
Cl38 -0.00343 0.00059 -0.00630
Cl39 -0.00133 -0.00105 -0.00015
Cl40 -0.00278 0.00300 -0.00651
Cl41 -0.00007 -0.00056 0.00061
Cl42 0.00026 -0.00086 -0.00082

Bi3 moved by -0.00014 -0.00094 -0.01497
Al1 0.00203 -0.00225 0.00736
Al2 -0.00094 0.00272 -0.01024
Al3 -0.03215 -0.00014 -0.00068
Al4 -0.00027 0.00401 -0.00312
Al5 -0.00076 -0.00031 -0.00331
Al6 -0.00335 -0.00172 0.00365
Al7 -0.00115 -0.00215 0.00385
Al8 0.00000 0.00043 0.00158
Al9 0.00163 0.03476 -0.01560
Al10 0.00163 -0.00002 0.00274
Bi1 -0.00666 -0.00114 -0.01783
Bi2 -0.00087 0.00222 -0.00569
Bi3 0.00492 0.00586 0.13949
Bi4 0.00345 -0.00563 -0.00178
Cl1 0.00001 0.00064 -0.00327
Cl2 0.00025 -0.00007 -0.00081
Cl3 -0.00452 0.00015 -0.00678
Cl4 0.00273 -0.00198 -0.00976
Cl5 -0.00393 -0.00576 0.00269
Cl6 0.00563 -0.00223 0.00483
Cl7 -0.00119 0.00406 0.00674
Cl8 -0.00041 -0.00377 -0.00237
Cl9 -0.00097 -0.00285 0.00127
Cl10 -0.00044 0.00044 0.00376
Cl11 0.00078 0.00123 -0.00046
Cl12 0.00624 -0.01027 -0.03910
Cl13 0.01104 -0.02416 -0.06012
Cl14 0.00061 -0.00108 0.00171
Cl15 0.00054 0.00009 -0.00096
Cl16 -0.00010 -0.00002 -0.00080
Cl17 0.00048 0.00114 0.00183
Cl18 0.00076 -0.00051 0.00323
Cl19 0.00280 -0.00222 0.00357
Cl20 0.00015 0.00129 -0.00258
Cl21 0.00012 -0.00093 -0.00007
Cl22 -0.00082 0.00098 0.00074
Cl23 -0.00231 -0.00367 -0.00495
Cl24 0.00105 0.00010 -0.00215
Cl25 0.00013 0.00036 0.00048
Cl26 -0.00002 -0.00106 0.00267
Cl27 -0.00020 -0.00213 -0.00035
Cl28 -0.00013 0.00014 0.00013
Cl29 -0.00010 0.00019 0.00127
Cl30 0.00178 0.00026 0.00040
Cl31 -0.00057 0.00033 -0.00149
Cl32 0.00276 0.01080 -0.01533
Cl33 0.00644 0.00297 -0.00196
Cl34 -0.00216 0.00142 0.00032
Cl35 0.00022 0.00138 -0.00025
Cl36 -0.00024 -0.00127 -0.00200
Cl37 -0.00072 -0.00083 0.00367
Cl38 0.00374 -0.00202 0.00603
Cl39 0.00134 -0.00039 0.00054
Cl40 0.00245 -0.00064 0.00864
Cl41 -0.00152 0.00303 0.00016
Cl42 0.00081 0.00015 0.00048

Bi4 moved by 0.01500 -0.00004 -0.00003
Al1 -0.00015 0.00645 -0.00230
Al2 0.00091 0.00012 -0.00072
Al3 0.00903 0.00313 -0.00067
Al4 -0.00098 -0.00060 0.00005
Al5 -0.00062 0.00140 -0.00057
Al6 0.00626 0.01123 0.03539
Al7 -0.00089 0.00017 0.00547
Al8 -0.00229 -0.00080 -0.00014
Al9 0.00038 0.00122 0.00133
Al10 0.00370 0.03586 -0.00744
Bi1 -0.00537 0.00136 -0.00382
Bi2 0.00906 -0.00121 0.00498
Bi3 -0.00069 0.00242 -0.00281
Bi4 -0.13564 -0.01683 -0.00364
Cl1 0.00010 -0.00019 -0.00159
Cl2 0.00057 -0.00072 -0.00021
Cl3 0.00200 -0.00220 -0.00017
Cl4 -0.00300 0.00002 0.00015
Cl5 -0.00106 -0.00007 0.00050
Cl6 0.00107 -0.00110 -0.00095
Cl7 0.00468 0.00218 0.00162
Cl8 0.00035 -0.00278 -0.00013
Cl9 -0.00151 -0.00092 -0.00031
Cl10 -0.00061 0.00036 0.00059
Cl11 -0.00360 -0.00316 -0.00145
Cl12 -0.00284 0.00020 0.00215
Cl13 -0.00024 0.00013 0.00024
Cl14 0.00073 -0.00070 -0.00175
Cl15 0.00134 0.00047 -0.00132
Cl16 0.00053 -0.00024 0.00142
Cl17 -0.00074 0.00038 0.00120
Cl18 0.00078 -0.00069 0.00044
Cl19 -0.00065 -0.00034 0.00059
Cl20 -0.00036 0.00131 -0.00706
Cl21 0.01095 -0.00450 0.00073
Cl22 -0.00882 -0.00373 -0.00111
Cl23 -0.00106 -0.00026 0.00069
Cl24 0.00141 -0.00037 0.00022
Cl25 0.00029 0.00032 -0.00018
Cl26 0.00743 -0.00263 -0.00924
Cl27 -0.00006 -0.00052 -0.00054
Cl28 0.00014 0.00051 -0.00032
Cl29 -0.00232 0.00176 0.00021
Cl30 -0.00139 -0.00479 -0.00417
Cl31 -0.00039 -0.00471 0.00451
Cl32 0.00032 -0.00173 -0.00033
Cl33 -0.00659 -0.00342 -0.00301
Cl34 0.01070 0.00090 0.00197
Cl35 0.00102 0.00173 -0.00043
Cl36 -0.00040 -0.00044 -0.00179
Cl37 -0.00109 0.00138 0.00024
Cl38 -0.00037 -0.00200 0.00049
Cl39 0.00104 -0.00151 0.00035
Cl40 0.00115 0.00109 -0.00046
Cl41 0.05208 -0.00666 0.00414
Cl42 0.05575 -0.00631 -0.01103

Bi4 moved by -0.01500 0.00004 0.00003
Al1 0.00142 -0.00409 0.00279
Al2 0.00059 -0.00052 -0.00054
Al3 -0.00729 -0.00353 0.00091
Al4 -0.00216 0.00008 -0.00216
Al5 0.00000 -0.00055 -0.00128
Al6 -0.00735 -0.01213 -0.03413
Al7 -0.00119 -0.00039 -0.00576
Al8 0.00107 0.00103 0.00044
Al9 0.00070 -0.00005 -0.00164
Al10 -0.00016 -0.03562 0.01236
Bi1 0.00587 -0.00139 -0.00390
Bi2 -0.01077 -0.00191 -0.00302
Bi3 -0.00011 0.00062 0.00187
Bi4 0.13860 0.00873 0.01187
Cl1 -0.00063 0.00046 0.00038
Cl2 0.00018 -0.00018 -0.00064
Cl3 0.00135 -0.00044 -0.00068
Cl4 0.00002 0.00089 0.00045
Cl5 -0.00011 0.00023 0.00089
Cl6 -0.00007 -0.00063 -0.00088
Cl7 -0.00620 0.00494 -0.00061
Cl8 -0.00054 -0.00064 -0.00086
Cl9 0.00065 0.00012 -0.00043
Cl10 -0.00164 0.00037 0.00091
Cl11 0.00239 0.00532 0.00163
Cl12 0.00201 -0.00119 -0.00158
Cl13 0.00003 0.00003 -0.00010
Cl14 0.00103 -0.00143 0.00073
Cl15 0.00044 -0.00140 0.00044
Cl16 -0.00100 0.00045 -0.00070
Cl17 -0.00105 0.00220 0.00115
Cl18 0.00090 -0.00082 0.00021
Cl19 0.00083 0.00125 0.00039
Cl20 0.00012 -0.00141 0.00643
Cl21 -0.01004 0.00282 -0.00112
Cl22 0.00667 0.00521 -0.00010
Cl23 0.00039 0.00169 0.00001
Cl24 -0.00084 0.00007 -0.00128
Cl25 -0.00001 0.00018 0.00026
Cl26 -0.00768 0.00285 0.00750
Cl27 0.00071 -0.00067 -0.00021
Cl28 0.00084 0.00053 0.00120
Cl29 0.00218 -0.00012 0.00021
Cl30 0.00442 0.00416 0.00227
Cl31 -0.00130 0.00545 -0.00409
Cl32 0.00017 -0.00090 -0.00014
Cl33 0.00852 0.00290 0.00227
Cl34 -0.01174 0.00004 -0.00330
Cl35 -0.00088 0.00025 0.00091
Cl36 0.00158 -0.00023 0.00069
Cl37 -0.00006 -0.00003 0.00111
Cl38 0.00070 0.00061 -0.00076
Cl39 -0.00106 0.00007 0.00005
Cl40 -0.00145 0.00126 0.00257
Cl41 -0.04988 0.00970 -0.00337
Cl42 -0.05915 0.00576 0.01036

Bi4 moved by 0.00371 0.01453 0.00003
Al1 0.00251 0.00736 -0.00576
Al2 0.00001 0.00447 0.00073
Al3 0.00235 0.00240 -0.00126
Al4 -0.00183 -0.00196 0.00016
Al5 0.00160 0.00384 -0.00110
Al6 0.01196 -0.00182 0.00999
Al7 -0.00025 -0.00219 0.00125
Al8 -0.00191 -0.00108 -0.00267
Al9 -0.00238 -0.00059 -0.00088
Al10 0.03808 0.01536 -0.00301
Bi1 -0.00119 -0.01653 -0.03881
Bi2 0.00508 0.00050 0.00425
Bi3 0.00023 0.00601 0.00062
Bi4 -0.04590 -0.13594 0.00925
Cl1 -0.00164 0.00128 -0.00232
Cl2 0.00029 -0.00159 0.00085
Cl3 0.00111 -0.00357 0.00054
Cl4 -0.00173 -0.00016 -0.00032
Cl5 -0.00030 0.00085 0.00058
Cl6 0.00357 0.00304 0.00625
Cl7 0.00162 0.04562 0.01152
Cl8 -0.00368 -0.00750 0.00323
Cl9 0.00066 -0.00285 -0.00050
Cl10 -0.00234 -0.00032 -0.00052
Cl11 -0.00414 0.00001 0.00026
Cl12 0.00154 -0.00114 -0.00028
Cl13 0.00017 -0.00045 0.00016
Cl14 0.00093 -0.00073 -0.00206
Cl15 0.00108 0.00002 -0.00048
Cl16 -0.00010 -0.00016 0.00195
Cl17 -0.00158 0.00085 0.00161
Cl18 0.00068 -0.00154 -0.00001
Cl19 0.00016 -0.00259 0.00091
Cl20 -0.00123 0.00275 -0.00190
Cl21 -0.01023 0.05719 -0.01207
Cl22 -0.00451 -0.00016 -0.00141
Cl23 -0.00185 -0.00144 0.00108
Cl24 0.00063 0.00000 0.00224
Cl25 0.00007 -0.00022 -0.00002
Cl26 0.00004 0.01679 0.00535
Cl27 0.00078 0.00066 -0.00061
Cl28 0.00020 0.00077 -0.00017
Cl29 -0.00048 -0.00170 0.00038
Cl30 -0.00511 -0.00281 -0.00577
Cl31 -0.00371 -0.00244 0.00627
Cl32 0.00099 -0.00190 0.00040
Cl33 -0.00114 0.00010 -0.00090
Cl34 -0.00041 0.00895 0.01301
Cl35 0.00051 0.00250 -0.00005
Cl36 0.00028 0.00005 -0.00076
Cl37 -0.00058 0.00138 -0.00031
Cl38 0.00012 -0.00180 -0.00002
Cl39 -0.00248 -0.00237 0.00100
Cl40 0.00128 0.00184 0.00199
Cl41 0.01374 0.00854 -0.00026
Cl42 0.00843 0.00440 -0.00158

Bi4 moved by -0.00371 -0.01453 -0.00003
Al1 -0.00122 -0.00502 0.00622
Al2 0.00147 -0.00483 -0.00201
Al3 -0.00060 -0.00272 0.00152
Al4 -0.00132 0.00143 -0.00229
Al5 -0.00225 -0.00300 -0.00071
Al6 -0.01302 0.00113 -0.00825
Al7 -0.00186 0.00198 -0.00147
Al8 0.00068 0.00130 0.00296
Al9 0.00352 0.00177 0.00057
Al10 -0.03407 -0.01542 0.00796
Bi1 0.00174 0.01661 0.03150
Bi2 -0.00677 -0.00371 -0.00234
Bi3 -0.00099 -0.00297 -0.00153
Bi4 0.04744 0.12722 -0.00135
Cl1 0.00111 -0.00102 0.00109
Cl2 0.00045 0.00069 -0.00170
Cl3 0.00223 0.00092 -0.00138
Cl4 -0.00125 0.00107 0.00091
Cl5 -0.00088 -0.00070 0.00081
Cl6 -0.00263 -0.00482 -0.00817
Cl7 -0.00307 -0.04168 -0.00977
Cl8 0.00348 0.00409 -0.00421
Cl9 -0.00154 0.00207 -0.00024
Cl10 0.00011 0.00105 0.00201
Cl11 0.00294 0.00207 -0.00011
Cl12 -0.00238 0.00011 0.00083
Cl13 -0.00039 0.00062 -0.00002
Cl14 0.00084 -0.00139 0.00106
Cl15 0.00071 -0.00093 -0.00041
Cl16 -0.00038 0.00038 -0.00123
Cl17 -0.00019 0.00174 0.00074
Cl18 0.00101 0.00003 0.00066
Cl19 0.00003 0.00347 0.00008
Cl20 0.00099 -0.00284 0.00117
Cl21 0.01121 -0.05432 0.01062
Cl22 0.00235 0.00167 0.00022
Cl23 0.00117 0.00287 -0.00038
Cl24 -0.00005 -0.00031 -0.00328
Cl25 0.00021 0.00073 0.00009
Cl26 -0.00038 -0.01660 -0.00695
Cl27 -0.00015 -0.00185 -0.00013
Cl28 0.00078 0.00027 0.00104
Cl29 0.00036 0.00336 0.00004
Cl30 0.00805 0.00224 0.00386
Cl31 0.00196 0.00324 -0.00584
Cl32 -0.00051 -0.00072 -0.00089
Cl33 0.00305 -0.00067 0.00014
Cl34 -0.00065 -0.00806 -0.01474
Cl35 -0.00036 -0.00052 0.00052
Cl36 0.00089 -0.00073 -0.00034
Cl37 -0.00058 0.00001 0.00169
Cl38 0.00020 0.00035 -0.00024
Cl39 0.00249 0.00092 -0.00061
Cl40 -0.00161 0.00051 0.00014
Cl41 -0.01502 -0.00600 0.00100
Cl42 -0.00736 -0.00511 0.00116

Bi4 moved by 0.00014 0.00094 0.01497
Al1 0.00082 0.00069 0.00189
Al2 0.00072 0.00221 -0.00526
Al3 0.00402 0.00088 -0.00256
Al4 -0.00079 0.00028 0.00189
Al5 -0.00469 -0.00215 0.00006
Al6 0.03429 -0.00052 0.00157
Al7 0.00085 -0.00343 0.00983
Al8 -0.00091 -0.00296 0.00632
Al9 0.00433 0.00052 0.00851
Al10 -0.00512 -0.00075 -0.00436
Bi1 0.00177 -0.03686 0.01839
Bi2 -0.00200 -0.00230 -0.00226
Bi3 -0.00313 0.00411 0.00507
Bi4 -0.00837 -0.00405 -0.13428
Cl1 -0.00410 0.00155 -0.00718
Cl2 0.00087 0.00008 -0.00316
Cl3 0.00212 -0.00294 -0.00056
Cl4 -0.00185 0.00002 -0.00034
Cl5 -0.00111 0.00008 -0.00051
Cl6 -0.00225 -0.00125 -0.00569
Cl7 -0.00038 -0.00437 0.00935
Cl8 0.00036 -0.00094 0.00045
Cl9 -0.00093 -0.00067 0.00021
Cl10 0.00014 0.00070 0.00251
Cl11 -0.00633 -0.00199 0.00164
Cl12 0.00071 -0.00124 -0.00032
Cl13 -0.00022 0.00083 -0.00331
Cl14 0.00074 -0.00103 -0.00035
Cl15 0.00108 0.00048 -0.00184
Cl16 -0.00055 -0.00026 -0.00171
Cl17 0.00368 0.00985 -0.00077
Cl18 0.00149 -0.00050 0.00071
Cl19 -0.00027 -0.00075 0.00295
Cl20 -0.00281 0.00273 -0.00347
Cl21 0.00342 -0.00893 0.00659
Cl22 -0.00115 0.00080 0.00132
Cl23 0.00014 0.00089 0.00008
Cl24 0.00026 -0.00015 -0.00171
Cl25 0.00104 0.00086 -0.00249
Cl26 -0.00736 0.03020 0.04576
Cl27 -0.00121 -0.00067 -0.00138
Cl28 0.00070 0.00025 -0.00264
Cl29 0.00054 0.00004 0.00093
Cl30 0.00212 0.00043 0.00217
Cl31 -0.00058 0.00240 0.00057
Cl32 0.00006 -0.00176 -0.00421
Cl33 -0.00020 -0.00020 0.00048
Cl34 -0.00794 0.01353 0.04875
Cl35 0.00026 0.00295 -0.00132
Cl36 -0.00026 -0.00061 -0.00351
Cl37 -0.00057 0.00020 0.00086
Cl38 -0.00003 -0.00151 0.00265
Cl39 0.00205 0.00259 -0.00082
Cl40 -0.00341 0.00082 -0.00254
Cl41 -0.00015 -0.00033 0.00618
Cl42 0.00011 0.00209 0.01083

Bi4 moved by -0.00014 -0.00094 -0.01497
Al1 0.00045 0.00162 -0.00134
Al2 0.00077 -0.00259 0.00396
Al3 -0.00230 -0.00124 0.00284
Al4 -0.00236 -0.00079 -0.00404
Al5 0.00400 0.00299 -0.00193
Al6 -0.03577 -0.00028 0.00011
Al7 -0.00296 0.00324 -0.01008
Al8 -0.00030 0.00321 -0.00599
Al9 -0.00320 0.00064 -0.00880
Al10 0.00859 0.00044 0.00946
Bi1 -0.00125 0.03634 -0.02574
Bi2 0.00024 -0.00086 0.00411
Bi3 0.00239 -0.00111 -0.00594
Bi4 0.01186 -0.00264 0.14127
Cl1 0.00358 -0.00129 0.00597
Cl2 -0.00012 -0.00098 0.00229
Cl3 0.00122 0.00032 -0.00029
Cl4 -0.00113 0.00089 0.00092
Cl5 -0.00007 0.00007 0.00190
Cl6 0.00321 -0.00049 0.00384
Cl7 -0.00115 0.01140 -0.00839
Cl8 -0.00054 -0.00245 -0.00147
Cl9 0.00007 -0.00013 -0.00094
Cl10 -0.00238 0.00003 -0.00098
Cl11 0.00519 0.00413 -0.00152
Cl12 -0.00155 0.00021 0.00084
Cl13 0.00001 -0.00066 0.00343
Cl14 0.00102 -0.00110 -0.00063
Cl15 0.00070 -0.00141 0.00095
Cl16 0.00007 0.00047 0.00240
Cl17 -0.00541 -0.00717 0.00310
Cl18 0.00021 -0.00101 -0.00005
Cl19 0.00045 0.00165 -0.00197
Cl20 0.00262 -0.00285 0.00276
Cl21 -0.00255 0.00754 -0.00697
Cl22 -0.00097 0.00072 -0.00251
Cl23 -0.00081 0.00055 0.00061
Cl24 0.00031 -0.00016 0.00062
Cl25 -0.00075 -0.00036 0.00257
Cl26 0.00652 -0.02886 -0.04353
Cl27 0.00183 -0.00053 0.00063
Cl28 0.00030 0.00078 0.00351
Cl29 -0.00066 0.00161 -0.00049
Cl30 0.00092 -0.00098 -0.00400
Cl31 -0.00113 -0.00162 -0.00023
Cl32 0.00041 -0.00084 0.00372
Cl33 0.00215 -0.00034 -0.00123
Cl34 0.00640 -0.01387 -0.05385
Cl35 -0.00011 -0.00100 0.00179
Cl36 0.00145 -0.00007 0.00241
Cl37 -0.00058 0.00116 0.00054
Cl38 0.00035 0.00007 -0.00291
Cl39 -0.00204 -0.00401 0.00122
Cl40 0.00307 0.00154 0.00465
Cl41 -0.00159 0.00288 -0.00542
Cl42 0.00133 -0.00284 -0.01119

Cl1 moved by 0.01500 -0.00004 -0.00003
Al1 0.00018 0.00094 -0.00003
Al2 0.00085 -0.00056 -0.00041
Al3 0.00083 -0.00299 0.00067
Al4 -0.00123 -0.00130 -0.00344
Al5 -0.00017 0.00011 -0.00077
Al6 0.00726 -0.00002 0.00220
Al7 0.00792 -0.00045 -0.00053
Al8 0.00005 -0.00276 0.00052
Al9 0.00004 0.00041 -0.00028
Al10 0.00130 -0.00018 0.00256
Bi1 0.00015 0.00056 -0.00417
Bi2 -0.00090 -0.00164 0.00064
Bi3 -0.00081 0.00166 -0.00072
Bi4 0.00156 -0.00519 0.00002
Cl1 -0.04546 0.00169 -0.00747
Cl2 0.00035 -0.00037 -0.00040
Cl3 0.00216 -0.00189 -0.00029
Cl4 -0.00095 0.00113 0.00035
Cl5 0.00153 0.00071 0.00284
Cl6 0.00125 -0.00095 -0.00123
Cl7 -0.00073 0.00327 0.00064
Cl8 0.00000 -0.00164 -0.00053
Cl9 -0.00041 -0.00038 -0.00039
Cl10 -0.00125 0.00042 0.00061
Cl11 -0.00168 0.00163 -0.00036
Cl12 0.00017 -0.00018 0.00036
Cl13 -0.00010 0.00006 0.00019
Cl14 0.00084 -0.00115 0.00006
Cl15 0.00002 -0.00033 -0.00039
Cl16 0.00067 0.00069 0.00054
Cl17 -0.00092 0.00120 0.00119
Cl18 0.00073 -0.00070 0.00021
Cl19 0.00008 0.00054 0.00046
Cl20 -0.00426 -0.00156 -0.00092
Cl21 0.00066 -0.00027 -0.00040
Cl22 -0.00093 0.00079 -0.00051
Cl23 -0.00015 0.00069 0.00038
Cl24 0.00040 0.00015 -0.00024
Cl25 0.00011 0.00065 -0.00036
Cl26 -0.00037 0.00005 0.00108
Cl27 0.00064 -0.00038 -0.00021
Cl28 -0.00115 0.00060 0.00088
Cl29 -0.00014 0.00085 0.00019
Cl30 0.00162 -0.00027 -0.00092
Cl31 -0.00083 0.00040 0.00019
Cl32 0.00010 -0.00134 -0.00017
Cl33 0.00771 0.00037 -0.00978
Cl34 0.01095 0.00343 0.01473
Cl35 0.00481 0.01069 -0.00239
Cl36 0.00845 -0.00902 0.00439
Cl37 -0.00063 0.00072 0.00067
Cl38 0.00016 -0.00031 -0.00049
Cl39 -0.00004 -0.00076 0.00021
Cl40 0.00010 0.00123 0.00118
Cl41 -0.00031 0.00131 0.00029
Cl42 -0.00023 -0.00039 -0.00045

Cl1 moved by -0.01500 0.00004 0.00003
Al1 0.00110 0.00138 0.00052
Al2 0.00064 0.00018 -0.00087
Al3 0.00091 0.00263 -0.00040
Al4 -0.00193 0.00078 0.00130
Al5 -0.00049 0.00074 -0.00107
Al6 -0.00840 -0.00095 -0.00091
Al7 -0.01001 -0.00008 0.00025
Al8 -0.00125 0.00300 -0.00022
Al9 0.00108 0.00076 -0.00004
Al10 0.00229 0.00004 0.00247
Bi1 0.00036 -0.00069 -0.00332
Bi2 -0.00082 -0.00151 0.00128
Bi3 0.00005 0.00136 -0.00017
Bi4 0.00085 -0.00219 0.00751
Cl1 0.04491 -0.00115 0.00644
Cl2 0.00039 -0.00054 -0.00046
Cl3 0.00119 -0.00076 -0.00055
Cl4 -0.00205 -0.00023 0.00024
Cl5 -0.00277 -0.00057 -0.00152
Cl6 -0.00027 -0.00080 -0.00067
Cl7 -0.00078 0.00369 0.00033
Cl8 -0.00020 -0.00178 -0.00046
Cl9 -0.00045 -0.00042 -0.00035
Cl10 -0.00099 0.00031 0.00090
Cl11 0.00048 0.00052 0.00049
Cl12 -0.00099 -0.00085 0.00018
Cl13 -0.00011 0.00010 -0.00006
Cl14 0.00093 -0.00097 -0.00106
Cl15 0.00176 -0.00061 -0.00049
Cl16 -0.00114 -0.00047 0.00018
Cl17 -0.00084 0.00142 0.00115
Cl18 0.00096 -0.00081 0.00044
Cl19 0.00010 0.00035 0.00052
Cl20 0.00404 0.00125 0.00009
Cl21 0.00018 -0.00100 -0.00008
Cl22 -0.00122 0.00071 -0.00069
Cl23 -0.00052 0.00075 0.00032
Cl24 0.00018 -0.00045 -0.00082
Cl25 0.00018 -0.00015 0.00043
Cl26 0.00000 0.00026 -0.00266
Cl27 -0.00001 -0.00081 -0.00053
Cl28 0.00213 0.00043 0.00004
Cl29 0.00001 0.00081 0.00023
Cl30 0.00140 -0.00030 -0.00096
Cl31 -0.00088 0.00040 0.00019
Cl32 0.00038 -0.00127 -0.00032
Cl33 -0.00588 -0.00088 0.00923
Cl34 -0.01177 -0.00249 -0.01590
Cl35 -0.00457 -0.00855 0.00281
Cl36 -0.00741 0.00856 -0.00557
Cl37 -0.00052 0.00065 0.00071
Cl38 0.00016 -0.00112 0.00022
Cl39 0.00005 -0.00069 0.00018
Cl40 -0.00043 0.00112 0.00095
Cl41 -0.00129 0.00119 0.00046
Cl42 0.00129 -0.00032 0.00008

Cl1 moved by 0.00371 0.01453 0.00003
Al1 0.00005 -0.00097 -0.00038
Al2 0.00049 -0.00106 0.00013
Al3 -0.00300 -0.00151 0.00164
Al4 -0.00033 0.00182 0.00085
Al5 -0.00034 -0.00044 -0.00066
Al6 0.00164 0.02229 0.02450
Al7 0.00164 0.05027 -0.00483
Al8 -0.00103 -0.00457 0.00110
Al9 0.00046 0.00130 -0.00028
Al10 0.00209 -0.00020 0.00244
Bi1 0.00008 -0.00018 -0.00396
Bi2 -0.00087 -0.00200 0.00146
Bi3 -0.00101 0.00091 -0.00096
Bi4 0.00097 -0.00281 0.00418
Cl1 -0.01032 -0.11657 -0.01841
Cl2 0.00044 0.00030 -0.00056
Cl3 0.00109 0.00083 -0.00087
Cl4 0.00024 0.00131 0.00019
Cl5 0.00087 -0.00087 0.00186
Cl6 0.00023 -0.00088 -0.00084
Cl7 -0.00077 0.00325 0.00046
Cl8 -0.00010 -0.00119 -0.00058
Cl9 -0.00024 -0.00007 -0.00050
Cl10 -0.00116 0.00047 0.00038
Cl11 0.00150 0.00651 -0.01001
Cl12 -0.00006 -0.00046 0.00026
Cl13 -0.00014 0.00018 0.00032
Cl14 0.00080 -0.00087 -0.00109
Cl15 0.00122 0.00106 -0.00108
Cl16 0.00068 0.00120 0.00078
Cl17 -0.00083 0.00153 0.00111
Cl18 0.00084 -0.00063 0.00013
Cl19 0.00048 0.00120 -0.00005
Cl20 -0.00207 0.02469 0.01985
Cl21 0.00059 -0.00089 -0.00020
Cl22 -0.00145 0.00073 -0.00061
Cl23 -0.00060 0.00152 0.00042
Cl24 0.00087 0.00040 0.00009
Cl25 0.00022 0.00117 -0.00066
Cl26 -0.00011 -0.00001 -0.00106
Cl27 0.00003 -0.00135 -0.00046
Cl28 -0.00074 0.00188 -0.00637
Cl29 0.00003 0.00115 0.00007
Cl30 0.00140 -0.00027 -0.00095
Cl31 -0.00083 0.00052 0.00048
Cl32 0.00017 -0.00151 -0.00006
Cl33 0.00357 -0.00227 -0.00315
Cl34 0.00247 -0.00163 0.00256
Cl35 0.00812 0.01222 -0.00350
Cl36 -0.00682 0.00418 -0.00452
Cl37 -0.00088 0.00056 0.00029
Cl38 0.00056 -0.00033 -0.00090
Cl39 0.00005 -0.00067 0.00012
Cl40 -0.00009 0.00115 0.00126
Cl41 -0.00074 0.00093 0.00044
Cl42 0.00061 -0.00133 0.00016

Cl1 moved by -0.00371 -0.01453 -0.00003
Al1 0.00123 0.00331 0.00086
Al2 0.00101 0.00068 -0.00141
Al3 0.00474 0.00109 -0.00139
Al4 -0.00284 -0.00237 -0.00297
Al5 -0.00032 0.00129 -0.00117
Al6 -0.00286 -0.02328 -0.02266
Al7 -0.00392 -0.04599 0.00318
Al8 -0.00017 0.00481 -0.00079
Al9 0.00067 -0.00013 -0.00003
Al10 0.00151 0.00008 0.00258
Bi1 0.00043 0.00003 -0.00350
Bi2 -0.00085 -0.00116 0.00045
Bi3 0.00026 0.00209 0.00006
Bi4 0.00142 -0.00452 0.00345
Cl1 0.01001 0.11193 0.01799
Cl2 0.00030 -0.00122 -0.00031
Cl3 0.00228 -0.00350 0.00004
Cl4 -0.00328 -0.00043 0.00042
Cl5 -0.00207 0.00105 -0.00048
Cl6 0.00073 -0.00086 -0.00104
Cl7 -0.00073 0.00371 0.00050
Cl8 -0.00011 -0.00223 -0.00040
Cl9 -0.00063 -0.00073 -0.00024
Cl10 -0.00108 0.00026 0.00113
Cl11 -0.00270 -0.00439 0.01028
Cl12 -0.00076 -0.00056 0.00029
Cl13 -0.00007 -0.00001 -0.00019
Cl14 0.00097 -0.00126 0.00009
Cl15 0.00056 -0.00200 0.00019
Cl16 -0.00114 -0.00098 -0.00006
Cl17 -0.00093 0.00109 0.00123
Cl18 0.00085 -0.00088 0.00051
Cl19 -0.00030 -0.00031 0.00104
Cl20 0.00175 -0.02422 -0.02001
Cl21 0.00025 -0.00040 -0.00027
Cl22 -0.00071 0.00077 -0.00058
Cl23 -0.00007 -0.00009 0.00028
Cl24 -0.00030 -0.00070 -0.00116
Cl25 0.00007 -0.00067 0.00073
Cl26 -0.00025 0.00032 -0.00058
Cl27 0.00060 0.00017 -0.00028
Cl28 0.00173 -0.00086 0.00726
Cl29 -0.00017 0.00051 0.00035
Cl30 0.00162 -0.00031 -0.00093
Cl31 -0.00088 0.00027 -0.00008
Cl32 0.00030 -0.00110 -0.00042
Cl33 -0.00153 0.00178 0.00232
Cl34 -0.00362 0.00243 -0.00420
Cl35 -0.00775 -0.01002 0.00388
Cl36 0.00793 -0.00484 0.00340
Cl37 -0.00028 0.00081 0.00109
Cl38 -0.00024 -0.00109 0.00064
Cl39 -0.00004 -0.00077 0.00028
Cl40 -0.00024 0.00120 0.00087
Cl41 -0.00087 0.00157 0.00032
Cl42 0.00046 0.00062 -0.00053

Cl1 moved by 0.00014 0.00094 0.01497
Al1 0.00073 0.00118 0.00186
Al2 0.00098 0.00079 -0.00244
Al3 0.00377 0.00352 -0.00037
Al4 -0.00691 0.00022 -0.00360
Al5 -0.00037 0.00058 -0.00213
Al6 -0.00196 0.01313 0.05718
Al7 -0.00138 0.01117 0.01358
Al8 -0.00061 0.00264 0.00065
Al9 -0.00066 -0.00013 0.00070
Al10 0.00140 -0.00085 0.00253
Bi1 0.00002 -0.00001 -0.00694
Bi2 -0.00144 -0.00054 -0.00240
Bi3 0.00041 0.00173 0.00217
Bi4 0.00018 -0.00511 -0.00266
Cl1 -0.00783 -0.02483 -0.12401
Cl2 0.00034 -0.00046 -0.00044
Cl3 0.00157 -0.00158 -0.00065
Cl4 -0.00237 -0.00029 -0.00071
Cl5 0.00353 0.00074 0.00259
Cl6 -0.00040 -0.00039 0.00031
Cl7 -0.00068 0.00307 0.00207
Cl8 -0.00007 -0.00171 -0.00079
Cl9 -0.00073 -0.00093 -0.00007
Cl10 -0.00100 0.00037 0.00150
Cl11 -0.00235 -0.00588 0.00863
Cl12 -0.00122 -0.00137 -0.00045
Cl13 0.00006 0.00051 -0.00088
Cl14 0.00143 -0.00187 0.00092
Cl15 0.00096 -0.00131 -0.00129
Cl16 -0.00078 -0.00049 -0.00028
Cl17 -0.00108 0.00107 0.00138
Cl18 0.00093 -0.00079 0.00092
Cl19 -0.00034 -0.00012 0.00110
Cl20 -0.00055 0.02222 0.00464
Cl21 0.00083 -0.00026 -0.00032
Cl22 -0.00092 0.00101 0.00030
Cl23 -0.00045 0.00070 0.00018
Cl24 0.00020 -0.00064 -0.00151
Cl25 0.00013 -0.00023 0.00056
Cl26 -0.00037 -0.00003 0.00211
Cl27 0.00073 -0.00067 -0.00029
Cl28 0.00431 -0.00916 0.01787
Cl29 -0.00012 0.00053 0.00053
Cl30 0.00184 -0.00005 -0.00034
Cl31 -0.00082 0.00065 -0.00040
Cl32 0.00044 -0.00101 -0.00128
Cl33 -0.00833 -0.00123 0.00865
Cl34 0.01548 0.00329 0.01418
Cl35 -0.00291 -0.00443 0.00040
Cl36 0.00567 -0.00484 -0.00054
Cl37 0.00009 0.00034 0.00245
Cl38 -0.00011 -0.00131 0.00103
Cl39 -0.00006 -0.00058 0.00023
Cl40 0.00021 0.00159 0.00186
Cl41 -0.00048 0.00180 0.00041
Cl42 0.00103 0.00022 0.00130

Cl1 moved by -0.00014 -0.00094 -0.01497
Al1 0.00055 0.00115 -0.00135
Al2 0.00051 -0.00117 0.00116
Al3 -0.00201 -0.00387 0.00063
Al4 0.00379 -0.00076 0.00141
Al5 -0.00029 0.00028 0.00028
Al6 0.00079 -0.01273 -0.04980
Al7 -0.00073 -0.01118 -0.01392
Al8 -0.00060 -0.00235 -0.00036
Al9 0.00178 0.00129 -0.00102
Al10 0.00219 0.00071 0.00250
Bi1 0.00050 -0.00012 -0.00055
Bi2 -0.00028 -0.00262 0.00431
Bi3 -0.00116 0.00130 -0.00306
Bi4 0.00222 -0.00226 0.01019
Cl1 0.00732 0.02337 0.11710
Cl2 0.00040 -0.00045 -0.00042
Cl3 0.00177 -0.00106 -0.00020
Cl4 -0.00062 0.00120 0.00129
Cl5 -0.00481 -0.00059 -0.00125
Cl6 0.00138 -0.00136 -0.00219
Cl7 -0.00082 0.00389 -0.00110
Cl8 -0.00013 -0.00171 -0.00020
Cl9 -0.00013 0.00013 -0.00067
Cl10 -0.00124 0.00036 0.00001
Cl11 0.00113 0.00784 -0.00829
Cl12 0.00040 0.00033 0.00099
Cl13 -0.00027 -0.00035 0.00101
Cl14 0.00033 -0.00025 -0.00191
Cl15 0.00082 0.00037 0.00041
Cl16 0.00030 0.00070 0.00099
Cl17 -0.00069 0.00155 0.00096
Cl18 0.00076 -0.00072 -0.00026
Cl19 0.00051 0.00101 -0.00011
Cl20 0.00031 -0.02205 -0.00541
Cl21 0.00001 -0.00101 -0.00015
Cl22 -0.00123 0.00049 -0.00149
Cl23 -0.00022 0.00073 0.00052
Cl24 0.00037 0.00033 0.00043
Cl25 0.00015 0.00073 -0.00048
Cl26 0.00000 0.00034 -0.00370
Cl27 -0.00010 -0.00051 -0.00045
Cl28 -0.00337 0.01051 -0.01744
Cl29 -0.00002 0.00112 -0.00010
Cl30 0.00118 -0.00052 -0.00154
Cl31 -0.00088 0.00016 0.00078
Cl32 0.00004 -0.00161 0.00079
Cl33 0.01007 0.00071 -0.00925
Cl34 -0.01618 -0.00237 -0.01548
Cl35 0.00300 0.00630 0.00012
Cl36 -0.00441 0.00411 -0.00048
Cl37 -0.00125 0.00103 -0.00107
Cl38 0.00043 -0.00012 -0.00129
Cl39 0.00006 -0.00086 0.00017
Cl40 -0.00054 0.00076 0.00026
Cl41 -0.00112 0.00071 0.00035
Cl42 0.00003 -0.00092 -0.00166

Cl2 moved by 0.01500 -0.00004 -0.00003
Al1 0.00082 -0.00003 -0.00202
Al2 0.00155 -0.00105 -0.00335
Al3 0.00084 -0.00029 -0.00007
Al4 -0.00204 -0.00029 -0.00151
Al5 0.00866 -0.00081 -0.00467
Al6 -0.00040 -0.00078 0.00112
Al7 -0.00034 -0.00341 0.00020
Al8 0.00861 -0.00275 0.00016
Al9 0.00036 0.00079 -0.00029
Al10 0.00167 -0.00015 0.00239
Bi1 -0.00023 -0.00322 -0.00329
Bi2 -0.00153 -0.00188 0.00103
Bi3 -0.00096 0.00135 -0.00030
Bi4 0.00139 -0.00382 0.00428
Cl1 -0.00028 0.00021 -0.00064
Cl2 -0.04147 0.00352 0.00245
Cl3 0.00438 -0.00040 0.00225
Cl4 -0.00101 0.00027 -0.00026
Cl5 -0.00023 -0.00033 0.00085
Cl6 0.00051 -0.00088 -0.00065
Cl7 -0.00076 0.00365 0.00020
Cl8 -0.00013 -0.00168 -0.00054
Cl9 0.00068 0.00001 0.00012
Cl10 -0.00202 0.00043 0.00075
Cl11 -0.00065 0.00107 0.00009
Cl12 -0.00028 -0.00052 0.00028
Cl13 -0.00022 0.00004 0.00001
Cl14 0.00094 -0.00116 -0.00043
Cl15 0.00702 0.01167 -0.00389
Cl16 0.00705 -0.00736 0.00450
Cl17 0.00808 0.00088 -0.00811
Cl18 0.00504 0.00089 0.01150
Cl19 0.00007 0.00049 0.00053
Cl20 -0.00016 0.00045 -0.00092
Cl21 0.00035 -0.00056 -0.00024
Cl22 -0.00093 0.00077 -0.00053
Cl23 0.00005 0.00097 0.00050
Cl24 -0.00138 -0.00032 0.00045
Cl25 -0.00400 -0.00106 -0.00057
Cl26 -0.00027 0.00078 -0.00122
Cl27 0.00051 -0.00066 -0.00030
Cl28 0.00059 0.00080 0.00081
Cl29 0.00004 0.00127 0.00031
Cl30 0.00169 -0.00034 -0.00105
Cl31 -0.00085 0.00043 0.00064
Cl32 0.00027 -0.00124 -0.00025
Cl33 0.00100 -0.00023 -0.00037
Cl34 -0.00070 0.00044 -0.00092
Cl35 -0.00089 0.00113 0.00028
Cl36 0.00161 0.00029 -0.00030
Cl37 -0.00053 0.00077 0.00067
Cl38 0.00015 -0.00088 0.00034
Cl39 -0.00139 0.00068 -0.00124
Cl40 0.00012 0.00119 0.00116
Cl41 -0.00080 0.00116 0.00043
Cl42 0.00038 -0.00033 -0.00036

Cl2 moved by -0.01500 0.00004 0.00003
Al1 0.00046 0.00234 0.00253
Al2 -0.00007 0.00068 0.00207
Al3 0.00090 -0.00008 0.00032
Al4 -0.00111 -0.00024 -0.00062
Al5 -0.00943 0.00184 0.00311
Al6 -0.00074 -0.00002 0.00050
Al7 -0.00177 0.00321 -0.00043
Al8 -0.00990 0.00335 0.00016
Al9 0.00077 0.00038 -0.00001
Al10 0.00193 0.00001 0.00263
Bi1 0.00075 0.00308 -0.00421
Bi2 -0.00020 -0.00127 0.00089
Bi3 0.00021 0.00168 -0.00058
Bi4 0.00099 -0.00355 0.00326
Cl1 -0.00024 0.00006 -0.00057
Cl2 0.04223 -0.00468 -0.00355
Cl3 -0.00097 -0.00222 -0.00301
Cl4 -0.00199 0.00064 0.00087
Cl5 -0.00095 0.00051 0.00053
Cl6 0.00044 -0.00086 -0.00123
Cl7 -0.00075 0.00331 0.00077
Cl8 -0.00008 -0.00174 -0.00045
Cl9 -0.00156 -0.00082 -0.00086
Cl10 -0.00022 0.00030 0.00077
Cl11 -0.00055 0.00105 0.00006
Cl12 -0.00055 -0.00051 0.00026
Cl13 0.00001 0.00013 0.00012
Cl14 0.00083 -0.00096 -0.00057
Cl15 -0.00534 -0.01282 0.00307
Cl16 -0.00738 0.00738 -0.00373
Cl17 -0.00966 0.00169 0.01023
Cl18 -0.00341 -0.00243 -0.01104
Cl19 0.00011 0.00040 0.00045
Cl20 -0.00007 -0.00056 0.00022
Cl21 0.00049 -0.00072 -0.00024
Cl22 -0.00123 0.00072 -0.00066
Cl23 -0.00073 0.00046 0.00019
Cl24 0.00195 0.00003 -0.00158
Cl25 0.00427 0.00177 0.00077
Cl26 -0.00010 -0.00047 -0.00037
Cl27 0.00011 -0.00053 -0.00045
Cl28 0.00040 0.00024 0.00006
Cl29 -0.00017 0.00039 0.00011
Cl30 0.00133 -0.00023 -0.00083
Cl31 -0.00085 0.00038 -0.00025
Cl32 0.00020 -0.00138 -0.00024
Cl33 0.00094 -0.00029 -0.00037
Cl34 -0.00032 0.00043 -0.00059
Cl35 0.00105 0.00084 0.00018
Cl36 -0.00044 -0.00097 -0.00081
Cl37 -0.00062 0.00059 0.00071
Cl38 0.00017 -0.00055 -0.00061
Cl39 0.00139 -0.00217 0.00167
Cl40 -0.00045 0.00116 0.00097
Cl41 -0.00080 0.00134 0.00033
Cl42 0.00069 -0.00039 0.00001

Cl2 moved by 0.00371 0.01453 0.00003
Al1 0.00189 0.00342 0.00202
Al2 0.00072 0.00053 -0.00018
Al3 0.00065 -0.00031 -0.00005
Al4 -0.00221 -0.00210 -0.00192
Al5 0.00009 0.02133 0.02047
Al6 -0.00063 -0.00132 0.00102
Al7 -0.00137 -0.00503 0.00070
Al8 -0.00020 0.05371 -0.00620
Al9 0.00086 -0.00024 -0.00072
Al10 0.00179 -0.00018 0.00304
Bi1 -0.00520 -0.00193 -0.00245
Bi2 -0.00102 -0.00166 0.00092
Bi3 -0.00051 0.00218 -0.00083
Bi4 0.00097 -0.00479 0.00447
Cl1 -0.00018 0.00089 -0.00066
Cl2 -0.00654 -0.12199 -0.00987
Cl3 0.00354 -0.00215 0.00127
Cl4 -0.00142 0.00057 0.00068
Cl5 -0.00109 0.00170 0.00042
Cl6 0.00085 -0.00072 -0.00069
Cl7 -0.00064 0.00389 -0.00032
Cl8 -0.00029 -0.00199 -0.00072
Cl9 -0.00042 -0.00056 -0.00043
Cl10 -0.00115 -0.00046 0.00084
Cl11 -0.00055 0.00114 0.00003
Cl12 -0.00049 -0.00045 0.00037
Cl13 -0.00019 0.00004 0.00034
Cl14 0.00094 -0.00104 -0.00016
Cl15 0.01079 0.01297 -0.00517
Cl16 -0.00639 0.00347 -0.00289
Cl17 0.00109 -0.00079 -0.00091
Cl18 0.00199 -0.00208 0.00209
Cl19 0.00012 0.00018 0.00052
Cl20 -0.00006 0.00097 -0.00110
Cl21 0.00050 -0.00021 -0.00044
Cl22 -0.00113 0.00077 -0.00065
Cl23 -0.00062 -0.00008 0.00014
Cl24 -0.00126 0.00078 -0.00669
Cl25 -0.00236 0.02420 0.02002
Cl26 0.00000 0.00108 -0.00115
Cl27 0.00003 0.00024 -0.00044
Cl28 0.00100 0.00100 0.00108
Cl29 0.00014 0.00040 0.00020
Cl30 0.00150 -0.00028 -0.00096
Cl31 -0.00097 0.00050 -0.00042
Cl32 0.00021 -0.00116 0.00010
Cl33 0.00107 0.00001 -0.00045
Cl34 -0.00057 0.00053 -0.00092
Cl35 0.00036 0.00242 -0.00039
Cl36 0.00156 0.00071 -0.00008
Cl37 -0.00055 0.00113 0.00074
Cl38 0.00019 -0.00090 -0.00031
Cl39 0.00444 0.00891 -0.01444
Cl40 0.00090 0.00152 0.00141
Cl41 -0.00073 0.00149 0.00023
Cl42 0.00052 -0.00029 -0.00051

Cl2 moved by -0.00371 -0.01453 -0.00003
Al1 -0.00060 -0.00107 -0.00153
Al2 0.00077 -0.00093 -0.00118
Al3 0.00110 -0.00005 0.00028
Al4 -0.00094 0.00156 -0.00019
Al5 -0.00061 -0.02028 -0.02247
Al6 -0.00051 0.00053 0.00059
Al7 -0.00075 0.00483 -0.00093
Al8 -0.00059 -0.05825 0.00812
Al9 0.00027 0.00142 0.00043
Al10 0.00181 0.00004 0.00197
Bi1 0.00570 0.00184 -0.00504
Bi2 -0.00072 -0.00152 0.00099
Bi3 -0.00025 0.00084 -0.00006
Bi4 0.00140 -0.00258 0.00307
Cl1 -0.00034 -0.00062 -0.00054
Cl2 0.00694 0.12633 0.00803
Cl3 -0.00018 -0.00050 -0.00210
Cl4 -0.00156 0.00034 -0.00009
Cl5 -0.00011 -0.00151 0.00096
Cl6 0.00012 -0.00102 -0.00120
Cl7 -0.00086 0.00307 0.00129
Cl8 0.00008 -0.00143 -0.00027
Cl9 -0.00043 -0.00023 -0.00029
Cl10 -0.00110 0.00120 0.00069
Cl11 -0.00066 0.00098 0.00012
Cl12 -0.00034 -0.00058 0.00017
Cl13 -0.00002 0.00012 -0.00022
Cl14 0.00082 -0.00108 -0.00084
Cl15 -0.00930 -0.01418 0.00441
Cl16 0.00595 -0.00326 0.00360
Cl17 -0.00297 0.00338 0.00333
Cl18 -0.00023 0.00060 -0.00129
Cl19 0.00006 0.00071 0.00047
Cl20 -0.00017 -0.00107 0.00040
Cl21 0.00033 -0.00106 -0.00003
Cl22 -0.00102 0.00072 -0.00054
Cl23 -0.00005 0.00151 0.00056
Cl24 0.00183 -0.00107 0.00560
Cl25 0.00274 -0.02426 -0.02049
Cl26 -0.00037 -0.00078 -0.00044
Cl27 0.00060 -0.00142 -0.00031
Cl28 -0.00001 0.00004 -0.00021
Cl29 -0.00027 0.00127 0.00023
Cl30 0.00153 -0.00029 -0.00091
Cl31 -0.00074 0.00031 0.00080
Cl32 0.00027 -0.00146 -0.00059
Cl33 0.00087 -0.00053 -0.00028
Cl34 -0.00045 0.00034 -0.00059
Cl35 -0.00021 -0.00044 0.00085
Cl36 -0.00039 -0.00139 -0.00103
Cl37 -0.00061 0.00025 0.00063
Cl38 0.00013 -0.00054 0.00006
Cl39 -0.00442 -0.01030 0.01458
Cl40 -0.00122 0.00083 0.00071
Cl41 -0.00087 0.00101 0.00053
Cl42 0.00055 -0.00042 0.00016

Cl2 moved by 0.00014 0.00094 0.01497
Al1 -0.00470 0.00133 -0.00150
Al2 0.00074 -0.00108 -0.00602
Al3 0.00062 -0.00060 -0.00284
Al4 -0.00146 -0.00024 0.00071
Al5 -0.00327 0.01260 0.04721
Al6 -0.00083 -0.00014 -0.00026
Al7 -0.00110 0.00287 0.00042
Al8 -0.00113 0.00826 0.01408
Al9 0.00099 0.00038 0.00186
Al10 0.00133 0.00042 -0.00003
Bi1 0.00437 0.00366 -0.00384
Bi2 -0.00162 -0.00282 0.00041
Bi3 -0.00156 0.00019 0.00001
Bi4 0.00139 -0.00248 0.00101
Cl1 -0.00022 0.00004 -0.00061
Cl2 0.00265 -0.01747 -0.11787
Cl3 0.00601 -0.00004 0.00203
Cl4 -0.00178 0.00098 0.00220
Cl5 -0.00051 -0.00002 0.00042
Cl6 0.00006 -0.00113 -0.00185
Cl7 -0.00082 0.00284 0.00144
Cl8 0.00046 -0.00192 0.00088
Cl9 0.00069 0.00039 0.00062
Cl10 -0.00086 0.00066 0.00249
Cl11 -0.00063 0.00117 0.00028
Cl12 -0.00051 -0.00030 0.00106
Cl13 -0.00017 0.00047 -0.00077
Cl14 0.00083 -0.00072 -0.00092
Cl15 -0.00281 -0.00716 -0.00034
Cl16 0.00391 -0.00355 -0.00003
Cl17 -0.01094 0.00123 0.00831
Cl18 0.00895 0.00095 0.01394
Cl19 0.00020 0.00039 0.00176
Cl20 -0.00009 -0.00057 0.00018
Cl21 0.00028 -0.00154 0.00042
Cl22 -0.00076 0.00080 0.00014
Cl23 -0.00001 0.00096 0.00047
Cl24 0.00533 -0.00927 0.01682
Cl25 -0.00081 0.02236 0.00527
Cl26 -0.00041 -0.00067 0.00058
Cl27 0.00016 -0.00067 -0.00071
Cl28 0.00047 0.00001 -0.00064
Cl29 0.00039 0.00145 0.00053
Cl30 0.00175 -0.00014 -0.00008
Cl31 -0.00023 -0.00025 0.00125
Cl32 0.00017 -0.00090 -0.00099
Cl33 0.00096 -0.00023 -0.00003
Cl34 -0.00026 0.00065 0.00004
Cl35 0.00016 0.00009 -0.00057
Cl36 -0.00001 -0.00096 -0.00130
Cl37 -0.00057 0.00073 0.00024
Cl38 0.00025 -0.00104 0.00133
Cl39 -0.00370 -0.01161 0.01141
Cl40 -0.00116 0.00084 0.00012
Cl41 -0.00086 0.00108 0.00072
Cl42 0.00066 -0.00024 0.00050

Cl2 moved by -0.00014 -0.00094 -0.01497
Al1 0.00595 0.00100 0.00205
Al2 0.00073 0.00071 0.00476
Al3 0.00112 0.00022 0.00310
Al4 -0.00170 -0.00029 -0.00285
Al5 0.00313 -0.01286 -0.05463
Al6 -0.00030 -0.00066 0.00190
Al7 -0.00100 -0.00311 -0.00066
Al8 -0.00008 -0.00819 -0.01373
Al9 0.00013 0.00079 -0.00217
Al10 0.00226 -0.00055 0.00505
Bi1 -0.00386 -0.00381 -0.00367
Bi2 -0.00010 -0.00032 0.00149
Bi3 0.00080 0.00285 -0.00088
Bi4 0.00100 -0.00487 0.00654
Cl1 -0.00029 0.00022 -0.00060
Cl2 -0.00250 0.01806 0.12263
Cl3 -0.00257 -0.00257 -0.00283
Cl4 -0.00123 -0.00005 -0.00156
Cl5 -0.00066 0.00018 0.00097
Cl6 0.00090 -0.00061 -0.00003
Cl7 -0.00068 0.00412 -0.00047
Cl8 -0.00066 -0.00150 -0.00187
Cl9 -0.00157 -0.00120 -0.00137
Cl10 -0.00138 0.00006 -0.00096
Cl11 -0.00058 0.00095 -0.00014
Cl12 -0.00032 -0.00073 -0.00052
Cl13 -0.00004 -0.00030 0.00089
Cl14 0.00093 -0.00140 -0.00008
Cl15 0.00465 0.00633 -0.00060
Cl16 -0.00446 0.00381 0.00067
Cl17 0.00935 0.00136 -0.00606
Cl18 -0.00750 -0.00249 -0.01356
Cl19 -0.00002 0.00050 -0.00077
Cl20 -0.00015 0.00047 -0.00090
Cl21 0.00056 0.00026 -0.00089
Cl22 -0.00139 0.00069 -0.00133
Cl23 -0.00067 0.00047 0.00022
Cl24 -0.00467 0.00868 -0.01746
Cl25 0.00111 -0.02213 -0.00515
Cl26 0.00004 0.00099 -0.00218
Cl27 0.00047 -0.00052 -0.00004
Cl28 0.00052 0.00104 0.00152
Cl29 -0.00052 0.00021 -0.00011
Cl30 0.00127 -0.00043 -0.00180
Cl31 -0.00147 0.00106 -0.00087
Cl32 0.00030 -0.00171 0.00050
Cl33 0.00098 -0.00030 -0.00072
Cl34 -0.00077 0.00023 -0.00156
Cl35 -0.00002 0.00189 0.00104
Cl36 0.00120 0.00029 0.00020
Cl37 -0.00058 0.00064 0.00114
Cl38 0.00007 -0.00038 -0.00160
Cl39 0.00375 0.01041 -0.01126
Cl40 0.00084 0.00152 0.00201
Cl41 -0.00074 0.00142 0.00004
Cl42 0.00041 -0.00048 -0.00086

Cl3 moved by 0.01500 -0.00004 -0.00003
Al1 0.01484 -0.01783 0.00625
Al2 0.00043 0.00001 -0.00193
Al3 -0.00323 -0.00265 -0.00640
Al4 -0.00182 -0.00094 -0.00077
Al5 -0.00032 0.00058 -0.00320
Al6 -0.00206 -0.00029 0.00126
Al7 -0.00225 -0.00006 -0.00027
Al8 -0.00312 -0.00210 -0.00401
Al9 0.00162 -0.00151 0.00227
Al10 0.00236 -0.00206 0.00322
Bi1 0.00126 0.00027 -0.00423
Bi2 -0.00037 -0.00140 0.00083
Bi3 0.03951 0.00094 0.00564
Bi4 0.00151 -0.00435 0.00426
Cl1 0.00022 -0.00059 -0.00066
Cl2 0.00301 0.00075 0.00370
Cl3 -0.09002 0.00820 -0.01325
Cl4 0.01594 0.00062 0.00568
Cl5 -0.00026 0.00073 0.00036
Cl6 -0.00058 -0.00044 -0.00121
Cl7 -0.00085 0.00369 0.00063
Cl8 -0.00215 -0.00015 -0.00230
Cl9 -0.00048 -0.00064 -0.00017
Cl10 -0.00082 0.00031 0.00109
Cl11 0.00356 0.00095 -0.00066
Cl12 -0.00008 0.00122 0.00589
Cl13 0.00055 0.00104 -0.00457
Cl14 0.00090 -0.00101 -0.00040
Cl15 0.00210 -0.00016 -0.00007
Cl16 -0.00138 0.00358 0.00247
Cl17 -0.00109 0.00104 0.00143
Cl18 0.00131 -0.00077 0.00093
Cl19 0.00039 0.00005 0.00176
Cl20 0.00013 0.00009 -0.00060
Cl21 0.00043 -0.00024 -0.00036
Cl22 -0.00168 0.00101 -0.00061
Cl23 0.00727 -0.00992 0.00310
Cl24 0.01348 0.01313 -0.00112
Cl25 0.00024 0.00046 0.00054
Cl26 -0.00018 0.00010 -0.00086
Cl27 0.00019 -0.00009 -0.00080
Cl28 0.00090 0.00062 0.00053
Cl29 -0.00012 0.00059 0.00042
Cl30 0.00117 -0.00004 -0.00141
Cl31 -0.00160 0.00084 0.00003
Cl32 -0.00133 0.00244 -0.00307
Cl33 0.00219 0.00052 -0.00017
Cl34 -0.00044 0.00042 -0.00112
Cl35 0.00077 0.00171 0.00053
Cl36 0.00098 -0.00038 -0.00065
Cl37 -0.00053 0.00074 0.00065
Cl38 0.00071 -0.00081 0.00029
Cl39 -0.00022 -0.00102 0.00048
Cl40 -0.00069 0.00148 0.00052
Cl41 -0.00102 0.00161 0.00026
Cl42 0.00074 -0.00032 -0.00016

Cl3 moved by -0.01500 0.00004 0.00003
Al1 -0.01376 0.02008 -0.00573
Al2 0.00105 -0.00038 0.00063
Al3 0.00497 0.00225 0.00655
Al4 -0.00132 0.00040 -0.00135
Al5 -0.00036 0.00028 0.00137
Al6 0.00091 -0.00053 0.00037
Al7 0.00014 -0.00015 0.00003
Al8 0.00182 0.00235 0.00432
Al9 -0.00049 0.00266 -0.00256
Al10 0.00125 0.00183 0.00183
Bi1 -0.00074 -0.00039 -0.00327
Bi2 -0.00133 -0.00175 0.00109
Bi3 -0.03741 0.00262 -0.00612
Bi4 0.00086 -0.00303 0.00328
Cl1 -0.00074 0.00088 -0.00055
Cl2 -0.00234 -0.00171 -0.00468
Cl3 0.09051 -0.01105 0.01198
Cl4 -0.01854 0.00027 -0.00499
Cl5 -0.00091 -0.00056 0.00103
Cl6 0.00153 -0.00131 -0.00067
Cl7 -0.00065 0.00328 0.00034
Cl8 0.00194 -0.00312 0.00113
Cl9 -0.00039 -0.00017 -0.00057
Cl10 -0.00142 0.00042 0.00042
Cl11 -0.00480 0.00122 0.00087
Cl12 -0.00075 -0.00223 -0.00525
Cl13 -0.00072 -0.00088 0.00462
Cl14 0.00086 -0.00111 -0.00060
Cl15 -0.00031 -0.00077 -0.00082
Cl16 0.00099 -0.00322 -0.00167
Cl17 -0.00067 0.00157 0.00091
Cl18 0.00039 -0.00074 -0.00028
Cl19 -0.00021 0.00084 -0.00075
Cl20 -0.00036 -0.00019 -0.00010
Cl21 0.00043 -0.00102 -0.00012
Cl22 -0.00049 0.00049 -0.00059
Cl23 -0.00782 0.01109 -0.00235
Cl24 -0.01307 -0.01372 0.00010
Cl25 0.00006 0.00003 -0.00045
Cl26 -0.00019 0.00021 -0.00074
Cl27 0.00044 -0.00109 0.00005
Cl28 0.00008 0.00042 0.00034
Cl29 -0.00002 0.00106 0.00001
Cl30 0.00184 -0.00052 -0.00049
Cl31 -0.00010 -0.00001 0.00034
Cl32 0.00177 -0.00501 0.00254
Cl33 -0.00024 -0.00103 -0.00057
Cl34 -0.00057 0.00045 -0.00039
Cl35 -0.00061 0.00026 -0.00006
Cl36 0.00020 -0.00029 -0.00045
Cl37 -0.00062 0.00063 0.00073
Cl38 -0.00039 -0.00063 -0.00054
Cl39 0.00022 -0.00042 -0.00009
Cl40 0.00036 0.00088 0.00161
Cl41 -0.00058 0.00091 0.00050
Cl42 0.00033 -0.00039 -0.00019

Cl3 moved by 0.00371 0.01453 0.00003
Al1 0.00168 0.04707 -0.00969
Al2 0.00062 0.00048 -0.00156
Al3 -0.00063 -0.00143 -0.00477
Al4 -0.00155 -0.00144 -0.00106
Al5 -0.00030 0.00147 -0.00202
Al6 -0.00018 -0.00233 0.00070
Al7 -0.00201 -0.00222 0.00013
Al8 -0.00572 -0.00030 -0.00436
Al9 -0.00057 -0.00174 0.00178
Al10 0.00195 -0.00445 0.00446
Bi1 0.00133 0.00128 -0.00217
Bi2 0.00029 -0.00139 0.00158
Bi3 0.00023 0.01000 -0.00088
Bi4 0.00041 -0.00586 0.00244
Cl1 -0.00069 0.00226 -0.00101
Cl2 0.00192 -0.00119 0.00190
Cl3 -0.01168 -0.09542 0.01790
Cl4 0.01190 0.00071 0.00422
Cl5 -0.00031 0.00085 0.00038
Cl6 0.00090 0.00046 -0.00403
Cl7 -0.00081 0.00373 0.00007
Cl8 -0.00126 0.00558 -0.01250
Cl9 -0.00064 -0.00077 -0.00023
Cl10 -0.00090 0.00021 0.00095
Cl11 -0.00018 0.00166 0.00107
Cl12 -0.00023 0.00078 0.00356
Cl13 0.00029 0.00038 -0.00333
Cl14 0.00089 -0.00085 -0.00057
Cl15 0.00163 -0.00009 0.00005
Cl16 0.00319 0.01425 0.00904
Cl17 -0.00120 0.00064 0.00130
Cl18 0.00113 -0.00093 0.00059
Cl19 0.00023 -0.00026 0.00152
Cl20 -0.00006 0.00111 -0.00061
Cl21 0.00108 0.00059 -0.00058
Cl22 -0.00182 0.00106 -0.00114
Cl23 -0.01623 0.00313 -0.00169
Cl24 0.01554 0.01186 -0.00133
Cl25 0.00055 -0.00022 0.00095
Cl26 -0.00025 0.00023 -0.00051
Cl27 0.00043 0.00040 -0.00068
Cl28 0.00063 0.00082 0.00053
Cl29 -0.00033 0.00052 0.00040
Cl30 0.00097 0.00030 -0.00219
Cl31 -0.00137 0.00186 -0.00085
Cl32 -0.00053 -0.00100 -0.00085
Cl33 0.00152 0.00068 -0.00031
Cl34 -0.00097 0.00305 0.00144
Cl35 0.00130 0.00228 0.00031
Cl36 0.00047 -0.00005 -0.00047
Cl37 -0.00059 0.00094 0.00060
Cl38 0.00036 -0.00103 0.00053
Cl39 -0.00028 -0.00112 0.00039
Cl40 -0.00026 0.00142 0.00047
Cl41 -0.00053 0.00211 -0.00001
Cl42 0.00062 -0.00005 0.00015

Cl3 moved by -0.00371 -0.01453 -0.00003
Al1 -0.00009 -0.05013 0.01184
Al2 0.00087 -0.00087 0.00028
Al3 0.00237 0.00106 0.00504
Al4 -0.00161 0.00092 -0.00107
Al5 -0.00036 -0.00062 0.00017
Al6 -0.00094 0.00157 0.00093
Al7 -0.00008 0.00203 -0.00037
Al8 0.00452 0.00050 0.00468
Al9 0.00168 0.00292 -0.00209
Al10 0.00165 0.00428 0.00056
Bi1 -0.00081 -0.00139 -0.00532
Bi2 -0.00201 -0.00177 0.00034
Bi3 -0.00082 -0.00688 0.00001
Bi4 0.00197 -0.00150 0.00509
Cl1 0.00015 -0.00198 -0.00020
Cl2 -0.00118 0.00030 -0.00276
Cl3 0.01483 0.09861 -0.02030
Cl4 -0.01487 0.00021 -0.00363
Cl5 -0.00087 -0.00069 0.00101
Cl6 0.00007 -0.00217 0.00207
Cl7 -0.00069 0.00323 0.00090
Cl8 0.00108 -0.00895 0.01160
Cl9 -0.00022 -0.00003 -0.00051
Cl10 -0.00134 0.00052 0.00055
Cl11 -0.00101 0.00045 -0.00094
Cl12 -0.00060 -0.00181 -0.00305
Cl13 -0.00050 -0.00022 0.00346
Cl14 0.00088 -0.00127 -0.00043
Cl15 0.00015 -0.00083 -0.00094
Cl16 -0.00371 -0.01439 -0.00858
Cl17 -0.00057 0.00198 0.00104
Cl18 0.00056 -0.00058 0.00007
Cl19 -0.00005 0.00116 -0.00054
Cl20 -0.00018 -0.00122 -0.00010
Cl21 -0.00023 -0.00186 0.00010
Cl22 -0.00033 0.00043 -0.00005
Cl23 0.01562 -0.00173 0.00240
Cl24 -0.01535 -0.01244 0.00034
Cl25 -0.00027 0.00073 -0.00088
Cl26 -0.00011 0.00008 -0.00109
Cl27 0.00020 -0.00159 -0.00007
Cl28 0.00035 0.00022 0.00034
Cl29 0.00020 0.00114 0.00003
Cl30 0.00206 -0.00087 0.00031
Cl31 -0.00034 -0.00104 0.00124
Cl32 0.00104 -0.00166 0.00039
Cl33 0.00043 -0.00121 -0.00043
Cl34 -0.00007 -0.00209 -0.00288
Cl35 -0.00115 -0.00031 0.00016
Cl36 0.00071 -0.00063 -0.00064
Cl37 -0.00057 0.00043 0.00078
Cl38 -0.00004 -0.00040 -0.00080
Cl39 0.00028 -0.00033 0.00001
Cl40 -0.00007 0.00093 0.00166
Cl41 -0.00106 0.00039 0.00077
Cl42 0.00044 -0.00067 -0.00050

Cl3 moved by 0.00014 0.00094 0.01497
Al1 0.00254 -0.01213 0.01433
Al2 0.00070 -0.00039 -0.00113
Al3 0.00139 -0.00048 -0.00062
Al4 -0.00142 -0.00015 -0.00136
Al5 -0.00040 0.00052 -0.00218
Al6 -0.00083 -0.00050 0.00162
Al7 -0.00132 0.00024 0.00002
Al8 -0.00301 0.00002 0.00088
Al9 0.00102 0.00074 0.00001
Al10 0.00136 0.00478 0.00206
Bi1 0.00024 0.00007 -0.00528
Bi2 -0.00183 -0.00149 -0.00024
Bi3 0.00953 0.00143 0.00573
Bi4 0.00139 -0.00289 0.00350
Cl1 -0.00016 -0.00023 -0.00082
Cl2 0.00304 0.00053 0.00200
Cl3 -0.01097 0.01542 -0.03661
Cl4 0.00076 0.00044 0.00126
Cl5 -0.00066 -0.00003 0.00074
Cl6 -0.00009 -0.00205 0.00095
Cl7 -0.00075 0.00332 0.00103
Cl8 0.00071 -0.01610 0.01421
Cl9 -0.00031 -0.00034 -0.00030
Cl10 -0.00107 0.00041 0.00106
Cl11 -0.00211 0.00192 0.00156
Cl12 -0.00131 -0.00101 -0.00114
Cl13 -0.00199 -0.00056 -0.00184
Cl14 0.00088 -0.00110 -0.00007
Cl15 0.00099 -0.00049 -0.00058
Cl16 0.00191 0.00898 0.00348
Cl17 -0.00089 0.00111 0.00119
Cl18 0.00098 -0.00071 0.00078
Cl19 0.00009 0.00050 0.00065
Cl20 -0.00009 -0.00013 -0.00066
Cl21 -0.00027 -0.00155 -0.00002
Cl22 -0.00031 0.00045 -0.00021
Cl23 0.00075 0.00017 -0.00194
Cl24 -0.00096 -0.00164 -0.00251
Cl25 0.00028 0.00025 0.00041
Cl26 -0.00017 -0.00004 -0.00050
Cl27 0.00011 -0.00048 -0.00039
Cl28 0.00059 0.00051 0.00053
Cl29 0.00015 0.00092 0.00028
Cl30 0.00210 -0.00078 0.00061
Cl31 -0.00090 -0.00030 -0.00072
Cl32 -0.00003 -0.00009 -0.00083
Cl33 0.00100 -0.00006 -0.00045
Cl34 -0.00063 0.00131 -0.00061
Cl35 0.00054 0.00104 0.00012
Cl36 0.00061 -0.00047 -0.00059
Cl37 -0.00058 0.00056 0.00098
Cl38 0.00004 -0.00068 -0.00002
Cl39 -0.00002 -0.00079 0.00030
Cl40 -0.00023 0.00136 0.00114
Cl41 -0.00088 0.00100 0.00040
Cl42 0.00050 -0.00038 -0.00025

Cl3 moved by -0.00014 -0.00094 -0.01497
Al1 -0.00131 0.01446 -0.01407
Al2 0.00079 0.00001 -0.00014
Al3 0.00036 0.00013 0.00091
Al4 -0.00173 -0.00038 -0.00078
Al5 -0.00026 0.00033 0.00034
Al6 -0.00030 -0.00028 -0.00001
Al7 -0.00078 -0.00046 -0.00027
Al8 0.00179 0.00021 -0.00060
Al9 0.00009 0.00042 -0.00031
Al10 0.00223 -0.00489 0.00297
Bi1 0.00028 -0.00020 -0.00219
Bi2 0.00009 -0.00167 0.00215
Bi3 -0.01051 0.00165 -0.00679
Bi4 0.00099 -0.00447 0.00406
Cl1 -0.00036 0.00050 -0.00038
Cl2 -0.00239 -0.00147 -0.00292
Cl3 0.01477 -0.01782 0.03590
Cl4 -0.00382 0.00046 -0.00070
Cl5 -0.00051 0.00019 0.00065
Cl6 0.00107 0.00035 -0.00288
Cl7 -0.00076 0.00364 -0.00006
Cl8 -0.00090 0.01233 -0.01481
Cl9 -0.00055 -0.00046 -0.00044
Cl10 -0.00117 0.00032 0.00045
Cl11 0.00084 0.00022 -0.00137
Cl12 0.00049 -0.00004 0.00164
Cl13 0.00184 0.00073 0.00194
Cl14 0.00089 -0.00102 -0.00093
Cl15 0.00079 -0.00043 -0.00030
Cl16 -0.00240 -0.00887 -0.00276
Cl17 -0.00088 0.00151 0.00115
Cl18 0.00071 -0.00081 -0.00013
Cl19 0.00009 0.00039 0.00033
Cl20 -0.00015 0.00003 -0.00005
Cl21 0.00110 0.00027 -0.00045
Cl22 -0.00184 0.00104 -0.00099
Cl23 -0.00152 0.00132 0.00260
Cl24 0.00160 0.00139 0.00144
Cl25 0.00001 0.00025 -0.00034
Cl26 -0.00020 0.00036 -0.00111
Cl27 0.00052 -0.00070 -0.00035
Cl28 0.00040 0.00053 0.00034
Cl29 -0.00029 0.00074 0.00015
Cl30 0.00093 0.00021 -0.00247
Cl31 -0.00081 0.00111 0.00110
Cl32 0.00052 -0.00254 0.00036
Cl33 0.00094 -0.00047 -0.00029
Cl34 -0.00040 -0.00043 -0.00091
Cl35 -0.00040 0.00093 0.00035
Cl36 0.00058 -0.00021 -0.00052
Cl37 -0.00057 0.00081 0.00040
Cl38 0.00028 -0.00075 -0.00025
Cl39 0.00003 -0.00066 0.00010
Cl40 -0.00010 0.00100 0.00098
Cl41 -0.00072 0.00150 0.00035
Cl42 0.00056 -0.00034 -0.00010

Cl4 moved by 0.01500 -0.00004 -0.00003
Al1 -0.00174 -0.00694 0.00292
Al2 0.00108 -0.00086 -0.00406
Al3 0.01336 -0.00660 -0.01642
Al4 -0.00085 -0.00035 -0.00137
Al5 -0.00055 0.00031 -0.00166
Al6 -0.00324 -0.00557 0.00205
Al7 -0.00079 -0.00114 0.00070
Al8 -0.00208 0.00004 0.00032
Al9 0.00155 0.00103 -0.00283
Al10 0.00186 -0.00105 0.00331
Bi1 -0.00033 -0.00021 -0.00526
Bi2 0.00012 -0.00139 0.00054
Bi3 0.05349 -0.00824 -0.00501
Bi4 -0.00032 -0.00354 0.00342
Cl1 0.00030 0.00182 -0.00158
Cl2 0.00086 -0.00051 -0.00073
Cl3 0.01874 0.00799 0.00110
Cl4 -0.10333 0.01268 0.00595
Cl5 -0.00133 0.00012 0.00107
Cl6 0.00081 -0.00071 -0.00006
Cl7 -0.00043 0.00338 0.00100
Cl8 -0.00003 -0.00073 -0.00174
Cl9 -0.00117 -0.00039 0.00002
Cl10 -0.00080 0.00048 0.00148
Cl11 0.01496 0.00959 0.01077
Cl12 0.00341 -0.00458 -0.00949
Cl13 -0.00075 0.00020 0.00261
Cl14 0.00078 -0.00107 -0.00030
Cl15 0.00108 -0.00061 -0.00040
Cl16 0.00089 0.00093 0.00070
Cl17 -0.00055 0.00130 0.00127
Cl18 0.00086 -0.00070 0.00078
Cl19 -0.00135 -0.00079 0.00687
Cl20 0.00009 0.00038 -0.00062
Cl21 0.00079 -0.00052 -0.00036
Cl22 -0.00145 0.00087 -0.00065
Cl23 -0.00047 0.00301 0.00029
Cl24 0.00519 -0.00072 -0.00097
Cl25 0.00027 0.00018 0.00028
Cl26 -0.00011 -0.00004 -0.00048
Cl27 -0.00016 -0.00080 0.00006
Cl28 0.00033 0.00056 0.00027
Cl29 -0.00055 0.00013 0.00099
Cl30 0.00127 -0.00019 -0.00119
Cl31 -0.00046 0.00075 -0.00022
Cl32 -0.00093 -0.00573 0.00302
Cl33 0.00019 0.00398 0.00124
Cl34 0.00112 0.00091 -0.00107
Cl35 0.00063 0.00128 0.00010
Cl36 0.00005 -0.00032 -0.00061
Cl37 -0.00069 0.00068 0.00090
Cl38 -0.00052 -0.00042 0.00055
Cl39 0.00023 -0.00064 0.00027
Cl40 -0.00011 0.00115 0.00154
Cl41 -0.00056 0.00126 0.00032
Cl42 0.00133 0.00035 0.00038

Cl4 moved by -0.01500 0.00004 0.00003
Al1 0.00299 0.00939 -0.00247
Al2 0.00040 0.00049 0.00287
Al3 -0.01145 0.00631 0.01686
Al4 -0.00230 -0.00017 -0.00075
Al5 -0.00011 0.00054 -0.00014
Al6 0.00219 0.00477 -0.00044
Al7 -0.00130 0.00094 -0.00095
Al8 0.00088 0.00021 0.00001
Al9 -0.00044 0.00015 0.00255
Al10 0.00173 0.00093 0.00169
Bi1 0.00085 0.00007 -0.00221
Bi2 -0.00187 -0.00177 0.00139
Bi3 -0.05839 0.01170 0.00373
Bi4 0.00270 -0.00382 0.00412
Cl1 -0.00081 -0.00153 0.00038
Cl2 -0.00011 -0.00040 -0.00017
Cl3 -0.01578 -0.01081 -0.00197
Cl4 0.10443 -0.01229 -0.00526
Cl5 0.00016 0.00003 0.00032
Cl6 0.00015 -0.00104 -0.00183
Cl7 -0.00107 0.00358 -0.00003
Cl8 -0.00017 -0.00270 0.00077
Cl9 0.00031 -0.00041 -0.00077
Cl10 -0.00145 0.00025 0.00001
Cl11 -0.01590 -0.00731 -0.01033
Cl12 -0.00423 0.00362 0.01021
Cl13 0.00053 -0.00004 -0.00251
Cl14 0.00099 -0.00106 -0.00071
Cl15 0.00070 -0.00032 -0.00049
Cl16 -0.00138 -0.00073 0.00000
Cl17 -0.00122 0.00133 0.00106
Cl18 0.00083 -0.00081 -0.00014
Cl19 0.00149 0.00173 -0.00610
Cl20 -0.00033 -0.00049 -0.00007
Cl21 0.00005 -0.00076 -0.00011
Cl22 -0.00069 0.00062 -0.00054
Cl23 -0.00021 -0.00161 0.00041
Cl24 -0.00456 0.00031 -0.00011
Cl25 0.00001 0.00033 -0.00022
Cl26 -0.00026 0.00035 -0.00113
Cl27 0.00080 -0.00038 -0.00081
Cl28 0.00066 0.00048 0.00060
Cl29 0.00043 0.00154 -0.00058
Cl30 0.00176 -0.00038 -0.00068
Cl31 -0.00124 0.00004 0.00062
Cl32 0.00143 0.00320 -0.00355
Cl33 0.00168 -0.00466 -0.00204
Cl34 -0.00215 -0.00003 -0.00043
Cl35 -0.00049 0.00069 0.00037
Cl36 0.00113 -0.00035 -0.00050
Cl37 -0.00047 0.00069 0.00048
Cl38 0.00084 -0.00102 -0.00083
Cl39 -0.00022 -0.00081 0.00012
Cl40 -0.00021 0.00120 0.00059
Cl41 -0.00104 0.00125 0.00044
Cl42 -0.00028 -0.00106 -0.00073

Cl4 moved by 0.00371 0.01453 0.00003
Al1 -0.00057 -0.00080 0.00155
Al2 0.00045 0.00096 -0.00014
Al3 0.00343 0.01159 0.00766
Al4 -0.00139 -0.00009 -0.00115
Al5 -0.00037 0.00054 -0.00148
Al6 -0.00475 -0.00234 0.00216
Al7 -0.00110 -0.00125 0.00085
Al8 -0.00081 -0.00036 0.00014
Al9 0.00050 0.00167 -0.00060
Al10 0.00191 -0.00080 0.00290
Bi1 0.00001 0.00016 -0.00480
Bi2 -0.00104 -0.00168 0.00048
Bi3 0.00472 0.00645 0.00047
Bi4 0.00039 -0.00415 0.00330
Cl1 0.00056 0.00126 -0.00163
Cl2 0.00032 -0.00031 0.00000
Cl3 0.00616 0.00124 -0.00006
Cl4 -0.01549 -0.03283 -0.01896
Cl5 -0.00073 0.00003 0.00062
Cl6 0.00069 -0.00095 -0.00065
Cl7 -0.00074 0.00352 0.00108
Cl8 -0.00004 -0.00144 -0.00108
Cl9 -0.00033 -0.00051 -0.00035
Cl10 -0.00126 0.00030 0.00068
Cl11 0.00784 0.00321 0.00540
Cl12 -0.00542 -0.00237 0.00162
Cl13 0.00091 -0.00064 0.00118
Cl14 0.00085 -0.00100 -0.00038
Cl15 0.00082 0.00062 -0.00016
Cl16 0.00021 0.00041 0.00062
Cl17 -0.00095 0.00115 0.00127
Cl18 0.00090 -0.00080 0.00059
Cl19 -0.00095 0.00057 -0.00710
Cl20 0.00025 0.00048 -0.00099
Cl21 0.00055 -0.00039 -0.00031
Cl22 -0.00116 0.00093 -0.00041
Cl23 0.00198 -0.00024 0.00035
Cl24 -0.00057 0.00118 -0.00078
Cl25 0.00017 0.00032 0.00022
Cl26 -0.00015 0.00003 -0.00042
Cl27 0.00027 -0.00069 -0.00023
Cl28 0.00046 0.00063 0.00038
Cl29 0.00009 0.00118 0.00002
Cl30 0.00154 -0.00018 -0.00088
Cl31 -0.00069 0.00097 -0.00032
Cl32 -0.00276 -0.00240 -0.00009
Cl33 0.00450 0.01423 0.00706
Cl34 0.00006 0.00070 -0.00084
Cl35 0.00024 0.00135 0.00006
Cl36 0.00043 -0.00041 -0.00071
Cl37 -0.00060 0.00070 0.00087
Cl38 0.00001 -0.00154 0.00068
Cl39 0.00000 -0.00084 0.00028
Cl40 -0.00007 0.00111 0.00143
Cl41 -0.00069 0.00153 0.00027
Cl42 0.00140 -0.00003 0.00033

Cl4 moved by -0.00371 -0.01453 -0.00003
Al1 0.00187 0.00306 -0.00104
Al2 0.00105 -0.00133 -0.00112
Al3 -0.00164 -0.01197 -0.00695
Al4 -0.00176 -0.00042 -0.00097
Al5 -0.00028 0.00031 -0.00035
Al6 0.00359 0.00157 -0.00052
Al7 -0.00100 0.00106 -0.00110
Al8 -0.00042 0.00060 0.00016
Al9 0.00061 -0.00051 0.00030
Al10 0.00169 0.00065 0.00211
Bi1 0.00051 -0.00030 -0.00268
Bi2 -0.00069 -0.00148 0.00144
Bi3 -0.00520 -0.00349 -0.00145
Bi4 0.00198 -0.00321 0.00425
Cl1 -0.00104 -0.00097 0.00041
Cl2 0.00043 -0.00060 -0.00086
Cl3 -0.00274 -0.00383 -0.00078
Cl4 0.01197 0.03335 0.01897
Cl5 -0.00045 0.00013 0.00076
Cl6 0.00027 -0.00079 -0.00123
Cl7 -0.00076 0.00344 -0.00011
Cl8 -0.00016 -0.00196 0.00009
Cl9 -0.00053 -0.00029 -0.00039
Cl10 -0.00098 0.00043 0.00083
Cl11 -0.00897 -0.00110 -0.00519
Cl12 0.00469 0.00129 -0.00114
Cl13 -0.00114 0.00083 -0.00106
Cl14 0.00091 -0.00113 -0.00062
Cl15 0.00097 -0.00159 -0.00076
Cl16 -0.00069 -0.00019 0.00009
Cl17 -0.00082 0.00148 0.00106
Cl18 0.00079 -0.00071 0.00006
Cl19 0.00114 0.00037 0.00808
Cl20 -0.00048 -0.00058 0.00028
Cl21 0.00029 -0.00089 -0.00017
Cl22 -0.00100 0.00057 -0.00078
Cl23 -0.00276 0.00167 0.00034
Cl24 0.00118 -0.00148 -0.00028
Cl25 0.00012 0.00018 -0.00015
Cl26 -0.00021 0.00028 -0.00118
Cl27 0.00036 -0.00050 -0.00051
Cl28 0.00052 0.00041 0.00049
Cl29 -0.00022 0.00048 0.00040
Cl30 0.00149 -0.00039 -0.00100
Cl31 -0.00102 -0.00017 0.00071
Cl32 0.00321 -0.00018 -0.00042
Cl33 -0.00251 -0.01434 -0.00756
Cl34 -0.00109 0.00017 -0.00067
Cl35 -0.00009 0.00062 0.00041
Cl36 0.00075 -0.00027 -0.00040
Cl37 -0.00055 0.00067 0.00051
Cl38 0.00031 0.00011 -0.00095
Cl39 0.00001 -0.00060 0.00011
Cl40 -0.00026 0.00124 0.00070
Cl41 -0.00091 0.00097 0.00049
Cl42 -0.00033 -0.00069 -0.00068

Cl4 moved by 0.00014 0.00094 0.01497
Al1 -0.00005 -0.00143 0.00227
Al2 0.00109 -0.00154 -0.00682
Al3 -0.00004 0.01221 0.04180
Al4 -0.00122 0.00101 -0.00223
Al5 -0.00059 0.00032 -0.00368
Al6 -0.00331 -0.00320 0.00342
Al7 -0.00126 -0.00146 0.00106
Al8 -0.00003 -0.00077 -0.00045
Al9 -0.00011 0.00288 -0.00275
Al10 0.00186 -0.00090 0.00359
Bi1 -0.00055 -0.00015 -0.00668
Bi2 0.00043 -0.00031 -0.00060
Bi3 -0.01224 0.00348 0.00966
Bi4 0.00100 -0.00431 0.00316
Cl1 -0.00016 0.00006 -0.00165
Cl2 -0.00017 0.00008 0.00143
Cl3 0.00727 0.00151 0.00035
Cl4 0.00338 -0.02338 -0.09288
Cl5 -0.00083 -0.00105 0.00148
Cl6 0.00119 -0.00083 0.00014
Cl7 -0.00095 0.00375 0.00201
Cl8 -0.00009 -0.00147 -0.00159
Cl9 -0.00124 -0.00089 0.00020
Cl10 -0.00047 0.00052 0.00226
Cl11 0.01025 0.00589 0.00489
Cl12 -0.01799 0.00453 0.00817
Cl13 0.00493 -0.00130 0.00291
Cl14 0.00081 -0.00121 0.00021
Cl15 0.00067 0.00101 -0.00033
Cl16 0.00002 0.00047 0.00056
Cl17 -0.00086 0.00116 0.00162
Cl18 0.00105 -0.00067 0.00134
Cl19 0.00214 -0.00634 0.02159
Cl20 0.00024 0.00058 -0.00139
Cl21 0.00068 -0.00048 -0.00037
Cl22 -0.00133 0.00091 -0.00049
Cl23 0.00057 0.00139 0.00026
Cl24 0.00027 0.00025 -0.00097
Cl25 0.00013 0.00036 0.00080
Cl26 -0.00013 -0.00012 -0.00019
Cl27 0.00025 -0.00097 -0.00002
Cl28 0.00049 0.00071 0.00070
Cl29 -0.00084 -0.00054 0.00175
Cl30 0.00128 -0.00012 -0.00096
Cl31 -0.00076 0.00095 -0.00071
Cl32 0.00129 -0.00328 0.00070
Cl33 0.00346 0.00896 0.00196
Cl34 0.00006 0.00088 -0.00110
Cl35 0.00006 0.00133 0.00013
Cl36 0.00045 -0.00037 -0.00061
Cl37 -0.00065 0.00018 0.00171
Cl38 0.00002 -0.00035 0.00139
Cl39 0.00013 -0.00073 0.00050
Cl40 0.00015 0.00111 0.00217
Cl41 -0.00078 0.00165 0.00020
Cl42 0.00107 0.00000 0.00003

Cl4 moved by -0.00014 -0.00094 -0.01497
Al1 0.00132 0.00367 -0.00175
Al2 0.00040 0.00113 0.00551
Al3 0.00217 -0.01077 -0.03714
Al4 -0.00192 -0.00154 0.00009
Al5 -0.00007 0.00053 0.00182
Al6 0.00217 0.00240 -0.00179
Al7 -0.00084 0.00127 -0.00131
Al8 -0.00121 0.00100 0.00074
Al9 0.00125 -0.00175 0.00241
Al10 0.00174 0.00075 0.00144
Bi1 0.00108 0.00001 -0.00082
Bi2 -0.00213 -0.00284 0.00252
Bi3 0.01168 -0.00050 -0.01072
Bi4 0.00139 -0.00306 0.00440
Cl1 -0.00036 0.00020 0.00045
Cl2 0.00095 -0.00101 -0.00233
Cl3 -0.00375 -0.00405 -0.00119
Cl4 -0.00689 0.02258 0.08865
Cl5 -0.00035 0.00124 -0.00011
Cl6 -0.00024 -0.00091 -0.00201
Cl7 -0.00055 0.00321 -0.00104
Cl8 -0.00011 -0.00193 0.00059
Cl9 0.00037 0.00009 -0.00094
Cl10 -0.00176 0.00021 -0.00074
Cl11 -0.01129 -0.00371 -0.00469
Cl12 0.01686 -0.00543 -0.00743
Cl13 -0.00533 0.00149 -0.00294
Cl14 0.00095 -0.00092 -0.00120
Cl15 0.00112 -0.00196 -0.00057
Cl16 -0.00048 -0.00024 0.00016
Cl17 -0.00090 0.00146 0.00072
Cl18 0.00065 -0.00084 -0.00069
Cl19 -0.00189 0.00696 -0.02007
Cl20 -0.00047 -0.00069 0.00068
Cl21 0.00016 -0.00080 -0.00011
Cl22 -0.00083 0.00058 -0.00071
Cl23 -0.00125 0.00005 0.00044
Cl24 0.00031 -0.00052 -0.00010
Cl25 0.00016 0.00014 -0.00072
Cl26 -0.00024 0.00043 -0.00142
Cl27 0.00037 -0.00022 -0.00072
Cl28 0.00050 0.00033 0.00018
Cl29 0.00069 0.00218 -0.00131
Cl30 0.00174 -0.00045 -0.00092
Cl31 -0.00095 -0.00014 0.00109
Cl32 -0.00084 0.00063 -0.00115
Cl33 -0.00151 -0.00941 -0.00272
Cl34 -0.00108 -0.00001 -0.00042
Cl35 0.00009 0.00063 0.00034
Cl36 0.00073 -0.00030 -0.00049
Cl37 -0.00051 0.00119 -0.00033
Cl38 0.00030 -0.00108 -0.00166
Cl39 -0.00013 -0.00071 -0.00010
Cl40 -0.00048 0.00125 -0.00004
Cl41 -0.00081 0.00086 0.00055
Cl42 0.00000 -0.00072 -0.00039

Cl5 moved by 0.01500 -0.00004 -0.00003
Al1 -0.00001 0.00092 0.00062
Al2 0.00069 -0.00052 -0.00028
Al3 0.00170 -0.00002 0.00028
Al4 0.01385 -0.01447 0.00325
Al5 -0.00077 0.00109 -0.00074
Al6 -0.00063 -0.00028 -0.00142
Al7 -0.00282 -0.00251 -0.00456
Al8 -0.00187 0.00013 -0.00008
Al9 0.05611 -0.00425 0.00144
Al10 0.00204 -0.00005 0.00280
Bi1 -0.00684 -0.00125 -0.00469
Bi2 -0.00011 -0.00438 0.00186
Bi3 -0.00008 -0.00203 0.00310
Bi4 0.00072 -0.00326 0.00323
Cl1 0.00192 0.00111 0.00354
Cl2 0.00074 -0.00107 -0.00032
Cl3 0.00199 -0.00112 -0.00051
Cl4 -0.00224 0.00050 0.00005
Cl5 -0.12570 0.01235 -0.00314
Cl6 0.00233 -0.00051 -0.00050
Cl7 -0.00052 0.00336 0.00101
Cl8 -0.00008 -0.00165 -0.00065
Cl9 -0.00021 0.00085 -0.00052
Cl10 -0.00106 0.00030 0.00066
Cl11 -0.00071 0.00083 0.00024
Cl12 -0.00115 -0.00067 -0.00046
Cl13 0.00679 0.00968 -0.00379
Cl14 -0.00012 -0.00073 -0.00055
Cl15 0.00136 0.00023 -0.00016
Cl16 0.00023 0.00008 0.00022
Cl17 -0.00027 0.00149 0.00114
Cl18 0.00092 -0.00071 0.00017
Cl19 0.00001 0.00055 0.00035
Cl20 -0.00003 0.00020 0.00011
Cl21 0.00048 -0.00076 -0.00026
Cl22 -0.00138 0.00069 -0.00087
Cl23 0.00008 0.00204 0.00018
Cl24 0.00071 -0.00005 -0.00041
Cl25 0.00035 0.00029 -0.00016
Cl26 0.00001 -0.00020 -0.00046
Cl27 0.01330 -0.02081 0.00524
Cl28 0.01256 0.01237 0.00076
Cl29 -0.00011 0.00100 0.00013
Cl30 0.00106 -0.00032 -0.00099
Cl31 -0.00077 0.00044 0.00006
Cl32 0.01039 -0.00142 -0.01274
Cl33 0.00060 -0.00052 -0.00015
Cl34 0.00040 0.00039 -0.00032
Cl35 0.00120 0.00149 0.00067
Cl36 -0.00109 0.00311 0.00186
Cl37 -0.00246 0.00448 -0.00406
Cl38 0.00010 -0.00063 -0.00026
Cl39 0.00560 -0.00194 -0.00231
Cl40 0.01284 0.00544 0.01211
Cl41 -0.00078 0.00111 0.00038
Cl42 0.00077 -0.00044 -0.00012

Cl5 moved by -0.01500 0.00004 0.00003
Al1 0.00128 0.00140 -0.00012
Al2 0.00081 0.00014 -0.00099
Al3 0.00005 -0.00035 -0.00003
Al4 -0.01691 0.01388 -0.00537
Al5 0.00012 -0.00023 -0.00111
Al6 -0.00049 -0.00052 0.00303
Al7 0.00079 0.00229 0.00430
Al8 0.00065 0.00011 0.00038
Al9 -0.06112 0.00531 -0.00179
Al10 0.00155 -0.00010 0.00221
Bi1 0.00735 0.00110 -0.00282
Bi2 -0.00162 0.00128 0.00003
Bi3 -0.00067 0.00508 -0.00399
Bi4 0.00166 -0.00411 0.00431
Cl1 -0.00238 -0.00081 -0.00464
Cl2 0.00002 0.00014 -0.00054
Cl3 0.00134 -0.00152 -0.00033
Cl4 -0.00074 0.00041 0.00053
Cl5 0.13082 -0.01228 0.00460
Cl6 -0.00137 -0.00122 -0.00137
Cl7 -0.00098 0.00360 -0.00004
Cl8 -0.00012 -0.00176 -0.00034
Cl9 -0.00067 -0.00167 -0.00022
Cl10 -0.00118 0.00043 0.00084
Cl11 -0.00050 0.00129 -0.00010
Cl12 0.00033 -0.00036 0.00100
Cl13 -0.00710 -0.00968 0.00396
Cl14 0.00188 -0.00141 -0.00045
Cl15 0.00041 -0.00116 -0.00073
Cl16 -0.00070 0.00014 0.00049
Cl17 -0.00149 0.00112 0.00119
Cl18 0.00077 -0.00080 0.00048
Cl19 0.00016 0.00034 0.00064
Cl20 -0.00021 -0.00030 -0.00082
Cl21 0.00036 -0.00051 -0.00022
Cl22 -0.00077 0.00080 -0.00031
Cl23 -0.00075 -0.00061 0.00051
Cl24 -0.00013 -0.00026 -0.00065
Cl25 -0.00007 0.00022 0.00023
Cl26 -0.00037 0.00052 -0.00114
Cl27 -0.01283 0.02003 -0.00610
Cl28 -0.01135 -0.01104 0.00008
Cl29 -0.00003 0.00066 0.00029
Cl30 0.00197 -0.00025 -0.00089
Cl31 -0.00093 0.00036 0.00033
Cl32 -0.01008 -0.00114 0.01251
Cl33 0.00135 0.00000 -0.00059
Cl34 -0.00142 0.00048 -0.00119
Cl35 -0.00105 0.00047 -0.00020
Cl36 0.00221 -0.00392 -0.00305
Cl37 0.00128 -0.00322 0.00561
Cl38 0.00022 -0.00080 0.00000
Cl39 -0.00549 0.00044 0.00262
Cl40 -0.01333 -0.00316 -0.01021
Cl41 -0.00081 0.00139 0.00038
Cl42 0.00030 -0.00027 -0.00023

Cl5 moved by 0.00371 0.01453 0.00003
Al1 0.00015 0.00006 0.00026
Al2 0.00015 -0.00107 -0.00122
Al3 0.00176 0.00036 0.00113
Al4 -0.00063 0.04900 -0.01198
Al5 0.00010 -0.00107 -0.00102
Al6 -0.00050 0.00065 0.00028
Al7 -0.00531 -0.00004 -0.00344
Al8 -0.00126 -0.00152 0.00004
Al9 0.00004 0.01416 -0.00232
Al10 0.00230 -0.00006 0.00304
Bi1 -0.00364 0.00012 -0.00413
Bi2 -0.00088 -0.00606 0.00362
Bi3 -0.00183 0.00051 0.00607
Bi4 0.00093 -0.00276 0.00359
Cl1 0.00090 -0.00076 0.00113
Cl2 0.00007 0.00109 -0.00060
Cl3 0.00237 -0.00065 -0.00060
Cl4 -0.00164 0.00040 -0.00087
Cl5 -0.02055 -0.11297 0.01841
Cl6 0.00123 -0.00172 -0.00083
Cl7 -0.00062 0.00318 0.00102
Cl8 -0.00014 -0.00143 -0.00078
Cl9 0.00028 0.00133 -0.00058
Cl10 -0.00120 0.00057 0.00093
Cl11 -0.00078 0.00077 0.00009
Cl12 -0.00113 -0.00095 -0.00100
Cl13 0.01433 0.01401 -0.00726
Cl14 0.00075 0.00049 -0.00157
Cl15 0.00178 0.00055 -0.00039
Cl16 -0.00022 0.00040 0.00063
Cl17 -0.00066 0.00173 0.00116
Cl18 0.00074 -0.00001 0.00123
Cl19 0.00005 0.00073 0.00001
Cl20 0.00036 -0.00052 0.00040
Cl21 0.00032 -0.00085 -0.00025
Cl22 -0.00146 0.00065 -0.00123
Cl23 0.00011 0.00212 0.00004
Cl24 0.00043 0.00014 -0.00038
Cl25 0.00022 0.00122 -0.00006
Cl26 -0.00003 -0.00058 -0.00068
Cl27 -0.01682 0.00714 -0.00356
Cl28 0.01159 0.00843 0.00039
Cl29 0.00034 0.00157 0.00015
Cl30 0.00110 -0.00039 -0.00135
Cl31 -0.00081 0.00060 0.00014
Cl32 0.00238 -0.00343 -0.00311
Cl33 0.00064 -0.00075 -0.00029
Cl34 -0.00016 0.00023 -0.00077
Cl35 0.00062 0.00133 0.00063
Cl36 0.00431 0.01479 0.00979
Cl37 0.00016 0.00791 -0.01250
Cl38 0.00013 -0.00062 -0.00022
Cl39 0.00063 -0.00057 0.00033
Cl40 0.00922 0.00210 0.00831
Cl41 -0.00093 0.00098 0.00037
Cl42 0.00068 -0.00055 -0.00024

Cl5 moved by -0.00371 -0.01453 -0.00003
Al1 0.00112 0.00226 0.00024
Al2 0.00135 0.00069 -0.00005
Al3 -0.00001 -0.00073 -0.00087
Al4 -0.00232 -0.04459 0.00832
Al5 -0.00077 0.00191 -0.00082
Al6 -0.00063 -0.00144 0.00134
Al7 0.00319 -0.00014 0.00318
Al8 0.00004 0.00176 0.00026
Al9 0.00080 -0.01296 0.00201
Al10 0.00130 -0.00008 0.00198
Bi1 0.00413 -0.00026 -0.00338
Bi2 -0.00084 0.00290 -0.00171
Bi3 0.00107 0.00243 -0.00700
Bi4 0.00145 -0.00459 0.00396
Cl1 -0.00141 0.00100 -0.00233
Cl2 0.00070 -0.00202 -0.00026
Cl3 0.00096 -0.00198 -0.00025
Cl4 -0.00135 0.00050 0.00146
Cl5 0.01963 0.10804 -0.01561
Cl6 -0.00026 -0.00002 -0.00104
Cl7 -0.00088 0.00378 -0.00005
Cl8 -0.00006 -0.00198 -0.00020
Cl9 -0.00115 -0.00213 -0.00016
Cl10 -0.00104 0.00016 0.00058
Cl11 -0.00043 0.00136 0.00006
Cl12 0.00031 -0.00007 0.00155
Cl13 -0.01498 -0.01421 0.00754
Cl14 0.00101 -0.00262 0.00057
Cl15 0.00001 -0.00148 -0.00050
Cl16 -0.00025 -0.00018 0.00008
Cl17 -0.00110 0.00089 0.00118
Cl18 0.00096 -0.00153 -0.00060
Cl19 0.00013 0.00017 0.00098
Cl20 -0.00059 0.00041 -0.00111
Cl21 0.00052 -0.00043 -0.00022
Cl22 -0.00070 0.00084 0.00004
Cl23 -0.00078 -0.00067 0.00067
Cl24 0.00015 -0.00044 -0.00069
Cl25 0.00007 -0.00072 0.00014
Cl26 -0.00034 0.00089 -0.00092
Cl27 0.01728 -0.00839 0.00279
Cl28 -0.01033 -0.00720 0.00046
Cl29 -0.00048 0.00008 0.00027
Cl30 0.00192 -0.00018 -0.00052
Cl31 -0.00089 0.00020 0.00024
Cl32 -0.00177 0.00084 0.00249
Cl33 0.00130 0.00022 -0.00045
Cl34 -0.00086 0.00064 -0.00074
Cl35 -0.00047 0.00064 -0.00016
Cl36 -0.00309 -0.01507 -0.01059
Cl37 -0.00133 -0.00654 0.01374
Cl38 0.00019 -0.00081 -0.00005
Cl39 -0.00064 -0.00086 0.00008
Cl40 -0.00952 0.00031 -0.00618
Cl41 -0.00067 0.00152 0.00039
Cl42 0.00038 -0.00016 -0.00011

Cl5 moved by 0.00014 0.00094 0.01497
Al1 0.00118 0.00135 -0.00001
Al2 0.00155 0.00011 -0.00070
Al3 0.00054 -0.00002 -0.00092
Al4 -0.00062 -0.01013 0.00973
Al5 -0.00070 0.00029 -0.00028
Al6 -0.00055 -0.00031 0.00001
Al7 -0.00297 0.00034 0.00048
Al8 -0.00086 0.00027 0.00054
Al9 0.00575 -0.00098 0.00791
Al10 0.00148 0.00001 0.00139
Bi1 -0.00295 -0.00027 -0.00263
Bi2 -0.00122 0.00268 -0.00005
Bi3 -0.00027 0.00432 -0.00222
Bi4 0.00098 -0.00369 0.00256
Cl1 0.00202 0.00072 0.00136
Cl2 0.00051 -0.00068 -0.00070
Cl3 0.00138 -0.00152 -0.00037
Cl4 -0.00112 0.00027 0.00103
Cl5 -0.00514 0.01140 -0.05204
Cl6 0.00022 -0.00097 -0.00181
Cl7 -0.00068 0.00335 0.00065
Cl8 -0.00011 -0.00178 -0.00006
Cl9 -0.00130 -0.00209 -0.00016
Cl10 -0.00108 0.00029 0.00068
Cl11 -0.00059 0.00102 0.00022
Cl12 -0.00009 -0.00042 0.00084
Cl13 -0.00268 -0.00269 -0.00014
Cl14 0.00083 -0.00131 -0.00121
Cl15 0.00128 -0.00040 -0.00055
Cl16 -0.00034 -0.00003 0.00016
Cl17 -0.00076 0.00160 0.00105
Cl18 0.00082 -0.00053 0.00015
Cl19 0.00006 0.00032 0.00095
Cl20 -0.00001 -0.00017 -0.00007
Cl21 0.00042 -0.00070 -0.00006
Cl22 -0.00082 0.00085 -0.00014
Cl23 -0.00074 0.00018 0.00044
Cl24 0.00031 -0.00017 -0.00050
Cl25 0.00021 0.00019 -0.00029
Cl26 -0.00019 0.00003 -0.00041
Cl27 0.00473 -0.00456 -0.00309
Cl28 -0.00036 -0.00042 -0.00099
Cl29 -0.00032 0.00058 0.00028
Cl30 0.00204 -0.00013 -0.00053
Cl31 -0.00086 0.00039 0.00057
Cl32 -0.01128 -0.00063 0.00931
Cl33 0.00108 -0.00033 -0.00036
Cl34 -0.00055 0.00062 -0.00015
Cl35 0.00007 0.00092 0.00012
Cl36 0.00271 0.00942 0.00340
Cl37 -0.00202 -0.01150 0.01606
Cl38 0.00010 -0.00082 0.00019
Cl39 -0.00063 0.00035 0.00137
Cl40 0.01158 0.00429 0.00820
Cl41 -0.00065 0.00126 0.00052
Cl42 0.00057 -0.00024 0.00027

Cl5 moved by -0.00014 -0.00094 -0.01497
Al1 0.00010 0.00097 0.00051
Al2 -0.00006 -0.00050 -0.00059
Al3 0.00120 -0.00035 0.00118
Al4 -0.00243 0.00955 -0.01165
Al5 0.00005 0.00057 -0.00155
Al6 -0.00057 -0.00048 0.00162
Al7 0.00088 -0.00054 -0.00071
Al8 -0.00037 -0.00001 -0.00023
Al9 -0.00425 0.00205 -0.00811
Al10 0.00212 -0.00015 0.00363
Bi1 0.00346 0.00012 -0.00488
Bi2 -0.00049 -0.00587 0.00195
Bi3 -0.00049 -0.00128 0.00133
Bi4 0.00140 -0.00367 0.00498
Cl1 -0.00246 -0.00044 -0.00252
Cl2 0.00024 -0.00025 -0.00016
Cl3 0.00196 -0.00112 -0.00047
Cl4 -0.00187 0.00062 -0.00042
Cl5 0.00366 -0.01139 0.05339
Cl6 0.00075 -0.00076 -0.00007
Cl7 -0.00082 0.00361 0.00032
Cl8 -0.00010 -0.00164 -0.00093
Cl9 0.00044 0.00131 -0.00058
Cl10 -0.00116 0.00044 0.00083
Cl11 -0.00062 0.00110 -0.00008
Cl12 -0.00073 -0.00061 -0.00030
Cl13 0.00247 0.00289 0.00024
Cl14 0.00092 -0.00083 0.00022
Cl15 0.00050 -0.00053 -0.00034
Cl16 -0.00013 0.00024 0.00055
Cl17 -0.00100 0.00102 0.00129
Cl18 0.00088 -0.00099 0.00050
Cl19 0.00012 0.00057 0.00004
Cl20 -0.00023 0.00006 -0.00064
Cl21 0.00042 -0.00057 -0.00041
Cl22 -0.00133 0.00064 -0.00105
Cl23 0.00006 0.00125 0.00025
Cl24 0.00026 -0.00013 -0.00057
Cl25 0.00008 0.00030 0.00036
Cl26 -0.00017 0.00029 -0.00119
Cl27 -0.00397 0.00325 0.00242
Cl28 0.00130 0.00145 0.00187
Cl29 0.00018 0.00108 0.00015
Cl30 0.00098 -0.00044 -0.00134
Cl31 -0.00084 0.00041 -0.00018
Cl32 0.01150 -0.00194 -0.00965
Cl33 0.00086 -0.00020 -0.00038
Cl34 -0.00047 0.00026 -0.00136
Cl35 0.00008 0.00104 0.00035
Cl36 -0.00152 -0.00995 -0.00449
Cl37 0.00091 0.01319 -0.01507
Cl38 0.00022 -0.00060 -0.00045
Cl39 0.00069 -0.00182 -0.00100
Cl40 -0.01213 -0.00200 -0.00619
Cl41 -0.00095 0.00125 0.00024
Cl42 0.00049 -0.00047 -0.00063

Cl6 moved by 0.01500 -0.00004 -0.00003
Al1 0.00176 0.00056 -0.00012
Al2 -0.00013 0.00023 -0.00070
Al3 -0.00013 -0.00017 -0.00051
Al4 -0.00751 -0.00059 -0.00096
Al5 -0.00255 -0.00120 -0.00080
Al6 -0.00157 -0.00029 0.00107
Al7 -0.00243 0.00110 0.00037
Al8 -0.00057 0.00003 0.00053
Al9 0.04993 -0.00065 -0.00486
Al10 0.00261 -0.00013 0.00203
Bi1 0.00976 -0.00253 -0.01419
Bi2 -0.00090 -0.00206 0.00222
Bi3 0.00213 0.00452 -0.00580
Bi4 0.00176 -0.00061 0.00084
Cl1 0.00049 -0.00032 -0.00146
Cl2 0.00041 -0.00009 -0.00087
Cl3 0.00062 -0.00061 -0.00104
Cl4 -0.00116 0.00059 0.00100
Cl5 0.00126 0.00038 0.00040
Cl6 -0.09833 0.00528 0.00366
Cl7 -0.00039 0.00284 0.00955
Cl8 -0.00031 -0.00147 -0.00029
Cl9 -0.00036 -0.00044 -0.00038
Cl10 -0.00044 0.00057 0.00101
Cl11 -0.00003 0.00116 0.00007
Cl12 0.00012 -0.00018 0.00157
Cl13 0.00940 -0.01163 0.00569
Cl14 0.00200 -0.00016 -0.00128
Cl15 0.00142 -0.00063 -0.00051
Cl16 -0.00068 0.00012 0.00027
Cl17 0.00019 0.00309 0.00068
Cl18 0.00158 -0.00065 0.00025
Cl19 0.00024 0.00029 0.00075
Cl20 0.00008 -0.00035 -0.00019
Cl21 -0.00011 -0.00162 0.00006
Cl22 -0.00129 0.00067 -0.00077
Cl23 -0.00133 -0.00037 0.00052
Cl24 0.00016 -0.00022 -0.00061
Cl25 0.00042 0.00054 -0.00017
Cl26 -0.00032 -0.00058 0.00167
Cl27 0.01218 0.00733 -0.00256
Cl28 0.00265 0.00006 0.00029
Cl29 0.00022 0.00081 0.00020
Cl30 0.00125 -0.00026 -0.00105
Cl31 -0.00106 0.00049 0.00052
Cl32 0.01139 0.00084 0.01675
Cl33 0.00168 -0.00020 -0.00038
Cl34 -0.00013 0.00059 0.00032
Cl35 0.00009 -0.00064 -0.00020
Cl36 0.00183 -0.00033 -0.00040
Cl37 -0.00011 0.00080 -0.00001
Cl38 0.00041 -0.00089 -0.00009
Cl39 -0.00028 0.00060 0.00166
Cl40 0.00455 -0.00444 -0.01434
Cl41 -0.00142 0.00113 0.00042
Cl42 0.00093 -0.00032 0.00018

Cl6 moved by -0.01500 0.00004 0.00003
Al1 -0.00049 0.00176 0.00061
Al2 0.00162 -0.00060 -0.00057
Al3 0.00187 -0.00020 0.00077
Al4 0.00436 0.00008 -0.00117
Al5 0.00187 0.00208 -0.00104
Al6 0.00042 -0.00049 0.00054
Al7 0.00032 -0.00131 -0.00063
Al8 -0.00065 0.00021 -0.00022
Al9 -0.04312 0.00175 0.00431
Al10 0.00100 -0.00001 0.00299
Bi1 -0.00934 0.00248 0.00691
Bi2 -0.00082 -0.00111 -0.00028
Bi3 -0.00287 -0.00150 0.00490
Bi4 0.00062 -0.00668 0.00668
Cl1 -0.00103 0.00059 0.00029
Cl2 0.00034 -0.00083 0.00001
Cl3 0.00272 -0.00201 0.00019
Cl4 -0.00182 0.00032 -0.00041
Cl5 -0.00244 -0.00022 0.00099
Cl6 0.09312 -0.00705 -0.00565
Cl7 -0.00112 0.00410 -0.00839
Cl8 0.00011 -0.00194 -0.00069
Cl9 -0.00051 -0.00035 -0.00036
Cl10 -0.00180 0.00016 0.00050
Cl11 -0.00117 0.00096 0.00007
Cl12 -0.00095 -0.00085 -0.00102
Cl13 -0.00946 0.01153 -0.00548
Cl14 -0.00023 -0.00195 0.00027
Cl15 0.00037 -0.00030 -0.00038
Cl16 0.00020 0.00009 0.00045
Cl17 -0.00194 -0.00044 0.00163
Cl18 0.00011 -0.00086 0.00040
Cl19 -0.00006 0.00060 0.00023
Cl20 -0.00031 0.00024 -0.00051
Cl21 0.00094 0.00033 -0.00053
Cl22 -0.00087 0.00082 -0.00043
Cl23 0.00066 0.00181 0.00018
Cl24 0.00041 -0.00008 -0.00045
Cl25 -0.00013 -0.00004 0.00024
Cl26 -0.00004 0.00087 -0.00327
Cl27 -0.01137 -0.00832 0.00176
Cl28 -0.00172 0.00101 0.00058
Cl29 -0.00035 0.00085 0.00022
Cl30 0.00177 -0.00031 -0.00083
Cl31 -0.00065 0.00032 -0.00013
Cl32 -0.01073 -0.00336 -0.01691
Cl33 0.00026 -0.00033 -0.00036
Cl34 -0.00089 0.00028 -0.00181
Cl35 0.00007 0.00259 0.00066
Cl36 -0.00065 -0.00034 -0.00070
Cl37 -0.00105 0.00057 0.00138
Cl38 -0.00008 -0.00054 -0.00017
Cl39 0.00025 -0.00210 -0.00137
Cl40 -0.00473 0.00673 0.01623
Cl41 -0.00018 0.00137 0.00034
Cl42 0.00014 -0.00040 -0.00053

Cl6 moved by 0.00371 0.01453 0.00003
Al1 0.00082 0.00076 -0.00049
Al2 0.00032 -0.00027 -0.00071
Al3 0.00073 0.00005 -0.00038
Al4 -0.00657 0.00041 -0.00078
Al5 -0.00170 -0.00071 -0.00025
Al6 -0.00103 -0.00006 -0.00008
Al7 -0.00117 -0.00004 -0.00020
Al8 -0.00068 -0.00115 0.00073
Al9 0.00371 0.01024 0.00030
Al10 0.00238 -0.00014 0.00215
Bi1 0.00351 0.01173 0.01272
Bi2 -0.00094 -0.00249 0.00246
Bi3 -0.00022 0.00517 -0.00064
Bi4 0.00111 0.00109 0.00243
Cl1 -0.00015 0.00003 -0.00034
Cl2 0.00037 -0.00021 -0.00080
Cl3 0.00182 0.00005 -0.00179
Cl4 -0.00125 0.00036 0.00051
Cl5 0.00021 -0.00079 0.00057
Cl6 -0.01753 -0.03890 -0.02864
Cl7 -0.00063 0.00310 0.01209
Cl8 -0.00021 -0.00147 -0.00026
Cl9 -0.00042 -0.00009 -0.00042
Cl10 -0.00068 0.00048 0.00082
Cl11 -0.00036 0.00091 0.00019
Cl12 -0.00059 -0.00051 0.00058
Cl13 -0.00752 0.00412 -0.00254
Cl14 0.00185 0.00030 -0.00156
Cl15 0.00084 -0.00009 -0.00056
Cl16 -0.00031 0.00017 0.00044
Cl17 -0.00010 0.00207 0.00109
Cl18 0.00109 -0.00066 0.00021
Cl19 0.00013 0.00046 0.00064
Cl20 -0.00006 -0.00015 0.00007
Cl21 0.00003 -0.00173 0.00001
Cl22 -0.00126 0.00069 -0.00080
Cl23 -0.00061 0.00005 0.00036
Cl24 0.00039 0.00012 -0.00027
Cl25 0.00031 0.00059 -0.00031
Cl26 -0.00029 -0.00275 -0.00358
Cl27 0.01487 0.00640 -0.00266
Cl28 0.00066 0.00057 0.00025
Cl29 0.00014 0.00101 0.00017
Cl30 0.00132 -0.00027 -0.00106
Cl31 -0.00094 0.00053 0.00053
Cl32 0.00759 -0.00303 0.00975
Cl33 0.00119 -0.00048 -0.00017
Cl34 -0.00033 0.00034 -0.00033
Cl35 -0.00125 0.00577 0.00252
Cl36 0.00142 -0.00025 -0.00017
Cl37 -0.00013 0.00076 -0.00034
Cl38 0.00023 -0.00076 -0.00002
Cl39 0.00114 -0.00028 -0.00039
Cl40 -0.00115 -0.00181 -0.00168
Cl41 -0.00106 0.00109 0.00049
Cl42 0.00094 -0.00039 0.00014

Cl6 moved by -0.00371 -0.01453 -0.00003
Al1 0.00045 0.00155 0.00099
Al2 0.00118 -0.00012 -0.00057
Al3 0.00103 -0.00042 0.00064
Al4 0.00339 -0.00091 -0.00136
Al5 0.00105 0.00157 -0.00160
Al6 -0.00010 -0.00073 0.00170
Al7 -0.00093 -0.00017 -0.00004
Al8 -0.00054 0.00138 -0.00041
Al9 -0.00249 -0.00912 -0.00057
Al10 0.00122 0.00000 0.00287
Bi1 -0.00310 -0.01179 -0.02052
Bi2 -0.00078 -0.00067 -0.00053
Bi3 -0.00053 -0.00214 -0.00020
Bi4 0.00127 -0.00843 0.00513
Cl1 -0.00037 0.00023 -0.00086
Cl2 0.00037 -0.00070 -0.00005
Cl3 0.00151 -0.00271 0.00100
Cl4 -0.00174 0.00055 0.00007
Cl5 -0.00139 0.00094 0.00082
Cl6 0.01818 0.03682 0.02689
Cl7 -0.00087 0.00384 -0.01112
Cl8 0.00001 -0.00195 -0.00073
Cl9 -0.00045 -0.00071 -0.00032
Cl10 -0.00156 0.00025 0.00069
Cl11 -0.00085 0.00121 -0.00005
Cl12 -0.00023 -0.00053 -0.00005
Cl13 0.00739 -0.00395 0.00267
Cl14 -0.00008 -0.00241 0.00055
Cl15 0.00094 -0.00084 -0.00033
Cl16 -0.00016 0.00005 0.00028
Cl17 -0.00167 0.00055 0.00119
Cl18 0.00060 -0.00085 0.00045
Cl19 0.00004 0.00044 0.00034
Cl20 -0.00018 0.00004 -0.00078
Cl21 0.00082 0.00045 -0.00048
Cl22 -0.00089 0.00080 -0.00039
Cl23 -0.00006 0.00139 0.00033
Cl24 0.00019 -0.00042 -0.00079
Cl25 -0.00002 -0.00009 0.00039
Cl26 -0.00008 0.00310 0.00194
Cl27 -0.01391 -0.00742 0.00185
Cl28 0.00032 0.00047 0.00062
Cl29 -0.00028 0.00065 0.00025
Cl30 0.00170 -0.00030 -0.00081
Cl31 -0.00077 0.00027 -0.00014
Cl32 -0.00709 0.00034 -0.01021
Cl33 0.00075 -0.00005 -0.00057
Cl34 -0.00069 0.00053 -0.00118
Cl35 0.00134 -0.00365 -0.00195
Cl36 -0.00024 -0.00043 -0.00093
Cl37 -0.00102 0.00061 0.00171
Cl38 0.00009 -0.00067 -0.00024
Cl39 -0.00113 -0.00118 0.00076
Cl40 0.00078 0.00420 0.00391
Cl41 -0.00054 0.00141 0.00027
Cl42 0.00013 -0.00033 -0.00050

Cl6 moved by 0.00014 0.00094 0.01497
Al1 0.00114 0.00293 -0.00118
Al2 0.00061 -0.00022 -0.00094
Al3 0.00021 0.00004 -0.00191
Al4 -0.00215 -0.00056 0.00051
Al5 -0.00232 -0.00077 0.00088
Al6 -0.00193 -0.00021 -0.00161
Al7 0.00005 -0.00026 -0.00069
Al8 -0.00101 -0.00175 0.00171
Al9 -0.01773 0.00257 0.01445
Al10 0.00279 0.00060 0.00097
Bi1 -0.00048 0.01902 0.04586
Bi2 -0.00084 -0.00250 0.00193
Bi3 -0.00178 0.00690 -0.00645
Bi4 0.00116 0.00399 -0.00152
Cl1 -0.00054 0.00030 0.00066
Cl2 0.00066 -0.00025 -0.00138
Cl3 0.00141 -0.00435 0.00162
Cl4 -0.00060 0.00052 0.00135
Cl5 -0.00013 0.00002 -0.00019
Cl6 0.00438 -0.03212 -0.10121
Cl7 -0.00067 0.00164 0.02081
Cl8 -0.00027 -0.00198 0.00083
Cl9 -0.00066 0.00002 -0.00037
Cl10 -0.00052 0.00046 0.00071
Cl11 -0.00009 0.00096 0.00045
Cl12 -0.00023 -0.00012 0.00187
Cl13 0.00357 -0.00411 -0.00015
Cl14 0.00097 -0.00055 -0.00127
Cl15 0.00066 -0.00007 -0.00059
Cl16 -0.00035 0.00004 0.00003
Cl17 0.00118 0.00529 -0.00185
Cl18 0.00086 -0.00067 -0.00010
Cl19 0.00015 0.00039 0.00113
Cl20 -0.00010 -0.00018 0.00049
Cl21 -0.00042 -0.00280 0.00040
Cl22 -0.00120 0.00063 -0.00042
Cl23 -0.00087 -0.00077 0.00051
Cl24 0.00024 0.00002 -0.00019
Cl25 0.00052 0.00091 -0.00100
Cl26 0.00055 -0.00263 0.00306
Cl27 0.00071 -0.00077 -0.00166
Cl28 0.00016 0.00036 0.00006
Cl29 0.00005 0.00092 0.00023
Cl30 0.00128 -0.00033 -0.00083
Cl31 -0.00102 0.00034 0.00110
Cl32 0.01716 0.00082 0.01701
Cl33 0.00143 -0.00045 0.00016
Cl34 0.00035 0.00058 0.00122
Cl35 -0.00098 0.00515 0.00109
Cl36 0.00079 -0.00032 -0.00073
Cl37 -0.00046 0.00075 -0.00038
Cl38 0.00029 -0.00069 0.00047
Cl39 0.00287 -0.00075 -0.00221
Cl40 -0.00886 0.00353 0.00575
Cl41 -0.00139 0.00071 0.00064
Cl42 0.00139 -0.00027 0.00082

Cl6 moved by -0.00014 -0.00094 -0.01497
Al1 0.00012 -0.00060 0.00169
Al2 0.00089 -0.00017 -0.00035
Al3 0.00155 -0.00040 0.00217
Al4 -0.00090 0.00004 -0.00264
Al5 0.00169 0.00162 -0.00274
Al6 0.00081 -0.00059 0.00325
Al7 -0.00214 0.00005 0.00046
Al8 -0.00021 0.00198 -0.00139
Al9 0.01899 -0.00142 -0.01455
Al10 0.00079 -0.00074 0.00404
Bi1 0.00043 -0.02072 -0.05651
Bi2 -0.00088 -0.00064 -0.00005
Bi3 0.00099 -0.00385 0.00564
Bi4 0.00122 -0.01147 0.00909
Cl1 0.00001 -0.00004 -0.00187
Cl2 0.00009 -0.00066 0.00052
Cl3 0.00192 0.00164 -0.00242
Cl4 -0.00239 0.00039 -0.00078
Cl5 -0.00107 0.00014 0.00158
Cl6 -0.00325 0.03193 0.10251
Cl7 -0.00082 0.00534 -0.02023
Cl8 0.00007 -0.00144 -0.00182
Cl9 -0.00021 -0.00082 -0.00036
Cl10 -0.00173 0.00027 0.00081
Cl11 -0.00112 0.00116 -0.00030
Cl12 -0.00059 -0.00092 -0.00135
Cl13 -0.00387 0.00439 0.00017
Cl14 0.00078 -0.00160 0.00029
Cl15 0.00112 -0.00085 -0.00030
Cl16 -0.00012 0.00017 0.00068
Cl17 -0.00297 -0.00274 0.00424
Cl18 0.00083 -0.00083 0.00076
Cl19 0.00003 0.00050 -0.00015
Cl20 -0.00013 0.00008 -0.00121
Cl21 0.00127 0.00155 -0.00088
Cl22 -0.00095 0.00086 -0.00076
Cl23 0.00021 0.00221 0.00018
Cl24 0.00033 -0.00033 -0.00089
Cl25 -0.00024 -0.00041 0.00107
Cl26 -0.00095 0.00300 -0.00478
Cl27 -0.00025 -0.00050 0.00095
Cl28 0.00082 0.00068 0.00081
Cl29 -0.00019 0.00073 0.00020
Cl30 0.00175 -0.00024 -0.00104
Cl31 -0.00069 0.00046 -0.00072
Cl32 -0.01626 -0.00332 -0.01728
Cl33 0.00051 -0.00008 -0.00090
Cl34 -0.00138 0.00029 -0.00274
Cl35 0.00111 -0.00310 -0.00062
Cl36 0.00037 -0.00036 -0.00039
Cl37 -0.00071 0.00061 0.00178
Cl38 0.00003 -0.00074 -0.00073
Cl39 -0.00289 -0.00068 0.00264
Cl40 0.00874 -0.00122 -0.00368
Cl41 -0.00020 0.00179 0.00012
Cl42 -0.00033 -0.00044 -0.00117

Cl7 moved by 0.01500 -0.00004 -0.00003
Al1 0.00075 0.00117 0.00024
Al2 -0.00048 -0.00028 -0.00071
Al3 -0.00030 -0.00030 -0.00004
Al4 -0.00170 -0.00030 -0.00110
Al5 -0.00051 0.00019 -0.00042
Al6 -0.00084 -0.00023 0.00027
Al7 -0.00111 -0.00008 -0.00025
Al8 -0.00059 0.00008 0.00023
Al9 0.00065 0.00035 -0.00060
Al10 0.00204 -0.00026 0.00253
Bi1 0.00631 0.00076 -0.00291
Bi2 -0.00074 -0.00087 0.00088
Bi3 -0.00007 0.00172 0.00001
Bi4 0.00664 -0.00298 0.00410
Cl1 -0.00023 0.00010 -0.00053
Cl2 0.00037 -0.00034 -0.00051
Cl3 0.00157 -0.00135 -0.00042
Cl4 -0.00118 0.00038 0.00008
Cl5 -0.00036 0.00016 0.00076
Cl6 0.00080 -0.00089 -0.00095
Cl7 -0.01268 0.00579 0.00208
Cl8 -0.00007 -0.00163 -0.00044
Cl9 0.00205 -0.00242 0.00011
Cl10 0.00095 0.00171 0.00008
Cl11 0.00051 0.00112 0.00079
Cl12 0.00283 -0.00112 -0.00227
Cl13 -0.00008 0.00002 0.00005
Cl14 0.00089 -0.00109 -0.00049
Cl15 0.00092 -0.00048 -0.00043
Cl16 -0.00029 0.00011 0.00032
Cl17 -0.00084 0.00115 0.00091
Cl18 0.00100 -0.00087 0.00031
Cl19 0.00023 0.00041 0.00051
Cl20 -0.00011 -0.00006 -0.00018
Cl21 0.00071 -0.00095 -0.00020
Cl22 -0.00099 0.00075 -0.00063
Cl23 -0.00040 0.00065 0.00037
Cl24 0.00026 -0.00015 -0.00055
Cl25 0.00016 0.00027 -0.00004
Cl26 -0.00069 -0.00001 -0.00111
Cl27 0.00036 -0.00047 -0.00034
Cl28 0.00054 0.00052 0.00046
Cl29 0.00032 0.00070 0.00024
Cl30 0.00149 -0.00025 -0.00092
Cl31 -0.00089 0.00045 0.00015
Cl32 0.00027 -0.00128 -0.00020
Cl33 0.00113 -0.00024 -0.00045
Cl34 -0.00045 0.00015 -0.00062
Cl35 0.00007 0.00096 0.00025
Cl36 0.00065 -0.00033 -0.00051
Cl37 -0.00056 0.00050 0.00077
Cl38 0.00007 -0.00070 -0.00010
Cl39 -0.00163 -0.00103 -0.00160
Cl40 -0.00249 0.00110 0.00253
Cl41 -0.00341 0.00165 0.00001
Cl42 -0.00084 -0.00204 0.00046

Cl7 moved by -0.01500 0.00004 0.00003
Al1 0.00053 0.00115 0.00027
Al2 0.00196 -0.00011 -0.00057
Al3 0.00204 -0.00007 0.00030
Al4 -0.00145 -0.00022 -0.00104
Al5 -0.00015 0.00067 -0.00143
Al6 -0.00030 -0.00056 0.00138
Al7 -0.00099 -0.00012 0.00001
Al8 -0.00063 0.00016 0.00008
Al9 0.00052 0.00081 0.00027
Al10 0.00161 0.00011 0.00249
Bi1 -0.00580 -0.00100 -0.00497
Bi2 -0.00098 -0.00228 0.00103
Bi3 -0.00068 0.00130 -0.00088
Bi4 -0.00424 -0.00474 0.00353
Cl1 -0.00028 0.00015 -0.00068
Cl2 0.00038 -0.00057 -0.00035
Cl3 0.00177 -0.00128 -0.00043
Cl4 -0.00181 0.00053 0.00049
Cl5 -0.00082 0.00001 0.00063
Cl6 0.00011 -0.00091 -0.00102
Cl7 0.01111 0.00180 -0.00073
Cl8 -0.00014 -0.00180 -0.00054
Cl9 -0.00283 0.00154 -0.00082
Cl10 -0.00324 -0.00103 0.00146
Cl11 -0.00174 0.00100 -0.00068
Cl12 -0.00355 0.00006 0.00270
Cl13 -0.00013 0.00015 0.00008
Cl14 0.00087 -0.00104 -0.00051
Cl15 0.00086 -0.00045 -0.00046
Cl16 -0.00019 0.00010 0.00039
Cl17 -0.00091 0.00149 0.00144
Cl18 0.00070 -0.00064 0.00035
Cl19 -0.00005 0.00048 0.00047
Cl20 -0.00012 -0.00005 -0.00053
Cl21 0.00009 -0.00043 -0.00026
Cl22 -0.00116 0.00074 -0.00056
Cl23 -0.00028 0.00079 0.00033
Cl24 0.00031 -0.00015 -0.00052
Cl25 0.00013 0.00024 0.00012
Cl26 0.00033 0.00032 -0.00049
Cl27 0.00026 -0.00072 -0.00040
Cl28 0.00045 0.00052 0.00041
Cl29 -0.00045 0.00095 0.00019
Cl30 0.00153 -0.00032 -0.00096
Cl31 -0.00082 0.00036 0.00023
Cl32 0.00020 -0.00133 -0.00030
Cl33 0.00081 -0.00029 -0.00029
Cl34 -0.00057 0.00074 -0.00088
Cl35 0.00008 0.00100 0.00022
Cl36 0.00053 -0.00034 -0.00060
Cl37 -0.00060 0.00086 0.00061
Cl38 0.00025 -0.00074 -0.00017
Cl39 0.00162 -0.00041 0.00206
Cl40 0.00217 0.00126 -0.00033
Cl41 0.00179 0.00090 0.00073
Cl42 0.00189 0.00138 -0.00085

Cl7 moved by 0.00371 0.01453 0.00003
Al1 0.00020 0.00010 0.00110
Al2 0.00072 -0.00059 -0.00188
Al3 0.00136 0.00009 -0.00019
Al4 -0.00136 -0.00006 -0.00084
Al5 -0.00151 -0.00063 0.00082
Al6 0.00076 0.00156 0.00245
Al7 -0.00099 -0.00015 0.00082
Al8 -0.00062 -0.00036 0.00133
Al9 0.00104 0.00104 0.00060
Al10 -0.00575 -0.00252 0.00276
Bi1 0.00289 0.01739 0.02384
Bi2 -0.00189 -0.00424 0.00024
Bi3 -0.00081 0.00105 -0.00087
Bi4 0.00122 0.04199 -0.00704
Cl1 -0.00046 -0.00006 -0.00097
Cl2 0.00053 -0.00005 -0.00110
Cl3 0.00184 -0.00112 -0.00059
Cl4 -0.00151 0.00050 0.00050
Cl5 -0.00065 -0.00017 0.00060
Cl6 -0.00008 -0.00111 -0.00278
Cl7 -0.00179 -0.07337 -0.01103
Cl8 0.00137 0.00070 -0.00071
Cl9 -0.00292 0.00155 -0.00046
Cl10 0.00216 0.00172 0.00023
Cl11 -0.00011 0.00019 0.00041
Cl12 -0.00070 -0.00063 0.00021
Cl13 -0.00016 0.00007 -0.00001
Cl14 0.00084 -0.00083 -0.00033
Cl15 0.00093 -0.00025 -0.00066
Cl16 -0.00021 0.00017 -0.00021
Cl17 -0.00074 -0.00065 -0.00101
Cl18 0.00093 -0.00073 -0.00009
Cl19 -0.00006 0.00093 0.00098
Cl20 -0.00023 -0.00007 -0.00106
Cl21 0.00674 0.01812 -0.00354
Cl22 -0.00055 0.00121 -0.00009
Cl23 -0.00009 0.00108 0.00021
Cl24 0.00035 -0.00017 -0.00111
Cl25 0.00017 0.00073 -0.00040
Cl26 -0.00024 -0.00080 0.00528
Cl27 0.00024 -0.00088 -0.00043
Cl28 0.00040 0.00051 0.00032
Cl29 0.00007 0.00223 0.00019
Cl30 0.00276 0.00028 0.00042
Cl31 -0.00030 0.00126 -0.00090
Cl32 0.00011 -0.00141 -0.00062
Cl33 0.00053 -0.00115 -0.00048
Cl34 -0.00153 -0.00256 -0.00368
Cl35 0.00010 0.00110 0.00006
Cl36 0.00043 -0.00040 -0.00082
Cl37 -0.00066 0.00104 0.00065
Cl38 0.00009 -0.00102 0.00039
Cl39 0.00020 -0.00071 -0.00082
Cl40 -0.00101 0.00118 0.00074
Cl41 0.00236 0.00091 0.00089
Cl42 -0.00445 -0.00202 -0.00135

Cl7 moved by -0.00371 -0.01453 -0.00003
Al1 0.00107 0.00220 -0.00055
Al2 0.00078 0.00018 0.00059
Al3 0.00040 -0.00046 0.00046
Al4 -0.00178 -0.00044 -0.00130
Al5 0.00085 0.00142 -0.00269
Al6 -0.00189 -0.00234 -0.00080
Al7 -0.00112 -0.00004 -0.00105
Al8 -0.00059 0.00060 -0.00101
Al9 0.00018 0.00014 -0.00087
Al10 0.00924 0.00240 0.00226
Bi1 -0.00243 -0.01768 -0.03103
Bi2 0.00015 0.00110 0.00164
Bi3 0.00004 0.00194 0.00002
Bi4 0.00099 -0.04652 0.01361
Cl1 -0.00006 0.00031 -0.00025
Cl2 0.00021 -0.00085 0.00023
Cl3 0.00150 -0.00150 -0.00026
Cl4 -0.00148 0.00041 0.00008
Cl5 -0.00053 0.00032 0.00078
Cl6 0.00094 -0.00073 0.00068
Cl7 0.00068 0.07745 0.01275
Cl8 -0.00156 -0.00413 -0.00033
Cl9 0.00208 -0.00235 -0.00027
Cl10 -0.00450 -0.00102 0.00133
Cl11 -0.00110 0.00193 -0.00027
Cl12 -0.00015 -0.00041 0.00033
Cl13 -0.00006 0.00011 0.00012
Cl14 0.00092 -0.00130 -0.00066
Cl15 0.00086 -0.00068 -0.00024
Cl16 -0.00027 0.00004 0.00091
Cl17 -0.00103 0.00328 0.00344
Cl18 0.00076 -0.00076 0.00077
Cl19 0.00024 -0.00002 0.00000
Cl20 0.00000 -0.00004 0.00035
Cl21 -0.00579 -0.01903 0.00300
Cl22 -0.00159 0.00029 -0.00109
Cl23 -0.00057 0.00037 0.00048
Cl24 0.00021 -0.00013 0.00003
Cl25 0.00012 -0.00022 0.00048
Cl26 -0.00014 0.00118 -0.00675
Cl27 0.00037 -0.00033 -0.00031
Cl28 0.00059 0.00053 0.00055
Cl29 -0.00021 -0.00057 0.00024
Cl30 0.00028 -0.00085 -0.00229
Cl31 -0.00140 -0.00046 0.00126
Cl32 0.00034 -0.00120 0.00009
Cl33 0.00141 0.00062 -0.00027
Cl34 0.00050 0.00339 0.00212
Cl35 0.00004 0.00086 0.00041
Cl36 0.00075 -0.00029 -0.00029
Cl37 -0.00050 0.00031 0.00074
Cl38 0.00023 -0.00040 -0.00065
Cl39 -0.00013 -0.00068 0.00121
Cl40 0.00064 0.00117 0.00139
Cl41 -0.00394 0.00158 -0.00013
Cl42 0.00544 0.00127 0.00099

Cl7 moved by 0.00014 0.00094 0.01497
Al1 0.00084 0.00187 -0.00309
Al2 0.00096 -0.00004 0.00171
Al3 0.00081 -0.00057 0.00049
Al4 -0.00260 -0.00122 -0.00079
Al5 0.00249 0.00361 0.00007
Al6 -0.00276 0.00022 -0.00296
Al7 -0.00067 -0.00002 -0.00252
Al8 -0.00070 0.00021 -0.00164
Al9 -0.00869 0.00061 -0.00212
Al10 0.00638 0.00075 0.00267
Bi1 -0.00036 0.00578 0.04385
Bi2 -0.00004 -0.00214 0.00405
Bi3 -0.00116 0.00300 -0.00685
Bi4 0.00232 0.00987 0.01125
Cl1 -0.00012 0.00006 0.00097
Cl2 0.00010 -0.00119 0.00054
Cl3 0.00182 -0.00178 0.00014
Cl4 -0.00098 0.00093 0.00180
Cl5 -0.00006 0.00048 0.00082
Cl6 0.00955 0.00883 0.01899
Cl7 0.00047 -0.01437 -0.07349
Cl8 -0.00088 -0.00161 0.00122
Cl9 0.00029 -0.00073 -0.00059
Cl10 -0.00202 -0.00048 -0.00087
Cl11 0.00143 0.00119 0.00089
Cl12 -0.00399 0.00055 0.00359
Cl13 0.00044 -0.00119 0.00255
Cl14 0.00106 -0.00075 -0.00147
Cl15 0.00065 -0.00050 -0.00006
Cl16 -0.00014 0.00021 0.00128
Cl17 -0.00304 -0.00308 0.00099
Cl18 0.00032 -0.00142 -0.00068
Cl19 0.00006 0.00054 -0.00009
Cl20 0.00008 -0.00040 0.00106
Cl21 -0.00332 -0.01184 0.00244
Cl22 -0.00169 0.00035 -0.00140
Cl23 -0.00076 0.00006 0.00075
Cl24 0.00048 0.00007 0.00072
Cl25 -0.00021 -0.00012 0.00025
Cl26 -0.00022 0.00636 -0.00865
Cl27 0.00187 0.00044 -0.00040
Cl28 0.00025 0.00061 0.00084
Cl29 -0.00022 0.00064 -0.00005
Cl30 0.00060 -0.00076 -0.00234
Cl31 -0.00121 0.00036 0.00158
Cl32 0.00208 -0.00206 0.00311
Cl33 0.00125 -0.00049 0.00011
Cl34 0.00049 -0.00177 0.00072
Cl35 -0.00025 0.00138 0.00052
Cl36 0.00090 -0.00008 0.00012
Cl37 -0.00044 0.00133 -0.00041
Cl38 0.00019 -0.00047 -0.00123
Cl39 -0.00616 -0.00310 -0.00013
Cl40 0.00389 0.00145 0.00031
Cl41 -0.00298 0.00090 0.00057
Cl42 0.00359 -0.00047 0.00088

Cl7 moved by -0.00014 -0.00094 -0.01497
Al1 0.00044 0.00047 0.00355
Al2 0.00053 -0.00033 -0.00297
Al3 0.00092 0.00020 -0.00025
Al4 -0.00057 0.00069 -0.00132
Al5 -0.00313 -0.00273 -0.00188
Al6 0.00163 -0.00102 0.00453
Al7 -0.00142 -0.00018 0.00226
Al8 -0.00052 0.00002 0.00194
Al9 0.00967 0.00057 0.00182
Al10 -0.00269 -0.00087 0.00233
Bi1 0.00085 -0.00511 -0.04783
Bi2 -0.00168 -0.00103 -0.00209
Bi3 0.00039 0.00006 0.00590
Bi4 0.00006 -0.01715 -0.00381
Cl1 -0.00040 0.00020 -0.00216
Cl2 0.00065 0.00028 -0.00139
Cl3 0.00152 -0.00087 -0.00098
Cl4 -0.00200 -0.00003 -0.00121
Cl5 -0.00111 -0.00032 0.00057
Cl6 -0.00841 -0.01037 -0.02045
Cl7 -0.00199 0.02030 0.07076
Cl8 0.00066 -0.00185 -0.00220
Cl9 -0.00117 -0.00006 -0.00015
Cl10 -0.00021 0.00121 0.00235
Cl11 -0.00267 0.00094 -0.00076
Cl12 0.00327 -0.00159 -0.00307
Cl13 -0.00064 0.00134 -0.00240
Cl14 0.00070 -0.00136 0.00046
Cl15 0.00113 -0.00042 -0.00082
Cl16 -0.00034 0.00000 -0.00056
Cl17 0.00125 0.00564 0.00137
Cl18 0.00137 -0.00010 0.00132
Cl19 0.00012 0.00035 0.00108
Cl20 -0.00032 0.00030 -0.00175
Cl21 0.00409 0.01036 -0.00290
Cl22 -0.00047 0.00114 0.00021
Cl23 0.00008 0.00137 -0.00004
Cl24 0.00010 -0.00036 -0.00178
Cl25 0.00049 0.00063 -0.00018
Cl26 -0.00016 -0.00597 0.00701
Cl27 -0.00121 -0.00162 -0.00034
Cl28 0.00074 0.00043 0.00004
Cl29 0.00008 0.00102 0.00048
Cl30 0.00241 0.00018 0.00045
Cl31 -0.00050 0.00044 -0.00117
Cl32 -0.00157 -0.00057 -0.00355
Cl33 0.00069 -0.00002 -0.00084
Cl34 -0.00153 0.00278 -0.00230
Cl35 0.00040 0.00060 -0.00005
Cl36 0.00028 -0.00060 -0.00122
Cl37 -0.00071 0.00005 0.00177
Cl38 0.00013 -0.00096 0.00096
Cl39 0.00606 0.00163 0.00052
Cl40 -0.00416 0.00090 0.00180
Cl41 0.00134 0.00160 0.00019
Cl42 -0.00248 -0.00023 -0.00120

Cl8 moved by 0.01500 -0.00004 -0.00003
Al1 0.00977 0.00111 -0.00027
Al2 0.00050 -0.00028 -0.00063
Al3 0.00052 -0.00006 0.00015
Al4 -0.00167 0.00002 -0.00123
Al5 -0.00043 0.00032 -0.00138
Al6 -0.00099 -0.00029 0.00071
Al7 -0.00168 -0.00035 -0.00008
Al8 -0.00015 -0.00086 -0.00303
Al9 0.00079 0.00051 0.00013
Al10 0.00995 -0.00293 0.00389
Bi1 0.00046 -0.00017 -0.00301
Bi2 -0.00134 -0.00248 -0.00233
Bi3 -0.00034 -0.00136 0.00004
Bi4 0.00161 -0.00748 0.00446
Cl1 -0.00016 0.00011 -0.00058
Cl2 0.00035 -0.00064 0.00014
Cl3 -0.00037 -0.00202 0.00048
Cl4 -0.00142 0.00050 0.00030
Cl5 -0.00057 0.00003 0.00069
Cl6 0.00027 -0.00093 -0.00110
Cl7 -0.00072 0.00498 -0.00037
Cl8 -0.04384 0.00338 -0.00067
Cl9 -0.00031 -0.00009 -0.00047
Cl10 -0.00101 0.00040 0.00072
Cl11 0.00017 0.00003 0.00029
Cl12 0.00003 -0.00028 0.00039
Cl13 -0.00015 0.00031 -0.00002
Cl14 0.00089 -0.00114 0.00030
Cl15 0.00196 -0.00004 0.00000
Cl16 -0.00110 0.00022 0.00059
Cl17 -0.00087 0.00146 0.00115
Cl18 0.00097 -0.00073 0.00046
Cl19 -0.00007 0.00048 0.00047
Cl20 -0.00009 -0.00007 -0.00041
Cl21 0.00846 0.01268 -0.00487
Cl22 0.00921 -0.00859 0.00508
Cl23 0.00731 -0.00050 -0.00956
Cl24 0.00608 0.00293 0.00978
Cl25 0.00015 0.00029 0.00016
Cl26 -0.00017 0.00026 -0.00104
Cl27 0.00022 -0.00065 -0.00039
Cl28 0.00070 0.00054 0.00053
Cl29 0.00025 0.00096 0.00023
Cl30 0.00036 -0.00071 0.00014
Cl31 -0.00457 -0.00011 -0.00053
Cl32 0.00030 -0.00082 -0.00059
Cl33 0.00121 -0.00032 -0.00034
Cl34 -0.00029 0.00046 -0.00047
Cl35 0.00028 0.00141 0.00039
Cl36 0.00080 -0.00039 -0.00056
Cl37 -0.00055 0.00053 0.00090
Cl38 0.00021 -0.00070 -0.00012
Cl39 0.00001 -0.00074 0.00027
Cl40 -0.00031 0.00116 0.00096
Cl41 -0.00157 0.00093 0.00039
Cl42 0.00096 -0.00029 -0.00014

Cl8 moved by -0.01500 0.00004 0.00003
Al1 -0.00850 0.00140 0.00102
Al2 0.00100 -0.00010 -0.00064
Al3 0.00123 -0.00031 0.00011
Al4 -0.00148 -0.00055 -0.00091
Al5 -0.00023 0.00054 -0.00047
Al6 -0.00014 -0.00051 0.00092
Al7 -0.00042 0.00015 -0.00016
Al8 -0.00109 0.00110 0.00335
Al9 0.00033 0.00065 -0.00045
Al10 -0.00643 0.00309 0.00115
Bi1 0.00006 0.00003 -0.00452
Bi2 -0.00038 -0.00068 0.00424
Bi3 -0.00041 0.00440 -0.00093
Bi4 0.00074 0.00012 0.00310
Cl1 -0.00036 0.00015 -0.00063
Cl2 0.00040 -0.00027 -0.00100
Cl3 0.00372 -0.00066 -0.00128
Cl4 -0.00157 0.00041 0.00029
Cl5 -0.00061 0.00013 0.00070
Cl6 0.00069 -0.00081 -0.00077
Cl7 -0.00079 0.00198 0.00136
Cl8 0.04368 -0.00688 -0.00044
Cl9 -0.00056 -0.00071 -0.00027
Cl10 -0.00124 0.00034 0.00079
Cl11 -0.00140 0.00213 -0.00015
Cl12 -0.00084 -0.00074 0.00015
Cl13 -0.00006 -0.00015 0.00016
Cl14 0.00087 -0.00098 -0.00130
Cl15 -0.00019 -0.00089 -0.00089
Cl16 0.00063 -0.00001 0.00013
Cl17 -0.00089 0.00116 0.00118
Cl18 0.00073 -0.00078 0.00020
Cl19 0.00025 0.00041 0.00052
Cl20 -0.00014 -0.00003 -0.00030
Cl21 -0.00773 -0.01420 0.00448
Cl22 -0.01116 0.00984 -0.00618
Cl23 -0.00787 0.00187 0.01004
Cl24 -0.00562 -0.00330 -0.01106
Cl25 0.00014 0.00021 -0.00009
Cl26 -0.00019 0.00005 -0.00055
Cl27 0.00041 -0.00054 -0.00035
Cl28 0.00028 0.00050 0.00035
Cl29 -0.00038 0.00070 0.00019
Cl30 0.00265 0.00015 -0.00207
Cl31 0.00285 0.00112 0.00102
Cl32 0.00018 -0.00180 0.00011
Cl33 0.00073 -0.00021 -0.00041
Cl34 -0.00074 0.00042 -0.00104
Cl35 -0.00013 0.00055 0.00008
Cl36 0.00038 -0.00029 -0.00054
Cl37 -0.00060 0.00083 0.00048
Cl38 0.00011 -0.00073 -0.00015
Cl39 -0.00001 -0.00070 0.00013
Cl40 -0.00001 0.00119 0.00117
Cl41 -0.00003 0.00159 0.00036
Cl42 0.00011 -0.00042 -0.00022

Cl8 moved by 0.00371 0.01453 0.00003
Al1 0.00380 0.02504 0.02212
Al2 0.00107 0.00051 -0.00101
Al3 0.00092 -0.00050 -0.00047
Al4 -0.00163 -0.00071 -0.00087
Al5 -0.00050 0.00053 -0.00106
Al6 -0.00112 -0.00241 0.00037
Al7 -0.00111 -0.00043 -0.00016
Al8 -0.00063 0.00058 -0.00035
Al9 0.00021 -0.00020 0.00005
Al10 0.00062 0.05103 -0.00524
Bi1 0.00031 -0.00061 -0.00314
Bi2 -0.00019 -0.00037 0.00287
Bi3 -0.00581 -0.00138 0.00192
Bi4 0.00023 -0.01015 0.00504
Cl1 -0.00016 0.00063 -0.00063
Cl2 0.00039 -0.00079 -0.00047
Cl3 0.00256 0.00539 -0.01451
Cl4 -0.00052 0.00048 0.00050
Cl5 -0.00053 0.00033 0.00061
Cl6 0.00065 -0.00070 -0.00125
Cl7 -0.00065 0.00627 0.00026
Cl8 -0.00645 -0.12185 -0.00693
Cl9 -0.00056 -0.00094 -0.00035
Cl10 -0.00112 0.00034 0.00094
Cl11 -0.00169 0.00295 -0.00018
Cl12 0.00073 -0.00005 0.00039
Cl13 0.00010 0.00048 -0.00053
Cl14 0.00088 -0.00104 -0.00112
Cl15 0.00107 -0.00062 -0.00030
Cl16 -0.00023 -0.00070 0.00073
Cl17 -0.00075 0.00136 0.00108
Cl18 0.00073 -0.00082 0.00036
Cl19 0.00003 0.00022 0.00091
Cl20 -0.00010 0.00016 -0.00010
Cl21 0.01345 0.01490 -0.00662
Cl22 -0.00808 0.00363 -0.00415
Cl23 0.00074 -0.00174 -0.00144
Cl24 0.00300 -0.00034 0.00305
Cl25 0.00018 0.00002 0.00006
Cl26 -0.00018 0.00066 -0.00126
Cl27 0.00041 -0.00038 -0.00049
Cl28 0.00043 0.00060 0.00040
Cl29 -0.00026 0.00027 0.00024
Cl30 0.00062 -0.00013 -0.00557
Cl31 -0.00252 0.02540 0.01617
Cl32 0.00037 -0.00033 -0.00042
Cl33 0.00076 0.00072 -0.00050
Cl34 -0.00004 0.00073 -0.00015
Cl35 0.00024 0.00084 0.00021
Cl36 0.00051 -0.00026 -0.00061
Cl37 -0.00056 0.00071 0.00051
Cl38 0.00016 -0.00068 0.00021
Cl39 0.00003 -0.00061 0.00018
Cl40 -0.00015 0.00125 0.00082
Cl41 -0.00069 0.00244 -0.00046
Cl42 0.00103 0.00023 0.00034

Cl8 moved by -0.00371 -0.01453 -0.00003
Al1 -0.00240 -0.02262 -0.02214
Al2 0.00042 -0.00088 -0.00027
Al3 0.00082 0.00015 0.00074
Al4 -0.00152 0.00018 -0.00127
Al5 -0.00015 0.00033 -0.00080
Al6 -0.00002 0.00160 0.00128
Al7 -0.00100 0.00021 -0.00008
Al8 -0.00059 -0.00036 0.00060
Al9 0.00091 0.00136 -0.00036
Al10 0.00360 -0.05543 0.01201
Bi1 0.00021 0.00047 -0.00439
Bi2 -0.00151 -0.00277 -0.00094
Bi3 0.00504 0.00445 -0.00274
Bi4 0.00212 0.00277 0.00251
Cl1 -0.00036 -0.00037 -0.00058
Cl2 0.00035 -0.00013 -0.00038
Cl3 0.00072 -0.00808 0.01350
Cl4 -0.00246 0.00043 0.00008
Cl5 -0.00064 -0.00017 0.00078
Cl6 0.00031 -0.00104 -0.00062
Cl7 -0.00085 0.00073 0.00075
Cl8 0.00596 0.12340 0.00504
Cl9 -0.00030 0.00013 -0.00039
Cl10 -0.00112 0.00039 0.00057
Cl11 0.00044 -0.00080 0.00032
Cl12 -0.00151 -0.00097 0.00014
Cl13 -0.00031 -0.00031 0.00065
Cl14 0.00088 -0.00108 0.00012
Cl15 0.00072 -0.00030 -0.00058
Cl16 -0.00026 0.00092 0.00000
Cl17 -0.00102 0.00125 0.00126
Cl18 0.00097 -0.00069 0.00030
Cl19 0.00015 0.00067 0.00008
Cl20 -0.00013 -0.00026 -0.00061
Cl21 -0.01296 -0.01649 0.00632
Cl22 0.00593 -0.00210 0.00295
Cl23 -0.00153 0.00315 0.00222
Cl24 -0.00239 0.00009 -0.00404
Cl25 0.00010 0.00048 0.00002
Cl26 -0.00018 -0.00035 -0.00034
Cl27 0.00022 -0.00081 -0.00025
Cl28 0.00056 0.00045 0.00047
Cl29 0.00012 0.00138 0.00019
Cl30 0.00238 -0.00041 0.00362
Cl31 0.00088 -0.02524 -0.01626
Cl32 0.00011 -0.00230 -0.00007
Cl33 0.00118 -0.00123 -0.00024
Cl34 -0.00099 0.00014 -0.00137
Cl35 -0.00009 0.00114 0.00027
Cl36 0.00068 -0.00041 -0.00049
Cl37 -0.00060 0.00066 0.00087
Cl38 0.00016 -0.00076 -0.00047
Cl39 -0.00003 -0.00083 0.00022
Cl40 -0.00017 0.00111 0.00131
Cl41 -0.00091 0.00008 0.00121
Cl42 0.00003 -0.00094 -0.00069

Cl8 moved by 0.00014 0.00094 0.01497
Al1 0.00194 0.01363 0.04072
Al2 0.00067 -0.00125 -0.00041
Al3 0.00122 -0.00036 0.00217
Al4 -0.00179 0.00030 -0.00329
Al5 -0.00021 0.00031 -0.00370
Al6 -0.00039 -0.00040 0.00249
Al7 -0.00147 -0.00107 -0.00014
Al8 -0.00091 -0.00091 -0.00464
Al9 0.00072 0.00134 -0.00210
Al10 0.00265 0.00521 0.01607
Bi1 -0.00006 -0.00031 -0.00658
Bi2 -0.00703 -0.00121 -0.00283
Bi3 0.00407 0.00607 0.00125
Bi4 0.00150 -0.00036 0.00458
Cl1 -0.00029 0.00008 -0.00090
Cl2 0.00033 -0.00070 0.00096
Cl3 0.00002 -0.01274 0.01376
Cl4 -0.00268 0.00018 -0.00075
Cl5 -0.00074 -0.00017 0.00114
Cl6 0.00069 -0.00067 0.00035
Cl7 -0.00069 0.00345 0.00220
Cl8 -0.00051 -0.01460 -0.10615
Cl9 0.00018 -0.00002 -0.00042
Cl10 -0.00132 0.00057 0.00158
Cl11 -0.00055 0.00096 -0.00025
Cl12 -0.00068 -0.00078 -0.00099
Cl13 -0.00021 -0.00042 0.00063
Cl14 0.00101 -0.00137 0.00101
Cl15 0.00150 0.00025 0.00021
Cl16 0.00027 0.00074 0.00192
Cl17 -0.00113 0.00126 0.00153
Cl18 0.00091 -0.00053 0.00121
Cl19 0.00009 0.00088 -0.00025
Cl20 -0.00008 0.00020 -0.00104
Cl21 -0.00485 -0.00836 0.00028
Cl22 0.00440 -0.00367 -0.00003
Cl23 -0.01144 0.00115 0.00941
Cl24 0.00824 0.00281 0.00937
Cl25 0.00019 0.00021 0.00130
Cl26 -0.00017 -0.00019 -0.00056
Cl27 0.00017 -0.00095 0.00008
Cl28 0.00073 0.00070 0.00115
Cl29 0.00131 0.00145 0.00013
Cl30 0.00596 -0.00874 0.01676
Cl31 -0.00184 0.01921 0.00173
Cl32 0.00011 -0.00220 0.00087
Cl33 0.00085 -0.00033 -0.00065
Cl34 -0.00057 0.00012 -0.00181
Cl35 0.00049 0.00169 0.00043
Cl36 0.00062 -0.00025 0.00006
Cl37 -0.00049 0.00004 0.00181
Cl38 0.00011 -0.00045 -0.00059
Cl39 -0.00008 -0.00074 0.00054
Cl40 -0.00004 0.00123 0.00176
Cl41 -0.00091 0.00041 -0.00045
Cl42 0.00019 -0.00073 -0.00093

Cl8 moved by -0.00014 -0.00094 -0.01497
Al1 -0.00084 -0.01285 -0.04522
Al2 0.00083 0.00087 -0.00087
Al3 0.00053 -0.00001 -0.00192
Al4 -0.00136 -0.00082 0.00116
Al5 -0.00044 0.00054 0.00185
Al6 -0.00074 -0.00039 -0.00087
Al7 -0.00063 0.00088 -0.00011
Al8 -0.00032 0.00115 0.00496
Al9 0.00040 -0.00017 0.00179
Al10 0.00096 -0.00566 -0.01098
Bi1 0.00058 0.00017 -0.00090
Bi2 0.00525 -0.00193 0.00479
Bi3 -0.00483 -0.00305 -0.00217
Bi4 0.00088 -0.00704 0.00298
Cl1 -0.00023 0.00018 -0.00031
Cl2 0.00041 -0.00021 -0.00182
Cl3 0.00331 0.01038 -0.01497
Cl4 -0.00030 0.00074 0.00134
Cl5 -0.00044 0.00032 0.00025
Cl6 0.00026 -0.00107 -0.00223
Cl7 -0.00081 0.00354 -0.00123
Cl8 0.00042 0.01313 0.11028
Cl9 -0.00104 -0.00078 -0.00032
Cl10 -0.00093 0.00017 -0.00005
Cl11 -0.00065 0.00116 0.00039
Cl12 -0.00015 -0.00026 0.00153
Cl13 0.00000 0.00059 -0.00049
Cl14 0.00076 -0.00075 -0.00202
Cl15 0.00027 -0.00118 -0.00110
Cl16 -0.00074 -0.00053 -0.00120
Cl17 -0.00063 0.00137 0.00080
Cl18 0.00078 -0.00098 -0.00055
Cl19 0.00009 0.00002 0.00123
Cl20 -0.00015 -0.00031 0.00033
Cl21 0.00575 0.00717 -0.00082
Cl22 -0.00663 0.00521 -0.00126
Cl23 0.01101 0.00024 -0.00887
Cl24 -0.00785 -0.00317 -0.01057
Cl25 0.00010 0.00030 -0.00122
Cl26 -0.00019 0.00050 -0.00105
Cl27 0.00047 -0.00025 -0.00082
Cl28 0.00026 0.00034 -0.00027
Cl29 -0.00144 0.00021 0.00029
Cl30 -0.00286 0.00791 -0.01818
Cl31 0.00014 -0.01855 -0.00125
Cl32 0.00037 -0.00041 -0.00136
Cl33 0.00110 -0.00019 -0.00009
Cl34 -0.00045 0.00075 0.00031
Cl35 -0.00035 0.00027 0.00004
Cl36 0.00056 -0.00042 -0.00116
Cl37 -0.00067 0.00133 -0.00043
Cl38 0.00021 -0.00098 0.00032
Cl39 0.00009 -0.00070 -0.00014
Cl40 -0.00029 0.00112 0.00037
Cl41 -0.00069 0.00210 0.00120
Cl42 0.00088 0.00002 0.00058

Cl9 moved by 0.01500 -0.00004 -0.00003
Al1 0.00009 0.00140 -0.00063
Al2 0.04921 -0.00411 -0.00197
Al3 0.00243 -0.00328 0.00444
Al4 -0.00143 -0.00060 0.00252
Al5 -0.00711 0.00046 -0.00136
Al6 -0.00103 -0.00138 0.00126
Al7 -0.00058 0.00017 0.00049
Al8 -0.00083 0.00098 -0.00048
Al9 0.00019 -0.00015 0.00060
Al10 -0.00038 -0.00101 0.00065
Bi1 -0.00200 0.00199 -0.00286
Bi2 0.01092 -0.01099 0.00403
Bi3 0.00055 0.00165 0.00007
Bi4 0.00011 -0.00226 0.00320
Cl1 -0.00024 0.00033 -0.00092
Cl2 0.00149 -0.00073 0.00071
Cl3 0.00163 -0.00152 -0.00029
Cl4 -0.00223 0.00075 -0.00053
Cl5 -0.00036 0.00076 -0.00023
Cl6 0.00056 -0.00087 -0.00116
Cl7 0.00165 0.00032 0.00138
Cl8 0.00003 -0.00188 0.00012
Cl9 -0.09976 0.00989 -0.00316
Cl10 0.00070 0.00013 0.00126
Cl11 0.00002 0.00190 -0.00054
Cl12 -0.00203 -0.00051 0.00009
Cl13 -0.00005 0.00027 -0.00022
Cl14 0.00087 -0.00021 -0.00125
Cl15 0.00069 -0.00084 -0.00039
Cl16 0.00015 -0.00003 0.00041
Cl17 0.00099 0.00094 0.00122
Cl18 0.01777 0.00148 0.01370
Cl19 0.00819 0.00037 -0.01013
Cl20 -0.00012 -0.00001 -0.00042
Cl21 0.00107 -0.00105 0.00002
Cl22 -0.00013 0.00134 0.00182
Cl23 -0.00042 0.00052 0.00052
Cl24 0.00064 -0.00027 -0.00045
Cl25 0.00060 -0.00031 0.00054
Cl26 0.00004 -0.00043 -0.00069
Cl27 0.00073 -0.00031 -0.00078
Cl28 -0.00014 0.00054 -0.00020
Cl29 0.00525 -0.01614 0.00222
Cl30 0.00176 0.00179 -0.00049
Cl31 -0.00057 0.00039 0.00054
Cl32 0.00028 -0.00114 -0.00055
Cl33 0.00094 0.00032 -0.00091
Cl34 -0.00020 0.00060 -0.00063
Cl35 0.00000 0.00077 0.00025
Cl36 0.00026 -0.00025 -0.00112
Cl37 -0.00120 0.00761 -0.00503
Cl38 0.00840 0.00993 -0.00584
Cl39 0.00143 0.00014 0.00005
Cl40 0.00020 0.00095 0.00068
Cl41 -0.00024 0.00181 0.00051
Cl42 0.00123 -0.00022 -0.00009

Cl9 moved by -0.01500 0.00004 0.00003
Al1 0.00117 0.00092 0.00113
Al2 -0.04212 0.00353 0.00047
Al3 -0.00068 0.00290 -0.00417
Al4 -0.00172 0.00010 -0.00458
Al5 0.00645 0.00039 -0.00048
Al6 -0.00010 0.00058 0.00038
Al7 -0.00151 -0.00037 -0.00072
Al8 -0.00039 -0.00074 0.00079
Al9 0.00092 0.00131 -0.00091
Al10 0.00394 0.00088 0.00439
Bi1 0.00251 -0.00215 -0.00466
Bi2 -0.01273 0.00802 -0.00213
Bi3 -0.00130 0.00138 -0.00096
Bi4 0.00227 -0.00511 0.00436
Cl1 -0.00028 -0.00007 -0.00029
Cl2 -0.00074 -0.00018 -0.00155
Cl3 0.00171 -0.00111 -0.00056
Cl4 -0.00075 0.00016 0.00111
Cl5 -0.00081 -0.00059 0.00160
Cl6 0.00041 -0.00087 -0.00071
Cl7 -0.00323 0.00674 -0.00044
Cl8 -0.00023 -0.00154 -0.00111
Cl9 0.09285 -0.01071 0.00258
Cl10 -0.00295 0.00060 0.00025
Cl11 -0.00123 0.00023 0.00069
Cl12 0.00121 -0.00054 0.00048
Cl13 -0.00016 -0.00011 0.00035
Cl14 0.00089 -0.00192 0.00024
Cl15 0.00108 -0.00009 -0.00050
Cl16 -0.00063 0.00025 0.00030
Cl17 -0.00279 0.00169 0.00113
Cl18 -0.01582 -0.00292 -0.01271
Cl19 -0.00788 0.00050 0.01090
Cl20 -0.00012 -0.00009 -0.00029
Cl21 -0.00023 -0.00022 -0.00050
Cl22 -0.00199 0.00015 -0.00297
Cl23 -0.00025 0.00092 0.00018
Cl24 -0.00006 -0.00003 -0.00062
Cl25 -0.00031 0.00081 -0.00047
Cl26 -0.00041 0.00074 -0.00091
Cl27 -0.00008 -0.00088 0.00002
Cl28 0.00112 0.00049 0.00106
Cl29 -0.00523 0.01752 -0.00176
Cl30 0.00124 -0.00248 -0.00139
Cl31 -0.00113 0.00041 -0.00015
Cl32 0.00020 -0.00147 0.00006
Cl33 0.00100 -0.00084 0.00017
Cl34 -0.00083 0.00027 -0.00089
Cl35 0.00014 0.00120 0.00022
Cl36 0.00091 -0.00042 0.00001
Cl37 0.00001 -0.00611 0.00630
Cl38 -0.00794 -0.01115 0.00549
Cl39 -0.00143 -0.00157 0.00035
Cl40 -0.00051 0.00140 0.00145
Cl41 -0.00134 0.00069 0.00024
Cl42 -0.00016 -0.00050 -0.00027

Cl9 moved by 0.00371 0.01453 0.00003
Al1 0.00035 0.00189 -0.00016
Al2 -0.00739 0.01323 -0.00086
Al3 0.00027 -0.00058 0.00581
Al4 -0.00242 0.00099 0.00755
Al5 -0.00481 0.00061 -0.00107
Al6 -0.00126 -0.00173 0.00129
Al7 -0.00045 0.00027 0.00136
Al8 -0.00061 0.00112 -0.00020
Al9 -0.00116 -0.00132 -0.00085
Al10 -0.00124 -0.00049 0.00073
Bi1 0.00143 -0.00165 -0.00469
Bi2 0.00409 0.04844 -0.00128
Bi3 0.00070 0.00257 0.00199
Bi4 0.00042 -0.00566 0.00352
Cl1 -0.00023 0.00051 -0.00121
Cl2 0.00105 -0.00079 0.00063
Cl3 0.00143 -0.00168 -0.00031
Cl4 -0.00166 0.00042 -0.00037
Cl5 0.00069 0.00166 -0.00127
Cl6 0.00045 -0.00055 -0.00061
Cl7 -0.00207 0.00512 0.00025
Cl8 0.00023 -0.00236 0.00006
Cl9 -0.01457 -0.09565 0.01045
Cl10 -0.00010 -0.00048 0.00076
Cl11 0.00010 0.00165 -0.00070
Cl12 -0.00119 0.00091 -0.00511
Cl13 0.00018 0.00038 -0.00065
Cl14 0.00095 -0.00195 -0.00317
Cl15 0.00059 -0.00097 -0.00047
Cl16 -0.00002 -0.00008 0.00035
Cl17 -0.00077 0.00153 0.00115
Cl18 0.01143 -0.00165 0.00748
Cl19 0.00170 -0.00155 -0.00218
Cl20 -0.00011 0.00014 -0.00050
Cl21 0.00081 -0.00011 -0.00012
Cl22 0.00124 0.00086 0.00469
Cl23 -0.00050 0.00007 0.00055
Cl24 0.00045 -0.00035 -0.00055
Cl25 0.00053 -0.00075 0.00047
Cl26 -0.00031 0.00089 -0.00077
Cl27 0.00166 0.00049 -0.00103
Cl28 -0.00040 0.00026 -0.00110
Cl29 -0.00779 0.00256 -0.00016
Cl30 0.00480 -0.00188 0.00059
Cl31 -0.00051 0.00021 0.00068
Cl32 0.00048 -0.00096 -0.00084
Cl33 0.00142 0.00067 -0.00116
Cl34 -0.00049 0.00069 -0.00059
Cl35 -0.00019 0.00074 0.00014
Cl36 0.00036 -0.00032 -0.00135
Cl37 -0.00252 0.01682 -0.01326
Cl38 0.01359 0.01175 -0.00845
Cl39 0.00039 0.00015 0.00011
Cl40 -0.00004 0.00376 0.00391
Cl41 0.00003 0.00205 0.00040
Cl42 0.00100 0.00010 0.00016

Cl9 moved by -0.00371 -0.01453 -0.00003
Al1 0.00093 0.00042 0.00066
Al2 0.00927 -0.01358 -0.00041
Al3 0.00149 0.00030 -0.00556
Al4 -0.00072 -0.00156 -0.00981
Al5 0.00422 0.00025 -0.00076
Al6 0.00012 0.00095 0.00034
Al7 -0.00165 -0.00048 -0.00162
Al8 -0.00061 -0.00090 0.00052
Al9 0.00230 0.00252 0.00052
Al10 0.00487 0.00034 0.00430
Bi1 -0.00090 0.00153 -0.00279
Bi2 -0.00638 -0.05536 0.00368
Bi3 -0.00147 0.00047 -0.00290
Bi4 0.00197 -0.00170 0.00403
Cl1 -0.00028 -0.00025 0.00001
Cl2 -0.00031 -0.00011 -0.00150
Cl3 0.00191 -0.00095 -0.00054
Cl4 -0.00131 0.00049 0.00097
Cl5 -0.00188 -0.00152 0.00269
Cl6 0.00050 -0.00119 -0.00127
Cl7 0.00056 0.00183 0.00072
Cl8 -0.00044 -0.00105 -0.00105
Cl9 0.01364 0.09860 -0.01177
Cl10 -0.00216 0.00121 0.00075
Cl11 -0.00131 0.00045 0.00085
Cl12 0.00037 -0.00194 0.00558
Cl13 -0.00039 -0.00022 0.00078
Cl14 0.00081 -0.00015 0.00222
Cl15 0.00120 0.00005 -0.00042
Cl16 -0.00046 0.00030 0.00037
Cl17 -0.00099 0.00109 0.00119
Cl18 -0.00985 0.00008 -0.00687
Cl19 -0.00164 0.00241 0.00330
Cl20 -0.00012 -0.00024 -0.00020
Cl21 0.00003 -0.00116 -0.00035
Cl22 -0.00342 0.00062 -0.00597
Cl23 -0.00017 0.00137 0.00014
Cl24 0.00012 0.00005 -0.00052
Cl25 -0.00024 0.00126 -0.00040
Cl26 -0.00006 -0.00057 -0.00083
Cl27 -0.00104 -0.00168 0.00030
Cl28 0.00140 0.00078 0.00200
Cl29 0.00776 -0.00082 0.00059
Cl30 -0.00181 0.00133 -0.00248
Cl31 -0.00120 0.00060 -0.00030
Cl32 -0.00001 -0.00167 0.00036
Cl33 0.00052 -0.00121 0.00042
Cl34 -0.00054 0.00018 -0.00092
Cl35 0.00034 0.00123 0.00033
Cl36 0.00082 -0.00036 0.00026
Cl37 0.00141 -0.01582 0.01493
Cl38 -0.01292 -0.01294 0.00803
Cl39 -0.00040 -0.00161 0.00029
Cl40 -0.00030 -0.00133 -0.00171
Cl41 -0.00164 0.00045 0.00035
Cl42 0.00006 -0.00081 -0.00051

Cl9 moved by 0.00014 0.00094 0.01497
Al1 0.00063 0.00106 -0.00010
Al2 0.00266 0.00037 0.00892
Al3 0.00057 0.00245 -0.00107
Al4 -0.00175 0.00057 -0.00134
Al5 -0.00355 0.00104 -0.00003
Al6 -0.00035 0.00009 0.00046
Al7 -0.00121 0.00011 -0.00068
Al8 -0.00077 0.00055 -0.00073
Al9 0.00072 0.00078 -0.00073
Al10 0.00155 -0.00001 0.00267
Bi1 -0.00008 -0.00040 -0.00338
Bi2 -0.00107 -0.00550 0.00691
Bi3 -0.00112 0.00120 -0.00190
Bi4 0.00121 -0.00398 0.00435
Cl1 -0.00028 0.00002 -0.00033
Cl2 0.00090 -0.00067 0.00064
Cl3 0.00186 -0.00125 -0.00035
Cl4 -0.00111 0.00037 0.00083
Cl5 -0.00065 0.00000 0.00079
Cl6 0.00047 -0.00090 -0.00092
Cl7 -0.00039 0.00340 0.00026
Cl8 -0.00018 -0.00170 -0.00052
Cl9 -0.00368 0.00518 -0.03331
Cl10 -0.00111 0.00023 -0.00038
Cl11 -0.00086 0.00050 0.00031
Cl12 -0.00005 -0.00370 0.00558
Cl13 -0.00017 0.00004 0.00046
Cl14 0.00076 -0.00415 -0.00123
Cl15 0.00088 -0.00056 -0.00034
Cl16 -0.00017 0.00014 0.00063
Cl17 -0.00099 0.00137 0.00112
Cl18 0.01609 0.00064 0.00833
Cl19 -0.00894 0.00038 0.00863
Cl20 -0.00012 -0.00011 -0.00014
Cl21 0.00044 -0.00051 -0.00030
Cl22 -0.00086 0.00252 -0.00213
Cl23 -0.00023 0.00084 0.00037
Cl24 0.00030 -0.00013 -0.00017
Cl25 0.00036 -0.00019 0.00026
Cl26 -0.00016 0.00029 -0.00108
Cl27 0.00014 -0.00075 -0.00022
Cl28 0.00065 0.00046 0.00060
Cl29 0.00050 0.00068 -0.00211
Cl30 0.00143 -0.00010 -0.00104
Cl31 -0.00087 0.00038 0.00028
Cl32 0.00021 -0.00139 0.00011
Cl33 0.00089 -0.00040 -0.00029
Cl34 -0.00064 0.00034 -0.00082
Cl35 0.00008 0.00093 0.00036
Cl36 0.00074 -0.00041 -0.00010
Cl37 -0.00053 0.00035 0.00118
Cl38 -0.00242 -0.00380 -0.00046
Cl39 0.00067 -0.00018 0.00002
Cl40 -0.00007 0.00264 0.00208
Cl41 -0.00072 0.00129 0.00032
Cl42 0.00039 -0.00048 -0.00026

Cl9 moved by -0.00014 -0.00094 -0.01497
Al1 0.00065 0.00125 0.00061
Al2 -0.00146 -0.00068 -0.01022
Al3 0.00119 -0.00282 0.00130
Al4 -0.00141 -0.00105 -0.00075
Al5 0.00290 -0.00018 -0.00180
Al6 -0.00078 -0.00088 0.00117
Al7 -0.00089 -0.00031 0.00044
Al8 -0.00045 -0.00031 0.00104
Al9 0.00039 0.00039 0.00042
Al10 0.00205 -0.00013 0.00236
Bi1 0.00060 0.00025 -0.00414
Bi2 -0.00071 0.00277 -0.00508
Bi3 0.00036 0.00183 0.00102
Bi4 0.00117 -0.00341 0.00320
Cl1 -0.00024 0.00023 -0.00088
Cl2 -0.00015 -0.00024 -0.00149
Cl3 0.00148 -0.00139 -0.00050
Cl4 -0.00188 0.00054 -0.00024
Cl5 -0.00051 0.00016 0.00059
Cl6 0.00049 -0.00084 -0.00096
Cl7 -0.00111 0.00358 0.00072
Cl8 -0.00002 -0.00171 -0.00047
Cl9 0.00272 -0.00665 0.03283
Cl10 -0.00114 0.00050 0.00188
Cl11 -0.00035 0.00162 -0.00016
Cl12 -0.00077 0.00281 -0.00522
Cl13 -0.00004 0.00012 -0.00034
Cl14 0.00099 0.00193 0.00027
Cl15 0.00090 -0.00036 -0.00055
Cl16 -0.00030 0.00007 0.00009
Cl17 -0.00079 0.00126 0.00122
Cl18 -0.01410 -0.00212 -0.00754
Cl19 0.00933 0.00048 -0.00779
Cl20 -0.00012 0.00001 -0.00057
Cl21 0.00040 -0.00076 -0.00018
Cl22 -0.00130 -0.00108 0.00093
Cl23 -0.00044 0.00059 0.00033
Cl24 0.00028 -0.00018 -0.00090
Cl25 -0.00007 0.00069 -0.00019
Cl26 -0.00021 0.00003 -0.00052
Cl27 0.00049 -0.00044 -0.00053
Cl28 0.00034 0.00057 0.00027
Cl29 -0.00067 0.00107 0.00252
Cl30 0.00161 -0.00050 -0.00083
Cl31 -0.00083 0.00042 0.00011
Cl32 0.00027 -0.00123 -0.00060
Cl33 0.00105 -0.00013 -0.00045
Cl34 -0.00039 0.00053 -0.00069
Cl35 0.00007 0.00103 0.00011
Cl36 0.00044 -0.00027 -0.00100
Cl37 -0.00063 0.00109 0.00013
Cl38 0.00272 0.00233 0.00024
Cl39 -0.00066 -0.00126 0.00037
Cl40 -0.00025 -0.00024 0.00007
Cl41 -0.00088 0.00122 0.00044
Cl42 0.00067 -0.00024 -0.00009

Cl10 moved by 0.01500 -0.00004 -0.00003
Al1 0.00047 0.00100 0.00004
Al2 0.05807 -0.00441 -0.00086
Al3 0.00124 0.00077 -0.00342
Al4 -0.00162 -0.00037 -0.00056
Al5 0.01606 -0.00332 -0.01803
Al6 0.00019 -0.00029 0.00059
Al7 -0.00065 -0.00021 -0.00033
Al8 -0.00002 -0.00033 -0.00136
Al9 -0.00029 0.00099 -0.00038
Al10 0.00112 0.00032 0.00324
Bi1 -0.00312 -0.00611 -0.00360
Bi2 -0.00864 -0.00252 0.00079
Bi3 -0.00129 0.00141 -0.00110
Bi4 0.00171 -0.00508 0.00511
Cl1 -0.00039 0.00012 -0.00048
Cl2 -0.00052 -0.00025 -0.00018
Cl3 0.00197 -0.00117 -0.00039
Cl4 -0.00117 0.00023 0.00094
Cl5 -0.00052 -0.00002 0.00074
Cl6 0.00116 -0.00059 -0.00036
Cl7 0.00138 0.00643 -0.00062
Cl8 0.00001 -0.00174 -0.00070
Cl9 0.00140 0.00020 -0.00040
Cl10 -0.13259 0.00718 0.01452
Cl11 -0.00131 0.00089 0.00050
Cl12 0.00039 -0.00053 0.00086
Cl13 0.00008 -0.00012 0.00017
Cl14 0.00087 -0.00097 -0.00095
Cl15 0.00044 -0.00032 -0.00023
Cl16 -0.00026 0.00025 0.00079
Cl17 0.01317 0.00605 0.01367
Cl18 0.01819 -0.00676 -0.02213
Cl19 0.00419 0.00065 0.00725
Cl20 -0.00022 -0.00003 -0.00027
Cl21 0.00066 -0.00027 -0.00029
Cl22 -0.00037 0.00078 -0.00060
Cl23 -0.00003 0.00084 0.00035
Cl24 0.00014 -0.00009 -0.00038
Cl25 -0.00097 -0.00008 0.00229
Cl26 -0.00032 0.00146 -0.00159
Cl27 0.00064 -0.00055 -0.00041
Cl28 0.00027 0.00052 0.00041
Cl29 0.01608 0.01501 -0.00051
Cl30 0.00897 -0.00445 -0.00088
Cl31 -0.00074 0.00033 0.00028
Cl32 0.00036 -0.00146 -0.00002
Cl33 0.00059 -0.00061 0.00013
Cl34 -0.00081 0.00030 -0.00103
Cl35 -0.00025 0.00081 0.00054
Cl36 0.00055 -0.00031 -0.00057
Cl37 -0.00043 0.00109 0.00014
Cl38 0.00706 -0.00924 0.00578
Cl39 -0.00125 0.00263 0.00219
Cl40 0.00104 0.00124 0.00124
Cl41 -0.00065 0.00104 0.00030
Cl42 -0.00003 -0.00035 -0.00023

Cl10 moved by -0.01500 0.00004 0.00003
Al1 0.00081 0.00131 0.00047
Al2 -0.06259 0.00433 -0.00115
Al3 0.00052 -0.00113 0.00369
Al4 -0.00153 -0.00014 -0.00158
Al5 -0.01658 0.00420 0.01619
Al6 -0.00132 -0.00051 0.00105
Al7 -0.00146 0.00000 0.00010
Al8 -0.00119 0.00058 0.00174
Al9 0.00141 0.00018 0.00007
Al10 0.00248 -0.00046 0.00179
Bi1 0.00369 0.00595 -0.00392
Bi2 0.00690 -0.00066 0.00111
Bi3 0.00054 0.00162 0.00022
Bi4 0.00068 -0.00229 0.00243
Cl1 -0.00013 0.00014 -0.00073
Cl2 0.00127 -0.00066 -0.00069
Cl3 0.00137 -0.00147 -0.00046
Cl4 -0.00182 0.00068 -0.00036
Cl5 -0.00065 0.00018 0.00065
Cl6 -0.00021 -0.00115 -0.00152
Cl7 -0.00282 0.00062 0.00158
Cl8 -0.00022 -0.00168 -0.00030
Cl9 -0.00225 -0.00100 -0.00033
Cl10 0.13649 -0.00661 -0.01275
Cl11 0.00010 0.00124 -0.00036
Cl12 -0.00120 -0.00051 -0.00032
Cl13 -0.00029 0.00029 -0.00004
Cl14 0.00089 -0.00115 -0.00004
Cl15 0.00135 -0.00060 -0.00066
Cl16 -0.00023 -0.00004 -0.00009
Cl17 -0.01473 -0.00338 -0.01102
Cl18 -0.01679 0.00539 0.02331
Cl19 -0.00406 0.00024 -0.00635
Cl20 -0.00001 -0.00007 -0.00044
Cl21 0.00019 -0.00101 -0.00018
Cl22 -0.00178 0.00072 -0.00059
Cl23 -0.00065 0.00060 0.00035
Cl24 0.00042 -0.00021 -0.00070
Cl25 0.00126 0.00063 -0.00235
Cl26 -0.00005 -0.00115 0.00000
Cl27 -0.00001 -0.00064 -0.00033
Cl28 0.00072 0.00052 0.00046
Cl29 -0.01645 -0.01366 0.00095
Cl30 -0.00579 0.00373 -0.00101
Cl31 -0.00096 0.00048 0.00010
Cl32 0.00012 -0.00116 -0.00047
Cl33 0.00135 0.00008 -0.00087
Cl34 -0.00021 0.00057 -0.00048
Cl35 0.00041 0.00117 -0.00008
Cl36 0.00064 -0.00036 -0.00054
Cl37 -0.00073 0.00027 0.00124
Cl38 -0.00683 0.00797 -0.00612
Cl39 0.00119 -0.00421 -0.00186
Cl40 -0.00138 0.00111 0.00088
Cl41 -0.00095 0.00146 0.00046
Cl42 0.00109 -0.00036 -0.00012

Cl10 moved by 0.00371 0.01453 0.00003
Al1 0.00063 0.00132 0.00011
Al2 0.01110 0.00655 0.00063
Al3 0.00055 0.00171 0.00132
Al4 -0.00156 -0.00092 -0.00062
Al5 0.00240 0.00942 0.00320
Al6 -0.00065 -0.00038 0.00073
Al7 -0.00128 -0.00033 -0.00026
Al8 -0.00057 0.00134 0.00140
Al9 0.00030 0.00030 -0.00055
Al10 0.00141 -0.00039 0.00212
Bi1 -0.00374 -0.00168 -0.00269
Bi2 -0.00656 -0.00114 0.00126
Bi3 -0.00060 0.00181 -0.00070
Bi4 0.00132 -0.00471 0.00448
Cl1 -0.00024 0.00022 -0.00057
Cl2 0.00021 -0.00125 -0.00003
Cl3 0.00169 -0.00142 -0.00036
Cl4 -0.00130 0.00030 0.00062
Cl5 -0.00063 0.00028 0.00062
Cl6 0.00085 -0.00074 -0.00071
Cl7 0.00114 0.00526 -0.00070
Cl8 -0.00004 -0.00175 -0.00035
Cl9 -0.00020 -0.00103 -0.00046
Cl10 -0.02784 -0.04591 -0.01252
Cl11 -0.00052 0.00091 -0.00001
Cl12 -0.00044 -0.00075 0.00005
Cl13 -0.00005 0.00001 0.00023
Cl14 0.00083 -0.00095 -0.00119
Cl15 0.00104 -0.00049 -0.00053
Cl16 -0.00044 0.00001 0.00024
Cl17 0.00379 0.00131 0.00505
Cl18 -0.00067 -0.00501 -0.00039
Cl19 0.00269 -0.00086 0.00384
Cl20 -0.00009 0.00006 -0.00036
Cl21 0.00050 0.00050 0.00028
Cl22 -0.00080 0.00084 -0.00042
Cl23 -0.00036 0.00057 0.00038
Cl24 0.00028 -0.00021 -0.00043
Cl25 0.00009 0.00126 -0.00652
Cl26 -0.00015 0.00076 -0.00133
Cl27 0.00044 -0.00033 -0.00043
Cl28 0.00043 0.00063 0.00056
Cl29 0.01873 0.01359 -0.00068
Cl30 0.00136 0.00112 -0.00011
Cl31 -0.00082 0.00042 0.00029
Cl32 0.00027 -0.00133 -0.00003
Cl33 0.00112 -0.00019 -0.00054
Cl34 -0.00061 0.00042 -0.00086
Cl35 0.00023 0.00134 -0.00013
Cl36 0.00057 -0.00024 -0.00056
Cl37 -0.00049 0.00123 0.00021
Cl38 -0.00640 0.00381 -0.00403
Cl39 0.00256 0.01219 0.00994
Cl40 0.00078 0.00139 0.00135
Cl41 -0.00072 0.00150 0.00031
Cl42 0.00043 -0.00038 -0.00012

Cl10 moved by -0.00371 -0.01453 -0.00003
Al1 0.00065 0.00100 0.00041
Al2 -0.00949 -0.00681 -0.00201
Al3 0.00119 -0.00209 -0.00108
Al4 -0.00158 0.00040 -0.00152
Al5 -0.00296 -0.00869 -0.00516
Al6 -0.00048 -0.00041 0.00090
Al7 -0.00083 0.00012 0.00002
Al8 -0.00064 -0.00111 -0.00106
Al9 0.00082 0.00088 0.00025
Al10 0.00219 0.00026 0.00291
Bi1 0.00424 0.00155 -0.00480
Bi2 0.00488 -0.00205 0.00065
Bi3 -0.00016 0.00122 -0.00018
Bi4 0.00107 -0.00265 0.00307
Cl1 -0.00028 0.00004 -0.00064
Cl2 0.00053 0.00034 -0.00084
Cl3 0.00165 -0.00121 -0.00049
Cl4 -0.00168 0.00061 -0.00003
Cl5 -0.00054 -0.00012 0.00077
Cl6 0.00012 -0.00101 -0.00117
Cl7 -0.00256 0.00176 0.00165
Cl8 -0.00016 -0.00167 -0.00065
Cl9 -0.00065 0.00024 -0.00027
Cl10 0.02565 0.04667 0.01408
Cl11 -0.00069 0.00121 0.00015
Cl12 -0.00038 -0.00028 0.00049
Cl13 -0.00016 0.00016 -0.00010
Cl14 0.00094 -0.00117 0.00020
Cl15 0.00074 -0.00043 -0.00037
Cl16 -0.00004 0.00020 0.00046
Cl17 -0.00556 0.00129 -0.00269
Cl18 0.00255 0.00345 0.00088
Cl19 -0.00253 0.00178 -0.00285
Cl20 -0.00014 -0.00016 -0.00035
Cl21 0.00034 -0.00182 -0.00078
Cl22 -0.00135 0.00065 -0.00077
Cl23 -0.00031 0.00087 0.00032
Cl24 0.00029 -0.00009 -0.00064
Cl25 0.00020 -0.00075 0.00665
Cl26 -0.00022 -0.00045 -0.00027
Cl27 0.00019 -0.00086 -0.00031
Cl28 0.00056 0.00041 0.00032
Cl29 -0.01937 -0.01225 0.00113
Cl30 0.00167 -0.00170 -0.00179
Cl31 -0.00089 0.00038 0.00009
Cl32 0.00021 -0.00129 -0.00045
Cl33 0.00082 -0.00034 -0.00020
Cl34 -0.00041 0.00046 -0.00065
Cl35 -0.00008 0.00063 0.00059
Cl36 0.00061 -0.00044 -0.00054
Cl37 -0.00067 0.00014 0.00118
Cl38 0.00664 -0.00522 0.00375
Cl39 -0.00255 -0.01332 -0.00925
Cl40 -0.00110 0.00097 0.00078
Cl41 -0.00088 0.00100 0.00045
Cl42 0.00063 -0.00033 -0.00023

Cl10 moved by 0.00014 0.00094 0.01497
Al1 0.00034 0.00088 -0.00186
Al2 -0.01152 0.00183 0.01533
Al3 -0.00021 0.00394 -0.00374
Al4 -0.00147 -0.00065 -0.00052
Al5 -0.00560 0.00798 0.04852
Al6 -0.00005 0.00112 -0.00043
Al7 -0.00030 0.00080 -0.00149
Al8 -0.00080 -0.00045 -0.00496
Al9 0.00055 0.00030 -0.00104
Al10 0.00252 -0.00044 0.00194
Bi1 -0.00329 -0.00326 -0.00026
Bi2 -0.00256 -0.00169 0.00302
Bi3 -0.00164 0.00152 -0.00345
Bi4 0.00104 -0.00499 0.00563
Cl1 -0.00040 -0.00022 0.00017
Cl2 0.00036 -0.00043 0.00131
Cl3 0.00200 -0.00120 -0.00012
Cl4 -0.00075 0.00018 0.00182
Cl5 -0.00068 0.00030 0.00060
Cl6 0.00075 -0.00086 -0.00098
Cl7 -0.00134 0.00319 -0.00116
Cl8 -0.00013 -0.00152 0.00031
Cl9 0.00008 -0.00057 -0.00150
Cl10 0.01153 -0.02021 -0.10900
Cl11 -0.00094 -0.00019 0.00085
Cl12 0.00083 -0.00069 0.00144
Cl13 -0.00020 0.00021 0.00139
Cl14 0.00093 -0.00128 -0.00141
Cl15 0.00032 -0.00080 0.00011
Cl16 0.00027 0.00037 0.00147
Cl17 0.01080 0.00442 0.00814
Cl18 -0.02250 0.00423 0.01169
Cl19 0.01031 -0.00026 0.01176
Cl20 -0.00024 -0.00025 0.00030
Cl21 0.00018 0.00111 0.00010
Cl22 -0.00104 0.00072 -0.00091
Cl23 -0.00025 0.00072 0.00064
Cl24 0.00047 -0.00002 0.00044
Cl25 0.00013 -0.00450 0.01210
Cl26 -0.00014 0.00132 -0.00232
Cl27 0.00045 -0.00047 -0.00032
Cl28 0.00018 0.00053 0.00062
Cl29 0.00326 0.00301 -0.00230
Cl30 0.00134 -0.00012 -0.00141
Cl31 -0.00089 0.00041 0.00086
Cl32 0.00021 -0.00146 0.00044
Cl33 0.00093 -0.00076 0.00003
Cl34 -0.00079 0.00028 -0.00078
Cl35 -0.00040 0.00019 0.00134
Cl36 0.00053 -0.00026 -0.00025
Cl37 -0.00053 0.00117 -0.00018
Cl38 0.00535 -0.00645 0.00084
Cl39 0.00286 0.01099 0.00575
Cl40 0.00052 0.00142 0.00125
Cl41 -0.00077 0.00135 0.00039
Cl42 0.00037 -0.00049 -0.00018

Cl10 moved by -0.00014 -0.00094 -0.01497
Al1 0.00094 0.00143 0.00237
Al2 0.01305 -0.00222 -0.01668
Al3 0.00197 -0.00435 0.00396
Al4 -0.00168 0.00012 -0.00160
Al5 0.00490 -0.00604 -0.04509
Al6 -0.00108 -0.00192 0.00205
Al7 -0.00179 -0.00100 0.00125
Al8 -0.00042 0.00066 0.00526
Al9 0.00057 0.00087 0.00074
Al10 0.00106 0.00031 0.00307
Bi1 0.00380 0.00312 -0.00724
Bi2 0.00075 -0.00147 -0.00111
Bi3 0.00088 0.00151 0.00256
Bi4 0.00135 -0.00236 0.00191
Cl1 -0.00012 0.00048 -0.00138
Cl2 0.00038 -0.00047 -0.00218
Cl3 0.00134 -0.00143 -0.00072
Cl4 -0.00224 0.00073 -0.00123
Cl5 -0.00049 -0.00014 0.00079
Cl6 0.00021 -0.00088 -0.00090
Cl7 -0.00017 0.00377 0.00214
Cl8 -0.00007 -0.00191 -0.00132
Cl9 -0.00093 -0.00024 0.00077
Cl10 -0.01347 0.01972 0.10502
Cl11 -0.00028 0.00234 -0.00073
Cl12 -0.00165 -0.00034 -0.00090
Cl13 0.00000 -0.00005 -0.00126
Cl14 0.00083 -0.00084 0.00040
Cl15 0.00145 -0.00013 -0.00100
Cl16 -0.00075 -0.00015 -0.00076
Cl17 -0.01237 -0.00178 -0.00568
Cl18 0.02379 -0.00566 -0.01094
Cl19 -0.01040 0.00114 -0.01100
Cl20 0.00000 0.00015 -0.00101
Cl21 0.00066 -0.00243 -0.00059
Cl22 -0.00111 0.00078 -0.00027
Cl23 -0.00042 0.00072 0.00006
Cl24 0.00011 -0.00028 -0.00151
Cl25 0.00015 0.00486 -0.01177
Cl26 -0.00023 -0.00101 0.00072
Cl27 0.00019 -0.00072 -0.00042
Cl28 0.00081 0.00051 0.00025
Cl29 -0.00321 -0.00121 0.00272
Cl30 0.00169 -0.00043 -0.00046
Cl31 -0.00081 0.00039 -0.00047
Cl32 0.00027 -0.00116 -0.00093
Cl33 0.00101 0.00023 -0.00076
Cl34 -0.00023 0.00060 -0.00073
Cl35 0.00054 0.00177 -0.00086
Cl36 0.00065 -0.00042 -0.00085
Cl37 -0.00063 0.00021 0.00156
Cl38 -0.00499 0.00497 -0.00101
Cl39 -0.00285 -0.01224 -0.00530
Cl40 -0.00084 0.00094 0.00088
Cl41 -0.00082 0.00115 0.00037
Cl42 0.00069 -0.00022 -0.00017

Cl11 moved by 0.01500 -0.00004 -0.00003
Al1 0.00005 0.00198 0.00052
Al2 0.00139 -0.00281 0.00209
Al3 0.05198 -0.00409 -0.00406
Al4 -0.00126 -0.00028 -0.00097
Al5 0.00035 0.00040 -0.00071
Al6 0.01502 -0.01649 0.00477
Al7 -0.00039 -0.00202 0.00028
Al8 -0.00036 -0.00045 0.00054
Al9 0.00014 0.00111 -0.00061
Al10 0.00082 0.00049 0.00220
Bi1 0.00003 0.00040 -0.00553
Bi2 -0.00139 -0.00243 0.00128
Bi3 -0.00771 0.00149 -0.00177
Bi4 -0.00178 -0.00656 -0.00179
Cl1 -0.00135 0.00253 -0.00243
Cl2 0.00032 -0.00038 -0.00046
Cl3 0.00587 -0.00197 -0.00194
Cl4 0.01379 0.00510 0.01049
Cl5 -0.00069 -0.00007 0.00072
Cl6 0.00105 -0.00076 -0.00044
Cl7 0.00039 0.00371 0.00254
Cl8 0.00069 -0.00303 -0.00036
Cl9 0.00019 0.00017 -0.00066
Cl10 -0.00183 0.00064 0.00042
Cl11 -0.12246 0.01673 0.00374
Cl12 0.00155 -0.00034 0.00061
Cl13 0.00030 -0.00019 0.00075
Cl14 0.00087 -0.00098 -0.00062
Cl15 0.00066 -0.00015 -0.00053
Cl16 -0.00013 0.00006 0.00031
Cl17 -0.00107 0.00103 0.00120
Cl18 0.00041 -0.00046 -0.00021
Cl19 0.00501 0.00799 -0.00376
Cl20 -0.00099 0.00035 -0.00033
Cl21 0.00088 0.00003 -0.00026
Cl22 -0.00065 0.00069 -0.00067
Cl23 0.00045 0.00081 0.00036
Cl24 0.00031 -0.00010 -0.00074
Cl25 0.00005 0.00041 -0.00010
Cl26 -0.00028 0.00005 0.00077
Cl27 0.00041 -0.00065 -0.00032
Cl28 0.00012 0.00074 0.00001
Cl29 0.00007 0.00149 -0.00035
Cl30 0.00185 -0.00028 -0.00075
Cl31 -0.00070 0.00027 0.00004
Cl32 0.00027 -0.00165 0.00008
Cl33 0.01757 -0.02382 0.00480
Cl34 0.01505 0.01430 -0.00193
Cl35 -0.00001 0.00142 0.00011
Cl36 0.00011 -0.00007 -0.00055
Cl37 -0.00063 0.00087 0.00052
Cl38 0.00610 0.00011 -0.00994
Cl39 -0.00028 -0.00092 0.00021
Cl40 0.00015 0.00111 0.00113
Cl41 0.00039 0.00150 0.00036
Cl42 -0.00073 0.00298 0.00192

Cl11 moved by -0.01500 0.00004 0.00003
Al1 0.00122 0.00035 -0.00002
Al2 0.00011 0.00243 -0.00338
Al3 -0.05586 0.00344 0.00510
Al4 -0.00190 -0.00024 -0.00117
Al5 -0.00101 0.00045 -0.00114
Al6 -0.01604 0.01566 -0.00309
Al7 -0.00171 0.00188 -0.00054
Al8 -0.00086 0.00069 -0.00022
Al9 0.00097 0.00005 0.00031
Al10 0.00278 -0.00062 0.00280
Bi1 0.00050 -0.00054 -0.00199
Bi2 -0.00034 -0.00072 0.00063
Bi3 0.00695 0.00152 0.00086
Bi4 0.00422 -0.00081 0.00932
Cl1 0.00082 -0.00238 0.00133
Cl2 0.00042 -0.00053 -0.00040
Cl3 -0.00248 -0.00070 0.00103
Cl4 -0.01704 -0.00431 -0.01016
Cl5 -0.00048 0.00023 0.00067
Cl6 -0.00009 -0.00098 -0.00144
Cl7 -0.00186 0.00327 -0.00151
Cl8 -0.00088 -0.00042 -0.00062
Cl9 -0.00105 -0.00097 -0.00007
Cl10 -0.00042 0.00010 0.00109
Cl11 0.12707 -0.01467 -0.00414
Cl12 -0.00235 -0.00069 -0.00007
Cl13 -0.00052 0.00036 -0.00063
Cl14 0.00090 -0.00115 -0.00038
Cl15 0.00113 -0.00078 -0.00036
Cl16 -0.00035 0.00015 0.00040
Cl17 -0.00070 0.00159 0.00114
Cl18 0.00129 -0.00105 0.00087
Cl19 -0.00490 -0.00720 0.00479
Cl20 0.00076 -0.00047 -0.00038
Cl21 -0.00004 -0.00130 -0.00022
Cl22 -0.00150 0.00080 -0.00052
Cl23 -0.00112 0.00062 0.00034
Cl24 0.00026 -0.00020 -0.00034
Cl25 0.00023 0.00009 0.00017
Cl26 -0.00009 0.00027 -0.00237
Cl27 0.00022 -0.00054 -0.00042
Cl28 0.00087 0.00029 0.00088
Cl29 -0.00020 0.00017 0.00077
Cl30 0.00117 -0.00029 -0.00113
Cl31 -0.00100 0.00054 0.00035
Cl32 0.00021 -0.00096 -0.00057
Cl33 -0.01589 0.02382 -0.00566
Cl34 -0.01583 -0.01309 0.00032
Cl35 0.00015 0.00054 0.00036
Cl36 0.00108 -0.00061 -0.00055
Cl37 -0.00052 0.00049 0.00086
Cl38 -0.00585 -0.00153 0.00983
Cl39 0.00028 -0.00052 0.00018
Cl40 -0.00048 0.00125 0.00100
Cl41 -0.00200 0.00100 0.00040
Cl42 0.00174 -0.00381 -0.00236

Cl11 moved by 0.00371 0.01453 0.00003
Al1 0.00108 -0.00028 0.00016
Al2 0.00013 -0.00062 0.00504
Al3 -0.00048 0.01381 -0.00203
Al4 -0.00093 -0.00024 -0.00036
Al5 0.00015 0.00072 0.00020
Al6 -0.00114 0.04867 -0.01106
Al7 -0.00117 -0.00357 0.00142
Al8 -0.00096 -0.00110 -0.00035
Al9 0.00051 0.00146 -0.00016
Al10 0.00144 -0.00198 0.00259
Bi1 0.00024 0.00137 -0.00428
Bi2 -0.00172 -0.00341 0.00116
Bi3 -0.00524 0.00287 -0.00099
Bi4 -0.00369 -0.00435 -0.00054
Cl1 0.00001 0.00605 -0.00810
Cl2 0.00037 -0.00036 -0.00034
Cl3 0.00257 -0.00083 0.00000
Cl4 0.01053 0.00170 0.00742
Cl5 -0.00084 -0.00020 0.00068
Cl6 0.00071 -0.00102 -0.00090
Cl7 -0.00041 0.00265 0.00117
Cl8 -0.00091 0.00010 -0.00069
Cl9 0.00053 0.00014 -0.00102
Cl10 -0.00147 0.00033 -0.00055
Cl11 -0.01629 -0.11121 0.01904
Cl12 0.00036 -0.00161 0.00031
Cl13 0.00019 -0.00040 0.00069
Cl14 0.00082 -0.00076 -0.00076
Cl15 0.00108 0.00023 -0.00068
Cl16 -0.00030 0.00035 0.00053
Cl17 -0.00124 0.00091 0.00114
Cl18 0.00083 -0.00071 -0.00011
Cl19 0.01195 0.01222 -0.00822
Cl20 -0.00022 0.00137 -0.00127
Cl21 0.00086 0.00010 -0.00031
Cl22 -0.00098 0.00113 -0.00046
Cl23 -0.00006 0.00090 0.00037
Cl24 0.00024 0.00060 0.00027
Cl25 0.00011 0.00059 -0.00035
Cl26 -0.00011 -0.00031 0.00075
Cl27 0.00024 -0.00065 -0.00040
Cl28 0.00014 0.00097 -0.00050
Cl29 0.00036 0.00223 -0.00079
Cl30 0.00176 -0.00005 -0.00073
Cl31 -0.00081 0.00131 0.00006
Cl32 0.00020 -0.00222 -0.00018
Cl33 -0.01774 0.00733 -0.00205
Cl34 0.01388 0.00980 -0.00206
Cl35 0.00052 0.00195 0.00004
Cl36 0.00009 -0.00019 -0.00102
Cl37 -0.00069 0.00109 0.00051
Cl38 0.00201 -0.00268 -0.00307
Cl39 -0.00023 -0.00115 0.00017
Cl40 -0.00005 0.00102 0.00104
Cl41 0.00026 0.00209 0.00038
Cl42 0.00347 0.01385 0.00917

Cl11 moved by -0.00371 -0.01453 -0.00003
Al1 0.00019 0.00260 0.00033
Al2 0.00135 0.00016 -0.00634
Al3 0.00188 -0.01417 0.00233
Al4 -0.00222 -0.00028 -0.00177
Al5 -0.00080 0.00012 -0.00204
Al6 0.00001 -0.04460 0.01111
Al7 -0.00093 0.00337 -0.00167
Al8 -0.00025 0.00133 0.00067
Al9 0.00061 -0.00028 -0.00015
Al10 0.00216 0.00184 0.00243
Bi1 0.00028 -0.00150 -0.00322
Bi2 0.00001 0.00025 0.00075
Bi3 0.00446 0.00016 0.00008
Bi4 0.00604 -0.00299 0.00807
Cl1 -0.00053 -0.00578 0.00680
Cl2 0.00037 -0.00055 -0.00052
Cl3 0.00075 -0.00180 -0.00084
Cl4 -0.01355 -0.00075 -0.00687
Cl5 -0.00034 0.00035 0.00071
Cl6 0.00025 -0.00073 -0.00098
Cl7 -0.00109 0.00431 -0.00019
Cl8 0.00073 -0.00353 -0.00030
Cl9 -0.00140 -0.00093 0.00028
Cl10 -0.00078 0.00041 0.00206
Cl11 0.01555 0.10827 -0.01746
Cl12 -0.00116 0.00059 0.00023
Cl13 -0.00040 0.00057 -0.00056
Cl14 0.00094 -0.00137 -0.00024
Cl15 0.00070 -0.00115 -0.00021
Cl16 -0.00017 -0.00013 0.00018
Cl17 -0.00052 0.00171 0.00120
Cl18 0.00086 -0.00079 0.00075
Cl19 -0.01212 -0.01162 0.00942
Cl20 -0.00002 -0.00148 0.00056
Cl21 -0.00002 -0.00138 -0.00017
Cl22 -0.00118 0.00036 -0.00073
Cl23 -0.00061 0.00054 0.00033
Cl24 0.00034 -0.00093 -0.00137
Cl25 0.00017 -0.00008 0.00042
Cl26 -0.00026 0.00061 -0.00234
Cl27 0.00039 -0.00054 -0.00034
Cl28 0.00085 0.00007 0.00137
Cl29 -0.00050 -0.00057 0.00123
Cl30 0.00127 -0.00052 -0.00115
Cl31 -0.00089 -0.00051 0.00032
Cl32 0.00028 -0.00039 -0.00031
Cl33 0.01953 -0.00794 0.00130
Cl34 -0.01458 -0.00873 0.00046
Cl35 -0.00038 0.00001 0.00043
Cl36 0.00109 -0.00049 -0.00009
Cl37 -0.00047 0.00027 0.00087
Cl38 -0.00160 0.00128 0.00269
Cl39 0.00024 -0.00029 0.00023
Cl40 -0.00028 0.00133 0.00109
Cl41 -0.00185 0.00041 0.00037
Cl42 -0.00239 -0.01418 -0.00926

Cl11 moved by 0.00014 0.00094 0.01497
Al1 0.00021 0.00082 0.00089
Al2 0.00059 0.00259 -0.00255
Al3 0.00045 -0.00130 0.00901
Al4 -0.00219 -0.00009 -0.00223
Al5 -0.00074 0.00055 -0.00198
Al6 0.00012 -0.00760 0.01241
Al7 -0.00114 0.00368 -0.00034
Al8 -0.00046 0.00062 -0.00002
Al9 0.00038 0.00064 -0.00102
Al10 0.00181 -0.00003 0.00302
Bi1 0.00014 -0.00032 -0.00454
Bi2 -0.00032 -0.00098 0.00032
Bi3 -0.00278 0.00182 0.00007
Bi4 -0.00063 -0.00312 0.00509
Cl1 -0.00067 -0.00974 0.00792
Cl2 0.00039 -0.00050 -0.00020
Cl3 0.00097 -0.00007 0.00098
Cl4 0.00964 0.00324 0.00518
Cl5 -0.00043 0.00004 0.00084
Cl6 0.00049 -0.00076 -0.00057
Cl7 0.00001 0.00359 0.00133
Cl8 0.00006 -0.00190 -0.00081
Cl9 -0.00099 -0.00101 -0.00013
Cl10 -0.00071 0.00017 0.00148
Cl11 0.00295 0.01177 -0.04458
Cl12 -0.00098 -0.00051 -0.00062
Cl13 0.00007 -0.00002 0.00030
Cl14 0.00094 -0.00123 -0.00009
Cl15 0.00079 -0.00066 -0.00043
Cl16 -0.00018 0.00007 0.00035
Cl17 -0.00082 0.00129 0.00128
Cl18 0.00112 -0.00093 0.00097
Cl19 -0.00332 -0.00362 0.00136
Cl20 -0.00009 -0.00073 -0.00107
Cl21 0.00059 -0.00067 -0.00031
Cl22 -0.00122 0.00072 -0.00069
Cl23 -0.00017 0.00083 0.00027
Cl24 0.00034 0.00000 -0.00066
Cl25 0.00017 0.00008 0.00045
Cl26 -0.00009 0.00009 -0.00098
Cl27 0.00033 -0.00064 -0.00019
Cl28 0.00093 0.00008 0.00168
Cl29 -0.00023 0.00063 0.00047
Cl30 0.00140 -0.00029 -0.00100
Cl31 -0.00083 0.00034 -0.00010
Cl32 0.00017 -0.00142 0.00000
Cl33 0.00488 -0.00278 -0.00470
Cl34 -0.00362 -0.00212 -0.00232
Cl35 -0.00032 0.00035 0.00038
Cl36 0.00108 -0.00059 -0.00026
Cl37 -0.00052 0.00053 0.00129
Cl38 -0.00915 -0.00101 0.01011
Cl39 0.00012 -0.00068 0.00026
Cl40 -0.00016 0.00127 0.00154
Cl41 -0.00042 0.00132 0.00025
Cl42 0.00204 0.00818 0.00285

Cl11 moved by -0.00014 -0.00094 -0.01497
Al1 0.00106 0.00151 -0.00038
Al2 0.00089 -0.00296 0.00126
Al3 0.00157 0.00084 -0.00879
Al4 -0.00095 -0.00043 0.00010
Al5 0.00009 0.00030 0.00013
Al6 -0.00114 0.00675 -0.01062
Al7 -0.00095 -0.00391 0.00008
Al8 -0.00075 -0.00040 0.00033
Al9 0.00074 0.00053 0.00071
Al10 0.00178 -0.00009 0.00199
Bi1 0.00038 0.00018 -0.00296
Bi2 -0.00141 -0.00217 0.00159
Bi3 0.00201 0.00119 -0.00097
Bi4 0.00302 -0.00423 0.00246
Cl1 0.00016 0.01023 -0.00936
Cl2 0.00036 -0.00041 -0.00065
Cl3 0.00242 -0.00259 -0.00188
Cl4 -0.01279 -0.00237 -0.00464
Cl5 -0.00074 0.00012 0.00055
Cl6 0.00047 -0.00098 -0.00131
Cl7 -0.00149 0.00338 -0.00034
Cl8 -0.00026 -0.00152 -0.00018
Cl9 0.00012 0.00021 -0.00061
Cl10 -0.00153 0.00056 0.00005
Cl11 -0.00435 -0.00961 0.04462
Cl12 0.00018 -0.00052 0.00116
Cl13 -0.00028 0.00019 -0.00017
Cl14 0.00083 -0.00090 -0.00091
Cl15 0.00099 -0.00027 -0.00046
Cl16 -0.00030 0.00014 0.00036
Cl17 -0.00095 0.00133 0.00105
Cl18 0.00058 -0.00058 -0.00032
Cl19 0.00348 0.00451 -0.00040
Cl20 -0.00015 0.00061 0.00037
Cl21 0.00025 -0.00061 -0.00016
Cl22 -0.00093 0.00077 -0.00050
Cl23 -0.00050 0.00061 0.00043
Cl24 0.00023 -0.00031 -0.00041
Cl25 0.00012 0.00042 -0.00038
Cl26 -0.00027 0.00022 -0.00063
Cl27 0.00030 -0.00055 -0.00056
Cl28 0.00006 0.00097 -0.00082
Cl29 0.00010 0.00103 -0.00004
Cl30 0.00163 -0.00028 -0.00087
Cl31 -0.00088 0.00045 0.00049
Cl32 0.00032 -0.00119 -0.00048
Cl33 -0.00277 0.00209 0.00402
Cl34 0.00256 0.00300 0.00083
Cl35 0.00047 0.00162 0.00009
Cl36 0.00009 -0.00009 -0.00084
Cl37 -0.00064 0.00083 0.00009
Cl38 0.00922 -0.00039 -0.01015
Cl39 -0.00012 -0.00077 0.00013
Cl40 -0.00016 0.00109 0.00059
Cl41 -0.00118 0.00118 0.00050
Cl42 -0.00098 -0.00877 -0.00320

Cl12 moved by 0.01500 -0.00004 -0.00003
Al1 -0.00172 0.00015 -0.00008
Al2 0.00197 0.00310 -0.00616
Al3 0.05972 -0.00334 -0.00458
Al4 -0.00100 0.00018 -0.00149
Al5 -0.00102 0.00032 -0.00189
Al6 -0.00784 -0.00079 0.00138
Al7 -0.00113 -0.00054 0.00102
Al8 -0.00118 0.00049 0.00020
Al9 0.00093 0.00412 -0.00236
Al10 0.00191 -0.00079 0.00336
Bi1 -0.00098 -0.00003 -0.00339
Bi2 0.00039 -0.00125 0.00057
Bi3 0.00978 -0.00101 -0.00682
Bi4 -0.00124 -0.00105 0.00475
Cl1 0.00032 0.00034 -0.00143
Cl2 0.00051 -0.00057 -0.00052
Cl3 0.00203 -0.00120 -0.00134
Cl4 0.00237 -0.00575 -0.01695
Cl5 -0.00133 -0.00048 0.00106
Cl6 0.00102 -0.00119 -0.00074
Cl7 0.00239 0.00240 -0.00305
Cl8 0.00033 -0.00068 -0.00083
Cl9 -0.00205 -0.00077 0.00001
Cl10 -0.00033 0.00013 0.00200
Cl11 0.00134 0.00136 -0.00054
Cl12 -0.10881 0.00411 0.01175
Cl13 -0.00226 -0.00066 0.01063
Cl14 0.00077 -0.00102 -0.00028
Cl15 0.00092 -0.00053 -0.00054
Cl16 0.00039 0.00021 0.00046
Cl17 -0.00028 0.00150 0.00126
Cl18 0.00083 -0.00099 0.00132
Cl19 0.00832 -0.00867 0.00502
Cl20 0.00104 0.00079 -0.00118
Cl21 0.00082 -0.00102 -0.00028
Cl22 -0.00157 0.00080 -0.00071
Cl23 0.00096 0.00359 -0.00032
Cl24 0.00092 -0.00006 -0.00058
Cl25 0.00027 0.00011 0.00030
Cl26 -0.00004 -0.00010 -0.00083
Cl27 -0.00004 -0.00094 -0.00005
Cl28 0.00038 0.00050 0.00036
Cl29 -0.00077 0.00018 0.00095
Cl30 0.00120 -0.00033 -0.00122
Cl31 -0.00053 0.00085 -0.00009
Cl32 0.00002 -0.00316 0.00046
Cl33 0.01659 0.01083 -0.00517
Cl34 0.00224 -0.00012 -0.00115
Cl35 0.00039 0.00102 0.00011
Cl36 0.00025 -0.00042 -0.00080
Cl37 -0.00069 0.00060 0.00113
Cl38 0.01104 -0.00077 0.01423
Cl39 0.00083 -0.00048 0.00024
Cl40 0.00020 0.00066 0.00231
Cl41 -0.00067 0.00054 0.00016
Cl42 0.00209 -0.00018 0.00034

Cl12 moved by -0.01500 0.00004 0.00003
Al1 0.00298 0.00215 0.00061
Al2 -0.00046 -0.00348 0.00486
Al3 -0.05158 0.00259 0.00434
Al4 -0.00214 -0.00069 -0.00065
Al5 0.00037 0.00053 0.00004
Al6 0.00671 0.00001 0.00025
Al7 -0.00097 0.00033 -0.00124
Al8 -0.00004 -0.00025 0.00011
Al9 0.00019 -0.00291 0.00203
Al10 0.00168 0.00066 0.00165
Bi1 0.00148 -0.00012 -0.00415
Bi2 -0.00211 -0.00192 0.00134
Bi3 -0.01061 0.00403 0.00604
Bi4 0.00361 -0.00633 0.00276
Cl1 -0.00084 -0.00009 0.00021
Cl2 0.00024 -0.00034 -0.00034
Cl3 0.00140 -0.00141 0.00048
Cl4 -0.00523 0.00656 0.01732
Cl5 0.00015 0.00063 0.00033
Cl6 -0.00005 -0.00054 -0.00112
Cl7 -0.00399 0.00458 0.00417
Cl8 -0.00054 -0.00276 -0.00017
Cl9 0.00118 0.00000 -0.00078
Cl10 -0.00192 0.00060 -0.00049
Cl11 -0.00255 0.00077 0.00069
Cl12 0.10112 -0.00488 -0.01094
Cl13 0.00202 0.00082 -0.01043
Cl14 0.00099 -0.00110 -0.00072
Cl15 0.00086 -0.00039 -0.00036
Cl16 -0.00087 0.00001 0.00025
Cl17 -0.00148 0.00112 0.00108
Cl18 0.00086 -0.00052 -0.00066
Cl19 -0.00802 0.00937 -0.00396
Cl20 -0.00127 -0.00088 0.00046
Cl21 0.00002 -0.00026 -0.00019
Cl22 -0.00059 0.00069 -0.00048
Cl23 -0.00162 -0.00211 0.00100
Cl24 -0.00035 -0.00023 -0.00049
Cl25 0.00001 0.00039 -0.00022
Cl26 -0.00033 0.00041 -0.00076
Cl27 0.00067 -0.00025 -0.00069
Cl28 0.00061 0.00054 0.00051
Cl29 0.00063 0.00148 -0.00052
Cl30 0.00183 -0.00024 -0.00066
Cl31 -0.00117 -0.00004 0.00047
Cl32 0.00045 0.00052 -0.00094
Cl33 -0.01442 -0.01108 0.00432
Cl34 -0.00332 0.00102 -0.00036
Cl35 -0.00025 0.00095 0.00036
Cl36 0.00093 -0.00026 -0.00030
Cl37 -0.00047 0.00077 0.00025
Cl38 -0.01053 -0.00062 -0.01420
Cl39 -0.00082 -0.00096 0.00015
Cl40 -0.00051 0.00169 -0.00017
Cl41 -0.00091 0.00195 0.00059
Cl42 -0.00102 -0.00053 -0.00068

Cl12 moved by 0.00371 0.01453 0.00003
Al1 -0.00026 -0.00017 0.00075
Al2 0.00072 0.00269 -0.00027
Al3 0.00814 0.00974 0.00100
Al4 -0.00130 0.00009 -0.00127
Al5 -0.00048 0.00053 -0.00142
Al6 -0.00590 0.00046 0.00130
Al7 -0.00116 -0.00073 0.00107
Al8 -0.00086 -0.00018 0.00004
Al9 0.00043 0.00370 -0.00141
Al10 0.00186 -0.00175 0.00340
Bi1 -0.00054 0.00010 -0.00504
Bi2 -0.00122 -0.00179 0.00041
Bi3 0.00301 0.00791 0.00752
Bi4 0.00126 -0.00383 0.00336
Cl1 0.00021 0.00015 -0.00164
Cl2 0.00040 -0.00041 -0.00025
Cl3 0.00345 -0.00041 -0.00119
Cl4 -0.00455 -0.00186 0.00105
Cl5 -0.00093 -0.00046 0.00090
Cl6 0.00094 -0.00102 -0.00050
Cl7 -0.00053 0.00325 0.00065
Cl8 0.00022 -0.00105 -0.00086
Cl9 -0.00081 0.00092 -0.00348
Cl10 -0.00093 0.00007 0.00091
Cl11 0.00004 -0.00002 -0.00001
Cl12 -0.02226 -0.03042 -0.01246
Cl13 -0.00169 -0.00046 0.00775
Cl14 0.00084 -0.00093 -0.00037
Cl15 0.00092 -0.00022 -0.00060
Cl16 0.00005 0.00026 0.00043
Cl17 -0.00080 0.00121 0.00127
Cl18 0.00086 -0.00091 0.00092
Cl19 -0.00586 0.00358 -0.00225
Cl20 0.00075 0.00111 -0.00136
Cl21 0.00036 -0.00028 -0.00035
Cl22 -0.00094 0.00085 -0.00054
Cl23 0.00029 0.00107 0.00010
Cl24 0.00050 0.00007 -0.00057
Cl25 0.00018 0.00030 0.00017
Cl26 -0.00013 -0.00003 -0.00038
Cl27 0.00023 -0.00071 -0.00027
Cl28 0.00042 0.00054 0.00036
Cl29 0.00008 0.00095 0.00013
Cl30 0.00162 0.00008 -0.00072
Cl31 -0.00078 0.00081 -0.00014
Cl32 -0.00038 -0.00518 -0.00062
Cl33 0.01853 0.00873 -0.00510
Cl34 -0.00032 0.00040 -0.00082
Cl35 0.00028 0.00121 0.00011
Cl36 0.00036 -0.00041 -0.00081
Cl37 -0.00063 0.00067 0.00102
Cl38 0.00555 -0.00328 0.00619
Cl39 0.00024 -0.00081 0.00029
Cl40 0.00020 0.00081 0.00200
Cl41 -0.00105 0.00523 0.00120
Cl42 0.00136 -0.00017 0.00042

Cl12 moved by -0.00371 -0.01453 -0.00003
Al1 0.00154 0.00248 -0.00024
Al2 0.00077 -0.00308 -0.00098
Al3 -0.00644 -0.01020 -0.00069
Al4 -0.00185 -0.00061 -0.00086
Al5 -0.00017 0.00032 -0.00042
Al6 0.00475 -0.00122 0.00033
Al7 -0.00094 0.00052 -0.00130
Al8 -0.00035 0.00040 0.00027
Al9 0.00068 -0.00251 0.00111
Al10 0.00174 0.00160 0.00162
Bi1 0.00106 -0.00023 -0.00247
Bi2 -0.00052 -0.00137 0.00150
Bi3 -0.00385 -0.00479 -0.00838
Bi4 0.00111 -0.00354 0.00419
Cl1 -0.00072 0.00011 0.00042
Cl2 0.00034 -0.00049 -0.00061
Cl3 -0.00008 -0.00222 0.00035
Cl4 0.00154 0.00283 -0.00036
Cl5 -0.00025 0.00062 0.00049
Cl6 0.00002 -0.00072 -0.00138
Cl7 -0.00096 0.00372 0.00034
Cl8 -0.00044 -0.00238 -0.00013
Cl9 -0.00004 -0.00172 0.00280
Cl10 -0.00131 0.00066 0.00060
Cl11 -0.00126 0.00213 0.00015
Cl12 0.02115 0.02896 0.01286
Cl13 0.00148 0.00061 -0.00761
Cl14 0.00092 -0.00119 -0.00063
Cl15 0.00086 -0.00070 -0.00029
Cl16 -0.00052 -0.00005 0.00028
Cl17 -0.00097 0.00141 0.00107
Cl18 0.00084 -0.00060 -0.00027
Cl19 0.00609 -0.00268 0.00324
Cl20 -0.00098 -0.00120 0.00065
Cl21 0.00047 -0.00100 -0.00013
Cl22 -0.00120 0.00064 -0.00065
Cl23 -0.00096 0.00040 0.00057
Cl24 0.00007 -0.00037 -0.00050
Cl25 0.00010 0.00021 -0.00009
Cl26 -0.00024 0.00034 -0.00122
Cl27 0.00041 -0.00048 -0.00048
Cl28 0.00057 0.00050 0.00051
Cl29 -0.00021 0.00071 0.00029
Cl30 0.00141 -0.00064 -0.00115
Cl31 -0.00093 0.00000 0.00052
Cl32 0.00086 0.00259 0.00010
Cl33 -0.01619 -0.00905 0.00423
Cl34 -0.00071 0.00047 -0.00069
Cl35 -0.00014 0.00076 0.00036
Cl36 0.00083 -0.00027 -0.00029
Cl37 -0.00053 0.00070 0.00036
Cl38 -0.00524 0.00180 -0.00647
Cl39 -0.00024 -0.00063 0.00011
Cl40 -0.00052 0.00154 0.00013
Cl41 -0.00056 -0.00259 -0.00039
Cl42 -0.00029 -0.00054 -0.00077

Cl12 moved by 0.00014 0.00094 0.01497
Al1 -0.00139 -0.00121 0.00246
Al2 -0.00021 0.00405 -0.00429
Al3 -0.01961 0.00285 0.01560
Al4 -0.00110 0.00082 -0.00285
Al5 -0.00079 0.00063 -0.00326
Al6 -0.00114 -0.00075 0.00229
Al7 -0.00097 -0.00074 0.00046
Al8 -0.00072 -0.00025 -0.00050
Al9 0.00020 0.00654 -0.00399
Al10 0.00183 -0.00176 0.00454
Bi1 -0.00169 -0.00056 -0.00779
Bi2 -0.00028 0.00124 -0.00054
Bi3 0.00302 0.01082 0.03894
Bi4 0.00308 -0.00476 0.00322
Cl1 -0.00015 0.00009 -0.00137
Cl2 0.00039 -0.00035 0.00037
Cl3 0.00729 0.00071 -0.00202
Cl4 -0.01138 0.00421 0.00803
Cl5 -0.00133 -0.00107 0.00135
Cl6 0.00180 -0.00088 0.00068
Cl7 -0.00326 0.00404 0.00385
Cl8 0.00003 -0.00157 -0.00178
Cl9 -0.00064 -0.00586 0.00526
Cl10 -0.00052 -0.00003 0.00194
Cl11 -0.00025 0.00095 -0.00082
Cl12 0.01013 -0.01760 -0.09108
Cl13 -0.00334 -0.00159 0.01599
Cl14 0.00079 -0.00133 0.00036
Cl15 0.00074 -0.00013 -0.00050
Cl16 0.00028 0.00040 0.00057
Cl17 -0.00068 0.00116 0.00152
Cl18 0.00115 -0.00090 0.00183
Cl19 0.00330 -0.00323 0.00009
Cl20 -0.00005 0.00035 -0.00109
Cl21 0.00044 -0.00035 -0.00047
Cl22 -0.00115 0.00091 -0.00088
Cl23 0.00165 0.00587 -0.00150
Cl24 0.00048 0.00027 -0.00077
Cl25 0.00019 0.00023 0.00076
Cl26 -0.00012 -0.00012 -0.00009
Cl27 0.00006 -0.00110 0.00017
Cl28 0.00042 0.00055 0.00079
Cl29 -0.00007 0.00043 0.00047
Cl30 0.00144 0.00013 -0.00079
Cl31 -0.00050 0.00108 -0.00107
Cl32 -0.00027 -0.00446 0.00072
Cl33 -0.00019 -0.00118 -0.00185
Cl34 -0.00080 0.00042 -0.00101
Cl35 0.00017 0.00122 0.00022
Cl36 0.00031 -0.00045 -0.00042
Cl37 -0.00061 -0.00004 0.00208
Cl38 0.01384 -0.00134 0.01266
Cl39 0.00056 -0.00074 0.00057
Cl40 0.00073 0.00052 0.00336
Cl41 -0.00140 0.00420 0.00021
Cl42 0.00031 -0.00037 -0.00062

Cl12 moved by -0.00014 -0.00094 -0.01497
Al1 0.00269 0.00356 -0.00199
Al2 0.00169 -0.00443 0.00310
Al3 0.02144 -0.00321 -0.01512
Al4 -0.00205 -0.00135 0.00071
Al5 0.00013 0.00022 0.00143
Al6 0.00010 -0.00004 -0.00067
Al7 -0.00113 0.00056 -0.00073
Al8 -0.00049 0.00049 0.00081
Al9 0.00092 -0.00546 0.00370
Al10 0.00177 0.00163 0.00049
Bi1 0.00223 0.00042 0.00031
Bi2 -0.00145 -0.00438 0.00248
Bi3 -0.00450 -0.00865 -0.04250
Bi4 -0.00068 -0.00262 0.00435
Cl1 -0.00038 0.00017 0.00018
Cl2 0.00036 -0.00056 -0.00122
Cl3 -0.00405 -0.00337 0.00121
Cl4 0.00867 -0.00339 -0.00758
Cl5 0.00016 0.00125 0.00003
Cl6 -0.00085 -0.00086 -0.00256
Cl7 0.00169 0.00293 -0.00285
Cl8 -0.00024 -0.00185 0.00080
Cl9 -0.00021 0.00489 -0.00582
Cl10 -0.00172 0.00076 -0.00044
Cl11 -0.00099 0.00118 0.00096
Cl12 -0.01057 0.01773 0.09409
Cl13 0.00321 0.00178 -0.01618
Cl14 0.00098 -0.00080 -0.00136
Cl15 0.00104 -0.00079 -0.00039
Cl16 -0.00077 -0.00019 0.00014
Cl17 -0.00109 0.00147 0.00081
Cl18 0.00054 -0.00060 -0.00119
Cl19 -0.00321 0.00420 0.00081
Cl20 -0.00020 -0.00047 0.00040
Cl21 0.00040 -0.00092 -0.00001
Cl22 -0.00100 0.00058 -0.00032
Cl23 -0.00234 -0.00453 0.00223
Cl24 0.00009 -0.00058 -0.00030
Cl25 0.00009 0.00028 -0.00069
Cl26 -0.00025 0.00044 -0.00152
Cl27 0.00058 -0.00008 -0.00092
Cl28 0.00057 0.00049 0.00009
Cl29 -0.00006 0.00124 -0.00006
Cl30 0.00159 -0.00071 -0.00108
Cl31 -0.00121 -0.00028 0.00146
Cl32 0.00075 0.00188 -0.00123
Cl33 0.00196 0.00056 0.00116
Cl34 -0.00023 0.00045 -0.00051
Cl35 -0.00003 0.00074 0.00025
Cl36 0.00088 -0.00023 -0.00068
Cl37 -0.00055 0.00140 -0.00070
Cl38 -0.01322 -0.00006 -0.01278
Cl39 -0.00056 -0.00070 -0.00018
Cl40 -0.00106 0.00185 -0.00125
Cl41 -0.00020 -0.00166 0.00054
Cl42 0.00073 -0.00035 0.00025

Cl13 moved by 0.01500 -0.00004 -0.00003
Al1 0.00050 0.00017 0.00022
Al2 0.00076 -0.00048 -0.00028
Al3 0.00268 -0.00104 -0.00146
Al4 -0.00088 -0.00377 -0.00016
Al5 -0.00077 0.00047 -0.00072
Al6 -0.00069 -0.00045 0.00063
Al7 -0.00165 -0.00005 -0.00069
Al8 -0.00090 0.00037 -0.00006
Al9 0.01003 -0.00393 0.00053
Al10 0.00193 -0.00014 0.00262
Bi1 0.00041 -0.00119 -0.00646
Bi2 -0.00069 -0.00219 0.00165
Bi3 0.00899 -0.00011 -0.01146
Bi4 0.00105 -0.00335 0.00365
Cl1 -0.00025 0.00009 -0.00043
Cl2 0.00026 -0.00051 -0.00049
Cl3 0.00229 -0.00106 -0.00232
Cl4 -0.00210 0.00167 0.00541
Cl5 0.00643 0.01354 -0.00281
Cl6 0.00982 -0.01086 0.00331
Cl7 -0.00073 0.00342 0.00102
Cl8 -0.00015 -0.00149 -0.00061
Cl9 -0.00038 -0.00012 -0.00046
Cl10 -0.00093 0.00038 0.00065
Cl11 -0.00019 0.00126 0.00023
Cl12 -0.00261 -0.00161 -0.00298
Cl13 -0.03249 0.00650 0.01330
Cl14 0.00089 -0.00102 -0.00067
Cl15 0.00127 -0.00089 -0.00028
Cl16 -0.00022 0.00012 0.00054
Cl17 -0.00040 0.00155 0.00126
Cl18 0.00166 -0.00111 -0.00097
Cl19 -0.00002 0.00051 0.00078
Cl20 -0.00005 -0.00011 -0.00021
Cl21 0.00041 -0.00072 -0.00023
Cl22 -0.00121 0.00073 -0.00080
Cl23 -0.00040 0.00162 0.00017
Cl24 0.00044 -0.00007 -0.00041
Cl25 0.00019 0.00025 0.00000
Cl26 -0.00022 0.00014 -0.00060
Cl27 -0.00064 -0.00038 -0.00039
Cl28 0.00160 0.00117 0.00059
Cl29 -0.00007 0.00081 0.00020
Cl30 0.00138 -0.00031 -0.00108
Cl31 -0.00086 0.00044 0.00024
Cl32 -0.00177 -0.00124 -0.00003
Cl33 0.00078 -0.00025 -0.00026
Cl34 -0.00029 0.00043 -0.00069
Cl35 0.00031 0.00083 0.00032
Cl36 0.00075 0.00008 -0.00007
Cl37 -0.00061 0.00116 -0.00015
Cl38 -0.00015 -0.00055 -0.00046
Cl39 0.00014 -0.00064 0.00020
Cl40 -0.00250 0.00116 0.00093
Cl41 -0.00083 0.00114 0.00038
Cl42 0.00062 -0.00037 -0.00015

Cl13 moved by -0.01500 0.00004 0.00003
Al1 0.00077 0.00214 0.00027
Al2 0.00073 0.00009 -0.00099
Al3 -0.00089 0.00066 0.00170
Al4 -0.00225 0.00325 -0.00197
Al5 0.00011 0.00038 -0.00112
Al6 -0.00044 -0.00033 0.00100
Al7 -0.00045 -0.00014 0.00043
Al8 -0.00033 -0.00014 0.00037
Al9 -0.00884 0.00483 -0.00086
Al10 0.00167 0.00001 0.00240
Bi1 0.00009 0.00106 -0.00104
Bi2 -0.00103 -0.00097 0.00028
Bi3 -0.00953 0.00299 0.01030
Bi4 0.00132 -0.00400 0.00391
Cl1 -0.00026 0.00017 -0.00077
Cl2 0.00049 -0.00039 -0.00037
Cl3 0.00101 -0.00157 0.00156
Cl4 -0.00084 -0.00074 -0.00472
Cl5 -0.00748 -0.01312 0.00414
Cl6 -0.00904 0.00938 -0.00525
Cl7 -0.00077 0.00354 -0.00005
Cl8 -0.00006 -0.00193 -0.00038
Cl9 -0.00048 -0.00068 -0.00028
Cl10 -0.00131 0.00036 0.00086
Cl11 -0.00101 0.00087 -0.00008
Cl12 0.00172 0.00056 0.00345
Cl13 0.03204 -0.00630 -0.01286
Cl14 0.00087 -0.00111 -0.00033
Cl15 0.00052 -0.00005 -0.00061
Cl16 -0.00026 0.00010 0.00018
Cl17 -0.00138 0.00107 0.00106
Cl18 0.00006 -0.00041 0.00158
Cl19 0.00019 0.00039 0.00021
Cl20 -0.00018 0.00000 -0.00049
Cl21 0.00043 -0.00055 -0.00024
Cl22 -0.00095 0.00077 -0.00040
Cl23 -0.00028 -0.00016 0.00055
Cl24 0.00013 -0.00023 -0.00065
Cl25 0.00010 0.00025 0.00007
Cl26 -0.00015 0.00017 -0.00100
Cl27 0.00127 -0.00082 -0.00035
Cl28 -0.00060 -0.00013 0.00029
Cl29 -0.00007 0.00085 0.00022
Cl30 0.00164 -0.00026 -0.00080
Cl31 -0.00085 0.00036 0.00015
Cl32 0.00226 -0.00145 -0.00053
Cl33 0.00115 -0.00028 -0.00048
Cl34 -0.00073 0.00044 -0.00083
Cl35 -0.00016 0.00114 0.00015
Cl36 0.00043 -0.00075 -0.00103
Cl37 -0.00055 0.00021 0.00152
Cl38 0.00046 -0.00087 0.00019
Cl39 -0.00013 -0.00080 0.00020
Cl40 0.00218 0.00117 0.00129
Cl41 -0.00077 0.00136 0.00037
Cl42 0.00045 -0.00035 -0.00020

Cl13 moved by 0.00371 0.01453 0.00003
Al1 -0.00164 -0.00030 0.00099
Al2 0.00057 -0.00034 -0.00078
Al3 0.00189 0.00041 0.00085
Al4 -0.00147 -0.00547 0.00024
Al5 -0.00012 0.00117 -0.00124
Al6 -0.00033 -0.00033 0.00048
Al7 -0.00167 -0.00197 -0.00100
Al8 -0.00038 -0.00054 -0.00020
Al9 0.00155 0.04839 -0.00493
Al10 0.00155 -0.00079 0.00293
Bi1 0.00194 0.00297 -0.00183
Bi2 -0.00085 -0.00271 0.00143
Bi3 -0.00031 0.01820 0.01901
Bi4 0.00120 -0.00414 0.00450
Cl1 -0.00028 0.00021 -0.00015
Cl2 0.00030 -0.00049 -0.00007
Cl3 0.00276 -0.00118 -0.00153
Cl4 -0.00153 -0.00001 0.00023
Cl5 0.01072 0.01525 -0.00376
Cl6 -0.00843 0.00352 -0.00434
Cl7 -0.00081 0.00346 -0.00061
Cl8 0.00011 -0.00131 -0.00104
Cl9 -0.00023 -0.00008 -0.00045
Cl10 -0.00127 0.00035 0.00086
Cl11 -0.00077 0.00069 0.00004
Cl12 -0.00170 -0.00115 -0.00218
Cl13 -0.00207 -0.09838 -0.00362
Cl14 0.00093 -0.00013 -0.00067
Cl15 0.00033 0.00108 -0.00060
Cl16 0.00018 0.00023 0.00069
Cl17 -0.00047 0.00060 0.00150
Cl18 0.00053 -0.00073 0.00073
Cl19 0.00003 0.00049 0.00025
Cl20 -0.00008 0.00029 -0.00031
Cl21 0.00053 -0.00032 -0.00034
Cl22 -0.00108 0.00082 -0.00092
Cl23 0.00193 0.00152 -0.00474
Cl24 0.00040 0.00005 -0.00051
Cl25 0.00011 0.00048 0.00021
Cl26 -0.00019 0.00012 -0.00122
Cl27 0.00043 0.00078 -0.00077
Cl28 0.00142 0.00167 0.00083
Cl29 -0.00002 0.00104 0.00018
Cl30 0.00148 -0.00024 -0.00114
Cl31 -0.00053 0.00126 -0.00007
Cl32 -0.00231 0.01009 0.01334
Cl33 0.00088 -0.00072 -0.00033
Cl34 -0.00067 0.00041 -0.00086
Cl35 -0.00013 0.00183 0.00022
Cl36 0.00097 0.00019 0.00014
Cl37 -0.00059 0.00159 -0.00030
Cl38 -0.00003 -0.00086 -0.00042
Cl39 -0.00055 -0.00146 0.00032
Cl40 -0.00194 0.00337 -0.00902
Cl41 -0.00074 0.00147 0.00027
Cl42 0.00044 -0.00038 -0.00028

Cl13 moved by -0.00371 -0.01453 -0.00003
Al1 0.00294 0.00258 -0.00051
Al2 0.00093 -0.00006 -0.00047
Al3 -0.00006 -0.00077 -0.00058
Al4 -0.00167 0.00493 -0.00236
Al5 -0.00053 -0.00032 -0.00061
Al6 -0.00080 -0.00045 0.00114
Al7 -0.00043 0.00179 0.00074
Al8 -0.00085 0.00076 0.00051
Al9 -0.00073 -0.04272 0.00339
Al10 0.00205 0.00065 0.00208
Bi1 -0.00142 -0.00312 -0.00564
Bi2 -0.00088 -0.00045 0.00051
Bi3 -0.00046 -0.01537 -0.02005
Bi4 0.00118 -0.00321 0.00306
Cl1 -0.00024 0.00004 -0.00105
Cl2 0.00044 -0.00041 -0.00079
Cl3 0.00061 -0.00142 0.00071
Cl4 -0.00146 0.00091 0.00033
Cl5 -0.01154 -0.01476 0.00504
Cl6 0.00931 -0.00527 0.00245
Cl7 -0.00069 0.00349 0.00157
Cl8 -0.00031 -0.00210 0.00005
Cl9 -0.00063 -0.00071 -0.00029
Cl10 -0.00097 0.00039 0.00064
Cl11 -0.00044 0.00142 0.00010
Cl12 0.00077 0.00006 0.00256
Cl13 0.00199 0.09375 0.00500
Cl14 0.00083 -0.00201 -0.00034
Cl15 0.00147 -0.00204 -0.00028
Cl16 -0.00066 -0.00001 0.00003
Cl17 -0.00130 0.00203 0.00083
Cl18 0.00116 -0.00077 -0.00008
Cl19 0.00014 0.00042 0.00072
Cl20 -0.00015 -0.00041 -0.00038
Cl21 0.00031 -0.00095 -0.00013
Cl22 -0.00108 0.00068 -0.00027
Cl23 -0.00266 -0.00015 0.00560
Cl24 0.00017 -0.00034 -0.00055
Cl25 0.00018 0.00003 -0.00014
Cl26 -0.00017 0.00019 -0.00038
Cl27 0.00020 -0.00198 0.00003
Cl28 -0.00042 -0.00062 0.00004
Cl29 -0.00012 0.00062 0.00024
Cl30 0.00154 -0.00033 -0.00075
Cl31 -0.00118 -0.00046 0.00047
Cl32 0.00273 -0.01235 -0.01353
Cl33 0.00105 0.00018 -0.00041
Cl34 -0.00035 0.00046 -0.00065
Cl35 0.00028 0.00013 0.00026
Cl36 0.00022 -0.00086 -0.00124
Cl37 -0.00057 -0.00023 0.00167
Cl38 0.00033 -0.00056 0.00014
Cl39 0.00056 0.00002 0.00007
Cl40 0.00161 -0.00102 0.01109
Cl41 -0.00086 0.00103 0.00049
Cl42 0.00062 -0.00034 -0.00008

Cl13 moved by 0.00014 0.00094 0.01497
Al1 0.00218 0.00346 0.00081
Al2 0.00025 0.00070 -0.00468
Al3 -0.00717 -0.00024 -0.00119
Al4 -0.00134 0.00253 -0.00109
Al5 -0.00048 -0.00045 -0.00071
Al6 -0.00155 -0.00127 0.00141
Al7 -0.00099 -0.00041 0.00170
Al8 0.00014 0.00011 0.00183
Al9 0.00022 0.01421 0.01052
Al10 0.00183 0.00039 0.00118
Bi1 -0.00702 -0.00037 -0.00887
Bi2 -0.00110 -0.00048 -0.00162
Bi3 -0.01552 0.01299 0.06039
Bi4 0.00136 -0.00366 0.00044
Cl1 -0.00013 0.00037 -0.00155
Cl2 0.00032 -0.00015 -0.00126
Cl3 -0.00289 -0.00365 -0.00220
Cl4 0.00111 0.00091 0.00318
Cl5 -0.00385 -0.00575 0.00073
Cl6 0.00548 -0.00467 -0.00109
Cl7 -0.00076 0.00342 0.00291
Cl8 -0.00018 -0.00227 0.00007
Cl9 -0.00070 -0.00105 0.00008
Cl10 -0.00102 0.00050 0.00208
Cl11 0.00008 0.00151 0.00027
Cl12 0.01018 0.00469 0.01596
Cl13 0.01321 -0.01426 -0.10828
Cl14 0.00079 -0.00106 0.00013
Cl15 0.00092 -0.00050 -0.00065
Cl16 -0.00072 -0.00043 -0.00058
Cl17 0.00027 0.00158 0.00140
Cl18 -0.00041 -0.00014 0.00270
Cl19 0.00071 -0.00044 0.00201
Cl20 -0.00005 0.00023 -0.00091
Cl21 0.00019 -0.00101 0.00003
Cl22 -0.00082 0.00083 0.00034
Cl23 -0.00145 -0.00280 0.00018
Cl24 -0.00017 -0.00061 -0.00124
Cl25 0.00014 0.00050 -0.00039
Cl26 0.00003 -0.00061 0.00087
Cl27 0.00028 -0.00152 -0.00099
Cl28 -0.00001 0.00000 -0.00015
Cl29 -0.00004 0.00075 0.00065
Cl30 0.00167 -0.00015 -0.00022
Cl31 -0.00099 0.00019 0.00041
Cl32 -0.00022 0.00689 -0.00051
Cl33 0.00240 0.00073 -0.00066
Cl34 -0.00072 0.00088 0.00006
Cl35 -0.00010 0.00087 -0.00004
Cl36 0.00050 -0.00096 -0.00163
Cl37 -0.00062 -0.00002 0.00158
Cl38 0.00183 -0.00126 0.00263
Cl39 0.00149 -0.00027 0.00006
Cl40 0.00356 -0.01013 0.02292
Cl41 -0.00093 0.00142 0.00058
Cl42 0.00080 -0.00007 0.00037

Cl13 moved by -0.00014 -0.00094 -0.01497
Al1 -0.00090 -0.00112 -0.00030
Al2 0.00124 -0.00106 0.00337
Al3 0.00880 -0.00013 0.00147
Al4 -0.00181 -0.00297 -0.00107
Al5 -0.00018 0.00130 -0.00116
Al6 0.00041 0.00047 0.00024
Al7 -0.00110 0.00021 -0.00192
Al8 -0.00135 0.00013 -0.00151
Al9 0.00087 -0.01275 -0.01096
Al10 0.00177 -0.00053 0.00384
Bi1 0.00754 0.00019 0.00128
Bi2 -0.00062 -0.00264 0.00351
Bi3 0.01376 -0.00938 -0.05701
Bi4 0.00103 -0.00371 0.00709
Cl1 -0.00038 -0.00011 0.00032
Cl2 0.00043 -0.00075 0.00040
Cl3 0.00616 0.00098 0.00132
Cl4 -0.00401 0.00001 -0.00249
Cl5 0.00258 0.00574 0.00072
Cl6 -0.00438 0.00284 -0.00069
Cl7 -0.00074 0.00355 -0.00190
Cl8 -0.00002 -0.00115 -0.00106
Cl9 -0.00017 0.00024 -0.00081
Cl10 -0.00121 0.00023 -0.00057
Cl11 -0.00127 0.00062 -0.00013
Cl12 -0.01079 -0.00562 -0.01510
Cl13 -0.01262 0.01330 0.10434
Cl14 0.00097 -0.00108 -0.00111
Cl15 0.00086 -0.00043 -0.00024
Cl16 0.00024 0.00064 0.00128
Cl17 -0.00205 0.00104 0.00093
Cl18 0.00216 -0.00139 -0.00208
Cl19 -0.00052 0.00132 -0.00101
Cl20 -0.00019 -0.00033 0.00019
Cl21 0.00065 -0.00027 -0.00050
Cl22 -0.00133 0.00067 -0.00152
Cl23 0.00077 0.00420 0.00054
Cl24 0.00074 0.00030 0.00016
Cl25 0.00015 0.00000 0.00047
Cl26 -0.00040 0.00092 -0.00245
Cl27 0.00035 0.00031 0.00025
Cl28 0.00099 0.00103 0.00102
Cl29 -0.00010 0.00091 -0.00022
Cl30 0.00135 -0.00042 -0.00165
Cl31 -0.00072 0.00061 -0.00003
Cl32 0.00070 -0.00941 -0.00006
Cl33 -0.00044 -0.00124 -0.00009
Cl34 -0.00031 0.00000 -0.00156
Cl35 0.00025 0.00109 0.00051
Cl36 0.00068 0.00028 0.00051
Cl37 -0.00054 0.00137 -0.00017
Cl38 -0.00148 -0.00017 -0.00286
Cl39 -0.00149 -0.00116 0.00033
Cl40 -0.00389 0.01286 -0.02128
Cl41 -0.00067 0.00109 0.00017
Cl42 0.00026 -0.00064 -0.00072

Cl14 moved by 0.01500 -0.00004 -0.00003
Al1 0.00059 0.00114 0.00041
Al2 0.00071 -0.00064 -0.00060
Al3 0.00101 -0.00020 0.00018
Al4 0.00804 -0.00150 -0.00081
Al5 -0.00077 0.00033 -0.00092
Al6 -0.00062 -0.00041 0.00042
Al7 -0.00094 -0.00109 -0.00284
Al8 -0.00129 -0.00020 0.00026
Al9 0.00139 -0.00295 0.00076
Al10 0.00198 -0.00030 0.00216
Bi1 -0.00031 0.00015 -0.00425
Bi2 0.00477 -0.00218 0.00006
Bi3 -0.00035 0.00102 -0.00015
Bi4 0.00104 -0.00359 0.00363
Cl1 -0.00030 0.00005 -0.00004
Cl2 0.00043 -0.00041 -0.00048
Cl3 0.00169 -0.00132 -0.00043
Cl4 -0.00160 0.00045 0.00022
Cl5 -0.00158 0.00020 0.00065
Cl6 0.00159 -0.00017 -0.00090
Cl7 -0.00074 0.00344 0.00067
Cl8 -0.00009 -0.00171 -0.00037
Cl9 -0.00044 -0.00032 -0.00049
Cl10 -0.00113 0.00031 0.00081
Cl11 -0.00062 0.00100 0.00013
Cl12 -0.00052 -0.00053 0.00018
Cl13 -0.00009 0.00013 -0.00003
Cl14 -0.02687 0.00088 0.00140
Cl15 0.00240 0.00006 0.00089
Cl16 0.00044 0.00002 -0.00016
Cl17 0.00034 0.00025 0.00139
Cl18 0.00135 -0.00028 0.00022
Cl19 0.00005 0.00059 0.00042
Cl20 -0.00014 -0.00003 -0.00031
Cl21 0.00062 -0.00062 -0.00020
Cl22 -0.00090 0.00070 -0.00095
Cl23 -0.00031 0.00092 0.00036
Cl24 0.00055 -0.00011 -0.00055
Cl25 -0.00001 0.00032 -0.00003
Cl26 -0.00012 -0.00003 -0.00070
Cl27 0.00742 0.01317 -0.00410
Cl28 0.00838 -0.00785 0.00535
Cl29 -0.00092 0.00062 -0.00201
Cl30 -0.00063 0.00022 0.00006
Cl31 -0.00083 0.00044 0.00020
Cl32 0.00029 -0.00085 -0.00094
Cl33 0.00088 -0.00032 -0.00031
Cl34 -0.00039 0.00044 -0.00068
Cl35 0.00050 0.00129 0.00040
Cl36 -0.00140 -0.00076 0.00076
Cl37 -0.00279 -0.00083 -0.00063
Cl38 0.00015 -0.00072 -0.00012
Cl39 0.00030 -0.00085 0.00022
Cl40 -0.00002 0.00166 0.00152
Cl41 -0.00078 0.00130 0.00040
Cl42 0.00060 -0.00037 -0.00014

Cl14 moved by -0.01500 0.00004 0.00003
Al1 0.00068 0.00118 0.00008
Al2 0.00077 0.00025 -0.00068
Al3 0.00073 -0.00018 0.00008
Al4 -0.01124 0.00129 -0.00134
Al5 0.00012 0.00053 -0.00092
Al6 -0.00051 -0.00039 0.00121
Al7 -0.00114 0.00089 0.00260
Al8 0.00007 0.00043 0.00005
Al9 -0.00028 0.00412 -0.00106
Al10 0.00157 0.00017 0.00287
Bi1 0.00083 -0.00030 -0.00323
Bi2 -0.00656 -0.00079 0.00224
Bi3 -0.00041 0.00201 -0.00076
Bi4 0.00134 -0.00377 0.00392
Cl1 -0.00021 0.00021 -0.00116
Cl2 0.00032 -0.00050 -0.00038
Cl3 0.00165 -0.00132 -0.00042
Cl4 -0.00139 0.00046 0.00037
Cl5 0.00042 -0.00003 0.00073
Cl6 -0.00064 -0.00158 -0.00098
Cl7 -0.00077 0.00352 0.00030
Cl8 -0.00011 -0.00171 -0.00062
Cl9 -0.00042 -0.00049 -0.00027
Cl10 -0.00111 0.00042 0.00070
Cl11 -0.00059 0.00112 0.00001
Cl12 -0.00030 -0.00050 0.00036
Cl13 -0.00012 0.00004 0.00016
Cl14 0.02872 -0.00318 -0.00295
Cl15 -0.00057 -0.00098 -0.00173
Cl16 -0.00094 0.00021 0.00090
Cl17 -0.00214 0.00242 0.00094
Cl18 0.00036 -0.00122 0.00043
Cl19 0.00013 0.00031 0.00056
Cl20 -0.00010 -0.00007 -0.00039
Cl21 0.00022 -0.00066 -0.00028
Cl22 -0.00120 0.00081 -0.00014
Cl23 -0.00037 0.00052 0.00034
Cl24 0.00002 -0.00019 -0.00051
Cl25 0.00030 0.00018 0.00011
Cl26 -0.00025 0.00034 -0.00090
Cl27 -0.00690 -0.01462 0.00342
Cl28 -0.00724 0.00868 -0.00440
Cl29 0.00081 0.00103 0.00236
Cl30 0.00366 -0.00080 -0.00200
Cl31 -0.00086 0.00036 0.00020
Cl32 0.00019 -0.00177 0.00047
Cl33 0.00106 -0.00020 -0.00044
Cl34 -0.00063 0.00044 -0.00083
Cl35 -0.00035 0.00068 0.00007
Cl36 0.00256 0.00011 -0.00195
Cl37 0.00161 0.00225 0.00207
Cl38 0.00017 -0.00071 -0.00015
Cl39 -0.00029 -0.00059 0.00018
Cl40 -0.00031 0.00069 0.00061
Cl41 -0.00081 0.00121 0.00035
Cl42 0.00047 -0.00035 -0.00021

Cl14 moved by 0.00371 0.01453 0.00003
Al1 0.00051 0.00106 0.00024
Al2 -0.00086 -0.00128 0.00066
Al3 0.00065 -0.00093 0.00056
Al4 -0.00061 0.04849 -0.00691
Al5 -0.00034 0.00015 -0.00148
Al6 -0.00052 -0.00066 0.00154
Al7 0.00077 0.00180 0.00185
Al8 -0.00056 0.00093 -0.00009
Al9 0.00065 -0.00513 0.00120
Al10 0.00257 0.00060 0.00331
Bi1 -0.00071 -0.00291 -0.00472
Bi2 0.00000 0.01460 0.02170
Bi3 -0.00047 0.00024 -0.00029
Bi4 0.00150 -0.00343 0.00376
Cl1 -0.00036 0.00033 -0.00126
Cl2 0.00029 -0.00040 -0.00011
Cl3 0.00172 -0.00112 -0.00048
Cl4 -0.00152 0.00052 0.00013
Cl5 -0.00050 0.00158 0.00036
Cl6 0.00162 0.00043 -0.00050
Cl7 -0.00077 0.00371 0.00080
Cl8 -0.00017 -0.00167 -0.00075
Cl9 0.00040 -0.00148 -0.00334
Cl10 -0.00104 0.00043 0.00054
Cl11 -0.00053 0.00133 -0.00009
Cl12 -0.00040 -0.00040 -0.00001
Cl13 -0.00005 0.00103 0.00000
Cl14 -0.00443 -0.09885 -0.00780
Cl15 0.00171 -0.00134 0.00023
Cl16 -0.00039 0.00015 0.00036
Cl17 -0.00253 0.00290 0.00092
Cl18 0.00239 -0.00016 0.00015
Cl19 0.00028 0.00084 0.00005
Cl20 -0.00045 -0.00022 -0.00084
Cl21 0.00033 -0.00091 -0.00034
Cl22 -0.00182 0.00079 -0.00278
Cl23 -0.00022 0.00110 0.00027
Cl24 0.00025 -0.00018 -0.00043
Cl25 0.00008 -0.00012 0.00043
Cl26 -0.00024 0.00060 -0.00072
Cl27 0.01246 0.01569 -0.00519
Cl28 -0.00609 0.00432 -0.00286
Cl29 0.00031 0.00061 -0.00083
Cl30 0.00106 -0.00021 -0.00144
Cl31 -0.00095 0.00021 -0.00001
Cl32 0.00040 -0.00028 -0.00122
Cl33 0.00105 -0.00001 -0.00054
Cl34 -0.00064 0.00045 -0.00087
Cl35 -0.00028 0.00019 0.00011
Cl36 -0.00147 0.00206 -0.00987
Cl37 -0.00248 0.01185 0.01485
Cl38 0.00030 -0.00008 -0.00042
Cl39 0.00022 0.00036 0.00009
Cl40 0.00037 0.00193 0.00186
Cl41 -0.00089 0.00079 0.00042
Cl42 0.00040 -0.00031 -0.00021

Cl14 moved by -0.00371 -0.01453 -0.00003
Al1 0.00076 0.00127 0.00023
Al2 0.00233 0.00094 -0.00192
Al3 0.00109 0.00056 -0.00030
Al4 -0.00213 -0.05380 0.00619
Al5 -0.00032 0.00071 -0.00036
Al6 -0.00061 -0.00013 0.00008
Al7 -0.00286 -0.00198 -0.00211
Al8 -0.00067 -0.00069 0.00040
Al9 0.00046 0.00632 -0.00152
Al10 0.00093 -0.00075 0.00170
Bi1 0.00123 0.00276 -0.00275
Bi2 -0.00166 -0.01749 -0.01976
Bi3 -0.00028 0.00280 -0.00063
Bi4 0.00087 -0.00395 0.00380
Cl1 -0.00016 -0.00007 0.00006
Cl2 0.00046 -0.00051 -0.00074
Cl3 0.00162 -0.00151 -0.00037
Cl4 -0.00146 0.00039 0.00046
Cl5 -0.00067 -0.00141 0.00103
Cl6 -0.00068 -0.00218 -0.00138
Cl7 -0.00073 0.00326 0.00016
Cl8 -0.00002 -0.00175 -0.00022
Cl9 -0.00123 0.00071 0.00249
Cl10 -0.00121 0.00029 0.00096
Cl11 -0.00068 0.00079 0.00024
Cl12 -0.00042 -0.00063 0.00055
Cl13 -0.00016 -0.00085 0.00014
Cl14 0.00596 0.10183 0.00542
Cl15 0.00008 0.00041 -0.00111
Cl16 -0.00009 0.00006 0.00035
Cl17 0.00074 -0.00027 0.00141
Cl18 -0.00065 -0.00132 0.00048
Cl19 -0.00009 0.00005 0.00093
Cl20 0.00021 0.00012 0.00014
Cl21 0.00052 -0.00036 -0.00013
Cl22 -0.00024 0.00074 0.00179
Cl23 -0.00045 0.00033 0.00044
Cl24 0.00033 -0.00012 -0.00063
Cl25 0.00020 0.00062 -0.00036
Cl26 -0.00012 -0.00028 -0.00089
Cl27 -0.01222 -0.01724 0.00458
Cl28 0.00713 -0.00327 0.00374
Cl29 -0.00050 0.00101 0.00124
Cl30 0.00198 -0.00037 -0.00044
Cl31 -0.00074 0.00060 0.00041
Cl32 0.00008 -0.00233 0.00074
Cl33 0.00089 -0.00051 -0.00021
Cl34 -0.00038 0.00042 -0.00064
Cl35 0.00043 0.00177 0.00037
Cl36 0.00267 -0.00272 0.00882
Cl37 0.00141 -0.01084 -0.01378
Cl38 0.00002 -0.00135 0.00015
Cl39 -0.00021 -0.00179 0.00030
Cl40 -0.00070 0.00042 0.00026
Cl41 -0.00069 0.00173 0.00033
Cl42 0.00067 -0.00041 -0.00014

Cl14 moved by 0.00014 0.00094 0.01497
Al1 -0.00013 0.00166 -0.00341
Al2 0.00213 0.00264 0.00018
Al3 0.00082 0.00068 -0.00124
Al4 -0.00192 0.01239 0.01020
Al5 0.00013 0.00027 0.00098
Al6 -0.00070 -0.00004 -0.00206
Al7 -0.00690 0.00035 -0.00367
Al8 -0.00174 -0.00058 0.00045
Al9 0.00084 0.00363 -0.00041
Al10 -0.00694 -0.00075 0.00105
Bi1 0.00054 -0.00014 -0.00126
Bi2 -0.00469 0.01224 0.04917
Bi3 -0.00039 0.00258 -0.00271
Bi4 -0.00002 -0.00495 0.00400
Cl1 0.00029 -0.00061 0.00080
Cl2 0.00044 -0.00011 -0.00085
Cl3 0.00177 -0.00140 0.00000
Cl4 -0.00129 0.00053 0.00098
Cl5 -0.00063 -0.00090 0.00002
Cl6 -0.00022 -0.00167 -0.00162
Cl7 -0.00075 0.00366 -0.00046
Cl8 0.00069 -0.00254 0.00104
Cl9 -0.00113 -0.00304 -0.00114
Cl10 -0.00157 -0.00022 -0.00012
Cl11 -0.00072 0.00084 0.00049
Cl12 -0.00019 -0.00043 0.00110
Cl13 -0.00027 0.00002 0.00068
Cl14 0.00254 -0.01412 -0.09715
Cl15 0.00402 0.00012 0.00086
Cl16 -0.00112 0.00039 0.00159
Cl17 -0.00074 0.00139 0.00090
Cl18 0.00048 -0.00128 -0.00082
Cl19 -0.00005 -0.00029 0.00113
Cl20 0.00058 -0.00014 0.00164
Cl21 0.00088 -0.00012 -0.00006
Cl22 0.00775 0.00370 0.01842
Cl23 -0.00049 -0.00006 0.00086
Cl24 0.00078 0.00017 0.00073
Cl25 0.00019 0.00060 -0.00084
Cl26 -0.00022 0.00060 -0.00159
Cl27 -0.00360 -0.00678 -0.00054
Cl28 0.00540 -0.00362 0.00069
Cl29 -0.00553 -0.00165 -0.00036
Cl30 0.00461 -0.00082 -0.00172
Cl31 0.00068 0.00025 0.00262
Cl32 0.00006 -0.00199 0.00060
Cl33 0.00083 -0.00048 -0.00002
Cl34 -0.00031 0.00054 -0.00016
Cl35 0.00053 0.00093 0.00047
Cl36 0.00541 -0.01142 0.02018
Cl37 -0.00110 0.00897 -0.00053
Cl38 0.00007 -0.00101 0.00005
Cl39 -0.00013 -0.00075 -0.00004
Cl40 -0.00035 0.00042 -0.00005
Cl41 0.00065 0.00252 0.00029
Cl42 0.00072 -0.00021 0.00064

Cl14 moved by -0.00014 -0.00094 -0.01497
Al1 0.00141 0.00064 0.00395
Al2 -0.00064 -0.00305 -0.00149
Al3 0.00092 -0.00104 0.00151
Al4 -0.00122 -0.01323 -0.01220
Al5 -0.00079 0.00058 -0.00284
Al6 -0.00045 -0.00074 0.00371
Al7 0.00479 -0.00053 0.00353
Al8 0.00053 0.00082 -0.00012
Al9 0.00028 -0.00255 0.00013
Al10 0.01069 0.00062 0.00396
Bi1 -0.00003 0.00000 -0.00627
Bi2 0.00317 -0.01601 -0.05102
Bi3 -0.00037 0.00042 0.00185
Bi4 0.00242 -0.00239 0.00353
Cl1 -0.00081 0.00086 -0.00203
Cl2 0.00031 -0.00079 -0.00001
Cl3 0.00157 -0.00123 -0.00086
Cl4 -0.00170 0.00038 -0.00040
Cl5 -0.00055 0.00108 0.00136
Cl6 0.00119 -0.00005 -0.00025
Cl7 -0.00076 0.00329 0.00145
Cl8 -0.00090 -0.00086 -0.00204
Cl9 0.00027 0.00226 0.00040
Cl10 -0.00067 0.00096 0.00164
Cl11 -0.00048 0.00128 -0.00035
Cl12 -0.00063 -0.00060 -0.00057
Cl13 0.00006 0.00016 -0.00057
Cl14 -0.00107 0.01315 0.09971
Cl15 -0.00218 -0.00105 -0.00172
Cl16 0.00061 -0.00017 -0.00088
Cl17 -0.00102 0.00123 0.00144
Cl18 0.00121 -0.00022 0.00149
Cl19 0.00023 0.00120 -0.00015
Cl20 -0.00081 0.00003 -0.00237
Cl21 -0.00005 -0.00116 -0.00041
Cl22 -0.01009 -0.00228 -0.02007
Cl23 -0.00017 0.00151 -0.00018
Cl24 -0.00021 -0.00047 -0.00181
Cl25 0.00010 -0.00010 0.00092
Cl26 -0.00014 -0.00030 0.00001
Cl27 0.00433 0.00576 -0.00028
Cl28 -0.00451 0.00473 0.00008
Cl29 0.00549 0.00334 0.00080
Cl30 -0.00163 0.00025 -0.00014
Cl31 -0.00241 0.00056 -0.00227
Cl32 0.00043 -0.00061 -0.00112
Cl33 0.00112 -0.00006 -0.00072
Cl34 -0.00071 0.00033 -0.00136
Cl35 -0.00039 0.00103 -0.00001
Cl36 -0.00417 0.01040 -0.02082
Cl37 -0.00005 -0.00769 0.00202
Cl38 0.00025 -0.00042 -0.00030
Cl39 0.00014 -0.00069 0.00043
Cl40 0.00003 0.00195 0.00219
Cl41 -0.00227 -0.00004 0.00048
Cl42 0.00035 -0.00050 -0.00099

Cl15 moved by 0.01500 -0.00004 -0.00003
Al1 -0.00551 0.00088 0.00002
Al2 0.00146 -0.00017 -0.00039
Al3 0.00115 -0.00069 0.00059
Al4 -0.00312 -0.00241 -0.00574
Al5 0.00020 -0.00237 0.00228
Al6 0.00015 -0.00289 0.00134
Al7 0.01477 -0.01512 0.00248
Al8 0.05519 -0.00363 -0.00128
Al9 -0.00075 0.00065 -0.00051
Al10 0.00109 0.00036 0.00202
Bi1 -0.00043 -0.00088 -0.00315
Bi2 -0.00089 -0.00117 -0.00122
Bi3 -0.00153 0.00290 -0.00018
Bi4 0.00165 -0.00360 0.00396
Cl1 -0.00112 0.00070 -0.00056
Cl2 0.00658 0.00838 -0.00478
Cl3 0.00287 -0.00086 -0.00036
Cl4 -0.00130 0.00033 0.00007
Cl5 -0.00011 0.00087 0.00103
Cl6 0.00100 -0.00106 -0.00116
Cl7 -0.00072 0.00351 0.00024
Cl8 0.00097 -0.00180 0.00012
Cl9 -0.00063 -0.00067 -0.00036
Cl10 -0.00158 0.00064 0.00017
Cl11 -0.00084 0.00131 -0.00004
Cl12 -0.00037 -0.00049 0.00012
Cl13 0.00027 -0.00060 0.00013
Cl14 0.00235 -0.00062 0.00253
Cl15 -0.12361 0.01407 0.00063
Cl16 0.00177 0.00033 0.00077
Cl17 -0.00012 0.00194 0.00084
Cl18 0.00006 -0.00048 -0.00006
Cl19 0.00003 0.00050 0.00043
Cl20 -0.00171 0.00376 -0.00334
Cl21 0.00043 -0.00082 -0.00016
Cl22 -0.00050 0.00077 -0.00003
Cl23 0.00317 0.00002 -0.00056
Cl24 0.01305 0.00291 0.00750
Cl25 0.00743 0.00095 -0.00997
Cl26 -0.00022 0.00041 -0.00095
Cl27 0.00141 -0.00017 0.00010
Cl28 -0.00101 0.00363 0.00265
Cl29 -0.00045 0.00061 0.00021
Cl30 0.00180 -0.00036 -0.00085
Cl31 -0.00037 0.00006 0.00059
Cl32 0.00050 -0.00149 -0.00025
Cl33 0.00098 0.00015 -0.00054
Cl34 -0.00117 0.00071 -0.00068
Cl35 0.01533 -0.02299 0.00434
Cl36 0.01297 0.01155 0.00075
Cl37 -0.00047 0.00071 0.00110
Cl38 0.00006 -0.00058 -0.00028
Cl39 0.00021 -0.00007 -0.00044
Cl40 0.00029 0.00128 0.00130
Cl41 -0.00074 0.00115 0.00045
Cl42 0.00012 -0.00007 -0.00090

Cl15 moved by -0.01500 0.00004 0.00003
Al1 0.00679 0.00144 0.00050
Al2 0.00003 -0.00021 -0.00088
Al3 0.00059 0.00031 -0.00033
Al4 -0.00009 0.00190 0.00362
Al5 -0.00086 0.00321 -0.00412
Al6 -0.00128 0.00204 0.00030
Al7 -0.01696 0.01494 -0.00273
Al8 -0.05070 0.00405 0.00122
Al9 0.00187 0.00051 0.00021
Al10 0.00251 -0.00049 0.00299
Bi1 0.00095 0.00074 -0.00434
Bi2 -0.00085 -0.00197 0.00315
Bi3 0.00077 0.00011 -0.00072
Bi4 0.00075 -0.00375 0.00360
Cl1 0.00061 -0.00042 -0.00065
Cl2 -0.00575 -0.00915 0.00387
Cl3 0.00047 -0.00177 -0.00049
Cl4 -0.00168 0.00058 0.00052
Cl5 -0.00106 -0.00070 0.00036
Cl6 -0.00005 -0.00068 -0.00072
Cl7 -0.00078 0.00345 0.00073
Cl8 -0.00117 -0.00161 -0.00109
Cl9 -0.00024 -0.00014 -0.00038
Cl10 -0.00066 0.00009 0.00133
Cl11 -0.00037 0.00081 0.00018
Cl12 -0.00044 -0.00054 0.00042
Cl13 -0.00048 0.00078 -0.00001
Cl14 -0.00063 -0.00153 -0.00360
Cl15 0.11951 -0.01483 -0.00119
Cl16 -0.00226 -0.00012 -0.00006
Cl17 -0.00165 0.00068 0.00150
Cl18 0.00164 -0.00103 0.00072
Cl19 0.00015 0.00039 0.00056
Cl20 0.00149 -0.00374 0.00252
Cl21 0.00041 -0.00046 -0.00032
Cl22 -0.00165 0.00073 -0.00117
Cl23 -0.00395 0.00145 0.00131
Cl24 -0.01226 -0.00314 -0.00835
Cl25 -0.00703 -0.00047 0.00986
Cl26 -0.00014 -0.00009 -0.00065
Cl27 -0.00078 -0.00102 -0.00085
Cl28 0.00205 -0.00248 -0.00170
Cl29 0.00032 0.00104 0.00021
Cl30 0.00123 -0.00021 -0.00103
Cl31 -0.00134 0.00073 -0.00020
Cl32 -0.00002 -0.00112 -0.00024
Cl33 0.00097 -0.00067 -0.00021
Cl34 0.00014 0.00017 -0.00083
Cl35 -0.01498 0.02446 -0.00378
Cl36 -0.01201 -0.01251 -0.00183
Cl37 -0.00068 0.00065 0.00029
Cl38 0.00027 -0.00085 0.00002
Cl39 -0.00021 -0.00137 0.00083
Cl40 -0.00061 0.00108 0.00083
Cl41 -0.00086 0.00135 0.00031
Cl42 0.00094 -0.00064 0.00053

Cl15 moved by 0.00371 0.01453 0.00003
Al1 -0.00325 0.00184 0.00050
Al2 0.00124 0.00024 0.00064
Al3 0.00050 -0.00145 -0.00054
Al4 -0.00549 -0.00065 -0.00470
Al5 -0.00131 0.00015 0.00503
Al6 -0.00061 -0.00450 0.00238
Al7 -0.00021 0.04153 -0.00671
Al8 -0.00235 0.01511 -0.00079
Al9 -0.00004 -0.00106 -0.00039
Al10 0.00146 0.00078 0.00229
Bi1 -0.00081 -0.00195 -0.00358
Bi2 -0.00080 -0.00028 0.00016
Bi3 0.00010 -0.00006 -0.00080
Bi4 0.00221 -0.00342 0.00471
Cl1 -0.00033 0.00176 -0.00151
Cl2 0.01397 0.01243 -0.00892
Cl3 0.00226 -0.00091 -0.00046
Cl4 -0.00158 0.00158 0.00163
Cl5 0.00021 0.00112 0.00078
Cl6 0.00045 -0.00050 -0.00064
Cl7 -0.00076 0.00371 0.00037
Cl8 0.00057 -0.00200 0.00036
Cl9 -0.00084 -0.00088 -0.00043
Cl10 -0.00109 0.00037 0.00029
Cl11 -0.00036 0.00174 -0.00019
Cl12 -0.00047 -0.00026 0.00054
Cl13 -0.00043 0.00159 -0.00006
Cl14 0.00176 -0.00195 0.00088
Cl15 -0.01562 -0.10635 0.01447
Cl16 0.00065 -0.00085 0.00023
Cl17 0.00014 0.00182 0.00046
Cl18 0.00057 -0.00073 -0.00129
Cl19 0.00009 0.00049 0.00060
Cl20 0.00026 0.00845 -0.01042
Cl21 0.00028 -0.00098 -0.00017
Cl22 -0.00078 0.00065 -0.00051
Cl23 -0.00006 0.00074 0.00030
Cl24 0.00978 0.00020 0.00447
Cl25 0.00219 -0.00183 -0.00282
Cl26 -0.00025 0.00062 -0.00114
Cl27 0.00081 -0.00025 -0.00001
Cl28 0.00326 0.01220 0.00864
Cl29 -0.00035 0.00035 0.00017
Cl30 0.00166 -0.00043 -0.00095
Cl31 -0.00043 -0.00050 0.00047
Cl32 0.00039 -0.00020 -0.00043
Cl33 0.00149 0.00086 -0.00068
Cl34 -0.00112 0.00065 -0.00126
Cl35 -0.01915 0.00980 -0.00158
Cl36 0.01228 0.00801 0.00013
Cl37 -0.00004 0.00026 0.00170
Cl38 0.00013 -0.00039 -0.00054
Cl39 0.00061 0.00062 -0.00091
Cl40 0.00015 0.00145 0.00126
Cl41 -0.00097 0.00106 0.00044
Cl42 -0.00001 0.00017 -0.00150

Cl15 moved by -0.00371 -0.01453 -0.00003
Al1 0.00455 0.00047 0.00001
Al2 0.00024 -0.00062 -0.00192
Al3 0.00124 0.00109 0.00079
Al4 0.00236 0.00012 0.00259
Al5 0.00066 0.00077 -0.00685
Al6 -0.00053 0.00372 -0.00075
Al7 -0.00208 -0.04669 0.00761
Al8 0.00146 -0.01489 0.00109
Al9 0.00117 0.00223 0.00008
Al10 0.00214 -0.00092 0.00273
Bi1 0.00132 0.00182 -0.00392
Bi2 -0.00092 -0.00288 0.00176
Bi3 -0.00085 0.00309 -0.00009
Bi4 0.00017 -0.00394 0.00284
Cl1 -0.00018 -0.00150 0.00030
Cl2 -0.01284 -0.01302 0.00787
Cl3 0.00107 -0.00173 -0.00039
Cl4 -0.00141 -0.00063 -0.00101
Cl5 -0.00139 -0.00096 0.00061
Cl6 0.00050 -0.00124 -0.00124
Cl7 -0.00075 0.00325 0.00060
Cl8 -0.00078 -0.00142 -0.00135
Cl9 -0.00002 0.00008 -0.00030
Cl10 -0.00114 0.00036 0.00122
Cl11 -0.00085 0.00038 0.00033
Cl12 -0.00035 -0.00077 0.00000
Cl13 0.00020 -0.00140 0.00018
Cl14 0.00000 -0.00017 -0.00189
Cl15 0.01707 0.11052 -0.01642
Cl16 -0.00114 0.00106 0.00048
Cl17 -0.00191 0.00078 0.00187
Cl18 0.00112 -0.00078 0.00193
Cl19 0.00009 0.00040 0.00039
Cl20 -0.00048 -0.00861 0.00988
Cl21 0.00056 -0.00030 -0.00031
Cl22 -0.00138 0.00084 -0.00069
Cl23 -0.00061 0.00070 0.00039
Cl24 -0.00922 -0.00053 -0.00552
Cl25 -0.00200 0.00230 0.00300
Cl26 -0.00012 -0.00031 -0.00046
Cl27 -0.00019 -0.00094 -0.00074
Cl28 -0.00230 -0.01146 -0.00800
Cl29 0.00022 0.00131 0.00026
Cl30 0.00136 -0.00015 -0.00092
Cl31 -0.00128 0.00131 -0.00009
Cl32 0.00009 -0.00242 -0.00005
Cl33 0.00045 -0.00139 -0.00007
Cl34 0.00010 0.00023 -0.00025
Cl35 0.01950 -0.00777 0.00206
Cl36 -0.01138 -0.00888 -0.00121
Cl37 -0.00112 0.00111 -0.00033
Cl38 0.00020 -0.00104 0.00028
Cl39 -0.00060 -0.00206 0.00130
Cl40 -0.00047 0.00090 0.00087
Cl41 -0.00063 0.00144 0.00032
Cl42 0.00108 -0.00089 0.00115

Cl15 moved by 0.00014 0.00094 0.01497
Al1 -0.00190 0.00138 0.00139
Al2 0.00040 -0.00005 -0.00160
Al3 0.00104 0.00034 -0.00023
Al4 -0.00354 0.00013 -0.00042
Al5 -0.00036 0.00302 -0.00223
Al6 -0.00095 0.00352 0.00072
Al7 -0.00092 -0.00495 0.01050
Al8 0.00000 -0.00011 0.00952
Al9 0.00035 0.00058 0.00025
Al10 0.00165 0.00007 0.00173
Bi1 0.00073 0.00049 -0.00423
Bi2 -0.00110 -0.00148 -0.00007
Bi3 -0.00073 0.00156 0.00002
Bi4 0.00037 -0.00347 0.00244
Cl1 -0.00021 -0.00043 -0.00147
Cl2 -0.00228 -0.00374 -0.00051
Cl3 0.00207 -0.00088 -0.00060
Cl4 -0.00145 0.00083 0.00049
Cl5 -0.00025 0.00012 0.00059
Cl6 0.00041 -0.00095 -0.00105
Cl7 -0.00074 0.00327 0.00088
Cl8 0.00038 -0.00170 0.00021
Cl9 -0.00040 -0.00047 -0.00027
Cl10 -0.00090 0.00023 0.00129
Cl11 -0.00067 0.00088 0.00009
Cl12 -0.00050 -0.00063 0.00024
Cl13 0.00004 -0.00002 -0.00014
Cl14 0.00221 -0.00077 0.00081
Cl15 0.00161 0.00816 -0.04382
Cl16 -0.00030 -0.00005 -0.00062
Cl17 -0.00142 0.00073 0.00135
Cl18 0.00115 -0.00113 0.00121
Cl19 0.00010 0.00040 0.00071
Cl20 -0.00071 -0.01260 0.00988
Cl21 0.00049 -0.00078 -0.00013
Cl22 -0.00100 0.00080 -0.00019
Cl23 -0.00135 0.00086 0.00080
Cl24 0.01081 0.00165 0.00355
Cl25 -0.00890 -0.00005 0.00852
Cl26 -0.00020 0.00002 -0.00016
Cl27 0.00029 -0.00063 -0.00051
Cl28 0.00230 0.00868 0.00395
Cl29 0.00006 0.00083 0.00026
Cl30 0.00160 -0.00021 -0.00050
Cl31 -0.00063 0.00014 0.00031
Cl32 0.00028 -0.00132 -0.00053
Cl33 0.00054 -0.00094 -0.00012
Cl34 0.00009 0.00027 -0.00045
Cl35 0.00256 -0.00103 -0.00396
Cl36 0.00004 -0.00119 -0.00227
Cl37 -0.00040 0.00054 0.00104
Cl38 0.00019 -0.00087 0.00026
Cl39 -0.00016 -0.00080 0.00034
Cl40 -0.00024 0.00118 0.00102
Cl41 -0.00064 0.00130 0.00047
Cl42 0.00109 -0.00074 0.00127

Cl15 moved by -0.00014 -0.00094 -0.01497
Al1 0.00319 0.00095 -0.00088
Al2 0.00109 -0.00033 0.00032
Al3 0.00070 -0.00070 0.00049
Al4 0.00038 -0.00066 -0.00171
Al5 -0.00030 -0.00217 0.00038
Al6 -0.00019 -0.00429 0.00093
Al7 -0.00128 0.00496 -0.01089
Al8 -0.00155 0.00044 -0.00922
Al9 0.00078 0.00057 -0.00056
Al10 0.00195 -0.00021 0.00329
Bi1 -0.00022 -0.00063 -0.00326
Bi2 -0.00062 -0.00167 0.00198
Bi3 -0.00002 0.00145 -0.00093
Bi4 0.00200 -0.00389 0.00512
Cl1 -0.00030 0.00069 0.00026
Cl2 0.00303 0.00281 -0.00032
Cl3 0.00126 -0.00175 -0.00025
Cl4 -0.00153 0.00009 0.00011
Cl5 -0.00092 0.00004 0.00080
Cl6 0.00055 -0.00079 -0.00082
Cl7 -0.00076 0.00369 0.00010
Cl8 -0.00058 -0.00172 -0.00119
Cl9 -0.00046 -0.00033 -0.00047
Cl10 -0.00134 0.00050 0.00022
Cl11 -0.00054 0.00124 0.00005
Cl12 -0.00032 -0.00040 0.00030
Cl13 -0.00025 0.00020 0.00027
Cl14 -0.00050 -0.00137 -0.00184
Cl15 0.00045 -0.00919 0.04302
Cl16 -0.00019 0.00026 0.00133
Cl17 -0.00035 0.00190 0.00099
Cl18 0.00055 -0.00036 -0.00059
Cl19 0.00008 0.00050 0.00027
Cl20 0.00046 0.01220 -0.01035
Cl21 0.00035 -0.00049 -0.00034
Cl22 -0.00115 0.00069 -0.00100
Cl23 0.00064 0.00059 -0.00010
Cl24 -0.01007 -0.00192 -0.00455
Cl25 0.00942 0.00053 -0.00861
Cl26 -0.00017 0.00029 -0.00144
Cl27 0.00034 -0.00056 -0.00024
Cl28 -0.00131 -0.00778 -0.00311
Cl29 -0.00020 0.00083 0.00017
Cl30 0.00142 -0.00036 -0.00137
Cl31 -0.00108 0.00066 0.00007
Cl32 0.00020 -0.00128 0.00004
Cl33 0.00140 0.00040 -0.00062
Cl34 -0.00111 0.00060 -0.00106
Cl35 -0.00258 0.00316 0.00438
Cl36 0.00118 0.00053 0.00116
Cl37 -0.00076 0.00083 0.00034
Cl38 0.00013 -0.00056 -0.00052
Cl39 0.00016 -0.00064 0.00005
Cl40 -0.00009 0.00118 0.00111
Cl41 -0.00096 0.00121 0.00029
Cl42 -0.00002 0.00003 -0.00161

Cl16 moved by 0.01500 -0.00004 -0.00003
Al1 0.01533 -0.00358 -0.01266
Al2 0.00026 -0.00013 -0.00133
Al3 0.00005 0.00019 -0.00024
Al4 -0.00296 0.00058 -0.00035
Al5 0.00124 0.00227 -0.00480
Al6 -0.00071 -0.00068 0.00155
Al7 -0.00699 -0.00042 0.00009
Al8 0.04722 -0.00303 -0.00351
Al9 0.00065 0.00057 0.00077
Al10 0.00235 -0.00093 -0.00003
Bi1 0.00128 -0.00025 -0.00370
Bi2 -0.00149 -0.00181 0.00094
Bi3 -0.00318 -0.00462 -0.00019
Bi4 0.00195 -0.00373 0.00347
Cl1 0.00064 0.00083 -0.00119
Cl2 0.00752 -0.00859 0.00419
Cl3 0.00045 0.00242 0.00145
Cl4 -0.00036 0.00063 0.00052
Cl5 -0.00012 -0.00003 0.00060
Cl6 0.00004 -0.00083 -0.00105
Cl7 -0.00080 0.00353 0.00058
Cl8 -0.00097 -0.00147 -0.00001
Cl9 -0.00004 -0.00027 -0.00032
Cl10 -0.00113 0.00017 0.00127
Cl11 -0.00049 0.00097 0.00014
Cl12 0.00022 -0.00038 0.00078
Cl13 -0.00009 0.00051 -0.00044
Cl14 0.00158 -0.00140 -0.00137
Cl15 0.00291 -0.00004 -0.00054
Cl16 -0.11366 0.00786 0.01343
Cl17 -0.00237 0.00153 0.00097
Cl18 0.00138 -0.00087 0.00116
Cl19 0.00019 0.00024 0.00046
Cl20 0.00024 0.00013 -0.00092
Cl21 -0.00034 -0.00042 0.00004
Cl22 -0.00090 0.00082 -0.00015
Cl23 0.01399 0.00873 0.01102
Cl24 0.01415 -0.00788 -0.02304
Cl25 0.00595 0.00034 0.00950
Cl26 -0.00027 0.00025 -0.00067
Cl27 0.00047 -0.00161 -0.00088
Cl28 0.00175 0.00058 0.00065
Cl29 0.00045 0.00100 0.00032
Cl30 0.00151 -0.00024 -0.00069
Cl31 -0.00194 -0.00050 0.00575
Cl32 0.00047 -0.00010 -0.00120
Cl33 0.00131 -0.00020 -0.00046
Cl34 -0.00076 0.00054 -0.00079
Cl35 0.01333 0.01000 -0.00154
Cl36 0.00277 -0.00062 -0.00070
Cl37 -0.00040 0.00056 0.00074
Cl38 0.00031 -0.00093 0.00014
Cl39 -0.00070 -0.00119 0.00077
Cl40 -0.00047 0.00104 0.00073
Cl41 -0.00117 0.00080 0.00102
Cl42 0.00037 -0.00034 -0.00028

Cl16 moved by -0.01500 0.00004 0.00003
Al1 -0.01398 0.00589 0.01310
Al2 0.00123 -0.00025 0.00005
Al3 0.00170 -0.00055 0.00051
Al4 -0.00020 -0.00110 -0.00177
Al5 -0.00189 -0.00142 0.00297
Al6 -0.00043 -0.00010 0.00007
Al7 0.00489 0.00020 -0.00033
Al8 -0.05406 0.00350 0.00364
Al9 0.00048 0.00060 -0.00109
Al10 0.00125 0.00081 0.00511
Bi1 -0.00076 0.00011 -0.00379
Bi2 -0.00023 -0.00134 0.00100
Bi3 0.00248 0.00762 -0.00070
Bi4 0.00042 -0.00363 0.00409
Cl1 -0.00116 -0.00058 -0.00001
Cl2 -0.00690 0.00786 -0.00511
Cl3 0.00282 -0.00519 -0.00236
Cl4 -0.00263 0.00028 0.00006
Cl5 -0.00105 0.00018 0.00079
Cl6 0.00092 -0.00091 -0.00083
Cl7 -0.00070 0.00344 0.00039
Cl8 0.00077 -0.00195 -0.00099
Cl9 -0.00082 -0.00053 -0.00042
Cl10 -0.00111 0.00057 0.00023
Cl11 -0.00071 0.00116 0.00001
Cl12 -0.00104 -0.00065 -0.00024
Cl13 -0.00012 -0.00035 0.00058
Cl14 0.00021 -0.00074 0.00033
Cl15 -0.00112 -0.00088 -0.00035
Cl16 0.11904 -0.00791 -0.01288
Cl17 0.00061 0.00108 0.00139
Cl18 0.00031 -0.00064 -0.00050
Cl19 -0.00002 0.00066 0.00052
Cl20 -0.00047 -0.00024 0.00022
Cl21 0.00119 -0.00085 -0.00052
Cl22 -0.00127 0.00067 -0.00106
Cl23 -0.01440 -0.00716 -0.01005
Cl24 -0.01374 0.00773 0.02243
Cl25 -0.00574 0.00015 -0.00958
Cl26 -0.00009 0.00006 -0.00093
Cl27 0.00016 0.00043 0.00014
Cl28 -0.00076 0.00046 0.00021
Cl29 -0.00059 0.00066 0.00010
Cl30 0.00151 -0.00033 -0.00120
Cl31 0.00020 0.00134 -0.00552
Cl32 0.00001 -0.00251 0.00071
Cl33 0.00063 -0.00033 -0.00028
Cl34 -0.00026 0.00033 -0.00073
Cl35 -0.01341 -0.00828 0.00206
Cl36 -0.00153 -0.00009 -0.00040
Cl37 -0.00076 0.00081 0.00063
Cl38 0.00002 -0.00050 -0.00041
Cl39 0.00070 -0.00025 -0.00037
Cl40 0.00015 0.00131 0.00140
Cl41 -0.00043 0.00172 -0.00027
Cl42 0.00070 -0.00037 -0.00007

Cl16 moved by 0.00371 0.01453 0.00003
Al1 0.00374 0.01393 0.01412
Al2 0.00052 0.00008 -0.00111
Al3 0.00062 -0.00048 -0.00053
Al4 -0.00199 -0.00037 -0.00070
Al5 -0.00064 0.00297 -0.00027
Al6 -0.00058 -0.00104 0.00142
Al7 -0.00596 0.00058 0.00037
Al8 0.00502 0.00925 0.00176
Al9 0.00053 -0.00031 0.00066
Al10 0.00173 0.00122 0.00296
Bi1 0.00024 0.00006 -0.00383
Bi2 -0.00106 -0.00139 0.00052
Bi3 -0.00474 -0.00119 -0.00015
Bi4 0.00104 -0.00388 0.00335
Cl1 0.00053 0.00124 -0.00139
Cl2 -0.00500 0.00270 -0.00311
Cl3 0.00474 0.01331 0.00798
Cl4 -0.00040 0.00060 0.00068
Cl5 -0.00050 0.00035 0.00052
Cl6 0.00038 -0.00081 -0.00103
Cl7 -0.00076 0.00355 0.00061
Cl8 -0.00021 -0.00249 0.00029
Cl9 -0.00047 -0.00052 -0.00031
Cl10 -0.00098 0.00018 0.00115
Cl11 -0.00062 0.00129 0.00004
Cl12 -0.00015 -0.00035 0.00067
Cl13 -0.00009 0.00031 -0.00059
Cl14 0.00096 -0.00108 -0.00044
Cl15 0.00161 -0.00136 -0.00056
Cl16 -0.02152 -0.04884 -0.02281
Cl17 -0.00117 0.00220 -0.00179
Cl18 0.00104 -0.00103 0.00027
Cl19 0.00014 0.00035 0.00080
Cl20 0.00024 -0.00003 -0.00104
Cl21 0.00051 -0.00074 -0.00023
Cl22 -0.00121 0.00066 -0.00054
Cl23 0.00642 0.00255 0.00490
Cl24 -0.00357 -0.00413 -0.00016
Cl25 0.00414 -0.00160 0.00517
Cl26 -0.00020 0.00013 -0.00060
Cl27 -0.00050 0.00244 0.00122
Cl28 0.00141 0.00062 0.00082
Cl29 0.00009 0.00070 0.00033
Cl30 0.00159 -0.00033 -0.00070
Cl31 -0.00169 0.00025 -0.00628
Cl32 0.00039 -0.00066 -0.00084
Cl33 0.00112 0.00001 -0.00045
Cl34 -0.00063 0.00072 -0.00055
Cl35 0.01562 0.00874 -0.00189
Cl36 0.00079 -0.00022 -0.00081
Cl37 -0.00052 0.00066 0.00090
Cl38 0.00022 -0.00075 0.00011
Cl39 0.00012 -0.00072 0.00011
Cl40 -0.00016 0.00136 0.00099
Cl41 -0.00074 0.00154 0.00010
Cl42 0.00056 -0.00026 -0.00013

Cl16 moved by -0.00371 -0.01453 -0.00003
Al1 -0.00238 -0.01171 -0.01317
Al2 0.00097 -0.00046 -0.00017
Al3 0.00113 0.00012 0.00079
Al4 -0.00116 -0.00014 -0.00143
Al5 -0.00003 -0.00213 -0.00161
Al6 -0.00055 0.00025 0.00019
Al7 0.00388 -0.00080 -0.00061
Al8 -0.00618 -0.00897 -0.00155
Al9 0.00059 0.00149 -0.00098
Al10 0.00187 -0.00135 0.00208
Bi1 0.00029 -0.00018 -0.00366
Bi2 -0.00066 -0.00177 0.00142
Bi3 0.00395 0.00421 -0.00073
Bi4 0.00133 -0.00349 0.00419
Cl1 -0.00105 -0.00100 0.00019
Cl2 0.00569 -0.00360 0.00225
Cl3 -0.00137 -0.01554 -0.00857
Cl4 -0.00257 0.00031 -0.00009
Cl5 -0.00067 -0.00019 0.00087
Cl6 0.00057 -0.00094 -0.00085
Cl7 -0.00074 0.00341 0.00036
Cl8 0.00000 -0.00093 -0.00129
Cl9 -0.00039 -0.00028 -0.00043
Cl10 -0.00126 0.00055 0.00036
Cl11 -0.00059 0.00083 0.00011
Cl12 -0.00066 -0.00068 -0.00013
Cl13 -0.00012 -0.00014 0.00072
Cl14 0.00080 -0.00105 -0.00057
Cl15 0.00018 0.00045 -0.00033
Cl16 0.02110 0.04904 0.02313
Cl17 -0.00061 0.00041 0.00408
Cl18 0.00065 -0.00048 0.00038
Cl19 0.00004 0.00054 0.00018
Cl20 -0.00048 -0.00007 0.00034
Cl21 0.00033 -0.00053 -0.00025
Cl22 -0.00094 0.00083 -0.00066
Cl23 -0.00703 -0.00112 -0.00415
Cl24 0.00431 0.00375 -0.00109
Cl25 -0.00387 0.00215 -0.00511
Cl26 -0.00017 0.00018 -0.00100
Cl27 0.00116 -0.00373 -0.00204
Cl28 -0.00043 0.00041 0.00004
Cl29 -0.00023 0.00096 0.00010
Cl30 0.00144 -0.00024 -0.00118
Cl31 -0.00001 0.00059 0.00666
Cl32 0.00009 -0.00195 0.00035
Cl33 0.00082 -0.00054 -0.00029
Cl34 -0.00039 0.00015 -0.00096
Cl35 -0.01586 -0.00697 0.00242
Cl36 0.00039 -0.00046 -0.00030
Cl37 -0.00064 0.00070 0.00047
Cl38 0.00010 -0.00069 -0.00037
Cl39 -0.00012 -0.00073 0.00029
Cl40 -0.00017 0.00099 0.00114
Cl41 -0.00086 0.00097 0.00065
Cl42 0.00051 -0.00046 -0.00022

Cl16 moved by 0.00014 0.00094 0.01497
Al1 -0.00011 0.02006 0.05889
Al2 0.00007 0.00007 -0.00283
Al3 0.00089 -0.00049 -0.00093
Al4 -0.00053 -0.00027 -0.00095
Al5 -0.00097 0.00471 -0.00364
Al6 -0.00067 -0.00076 0.00131
Al7 -0.00242 -0.00011 0.00116
Al8 -0.01602 0.00348 0.01611
Al9 0.00027 -0.00116 0.00160
Al10 0.00143 -0.00145 -0.00279
Bi1 0.00114 0.00251 -0.00480
Bi2 -0.00172 -0.00167 -0.00156
Bi3 -0.00307 -0.00162 0.00092
Bi4 0.00224 -0.00232 0.00161
Cl1 -0.00003 0.00059 -0.00131
Cl2 0.00410 -0.00461 -0.00071
Cl3 0.00397 0.00816 0.00266
Cl4 -0.00108 0.00064 0.00050
Cl5 -0.00071 0.00041 0.00047
Cl6 0.00038 -0.00076 -0.00127
Cl7 -0.00079 0.00292 0.00145
Cl8 0.00013 -0.00144 0.00109
Cl9 -0.00038 -0.00043 -0.00009
Cl10 -0.00067 0.00013 0.00190
Cl11 -0.00064 0.00127 0.00005
Cl12 -0.00029 -0.00046 0.00050
Cl13 0.00007 0.00039 -0.00092
Cl14 0.00037 -0.00093 0.00073
Cl15 0.00134 -0.00076 -0.00141
Cl16 0.01181 -0.03095 -0.12750
Cl17 -0.00142 -0.00363 0.00662
Cl18 0.00150 -0.00117 0.00113
Cl19 0.00016 0.00050 0.00134
Cl20 0.00008 -0.00022 -0.00106
Cl21 -0.00026 -0.00128 0.00036
Cl22 -0.00019 0.00098 0.00082
Cl23 0.00848 0.00438 0.00458
Cl24 -0.02263 0.00604 0.01386
Cl25 0.01124 -0.00065 0.01238
Cl26 -0.00019 -0.00053 0.00044
Cl27 -0.00071 0.00274 0.00035
Cl28 0.00073 0.00049 0.00024
Cl29 0.00046 0.00085 0.00060
Cl30 0.00184 -0.00013 0.00004
Cl31 0.00118 -0.00493 0.01770
Cl32 0.00042 -0.00033 -0.00145
Cl33 0.00106 -0.00014 -0.00034
Cl34 -0.00061 0.00068 -0.00038
Cl35 0.00188 0.00150 -0.00158
Cl36 0.00050 -0.00057 -0.00098
Cl37 -0.00068 0.00058 0.00119
Cl38 0.00024 -0.00081 0.00058
Cl39 -0.00010 -0.00114 0.00040
Cl40 -0.00031 0.00155 0.00109
Cl41 -0.00118 0.00030 0.00181
Cl42 0.00038 -0.00023 0.00002

Cl16 moved by -0.00014 -0.00094 -0.01497
Al1 0.00194 -0.01561 -0.05321
Al2 0.00143 -0.00046 0.00155
Al3 0.00085 0.00013 0.00120
Al4 -0.00264 -0.00024 -0.00119
Al5 0.00032 -0.00388 0.00175
Al6 -0.00047 -0.00003 0.00034
Al7 0.00024 -0.00009 -0.00141
Al8 0.01486 -0.00323 -0.01592
Al9 0.00086 0.00234 -0.00192
Al10 0.00217 0.00129 0.00780
Bi1 -0.00063 -0.00268 -0.00271
Bi2 0.00000 -0.00149 0.00348
Bi3 0.00232 0.00464 -0.00182
Bi4 0.00015 -0.00503 0.00596
Cl1 -0.00048 -0.00032 0.00010
Cl2 -0.00330 0.00365 -0.00008
Cl3 -0.00063 -0.01071 -0.00352
Cl4 -0.00190 0.00027 0.00008
Cl5 -0.00045 -0.00026 0.00092
Cl6 0.00057 -0.00098 -0.00060
Cl7 -0.00071 0.00405 -0.00048
Cl8 -0.00034 -0.00197 -0.00209
Cl9 -0.00048 -0.00037 -0.00064
Cl10 -0.00157 0.00061 -0.00039
Cl11 -0.00056 0.00085 0.00009
Cl12 -0.00053 -0.00058 0.00004
Cl13 -0.00028 -0.00022 0.00106
Cl14 0.00141 -0.00120 -0.00175
Cl15 0.00046 -0.00017 0.00052
Cl16 -0.01254 0.02893 0.12292
Cl17 -0.00035 0.00642 -0.00448
Cl18 0.00019 -0.00033 -0.00047
Cl19 0.00001 0.00039 -0.00035
Cl20 -0.00031 0.00011 0.00034
Cl21 0.00109 0.00001 -0.00084
Cl22 -0.00196 0.00051 -0.00201
Cl23 -0.00905 -0.00292 -0.00383
Cl24 0.02274 -0.00622 -0.01473
Cl25 -0.01123 0.00114 -0.01251
Cl26 -0.00017 0.00085 -0.00205
Cl27 0.00136 -0.00401 -0.00111
Cl28 0.00027 0.00055 0.00064
Cl29 -0.00060 0.00081 -0.00017
Cl30 0.00118 -0.00044 -0.00191
Cl31 -0.00283 0.00553 -0.01688
Cl32 0.00006 -0.00229 0.00097
Cl33 0.00088 -0.00039 -0.00041
Cl34 -0.00042 0.00020 -0.00114
Cl35 -0.00157 0.00056 0.00203
Cl36 0.00069 -0.00011 -0.00012
Cl37 -0.00048 0.00079 0.00019
Cl38 0.00008 -0.00062 -0.00085
Cl39 0.00010 -0.00031 0.00001
Cl40 -0.00001 0.00080 0.00104
Cl41 -0.00043 0.00219 -0.00104
Cl42 0.00068 -0.00048 -0.00038

Cl17 moved by 0.01500 -0.00004 -0.00003
Al1 0.00146 0.00127 0.00078
Al2 -0.00586 -0.00050 -0.00125
Al3 0.00047 0.00052 -0.00046
Al4 -0.00231 0.00097 -0.00157
Al5 0.04533 -0.00425 0.00003
Al6 0.00004 -0.00022 0.00144
Al7 -0.00173 -0.00113 0.00042
Al8 0.00069 -0.00300 0.00512
Al9 -0.00157 -0.00035 -0.00093
Al10 0.00149 -0.00050 0.00333
Bi1 0.01087 -0.00833 -0.00234
Bi2 -0.00283 0.00023 0.00167
Bi3 -0.00075 0.00189 -0.00184
Bi4 0.00135 -0.00444 0.00832
Cl1 -0.00030 0.00019 -0.00080
Cl2 0.00916 -0.00058 -0.01058
Cl3 0.00146 -0.00159 -0.00041
Cl4 -0.00116 0.00030 0.00032
Cl5 0.00002 0.00015 0.00080
Cl6 0.00154 -0.00034 0.00108
Cl7 -0.00072 0.00364 -0.00164
Cl8 -0.00009 -0.00157 -0.00075
Cl9 0.00147 -0.00078 -0.00047
Cl10 0.01273 0.00158 0.01200
Cl11 -0.00079 0.00074 0.00016
Cl12 0.00019 -0.00058 0.00047
Cl13 0.00039 0.00039 0.00122
Cl14 0.00214 -0.00310 -0.00024
Cl15 0.00165 0.00040 -0.00104
Cl16 -0.00173 0.00021 -0.00019
Cl17 -0.09344 0.01032 -0.00106
Cl18 0.00271 -0.00105 0.00096
Cl19 0.00115 0.00030 0.00137
Cl20 -0.00010 0.00017 -0.00073
Cl21 0.00064 0.00044 -0.00074
Cl22 -0.00099 0.00079 -0.00082
Cl23 -0.00044 0.00053 0.00030
Cl24 -0.00043 0.00009 -0.00130
Cl25 0.01136 0.01346 -0.00617
Cl26 -0.00134 0.00923 -0.00632
Cl27 0.00076 -0.00045 -0.00026
Cl28 0.00116 0.00049 0.00052
Cl29 0.00118 0.00175 0.00015
Cl30 0.00188 -0.00070 -0.00157
Cl31 -0.00094 0.00057 -0.00014
Cl32 0.00054 -0.00129 0.00015
Cl33 0.00099 -0.00043 -0.00038
Cl34 -0.00114 0.00014 -0.00181
Cl35 0.00016 0.00174 -0.00050
Cl36 0.00096 -0.00028 -0.00038
Cl37 -0.00035 0.00005 0.00086
Cl38 0.00070 -0.00129 0.00049
Cl39 0.00359 -0.01751 0.00361
Cl40 -0.00074 0.00071 0.00147
Cl41 -0.00053 0.00140 0.00021
Cl42 0.00004 -0.00043 -0.00056

Cl17 moved by -0.01500 0.00004 0.00003
Al1 -0.00019 0.00105 -0.00028
Al2 0.00735 0.00012 -0.00004
Al3 0.00127 -0.00089 0.00073
Al4 -0.00083 -0.00148 -0.00057
Al5 -0.05192 0.00556 -0.00199
Al6 -0.00118 -0.00057 0.00019
Al7 -0.00037 0.00094 -0.00066
Al8 -0.00192 0.00325 -0.00481
Al9 0.00271 0.00150 0.00063
Al10 0.00212 0.00037 0.00168
Bi1 -0.01026 0.00802 -0.00509
Bi2 0.00111 -0.00336 0.00026
Bi3 0.00001 0.00113 0.00093
Bi4 0.00103 -0.00291 -0.00084
Cl1 -0.00022 0.00007 -0.00040
Cl2 -0.00857 -0.00030 0.00994
Cl3 0.00188 -0.00104 -0.00043
Cl4 -0.00183 0.00061 0.00027
Cl5 -0.00119 0.00001 0.00058
Cl6 -0.00060 -0.00140 -0.00299
Cl7 -0.00078 0.00333 0.00265
Cl8 -0.00011 -0.00185 -0.00023
Cl9 -0.00230 -0.00004 -0.00028
Cl10 -0.01515 -0.00088 -0.01076
Cl11 -0.00042 0.00139 -0.00001
Cl12 -0.00101 -0.00045 0.00007
Cl13 -0.00059 -0.00021 -0.00107
Cl14 -0.00034 0.00091 -0.00075
Cl15 0.00013 -0.00133 0.00015
Cl16 0.00125 0.00002 0.00086
Cl17 0.09813 -0.00787 0.00345
Cl18 -0.00101 -0.00046 -0.00031
Cl19 -0.00097 0.00059 -0.00040
Cl20 -0.00013 -0.00028 0.00003
Cl21 0.00020 -0.00173 0.00027
Cl22 -0.00117 0.00070 -0.00038
Cl23 -0.00024 0.00090 0.00040
Cl24 0.00100 -0.00039 0.00024
Cl25 -0.01127 -0.01324 0.00635
Cl26 0.00101 -0.00903 0.00479
Cl27 -0.00014 -0.00074 -0.00048
Cl28 -0.00017 0.00055 0.00036
Cl29 -0.00131 -0.00010 0.00028
Cl30 0.00114 0.00013 -0.00029
Cl31 -0.00077 0.00023 0.00053
Cl32 -0.00007 -0.00132 -0.00064
Cl33 0.00096 -0.00010 -0.00036
Cl34 0.00013 0.00074 0.00031
Cl35 -0.00001 0.00022 0.00097
Cl36 0.00022 -0.00039 -0.00073
Cl37 -0.00080 0.00131 0.00052
Cl38 -0.00037 -0.00014 -0.00075
Cl39 -0.00372 0.01630 -0.00325
Cl40 0.00035 0.00168 0.00064
Cl41 -0.00107 0.00111 0.00055
Cl42 0.00104 -0.00028 0.00021

Cl17 moved by 0.00371 0.01453 0.00003
Al1 0.00136 0.00217 0.00266
Al2 -0.00311 -0.00010 -0.00092
Al3 0.00081 0.00067 -0.00006
Al4 -0.00208 -0.00170 -0.00124
Al5 -0.00894 0.01406 -0.00197
Al6 0.00049 -0.00029 0.00187
Al7 -0.00186 -0.00155 0.00039
Al8 -0.00173 -0.00040 0.00617
Al9 -0.00192 0.00009 -0.00240
Al10 0.00057 -0.00139 0.00163
Bi1 0.00526 0.04627 -0.01584
Bi2 0.00046 -0.00292 0.00021
Bi3 -0.00031 0.00286 -0.00070
Bi4 0.00036 -0.00409 0.01327
Cl1 -0.00038 0.00039 -0.00090
Cl2 0.00221 -0.00246 -0.00295
Cl3 0.00135 -0.00199 -0.00057
Cl4 -0.00142 0.00025 0.00016
Cl5 -0.00025 0.00047 0.00098
Cl6 0.00247 -0.00041 0.00345
Cl7 -0.00092 0.00157 -0.00420
Cl8 0.00005 -0.00166 -0.00062
Cl9 -0.00033 -0.00018 -0.00036
Cl10 0.00700 -0.00047 0.00666
Cl11 -0.00092 0.00065 0.00010
Cl12 -0.00008 -0.00068 0.00018
Cl13 0.00025 -0.00062 0.00066
Cl14 0.00015 0.00030 -0.00046
Cl15 0.00169 0.00013 -0.00119
Cl16 -0.00040 0.00098 -0.00467
Cl17 -0.01597 -0.09247 0.02151
Cl18 0.00177 -0.00159 0.00049
Cl19 0.00067 0.00018 0.00128
Cl20 -0.00013 0.00039 -0.00094
Cl21 0.00149 0.00108 -0.00090
Cl22 -0.00117 0.00100 -0.00025
Cl23 -0.00068 0.00022 0.00018
Cl24 0.00037 -0.00029 -0.00133
Cl25 0.01658 0.01438 -0.00814
Cl26 -0.00274 0.01831 -0.01224
Cl27 0.00096 0.00003 -0.00031
Cl28 0.00076 0.00093 0.00064
Cl29 0.00002 0.00168 0.00016
Cl30 0.00126 0.00174 0.00230
Cl31 -0.00087 0.00076 -0.00078
Cl32 0.00067 -0.00158 0.00042
Cl33 0.00084 -0.00043 -0.00046
Cl34 -0.00151 -0.00021 -0.00284
Cl35 0.00059 0.00213 -0.00066
Cl36 0.00066 -0.00010 -0.00049
Cl37 -0.00062 0.00147 0.00073
Cl38 0.00054 -0.00164 0.00030
Cl39 -0.00828 0.00208 -0.00068
Cl40 0.00483 -0.00002 0.00345
Cl41 0.00016 0.00252 0.00022
Cl42 0.00000 -0.00053 -0.00098

Cl17 moved by -0.00371 -0.01453 -0.00003
Al1 -0.00007 0.00014 -0.00214
Al2 0.00453 -0.00029 -0.00037
Al3 0.00094 -0.00103 0.00032
Al4 -0.00107 0.00118 -0.00089
Al5 0.00797 -0.01324 0.00011
Al6 -0.00161 -0.00049 -0.00023
Al7 -0.00024 0.00133 -0.00063
Al8 0.00050 0.00054 -0.00584
Al9 0.00301 0.00108 0.00207
Al10 0.00302 0.00123 0.00340
Bi1 -0.00413 -0.04329 0.00740
Bi2 -0.00219 -0.00024 0.00169
Bi3 -0.00045 0.00018 -0.00019
Bi4 0.00202 -0.00324 -0.00557
Cl1 -0.00014 -0.00014 -0.00031
Cl2 -0.00134 0.00158 0.00197
Cl3 0.00198 -0.00065 -0.00028
Cl4 -0.00156 0.00065 0.00042
Cl5 -0.00092 -0.00031 0.00042
Cl6 -0.00149 -0.00131 -0.00527
Cl7 -0.00059 0.00534 0.00510
Cl8 -0.00025 -0.00175 -0.00038
Cl9 -0.00053 -0.00062 -0.00038
Cl10 -0.00911 0.00125 -0.00508
Cl11 -0.00029 0.00147 0.00005
Cl12 -0.00074 -0.00035 0.00036
Cl13 -0.00046 0.00078 -0.00052
Cl14 0.00163 -0.00242 -0.00053
Cl15 0.00010 -0.00103 0.00030
Cl16 -0.00008 -0.00076 0.00544
Cl17 0.01426 0.09200 -0.01819
Cl18 -0.00006 0.00008 0.00017
Cl19 -0.00048 0.00071 -0.00029
Cl20 -0.00010 -0.00049 0.00022
Cl21 -0.00064 -0.00234 0.00041
Cl22 -0.00097 0.00050 -0.00094
Cl23 0.00001 0.00122 0.00052
Cl24 0.00020 0.00000 0.00025
Cl25 -0.01673 -0.01416 0.00837
Cl26 0.00230 -0.01759 0.01043
Cl27 -0.00032 -0.00121 -0.00044
Cl28 0.00022 0.00012 0.00024
Cl29 -0.00014 0.00000 0.00026
Cl30 0.00178 -0.00235 -0.00425
Cl31 -0.00083 0.00004 0.00116
Cl32 -0.00018 -0.00104 -0.00090
Cl33 0.00110 -0.00010 -0.00028
Cl34 0.00046 0.00107 0.00129
Cl35 -0.00045 -0.00015 0.00113
Cl36 0.00052 -0.00058 -0.00061
Cl37 -0.00053 -0.00010 0.00065
Cl38 -0.00022 0.00020 -0.00055
Cl39 0.00815 -0.00358 0.00107
Cl40 -0.00509 0.00234 -0.00128
Cl41 -0.00175 0.00000 0.00054
Cl42 0.00106 -0.00018 0.00062

Cl17 moved by 0.00014 0.00094 0.01497
Al1 0.00012 0.00091 -0.00116
Al2 -0.00251 0.00026 0.00030
Al3 0.00067 0.00012 -0.00082
Al4 -0.00153 -0.00022 -0.00066
Al5 0.00485 0.00013 0.00934
Al6 -0.00073 -0.00024 0.00018
Al7 -0.00085 0.00045 -0.00036
Al8 -0.00049 0.00284 -0.00098
Al9 0.00084 0.00050 0.00026
Al10 0.00216 0.00010 0.00161
Bi1 -0.00018 -0.00930 0.00386
Bi2 -0.00115 -0.00157 0.00159
Bi3 -0.00070 0.00110 -0.00109
Bi4 0.00116 -0.00327 0.00237
Cl1 -0.00025 0.00008 -0.00041
Cl2 -0.00880 -0.00044 0.00680
Cl3 0.00191 -0.00129 -0.00042
Cl4 -0.00138 0.00052 0.00073
Cl5 -0.00059 0.00010 0.00059
Cl6 0.00013 -0.00076 -0.00372
Cl7 -0.00103 0.00118 0.00013
Cl8 -0.00011 -0.00180 -0.00013
Cl9 -0.00039 -0.00042 -0.00041
Cl10 0.01152 0.00112 0.00774
Cl11 -0.00059 0.00100 0.00019
Cl12 -0.00030 -0.00045 0.00061
Cl13 0.00002 0.00036 0.00031
Cl14 0.00105 -0.00128 -0.00075
Cl15 0.00061 -0.00108 -0.00027
Cl16 -0.00046 -0.00288 0.00587
Cl17 -0.00350 0.01665 -0.03227
Cl18 0.00095 -0.00086 -0.00078
Cl19 0.00064 0.00029 0.00141
Cl20 -0.00012 -0.00017 -0.00005
Cl21 0.00015 -0.00116 0.00004
Cl22 -0.00114 0.00071 -0.00057
Cl23 -0.00023 0.00079 0.00045
Cl24 0.00045 -0.00019 0.00000
Cl25 -0.00263 -0.00283 -0.00102
Cl26 0.00012 -0.00186 0.00102
Cl27 0.00032 -0.00062 -0.00042
Cl28 0.00039 0.00039 0.00028
Cl29 0.00049 0.00124 0.00008
Cl30 0.00139 0.00144 0.00111
Cl31 -0.00080 0.00026 0.00082
Cl32 0.00007 -0.00124 -0.00035
Cl33 0.00099 -0.00028 -0.00024
Cl34 -0.00035 0.00054 -0.00035
Cl35 -0.00004 0.00078 0.00032
Cl36 0.00052 -0.00039 -0.00059
Cl37 -0.00056 0.00072 0.00041
Cl38 0.00043 -0.00113 0.00012
Cl39 0.00072 -0.00131 -0.00216
Cl40 -0.00107 0.00140 0.00082
Cl41 -0.00091 0.00131 0.00054
Cl42 0.00072 -0.00030 0.00007

Cl17 moved by -0.00014 -0.00094 -0.01497
Al1 0.00115 0.00140 0.00165
Al2 0.00399 -0.00065 -0.00160
Al3 0.00107 -0.00049 0.00108
Al4 -0.00162 -0.00028 -0.00147
Al5 -0.00520 0.00066 -0.01110
Al6 -0.00041 -0.00055 0.00144
Al7 -0.00125 -0.00065 0.00012
Al8 -0.00073 -0.00260 0.00132
Al9 0.00027 0.00067 -0.00056
Al10 0.00145 -0.00024 0.00341
Bi1 0.00075 0.00891 -0.01116
Bi2 -0.00057 -0.00158 0.00034
Bi3 -0.00006 0.00193 0.00019
Bi4 0.00123 -0.00412 0.00514
Cl1 -0.00027 0.00018 -0.00080
Cl2 0.00935 -0.00045 -0.00755
Cl3 0.00143 -0.00135 -0.00043
Cl4 -0.00160 0.00039 -0.00015
Cl5 -0.00058 0.00006 0.00080
Cl6 0.00084 -0.00096 0.00184
Cl7 -0.00046 0.00587 0.00079
Cl8 -0.00010 -0.00162 -0.00086
Cl9 -0.00047 -0.00039 -0.00033
Cl10 -0.01401 -0.00040 -0.00636
Cl11 -0.00061 0.00112 -0.00005
Cl12 -0.00052 -0.00058 -0.00007
Cl13 -0.00022 -0.00019 -0.00018
Cl14 0.00071 -0.00086 -0.00025
Cl15 0.00118 0.00015 -0.00062
Cl16 -0.00004 0.00297 -0.00496
Cl17 0.00174 -0.01348 0.03428
Cl18 0.00076 -0.00064 0.00143
Cl19 -0.00047 0.00061 -0.00043
Cl20 -0.00011 0.00007 -0.00065
Cl21 0.00068 -0.00011 -0.00052
Cl22 -0.00102 0.00079 -0.00063
Cl23 -0.00044 0.00064 0.00025
Cl24 0.00012 -0.00011 -0.00107
Cl25 0.00297 0.00339 0.00104
Cl26 -0.00047 0.00209 -0.00257
Cl27 0.00031 -0.00057 -0.00032
Cl28 0.00060 0.00065 0.00059
Cl29 -0.00063 0.00041 0.00034
Cl30 0.00164 -0.00209 -0.00305
Cl31 -0.00090 0.00054 -0.00043
Cl32 0.00041 -0.00137 -0.00014
Cl33 0.00095 -0.00025 -0.00051
Cl34 -0.00067 0.00034 -0.00115
Cl35 0.00019 0.00119 0.00015
Cl36 0.00067 -0.00029 -0.00052
Cl37 -0.00059 0.00064 0.00097
Cl38 -0.00011 -0.00030 -0.00038
Cl39 -0.00068 -0.00022 0.00259
Cl40 0.00071 0.00096 0.00130
Cl41 -0.00069 0.00119 0.00022
Cl42 0.00035 -0.00042 -0.00042

Cl18 moved by 0.01500 -0.00004 -0.00003
Al1 0.00003 0.00113 -0.00041
Al2 0.01649 -0.00437 -0.01730
Al3 0.00135 -0.00062 -0.00154
Al4 -0.00121 -0.00111 -0.00001
Al5 0.06101 -0.00513 -0.00025
Al6 -0.00014 -0.00047 0.00048
Al7 -0.00024 -0.00009 -0.00024
Al8 0.00018 0.00114 -0.00324
Al9 -0.00010 0.00113 0.00044
Al10 0.00073 0.00014 0.00224
Bi1 -0.00714 -0.00129 -0.00302
Bi2 -0.00358 -0.00779 0.00121
Bi3 -0.00088 0.00129 -0.00036
Bi4 0.00113 -0.00384 0.00443
Cl1 -0.00038 0.00015 -0.00052
Cl2 0.00461 -0.00039 0.00778
Cl3 0.00213 -0.00114 -0.00031
Cl4 -0.00147 0.00051 0.00049
Cl5 -0.00051 -0.00005 0.00067
Cl6 0.00121 -0.00080 -0.00094
Cl7 -0.00060 0.00353 -0.00004
Cl8 0.00002 -0.00186 -0.00042
Cl9 0.01624 0.00620 0.01397
Cl10 0.01652 -0.00578 -0.02252
Cl11 -0.00104 0.00115 0.00034
Cl12 -0.00042 -0.00050 0.00058
Cl13 0.00068 -0.00044 -0.00118
Cl14 0.00137 0.00036 -0.00096
Cl15 0.00010 -0.00054 -0.00014
Cl16 0.00029 0.00017 0.00100
Cl17 0.00097 0.00178 0.00122
Cl18 -0.13439 0.00767 0.01025
Cl19 -0.00078 0.00061 0.00081
Cl20 -0.00024 -0.00004 -0.00022
Cl21 0.00054 -0.00071 -0.00016
Cl22 -0.00039 0.00099 0.00007
Cl23 -0.00001 0.00084 0.00041
Cl24 0.00045 -0.00033 0.00004
Cl25 0.00664 -0.00818 0.00565
Cl26 0.00018 0.00067 -0.00141
Cl27 0.00073 -0.00047 -0.00055
Cl28 -0.00001 0.00056 0.00028
Cl29 -0.00131 0.00367 0.00183
Cl30 0.00274 -0.00028 -0.00072
Cl31 -0.00067 0.00027 0.00048
Cl32 0.00034 -0.00142 -0.00023
Cl33 0.00069 -0.00043 -0.00006
Cl34 -0.00062 0.00039 -0.00085
Cl35 -0.00045 0.00061 0.00077
Cl36 0.00033 -0.00034 -0.00078
Cl37 -0.00073 0.00196 -0.00028
Cl38 -0.00086 -0.00119 0.00240
Cl39 0.01616 0.01220 -0.00067
Cl40 0.00451 -0.00046 0.00117
Cl41 -0.00053 0.00126 0.00040
Cl42 0.00034 -0.00033 -0.00012

Cl18 moved by -0.01500 0.00004 0.00003
Al1 0.00125 0.00119 0.00090
Al2 -0.01513 0.00397 0.01606
Al3 0.00039 0.00024 0.00174
Al4 -0.00195 0.00059 -0.00212
Al5 -0.05582 0.00555 -0.00081
Al6 -0.00099 -0.00031 0.00114
Al7 -0.00186 -0.00010 -0.00001
Al8 -0.00141 -0.00091 0.00355
Al9 0.00122 0.00003 -0.00076
Al10 0.00287 -0.00028 0.00278
Bi1 0.00766 0.00118 -0.00446
Bi2 0.00180 0.00466 0.00072
Bi3 0.00011 0.00174 -0.00056
Bi4 0.00126 -0.00353 0.00313
Cl1 -0.00014 0.00011 -0.00069
Cl2 -0.00382 -0.00050 -0.00855
Cl3 0.00121 -0.00149 -0.00054
Cl4 -0.00151 0.00040 0.00010
Cl5 -0.00066 0.00022 0.00072
Cl6 -0.00025 -0.00094 -0.00094
Cl7 -0.00090 0.00343 0.00101
Cl8 -0.00022 -0.00155 -0.00057
Cl9 -0.01737 -0.00709 -0.01509
Cl10 -0.01846 0.00637 0.02351
Cl11 -0.00017 0.00097 -0.00019
Cl12 -0.00039 -0.00053 -0.00003
Cl13 -0.00091 0.00062 0.00136
Cl14 0.00038 -0.00252 -0.00005
Cl15 0.00168 -0.00039 -0.00076
Cl16 -0.00077 0.00004 -0.00029
Cl17 -0.00275 0.00084 0.00111
Cl18 0.13006 -0.00882 -0.00987
Cl19 0.00096 0.00029 0.00019
Cl20 0.00001 -0.00007 -0.00049
Cl21 0.00030 -0.00057 -0.00032
Cl22 -0.00176 0.00050 -0.00126
Cl23 -0.00066 0.00060 0.00029
Cl24 0.00013 0.00003 -0.00111
Cl25 -0.00627 0.00853 -0.00551
Cl26 -0.00054 -0.00035 -0.00020
Cl27 -0.00010 -0.00072 -0.00020
Cl28 0.00100 0.00048 0.00060
Cl29 0.00123 -0.00188 -0.00134
Cl30 0.00030 -0.00029 -0.00115
Cl31 -0.00103 0.00053 -0.00009
Cl32 0.00014 -0.00120 -0.00026
Cl33 0.00125 -0.00010 -0.00067
Cl34 -0.00041 0.00048 -0.00066
Cl35 0.00060 0.00136 -0.00030
Cl36 0.00085 -0.00034 -0.00032
Cl37 -0.00042 -0.00059 0.00165
Cl38 0.00119 -0.00028 -0.00252
Cl39 -0.01589 -0.01334 0.00105
Cl40 -0.00490 0.00289 0.00096
Cl41 -0.00107 0.00125 0.00036
Cl42 0.00073 -0.00038 -0.00023

Cl18 moved by 0.00371 0.01453 0.00003
Al1 0.00045 0.00142 0.00006
Al2 0.00288 0.00965 0.00587
Al3 0.00101 0.00110 0.00128
Al4 -0.00153 -0.00097 -0.00048
Al5 0.00820 0.00738 0.00041
Al6 -0.00076 -0.00064 0.00062
Al7 -0.00117 -0.00009 -0.00012
Al8 -0.00097 0.00205 0.00152
Al9 0.00024 0.00021 -0.00058
Al10 0.00148 -0.00034 0.00202
Bi1 -0.00518 0.00003 -0.00270
Bi2 -0.00484 -0.00333 0.00168
Bi3 -0.00046 0.00170 -0.00070
Bi4 0.00124 -0.00452 0.00424
Cl1 -0.00023 0.00024 -0.00062
Cl2 0.00305 -0.00221 0.00338
Cl3 0.00177 -0.00144 -0.00033
Cl4 -0.00143 0.00041 0.00043
Cl5 -0.00052 0.00081 0.00088
Cl6 0.00076 -0.00078 -0.00087
Cl7 -0.00083 0.00353 -0.00030
Cl8 -0.00004 -0.00182 -0.00025
Cl9 0.00588 -0.00014 0.00463
Cl10 -0.00282 -0.00384 0.00020
Cl11 -0.00043 0.00105 -0.00003
Cl12 -0.00064 -0.00061 0.00021
Cl13 -0.00025 0.00006 0.00036
Cl14 0.00145 -0.00026 -0.00116
Cl15 0.00097 -0.00053 -0.00074
Cl16 -0.00022 -0.00012 0.00013
Cl17 -0.00072 0.00066 0.00112
Cl18 -0.02403 -0.04410 -0.01605
Cl19 -0.00004 -0.00037 0.00095
Cl20 -0.00009 0.00002 -0.00032
Cl21 0.00038 -0.00037 -0.00023
Cl22 -0.00072 0.00085 -0.00029
Cl23 -0.00039 0.00058 0.00038
Cl24 0.00044 -0.00031 -0.00025
Cl25 -0.00627 0.00502 -0.00383
Cl26 0.00004 0.00077 -0.00132
Cl27 0.00044 -0.00028 -0.00049
Cl28 0.00043 0.00048 0.00040
Cl29 0.00206 0.01290 0.00892
Cl30 0.00245 -0.00026 -0.00056
Cl31 -0.00081 0.00040 0.00035
Cl32 0.00028 -0.00130 -0.00012
Cl33 0.00108 0.00001 -0.00069
Cl34 -0.00055 0.00047 -0.00078
Cl35 0.00026 0.00108 0.00005
Cl36 0.00053 -0.00027 -0.00061
Cl37 -0.00058 0.00126 0.00014
Cl38 -0.00009 0.00018 -0.00673
Cl39 0.01858 0.01052 -0.00091
Cl40 0.00045 0.00275 0.00142
Cl41 -0.00070 0.00150 0.00036
Cl42 0.00050 -0.00022 0.00003

Cl18 moved by -0.00371 -0.01453 -0.00003
Al1 0.00083 0.00089 0.00044
Al2 -0.00148 -0.00988 -0.00708
Al3 0.00072 -0.00147 -0.00104
Al4 -0.00163 0.00045 -0.00165
Al5 -0.00902 -0.00662 -0.00216
Al6 -0.00037 -0.00015 0.00101
Al7 -0.00093 -0.00011 -0.00012
Al8 -0.00024 -0.00181 -0.00119
Al9 0.00087 0.00094 0.00026
Al10 0.00212 0.00020 0.00299
Bi1 0.00566 -0.00015 -0.00478
Bi2 0.00313 0.00017 0.00023
Bi3 -0.00030 0.00133 -0.00023
Bi4 0.00114 -0.00284 0.00332
Cl1 -0.00028 0.00001 -0.00059
Cl2 -0.00230 0.00128 -0.00425
Cl3 0.00157 -0.00119 -0.00051
Cl4 -0.00155 0.00050 0.00016
Cl5 -0.00065 -0.00062 0.00053
Cl6 0.00019 -0.00096 -0.00101
Cl7 -0.00068 0.00342 0.00126
Cl8 -0.00016 -0.00160 -0.00073
Cl9 -0.00676 -0.00063 -0.00541
Cl10 0.00039 0.00462 0.00148
Cl11 -0.00078 0.00107 0.00017
Cl12 -0.00017 -0.00042 0.00033
Cl13 0.00004 0.00011 -0.00022
Cl14 0.00029 -0.00190 0.00017
Cl15 0.00082 -0.00040 -0.00015
Cl16 -0.00026 0.00034 0.00058
Cl17 -0.00106 0.00195 0.00121
Cl18 0.02569 0.04254 0.01670
Cl19 0.00022 0.00127 0.00004
Cl20 -0.00014 -0.00013 -0.00039
Cl21 0.00046 -0.00090 -0.00025
Cl22 -0.00144 0.00065 -0.00090
Cl23 -0.00028 0.00086 0.00031
Cl24 0.00014 0.00001 -0.00082
Cl25 0.00665 -0.00455 0.00392
Cl26 -0.00040 -0.00046 -0.00028
Cl27 0.00019 -0.00091 -0.00026
Cl28 0.00056 0.00056 0.00048
Cl29 -0.00220 -0.01155 -0.00875
Cl30 0.00057 -0.00030 -0.00132
Cl31 -0.00090 0.00041 0.00003
Cl32 0.00020 -0.00131 -0.00036
Cl33 0.00086 -0.00054 -0.00005
Cl34 -0.00048 0.00040 -0.00073
Cl35 -0.00011 0.00089 0.00041
Cl36 0.00065 -0.00040 -0.00049
Cl37 -0.00057 0.00011 0.00124
Cl38 0.00041 -0.00161 0.00642
Cl39 -0.01811 -0.01169 0.00128
Cl40 -0.00078 -0.00037 0.00071
Cl41 -0.00090 0.00101 0.00040
Cl42 0.00056 -0.00050 -0.00038

Cl18 moved by 0.00014 0.00094 0.01497
Al1 -0.00021 0.00135 -0.00195
Al2 -0.00487 0.00861 0.04947
Al3 0.00014 -0.00087 -0.00504
Al4 -0.00170 -0.00126 0.00058
Al5 -0.01189 0.00249 0.01448
Al6 0.00005 0.00048 -0.00080
Al7 -0.00056 0.00151 -0.00095
Al8 -0.00131 0.00472 -0.00328
Al9 0.00133 0.00006 -0.00031
Al10 0.00166 -0.00035 0.00108
Bi1 -0.00164 -0.00005 -0.00147
Bi2 -0.00375 -0.00497 0.00379
Bi3 -0.00132 0.00107 -0.00333
Bi4 0.00131 -0.00410 0.00419
Cl1 -0.00037 -0.00003 0.00000
Cl2 0.01194 -0.00173 0.01363
Cl3 0.00228 -0.00122 0.00003
Cl4 -0.00103 0.00061 0.00130
Cl5 -0.00073 0.00112 0.00047
Cl6 0.00041 -0.00097 -0.00136
Cl7 -0.00078 0.00305 -0.00053
Cl8 0.00003 -0.00172 0.00040
Cl9 0.01295 0.00356 0.00736
Cl10 -0.02377 0.00520 0.01202
Cl11 -0.00113 0.00075 0.00073
Cl12 0.00057 -0.00017 0.00174
Cl13 -0.00141 0.00084 0.00247
Cl14 0.00081 -0.00115 -0.00169
Cl15 0.00051 -0.00205 0.00055
Cl16 0.00059 -0.00018 0.00114
Cl17 -0.00026 0.00127 0.00005
Cl18 0.00972 -0.02206 -0.11343
Cl19 0.00024 0.00048 0.00224
Cl20 -0.00023 -0.00045 0.00047
Cl21 0.00032 -0.00041 -0.00012
Cl22 -0.00081 0.00082 -0.00041
Cl23 -0.00029 0.00068 0.00060
Cl24 0.00083 -0.00044 0.00087
Cl25 0.00475 -0.00501 0.00052
Cl26 -0.00013 0.00073 -0.00155
Cl27 0.00032 -0.00041 -0.00052
Cl28 0.00024 0.00042 0.00018
Cl29 0.00215 0.01133 0.00515
Cl30 0.00193 -0.00002 -0.00057
Cl31 -0.00075 0.00028 0.00099
Cl32 0.00013 -0.00127 0.00018
Cl33 0.00069 -0.00088 0.00064
Cl34 -0.00061 0.00041 -0.00049
Cl35 -0.00004 0.00045 0.00055
Cl36 0.00047 -0.00021 -0.00048
Cl37 -0.00057 0.00172 -0.00084
Cl38 0.00056 -0.00527 0.01205
Cl39 0.00339 0.00110 -0.00232
Cl40 0.00022 0.00110 0.00076
Cl41 -0.00071 0.00139 0.00052
Cl42 0.00030 -0.00034 0.00022

Cl18 moved by -0.00014 -0.00094 -0.01497
Al1 0.00149 0.00097 0.00244
Al2 0.00640 -0.01030 -0.05634
Al3 0.00160 0.00052 0.00532
Al4 -0.00146 0.00074 -0.00271
Al5 0.01120 -0.00163 -0.01628
Al6 -0.00119 -0.00127 0.00243
Al7 -0.00155 -0.00170 0.00072
Al8 0.00009 -0.00444 0.00363
Al9 -0.00020 0.00111 0.00001
Al10 0.00194 0.00021 0.00394
Bi1 0.00224 -0.00008 -0.00604
Bi2 0.00203 0.00183 -0.00188
Bi3 0.00056 0.00196 0.00243
Bi4 0.00107 -0.00325 0.00334
Cl1 -0.00015 0.00029 -0.00121
Cl2 -0.01088 0.00083 -0.01419
Cl3 0.00106 -0.00142 -0.00087
Cl4 -0.00196 0.00030 -0.00072
Cl5 -0.00044 -0.00094 0.00092
Cl6 0.00054 -0.00078 -0.00052
Cl7 -0.00072 0.00391 0.00151
Cl8 -0.00023 -0.00170 -0.00139
Cl9 -0.01405 -0.00440 -0.00822
Cl10 0.02193 -0.00455 -0.01061
Cl11 -0.00007 0.00137 -0.00059
Cl12 -0.00139 -0.00087 -0.00120
Cl13 0.00115 -0.00064 -0.00230
Cl14 0.00096 -0.00097 0.00069
Cl15 0.00128 0.00109 -0.00141
Cl16 -0.00107 0.00039 -0.00044
Cl17 -0.00152 0.00135 0.00228
Cl18 -0.00831 0.02198 0.11982
Cl19 -0.00005 0.00042 -0.00125
Cl20 0.00000 0.00034 -0.00118
Cl21 0.00052 -0.00086 -0.00035
Cl22 -0.00134 0.00067 -0.00078
Cl23 -0.00038 0.00076 0.00009
Cl24 -0.00026 0.00014 -0.00194
Cl25 -0.00451 0.00557 -0.00054
Cl26 -0.00024 -0.00043 -0.00004
Cl27 0.00031 -0.00078 -0.00022
Cl28 0.00076 0.00062 0.00069
Cl29 -0.00229 -0.00985 -0.00477
Cl30 0.00109 -0.00055 -0.00130
Cl31 -0.00096 0.00053 -0.00060
Cl32 0.00034 -0.00135 -0.00067
Cl33 0.00125 0.00035 -0.00139
Cl34 -0.00041 0.00046 -0.00102
Cl35 0.00020 0.00152 -0.00008
Cl36 0.00071 -0.00046 -0.00063
Cl37 -0.00059 -0.00035 0.00222
Cl38 -0.00024 0.00400 -0.01258
Cl39 -0.00357 -0.00266 0.00272
Cl40 -0.00055 0.00124 0.00137
Cl41 -0.00089 0.00112 0.00024
Cl42 0.00077 -0.00037 -0.00057

Cl19 moved by 0.01500 -0.00004 -0.00003
Al1 0.00044 0.00116 0.00026
Al2 0.01003 -0.00100 -0.00342
Al3 0.01017 -0.00389 0.00110
Al4 -0.00143 -0.00035 -0.00078
Al5 0.00043 -0.00034 -0.00387
Al6 0.00016 -0.00341 0.00137
Al7 -0.00091 -0.00042 0.00009
Al8 -0.00061 -0.00001 -0.00015
Al9 0.00048 0.00076 -0.00031
Al10 0.00140 0.00006 0.00243
Bi1 -0.00059 -0.00030 -0.00362
Bi2 -0.00077 -0.00445 0.00134
Bi3 -0.00097 0.00053 -0.00312
Bi4 0.00045 -0.00341 0.00340
Cl1 -0.00026 0.00053 -0.00106
Cl2 0.00035 -0.00041 -0.00033
Cl3 0.00197 -0.00125 -0.00043
Cl4 -0.00291 -0.00025 0.00237
Cl5 -0.00066 0.00005 0.00067
Cl6 0.00063 -0.00087 -0.00088
Cl7 -0.00061 0.00329 0.00047
Cl8 -0.00026 -0.00173 -0.00049
Cl9 0.00753 -0.00068 -0.00949
Cl10 0.00305 0.00200 0.01106
Cl11 0.00440 0.01230 -0.00411
Cl12 0.00768 -0.00868 0.00396
Cl13 -0.00021 0.00005 0.00068
Cl14 0.00084 -0.00086 -0.00065
Cl15 0.00083 -0.00045 -0.00044
Cl16 -0.00013 0.00013 0.00043
Cl17 0.00018 0.00163 0.00169
Cl18 -0.00003 -0.00066 0.00047
Cl19 -0.03839 0.00703 0.00350
Cl20 -0.00013 0.00000 -0.00039
Cl21 0.00153 -0.00210 -0.00002
Cl22 -0.00046 0.00110 -0.00047
Cl23 -0.00024 0.00095 0.00026
Cl24 0.00054 -0.00027 -0.00093
Cl25 0.00012 0.00011 0.00052
Cl26 -0.00017 0.00023 -0.00074
Cl27 0.00034 -0.00062 -0.00037
Cl28 0.00036 0.00056 0.00030
Cl29 -0.00199 0.00124 -0.00010
Cl30 0.00168 -0.00027 -0.00089
Cl31 -0.00082 0.00041 0.00020
Cl32 0.00022 -0.00141 -0.00005
Cl33 0.00004 -0.00017 -0.00035
Cl34 0.00068 0.00100 -0.00069
Cl35 0.00007 0.00100 0.00026
Cl36 0.00046 -0.00030 -0.00066
Cl37 -0.00068 0.00118 0.00032
Cl38 -0.00425 -0.00075 -0.00031
Cl39 0.00018 -0.00025 0.00033
Cl40 0.00003 0.00111 0.00107
Cl41 -0.00050 0.00116 0.00038
Cl42 0.00068 -0.00006 0.00018

Cl19 moved by -0.01500 0.00004 0.00003
Al1 0.00083 0.00115 0.00024
Al2 -0.00848 0.00043 0.00181
Al3 -0.00833 0.00318 -0.00085
Al4 -0.00172 -0.00017 -0.00135
Al5 -0.00108 0.00118 0.00202
Al6 -0.00128 0.00262 0.00025
Al7 -0.00119 0.00022 -0.00032
Al8 -0.00061 0.00024 0.00047
Al9 0.00064 0.00041 0.00001
Al10 0.00219 -0.00021 0.00259
Bi1 0.00110 0.00016 -0.00387
Bi2 -0.00096 0.00130 0.00059
Bi3 0.00021 0.00250 0.00222
Bi4 0.00193 -0.00394 0.00414
Cl1 -0.00025 -0.00027 -0.00016
Cl2 0.00040 -0.00049 -0.00054
Cl3 0.00137 -0.00139 -0.00041
Cl4 -0.00006 0.00116 -0.00173
Cl5 -0.00051 0.00010 0.00072
Cl6 0.00033 -0.00088 -0.00100
Cl7 -0.00089 0.00367 0.00051
Cl8 0.00006 -0.00169 -0.00050
Cl9 -0.00854 -0.00007 0.00897
Cl10 -0.00522 -0.00124 -0.00937
Cl11 -0.00553 -0.00999 0.00418
Cl12 -0.00866 0.00786 -0.00347
Cl13 0.00000 0.00012 -0.00055
Cl14 0.00092 -0.00126 -0.00035
Cl15 0.00095 -0.00048 -0.00046
Cl16 -0.00034 0.00009 0.00028
Cl17 -0.00194 0.00099 0.00065
Cl18 0.00171 -0.00084 0.00018
Cl19 0.03854 -0.00584 -0.00233
Cl20 -0.00010 -0.00011 -0.00032
Cl21 -0.00065 0.00077 -0.00045
Cl22 -0.00171 0.00038 -0.00072
Cl23 -0.00044 0.00049 0.00044
Cl24 0.00005 -0.00004 -0.00016
Cl25 0.00016 0.00040 -0.00044
Cl26 -0.00019 0.00008 -0.00086
Cl27 0.00029 -0.00057 -0.00037
Cl28 0.00063 0.00048 0.00057
Cl29 0.00185 0.00048 0.00049
Cl30 0.00134 -0.00030 -0.00098
Cl31 -0.00089 0.00040 0.00018
Cl32 0.00025 -0.00121 -0.00044
Cl33 0.00189 -0.00037 -0.00039
Cl34 -0.00170 -0.00013 -0.00082
Cl35 0.00007 0.00097 0.00020
Cl36 0.00072 -0.00038 -0.00045
Cl37 -0.00048 0.00019 0.00106
Cl38 0.00457 -0.00090 -0.00008
Cl39 -0.00018 -0.00119 0.00007
Cl40 -0.00035 0.00124 0.00106
Cl41 -0.00109 0.00134 0.00038
Cl42 0.00038 -0.00065 -0.00053

Cl19 moved by 0.00371 0.01453 0.00003
Al1 0.00108 0.00180 -0.00016
Al2 0.00251 0.02097 0.02167
Al3 0.00022 0.05727 -0.00856
Al4 -0.00176 -0.00112 -0.00058
Al5 -0.00035 0.00112 -0.00070
Al6 -0.00069 -0.00492 0.00182
Al7 -0.00106 -0.00083 0.00024
Al8 -0.00077 0.00007 0.00001
Al9 0.00050 0.00007 0.00010
Al10 0.00167 -0.00055 0.00182
Bi1 0.00023 -0.00003 -0.00354
Bi2 -0.00609 -0.00354 0.00257
Bi3 0.00068 0.00318 0.00135
Bi4 0.00023 -0.00643 0.00270
Cl1 -0.00017 0.00096 -0.00132
Cl2 0.00041 -0.00072 -0.00044
Cl3 0.00136 -0.00191 -0.00033
Cl4 -0.00305 0.00068 -0.00560
Cl5 -0.00050 0.00033 0.00055
Cl6 0.00037 -0.00082 -0.00098
Cl7 -0.00075 0.00391 0.00055
Cl8 -0.00011 -0.00194 -0.00006
Cl9 0.00152 -0.00242 -0.00260
Cl10 0.00008 -0.00061 0.00265
Cl11 0.00813 0.01399 -0.00567
Cl12 -0.00714 0.00280 -0.00267
Cl13 -0.00007 0.00010 -0.00064
Cl14 0.00101 -0.00065 -0.00128
Cl15 0.00093 -0.00043 -0.00050
Cl16 -0.00041 0.00007 0.00043
Cl17 -0.00077 0.00116 0.00115
Cl18 0.00079 -0.00159 0.00044
Cl19 -0.00332 -0.12746 -0.00521
Cl20 -0.00008 0.00046 -0.00053
Cl21 -0.00104 0.00162 -0.00049
Cl22 0.00036 0.00124 -0.00064
Cl23 -0.00047 0.00016 0.00041
Cl24 0.00014 -0.00012 -0.00021
Cl25 0.00018 0.00005 -0.00017
Cl26 -0.00025 0.00054 -0.00052
Cl27 0.00041 -0.00030 -0.00050
Cl28 0.00049 0.00061 0.00009
Cl29 0.00293 0.01087 -0.01468
Cl30 0.00256 -0.00029 -0.00057
Cl31 -0.00089 0.00051 0.00054
Cl32 0.00026 -0.00131 -0.00048
Cl33 0.00109 0.00101 -0.00110
Cl34 0.00063 0.00154 -0.00029
Cl35 0.00015 0.00122 0.00017
Cl36 0.00056 -0.00023 -0.00080
Cl37 -0.00053 0.00157 0.00036
Cl38 -0.00144 0.02575 0.02030
Cl39 0.00013 -0.00108 0.00018
Cl40 -0.00026 0.00123 0.00106
Cl41 -0.00070 0.00233 0.00017
Cl42 0.00111 0.00012 0.00046

Cl19 moved by -0.00371 -0.01453 -0.00003
Al1 0.00019 0.00051 0.00066
Al2 -0.00115 -0.02155 -0.02272
Al3 0.00096 -0.05312 0.00713
Al4 -0.00139 0.00060 -0.00155
Al5 -0.00032 -0.00025 -0.00108
Al6 -0.00042 0.00414 -0.00020
Al7 -0.00104 0.00063 -0.00047
Al8 -0.00044 0.00016 0.00032
Al9 0.00062 0.00111 -0.00040
Al10 0.00193 0.00039 0.00319
Bi1 0.00030 -0.00008 -0.00396
Bi2 0.00438 0.00034 -0.00068
Bi3 -0.00145 -0.00017 -0.00224
Bi4 0.00216 -0.00090 0.00483
Cl1 -0.00035 -0.00070 0.00010
Cl2 0.00034 -0.00019 -0.00043
Cl3 0.00198 -0.00072 -0.00052
Cl4 0.00009 0.00021 0.00624
Cl5 -0.00067 -0.00017 0.00084
Cl6 0.00059 -0.00092 -0.00090
Cl7 -0.00076 0.00303 0.00043
Cl8 -0.00009 -0.00146 -0.00092
Cl9 -0.00227 0.00166 0.00178
Cl10 -0.00238 0.00131 -0.00126
Cl11 -0.00907 -0.01160 0.00567
Cl12 0.00628 -0.00384 0.00321
Cl13 -0.00014 0.00007 0.00077
Cl14 0.00075 -0.00147 0.00029
Cl15 0.00085 -0.00050 -0.00040
Cl16 -0.00006 0.00015 0.00028
Cl17 -0.00101 0.00145 0.00117
Cl18 0.00091 0.00008 0.00020
Cl19 0.00394 0.12330 0.00710
Cl20 -0.00015 -0.00058 -0.00018
Cl21 0.00192 -0.00293 0.00002
Cl22 -0.00255 0.00025 -0.00054
Cl23 -0.00020 0.00129 0.00029
Cl24 0.00044 -0.00018 -0.00086
Cl25 0.00011 0.00047 0.00023
Cl26 -0.00011 -0.00024 -0.00108
Cl27 0.00022 -0.00089 -0.00025
Cl28 0.00050 0.00043 0.00078
Cl29 -0.00304 -0.00925 0.01537
Cl30 0.00047 -0.00027 -0.00130
Cl31 -0.00081 0.00029 -0.00016
Cl32 0.00022 -0.00131 -0.00001
Cl33 0.00085 -0.00155 0.00036
Cl34 -0.00164 -0.00066 -0.00122
Cl35 0.00000 0.00074 0.00029
Cl36 0.00062 -0.00045 -0.00031
Cl37 -0.00062 -0.00020 0.00101
Cl38 0.00170 -0.02654 -0.02000
Cl39 -0.00013 -0.00038 0.00021
Cl40 -0.00006 0.00112 0.00107
Cl41 -0.00089 0.00016 0.00059
Cl42 -0.00004 -0.00084 -0.00081

Cl19 moved by 0.00014 0.00094 0.01497
Al1 0.00084 0.00018 0.00057
Al2 0.00005 0.01396 0.05288
Al3 0.00098 0.00665 0.01337
Al4 -0.00139 0.00052 -0.00319
Al5 -0.00042 -0.00028 -0.00611
Al6 -0.00055 0.00266 0.00108
Al7 -0.00122 0.00015 -0.00142
Al8 -0.00078 -0.00017 -0.00252
Al9 0.00035 0.00128 -0.00252
Al10 0.00205 -0.00020 0.00457
Bi1 -0.00040 -0.00139 -0.00419
Bi2 0.00320 0.00209 0.00181
Bi3 -0.00704 0.00157 -0.00335
Bi4 0.00124 -0.00346 0.00615
Cl1 -0.00029 -0.00038 0.00000
Cl2 0.00042 -0.00046 0.00083
Cl3 0.00290 -0.00061 -0.00032
Cl4 0.00485 -0.00888 0.02098
Cl5 -0.00073 -0.00037 0.00117
Cl6 0.00073 -0.00078 -0.00031
Cl7 -0.00073 0.00401 -0.00013
Cl8 -0.00013 -0.00129 -0.00123
Cl9 -0.01095 -0.00067 0.00793
Cl10 0.00584 0.00200 0.01212
Cl11 -0.00438 -0.00621 0.00118
Cl12 0.00362 -0.00424 -0.00006
Cl13 0.00018 -0.00023 0.00155
Cl14 0.00082 -0.00147 0.00012
Cl15 0.00083 -0.00034 -0.00023
Cl16 -0.00028 0.00043 0.00118
Cl17 0.00001 0.00188 0.00204
Cl18 0.00116 -0.00042 0.00204
Cl19 0.00286 -0.01538 -0.12229
Cl20 -0.00015 -0.00019 -0.00037
Cl21 0.00053 -0.00058 -0.00056
Cl22 -0.00131 0.00061 -0.00180
Cl23 0.00021 0.00108 0.00029
Cl24 -0.00033 0.00028 0.00086
Cl25 0.00016 -0.00001 0.00142
Cl26 -0.00007 0.00013 -0.00153
Cl27 0.00016 -0.00086 0.00009
Cl28 0.00064 0.00058 0.00125
Cl29 -0.00289 -0.01153 0.01261
Cl30 0.00051 -0.00052 -0.00208
Cl31 -0.00091 0.00066 -0.00029
Cl32 0.00036 -0.00199 0.00082
Cl33 0.00100 -0.00122 -0.00099
Cl34 -0.00133 -0.00043 -0.00151
Cl35 0.00006 0.00099 0.00059
Cl36 0.00068 -0.00035 0.00006
Cl37 -0.00067 -0.00011 0.00191
Cl38 -0.00036 0.02204 0.00431
Cl39 0.00044 -0.00013 0.00050
Cl40 0.00000 0.00127 0.00191
Cl41 -0.00091 0.00111 0.00013
Cl42 0.00050 -0.00097 -0.00130

Cl19 moved by -0.00014 -0.00094 -0.01497
Al1 0.00043 0.00214 -0.00008
Al2 0.00128 -0.01312 -0.04858
Al3 0.00074 -0.00677 -0.01315
Al4 -0.00176 -0.00104 0.00105
Al5 -0.00022 0.00113 0.00424
Al6 -0.00059 -0.00340 0.00054
Al7 -0.00088 -0.00034 0.00117
Al8 -0.00044 0.00041 0.00283
Al9 0.00077 -0.00011 0.00222
Al10 0.00155 0.00007 0.00045
Bi1 0.00091 0.00124 -0.00330
Bi2 -0.00491 -0.00523 0.00011
Bi3 0.00632 0.00145 0.00241
Bi4 0.00114 -0.00389 0.00141
Cl1 -0.00023 0.00063 -0.00120
Cl2 0.00033 -0.00045 -0.00169
Cl3 0.00043 -0.00202 -0.00053
Cl4 -0.00794 0.01012 -0.02095
Cl5 -0.00045 0.00053 0.00022
Cl6 0.00022 -0.00096 -0.00157
Cl7 -0.00077 0.00295 0.00110
Cl8 -0.00008 -0.00213 0.00024
Cl9 0.00987 -0.00009 -0.00854
Cl10 -0.00789 -0.00123 -0.01041
Cl11 0.00314 0.00826 -0.00098
Cl12 -0.00435 0.00315 0.00067
Cl13 -0.00040 0.00040 -0.00141
Cl14 0.00094 -0.00065 -0.00112
Cl15 0.00095 -0.00059 -0.00066
Cl16 -0.00020 -0.00022 -0.00047
Cl17 -0.00177 0.00075 0.00031
Cl18 0.00053 -0.00108 -0.00140
Cl19 -0.00248 0.01455 0.11772
Cl20 -0.00009 0.00008 -0.00034
Cl21 0.00030 -0.00069 0.00009
Cl22 -0.00084 0.00089 0.00060
Cl23 -0.00088 0.00036 0.00041
Cl24 0.00094 -0.00060 -0.00197
Cl25 0.00012 0.00051 -0.00134
Cl26 -0.00030 0.00018 -0.00008
Cl27 0.00047 -0.00033 -0.00083
Cl28 0.00035 0.00046 -0.00037
Cl29 0.00274 0.01291 -0.01190
Cl30 0.00251 -0.00006 0.00019
Cl31 -0.00080 0.00014 0.00067
Cl32 0.00011 -0.00063 -0.00130
Cl33 0.00094 0.00068 0.00026
Cl34 0.00030 0.00129 0.00000
Cl35 0.00009 0.00098 -0.00012
Cl36 0.00050 -0.00033 -0.00116
Cl37 -0.00048 0.00147 -0.00053
Cl38 0.00068 -0.02321 -0.00464
Cl39 -0.00044 -0.00131 -0.00011
Cl40 -0.00032 0.00109 0.00022
Cl41 -0.00069 0.00139 0.00063
Cl42 0.00056 0.00026 0.00094

Cl20 moved by 0.01500 -0.00004 -0.00003
Al1 0.00031 0.00116 -0.00001
Al2 0.00087 -0.00046 -0.00045
Al3 0.00158 -0.00303 0.00084
Al4 -0.00077 -0.00139 -0.00415
Al5 -0.00024 0.00006 -0.00076
Al6 0.00831 -0.00201 0.00120
Al7 0.00782 -0.00077 -0.00230
Al8 -0.00040 -0.00272 0.00038
Al9 -0.00001 0.00026 -0.00011
Al10 0.00151 -0.00012 0.00240
Bi1 0.00017 0.00012 -0.00390
Bi2 -0.00084 -0.00168 0.00050
Bi3 -0.00121 0.00163 -0.00071
Bi4 0.00095 -0.00476 0.00113
Cl1 -0.00441 -0.00079 -0.00094
Cl2 0.00033 -0.00039 -0.00040
Cl3 0.00191 -0.00132 -0.00039
Cl4 -0.00128 0.00078 0.00063
Cl5 -0.00049 0.00054 0.00078
Cl6 0.00067 -0.00086 -0.00093
Cl7 -0.00075 0.00336 0.00069
Cl8 -0.00008 -0.00170 -0.00046
Cl9 -0.00043 -0.00040 -0.00037
Cl10 -0.00123 0.00042 0.00063
Cl11 -0.00148 0.00119 0.00010
Cl12 0.00075 0.00008 0.00029
Cl13 -0.00004 0.00010 0.00013
Cl14 0.00086 -0.00140 0.00022
Cl15 -0.00072 0.00030 -0.00103
Cl16 0.00011 0.00039 0.00053
Cl17 -0.00086 0.00129 0.00116
Cl18 0.00072 -0.00069 0.00021
Cl19 0.00008 0.00049 0.00046
Cl20 -0.04063 0.00305 0.00298
Cl21 0.00081 -0.00032 -0.00007
Cl22 0.00006 0.00029 -0.00160
Cl23 0.00009 0.00044 0.00046
Cl24 0.00107 0.00070 -0.00053
Cl25 0.00011 0.00072 -0.00027
Cl26 -0.00026 0.00015 -0.00015
Cl27 0.00124 -0.00018 0.00011
Cl28 -0.00046 0.00059 0.00055
Cl29 -0.00013 0.00083 0.00020
Cl30 0.00165 -0.00028 -0.00092
Cl31 -0.00101 0.00041 0.00024
Cl32 0.00030 -0.00133 -0.00030
Cl33 0.00548 0.00977 -0.00388
Cl34 0.00753 -0.00800 0.00280
Cl35 0.00808 0.00155 -0.00942
Cl36 0.00662 0.00231 0.01172
Cl37 -0.00062 0.00073 0.00077
Cl38 0.00013 -0.00041 -0.00050
Cl39 -0.00004 -0.00073 0.00019
Cl40 -0.00002 0.00124 0.00113
Cl41 -0.00056 0.00132 0.00038
Cl42 -0.00118 -0.00058 0.00075

Cl20 moved by -0.01500 0.00004 0.00003
Al1 0.00097 0.00115 0.00051
Al2 0.00061 0.00007 -0.00084
Al3 0.00015 0.00266 -0.00057
Al4 -0.00240 0.00088 0.00202
Al5 -0.00042 0.00079 -0.00109
Al6 -0.00949 0.00158 0.00045
Al7 -0.00998 0.00076 0.00243
Al8 -0.00082 0.00295 -0.00008
Al9 0.00112 0.00091 -0.00020
Al10 0.00209 -0.00002 0.00263
Bi1 0.00035 -0.00026 -0.00360
Bi2 -0.00089 -0.00148 0.00140
Bi3 0.00046 0.00139 -0.00017
Bi4 0.00143 -0.00260 0.00643
Cl1 0.00388 0.00125 -0.00014
Cl2 0.00042 -0.00052 -0.00046
Cl3 0.00143 -0.00131 -0.00045
Cl4 -0.00171 0.00013 -0.00005
Cl5 -0.00068 -0.00039 0.00062
Cl6 0.00028 -0.00088 -0.00095
Cl7 -0.00075 0.00360 0.00028
Cl8 -0.00012 -0.00172 -0.00053
Cl9 -0.00043 -0.00040 -0.00037
Cl10 -0.00101 0.00032 0.00088
Cl11 0.00028 0.00094 0.00003
Cl12 -0.00157 -0.00111 0.00024
Cl13 -0.00017 0.00007 0.00000
Cl14 0.00090 -0.00072 -0.00122
Cl15 0.00250 -0.00127 0.00017
Cl16 -0.00059 -0.00017 0.00018
Cl17 -0.00090 0.00133 0.00118
Cl18 0.00097 -0.00081 0.00044
Cl19 0.00010 0.00041 0.00053
Cl20 0.04042 -0.00348 -0.00386
Cl21 0.00005 -0.00096 -0.00039
Cl22 -0.00225 0.00122 0.00045
Cl23 -0.00078 0.00102 0.00023
Cl24 -0.00048 -0.00098 -0.00055
Cl25 0.00018 -0.00021 0.00035
Cl26 -0.00011 0.00016 -0.00145
Cl27 -0.00062 -0.00101 -0.00086
Cl28 0.00145 0.00044 0.00033
Cl29 0.00000 0.00083 0.00023
Cl30 0.00137 -0.00029 -0.00096
Cl31 -0.00070 0.00039 0.00014
Cl32 0.00018 -0.00129 -0.00018
Cl33 -0.00362 -0.01048 0.00320
Cl34 -0.00840 0.00866 -0.00427
Cl35 -0.00777 0.00039 0.00967
Cl36 -0.00553 -0.00304 -0.01306
Cl37 -0.00053 0.00064 0.00061
Cl38 0.00019 -0.00102 0.00024
Cl39 0.00005 -0.00071 0.00021
Cl40 -0.00031 0.00111 0.00100
Cl41 -0.00104 0.00118 0.00038
Cl42 0.00225 -0.00013 -0.00117

Cl20 moved by 0.00371 0.01453 0.00003
Al1 -0.00013 0.00057 -0.00016
Al2 0.00074 -0.00091 -0.00020
Al3 0.00071 -0.00462 0.00127
Al4 -0.00164 0.00055 -0.00084
Al5 -0.00067 -0.00050 -0.00015
Al6 0.00114 0.05048 -0.00374
Al7 0.00036 0.02174 0.02298
Al8 -0.00497 -0.00113 0.00151
Al9 0.00047 0.00056 -0.00014
Al10 0.00221 0.00062 0.00218
Bi1 0.00024 -0.00073 -0.00331
Bi2 -0.00114 -0.00149 0.00045
Bi3 -0.00106 -0.00085 -0.00166
Bi4 0.00246 -0.00148 0.00565
Cl1 -0.00250 0.02439 0.01900
Cl2 0.00085 0.00046 -0.00099
Cl3 0.00187 -0.00018 -0.00057
Cl4 -0.00102 0.00095 0.00096
Cl5 -0.00032 -0.00032 0.00064
Cl6 0.00024 -0.00089 -0.00106
Cl7 -0.00076 0.00343 0.00020
Cl8 -0.00012 -0.00149 -0.00025
Cl9 -0.00039 -0.00022 -0.00044
Cl10 -0.00113 0.00048 0.00053
Cl11 -0.00041 0.00242 -0.00066
Cl12 0.00068 0.00057 0.00061
Cl13 -0.00014 0.00045 0.00033
Cl14 0.00090 -0.00133 -0.00038
Cl15 0.00412 0.00736 -0.01323
Cl16 0.00002 0.00015 0.00023
Cl17 -0.00066 0.00169 0.00103
Cl18 0.00083 -0.00067 -0.00009
Cl19 0.00014 0.00097 0.00032
Cl20 -0.00751 -0.11756 -0.01201
Cl21 0.00072 -0.00128 0.00003
Cl22 -0.00167 0.00068 -0.00005
Cl23 -0.00104 0.00187 0.00039
Cl24 0.00263 0.00079 -0.00064
Cl25 0.00061 0.00066 -0.00072
Cl26 -0.00021 0.00025 -0.00168
Cl27 0.00036 -0.00091 -0.00032
Cl28 0.00049 -0.00045 0.00063
Cl29 0.00000 0.00086 0.00014
Cl30 0.00145 -0.00032 -0.00074
Cl31 -0.00082 0.00018 0.00054
Cl32 0.00025 -0.00097 -0.00019
Cl33 0.00868 0.01129 -0.00512
Cl34 -0.00747 0.00418 -0.00373
Cl35 0.00267 -0.00116 -0.00235
Cl36 0.00240 -0.00151 0.00202
Cl37 -0.00054 0.00044 0.00062
Cl38 0.00021 0.00004 -0.00081
Cl39 0.00010 -0.00040 0.00007
Cl40 -0.00017 0.00119 0.00108
Cl41 -0.00118 0.00054 0.00054
Cl42 -0.00088 0.00055 -0.00772

Cl20 moved by -0.00371 -0.01453 -0.00003
Al1 0.00140 0.00176 0.00066
Al2 0.00075 0.00052 -0.00109
Al3 0.00102 0.00425 -0.00101
Al4 -0.00151 -0.00109 -0.00136
Al5 0.00001 0.00135 -0.00170
Al6 -0.00192 -0.05592 0.00689
Al7 -0.00235 -0.02173 -0.02338
Al8 0.00375 0.00142 -0.00118
Al9 0.00064 0.00060 -0.00017
Al10 0.00139 -0.00075 0.00284
Bi1 0.00027 0.00059 -0.00419
Bi2 -0.00059 -0.00166 0.00142
Bi3 0.00030 0.00386 0.00078
Bi4 -0.00006 -0.00585 0.00189
Cl1 0.00207 -0.02471 -0.02076
Cl2 -0.00011 -0.00137 0.00013
Cl3 0.00148 -0.00244 -0.00028
Cl4 -0.00197 -0.00004 -0.00037
Cl5 -0.00085 0.00050 0.00076
Cl6 0.00072 -0.00085 -0.00082
Cl7 -0.00075 0.00353 0.00078
Cl8 -0.00009 -0.00192 -0.00074
Cl9 -0.00047 -0.00058 -0.00030
Cl10 -0.00111 0.00025 0.00099
Cl11 -0.00079 -0.00028 0.00080
Cl12 -0.00152 -0.00161 -0.00007
Cl13 -0.00007 -0.00028 -0.00020
Cl14 0.00087 -0.00081 -0.00060
Cl15 -0.00234 -0.00825 0.01213
Cl16 -0.00050 0.00006 0.00047
Cl17 -0.00110 0.00093 0.00131
Cl18 0.00086 -0.00084 0.00074
Cl19 0.00004 -0.00006 0.00067
Cl20 0.00691 0.12256 0.01044
Cl21 0.00013 0.00000 -0.00050
Cl22 -0.00049 0.00081 -0.00114
Cl23 0.00035 -0.00042 0.00031
Cl24 -0.00198 -0.00106 -0.00046
Cl25 -0.00032 -0.00016 0.00080
Cl26 -0.00015 0.00006 0.00008
Cl27 0.00028 -0.00027 -0.00042
Cl28 0.00050 0.00149 0.00026
Cl29 -0.00014 0.00080 0.00029
Cl30 0.00158 -0.00024 -0.00113
Cl31 -0.00088 0.00062 -0.00016
Cl32 0.00023 -0.00164 -0.00030
Cl33 -0.00698 -0.01206 0.00449
Cl34 0.00650 -0.00331 0.00221
Cl35 -0.00263 0.00308 0.00291
Cl36 -0.00114 0.00088 -0.00301
Cl37 -0.00061 0.00093 0.00076
Cl38 0.00011 -0.00147 0.00056
Cl39 -0.00009 -0.00104 0.00033
Cl40 -0.00015 0.00116 0.00105
Cl41 -0.00042 0.00196 0.00022
Cl42 0.00193 -0.00125 0.00734

Cl20 moved by 0.00014 0.00094 0.01497
Al1 0.00094 0.00101 0.00215
Al2 0.00062 0.00007 -0.00196
Al3 0.00095 0.00236 0.00043
Al4 -0.00174 -0.00129 -0.00649
Al5 -0.00002 0.00137 -0.00276
Al6 -0.00065 0.00837 0.01404
Al7 -0.00245 0.01295 0.05357
Al8 0.00250 0.00351 0.00038
Al9 -0.00013 -0.00037 -0.00023
Al10 0.00174 -0.00096 0.00344
Bi1 -0.00010 0.00055 -0.00662
Bi2 -0.00119 -0.00178 -0.00274
Bi3 -0.00008 0.00190 0.00166
Bi4 -0.00548 -0.00338 0.00088
Cl1 -0.00082 0.02221 0.00444
Cl2 -0.00016 -0.00103 0.00012
Cl3 0.00143 -0.00144 -0.00072
Cl4 -0.00174 -0.00009 -0.00066
Cl5 -0.00011 0.00070 0.00093
Cl6 0.00062 -0.00048 -0.00012
Cl7 -0.00057 0.00270 0.00192
Cl8 -0.00016 -0.00141 -0.00118
Cl9 -0.00049 -0.00052 -0.00015
Cl10 -0.00104 0.00034 0.00140
Cl11 -0.00057 0.00021 -0.00064
Cl12 -0.00117 -0.00127 -0.00039
Cl13 0.00003 0.00011 -0.00046
Cl14 0.00093 -0.00159 0.00154
Cl15 -0.00180 -0.00959 0.00938
Cl16 -0.00080 -0.00045 -0.00031
Cl17 -0.00125 0.00084 0.00149
Cl18 0.00098 -0.00075 0.00112
Cl19 0.00006 0.00031 0.00047
Cl20 0.00273 -0.01914 -0.12393
Cl21 0.00163 -0.00034 -0.00007
Cl22 -0.00271 0.00157 0.00161
Cl23 -0.00021 0.00063 0.00023
Cl24 -0.00034 -0.00078 -0.00165
Cl25 -0.00016 -0.00037 0.00117
Cl26 0.00007 -0.00025 0.00075
Cl27 0.00114 0.00001 0.00035
Cl28 0.00089 0.00100 0.00212
Cl29 -0.00006 0.00102 0.00031
Cl30 0.00164 0.00002 -0.00018
Cl31 -0.00086 0.00071 -0.00073
Cl32 0.00042 -0.00097 -0.00086
Cl33 -0.00200 -0.00594 0.00025
Cl34 0.00357 -0.00329 -0.00123
Cl35 -0.00977 -0.00001 0.00849
Cl36 0.01025 0.00227 0.01277
Cl37 -0.00052 0.00063 0.00205
Cl38 0.00014 -0.00123 0.00035
Cl39 -0.00010 -0.00097 0.00048
Cl40 0.00010 0.00148 0.00166
Cl41 0.00054 0.00187 0.00025
Cl42 0.00532 -0.01107 0.02187

Cl20 moved by -0.00014 -0.00094 -0.01497
Al1 0.00033 0.00130 -0.00165
Al2 0.00087 -0.00046 0.00069
Al3 0.00080 -0.00277 -0.00016
Al4 -0.00142 0.00078 0.00437
Al5 -0.00064 -0.00052 0.00092
Al6 -0.00046 -0.00934 -0.01236
Al7 0.00059 -0.01434 -0.05976
Al8 -0.00373 -0.00329 -0.00007
Al9 0.00125 0.00155 -0.00008
Al10 0.00187 0.00082 0.00158
Bi1 0.00062 -0.00069 -0.00087
Bi2 -0.00054 -0.00138 0.00465
Bi3 -0.00068 0.00111 -0.00257
Bi4 0.00783 -0.00396 0.00672
Cl1 0.00031 -0.02222 -0.00560
Cl2 0.00091 0.00012 -0.00098
Cl3 0.00191 -0.00119 -0.00012
Cl4 -0.00124 0.00101 0.00125
Cl5 -0.00107 -0.00055 0.00046
Cl6 0.00033 -0.00126 -0.00175
Cl7 -0.00093 0.00425 -0.00095
Cl8 -0.00005 -0.00200 0.00019
Cl9 -0.00037 -0.00027 -0.00059
Cl10 -0.00121 0.00039 0.00011
Cl11 -0.00064 0.00192 0.00078
Cl12 0.00036 0.00025 0.00093
Cl13 -0.00024 0.00006 0.00060
Cl14 0.00084 -0.00053 -0.00254
Cl15 0.00362 0.00887 -0.01049
Cl16 0.00032 0.00067 0.00102
Cl17 -0.00052 0.00179 0.00084
Cl18 0.00071 -0.00076 -0.00047
Cl19 0.00012 0.00059 0.00051
Cl20 -0.00314 0.02073 0.12911
Cl21 -0.00077 -0.00094 -0.00039
Cl22 0.00050 -0.00006 -0.00277
Cl23 -0.00046 0.00082 0.00047
Cl24 0.00091 0.00048 0.00059
Cl25 0.00045 0.00088 -0.00110
Cl26 -0.00043 0.00056 -0.00237
Cl27 -0.00051 -0.00121 -0.00110
Cl28 0.00010 0.00003 -0.00123
Cl29 -0.00007 0.00064 0.00011
Cl30 0.00139 -0.00059 -0.00170
Cl31 -0.00084 0.00009 0.00111
Cl32 0.00006 -0.00165 0.00037
Cl33 0.00398 0.00550 -0.00105
Cl34 -0.00469 0.00422 -0.00036
Cl35 0.01012 0.00196 -0.00815
Cl36 -0.00933 -0.00299 -0.01411
Cl37 -0.00064 0.00074 -0.00067
Cl38 0.00018 -0.00019 -0.00063
Cl39 0.00010 -0.00048 -0.00009
Cl40 -0.00043 0.00087 0.00047
Cl41 -0.00213 0.00063 0.00051
Cl42 -0.00419 0.01000 -0.02166

Cl21 moved by 0.01500 -0.00004 -0.00003
Al1 0.00218 -0.00166 0.00400
Al2 0.00016 0.00055 -0.00033
Al3 0.00014 0.00059 -0.00032
Al4 -0.00182 0.00016 -0.00140
Al5 -0.00045 0.00006 -0.00038
Al6 -0.00254 -0.00171 -0.00086
Al7 -0.00130 0.00008 -0.00145
Al8 0.00011 0.00015 0.00031
Al9 0.00107 0.00076 0.00036
Al10 0.04596 -0.00334 0.00083
Bi1 0.00079 -0.00102 -0.00022
Bi2 -0.00897 -0.00180 -0.00054
Bi3 -0.00123 0.00019 -0.00005
Bi4 0.01159 -0.01744 0.00751
Cl1 -0.00002 0.00024 -0.00020
Cl2 0.00031 -0.00035 -0.00057
Cl3 0.00167 -0.00064 -0.00115
Cl4 -0.00112 0.00049 0.00054
Cl5 -0.00053 -0.00004 0.00070
Cl6 -0.00005 -0.00114 -0.00177
Cl7 -0.00043 0.00992 -0.00366
Cl8 0.00804 0.00994 -0.00664
Cl9 0.00022 -0.00016 -0.00037
Cl10 -0.00088 0.00039 0.00050
Cl11 -0.00014 0.00139 0.00021
Cl12 -0.00001 -0.00068 0.00029
Cl13 -0.00011 0.00020 -0.00017
Cl14 0.00108 -0.00121 -0.00003
Cl15 0.00090 -0.00061 -0.00036
Cl16 -0.00101 0.00040 -0.00034
Cl17 -0.00066 0.00236 0.00083
Cl18 0.00097 -0.00082 0.00023
Cl19 0.00117 -0.00134 0.00071
Cl20 0.00026 0.00015 0.00082
Cl21 -0.09633 0.00938 0.00165
Cl22 0.00064 0.00066 -0.00005
Cl23 0.00038 0.00149 0.00003
Cl24 -0.00087 -0.00014 -0.00029
Cl25 0.00014 0.00034 -0.00015
Cl26 -0.00018 0.00116 -0.00216
Cl27 0.00026 -0.00082 -0.00035
Cl28 0.00078 0.00042 0.00046
Cl29 0.00529 0.00035 -0.00183
Cl30 0.01816 0.00448 0.01318
Cl31 0.00843 -0.00031 -0.01321
Cl32 0.00018 -0.00112 -0.00057
Cl33 0.00167 -0.00011 -0.00024
Cl34 0.00011 0.00123 0.00070
Cl35 -0.00017 0.00074 0.00035
Cl36 0.00105 -0.00041 -0.00034
Cl37 -0.00058 0.00029 0.00106
Cl38 0.00029 -0.00091 -0.00027
Cl39 0.00012 -0.00052 0.00005
Cl40 -0.00064 0.00108 0.00088
Cl41 0.00536 -0.01381 0.00404
Cl42 0.00053 0.00246 0.00002

Cl21 moved by -0.01500 0.00004 0.00003
Al1 -0.00091 0.00396 -0.00350
Al2 0.00132 -0.00095 -0.00096
Al3 0.00160 -0.00096 0.00059
Al4 -0.00132 -0.00067 -0.00074
Al5 -0.00023 0.00078 -0.00146
Al6 0.00137 0.00094 0.00251
Al7 -0.00080 -0.00028 0.00123
Al8 -0.00133 0.00008 0.00000
Al9 0.00007 0.00041 -0.00066
Al10 -0.03715 0.00328 0.00392
Bi1 -0.00027 0.00090 -0.00718
Bi2 0.00724 -0.00135 0.00246
Bi3 0.00047 0.00283 -0.00083
Bi4 -0.00935 0.01032 -0.00003
Cl1 -0.00050 0.00001 -0.00100
Cl2 0.00044 -0.00056 -0.00029
Cl3 0.00167 -0.00199 0.00030
Cl4 -0.00186 0.00042 0.00004
Cl5 -0.00065 0.00019 0.00069
Cl6 0.00100 -0.00061 -0.00013
Cl7 -0.00108 -0.00277 0.00451
Cl8 -0.00813 -0.01313 0.00555
Cl9 -0.00109 -0.00063 -0.00036
Cl10 -0.00135 0.00034 0.00101
Cl11 -0.00106 0.00073 -0.00007
Cl12 -0.00082 -0.00035 0.00024
Cl13 -0.00010 -0.00004 0.00030
Cl14 0.00068 -0.00091 -0.00097
Cl15 0.00089 -0.00032 -0.00053
Cl16 0.00053 -0.00018 0.00104
Cl17 -0.00110 0.00028 0.00150
Cl18 0.00073 -0.00068 0.00043
Cl19 -0.00101 0.00229 0.00027
Cl20 -0.00050 -0.00027 -0.00155
Cl21 0.09159 -0.01110 -0.00189
Cl22 -0.00280 0.00083 -0.00115
Cl23 -0.00105 -0.00005 0.00067
Cl24 0.00144 -0.00017 -0.00076
Cl25 0.00015 0.00017 0.00022
Cl26 -0.00018 -0.00087 0.00053
Cl27 0.00037 -0.00037 -0.00039
Cl28 0.00021 0.00062 0.00041
Cl29 -0.00550 0.00135 0.00234
Cl30 -0.01490 -0.00494 -0.01475
Cl31 -0.01000 0.00107 0.01335
Cl32 0.00030 -0.00150 0.00008
Cl33 0.00026 -0.00042 -0.00050
Cl34 -0.00110 -0.00036 -0.00217
Cl35 0.00031 0.00123 0.00012
Cl36 0.00013 -0.00027 -0.00077
Cl37 -0.00058 0.00108 0.00032
Cl38 0.00003 -0.00052 0.00001
Cl39 -0.00011 -0.00092 0.00034
Cl40 0.00030 0.00127 0.00124
Cl41 -0.00676 0.01604 -0.00321
Cl42 0.00048 -0.00330 -0.00037

Cl21 moved by 0.00371 0.01453 0.00003
Al1 -0.00015 0.00096 0.00617
Al2 0.00135 -0.00184 -0.00133
Al3 0.00062 -0.00174 0.00017
Al4 -0.00161 0.00059 -0.00127
Al5 -0.00161 -0.00074 -0.00128
Al6 -0.00327 -0.00050 -0.00087
Al7 -0.00116 0.00080 -0.00032
Al8 0.00001 0.00103 0.00235
Al9 0.00177 0.00087 0.00097
Al10 -0.00599 0.01200 0.00113
Bi1 0.00023 0.00023 0.00651
Bi2 -0.00599 -0.00125 -0.00006
Bi3 -0.00166 -0.00084 0.00007
Bi4 0.00028 0.04766 -0.00631
Cl1 0.00015 -0.00018 -0.00013
Cl2 0.00043 -0.00002 -0.00136
Cl3 0.00204 -0.00002 -0.00156
Cl4 -0.00129 0.00068 0.00050
Cl5 -0.00069 -0.00013 0.00065
Cl6 -0.00060 -0.00177 -0.00317
Cl7 -0.00089 0.02350 -0.01236
Cl8 0.01515 0.01369 -0.01056
Cl9 -0.00067 0.00028 -0.00028
Cl10 -0.00070 0.00146 0.00236
Cl11 0.00015 0.00172 0.00003
Cl12 -0.00068 -0.00010 0.00053
Cl13 -0.00019 0.00045 -0.00037
Cl14 0.00096 -0.00139 0.00014
Cl15 0.00071 -0.00079 -0.00054
Cl16 -0.00022 0.00002 -0.00043
Cl17 0.00022 0.00300 0.00048
Cl18 0.00081 -0.00049 0.00051
Cl19 -0.00104 0.00264 0.00044
Cl20 0.00028 -0.00072 0.00027
Cl21 -0.01342 -0.09882 0.01748
Cl22 -0.00024 -0.00010 -0.00027
Cl23 0.00057 0.00126 -0.00031
Cl24 -0.00018 -0.00002 -0.00415
Cl25 0.00030 0.00039 -0.00013
Cl26 0.00030 -0.00113 -0.00513
Cl27 0.00002 -0.00105 -0.00038
Cl28 0.00071 0.00032 0.00034
Cl29 0.00150 0.00153 0.00009
Cl30 0.01399 0.00073 0.00881
Cl31 0.00039 -0.00221 -0.00248
Cl32 0.00003 -0.00091 -0.00077
Cl33 0.00119 -0.00005 -0.00019
Cl34 0.00161 0.00112 0.00364
Cl35 -0.00016 0.00033 0.00023
Cl36 0.00080 -0.00056 -0.00061
Cl37 -0.00063 -0.00007 0.00106
Cl38 0.00021 0.00000 -0.00004
Cl39 0.00101 0.00029 -0.00004
Cl40 -0.00084 0.00095 0.00038
Cl41 -0.00727 0.00010 0.00034
Cl42 0.00332 -0.00116 0.00106

Cl21 moved by -0.00371 -0.01453 -0.00003
Al1 0.00143 0.00146 -0.00569
Al2 0.00015 0.00148 0.00006
Al3 0.00112 0.00138 0.00009
Al4 -0.00153 -0.00112 -0.00086
Al5 0.00096 0.00161 -0.00058
Al6 0.00216 -0.00031 0.00251
Al7 -0.00094 -0.00101 0.00007
Al8 -0.00124 -0.00079 -0.00207
Al9 -0.00067 0.00029 -0.00129
Al10 0.01013 -0.01208 0.00389
Bi1 0.00028 -0.00039 -0.01417
Bi2 0.00431 -0.00191 0.00200
Bi3 0.00090 0.00388 -0.00095
Bi4 0.00191 -0.05878 0.01483
Cl1 -0.00067 0.00044 -0.00108
Cl2 0.00031 -0.00089 0.00051
Cl3 0.00129 -0.00262 0.00071
Cl4 -0.00170 0.00023 0.00009
Cl5 -0.00048 0.00029 0.00074
Cl6 0.00157 0.00005 0.00133
Cl7 -0.00061 -0.01697 0.01356
Cl8 -0.01493 -0.01677 0.00934
Cl9 -0.00019 -0.00109 -0.00046
Cl10 -0.00155 -0.00069 -0.00081
Cl11 -0.00137 0.00040 0.00011
Cl12 -0.00014 -0.00093 0.00001
Cl13 -0.00002 -0.00029 0.00050
Cl14 0.00081 -0.00074 -0.00114
Cl15 0.00107 -0.00013 -0.00034
Cl16 -0.00025 0.00019 0.00115
Cl17 -0.00199 -0.00040 0.00187
Cl18 0.00088 -0.00102 0.00015
Cl19 0.00118 -0.00173 0.00054
Cl20 -0.00052 0.00062 -0.00098
Cl21 0.01370 0.10124 -0.01899
Cl22 -0.00194 0.00159 -0.00093
Cl23 -0.00125 0.00016 0.00101
Cl24 0.00075 -0.00030 0.00307
Cl25 -0.00002 0.00011 0.00021
Cl26 -0.00067 0.00147 0.00360
Cl27 0.00061 -0.00014 -0.00036
Cl28 0.00028 0.00072 0.00054
Cl29 -0.00162 0.00012 0.00032
Cl30 -0.01101 -0.00138 -0.01070
Cl31 -0.00225 0.00299 0.00305
Cl32 0.00045 -0.00171 0.00029
Cl33 0.00075 -0.00047 -0.00056
Cl34 -0.00266 -0.00028 -0.00521
Cl35 0.00031 0.00164 0.00024
Cl36 0.00038 -0.00012 -0.00049
Cl37 -0.00053 0.00145 0.00031
Cl38 0.00011 -0.00143 -0.00023
Cl39 -0.00102 -0.00174 0.00044
Cl40 0.00052 0.00141 0.00176
Cl41 0.00572 0.00253 0.00040
Cl42 -0.00229 0.00043 -0.00143

Cl21 moved by 0.00014 0.00094 0.01497
Al1 0.00040 0.00397 -0.00135
Al2 0.00043 -0.00061 -0.00017
Al3 0.00086 -0.00017 0.00058
Al4 -0.00165 -0.00019 -0.00197
Al5 0.00006 0.00059 -0.00144
Al6 -0.00049 -0.00047 0.00111
Al7 -0.00107 -0.00033 -0.00044
Al8 -0.00113 -0.00015 -0.00111
Al9 0.00038 0.00065 -0.00093
Al10 0.00407 -0.00020 0.01122
Bi1 0.00010 0.00042 -0.00526
Bi2 -0.00401 -0.00096 0.00143
Bi3 0.00012 0.00229 -0.00065
Bi4 0.00193 -0.01191 0.01049
Cl1 -0.00039 0.00018 -0.00067
Cl2 0.00038 -0.00064 0.00017
Cl3 0.00157 -0.00156 -0.00026
Cl4 -0.00161 0.00043 0.00018
Cl5 -0.00061 0.00006 0.00087
Cl6 0.00071 -0.00076 -0.00046
Cl7 -0.00073 0.00142 0.00252
Cl8 -0.00387 -0.00628 -0.00014
Cl9 -0.00019 -0.00031 -0.00043
Cl10 -0.00115 0.00100 0.00118
Cl11 -0.00058 0.00104 0.00000
Cl12 -0.00048 -0.00059 0.00006
Cl13 -0.00011 -0.00001 0.00031
Cl14 0.00092 -0.00120 -0.00028
Cl15 0.00096 -0.00043 -0.00035
Cl16 0.00004 0.00004 0.00091
Cl17 -0.00132 0.00087 0.00144
Cl18 0.00093 -0.00075 0.00045
Cl19 0.00023 0.00029 0.00018
Cl20 0.00006 0.00013 -0.00018
Cl21 0.00185 0.01097 -0.03631
Cl22 -0.00152 0.00073 -0.00160
Cl23 -0.00081 0.00005 0.00047
Cl24 0.00076 -0.00176 0.00363
Cl25 0.00013 0.00018 0.00036
Cl26 -0.00014 -0.00275 -0.00095
Cl27 0.00031 -0.00063 -0.00023
Cl28 0.00053 0.00059 0.00074
Cl29 -0.00053 0.00183 0.00141
Cl30 0.01535 0.00324 0.00709
Cl31 -0.01229 0.00105 0.01121
Cl32 0.00025 -0.00146 0.00015
Cl33 0.00100 -0.00026 -0.00045
Cl34 -0.00090 0.00145 -0.00319
Cl35 0.00024 0.00107 0.00021
Cl36 0.00053 -0.00027 -0.00023
Cl37 -0.00064 0.00036 0.00112
Cl38 0.00018 -0.00068 -0.00037
Cl39 -0.00013 -0.00086 0.00032
Cl40 0.00001 0.00126 0.00130
Cl41 0.00093 0.00009 -0.00133
Cl42 0.00015 -0.00009 -0.00039

Cl21 moved by -0.00014 -0.00094 -0.01497
Al1 0.00088 -0.00166 0.00183
Al2 0.00106 0.00022 -0.00113
Al3 0.00089 -0.00022 -0.00031
Al4 -0.00150 -0.00033 -0.00016
Al5 -0.00072 0.00027 -0.00040
Al6 -0.00064 -0.00031 0.00052
Al7 -0.00103 0.00013 0.00020
Al8 -0.00009 0.00039 0.00143
Al9 0.00075 0.00052 0.00063
Al10 -0.00072 0.00011 -0.00623
Bi1 0.00041 -0.00052 -0.00218
Bi2 0.00229 -0.00218 0.00049
Bi3 -0.00088 0.00073 -0.00025
Bi4 0.00036 0.00489 -0.00314
Cl1 -0.00012 0.00007 -0.00054
Cl2 0.00037 -0.00027 -0.00104
Cl3 0.00177 -0.00108 -0.00059
Cl4 -0.00138 0.00048 0.00041
Cl5 -0.00056 0.00010 0.00052
Cl6 0.00024 -0.00099 -0.00143
Cl7 -0.00077 0.00565 -0.00162
Cl8 0.00365 0.00284 -0.00080
Cl9 -0.00068 -0.00049 -0.00031
Cl10 -0.00109 -0.00025 0.00035
Cl11 -0.00063 0.00109 0.00015
Cl12 -0.00035 -0.00044 0.00048
Cl13 -0.00011 0.00017 -0.00018
Cl14 0.00084 -0.00092 -0.00072
Cl15 0.00082 -0.00050 -0.00054
Cl16 -0.00052 0.00017 -0.00020
Cl17 -0.00045 0.00175 0.00089
Cl18 0.00077 -0.00076 0.00020
Cl19 -0.00004 0.00062 0.00081
Cl20 -0.00030 -0.00024 -0.00054
Cl21 -0.00108 -0.01278 0.03622
Cl22 -0.00065 0.00076 0.00041
Cl23 0.00013 0.00139 0.00023
Cl24 -0.00019 0.00155 -0.00486
Cl25 0.00016 0.00033 -0.00029
Cl26 -0.00023 0.00296 -0.00060
Cl27 0.00032 -0.00056 -0.00051
Cl28 0.00046 0.00045 0.00013
Cl29 0.00034 -0.00015 -0.00094
Cl30 -0.01208 -0.00374 -0.00886
Cl31 0.01087 -0.00029 -0.01102
Cl32 0.00023 -0.00116 -0.00064
Cl33 0.00094 -0.00026 -0.00029
Cl34 -0.00013 -0.00062 0.00167
Cl35 -0.00009 0.00090 0.00026
Cl36 0.00066 -0.00041 -0.00088
Cl37 -0.00051 0.00100 0.00026
Cl38 0.00014 -0.00074 0.00011
Cl39 0.00014 -0.00059 0.00007
Cl40 -0.00034 0.00109 0.00082
Cl41 -0.00256 0.00247 0.00206
Cl42 0.00093 -0.00065 0.00005

Cl22 moved by 0.01500 -0.00004 -0.00003
Al1 0.00130 0.00309 -0.00501
Al2 -0.00164 -0.00191 -0.00107
Al3 0.00101 -0.00126 0.00100
Al4 -0.00134 0.00295 -0.00306
Al5 -0.00119 0.00066 -0.00104
Al6 -0.00126 0.00074 0.00086
Al7 -0.00190 -0.00002 0.00003
Al8 -0.00155 -0.00007 -0.00087
Al9 0.00112 0.00097 -0.00065
Al10 0.04746 -0.00022 -0.00069
Bi1 0.00030 -0.00041 -0.00285
Bi2 0.00910 -0.00313 -0.01068
Bi3 0.00100 0.00181 -0.00072
Bi4 -0.00654 -0.00524 0.00385
Cl1 -0.00012 -0.00029 -0.00043
Cl2 0.00052 -0.00055 -0.00011
Cl3 0.00108 -0.00193 0.00038
Cl4 -0.00188 0.00047 0.00004
Cl5 -0.00089 -0.00023 0.00097
Cl6 0.00027 -0.00101 -0.00106
Cl7 -0.00066 0.00399 -0.00015
Cl8 0.00999 -0.01143 0.00551
Cl9 0.00048 0.00173 -0.00029
Cl10 -0.00041 0.00047 0.00078
Cl11 -0.00018 0.00106 -0.00008
Cl12 -0.00090 -0.00026 0.00018
Cl13 -0.00023 0.00011 0.00032
Cl14 0.00105 -0.00192 0.00836
Cl15 0.00146 -0.00030 -0.00039
Cl16 -0.00005 -0.00008 0.00125
Cl17 -0.00079 0.00118 0.00112
Cl18 0.00153 -0.00056 0.00057
Cl19 0.00072 0.00181 0.00018
Cl20 0.00105 -0.00097 -0.00195
Cl21 0.00214 -0.00020 -0.00071
Cl22 -0.09587 -0.00076 0.01235
Cl23 -0.00184 0.00025 0.00097
Cl24 0.00112 -0.00013 0.00050
Cl25 0.00030 0.00021 0.00016
Cl26 -0.00006 0.00032 -0.00149
Cl27 -0.00039 -0.00110 -0.00007
Cl28 0.00104 0.00038 0.00096
Cl29 -0.00066 0.00141 0.00121
Cl30 0.00672 -0.00403 -0.01747
Cl31 0.00782 0.00204 0.01109
Cl32 0.00014 -0.00135 0.00013
Cl33 0.00107 -0.00063 -0.00023
Cl34 0.00023 0.00045 -0.00056
Cl35 0.00073 0.00112 0.00021
Cl36 0.00084 -0.00079 0.00034
Cl37 -0.00022 -0.00085 0.00125
Cl38 0.00038 -0.00020 -0.00031
Cl39 0.00024 -0.00072 0.00019
Cl40 -0.00037 0.00113 0.00098
Cl41 0.01391 0.01578 -0.00384
Cl42 0.00483 -0.00161 0.00003

Cl22 moved by -0.01500 0.00004 0.00003
Al1 -0.00004 -0.00078 0.00553
Al2 0.00316 0.00151 -0.00023
Al3 0.00075 0.00087 -0.00074
Al4 -0.00181 -0.00354 0.00096
Al5 0.00053 0.00018 -0.00081
Al6 0.00013 -0.00153 0.00079
Al7 -0.00018 -0.00018 -0.00025
Al8 0.00033 0.00030 0.00119
Al9 -0.00001 0.00019 0.00034
Al10 -0.04967 -0.00010 0.00593
Bi1 0.00022 0.00028 -0.00466
Bi2 -0.01069 -0.00007 0.01241
Bi3 -0.00176 0.00122 -0.00016
Bi4 0.00892 -0.00212 0.00369
Cl1 -0.00040 0.00055 -0.00078
Cl2 0.00022 -0.00036 -0.00075
Cl3 0.00226 -0.00070 -0.00124
Cl4 -0.00111 0.00044 0.00054
Cl5 -0.00029 0.00040 0.00042
Cl6 0.00069 -0.00073 -0.00082
Cl7 -0.00084 0.00296 0.00113
Cl8 -0.01038 0.00825 -0.00660
Cl9 -0.00138 -0.00257 -0.00043
Cl10 -0.00182 0.00026 0.00073
Cl11 -0.00103 0.00107 0.00022
Cl12 0.00008 -0.00078 0.00035
Cl13 0.00003 0.00005 -0.00019
Cl14 0.00073 -0.00018 -0.00953
Cl15 0.00032 -0.00062 -0.00050
Cl16 -0.00042 0.00030 -0.00054
Cl17 -0.00097 0.00144 0.00122
Cl18 0.00016 -0.00095 0.00008
Cl19 -0.00052 -0.00088 0.00081
Cl20 -0.00125 0.00084 0.00118
Cl21 -0.00130 -0.00108 0.00024
Cl22 0.09993 0.00255 -0.01354
Cl23 0.00117 0.00118 -0.00026
Cl24 -0.00054 -0.00017 -0.00157
Cl25 -0.00001 0.00030 -0.00008
Cl26 -0.00031 -0.00001 -0.00010
Cl27 0.00103 -0.00008 -0.00068
Cl28 -0.00006 0.00066 -0.00009
Cl29 0.00052 0.00027 -0.00069
Cl30 -0.00386 0.00354 0.01587
Cl31 -0.00967 -0.00129 -0.01093
Cl32 0.00034 -0.00126 -0.00062
Cl33 0.00087 0.00011 -0.00051
Cl34 -0.00125 0.00043 -0.00096
Cl35 -0.00059 0.00085 0.00026
Cl36 0.00033 0.00013 -0.00146
Cl37 -0.00094 0.00227 0.00013
Cl38 -0.00007 -0.00123 0.00006
Cl39 -0.00024 -0.00073 0.00020
Cl40 0.00005 0.00123 0.00115
Cl41 -0.01567 -0.01355 0.00468
Cl42 -0.00372 0.00085 -0.00039

Cl22 moved by 0.00371 0.01453 0.00003
Al1 0.00046 0.00364 0.00057
Al2 -0.00054 -0.00114 -0.00037
Al3 0.00089 -0.00135 0.00062
Al4 -0.00161 0.00168 -0.00236
Al5 -0.00070 0.00036 -0.00105
Al6 -0.00068 -0.00053 -0.00017
Al7 -0.00150 0.00009 -0.00068
Al8 -0.00097 0.00026 -0.00017
Al9 0.00087 0.00085 -0.00041
Al10 0.01311 0.00887 0.00251
Bi1 0.00019 -0.00086 -0.00283
Bi2 0.00108 0.00382 0.00358
Bi3 -0.00052 0.00126 -0.00071
Bi4 -0.00503 -0.00389 0.00387
Cl1 -0.00018 -0.00001 -0.00031
Cl2 0.00043 -0.00046 -0.00030
Cl3 0.00177 -0.00122 -0.00052
Cl4 -0.00146 0.00061 0.00038
Cl5 -0.00072 -0.00008 0.00087
Cl6 0.00035 -0.00094 -0.00107
Cl7 -0.00072 0.00407 -0.00009
Cl8 -0.00652 0.00099 -0.00355
Cl9 0.00039 0.00012 0.00144
Cl10 -0.00091 0.00048 0.00073
Cl11 -0.00055 0.00146 -0.00002
Cl12 -0.00048 -0.00036 0.00040
Cl13 -0.00016 0.00016 0.00020
Cl14 0.00087 -0.00124 0.00462
Cl15 0.00105 -0.00052 -0.00037
Cl16 -0.00011 -0.00004 0.00081
Cl17 -0.00082 0.00152 0.00110
Cl18 0.00126 -0.00067 0.00046
Cl19 0.00060 0.00120 0.00025
Cl20 -0.00029 -0.00022 0.00005
Cl21 0.00077 -0.00134 -0.00032
Cl22 -0.02670 -0.02887 -0.00667
Cl23 -0.00086 0.00113 -0.00180
Cl24 0.00047 -0.00038 -0.00051
Cl25 0.00022 0.00023 0.00019
Cl26 -0.00016 0.00038 -0.00173
Cl27 -0.00002 -0.00096 -0.00018
Cl28 0.00079 0.00040 0.00073
Cl29 0.00032 0.00125 0.00015
Cl30 -0.00030 -0.00276 -0.00202
Cl31 0.00447 -0.00052 0.00607
Cl32 0.00017 -0.00129 0.00001
Cl33 0.00094 0.00107 -0.00006
Cl34 -0.00027 0.00059 -0.00035
Cl35 0.00024 0.00087 0.00031
Cl36 0.00081 -0.00059 -0.00001
Cl37 -0.00022 -0.00273 0.00156
Cl38 0.00022 -0.00032 -0.00037
Cl39 0.00017 -0.00059 0.00017
Cl40 -0.00029 0.00115 0.00096
Cl41 0.01783 0.01536 -0.00403
Cl42 0.00249 0.00000 0.00043

Cl22 moved by -0.00371 -0.01453 -0.00003
Al1 0.00081 -0.00132 -0.00009
Al2 0.00202 0.00076 -0.00092
Al3 0.00086 0.00097 -0.00036
Al4 -0.00154 -0.00225 0.00023
Al5 0.00003 0.00050 -0.00080
Al6 -0.00045 -0.00024 0.00181
Al7 -0.00060 -0.00029 0.00046
Al8 -0.00025 -0.00003 0.00048
Al9 0.00024 0.00031 0.00010
Al10 -0.00970 -0.00885 0.00246
Bi1 0.00033 0.00073 -0.00467
Bi2 -0.00272 -0.00706 -0.00192
Bi3 -0.00023 0.00177 -0.00018
Bi4 0.00746 -0.00349 0.00369
Cl1 -0.00033 0.00026 -0.00091
Cl2 0.00031 -0.00045 -0.00056
Cl3 0.00156 -0.00142 -0.00032
Cl4 -0.00152 0.00030 0.00020
Cl5 -0.00046 0.00024 0.00052
Cl6 0.00061 -0.00080 -0.00080
Cl7 -0.00078 0.00289 0.00106
Cl8 0.00628 -0.00443 0.00256
Cl9 -0.00124 -0.00090 -0.00209
Cl10 -0.00132 0.00026 0.00079
Cl11 -0.00065 0.00066 0.00016
Cl12 -0.00035 -0.00067 0.00014
Cl13 -0.00005 0.00000 -0.00007
Cl14 0.00089 -0.00087 -0.00570
Cl15 0.00073 -0.00040 -0.00052
Cl16 -0.00036 0.00026 -0.00010
Cl17 -0.00095 0.00110 0.00124
Cl18 0.00044 -0.00084 0.00020
Cl19 -0.00040 -0.00028 0.00074
Cl20 0.00005 0.00012 -0.00076
Cl21 0.00008 0.00008 -0.00016
Cl22 0.02509 0.03071 0.00576
Cl23 0.00017 0.00030 0.00248
Cl24 0.00011 0.00008 -0.00056
Cl25 0.00007 0.00027 -0.00011
Cl26 -0.00021 -0.00007 0.00014
Cl27 0.00065 -0.00022 -0.00056
Cl28 0.00019 0.00064 0.00014
Cl29 -0.00047 0.00041 0.00030
Cl30 0.00337 0.00216 0.00005
Cl31 -0.00620 0.00135 -0.00570
Cl32 0.00031 -0.00133 -0.00050
Cl33 0.00101 -0.00166 -0.00071
Cl34 -0.00075 0.00028 -0.00117
Cl35 -0.00010 0.00110 0.00016
Cl36 0.00037 -0.00008 -0.00111
Cl37 -0.00094 0.00409 -0.00016
Cl38 0.00010 -0.00111 0.00010
Cl39 -0.00016 -0.00086 0.00023
Cl40 -0.00004 0.00121 0.00118
Cl41 -0.01990 -0.01320 0.00493
Cl42 -0.00145 -0.00072 -0.00079

Cl22 moved by 0.00014 0.00094 0.01497
Al1 -0.00087 0.00474 -0.00436
Al2 -0.00155 -0.00158 0.00154
Al3 0.00066 -0.00131 0.00172
Al4 -0.00189 0.00748 -0.00521
Al5 -0.00050 0.00041 -0.00156
Al6 0.00033 -0.00099 0.00012
Al7 -0.00275 -0.00002 -0.00333
Al8 -0.00165 0.00027 -0.00201
Al9 0.00115 0.00192 -0.00193
Al10 -0.01892 0.00076 0.01834
Bi1 0.00029 -0.00100 -0.00286
Bi2 -0.00203 0.00819 0.05253
Bi3 0.00065 0.00447 -0.00200
Bi4 0.00028 -0.00440 0.00575
Cl1 -0.00016 0.00008 0.00032
Cl2 0.00044 -0.00053 0.00032
Cl3 0.00166 -0.00187 0.00000
Cl4 -0.00154 0.00067 0.00040
Cl5 -0.00087 -0.00052 0.00120
Cl6 0.00030 -0.00104 -0.00077
Cl7 -0.00079 0.00405 -0.00039
Cl8 0.00508 -0.00660 0.00021
Cl9 0.00203 0.00454 -0.00213
Cl10 -0.00112 0.00056 0.00042
Cl11 -0.00068 0.00125 -0.00003
Cl12 -0.00053 -0.00042 0.00000
Cl13 -0.00031 -0.00020 0.00102
Cl14 0.00049 -0.00337 0.01939
Cl15 0.00147 -0.00052 -0.00004
Cl16 0.00023 0.00004 0.00180
Cl17 -0.00110 0.00173 0.00117
Cl18 0.00154 -0.00060 0.00050
Cl19 0.00024 0.00041 -0.00072
Cl20 -0.00112 0.00075 0.00183
Cl21 0.00099 -0.00048 -0.00126
Cl22 0.01048 -0.01109 -0.10070
Cl23 -0.00002 -0.00347 0.00581
Cl24 0.00117 -0.00031 0.00068
Cl25 0.00026 0.00026 0.00070
Cl26 -0.00009 0.00028 -0.00183
Cl27 -0.00063 -0.00200 0.00036
Cl28 0.00159 0.00015 0.00171
Cl29 0.00343 0.00133 -0.00234
Cl30 -0.00784 0.00098 0.00339
Cl31 0.01120 0.00161 0.01148
Cl32 0.00001 -0.00197 0.00105
Cl33 0.00073 0.00095 -0.00057
Cl34 -0.00051 0.00041 -0.00103
Cl35 0.00044 0.00092 0.00074
Cl36 0.00152 -0.00130 0.00196
Cl37 -0.00029 -0.00378 0.00079
Cl38 0.00050 -0.00015 -0.00130
Cl39 0.00012 -0.00060 0.00023
Cl40 -0.00039 0.00099 0.00123
Cl41 -0.00165 0.00048 -0.00189
Cl42 0.00053 -0.00056 -0.00041

Cl22 moved by -0.00014 -0.00094 -0.01497
Al1 0.00216 -0.00244 0.00477
Al2 0.00301 0.00119 -0.00281
Al3 0.00109 0.00093 -0.00146
Al4 -0.00126 -0.00786 0.00305
Al5 -0.00016 0.00044 -0.00028
Al6 -0.00148 0.00021 0.00148
Al7 0.00063 -0.00017 0.00307
Al8 0.00042 -0.00004 0.00231
Al9 -0.00002 -0.00074 0.00162
Al10 0.02238 -0.00093 -0.01350
Bi1 0.00023 0.00085 -0.00460
Bi2 0.00079 -0.01067 -0.04717
Bi3 -0.00140 -0.00146 0.00107
Bi4 0.00199 -0.00298 0.00181
Cl1 -0.00035 0.00017 -0.00151
Cl2 0.00030 -0.00038 -0.00118
Cl3 0.00167 -0.00077 -0.00083
Cl4 -0.00144 0.00024 0.00019
Cl5 -0.00030 0.00067 0.00019
Cl6 0.00065 -0.00070 -0.00112
Cl7 -0.00072 0.00292 0.00135
Cl8 -0.00518 0.00311 -0.00108
Cl9 -0.00287 -0.00525 0.00136
Cl10 -0.00112 0.00018 0.00108
Cl11 -0.00052 0.00088 0.00018
Cl12 -0.00029 -0.00061 0.00055
Cl13 0.00010 0.00037 -0.00089
Cl14 0.00125 0.00122 -0.01994
Cl15 0.00032 -0.00040 -0.00085
Cl16 -0.00071 0.00018 -0.00108
Cl17 -0.00067 0.00089 0.00116
Cl18 0.00016 -0.00091 0.00015
Cl19 -0.00006 0.00049 0.00170
Cl20 0.00094 -0.00088 -0.00255
Cl21 -0.00013 -0.00079 0.00079
Cl22 -0.01281 0.01170 0.09624
Cl23 -0.00070 0.00505 -0.00532
Cl24 -0.00058 0.00002 -0.00172
Cl25 0.00003 0.00025 -0.00063
Cl26 -0.00027 0.00004 0.00021
Cl27 0.00125 0.00079 -0.00110
Cl28 -0.00058 0.00088 -0.00082
Cl29 -0.00352 0.00033 0.00273
Cl30 0.01066 -0.00152 -0.00521
Cl31 -0.01315 -0.00086 -0.01122
Cl32 0.00046 -0.00064 -0.00153
Cl33 0.00121 -0.00149 -0.00017
Cl34 -0.00051 0.00047 -0.00048
Cl35 -0.00029 0.00104 -0.00027
Cl36 -0.00032 0.00061 -0.00303
Cl37 -0.00086 0.00509 0.00057
Cl38 -0.00018 -0.00127 0.00103
Cl39 -0.00011 -0.00084 0.00016
Cl40 0.00006 0.00136 0.00090
Cl41 0.00024 0.00218 0.00258
Cl42 0.00057 -0.00015 0.00007

Cl23 moved by 0.01500 -0.00004 -0.00003
Al1 0.03974 -0.00237 -0.00153
Al2 0.00036 0.00014 -0.00142
Al3 -0.00136 -0.00098 -0.00166
Al4 -0.00180 -0.00080 -0.00026
Al5 -0.00069 0.00112 -0.00147
Al6 -0.00139 0.00040 0.00059
Al7 -0.00226 0.00133 -0.00008
Al8 -0.00729 0.00003 -0.00012
Al9 0.00112 -0.00066 0.00305
Al10 0.00349 -0.00262 0.00693
Bi1 0.00105 0.00044 -0.00294
Bi2 -0.00009 -0.00165 0.00137
Bi3 0.00832 -0.01050 0.00216
Bi4 0.00046 -0.00505 0.00434
Cl1 -0.00007 -0.00019 -0.00070
Cl2 0.00076 -0.00084 -0.00008
Cl3 0.00909 -0.01952 0.00177
Cl4 -0.00160 0.00300 0.00106
Cl5 -0.00019 0.00043 0.00027
Cl6 -0.00051 -0.00089 -0.00146
Cl7 -0.00081 0.00374 0.00006
Cl8 0.00744 -0.00242 -0.01168
Cl9 -0.00052 -0.00054 -0.00026
Cl10 -0.00081 0.00026 0.00084
Cl11 0.00018 0.00115 0.00023
Cl12 0.00086 -0.00021 0.00220
Cl13 -0.00017 0.00248 -0.00119
Cl14 0.00091 -0.00095 -0.00067
Cl15 0.00451 -0.00110 -0.00147
Cl16 0.01382 0.00335 0.00866
Cl17 -0.00098 0.00098 0.00129
Cl18 0.00117 -0.00089 0.00038
Cl19 0.00019 0.00029 0.00105
Cl20 0.00032 -0.00090 -0.00017
Cl21 0.00113 0.00012 -0.00076
Cl22 -0.00258 0.00061 -0.00025
Cl23 -0.08936 0.01180 0.00727
Cl24 0.00224 -0.00021 -0.00012
Cl25 0.00119 0.00007 0.00089
Cl26 -0.00016 0.00019 -0.00102
Cl27 0.00030 0.00004 -0.00116
Cl28 0.00077 0.00047 0.00039
Cl29 -0.00013 0.00063 0.00032
Cl30 0.00083 0.00004 -0.00173
Cl31 0.00788 0.01268 -0.00709
Cl32 0.00180 0.00486 -0.00473
Cl33 0.00157 0.00008 -0.00024
Cl34 -0.00018 0.00036 -0.00076
Cl35 0.00147 0.00124 0.00019
Cl36 0.00071 -0.00111 -0.00120
Cl37 -0.00055 0.00079 0.00044
Cl38 0.00046 -0.00072 0.00023
Cl39 -0.00009 -0.00093 0.00028
Cl40 -0.00059 0.00135 0.00031
Cl41 -0.00087 0.00190 -0.00041
Cl42 0.00090 -0.00033 0.00006

Cl23 moved by -0.01500 0.00004 0.00003
Al1 -0.04378 0.00475 0.00245
Al2 0.00114 -0.00053 0.00013
Al3 0.00314 0.00060 0.00189
Al4 -0.00133 0.00029 -0.00188
Al5 0.00003 -0.00028 -0.00037
Al6 0.00025 -0.00118 0.00104
Al7 0.00018 -0.00151 -0.00016
Al8 0.00608 0.00019 0.00042
Al9 0.00000 0.00182 -0.00344
Al10 0.00010 0.00249 -0.00192
Bi1 -0.00055 -0.00059 -0.00457
Bi2 -0.00163 -0.00150 0.00054
Bi3 -0.00892 0.01332 -0.00305
Bi4 0.00192 -0.00230 0.00321
Cl1 -0.00045 0.00045 -0.00051
Cl2 -0.00002 -0.00006 -0.00078
Cl3 -0.00596 0.01720 -0.00268
Cl4 -0.00134 -0.00197 -0.00045
Cl5 -0.00100 -0.00028 0.00112
Cl6 0.00148 -0.00084 -0.00041
Cl7 -0.00069 0.00321 0.00092
Cl8 -0.00774 -0.00095 0.01090
Cl9 -0.00035 -0.00025 -0.00048
Cl10 -0.00143 0.00047 0.00067
Cl11 -0.00138 0.00098 -0.00008
Cl12 -0.00172 -0.00082 -0.00171
Cl13 -0.00005 -0.00231 0.00132
Cl14 0.00085 -0.00117 -0.00033
Cl15 -0.00262 0.00014 0.00052
Cl16 -0.01455 -0.00323 -0.00819
Cl17 -0.00078 0.00164 0.00104
Cl18 0.00052 -0.00061 0.00028
Cl19 -0.00001 0.00061 -0.00006
Cl20 -0.00054 0.00077 -0.00053
Cl21 -0.00029 -0.00140 0.00029
Cl22 0.00043 0.00090 -0.00098
Cl23 0.09441 -0.01018 -0.00693
Cl24 -0.00166 -0.00009 -0.00095
Cl25 -0.00091 0.00044 -0.00083
Cl26 -0.00021 0.00012 -0.00058
Cl27 0.00033 -0.00124 0.00044
Cl28 0.00021 0.00056 0.00048
Cl29 -0.00001 0.00103 0.00011
Cl30 0.00220 -0.00061 -0.00014
Cl31 -0.00972 -0.01211 0.00759
Cl32 -0.00134 -0.00763 0.00436
Cl33 0.00036 -0.00061 -0.00050
Cl34 -0.00084 0.00051 -0.00075
Cl35 -0.00132 0.00072 0.00029
Cl36 0.00045 0.00046 0.00011
Cl37 -0.00061 0.00057 0.00094
Cl38 -0.00014 -0.00070 -0.00050
Cl39 0.00010 -0.00051 0.00012
Cl40 0.00027 0.00100 0.00182
Cl41 -0.00073 0.00060 0.00117
Cl42 0.00017 -0.00038 -0.00041

Cl23 moved by 0.00371 0.01453 0.00003
Al1 -0.00877 0.01386 0.00106
Al2 0.00060 0.00073 -0.00107
Al3 -0.00225 -0.00026 -0.00125
Al4 -0.00330 -0.00236 -0.00176
Al5 -0.00052 0.00154 -0.00137
Al6 -0.00097 -0.00157 0.00083
Al7 -0.00063 -0.00102 -0.00035
Al8 -0.00497 0.00059 0.00016
Al9 0.00034 0.00114 0.00830
Al10 0.00129 0.00010 0.00845
Bi1 0.00138 0.00089 -0.00183
Bi2 0.00006 -0.00096 0.00337
Bi3 -0.00240 0.05627 0.00109
Bi4 0.00007 -0.00594 0.00421
Cl1 -0.00024 0.00086 -0.00069
Cl2 0.00072 -0.00142 -0.00005
Cl3 -0.00668 -0.00090 -0.00066
Cl4 0.00072 -0.00046 0.00121
Cl5 0.00080 0.00124 -0.00002
Cl6 -0.00084 -0.00128 -0.00249
Cl7 -0.00084 0.00392 -0.00028
Cl8 0.00066 -0.00404 -0.00276
Cl9 -0.00065 -0.00104 -0.00018
Cl10 -0.00093 0.00016 0.00078
Cl11 -0.00031 0.00123 0.00021
Cl12 0.00270 -0.00083 0.00584
Cl13 0.00075 0.00131 -0.00374
Cl14 0.00108 -0.00069 -0.00133
Cl15 0.00108 -0.00042 -0.00056
Cl16 0.01102 0.00081 0.00593
Cl17 -0.00109 0.00077 0.00130
Cl18 0.00105 -0.00096 0.00031
Cl19 0.00034 -0.00022 0.00102
Cl20 -0.00028 0.00096 -0.00047
Cl21 0.00134 -0.00008 -0.00105
Cl22 -0.00190 0.00125 -0.00466
Cl23 -0.01252 -0.10603 0.00742
Cl24 0.00134 -0.00094 -0.00062
Cl25 0.00084 -0.00012 0.00121
Cl26 -0.00021 0.00033 -0.00106
Cl27 0.00130 0.00100 -0.00240
Cl28 0.00036 0.00080 0.00073
Cl29 -0.00030 0.00048 0.00032
Cl30 0.00140 -0.00025 -0.00152
Cl31 0.01413 0.01562 -0.01074
Cl32 0.00367 0.01605 -0.01358
Cl33 0.00181 0.00033 -0.00042
Cl34 -0.00071 0.00085 -0.00045
Cl35 0.00075 0.00177 0.00007
Cl36 -0.00008 0.00431 0.00313
Cl37 -0.00041 0.00106 0.00023
Cl38 0.00063 -0.00099 0.00049
Cl39 -0.00023 -0.00104 0.00027
Cl40 -0.00055 0.00129 0.00008
Cl41 -0.00045 0.00244 -0.00072
Cl42 0.00082 -0.00013 0.00008

Cl23 moved by -0.00371 -0.01453 -0.00003
Al1 0.00955 -0.01158 -0.00053
Al2 0.00089 -0.00110 -0.00021
Al3 0.00396 -0.00009 0.00150
Al4 0.00013 0.00181 -0.00035
Al5 -0.00014 -0.00068 -0.00048
Al6 -0.00016 0.00078 0.00080
Al7 -0.00148 0.00081 0.00009
Al8 0.00370 -0.00036 0.00013
Al9 0.00078 0.00007 -0.00848
Al10 0.00229 -0.00033 -0.00341
Bi1 -0.00085 -0.00101 -0.00564
Bi2 -0.00177 -0.00220 -0.00142
Bi3 0.00198 -0.04935 -0.00203
Bi4 0.00232 -0.00144 0.00334
Cl1 -0.00028 -0.00060 -0.00051
Cl2 0.00003 0.00050 -0.00080
Cl3 0.00994 -0.00186 -0.00019
Cl4 -0.00369 0.00137 -0.00062
Cl5 -0.00196 -0.00108 0.00139
Cl6 0.00178 -0.00047 0.00060
Cl7 -0.00067 0.00304 0.00124
Cl8 -0.00075 0.00063 0.00162
Cl9 -0.00022 0.00023 -0.00056
Cl10 -0.00131 0.00057 0.00072
Cl11 -0.00089 0.00089 -0.00006
Cl12 -0.00348 -0.00022 -0.00521
Cl13 -0.00094 -0.00111 0.00378
Cl14 0.00068 -0.00142 0.00032
Cl15 0.00070 -0.00050 -0.00033
Cl16 -0.01146 -0.00055 -0.00522
Cl17 -0.00068 0.00184 0.00104
Cl18 0.00065 -0.00055 0.00034
Cl19 -0.00016 0.00111 -0.00003
Cl20 0.00006 -0.00106 -0.00023
Cl21 -0.00049 -0.00118 0.00057
Cl22 -0.00025 0.00026 0.00347
Cl23 0.01217 0.10377 -0.00647
Cl24 -0.00075 0.00064 -0.00044
Cl25 -0.00055 0.00063 -0.00113
Cl26 -0.00016 -0.00002 -0.00054
Cl27 -0.00065 -0.00217 0.00163
Cl28 0.00063 0.00024 0.00014
Cl29 0.00016 0.00117 0.00010
Cl30 0.00162 -0.00031 -0.00037
Cl31 -0.01625 -0.01514 0.01135
Cl32 -0.00312 -0.01828 0.01281
Cl33 0.00014 -0.00086 -0.00032
Cl34 -0.00032 0.00003 -0.00106
Cl35 -0.00059 0.00021 0.00040
Cl36 0.00132 -0.00514 -0.00435
Cl37 -0.00075 0.00031 0.00114
Cl38 -0.00030 -0.00044 -0.00075
Cl39 0.00023 -0.00041 0.00012
Cl40 0.00022 0.00107 0.00204
Cl41 -0.00115 0.00008 0.00148
Cl42 0.00025 -0.00058 -0.00043

Cl23 moved by 0.00014 0.00094 0.01497
Al1 -0.00275 0.00253 0.01021
Al2 0.00066 -0.00037 -0.00093
Al3 0.00095 -0.00028 0.00015
Al4 -0.00167 -0.00011 -0.00157
Al5 -0.00043 0.00082 -0.00171
Al6 -0.00057 -0.00068 0.00132
Al7 -0.00132 -0.00016 -0.00005
Al8 -0.00334 0.00070 0.00101
Al9 0.00025 0.00208 0.00073
Al10 0.00151 0.00260 0.00168
Bi1 0.00008 0.00018 -0.00444
Bi2 -0.00156 -0.00185 -0.00060
Bi3 0.00002 0.00484 0.00494
Bi4 0.00146 -0.00315 0.00349
Cl1 -0.00023 0.00024 -0.00078
Cl2 0.00055 -0.00077 -0.00027
Cl3 0.00382 -0.00401 -0.00256
Cl4 -0.00141 0.00041 0.00026
Cl5 -0.00067 -0.00013 0.00077
Cl6 0.00057 -0.00092 -0.00087
Cl7 -0.00074 0.00337 0.00084
Cl8 -0.00998 -0.00124 0.00872
Cl9 -0.00028 -0.00027 -0.00035
Cl10 -0.00111 0.00039 0.00104
Cl11 -0.00058 0.00109 0.00000
Cl12 -0.00089 -0.00060 -0.00126
Cl13 -0.00024 -0.00506 -0.00005
Cl14 0.00091 -0.00113 -0.00002
Cl15 -0.00003 -0.00027 0.00000
Cl16 0.01083 0.00208 0.00462
Cl17 -0.00094 0.00111 0.00128
Cl18 0.00092 -0.00075 0.00058
Cl19 0.00001 0.00049 0.00046
Cl20 -0.00001 0.00002 -0.00048
Cl21 0.00016 -0.00121 -0.00013
Cl22 -0.00050 -0.00165 0.00494
Cl23 0.00647 -0.00036 -0.03038
Cl24 0.00029 -0.00042 -0.00147
Cl25 0.00059 0.00008 0.00092
Cl26 -0.00018 0.00002 -0.00057
Cl27 0.00034 -0.00052 -0.00055
Cl28 0.00053 0.00050 0.00053
Cl29 0.00012 0.00088 0.00023
Cl30 0.00180 -0.00043 -0.00049
Cl31 -0.00421 -0.00384 0.00000
Cl32 0.00065 0.00062 -0.00156
Cl33 0.00103 -0.00021 -0.00043
Cl34 -0.00065 0.00044 -0.00088
Cl35 0.00061 0.00143 0.00008
Cl36 0.00011 0.00238 0.00082
Cl37 -0.00056 0.00061 0.00095
Cl38 0.00007 -0.00068 -0.00015
Cl39 0.00002 -0.00077 0.00028
Cl40 0.00001 0.00111 0.00156
Cl41 -0.00089 0.00115 0.00040
Cl42 0.00043 -0.00035 -0.00027

Cl23 moved by -0.00014 -0.00094 -0.01497
Al1 0.00427 -0.00028 -0.00978
Al2 0.00083 -0.00002 -0.00035
Al3 0.00080 -0.00009 0.00011
Al4 -0.00147 -0.00041 -0.00056
Al5 -0.00023 0.00003 -0.00014
Al6 -0.00057 -0.00010 0.00030
Al7 -0.00079 -0.00002 -0.00019
Al8 0.00211 -0.00048 -0.00071
Al9 0.00088 -0.00095 -0.00107
Al10 0.00207 -0.00274 0.00337
Bi1 0.00044 -0.00032 -0.00306
Bi2 -0.00016 -0.00131 0.00251
Bi3 -0.00070 -0.00226 -0.00587
Bi4 0.00092 -0.00421 0.00406
Cl1 -0.00029 0.00001 -0.00043
Cl2 0.00020 -0.00013 -0.00059
Cl3 -0.00043 0.00129 0.00174
Cl4 -0.00158 0.00052 0.00033
Cl5 -0.00051 0.00029 0.00062
Cl6 0.00039 -0.00082 -0.00100
Cl7 -0.00077 0.00359 0.00013
Cl8 0.00954 -0.00213 -0.00954
Cl9 -0.00059 -0.00053 -0.00039
Cl10 -0.00113 0.00035 0.00047
Cl11 -0.00063 0.00103 0.00014
Cl12 0.00006 -0.00041 0.00177
Cl13 0.00006 0.00536 0.00011
Cl14 0.00085 -0.00099 -0.00097
Cl15 0.00185 -0.00067 -0.00090
Cl16 -0.01148 -0.00190 -0.00396
Cl17 -0.00082 0.00151 0.00105
Cl18 0.00077 -0.00076 0.00008
Cl19 0.00016 0.00040 0.00053
Cl20 -0.00022 -0.00014 -0.00023
Cl21 0.00069 -0.00007 -0.00035
Cl22 -0.00165 0.00303 -0.00594
Cl23 -0.00717 0.00248 0.03094
Cl24 0.00030 0.00012 0.00041
Cl25 -0.00030 0.00043 -0.00086
Cl26 -0.00019 0.00029 -0.00103
Cl27 0.00029 -0.00067 -0.00019
Cl28 0.00046 0.00054 0.00034
Cl29 -0.00026 0.00077 0.00019
Cl30 0.00123 -0.00014 -0.00139
Cl31 0.00253 0.00468 0.00034
Cl32 -0.00018 -0.00330 0.00114
Cl33 0.00091 -0.00032 -0.00031
Cl34 -0.00037 0.00043 -0.00064
Cl35 -0.00047 0.00053 0.00039
Cl36 0.00108 -0.00312 -0.00194
Cl37 -0.00059 0.00076 0.00043
Cl38 0.00025 -0.00075 -0.00011
Cl39 -0.00001 -0.00068 0.00012
Cl40 -0.00034 0.00125 0.00056
Cl41 -0.00071 0.00136 0.00036
Cl42 0.00064 -0.00037 -0.00008

Cl24 moved by 0.01500 -0.00004 -0.00003
Al1 0.05087 0.00043 -0.00432
Al2 0.00061 -0.00031 -0.00070
Al3 0.00052 0.00032 0.00064
Al4 -0.00295 -0.00018 -0.00162
Al5 0.00050 -0.00019 -0.00344
Al6 -0.00027 -0.00195 0.00181
Al7 -0.00320 -0.00543 0.00028
Al8 0.01496 -0.00389 -0.01356
Al9 0.00032 0.00079 0.00016
Al10 0.00237 0.00110 -0.00164
Bi1 0.00093 -0.00025 -0.00402
Bi2 -0.00172 -0.00160 -0.00026
Bi3 -0.00733 -0.00007 -0.00106
Bi4 0.00232 -0.00361 0.00373
Cl1 -0.00014 0.00070 -0.00073
Cl2 -0.00127 -0.00165 0.00474
Cl3 0.01502 0.01132 -0.00264
Cl4 0.00334 -0.00165 0.00036
Cl5 -0.00017 0.00012 0.00071
Cl6 0.00035 -0.00074 -0.00099
Cl7 -0.00078 0.00356 0.00067
Cl8 0.00579 -0.00042 0.00747
Cl9 -0.00008 -0.00032 -0.00037
Cl10 -0.00126 0.00040 0.00094
Cl11 -0.00057 0.00100 0.00013
Cl12 0.00022 -0.00045 0.00045
Cl13 0.00005 0.00016 -0.00040
Cl14 0.00115 -0.00117 -0.00001
Cl15 0.01344 0.00602 0.00934
Cl16 0.01379 -0.00755 -0.02230
Cl17 -0.00160 0.00158 0.00132
Cl18 0.00101 -0.00064 0.00087
Cl19 0.00033 0.00023 -0.00013
Cl20 0.00065 0.00210 -0.00112
Cl21 -0.00074 -0.00082 0.00025
Cl22 -0.00025 0.00072 0.00027
Cl23 0.00161 0.00130 0.00029
Cl24 -0.11814 0.00310 0.01548
Cl25 -0.00076 0.00045 0.00055
Cl26 -0.00027 0.00022 -0.00071
Cl27 0.00064 -0.00090 -0.00030
Cl28 0.00117 0.00112 0.00097
Cl29 0.00019 0.00098 0.00020
Cl30 0.00173 -0.00051 -0.00031
Cl31 0.00834 -0.00842 0.00590
Cl32 0.00039 -0.00100 -0.00064
Cl33 0.00129 -0.00009 -0.00059
Cl34 -0.00102 0.00063 -0.00083
Cl35 -0.00106 0.00517 0.00230
Cl36 0.00184 0.00027 -0.00036
Cl37 -0.00042 0.00055 0.00095
Cl38 0.00023 -0.00089 -0.00006
Cl39 -0.00052 -0.00119 0.00080
Cl40 -0.00028 0.00110 0.00098
Cl41 -0.00130 0.00075 0.00108
Cl42 0.00015 -0.00031 -0.00057

Cl24 moved by -0.01500 0.00004 0.00003
Al1 -0.04417 0.00206 0.00483
Al2 0.00087 -0.00007 -0.00061
Al3 0.00123 -0.00069 -0.00039
Al4 -0.00020 -0.00034 -0.00051
Al5 -0.00115 0.00103 0.00153
Al6 -0.00088 0.00117 -0.00017
Al7 0.00104 0.00526 -0.00051
Al8 -0.01626 0.00412 0.01390
Al9 0.00081 0.00038 -0.00046
Al10 0.00122 -0.00124 0.00664
Bi1 -0.00040 0.00013 -0.00349
Bi2 0.00000 -0.00156 0.00216
Bi3 0.00658 0.00311 0.00018
Bi4 0.00007 -0.00373 0.00381
Cl1 -0.00037 -0.00044 -0.00049
Cl2 0.00204 0.00069 -0.00544
Cl3 -0.01152 -0.01371 0.00173
Cl4 -0.00640 0.00264 0.00023
Cl5 -0.00101 0.00004 0.00068
Cl6 0.00060 -0.00100 -0.00089
Cl7 -0.00072 0.00340 0.00031
Cl8 -0.00590 -0.00296 -0.00833
Cl9 -0.00078 -0.00048 -0.00037
Cl10 -0.00098 0.00033 0.00058
Cl11 -0.00063 0.00113 0.00001
Cl12 -0.00104 -0.00058 0.00009
Cl13 -0.00026 0.00001 0.00052
Cl14 0.00062 -0.00096 -0.00099
Cl15 -0.01189 -0.00707 -0.01050
Cl16 -0.01410 0.00761 0.02256
Cl17 -0.00017 0.00104 0.00102
Cl18 0.00069 -0.00087 -0.00020
Cl19 -0.00016 0.00067 0.00113
Cl20 -0.00091 -0.00226 0.00041
Cl21 0.00157 -0.00046 -0.00074
Cl22 -0.00191 0.00077 -0.00146
Cl23 -0.00229 0.00013 0.00041
Cl24 0.11309 -0.00350 -0.01622
Cl25 0.00105 0.00006 -0.00046
Cl26 -0.00009 0.00009 -0.00089
Cl27 -0.00001 -0.00029 -0.00044
Cl28 -0.00017 -0.00008 -0.00010
Cl29 -0.00033 0.00068 0.00023
Cl30 0.00130 -0.00007 -0.00156
Cl31 -0.00988 0.00902 -0.00543
Cl32 0.00009 -0.00161 0.00015
Cl33 0.00066 -0.00044 -0.00015
Cl34 0.00000 0.00024 -0.00068
Cl35 0.00128 -0.00308 -0.00177
Cl36 -0.00066 -0.00095 -0.00074
Cl37 -0.00074 0.00082 0.00044
Cl38 0.00009 -0.00054 -0.00020
Cl39 0.00051 -0.00026 -0.00039
Cl40 -0.00005 0.00125 0.00115
Cl41 -0.00030 0.00175 -0.00031
Cl42 0.00092 -0.00041 0.00022

Cl24 moved by 0.00371 0.01453 0.00003
Al1 0.00949 0.00931 0.00157
Al2 0.00069 -0.00006 -0.00087
Al3 0.00065 -0.00056 -0.00023
Al4 -0.00232 -0.00062 -0.00146
Al5 -0.00056 0.00170 -0.00020
Al6 -0.00052 -0.00147 0.00168
Al7 -0.00489 -0.00198 0.00086
Al8 0.00276 0.01086 0.00777
Al9 0.00054 0.00001 0.00016
Al10 0.00133 0.00232 0.00291
Bi1 0.00008 -0.00027 -0.00416
Bi2 -0.00121 -0.00126 0.00018
Bi3 -0.00576 0.00105 -0.00082
Bi4 0.00125 -0.00345 0.00375
Cl1 0.00006 0.00075 -0.00114
Cl2 -0.00022 0.00021 -0.00792
Cl3 0.01820 0.01076 -0.00317
Cl4 -0.00078 0.00139 0.00060
Cl5 -0.00038 0.00035 0.00066
Cl6 0.00038 -0.00055 -0.00080
Cl7 -0.00076 0.00348 0.00075
Cl8 0.00442 -0.00239 0.00444
Cl9 -0.00047 -0.00056 -0.00033
Cl10 -0.00110 0.00030 0.00093
Cl11 -0.00054 0.00181 0.00019
Cl12 -0.00017 -0.00030 0.00072
Cl13 0.00001 0.00028 -0.00051
Cl14 0.00099 -0.00112 -0.00006
Cl15 0.00695 0.00078 0.00372
Cl16 -0.00448 -0.00374 0.00107
Cl17 -0.00083 0.00117 0.00118
Cl18 0.00071 -0.00084 0.00019
Cl19 0.00004 0.00046 0.00077
Cl20 0.00087 0.00118 -0.00121
Cl21 0.00015 -0.00055 -0.00172
Cl22 -0.00085 0.00051 -0.00052
Cl23 0.00008 0.00008 0.00012
Cl24 -0.02534 -0.04735 -0.01457
Cl25 -0.00004 -0.00061 0.00078
Cl26 -0.00019 0.00021 -0.00072
Cl27 0.00036 -0.00048 -0.00046
Cl28 0.00133 0.00082 0.00090
Cl29 -0.00003 0.00073 0.00027
Cl30 0.00172 -0.00046 -0.00050
Cl31 -0.00646 0.00289 -0.00258
Cl32 0.00028 -0.00080 -0.00063
Cl33 0.00112 0.00009 -0.00056
Cl34 -0.00067 0.00048 -0.00082
Cl35 0.00357 0.01368 0.00829
Cl36 0.00102 -0.00009 -0.00053
Cl37 -0.00048 0.00064 0.00102
Cl38 0.00020 -0.00070 -0.00001
Cl39 0.00018 -0.00038 -0.00007
Cl40 -0.00014 0.00128 0.00108
Cl41 -0.00072 0.00127 0.00028
Cl42 0.00047 -0.00025 -0.00029

Cl24 moved by -0.00371 -0.01453 -0.00003
Al1 -0.00809 -0.00711 -0.00096
Al2 0.00079 -0.00032 -0.00044
Al3 0.00110 0.00018 0.00049
Al4 -0.00081 0.00010 -0.00067
Al5 -0.00010 -0.00085 -0.00168
Al6 -0.00062 0.00068 -0.00005
Al7 0.00282 0.00178 -0.00111
Al8 -0.00407 -0.01052 -0.00765
Al9 0.00057 0.00115 -0.00046
Al10 0.00227 -0.00244 0.00213
Bi1 0.00045 0.00015 -0.00334
Bi2 -0.00052 -0.00190 0.00173
Bi3 0.00495 0.00199 -0.00008
Bi4 0.00112 -0.00391 0.00379
Cl1 -0.00058 -0.00049 -0.00007
Cl2 0.00096 -0.00115 0.00703
Cl3 -0.01444 -0.01310 0.00223
Cl4 -0.00220 -0.00047 -0.00001
Cl5 -0.00079 -0.00019 0.00073
Cl6 0.00057 -0.00120 -0.00108
Cl7 -0.00074 0.00348 0.00023
Cl8 -0.00457 -0.00104 -0.00539
Cl9 -0.00040 -0.00025 -0.00040
Cl10 -0.00114 0.00043 0.00058
Cl11 -0.00066 0.00034 -0.00004
Cl12 -0.00065 -0.00073 -0.00018
Cl13 -0.00022 -0.00011 0.00063
Cl14 0.00077 -0.00100 -0.00094
Cl15 -0.00522 -0.00170 -0.00467
Cl16 0.00383 0.00403 -0.00019
Cl17 -0.00094 0.00145 0.00116
Cl18 0.00098 -0.00067 0.00046
Cl19 0.00014 0.00044 0.00022
Cl20 -0.00115 -0.00133 0.00051
Cl21 0.00070 -0.00072 0.00125
Cl22 -0.00130 0.00098 -0.00067
Cl23 -0.00077 0.00135 0.00057
Cl24 0.02574 0.04704 0.01378
Cl25 0.00034 0.00112 -0.00070
Cl26 -0.00018 0.00010 -0.00087
Cl27 0.00027 -0.00071 -0.00029
Cl28 -0.00034 0.00022 -0.00003
Cl29 -0.00011 0.00092 0.00016
Cl30 0.00130 -0.00011 -0.00138
Cl31 0.00480 -0.00207 0.00296
Cl32 0.00020 -0.00182 0.00014
Cl33 0.00082 -0.00062 -0.00019
Cl34 -0.00035 0.00040 -0.00069
Cl35 -0.00347 -0.01207 -0.00808
Cl36 0.00016 -0.00058 -0.00057
Cl37 -0.00068 0.00072 0.00036
Cl38 0.00012 -0.00072 -0.00025
Cl39 -0.00018 -0.00107 0.00047
Cl40 -0.00019 0.00107 0.00105
Cl41 -0.00088 0.00124 0.00047
Cl42 0.00060 -0.00046 -0.00006

Cl24 moved by 0.00014 0.00094 0.01497
Al1 -0.01595 0.00363 0.01754
Al2 0.00044 -0.00041 -0.00300
Al3 0.00170 -0.00081 -0.00028
Al4 -0.00171 -0.00051 -0.00176
Al5 0.00007 -0.00031 -0.00645
Al6 -0.00072 -0.00158 0.00231
Al7 -0.00364 -0.00240 0.00203
Al8 -0.00222 0.01199 0.05026
Al9 0.00038 -0.00004 0.00046
Al10 0.00041 0.00351 -0.00081
Bi1 0.00137 0.00108 -0.00580
Bi2 -0.00193 -0.00126 -0.00207
Bi3 -0.00099 0.00117 0.00118
Bi4 0.00194 -0.00100 0.00244
Cl1 0.00005 0.00074 -0.00165
Cl2 0.00136 -0.00691 0.01640
Cl3 0.00194 -0.00140 -0.00249
Cl4 -0.00192 0.00038 -0.00011
Cl5 -0.00046 0.00023 0.00072
Cl6 0.00040 -0.00056 -0.00059
Cl7 -0.00076 0.00289 0.00179
Cl8 0.01069 -0.00076 0.00965
Cl9 -0.00035 -0.00045 0.00001
Cl10 -0.00095 0.00043 0.00174
Cl11 -0.00080 0.00202 -0.00010
Cl12 -0.00044 -0.00053 0.00006
Cl13 0.00002 0.00008 -0.00066
Cl14 0.00087 -0.00096 0.00079
Cl15 0.00907 0.00267 0.00351
Cl16 -0.02300 0.00608 0.01456
Cl17 -0.00164 0.00068 0.00175
Cl18 0.00141 -0.00062 0.00170
Cl19 -0.00031 0.00089 0.00192
Cl20 -0.00004 -0.00008 -0.00152
Cl21 0.00065 -0.00448 0.00423
Cl22 -0.00004 0.00049 0.00061
Cl23 0.00008 0.00048 -0.00060
Cl24 0.01497 -0.02070 -0.11701
Cl25 0.00021 0.00034 0.00178
Cl26 -0.00024 -0.00043 0.00017
Cl27 0.00023 -0.00024 -0.00050
Cl28 0.00108 0.00082 0.00076
Cl29 0.00018 0.00090 0.00047
Cl30 0.00213 -0.00045 0.00034
Cl31 0.00396 -0.00429 0.00046
Cl32 0.00032 -0.00094 -0.00091
Cl33 0.00091 -0.00001 -0.00052
Cl34 -0.00062 0.00051 -0.00100
Cl35 0.00304 0.01015 0.00376
Cl36 0.00081 -0.00008 -0.00072
Cl37 -0.00053 0.00047 0.00142
Cl38 0.00015 -0.00064 0.00049
Cl39 -0.00079 -0.00181 0.00152
Cl40 -0.00034 0.00132 0.00122
Cl41 -0.00082 0.00085 0.00067
Cl42 0.00039 -0.00013 -0.00016

Cl24 moved by -0.00014 -0.00094 -0.01497
Al1 0.01721 -0.00132 -0.01690
Al2 0.00105 0.00003 0.00171
Al3 0.00005 0.00043 0.00056
Al4 -0.00143 -0.00001 -0.00038
Al5 -0.00074 0.00119 0.00462
Al6 -0.00041 0.00079 -0.00068
Al7 0.00154 0.00221 -0.00226
Al8 0.00051 -0.01344 -0.05520
Al9 0.00074 0.00121 -0.00077
Al10 0.00317 -0.00363 0.00588
Bi1 -0.00086 -0.00122 -0.00171
Bi2 0.00021 -0.00189 0.00398
Bi3 0.00032 0.00186 -0.00206
Bi4 0.00044 -0.00633 0.00512
Cl1 -0.00057 -0.00048 0.00044
Cl2 -0.00065 0.00624 -0.01766
Cl3 0.00123 -0.00137 0.00167
Cl4 -0.00109 0.00052 0.00069
Cl5 -0.00072 -0.00007 0.00067
Cl6 0.00056 -0.00118 -0.00128
Cl7 -0.00074 0.00407 -0.00081
Cl8 -0.01066 -0.00261 -0.01049
Cl9 -0.00052 -0.00035 -0.00074
Cl10 -0.00129 0.00030 -0.00022
Cl11 -0.00041 0.00013 0.00025
Cl12 -0.00038 -0.00051 0.00047
Cl13 -0.00023 0.00008 0.00080
Cl14 0.00089 -0.00116 -0.00179
Cl15 -0.00740 -0.00363 -0.00446
Cl16 0.02300 -0.00599 -0.01405
Cl17 -0.00012 0.00194 0.00059
Cl18 0.00028 -0.00089 -0.00105
Cl19 0.00046 0.00002 -0.00090
Cl20 -0.00019 -0.00003 0.00081
Cl21 0.00022 0.00308 -0.00453
Cl22 -0.00212 0.00100 -0.00181
Cl23 -0.00077 0.00096 0.00129
Cl24 -0.01426 0.02218 0.12134
Cl25 0.00009 0.00016 -0.00169
Cl26 -0.00012 0.00073 -0.00177
Cl27 0.00039 -0.00094 -0.00025
Cl28 -0.00009 0.00022 0.00011
Cl29 -0.00031 0.00076 -0.00004
Cl30 0.00090 -0.00012 -0.00221
Cl31 -0.00573 0.00515 -0.00017
Cl32 0.00015 -0.00168 0.00043
Cl33 0.00103 -0.00051 -0.00022
Cl34 -0.00040 0.00036 -0.00052
Cl35 -0.00290 -0.00830 -0.00331
Cl36 0.00037 -0.00060 -0.00038
Cl37 -0.00062 0.00090 -0.00004
Cl38 0.00017 -0.00078 -0.00076
Cl39 0.00081 0.00038 -0.00113
Cl40 0.00001 0.00103 0.00091
Cl41 -0.00077 0.00166 0.00007
Cl42 0.00068 -0.00058 -0.00019

Cl25 moved by 0.01500 -0.00004 -0.00003
Al1 0.00118 -0.00011 -0.00247
Al2 0.00102 -0.00115 -0.00310
Al3 0.00083 -0.00026 -0.00008
Al4 -0.00195 -0.00026 -0.00133
Al5 0.00783 0.00278 -0.00165
Al6 -0.00039 -0.00075 0.00107
Al7 -0.00110 -0.00281 0.00010
Al8 0.00836 0.00013 0.00079
Al9 0.00014 0.00068 -0.00026
Al10 0.00162 -0.00023 0.00219
Bi1 0.00042 -0.00420 -0.00297
Bi2 -0.00127 -0.00181 0.00091
Bi3 -0.00088 0.00126 -0.00041
Bi4 0.00134 -0.00379 0.00469
Cl1 -0.00029 0.00022 -0.00062
Cl2 -0.00375 -0.00224 -0.00138
Cl3 0.00176 -0.00092 -0.00031
Cl4 -0.00136 0.00044 0.00027
Cl5 -0.00038 0.00010 0.00076
Cl6 0.00075 -0.00077 -0.00056
Cl7 -0.00074 0.00350 0.00013
Cl8 -0.00010 -0.00167 -0.00046
Cl9 0.00003 -0.00012 -0.00018
Cl10 -0.00224 0.00061 0.00075
Cl11 -0.00069 0.00105 0.00010
Cl12 -0.00028 -0.00051 0.00032
Cl13 -0.00006 0.00003 0.00007
Cl14 0.00073 -0.00108 -0.00045
Cl15 0.00806 -0.00011 -0.00962
Cl16 0.00567 0.00275 0.01148
Cl17 0.01054 0.01574 -0.00267
Cl18 0.00726 -0.00900 0.00540
Cl19 0.00007 0.00049 0.00051
Cl20 -0.00015 0.00043 -0.00069
Cl21 0.00042 -0.00047 -0.00026
Cl22 -0.00092 0.00078 -0.00049
Cl23 0.00072 0.00117 0.00075
Cl24 -0.00062 -0.00011 -0.00048
Cl25 -0.04471 -0.00567 0.00019
Cl26 -0.00037 0.00181 -0.00181
Cl27 0.00077 -0.00090 -0.00025
Cl28 0.00177 0.00193 0.00026
Cl29 0.00104 0.00130 0.00180
Cl30 0.00164 -0.00028 -0.00096
Cl31 -0.00081 0.00026 0.00079
Cl32 0.00032 -0.00124 -0.00025
Cl33 0.00099 -0.00025 -0.00037
Cl34 -0.00072 0.00042 -0.00101
Cl35 -0.00122 0.00181 -0.00047
Cl36 0.00093 -0.00009 -0.00039
Cl37 -0.00057 0.00074 0.00070
Cl38 0.00016 -0.00077 0.00034
Cl39 -0.00075 -0.00088 0.00032
Cl40 0.00034 0.00110 0.00119
Cl41 -0.00076 0.00123 0.00045
Cl42 0.00037 -0.00034 -0.00037

Cl25 moved by -0.01500 0.00004 0.00003
Al1 0.00011 0.00242 0.00297
Al2 0.00046 0.00077 0.00181
Al3 0.00092 -0.00010 0.00035
Al4 -0.00119 -0.00026 -0.00080
Al5 -0.00853 -0.00227 -0.00022
Al6 -0.00074 -0.00003 0.00057
Al7 -0.00100 0.00261 -0.00034
Al8 -0.00958 -0.00008 -0.00075
Al9 0.00097 0.00049 -0.00005
Al10 0.00197 0.00009 0.00283
Bi1 0.00011 0.00406 -0.00454
Bi2 -0.00045 -0.00135 0.00099
Bi3 0.00013 0.00177 -0.00048
Bi4 0.00104 -0.00357 0.00288
Cl1 -0.00022 0.00004 -0.00059
Cl2 0.00452 0.00112 0.00040
Cl3 0.00157 -0.00172 -0.00053
Cl4 -0.00162 0.00047 0.00031
Cl5 -0.00080 0.00006 0.00064
Cl6 0.00021 -0.00097 -0.00131
Cl7 -0.00076 0.00345 0.00084
Cl8 -0.00011 -0.00175 -0.00053
Cl9 -0.00089 -0.00068 -0.00056
Cl10 0.00000 0.00012 0.00079
Cl11 -0.00051 0.00107 0.00004
Cl12 -0.00054 -0.00052 0.00022
Cl13 -0.00015 0.00014 0.00007
Cl14 0.00104 -0.00104 -0.00055
Cl15 -0.00641 -0.00079 0.00894
Cl16 -0.00604 -0.00248 -0.01055
Cl17 -0.01210 -0.01281 0.00492
Cl18 -0.00566 0.00767 -0.00482
Cl19 0.00011 0.00041 0.00048
Cl20 -0.00008 -0.00054 -0.00002
Cl21 0.00042 -0.00080 -0.00021
Cl22 -0.00123 0.00071 -0.00070
Cl23 -0.00138 0.00027 -0.00005
Cl24 0.00119 -0.00019 -0.00060
Cl25 0.04495 0.00638 0.00007
Cl26 0.00000 -0.00149 0.00019
Cl27 -0.00012 -0.00031 -0.00049
Cl28 -0.00082 -0.00094 0.00063
Cl29 -0.00121 0.00036 -0.00141
Cl30 0.00139 -0.00029 -0.00092
Cl31 -0.00089 0.00055 -0.00040
Cl32 0.00016 -0.00138 -0.00023
Cl33 0.00096 -0.00028 -0.00037
Cl34 -0.00031 0.00045 -0.00051
Cl35 0.00137 0.00019 0.00092
Cl36 0.00025 -0.00058 -0.00071
Cl37 -0.00059 0.00062 0.00068
Cl38 0.00016 -0.00066 -0.00060
Cl39 0.00075 -0.00058 0.00008
Cl40 -0.00066 0.00126 0.00095
Cl41 -0.00084 0.00128 0.00031
Cl42 0.00069 -0.00037 0.00001

Cl25 moved by 0.00371 0.01453 0.00003
Al1 0.00052 0.00194 0.00070
Al2 0.00166 0.00147 0.00161
Al3 0.00078 -0.00053 0.00055
Al4 -0.00251 -0.00058 -0.00172
Al5 0.00245 0.05614 -0.00736
Al6 -0.00095 -0.00133 0.00161
Al7 -0.00531 -0.00138 0.00128
Al8 0.00148 0.02219 0.02194
Al9 0.00033 -0.00106 -0.00067
Al10 0.00160 -0.00003 0.00255
Bi1 -0.00105 -0.00623 -0.00264
Bi2 -0.00099 -0.00051 0.00051
Bi3 -0.00038 0.00138 -0.00054
Bi4 0.00130 -0.00421 0.00463
Cl1 0.00012 0.00097 -0.00112
Cl2 -0.00197 0.02399 0.01972
Cl3 0.00190 -0.00175 -0.00036
Cl4 -0.00153 0.00054 0.00039
Cl5 -0.00050 0.00104 0.00060
Cl6 0.00083 -0.00058 -0.00023
Cl7 -0.00073 0.00395 0.00001
Cl8 -0.00006 -0.00193 -0.00052
Cl9 -0.00086 -0.00119 -0.00069
Cl10 -0.00174 0.00151 -0.00383
Cl11 -0.00047 0.00135 -0.00011
Cl12 -0.00051 -0.00044 0.00026
Cl13 -0.00009 0.00029 0.00030
Cl14 0.00091 -0.00146 -0.00012
Cl15 0.00339 -0.00260 -0.00292
Cl16 0.00128 -0.00116 0.00230
Cl17 0.01506 0.01594 -0.00366
Cl18 -0.00567 0.00405 -0.00390
Cl19 -0.00005 0.00028 0.00025
Cl20 0.00032 0.00037 -0.00107
Cl21 0.00050 -0.00048 -0.00033
Cl22 -0.00108 0.00074 -0.00056
Cl23 -0.00027 0.00050 0.00029
Cl24 0.00026 -0.00106 -0.00038
Cl25 -0.01719 -0.12614 -0.01278
Cl26 -0.00035 0.00296 -0.00132
Cl27 -0.00030 0.00025 -0.00053
Cl28 0.00360 0.00211 0.00009
Cl29 0.00064 -0.00006 0.00100
Cl30 0.00157 -0.00024 -0.00084
Cl31 -0.00080 0.00024 0.00005
Cl32 0.00031 -0.00088 -0.00024
Cl33 0.00112 0.00007 -0.00057
Cl34 -0.00054 0.00055 -0.00127
Cl35 0.00303 0.00792 -0.01135
Cl36 0.00091 -0.00032 -0.00066
Cl37 -0.00051 0.00066 0.00125
Cl38 0.00008 -0.00052 -0.00075
Cl39 0.00049 0.00064 -0.00038
Cl40 0.00027 0.00157 0.00163
Cl41 -0.00079 0.00135 0.00032
Cl42 0.00050 -0.00030 -0.00044

Cl25 moved by -0.00371 -0.01453 -0.00003
Al1 0.00075 0.00040 -0.00013
Al2 -0.00019 -0.00187 -0.00290
Al3 0.00096 0.00016 -0.00029
Al4 -0.00062 0.00004 -0.00042
Al5 -0.00310 -0.05048 0.00401
Al6 -0.00018 0.00054 0.00003
Al7 0.00321 0.00113 -0.00154
Al8 -0.00280 -0.02212 -0.02136
Al9 0.00079 0.00225 0.00035
Al10 0.00200 -0.00011 0.00250
Bi1 0.00159 0.00610 -0.00486
Bi2 -0.00072 -0.00265 0.00140
Bi3 -0.00037 0.00168 -0.00035
Bi4 0.00108 -0.00315 0.00294
Cl1 -0.00064 -0.00071 -0.00008
Cl2 0.00262 -0.02434 -0.02003
Cl3 0.00144 -0.00090 -0.00049
Cl4 -0.00145 0.00037 0.00019
Cl5 -0.00068 -0.00089 0.00080
Cl6 0.00013 -0.00116 -0.00165
Cl7 -0.00077 0.00300 0.00096
Cl8 -0.00014 -0.00148 -0.00048
Cl9 0.00000 0.00039 -0.00004
Cl10 -0.00050 -0.00079 0.00535
Cl11 -0.00073 0.00077 0.00025
Cl12 -0.00031 -0.00060 0.00028
Cl13 -0.00012 -0.00013 -0.00016
Cl14 0.00085 -0.00066 -0.00087
Cl15 -0.00151 0.00171 0.00193
Cl16 -0.00184 0.00132 -0.00170
Cl17 -0.01645 -0.01305 0.00588
Cl18 0.00730 -0.00554 0.00455
Cl19 0.00023 0.00061 0.00073
Cl20 -0.00056 -0.00047 0.00036
Cl21 0.00034 -0.00080 -0.00015
Cl22 -0.00107 0.00075 -0.00063
Cl23 -0.00042 0.00093 0.00039
Cl24 0.00032 0.00075 -0.00071
Cl25 0.01741 0.12137 0.01369
Cl26 -0.00002 -0.00268 -0.00032
Cl27 0.00094 -0.00144 -0.00021
Cl28 -0.00272 -0.00113 0.00083
Cl29 -0.00079 0.00173 -0.00058
Cl30 0.00145 -0.00033 -0.00104
Cl31 -0.00090 0.00057 0.00032
Cl32 0.00017 -0.00174 -0.00024
Cl33 0.00082 -0.00060 -0.00017
Cl34 -0.00049 0.00032 -0.00026
Cl35 -0.00288 -0.00597 0.01199
Cl36 0.00028 -0.00035 -0.00043
Cl37 -0.00064 0.00071 0.00013
Cl38 0.00024 -0.00091 0.00048
Cl39 -0.00050 -0.00210 0.00079
Cl40 -0.00060 0.00078 0.00051
Cl41 -0.00081 0.00115 0.00043
Cl42 0.00057 -0.00042 0.00008

Cl25 moved by 0.00014 0.00094 0.01497
Al1 0.00020 -0.00037 -0.00490
Al2 -0.00389 0.00045 -0.00364
Al3 0.00052 0.00042 -0.00240
Al4 -0.00107 -0.00050 0.00095
Al5 0.00035 0.01088 0.01371
Al6 -0.00046 0.00072 -0.00111
Al7 0.00234 0.00351 0.00024
Al8 -0.00054 0.01125 0.04553
Al9 0.00087 0.00063 0.00144
Al10 0.00176 -0.00043 -0.00039
Bi1 0.00073 0.00303 -0.00306
Bi2 -0.00228 -0.00276 0.00150
Bi3 -0.00119 0.00007 -0.00080
Bi4 0.00097 -0.00370 0.00129
Cl1 -0.00063 -0.00043 -0.00007
Cl2 -0.00036 0.02226 0.00473
Cl3 0.00218 -0.00053 -0.00010
Cl4 -0.00124 0.00058 0.00105
Cl5 -0.00078 0.00009 0.00037
Cl6 0.00029 -0.00116 -0.00191
Cl7 -0.00083 0.00308 0.00070
Cl8 0.00003 -0.00173 0.00076
Cl9 0.00004 -0.00013 -0.00019
Cl10 0.00116 -0.00686 0.01269
Cl11 -0.00073 0.00072 0.00050
Cl12 -0.00015 -0.00044 0.00098
Cl13 -0.00014 0.00029 -0.00036
Cl14 0.00081 -0.00066 -0.00138
Cl15 -0.00898 -0.00108 0.00822
Cl16 0.00950 0.00287 0.01269
Cl17 -0.00627 -0.00481 0.00038
Cl18 0.00597 -0.00583 0.00089
Cl19 0.00056 0.00011 0.00187
Cl20 -0.00040 -0.00073 0.00078
Cl21 0.00024 -0.00076 0.00010
Cl22 -0.00096 0.00087 0.00006
Cl23 0.00053 0.00169 0.00117
Cl24 0.00080 0.00042 0.00116
Cl25 -0.00078 -0.02181 -0.10736
Cl26 -0.00013 -0.00010 0.00052
Cl27 0.00029 -0.00058 -0.00064
Cl28 -0.00028 -0.00018 -0.00081
Cl29 0.00326 0.00145 0.00252
Cl30 0.00164 -0.00008 0.00011
Cl31 -0.00072 0.00010 0.00177
Cl32 0.00021 -0.00117 -0.00073
Cl33 0.00086 -0.00053 0.00007
Cl34 -0.00025 0.00055 0.00041
Cl35 -0.00268 -0.00799 0.01020
Cl36 0.00004 -0.00079 -0.00131
Cl37 -0.00065 0.00104 -0.00009
Cl38 0.00070 -0.00146 0.00105
Cl39 0.00004 -0.00138 -0.00075
Cl40 -0.00038 0.00092 0.00030
Cl41 -0.00079 0.00129 0.00073
Cl42 0.00069 -0.00031 0.00056

Cl25 moved by -0.00014 -0.00094 -0.01497
Al1 0.00108 0.00268 0.00538
Al2 0.00542 -0.00085 0.00231
Al3 0.00123 -0.00079 0.00266
Al4 -0.00208 -0.00002 -0.00308
Al5 -0.00099 -0.00988 -0.01563
Al6 -0.00068 -0.00151 0.00274
Al7 -0.00443 -0.00370 -0.00048
Al8 -0.00072 -0.00996 -0.04008
Al9 0.00025 0.00055 -0.00174
Al10 0.00184 0.00030 0.00541
Bi1 -0.00020 -0.00311 -0.00445
Bi2 0.00057 -0.00041 0.00039
Bi3 0.00043 0.00295 -0.00009
Bi4 0.00141 -0.00365 0.00624
Cl1 0.00011 0.00069 -0.00113
Cl2 0.00109 -0.02289 -0.00564
Cl3 0.00116 -0.00210 -0.00075
Cl4 -0.00174 0.00033 -0.00046
Cl5 -0.00040 0.00007 0.00102
Cl6 0.00066 -0.00058 0.00003
Cl7 -0.00067 0.00388 0.00028
Cl8 -0.00023 -0.00168 -0.00175
Cl9 -0.00090 -0.00066 -0.00054
Cl10 -0.00342 0.00780 -0.01146
Cl11 -0.00048 0.00140 -0.00035
Cl12 -0.00067 -0.00059 -0.00045
Cl13 -0.00007 -0.00012 0.00049
Cl14 0.00095 -0.00146 0.00038
Cl15 0.01055 0.00018 -0.00896
Cl16 -0.00973 -0.00261 -0.01178
Cl17 0.00438 0.00730 0.00202
Cl18 -0.00423 0.00427 -0.00014
Cl19 -0.00038 0.00079 -0.00089
Cl20 0.00017 0.00063 -0.00149
Cl21 0.00060 -0.00052 -0.00057
Cl22 -0.00120 0.00062 -0.00125
Cl23 -0.00119 -0.00024 -0.00046
Cl24 -0.00023 -0.00072 -0.00224
Cl25 0.00123 0.02093 0.10215
Cl26 -0.00023 0.00037 -0.00211
Cl27 0.00034 -0.00061 -0.00011
Cl28 0.00127 0.00123 0.00167
Cl29 -0.00350 0.00020 -0.00218
Cl30 0.00139 -0.00049 -0.00200
Cl31 -0.00099 0.00070 -0.00138
Cl32 0.00027 -0.00144 0.00024
Cl33 0.00108 0.00000 -0.00082
Cl34 -0.00077 0.00032 -0.00192
Cl35 0.00279 0.00976 -0.00951
Cl36 0.00114 0.00011 0.00021
Cl37 -0.00050 0.00032 0.00147
Cl38 -0.00038 0.00003 -0.00131
Cl39 -0.00004 -0.00008 0.00116
Cl40 0.00005 0.00143 0.00183
Cl41 -0.00081 0.00121 0.00003
Cl42 0.00037 -0.00040 -0.00091

Cl26 moved by 0.01500 -0.00004 -0.00003
Al1 0.00070 0.00112 0.00023
Al2 0.00077 0.00020 -0.00086
Al3 0.00074 -0.00026 0.00002
Al4 -0.00223 -0.00026 -0.00084
Al5 0.00092 -0.00090 -0.00084
Al6 0.00053 -0.00096 -0.00035
Al7 -0.00089 -0.00017 0.00031
Al8 -0.00040 -0.00002 0.00032
Al9 0.00038 0.00034 -0.00098
Al10 0.00171 -0.00059 0.00263
Bi1 0.00862 -0.00721 -0.00177
Bi2 -0.00176 -0.00124 0.00081
Bi3 -0.00055 0.00158 -0.00061
Bi4 0.00868 -0.00539 -0.00315
Cl1 -0.00044 0.00025 -0.00079
Cl2 0.00029 -0.00024 -0.00066
Cl3 0.00167 -0.00139 -0.00040
Cl4 -0.00142 0.00047 0.00035
Cl5 -0.00040 0.00019 0.00068
Cl6 0.00034 -0.00094 -0.00019
Cl7 -0.00126 0.00355 0.00045
Cl8 -0.00009 -0.00171 -0.00049
Cl9 -0.00021 -0.00059 -0.00033
Cl10 -0.00125 0.00044 0.00080
Cl11 -0.00070 0.00116 0.00016
Cl12 -0.00027 -0.00050 0.00033
Cl13 -0.00014 0.00008 0.00028
Cl14 0.00095 -0.00114 -0.00053
Cl15 0.00085 -0.00052 -0.00046
Cl16 -0.00033 0.00012 0.00035
Cl17 -0.00205 -0.00097 0.00162
Cl18 0.00121 -0.00062 0.00037
Cl19 0.00010 0.00037 0.00061
Cl20 -0.00019 -0.00007 -0.00010
Cl21 0.00043 -0.00014 -0.00022
Cl22 -0.00095 0.00074 -0.00051
Cl23 -0.00031 0.00069 0.00036
Cl24 0.00020 -0.00013 -0.00060
Cl25 -0.00004 0.00013 0.00009
Cl26 -0.01345 0.01258 0.00503
Cl27 0.00078 -0.00046 -0.00024
Cl28 0.00140 0.00016 -0.00098
Cl29 0.00084 -0.00082 0.00061
Cl30 0.00198 -0.00003 -0.00096
Cl31 -0.00089 0.00054 0.00015
Cl32 0.00026 -0.00133 -0.00026
Cl33 0.00132 -0.00009 -0.00024
Cl34 -0.00132 -0.00031 -0.00284
Cl35 -0.00001 0.00101 0.00020
Cl36 0.00086 -0.00035 -0.00068
Cl37 -0.00055 0.00049 0.00060
Cl38 0.00015 -0.00072 -0.00007
Cl39 -0.00149 0.00315 -0.00074
Cl40 0.00005 -0.00100 0.00235
Cl41 -0.00171 0.00106 -0.00123
Cl42 -0.00143 0.00063 0.00323

Cl26 moved by -0.01500 0.00004 0.00003
Al1 0.00058 0.00119 0.00027
Al2 0.00072 -0.00059 -0.00041
Al3 0.00100 -0.00011 0.00024
Al4 -0.00091 -0.00026 -0.00130
Al5 -0.00163 0.00177 -0.00100
Al6 -0.00172 0.00019 0.00200
Al7 -0.00122 -0.00003 -0.00056
Al8 -0.00082 0.00025 -0.00001
Al9 0.00074 0.00083 0.00067
Al10 0.00189 0.00044 0.00239
Bi1 -0.00826 0.00737 -0.00577
Bi2 0.00005 -0.00193 0.00111
Bi3 -0.00020 0.00144 -0.00028
Bi4 -0.00644 -0.00185 0.01101
Cl1 -0.00007 0.00001 -0.00040
Cl2 0.00046 -0.00066 -0.00019
Cl3 0.00166 -0.00124 -0.00044
Cl4 -0.00157 0.00044 0.00024
Cl5 -0.00078 -0.00003 0.00071
Cl6 0.00062 -0.00082 -0.00170
Cl7 -0.00024 0.00341 0.00052
Cl8 -0.00011 -0.00171 -0.00050
Cl9 -0.00066 -0.00021 -0.00040
Cl10 -0.00098 0.00030 0.00071
Cl11 -0.00050 0.00096 -0.00002
Cl12 -0.00056 -0.00053 0.00021
Cl13 -0.00007 0.00008 -0.00015
Cl14 0.00082 -0.00098 -0.00047
Cl15 0.00093 -0.00041 -0.00043
Cl16 -0.00015 0.00010 0.00037
Cl17 0.00034 0.00368 0.00071
Cl18 0.00048 -0.00089 0.00028
Cl19 0.00008 0.00052 0.00037
Cl20 -0.00004 -0.00004 -0.00061
Cl21 0.00042 -0.00117 -0.00026
Cl22 -0.00120 0.00075 -0.00068
Cl23 -0.00036 0.00075 0.00034
Cl24 0.00038 -0.00017 -0.00047
Cl25 0.00034 0.00039 -0.00002
Cl26 0.01339 -0.01264 -0.00692
Cl27 -0.00014 -0.00072 -0.00049
Cl28 -0.00044 0.00089 0.00190
Cl29 -0.00099 0.00252 -0.00020
Cl30 0.00104 -0.00053 -0.00092
Cl31 -0.00082 0.00026 0.00024
Cl32 0.00022 -0.00129 -0.00022
Cl33 0.00061 -0.00045 -0.00050
Cl34 0.00035 0.00122 0.00141
Cl35 0.00016 0.00095 0.00027
Cl36 0.00032 -0.00032 -0.00042
Cl37 -0.00061 0.00088 0.00078
Cl38 0.00017 -0.00071 -0.00019
Cl39 0.00146 -0.00469 0.00116
Cl40 -0.00035 0.00327 -0.00018
Cl41 0.00012 0.00144 0.00193
Cl42 0.00247 -0.00137 -0.00368

Cl26 moved by 0.00371 0.01453 0.00003
Al1 0.00065 0.00074 0.00147
Al2 -0.00026 -0.00229 -0.00125
Al3 0.00119 -0.00004 0.00005
Al4 -0.00104 -0.00002 -0.00120
Al5 -0.00749 -0.00100 -0.00119
Al6 0.00012 0.00006 0.00181
Al7 -0.00135 -0.00061 -0.00037
Al8 -0.00115 -0.00087 0.00112
Al9 0.00149 0.00210 0.00134
Al10 0.00025 -0.00131 0.00361
Bi1 -0.00718 0.04602 -0.01422
Bi2 -0.00016 -0.00244 -0.00020
Bi3 -0.00026 0.00158 0.00066
Bi4 0.00052 0.01332 0.02965
Cl1 -0.00039 0.00002 -0.00080
Cl2 0.00095 0.00038 -0.00134
Cl3 0.00162 -0.00124 -0.00062
Cl4 -0.00166 0.00039 0.00005
Cl5 -0.00089 -0.00054 0.00061
Cl6 -0.00026 -0.00361 -0.00329
Cl7 -0.00102 0.00251 0.00645
Cl8 0.00001 -0.00123 -0.00086
Cl9 -0.00094 0.00043 -0.00028
Cl10 0.00011 0.00066 0.00186
Cl11 -0.00072 0.00067 0.00006
Cl12 -0.00062 -0.00063 0.00003
Cl13 -0.00013 0.00005 -0.00062
Cl14 0.00072 -0.00060 -0.00010
Cl15 0.00112 -0.00008 -0.00060
Cl16 -0.00017 0.00006 -0.00030
Cl17 0.00763 0.01628 -0.00168
Cl18 0.00143 -0.00023 0.00086
Cl19 0.00017 0.00080 0.00047
Cl20 -0.00014 0.00003 -0.00068
Cl21 0.00140 -0.00206 -0.00296
Cl22 -0.00089 0.00092 -0.00048
Cl23 -0.00030 0.00088 0.00021
Cl24 0.00033 -0.00011 -0.00111
Cl25 0.00169 0.00264 -0.00032
Cl26 0.00818 -0.07540 -0.01046
Cl27 0.00051 -0.00127 -0.00035
Cl28 0.00019 0.00069 0.00081
Cl29 -0.00153 0.00398 -0.00032
Cl30 0.00232 0.00033 -0.00082
Cl31 -0.00069 0.00076 -0.00053
Cl32 0.00012 -0.00143 -0.00061
Cl33 0.00078 -0.00058 -0.00044
Cl34 -0.00112 0.00022 -0.00277
Cl35 0.00032 0.00118 0.00004
Cl36 0.00034 -0.00029 -0.00041
Cl37 -0.00079 0.00059 0.00108
Cl38 0.00020 -0.00079 0.00023
Cl39 0.00165 0.00098 -0.00024
Cl40 -0.00443 -0.00156 0.00030
Cl41 -0.00056 0.00145 -0.00076
Cl42 0.00012 -0.00048 -0.00059

Cl26 moved by -0.00371 -0.01453 -0.00003
Al1 0.00062 0.00157 -0.00099
Al2 0.00175 0.00189 -0.00001
Al3 0.00054 -0.00035 0.00022
Al4 -0.00212 -0.00050 -0.00094
Al5 0.00691 0.00183 -0.00064
Al6 -0.00135 -0.00085 -0.00021
Al7 -0.00075 0.00044 0.00009
Al8 -0.00006 0.00112 -0.00086
Al9 -0.00038 -0.00093 -0.00167
Al10 0.00334 0.00122 0.00143
Bi1 0.00834 -0.04899 0.00772
Bi2 -0.00157 -0.00068 0.00213
Bi3 -0.00049 0.00144 -0.00158
Bi4 0.00193 -0.02046 -0.02227
Cl1 -0.00010 0.00023 -0.00037
Cl2 -0.00022 -0.00128 0.00050
Cl3 0.00172 -0.00139 -0.00023
Cl4 -0.00132 0.00053 0.00054
Cl5 -0.00028 0.00070 0.00078
Cl6 0.00122 0.00191 0.00143
Cl7 -0.00047 0.00438 -0.00560
Cl8 -0.00021 -0.00218 -0.00013
Cl9 0.00007 -0.00123 -0.00045
Cl10 -0.00236 0.00007 -0.00036
Cl11 -0.00046 0.00147 0.00008
Cl12 -0.00020 -0.00040 0.00051
Cl13 -0.00008 0.00012 0.00076
Cl14 0.00104 -0.00153 -0.00090
Cl15 0.00066 -0.00086 -0.00028
Cl16 -0.00031 0.00015 0.00103
Cl17 -0.00954 -0.01392 0.00406
Cl18 0.00026 -0.00128 -0.00021
Cl19 0.00001 0.00010 0.00050
Cl20 -0.00009 -0.00015 -0.00001
Cl21 -0.00055 0.00079 0.00239
Cl22 -0.00127 0.00056 -0.00073
Cl23 -0.00037 0.00056 0.00049
Cl24 0.00024 -0.00019 0.00005
Cl25 -0.00142 -0.00211 0.00044
Cl26 -0.00918 0.07851 0.00794
Cl27 0.00014 0.00008 -0.00039
Cl28 0.00080 0.00035 0.00006
Cl29 0.00134 -0.00227 0.00073
Cl30 0.00073 -0.00090 -0.00108
Cl31 -0.00102 0.00004 0.00092
Cl32 0.00036 -0.00118 0.00014
Cl33 0.00117 0.00006 -0.00029
Cl34 0.00019 0.00073 0.00147
Cl35 -0.00018 0.00078 0.00044
Cl36 0.00084 -0.00039 -0.00069
Cl37 -0.00036 0.00077 0.00030
Cl38 0.00012 -0.00063 -0.00051
Cl39 -0.00170 -0.00250 0.00067
Cl40 0.00417 0.00397 0.00182
Cl41 -0.00110 0.00100 0.00150
Cl42 0.00096 -0.00023 0.00025

Cl26 moved by 0.00014 0.00094 0.01497
Al1 0.00060 0.00155 -0.00165
Al2 0.00118 -0.00058 0.00147
Al3 -0.00023 -0.00120 0.00076
Al4 -0.00184 -0.00063 -0.00129
Al5 0.00387 0.00148 -0.00035
Al6 -0.00915 -0.00041 -0.00080
Al7 -0.00168 0.00121 -0.00455
Al8 -0.00044 0.00113 -0.00282
Al9 -0.00240 0.00076 -0.00368
Al10 0.00405 0.00321 0.00296
Bi1 0.00181 0.01238 0.00481
Bi2 0.00002 -0.00137 0.00409
Bi3 0.00005 0.00108 -0.00380
Bi4 -0.00688 0.00539 0.04794
Cl1 0.00159 -0.00061 0.00230
Cl2 -0.00001 -0.00066 0.00090
Cl3 0.00161 -0.00100 -0.00015
Cl4 -0.00118 0.00076 0.00087
Cl5 -0.00027 0.00007 0.00107
Cl6 0.00293 -0.00461 0.00309
Cl7 -0.00107 0.00967 -0.00732
Cl8 -0.00034 -0.00209 -0.00024
Cl9 -0.00035 -0.00034 -0.00065
Cl10 -0.00183 0.00005 -0.00065
Cl11 0.00095 0.00221 -0.00019
Cl12 -0.00046 -0.00009 0.00094
Cl13 0.00010 -0.00041 0.00170
Cl14 0.00097 -0.00097 -0.00128
Cl15 0.00076 -0.00074 0.00020
Cl16 -0.00010 0.00027 0.00154
Cl17 -0.00584 -0.00786 0.00346
Cl18 0.00028 -0.00110 -0.00036
Cl19 0.00015 0.00074 -0.00025
Cl20 0.00053 -0.00111 0.00124
Cl21 -0.00087 -0.00485 -0.00033
Cl22 -0.00176 -0.00002 -0.00154
Cl23 -0.00055 0.00052 0.00058
Cl24 0.00038 -0.00010 0.00039
Cl25 -0.00074 0.00017 0.00135
Cl26 0.00603 -0.01522 -0.07409
Cl27 0.00152 -0.00038 0.00003
Cl28 -0.00109 0.00104 0.00314
Cl29 -0.00001 0.00027 0.00007
Cl30 0.00090 -0.00104 -0.00243
Cl31 -0.00104 -0.00037 0.00117
Cl32 0.00040 -0.00125 0.00156
Cl33 0.00164 0.00020 -0.00021
Cl34 0.00884 0.00722 0.01840
Cl35 -0.00010 0.00034 0.00075
Cl36 0.00073 -0.00012 0.00083
Cl37 -0.00054 0.00108 -0.00012
Cl38 0.00022 -0.00026 -0.00119
Cl39 -0.00095 -0.00273 0.00058
Cl40 0.00292 0.00152 0.00203
Cl41 -0.00659 -0.00187 -0.00097
Cl42 0.00330 -0.00033 0.00070

Cl26 moved by -0.00014 -0.00094 -0.01497
Al1 0.00068 0.00077 0.00216
Al2 0.00030 0.00021 -0.00278
Al3 0.00199 0.00084 -0.00052
Al4 -0.00130 0.00011 -0.00082
Al5 -0.00462 -0.00064 -0.00149
Al6 0.00815 -0.00039 0.00242
Al7 -0.00042 -0.00143 0.00435
Al8 -0.00079 -0.00092 0.00317
Al9 0.00351 0.00042 0.00344
Al10 -0.00047 -0.00338 0.00203
Bi1 -0.00131 -0.01262 -0.01220
Bi2 -0.00175 -0.00179 -0.00220
Bi3 -0.00082 0.00197 0.00293
Bi4 0.00981 -0.01356 -0.04388
Cl1 -0.00213 0.00087 -0.00354
Cl2 0.00076 -0.00024 -0.00178
Cl3 0.00173 -0.00164 -0.00069
Cl4 -0.00181 0.00015 -0.00029
Cl5 -0.00091 0.00008 0.00031
Cl6 -0.00190 0.00270 -0.00482
Cl7 -0.00043 -0.00279 0.00835
Cl8 0.00014 -0.00133 -0.00074
Cl9 -0.00051 -0.00046 -0.00009
Cl10 -0.00039 0.00069 0.00218
Cl11 -0.00217 -0.00011 0.00034
Cl12 -0.00036 -0.00095 -0.00040
Cl13 -0.00030 0.00057 -0.00159
Cl14 0.00079 -0.00115 0.00028
Cl15 0.00103 -0.00017 -0.00110
Cl16 -0.00038 -0.00006 -0.00084
Cl17 0.00418 0.01067 -0.00114
Cl18 0.00142 -0.00041 0.00102
Cl19 0.00003 0.00015 0.00125
Cl20 -0.00077 0.00102 -0.00196
Cl21 0.00172 0.00364 -0.00018
Cl22 -0.00038 0.00153 0.00036
Cl23 -0.00012 0.00092 0.00011
Cl24 0.00019 -0.00021 -0.00147
Cl25 0.00105 0.00037 -0.00129
Cl26 -0.00685 0.01655 0.07611
Cl27 -0.00088 -0.00081 -0.00078
Cl28 0.00201 0.00002 -0.00223
Cl29 -0.00012 0.00138 0.00037
Cl30 0.00212 0.00047 0.00057
Cl31 -0.00066 0.00118 -0.00078
Cl32 0.00009 -0.00136 -0.00206
Cl33 0.00029 -0.00073 -0.00053
Cl34 -0.01006 -0.00648 -0.02032
Cl35 0.00025 0.00164 -0.00029
Cl36 0.00044 -0.00056 -0.00194
Cl37 -0.00061 0.00028 0.00150
Cl38 0.00010 -0.00118 0.00094
Cl39 0.00096 0.00128 -0.00019
Cl40 -0.00329 0.00081 0.00007
Cl41 0.00508 0.00441 0.00176
Cl42 -0.00229 -0.00039 -0.00110

Cl27 moved by 0.01500 -0.00004 -0.00003
Al1 0.00072 0.00089 0.00115
Al2 0.00012 -0.00062 -0.00041
Al3 0.00115 -0.00012 0.00034
Al4 0.05273 -0.00453 0.00100
Al5 -0.00120 0.00102 -0.00102
Al6 -0.00100 0.00025 0.00022
Al7 -0.00638 -0.00012 -0.00054
Al8 -0.00206 0.00124 0.00037
Al9 0.01591 -0.01381 0.00433
Al10 0.00256 -0.00001 0.00271
Bi1 -0.00291 -0.00302 -0.00889
Bi2 0.00057 -0.00481 0.00512
Bi3 0.00012 -0.00114 0.00023
Bi4 0.00080 -0.00310 0.00223
Cl1 0.00006 -0.00025 -0.00017
Cl2 0.00057 -0.00080 -0.00056
Cl3 0.00155 -0.00117 -0.00064
Cl4 -0.00198 0.00053 0.00023
Cl5 0.01256 -0.02109 0.00631
Cl6 0.01217 0.01082 -0.00128
Cl7 -0.00070 0.00340 0.00203
Cl8 -0.00020 -0.00158 -0.00065
Cl9 -0.00003 0.00089 -0.00063
Cl10 -0.00080 0.00041 0.00088
Cl11 -0.00051 0.00096 0.00009
Cl12 -0.00076 -0.00052 0.00001
Cl13 -0.00106 0.00045 0.00002
Cl14 0.00808 0.00991 -0.00523
Cl15 0.00198 -0.00023 -0.00050
Cl16 -0.00008 -0.00080 -0.00064
Cl17 -0.00043 0.00185 0.00113
Cl18 0.00126 -0.00073 0.00033
Cl19 0.00011 0.00054 0.00033
Cl20 0.00081 -0.00025 0.00048
Cl21 0.00037 -0.00093 -0.00022
Cl22 -0.00178 0.00059 -0.00152
Cl23 -0.00034 0.00174 0.00031
Cl24 0.00061 -0.00018 -0.00061
Cl25 0.00058 -0.00049 0.00005
Cl26 0.00027 0.00022 0.00038
Cl27 -0.11699 0.01216 -0.00266
Cl28 0.00238 0.00071 0.00084
Cl29 0.00024 0.00119 0.00009
Cl30 0.00075 -0.00030 -0.00100
Cl31 -0.00091 0.00047 -0.00001
Cl32 -0.00112 0.00216 -0.00409
Cl33 0.00085 -0.00048 -0.00029
Cl34 0.00006 0.00041 -0.00038
Cl35 0.00165 0.00093 0.00025
Cl36 0.01159 0.00221 0.00713
Cl37 0.00817 0.00051 -0.01037
Cl38 0.00022 -0.00065 -0.00021
Cl39 0.00117 -0.00046 0.00018
Cl40 -0.00148 0.00517 0.00348
Cl41 -0.00098 0.00106 0.00040
Cl42 0.00091 -0.00050 -0.00014

Cl27 moved by -0.01500 0.00004 0.00003
Al1 0.00054 0.00142 -0.00066
Al2 0.00138 0.00023 -0.00087
Al3 0.00060 -0.00024 -0.00007
Al4 -0.05017 0.00414 -0.00310
Al5 0.00054 -0.00019 -0.00081
Al6 -0.00014 -0.00103 0.00140
Al7 0.00429 -0.00007 0.00031
Al8 0.00084 -0.00102 -0.00007
Al9 -0.01489 0.01508 -0.00466
Al10 0.00104 -0.00013 0.00231
Bi1 0.00337 0.00290 0.00142
Bi2 -0.00229 0.00164 -0.00321
Bi3 -0.00088 0.00410 -0.00112
Bi4 0.00157 -0.00425 0.00533
Cl1 -0.00058 0.00050 -0.00104
Cl2 0.00017 -0.00011 -0.00030
Cl3 0.00180 -0.00146 -0.00021
Cl4 -0.00101 0.00038 0.00035
Cl5 -0.01356 0.02084 -0.00481
Cl6 -0.01141 -0.01283 -0.00054
Cl7 -0.00080 0.00356 -0.00106
Cl8 -0.00001 -0.00183 -0.00034
Cl9 -0.00084 -0.00168 -0.00011
Cl10 -0.00145 0.00032 0.00063
Cl11 -0.00070 0.00116 0.00005
Cl12 -0.00006 -0.00051 0.00052
Cl13 0.00085 -0.00027 0.00010
Cl14 -0.00622 -0.01186 0.00418
Cl15 -0.00020 -0.00070 -0.00039
Cl16 -0.00039 0.00101 0.00135
Cl17 -0.00133 0.00077 0.00120
Cl18 0.00043 -0.00077 0.00032
Cl19 0.00006 0.00036 0.00065
Cl20 -0.00105 0.00014 -0.00118
Cl21 0.00047 -0.00035 -0.00025
Cl22 -0.00037 0.00091 0.00033
Cl23 -0.00032 -0.00028 0.00039
Cl24 -0.00004 -0.00011 -0.00045
Cl25 -0.00031 0.00102 0.00002
Cl26 -0.00065 0.00007 -0.00200
Cl27 0.11163 -0.01331 0.00183
Cl28 -0.00140 0.00033 0.00003
Cl29 -0.00038 0.00048 0.00034
Cl30 0.00227 -0.00027 -0.00088
Cl31 -0.00079 0.00033 0.00040
Cl32 0.00162 -0.00466 0.00345
Cl33 0.00109 -0.00005 -0.00045
Cl34 -0.00108 0.00046 -0.00114
Cl35 -0.00155 0.00105 0.00024
Cl36 -0.01025 -0.00282 -0.00805
Cl37 -0.00917 0.00081 0.01153
Cl38 0.00010 -0.00078 -0.00005
Cl39 -0.00116 -0.00097 0.00022
Cl40 0.00123 -0.00267 -0.00126
Cl41 -0.00062 0.00144 0.00036
Cl42 0.00016 -0.00022 -0.00022

Cl27 moved by 0.00371 0.01453 0.00003
Al1 -0.00008 0.00018 -0.00076
Al2 0.00032 -0.00134 -0.00049
Al3 0.00140 -0.00021 0.00062
Al4 -0.00372 0.01333 -0.00279
Al5 -0.00061 -0.00113 -0.00096
Al6 -0.00074 0.00049 0.00081
Al7 -0.00445 0.00088 -0.00017
Al8 -0.00011 -0.00039 0.00014
Al9 0.00125 0.04890 -0.01094
Al10 0.00267 0.00039 0.00342
Bi1 -0.00484 -0.00159 -0.00734
Bi2 -0.00173 -0.00285 0.00830
Bi3 -0.00119 -0.00288 0.00145
Bi4 0.00117 -0.00231 0.00325
Cl1 0.00003 -0.00078 -0.00053
Cl2 0.00036 0.00031 -0.00059
Cl3 0.00213 -0.00041 -0.00043
Cl4 -0.00181 0.00043 -0.00008
Cl5 -0.01703 0.00774 -0.00233
Cl6 0.01087 0.00694 -0.00152
Cl7 -0.00062 0.00316 0.00188
Cl8 -0.00018 -0.00145 -0.00089
Cl9 -0.00006 0.00092 -0.00065
Cl10 -0.00100 0.00063 0.00089
Cl11 -0.00063 0.00099 0.00003
Cl12 -0.00083 -0.00055 -0.00028
Cl13 -0.00012 0.00150 -0.00092
Cl14 0.01637 0.01486 -0.00878
Cl15 0.00157 -0.00016 -0.00051
Cl16 -0.00119 0.00327 0.00324
Cl17 -0.00063 0.00203 0.00110
Cl18 0.00107 -0.00047 0.00049
Cl19 0.00007 0.00077 0.00018
Cl20 0.00051 -0.00052 0.00046
Cl21 0.00019 -0.00111 -0.00024
Cl22 -0.00175 0.00047 -0.00216
Cl23 0.00029 0.00239 0.00032
Cl24 0.00007 0.00003 -0.00022
Cl25 -0.00003 0.00099 0.00001
Cl26 0.00006 -0.00053 -0.00026
Cl27 -0.01611 -0.11586 0.01694
Cl28 0.00137 -0.00032 0.00051
Cl29 0.00069 0.00145 -0.00004
Cl30 0.00128 -0.00036 -0.00183
Cl31 -0.00086 0.00044 0.00015
Cl32 0.00125 0.00561 -0.01206
Cl33 0.00075 -0.00054 -0.00033
Cl34 -0.00020 0.00027 -0.00079
Cl35 0.00030 0.00072 0.00028
Cl36 0.00880 -0.00011 0.00423
Cl37 0.00137 -0.00123 -0.00174
Cl38 0.00017 -0.00048 -0.00017
Cl39 0.00116 -0.00001 0.00015
Cl40 0.00337 0.01723 0.01177
Cl41 -0.00105 0.00077 0.00038
Cl42 0.00067 -0.00053 -0.00022

Cl27 moved by -0.00371 -0.01453 -0.00003
Al1 0.00134 0.00213 0.00125
Al2 0.00117 0.00095 -0.00078
Al3 0.00035 -0.00016 -0.00036
Al4 0.00087 -0.01387 0.00066
Al5 -0.00005 0.00198 -0.00089
Al6 -0.00039 -0.00129 0.00082
Al7 0.00238 -0.00107 -0.00007
Al8 -0.00110 0.00062 0.00017
Al9 -0.00029 -0.05287 0.01223
Al10 0.00093 -0.00052 0.00160
Bi1 0.00540 0.00145 -0.00014
Bi2 0.00000 -0.00024 -0.00637
Bi3 0.00043 0.00591 -0.00235
Bi4 0.00121 -0.00506 0.00431
Cl1 -0.00054 0.00103 -0.00068
Cl2 0.00038 -0.00121 -0.00027
Cl3 0.00122 -0.00222 -0.00042
Cl4 -0.00117 0.00048 0.00066
Cl5 0.01602 -0.00752 0.00374
Cl6 -0.01016 -0.00886 -0.00031
Cl7 -0.00089 0.00381 -0.00092
Cl8 -0.00003 -0.00197 -0.00010
Cl9 -0.00081 -0.00174 -0.00009
Cl10 -0.00124 0.00010 0.00062
Cl11 -0.00058 0.00113 0.00011
Cl12 0.00001 -0.00048 0.00082
Cl13 -0.00008 -0.00133 0.00105
Cl14 -0.01415 -0.01660 0.00762
Cl15 0.00021 -0.00077 -0.00038
Cl16 0.00068 -0.00295 -0.00243
Cl17 -0.00114 0.00059 0.00124
Cl18 0.00062 -0.00104 0.00017
Cl19 0.00011 0.00013 0.00080
Cl20 -0.00075 0.00042 -0.00117
Cl21 0.00065 -0.00017 -0.00024
Cl22 -0.00041 0.00103 0.00096
Cl23 -0.00095 -0.00096 0.00038
Cl24 0.00050 -0.00033 -0.00084
Cl25 0.00031 -0.00048 0.00007
Cl26 -0.00042 0.00085 -0.00135
Cl27 0.01637 0.11987 -0.01923
Cl28 -0.00040 0.00135 0.00036
Cl29 -0.00082 0.00021 0.00046
Cl30 0.00174 -0.00021 -0.00005
Cl31 -0.00085 0.00037 0.00024
Cl32 -0.00076 -0.00823 0.01169
Cl33 0.00119 0.00002 -0.00041
Cl34 -0.00083 0.00061 -0.00073
Cl35 -0.00016 0.00125 0.00018
Cl36 -0.00764 -0.00059 -0.00533
Cl37 -0.00263 0.00258 0.00324
Cl38 0.00015 -0.00095 -0.00009
Cl39 -0.00117 -0.00143 0.00025
Cl40 -0.00371 -0.01528 -0.00994
Cl41 -0.00055 0.00173 0.00037
Cl42 0.00039 -0.00018 -0.00013

Cl27 moved by 0.00014 0.00094 0.01497
Al1 0.00150 0.00153 0.00021
Al2 0.00121 0.00005 -0.00108
Al3 0.00043 0.00004 -0.00102
Al4 0.00235 -0.00143 0.00875
Al5 -0.00034 0.00039 -0.00045
Al6 -0.00079 -0.00017 -0.00003
Al7 -0.00388 0.00019 0.00088
Al8 -0.00109 0.00036 0.00067
Al9 0.00177 -0.00925 0.01040
Al10 0.00153 0.00000 0.00147
Bi1 -0.00196 0.00019 -0.00299
Bi2 -0.00101 0.00101 -0.00127
Bi3 0.00020 0.00611 -0.00065
Bi4 0.00103 -0.00379 0.00276
Cl1 -0.00008 -0.00006 -0.00052
Cl2 0.00044 -0.00048 -0.00077
Cl3 0.00127 -0.00146 -0.00042
Cl4 -0.00107 0.00049 0.00061
Cl5 0.00383 -0.00394 -0.00208
Cl6 -0.00106 -0.00220 -0.00215
Cl7 -0.00071 0.00339 0.00054
Cl8 -0.00013 -0.00181 -0.00006
Cl9 -0.00081 -0.00091 -0.00019
Cl10 -0.00116 0.00033 0.00081
Cl11 -0.00056 0.00102 0.00026
Cl12 -0.00011 -0.00049 0.00078
Cl13 -0.00012 -0.00023 -0.00060
Cl14 -0.00194 -0.00420 -0.00082
Cl15 0.00140 -0.00019 -0.00060
Cl16 -0.00081 0.00215 0.00117
Cl17 -0.00076 0.00139 0.00111
Cl18 0.00068 -0.00081 0.00019
Cl19 0.00009 0.00034 0.00094
Cl20 0.00041 -0.00016 0.00042
Cl21 0.00043 -0.00068 -0.00010
Cl22 -0.00081 0.00084 0.00002
Cl23 -0.00111 -0.00106 0.00029
Cl24 0.00034 -0.00024 -0.00063
Cl25 0.00025 0.00012 -0.00022
Cl26 -0.00005 0.00009 -0.00037
Cl27 -0.00219 0.01106 -0.04786
Cl28 0.00061 0.00046 -0.00054
Cl29 -0.00033 0.00055 0.00032
Cl30 0.00181 -0.00032 -0.00036
Cl31 -0.00092 0.00032 0.00045
Cl32 -0.00152 -0.01389 0.01451
Cl33 0.00112 -0.00033 -0.00025
Cl34 -0.00052 0.00056 -0.00033
Cl35 0.00016 0.00099 0.00028
Cl36 0.01064 0.00130 0.00398
Cl37 -0.01012 0.00142 0.00833
Cl38 0.00017 -0.00078 0.00029
Cl39 0.00055 -0.00061 0.00003
Cl40 0.00181 0.01178 0.00511
Cl41 -0.00068 0.00126 0.00044
Cl42 0.00059 -0.00025 0.00033

Cl27 moved by -0.00014 -0.00094 -0.01497
Al1 -0.00021 0.00079 0.00029
Al2 0.00028 -0.00044 -0.00021
Al3 0.00132 -0.00041 0.00128
Al4 -0.00582 0.00102 -0.01098
Al5 -0.00032 0.00044 -0.00140
Al6 -0.00035 -0.00061 0.00167
Al7 0.00179 -0.00037 -0.00111
Al8 -0.00012 -0.00013 -0.00038
Al9 -0.00075 0.01048 -0.01093
Al10 0.00207 -0.00014 0.00356
Bi1 0.00247 -0.00033 -0.00451
Bi2 -0.00072 -0.00417 0.00318
Bi3 -0.00096 -0.00305 -0.00022
Bi4 0.00135 -0.00356 0.00479
Cl1 -0.00044 0.00032 -0.00069
Cl2 0.00030 -0.00042 -0.00009
Cl3 0.00206 -0.00117 -0.00042
Cl4 -0.00191 0.00043 -0.00003
Cl5 -0.00514 0.00423 0.00340
Cl6 0.00206 0.00047 0.00027
Cl7 -0.00079 0.00357 0.00043
Cl8 -0.00008 -0.00161 -0.00093
Cl9 -0.00005 0.00011 -0.00055
Cl10 -0.00108 0.00040 0.00070
Cl11 -0.00065 0.00111 -0.00011
Cl12 -0.00071 -0.00054 -0.00024
Cl13 -0.00009 0.00041 0.00072
Cl14 0.00371 0.00205 -0.00015
Cl15 0.00038 -0.00074 -0.00029
Cl16 0.00032 -0.00188 -0.00045
Cl17 -0.00100 0.00123 0.00123
Cl18 0.00101 -0.00070 0.00046
Cl19 0.00009 0.00056 0.00004
Cl20 -0.00064 0.00005 -0.00112
Cl21 0.00041 -0.00060 -0.00038
Cl22 -0.00135 0.00065 -0.00122
Cl23 0.00043 0.00247 0.00041
Cl24 0.00023 -0.00006 -0.00044
Cl25 0.00004 0.00040 0.00030
Cl26 -0.00032 0.00021 -0.00124
Cl27 0.00301 -0.01213 0.04712
Cl28 0.00037 0.00057 0.00141
Cl29 0.00020 0.00112 0.00010
Cl30 0.00122 -0.00025 -0.00153
Cl31 -0.00079 0.00048 -0.00006
Cl32 0.00196 0.01095 -0.01464
Cl33 0.00082 -0.00020 -0.00050
Cl34 -0.00051 0.00031 -0.00118
Cl35 -0.00003 0.00098 0.00020
Cl36 -0.00928 -0.00195 -0.00500
Cl37 0.00918 -0.00010 -0.00706
Cl38 0.00015 -0.00065 -0.00055
Cl39 -0.00054 -0.00082 0.00037
Cl40 -0.00214 -0.00958 -0.00299
Cl41 -0.00092 0.00125 0.00032
Cl42 0.00048 -0.00047 -0.00069

Cl28 moved by 0.01500 -0.00004 -0.00003
Al1 -0.00082 0.00124 -0.00034
Al2 0.00165 -0.00024 -0.00060
Al3 0.00139 -0.00025 -0.00024
Al4 0.04929 -0.00206 -0.00408
Al5 -0.00013 -0.00108 0.00002
Al6 -0.00002 -0.00101 -0.00136
Al7 0.01483 -0.00468 -0.01500
Al8 -0.00230 -0.00527 0.00059
Al9 -0.00495 0.00022 -0.00009
Al10 0.00101 -0.00009 0.00202
Bi1 -0.00115 0.00102 -0.00267
Bi2 -0.00005 0.00032 -0.00344
Bi3 -0.00062 0.00149 0.00017
Bi4 0.00085 -0.00389 0.00401
Cl1 -0.00190 -0.00070 0.00322
Cl2 0.00046 0.00004 -0.00048
Cl3 0.00208 -0.00128 -0.00034
Cl4 -0.00166 0.00047 0.00029
Cl5 0.01126 0.00822 -0.00074
Cl6 0.00269 -0.00127 -0.00127
Cl7 -0.00071 0.00338 0.00024
Cl8 0.00011 -0.00183 -0.00025
Cl9 -0.00106 -0.00116 -0.00016
Cl10 -0.00135 0.00036 0.00044
Cl11 -0.00097 0.00080 0.00052
Cl12 -0.00053 -0.00057 0.00020
Cl13 0.00099 0.00074 -0.00048
Cl14 0.00862 -0.00980 0.00492
Cl15 -0.00067 0.00269 0.00112
Cl16 0.00102 0.00073 0.00053
Cl17 -0.00021 0.00142 0.00105
Cl18 0.00034 -0.00069 0.00007
Cl19 -0.00004 0.00048 0.00064
Cl20 -0.00107 0.00019 0.00002
Cl21 0.00071 -0.00049 -0.00022
Cl22 -0.00052 0.00091 0.00047
Cl23 -0.00006 0.00051 0.00039
Cl24 0.00095 0.00054 0.00000
Cl25 0.00146 0.00322 -0.00094
Cl26 0.00075 -0.00040 -0.00236
Cl27 0.00221 -0.00016 -0.00029
Cl28 -0.11929 0.00441 0.01223
Cl29 -0.00080 0.00073 0.00027
Cl30 0.00187 -0.00022 -0.00058
Cl31 -0.00061 0.00025 0.00039
Cl32 0.00067 -0.00123 -0.00071
Cl33 0.00041 -0.00015 -0.00004
Cl34 -0.00048 0.00047 -0.00055
Cl35 0.01375 0.00827 0.01174
Cl36 0.01566 -0.00727 -0.02207
Cl37 0.00561 0.00190 0.01171
Cl38 0.00001 -0.00067 -0.00001
Cl39 0.00027 -0.00108 0.00008
Cl40 0.00093 0.00142 0.00141
Cl41 -0.00035 0.00140 0.00045
Cl42 0.00046 -0.00028 0.00008

Cl28 moved by -0.01500 0.00004 0.00003
Al1 0.00210 0.00107 0.00084
Al2 -0.00016 -0.00015 -0.00068
Al3 0.00034 -0.00013 0.00051
Al4 -0.05818 0.00162 0.00156
Al5 -0.00052 0.00193 -0.00186
Al6 -0.00111 0.00024 0.00305
Al7 -0.01684 0.00446 0.01467
Al8 0.00114 0.00548 -0.00029
Al9 0.00607 0.00094 -0.00022
Al10 0.00259 -0.00005 0.00300
Bi1 0.00167 -0.00115 -0.00481
Bi2 -0.00168 -0.00347 0.00536
Bi3 -0.00014 0.00155 -0.00108
Bi4 0.00154 -0.00346 0.00357
Cl1 0.00137 0.00101 -0.00460
Cl2 0.00028 -0.00095 -0.00037
Cl3 0.00126 -0.00136 -0.00051
Cl4 -0.00132 0.00044 0.00029
Cl5 -0.01263 -0.00827 0.00217
Cl6 -0.00168 -0.00050 -0.00061
Cl7 -0.00079 0.00359 0.00072
Cl8 -0.00031 -0.00158 -0.00074
Cl9 0.00020 0.00036 -0.00058
Cl10 -0.00090 0.00037 0.00107
Cl11 -0.00023 0.00133 -0.00039
Cl12 -0.00029 -0.00046 0.00034
Cl13 -0.00120 -0.00059 0.00062
Cl14 -0.00699 0.00787 -0.00599
Cl15 0.00240 -0.00373 -0.00207
Cl16 -0.00149 -0.00052 0.00018
Cl17 -0.00155 0.00120 0.00129
Cl18 0.00135 -0.00082 0.00059
Cl19 0.00022 0.00042 0.00034
Cl20 0.00084 -0.00030 -0.00074
Cl21 0.00013 -0.00079 -0.00026
Cl22 -0.00163 0.00058 -0.00167
Cl23 -0.00061 0.00093 0.00031
Cl24 -0.00039 -0.00084 -0.00107
Cl25 -0.00113 -0.00264 0.00100
Cl26 -0.00109 0.00070 0.00071
Cl27 -0.00157 -0.00103 -0.00045
Cl28 0.12622 -0.00360 -0.01125
Cl29 0.00066 0.00093 0.00015
Cl30 0.00115 -0.00035 -0.00130
Cl31 -0.00110 0.00056 -0.00001
Cl32 -0.00019 -0.00139 0.00023
Cl33 0.00154 -0.00037 -0.00070
Cl34 -0.00056 0.00040 -0.00098
Cl35 -0.01336 -0.00618 -0.01098
Cl36 -0.01470 0.00674 0.02143
Cl37 -0.00684 -0.00057 -0.01047
Cl38 0.00031 -0.00076 -0.00025
Cl39 -0.00026 -0.00036 0.00032
Cl40 -0.00126 0.00093 0.00072
Cl41 -0.00124 0.00111 0.00030
Cl42 0.00060 -0.00043 -0.00044

Cl28 moved by 0.00371 0.01453 0.00003
Al1 -0.00005 0.00080 -0.00011
Al2 0.00091 -0.00020 -0.00056
Al3 0.00068 -0.00036 -0.00017
Al4 0.00720 0.00833 -0.00013
Al5 -0.00022 -0.00071 0.00002
Al6 -0.00057 0.00106 0.00191
Al7 0.00157 0.01110 0.00917
Al8 -0.00413 -0.00156 0.00118
Al9 -0.00388 0.00130 0.00006
Al10 0.00176 0.00014 0.00202
Bi1 -0.00013 -0.00044 -0.00342
Bi2 -0.00125 0.00091 0.00166
Bi3 -0.00053 0.00080 0.00011
Bi4 0.00110 -0.00348 0.00356
Cl1 -0.00059 0.00129 -0.00921
Cl2 0.00067 0.00008 -0.00098
Cl3 0.00187 -0.00103 -0.00043
Cl4 -0.00150 0.00056 0.00047
Cl5 0.01355 0.00694 -0.00097
Cl6 0.00056 -0.00080 -0.00118
Cl7 -0.00074 0.00344 0.00051
Cl8 -0.00003 -0.00167 -0.00026
Cl9 -0.00057 -0.00086 -0.00035
Cl10 -0.00118 0.00048 0.00068
Cl11 -0.00048 0.00139 -0.00027
Cl12 -0.00046 -0.00050 0.00028
Cl13 0.00079 0.00123 -0.00064
Cl14 -0.00521 0.00260 -0.00349
Cl15 0.00354 0.01158 0.00735
Cl16 0.00013 0.00035 0.00036
Cl17 -0.00074 0.00175 0.00099
Cl18 0.00076 -0.00079 0.00017
Cl19 0.00010 0.00053 0.00058
Cl20 -0.00029 -0.00098 0.00027
Cl21 0.00040 -0.00077 -0.00016
Cl22 -0.00107 0.00071 -0.00068
Cl23 -0.00031 0.00096 0.00032
Cl24 0.00104 0.00017 -0.00012
Cl25 0.00189 0.00227 -0.00099
Cl26 -0.00031 0.00028 -0.00070
Cl27 0.00097 -0.00136 -0.00035
Cl28 -0.02612 -0.04467 -0.01880
Cl29 0.00001 0.00078 0.00017
Cl30 0.00166 -0.00034 -0.00088
Cl31 -0.00077 0.00033 0.00051
Cl32 0.00062 -0.00135 -0.00097
Cl33 0.00114 -0.00031 -0.00042
Cl34 -0.00082 0.00033 -0.00086
Cl35 0.00664 0.00216 0.00515
Cl36 -0.00264 -0.00412 -0.00044
Cl37 0.00437 -0.00050 0.00766
Cl38 0.00015 -0.00062 -0.00011
Cl39 0.00009 0.00075 0.00050
Cl40 0.00054 0.00133 0.00146
Cl41 -0.00070 0.00111 0.00050
Cl42 0.00056 -0.00041 0.00002

Cl28 moved by -0.00371 -0.01453 -0.00003
Al1 0.00131 0.00152 0.00061
Al2 0.00059 -0.00018 -0.00072
Al3 0.00106 -0.00001 0.00043
Al4 -0.01033 -0.00876 -0.00211
Al5 -0.00043 0.00157 -0.00187
Al6 -0.00056 -0.00185 -0.00026
Al7 -0.00361 -0.01145 -0.00928
Al8 0.00289 0.00180 -0.00086
Al9 0.00502 -0.00015 -0.00037
Al10 0.00184 -0.00028 0.00301
Bi1 0.00065 0.00032 -0.00408
Bi2 -0.00048 -0.00408 0.00023
Bi3 -0.00022 0.00223 -0.00101
Bi4 0.00129 -0.00388 0.00401
Cl1 0.00008 -0.00101 0.00806
Cl2 0.00007 -0.00099 0.00012
Cl3 0.00147 -0.00160 -0.00042
Cl4 -0.00149 0.00035 0.00012
Cl5 -0.01509 -0.00697 0.00241
Cl6 0.00040 -0.00094 -0.00070
Cl7 -0.00077 0.00352 0.00046
Cl8 -0.00018 -0.00175 -0.00073
Cl9 -0.00030 0.00006 -0.00038
Cl10 -0.00106 0.00025 0.00083
Cl11 -0.00073 0.00074 0.00041
Cl12 -0.00036 -0.00053 0.00026
Cl13 -0.00101 -0.00108 0.00078
Cl14 0.00691 -0.00471 0.00249
Cl15 -0.00172 -0.01217 -0.00800
Cl16 -0.00060 -0.00014 0.00035
Cl17 -0.00102 0.00087 0.00135
Cl18 0.00093 -0.00072 0.00048
Cl19 0.00008 0.00037 0.00040
Cl20 0.00005 0.00087 -0.00099
Cl21 0.00044 -0.00050 -0.00032
Cl22 -0.00108 0.00079 -0.00051
Cl23 -0.00036 0.00048 0.00037
Cl24 -0.00046 -0.00047 -0.00094
Cl25 -0.00153 -0.00170 0.00105
Cl26 -0.00005 0.00003 -0.00091
Cl27 -0.00033 0.00019 -0.00039
Cl28 0.02714 0.04566 0.01948
Cl29 -0.00015 0.00088 0.00025
Cl30 0.00137 -0.00024 -0.00099
Cl31 -0.00094 0.00047 -0.00013
Cl32 -0.00015 -0.00126 0.00050
Cl33 0.00080 -0.00022 -0.00032
Cl34 -0.00021 0.00054 -0.00065
Cl35 -0.00645 -0.00021 -0.00463
Cl36 0.00400 0.00337 -0.00083
Cl37 -0.00557 0.00191 -0.00632
Cl38 0.00017 -0.00081 -0.00015
Cl39 -0.00008 -0.00225 -0.00013
Cl40 -0.00087 0.00102 0.00067
Cl41 -0.00090 0.00140 0.00025
Cl42 0.00051 -0.00031 -0.00038

Cl28 moved by 0.00014 0.00094 0.01497
Al1 0.00042 0.00086 -0.00048
Al2 0.00141 0.00084 -0.00141
Al3 0.00162 0.00077 -0.00161
Al4 -0.01512 0.00204 0.01402
Al5 -0.00056 -0.00082 0.00055
Al6 -0.00101 -0.00142 -0.00487
Al7 -0.00439 0.01478 0.05932
Al8 -0.00302 -0.00240 0.00259
Al9 -0.00045 0.00056 0.00145
Al10 0.00121 0.00004 0.00039
Bi1 0.00124 -0.00058 -0.00376
Bi2 -0.00190 0.00362 -0.00374
Bi3 -0.00049 0.00097 -0.00008
Bi4 0.00042 -0.00408 0.00073
Cl1 0.00017 -0.00708 0.01712
Cl2 0.00077 0.00015 -0.00158
Cl3 0.00178 -0.00122 -0.00033
Cl4 -0.00166 0.00044 0.00056
Cl5 0.00067 0.00040 -0.00084
Cl6 0.00033 -0.00102 -0.00131
Cl7 -0.00073 0.00335 0.00090
Cl8 -0.00001 -0.00176 0.00023
Cl9 -0.00107 -0.00186 -0.00011
Cl10 -0.00114 0.00050 0.00093
Cl11 -0.00103 0.00022 0.00136
Cl12 -0.00049 -0.00058 0.00062
Cl13 0.00010 0.00053 -0.00059
Cl14 0.00532 -0.00544 -0.00014
Cl15 0.00327 0.00834 0.00306
Cl16 0.00000 0.00046 0.00014
Cl17 -0.00079 0.00152 0.00099
Cl18 0.00068 -0.00076 0.00006
Cl19 -0.00004 0.00013 0.00133
Cl20 -0.00001 0.00004 0.00134
Cl21 0.00045 -0.00076 0.00008
Cl22 -0.00055 0.00091 0.00064
Cl23 -0.00038 0.00105 0.00042
Cl24 0.00086 0.00021 -0.00021
Cl25 0.00005 0.00003 -0.00124
Cl26 -0.00160 0.00090 0.00184
Cl27 0.00076 -0.00067 -0.00135
Cl28 0.01104 -0.02569 -0.12562
Cl29 -0.00031 -0.00004 0.00071
Cl30 0.00226 -0.00023 -0.00014
Cl31 -0.00072 0.00053 0.00108
Cl32 0.00040 -0.00151 -0.00114
Cl33 0.00036 -0.00063 0.00031
Cl34 0.00053 0.00085 0.00088
Cl35 0.00994 0.00489 0.00552
Cl36 -0.02170 0.00508 0.01164
Cl37 0.01303 0.00144 0.01671
Cl38 0.00001 -0.00089 0.00061
Cl39 -0.00023 0.00080 0.00016
Cl40 -0.00015 0.00113 0.00064
Cl41 -0.00041 0.00124 0.00074
Cl42 0.00085 -0.00019 0.00085

Cl28 moved by -0.00014 -0.00094 -0.01497
Al1 0.00085 0.00146 0.00098
Al2 0.00009 -0.00123 0.00012
Al3 0.00013 -0.00113 0.00188
Al4 0.01202 -0.00254 -0.01625
Al5 -0.00009 0.00167 -0.00240
Al6 -0.00012 0.00060 0.00648
Al7 0.00250 -0.01321 -0.05401
Al8 0.00180 0.00263 -0.00229
Al9 0.00149 0.00061 -0.00177
Al10 0.00238 -0.00018 0.00463
Bi1 -0.00074 0.00046 -0.00374
Bi2 0.00019 -0.00681 0.00562
Bi3 -0.00027 0.00205 -0.00080
Bi4 0.00196 -0.00327 0.00683
Cl1 -0.00068 0.00709 -0.01792
Cl2 -0.00002 -0.00105 0.00072
Cl3 0.00156 -0.00141 -0.00051
Cl4 -0.00133 0.00046 0.00002
Cl5 -0.00169 -0.00016 0.00221
Cl6 0.00064 -0.00072 -0.00057
Cl7 -0.00078 0.00361 0.00008
Cl8 -0.00019 -0.00165 -0.00122
Cl9 0.00020 0.00106 -0.00063
Cl10 -0.00110 0.00023 0.00058
Cl11 -0.00018 0.00189 -0.00120
Cl12 -0.00034 -0.00046 -0.00009
Cl13 -0.00030 -0.00035 0.00071
Cl14 -0.00350 0.00325 -0.00078
Cl15 -0.00148 -0.00915 -0.00393
Cl16 -0.00047 -0.00025 0.00058
Cl17 -0.00097 0.00110 0.00135
Cl18 0.00101 -0.00075 0.00059
Cl19 0.00022 0.00077 -0.00035
Cl20 -0.00023 -0.00015 -0.00206
Cl21 0.00040 -0.00052 -0.00055
Cl22 -0.00160 0.00058 -0.00183
Cl23 -0.00029 0.00039 0.00028
Cl24 -0.00029 -0.00051 -0.00086
Cl25 0.00023 0.00047 0.00132
Cl26 0.00129 -0.00061 -0.00350
Cl27 -0.00011 -0.00052 0.00060
Cl28 -0.00993 0.02506 0.12071
Cl29 0.00017 0.00172 -0.00030
Cl30 0.00076 -0.00034 -0.00173
Cl31 -0.00099 0.00028 -0.00070
Cl32 0.00009 -0.00111 0.00064
Cl33 0.00158 0.00011 -0.00105
Cl34 -0.00155 0.00002 -0.00239
Cl35 -0.00964 -0.00288 -0.00498
Cl36 0.02247 -0.00566 -0.01261
Cl37 -0.01455 -0.00015 -0.01561
Cl38 0.00031 -0.00054 -0.00088
Cl39 0.00023 -0.00227 0.00024
Cl40 -0.00016 0.00123 0.00151
Cl41 -0.00119 0.00126 0.00002
Cl42 0.00021 -0.00053 -0.00121

Cl29 moved by 0.01500 -0.00004 -0.00003
Al1 0.00021 0.00113 -0.00099
Al2 0.01382 -0.01925 0.00236
Al3 0.00140 -0.00285 0.00093
Al4 -0.00078 -0.00257 0.00105
Al5 -0.00224 -0.00140 -0.00548
Al6 -0.00044 -0.00089 0.00127
Al7 -0.00036 -0.00007 -0.00015
Al8 -0.00044 0.00021 -0.00191
Al9 0.00029 -0.00024 0.00005
Al10 -0.00115 -0.00302 -0.00554
Bi1 -0.00125 0.00034 -0.00397
Bi2 0.05572 -0.00018 -0.00231
Bi3 0.00032 0.00176 -0.00044
Bi4 -0.00104 -0.00351 0.00439
Cl1 -0.00033 0.00025 -0.00066
Cl2 0.00047 -0.00026 0.00000
Cl3 0.00162 -0.00157 -0.00019
Cl4 -0.00197 0.00073 -0.00047
Cl5 -0.00063 0.00051 0.00042
Cl6 0.00076 -0.00073 -0.00083
Cl7 -0.00037 0.00352 0.00033
Cl8 0.00021 -0.00198 0.00089
Cl9 0.00479 -0.00966 0.00074
Cl10 0.01527 0.01602 0.00287
Cl11 -0.00047 0.00146 -0.00011
Cl12 -0.00110 -0.00019 0.00025
Cl13 -0.00010 0.00013 0.00009
Cl14 0.00001 -0.00041 -0.00600
Cl15 0.00051 -0.00066 -0.00030
Cl16 0.00028 0.00014 0.00088
Cl17 0.00036 0.00107 0.00173
Cl18 -0.00046 0.00164 0.00232
Cl19 -0.00183 0.00393 -0.00244
Cl20 -0.00018 0.00003 -0.00036
Cl21 0.00585 -0.00044 -0.00079
Cl22 -0.00165 0.00130 0.00284
Cl23 -0.00039 0.00050 0.00055
Cl24 0.00054 -0.00018 -0.00029
Cl25 0.00128 0.00071 0.00341
Cl26 0.00074 -0.00159 -0.00064
Cl27 0.00063 0.00010 -0.00069
Cl28 -0.00023 0.00079 0.00018
Cl29 -0.10765 0.00856 0.00050
Cl30 0.02071 -0.00097 0.00782
Cl31 -0.00033 0.00038 0.00043
Cl32 0.00028 -0.00120 -0.00034
Cl33 0.00079 0.00001 -0.00051
Cl34 -0.00037 0.00048 -0.00085
Cl35 -0.00007 0.00077 0.00043
Cl36 0.00012 -0.00005 -0.00106
Cl37 -0.00304 0.00385 -0.00130
Cl38 -0.00050 -0.00011 -0.00018
Cl39 0.00063 0.00016 0.00055
Cl40 0.00030 0.00132 0.00105
Cl41 0.00043 0.00256 0.00082
Cl42 0.00105 -0.00040 -0.00040

Cl29 moved by -0.01500 0.00004 0.00003
Al1 0.00106 0.00117 0.00151
Al2 -0.01214 0.01907 -0.00368
Al3 0.00033 0.00258 -0.00070
Al4 -0.00238 0.00206 -0.00320
Al5 0.00168 0.00224 0.00363
Al6 -0.00068 0.00011 0.00037
Al7 -0.00175 -0.00013 -0.00009
Al8 -0.00077 0.00002 0.00221
Al9 0.00083 0.00143 -0.00036
Al10 0.00474 0.00291 0.01068
Bi1 0.00177 -0.00046 -0.00354
Bi2 -0.06157 -0.00353 0.00445
Bi3 -0.00110 0.00126 -0.00047
Bi4 0.00345 -0.00380 0.00316
Cl1 -0.00019 0.00001 -0.00055
Cl2 0.00027 -0.00063 -0.00087
Cl3 0.00172 -0.00105 -0.00066
Cl4 -0.00100 0.00017 0.00108
Cl5 -0.00055 -0.00036 0.00097
Cl6 0.00020 -0.00102 -0.00104
Cl7 -0.00113 0.00343 0.00064
Cl8 -0.00042 -0.00142 -0.00190
Cl9 -0.00572 0.00909 -0.00151
Cl10 -0.01727 -0.01491 -0.00137
Cl11 -0.00075 0.00065 0.00027
Cl12 0.00030 -0.00085 0.00029
Cl13 -0.00010 0.00003 0.00004
Cl14 0.00176 -0.00171 0.00509
Cl15 0.00127 -0.00027 -0.00059
Cl16 -0.00076 0.00008 -0.00016
Cl17 -0.00213 0.00155 0.00061
Cl18 0.00208 -0.00329 -0.00177
Cl19 0.00200 -0.00322 0.00359
Cl20 -0.00005 -0.00014 -0.00035
Cl21 -0.00496 -0.00089 0.00023
Cl22 -0.00048 0.00020 -0.00408
Cl23 -0.00027 0.00095 0.00014
Cl24 0.00003 -0.00012 -0.00078
Cl25 -0.00097 -0.00018 -0.00327
Cl26 -0.00109 0.00186 -0.00095
Cl27 0.00000 -0.00129 -0.00006
Cl28 0.00123 0.00025 0.00069
Cl29 0.11158 -0.00685 -0.00024
Cl30 -0.01811 0.00044 -0.00987
Cl31 -0.00137 0.00043 -0.00006
Cl32 0.00020 -0.00142 -0.00014
Cl33 0.00115 -0.00054 -0.00023
Cl34 -0.00066 0.00038 -0.00067
Cl35 0.00022 0.00119 0.00004
Cl36 0.00107 -0.00063 -0.00004
Cl37 0.00192 -0.00252 0.00270
Cl38 0.00082 -0.00135 -0.00008
Cl39 -0.00064 -0.00161 -0.00015
Cl40 -0.00063 0.00104 0.00108
Cl41 -0.00204 -0.00008 -0.00006
Cl42 0.00000 -0.00031 0.00004

Cl29 moved by 0.00371 0.01453 0.00003
Al1 0.00037 0.00172 -0.00058
Al2 0.00098 0.03696 -0.00544
Al3 0.00108 -0.00523 0.00183
Al4 -0.00210 -0.00220 0.00165
Al5 -0.00491 0.00062 -0.00542
Al6 -0.00101 -0.00180 -0.00001
Al7 -0.00050 0.00031 0.00063
Al8 -0.00058 0.00108 -0.00058
Al9 0.00043 -0.00073 -0.00010
Al10 0.00066 -0.00132 -0.00222
Bi1 -0.00091 -0.00277 -0.00373
Bi2 0.00304 0.00990 -0.00221
Bi3 0.00100 0.00178 0.00015
Bi4 0.00153 -0.00642 0.00333
Cl1 -0.00026 0.00047 -0.00092
Cl2 0.00083 -0.00096 0.00031
Cl3 0.00143 -0.00164 -0.00026
Cl4 -0.00230 0.00105 -0.00125
Cl5 -0.00043 0.00089 0.00034
Cl6 0.00053 -0.00065 -0.00083
Cl7 -0.00078 0.00493 0.00017
Cl8 0.00010 -0.00237 0.00049
Cl9 -0.01548 0.00316 -0.00050
Cl10 0.01707 0.01372 0.00261
Cl11 0.00007 0.00239 -0.00025
Cl12 -0.00121 -0.00016 -0.00014
Cl13 -0.00012 0.00031 -0.00002
Cl14 0.00046 -0.00104 -0.00429
Cl15 0.00059 -0.00094 -0.00038
Cl16 0.00005 -0.00005 0.00051
Cl17 0.00032 0.00186 0.00167
Cl18 0.00328 0.01153 0.01051
Cl19 -0.00002 0.01132 -0.01283
Cl20 -0.00013 0.00000 -0.00017
Cl21 0.00126 0.00026 0.00056
Cl22 -0.00068 0.00116 0.00073
Cl23 -0.00055 0.00037 0.00047
Cl24 0.00050 -0.00029 -0.00040
Cl25 0.00088 -0.00066 0.00153
Cl26 -0.00154 0.00324 -0.00150
Cl27 0.00074 0.00011 -0.00076
Cl28 0.00021 0.00056 -0.00047
Cl29 -0.01998 -0.08816 0.01260
Cl30 0.01362 -0.00044 0.00432
Cl31 -0.00065 0.00020 0.00081
Cl32 0.00026 -0.00102 -0.00042
Cl33 0.00124 0.00045 -0.00060
Cl34 -0.00046 0.00077 -0.00037
Cl35 -0.00012 0.00071 0.00030
Cl36 0.00050 -0.00014 -0.00107
Cl37 0.00073 0.00127 -0.00035
Cl38 -0.00016 0.00091 -0.00092
Cl39 0.00109 0.00044 0.00035
Cl40 0.00005 0.00154 0.00131
Cl41 -0.00044 0.00213 0.00058
Cl42 0.00041 0.00081 0.00124

Cl29 moved by -0.00371 -0.01453 -0.00003
Al1 0.00090 0.00060 0.00108
Al2 0.00042 -0.03254 0.00329
Al3 0.00067 0.00486 -0.00157
Al4 -0.00105 0.00165 -0.00380
Al5 0.00423 0.00026 0.00357
Al6 -0.00012 0.00101 0.00166
Al7 -0.00160 -0.00052 -0.00088
Al8 -0.00064 -0.00084 0.00090
Al9 0.00069 0.00190 -0.00022
Al10 0.00295 0.00117 0.00721
Bi1 0.00143 0.00264 -0.00376
Bi2 -0.00489 -0.01306 0.00413
Bi3 -0.00175 0.00125 -0.00105
Bi4 0.00083 -0.00096 0.00422
Cl1 -0.00026 -0.00021 -0.00028
Cl2 -0.00008 0.00004 -0.00117
Cl3 0.00191 -0.00100 -0.00058
Cl4 -0.00069 -0.00014 0.00183
Cl5 -0.00074 -0.00073 0.00105
Cl6 0.00043 -0.00109 -0.00105
Cl7 -0.00072 0.00203 0.00080
Cl8 -0.00030 -0.00105 -0.00147
Cl9 0.01452 -0.00391 -0.00025
Cl10 -0.01884 -0.01268 -0.00110
Cl11 -0.00128 -0.00027 0.00039
Cl12 0.00039 -0.00087 0.00068
Cl13 -0.00009 -0.00014 0.00015
Cl14 0.00131 -0.00108 0.00328
Cl15 0.00120 0.00001 -0.00051
Cl16 -0.00053 0.00027 0.00020
Cl17 -0.00209 0.00075 0.00067
Cl18 -0.00158 -0.01277 -0.00960
Cl19 0.00018 -0.01037 0.01361
Cl20 -0.00010 -0.00010 -0.00054
Cl21 -0.00044 -0.00152 -0.00102
Cl22 -0.00150 0.00033 -0.00190
Cl23 -0.00013 0.00107 0.00022
Cl24 0.00007 -0.00001 -0.00067
Cl25 -0.00059 0.00115 -0.00147
Cl26 0.00123 -0.00297 -0.00008
Cl27 -0.00011 -0.00130 0.00002
Cl28 0.00078 0.00048 0.00136
Cl29 0.01976 0.08449 -0.01137
Cl30 -0.01055 -0.00015 -0.00617
Cl31 -0.00105 0.00061 -0.00042
Cl32 0.00022 -0.00160 -0.00006
Cl33 0.00070 -0.00098 -0.00014
Cl34 -0.00056 0.00010 -0.00114
Cl35 0.00027 0.00126 0.00017
Cl36 0.00068 -0.00053 -0.00003
Cl37 -0.00201 0.00008 0.00175
Cl38 0.00049 -0.00235 0.00066
Cl39 -0.00109 -0.00188 0.00004
Cl40 -0.00038 0.00081 0.00082
Cl41 -0.00115 0.00038 0.00018
Cl42 0.00066 -0.00156 -0.00163

Cl29 moved by 0.00014 0.00094 0.01497
Al1 0.00064 0.00107 -0.00011
Al2 0.00126 -0.00390 0.00998
Al3 0.00027 0.00413 -0.00011
Al4 -0.00148 0.00016 -0.00153
Al5 -0.00262 0.00060 -0.00064
Al6 -0.00046 0.00017 0.00048
Al7 -0.00107 0.00005 -0.00081
Al8 -0.00057 0.00023 -0.00087
Al9 0.00072 0.00072 -0.00059
Al10 0.00185 0.00013 0.00318
Bi1 -0.00002 -0.00002 -0.00343
Bi2 0.00140 -0.00237 0.00678
Bi3 -0.00133 0.00149 -0.00146
Bi4 0.00122 -0.00368 0.00445
Cl1 -0.00028 0.00001 -0.00030
Cl2 0.00050 -0.00053 -0.00007
Cl3 0.00186 -0.00120 -0.00036
Cl4 -0.00076 0.00009 0.00174
Cl5 -0.00066 0.00009 0.00075
Cl6 0.00047 -0.00090 -0.00092
Cl7 -0.00073 0.00354 0.00020
Cl8 -0.00007 -0.00173 -0.00052
Cl9 0.00059 -0.00102 -0.00265
Cl10 -0.00084 0.00035 -0.00160
Cl11 -0.00112 0.00025 0.00037
Cl12 0.00027 -0.00076 0.00052
Cl13 -0.00012 0.00006 0.00050
Cl14 -0.00136 -0.00157 -0.00122
Cl15 0.00087 -0.00054 -0.00040
Cl16 -0.00011 0.00019 0.00074
Cl17 -0.00088 0.00131 0.00107
Cl18 0.00263 0.00878 0.00539
Cl19 -0.00021 -0.01412 0.01273
Cl20 -0.00013 -0.00012 -0.00024
Cl21 -0.00160 -0.00018 0.00097
Cl22 -0.00013 0.00045 -0.00306
Cl23 -0.00024 0.00078 0.00037
Cl24 0.00029 -0.00010 -0.00028
Cl25 0.00183 0.00061 0.00247
Cl26 0.00012 -0.00028 -0.00097
Cl27 0.00021 -0.00078 -0.00027
Cl28 0.00054 0.00046 0.00089
Cl29 -0.00065 0.00745 -0.03046
Cl30 0.00059 -0.00024 -0.00105
Cl31 -0.00087 0.00041 0.00044
Cl32 0.00022 -0.00142 0.00003
Cl33 0.00095 -0.00048 -0.00034
Cl34 -0.00067 0.00030 -0.00084
Cl35 0.00006 0.00092 0.00035
Cl36 0.00063 -0.00025 -0.00040
Cl37 -0.00109 0.00085 0.00077
Cl38 0.00018 -0.00123 -0.00111
Cl39 0.00043 -0.00058 0.00009
Cl40 -0.00017 0.00113 0.00110
Cl41 -0.00081 0.00130 0.00029
Cl42 0.00043 -0.00007 -0.00006

Cl29 moved by -0.00014 -0.00094 -0.01497
Al1 0.00063 0.00125 0.00060
Al2 0.00029 0.00332 -0.01115
Al3 0.00148 -0.00452 0.00036
Al4 -0.00167 -0.00068 -0.00061
Al5 0.00197 0.00026 -0.00118
Al6 -0.00068 -0.00097 0.00115
Al7 -0.00104 -0.00025 0.00056
Al8 -0.00064 0.00000 0.00117
Al9 0.00040 0.00045 0.00028
Al10 0.00176 -0.00029 0.00178
Bi1 0.00054 -0.00008 -0.00407
Bi2 -0.00266 -0.00083 -0.00487
Bi3 0.00058 0.00154 0.00056
Bi4 0.00115 -0.00368 0.00312
Cl1 -0.00024 0.00025 -0.00090
Cl2 0.00024 -0.00038 -0.00080
Cl3 0.00148 -0.00144 -0.00048
Cl4 -0.00223 0.00082 -0.00117
Cl5 -0.00052 0.00007 0.00064
Cl6 0.00049 -0.00085 -0.00096
Cl7 -0.00077 0.00342 0.00077
Cl8 -0.00013 -0.00169 -0.00046
Cl9 -0.00137 0.00018 0.00193
Cl10 -0.00148 0.00032 0.00310
Cl11 -0.00008 0.00188 -0.00023
Cl12 -0.00109 -0.00027 0.00002
Cl13 -0.00009 0.00010 -0.00037
Cl14 0.00305 -0.00056 0.00025
Cl15 0.00091 -0.00039 -0.00050
Cl16 -0.00036 0.00003 -0.00003
Cl17 -0.00089 0.00130 0.00127
Cl18 -0.00093 -0.01011 -0.00468
Cl19 0.00040 0.01537 -0.01204
Cl20 -0.00010 0.00002 -0.00047
Cl21 0.00252 -0.00111 -0.00147
Cl22 -0.00208 0.00104 0.00187
Cl23 -0.00043 0.00065 0.00033
Cl24 0.00028 -0.00020 -0.00079
Cl25 -0.00147 -0.00008 -0.00231
Cl26 -0.00049 0.00057 -0.00064
Cl27 0.00042 -0.00041 -0.00047
Cl28 0.00045 0.00057 0.00000
Cl29 -0.00015 -0.00593 0.03093
Cl30 0.00255 -0.00033 -0.00077
Cl31 -0.00083 0.00039 -0.00006
Cl32 0.00026 -0.00120 -0.00052
Cl33 0.00099 -0.00004 -0.00040
Cl34 -0.00035 0.00058 -0.00068
Cl35 0.00009 0.00105 0.00012
Cl36 0.00055 -0.00042 -0.00070
Cl37 -0.00010 0.00053 0.00060
Cl38 0.00014 -0.00021 0.00085
Cl39 -0.00043 -0.00087 0.00031
Cl40 -0.00016 0.00122 0.00103
Cl41 -0.00079 0.00121 0.00048
Cl42 0.00064 -0.00065 -0.00030

Cl30 moved by 0.01500 -0.00004 -0.00003
Al1 0.00096 0.00048 -0.00233
Al2 -0.00249 -0.00824 0.00063
Al3 0.00087 -0.00118 0.00080
Al4 -0.00077 0.00027 -0.00406
Al5 -0.00209 0.00049 -0.00089
Al6 -0.00129 -0.00031 0.00060
Al7 -0.00145 -0.00018 -0.00102
Al8 -0.00092 -0.00006 -0.00059
Al9 0.00135 0.00054 -0.00045
Al10 0.01488 -0.00652 -0.01630
Bi1 0.00068 -0.00021 -0.00270
Bi2 0.05339 -0.00954 0.00139
Bi3 0.00056 0.00166 -0.00074
Bi4 -0.00176 -0.00971 0.00478
Cl1 -0.00015 -0.00001 -0.00026
Cl2 0.00056 -0.00051 -0.00018
Cl3 0.00133 -0.00180 0.00020
Cl4 -0.00174 0.00054 0.00005
Cl5 -0.00105 -0.00023 0.00125
Cl6 0.00022 -0.00100 -0.00116
Cl7 -0.00077 0.00476 -0.00050
Cl8 -0.00123 -0.00234 0.00406
Cl9 -0.00016 0.00297 -0.00068
Cl10 0.00620 -0.00160 0.00065
Cl11 -0.00026 0.00123 -0.00006
Cl12 -0.00073 -0.00032 0.00019
Cl13 -0.00023 0.00008 0.00023
Cl14 -0.00128 -0.00099 0.00266
Cl15 0.00118 -0.00038 -0.00036
Cl16 -0.00023 0.00018 0.00069
Cl17 -0.00051 0.00094 0.00105
Cl18 0.00207 -0.00009 0.00070
Cl19 0.00026 0.00149 -0.00059
Cl20 0.00003 -0.00016 -0.00023
Cl21 0.01684 0.00792 0.01261
Cl22 0.00426 -0.00251 -0.00984
Cl23 -0.00103 0.00078 0.00064
Cl24 0.00051 0.00001 0.00008
Cl25 0.00027 0.00028 0.00017
Cl26 0.00028 0.00085 -0.00146
Cl27 -0.00045 -0.00064 -0.00007
Cl28 0.00086 0.00058 0.00119
Cl29 0.01956 0.00841 -0.00145
Cl30 -0.10465 0.01415 0.00482
Cl31 -0.00150 0.00058 0.00064
Cl32 0.00012 -0.00130 -0.00008
Cl33 0.00101 -0.00028 -0.00031
Cl34 0.00006 0.00072 -0.00028
Cl35 0.00034 0.00104 0.00035
Cl36 0.00068 -0.00039 -0.00008
Cl37 -0.00219 -0.00400 0.00443
Cl38 0.00062 -0.00042 -0.00038
Cl39 0.00034 -0.00068 0.00020
Cl40 -0.00061 0.00114 0.00106
Cl41 -0.00248 0.00377 0.00117
Cl42 0.00172 -0.00030 -0.00025

Cl30 moved by -0.01500 0.00004 0.00003
Al1 0.00031 0.00181 0.00274
Al2 0.00400 0.00774 -0.00188
Al3 0.00089 0.00078 -0.00052
Al4 -0.00237 -0.00079 0.00189
Al5 0.00141 0.00035 -0.00099
Al6 0.00016 -0.00047 0.00103
Al7 -0.00065 -0.00002 0.00076
Al8 -0.00031 0.00029 0.00087
Al9 -0.00022 0.00064 0.00013
Al10 -0.01148 0.00631 0.02119
Bi1 -0.00018 0.00007 -0.00478
Bi2 -0.05148 0.00597 0.00115
Bi3 -0.00130 0.00138 -0.00018
Bi4 0.00404 0.00236 0.00278
Cl1 -0.00037 0.00027 -0.00094
Cl2 0.00019 -0.00039 -0.00067
Cl3 0.00200 -0.00085 -0.00103
Cl4 -0.00125 0.00037 0.00053
Cl5 -0.00013 0.00039 0.00015
Cl6 0.00074 -0.00074 -0.00072
Cl7 -0.00073 0.00220 0.00146
Cl8 0.00105 -0.00111 -0.00485
Cl9 -0.00069 -0.00372 -0.00006
Cl10 -0.00857 0.00251 0.00089
Cl11 -0.00094 0.00090 0.00020
Cl12 -0.00010 -0.00070 0.00035
Cl13 0.00002 0.00008 -0.00009
Cl14 0.00301 -0.00113 -0.00363
Cl15 0.00061 -0.00055 -0.00052
Cl16 -0.00024 0.00003 0.00004
Cl17 -0.00125 0.00169 0.00128
Cl18 -0.00037 -0.00141 -0.00003
Cl19 -0.00008 -0.00058 0.00155
Cl20 -0.00026 0.00005 -0.00048
Cl21 -0.01624 -0.00934 -0.01343
Cl22 -0.00635 0.00394 0.00843
Cl23 0.00034 0.00065 0.00007
Cl24 0.00007 -0.00031 -0.00113
Cl25 0.00001 0.00022 -0.00007
Cl26 -0.00066 -0.00056 -0.00015
Cl27 0.00107 -0.00055 -0.00067
Cl28 0.00013 0.00046 -0.00030
Cl29 -0.01926 -0.00661 0.00183
Cl30 0.10414 -0.01438 -0.00693
Cl31 -0.00020 0.00023 -0.00023
Cl32 0.00036 -0.00132 -0.00040
Cl33 0.00093 -0.00025 -0.00043
Cl34 -0.00108 0.00015 -0.00123
Cl35 -0.00019 0.00093 0.00012
Cl36 0.00050 -0.00028 -0.00102
Cl37 0.00100 0.00529 -0.00300
Cl38 -0.00030 -0.00100 0.00010
Cl39 -0.00032 -0.00075 0.00020
Cl40 0.00028 0.00122 0.00107
Cl41 0.00095 -0.00107 -0.00033
Cl42 -0.00063 -0.00042 -0.00010

Cl30 moved by 0.00371 0.01453 0.00003
Al1 0.00061 0.00253 0.00104
Al2 -0.00022 -0.00169 0.00027
Al3 0.00111 -0.00086 0.00041
Al4 -0.00149 0.00001 -0.00216
Al5 -0.00049 0.00024 -0.00103
Al6 -0.00077 -0.00068 0.00027
Al7 -0.00115 0.00005 -0.00080
Al8 -0.00068 0.00027 -0.00034
Al9 0.00085 0.00074 -0.00029
Al10 0.00376 0.01266 0.01249
Bi1 0.00004 -0.00140 -0.00283
Bi2 0.00274 0.00228 0.00147
Bi3 -0.00070 0.00115 -0.00102
Bi4 -0.00386 -0.00662 0.00484
Cl1 -0.00022 0.00011 -0.00029
Cl2 0.00036 -0.00045 -0.00022
Cl3 0.00182 -0.00092 -0.00078
Cl4 -0.00146 0.00056 0.00039
Cl5 -0.00074 -0.00009 0.00099
Cl6 0.00044 -0.00089 -0.00104
Cl7 -0.00072 0.00436 -0.00025
Cl8 -0.00082 -0.00162 -0.00745
Cl9 0.00175 -0.00171 -0.00014
Cl10 -0.00328 0.00228 0.00076
Cl11 -0.00052 0.00133 0.00002
Cl12 -0.00053 -0.00010 0.00063
Cl13 -0.00016 0.00013 0.00024
Cl14 0.00086 -0.00110 -0.00025
Cl15 0.00089 -0.00056 -0.00034
Cl16 -0.00019 0.00007 0.00059
Cl17 -0.00119 0.00341 0.00276
Cl18 0.00116 -0.00057 0.00068
Cl19 0.00014 0.00069 0.00000
Cl20 -0.00008 -0.00012 -0.00002
Cl21 0.00909 0.00142 0.00632
Cl22 -0.00352 -0.00156 -0.00148
Cl23 -0.00019 0.00068 0.00028
Cl24 0.00013 -0.00023 -0.00053
Cl25 0.00018 0.00030 0.00027
Cl26 0.00017 0.00088 -0.00174
Cl27 0.00011 -0.00068 -0.00032
Cl28 0.00064 0.00047 0.00068
Cl29 0.00403 0.00271 -0.00014
Cl30 -0.01040 -0.03233 -0.02477
Cl31 -0.00096 -0.00045 0.00090
Cl32 0.00019 -0.00126 -0.00007
Cl33 0.00085 -0.00008 -0.00035
Cl34 -0.00018 0.00061 -0.00042
Cl35 0.00008 0.00087 0.00035
Cl36 0.00067 -0.00034 -0.00029
Cl37 -0.00139 -0.00219 0.00255
Cl38 0.00029 -0.00015 -0.00060
Cl39 0.00014 -0.00052 0.00013
Cl40 -0.00022 0.00109 0.00097
Cl41 0.00123 0.01756 0.00961
Cl42 0.00178 -0.00028 0.00009

Cl30 moved by -0.00371 -0.01453 -0.00003
Al1 0.00066 -0.00022 -0.00056
Al2 0.00169 0.00136 -0.00155
Al3 0.00063 0.00050 -0.00014
Al4 -0.00166 -0.00053 0.00003
Al5 -0.00016 0.00061 -0.00082
Al6 -0.00036 -0.00011 0.00136
Al7 -0.00095 -0.00025 0.00056
Al8 -0.00054 -0.00004 0.00064
Al9 0.00026 0.00043 -0.00002
Al10 -0.00017 -0.01270 -0.00778
Bi1 0.00047 0.00125 -0.00466
Bi2 -0.00477 -0.00540 0.00050
Bi3 -0.00005 0.00189 0.00013
Bi4 0.00627 -0.00077 0.00270
Cl1 -0.00030 0.00015 -0.00092
Cl2 0.00038 -0.00046 -0.00063
Cl3 0.00152 -0.00172 -0.00006
Cl4 -0.00152 0.00035 0.00020
Cl5 -0.00044 0.00025 0.00040
Cl6 0.00052 -0.00085 -0.00084
Cl7 -0.00078 0.00260 0.00122
Cl8 0.00061 -0.00182 0.00646
Cl9 -0.00251 0.00090 -0.00059
Cl10 0.00098 -0.00155 0.00075
Cl11 -0.00069 0.00079 0.00012
Cl12 -0.00029 -0.00093 -0.00010
Cl13 -0.00005 0.00003 -0.00011
Cl14 0.00093 -0.00103 -0.00076
Cl15 0.00089 -0.00036 -0.00055
Cl16 -0.00029 0.00014 0.00013
Cl17 -0.00059 -0.00072 -0.00036
Cl18 0.00054 -0.00094 -0.00002
Cl19 0.00004 0.00020 0.00098
Cl20 -0.00016 0.00002 -0.00068
Cl21 -0.00830 -0.00265 -0.00686
Cl22 0.00127 0.00307 0.00033
Cl23 -0.00048 0.00075 0.00042
Cl24 0.00044 -0.00007 -0.00054
Cl25 0.00010 0.00020 -0.00019
Cl26 -0.00055 -0.00058 0.00014
Cl27 0.00052 -0.00051 -0.00042
Cl28 0.00034 0.00057 0.00020
Cl29 -0.00426 -0.00109 0.00058
Cl30 0.01388 0.03201 0.02341
Cl31 -0.00074 0.00126 -0.00050
Cl32 0.00029 -0.00135 -0.00042
Cl33 0.00109 -0.00045 -0.00039
Cl34 -0.00085 0.00027 -0.00109
Cl35 0.00007 0.00110 0.00013
Cl36 0.00051 -0.00034 -0.00081
Cl37 0.00025 0.00355 -0.00117
Cl38 0.00003 -0.00128 0.00033
Cl39 -0.00014 -0.00092 0.00027
Cl40 -0.00011 0.00126 0.00116
Cl41 -0.00279 -0.01549 -0.00913
Cl42 -0.00072 -0.00043 -0.00045

Cl30 moved by 0.00014 0.00094 0.01497
Al1 0.00047 -0.00047 -0.00550
Al2 0.00026 -0.00366 0.00130
Al3 0.00095 -0.00104 0.00113
Al4 -0.00229 0.00075 -0.00370
Al5 0.00054 -0.00020 -0.00185
Al6 -0.00062 -0.00080 0.00021
Al7 -0.00138 -0.00003 -0.00208
Al8 -0.00094 0.00009 -0.00243
Al9 0.00102 0.00188 -0.00145
Al10 -0.00175 0.01152 0.04719
Bi1 -0.00019 -0.00205 -0.00213
Bi2 -0.01051 -0.00114 0.01125
Bi3 0.00099 0.00285 -0.00192
Bi4 -0.00234 -0.00797 0.00721
Cl1 -0.00024 0.00011 0.00001
Cl2 0.00026 -0.00045 0.00044
Cl3 0.00123 -0.00246 0.00116
Cl4 -0.00174 0.00059 0.00028
Cl5 -0.00064 -0.00034 0.00114
Cl6 0.00037 -0.00097 -0.00083
Cl7 -0.00073 0.00492 -0.00104
Cl8 0.00097 -0.00665 0.01659
Cl9 0.00016 0.00095 -0.00055
Cl10 -0.00123 0.00133 0.00022
Cl11 -0.00041 0.00125 -0.00001
Cl12 -0.00069 -0.00020 0.00043
Cl13 -0.00025 -0.00008 0.00080
Cl14 0.00196 -0.00185 -0.00125
Cl15 0.00098 -0.00051 0.00000
Cl16 0.00002 0.00029 0.00133
Cl17 -0.00154 0.00503 0.00317
Cl18 0.00107 -0.00041 0.00068
Cl19 0.00014 0.00082 -0.00068
Cl20 -0.00009 0.00014 0.00042
Cl21 0.01471 0.00586 0.00749
Cl22 -0.01776 0.00376 0.00359
Cl23 -0.00111 0.00033 0.00083
Cl24 0.00090 0.00013 0.00071
Cl25 0.00013 0.00037 0.00110
Cl26 -0.00018 0.00034 -0.00237
Cl27 0.00025 -0.00151 0.00027
Cl28 0.00087 0.00048 0.00124
Cl29 0.00883 0.00402 -0.00020
Cl30 0.00712 -0.02765 -0.09027
Cl31 -0.00098 0.00078 0.00169
Cl32 0.00008 -0.00179 0.00068
Cl33 0.00093 -0.00006 -0.00045
Cl34 -0.00033 0.00052 -0.00080
Cl35 0.00013 0.00094 0.00062
Cl36 0.00085 -0.00027 0.00027
Cl37 -0.00060 -0.00087 0.00227
Cl38 0.00023 -0.00007 -0.00105
Cl39 0.00003 -0.00039 0.00019
Cl40 -0.00022 0.00103 0.00121
Cl41 0.00085 0.01306 0.00367
Cl42 0.00144 -0.00023 -0.00021

Cl30 moved by -0.00014 -0.00094 -0.01497
Al1 0.00080 0.00281 0.00603
Al2 0.00124 0.00335 -0.00260
Al3 0.00080 0.00069 -0.00088
Al4 -0.00087 -0.00124 0.00159
Al5 -0.00117 0.00106 0.00003
Al6 -0.00051 0.00001 0.00141
Al7 -0.00072 -0.00016 0.00184
Al8 -0.00028 0.00015 0.00275
Al9 0.00009 -0.00070 0.00115
Al10 0.00543 -0.01356 -0.04735
Bi1 0.00071 0.00189 -0.00535
Bi2 0.00857 -0.00200 -0.00922
Bi3 -0.00177 0.00017 0.00102
Bi4 0.00472 0.00062 0.00033
Cl1 -0.00028 0.00014 -0.00122
Cl2 0.00048 -0.00045 -0.00130
Cl3 0.00212 -0.00016 -0.00203
Cl4 -0.00124 0.00032 0.00031
Cl5 -0.00053 0.00050 0.00025
Cl6 0.00059 -0.00077 -0.00105
Cl7 -0.00078 0.00204 0.00201
Cl8 -0.00120 0.00344 -0.01800
Cl9 -0.00102 -0.00177 -0.00018
Cl10 -0.00100 -0.00064 0.00127
Cl11 -0.00080 0.00087 0.00015
Cl12 -0.00012 -0.00083 0.00012
Cl13 0.00004 0.00025 -0.00067
Cl14 -0.00011 -0.00029 0.00026
Cl15 0.00080 -0.00042 -0.00089
Cl16 -0.00050 -0.00007 -0.00062
Cl17 -0.00024 -0.00230 -0.00077
Cl18 0.00062 -0.00110 -0.00004
Cl19 0.00004 0.00007 0.00168
Cl20 -0.00014 -0.00024 -0.00112
Cl21 -0.01414 -0.00722 -0.00807
Cl22 0.01585 -0.00233 -0.00493
Cl23 0.00045 0.00111 -0.00013
Cl24 -0.00034 -0.00044 -0.00178
Cl25 0.00015 0.00014 -0.00102
Cl26 -0.00018 -0.00002 0.00076
Cl27 0.00039 0.00031 -0.00101
Cl28 0.00012 0.00056 -0.00037
Cl29 -0.00912 -0.00242 0.00066
Cl30 -0.00388 0.02890 0.09402
Cl31 -0.00073 0.00002 -0.00129
Cl32 0.00039 -0.00083 -0.00117
Cl33 0.00101 -0.00047 -0.00029
Cl34 -0.00070 0.00036 -0.00071
Cl35 0.00002 0.00103 -0.00015
Cl36 0.00033 -0.00041 -0.00137
Cl37 -0.00053 0.00228 -0.00093
Cl38 0.00009 -0.00136 0.00079
Cl39 -0.00003 -0.00105 0.00021
Cl40 -0.00011 0.00132 0.00092
Cl41 -0.00244 -0.01067 -0.00288
Cl42 -0.00038 -0.00049 -0.00014

Cl31 moved by 0.01500 -0.00004 -0.00003
Al1 0.00871 -0.00042 0.00078
Al2 0.00024 -0.00019 -0.00059
Al3 0.00045 -0.00007 0.00011
Al4 -0.00167 0.00016 -0.00142
Al5 -0.00042 0.00044 -0.00131
Al6 -0.00078 -0.00037 0.00079
Al7 -0.00149 -0.00034 -0.00022
Al8 -0.00101 -0.00107 -0.00263
Al9 0.00071 0.00045 0.00035
Al10 0.00955 -0.00001 0.00332
Bi1 0.00058 -0.00009 -0.00333
Bi2 -0.00090 -0.00210 -0.00282
Bi3 -0.00044 -0.00210 -0.00053
Bi4 0.00164 -0.00673 0.00423
Cl1 -0.00023 0.00015 -0.00057
Cl2 0.00037 -0.00057 0.00019
Cl3 0.00091 -0.00166 -0.00043
Cl4 -0.00110 0.00053 0.00038
Cl5 -0.00051 0.00010 0.00068
Cl6 0.00027 -0.00091 -0.00111
Cl7 -0.00079 0.00406 0.00009
Cl8 -0.00381 -0.00272 -0.00150
Cl9 -0.00015 -0.00011 -0.00041
Cl10 -0.00101 0.00037 0.00071
Cl11 -0.00045 0.00106 0.00010
Cl12 -0.00009 -0.00052 0.00062
Cl13 -0.00011 0.00042 -0.00009
Cl14 0.00090 -0.00118 0.00106
Cl15 0.00138 -0.00015 -0.00025
Cl16 -0.00131 -0.00048 0.00241
Cl17 -0.00097 0.00131 0.00122
Cl18 0.00103 -0.00075 0.00043
Cl19 0.00013 0.00039 0.00044
Cl20 -0.00027 0.00002 -0.00036
Cl21 0.00957 -0.00156 -0.01177
Cl22 0.00775 0.00403 0.01142
Cl23 0.00853 0.01426 -0.00399
Cl24 0.00930 -0.00819 0.00471
Cl25 0.00018 0.00029 0.00017
Cl26 -0.00022 0.00034 -0.00100
Cl27 0.00025 -0.00058 -0.00044
Cl28 0.00074 0.00054 0.00057
Cl29 0.00045 0.00090 0.00018
Cl30 0.00086 -0.00023 -0.00107
Cl31 -0.04783 0.00203 -0.00034
Cl32 0.00045 -0.00027 -0.00105
Cl33 0.00127 -0.00048 -0.00028
Cl34 -0.00010 0.00083 -0.00062
Cl35 0.00071 0.00142 0.00071
Cl36 0.00114 -0.00050 -0.00088
Cl37 -0.00052 0.00043 0.00081
Cl38 0.00027 -0.00073 -0.00014
Cl39 -0.00005 -0.00083 0.00027
Cl40 -0.00032 0.00119 0.00095
Cl41 -0.00241 0.00050 0.00160
Cl42 0.00062 -0.00031 -0.00016

Cl31 moved by -0.01500 0.00004 0.00003
Al1 -0.00737 0.00244 -0.00030
Al2 0.00125 -0.00019 -0.00069
Al3 0.00128 -0.00029 0.00014
Al4 -0.00148 -0.00067 -0.00071
Al5 -0.00024 0.00041 -0.00053
Al6 -0.00035 -0.00042 0.00084
Al7 -0.00062 0.00014 -0.00003
Al8 -0.00022 0.00131 0.00294
Al9 0.00042 0.00072 -0.00063
Al10 -0.00597 -0.00034 0.00142
Bi1 -0.00006 -0.00004 -0.00415
Bi2 -0.00081 -0.00106 0.00472
Bi3 -0.00029 0.00514 -0.00039
Bi4 0.00074 -0.00064 0.00332
Cl1 -0.00028 0.00011 -0.00063
Cl2 0.00037 -0.00034 -0.00105
Cl3 0.00242 -0.00098 -0.00040
Cl4 -0.00188 0.00038 0.00021
Cl5 -0.00066 0.00006 0.00071
Cl6 0.00068 -0.00084 -0.00078
Cl7 -0.00072 0.00290 0.00088
Cl8 0.00362 -0.00090 0.00041
Cl9 -0.00071 -0.00069 -0.00033
Cl10 -0.00123 0.00036 0.00079
Cl11 -0.00075 0.00106 0.00005
Cl12 -0.00073 -0.00051 -0.00008
Cl13 -0.00010 -0.00025 0.00022
Cl14 0.00087 -0.00095 -0.00204
Cl15 0.00041 -0.00078 -0.00064
Cl16 0.00085 0.00069 -0.00165
Cl17 -0.00080 0.00131 0.00112
Cl18 0.00067 -0.00076 0.00022
Cl19 0.00005 0.00050 0.00054
Cl20 0.00004 -0.00012 -0.00034
Cl21 -0.00887 0.00036 0.01155
Cl22 -0.00975 -0.00246 -0.01236
Cl23 -0.00908 -0.01257 0.00459
Cl24 -0.00892 0.00811 -0.00587
Cl25 0.00011 0.00021 -0.00009
Cl26 -0.00015 -0.00003 -0.00060
Cl27 0.00038 -0.00061 -0.00031
Cl28 0.00025 0.00050 0.00031
Cl29 -0.00059 0.00076 0.00024
Cl30 0.00216 -0.00034 -0.00082
Cl31 0.04612 -0.00114 0.00084
Cl32 0.00003 -0.00234 0.00055
Cl33 0.00068 -0.00006 -0.00046
Cl34 -0.00095 0.00004 -0.00089
Cl35 -0.00058 0.00054 -0.00026
Cl36 0.00006 -0.00018 -0.00024
Cl37 -0.00064 0.00094 0.00057
Cl38 0.00006 -0.00070 -0.00012
Cl39 0.00006 -0.00062 0.00012
Cl40 -0.00001 0.00117 0.00118
Cl41 0.00080 0.00204 -0.00087
Cl42 0.00045 -0.00041 -0.00019

Cl31 moved by 0.00371 0.01453 0.00003
Al1 -0.00071 0.05339 -0.00836
Al2 0.00081 -0.00033 -0.00064
Al3 0.00057 -0.00172 -0.00039
Al4 -0.00179 -0.00024 -0.00142
Al5 -0.00040 0.00025 -0.00054
Al6 -0.00089 -0.00090 0.00034
Al7 -0.00086 0.00063 -0.00035
Al8 -0.00018 0.00169 0.00175
Al9 0.00051 0.00003 -0.00002
Al10 0.00476 0.02457 0.02696
Bi1 -0.00001 -0.00108 -0.00329
Bi2 -0.00091 -0.00096 0.00048
Bi3 -0.00208 -0.00517 -0.00003
Bi4 -0.00361 -0.00604 0.00596
Cl1 -0.00025 0.00026 -0.00037
Cl2 0.00040 -0.00039 -0.00091
Cl3 0.00189 -0.00007 -0.00120
Cl4 -0.00105 0.00095 0.00081
Cl5 -0.00053 0.00028 0.00067
Cl6 0.00051 -0.00077 -0.00104
Cl7 -0.00071 0.00448 0.00029
Cl8 -0.00156 0.02387 0.01627
Cl9 -0.00037 -0.00052 -0.00039
Cl10 -0.00117 0.00041 0.00075
Cl11 -0.00070 0.00200 -0.00003
Cl12 0.00011 -0.00022 0.00100
Cl13 -0.00006 0.00101 -0.00024
Cl14 0.00092 -0.00129 -0.00026
Cl15 0.00069 -0.00120 -0.00060
Cl16 -0.00138 0.00000 -0.00414
Cl17 -0.00074 0.00163 0.00103
Cl18 0.00076 -0.00072 0.00023
Cl19 0.00010 0.00054 0.00073
Cl20 -0.00015 -0.00026 -0.00004
Cl21 0.00207 -0.00329 -0.00234
Cl22 0.00269 0.00018 0.00360
Cl23 0.01405 0.01649 -0.00583
Cl24 -0.00590 0.00246 -0.00401
Cl25 0.00002 0.00013 -0.00021
Cl26 -0.00006 0.00053 -0.00162
Cl27 0.00037 -0.00057 -0.00047
Cl28 0.00040 0.00049 0.00059
Cl29 0.00003 0.00065 0.00023
Cl30 0.00153 -0.00117 -0.00055
Cl31 -0.01116 -0.12109 -0.01015
Cl32 0.00052 0.00154 -0.00015
Cl33 0.00060 0.00075 -0.00052
Cl34 0.00086 0.00104 -0.00082
Cl35 0.00048 0.00028 0.00043
Cl36 0.00044 -0.00030 -0.00031
Cl37 -0.00055 0.00045 0.00057
Cl38 0.00022 -0.00034 -0.00014
Cl39 0.00011 -0.00049 0.00009
Cl40 -0.00011 0.00124 0.00069
Cl41 -0.00004 0.00726 -0.01212
Cl42 0.00153 -0.00034 0.00005

Cl31 moved by -0.00371 -0.01453 -0.00003
Al1 0.00145 -0.04698 0.00716
Al2 0.00068 -0.00004 -0.00064
Al3 0.00117 0.00137 0.00064
Al4 -0.00136 -0.00029 -0.00070
Al5 -0.00026 0.00061 -0.00130
Al6 -0.00023 0.00010 0.00128
Al7 -0.00123 -0.00084 0.00011
Al8 -0.00107 -0.00149 -0.00144
Al9 0.00061 0.00114 -0.00026
Al10 -0.00127 -0.02483 -0.02141
Bi1 0.00053 0.00096 -0.00420
Bi2 -0.00080 -0.00219 0.00151
Bi3 0.00134 0.00822 -0.00087
Bi4 0.00600 -0.00137 0.00154
Cl1 -0.00027 0.00000 -0.00084
Cl2 0.00035 -0.00052 0.00006
Cl3 0.00144 -0.00259 0.00036
Cl4 -0.00193 -0.00004 -0.00022
Cl5 -0.00064 -0.00011 0.00071
Cl6 0.00045 -0.00097 -0.00084
Cl7 -0.00079 0.00249 0.00067
Cl8 0.00128 -0.02663 -0.01678
Cl9 -0.00049 -0.00029 -0.00035
Cl10 -0.00107 0.00032 0.00076
Cl11 -0.00051 0.00011 0.00018
Cl12 -0.00092 -0.00081 -0.00045
Cl13 -0.00015 -0.00085 0.00036
Cl14 0.00084 -0.00083 -0.00077
Cl15 0.00110 0.00028 -0.00029
Cl16 0.00093 0.00018 0.00492
Cl17 -0.00102 0.00099 0.00131
Cl18 0.00093 -0.00079 0.00042
Cl19 0.00008 0.00035 0.00026
Cl20 -0.00009 0.00016 -0.00066
Cl21 -0.00110 0.00205 0.00176
Cl22 -0.00491 0.00126 -0.00487
Cl23 -0.01436 -0.01476 0.00634
Cl24 0.00646 -0.00278 0.00295
Cl25 0.00028 0.00038 0.00028
Cl26 -0.00031 -0.00021 0.00002
Cl27 0.00026 -0.00061 -0.00028
Cl28 0.00058 0.00054 0.00027
Cl29 -0.00017 0.00100 0.00020
Cl30 0.00150 0.00060 -0.00134
Cl31 0.00971 0.11715 0.01142
Cl32 -0.00004 -0.00422 -0.00039
Cl33 0.00136 -0.00129 -0.00022
Cl34 -0.00194 -0.00019 -0.00067
Cl35 -0.00034 0.00170 0.00003
Cl36 0.00075 -0.00038 -0.00080
Cl37 -0.00060 0.00093 0.00081
Cl38 0.00010 -0.00110 -0.00012
Cl39 -0.00011 -0.00096 0.00031
Cl40 -0.00022 0.00111 0.00144
Cl41 -0.00152 -0.00471 0.01300
Cl42 -0.00046 -0.00037 -0.00040

Cl31 moved by 0.00014 0.00094 0.01497
Al1 0.00129 0.00785 0.01355
Al2 0.00040 -0.00099 -0.00109
Al3 0.00126 -0.00016 0.00179
Al4 -0.00157 0.00006 -0.00354
Al5 -0.00064 0.00120 -0.00340
Al6 -0.00035 -0.00056 0.00287
Al7 -0.00178 -0.00090 0.00058
Al8 -0.00600 0.00028 -0.00216
Al9 0.00033 0.00044 -0.00199
Al10 0.00354 0.01549 0.05229
Bi1 0.00049 0.00106 -0.00649
Bi2 -0.00203 -0.00208 -0.00519
Bi3 0.00018 0.00507 0.00103
Bi4 0.00519 0.00134 0.00396
Cl1 -0.00026 0.00043 -0.00120
Cl2 0.00082 -0.00119 0.00065
Cl3 0.00153 -0.00227 -0.00131
Cl4 -0.00189 0.00006 -0.00055
Cl5 -0.00072 0.00007 0.00107
Cl6 0.00081 -0.00061 -0.00005
Cl7 -0.00079 0.00243 0.00192
Cl8 -0.00090 0.01688 0.00097
Cl9 -0.00009 0.00001 -0.00031
Cl10 -0.00104 0.00045 0.00141
Cl11 -0.00077 0.00103 -0.00022
Cl12 -0.00066 -0.00077 -0.00094
Cl13 -0.00006 -0.00015 0.00028
Cl14 0.00089 -0.00130 0.00197
Cl15 0.00128 -0.00032 -0.00035
Cl16 0.00527 -0.00789 0.01755
Cl17 -0.00121 0.00041 0.00185
Cl18 0.00112 -0.00066 0.00111
Cl19 0.00010 0.00081 0.00000
Cl20 -0.00007 0.00028 -0.00128
Cl21 -0.01291 -0.00026 0.01101
Cl22 0.01024 0.00395 0.01071
Cl23 -0.00686 -0.00790 0.00051
Cl24 0.00551 -0.00425 -0.00022
Cl25 0.00073 -0.00005 0.00160
Cl26 -0.00022 -0.00056 0.00017
Cl27 0.00011 -0.00059 -0.00012
Cl28 0.00069 0.00080 0.00132
Cl29 0.00018 0.00139 0.00043
Cl30 0.00195 0.00026 0.00053
Cl31 -0.00213 -0.01908 -0.11678
Cl32 0.00012 -0.00117 0.00118
Cl33 0.00093 -0.00039 -0.00062
Cl34 -0.00076 0.00006 -0.00181
Cl35 0.00189 0.00163 0.00056
Cl36 -0.00019 -0.00020 0.00051
Cl37 -0.00054 0.00030 0.00180
Cl38 0.00012 -0.00074 -0.00028
Cl39 -0.00014 -0.00098 0.00053
Cl40 -0.00012 0.00133 0.00183
Cl41 -0.00172 -0.00871 0.01346
Cl42 -0.00057 -0.00066 -0.00116

Cl31 moved by -0.00014 -0.00094 -0.01497
Al1 -0.00002 -0.00519 -0.01315
Al2 0.00109 0.00060 -0.00019
Al3 0.00049 -0.00021 -0.00152
Al4 -0.00158 -0.00058 0.00140
Al5 -0.00001 -0.00036 0.00155
Al6 -0.00079 -0.00022 -0.00124
Al7 -0.00032 0.00069 -0.00083
Al8 0.00483 -0.00006 0.00241
Al9 0.00080 0.00073 0.00167
Al10 0.00031 -0.01399 -0.04205
Bi1 0.00002 -0.00120 -0.00101
Bi2 0.00032 -0.00108 0.00708
Bi3 -0.00093 -0.00199 -0.00192
Bi4 -0.00279 -0.00868 0.00360
Cl1 -0.00026 -0.00017 -0.00001
Cl2 -0.00007 0.00028 -0.00149
Cl3 0.00181 -0.00037 0.00047
Cl4 -0.00110 0.00084 0.00113
Cl5 -0.00046 0.00008 0.00032
Cl6 0.00015 -0.00114 -0.00183
Cl7 -0.00071 0.00452 -0.00095
Cl8 0.00069 -0.02015 -0.00206
Cl9 -0.00078 -0.00080 -0.00042
Cl10 -0.00120 0.00029 0.00009
Cl11 -0.00044 0.00109 0.00037
Cl12 -0.00016 -0.00027 0.00147
Cl13 -0.00015 0.00031 -0.00015
Cl14 0.00087 -0.00082 -0.00296
Cl15 0.00051 -0.00059 -0.00053
Cl16 -0.00586 0.00839 -0.01732
Cl17 -0.00056 0.00221 0.00049
Cl18 0.00057 -0.00085 -0.00045
Cl19 0.00008 0.00008 0.00098
Cl20 -0.00016 -0.00039 0.00057
Cl21 0.01346 -0.00096 -0.01130
Cl22 -0.01218 -0.00240 -0.01177
Cl23 0.00612 0.00925 0.00025
Cl24 -0.00487 0.00390 -0.00076
Cl25 -0.00045 0.00055 -0.00153
Cl26 -0.00015 0.00087 -0.00177
Cl27 0.00052 -0.00060 -0.00062
Cl28 0.00030 0.00024 -0.00045
Cl29 -0.00032 0.00028 0.00000
Cl30 0.00107 -0.00083 -0.00242
Cl31 0.00030 0.01776 0.11192
Cl32 0.00036 -0.00149 -0.00166
Cl33 0.00101 -0.00014 -0.00013
Cl34 -0.00026 0.00081 0.00029
Cl35 -0.00177 0.00034 -0.00010
Cl36 0.00140 -0.00048 -0.00163
Cl37 -0.00061 0.00107 -0.00042
Cl38 0.00020 -0.00069 0.00001
Cl39 0.00014 -0.00047 -0.00013
Cl40 -0.00021 0.00102 0.00030
Cl41 0.00014 0.01097 -0.01238
Cl42 0.00163 -0.00006 0.00080

Cl32 moved by 0.01500 -0.00004 -0.00003
Al1 -0.00070 0.00105 0.00014
Al2 0.00063 -0.00023 -0.00050
Al3 0.00102 -0.00023 -0.00025
Al4 -0.00213 -0.00350 -0.00038
Al5 -0.00079 0.00039 -0.00074
Al6 -0.00117 -0.00038 0.00046
Al7 -0.00176 -0.00014 -0.00063
Al8 -0.00075 0.00024 0.00007
Al9 0.00892 0.00203 0.00243
Al10 0.00196 -0.00013 0.00269
Bi1 0.00037 -0.00185 -0.00752
Bi2 -0.00078 -0.00223 0.00167
Bi3 0.00491 0.00821 -0.00343
Bi4 0.00127 -0.00293 0.00356
Cl1 -0.00040 0.00010 -0.00040
Cl2 0.00041 -0.00049 -0.00049
Cl3 0.00013 -0.00174 -0.00065
Cl4 -0.00265 -0.00235 0.00156
Cl5 0.00975 -0.00039 -0.01095
Cl6 0.01146 0.00378 0.01520
Cl7 -0.00071 0.00335 0.00231
Cl8 -0.00004 -0.00159 -0.00063
Cl9 -0.00039 -0.00016 -0.00041
Cl10 -0.00100 0.00037 0.00073
Cl11 -0.00057 0.00102 0.00000
Cl12 -0.00063 -0.00110 -0.00020
Cl13 -0.00213 -0.00201 -0.00026
Cl14 0.00093 -0.00091 -0.00069
Cl15 0.00116 -0.00038 -0.00041
Cl16 -0.00001 0.00021 0.00052
Cl17 -0.00058 0.00167 0.00097
Cl18 0.00094 -0.00074 0.00022
Cl19 0.00008 0.00047 0.00062
Cl20 -0.00006 -0.00006 -0.00017
Cl21 0.00036 -0.00084 -0.00021
Cl22 -0.00118 0.00070 -0.00082
Cl23 0.00125 0.00385 0.00056
Cl24 0.00044 -0.00015 -0.00045
Cl25 0.00022 0.00030 0.00000
Cl26 -0.00016 0.00003 -0.00064
Cl27 -0.00107 0.00077 -0.00215
Cl28 0.00093 0.00081 0.00057
Cl29 -0.00003 0.00084 0.00019
Cl30 0.00139 -0.00031 -0.00109
Cl31 -0.00064 0.00063 0.00005
Cl32 -0.03401 -0.01003 -0.00030
Cl33 0.00207 -0.00018 0.00076
Cl34 0.00066 0.00020 -0.00147
Cl35 0.00085 0.00047 0.00044
Cl36 0.00325 0.00191 -0.00077
Cl37 -0.00057 0.00125 0.00000
Cl38 0.00016 -0.00069 -0.00019
Cl39 0.00052 -0.00063 0.00016
Cl40 -0.00100 0.00090 0.00073
Cl41 -0.00090 0.00119 0.00037
Cl42 0.00079 -0.00039 -0.00018

Cl32 moved by -0.01500 0.00004 0.00003
Al1 0.00193 0.00125 0.00037
Al2 0.00086 -0.00015 -0.00079
Al3 0.00072 -0.00014 0.00050
Al4 -0.00100 0.00297 -0.00176
Al5 0.00014 0.00047 -0.00111
Al6 0.00003 -0.00041 0.00118
Al7 -0.00035 -0.00006 0.00039
Al8 -0.00047 -0.00001 0.00024
Al9 -0.00779 -0.00073 -0.00249
Al10 0.00163 -0.00002 0.00232
Bi1 0.00014 0.00173 0.00004
Bi2 -0.00095 -0.00093 0.00024
Bi3 -0.00558 -0.00483 0.00249
Bi4 0.00111 -0.00444 0.00399
Cl1 -0.00012 0.00016 -0.00081
Cl2 0.00034 -0.00042 -0.00037
Cl3 0.00324 -0.00091 -0.00018
Cl4 -0.00029 0.00320 -0.00094
Cl5 -0.01073 0.00050 0.01206
Cl6 -0.01068 -0.00562 -0.01741
Cl7 -0.00079 0.00361 -0.00136
Cl8 -0.00016 -0.00182 -0.00036
Cl9 -0.00047 -0.00064 -0.00033
Cl10 -0.00124 0.00036 0.00079
Cl11 -0.00063 0.00110 0.00014
Cl12 -0.00020 0.00004 0.00073
Cl13 0.00191 0.00227 0.00040
Cl14 0.00083 -0.00122 -0.00030
Cl15 0.00063 -0.00054 -0.00048
Cl16 -0.00047 0.00001 0.00019
Cl17 -0.00119 0.00095 0.00137
Cl18 0.00075 -0.00077 0.00044
Cl19 0.00010 0.00042 0.00037
Cl20 -0.00017 -0.00005 -0.00054
Cl21 0.00048 -0.00044 -0.00026
Cl22 -0.00097 0.00079 -0.00037
Cl23 -0.00189 -0.00231 0.00014
Cl24 0.00014 -0.00016 -0.00062
Cl25 0.00006 0.00020 0.00007
Cl26 -0.00020 0.00028 -0.00096
Cl27 0.00168 -0.00201 0.00148
Cl28 0.00006 0.00023 0.00030
Cl29 -0.00011 0.00082 0.00023
Cl30 0.00164 -0.00026 -0.00078
Cl31 -0.00105 0.00018 0.00033
Cl32 0.03430 0.00692 0.00007
Cl33 -0.00010 -0.00034 -0.00146
Cl34 -0.00172 0.00069 -0.00001
Cl35 -0.00073 0.00153 0.00002
Cl36 -0.00200 -0.00250 -0.00036
Cl37 -0.00059 0.00012 0.00139
Cl38 0.00016 -0.00074 -0.00007
Cl39 -0.00051 -0.00081 0.00024
Cl40 0.00068 0.00146 0.00142
Cl41 -0.00070 0.00132 0.00038
Cl42 0.00027 -0.00032 -0.00018

Cl32 moved by 0.00371 0.01453 0.00003
Al1 -0.00646 -0.00101 0.00096
Al2 0.00066 -0.00036 -0.00003
Al3 0.00228 0.00174 0.00151
Al4 -0.00584 -0.00176 0.00014
Al5 -0.00023 0.00043 -0.00103
Al6 -0.00041 0.00000 0.00057
Al7 -0.00161 -0.00048 -0.00092
Al8 -0.00128 -0.00161 -0.00025
Al9 0.00255 0.02321 0.02564
Al10 0.00154 -0.00106 0.00322
Bi1 0.00038 0.00047 -0.00373
Bi2 -0.00105 -0.00271 0.00282
Bi3 0.00573 0.05162 -0.01535
Bi4 0.00081 -0.00397 0.00329
Cl1 -0.00033 -0.00008 -0.00026
Cl2 0.00045 -0.00033 -0.00007
Cl3 0.00488 -0.00200 0.00070
Cl4 -0.00608 -0.00023 -0.00125
Cl5 0.00171 -0.00215 -0.00130
Cl6 0.00534 -0.00185 0.00531
Cl7 -0.00072 0.00333 0.00025
Cl8 0.00039 -0.00081 -0.00145
Cl9 -0.00026 -0.00003 -0.00048
Cl10 -0.00123 0.00038 0.00060
Cl11 -0.00093 0.00022 -0.00001
Cl12 -0.00225 -0.00406 -0.00267
Cl13 -0.00044 0.01061 0.00707
Cl14 0.00133 -0.00012 -0.00127
Cl15 0.00079 0.00072 -0.00053
Cl16 0.00098 0.00047 0.00131
Cl17 -0.00079 0.00114 0.00120
Cl18 0.00077 -0.00072 0.00034
Cl19 -0.00001 0.00048 -0.00014
Cl20 -0.00012 0.00028 0.00000
Cl21 0.00058 -0.00034 -0.00039
Cl22 -0.00114 0.00077 -0.00129
Cl23 0.00610 0.01693 0.00125
Cl24 0.00062 0.00029 -0.00019
Cl25 0.00023 0.00068 0.00013
Cl26 -0.00020 0.00000 -0.00069
Cl27 0.00326 0.00582 -0.01334
Cl28 0.00068 0.00052 0.00027
Cl29 0.00005 0.00109 0.00008
Cl30 0.00149 -0.00025 -0.00144
Cl31 0.00020 0.00311 0.00017
Cl32 -0.01670 -0.10250 -0.00875
Cl33 0.00170 -0.00120 0.00018
Cl34 -0.00086 0.00054 -0.00055
Cl35 -0.00086 0.00208 0.00011
Cl36 0.00495 0.00207 -0.00066
Cl37 -0.00012 0.00113 -0.00028
Cl38 -0.00006 -0.00085 -0.00046
Cl39 0.00000 -0.00100 0.00022
Cl40 -0.00044 0.00030 0.00112
Cl41 -0.00065 0.00136 0.00024
Cl42 0.00061 -0.00033 0.00005

Cl32 moved by -0.00371 -0.01453 -0.00003
Al1 0.00782 0.00330 -0.00045
Al2 0.00083 -0.00002 -0.00126
Al3 -0.00054 -0.00210 -0.00126
Al4 0.00271 0.00133 -0.00226
Al5 -0.00044 0.00040 -0.00081
Al6 -0.00074 -0.00078 0.00106
Al7 -0.00051 0.00031 0.00069
Al8 0.00007 0.00183 0.00057
Al9 -0.00133 -0.02189 -0.02652
Al10 0.00206 0.00093 0.00176
Bi1 0.00012 -0.00064 -0.00387
Bi2 -0.00068 -0.00044 -0.00093
Bi3 -0.00677 -0.05176 0.01591
Bi4 0.00158 -0.00337 0.00423
Cl1 -0.00019 0.00033 -0.00096
Cl2 0.00030 -0.00057 -0.00080
Cl3 -0.00156 -0.00060 -0.00157
Cl4 0.00316 0.00115 0.00184
Cl5 -0.00303 0.00227 0.00282
Cl6 -0.00428 0.00021 -0.00709
Cl7 -0.00079 0.00362 0.00077
Cl8 -0.00060 -0.00260 0.00047
Cl9 -0.00061 -0.00077 -0.00026
Cl10 -0.00100 0.00035 0.00091
Cl11 -0.00028 0.00190 0.00015
Cl12 0.00146 0.00307 0.00325
Cl13 0.00027 -0.01075 -0.00719
Cl14 0.00042 -0.00201 0.00028
Cl15 0.00101 -0.00164 -0.00036
Cl16 -0.00147 -0.00026 -0.00061
Cl17 -0.00097 0.00150 0.00113
Cl18 0.00093 -0.00079 0.00031
Cl19 0.00019 0.00042 0.00112
Cl20 -0.00011 -0.00039 -0.00071
Cl21 0.00025 -0.00094 -0.00007
Cl22 -0.00101 0.00073 0.00011
Cl23 -0.00686 -0.01578 -0.00059
Cl24 -0.00005 -0.00059 -0.00088
Cl25 0.00006 -0.00017 -0.00006
Cl26 -0.00017 0.00030 -0.00090
Cl27 -0.00264 -0.00703 0.01245
Cl28 0.00031 0.00051 0.00059
Cl29 -0.00019 0.00057 0.00034
Cl30 0.00154 -0.00032 -0.00043
Cl31 -0.00192 -0.00226 0.00027
Cl32 0.01724 0.10319 0.00761
Cl33 0.00026 0.00067 -0.00092
Cl34 -0.00016 0.00034 -0.00096
Cl35 0.00099 -0.00011 0.00036
Cl36 -0.00362 -0.00267 -0.00050
Cl37 -0.00104 0.00022 0.00167
Cl38 0.00039 -0.00058 0.00021
Cl39 0.00001 -0.00043 0.00018
Cl40 0.00012 0.00206 0.00103
Cl41 -0.00095 0.00114 0.00053
Cl42 0.00046 -0.00039 -0.00040

Cl32 moved by 0.00014 0.00094 0.01497
Al1 0.00522 0.00156 0.00073
Al2 0.00069 0.00008 -0.00265
Al3 -0.00097 0.00031 -0.00270
Al4 0.00260 0.00394 -0.00056
Al5 -0.00075 -0.00066 -0.00076
Al6 -0.00101 -0.00087 0.00168
Al7 -0.00069 0.00016 0.00197
Al8 -0.00005 0.00001 0.00181
Al9 -0.00095 0.01091 0.03903
Al10 0.00182 0.00011 0.00002
Bi1 -0.00080 -0.00241 -0.01105
Bi2 -0.00087 -0.00029 -0.00221
Bi3 0.00059 0.00620 0.01360
Bi4 0.00106 -0.00301 -0.00026
Cl1 -0.00019 0.00029 -0.00163
Cl2 0.00037 -0.00009 -0.00117
Cl3 -0.00090 -0.00128 -0.00092
Cl4 0.00149 -0.00025 0.00111
Cl5 -0.01296 0.00024 0.01016
Cl6 0.01738 0.00493 0.01586
Cl7 -0.00070 0.00309 0.00381
Cl8 -0.00042 -0.00174 0.00056
Cl9 -0.00072 -0.00092 0.00001
Cl10 -0.00090 0.00052 0.00142
Cl11 -0.00030 0.00098 0.00030
Cl12 0.00017 -0.00135 0.00110
Cl13 0.00018 0.01448 -0.00058
Cl14 0.00021 -0.00183 0.00037
Cl15 0.00088 -0.00058 -0.00072
Cl16 -0.00111 -0.00023 -0.00076
Cl17 -0.00048 0.00188 0.00103
Cl18 0.00086 -0.00063 0.00074
Cl19 0.00028 0.00015 0.00152
Cl20 -0.00018 0.00005 -0.00095
Cl21 0.00011 -0.00108 0.00018
Cl22 -0.00070 0.00091 0.00064
Cl23 -0.00448 -0.01063 -0.00011
Cl24 -0.00009 -0.00042 -0.00116
Cl25 0.00014 0.00029 -0.00044
Cl26 -0.00020 -0.00024 0.00104
Cl27 -0.00323 -0.01134 0.01395
Cl28 0.00004 -0.00012 -0.00042
Cl29 -0.00016 0.00069 0.00049
Cl30 0.00167 -0.00014 -0.00006
Cl31 -0.00158 0.00092 0.00160
Cl32 -0.00110 -0.01530 -0.09269
Cl33 0.00342 0.00001 0.00079
Cl34 -0.00219 0.00114 0.00118
Cl35 0.00010 0.00073 0.00009
Cl36 -0.00034 -0.00142 -0.00221
Cl37 -0.00096 -0.00014 0.00214
Cl38 0.00028 -0.00092 0.00095
Cl39 0.00036 0.00001 0.00034
Cl40 0.00014 0.00207 0.00239
Cl41 -0.00086 0.00121 0.00062
Cl42 0.00080 0.00003 0.00077

Cl32 moved by -0.00014 -0.00094 -0.01497
Al1 -0.00399 0.00075 -0.00023
Al2 0.00080 -0.00046 0.00137
Al3 0.00271 -0.00067 0.00298
Al4 -0.00576 -0.00447 -0.00159
Al5 0.00010 0.00152 -0.00109
Al6 -0.00012 0.00008 -0.00004
Al7 -0.00141 -0.00036 -0.00222
Al8 -0.00117 0.00023 -0.00151
Al9 0.00227 -0.01131 -0.04450
Al10 0.00178 -0.00025 0.00502
Bi1 0.00131 0.00228 0.00357
Bi2 -0.00086 -0.00286 0.00413
Bi3 -0.00133 -0.00316 -0.01448
Bi4 0.00132 -0.00436 0.00781
Cl1 -0.00033 -0.00003 0.00042
Cl2 0.00038 -0.00082 0.00032
Cl3 0.00426 -0.00136 0.00008
Cl4 -0.00449 0.00114 -0.00054
Cl5 0.01202 -0.00011 -0.00889
Cl6 -0.01678 -0.00677 -0.01796
Cl7 -0.00081 0.00387 -0.00284
Cl8 0.00022 -0.00167 -0.00156
Cl9 -0.00014 0.00012 -0.00075
Cl10 -0.00134 0.00021 0.00009
Cl11 -0.00091 0.00113 -0.00016
Cl12 -0.00099 0.00021 -0.00053
Cl13 -0.00037 -0.01445 0.00068
Cl14 0.00156 -0.00029 -0.00137
Cl15 0.00091 -0.00035 -0.00017
Cl16 0.00064 0.00045 0.00147
Cl17 -0.00129 0.00074 0.00131
Cl18 0.00084 -0.00088 -0.00009
Cl19 -0.00010 0.00074 -0.00054
Cl20 -0.00006 -0.00015 0.00024
Cl21 0.00074 -0.00019 -0.00066
Cl22 -0.00145 0.00059 -0.00183
Cl23 0.00384 0.01214 0.00083
Cl24 0.00066 0.00012 0.00009
Cl25 0.00015 0.00022 0.00052
Cl26 -0.00016 0.00055 -0.00264
Cl27 0.00391 0.01044 -0.01504
Cl28 0.00095 0.00116 0.00130
Cl29 0.00002 0.00097 -0.00007
Cl30 0.00135 -0.00043 -0.00182
Cl31 -0.00012 -0.00008 -0.00121
Cl32 0.00143 0.01423 0.09792
Cl33 -0.00142 -0.00054 -0.00150
Cl34 0.00112 -0.00027 -0.00267
Cl35 0.00006 0.00124 0.00039
Cl36 0.00151 0.00074 0.00112
Cl37 -0.00020 0.00151 -0.00075
Cl38 0.00004 -0.00051 -0.00121
Cl39 -0.00036 -0.00146 0.00006
Cl40 -0.00046 0.00029 -0.00025
Cl41 -0.00074 0.00130 0.00013
Cl42 0.00027 -0.00074 -0.00112

Cl33 moved by 0.01500 -0.00004 -0.00003
Al1 -0.00032 0.00160 0.00027
Al2 0.00123 -0.00190 -0.00030
Al3 0.01662 -0.01620 0.00457
Al4 -0.00081 -0.00014 -0.00093
Al5 -0.00006 0.00031 -0.00085
Al6 0.05964 -0.00360 -0.00301
Al7 -0.00017 -0.00283 0.00262
Al8 -0.00095 -0.00058 0.00048
Al9 0.00055 0.00099 -0.00176
Al10 0.00113 0.00092 0.00248
Bi1 -0.00020 0.00049 -0.00438
Bi2 -0.00048 -0.00229 0.00142
Bi3 -0.00397 -0.00124 -0.00574
Bi4 -0.00635 -0.00390 0.00269
Cl1 0.00658 0.00104 -0.01004
Cl2 0.00040 -0.00036 -0.00045
Cl3 0.00289 -0.00107 -0.00042
Cl4 -0.00220 0.00426 0.00256
Cl5 -0.00096 -0.00017 0.00083
Cl6 0.00119 -0.00083 -0.00049
Cl7 -0.00060 0.00299 0.00079
Cl8 0.00014 -0.00198 -0.00060
Cl9 -0.00046 0.00007 -0.00048
Cl10 -0.00150 0.00062 0.00070
Cl11 0.01625 -0.02274 0.00529
Cl12 0.01499 0.01326 -0.00177
Cl13 -0.00029 0.00004 0.00149
Cl14 0.00079 -0.00095 -0.00065
Cl15 0.00090 0.00007 -0.00090
Cl16 0.00010 0.00018 0.00044
Cl17 -0.00087 0.00117 0.00120
Cl18 0.00056 -0.00057 0.00003
Cl19 -0.00083 0.00081 0.00051
Cl20 0.00445 0.00689 -0.00383
Cl21 0.00112 -0.00059 -0.00022
Cl22 -0.00098 0.00068 -0.00083
Cl23 0.00027 0.00143 0.00036
Cl24 0.00060 -0.00008 -0.00060
Cl25 0.00016 0.00041 -0.00009
Cl26 0.00017 -0.00014 -0.00011
Cl27 0.00020 -0.00079 -0.00021
Cl28 -0.00007 0.00085 -0.00019
Cl29 -0.00025 0.00115 0.00017
Cl30 0.00155 -0.00042 -0.00097
Cl31 -0.00056 -0.00006 0.00018
Cl32 0.00131 -0.00086 0.00211
Cl33 -0.13220 0.01425 -0.00111
Cl34 0.00145 0.00059 -0.00035
Cl35 0.00053 0.00158 -0.00009
Cl36 -0.00028 -0.00009 -0.00083
Cl37 -0.00070 0.00086 0.00056
Cl38 -0.00084 0.00123 -0.00170
Cl39 0.00000 -0.00083 0.00019
Cl40 0.00007 0.00107 0.00120
Cl41 0.00440 0.00041 -0.00160
Cl42 0.01666 0.00496 0.01234

Cl33 moved by -0.01500 0.00004 0.00003
Al1 0.00160 0.00070 0.00024
Al2 0.00025 0.00146 -0.00096
Al3 -0.01499 0.01584 -0.00434
Al4 -0.00234 -0.00037 -0.00119
Al5 -0.00059 0.00054 -0.00099
Al6 -0.05490 0.00314 0.00405
Al7 -0.00193 0.00262 -0.00287
Al8 -0.00026 0.00080 -0.00017
Al9 0.00056 0.00019 0.00147
Al10 0.00247 -0.00107 0.00254
Bi1 0.00072 -0.00061 -0.00312
Bi2 -0.00125 -0.00087 0.00048
Bi3 0.00316 0.00429 0.00486
Bi4 0.00874 -0.00344 0.00488
Cl1 -0.00700 -0.00080 0.00867
Cl2 0.00034 -0.00055 -0.00041
Cl3 0.00046 -0.00156 -0.00042
Cl4 -0.00071 -0.00324 -0.00190
Cl5 -0.00021 0.00032 0.00056
Cl6 -0.00023 -0.00092 -0.00139
Cl7 -0.00091 0.00397 0.00018
Cl8 -0.00034 -0.00143 -0.00039
Cl9 -0.00040 -0.00086 -0.00026
Cl10 -0.00075 0.00012 0.00080
Cl11 -0.01720 0.02434 -0.00503
Cl12 -0.01605 -0.01462 0.00243
Cl13 0.00008 0.00012 -0.00136
Cl14 0.00097 -0.00117 -0.00035
Cl15 0.00088 -0.00099 0.00001
Cl16 -0.00058 0.00004 0.00027
Cl17 -0.00090 0.00145 0.00114
Cl18 0.00113 -0.00094 0.00061
Cl19 0.00101 0.00010 0.00047
Cl20 -0.00463 -0.00690 0.00309
Cl21 -0.00029 -0.00069 -0.00025
Cl22 -0.00117 0.00081 -0.00036
Cl23 -0.00094 0.00001 0.00034
Cl24 -0.00003 -0.00022 -0.00047
Cl25 0.00013 0.00010 0.00016
Cl26 -0.00054 0.00044 -0.00148
Cl27 0.00043 -0.00040 -0.00054
Cl28 0.00106 0.00020 0.00106
Cl29 0.00012 0.00051 0.00025
Cl30 0.00147 -0.00015 -0.00091
Cl31 -0.00115 0.00088 0.00020
Cl32 -0.00086 -0.00178 -0.00266
Cl33 0.12808 -0.01471 0.00064
Cl34 -0.00248 0.00028 -0.00117
Cl35 -0.00039 0.00039 0.00056
Cl36 0.00146 -0.00059 -0.00028
Cl37 -0.00046 0.00051 0.00081
Cl38 0.00117 -0.00256 0.00133
Cl39 0.00000 -0.00062 0.00021
Cl40 -0.00040 0.00128 0.00093
Cl41 -0.00608 0.00214 0.00244
Cl42 -0.01534 -0.00555 -0.01241

Cl33 moved by 0.00371 0.01453 0.00003
Al1 0.00022 -0.00043 0.00021
Al2 0.00050 -0.00338 0.00096
Al3 0.00056 0.04021 -0.01040
Al4 -0.00103 0.00045 0.00036
Al5 0.00019 0.00027 -0.00036
Al6 -0.00029 0.01365 -0.00190
Al7 -0.00182 -0.00073 0.00538
Al8 -0.00128 -0.00120 0.00035
Al9 0.00070 0.00177 -0.00056
Al10 0.00231 -0.00145 0.00265
Bi1 0.00012 0.00097 -0.00379
Bi2 -0.00133 -0.00302 0.00032
Bi3 -0.00541 0.00129 -0.00489
Bi4 -0.00373 -0.00257 0.00353
Cl1 0.00196 -0.00184 -0.00366
Cl2 0.00041 -0.00017 -0.00042
Cl3 0.00272 -0.00050 -0.00028
Cl4 0.00255 0.01440 0.00878
Cl5 -0.00093 -0.00040 0.00069
Cl6 0.00072 -0.00109 -0.00099
Cl7 -0.00069 0.00246 0.00039
Cl8 -0.00009 -0.00078 -0.00065
Cl9 0.00012 0.00051 -0.00058
Cl10 -0.00155 0.00059 0.00025
Cl11 -0.01943 0.00881 -0.00165
Cl12 0.01390 0.00901 -0.00154
Cl13 -0.00013 -0.00038 0.00140
Cl14 0.00080 -0.00077 -0.00076
Cl15 0.00129 0.00069 -0.00128
Cl16 -0.00009 0.00038 0.00048
Cl17 -0.00104 0.00115 0.00117
Cl18 0.00062 -0.00039 -0.00036
Cl19 -0.00003 0.00180 -0.00050
Cl20 0.01099 0.01097 -0.00752
Cl21 0.00074 -0.00045 -0.00025
Cl22 -0.00141 0.00222 0.00046
Cl23 0.00015 0.00141 0.00037
Cl24 0.00054 0.00018 -0.00033
Cl25 0.00016 0.00062 -0.00027
Cl26 0.00008 -0.00028 -0.00016
Cl27 0.00007 -0.00087 -0.00038
Cl28 0.00046 0.00052 -0.00007
Cl29 0.00016 0.00155 -0.00005
Cl30 0.00151 -0.00013 -0.00075
Cl31 -0.00099 0.00136 0.00000
Cl32 0.00059 -0.00214 0.00068
Cl33 -0.01767 -0.10254 0.01556
Cl34 0.00026 -0.00063 -0.00076
Cl35 0.00085 0.00152 -0.00038
Cl36 0.00024 -0.00028 -0.00245
Cl37 -0.00066 0.00088 0.00052
Cl38 0.00012 0.00413 -0.00673
Cl39 -0.00014 -0.00094 0.00016
Cl40 -0.00007 0.00097 0.00109
Cl41 0.00027 0.00172 0.00061
Cl42 0.01295 0.00090 0.00828

Cl33 moved by -0.00371 -0.01453 -0.00003
Al1 0.00105 0.00275 0.00029
Al2 0.00099 0.00299 -0.00224
Al3 0.00117 -0.04512 0.01231
Al4 -0.00212 -0.00097 -0.00249
Al5 -0.00085 0.00059 -0.00148
Al6 -0.00049 -0.01445 0.00351
Al7 -0.00028 0.00060 -0.00560
Al8 0.00005 0.00144 -0.00003
Al9 0.00042 -0.00060 0.00025
Al10 0.00130 0.00131 0.00237
Bi1 0.00040 -0.00111 -0.00371
Bi2 -0.00040 -0.00013 0.00158
Bi3 0.00468 0.00172 0.00401
Bi4 0.00613 -0.00479 0.00403
Cl1 -0.00257 0.00206 0.00255
Cl2 0.00034 -0.00074 -0.00045
Cl3 0.00061 -0.00213 -0.00057
Cl4 -0.00558 -0.01389 -0.00845
Cl5 -0.00024 0.00056 0.00070
Cl6 0.00024 -0.00066 -0.00088
Cl7 -0.00081 0.00450 0.00058
Cl8 -0.00011 -0.00263 -0.00034
Cl9 -0.00099 -0.00131 -0.00015
Cl10 -0.00069 0.00015 0.00126
Cl11 0.01839 -0.00660 0.00180
Cl12 -0.01504 -0.01025 0.00217
Cl13 -0.00008 0.00055 -0.00128
Cl14 0.00096 -0.00136 -0.00024
Cl15 0.00049 -0.00162 0.00039
Cl16 -0.00039 -0.00017 0.00023
Cl17 -0.00073 0.00147 0.00116
Cl18 0.00108 -0.00112 0.00101
Cl19 0.00022 -0.00089 0.00149
Cl20 -0.01090 -0.01080 0.00665
Cl21 0.00009 -0.00082 -0.00023
Cl22 -0.00075 -0.00066 -0.00161
Cl23 -0.00082 0.00003 0.00033
Cl24 0.00004 -0.00048 -0.00074
Cl25 0.00013 -0.00012 0.00035
Cl26 -0.00044 0.00059 -0.00144
Cl27 0.00056 -0.00032 -0.00037
Cl28 0.00053 0.00051 0.00095
Cl29 -0.00029 0.00010 0.00048
Cl30 0.00151 -0.00044 -0.00112
Cl31 -0.00073 -0.00055 0.00038
Cl32 -0.00010 -0.00046 -0.00116
Cl33 0.01918 0.10678 -0.01784
Cl34 -0.00130 0.00150 -0.00076
Cl35 -0.00070 0.00043 0.00085
Cl36 0.00094 -0.00039 0.00132
Cl37 -0.00049 0.00048 0.00086
Cl38 0.00021 -0.00556 0.00653
Cl39 0.00014 -0.00050 0.00024
Cl40 -0.00026 0.00138 0.00104
Cl41 -0.00185 0.00078 0.00014
Cl42 -0.01185 -0.00167 -0.00860

Cl33 moved by 0.00014 0.00094 0.01497
Al1 0.00070 0.00116 0.00072
Al2 0.00090 0.00346 -0.00095
Al3 0.00161 -0.00835 0.01198
Al4 -0.00207 -0.00028 -0.00226
Al5 -0.00079 0.00064 -0.00198
Al6 0.00120 -0.00183 0.00976
Al7 -0.00124 0.00258 -0.00198
Al8 -0.00026 0.00064 -0.00033
Al9 0.00045 0.00040 -0.00076
Al10 0.00129 -0.00039 0.00315
Bi1 0.00007 -0.00011 -0.00489
Bi2 -0.00060 -0.00105 0.00076
Bi3 -0.00186 0.00208 0.00088
Bi4 -0.00170 -0.00346 0.00464
Cl1 -0.00951 -0.00042 0.00823
Cl2 0.00037 -0.00052 -0.00008
Cl3 0.00193 -0.00125 -0.00050
Cl4 0.00044 0.00840 0.00272
Cl5 -0.00038 0.00008 0.00070
Cl6 0.00048 -0.00068 -0.00043
Cl7 -0.00083 0.00333 0.00096
Cl8 -0.00007 -0.00178 -0.00078
Cl9 -0.00094 -0.00102 -0.00025
Cl10 -0.00064 0.00007 0.00113
Cl11 0.00319 -0.00126 -0.00432
Cl12 -0.00431 -0.00358 -0.00108
Cl13 0.00001 0.00006 -0.00014
Cl14 0.00094 -0.00123 -0.00015
Cl15 0.00075 -0.00066 -0.00023
Cl16 -0.00032 0.00007 0.00040
Cl17 -0.00090 0.00121 0.00131
Cl18 0.00114 -0.00114 0.00133
Cl19 0.00011 -0.00022 -0.00016
Cl20 -0.00298 -0.00344 0.00016
Cl21 0.00056 -0.00047 -0.00033
Cl22 -0.00096 0.00114 -0.00074
Cl23 -0.00018 0.00068 0.00029
Cl24 0.00008 -0.00026 -0.00066
Cl25 0.00014 0.00007 0.00048
Cl26 -0.00004 0.00002 -0.00060
Cl27 0.00038 -0.00059 -0.00025
Cl28 0.00083 0.00038 0.00109
Cl29 -0.00019 0.00067 0.00024
Cl30 0.00157 -0.00027 -0.00101
Cl31 -0.00077 0.00029 -0.00005
Cl32 0.00134 -0.00109 0.00090
Cl33 -0.00020 0.01039 -0.04566
Cl34 -0.00104 0.00041 -0.00167
Cl35 -0.00035 0.00042 0.00052
Cl36 0.00097 -0.00084 0.00072
Cl37 -0.00054 0.00058 0.00114
Cl38 0.00016 -0.00953 0.00804
Cl39 0.00012 -0.00071 0.00031
Cl40 -0.00010 0.00129 0.00143
Cl41 -0.00162 0.00272 0.00169
Cl42 0.01365 0.00318 0.00654

Cl33 moved by -0.00014 -0.00094 -0.01497
Al1 0.00058 0.00114 -0.00022
Al2 0.00058 -0.00381 -0.00032
Al3 0.00002 0.00795 -0.01187
Al4 -0.00108 -0.00023 0.00013
Al5 0.00013 0.00022 0.00014
Al6 -0.00267 0.00112 -0.00813
Al7 -0.00086 -0.00279 0.00174
Al8 -0.00095 -0.00041 0.00064
Al9 0.00067 0.00077 0.00045
Al10 0.00231 0.00023 0.00186
Bi1 0.00045 -0.00002 -0.00260
Bi2 -0.00112 -0.00210 0.00116
Bi3 0.00109 0.00094 -0.00177
Bi4 0.00410 -0.00388 0.00292
Cl1 0.00922 0.00067 -0.00961
Cl2 0.00037 -0.00038 -0.00078
Cl3 0.00141 -0.00138 -0.00035
Cl4 -0.00342 -0.00758 -0.00212
Cl5 -0.00079 0.00008 0.00069
Cl6 0.00047 -0.00106 -0.00145
Cl7 -0.00068 0.00363 0.00001
Cl8 -0.00014 -0.00162 -0.00021
Cl9 0.00007 0.00022 -0.00048
Cl10 -0.00159 0.00066 0.00038
Cl11 -0.00456 0.00354 0.00440
Cl12 0.00352 0.00254 0.00160
Cl13 -0.00021 0.00010 0.00027
Cl14 0.00082 -0.00089 -0.00085
Cl15 0.00103 -0.00026 -0.00066
Cl16 -0.00016 0.00015 0.00031
Cl17 -0.00086 0.00141 0.00103
Cl18 0.00056 -0.00037 -0.00067
Cl19 0.00008 0.00112 0.00113
Cl20 0.00276 0.00332 -0.00084
Cl21 0.00028 -0.00081 -0.00015
Cl22 -0.00119 0.00036 -0.00045
Cl23 -0.00049 0.00076 0.00041
Cl24 0.00049 -0.00004 -0.00041
Cl25 0.00014 0.00044 -0.00040
Cl26 -0.00033 0.00029 -0.00100
Cl27 0.00025 -0.00060 -0.00049
Cl28 0.00016 0.00066 -0.00022
Cl29 0.00005 0.00099 0.00019
Cl30 0.00145 -0.00030 -0.00087
Cl31 -0.00093 0.00052 0.00044
Cl32 -0.00091 -0.00154 -0.00142
Cl33 0.00237 -0.01093 0.04500
Cl34 0.00000 0.00046 0.00016
Cl35 0.00049 0.00155 -0.00006
Cl36 0.00022 0.00019 -0.00187
Cl37 -0.00062 0.00078 0.00024
Cl38 0.00017 0.00789 -0.00809
Cl39 -0.00012 -0.00074 0.00008
Cl40 -0.00022 0.00106 0.00070
Cl41 -0.00004 -0.00019 -0.00089
Cl42 -0.01236 -0.00383 -0.00682

Cl34 moved by 0.01500 -0.00004 -0.00003
Al1 0.00102 0.00027 0.00090
Al2 0.00066 -0.00071 0.00048
Al3 -0.00627 -0.00056 0.00085
Al4 -0.00243 -0.00033 -0.00199
Al5 0.00037 0.00060 -0.00108
Al6 0.03836 -0.00269 -0.00285
Al7 0.00012 0.00286 -0.00520
Al8 0.00031 0.00026 -0.00028
Al9 -0.00048 0.00060 0.00045
Al10 -0.00016 -0.00144 0.00208
Bi1 0.00032 0.00309 -0.00608
Bi2 -0.00183 -0.00102 0.00102
Bi3 -0.00304 0.00457 0.00107
Bi4 0.01241 -0.00647 -0.00358
Cl1 0.01100 0.00032 0.01494
Cl2 0.00019 -0.00047 -0.00018
Cl3 0.00173 -0.00180 -0.00051
Cl4 0.00014 0.00063 0.00084
Cl5 0.00032 0.00021 0.00063
Cl6 0.00085 -0.00078 -0.00009
Cl7 -0.00069 0.00244 0.00156
Cl8 0.00012 -0.00128 -0.00057
Cl9 -0.00012 -0.00046 -0.00049
Cl10 -0.00142 0.00034 0.00048
Cl11 0.01471 0.01165 -0.00379
Cl12 0.00240 -0.00103 -0.00001
Cl13 0.00011 -0.00014 -0.00014
Cl14 0.00100 -0.00123 -0.00029
Cl15 0.00023 -0.00092 0.00019
Cl16 -0.00049 0.00005 0.00026
Cl17 -0.00151 0.00047 0.00138
Cl18 0.00074 -0.00077 0.00023
Cl19 0.00128 0.00130 -0.00038
Cl20 0.00778 -0.00921 0.00426
Cl21 0.00102 0.00139 -0.00074
Cl22 -0.00034 0.00080 -0.00061
Cl23 -0.00001 0.00043 0.00022
Cl24 -0.00022 -0.00019 -0.00064
Cl25 -0.00006 0.00028 0.00029
Cl26 -0.00098 -0.00032 0.00857
Cl27 0.00089 -0.00042 -0.00040
Cl28 0.00054 0.00020 0.00149
Cl29 0.00008 0.00085 0.00005
Cl30 0.00208 -0.00008 -0.00077
Cl31 -0.00042 0.00175 -0.00014
Cl32 0.00145 -0.00198 -0.00191
Cl33 0.00294 0.00004 -0.00093
Cl34 -0.08782 0.00244 0.00357
Cl35 -0.00116 0.00077 0.00057
Cl36 0.00143 -0.00042 0.00051
Cl37 -0.00042 0.00051 0.00064
Cl38 0.00065 -0.00046 -0.00083
Cl39 -0.00047 -0.00100 0.00031
Cl40 0.00027 0.00128 0.00135
Cl41 -0.00158 0.00143 0.00055
Cl42 0.00440 -0.00570 -0.01529

Cl34 moved by -0.01500 0.00004 0.00003
Al1 0.00026 0.00204 -0.00040
Al2 0.00082 0.00034 -0.00178
Al3 0.00801 0.00018 -0.00059
Al4 -0.00072 -0.00019 -0.00013
Al5 -0.00104 0.00025 -0.00076
Al6 -0.04494 0.00221 0.00474
Al7 -0.00223 -0.00306 0.00498
Al8 -0.00153 -0.00002 0.00060
Al9 0.00161 0.00057 -0.00072
Al10 0.00378 0.00129 0.00292
Bi1 0.00021 -0.00329 -0.00138
Bi2 0.00011 -0.00214 0.00088
Bi3 0.00229 -0.00151 -0.00193
Bi4 -0.00997 -0.00093 0.01094
Cl1 -0.01171 -0.00011 -0.01647
Cl2 0.00056 -0.00044 -0.00069
Cl3 0.00160 -0.00082 -0.00033
Cl4 -0.00313 0.00028 -0.00026
Cl5 -0.00149 -0.00005 0.00075
Cl6 0.00010 -0.00096 -0.00180
Cl7 -0.00081 0.00455 -0.00060
Cl8 -0.00033 -0.00214 -0.00041
Cl9 -0.00074 -0.00035 -0.00024
Cl10 -0.00082 0.00039 0.00103
Cl11 -0.01615 -0.00981 0.00402
Cl12 -0.00317 -0.00002 0.00055
Cl13 -0.00032 0.00030 0.00026
Cl14 0.00076 -0.00090 -0.00071
Cl15 0.00155 0.00000 -0.00108
Cl16 0.00001 0.00017 0.00044
Cl17 -0.00024 0.00217 0.00095
Cl18 0.00095 -0.00074 0.00042
Cl19 -0.00110 -0.00042 0.00138
Cl20 -0.00814 0.00930 -0.00504
Cl21 -0.00019 -0.00270 0.00029
Cl22 -0.00182 0.00069 -0.00058
Cl23 -0.00067 0.00101 0.00047
Cl24 0.00079 -0.00011 -0.00043
Cl25 0.00035 0.00022 -0.00022
Cl26 0.00065 0.00064 -0.01033
Cl27 -0.00026 -0.00077 -0.00035
Cl28 0.00045 0.00084 -0.00063
Cl29 -0.00021 0.00081 0.00038
Cl30 0.00094 -0.00049 -0.00110
Cl31 -0.00127 -0.00092 0.00053
Cl32 -0.00093 -0.00065 0.00136
Cl33 -0.00099 -0.00057 0.00019
Cl34 0.09276 -0.00176 -0.00504
Cl35 0.00131 0.00118 -0.00008
Cl36 -0.00024 -0.00026 -0.00161
Cl37 -0.00074 0.00086 0.00074
Cl38 -0.00033 -0.00097 0.00058
Cl39 0.00048 -0.00044 0.00008
Cl40 -0.00060 0.00107 0.00077
Cl41 -0.00006 0.00109 0.00027
Cl42 -0.00347 0.00507 0.01516

Cl34 moved by 0.00371 0.01453 0.00003
Al1 0.00068 -0.00034 0.00088
Al2 0.00068 -0.00088 0.00053
Al3 -0.00416 0.00059 0.00094
Al4 -0.00181 -0.00001 -0.00155
Al5 0.00011 0.00048 -0.00106
Al6 0.00409 0.00956 0.00197
Al7 -0.00128 0.00277 0.00029
Al8 -0.00080 0.00010 -0.00041
Al9 0.00014 0.00078 -0.00104
Al10 0.00052 -0.00130 0.00318
Bi1 -0.00001 0.00365 -0.00510
Bi2 -0.00130 -0.00183 0.00081
Bi3 -0.00015 0.00111 -0.00096
Bi4 0.00447 0.00397 0.01486
Cl1 0.00546 -0.00256 0.00622
Cl2 0.00033 -0.00036 -0.00017
Cl3 0.00168 0.00110 0.00022
Cl4 -0.00063 0.00065 0.00084
Cl5 -0.00040 -0.00008 0.00087
Cl6 0.00072 -0.00098 -0.00058
Cl7 -0.00103 0.00030 -0.00124
Cl8 -0.00003 -0.00131 -0.00084
Cl9 -0.00020 -0.00020 -0.00051
Cl10 -0.00133 0.00038 0.00053
Cl11 0.01630 0.00950 -0.00383
Cl12 -0.00027 -0.00054 0.00018
Cl13 -0.00005 0.00000 0.00045
Cl14 0.00091 -0.00109 -0.00035
Cl15 0.00099 -0.00044 -0.00046
Cl16 -0.00020 0.00035 0.00055
Cl17 -0.00134 0.00053 0.00136
Cl18 0.00078 -0.00071 0.00028
Cl19 0.00093 0.00161 -0.00062
Cl20 -0.00624 0.00347 -0.00314
Cl21 0.00135 0.00039 0.00063
Cl22 -0.00088 0.00091 -0.00064
Cl23 -0.00032 0.00107 0.00029
Cl24 0.00034 -0.00017 -0.00048
Cl25 0.00008 0.00037 0.00021
Cl26 -0.00112 -0.00004 0.00823
Cl27 0.00043 -0.00071 -0.00025
Cl28 0.00054 0.00033 0.00111
Cl29 0.00002 0.00116 0.00002
Cl30 0.00193 -0.00014 -0.00083
Cl31 -0.00035 0.00126 -0.00030
Cl32 0.00030 -0.00132 0.00003
Cl33 0.00161 -0.00129 -0.00047
Cl34 -0.02077 -0.03103 -0.01883
Cl35 -0.00008 0.00198 -0.00165
Cl36 0.00076 -0.00064 -0.00047
Cl37 -0.00056 0.00072 0.00087
Cl38 0.00049 -0.00066 -0.00111
Cl39 -0.00015 -0.00098 0.00031
Cl40 0.00017 0.00121 0.00144
Cl41 0.00027 0.00176 -0.00047
Cl42 -0.00162 -0.00250 -0.00076

Cl34 moved by -0.00371 -0.01453 -0.00003
Al1 0.00060 0.00266 -0.00039
Al2 0.00081 0.00050 -0.00182
Al3 0.00593 -0.00098 -0.00068
Al4 -0.00134 -0.00051 -0.00059
Al5 -0.00077 0.00038 -0.00079
Al6 -0.00522 -0.01030 -0.00039
Al7 -0.00083 -0.00296 -0.00056
Al8 -0.00041 0.00014 0.00072
Al9 0.00098 0.00039 0.00075
Al10 0.00307 0.00116 0.00184
Bi1 0.00053 -0.00382 -0.00240
Bi2 -0.00043 -0.00132 0.00110
Bi3 -0.00060 0.00194 0.00008
Bi4 -0.00201 -0.01145 -0.00730
Cl1 -0.00596 0.00287 -0.00741
Cl2 0.00042 -0.00054 -0.00069
Cl3 0.00166 -0.00382 -0.00110
Cl4 -0.00236 0.00026 -0.00026
Cl5 -0.00077 0.00024 0.00052
Cl6 0.00023 -0.00076 -0.00131
Cl7 -0.00047 0.00663 0.00226
Cl8 -0.00018 -0.00211 -0.00015
Cl9 -0.00067 -0.00060 -0.00023
Cl10 -0.00091 0.00036 0.00098
Cl11 -0.01791 -0.00757 0.00408
Cl12 -0.00054 -0.00050 0.00035
Cl13 -0.00016 0.00016 -0.00032
Cl14 0.00085 -0.00104 -0.00065
Cl15 0.00079 -0.00049 -0.00043
Cl16 -0.00028 -0.00014 0.00016
Cl17 -0.00043 0.00209 0.00098
Cl18 0.00092 -0.00080 0.00038
Cl19 -0.00076 -0.00073 0.00162
Cl20 0.00594 -0.00357 0.00242
Cl21 -0.00050 -0.00164 -0.00103
Cl22 -0.00127 0.00058 -0.00055
Cl23 -0.00035 0.00036 0.00040
Cl24 0.00022 -0.00013 -0.00058
Cl25 0.00021 0.00013 -0.00014
Cl26 0.00076 0.00037 -0.00987
Cl27 0.00020 -0.00048 -0.00050
Cl28 0.00045 0.00071 -0.00024
Cl29 -0.00015 0.00050 0.00041
Cl30 0.00110 -0.00043 -0.00105
Cl31 -0.00133 -0.00044 0.00068
Cl32 0.00018 -0.00131 -0.00053
Cl33 0.00034 0.00077 -0.00028
Cl34 0.02007 0.03221 0.01735
Cl35 0.00022 0.00000 0.00208
Cl36 0.00042 -0.00004 -0.00063
Cl37 -0.00059 0.00065 0.00051
Cl38 -0.00017 -0.00077 0.00085
Cl39 0.00016 -0.00046 0.00009
Cl40 -0.00049 0.00114 0.00069
Cl41 -0.00190 0.00074 0.00124
Cl42 0.00272 0.00174 0.00032

Cl34 moved by 0.00014 0.00094 0.01497
Al1 0.00049 -0.00033 0.00166
Al2 0.00079 -0.00095 0.00014
Al3 -0.00001 -0.00055 0.00167
Al4 -0.00222 0.00004 -0.00335
Al5 0.00068 0.00125 -0.00210
Al6 -0.01920 0.00284 0.01560
Al7 -0.00217 0.00441 -0.00394
Al8 -0.00021 0.00236 -0.00129
Al9 -0.00101 0.00054 -0.00286
Al10 0.00002 -0.00192 0.00495
Bi1 -0.00053 0.00759 -0.00888
Bi2 -0.00095 -0.00190 0.00040
Bi3 0.00203 -0.00022 -0.00149
Bi4 0.00443 0.01092 0.05659
Cl1 0.01516 -0.00052 0.01434
Cl2 0.00021 -0.00058 0.00040
Cl3 0.00131 0.00114 -0.00037
Cl4 -0.00175 0.00047 -0.00001
Cl5 -0.00014 -0.00006 0.00132
Cl6 0.00156 -0.00072 0.00105
Cl7 -0.00064 0.00024 0.00209
Cl8 0.00019 -0.00112 -0.00161
Cl9 -0.00029 -0.00025 -0.00045
Cl10 -0.00141 0.00033 0.00072
Cl11 -0.00063 0.00059 -0.00168
Cl12 -0.00081 -0.00048 0.00002
Cl13 -0.00003 -0.00005 0.00091
Cl14 0.00096 -0.00121 0.00012
Cl15 0.00097 -0.00100 -0.00011
Cl16 -0.00026 0.00034 0.00073
Cl17 -0.00197 -0.00060 0.00171
Cl18 0.00075 -0.00076 0.00059
Cl19 0.00021 0.00099 -0.00037
Cl20 0.00300 -0.00377 -0.00074
Cl21 0.00192 0.00364 -0.00291
Cl22 -0.00087 0.00113 -0.00090
Cl23 -0.00034 0.00105 0.00021
Cl24 0.00021 -0.00020 -0.00076
Cl25 -0.00011 -0.00020 0.00124
Cl26 -0.00236 -0.00155 0.01941
Cl27 0.00070 -0.00073 0.00007
Cl28 0.00071 0.00034 0.00212
Cl29 -0.00015 0.00127 0.00009
Cl30 0.00201 -0.00005 -0.00099
Cl31 -0.00069 0.00034 -0.00088
Cl32 -0.00047 -0.00091 0.00168
Cl33 0.00142 -0.00044 -0.00128
Cl34 0.00270 -0.02182 -0.10211
Cl35 -0.00003 -0.00280 0.00340
Cl36 0.00127 -0.00067 0.00058
Cl37 -0.00056 0.00081 0.00150
Cl38 0.00025 -0.00072 -0.00103
Cl39 -0.00053 -0.00149 0.00049
Cl40 0.00074 0.00135 0.00212
Cl41 0.00354 0.00230 -0.00240
Cl42 -0.00789 0.00227 0.00460

Cl34 moved by -0.00014 -0.00094 -0.01497
Al1 0.00079 0.00264 -0.00117
Al2 0.00070 0.00056 -0.00139
Al3 0.00165 0.00018 -0.00139
Al4 -0.00093 -0.00057 0.00121
Al5 -0.00132 -0.00039 0.00025
Al6 0.01789 -0.00361 -0.01415
Al7 0.00008 -0.00461 0.00361
Al8 -0.00100 -0.00214 0.00157
Al9 0.00212 0.00064 0.00254
Al10 0.00356 0.00176 0.00009
Bi1 0.00105 -0.00759 0.00136
Bi2 -0.00078 -0.00126 0.00153
Bi3 -0.00281 0.00327 0.00057
Bi4 -0.00139 -0.01712 -0.04577
Cl1 -0.01605 0.00074 -0.01575
Cl2 0.00054 -0.00033 -0.00125
Cl3 0.00203 -0.00381 -0.00047
Cl4 -0.00121 0.00045 0.00061
Cl5 -0.00103 0.00022 0.00007
Cl6 -0.00060 -0.00103 -0.00291
Cl7 -0.00086 0.00668 -0.00108
Cl8 -0.00039 -0.00228 0.00062
Cl9 -0.00057 -0.00055 -0.00029
Cl10 -0.00084 0.00040 0.00078
Cl11 -0.00038 0.00164 0.00177
Cl12 0.00000 -0.00055 0.00052
Cl13 -0.00018 0.00021 -0.00077
Cl14 0.00080 -0.00092 -0.00112
Cl15 0.00080 0.00007 -0.00077
Cl16 -0.00021 -0.00012 -0.00002
Cl17 0.00019 0.00320 0.00063
Cl18 0.00094 -0.00075 0.00006
Cl19 -0.00002 -0.00008 0.00133
Cl20 -0.00314 0.00357 0.00012
Cl21 -0.00108 -0.00485 0.00239
Cl22 -0.00128 0.00037 -0.00030
Cl23 -0.00033 0.00038 0.00049
Cl24 0.00035 -0.00010 -0.00030
Cl25 0.00039 0.00071 -0.00117
Cl26 0.00193 0.00184 -0.02060
Cl27 -0.00006 -0.00046 -0.00081
Cl28 0.00027 0.00070 -0.00124
Cl29 0.00002 0.00039 0.00033
Cl30 0.00102 -0.00052 -0.00089
Cl31 -0.00101 0.00047 0.00127
Cl32 0.00098 -0.00171 -0.00218
Cl33 0.00055 -0.00010 0.00054
Cl34 -0.00391 0.02130 0.09743
Cl35 0.00016 0.00488 -0.00303
Cl36 -0.00008 0.00000 -0.00167
Cl37 -0.00059 0.00056 -0.00012
Cl38 0.00008 -0.00071 0.00074
Cl39 0.00053 0.00004 -0.00010
Cl40 -0.00105 0.00100 0.00001
Cl41 -0.00507 0.00021 0.00312
Cl42 0.00876 -0.00293 -0.00488

Cl35 moved by 0.01500 -0.00004 -0.00003
Al1 -0.00155 -0.00126 -0.00469
Al2 0.00117 -0.00027 -0.00052
Al3 0.00060 -0.00095 0.00047
Al4 -0.00733 -0.00021 -0.00148
Al5 0.00010 -0.00196 -0.00048
Al6 0.00069 -0.00342 0.00395
Al7 0.04858 -0.00360 -0.00057
Al8 0.01527 -0.01520 0.00321
Al9 -0.00076 0.00167 0.00004
Al10 0.00135 -0.00004 0.00088
Bi1 0.00053 -0.00064 -0.00278
Bi2 -0.00119 -0.00072 0.00009
Bi3 -0.00185 0.00180 -0.00061
Bi4 0.00214 -0.00348 0.00393
Cl1 0.00439 0.00705 -0.00402
Cl2 -0.00059 0.00008 -0.00036
Cl3 0.00235 -0.00023 -0.00003
Cl4 -0.00093 0.00048 0.00027
Cl5 0.00054 0.00035 0.00066
Cl6 0.00049 -0.00222 -0.00191
Cl7 -0.00076 0.00351 0.00016
Cl8 0.00010 -0.00159 -0.00009
Cl9 -0.00050 -0.00065 -0.00035
Cl10 -0.00145 0.00061 0.00027
Cl11 -0.00069 0.00155 -0.00035
Cl12 -0.00009 -0.00038 0.00035
Cl13 0.00013 -0.00019 -0.00009
Cl14 0.00131 -0.00153 -0.00002
Cl15 0.01594 -0.02406 0.00345
Cl16 0.01326 0.01306 0.00114
Cl17 -0.00080 0.00182 0.00102
Cl18 0.00032 -0.00043 0.00020
Cl19 0.00009 0.00053 0.00047
Cl20 0.00774 0.00069 -0.01035
Cl21 0.00018 -0.00082 -0.00006
Cl22 -0.00042 0.00075 -0.00024
Cl23 0.00106 0.00105 0.00085
Cl24 -0.00092 0.00367 0.00214
Cl25 -0.00115 0.00358 -0.00284
Cl26 -0.00027 0.00043 -0.00099
Cl27 0.00194 -0.00077 -0.00029
Cl28 0.01393 0.00375 0.00977
Cl29 -0.00021 0.00066 0.00021
Cl30 0.00178 -0.00035 -0.00088
Cl31 -0.00020 0.00067 0.00202
Cl32 0.00104 -0.00249 -0.00015
Cl33 0.00143 0.00041 -0.00084
Cl34 -0.00175 0.00060 -0.00085
Cl35 -0.11706 0.01732 -0.00210
Cl36 0.00255 -0.00016 -0.00016
Cl37 0.00054 0.00044 0.00190
Cl38 0.00015 -0.00056 -0.00025
Cl39 -0.00018 -0.00043 0.00014
Cl40 0.00002 0.00109 0.00104
Cl41 -0.00089 0.00098 0.00063
Cl42 -0.00015 -0.00002 -0.00094

Cl35 moved by -0.01500 0.00004 0.00003
Al1 0.00289 0.00356 0.00517
Al2 0.00031 -0.00011 -0.00077
Al3 0.00114 0.00059 -0.00021
Al4 0.00418 -0.00032 -0.00067
Al5 -0.00075 0.00287 -0.00137
Al6 -0.00182 0.00264 -0.00232
Al7 -0.05634 0.00314 0.00059
Al8 -0.01637 0.01539 -0.00288
Al9 0.00188 -0.00048 -0.00034
Al10 0.00226 -0.00011 0.00413
Bi1 -0.00001 0.00052 -0.00470
Bi2 -0.00054 -0.00245 0.00183
Bi3 0.00109 0.00125 -0.00030
Bi4 0.00024 -0.00388 0.00360
Cl1 -0.00497 -0.00690 0.00285
Cl2 0.00134 -0.00100 -0.00050
Cl3 0.00098 -0.00240 -0.00082
Cl4 -0.00205 0.00043 0.00031
Cl5 -0.00171 -0.00020 0.00073
Cl6 0.00046 0.00049 0.00003
Cl7 -0.00074 0.00345 0.00081
Cl8 -0.00031 -0.00182 -0.00091
Cl9 -0.00036 -0.00015 -0.00039
Cl10 -0.00079 0.00012 0.00125
Cl11 -0.00052 0.00057 0.00050
Cl12 -0.00073 -0.00065 0.00018
Cl13 -0.00034 0.00035 0.00022
Cl14 0.00046 -0.00059 -0.00098
Cl15 -0.01436 0.02363 -0.00442
Cl16 -0.01350 -0.01254 -0.00046
Cl17 -0.00097 0.00079 0.00132
Cl18 0.00138 -0.00108 0.00046
Cl19 0.00009 0.00037 0.00051
Cl20 -0.00811 -0.00078 0.00985
Cl21 0.00066 -0.00046 -0.00041
Cl22 -0.00173 0.00074 -0.00095
Cl23 -0.00173 0.00038 -0.00016
Cl24 0.00142 -0.00408 -0.00328
Cl25 0.00142 -0.00319 0.00303
Cl26 -0.00009 -0.00012 -0.00060
Cl27 -0.00127 -0.00043 -0.00047
Cl28 -0.01316 -0.00279 -0.00914
Cl29 0.00008 0.00100 0.00022
Cl30 0.00124 -0.00022 -0.00099
Cl31 -0.00149 0.00016 -0.00160
Cl32 -0.00054 -0.00017 -0.00033
Cl33 0.00051 -0.00094 0.00010
Cl34 0.00073 0.00028 -0.00067
Cl35 0.12309 -0.01549 0.00240
Cl36 -0.00136 -0.00051 -0.00095
Cl37 -0.00170 0.00093 -0.00054
Cl38 0.00017 -0.00088 -0.00001
Cl39 0.00018 -0.00102 0.00026
Cl40 -0.00035 0.00126 0.00108
Cl41 -0.00071 0.00153 0.00013
Cl42 0.00122 -0.00069 0.00059

Cl35 moved by 0.00371 0.01453 0.00003
Al1 -0.00351 0.00033 -0.00321
Al2 0.00140 -0.00032 0.00005
Al3 0.00027 -0.00150 0.00029
Al4 -0.00579 0.00061 -0.00099
Al5 -0.00076 -0.00364 0.00064
Al6 -0.00124 -0.00102 0.00624
Al7 -0.00360 0.01462 -0.00141
Al8 0.00074 0.05198 -0.00974
Al9 0.00106 0.00029 -0.00004
Al10 0.00167 0.00082 0.00173
Bi1 -0.00051 -0.00204 -0.00488
Bi2 -0.00093 -0.00046 0.00071
Bi3 -0.00125 -0.00062 -0.00073
Bi4 0.00215 -0.00231 0.00564
Cl1 0.01008 0.01047 -0.00723
Cl2 0.00027 0.00107 -0.00138
Cl3 0.00255 0.00007 -0.00035
Cl4 -0.00107 0.00075 0.00061
Cl5 0.00019 0.00037 0.00061
Cl6 -0.00104 0.00382 0.00246
Cl7 -0.00077 0.00361 0.00077
Cl8 0.00037 -0.00194 0.00031
Cl9 -0.00066 -0.00065 -0.00040
Cl10 -0.00138 0.00083 -0.00015
Cl11 -0.00019 0.00204 -0.00071
Cl12 -0.00029 -0.00026 0.00051
Cl13 -0.00019 0.00090 -0.00013
Cl14 0.00128 -0.00204 -0.00038
Cl15 -0.01841 0.00827 -0.00222
Cl16 0.01210 0.00896 0.00056
Cl17 -0.00013 0.00239 0.00087
Cl18 0.00035 -0.00048 -0.00024
Cl19 0.00011 0.00070 0.00048
Cl20 0.00243 -0.00212 -0.00370
Cl21 0.00012 -0.00128 -0.00007
Cl22 -0.00078 0.00060 -0.00056
Cl23 0.00027 0.00151 0.00086
Cl24 0.00407 0.01283 0.00845
Cl25 0.00061 0.00784 -0.00978
Cl26 -0.00018 0.00042 -0.00149
Cl27 0.00065 -0.00089 -0.00033
Cl28 0.01088 0.00075 0.00652
Cl29 -0.00031 0.00057 0.00017
Cl30 0.00163 -0.00043 -0.00096
Cl31 -0.00027 -0.00036 0.00132
Cl32 -0.00007 -0.00036 -0.00054
Cl33 0.00166 0.00031 -0.00106
Cl34 -0.00102 0.00151 -0.00453
Cl35 -0.01396 -0.11714 0.01552
Cl36 0.00156 -0.00121 -0.00061
Cl37 0.00024 0.00031 0.00193
Cl38 0.00015 -0.00034 -0.00046
Cl39 0.00034 0.00005 -0.00012
Cl40 -0.00021 0.00128 0.00127
Cl41 -0.00106 0.00086 0.00057
Cl42 0.00037 -0.00033 -0.00069

Cl35 moved by -0.00371 -0.01453 -0.00003
Al1 0.00476 0.00199 0.00370
Al2 0.00009 -0.00006 -0.00133
Al3 0.00148 0.00113 -0.00003
Al4 0.00261 -0.00113 -0.00115
Al5 0.00010 0.00449 -0.00249
Al6 0.00011 0.00016 -0.00463
Al7 0.00116 -0.01481 0.00117
Al8 -0.00177 -0.04651 0.00873
Al9 0.00005 0.00087 -0.00027
Al10 0.00193 -0.00096 0.00329
Bi1 0.00104 0.00191 -0.00260
Bi2 -0.00079 -0.00269 0.00120
Bi3 0.00048 0.00364 -0.00016
Bi4 0.00023 -0.00506 0.00191
Cl1 -0.01090 -0.01047 0.00616
Cl2 0.00047 -0.00199 0.00052
Cl3 0.00079 -0.00270 -0.00050
Cl4 -0.00192 0.00016 -0.00002
Cl5 -0.00136 -0.00020 0.00078
Cl6 0.00205 -0.00572 -0.00446
Cl7 -0.00073 0.00335 0.00019
Cl8 -0.00057 -0.00148 -0.00130
Cl9 -0.00021 -0.00015 -0.00034
Cl10 -0.00086 -0.00009 0.00166
Cl11 -0.00101 0.00008 0.00085
Cl12 -0.00053 -0.00077 0.00003
Cl13 -0.00002 -0.00074 0.00026
Cl14 0.00049 -0.00008 -0.00062
Cl15 0.02000 -0.00924 0.00132
Cl16 -0.01228 -0.00855 0.00012
Cl17 -0.00164 0.00023 0.00147
Cl18 0.00134 -0.00103 0.00089
Cl19 0.00007 0.00019 0.00051
Cl20 -0.00257 0.00205 0.00290
Cl21 0.00072 0.00000 -0.00040
Cl22 -0.00137 0.00089 -0.00063
Cl23 -0.00093 -0.00008 -0.00016
Cl24 -0.00345 -0.01280 -0.00927
Cl25 -0.00033 -0.00731 0.00972
Cl26 -0.00019 -0.00011 -0.00011
Cl27 -0.00002 -0.00030 -0.00041
Cl28 -0.00989 0.00034 -0.00567
Cl29 0.00017 0.00109 0.00026
Cl30 0.00140 -0.00014 -0.00092
Cl31 -0.00143 0.00116 -0.00093
Cl32 0.00056 -0.00225 0.00005
Cl33 0.00028 -0.00083 0.00032
Cl34 0.00000 -0.00065 0.00309
Cl35 0.01427 0.11377 -0.01375
Cl36 -0.00036 0.00054 -0.00049
Cl37 -0.00139 0.00106 -0.00055
Cl38 0.00017 -0.00109 0.00020
Cl39 -0.00033 -0.00149 0.00052
Cl40 -0.00012 0.00107 0.00086
Cl41 -0.00054 0.00165 0.00019
Cl42 0.00070 -0.00038 0.00033

Cl35 moved by 0.00014 0.00094 0.01497
Al1 -0.00134 0.00164 0.00111
Al2 0.00023 0.00002 -0.00164
Al3 0.00113 0.00026 -0.00041
Al4 -0.00443 0.00013 -0.00011
Al5 -0.00018 0.00428 -0.00092
Al6 -0.00091 0.00212 -0.00048
Al7 0.00139 -0.00078 0.00936
Al8 -0.00024 -0.00658 0.01050
Al9 0.00003 0.00072 0.00023
Al10 0.00175 -0.00003 0.00197
Bi1 0.00059 0.00063 -0.00401
Bi2 -0.00124 -0.00126 -0.00021
Bi3 -0.00051 0.00165 0.00000
Bi4 0.00057 -0.00372 0.00235
Cl1 -0.00221 -0.00237 -0.00066
Cl2 0.00041 -0.00101 -0.00125
Cl3 0.00202 -0.00124 -0.00053
Cl4 -0.00160 0.00033 0.00021
Cl5 -0.00011 0.00039 0.00055
Cl6 -0.00003 0.00183 0.00000
Cl7 -0.00074 0.00330 0.00080
Cl8 0.00008 -0.00179 -0.00025
Cl9 -0.00043 -0.00052 -0.00024
Cl10 -0.00083 -0.00005 0.00182
Cl11 -0.00070 0.00095 0.00018
Cl12 -0.00053 -0.00060 0.00028
Cl13 -0.00003 0.00009 -0.00022
Cl14 0.00107 -0.00130 -0.00024
Cl15 0.00367 -0.00273 -0.00459
Cl16 -0.00136 -0.00117 -0.00131
Cl17 -0.00157 0.00064 0.00129
Cl18 0.00135 -0.00106 0.00062
Cl19 0.00012 0.00039 0.00085
Cl20 -0.00963 -0.00048 0.00801
Cl21 0.00052 -0.00072 -0.00026
Cl22 -0.00109 0.00082 -0.00009
Cl23 -0.00036 0.00060 0.00023
Cl24 0.00260 0.00862 0.00306
Cl25 -0.00052 -0.01100 0.00991
Cl26 -0.00021 -0.00003 -0.00031
Cl27 0.00034 -0.00056 -0.00034
Cl28 0.01232 0.00262 0.00573
Cl29 0.00012 0.00083 0.00032
Cl30 0.00163 -0.00021 -0.00056
Cl31 -0.00032 0.00043 0.00058
Cl32 0.00042 -0.00143 -0.00041
Cl33 0.00068 -0.00078 -0.00008
Cl34 -0.00021 -0.00155 0.00239
Cl35 -0.00247 0.00929 -0.04563
Cl36 0.00060 -0.00046 -0.00154
Cl37 -0.00001 0.00058 0.00167
Cl38 0.00019 -0.00088 0.00027
Cl39 -0.00013 -0.00088 0.00019
Cl40 -0.00015 0.00114 0.00096
Cl41 -0.00065 0.00130 0.00043
Cl42 0.00089 -0.00045 0.00041

Cl35 moved by -0.00014 -0.00094 -0.01497
Al1 0.00262 0.00068 -0.00062
Al2 0.00127 -0.00041 0.00036
Al3 0.00061 -0.00062 0.00068
Al4 0.00127 -0.00066 -0.00203
Al5 -0.00047 -0.00345 -0.00094
Al6 -0.00023 -0.00291 0.00212
Al7 -0.00315 0.00048 -0.00957
Al8 -0.00087 0.00660 -0.01002
Al9 0.00109 0.00046 -0.00052
Al10 0.00185 -0.00012 0.00305
Bi1 -0.00007 -0.00077 -0.00348
Bi2 -0.00048 -0.00190 0.00212
Bi3 -0.00025 0.00141 -0.00090
Bi4 0.00181 -0.00365 0.00519
Cl1 0.00169 0.00264 -0.00057
Cl2 0.00032 0.00009 0.00040
Cl3 0.00132 -0.00140 -0.00031
Cl4 -0.00138 0.00058 0.00037
Cl5 -0.00107 -0.00023 0.00084
Cl6 0.00100 -0.00363 -0.00189
Cl7 -0.00076 0.00366 0.00017
Cl8 -0.00028 -0.00162 -0.00074
Cl9 -0.00043 -0.00028 -0.00050
Cl10 -0.00142 0.00079 -0.00032
Cl11 -0.00051 0.00117 -0.00004
Cl12 -0.00029 -0.00043 0.00026
Cl13 -0.00018 0.00007 0.00035
Cl14 0.00069 -0.00082 -0.00076
Cl15 -0.00173 0.00163 0.00375
Cl16 0.00085 0.00137 0.00203
Cl17 -0.00019 0.00198 0.00105
Cl18 0.00034 -0.00045 0.00003
Cl19 0.00006 0.00050 0.00013
Cl20 0.00917 0.00039 -0.00856
Cl21 0.00032 -0.00056 -0.00022
Cl22 -0.00107 0.00067 -0.00110
Cl23 -0.00031 0.00083 0.00046
Cl24 -0.00202 -0.00878 -0.00410
Cl25 0.00082 0.01178 -0.01008
Cl26 -0.00015 0.00034 -0.00128
Cl27 0.00031 -0.00063 -0.00041
Cl28 -0.01155 -0.00162 -0.00494
Cl29 -0.00025 0.00083 0.00011
Cl30 0.00139 -0.00036 -0.00131
Cl31 -0.00137 0.00038 -0.00018
Cl32 0.00006 -0.00120 -0.00008
Cl33 0.00126 0.00025 -0.00066
Cl34 -0.00082 0.00234 -0.00380
Cl35 0.00242 -0.00707 0.04594
Cl36 0.00059 -0.00021 0.00043
Cl37 -0.00115 0.00078 -0.00029
Cl38 0.00013 -0.00055 -0.00054
Cl39 0.00013 -0.00057 0.00021
Cl40 -0.00017 0.00122 0.00117
Cl41 -0.00095 0.00120 0.00033
Cl42 0.00018 -0.00026 -0.00076

Cl36 moved by 0.01500 -0.00004 -0.00003
Al1 -0.00093 0.00201 0.00092
Al2 0.00121 -0.00017 -0.00082
Al3 0.00174 -0.00011 -0.00001
Al4 0.01470 -0.00458 -0.01613
Al5 -0.00045 0.00009 -0.00010
Al6 0.00023 0.00119 -0.00317
Al7 0.05718 -0.00253 -0.00249
Al8 -0.00643 -0.00027 0.00050
Al9 -0.00148 -0.00424 0.00017
Al10 0.00128 -0.00015 0.00283
Bi1 -0.00132 0.00025 -0.00431
Bi2 -0.00038 -0.00206 -0.00182
Bi3 -0.00011 0.00021 0.00046
Bi4 0.00020 -0.00374 0.00294
Cl1 0.00773 -0.00963 0.00503
Cl2 0.00140 0.00029 -0.00110
Cl3 0.00206 -0.00154 -0.00040
Cl4 -0.00203 0.00043 0.00016
Cl5 -0.00220 0.00433 0.00257
Cl6 0.00172 -0.00033 -0.00078
Cl7 -0.00069 0.00330 0.00081
Cl8 0.00011 -0.00185 -0.00045
Cl9 -0.00076 -0.00056 -0.00020
Cl10 -0.00117 0.00036 0.00070
Cl11 -0.00109 0.00067 0.00060
Cl12 -0.00075 -0.00067 0.00000
Cl13 0.00006 0.00043 -0.00005
Cl14 -0.00108 -0.00273 0.00451
Cl15 0.01347 0.00865 -0.00171
Cl16 0.00188 -0.00022 0.00026
Cl17 -0.00051 0.00129 0.00109
Cl18 0.00058 -0.00075 0.00021
Cl19 -0.00004 0.00045 0.00058
Cl20 0.00599 0.00022 0.00941
Cl21 0.00088 -0.00054 -0.00031
Cl22 -0.00081 0.00090 0.00032
Cl23 -0.00020 -0.00007 -0.00010
Cl24 0.00153 -0.00003 -0.00033
Cl25 0.00048 0.00049 -0.00053
Cl26 0.00009 -0.00017 -0.00064
Cl27 0.01115 0.00502 0.00902
Cl28 0.01579 -0.00681 -0.02165
Cl29 -0.00054 0.00086 0.00026
Cl30 0.00160 -0.00023 -0.00068
Cl31 -0.00032 0.00011 -0.00058
Cl32 0.00283 0.00238 -0.00142
Cl33 0.00010 -0.00040 0.00002
Cl34 0.00032 0.00040 -0.00008
Cl35 0.00202 0.00148 0.00019
Cl36 -0.12469 0.00643 0.01278
Cl37 -0.00164 0.00089 0.00085
Cl38 0.00002 -0.00072 -0.00002
Cl39 0.00035 -0.00081 0.00008
Cl40 0.00055 0.00196 0.00166
Cl41 -0.00042 0.00146 0.00033
Cl42 0.00080 -0.00065 0.00064

Cl36 moved by -0.01500 0.00004 0.00003
Al1 0.00221 0.00030 -0.00044
Al2 0.00029 -0.00020 -0.00047
Al3 0.00001 -0.00025 0.00026
Al4 -0.01796 0.00408 0.01405
Al5 -0.00020 0.00076 -0.00173
Al6 -0.00137 -0.00199 0.00480
Al7 -0.05340 0.00217 0.00262
Al8 0.00522 0.00052 -0.00018
Al9 0.00253 0.00542 -0.00046
Al10 0.00231 0.00001 0.00217
Bi1 0.00183 -0.00038 -0.00318
Bi2 -0.00135 -0.00110 0.00365
Bi3 -0.00066 0.00283 -0.00135
Bi4 0.00218 -0.00362 0.00461
Cl1 -0.00812 0.00968 -0.00616
Cl2 -0.00065 -0.00119 0.00023
Cl3 0.00128 -0.00109 -0.00045
Cl4 -0.00095 0.00048 0.00042
Cl5 0.00110 -0.00403 -0.00111
Cl6 -0.00076 -0.00141 -0.00111
Cl7 -0.00081 0.00366 0.00017
Cl8 -0.00031 -0.00157 -0.00053
Cl9 -0.00011 -0.00025 -0.00053
Cl10 -0.00108 0.00037 0.00081
Cl11 -0.00011 0.00145 -0.00045
Cl12 -0.00007 -0.00036 0.00055
Cl13 -0.00026 -0.00026 0.00017
Cl14 0.00287 0.00052 -0.00531
Cl15 -0.01148 -0.00935 0.00079
Cl16 -0.00242 0.00047 0.00044
Cl17 -0.00125 0.00133 0.00125
Cl18 0.00111 -0.00076 0.00044
Cl19 0.00022 0.00044 0.00041
Cl20 -0.00614 -0.00031 -0.00998
Cl21 -0.00004 -0.00074 -0.00016
Cl22 -0.00133 0.00059 -0.00149
Cl23 -0.00046 0.00149 0.00079
Cl24 -0.00096 -0.00027 -0.00073
Cl25 -0.00019 0.00001 0.00060
Cl26 -0.00045 0.00048 -0.00096
Cl27 -0.01071 -0.00631 -0.01000
Cl28 -0.01458 0.00770 0.02206
Cl29 0.00040 0.00080 0.00017
Cl30 0.00143 -0.00034 -0.00119
Cl31 -0.00140 0.00070 0.00100
Cl32 -0.00242 -0.00511 0.00095
Cl33 0.00184 -0.00013 -0.00077
Cl34 -0.00135 0.00047 -0.00143
Cl35 -0.00189 0.00049 0.00027
Cl36 0.11978 -0.00677 -0.01403
Cl37 0.00048 0.00048 0.00054
Cl38 0.00030 -0.00071 -0.00024
Cl39 -0.00035 -0.00063 0.00031
Cl40 -0.00087 0.00039 0.00048
Cl41 -0.00117 0.00105 0.00043
Cl42 0.00027 -0.00006 -0.00099

Cl36 moved by 0.00371 0.01453 0.00003
Al1 0.00014 0.00111 0.00081
Al2 0.00068 -0.00039 -0.00085
Al3 0.00087 -0.00001 0.00004
Al4 0.00127 0.00971 0.00713
Al5 -0.00038 -0.00016 -0.00032
Al6 -0.00098 0.00207 0.00182
Al7 0.00713 0.00822 0.00152
Al8 -0.00534 0.00083 0.00075
Al9 -0.00320 -0.00077 0.00086
Al10 0.00212 0.00008 0.00234
Bi1 -0.00050 -0.00052 -0.00422
Bi2 -0.00094 -0.00042 0.00199
Bi3 -0.00049 0.00006 0.00075
Bi4 0.00084 -0.00328 0.00327
Cl1 -0.00676 0.00441 -0.00390
Cl2 0.00124 0.00063 -0.00127
Cl3 0.00172 -0.00107 -0.00056
Cl4 -0.00161 0.00038 0.00023
Cl5 0.00245 0.01496 0.00951
Cl6 0.00079 -0.00065 -0.00089
Cl7 -0.00073 0.00338 0.00082
Cl8 -0.00010 -0.00165 -0.00040
Cl9 -0.00043 -0.00044 -0.00039
Cl10 -0.00111 0.00046 0.00081
Cl11 -0.00046 0.00105 -0.00005
Cl12 -0.00057 -0.00061 0.00010
Cl13 0.00034 0.00059 -0.00060
Cl14 -0.00005 0.00102 -0.01001
Cl15 0.01585 0.00734 -0.00208
Cl16 0.00004 0.00021 0.00010
Cl17 -0.00074 0.00153 0.00108
Cl18 0.00078 -0.00069 0.00042
Cl19 0.00009 0.00055 0.00050
Cl20 0.00402 -0.00187 0.00473
Cl21 0.00046 -0.00082 -0.00017
Cl22 -0.00146 0.00065 -0.00128
Cl23 -0.00107 0.00553 0.00266
Cl24 0.00119 -0.00003 -0.00024
Cl25 0.00047 0.00026 -0.00055
Cl26 -0.00013 0.00013 -0.00055
Cl27 0.00546 0.00043 0.00355
Cl28 -0.00266 -0.00325 0.00054
Cl29 0.00010 0.00095 0.00030
Cl30 0.00148 -0.00026 -0.00080
Cl31 -0.00087 0.00041 0.00014
Cl32 0.00297 0.00141 -0.00172
Cl33 0.00100 -0.00031 -0.00077
Cl34 -0.00038 0.00015 -0.00089
Cl35 0.00072 0.00018 0.00016
Cl36 -0.02338 -0.05253 -0.01843
Cl37 -0.00076 0.00004 0.00169
Cl38 0.00016 -0.00067 -0.00005
Cl39 0.00017 -0.00046 0.00003
Cl40 0.00058 0.00156 0.00158
Cl41 -0.00080 0.00113 0.00044
Cl42 0.00075 -0.00057 0.00030

Cl36 moved by -0.00371 -0.01453 -0.00003
Al1 0.00113 0.00119 -0.00031
Al2 0.00082 0.00001 -0.00043
Al3 0.00087 -0.00036 0.00022
Al4 -0.00449 -0.01010 -0.00943
Al5 -0.00028 0.00102 -0.00152
Al6 -0.00015 -0.00285 -0.00016
Al7 -0.00929 -0.00850 -0.00166
Al8 0.00410 -0.00057 -0.00043
Al9 0.00434 0.00193 -0.00118
Al10 0.00147 -0.00022 0.00266
Bi1 0.00102 0.00038 -0.00328
Bi2 -0.00079 -0.00273 -0.00010
Bi3 -0.00028 0.00295 -0.00164
Bi4 0.00154 -0.00408 0.00427
Cl1 0.00632 -0.00417 0.00270
Cl2 -0.00049 -0.00153 0.00040
Cl3 0.00162 -0.00156 -0.00029
Cl4 -0.00137 0.00054 0.00036
Cl5 -0.00366 -0.01523 -0.00842
Cl6 0.00016 -0.00109 -0.00099
Cl7 -0.00077 0.00358 0.00015
Cl8 -0.00011 -0.00176 -0.00058
Cl9 -0.00043 -0.00036 -0.00034
Cl10 -0.00113 0.00028 0.00070
Cl11 -0.00074 0.00107 0.00019
Cl12 -0.00025 -0.00042 0.00044
Cl13 -0.00055 -0.00043 0.00073
Cl14 0.00180 -0.00318 0.00896
Cl15 -0.01369 -0.00806 0.00114
Cl16 -0.00052 0.00001 0.00061
Cl17 -0.00103 0.00109 0.00125
Cl18 0.00091 -0.00082 0.00024
Cl19 0.00009 0.00035 0.00049
Cl20 -0.00423 0.00173 -0.00542
Cl21 0.00037 -0.00046 -0.00030
Cl22 -0.00069 0.00085 0.00010
Cl23 0.00036 -0.00393 -0.00187
Cl24 -0.00061 -0.00027 -0.00082
Cl25 -0.00018 0.00024 0.00061
Cl26 -0.00024 0.00018 -0.00105
Cl27 -0.00486 -0.00161 -0.00434
Cl28 0.00349 0.00436 0.00049
Cl29 -0.00023 0.00070 0.00013
Cl30 0.00154 -0.00031 -0.00107
Cl31 -0.00083 0.00040 0.00025
Cl32 -0.00260 -0.00410 0.00125
Cl33 0.00094 -0.00022 0.00004
Cl34 -0.00064 0.00072 -0.00062
Cl35 -0.00058 0.00177 0.00031
Cl36 0.02463 0.05196 0.01751
Cl37 -0.00039 0.00133 -0.00030
Cl38 0.00016 -0.00076 -0.00021
Cl39 -0.00017 -0.00098 0.00036
Cl40 -0.00091 0.00079 0.00055
Cl41 -0.00080 0.00137 0.00032
Cl42 0.00032 -0.00014 -0.00066

Cl36 moved by 0.00014 0.00094 0.01497
Al1 0.00154 0.00113 0.00022
Al2 0.00141 0.00066 -0.00187
Al3 0.00129 0.00153 -0.00105
Al4 -0.00512 0.01254 0.04744
Al5 -0.00036 0.00002 -0.00034
Al6 -0.00153 0.00415 -0.00248
Al7 -0.01512 0.00292 0.01567
Al8 -0.00196 0.00005 0.00161
Al9 -0.00222 -0.00149 0.00233
Al10 0.00087 -0.00030 0.00079
Bi1 0.00001 -0.00040 -0.00455
Bi2 -0.00120 -0.00174 -0.00627
Bi3 -0.00106 -0.00040 0.00119
Bi4 -0.00007 -0.00354 0.00079
Cl1 0.00419 -0.00485 -0.00064
Cl2 0.00067 0.00003 -0.00125
Cl3 0.00157 -0.00119 -0.00047
Cl4 -0.00155 0.00030 0.00024
Cl5 0.00210 0.01082 0.00456
Cl6 0.00064 -0.00051 -0.00113
Cl7 -0.00071 0.00318 0.00120
Cl8 -0.00011 -0.00177 0.00013
Cl9 -0.00099 -0.00109 0.00012
Cl10 -0.00113 0.00036 0.00106
Cl11 -0.00059 0.00058 0.00038
Cl12 -0.00067 -0.00072 0.00040
Cl13 0.00040 0.00070 -0.00109
Cl14 0.00218 -0.01078 0.01974
Cl15 0.00297 0.00030 -0.00229
Cl16 -0.00039 -0.00011 -0.00007
Cl17 -0.00070 0.00134 0.00113
Cl18 0.00062 -0.00076 0.00042
Cl19 -0.00001 0.00023 0.00112
Cl20 0.01266 -0.00076 0.01339
Cl21 0.00063 -0.00077 0.00010
Cl22 -0.00020 0.00107 0.00181
Cl23 -0.00103 0.00508 0.00163
Cl24 0.00052 -0.00017 -0.00069
Cl25 0.00032 0.00009 -0.00074
Cl26 -0.00031 0.00033 0.00059
Cl27 0.00811 0.00240 0.00401
Cl28 -0.02125 0.00598 0.01248
Cl29 -0.00056 0.00043 0.00040
Cl30 0.00199 -0.00014 -0.00012
Cl31 -0.00119 0.00074 0.00126
Cl32 0.00020 -0.00117 -0.00200
Cl33 0.00071 -0.00217 0.00104
Cl34 0.00055 0.00023 0.00035
Cl35 0.00049 0.00078 -0.00075
Cl36 0.01287 -0.02461 -0.11604
Cl37 -0.00054 0.00067 0.00227
Cl38 0.00005 -0.00111 0.00068
Cl39 0.00002 -0.00044 0.00007
Cl40 0.00033 0.00157 0.00129
Cl41 -0.00044 0.00139 0.00057
Cl42 0.00112 -0.00064 0.00134

Cl36 moved by -0.00014 -0.00094 -0.01497
Al1 -0.00025 0.00118 0.00028
Al2 0.00007 -0.00104 0.00058
Al3 0.00045 -0.00188 0.00132
Al4 0.00176 -0.01477 -0.05476
Al5 -0.00030 0.00083 -0.00152
Al6 0.00039 -0.00491 0.00416
Al7 0.01297 -0.00314 -0.01580
Al8 0.00082 0.00017 -0.00130
Al9 0.00334 0.00267 -0.00263
Al10 0.00273 0.00015 0.00422
Bi1 0.00052 0.00026 -0.00295
Bi2 -0.00053 -0.00139 0.00820
Bi3 0.00029 0.00342 -0.00207
Bi4 0.00245 -0.00381 0.00675
Cl1 -0.00477 0.00517 -0.00066
Cl2 0.00007 -0.00095 0.00040
Cl3 0.00176 -0.00144 -0.00038
Cl4 -0.00143 0.00060 0.00034
Cl5 -0.00328 -0.01078 -0.00318
Cl6 0.00031 -0.00123 -0.00075
Cl7 -0.00080 0.00378 -0.00022
Cl8 -0.00009 -0.00165 -0.00112
Cl9 0.00013 0.00029 -0.00086
Cl10 -0.00111 0.00037 0.00045
Cl11 -0.00061 0.00154 -0.00024
Cl12 -0.00015 -0.00031 0.00013
Cl13 -0.00061 -0.00054 0.00122
Cl14 -0.00046 0.00896 -0.02119
Cl15 -0.00135 -0.00131 0.00141
Cl16 -0.00010 0.00032 0.00078
Cl17 -0.00107 0.00128 0.00121
Cl18 0.00108 -0.00075 0.00024
Cl19 0.00019 0.00066 -0.00013
Cl20 -0.01257 0.00067 -0.01385
Cl21 0.00021 -0.00051 -0.00057
Cl22 -0.00196 0.00042 -0.00302
Cl23 0.00035 -0.00356 -0.00093
Cl24 0.00004 -0.00013 -0.00038
Cl25 -0.00004 0.00041 0.00083
Cl26 -0.00006 -0.00002 -0.00219
Cl27 -0.00760 -0.00362 -0.00483
Cl28 0.02266 -0.00504 -0.01174
Cl29 0.00043 0.00123 0.00003
Cl30 0.00104 -0.00043 -0.00175
Cl31 -0.00054 0.00008 -0.00086
Cl32 0.00029 -0.00143 0.00150
Cl33 0.00125 0.00159 -0.00174
Cl34 -0.00158 0.00064 -0.00187
Cl35 -0.00036 0.00120 0.00122
Cl36 -0.01178 0.02554 0.12038
Cl37 -0.00061 0.00069 -0.00088
Cl38 0.00027 -0.00032 -0.00094
Cl39 -0.00002 -0.00100 0.00033
Cl40 -0.00066 0.00079 0.00084
Cl41 -0.00116 0.00111 0.00019
Cl42 -0.00005 -0.00007 -0.00170

Cl37 moved by 0.01500 -0.00004 -0.00003
Al1 0.00049 0.00116 0.00034
Al2 0.00180 -0.00069 -0.00075
Al3 0.00112 -0.00012 0.00021
Al4 0.00869 -0.00222 -0.00506
Al5 -0.00023 0.00060 -0.00099
Al6 -0.00051 -0.00038 0.00058
Al7 -0.00015 -0.00124 -0.00348
Al8 -0.00119 -0.00033 0.00026
Al9 0.00070 -0.00238 0.00048
Al10 0.00156 -0.00009 0.00241
Bi1 -0.00093 0.00016 -0.00411
Bi2 0.00493 -0.00584 0.00219
Bi3 -0.00041 0.00108 -0.00027
Bi4 0.00067 -0.00355 0.00377
Cl1 -0.00031 -0.00017 0.00009
Cl2 0.00042 -0.00043 -0.00042
Cl3 0.00172 -0.00134 -0.00043
Cl4 -0.00160 0.00046 0.00022
Cl5 -0.00245 0.00136 -0.00086
Cl6 0.00095 -0.00053 -0.00084
Cl7 -0.00073 0.00339 0.00063
Cl8 -0.00008 -0.00169 -0.00041
Cl9 -0.00108 -0.00234 -0.00019
Cl10 -0.00097 0.00043 0.00080
Cl11 -0.00066 0.00096 0.00014
Cl12 -0.00053 -0.00054 0.00024
Cl13 -0.00013 0.00008 0.00002
Cl14 -0.00130 -0.00261 -0.00094
Cl15 0.00100 0.00007 -0.00030
Cl16 -0.00006 0.00013 0.00025
Cl17 -0.00065 0.00120 0.00119
Cl18 0.00069 -0.00072 0.00034
Cl19 -0.00001 0.00052 0.00039
Cl20 -0.00016 -0.00001 -0.00030
Cl21 0.00042 -0.00069 -0.00030
Cl22 -0.00071 0.00105 -0.00031
Cl23 -0.00030 0.00088 0.00035
Cl24 0.00045 -0.00009 -0.00050
Cl25 0.00015 0.00031 -0.00004
Cl26 -0.00015 -0.00008 -0.00075
Cl27 0.00890 -0.00070 -0.01002
Cl28 0.00678 0.00405 0.01406
Cl29 -0.00254 0.00291 -0.00039
Cl30 -0.00007 -0.00070 -0.00093
Cl31 -0.00079 0.00042 0.00022
Cl32 0.00025 -0.00084 -0.00066
Cl33 0.00085 -0.00032 -0.00033
Cl34 -0.00035 0.00041 -0.00074
Cl35 0.00120 0.00153 0.00076
Cl36 -0.00047 -0.00025 -0.00052
Cl37 -0.02859 0.00623 0.00365
Cl38 0.00004 -0.00085 -0.00006
Cl39 0.00109 -0.00223 0.00054
Cl40 0.00268 0.00368 0.00062
Cl41 -0.00026 0.00139 0.00075
Cl42 0.00084 -0.00050 -0.00060

Cl37 moved by -0.01500 0.00004 0.00003
Al1 0.00078 0.00115 0.00016
Al2 -0.00026 0.00030 -0.00053
Al3 0.00063 -0.00024 0.00006
Al4 -0.01174 0.00156 0.00269
Al5 -0.00042 0.00026 -0.00086
Al6 -0.00062 -0.00041 0.00107
Al7 -0.00194 0.00103 0.00323
Al8 -0.00003 0.00055 0.00005
Al9 0.00040 0.00356 -0.00077
Al10 0.00204 -0.00005 0.00261
Bi1 0.00143 -0.00029 -0.00338
Bi2 -0.00656 0.00230 -0.00023
Bi3 -0.00035 0.00195 -0.00062
Bi4 0.00170 -0.00381 0.00377
Cl1 -0.00021 0.00042 -0.00129
Cl2 0.00033 -0.00048 -0.00043
Cl3 0.00162 -0.00130 -0.00042
Cl4 -0.00138 0.00045 0.00036
Cl5 0.00129 -0.00115 0.00218
Cl6 0.00001 -0.00121 -0.00104
Cl7 -0.00077 0.00357 0.00035
Cl8 -0.00013 -0.00172 -0.00058
Cl9 0.00016 0.00144 -0.00053
Cl10 -0.00127 0.00031 0.00071
Cl11 -0.00055 0.00116 0.00000
Cl12 -0.00030 -0.00049 0.00030
Cl13 -0.00007 0.00009 0.00010
Cl14 0.00309 0.00040 -0.00007
Cl15 0.00078 -0.00099 -0.00059
Cl16 -0.00042 0.00009 0.00046
Cl17 -0.00110 0.00142 0.00115
Cl18 0.00100 -0.00079 0.00032
Cl19 0.00019 0.00038 0.00059
Cl20 -0.00007 -0.00010 -0.00041
Cl21 0.00042 -0.00059 -0.00017
Cl22 -0.00144 0.00047 -0.00086
Cl23 -0.00037 0.00055 0.00034
Cl24 0.00012 -0.00021 -0.00057
Cl25 0.00013 0.00019 0.00012
Cl26 -0.00021 0.00038 -0.00085
Cl27 -0.00844 -0.00045 0.00950
Cl28 -0.00570 -0.00295 -0.01295
Cl29 0.00242 -0.00118 0.00080
Cl30 0.00311 0.00017 -0.00095
Cl31 -0.00091 0.00039 0.00016
Cl32 0.00023 -0.00178 0.00017
Cl33 0.00109 -0.00021 -0.00042
Cl34 -0.00067 0.00046 -0.00077
Cl35 -0.00104 0.00044 -0.00029
Cl36 0.00165 -0.00042 -0.00060
Cl37 0.02732 -0.00428 -0.00249
Cl38 0.00027 -0.00059 -0.00020
Cl39 -0.00107 0.00074 -0.00013
Cl40 -0.00308 -0.00142 0.00154
Cl41 -0.00134 0.00112 -0.00001
Cl42 0.00024 -0.00022 0.00023

Cl37 moved by 0.00371 0.01453 0.00003
Al1 0.00065 0.00100 0.00099
Al2 -0.00552 -0.00173 -0.00047
Al3 0.00058 -0.00106 0.00103
Al4 -0.00161 0.02179 0.02472
Al5 -0.00126 -0.00160 -0.00157
Al6 -0.00086 -0.00067 0.00055
Al7 -0.00077 0.00030 0.00024
Al8 -0.00058 0.00002 0.00021
Al9 -0.00340 -0.00053 0.00105
Al10 0.00323 0.00163 0.00418
Bi1 -0.00027 -0.00135 -0.00506
Bi2 -0.00423 0.04913 -0.01065
Bi3 -0.00063 0.00051 0.00112
Bi4 0.00175 -0.00314 0.00327
Cl1 -0.00024 -0.00007 -0.00077
Cl2 0.00047 -0.00003 -0.00041
Cl3 0.00173 -0.00109 -0.00057
Cl4 -0.00152 0.00047 -0.00022
Cl5 0.00267 0.00667 -0.01199
Cl6 0.00071 -0.00074 -0.00085
Cl7 -0.00092 0.00387 0.00112
Cl8 -0.00024 -0.00164 -0.00110
Cl9 0.00613 0.01383 -0.00166
Cl10 -0.00068 0.00082 0.00120
Cl11 -0.00043 0.00140 -0.00008
Cl12 -0.00052 -0.00052 -0.00044
Cl13 0.00035 0.00088 -0.00068
Cl14 -0.00115 0.01047 0.00688
Cl15 0.00094 -0.00077 -0.00052
Cl16 -0.00032 0.00012 0.00023
Cl17 -0.00143 0.00222 0.00116
Cl18 0.00205 -0.00049 0.00131
Cl19 0.00055 0.00122 -0.00036
Cl20 -0.00009 -0.00030 -0.00038
Cl21 0.00004 -0.00131 -0.00052
Cl22 -0.00252 -0.00221 -0.00466
Cl23 -0.00022 0.00111 0.00025
Cl24 0.00020 -0.00014 -0.00073
Cl25 0.00020 0.00022 0.00037
Cl26 -0.00037 0.00007 -0.00039
Cl27 0.00236 -0.00248 -0.00196
Cl28 0.00323 -0.00015 0.00461
Cl29 0.00242 0.00115 0.00020
Cl30 -0.00342 -0.00212 -0.00231
Cl31 -0.00109 0.00023 -0.00016
Cl32 0.00079 -0.00087 -0.00117
Cl33 0.00111 -0.00012 -0.00047
Cl34 -0.00064 0.00051 -0.00063
Cl35 0.00011 0.00080 0.00029
Cl36 0.00052 -0.00101 -0.00052
Cl37 -0.00236 -0.10163 -0.00452
Cl38 0.00122 0.00109 -0.00052
Cl39 -0.00070 0.00195 -0.00029
Cl40 0.00425 0.00406 0.00070
Cl41 -0.00062 0.00034 0.00070
Cl42 0.00032 -0.00011 0.00028

Cl37 moved by -0.00371 -0.01453 -0.00003
Al1 0.00062 0.00131 -0.00047
Al2 0.00695 0.00137 -0.00082
Al3 0.00116 0.00069 -0.00073
Al4 -0.00169 -0.02249 -0.02632
Al5 0.00060 0.00248 -0.00029
Al6 -0.00027 -0.00012 0.00111
Al7 -0.00133 -0.00047 -0.00039
Al8 -0.00063 0.00024 0.00010
Al9 0.00450 0.00162 -0.00136
Al10 0.00038 -0.00177 0.00086
Bi1 0.00081 0.00118 -0.00245
Bi2 0.00210 -0.04969 0.01128
Bi3 -0.00013 0.00251 -0.00200
Bi4 0.00064 -0.00422 0.00428
Cl1 -0.00028 0.00034 -0.00046
Cl2 0.00027 -0.00088 -0.00044
Cl3 0.00160 -0.00155 -0.00028
Cl4 -0.00146 0.00044 0.00080
Cl5 -0.00384 -0.00650 0.01354
Cl6 0.00025 -0.00099 -0.00102
Cl7 -0.00059 0.00310 -0.00015
Cl8 0.00004 -0.00178 0.00011
Cl9 -0.00691 -0.01442 0.00092
Cl10 -0.00155 -0.00009 0.00031
Cl11 -0.00077 0.00073 0.00022
Cl12 -0.00030 -0.00051 0.00097
Cl13 -0.00056 -0.00070 0.00080
Cl14 0.00284 -0.01228 -0.00764
Cl15 0.00084 -0.00017 -0.00037
Cl16 -0.00016 0.00009 0.00048
Cl17 -0.00033 0.00040 0.00118
Cl18 -0.00035 -0.00102 -0.00064
Cl19 -0.00036 -0.00033 0.00133
Cl20 -0.00015 0.00019 -0.00034
Cl21 0.00080 0.00004 0.00004
Cl22 0.00035 0.00367 0.00341
Cl23 -0.00045 0.00033 0.00044
Cl24 0.00037 -0.00016 -0.00034
Cl25 0.00008 0.00027 -0.00029
Cl26 0.00000 0.00026 -0.00120
Cl27 -0.00160 0.00132 0.00111
Cl28 -0.00229 0.00113 -0.00385
Cl29 -0.00253 0.00053 0.00022
Cl30 0.00638 0.00153 0.00044
Cl31 -0.00062 0.00057 0.00054
Cl32 -0.00031 -0.00173 0.00067
Cl33 0.00083 -0.00040 -0.00028
Cl34 -0.00038 0.00037 -0.00089
Cl35 0.00002 0.00116 0.00017
Cl36 0.00066 0.00033 -0.00061
Cl37 0.00186 0.10031 0.00649
Cl38 -0.00089 -0.00254 0.00022
Cl39 0.00073 -0.00344 0.00070
Cl40 -0.00472 -0.00179 0.00148
Cl41 -0.00099 0.00217 0.00005
Cl42 0.00075 -0.00060 -0.00064

Cl37 moved by 0.00014 0.00094 0.01497
Al1 0.00057 0.00125 -0.00180
Al2 0.00579 0.00053 0.00006
Al3 0.00078 0.00025 -0.00256
Al4 -0.00409 0.01226 0.04448
Al5 0.00033 0.00029 0.00099
Al6 -0.00070 -0.00046 -0.00273
Al7 -0.00092 -0.00164 -0.00637
Al8 -0.00116 -0.00121 0.00019
Al9 0.00541 0.00468 0.00033
Al10 0.00055 0.00021 -0.00056
Bi1 0.00061 0.00045 -0.00071
Bi2 0.00041 0.00029 0.01198
Bi3 -0.00025 0.00251 -0.00340
Bi4 0.00079 -0.00456 0.00395
Cl1 -0.00028 -0.00029 0.00116
Cl2 0.00036 -0.00036 -0.00088
Cl3 0.00163 -0.00139 -0.00013
Cl4 -0.00128 0.00059 0.00127
Cl5 -0.00523 -0.01197 0.01645
Cl6 -0.00021 -0.00174 -0.00195
Cl7 -0.00068 0.00344 -0.00056
Cl8 0.00010 -0.00194 0.00060
Cl9 -0.00571 -0.01256 0.00094
Cl10 -0.00165 0.00004 -0.00006
Cl11 -0.00076 0.00093 0.00067
Cl12 0.00003 -0.00029 0.00160
Cl13 -0.00091 -0.00067 0.00095
Cl14 -0.00055 0.01482 -0.00222
Cl15 0.00130 0.00046 -0.00017
Cl16 -0.00019 0.00032 0.00083
Cl17 -0.00075 0.00137 0.00089
Cl18 -0.00005 -0.00106 -0.00111
Cl19 -0.00025 0.00025 0.00168
Cl20 -0.00003 -0.00016 0.00101
Cl21 0.00077 -0.00039 0.00015
Cl22 -0.00061 0.00133 -0.00078
Cl23 -0.00058 0.00034 0.00063
Cl24 0.00054 0.00013 0.00016
Cl25 0.00016 0.00083 -0.00076
Cl26 -0.00028 0.00058 -0.00161
Cl27 -0.01062 -0.00049 0.00742
Cl28 0.01190 0.00483 0.01653
Cl29 -0.00190 0.00027 0.00035
Cl30 0.00493 0.00057 0.00048
Cl31 -0.00074 0.00023 0.00129
Cl32 -0.00042 -0.00211 0.00120
Cl33 0.00085 -0.00040 0.00008
Cl34 -0.00057 0.00064 0.00005
Cl35 0.00130 0.00193 0.00114
Cl36 0.00076 0.00060 0.00096
Cl37 0.00252 -0.01297 -0.09542
Cl38 -0.00061 -0.00089 0.00102
Cl39 0.00010 -0.00131 0.00008
Cl40 -0.00118 -0.00002 -0.00080
Cl41 0.00061 0.00152 0.00126
Cl42 0.00003 0.00014 0.00172

Cl37 moved by -0.00014 -0.00094 -0.01497
Al1 0.00070 0.00106 0.00229
Al2 -0.00427 -0.00091 -0.00135
Al3 0.00097 -0.00061 0.00280
Al4 0.00050 -0.01107 -0.04133
Al5 -0.00099 0.00055 -0.00283
Al6 -0.00043 -0.00032 0.00437
Al7 -0.00117 0.00143 0.00611
Al8 -0.00007 0.00143 0.00012
Al9 -0.00428 -0.00351 -0.00062
Al10 0.00305 -0.00037 0.00557
Bi1 -0.00010 -0.00058 -0.00678
Bi2 -0.00216 -0.00343 -0.01015
Bi3 -0.00050 0.00052 0.00250
Bi4 0.00159 -0.00279 0.00358
Cl1 -0.00024 0.00055 -0.00237
Cl2 0.00039 -0.00055 0.00002
Cl3 0.00170 -0.00125 -0.00071
Cl4 -0.00170 0.00032 -0.00068
Cl5 0.00398 0.01182 -0.01469
Cl6 0.00116 -0.00001 0.00007
Cl7 -0.00082 0.00351 0.00154
Cl8 -0.00031 -0.00147 -0.00158
Cl9 0.00482 0.01172 -0.00169
Cl10 -0.00060 0.00069 0.00157
Cl11 -0.00045 0.00119 -0.00053
Cl12 -0.00084 -0.00074 -0.00105
Cl13 0.00070 0.00083 -0.00082
Cl14 0.00230 -0.01682 0.00126
Cl15 0.00048 -0.00138 -0.00072
Cl16 -0.00029 -0.00010 -0.00012
Cl17 -0.00102 0.00125 0.00145
Cl18 0.00174 -0.00045 0.00176
Cl19 0.00043 0.00064 -0.00069
Cl20 -0.00020 0.00006 -0.00172
Cl21 0.00007 -0.00089 -0.00062
Cl22 -0.00154 0.00023 -0.00037
Cl23 -0.00009 0.00110 0.00007
Cl24 0.00004 -0.00043 -0.00123
Cl25 0.00013 -0.00032 0.00083
Cl26 -0.00008 -0.00027 0.00001
Cl27 0.01106 -0.00067 -0.00808
Cl28 -0.01060 -0.00371 -0.01540
Cl29 0.00174 0.00140 0.00007
Cl30 -0.00189 -0.00113 -0.00235
Cl31 -0.00096 0.00057 -0.00090
Cl32 0.00090 -0.00050 -0.00169
Cl33 0.00109 -0.00013 -0.00082
Cl34 -0.00045 0.00024 -0.00156
Cl35 -0.00114 0.00004 -0.00067
Cl36 0.00043 -0.00128 -0.00207
Cl37 -0.00331 0.01267 0.09092
Cl38 0.00093 -0.00057 -0.00129
Cl39 -0.00010 -0.00012 0.00031
Cl40 0.00088 0.00238 0.00292
Cl41 -0.00224 0.00099 -0.00052
Cl42 0.00107 -0.00087 -0.00212

Cl38 moved by 0.01500 -0.00004 -0.00003
Al1 0.00020 0.00113 0.00029
Al2 0.00912 0.00256 -0.00109
Al3 0.00939 0.00102 0.00371
Al4 -0.00145 -0.00026 -0.00060
Al5 -0.00019 -0.00048 -0.00360
Al6 -0.00046 -0.00291 0.00124
Al7 -0.00090 -0.00039 0.00007
Al8 -0.00063 0.00006 -0.00018
Al9 0.00046 0.00105 -0.00055
Al10 0.00140 -0.00011 0.00253
Bi1 -0.00044 -0.00033 -0.00387
Bi2 -0.00055 -0.00507 0.00146
Bi3 -0.00041 0.00030 -0.00395
Bi4 0.00066 -0.00358 0.00358
Cl1 -0.00026 0.00054 -0.00090
Cl2 0.00037 -0.00042 -0.00034
Cl3 0.00222 -0.00126 -0.00056
Cl4 -0.00217 0.00047 0.00016
Cl5 -0.00065 0.00007 0.00064
Cl6 0.00072 -0.00086 -0.00081
Cl7 -0.00084 0.00343 0.00052
Cl8 -0.00006 -0.00172 -0.00055
Cl9 0.00767 0.01107 -0.00371
Cl10 0.00588 -0.00824 0.00646
Cl11 0.00542 0.00142 -0.00932
Cl12 0.01028 0.00224 0.01338
Cl13 -0.00041 -0.00003 0.00172
Cl14 0.00087 -0.00091 -0.00060
Cl15 0.00079 -0.00047 -0.00042
Cl16 -0.00009 0.00013 0.00044
Cl17 -0.00035 0.00157 0.00142
Cl18 -0.00019 -0.00074 0.00071
Cl19 -0.00433 -0.00005 0.00005
Cl20 -0.00015 0.00000 -0.00037
Cl21 0.00055 -0.00062 -0.00022
Cl22 -0.00085 0.00075 -0.00026
Cl23 -0.00003 0.00112 0.00023
Cl24 0.00035 -0.00012 -0.00055
Cl25 0.00014 0.00017 0.00058
Cl26 -0.00019 0.00020 -0.00075
Cl27 0.00037 -0.00060 -0.00036
Cl28 0.00034 0.00054 0.00029
Cl29 -0.00073 0.00067 0.00025
Cl30 0.00197 -0.00027 -0.00087
Cl31 -0.00075 0.00044 0.00015
Cl32 0.00024 -0.00154 -0.00011
Cl33 -0.00004 -0.00006 -0.00036
Cl34 -0.00003 0.00065 -0.00068
Cl35 0.00006 0.00098 0.00027
Cl36 0.00045 -0.00030 -0.00066
Cl37 -0.00069 0.00180 -0.00014
Cl38 -0.04459 -0.00622 -0.00542
Cl39 0.00083 -0.00034 0.00121
Cl40 0.00033 0.00097 0.00074
Cl41 -0.00056 0.00112 0.00041
Cl42 0.00189 0.00141 -0.00072

Cl38 moved by -0.01500 0.00004 0.00003
Al1 0.00108 0.00119 0.00021
Al2 -0.00758 -0.00262 -0.00016
Al3 -0.00758 -0.00122 -0.00324
Al4 -0.00170 -0.00027 -0.00155
Al5 -0.00046 0.00133 0.00176
Al6 -0.00067 0.00212 0.00039
Al7 -0.00120 0.00019 -0.00032
Al8 -0.00059 0.00017 0.00048
Al9 0.00067 0.00012 0.00024
Al10 0.00220 -0.00003 0.00249
Bi1 0.00095 0.00020 -0.00361
Bi2 -0.00120 0.00190 0.00046
Bi3 -0.00037 0.00274 0.00307
Bi4 0.00172 -0.00377 0.00397
Cl1 -0.00026 -0.00028 -0.00030
Cl2 0.00038 -0.00049 -0.00052
Cl3 0.00112 -0.00138 -0.00029
Cl4 -0.00081 0.00043 0.00044
Cl5 -0.00052 0.00009 0.00075
Cl6 0.00023 -0.00088 -0.00107
Cl7 -0.00066 0.00353 0.00045
Cl8 -0.00015 -0.00170 -0.00044
Cl9 -0.00868 -0.01209 0.00304
Cl10 -0.00801 0.00879 -0.00486
Cl11 -0.00654 0.00068 0.00928
Cl12 -0.01130 -0.00333 -0.01313
Cl13 0.00020 0.00019 -0.00161
Cl14 0.00089 -0.00121 -0.00040
Cl15 0.00100 -0.00045 -0.00047
Cl16 -0.00039 0.00009 0.00028
Cl17 -0.00142 0.00105 0.00092
Cl18 0.00188 -0.00077 -0.00009
Cl19 0.00450 0.00116 0.00106
Cl20 -0.00009 -0.00011 -0.00033
Cl21 0.00028 -0.00066 -0.00026
Cl22 -0.00130 0.00074 -0.00094
Cl23 -0.00064 0.00031 0.00047
Cl24 0.00022 -0.00018 -0.00052
Cl25 0.00015 0.00034 -0.00051
Cl26 -0.00017 0.00011 -0.00086
Cl27 0.00026 -0.00059 -0.00038
Cl28 0.00065 0.00050 0.00059
Cl29 0.00060 0.00101 0.00017
Cl30 0.00105 -0.00030 -0.00101
Cl31 -0.00096 0.00037 0.00023
Cl32 0.00024 -0.00108 -0.00038
Cl33 0.00198 -0.00049 -0.00037
Cl34 -0.00100 0.00022 -0.00083
Cl35 0.00008 0.00099 0.00020
Cl36 0.00073 -0.00037 -0.00044
Cl37 -0.00046 -0.00044 0.00154
Cl38 0.04495 0.00452 0.00509
Cl39 -0.00081 -0.00110 -0.00078
Cl40 -0.00067 0.00138 0.00140
Cl41 -0.00104 0.00140 0.00034
Cl42 -0.00079 -0.00208 0.00034

Cl38 moved by 0.00371 0.01453 0.00003
Al1 0.00092 0.00113 0.00027
Al2 0.00337 0.04832 -0.00589
Al3 0.00472 0.02329 0.02172
Al4 -0.00155 -0.00074 -0.00060
Al5 0.00060 0.00200 0.00132
Al6 -0.00415 -0.00154 0.00256
Al7 -0.00132 -0.00093 0.00062
Al8 -0.00066 -0.00023 0.00055
Al9 0.00035 0.00049 -0.00042
Al10 0.00149 -0.00182 0.00191
Bi1 0.00050 0.00113 -0.00399
Bi2 -0.00197 -0.00735 0.00200
Bi3 -0.00063 0.00219 -0.00016
Bi4 -0.00022 -0.00439 0.00303
Cl1 0.00013 0.00051 -0.00127
Cl2 0.00021 -0.00058 -0.00071
Cl3 0.00172 -0.00159 -0.00041
Cl4 -0.00137 -0.00044 0.00067
Cl5 -0.00052 0.00015 0.00057
Cl6 0.00037 -0.00087 -0.00088
Cl7 -0.00075 0.00315 0.00075
Cl8 -0.00008 -0.00167 -0.00025
Cl9 0.01167 0.01208 -0.00483
Cl10 -0.00769 0.00490 -0.00372
Cl11 0.00159 -0.00105 -0.00233
Cl12 0.00227 -0.00231 0.00317
Cl13 -0.00003 -0.00013 -0.00002
Cl14 0.00088 -0.00039 -0.00085
Cl15 0.00100 -0.00017 -0.00061
Cl16 -0.00041 0.00014 0.00028
Cl17 -0.00131 0.00059 0.00088
Cl18 0.00014 0.00026 -0.00411
Cl19 -0.00079 0.02610 0.02043
Cl20 0.00017 0.00064 -0.00091
Cl21 0.00026 0.00013 -0.00025
Cl22 -0.00052 0.00101 0.00000
Cl23 -0.00027 0.00055 0.00037
Cl24 0.00014 -0.00009 -0.00047
Cl25 0.00009 0.00045 -0.00056
Cl26 -0.00019 0.00009 -0.00034
Cl27 0.00039 -0.00038 -0.00044
Cl28 0.00050 0.00061 0.00023
Cl29 0.00038 0.00227 -0.00038
Cl30 0.00191 0.00021 -0.00033
Cl31 -0.00084 0.00080 0.00013
Cl32 0.00026 -0.00151 -0.00039
Cl33 0.00254 0.00417 -0.00915
Cl34 -0.00014 0.00047 -0.00075
Cl35 0.00023 0.00131 0.00006
Cl36 0.00055 -0.00028 -0.00096
Cl37 -0.00073 0.00282 0.00023
Cl38 -0.01652 -0.11785 -0.01671
Cl39 0.00031 -0.00164 0.00070
Cl40 -0.00032 0.00122 0.00139
Cl41 -0.00085 0.00265 0.00005
Cl42 0.00418 0.00210 -0.00123

Cl38 moved by -0.00371 -0.01453 -0.00003
Al1 0.00035 0.00117 0.00023
Al2 -0.00180 -0.05325 0.00617
Al3 -0.00291 -0.02352 -0.02183
Al4 -0.00160 0.00022 -0.00156
Al5 -0.00124 -0.00112 -0.00316
Al6 0.00302 0.00082 -0.00091
Al7 -0.00078 0.00074 -0.00087
Al8 -0.00056 0.00046 -0.00024
Al9 0.00077 0.00069 0.00009
Al10 0.00211 0.00166 0.00312
Bi1 0.00001 -0.00126 -0.00351
Bi2 0.00023 0.00418 -0.00008
Bi3 -0.00014 0.00082 -0.00082
Bi4 0.00258 -0.00294 0.00453
Cl1 -0.00065 -0.00026 0.00007
Cl2 0.00053 -0.00033 -0.00014
Cl3 0.00162 -0.00104 -0.00044
Cl4 -0.00162 0.00135 -0.00008
Cl5 -0.00066 0.00001 0.00082
Cl6 0.00059 -0.00087 -0.00100
Cl7 -0.00075 0.00380 0.00022
Cl8 -0.00012 -0.00174 -0.00074
Cl9 -0.01283 -0.01311 0.00421
Cl10 0.00551 -0.00417 0.00524
Cl11 -0.00290 0.00314 0.00258
Cl12 -0.00297 0.00134 -0.00252
Cl13 -0.00018 0.00029 0.00018
Cl14 0.00089 -0.00173 -0.00015
Cl15 0.00078 -0.00075 -0.00028
Cl16 -0.00007 0.00008 0.00043
Cl17 -0.00046 0.00202 0.00145
Cl18 0.00154 -0.00175 0.00475
Cl19 0.00103 -0.02585 -0.02002
Cl20 -0.00041 -0.00075 0.00020
Cl21 0.00058 -0.00140 -0.00023
Cl22 -0.00163 0.00049 -0.00120
Cl23 -0.00040 0.00090 0.00033
Cl24 0.00044 -0.00021 -0.00060
Cl25 0.00020 0.00006 0.00064
Cl26 -0.00018 0.00022 -0.00126
Cl27 0.00024 -0.00081 -0.00030
Cl28 0.00049 0.00043 0.00065
Cl29 -0.00051 -0.00060 0.00080
Cl30 0.00111 -0.00078 -0.00155
Cl31 -0.00086 0.00001 0.00025
Cl32 0.00022 -0.00112 -0.00009
Cl33 -0.00061 -0.00470 0.00832
Cl34 -0.00088 0.00039 -0.00077
Cl35 -0.00008 0.00065 0.00041
Cl36 0.00063 -0.00040 -0.00014
Cl37 -0.00043 -0.00142 0.00118
Cl38 0.01678 0.12146 0.01564
Cl39 -0.00030 0.00019 -0.00029
Cl40 0.00000 0.00113 0.00074
Cl41 -0.00076 -0.00013 0.00071
Cl42 -0.00298 -0.00273 0.00081

Cl38 moved by 0.00014 0.00094 0.01497
Al1 0.00036 0.00041 -0.00011
Al2 0.00163 0.00996 0.01381
Al3 0.00200 0.00893 0.03563
Al4 -0.00172 -0.00028 -0.00294
Al5 -0.00507 0.00104 -0.00415
Al6 0.00243 0.00364 0.00052
Al7 -0.00086 0.00101 -0.00193
Al8 -0.00095 0.00080 -0.00225
Al9 0.00053 0.00087 -0.00303
Al10 0.00209 0.00003 0.00412
Bi1 -0.00091 -0.00118 -0.00306
Bi2 -0.00061 0.00129 0.00193
Bi3 -0.00181 0.00016 -0.00646
Bi4 0.00173 -0.00378 0.00650
Cl1 -0.00059 -0.00055 0.00056
Cl2 0.00084 -0.00078 0.00103
Cl3 0.00208 -0.00075 -0.00034
Cl4 -0.00078 0.00105 0.00180
Cl5 -0.00071 0.00003 0.00101
Cl6 0.00051 -0.00077 -0.00034
Cl7 -0.00072 0.00399 -0.00063
Cl8 -0.00009 -0.00136 -0.00095
Cl9 -0.00532 -0.00664 -0.00052
Cl10 0.00431 -0.00479 0.00160
Cl11 -0.01023 0.00044 0.01013
Cl12 0.01377 0.00219 0.01270
Cl13 -0.00042 -0.00014 0.00281
Cl14 0.00089 -0.00131 -0.00033
Cl15 0.00075 -0.00083 -0.00004
Cl16 0.00003 0.00028 0.00105
Cl17 -0.00030 0.00154 0.00137
Cl18 0.00328 -0.00822 0.01294
Cl19 0.00001 0.02275 0.00501
Cl20 -0.00047 -0.00062 0.00014
Cl21 0.00027 -0.00045 -0.00048
Cl22 -0.00123 0.00057 -0.00170
Cl23 0.00003 0.00125 0.00029
Cl24 0.00035 -0.00005 0.00009
Cl25 0.00061 -0.00049 0.00121
Cl26 -0.00013 0.00052 -0.00186
Cl27 0.00024 -0.00060 0.00004
Cl28 0.00062 0.00051 0.00117
Cl29 -0.00009 0.00013 -0.00076
Cl30 0.00129 -0.00066 -0.00179
Cl31 -0.00086 0.00042 0.00005
Cl32 0.00019 -0.00165 0.00085
Cl33 -0.00043 -0.00637 0.00746
Cl34 -0.00120 -0.00039 -0.00158
Cl35 -0.00004 0.00070 0.00065
Cl36 0.00070 -0.00028 0.00023
Cl37 -0.00051 0.00043 0.00184
Cl38 -0.00595 -0.02273 -0.09685
Cl39 0.00252 -0.00022 0.00164
Cl40 -0.00062 0.00145 0.00292
Cl41 -0.00091 0.00099 0.00025
Cl42 -0.00054 -0.00149 -0.00126

Cl38 moved by -0.00014 -0.00094 -0.01497
Al1 0.00092 0.00191 0.00060
Al2 -0.00015 -0.01057 -0.01500
Al3 -0.00058 -0.01038 -0.04014
Al4 -0.00143 -0.00025 0.00082
Al5 0.00438 -0.00017 0.00235
Al6 -0.00358 -0.00444 0.00111
Al7 -0.00124 -0.00121 0.00169
Al8 -0.00027 -0.00056 0.00256
Al9 0.00059 0.00030 0.00272
Al10 0.00150 -0.00018 0.00089
Bi1 0.00142 0.00106 -0.00442
Bi2 -0.00112 -0.00450 0.00000
Bi3 0.00104 0.00288 0.00558
Bi4 0.00065 -0.00359 0.00104
Cl1 0.00007 0.00081 -0.00177
Cl2 -0.00009 -0.00013 -0.00189
Cl3 0.00126 -0.00188 -0.00050
Cl4 -0.00220 -0.00015 -0.00121
Cl5 -0.00046 0.00013 0.00037
Cl6 0.00044 -0.00097 -0.00154
Cl7 -0.00079 0.00297 0.00160
Cl8 -0.00012 -0.00206 -0.00003
Cl9 0.00455 0.00595 -0.00027
Cl10 -0.00660 0.00556 -0.00018
Cl11 0.00925 0.00166 -0.01018
Cl12 -0.01486 -0.00326 -0.01231
Cl13 0.00021 0.00031 -0.00268
Cl14 0.00087 -0.00081 -0.00067
Cl15 0.00103 -0.00010 -0.00085
Cl16 -0.00050 -0.00007 -0.00034
Cl17 -0.00148 0.00107 0.00096
Cl18 -0.00156 0.00650 -0.01199
Cl19 0.00017 -0.02212 -0.00395
Cl20 0.00024 0.00051 -0.00085
Cl21 0.00057 -0.00082 0.00001
Cl22 -0.00092 0.00092 0.00052
Cl23 -0.00070 0.00018 0.00040
Cl24 0.00022 -0.00025 -0.00116
Cl25 -0.00032 0.00099 -0.00115
Cl26 -0.00024 -0.00021 0.00026
Cl27 0.00039 -0.00059 -0.00079
Cl28 0.00037 0.00053 -0.00030
Cl29 -0.00004 0.00154 0.00118
Cl30 0.00173 0.00010 -0.00008
Cl31 -0.00084 0.00038 0.00034
Cl32 0.00029 -0.00096 -0.00133
Cl33 0.00238 0.00598 -0.00838
Cl34 0.00018 0.00126 0.00007
Cl35 0.00019 0.00127 -0.00018
Cl36 0.00048 -0.00039 -0.00134
Cl37 -0.00064 0.00097 -0.00047
Cl38 0.00657 0.02286 0.10142
Cl39 -0.00245 -0.00122 -0.00120
Cl40 0.00027 0.00091 -0.00076
Cl41 -0.00069 0.00152 0.00051
Cl42 0.00161 0.00078 0.00091

Cl39 moved by 0.01500 -0.00004 -0.00003
Al1 0.00131 0.00120 0.00047
Al2 -0.00155 -0.00187 -0.00569
Al3 0.00062 -0.00004 -0.00149
Al4 -0.00319 -0.00023 -0.00113
Al5 0.01222 -0.01801 0.00164
Al6 -0.00001 -0.00038 0.00093
Al7 -0.00102 -0.00064 0.00043
Al8 -0.00003 -0.00321 0.00103
Al9 -0.00233 -0.00168 -0.00858
Al10 0.00153 -0.00062 0.00264
Bi1 0.06169 -0.00673 -0.00927
Bi2 -0.00221 -0.00178 0.00077
Bi3 -0.00056 0.00184 -0.00181
Bi4 0.00225 -0.00653 0.00599
Cl1 -0.00031 0.00019 -0.00067
Cl2 -0.00100 0.00456 -0.00452
Cl3 0.00144 -0.00155 -0.00043
Cl4 -0.00127 0.00039 0.00042
Cl5 0.00493 -0.00064 0.00007
Cl6 0.00022 0.00037 0.00190
Cl7 -0.00240 0.00408 -0.00570
Cl8 -0.00009 -0.00168 -0.00058
Cl9 0.00100 -0.00036 0.00028
Cl10 -0.00230 0.00333 0.00347
Cl11 -0.00089 0.00089 0.00021
Cl12 0.00042 -0.00048 0.00082
Cl13 0.00003 -0.00053 0.00160
Cl14 0.00118 -0.00091 -0.00065
Cl15 0.00111 0.00011 -0.00064
Cl16 -0.00095 0.00041 0.00024
Cl17 0.00280 -0.00821 0.00245
Cl18 0.01675 0.01386 0.00273
Cl19 0.00028 0.00053 0.00093
Cl20 -0.00016 0.00006 -0.00046
Cl21 0.00054 0.00038 -0.00044
Cl22 -0.00084 0.00085 -0.00049
Cl23 -0.00043 0.00050 0.00038
Cl24 -0.00023 0.00017 -0.00136
Cl25 -0.00060 0.00097 0.00004
Cl26 -0.00167 0.00227 -0.00187
Cl27 0.00149 0.00032 0.00011
Cl28 0.00076 0.00053 0.00020
Cl29 0.00058 0.00179 0.00057
Cl30 0.00184 -0.00023 -0.00092
Cl31 -0.00091 0.00053 0.00004
Cl32 0.00075 -0.00144 0.00012
Cl33 0.00097 -0.00041 -0.00024
Cl34 -0.00099 0.00040 -0.00128
Cl35 -0.00011 0.00138 0.00008
Cl36 0.00095 -0.00025 -0.00054
Cl37 0.00050 -0.00031 0.00084
Cl38 0.00098 -0.00062 0.00232
Cl39 -0.11197 0.00981 0.00701
Cl40 0.01973 0.00622 0.00805
Cl41 -0.00078 0.00166 0.00020
Cl42 -0.00007 -0.00027 -0.00024

Cl39 moved by -0.01500 0.00004 0.00003
Al1 -0.00002 0.00112 0.00003
Al2 0.00294 0.00150 0.00441
Al3 0.00111 -0.00032 0.00176
Al4 0.00001 -0.00032 -0.00100
Al5 -0.01305 0.01869 -0.00347
Al6 -0.00112 -0.00041 0.00070
Al7 -0.00109 0.00042 -0.00068
Al8 -0.00118 0.00336 -0.00070
Al9 0.00347 0.00282 0.00814
Al10 0.00208 0.00047 0.00238
Bi1 -0.05695 0.00678 0.00126
Bi2 0.00048 -0.00139 0.00115
Bi3 -0.00019 0.00120 0.00090
Bi4 0.00015 -0.00086 0.00157
Cl1 -0.00021 0.00007 -0.00054
Cl2 0.00178 -0.00531 0.00351
Cl3 0.00189 -0.00109 -0.00042
Cl4 -0.00172 0.00051 0.00016
Cl5 -0.00618 0.00088 0.00142
Cl6 0.00074 -0.00210 -0.00374
Cl7 0.00087 0.00288 0.00658
Cl8 -0.00011 -0.00173 -0.00041
Cl9 -0.00186 -0.00044 -0.00102
Cl10 0.00013 -0.00245 -0.00184
Cl11 -0.00032 0.00123 -0.00006
Cl12 -0.00123 -0.00055 -0.00028
Cl13 -0.00024 0.00069 -0.00145
Cl14 0.00059 -0.00120 -0.00035
Cl15 0.00069 -0.00102 -0.00025
Cl16 0.00046 -0.00019 0.00047
Cl17 -0.00455 0.01064 -0.00008
Cl18 -0.01533 -0.01574 -0.00208
Cl19 -0.00009 0.00035 0.00007
Cl20 -0.00007 -0.00016 -0.00025
Cl21 0.00030 -0.00164 -0.00003
Cl22 -0.00132 0.00064 -0.00070
Cl23 -0.00025 0.00093 0.00032
Cl24 0.00079 -0.00046 0.00027
Cl25 0.00089 -0.00044 0.00003
Cl26 0.00129 -0.00194 0.00027
Cl27 -0.00085 -0.00148 -0.00085
Cl28 0.00023 0.00051 0.00068
Cl29 -0.00069 -0.00012 -0.00015
Cl30 0.00118 -0.00034 -0.00096
Cl31 -0.00080 0.00028 0.00034
Cl32 -0.00028 -0.00118 -0.00060
Cl33 0.00097 -0.00012 -0.00050
Cl34 -0.00004 0.00047 -0.00023
Cl35 0.00026 0.00060 0.00038
Cl36 0.00024 -0.00042 -0.00056
Cl37 -0.00167 0.00173 0.00053
Cl38 -0.00067 -0.00083 -0.00262
Cl39 0.10783 -0.01116 -0.00617
Cl40 -0.01961 -0.00377 -0.00578
Cl41 -0.00082 0.00085 0.00055
Cl42 0.00114 -0.00044 -0.00011

Cl39 moved by 0.00371 0.01453 0.00003
Al1 0.00165 0.00127 0.00093
Al2 -0.00386 -0.00006 -0.00499
Al3 0.00074 0.00075 -0.00039
Al4 -0.00142 -0.00190 -0.00140
Al5 0.00084 0.03781 -0.00562
Al6 0.00003 -0.00011 0.00122
Al7 -0.00146 -0.00153 -0.00095
Al8 -0.00052 -0.00485 0.00166
Al9 -0.00088 -0.00001 -0.00443
Al10 0.00164 -0.00109 0.00241
Bi1 0.00128 0.00813 -0.00509
Bi2 -0.00174 -0.00411 0.00114
Bi3 -0.00034 0.00251 -0.00116
Bi4 0.00069 -0.00582 0.00764
Cl1 -0.00030 0.00020 -0.00049
Cl2 0.00141 0.00998 -0.01258
Cl3 0.00132 -0.00169 -0.00047
Cl4 -0.00135 0.00030 0.00032
Cl5 -0.00036 0.00032 0.00156
Cl6 0.00175 -0.00045 -0.00031
Cl7 -0.00146 0.00369 -0.00332
Cl8 -0.00012 -0.00159 -0.00054
Cl9 0.00075 0.00028 0.00027
Cl10 0.00194 0.01285 0.01179
Cl11 -0.00086 0.00064 0.00017
Cl12 0.00003 -0.00066 0.00040
Cl13 0.00001 -0.00082 0.00091
Cl14 0.00083 0.00008 -0.00063
Cl15 0.00158 0.00086 -0.00065
Cl16 -0.00087 0.00031 -0.00008
Cl17 -0.01628 0.00596 0.00068
Cl18 0.01701 0.01072 0.00212
Cl19 0.00059 0.00001 0.00120
Cl20 -0.00014 0.00030 -0.00064
Cl21 0.00064 0.00058 -0.00048
Cl22 -0.00101 0.00091 -0.00047
Cl23 -0.00056 0.00040 0.00033
Cl24 -0.00029 0.00039 -0.00182
Cl25 -0.00019 0.00183 -0.00068
Cl26 0.00333 0.00150 -0.00314
Cl27 0.00085 0.00027 -0.00020
Cl28 0.00021 0.00214 0.00179
Cl29 0.00095 0.00201 0.00038
Cl30 0.00163 -0.00008 -0.00062
Cl31 -0.00097 0.00069 -0.00011
Cl32 0.00046 -0.00165 0.00058
Cl33 0.00087 -0.00049 -0.00031
Cl34 -0.00091 0.00023 -0.00162
Cl35 0.00032 0.00178 0.00000
Cl36 0.00058 -0.00004 -0.00030
Cl37 -0.00176 0.00351 -0.00003
Cl38 0.00074 -0.00169 0.00104
Cl39 -0.01709 -0.09016 0.01097
Cl40 0.01017 0.00412 0.00449
Cl41 -0.00042 0.00192 0.00017
Cl42 0.00033 -0.00045 -0.00065

Cl39 moved by -0.00371 -0.01453 -0.00003
Al1 -0.00038 0.00104 -0.00043
Al2 0.00537 -0.00035 0.00372
Al3 0.00101 -0.00113 0.00064
Al4 -0.00172 0.00140 -0.00073
Al5 -0.00161 -0.04203 0.00469
Al6 -0.00116 -0.00067 0.00041
Al7 -0.00064 0.00133 0.00070
Al8 -0.00070 0.00509 -0.00135
Al9 0.00198 0.00119 0.00418
Al10 0.00196 0.00095 0.00261
Bi1 -0.00073 -0.00822 -0.00239
Bi2 0.00002 0.00096 0.00077
Bi3 -0.00042 0.00052 0.00027
Bi4 0.00170 -0.00150 -0.00006
Cl1 -0.00022 0.00005 -0.00072
Cl2 -0.00067 -0.01095 0.01193
Cl3 0.00202 -0.00094 -0.00038
Cl4 -0.00163 0.00061 0.00026
Cl5 -0.00080 -0.00018 -0.00019
Cl6 -0.00075 -0.00130 -0.00159
Cl7 -0.00004 0.00326 0.00432
Cl8 -0.00008 -0.00183 -0.00045
Cl9 -0.00162 -0.00108 -0.00101
Cl10 -0.00420 -0.01240 -0.01056
Cl11 -0.00034 0.00148 -0.00003
Cl12 -0.00085 -0.00037 0.00014
Cl13 -0.00022 0.00099 -0.00079
Cl14 0.00093 -0.00221 -0.00037
Cl15 0.00021 -0.00178 -0.00024
Cl16 0.00039 -0.00009 0.00079
Cl17 0.01463 -0.00340 0.00169
Cl18 -0.01574 -0.01249 -0.00147
Cl19 -0.00041 0.00090 -0.00021
Cl20 -0.00010 -0.00040 -0.00007
Cl21 0.00020 -0.00186 0.00001
Cl22 -0.00114 0.00059 -0.00073
Cl23 -0.00011 0.00104 0.00037
Cl24 0.00086 -0.00069 0.00076
Cl25 0.00048 -0.00133 0.00076
Cl26 -0.00353 -0.00109 0.00145
Cl27 -0.00022 -0.00147 -0.00055
Cl28 0.00077 -0.00104 -0.00088
Cl29 -0.00109 -0.00034 0.00005
Cl30 0.00140 -0.00049 -0.00125
Cl31 -0.00074 0.00011 0.00049
Cl32 0.00003 -0.00097 -0.00107
Cl33 0.00107 -0.00004 -0.00043
Cl34 -0.00012 0.00064 0.00009
Cl35 -0.00017 0.00019 0.00047
Cl36 0.00059 -0.00064 -0.00081
Cl37 0.00057 -0.00212 0.00140
Cl38 -0.00041 0.00028 -0.00129
Cl39 0.01742 0.09422 -0.01143
Cl40 -0.01060 -0.00179 -0.00240
Cl41 -0.00117 0.00058 0.00059
Cl42 0.00074 -0.00026 0.00030

Cl39 moved by 0.00014 0.00094 0.01497
Al1 -0.00012 0.00122 -0.00053
Al2 -0.00158 0.00009 -0.00007
Al3 0.00087 -0.00009 -0.00079
Al4 -0.00156 -0.00014 -0.00062
Al5 -0.00024 -0.00111 0.00918
Al6 -0.00064 -0.00023 0.00017
Al7 -0.00093 0.00048 -0.00025
Al8 -0.00112 0.00449 0.00006
Al9 0.00049 0.00107 0.00125
Al10 0.00197 0.00006 0.00202
Bi1 -0.00246 0.00044 0.00252
Bi2 -0.00110 -0.00153 0.00128
Bi3 -0.00065 0.00135 -0.00081
Bi4 0.00130 -0.00301 0.00294
Cl1 -0.00025 0.00005 -0.00056
Cl2 -0.00104 -0.01457 0.01120
Cl3 0.00193 -0.00122 -0.00034
Cl4 -0.00141 0.00052 0.00058
Cl5 -0.00311 0.00087 0.00193
Cl6 0.00209 -0.00182 -0.00329
Cl7 -0.00258 0.00291 0.00000
Cl8 -0.00003 -0.00174 -0.00016
Cl9 -0.00051 -0.00041 -0.00050
Cl10 0.00114 0.01041 0.00634
Cl11 -0.00060 0.00100 0.00014
Cl12 -0.00034 -0.00044 0.00064
Cl13 -0.00010 0.00016 -0.00004
Cl14 0.00089 -0.00110 -0.00073
Cl15 0.00029 -0.00136 -0.00024
Cl16 0.00030 -0.00012 0.00053
Cl17 0.00147 -0.00008 -0.00118
Cl18 0.00098 -0.00098 -0.00202
Cl19 0.00025 0.00037 0.00084
Cl20 -0.00012 -0.00016 -0.00008
Cl21 0.00029 -0.00078 -0.00011
Cl22 -0.00108 0.00073 -0.00055
Cl23 -0.00027 0.00076 0.00042
Cl24 0.00085 -0.00055 0.00074
Cl25 0.00024 -0.00027 -0.00093
Cl26 -0.00088 0.00000 -0.00054
Cl27 0.00032 -0.00059 -0.00053
Cl28 0.00035 0.00098 0.00047
Cl29 0.00035 0.00097 0.00010
Cl30 0.00152 -0.00034 -0.00092
Cl31 -0.00079 0.00029 0.00052
Cl32 0.00021 -0.00130 -0.00005
Cl33 0.00095 -0.00031 -0.00025
Cl34 -0.00042 0.00050 -0.00052
Cl35 0.00003 0.00072 0.00023
Cl36 0.00047 -0.00046 -0.00065
Cl37 -0.00033 0.00028 0.00057
Cl38 0.00117 -0.00053 0.00130
Cl39 0.00644 0.00321 -0.02963
Cl40 -0.00267 0.00048 0.00046
Cl41 -0.00089 0.00113 0.00046
Cl42 0.00063 -0.00030 -0.00001

Cl39 moved by -0.00014 -0.00094 -0.01497
Al1 0.00139 0.00109 0.00103
Al2 0.00306 -0.00048 -0.00123
Al3 0.00087 -0.00028 0.00105
Al4 -0.00158 -0.00039 -0.00152
Al5 -0.00047 0.00219 -0.01111
Al6 -0.00050 -0.00056 0.00146
Al7 -0.00117 -0.00068 0.00000
Al8 -0.00011 -0.00424 0.00027
Al9 0.00062 0.00012 -0.00151
Al10 0.00163 -0.00020 0.00300
Bi1 0.00254 -0.00046 -0.00995
Bi2 -0.00062 -0.00165 0.00064
Bi3 -0.00011 0.00168 -0.00007
Bi4 0.00108 -0.00435 0.00462
Cl1 -0.00027 0.00021 -0.00065
Cl2 0.00174 0.01334 -0.01179
Cl3 0.00141 -0.00142 -0.00051
Cl4 -0.00157 0.00039 0.00000
Cl5 0.00185 -0.00069 -0.00051
Cl6 -0.00108 0.00009 0.00142
Cl7 0.00115 0.00404 0.00096
Cl8 -0.00017 -0.00167 -0.00083
Cl9 -0.00035 -0.00038 -0.00024
Cl10 -0.00339 -0.00987 -0.00490
Cl11 -0.00060 0.00112 0.00000
Cl12 -0.00048 -0.00059 -0.00011
Cl13 -0.00011 0.00001 0.00016
Cl14 0.00087 -0.00102 -0.00026
Cl15 0.00148 0.00043 -0.00064
Cl16 -0.00077 0.00034 0.00018
Cl17 -0.00332 0.00274 0.00350
Cl18 0.00080 -0.00048 0.00268
Cl19 -0.00007 0.00052 0.00014
Cl20 -0.00011 0.00006 -0.00063
Cl21 0.00055 -0.00050 -0.00036
Cl22 -0.00107 0.00077 -0.00064
Cl23 -0.00040 0.00068 0.00028
Cl24 -0.00027 0.00025 -0.00180
Cl25 0.00005 0.00079 0.00099
Cl26 0.00055 0.00031 -0.00107
Cl27 0.00031 -0.00060 -0.00022
Cl28 0.00063 0.00007 0.00041
Cl29 -0.00048 0.00069 0.00032
Cl30 0.00151 -0.00023 -0.00095
Cl31 -0.00092 0.00052 -0.00013
Cl32 0.00027 -0.00132 -0.00043
Cl33 0.00099 -0.00021 -0.00049
Cl34 -0.00061 0.00037 -0.00099
Cl35 0.00011 0.00125 0.00024
Cl36 0.00070 -0.00022 -0.00045
Cl37 -0.00083 0.00110 0.00082
Cl38 -0.00089 -0.00091 -0.00161
Cl39 -0.00580 -0.00459 0.02990
Cl40 0.00223 0.00184 0.00163
Cl41 -0.00071 0.00137 0.00030
Cl42 0.00043 -0.00042 -0.00035

Cl40 moved by 0.01500 -0.00004 -0.00003
Al1 0.00129 0.00109 0.00014
Al2 -0.00114 0.00021 -0.00072
Al3 0.00044 -0.00015 0.00003
Al4 -0.00405 -0.00481 -0.00064
Al5 -0.00404 -0.00736 0.00019
Al6 -0.00117 -0.00045 0.00012
Al7 -0.00220 -0.00031 -0.00034
Al8 -0.00065 -0.00072 0.00075
Al9 0.01445 -0.00412 -0.01876
Al10 0.00258 -0.00039 0.00238
Bi1 0.04592 0.00263 -0.00617
Bi2 -0.00051 -0.00305 0.00208
Bi3 0.00033 0.00103 -0.00298
Bi4 0.00248 -0.00252 0.00046
Cl1 0.00001 0.00014 -0.00023
Cl2 0.00065 0.00056 -0.00148
Cl3 0.00115 -0.00128 -0.00049
Cl4 -0.00145 0.00054 0.00059
Cl5 0.01259 0.00642 0.01216
Cl6 0.00512 -0.00300 -0.00958
Cl7 -0.00306 0.00321 0.00454
Cl8 -0.00025 -0.00166 -0.00037
Cl9 -0.00008 -0.00036 -0.00029
Cl10 0.00009 0.00102 0.00138
Cl11 -0.00029 0.00110 0.00006
Cl12 -0.00006 -0.00024 0.00112
Cl13 -0.00244 -0.00110 0.00376
Cl14 0.00102 -0.00055 -0.00071
Cl15 0.00134 -0.00026 -0.00054
Cl16 -0.00054 0.00019 0.00020
Cl17 -0.00140 0.00652 -0.00003
Cl18 0.00558 -0.00138 0.00070
Cl19 0.00028 0.00030 0.00065
Cl20 0.00003 -0.00010 -0.00009
Cl21 -0.00005 -0.00122 -0.00002
Cl22 -0.00129 0.00067 -0.00082
Cl23 -0.00076 0.00044 0.00054
Cl24 0.00017 -0.00010 -0.00071
Cl25 0.00065 0.00057 -0.00020
Cl26 0.00000 -0.00429 0.00257
Cl27 -0.00109 0.00325 0.00129
Cl28 0.00159 0.00097 0.00041
Cl29 0.00039 0.00093 0.00020
Cl30 0.00107 -0.00023 -0.00099
Cl31 -0.00101 0.00050 0.00023
Cl32 -0.00060 -0.00138 0.00005
Cl33 0.00121 -0.00023 -0.00032
Cl34 -0.00008 0.00066 0.00012
Cl35 0.00026 0.00089 0.00025
Cl36 0.00129 0.00025 -0.00010
Cl37 0.00235 0.00463 -0.00061
Cl38 0.00066 -0.00101 -0.00059
Cl39 0.01943 0.00492 -0.00276
Cl40 -0.09534 -0.00249 0.01303
Cl41 -0.00154 0.00140 0.00032
Cl42 0.00069 -0.00029 0.00023

Cl40 moved by -0.01500 0.00004 0.00003
Al1 -0.00003 0.00122 0.00037
Al2 0.00265 -0.00058 -0.00053
Al3 0.00133 -0.00021 0.00026
Al4 0.00100 0.00428 -0.00151
Al5 0.00339 0.00834 -0.00207
Al6 0.00004 -0.00034 0.00152
Al7 0.00011 0.00010 0.00009
Al8 -0.00057 0.00097 -0.00046
Al9 -0.01313 0.00530 0.01857
Al10 0.00101 0.00025 0.00265
Bi1 -0.04883 -0.00326 -0.00158
Bi2 -0.00119 -0.00012 -0.00016
Bi3 -0.00110 0.00201 0.00220
Bi4 -0.00012 -0.00484 0.00711
Cl1 -0.00053 0.00012 -0.00098
Cl2 0.00009 -0.00148 0.00065
Cl3 0.00220 -0.00135 -0.00036
Cl4 -0.00155 0.00037 -0.00002
Cl5 -0.01359 -0.00616 -0.01050
Cl6 -0.00421 0.00132 0.00790
Cl7 0.00160 0.00375 -0.00361
Cl8 0.00005 -0.00176 -0.00062
Cl9 -0.00079 -0.00043 -0.00045
Cl10 -0.00234 -0.00030 0.00012
Cl11 -0.00092 0.00102 0.00008
Cl12 -0.00078 -0.00080 -0.00062
Cl13 0.00223 0.00136 -0.00388
Cl14 0.00073 -0.00158 -0.00027
Cl15 0.00044 -0.00067 -0.00035
Cl16 0.00008 0.00002 0.00051
Cl17 -0.00034 -0.00399 0.00240
Cl18 -0.00384 -0.00023 -0.00005
Cl19 -0.00010 0.00060 0.00032
Cl20 -0.00026 0.00000 -0.00062
Cl21 0.00089 -0.00006 -0.00045
Cl22 -0.00087 0.00082 -0.00038
Cl23 0.00010 0.00101 0.00015
Cl24 0.00040 -0.00021 -0.00035
Cl25 -0.00036 -0.00007 0.00028
Cl26 -0.00039 0.00468 -0.00421
Cl27 0.00163 -0.00461 -0.00213
Cl28 -0.00060 0.00007 0.00047
Cl29 -0.00054 0.00073 0.00023
Cl30 0.00195 -0.00034 -0.00089
Cl31 -0.00070 0.00031 0.00015
Cl32 0.00108 -0.00123 -0.00056
Cl33 0.00073 -0.00030 -0.00043
Cl34 -0.00095 0.00021 -0.00164
Cl35 -0.00011 0.00108 0.00022
Cl36 -0.00013 -0.00092 -0.00100
Cl37 -0.00342 -0.00314 0.00198
Cl38 -0.00033 -0.00042 0.00029
Cl39 -0.01987 -0.00646 0.00323
Cl40 0.09843 0.00523 -0.01093
Cl41 -0.00005 0.00110 0.00044
Cl42 0.00038 -0.00042 -0.00059

Cl40 moved by 0.00371 0.01453 0.00003
Al1 0.00058 0.00085 -0.00030
Al2 0.00033 -0.00040 -0.00090
Al3 0.00115 0.00001 -0.00023
Al4 -0.00641 -0.00215 -0.00011
Al5 -0.00099 -0.00347 0.00012
Al6 -0.00072 -0.00019 0.00003
Al7 -0.00182 -0.00045 -0.00043
Al8 -0.00033 -0.00070 0.00040
Al9 0.00377 0.01065 0.00329
Al10 0.00215 -0.00008 0.00243
Bi1 0.01421 0.00559 -0.00218
Bi2 -0.00105 -0.00357 0.00268
Bi3 -0.00057 0.00295 0.00059
Bi4 0.00143 -0.00270 0.00256
Cl1 -0.00014 0.00009 -0.00011
Cl2 0.00045 0.00014 -0.00105
Cl3 0.00183 -0.00114 -0.00028
Cl4 -0.00150 0.00042 0.00030
Cl5 0.00686 0.00145 0.00656
Cl6 -0.00376 -0.00304 -0.00065
Cl7 -0.00141 0.00343 0.00177
Cl8 -0.00015 -0.00162 -0.00041
Cl9 -0.00055 0.00217 0.00087
Cl10 -0.00076 0.00073 0.00113
Cl11 -0.00059 0.00093 0.00017
Cl12 -0.00082 -0.00069 -0.00014
Cl13 -0.00069 0.00200 -0.01022
Cl14 0.00139 -0.00029 -0.00134
Cl15 0.00110 -0.00016 -0.00049
Cl16 -0.00045 0.00035 0.00067
Cl17 -0.00149 0.00158 0.00115
Cl18 0.00041 0.00107 0.00025
Cl19 0.00008 0.00048 0.00062
Cl20 -0.00002 -0.00007 0.00001
Cl21 0.00021 -0.00099 -0.00009
Cl22 -0.00118 0.00071 -0.00083
Cl23 -0.00027 0.00071 0.00032
Cl24 0.00019 -0.00002 -0.00045
Cl25 0.00019 0.00075 -0.00029
Cl26 -0.00221 -0.00317 0.00053
Cl27 0.00386 0.01588 0.00959
Cl28 0.00100 0.00073 0.00037
Cl29 0.00018 0.00119 0.00014
Cl30 0.00136 -0.00035 -0.00108
Cl31 -0.00088 0.00049 0.00035
Cl32 -0.00024 -0.00214 0.00075
Cl33 0.00093 -0.00044 -0.00023
Cl34 -0.00030 0.00050 -0.00037
Cl35 0.00004 0.00109 0.00019
Cl36 0.00153 -0.00001 -0.00008
Cl37 0.00268 0.00399 -0.00098
Cl38 0.00008 -0.00069 0.00002
Cl39 0.00972 0.00241 -0.00136
Cl40 -0.02807 -0.03568 -0.01352
Cl41 -0.00098 0.00124 0.00026
Cl42 0.00063 -0.00039 0.00001

Cl40 moved by -0.00371 -0.01453 -0.00003
Al1 0.00069 0.00146 0.00080
Al2 0.00115 0.00002 -0.00039
Al3 0.00060 -0.00038 0.00051
Al4 0.00324 0.00166 -0.00202
Al5 0.00033 0.00431 -0.00197
Al6 -0.00042 -0.00060 0.00161
Al7 -0.00029 0.00025 0.00019
Al8 -0.00089 0.00093 -0.00010
Al9 -0.00264 -0.00954 -0.00336
Al10 0.00145 -0.00006 0.00259
Bi1 -0.01381 -0.00565 -0.00542
Bi2 -0.00066 0.00042 -0.00077
Bi3 -0.00018 0.00009 -0.00144
Bi4 0.00095 -0.00466 0.00500
Cl1 -0.00038 0.00017 -0.00110
Cl2 0.00029 -0.00105 0.00019
Cl3 0.00151 -0.00149 -0.00057
Cl4 -0.00148 0.00049 0.00028
Cl5 -0.00801 -0.00134 -0.00513
Cl6 0.00482 0.00128 -0.00127
Cl7 -0.00011 0.00352 -0.00078
Cl8 -0.00005 -0.00179 -0.00058
Cl9 -0.00031 -0.00305 -0.00166
Cl10 -0.00148 0.00001 0.00038
Cl11 -0.00062 0.00119 -0.00003
Cl12 0.00000 -0.00035 0.00067
Cl13 0.00050 -0.00179 0.01039
Cl14 0.00037 -0.00183 0.00034
Cl15 0.00068 -0.00076 -0.00040
Cl16 -0.00003 -0.00013 0.00004
Cl17 -0.00028 0.00109 0.00117
Cl18 0.00132 -0.00259 0.00041
Cl19 0.00010 0.00042 0.00036
Cl20 -0.00022 -0.00004 -0.00072
Cl21 0.00063 -0.00028 -0.00039
Cl22 -0.00097 0.00078 -0.00037
Cl23 -0.00040 0.00073 0.00037
Cl24 0.00038 -0.00029 -0.00062
Cl25 0.00009 -0.00025 0.00037
Cl26 0.00184 0.00353 -0.00216
Cl27 -0.00320 -0.01664 -0.01004
Cl28 -0.00001 0.00031 0.00050
Cl29 -0.00032 0.00047 0.00029
Cl30 0.00166 -0.00023 -0.00079
Cl31 -0.00082 0.00031 0.00003
Cl32 0.00072 -0.00048 -0.00124
Cl33 0.00102 -0.00009 -0.00051
Cl34 -0.00072 0.00037 -0.00114
Cl35 0.00011 0.00088 0.00028
Cl36 -0.00035 -0.00067 -0.00102
Cl37 -0.00371 -0.00253 0.00234
Cl38 0.00024 -0.00074 -0.00029
Cl39 -0.00972 -0.00386 0.00176
Cl40 0.02757 0.03749 0.01524
Cl41 -0.00061 0.00127 0.00050
Cl42 0.00043 -0.00033 -0.00036

Cl40 moved by 0.00014 0.00094 0.01497
Al1 0.00154 0.00201 -0.00087
Al2 0.00159 -0.00092 -0.00147
Al3 -0.00012 -0.00025 -0.00245
Al4 -0.00479 -0.00306 0.00192
Al5 -0.00083 -0.00244 0.00080
Al6 -0.00092 -0.00032 -0.00103
Al7 -0.00147 -0.00046 -0.00047
Al8 -0.00057 -0.00072 0.00102
Al9 -0.00228 0.01371 0.05125
Al10 0.00205 0.00116 0.00118
Bi1 -0.01281 0.00054 0.00758
Bi2 -0.00128 -0.00356 0.00263
Bi3 -0.00001 0.00044 -0.00789
Bi4 -0.00030 -0.00229 0.00004
Cl1 -0.00014 0.00030 0.00021
Cl2 0.00047 -0.00008 -0.00143
Cl3 0.00114 -0.00178 -0.00030
Cl4 -0.00102 0.00070 0.00138
Cl5 0.01108 0.00476 0.00786
Cl6 -0.01520 0.00005 0.00401
Cl7 0.00059 0.00278 -0.00017
Cl8 -0.00021 -0.00193 0.00022
Cl9 -0.00081 0.00273 0.00053
Cl10 -0.00092 0.00063 0.00095
Cl11 -0.00054 0.00101 0.00056
Cl12 0.00081 0.00011 0.00250
Cl13 -0.00029 -0.01031 0.02237
Cl14 0.00137 -0.00030 -0.00172
Cl15 0.00114 -0.00030 -0.00051
Cl16 -0.00058 0.00013 0.00040
Cl17 -0.00050 0.00364 0.00078
Cl18 0.00089 -0.00028 0.00000
Cl19 0.00009 0.00044 0.00134
Cl20 -0.00005 -0.00006 0.00026
Cl21 0.00023 -0.00132 0.00006
Cl22 -0.00117 0.00066 -0.00044
Cl23 -0.00109 -0.00010 0.00091
Cl24 0.00020 -0.00010 -0.00038
Cl25 0.00026 0.00083 -0.00079
Cl26 0.00093 -0.00116 0.00033
Cl27 0.00296 0.01105 0.00361
Cl28 0.00086 0.00085 -0.00003
Cl29 -0.00006 0.00111 0.00023
Cl30 0.00150 -0.00038 -0.00080
Cl31 -0.00097 0.00005 0.00099
Cl32 -0.00013 -0.00123 0.00113
Cl33 0.00110 -0.00028 0.00000
Cl34 -0.00021 0.00075 0.00030
Cl35 0.00005 0.00121 0.00011
Cl36 0.00124 0.00006 -0.00033
Cl37 -0.00086 0.00058 -0.00124
Cl38 -0.00016 -0.00031 0.00169
Cl39 0.00750 0.00125 -0.00066
Cl40 0.01027 -0.01962 -0.09780
Cl41 -0.00060 0.00027 0.00112
Cl42 0.00103 -0.00027 0.00051

Cl40 moved by -0.00014 -0.00094 -0.01497
Al1 -0.00025 0.00031 0.00138
Al2 -0.00012 0.00054 0.00015
Al3 0.00186 -0.00012 0.00271
Al4 0.00164 0.00254 -0.00405
Al5 0.00016 0.00322 -0.00263
Al6 -0.00022 -0.00048 0.00266
Al7 -0.00063 0.00026 0.00023
Al8 -0.00065 0.00094 -0.00069
Al9 0.00338 -0.01079 -0.04623
Al10 0.00155 -0.00132 0.00383
Bi1 0.01352 -0.00065 -0.01522
Bi2 -0.00045 0.00042 -0.00074
Bi3 -0.00074 0.00256 0.00697
Bi4 0.00272 -0.00509 0.00749
Cl1 -0.00038 -0.00004 -0.00142
Cl2 0.00028 -0.00082 0.00056
Cl3 0.00219 -0.00086 -0.00055
Cl4 -0.00196 0.00021 -0.00079
Cl5 -0.01203 -0.00454 -0.00635
Cl6 0.01590 -0.00172 -0.00574
Cl7 -0.00220 0.00418 0.00114
Cl8 0.00001 -0.00149 -0.00121
Cl9 -0.00005 -0.00359 -0.00127
Cl10 -0.00131 0.00011 0.00058
Cl11 -0.00067 0.00112 -0.00042
Cl12 -0.00162 -0.00114 -0.00194
Cl13 0.00009 0.01015 -0.02176
Cl14 0.00040 -0.00182 0.00072
Cl15 0.00065 -0.00063 -0.00039
Cl16 0.00010 0.00009 0.00030
Cl17 -0.00127 -0.00098 0.00154
Cl18 0.00080 -0.00120 0.00066
Cl19 0.00009 0.00045 -0.00035
Cl20 -0.00019 -0.00005 -0.00097
Cl21 0.00061 0.00005 -0.00053
Cl22 -0.00098 0.00084 -0.00075
Cl23 0.00041 0.00153 -0.00021
Cl24 0.00037 -0.00020 -0.00070
Cl25 0.00002 -0.00032 0.00085
Cl26 -0.00132 0.00143 -0.00188
Cl27 -0.00232 -0.01211 -0.00436
Cl28 0.00013 0.00019 0.00090
Cl29 -0.00007 0.00055 0.00020
Cl30 0.00152 -0.00018 -0.00108
Cl31 -0.00074 0.00076 -0.00061
Cl32 0.00061 -0.00139 -0.00163
Cl33 0.00084 -0.00024 -0.00074
Cl34 -0.00082 0.00013 -0.00180
Cl35 0.00010 0.00076 0.00036
Cl36 -0.00006 -0.00074 -0.00078
Cl37 -0.00031 0.00077 0.00263
Cl38 0.00051 -0.00114 -0.00198
Cl39 -0.00732 -0.00264 0.00102
Cl40 -0.01083 0.02037 0.09411
Cl41 -0.00101 0.00226 -0.00038
Cl42 0.00004 -0.00044 -0.00087

Cl41 moved by 0.01500 -0.00004 -0.00003
Al1 0.00126 -0.00042 0.00088
Al2 0.00001 -0.00008 -0.00067
Al3 -0.00089 0.00000 0.00034
Al4 -0.00167 0.00011 -0.00247
Al5 -0.00069 0.00006 -0.00093
Al6 -0.00398 -0.00295 -0.00651
Al7 -0.00140 0.00003 -0.00131
Al8 -0.00026 0.00027 0.00014
Al9 0.00122 0.00058 -0.00043
Al10 0.01742 -0.02052 0.00927
Bi1 0.00171 -0.00231 -0.00118
Bi2 -0.00516 -0.00420 -0.00468
Bi3 -0.00001 0.00079 0.00033
Bi4 0.05041 -0.00220 0.00393
Cl1 0.00023 0.00007 -0.00030
Cl2 0.00037 -0.00039 -0.00049
Cl3 0.00145 -0.00099 -0.00052
Cl4 -0.00125 0.00051 0.00030
Cl5 -0.00057 -0.00006 0.00086
Cl6 -0.00014 -0.00098 -0.00152
Cl7 -0.00332 0.00737 -0.00189
Cl8 -0.00087 -0.00141 -0.00061
Cl9 0.00011 0.00032 -0.00033
Cl10 -0.00097 0.00041 0.00078
Cl11 0.00059 0.00183 0.00039
Cl12 -0.00030 -0.00081 -0.00032
Cl13 -0.00013 0.00015 -0.00007
Cl14 0.00090 -0.00117 0.00097
Cl15 0.00095 -0.00065 -0.00027
Cl16 -0.00060 0.00026 -0.00001
Cl17 -0.00061 0.00221 0.00100
Cl18 0.00112 -0.00072 0.00041
Cl19 0.00038 0.00046 0.00038
Cl20 0.00012 -0.00050 0.00099
Cl21 0.00644 -0.00879 0.00195
Cl22 0.01380 0.01657 -0.00272
Cl23 -0.00041 0.00109 0.00024
Cl24 -0.00021 0.00006 -0.00056
Cl25 0.00018 0.00025 0.00004
Cl26 -0.00110 0.00068 -0.00662
Cl27 0.00013 -0.00081 -0.00023
Cl28 0.00094 0.00051 0.00082
Cl29 0.00115 0.00088 0.00019
Cl30 -0.00024 0.00207 0.00047
Cl31 -0.00244 0.00151 -0.00071
Cl32 0.00014 -0.00113 -0.00032
Cl33 0.00624 -0.00055 -0.00125
Cl34 -0.00125 0.00173 0.00345
Cl35 -0.00002 0.00075 0.00040
Cl36 0.00096 -0.00043 -0.00020
Cl37 -0.00003 0.00074 0.00212
Cl38 0.00040 -0.00084 -0.00023
Cl39 0.00003 -0.00034 0.00009
Cl40 -0.00091 0.00118 0.00128
Cl41 -0.09882 0.00988 -0.00077
Cl42 0.01955 -0.00012 0.00610

Cl41 moved by -0.01500 0.00004 0.00003
Al1 0.00001 0.00283 -0.00041
Al2 0.00148 -0.00028 -0.00063
Al3 0.00266 -0.00033 -0.00008
Al4 -0.00147 -0.00065 0.00033
Al5 0.00002 0.00080 -0.00092
Al6 0.00283 0.00220 0.00826
Al7 -0.00071 -0.00024 0.00109
Al8 -0.00098 -0.00004 0.00016
Al9 -0.00010 0.00059 0.00012
Al10 -0.01359 0.02058 -0.00430
Bi1 -0.00121 0.00220 -0.00633
Bi2 0.00353 0.00100 0.00660
Bi3 -0.00074 0.00225 -0.00122
Bi4 -0.05158 -0.00582 0.00371
Cl1 -0.00075 0.00019 -0.00093
Cl2 0.00038 -0.00053 -0.00036
Cl3 0.00189 -0.00165 -0.00033
Cl4 -0.00174 0.00040 0.00028
Cl5 -0.00060 0.00021 0.00053
Cl6 0.00110 -0.00077 -0.00035
Cl7 0.00187 -0.00046 0.00288
Cl8 0.00066 -0.00203 -0.00038
Cl9 -0.00099 -0.00112 -0.00040
Cl10 -0.00127 0.00032 0.00074
Cl11 -0.00180 0.00027 -0.00025
Cl12 -0.00054 -0.00022 0.00086
Cl13 -0.00008 0.00001 0.00020
Cl14 0.00086 -0.00095 -0.00197
Cl15 0.00083 -0.00027 -0.00062
Cl16 0.00014 -0.00005 0.00075
Cl17 -0.00116 0.00039 0.00134
Cl18 0.00058 -0.00079 0.00024
Cl19 -0.00021 0.00043 0.00061
Cl20 -0.00036 0.00040 -0.00172
Cl21 -0.00572 0.00773 -0.00248
Cl22 -0.01580 -0.01474 0.00141
Cl23 -0.00028 0.00033 0.00047
Cl24 0.00079 -0.00037 -0.00050
Cl25 0.00010 0.00025 0.00003
Cl26 0.00074 -0.00036 0.00510
Cl27 0.00050 -0.00038 -0.00051
Cl28 0.00005 0.00054 0.00005
Cl29 -0.00131 0.00078 0.00024
Cl30 0.00319 -0.00282 -0.00247
Cl31 0.00076 -0.00086 0.00126
Cl32 0.00034 -0.00149 -0.00017
Cl33 -0.00424 -0.00005 0.00041
Cl34 0.00025 -0.00087 -0.00503
Cl35 0.00017 0.00123 0.00007
Cl36 0.00021 -0.00024 -0.00091
Cl37 -0.00111 0.00064 -0.00071
Cl38 -0.00007 -0.00062 -0.00002
Cl39 -0.00002 -0.00111 0.00031
Cl40 0.00058 0.00118 0.00085
Cl41 0.10077 -0.00709 0.00168
Cl42 -0.01890 -0.00058 -0.00658

Cl41 moved by 0.00371 0.01453 0.00003
Al1 0.00080 -0.00276 0.00197
Al2 0.00039 -0.00214 -0.00036
Al3 0.00132 -0.00200 0.00013
Al4 -0.00163 0.00095 -0.00160
Al5 -0.00031 -0.00051 -0.00109
Al6 -0.00175 -0.00142 -0.00432
Al7 -0.00115 0.00055 -0.00085
Al8 0.00024 0.00032 0.00060
Al9 0.00113 0.00123 0.00056
Al10 0.00052 0.04141 -0.00744
Bi1 -0.00057 -0.00314 -0.00076
Bi2 -0.00743 -0.00137 -0.00490
Bi3 -0.00128 -0.00054 -0.00186
Bi4 0.00580 0.00604 0.00176
Cl1 -0.00008 -0.00022 0.00003
Cl2 0.00029 -0.00017 -0.00063
Cl3 0.00196 -0.00047 -0.00074
Cl4 -0.00142 0.00075 0.00066
Cl5 -0.00072 -0.00019 0.00076
Cl6 0.00021 -0.00103 -0.00160
Cl7 -0.00106 0.00404 -0.00043
Cl8 -0.00061 -0.00038 -0.00143
Cl9 0.00025 0.00044 -0.00037
Cl10 -0.00129 0.00068 0.00084
Cl11 -0.00007 0.00204 0.00017
Cl12 -0.00104 0.00342 0.00268
Cl13 -0.00022 0.00035 0.00017
Cl14 0.00093 -0.00157 0.00114
Cl15 0.00081 -0.00068 -0.00034
Cl16 -0.00078 0.00055 -0.00068
Cl17 -0.00067 0.00276 0.00110
Cl18 0.00092 -0.00050 0.00046
Cl19 0.00008 0.00156 0.00026
Cl20 0.00001 -0.00089 0.00063
Cl21 -0.01254 -0.00019 -0.00087
Cl22 0.01705 0.01544 -0.00282
Cl23 0.00028 0.00183 0.00015
Cl24 -0.00032 0.00004 -0.00094
Cl25 0.00013 0.00036 0.00008
Cl26 -0.00060 0.00057 -0.00532
Cl27 0.00009 -0.00108 -0.00030
Cl28 0.00074 0.00034 0.00053
Cl29 0.00152 0.00139 0.00021
Cl30 0.00348 0.01644 0.01009
Cl31 -0.00200 0.00684 -0.00999
Cl32 0.00016 -0.00114 -0.00032
Cl33 0.00142 0.00037 0.00081
Cl34 -0.00053 0.00122 0.00128
Cl35 -0.00022 0.00060 0.00035
Cl36 0.00088 -0.00053 -0.00032
Cl37 -0.00031 -0.00026 0.00135
Cl38 0.00009 0.00068 -0.00050
Cl39 0.00040 -0.00006 0.00002
Cl40 -0.00021 0.00112 0.00016
Cl41 -0.01727 -0.09106 0.01771
Cl42 0.01419 -0.00001 0.00413

Cl41 moved by -0.00371 -0.01453 -0.00003
Al1 0.00048 0.00510 -0.00147
Al2 0.00110 0.00176 -0.00092
Al3 0.00041 0.00161 0.00013
Al4 -0.00152 -0.00147 -0.00052
Al5 -0.00035 0.00136 -0.00076
Al6 0.00062 0.00063 0.00594
Al7 -0.00095 -0.00075 0.00061
Al8 -0.00146 -0.00008 -0.00030
Al9 -0.00001 -0.00007 -0.00087
Al10 0.00256 -0.03695 0.01094
Bi1 0.00109 0.00300 -0.00675
Bi2 0.00569 -0.00175 0.00681
Bi3 0.00053 0.00357 0.00099
Bi4 -0.00362 -0.01345 0.00581
Cl1 -0.00044 0.00048 -0.00123
Cl2 0.00046 -0.00073 -0.00023
Cl3 0.00138 -0.00217 -0.00011
Cl4 -0.00156 0.00017 -0.00008
Cl5 -0.00045 0.00035 0.00063
Cl6 0.00075 -0.00071 -0.00028
Cl7 -0.00051 0.00295 0.00139
Cl8 0.00040 -0.00305 0.00043
Cl9 -0.00112 -0.00124 -0.00036
Cl10 -0.00096 0.00005 0.00067
Cl11 -0.00114 0.00009 -0.00002
Cl12 0.00024 -0.00460 -0.00223
Cl13 0.00001 -0.00018 -0.00005
Cl14 0.00083 -0.00056 -0.00214
Cl15 0.00097 -0.00025 -0.00054
Cl16 0.00030 -0.00033 0.00139
Cl17 -0.00109 -0.00014 0.00123
Cl18 0.00077 -0.00101 0.00019
Cl19 0.00010 -0.00067 0.00073
Cl20 -0.00025 0.00078 -0.00134
Cl21 0.01336 -0.00106 0.00038
Cl22 -0.01875 -0.01360 0.00148
Cl23 -0.00095 -0.00039 0.00055
Cl24 0.00090 -0.00034 -0.00013
Cl25 0.00016 0.00015 0.00000
Cl26 0.00024 -0.00025 0.00372
Cl27 0.00055 -0.00011 -0.00044
Cl28 0.00025 0.00070 0.00034
Cl29 -0.00165 0.00027 0.00022
Cl30 -0.00049 -0.01661 -0.01167
Cl31 0.00028 -0.00609 0.01032
Cl32 0.00032 -0.00148 -0.00017
Cl33 0.00050 -0.00088 -0.00154
Cl34 -0.00051 -0.00035 -0.00277
Cl35 0.00036 0.00137 0.00012
Cl36 0.00030 -0.00014 -0.00078
Cl37 -0.00084 0.00162 0.00002
Cl38 0.00024 -0.00212 0.00024
Cl39 -0.00040 -0.00138 0.00038
Cl40 -0.00012 0.00123 0.00198
Cl41 0.01609 0.08841 -0.01547
Cl42 -0.01314 -0.00072 -0.00449

Cl41 moved by 0.00014 0.00094 0.01497
Al1 0.00042 0.00591 -0.00030
Al2 0.00076 -0.00001 -0.00040
Al3 0.00066 0.00008 0.00076
Al4 -0.00162 -0.00045 -0.00198
Al5 -0.00017 0.00060 -0.00144
Al6 -0.00031 -0.00030 0.00125
Al7 -0.00117 -0.00027 -0.00037
Al8 -0.00141 0.00016 -0.00071
Al9 0.00055 0.00055 -0.00110
Al10 0.00414 -0.00856 0.01541
Bi1 0.00071 0.00037 -0.00440
Bi2 -0.00344 -0.00206 0.00162
Bi3 -0.00005 0.00226 -0.00038
Bi4 0.00512 -0.00469 0.00953
Cl1 -0.00033 0.00019 -0.00054
Cl2 0.00041 -0.00061 -0.00009
Cl3 0.00157 -0.00164 -0.00039
Cl4 -0.00155 0.00037 0.00015
Cl5 -0.00060 0.00006 0.00084
Cl6 0.00051 -0.00078 -0.00072
Cl7 -0.00112 0.00412 0.00059
Cl8 -0.00012 -0.00249 -0.00132
Cl9 -0.00026 -0.00036 -0.00043
Cl10 -0.00121 0.00034 0.00077
Cl11 -0.00060 0.00113 -0.00005
Cl12 -0.00066 0.00061 0.00022
Cl13 -0.00011 -0.00002 0.00029
Cl14 0.00091 -0.00105 -0.00050
Cl15 0.00096 -0.00044 -0.00035
Cl16 0.00037 -0.00031 0.00173
Cl17 -0.00104 0.00127 0.00134
Cl18 0.00087 -0.00077 0.00047
Cl19 0.00009 0.00030 0.00024
Cl20 -0.00011 0.00006 -0.00043
Cl21 0.00319 -0.00152 -0.00195
Cl22 -0.00431 -0.00196 -0.00268
Cl23 -0.00108 -0.00014 0.00042
Cl24 0.00094 -0.00041 -0.00025
Cl25 0.00022 0.00018 0.00039
Cl26 -0.00182 -0.00058 -0.00236
Cl27 0.00032 -0.00062 -0.00031
Cl28 0.00058 0.00062 0.00079
Cl29 0.00047 0.00096 0.00011
Cl30 0.00242 0.01028 0.00242
Cl31 0.00029 -0.01231 0.01310
Cl32 0.00023 -0.00145 0.00001
Cl33 -0.00100 0.00052 0.00096
Cl34 -0.00040 -0.00043 -0.00335
Cl35 0.00031 0.00109 0.00028
Cl36 0.00055 -0.00028 -0.00035
Cl37 -0.00017 0.00086 0.00161
Cl38 0.00019 -0.00098 -0.00026
Cl39 -0.00015 -0.00085 0.00028
Cl40 -0.00022 0.00106 0.00178
Cl41 -0.00273 0.01269 -0.02993
Cl42 -0.00001 -0.00034 -0.00001

Cl41 moved by -0.00014 -0.00094 -0.01497
Al1 0.00086 -0.00363 0.00079
Al2 0.00073 -0.00035 -0.00088
Al3 0.00108 -0.00046 -0.00048
Al4 -0.00153 -0.00008 -0.00016
Al5 -0.00049 0.00025 -0.00041
Al6 -0.00082 -0.00052 0.00033
Al7 -0.00093 0.00007 0.00011
Al8 0.00020 0.00007 0.00102
Al9 0.00057 0.00062 0.00078
Al10 -0.00050 0.00847 -0.01024
Bi1 -0.00018 -0.00050 -0.00310
Bi2 0.00172 -0.00111 0.00031
Bi3 -0.00071 0.00076 -0.00052
Bi4 -0.00235 -0.00270 -0.00193
Cl1 -0.00018 0.00007 -0.00067
Cl2 0.00033 -0.00030 -0.00077
Cl3 0.00177 -0.00100 -0.00045
Cl4 -0.00144 0.00054 0.00044
Cl5 -0.00058 0.00010 0.00055
Cl6 0.00045 -0.00096 -0.00115
Cl7 -0.00041 0.00287 0.00037
Cl8 -0.00009 -0.00094 0.00035
Cl9 -0.00061 -0.00044 -0.00031
Cl10 -0.00103 0.00039 0.00074
Cl11 -0.00061 0.00099 0.00019
Cl12 -0.00015 -0.00165 0.00032
Cl13 -0.00010 0.00018 -0.00015
Cl14 0.00085 -0.00107 -0.00050
Cl15 0.00083 -0.00049 -0.00053
Cl16 -0.00086 0.00053 -0.00103
Cl17 -0.00073 0.00134 0.00100
Cl18 0.00082 -0.00074 0.00018
Cl19 0.00009 0.00059 0.00074
Cl20 -0.00013 -0.00016 -0.00026
Cl21 -0.00228 0.00022 0.00150
Cl22 0.00209 0.00340 0.00151
Cl23 0.00042 0.00159 0.00028
Cl24 -0.00037 0.00012 -0.00082
Cl25 0.00007 0.00032 -0.00032
Cl26 0.00139 0.00089 0.00076
Cl27 0.00031 -0.00056 -0.00044
Cl28 0.00040 0.00042 0.00008
Cl29 -0.00060 0.00070 0.00032
Cl30 0.00058 -0.01071 -0.00431
Cl31 -0.00203 0.01343 -0.01307
Cl32 0.00025 -0.00117 -0.00049
Cl33 0.00302 -0.00107 -0.00173
Cl34 -0.00067 0.00130 0.00185
Cl35 -0.00016 0.00088 0.00019
Cl36 0.00063 -0.00040 -0.00075
Cl37 -0.00096 0.00051 -0.00020
Cl38 0.00013 -0.00046 0.00000
Cl39 0.00015 -0.00059 0.00011
Cl40 -0.00011 0.00128 0.00038
Cl41 0.00063 -0.01052 0.03079
Cl42 0.00120 -0.00037 -0.00031

Cl42 moved by 0.01500 -0.00004 -0.00003
Al1 0.00073 0.00013 0.00098
Al2 0.00103 -0.00170 0.00029
Al3 -0.00154 -0.00524 0.00103
Al4 -0.00178 -0.00026 -0.00133
Al5 0.00044 0.00038 -0.00107
Al6 0.01254 -0.00663 -0.01625
Al7 -0.00071 -0.00071 -0.00303
Al8 0.00012 0.00023 -0.00009
Al9 -0.00003 0.00049 -0.00091
Al10 -0.00017 -0.00828 0.00520
Bi1 0.00109 0.00058 -0.00713
Bi2 -0.00388 -0.00095 0.00083
Bi3 -0.00199 0.00151 -0.00070
Bi4 0.06072 -0.01032 0.00323
Cl1 -0.00102 0.00041 -0.00011
Cl2 0.00022 -0.00043 -0.00030
Cl3 0.00187 -0.00128 -0.00046
Cl4 -0.00068 0.00114 0.00078
Cl5 -0.00035 0.00018 0.00073
Cl6 0.00088 -0.00056 -0.00010
Cl7 -0.00213 -0.00131 0.00385
Cl8 0.00032 -0.00129 -0.00087
Cl9 0.00027 -0.00009 -0.00054
Cl10 -0.00168 0.00040 0.00060
Cl11 -0.00181 0.00442 0.00140
Cl12 0.00115 -0.00007 0.00001
Cl13 -0.00002 -0.00003 0.00034
Cl14 0.00095 -0.00122 -0.00030
Cl15 0.00048 -0.00092 0.00015
Cl16 -0.00040 0.00017 0.00020
Cl17 -0.00138 0.00089 0.00139
Cl18 0.00065 -0.00074 0.00009
Cl19 0.00025 0.00100 0.00042
Cl20 -0.00182 -0.00109 0.00459
Cl21 0.00044 0.00228 -0.00082
Cl22 0.00319 0.00172 -0.00072
Cl23 0.00003 0.00092 0.00023
Cl24 -0.00010 -0.00012 -0.00068
Cl25 -0.00001 0.00025 0.00020
Cl26 -0.00215 0.00022 0.00202
Cl27 0.00069 -0.00054 -0.00033
Cl28 0.00043 0.00057 0.00076
Cl29 0.00046 0.00056 0.00012
Cl30 0.00270 0.00070 -0.00009
Cl31 -0.00077 0.00141 -0.00098
Cl32 0.00050 -0.00130 0.00001
Cl33 0.01685 0.00832 0.01178
Cl34 0.00346 -0.00282 -0.00904
Cl35 -0.00061 0.00099 0.00060
Cl36 0.00087 -0.00018 0.00003
Cl37 -0.00028 0.00039 0.00019
Cl38 0.00149 0.00260 -0.00142
Cl39 -0.00061 -0.00078 0.00031
Cl40 -0.00001 0.00124 0.00156
Cl41 0.01865 0.01053 -0.00101
Cl42 -0.10750 0.00423 0.00434

Cl42 moved by -0.01500 0.00004 0.00003
Al1 0.00055 0.00216 -0.00046
Al2 0.00045 0.00133 -0.00156
Al3 0.00320 0.00488 -0.00074
Al4 -0.00137 -0.00026 -0.00084
Al5 -0.00110 0.00048 -0.00079
Al6 -0.01384 0.00578 0.01771
Al7 -0.00138 0.00049 0.00268
Al8 -0.00132 0.00001 0.00038
Al9 0.00115 0.00068 0.00059
Al10 0.00380 0.00802 -0.00013
Bi1 -0.00055 -0.00072 -0.00040
Bi2 0.00212 -0.00223 0.00104
Bi3 0.00123 0.00152 -0.00019
Bi4 -0.05422 0.00275 0.00478
Cl1 0.00050 -0.00014 -0.00108
Cl2 0.00052 -0.00048 -0.00055
Cl3 0.00146 -0.00135 -0.00039
Cl4 -0.00229 -0.00023 -0.00019
Cl5 -0.00082 -0.00002 0.00067
Cl6 0.00008 -0.00118 -0.00177
Cl7 0.00060 0.00820 -0.00285
Cl8 -0.00053 -0.00211 -0.00013
Cl9 -0.00113 -0.00070 -0.00020
Cl10 -0.00056 0.00033 0.00091
Cl11 0.00067 -0.00214 -0.00118
Cl12 -0.00196 -0.00097 0.00052
Cl13 -0.00019 0.00020 -0.00021
Cl14 0.00082 -0.00091 -0.00068
Cl15 0.00130 -0.00002 -0.00102
Cl16 -0.00008 0.00004 0.00051
Cl17 -0.00039 0.00173 0.00095
Cl18 0.00104 -0.00077 0.00057
Cl19 -0.00006 -0.00010 0.00055
Cl20 0.00161 0.00092 -0.00507
Cl21 0.00040 -0.00350 0.00033
Cl22 -0.00536 -0.00016 -0.00048
Cl23 -0.00070 0.00052 0.00047
Cl24 0.00066 -0.00018 -0.00039
Cl25 0.00030 0.00025 -0.00012
Cl26 0.00176 0.00010 -0.00360
Cl27 -0.00006 -0.00064 -0.00041
Cl28 0.00057 0.00048 0.00013
Cl29 -0.00059 0.00110 0.00030
Cl30 0.00033 -0.00126 -0.00177
Cl31 -0.00094 -0.00059 0.00135
Cl32 -0.00002 -0.00132 -0.00050
Cl33 -0.01516 -0.00901 -0.01285
Cl34 -0.00445 0.00363 0.00735
Cl35 0.00075 0.00098 -0.00012
Cl36 0.00033 -0.00049 -0.00111
Cl37 -0.00088 0.00098 0.00121
Cl38 -0.00120 -0.00410 0.00117
Cl39 0.00061 -0.00066 0.00009
Cl40 -0.00032 0.00111 0.00058
Cl41 -0.01982 -0.00784 0.00172
Cl42 0.10446 -0.00459 -0.00477

Cl42 moved by 0.00371 0.01453 0.00003
Al1 0.00074 0.00040 0.00056
Al2 0.00078 -0.00163 0.00047
Al3 -0.00317 -0.00213 0.00157
Al4 -0.00165 -0.00011 -0.00155
Al5 -0.00009 0.00047 -0.00096
Al6 0.00153 0.01086 0.00656
Al7 -0.00130 0.00122 0.00066
Al8 -0.00079 0.00001 -0.00022
Al9 0.00046 0.00078 -0.00088
Al10 0.00074 -0.00202 0.00366
Bi1 0.00026 0.00080 -0.00458
Bi2 -0.00104 -0.00232 0.00061
Bi3 -0.00123 0.00100 -0.00097
Bi4 0.00944 0.00095 0.00571
Cl1 -0.00048 -0.00077 0.00014
Cl2 0.00036 -0.00039 -0.00028
Cl3 0.00176 -0.00100 -0.00047
Cl4 -0.00061 0.00078 0.00075
Cl5 -0.00061 -0.00007 0.00083
Cl6 0.00062 -0.00083 -0.00064
Cl7 -0.00273 0.00107 0.00130
Cl8 0.00007 -0.00104 -0.00099
Cl9 -0.00013 0.00010 -0.00055
Cl10 -0.00125 0.00035 0.00059
Cl11 0.00242 0.01486 0.00765
Cl12 0.00015 -0.00026 0.00018
Cl13 -0.00009 0.00003 0.00041
Cl14 0.00089 -0.00105 -0.00032
Cl15 0.00106 -0.00012 -0.00070
Cl16 -0.00026 0.00022 0.00043
Cl17 -0.00108 0.00105 0.00129
Cl18 0.00082 -0.00061 0.00028
Cl19 0.00042 0.00099 -0.00015
Cl20 -0.00078 0.00064 -0.00942
Cl21 0.00328 -0.00143 -0.00004
Cl22 -0.00122 0.00164 -0.00086
Cl23 -0.00022 0.00098 0.00031
Cl24 0.00024 -0.00005 -0.00036
Cl25 0.00012 0.00031 0.00012
Cl26 0.00033 -0.00021 -0.00006
Cl27 0.00027 -0.00073 -0.00024
Cl28 0.00055 0.00046 0.00069
Cl29 0.00002 0.00198 0.00040
Cl30 0.00187 0.00002 -0.00061
Cl31 -0.00078 0.00065 -0.00039
Cl32 0.00027 -0.00127 0.00020
Cl33 0.01003 0.00189 0.00601
Cl34 -0.00482 -0.00113 -0.00013
Cl35 0.00023 0.00093 0.00024
Cl36 0.00037 -0.00044 -0.00067
Cl37 -0.00064 0.00089 0.00104
Cl38 0.00215 0.00205 -0.00168
Cl39 -0.00007 -0.00085 0.00029
Cl40 -0.00006 0.00115 0.00127
Cl41 0.00416 0.00380 0.00004
Cl42 -0.02130 -0.03290 -0.01651

Cl42 moved by -0.00371 -0.01453 -0.00003
Al1 0.00053 0.00193 -0.00005
Al2 0.00070 0.00124 -0.00175
Al3 0.00494 0.00173 -0.00132
Al4 -0.00150 -0.00042 -0.00059
Al5 -0.00057 0.00038 -0.00089
Al6 -0.00269 -0.01161 -0.00526
Al7 -0.00080 -0.00143 -0.00094
Al8 -0.00042 0.00023 0.00053
Al9 0.00066 0.00039 0.00057
Al10 0.00283 0.00193 0.00135
Bi1 0.00026 -0.00092 -0.00292
Bi2 -0.00067 -0.00084 0.00132
Bi3 0.00048 0.00202 0.00007
Bi4 -0.00729 -0.00832 0.00192
Cl1 -0.00003 0.00103 -0.00134
Cl2 0.00038 -0.00052 -0.00057
Cl3 0.00158 -0.00163 -0.00037
Cl4 -0.00238 0.00013 -0.00016
Cl5 -0.00057 0.00023 0.00056
Cl6 0.00034 -0.00091 -0.00124
Cl7 0.00126 0.00587 -0.00031
Cl8 -0.00027 -0.00238 -0.00001
Cl9 -0.00074 -0.00090 -0.00018
Cl10 -0.00098 0.00038 0.00092
Cl11 -0.00366 -0.01312 -0.00775
Cl12 -0.00097 -0.00077 0.00036
Cl13 -0.00012 0.00013 -0.00028
Cl14 0.00087 -0.00108 -0.00068
Cl15 0.00072 -0.00081 -0.00018
Cl16 -0.00021 0.00000 0.00028
Cl17 -0.00069 0.00157 0.00105
Cl18 0.00087 -0.00089 0.00038
Cl19 -0.00024 -0.00010 0.00114
Cl20 0.00053 -0.00078 0.00868
Cl21 -0.00231 0.00016 -0.00043
Cl22 -0.00096 -0.00015 -0.00034
Cl23 -0.00045 0.00045 0.00038
Cl24 0.00033 -0.00025 -0.00071
Cl25 0.00017 0.00020 -0.00004
Cl26 -0.00066 0.00051 -0.00154
Cl27 0.00036 -0.00047 -0.00050
Cl28 0.00044 0.00058 0.00019
Cl29 -0.00016 -0.00029 0.00004
Cl30 0.00116 -0.00059 -0.00127
Cl31 -0.00092 0.00014 0.00078
Cl32 0.00020 -0.00135 -0.00068
Cl33 -0.00816 -0.00238 -0.00683
Cl34 0.00372 0.00204 -0.00135
Cl35 -0.00008 0.00104 0.00024
Cl36 0.00081 -0.00024 -0.00043
Cl37 -0.00052 0.00048 0.00034
Cl38 -0.00191 -0.00357 0.00145
Cl39 0.00007 -0.00059 0.00010
Cl40 -0.00026 0.00120 0.00086
Cl41 -0.00585 -0.00134 0.00072
Cl42 0.02283 0.03263 0.01667

Cl42 moved by 0.00014 0.00094 0.01497
Al1 0.00081 0.00037 0.00096
Al2 0.00050 -0.00138 0.00044
Al3 -0.00193 -0.00314 0.00335
Al4 -0.00198 -0.00050 -0.00397
Al5 0.00005 0.00128 -0.00200
Al6 -0.00303 0.00972 0.03936
Al7 -0.00086 -0.00159 -0.00640
Al8 0.00049 0.00105 -0.00112
Al9 0.00017 0.00067 -0.00206
Al10 0.00146 -0.00272 0.00464
Bi1 -0.00060 0.00196 -0.00689
Bi2 0.00037 -0.00333 -0.00022
Bi3 -0.00068 0.00073 -0.00108
Bi4 -0.00940 -0.00204 0.01498
Cl1 -0.00053 0.00049 0.00090
Cl2 0.00018 -0.00075 0.00028
Cl3 0.00169 -0.00097 -0.00052
Cl4 -0.00088 0.00085 0.00050
Cl5 -0.00054 -0.00002 0.00116
Cl6 0.00084 -0.00064 0.00005
Cl7 -0.00021 0.00200 0.00162
Cl8 -0.00005 -0.00115 -0.00131
Cl9 -0.00033 -0.00005 -0.00049
Cl10 -0.00118 0.00044 0.00073
Cl11 0.00176 0.01083 0.00301
Cl12 0.00013 -0.00002 -0.00020
Cl13 -0.00008 -0.00003 0.00064
Cl14 0.00091 -0.00110 0.00032
Cl15 0.00019 -0.00162 0.00104
Cl16 -0.00034 0.00019 0.00056
Cl17 -0.00128 0.00057 0.00147
Cl18 0.00090 -0.00055 0.00071
Cl19 0.00046 0.00104 -0.00071
Cl20 0.00082 -0.00789 0.02103
Cl21 0.00079 0.00052 -0.00052
Cl22 -0.00091 0.00136 -0.00089
Cl23 -0.00010 0.00093 0.00024
Cl24 -0.00011 -0.00016 -0.00050
Cl25 -0.00004 0.00004 0.00079
Cl26 0.00338 -0.00119 0.00022
Cl27 0.00035 -0.00066 0.00015
Cl28 0.00076 0.00065 0.00147
Cl29 -0.00029 0.00245 0.00025
Cl30 0.00145 0.00002 -0.00098
Cl31 -0.00083 0.00064 -0.00082
Cl32 0.00024 -0.00108 0.00071
Cl33 0.01372 0.00531 0.00613
Cl34 -0.01586 0.00362 0.00394
Cl35 -0.00068 0.00065 0.00085
Cl36 0.00138 -0.00006 0.00093
Cl37 -0.00101 0.00128 0.00262
Cl38 -0.00025 -0.00147 -0.00125
Cl39 -0.00006 -0.00121 0.00040
Cl40 0.00026 0.00126 0.00175
Cl41 0.00565 0.00414 0.00029
Cl42 0.00431 -0.01975 -0.08658

Cl42 moved by -0.00014 -0.00094 -0.01497
Al1 0.00046 0.00195 -0.00047
Al2 0.00099 0.00100 -0.00171
Al3 0.00368 0.00277 -0.00309
Al4 -0.00116 -0.00003 0.00183
Al5 -0.00071 -0.00042 0.00016
Al6 0.00178 -0.01225 -0.04240
Al7 -0.00124 0.00142 0.00619
Al8 -0.00172 -0.00082 0.00142
Al9 0.00095 0.00051 0.00175
Al10 0.00214 0.00265 0.00036
Bi1 0.00110 -0.00206 -0.00059
Bi2 -0.00205 0.00016 0.00217
Bi3 -0.00008 0.00231 0.00018
Bi4 0.01155 -0.00530 -0.00733
Cl1 0.00001 -0.00023 -0.00210
Cl2 0.00056 -0.00016 -0.00114
Cl3 0.00165 -0.00167 -0.00032
Cl4 -0.00210 0.00006 0.00009
Cl5 -0.00064 0.00017 0.00023
Cl6 0.00011 -0.00111 -0.00193
Cl7 -0.00127 0.00500 -0.00069
Cl8 -0.00015 -0.00227 0.00033
Cl9 -0.00054 -0.00075 -0.00025
Cl10 -0.00106 0.00030 0.00077
Cl11 -0.00298 -0.00880 -0.00286
Cl12 -0.00095 -0.00101 0.00074
Cl13 -0.00013 0.00019 -0.00051
Cl14 0.00085 -0.00102 -0.00133
Cl15 0.00160 0.00071 -0.00195
Cl16 -0.00013 0.00003 0.00016
Cl17 -0.00048 0.00204 0.00087
Cl18 0.00079 -0.00096 -0.00006
Cl19 -0.00028 -0.00015 0.00169
Cl20 -0.00108 0.00810 -0.02226
Cl21 0.00004 -0.00181 0.00005
Cl22 -0.00126 0.00011 -0.00030
Cl23 -0.00058 0.00050 0.00046
Cl24 0.00068 -0.00014 -0.00056
Cl25 0.00033 0.00047 -0.00071
Cl26 -0.00360 0.00149 -0.00174
Cl27 0.00028 -0.00053 -0.00089
Cl28 0.00023 0.00039 -0.00060
Cl29 0.00014 -0.00077 0.00018
Cl30 0.00157 -0.00060 -0.00091
Cl31 -0.00087 0.00016 0.00122
Cl32 0.00024 -0.00154 -0.00120
Cl33 -0.01200 -0.00591 -0.00696
Cl34 0.01509 -0.00284 -0.00560
Cl35 0.00083 0.00132 -0.00038
Cl36 -0.00021 -0.00061 -0.00204
Cl37 -0.00017 0.00010 -0.00120
Cl38 0.00057 0.00004 0.00098
Cl39 0.00007 -0.00025 0.00000
Cl40 -0.00058 0.00109 0.00037
Cl41 -0.00742 -0.00172 0.00049
Cl42 -0.00285 0.02065 0.09143
```

### The modes' shifts

Each relaxed mode's eigenvector was applied to the two cells' dynamical matrices, which gives its frequency in each to first order and keeps the modes paired. The bulk modulus from the two cells is 0.3805/0.02400 = 15.9 GPa. For the highest mode the slope is (430.57 − 428.36)/0.3805 = 5.80 cm⁻¹ per GPa, and its Grüneisen parameter, the modulus times the slope over the frequency, is 15.9 × 5.80/429.5 = 0.21. An error bar is half the difference between the slopes from squeezing and from stretching, so it holds both the noise and the curvature.

| cm⁻¹ | Symmetry | Squeezed | Stretched | Slope (cm⁻¹ per GPa) | Grüneisen parameter | Kinetic energy and motion |
| --- | --- | --- | --- | --- | --- | --- |
| 25.50 | A | 25.89 | 25.31 | 1.53 ± 0.51 | 0.95 | Bi 65%, Cl 34% |
| 27.00 | A | 27.18 | 26.93 | 0.66 ± 0.24 | 0.39 | Bi 61%, Cl 36% |
| 32.43 | A | 32.88 | 32.10 | 2.05 ± 0.24 | 1.00 | Bi 63%, Cl 34% |
| 35.23 | A | 35.96 | 34.66 | 3.41 ± 0.33 | 1.54 | Bi 49%, Cl 46% |
| 39.13 | A | 40.05 | 38.34 | 4.47 ± 0.22 | 1.81 | Cl 56%, Bi 35% |
| 41.32 | A | 41.85 | 40.90 | 2.50 ± 0.22 | 0.96 | Bi 48%, Cl 46% |
| 43.00 | A | 43.91 | 42.21 | 4.47 ± 0.17 | 1.65 | Cl 56%, Bi 36% |
| 46.19 | A | 47.05 | 45.45 | 4.19 ± 0.18 | 1.44 | Cl 52%, Bi 41% |
| 48.63 | A | 49.49 | 47.88 | 4.22 ± 0.17 | 1.38 | Cl 50%, Bi 43% |
| 52.91 | A | 54.22 | 51.75 | 6.50 ± 0.20 | 1.95 | Cl 64%, Bi 25% |
| 55.29 | A | 56.51 | 54.22 | 6.00 ± 0.22 | 1.72 | Cl 75% |
| 59.54 | A | 61.85 | 57.46 | 11.54 ± 0.22 | 3.07 | Cl 82% |
| 62.14 | A | 64.41 | 60.09 | 11.36 ± 0.23 | 2.90 | Cl 77% |
| 63.21 | A | 64.89 | 61.71 | 8.34 ± 0.22 | 2.09 | Cl 74%, Bi 18% |
| 68.29 | A | 69.25 | 67.46 | 4.72 ± 0.21 | 1.09 | Cl 72%, Bi 22% |
| 68.79 | A | 69.81 | 67.88 | 5.06 ± 0.15 | 1.17 | Cl 56%, Bi 37% |
| 71.61 | A | 72.48 | 70.87 | 4.24 ± 0.24 | 0.94 | Cl 68%, Bi 26% |
| 73.48 | A | 74.24 | 72.80 | 3.77 ± 0.11 | 0.81 | Cl 63%, Bi 31% |
| 76.17 | A | 77.44 | 75.02 | 6.36 ± 0.13 | 1.32 | Cl 86% |
| 77.10 | A | 79.14 | 75.38 | 9.87 ± 0.52 | 2.03 | Cl 86% |
| 78.32 | A | 78.91 | 77.79 | 2.94 ± 0.09 | 0.60 | Cl 52%, Bi 42% |
| 80.63 | A | 81.75 | 79.64 | 5.54 ± 0.19 | 1.09 | Cl 85% |
| 84.99 | A | 86.01 | 84.11 | 5.01 ± 0.22 | 0.93 | Cl 77%, Bi 17% |
| 87.02 | A | 87.94 | 86.22 | 4.54 ± 0.15 | 0.83 | Cl 81% |
| 89.84 | A | 90.85 | 88.93 | 5.06 ± 0.12 | 0.89 | Cl 80% |
| 92.75 | A | 93.95 | 91.66 | 6.02 ± 0.11 | 1.03 | Cl 84% |
| 96.50 | A | 97.25 | 95.80 | 3.82 ± 0.04 | 0.63 | Cl 81% |
| 97.26 | A | 98.35 | 96.28 | 5.44 ± 0.10 | 0.89 | Cl 92% |
| 99.95 | A | 100.92 | 99.05 | 4.92 ± 0.06 | 0.78 | Cl 89% |
| 100.80 | A | 101.82 | 99.88 | 5.10 ± 0.11 | 0.80 | Cl 90% |
| 102.07 | A | 103.09 | 101.13 | 5.16 ± 0.09 | 0.80 | Cl 88% |
| 103.42 | A | 104.43 | 102.51 | 5.04 ± 0.08 | 0.77 | Cl 86% |
| 104.36 | A | 105.45 | 103.37 | 5.48 ± 0.08 | 0.83 | Cl 84% |
| 106.45 | A | 107.46 | 105.52 | 5.11 ± 0.04 | 0.76 | Cl 91% |
| 108.73 | A | 109.83 | 107.72 | 5.55 ± 0.06 | 0.81 | Cl 94% |
| 110.69 | A | 111.70 | 109.76 | 5.08 ± 0.06 | 0.73 | Cl 84% |
| 111.66 | A | 112.67 | 110.71 | 5.15 ± 0.04 | 0.73 | Cl 86% |
| 112.94 | A | 113.98 | 111.96 | 5.32 ± 0.04 | 0.75 | Cl 88% |
| 115.08 | A | 116.24 | 113.99 | 5.89 ± 0.03 | 0.81 | Cl 89% |
| 116.17 | A | 117.38 | 115.07 | 6.07 ± 0.05 | 0.83 | Cl 84% |
| 117.93 | A | 118.98 | 116.95 | 5.34 ± 0.01 | 0.72 | Cl 79% |
| 119.41 | A | 120.58 | 118.31 | 5.95 ± 0.02 | 0.79 | Cl 80%, Al 16% |
| 120.33 | A | 121.30 | 119.42 | 4.95 ± 0.01 | 0.65 | Cl 84% |
| 123.34 | A | 124.32 | 122.41 | 5.03 ± 0.04 | 0.65 | Cl 86% |
| 125.03 | A | 125.98 | 124.14 | 4.84 ± 0.01 | 0.61 | Cl 77% |
| 126.58 | A | 127.68 | 125.54 | 5.63 ± 0.02 | 0.70 | Cl 87% |
| 127.71 | A | 128.88 | 126.60 | 5.99 ± 0.03 | 0.74 | Cl 86% |
| 130.50 | A | 131.61 | 129.45 | 5.68 ± 0.03 | 0.69 | Cl 80% |
| 131.30 | A | 132.41 | 130.26 | 5.65 ± 0.03 | 0.68 | Cl 84% |
| 133.76 | A | 134.73 | 132.85 | 4.94 ± 0.02 | 0.59 | Cl 83% |
| 136.16 | A | 137.43 | 134.94 | 6.54 ± 0.09 | 0.76 | Cl 91% |
| 138.14 | A | 139.32 | 137.02 | 6.05 ± 0.02 | 0.69 | Cl 83% |
| 138.36 | A | 139.59 | 137.20 | 6.29 ± 0.06 | 0.72 | Cl 91% |
| 142.51 | A | 143.74 | 141.36 | 6.25 ± 0.03 | 0.70 | Cl 95% |
| 144.71 | A | 145.85 | 143.64 | 5.83 ± 0.02 | 0.64 | Cl 83% |
| 146.27 | A | 147.43 | 145.17 | 5.93 ± 0.06 | 0.64 | Cl 89% |
| 147.15 | A | 148.25 | 146.08 | 5.70 ± 0.13 | 0.61 | Cl 88% |
| 147.81 | A | 149.02 | 146.64 | 6.26 ± 0.08 | 0.67 | Cl 87% |
| 150.02 | A | 151.25 | 148.83 | 6.37 ± 0.11 | 0.67 | Cl 91% |
| 153.93 | A | 155.15 | 152.74 | 6.33 ± 0.10 | 0.65 | Cl 83% |
| 156.52 | A | 157.90 | 155.18 | 7.13 ± 0.11 | 0.72 | Cl 90% |
| 158.55 | A | 159.87 | 157.27 | 6.84 ± 0.13 | 0.68 | Cl 89% |
| 161.69 | A | 163.13 | 160.28 | 7.50 ± 0.13 | 0.74 | Cl 93% |
| 164.75 | A | 165.90 | 163.64 | 5.93 ± 0.07 | 0.57 | Cl 86% |
| 166.97 | A | 168.26 | 165.71 | 6.72 ± 0.14 | 0.64 | Cl 89% |
| 170.70 | A | 172.03 | 169.42 | 6.87 ± 0.08 | 0.64 | Cl 84% |
| 171.60 | A | 172.83 | 170.42 | 6.34 ± 0.09 | 0.59 | Cl 86% |
| 173.48 | A | 174.90 | 172.10 | 7.38 ± 0.13 | 0.67 | Cl 90% |
| 174.78 | A | 176.03 | 173.56 | 6.50 ± 0.11 | 0.59 | Cl 86% |
| 177.41 | A | 178.56 | 176.31 | 5.90 ± 0.07 | 0.53 | Cl 87% |
| 178.54 | A | 179.65 | 177.47 | 5.72 ± 0.05 | 0.51 | Cl 85% |
| 179.97 | A | 181.19 | 178.82 | 6.24 ± 0.03 | 0.55 | Cl 87% |
| 181.73 | A | 183.01 | 180.51 | 6.58 ± 0.07 | 0.57 | Cl 88% |
| 183.86 | A | 184.78 | 182.98 | 4.74 ± 0.06 | 0.41 | Cl 85% |
| 185.85 | A | 187.00 | 184.74 | 5.93 ± 0.08 | 0.51 | Cl 88% |
| 186.81 | A | 188.02 | 185.64 | 6.25 ± 0.10 | 0.53 | Cl 90% |
| 189.46 | A | 190.80 | 188.15 | 6.95 ± 0.12 | 0.58 | Cl 96% |
| 190.63 | A | 191.89 | 189.42 | 6.48 ± 0.07 | 0.54 | Cl 93% |
| 191.30 | A | 192.56 | 190.10 | 6.48 ± 0.06 | 0.54 | Cl 84% |
| 194.18 | A | 195.59 | 192.84 | 7.23 ± 0.04 | 0.59 | Cl 91% |
| 195.41 | A | 196.71 | 194.14 | 6.77 ± 0.13 | 0.55 | Cl 94% |
| 196.64 | A | 197.75 | 195.54 | 5.80 ± 0.15 | 0.47 | Cl 94% |
| 197.02 | A | 198.28 | 195.80 | 6.52 ± 0.10 | 0.52 | Cl 93% |
| 198.56 | A | 200.14 | 197.05 | 8.11 ± 0.07 | 0.65 | Cl 90% |
| 202.77 | A | 204.11 | 201.49 | 6.90 ± 0.05 | 0.54 | Cl 86% |
| 203.13 | A | 204.29 | 202.01 | 5.99 ± 0.10 | 0.47 | Cl 89% |
| 204.05 | A | 205.05 | 203.10 | 5.13 ± 0.07 | 0.40 | Cl 86% |
| 205.69 | A | 206.93 | 204.49 | 6.43 ± 0.08 | 0.50 | Cl 85% |
| 208.95 | A | 209.93 | 208.01 | 5.04 ± 0.08 | 0.38 | Cl 85% |
| 210.50 | A | 211.69 | 209.35 | 6.15 ± 0.11 | 0.46 | Cl 90% |
| 212.89 | A | 214.03 | 211.79 | 5.91 ± 0.10 | 0.44 | Cl 89% |
| 215.17 | A | 216.14 | 214.23 | 5.04 ± 0.09 | 0.37 | Cl 85% |
| 217.74 | A | 218.68 | 216.80 | 4.94 ± 0.17 | 0.36 | Cl 86% |
| 219.50 | A | 220.44 | 218.57 | 4.90 ± 0.12 | 0.35 | Cl 82% |
| 219.96 | A | 221.00 | 218.93 | 5.46 ± 0.15 | 0.39 | Cl 85% |
| 221.26 | A | 222.36 | 220.19 | 5.71 ± 0.13 | 0.41 | Cl 87% |
| 224.60 | A | 225.68 | 223.51 | 5.69 ± 0.24 | 0.40 | Cl 89% |
| 225.57 | A | 226.77 | 224.39 | 6.25 ± 0.18 | 0.44 | Cl 91% |
| 226.33 | A | 227.28 | 225.36 | 5.04 ± 0.22 | 0.35 | Cl 88% |
| 229.32 | A | 230.08 | 228.59 | 3.94 ± 0.07 | 0.27 | Cl 83%, Al 16% |
| 231.26 | A | 232.17 | 230.37 | 4.73 ± 0.11 | 0.32 | Cl 89% |
| 234.44 | A | 235.86 | 233.05 | 7.38 ± 0.14 | 0.50 | Cl 91% |
| 236.91 | A | 237.86 | 235.97 | 4.95 ± 0.13 | 0.33 | Cl 92% |
| 237.33 | A | 238.30 | 236.37 | 5.09 ± 0.12 | 0.34 | Cl 92% |
| 240.46 | A | 241.48 | 239.46 | 5.30 ± 0.13 | 0.35 | Cl 91% |
| 241.61 | A | 242.58 | 240.68 | 4.98 ± 0.09 | 0.33 | Cl 91% |
| 243.48 | A | 244.51 | 242.50 | 5.28 ± 0.08 | 0.34 | Cl 96% |
| 244.99 | A | 246.02 | 243.98 | 5.35 ± 0.12 | 0.35 | Cl 95% |
| 247.30 | A | 248.36 | 246.25 | 5.54 ± 0.13 | 0.36 | Cl 91% |
| 247.85 | A | 248.94 | 246.78 | 5.67 ± 0.12 | 0.36 | Cl 92% |
| 250.18 | A | 251.23 | 249.15 | 5.48 ± 0.11 | 0.35 | Cl 94% |
| 250.52 | A | 251.52 | 249.54 | 5.18 ± 0.11 | 0.33 | Cl 92% |
| 253.15 | A | 254.24 | 252.08 | 5.69 ± 0.10 | 0.36 | Cl 94% |
| 254.51 | A | 255.73 | 253.30 | 6.37 ± 0.15 | 0.40 | Cl 97% |
| 256.49 | A | 257.52 | 255.47 | 5.38 ± 0.15 | 0.33 | Cl 95% |
| 259.56 | A | 260.48 | 258.65 | 4.80 ± 0.14 | 0.29 | Cl 94% |
| 261.12 | A | 261.99 | 260.27 | 4.52 ± 0.10 | 0.27 | Cl 94% |
| 263.49 | A | 264.40 | 262.60 | 4.74 ± 0.09 | 0.29 | Cl 90% |
| 265.82 | A | 266.60 | 265.08 | 4.00 ± 0.06 | 0.24 | Cl 88% |
| 270.36 | A | 271.22 | 269.52 | 4.45 ± 0.08 | 0.26 | Cl 88% |
| 271.08 | A | 272.07 | 270.10 | 5.18 ± 0.15 | 0.30 | Cl 99% |
| 272.89 | A | 274.12 | 271.68 | 6.41 ± 0.14 | 0.37 | Cl 97% |
| 275.88 | A | 276.93 | 274.87 | 5.40 ± 0.09 | 0.31 | Cl 93% |
| 276.64 | A | 277.98 | 275.33 | 6.96 ± 0.14 | 0.40 | Cl 98% |
| 278.54 | A | 279.72 | 277.40 | 6.11 ± 0.09 | 0.35 | Cl 94% |
| 291.98 | A | 292.95 | 291.03 | 5.05 ± 0.08 | 0.27 | Cl 90%; stretches Al–Cl |
| 292.27 | A | 293.24 | 291.32 | 5.02 ± 0.11 | 0.27 | Cl 92% |
| 294.96 | A | 296.23 | 293.70 | 6.65 ± 0.17 | 0.36 | Cl 69%, Al 30%; stretches Al–Cl |
| 295.10 | A | 296.01 | 294.21 | 4.72 ± 0.12 | 0.25 | Cl 90%; stretches Al–Cl |
| 296.35 | A | 297.16 | 295.56 | 4.21 ± 0.07 | 0.23 | Cl 92% |
| 297.58 | A | 298.70 | 296.48 | 5.83 ± 0.14 | 0.31 | Cl 92%; stretches Al–Cl |
| 298.57 | A | 299.70 | 297.46 | 5.86 ± 0.13 | 0.31 | Cl 79%, Al 21%; stretches Al–Cl |
| 299.46 | A | 300.36 | 298.57 | 4.71 ± 0.09 | 0.25 | Cl 88%; stretches Al–Cl |
| 299.90 | A | 300.92 | 298.94 | 5.21 ± 0.05 | 0.28 | Cl 93% |
| 302.70 | A | 303.94 | 301.49 | 6.43 ± 0.15 | 0.34 | Cl 83%, Al 17%; stretches Al–Cl |
| 304.53 | A | 305.75 | 303.34 | 6.35 ± 0.13 | 0.33 | Cl 81%, Al 18%; stretches Al–Cl |
| 305.83 | A | 307.11 | 304.59 | 6.61 ± 0.14 | 0.34 | Cl 76%, Al 23%; stretches Al–Cl |
| 308.91 | A | 310.41 | 307.41 | 7.88 ± 0.22 | 0.40 | Cl 68%, Al 32%; stretches Al–Cl |
| 309.61 | A | 311.17 | 308.06 | 8.15 ± 0.25 | 0.42 | Cl 54%, Al 45%; stretches Al–Cl |
| 313.37 | A | 314.95 | 311.79 | 8.30 ± 0.27 | 0.42 | Cl 52%, Al 47%; stretches Al–Cl |
| 318.91 | A | 320.38 | 317.44 | 7.72 ± 0.26 | 0.38 | Cl 51%, Al 48%; stretches Al–Cl |
| 326.81 | A | 328.32 | 325.31 | 7.91 ± 0.25 | 0.38 | Al 53%, Cl 46%; stretches Al–Cl |
| 332.90 | A | 334.47 | 331.32 | 8.28 ± 0.28 | 0.39 | Al 58%, Cl 41%; stretches Al–Cl |
| 336.16 | A | 337.58 | 334.73 | 7.50 ± 0.24 | 0.35 | Al 54%, Cl 45%; stretches Al–Cl |
| 339.25 | A | 340.64 | 337.86 | 7.33 ± 0.24 | 0.34 | Al 60%, Cl 39%; stretches Al–Cl |
| 344.99 | A | 346.27 | 343.70 | 6.74 ± 0.26 | 0.31 | Al 63%, Cl 36%; stretches Al–Cl |
| 346.50 | A | 347.84 | 345.13 | 7.13 ± 0.28 | 0.33 | Al 67%, Cl 31%; stretches Al–Cl |
| 351.41 | A | 352.61 | 350.21 | 6.29 ± 0.22 | 0.28 | Al 63%, Cl 36%; stretches Al–Cl |
| 358.21 | A | 359.57 | 356.83 | 7.21 ± 0.28 | 0.32 | Al 69%, Cl 30%; stretches Al–Cl |
| 361.25 | A | 362.57 | 359.93 | 6.94 ± 0.23 | 0.30 | Al 67%, Cl 31%; stretches Al–Cl |
| 364.32 | A | 365.28 | 363.35 | 5.07 ± 0.20 | 0.22 | Al 68%, Cl 31%; stretches Al–Cl |
| 373.80 | A | 375.12 | 372.47 | 6.98 ± 0.22 | 0.30 | Al 69%, Cl 30%; stretches Al–Cl |
| 377.71 | A | 378.84 | 376.57 | 5.98 ± 0.20 | 0.25 | Al 68%, Cl 31%; stretches Al–Cl |
| 381.64 | A | 383.00 | 380.28 | 7.14 ± 0.22 | 0.30 | Al 72%, Cl 28%; stretches Al–Cl |
| 388.44 | A | 389.52 | 387.35 | 5.71 ± 0.22 | 0.23 | Al 72%, Cl 28%; stretches Al–Cl |
| 391.92 | A | 393.25 | 390.59 | 6.99 ± 0.22 | 0.28 | Al 73%, Cl 27%; stretches Al–Cl |
| 396.96 | A | 398.24 | 395.68 | 6.73 ± 0.23 | 0.27 | Al 74%, Cl 25%; stretches Al–Cl |
| 399.47 | A | 400.69 | 398.25 | 6.42 ± 0.21 | 0.25 | Al 74%, Cl 26%; stretches Al–Cl |
| 402.12 | A | 403.27 | 400.98 | 6.02 ± 0.20 | 0.24 | Al 76%, Cl 24%; stretches Al–Cl |
| 404.14 | A | 405.37 | 402.90 | 6.49 ± 0.23 | 0.25 | Al 75%, Cl 25%; stretches Al–Cl |
| 406.13 | A | 407.48 | 404.78 | 7.10 ± 0.24 | 0.28 | Al 76%, Cl 24%; stretches Al–Cl |
| 416.59 | A | 417.87 | 415.31 | 6.72 ± 0.22 | 0.26 | Al 77%, Cl 23%; stretches Al–Cl |
| 419.81 | A | 421.15 | 418.48 | 7.03 ± 0.21 | 0.27 | Al 77%, Cl 23%; stretches Al–Cl |
| 424.26 | A | 425.74 | 422.77 | 7.80 ± 0.25 | 0.29 | Al 77%, Cl 23%; stretches Al–Cl |
| 429.47 | A | 430.57 | 428.36 | 5.80 ± 0.20 | 0.21 | Al 77%, Cl 23%; stretches Al–Cl |

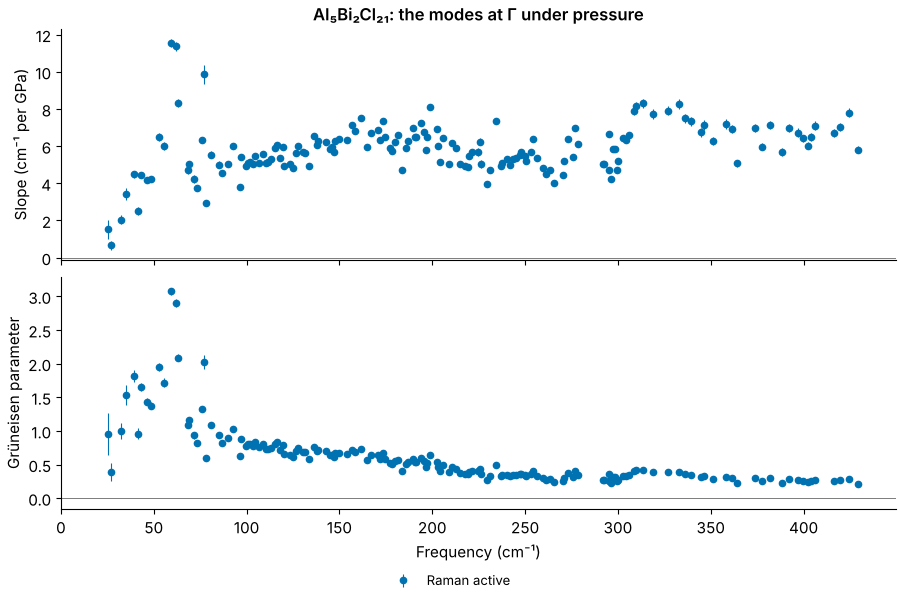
The slope with pressure (top) and the Grüneisen parameter (bottom) of each mode at Γ of ordering F1-28 (P1). An error bar is half the difference between the slopes from squeezing and from stretching.

The error bars are numerical, and rounded up. They leave out the functional's own error, which is usually the larger, and all effects of temperature.


```
Our DFT code, r²SCAN+rVV10, the forces in the squeezed cell: 56 atoms (P1 at rest), 3×3×2 k-points, 500 eV, 5 s (median of 337 runs) on one NVIDIA GB200 GPU
Our DFT code, r²SCAN+rVV10, the forces in the stretched cell: 56 atoms (P1 at rest), 3×3×2 k-points, 500 eV, 5 s (median of 337 runs) on one NVIDIA GB200 GPU
```

## Photoelasticity: polymorph F1 of Al5Bi2Cl21

### Ordering F1-1 (P1)

It stands for 50% of the polymorph at 300 K. Its modes are its own, so what follows isn't averaged with other orderings.

The modes are from r²SCAN+rVV10, and the response to a field from r²SCAN, in our DFT code.

A strain changes the refractive indices. The photoelastic tensor p is the slope of the inverse of ε∞ against the strain.

The relaxed cell was strained in each of the six ways, in both senses, with the atoms held at their fractional places. The stress in GPa, positive in tension, and the forces in eV/Å are from r²SCAN+rVV10 on a mesh of 3×3×2 k-points. ε∞ is from r²SCAN on a mesh of 2×2×2. Shears are engineering strains, and tensors are listed as xx, yy, zz, yz, xz and xy. Our DFT code returned:

```
strain xx +1%
stress 1.0804 0.3004 0.2978 -0.0004 0.0122 0.0373
ε∞ 3.253659 3.136072 3.320719 -0.174819 0.133192 0.201898
Al1 -0.00621 0.03270 -0.04159
Al2 0.00118 -0.03145 0.05022
Al3 -0.00847 -0.01909 0.05267
Al4 0.00075 0.02842 -0.05131
Al5 -0.00112 0.03305 -0.04375
Al6 -0.00523 -0.03604 0.04426
Al7 0.00542 0.03568 -0.04371
Al8 -0.01312 -0.03399 0.03461
Al9 -0.00256 0.02748 -0.04814
Al10 0.00466 -0.02932 0.04349
Cl1 -0.00670 0.00884 0.03327
Cl2 0.00031 -0.00675 -0.02617
Cl3 0.13422 -0.03915 -0.01352
Cl4 -0.11470 0.00029 0.03231
Cl5 -0.11101 0.03580 -0.00807
Cl6 0.11778 -0.01899 -0.03926
Cl7 -0.00826 0.03190 0.02108
Cl8 0.00038 -0.03249 -0.02527
Cl9 0.12333 -0.02390 0.00271
Cl10 -0.10978 0.00790 0.04121
Cl11 -0.10925 0.04238 -0.01442
Cl12 0.11270 -0.01212 -0.02301
Cl13 0.00411 0.02453 0.00121
Cl14 -0.00145 -0.03184 0.00304
Cl15 0.12854 -0.02547 0.00239
Cl16 -0.13798 0.01920 0.02398
Cl17 -0.10617 0.04269 -0.00482
Cl18 0.11319 -0.01432 -0.04368
Cl19 0.00036 0.02999 0.01751
Cl20 -0.00048 -0.02617 0.00353
Cl21 0.11334 -0.04135 0.01386
Cl22 -0.11567 0.01329 0.02320
Cl23 -0.11627 0.02676 -0.01661
Cl24 0.12563 -0.00140 -0.01992
Cl25 -0.00073 0.03188 -0.01133
Cl26 0.00290 -0.03171 -0.02187
Cl27 0.11420 -0.04047 0.01430
Cl28 -0.11531 0.01357 0.01767
Cl29 -0.12874 0.03244 -0.00097
Cl30 0.14125 -0.00954 -0.02627
Cl31 0.00364 0.03590 0.02117
Cl32 0.01020 -0.00808 -0.02989
Cl33 0.11413 -0.04179 0.00835
Cl34 -0.11568 0.01481 0.04015
Cl35 -0.13884 0.02040 0.01656
Cl36 0.14092 0.01758 -0.02916
Cl37 -0.00576 0.00739 0.03740
Cl38 0.00776 -0.03535 -0.02001
Cl39 0.11579 -0.03967 0.00732
Cl40 -0.12489 0.01397 0.03796
Cl41 -0.11261 0.04555 -0.00935
Cl42 0.11457 -0.01281 -0.03783
Bi1 -0.00851 0.03010 -0.07388
Bi2 -0.02622 -0.01128 0.08682
Bi3 -0.00188 0.00410 -0.07385
Bi4 0.00234 -0.05406 0.06541

strain xx -1%
stress -1.2039 -0.3143 -0.3113 -0.0006 -0.0146 -0.0393
ε∞ 3.254939 3.165282 3.350044 -0.174945 0.131586 0.199034
Al1 0.00712 -0.03146 0.04036
Al2 -0.00240 0.03339 -0.05177
Al3 0.00804 0.01991 -0.05053
Al4 -0.00031 -0.03003 0.05305
Al5 0.00101 -0.03486 0.04582
Al6 0.00446 0.03587 -0.04439
Al7 -0.00745 -0.03536 0.04348
Al8 0.01294 0.03497 -0.03338
Al9 0.00101 -0.02559 0.05007
Al10 -0.00418 0.02999 -0.04534
Cl1 0.00699 -0.00969 -0.03514
Cl2 0.00013 0.00548 0.02795
Cl3 -0.15196 0.03877 0.01756
Cl4 0.12826 0.00027 -0.02916
Cl5 0.12444 -0.03520 0.00724
Cl6 -0.13155 0.01999 0.03869
Cl7 0.00910 -0.03285 -0.02058
Cl8 -0.00022 0.03363 0.02601
Cl9 -0.13948 0.02328 -0.00230
Cl10 0.12407 -0.00900 -0.04200
Cl11 0.12358 -0.04211 0.01490
Cl12 -0.12580 0.01218 0.02154
Cl13 -0.00468 -0.02496 -0.00258
Cl14 0.00165 0.03331 -0.00455
Cl15 -0.14308 0.02023 -0.00077
Cl16 0.15446 -0.02240 -0.02060
Cl17 0.12074 -0.04454 0.00399
Cl18 -0.12670 0.01363 0.04250
Cl19 0.00004 -0.03244 -0.01813
Cl20 -0.00036 0.02830 -0.00288
Cl21 -0.12731 0.04193 -0.01360
Cl22 0.13043 -0.01357 -0.02281
Cl23 0.13094 -0.02811 0.01722
Cl24 -0.14078 0.00218 0.01920
Cl25 0.00156 -0.03337 0.01118
Cl26 -0.00290 0.03256 0.02200
Cl27 -0.12915 0.04045 -0.01515
Cl28 0.13129 -0.01318 -0.01586
Cl29 0.14640 -0.03159 -0.00136
Cl30 -0.15861 0.01010 0.02505
Cl31 -0.00328 -0.03738 -0.02274
Cl32 -0.01049 0.00735 0.03145
Cl33 -0.12787 0.04221 -0.00837
Cl34 0.12950 -0.01516 -0.04005
Cl35 0.15610 -0.02118 -0.01988
Cl36 -0.15523 -0.01937 0.02753
Cl37 0.00677 -0.00793 -0.03898
Cl38 -0.00783 0.03604 0.01987
Cl39 -0.13068 0.03896 -0.00688
Cl40 0.14011 -0.01462 -0.03762
Cl41 0.12753 -0.04484 0.00874
Cl42 -0.13011 0.01374 0.03724
Bi1 0.00984 -0.03157 0.07929
Bi2 0.02943 0.01278 -0.09306
Bi3 0.00087 0.00321 0.07741
Bi4 -0.00640 0.05768 -0.06887

strain yy +1%
stress 0.3025 1.0175 0.3328 -0.0839 -0.0070 0.0148
ε∞ 3.238638 3.147705 3.321560 -0.177411 0.132741 0.202747
Al1 0.02776 -0.00017 0.02999
Al2 -0.03780 -0.00911 -0.03587
Al3 -0.02726 -0.01638 -0.02946
Al4 0.04051 0.01175 0.03015
Al5 0.03877 -0.00714 0.03189
Al6 -0.02953 -0.01506 -0.02488
Al7 0.02533 0.01529 0.02822
Al8 -0.03088 -0.00745 -0.02138
Al9 0.03944 0.01216 0.01993
Al10 -0.03971 -0.01394 -0.02017
Cl1 -0.02847 0.15455 0.00437
Cl2 0.00413 -0.15112 0.00074
Cl3 0.01866 -0.10912 0.00054
Cl4 0.00208 0.01836 0.02618
Cl5 -0.04184 0.10994 -0.01402
Cl6 0.02357 -0.02510 -0.02519
Cl7 -0.00586 0.14103 0.03398
Cl8 0.00234 -0.14180 -0.03021
Cl9 0.03226 -0.11243 0.03745
Cl10 -0.02575 0.02258 0.03007
Cl11 -0.03906 0.11307 -0.01690
Cl12 0.03363 -0.00630 -0.00690
Cl13 0.00596 0.13768 0.01970
Cl14 0.00733 -0.12881 -0.01978
Cl15 0.02745 -0.10108 0.02942
Cl16 -0.00005 0.01814 0.03403
Cl17 -0.04743 0.10930 -0.01021
Cl18 0.02675 -0.02055 -0.02328
Cl19 -0.00187 0.14167 0.03299
Cl20 -0.00108 -0.13026 -0.01921
Cl21 0.04122 -0.11399 0.01277
Cl22 -0.03358 0.00316 0.00506
Cl23 -0.02938 0.10532 -0.03688
Cl24 0.02671 -0.00193 -0.00676
Cl25 -0.00431 0.13148 0.00856
Cl26 0.00522 -0.14044 -0.03363
Cl27 0.04163 -0.11151 0.01065
Cl28 -0.03141 0.00819 0.01199
Cl29 -0.02207 0.11562 -0.00946
Cl30 -0.00077 -0.02363 -0.03087
Cl31 0.00027 0.14560 0.03008
Cl32 0.03039 -0.13977 -0.01629
Cl33 0.04607 -0.10146 0.01615
Cl34 -0.02609 0.02488 0.03008
Cl35 -0.01872 0.13302 -0.00788
Cl36 -0.00648 -0.01359 -0.03568
Cl37 -0.00025 0.15337 0.00727
Cl38 0.00295 -0.13873 -0.03110
Cl39 0.03931 -0.10774 0.01985
Cl40 -0.02275 0.01555 0.02789
Cl41 -0.04393 0.11240 -0.01486
Cl42 0.02242 -0.02430 -0.03465
Bi1 0.03466 -0.00714 0.02617
Bi2 -0.07424 0.01028 -0.01103
Bi3 0.06575 -0.00762 0.03045
Bi4 -0.04203 -0.03670 -0.06004

strain yy -1%
stress -0.3122 -1.1262 -0.3516 0.1031 0.0067 -0.0152
ε∞ 3.270067 3.153612 3.349143 -0.172243 0.132045 0.198157
Al1 -0.02795 0.00163 -0.03245
Al2 0.03787 0.01123 0.03619
Al3 0.02611 0.01898 0.03332
Al4 -0.04119 -0.01341 -0.02996
Al5 -0.04007 0.00852 -0.03166
Al6 0.02916 0.01449 0.02589
Al7 -0.02810 -0.01524 -0.03033
Al8 0.03133 0.00679 0.02271
Al9 -0.04286 -0.01023 -0.01956
Al10 0.04180 0.01342 0.01870
Cl1 0.03173 -0.16929 -0.00037
Cl2 -0.00417 0.16221 -0.00515
Cl3 -0.01887 0.12166 -0.00207
Cl4 -0.00270 -0.01991 -0.02540
Cl5 0.04009 -0.12320 0.01511
Cl6 -0.02308 0.02600 0.02585
Cl7 0.00681 -0.15477 -0.03083
Cl8 -0.00200 0.15592 0.02804
Cl9 -0.03130 0.12530 -0.04228
Cl10 0.02618 -0.02472 -0.03195
Cl11 0.03890 -0.12632 0.01941
Cl12 -0.03305 0.00624 0.00604
Cl13 -0.00609 -0.15214 -0.01825
Cl14 -0.00699 0.14354 0.01622
Cl15 -0.02500 0.10857 -0.03265
Cl16 -0.00061 -0.01954 -0.03423
Cl17 0.04754 -0.12415 0.01215
Cl18 -0.02609 0.02054 0.02276
Cl19 0.00237 -0.15662 -0.03101
Cl20 -0.00036 0.14557 0.01728
Cl21 -0.04040 0.12808 -0.01488
Cl22 0.03449 -0.00287 -0.00460
Cl23 0.02794 -0.11769 0.04211
Cl24 -0.02682 0.00197 0.00713
Cl25 0.00531 -0.14501 -0.00598
Cl26 -0.00543 0.15377 0.03110
Cl27 -0.04121 0.12450 -0.01258
Cl28 0.03343 -0.00748 -0.01065
Cl29 0.02305 -0.12967 0.01140
Cl30 0.00134 0.02534 0.03206
Cl31 0.00016 -0.16002 -0.02880
Cl32 -0.03347 0.15179 0.01322
Cl33 -0.04472 0.11507 -0.01860
Cl34 0.02538 -0.02588 -0.03082
Cl35 0.01781 -0.15057 0.00963
Cl36 0.00922 0.01514 0.03670
Cl37 0.00043 -0.16910 -0.00340
Cl38 -0.00276 0.15141 0.02825
Cl39 -0.03878 0.12016 -0.02228
Cl40 0.02319 -0.01634 -0.02870
Cl41 0.04389 -0.12538 0.01720
Cl42 -0.02376 0.02609 0.03504
Bi1 -0.03628 0.00845 -0.02553
Bi2 0.07920 -0.00897 0.01119
Bi3 -0.06947 0.01280 -0.03360
Bi4 0.03887 0.04336 0.06386

strain zz +1%
stress 0.2999 0.3326 1.0803 0.0245 0.0377 0.0086
ε∞ 3.240968 3.137298 3.335121 -0.174606 0.133154 0.200276
Al1 -0.02743 -0.03409 0.01780
Al2 0.03868 0.04219 -0.02207
Al3 0.03536 0.04271 -0.01654
Al4 -0.03880 -0.04624 0.02194
Al5 -0.03883 -0.03646 0.00386
Al6 0.02790 0.04825 -0.01453
Al7 -0.02761 -0.04378 0.01689
Al8 0.03211 0.03561 -0.01109
Al9 -0.03916 -0.03002 0.01926
Al10 0.03788 0.04026 -0.01387
Cl1 -0.01027 0.04231 0.09622
Cl2 0.00530 -0.04997 -0.10161
Cl3 0.00572 -0.03168 0.01813
Cl4 -0.03719 0.01393 0.11459
Cl5 -0.02537 0.03618 -0.02117
Cl6 0.04671 -0.01466 -0.10387
Cl7 -0.00759 0.05358 0.08646
Cl8 -0.00509 -0.05499 -0.08262
Cl9 0.02741 -0.01072 0.00025
Cl10 -0.04173 0.02073 0.10352
Cl11 -0.02806 0.02397 -0.02225
Cl12 0.03435 -0.04518 -0.11177
Cl13 0.01566 0.05693 0.08214
Cl14 0.00898 -0.05089 -0.10147
Cl15 0.00014 -0.01400 0.00834
Cl16 -0.01968 0.02278 0.11168
Cl17 -0.02012 0.03040 -0.01707
Cl18 0.04196 -0.01486 -0.10874
Cl19 -0.00027 0.05152 0.07766
Cl20 -0.01167 -0.06153 -0.09857
Cl21 0.02453 -0.02289 0.01608
Cl22 -0.02332 0.04695 0.12556
Cl23 -0.02835 0.01370 -0.00678
Cl24 0.03331 -0.01448 -0.12685
Cl25 -0.00799 0.05969 0.10078
Cl26 0.00389 -0.05282 -0.08826
Cl27 0.02339 -0.03190 0.02268
Cl28 -0.03572 0.04413 0.12512
Cl29 -0.00012 0.02880 -0.02339
Cl30 0.02343 -0.01464 -0.11562
Cl31 0.00379 0.04622 0.08671
Cl32 0.01402 -0.04425 -0.09284
Cl33 0.02421 -0.03052 0.01893
Cl34 -0.04311 0.01370 0.11206
Cl35 -0.00158 0.01381 -0.00687
Cl36 0.03547 -0.00427 -0.11301
Cl37 0.00041 0.03799 0.10066
Cl38 0.00689 -0.04921 -0.08466
Cl39 0.02415 -0.02799 0.02665
Cl40 -0.04638 0.00875 0.10302
Cl41 -0.02542 0.02431 -0.01493
Cl42 0.04376 -0.01329 -0.10723
Bi1 -0.06009 -0.07023 0.00964
Bi2 0.00811 0.06600 0.00009
Bi3 -0.02454 -0.07497 0.02383
Bi4 0.04795 0.02513 -0.02289

strain zz -1%
stress -0.3091 -0.3517 -1.1956 -0.0408 -0.0407 -0.0086
ε∞ 3.267754 3.164081 3.335657 -0.175301 0.131634 0.200672
Al1 0.02823 0.03634 -0.01980
Al2 -0.04106 -0.04197 0.02311
Al3 -0.03836 -0.04324 0.02138
Al4 0.04098 0.04653 -0.02302
Al5 0.03984 0.03675 -0.00292
Al6 -0.02900 -0.05150 0.01625
Al7 0.02569 0.04657 -0.01877
Al8 -0.03352 -0.03608 0.01233
Al9 0.03859 0.03260 -0.01885
Al10 -0.03854 -0.04168 0.01333
Cl1 0.01058 -0.04514 -0.10970
Cl2 -0.00527 0.05138 0.11538
Cl3 -0.00654 0.03268 -0.01887
Cl4 0.03702 -0.01728 -0.12688
Cl5 0.02491 -0.03684 0.02130
Cl6 -0.04625 0.01684 0.11687
Cl7 0.00887 -0.05628 -0.09828
Cl8 0.00516 0.05773 0.09523
Cl9 -0.02858 0.01076 0.00010
Cl10 0.04153 -0.02492 -0.11658
Cl11 0.02895 -0.02435 0.02329
Cl12 -0.03231 0.05110 0.12395
Cl13 -0.01823 -0.05917 -0.09579
Cl14 -0.01042 0.05330 0.11451
Cl15 0.00188 0.00979 -0.00752
Cl16 0.01915 -0.02536 -0.12470
Cl17 0.02073 -0.03322 0.01789
Cl18 -0.04064 0.01665 0.12027
Cl19 0.00100 -0.05542 -0.09022
Cl20 0.01252 0.06656 0.11373
Cl21 -0.02456 0.02423 -0.01669
Cl22 0.02174 -0.05324 -0.13941
Cl23 0.02874 -0.01529 0.00689
Cl24 -0.03173 0.01689 0.14297
Cl25 0.00992 -0.06400 -0.11676
Cl26 -0.00429 0.05530 0.10067
Cl27 -0.02387 0.03252 -0.02406
Cl28 0.03659 -0.04959 -0.13769
Cl29 0.00155 -0.03031 0.02407
Cl30 -0.02261 0.01799 0.12915
Cl31 -0.00323 -0.04859 -0.10005
Cl32 -0.01428 0.04567 0.10635
Cl33 -0.02361 0.03191 -0.01982
Cl34 0.04187 -0.01625 -0.12481
Cl35 0.00176 -0.01544 0.00653
Cl36 -0.03342 0.00707 0.12629
Cl37 0.00086 -0.03988 -0.11433
Cl38 -0.00725 0.05127 0.09639
Cl39 -0.02473 0.02799 -0.02761
Cl40 0.04680 -0.01091 -0.11621
Cl41 0.02623 -0.02419 0.01544
Cl42 -0.04459 0.01680 0.11901
Bi1 0.06365 0.07492 -0.01026
Bi2 -0.00671 -0.06838 0.00115
Bi3 0.02388 0.08426 -0.02804
Bi4 -0.05562 -0.02389 0.02385

strain yz +2%
stress 0.0036 -0.2066 0.0456 0.6173 0.0162 -0.0093
ε∞ 3.249398 3.144629 3.335351 -0.166993 0.134991 0.203761
Al1 -0.02091 0.01184 -0.04445
Al2 0.03783 0.00453 0.04544
Al3 0.03715 0.00814 0.04693
Al4 -0.03736 -0.00824 -0.04691
Al5 -0.04342 0.01890 -0.03686
Al6 0.04866 0.00018 0.05190
Al7 -0.05116 -0.00737 -0.06458
Al8 0.04545 -0.01447 0.04783
Al9 -0.04302 -0.01328 -0.04911
Al10 0.04765 -0.00565 0.04628
Cl1 0.00859 0.00749 0.07156
Cl2 0.00122 -0.01585 -0.05283
Cl3 -0.00797 0.01141 -0.06099
Cl4 -0.01095 0.05991 0.03149
Cl5 0.00213 -0.03902 0.06606
Cl6 0.01691 -0.05617 -0.02736
Cl7 -0.00378 0.05217 0.10071
Cl8 -0.00413 -0.04948 -0.10289
Cl9 -0.00485 0.07509 -0.00747
Cl10 -0.00825 0.05842 0.04366
Cl11 0.01119 -0.03488 0.05149
Cl12 0.01015 -0.02219 -0.06630
Cl13 0.00454 -0.00837 0.11485
Cl14 0.00134 0.01379 -0.11236
Cl15 -0.00405 0.06089 -0.00812
Cl16 -0.00189 0.06876 0.03249
Cl17 0.00793 -0.02953 0.06648
Cl18 0.01381 -0.05056 -0.01994
Cl19 0.00170 0.04926 0.09710
Cl20 -0.00777 0.00882 -0.13237
Cl21 -0.01168 0.03591 -0.04960
Cl22 -0.00489 0.01615 0.07065
Cl23 -0.00588 -0.06931 0.02265
Cl24 -0.00205 0.00382 -0.03826
Cl25 0.00039 0.01043 0.09834
Cl26 -0.00158 -0.05841 -0.09778
Cl27 -0.00600 0.02751 -0.06443
Cl28 -0.01485 0.02728 0.05676
Cl29 0.02154 -0.03440 0.06169
Cl30 0.00378 -0.06209 -0.02094
Cl31 0.00036 0.05646 0.08571
Cl32 -0.01109 -0.01141 -0.07149
Cl33 -0.00186 0.05036 -0.05912
Cl34 -0.01786 0.06408 0.02316
Cl35 -0.00250 -0.06621 0.02018
Cl36 -0.00624 -0.06874 -0.01875
Cl37 -0.00143 0.00510 0.06023
Cl38 0.00657 -0.05446 -0.08766
Cl39 -0.01389 0.03308 -0.05283
Cl40 -0.00619 0.05012 0.01940
Cl41 0.00495 -0.03589 0.05104
Cl42 0.01427 -0.05827 -0.03466
Bi1 -0.05231 -0.02640 -0.07162
Bi2 0.06441 0.04550 0.06104
Bi3 -0.02312 -0.00458 -0.08463
Bi4 0.02037 -0.03017 0.03914

strain yz -2%
stress 0.0032 0.1653 -0.0831 -0.6149 -0.0166 0.0098
ε∞ 3.259650 3.157212 3.336191 -0.182788 0.129835 0.197194
Al1 0.02035 -0.00785 0.04078
Al2 -0.03828 -0.00602 -0.04540
Al3 -0.03896 -0.01050 -0.04349
Al4 0.03809 0.00941 0.04764
Al5 0.04298 -0.01899 0.03713
Al6 -0.04978 -0.00367 -0.05202
Al7 0.04940 0.01131 0.06281
Al8 -0.04698 0.01505 -0.04416
Al9 0.04090 0.01556 0.04693
Al10 -0.04642 0.00557 -0.04756
Cl1 -0.00702 -0.01589 -0.07592
Cl2 -0.00147 0.02274 0.05926
Cl3 0.00767 -0.00693 0.05958
Cl4 0.01106 -0.06089 -0.03610
Cl5 -0.00522 0.03489 -0.06565
Cl6 -0.01513 0.05673 0.03417
Cl7 0.00523 -0.05843 -0.10190
Cl8 0.00400 0.05552 0.10495
Cl9 0.00574 -0.07291 0.00774
Cl10 0.00691 -0.06182 -0.05051
Cl11 -0.01247 0.03049 -0.05064
Cl12 -0.00732 0.02345 0.07131
Cl13 -0.00407 0.00434 -0.11510
Cl14 -0.00123 -0.01034 0.10911
Cl15 0.00616 -0.06377 0.00839
Cl16 0.00150 -0.07068 -0.03686
Cl17 -0.00832 0.02342 -0.06489
Cl18 -0.01143 0.05062 0.02497
Cl19 -0.00050 -0.05757 -0.09934
Cl20 0.00614 -0.00380 0.13249
Cl21 0.01374 -0.03029 0.04864
Cl22 0.00353 -0.01655 -0.07504
Cl23 0.00404 0.06261 -0.02234
Cl24 0.00342 -0.00310 0.03728
Cl25 0.00080 -0.01645 -0.09765
Cl26 0.00073 0.06465 0.09942
Cl27 0.00782 -0.02291 0.06351
Cl28 0.01420 -0.02692 -0.06147
Cl29 -0.02106 0.02864 -0.06018
Cl30 -0.00292 0.06422 0.02878
Cl31 0.00041 -0.06319 -0.08837
Cl32 0.00916 0.01866 0.07545
Cl33 0.00413 -0.04540 0.05737
Cl34 0.01528 -0.06530 -0.03007
Cl35 0.00192 0.06328 -0.02122
Cl36 0.00833 0.07027 0.02320
Cl37 0.00288 -0.01128 -0.06426
Cl38 -0.00716 0.06084 0.08856
Cl39 0.01552 -0.02934 0.05172
Cl40 0.00487 -0.05071 -0.02472
Cl41 -0.00593 0.03217 -0.04963
Cl42 -0.01379 0.06089 0.04040
Bi1 0.05259 0.03033 0.07565
Bi2 -0.06211 -0.04522 -0.06532
Bi3 0.02237 0.01554 0.08477
Bi4 -0.02429 0.02551 -0.03214

strain xz +2%
stress 0.0165 -0.0103 0.0704 0.0099 0.5383 -0.0019
ε∞ 3.256871 3.155263 3.337857 -0.173597 0.139455 0.196903
Al1 -0.05180 -0.03198 -0.01951
Al2 0.03398 0.01940 0.02981
Al3 0.03384 0.02328 0.02298
Al4 -0.02909 -0.00890 -0.03150
Al5 -0.02718 -0.02532 -0.01593
Al6 0.04173 0.01371 0.02865
Al7 -0.02280 -0.01419 -0.03534
Al8 0.02758 0.00241 0.04037
Al9 -0.04044 -0.00071 -0.03450
Al10 0.03024 0.01790 0.01886
Cl1 0.06351 0.01114 -0.01401
Cl2 -0.06394 -0.01564 0.00787
Cl3 0.01468 0.00744 0.01154
Cl4 0.07988 -0.01586 -0.01976
Cl5 -0.01598 0.00481 -0.05574
Cl6 -0.07421 0.01156 0.08084
Cl7 0.04187 -0.00640 -0.01541
Cl8 -0.04697 0.00464 -0.01552
Cl9 0.00579 -0.00641 0.06337
Cl10 0.07558 -0.00915 -0.07240
Cl11 -0.02100 0.01344 -0.05409
Cl12 -0.03778 -0.00645 0.04995
Cl13 -0.01545 0.00024 0.01984
Cl14 0.01586 0.01191 -0.00830
Cl15 0.01761 -0.00424 -0.00484
Cl16 0.05318 0.00102 -0.01310
Cl17 -0.00782 0.00265 -0.04519
Cl18 -0.07660 0.00360 0.07545
Cl19 0.03598 -0.00363 0.01203
Cl20 0.02054 0.00019 -0.01822
Cl21 0.01732 -0.01098 0.05023
Cl22 0.01827 0.00190 -0.06461
Cl23 -0.00891 0.01473 -0.06803
Cl24 -0.01084 0.00263 0.06398
Cl25 -0.02555 -0.00764 0.00043
Cl26 -0.04506 -0.00137 0.01028
Cl27 0.02171 -0.00817 0.04777
Cl28 0.03114 0.00962 -0.05807
Cl29 -0.01536 0.00557 0.01294
Cl30 -0.06482 0.00194 0.02039
Cl31 0.04688 0.00211 0.00219
Cl32 -0.06449 0.00032 0.00924
Cl33 0.01565 -0.00609 0.05709
Cl34 0.07542 -0.01061 -0.07662
Cl35 0.00408 -0.00004 -0.01078
Cl36 -0.06768 0.00362 0.01430
Cl37 0.07183 0.00019 -0.00122
Cl38 -0.03893 0.00365 0.02057
Cl39 0.01151 -0.01426 0.05331
Cl40 0.06681 -0.00470 -0.08612
Cl41 -0.01958 0.00296 -0.05561
Cl42 -0.07108 0.01206 0.08395
Bi1 -0.05566 -0.01792 -0.04923
Bi2 0.05835 0.03127 -0.01337
Bi3 -0.06126 -0.04396 0.00586
Bi4 0.04944 0.03268 0.04294

strain xz -2%
stress -0.0370 0.0172 -0.0863 -0.0230 -0.5418 0.0021
ε∞ 3.252058 3.146512 3.333394 -0.176282 0.125170 0.203941
Al1 0.05319 0.03349 0.01874
Al2 -0.03632 -0.01807 -0.03080
Al3 -0.03679 -0.02264 -0.01998
Al4 0.03081 0.00781 0.03288
Al5 0.02864 0.02497 0.01799
Al6 -0.04331 -0.01595 -0.02879
Al7 0.02144 0.01611 0.03494
Al8 -0.02906 -0.00305 -0.03988
Al9 0.03900 0.00343 0.03642
Al10 -0.03065 -0.01807 -0.02161
Cl1 -0.06430 -0.01347 0.00925
Cl2 0.06514 0.01537 -0.00357
Cl3 -0.01761 -0.01092 -0.01093
Cl4 -0.08068 0.01295 0.01795
Cl5 0.01990 -0.00289 0.05457
Cl6 0.07195 -0.00975 -0.07974
Cl7 -0.04138 0.00669 0.01208
Cl8 0.04779 -0.00509 0.02032
Cl9 -0.01021 0.00495 -0.06315
Cl10 -0.07286 0.00637 0.07027
Cl11 0.02432 -0.01148 0.05310
Cl12 0.03537 0.00732 -0.05123
Cl13 0.01714 0.00183 -0.02036
Cl14 -0.01519 -0.01363 0.00577
Cl15 -0.01280 -0.00093 0.00542
Cl16 -0.05444 -0.00263 0.01163
Cl17 0.01161 -0.00224 0.04340
Cl18 0.07482 -0.00297 -0.07517
Cl19 -0.03605 0.00257 -0.01632
Cl20 -0.02224 -0.00038 0.01783
Cl21 -0.01956 0.00927 -0.04909
Cl22 -0.01575 -0.00222 0.06626
Cl23 0.01184 -0.01617 0.07014
Cl24 0.00844 -0.00204 -0.06594
Cl25 0.02648 0.00878 0.00059
Cl26 0.04542 0.00105 -0.00639
Cl27 -0.02504 0.00605 -0.04780
Cl28 -0.02564 -0.00918 0.06085
Cl29 0.01427 -0.00391 -0.01395
Cl30 0.06636 0.00038 -0.01866
Cl31 -0.04646 -0.00196 -0.00693
Cl32 0.06535 -0.00002 -0.00495
Cl33 -0.01913 0.00456 -0.05617
Cl34 -0.07362 0.00920 0.07608
Cl35 -0.00367 0.00071 0.01080
Cl36 0.07099 -0.00102 -0.01179
Cl37 -0.07166 -0.00105 -0.00397
Cl38 0.03891 -0.00427 -0.01706
Cl39 -0.01541 0.01192 -0.05153
Cl40 -0.06372 0.00289 0.08486
Cl41 0.02352 0.00011 0.05415
Cl42 0.06692 -0.00977 -0.08371
Bi1 0.05767 0.01799 0.05184
Bi2 -0.05852 -0.02817 0.01265
Bi3 0.06215 0.04894 -0.00616
Bi4 -0.05738 -0.03171 -0.04512

strain xy +2%
stress 0.0656 0.0213 0.0211 -0.0034 -0.0026 0.5502
ε∞ 3.259184 3.156881 3.338761 -0.171361 0.128979 0.204799
Al1 0.02996 0.01644 0.00500
Al2 -0.02249 -0.02303 0.00384
Al3 -0.02033 -0.02232 0.01547
Al4 0.02543 0.03078 -0.01134
Al5 0.03949 0.01723 -0.03495
Al6 -0.02182 -0.02242 0.00477
Al7 0.02071 0.02218 -0.01225
Al8 -0.02166 -0.02515 0.02735
Al9 0.00732 0.02389 -0.01623
Al10 -0.02874 -0.02652 0.02997
Cl1 0.02752 -0.04366 -0.00056
Cl2 0.00010 0.00688 -0.00088
Cl3 -0.05496 0.03449 -0.01003
Cl4 0.00880 0.01397 -0.01676
Cl5 0.05818 -0.07617 0.00461
Cl6 -0.03664 0.05066 0.01495
Cl7 0.06570 -0.01217 -0.00099
Cl8 -0.06954 0.00185 0.00045
Cl9 -0.02100 0.05490 -0.00224
Cl10 0.02207 -0.04890 -0.00178
Cl11 0.08099 -0.06680 0.00759
Cl12 -0.01417 0.05903 -0.00281
Cl13 0.05644 0.01769 0.01262
Cl14 -0.06736 0.00530 -0.00937
Cl15 -0.02592 0.03340 0.00218
Cl16 0.01829 -0.00268 -0.01112
Cl17 0.08656 -0.08590 0.00608
Cl18 -0.01772 0.05547 0.00769
Cl19 0.06864 -0.00116 -0.00207
Cl20 -0.05515 -0.00885 -0.00989
Cl21 -0.07683 0.07333 -0.00799
Cl22 0.01182 -0.06146 0.01098
Cl23 0.01263 -0.07889 -0.00034
Cl24 0.00798 0.05803 -0.00352
Cl25 0.06592 -0.00114 -0.00254
Cl26 -0.06808 0.00911 0.00021
Cl27 -0.08463 0.07438 -0.00807
Cl28 0.01456 -0.06218 -0.00248
Cl29 0.05705 -0.02040 0.01422
Cl30 -0.00929 0.00094 0.00578
Cl31 0.06983 -0.00299 0.00548
Cl32 -0.01388 0.03536 0.01022
Cl33 -0.07172 0.07961 -0.00862
Cl34 0.02520 -0.05279 -0.00998
Cl35 -0.00227 -0.02222 0.00962
Cl36 0.01552 -0.01569 -0.00621
Cl37 0.01202 0.01046 -0.00085
Cl38 -0.06678 0.00930 -0.00050
Cl39 -0.06501 0.07227 -0.00913
Cl40 0.02292 -0.04875 -0.00320
Cl41 0.07756 -0.07963 0.00740
Cl42 -0.02477 0.05082 0.01079
Bi1 0.01281 0.01792 -0.02093
Bi2 0.00710 -0.06750 0.02169
Bi3 -0.01990 0.06000 -0.02177
Bi4 -0.04847 -0.01635 0.01046

strain xy -2%
stress -0.0874 -0.0388 -0.0132 0.0157 0.0021 -0.5529
ε∞ 3.250356 3.145155 3.332461 -0.178541 0.135793 0.196199
Al1 -0.03119 -0.01554 -0.00553
Al2 0.02280 0.02546 -0.00499
Al3 0.01952 0.02414 -0.01296
Al4 -0.02539 -0.03265 0.01251
Al5 -0.04056 -0.01971 0.03580
Al6 0.02208 0.02190 -0.00485
Al7 -0.02439 -0.02169 0.01212
Al8 0.02213 0.02682 -0.02710
Al9 -0.01014 -0.02330 0.01736
Al10 0.03031 0.02772 -0.03143
Cl1 -0.02779 0.04372 0.00187
Cl2 0.00050 -0.01211 0.00136
Cl3 0.05500 -0.03191 0.00901
Cl4 -0.01297 -0.01422 0.01823
Cl5 -0.05792 0.07511 -0.00448
Cl6 0.03502 -0.05138 -0.01669
Cl7 -0.06646 0.01002 0.00522
Cl8 0.06984 0.00077 -0.00375
Cl9 0.01674 -0.05590 0.00237
Cl10 -0.01881 0.05027 0.00221
Cl11 -0.07826 0.06502 -0.00618
Cl12 0.01167 -0.06074 0.00221
Cl13 -0.05800 -0.01968 -0.01256
Cl14 0.06849 -0.00052 0.00602
Cl15 0.02919 -0.03915 0.00007
Cl16 -0.01841 0.00552 0.01395
Cl17 -0.08315 0.08174 -0.00581
Cl18 0.01481 -0.05812 -0.00998
Cl19 -0.06917 -0.00253 0.00496
Cl20 0.05513 0.01304 0.00865
Cl21 0.07488 -0.07035 0.00654
Cl22 -0.00694 0.06258 -0.01121
Cl23 -0.00969 0.07760 -0.00040
Cl24 -0.01098 -0.05921 0.00304
Cl25 -0.06637 -0.00229 0.00470
Cl26 0.06867 -0.00754 -0.00365
Cl27 0.08265 -0.07257 0.00689
Cl28 -0.00973 0.06378 0.00396
Cl29 -0.05694 0.01648 -0.01324
Cl30 0.01165 -0.00046 -0.00649
Cl31 -0.06918 0.00052 -0.00302
Cl32 0.01421 -0.03624 -0.01222
Cl33 0.07049 -0.07752 0.00739
Cl34 -0.02300 0.05365 0.01142
Cl35 0.00140 0.02135 -0.01005
Cl36 -0.01115 0.01635 0.00417
Cl37 -0.01062 -0.00817 0.00214
Cl38 0.06809 -0.00787 -0.00352
Cl39 0.06270 -0.07153 0.00842
Cl40 -0.01977 0.04956 0.00492
Cl41 -0.07523 0.07827 -0.00645
Cl42 0.02054 -0.05100 -0.01244
Bi1 -0.01535 -0.02032 0.02326
Bi2 -0.00554 0.06908 -0.02140
Bi3 0.01957 -0.05473 0.02101
Bi4 0.04502 0.01845 -0.01139
```

For the strain xx, ε∞ xx has the slope (3.253659 − 3.254939)/0.02 = -0.0640. The slope of the inverse is −ε∞⁻¹ (slope) ε∞⁻¹. Here and for the indices, ε∞ is the unstrained one of the permittivity's run, from a mesh of 2×2×2, whose xx, yy, zz, yz, xz and xy are 3.2638, 3.1569, 3.3386, -0.1751, 0.1330, 0.2047. With the light's pairs xx, yy, zz, yz, xz and xy as rows and the strains as columns, and averaged over the symmetry, p with the atoms held is:

```
 0.009   0.153   0.128   0.027  -0.011  -0.020
 0.151   0.037   0.136   0.030  -0.025  -0.029
 0.134   0.128   0.003  -0.001  -0.008  -0.018
 0.017   0.036   0.005  -0.035  -0.007  -0.020
-0.015  -0.018  -0.013  -0.012  -0.031   0.017
-0.025  -0.036  -0.016  -0.019   0.018  -0.016
```

The strain's forces shift the atoms by the inverse of the force constants times those forces, and the Raman tensors turn the shifts into a further change of ε∞, 4π/V times their product. That adds:

```
 0.177   0.118   0.095   0.011  -0.020  -0.035
 0.112   0.206   0.118   0.000  -0.013  -0.045
 0.097   0.096   0.136   0.040  -0.010  -0.014
 0.008   0.023   0.053   0.009  -0.015  -0.019
-0.029  -0.005  -0.032  -0.022  -0.010   0.026
-0.057  -0.061  -0.010  -0.014   0.020   0.020
```

So the whole tensor is:

```
 0.187   0.271   0.223   0.038  -0.031  -0.055
 0.263   0.243   0.254   0.030  -0.038  -0.074
 0.231   0.224   0.139   0.039  -0.019  -0.031
 0.024   0.058   0.058  -0.025  -0.022  -0.039
-0.044  -0.023  -0.045  -0.034  -0.041   0.044
-0.082  -0.098  -0.026  -0.033   0.038   0.004
```

The strain yy was repeated from a mesh of 3×3×2, which returned these values of ε∞ for its two senses:

```
3.245213 3.151886 3.321833 -0.177430 0.132844 0.205525
3.277131 3.158170 3.349435 -0.172250 0.132139 0.201169
```

Its largest entry is p₁₂ = 0.271. The tests of the frequencies move the ions' part by up to 0.0000, and the Raman tensors' error by up to 0.0031. That repeat moves its column by up to 0.0022. In quadrature, and rounded up, that is ±0.004. The cutoff and the size of the strains weren't tested.

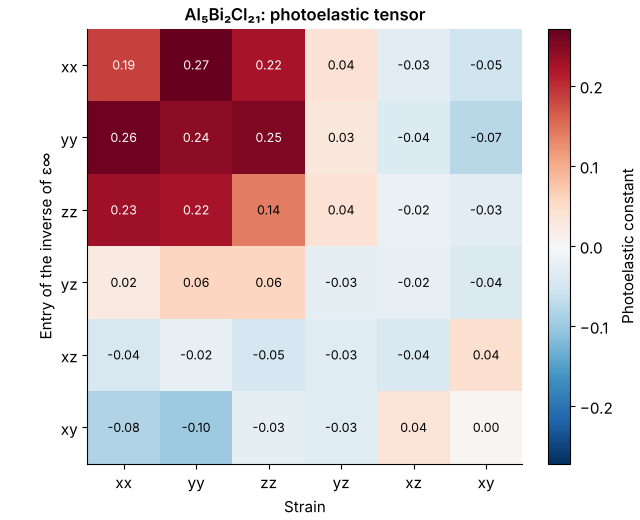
The photoelastic constants of ordering F1-1 (P1), with the atoms free: the change of each entry of the inverse of ε∞ for each strain.

The same stresses and forces give the elastic constants in GPa, with the atoms free:

```
32.1  16.8  17.9  -1.8   5.5   9.3
16.8  23.6  15.6  -4.7   0.3   6.4
17.9  15.6  40.2  -9.1   7.3   5.3
-1.8  -4.7  -9.1  11.5  -0.1  -3.3
 5.5   0.3   7.3  -0.1  10.7   2.1
 9.3   6.4   5.3  -3.3   2.1  13.9
```

Their inverse gives the strains for a pressure of 1 GPa as -1.7287, -3.0261, -1.6271, -2.0678, 1.5890, 2.4495%. Through p, ε∞ then changes by 0.17859, 0.17943 and 0.15993 along x, y and z, and over 2n that is 0.04943, 0.05049 and 0.04376 in the index for each GPa.

Sound bends light in proportion to n⁶p²/ρv³. The density ρ is 3111 kg/m³, and the speed v of a compression along each axis, taken as √(C/ρ) with that axis's own constant, is 3213, 2755 and 3595 m/s. With the light's polarisation as rows and the sound's direction as columns, the figures in 10⁻¹⁵ s³/kg are:

```
11.74  39.38  11.94
21.15  28.59  14.08
19.21  28.70   5.01
```

That leaves out the coupling to shear waves along an axis of low symmetry.

The error bars are numerical, and rounded up. They leave out the functional's own error, which is usually the larger, and all effects of temperature.

### Ordering F1-3 (P1)

It stands for 39% of the polymorph at 300 K. Its modes are its own, so what follows isn't averaged with other orderings.

The modes are from r²SCAN+rVV10, and the response to a field from r²SCAN, in our DFT code.

A strain changes the refractive indices. The photoelastic tensor p is the slope of the inverse of ε∞ against the strain.

The relaxed cell was strained in each of the six ways, in both senses, with the atoms held at their fractional places. The stress in GPa, positive in tension, and the forces in eV/Å are from r²SCAN+rVV10 on a mesh of 3×3×2 k-points. ε∞ is from r²SCAN on a mesh of 2×2×2. Shears are engineering strains, and tensors are listed as xx, yy, zz, yz, xz and xy. Our DFT code returned:

```
strain xx +1%
stress 1.0802 0.2984 0.2951 0.0014 0.0126 0.0363
ε∞ 3.253298 3.133565 3.319485 -0.171518 0.134294 0.204856
Al1 0.00966 0.03370 -0.03433
Al2 -0.00581 -0.03620 0.04220
Al3 0.00530 0.02649 -0.04039
Al4 0.00195 -0.02821 0.04467
Al5 0.00228 0.02722 -0.04228
Al6 0.00198 -0.02857 0.05039
Al7 0.00967 0.02037 -0.05175
Al8 -0.00007 0.03216 -0.05029
Al9 -0.00236 0.03381 -0.04502
Al10 0.00499 -0.03456 0.05199
Cl1 0.00165 0.03814 0.01571
Cl2 0.00725 -0.00764 -0.03082
Cl3 0.10891 -0.03935 0.00741
Cl4 -0.11330 0.01618 0.04129
Cl5 -0.14219 0.01766 0.01481
Cl6 0.13895 0.00487 -0.02903
Cl7 -0.00307 0.03391 0.02210
Cl8 0.00919 -0.00807 -0.03585
Cl9 0.11653 -0.04082 0.01019
Cl10 -0.11837 0.01405 0.03725
Cl11 -0.11101 0.04254 -0.00621
Cl12 0.11843 -0.01371 -0.03944
Cl13 -0.00861 0.00963 0.03286
Cl14 -0.00053 -0.00862 -0.03145
Cl15 0.12879 -0.04067 -0.01482
Cl16 -0.11724 -0.00599 0.02944
Cl17 -0.11425 0.03997 -0.00913
Cl18 0.11677 -0.01847 -0.03621
Cl19 -0.00683 0.03225 0.02190
Cl20 0.00016 -0.03067 -0.02103
Cl21 0.13009 -0.03297 0.00103
Cl22 -0.14062 0.00722 0.03024
Cl23 -0.11223 0.03976 -0.01545
Cl24 0.11246 -0.01528 -0.01839
Cl25 0.00162 0.02149 -0.00273
Cl26 0.00274 -0.03391 -0.01804
Cl27 0.11673 -0.02099 0.00680
Cl28 -0.14516 0.01675 0.02853
Cl29 -0.11513 0.03785 -0.01132
Cl30 0.11941 -0.01218 -0.02234
Cl31 0.00554 0.02710 -0.00798
Cl32 -0.00108 -0.03079 0.00141
Cl33 0.10493 -0.04714 0.00608
Cl34 -0.11364 0.01498 0.04432
Cl35 -0.12666 0.02611 -0.01373
Cl36 0.12482 -0.00146 -0.01758
Cl37 -0.00182 0.03463 -0.00543
Cl38 0.00401 -0.03134 -0.01991
Cl39 0.11225 -0.04259 0.01397
Cl40 -0.11883 0.01023 0.02217
Cl41 -0.12397 0.02542 -0.00412
Cl42 0.10945 -0.00898 -0.04135
Bi1 -0.01634 0.00020 0.08739
Bi2 -0.00078 0.01975 -0.07403
Bi3 0.00906 -0.02910 0.06864
Bi4 0.02433 -0.05616 0.05768

strain xx -1%
stress -1.2087 -0.3135 -0.3114 -0.0015 -0.0143 -0.0407
ε∞ 3.254633 3.162865 3.348916 -0.171624 0.132563 0.202173
Al1 -0.00928 -0.03448 0.03663
Al2 0.00604 0.03735 -0.04466
Al3 -0.00584 -0.02778 0.04087
Al4 -0.00256 0.02904 -0.04477
Al5 -0.00352 -0.02829 0.04413
Al6 -0.00254 0.02941 -0.05154
Al7 -0.01124 -0.02076 0.05269
Al8 0.00006 -0.03207 0.05293
Al9 0.00349 -0.03498 0.04510
Al10 -0.00524 0.03474 -0.05180
Cl1 -0.00159 -0.03863 -0.01776
Cl2 -0.00725 0.00498 0.03369
Cl3 -0.12322 0.03957 -0.00746
Cl4 0.12753 -0.01715 -0.04211
Cl5 0.16083 -0.01742 -0.01750
Cl6 -0.15553 -0.00596 0.02736
Cl7 0.00355 -0.03520 -0.02256
Cl8 -0.00998 0.00945 0.03587
Cl9 -0.13108 0.04021 -0.00974
Cl10 0.13290 -0.01421 -0.03611
Cl11 0.12531 -0.04311 0.00523
Cl12 -0.13271 0.01333 0.03872
Cl13 0.00957 -0.00974 -0.03433
Cl14 0.00068 0.00869 0.03311
Cl15 -0.14366 0.04103 0.01865
Cl16 0.13152 0.00765 -0.02829
Cl17 0.12843 -0.04043 0.00956
Cl18 -0.13115 0.01949 0.03662
Cl19 0.00774 -0.03344 -0.02300
Cl20 -0.00005 0.03253 0.02037
Cl21 -0.14726 0.03117 0.00076
Cl22 0.15882 -0.00676 -0.02862
Cl23 0.12655 -0.03979 0.01621
Cl24 -0.12795 0.01494 0.01606
Cl25 -0.00204 -0.02201 0.00250
Cl26 -0.00287 0.03496 0.02003
Cl27 -0.13188 0.02020 -0.00646
Cl28 0.16385 -0.01875 -0.02647
Cl29 0.13014 -0.03761 0.01075
Cl30 -0.13493 0.01159 0.02147
Cl31 -0.00589 -0.02761 0.00735
Cl32 0.00116 0.03185 -0.00071
Cl33 -0.11885 0.04729 -0.00582
Cl34 0.12777 -0.01566 -0.04465
Cl35 0.14224 -0.02550 0.01291
Cl36 -0.14058 0.00196 0.01769
Cl37 0.00249 -0.03541 0.00676
Cl38 -0.00438 0.03188 0.02023
Cl39 -0.12708 0.04301 -0.01406
Cl40 0.13316 -0.01046 -0.02103
Cl41 0.13881 -0.02540 0.00391
Cl42 -0.12330 0.00920 0.04094
Bi1 0.01682 -0.00029 -0.09366
Bi2 -0.00054 -0.01876 0.07858
Bi3 -0.00892 0.03133 -0.07062
Bi4 -0.02654 0.06075 -0.06392

strain yy +1%
stress 0.2989 1.0180 0.3323 -0.0816 -0.0075 0.0145
ε∞ 3.238289 3.145235 3.320376 -0.174171 0.133762 0.205837
Al1 0.02396 0.01131 0.02066
Al2 -0.03320 -0.01382 -0.03055
Al3 0.03287 0.01322 0.01196
Al4 -0.04012 -0.00271 -0.02412
Al5 0.02511 0.00076 0.03054
Al6 -0.03677 -0.01290 -0.03150
Al7 0.02628 0.01291 0.03350
Al8 0.04077 0.01118 0.03358
Al9 0.03997 0.00201 0.02611
Al10 -0.03729 -0.01346 -0.03179
Cl1 0.00134 0.14271 0.03493
Cl2 0.02463 -0.14343 -0.01649
Cl3 0.04584 -0.10843 0.01591
Cl4 -0.02406 0.02125 0.02588
Cl5 -0.02043 0.13344 -0.00667
Cl6 -0.00904 -0.01672 -0.02943
Cl7 -0.00239 0.13895 0.02907
Cl8 0.00594 -0.15352 -0.00619
Cl9 0.04278 -0.10629 0.02231
Cl10 -0.02600 0.02035 0.03519
Cl11 -0.04182 0.11290 -0.01227
Cl12 0.02016 -0.02127 -0.02889
Cl13 -0.03124 0.14944 0.00198
Cl14 -0.00412 -0.15327 0.00688
Cl15 0.01997 -0.11055 -0.00175
Cl16 0.00001 0.01635 0.03234
Cl17 -0.04206 0.10429 -0.01476
Cl18 0.02315 -0.02896 -0.02850
Cl19 -0.00589 0.13884 0.03314
Cl20 0.00257 -0.14424 -0.03172
Cl21 0.02179 -0.11704 0.00974
Cl22 0.00136 0.02996 0.03293
Cl23 -0.04040 0.10735 -0.01773
Cl24 0.03343 -0.01358 -0.01162
Cl25 0.00238 0.13582 0.02524
Cl26 0.00321 -0.14236 -0.03349
Cl27 0.02746 -0.11086 0.02555
Cl28 0.00405 0.01721 0.03421
Cl29 -0.04321 0.11574 -0.01195
Cl30 0.03072 0.00273 -0.00551
Cl31 -0.00474 0.12795 0.01750
Cl32 -0.00237 -0.13171 -0.01371
Cl33 0.04481 -0.10916 0.01165
Cl34 -0.02959 0.02202 0.02220
Cl35 -0.03304 0.09632 -0.03994
Cl36 0.02725 -0.00150 -0.00548
Cl37 -0.00686 0.12787 0.00817
Cl38 0.00556 -0.14400 -0.03358
Cl39 0.03959 -0.11335 0.00982
Cl40 -0.03156 0.00204 0.00676
Cl41 -0.03127 0.11387 -0.03496
Cl42 0.02635 -0.01863 -0.02782
Bi1 -0.06345 0.02600 -0.00719
Bi2 0.06853 0.01119 0.03860
Bi3 -0.04109 0.00273 -0.03068
Bi4 -0.02984 -0.03696 -0.06808

strain yy -1%
stress -0.3131 -1.1279 -0.3542 0.1014 0.0077 -0.0172
ε∞ 3.269750 3.151157 3.347948 -0.168862 0.133100 0.201163
Al1 -0.02416 -0.01071 -0.01876
Al2 0.03450 0.01511 0.02963
Al3 -0.03438 -0.01419 -0.01177
Al4 0.04141 0.00196 0.02473
Al5 -0.02655 -0.00199 -0.02979
Al6 0.03743 0.01375 0.03155
Al7 -0.02705 -0.01489 -0.03475
Al8 -0.04209 -0.01149 -0.03316
Al9 -0.03998 -0.00019 -0.02752
Al10 0.03851 0.01381 0.03419
Cl1 -0.00125 -0.15593 -0.03445
Cl2 -0.02710 0.15396 0.01474
Cl3 -0.04518 0.12226 -0.01801
Cl4 0.02395 -0.02254 -0.02746
Cl5 0.02060 -0.15061 0.00793
Cl6 0.00993 0.01756 0.03076
Cl7 0.00279 -0.15265 -0.02656
Cl8 -0.00637 0.16956 0.00065
Cl9 -0.04245 0.11851 -0.02511
Cl10 0.02618 -0.02095 -0.03528
Cl11 0.04093 -0.12749 0.01396
Cl12 -0.02002 0.02158 0.02905
Cl13 0.03498 -0.16260 0.00262
Cl14 0.00459 0.16573 -0.01190
Cl15 -0.01854 0.12355 -0.00052
Cl16 0.00017 -0.01744 -0.03344
Cl17 0.04096 -0.11806 0.01774
Cl18 -0.02307 0.03018 0.03017
Cl19 0.00693 -0.15226 -0.03159
Cl20 -0.00239 0.15913 0.02841
Cl21 -0.02170 0.13040 -0.01190
Cl22 -0.00125 -0.03134 -0.03317
Cl23 0.03967 -0.12000 0.02005
Cl24 -0.03529 0.01319 0.00985
Cl25 -0.00234 -0.15060 -0.02303
Cl26 -0.00347 0.15587 0.03282
Cl27 -0.02695 0.12477 -0.02889
Cl28 -0.00379 -0.01754 -0.03536
Cl29 0.04307 -0.12923 0.01429
Cl30 -0.03153 -0.00377 0.00440
Cl31 0.00434 -0.14186 -0.01628
Cl32 0.00193 0.14558 0.01143
Cl33 -0.04466 0.12234 -0.01379
Cl34 0.03005 -0.02308 -0.02311
Cl35 0.03204 -0.10527 0.04420
Cl36 -0.02815 0.00125 0.00701
Cl37 0.00762 -0.14041 -0.00397
Cl38 -0.00625 0.15769 0.03124
Cl39 -0.03943 0.12720 -0.01148
Cl40 0.03157 -0.00181 -0.00616
Cl41 0.02891 -0.12740 0.03950
Cl42 -0.02643 0.01945 0.02856
Bi1 0.06626 -0.02696 0.00708
Bi2 -0.07213 -0.01295 -0.04135
Bi3 0.04471 -0.00244 0.03300
Bi4 0.02991 0.04429 0.06904

strain zz +1%
stress 0.2963 0.3330 1.0757 0.0221 0.0377 0.0081
ε∞ 3.240664 3.134876 3.333984 -0.171224 0.134125 0.203340
Al1 -0.03005 -0.03691 0.01588
Al2 0.02812 0.04341 -0.01874
Al3 -0.02646 -0.03483 0.02307
Al4 0.03826 0.03556 -0.01064
Al5 -0.02845 -0.03142 0.02835
Al6 0.03892 0.04214 -0.02258
Al7 -0.03802 -0.04239 0.01207
Al8 -0.03890 -0.04592 0.02137
Al9 -0.03795 -0.03982 0.00900
Al10 0.03874 0.04494 -0.00887
Cl1 -0.00108 0.04513 0.08917
Cl2 0.01130 -0.04653 -0.09040
Cl3 0.02260 -0.03539 0.02123
Cl4 -0.04550 0.01359 0.11251
Cl5 -0.00209 0.01388 -0.00694
Cl6 0.03259 -0.01820 -0.11334
Cl7 -0.00293 0.05014 0.08476
Cl8 0.00341 -0.03786 -0.10024
Cl9 0.02615 -0.02833 0.02767
Cl10 -0.04497 0.00989 0.10244
Cl11 -0.02405 0.02422 -0.01438
Cl12 0.04556 -0.01259 -0.10942
Cl13 -0.01250 0.04390 0.10002
Cl14 -0.00376 -0.05050 -0.09642
Cl15 0.00750 -0.03108 0.01625
Cl16 -0.03795 0.00134 0.11124
Cl17 -0.02583 0.03027 -0.01866
Cl18 0.04429 -0.01484 -0.10600
Cl19 -0.00551 0.05477 0.08585
Cl20 -0.00237 -0.05252 -0.08212
Cl21 -0.00245 -0.02956 0.02058
Cl22 -0.02010 0.01588 0.11160
Cl23 -0.02287 0.03194 -0.02969
Cl24 0.03395 -0.04792 -0.11705
Cl25 0.01171 0.05762 0.08466
Cl26 0.00316 -0.04999 -0.07708
Cl27 0.00172 -0.00975 0.00627
Cl28 -0.02175 0.02213 0.10083
Cl29 -0.02109 0.02926 -0.01824
Cl30 0.02268 -0.03945 -0.13347
Cl31 -0.00308 0.05640 0.10512
Cl32 -0.01069 -0.06142 -0.09748
Cl33 0.02339 -0.02535 0.01352
Cl34 -0.03973 0.01813 0.10183
Cl35 -0.02548 0.02039 -0.01125
Cl36 0.03008 -0.01321 -0.12886
Cl37 -0.01271 0.06416 0.10365
Cl38 0.00550 -0.05201 -0.08830
Cl39 0.02874 -0.02448 0.01749
Cl40 -0.03426 0.04144 0.11934
Cl41 -0.02790 0.00818 -0.00066
Cl42 0.04269 -0.01941 -0.10733
Bi1 0.01168 0.07749 -0.00574
Bi2 -0.02408 -0.06181 0.01742
Bi3 0.05606 0.07050 -0.02280
Bi4 0.06576 0.02676 -0.02651

strain zz -1%
stress -0.3102 -0.3534 -1.1934 -0.0374 -0.0404 -0.0104
ε∞ 3.267382 3.161578 3.334429 -0.172061 0.132742 0.203706
Al1 0.03117 0.03815 -0.01408
Al2 -0.02815 -0.04440 0.01762
Al3 0.02647 0.03482 -0.02357
Al4 -0.04002 -0.03606 0.01111
Al5 0.02834 0.03088 -0.02819
Al6 -0.04071 -0.04303 0.02397
Al7 0.03893 0.04336 -0.01338
Al8 0.04047 0.04797 -0.02161
Al9 0.04036 0.04141 -0.01090
Al10 -0.03945 -0.04697 0.01094
Cl1 0.00150 -0.04645 -0.10343
Cl2 -0.01137 0.04580 0.10524
Cl3 -0.02282 0.03659 -0.02217
Cl4 0.04509 -0.01672 -0.12660
Cl5 0.00304 -0.01499 0.00673
Cl6 -0.03239 0.02084 0.12730
Cl7 0.00371 -0.05280 -0.09705
Cl8 -0.00440 0.04059 0.11229
Cl9 -0.02661 0.02851 -0.02873
Cl10 0.04475 -0.01186 -0.11405
Cl11 0.02431 -0.02551 0.01452
Cl12 -0.04519 0.01458 0.12176
Cl13 0.01347 -0.04636 -0.11318
Cl14 0.00397 0.05300 0.10925
Cl15 -0.00661 0.03245 -0.01751
Cl16 0.03851 -0.00371 -0.12483
Cl17 0.02589 -0.03183 0.02013
Cl18 -0.04410 0.01719 0.11974
Cl19 0.00672 -0.05768 -0.09912
Cl20 0.00217 0.05557 0.09362
Cl21 0.00212 0.03014 -0.02148
Cl22 0.01959 -0.01877 -0.12310
Cl23 0.02319 -0.03281 0.03108
Cl24 -0.03463 0.05354 0.12820
Cl25 -0.01365 -0.06004 -0.09788
Cl26 -0.00376 0.05204 0.09067
Cl27 -0.00176 0.01013 -0.00589
Cl28 0.02239 -0.02349 -0.11381
Cl29 0.02142 -0.03030 0.01925
Cl30 -0.02095 0.04484 0.14647
Cl31 0.00411 -0.05888 -0.12155
Cl32 0.01248 0.06535 0.11235
Cl33 -0.02411 0.02604 -0.01427
Cl34 0.03934 -0.02114 -0.11474
Cl35 0.02571 -0.02013 0.01051
Cl36 -0.02893 0.01535 0.14622
Cl37 0.01529 -0.06834 -0.11784
Cl38 -0.00639 0.05432 0.10111
Cl39 -0.02962 0.02538 -0.01809
Cl40 0.03275 -0.04723 -0.13274
Cl41 0.02790 -0.00853 0.00027
Cl42 -0.04228 0.02221 0.12019
Bi1 -0.01205 -0.08083 0.00793
Bi2 0.02346 0.06587 -0.01988
Bi3 -0.05830 -0.07372 0.02733
Bi4 -0.07033 -0.02434 0.02393

strain yz +2%
stress 0.0040 -0.2033 0.0383 0.6154 0.0159 -0.0112
ε∞ 3.248974 3.142113 3.334239 -0.163744 0.135997 0.206782
Al1 -0.05661 0.00924 -0.05751
Al2 0.03947 0.00313 0.05328
Al3 -0.05244 -0.02366 -0.04781
Al4 0.04785 -0.00089 0.04564
Al5 -0.02588 0.00703 -0.03756
Al6 0.04407 0.01420 0.04616
Al7 -0.03262 -0.00500 -0.05053
Al8 -0.03430 0.00042 -0.04698
Al9 -0.04369 0.02295 -0.03942
Al10 0.03581 -0.00472 0.05412
Cl1 -0.00104 0.06417 0.07983
Cl2 -0.01013 -0.01284 -0.07486
Cl3 -0.00188 0.04150 -0.06583
Cl4 -0.01948 0.05559 0.02286
Cl5 0.00087 -0.06255 0.01935
Cl6 -0.00172 -0.06549 -0.03252
Cl7 -0.00208 0.05087 0.09130
Cl8 0.00174 -0.00632 -0.05887
Cl9 -0.01220 0.04103 -0.05426
Cl10 -0.01078 0.05835 0.02440
Cl11 0.00623 -0.02946 0.05048
Cl12 0.01081 -0.05284 -0.02894
Cl13 0.00796 0.00754 0.06835
Cl14 0.00346 -0.01190 -0.05136
Cl15 -0.00195 0.01274 -0.06047
Cl16 -0.00364 0.06237 0.02011
Cl17 0.00344 -0.04962 0.05990
Cl18 0.01742 -0.06421 -0.02727
Cl19 -0.00280 0.05328 0.10165
Cl20 -0.00266 -0.04788 -0.09974
Cl21 -0.02242 0.03493 -0.06233
Cl22 -0.00476 0.06263 0.02720
Cl23 0.01020 -0.04327 0.06463
Cl24 0.01540 -0.03553 -0.05670
Cl25 0.00210 -0.01089 0.11939
Cl26 0.00312 -0.05089 -0.09094
Cl27 -0.00162 0.06634 -0.00776
Cl28 -0.00154 0.06693 0.03643
Cl29 0.01340 -0.03656 0.06289
Cl30 0.00945 -0.01407 -0.04988
Cl31 0.00451 -0.01218 0.12303
Cl32 -0.00596 0.00361 -0.12344
Cl33 -0.00532 0.02795 -0.05402
Cl34 -0.00891 0.04895 0.03443
Cl35 0.00404 -0.06947 0.03005
Cl36 -0.00943 0.00822 -0.03555
Cl37 0.00170 0.01367 0.10433
Cl38 -0.00126 -0.05781 -0.09697
Cl39 -0.00772 0.01902 -0.05173
Cl40 -0.00778 0.00982 0.06972
Cl41 0.00113 -0.07332 0.00267
Cl42 0.00698 -0.05742 -0.03650
Bi1 0.05622 0.05230 0.06195
Bi2 -0.02503 0.00363 -0.08102
Bi3 0.05771 0.01789 0.06908
Bi4 0.01257 -0.04154 0.03752

strain yz -2%
stress -0.0018 0.1608 -0.0788 -0.6118 -0.0157 0.0095
ε∞ 3.259384 3.154774 3.334914 -0.179403 0.130912 0.200265
Al1 0.05787 -0.00907 0.05810
Al2 -0.03950 -0.00483 -0.05353
Al3 0.05208 0.02226 0.04606
Al4 -0.04772 0.00132 -0.04407
Al5 0.02366 -0.00598 0.03698
Al6 -0.04397 -0.01608 -0.04666
Al7 0.03234 0.00787 0.05019
Al8 0.03433 0.00320 0.04794
Al9 0.04446 -0.02229 0.03877
Al10 -0.03547 0.00168 -0.05222
Cl1 0.00161 -0.06963 -0.08378
Cl2 0.00853 0.01868 0.07966
Cl3 0.00345 -0.03695 0.06448
Cl4 0.01783 -0.05711 -0.03064
Cl5 -0.00086 0.06073 -0.01996
Cl6 0.00200 0.06668 0.03833
Cl7 0.00315 -0.05770 -0.09268
Cl8 -0.00316 0.01379 0.06141
Cl9 0.01365 -0.03633 0.05277
Cl10 0.00942 -0.05947 -0.02933
Cl11 -0.00805 0.02499 -0.04950
Cl12 -0.00863 0.05311 0.03412
Cl13 -0.00574 -0.01490 -0.07263
Cl14 -0.00361 0.01971 0.05704
Cl15 0.00338 -0.00754 0.05874
Cl16 0.00463 -0.06272 -0.02606
Cl17 -0.00565 0.04425 -0.05793
Cl18 -0.01579 0.06511 0.03540
Cl19 0.00426 -0.05982 -0.10410
Cl20 0.00229 0.05483 0.10060
Cl21 0.02308 -0.03046 0.06056
Cl22 0.00425 -0.06478 -0.03398
Cl23 -0.01224 0.03819 -0.06374
Cl24 -0.01457 0.03654 0.06299
Cl25 -0.00160 0.00671 -0.11845
Cl26 -0.00393 0.05720 0.09470
Cl27 0.00187 -0.06479 0.00843
Cl28 0.00239 -0.06814 -0.04166
Cl29 -0.01412 0.03102 -0.06114
Cl30 -0.00855 0.01328 0.05344
Cl31 -0.00435 0.00917 -0.12256
Cl32 0.00534 0.00052 0.12380
Cl33 0.00662 -0.02430 0.05278
Cl34 0.00723 -0.05038 -0.04072
Cl35 -0.00607 0.06395 -0.02955
Cl36 0.01039 -0.00786 0.03548
Cl37 -0.00078 -0.01855 -0.10248
Cl38 -0.00004 0.06376 0.09923
Cl39 0.00895 -0.01413 0.05136
Cl40 0.00565 -0.01007 -0.07270
Cl41 -0.00352 0.07103 -0.00326
Cl42 -0.00540 0.05914 0.04218
Bi1 -0.05568 -0.05303 -0.06891
Bi2 0.02411 0.00248 0.07959
Bi3 -0.05696 -0.02153 -0.06919
Bi4 -0.01283 0.03725 -0.03370

strain xz +2%
stress 0.0144 -0.0124 0.0690 0.0098 0.5351 -0.0015
ε∞ 3.256546 3.152735 3.336273 -0.170402 0.140682 0.199904
Al1 -0.02583 -0.00927 -0.03574
Al2 0.02728 0.00875 0.03811
Al3 -0.05140 -0.00375 -0.03739
Al4 0.02864 0.01789 0.02294
Al5 -0.05628 -0.03233 -0.02671
Al6 0.02756 0.01649 0.02874
Al7 -0.03397 -0.02097 -0.02517
Al8 -0.03624 -0.01357 -0.03017
Al9 -0.02775 -0.02171 -0.01489
Al10 0.03172 0.00889 0.02501
Cl1 0.04274 -0.00140 0.00040
Cl2 -0.06306 -0.00128 0.00963
Cl3 0.01603 -0.00365 0.05163
Cl4 0.07914 -0.01072 -0.08182
Cl5 -0.00527 -0.00425 -0.01006
Cl6 -0.06138 0.00384 0.01625
Cl7 0.04369 0.00026 -0.01426
Cl8 -0.06688 0.00177 0.00521
Cl9 0.02423 -0.00903 0.05869
Cl10 0.06761 -0.00876 -0.08417
Cl11 -0.00648 0.00845 -0.05187
Cl12 -0.06975 0.00736 0.08310
Cl13 0.06710 0.01140 -0.01360
Cl14 -0.06907 -0.01760 0.00442
Cl15 0.00837 0.00976 0.01230
Cl16 0.08512 -0.01116 -0.01771
Cl17 -0.01711 0.00639 -0.05959
Cl18 -0.07017 0.01326 0.07739
Cl19 0.04547 -0.00281 -0.01284
Cl20 -0.03639 0.00210 0.00004
Cl21 0.01182 -0.00962 -0.01634
Cl22 0.07023 -0.00465 -0.01238
Cl23 -0.02529 0.01209 -0.04792
Cl24 -0.03239 -0.00694 0.05612
Cl25 -0.02704 -0.00253 0.01207
Cl26 -0.04113 0.00840 -0.00199
Cl27 0.02233 -0.00429 -0.00422
Cl28 0.05648 0.00195 -0.02458
Cl29 -0.01322 0.01004 -0.04357
Cl30 -0.01523 -0.00334 0.06489
Cl31 -0.02561 -0.00627 0.02129
Cl32 0.01354 0.00053 -0.01731
Cl33 0.00979 -0.00411 0.05188
Cl34 0.07898 -0.00381 -0.07166
Cl35 -0.00347 0.01641 -0.06446
Cl36 0.00457 -0.00049 0.07153
Cl37 -0.01316 -0.01031 0.01030
Cl38 -0.04121 0.00125 0.01321
Cl39 0.01794 -0.00927 0.05430
Cl40 0.03552 0.00785 -0.05362
Cl41 -0.00781 0.00910 -0.06440
Cl42 -0.07267 0.00566 0.07443
Bi1 0.05995 0.03278 -0.00903
Bi2 -0.05846 -0.03631 0.00004
Bi3 0.05130 0.01991 0.04028
Bi4 0.04654 0.03163 0.04327

strain xz -2%
stress -0.0394 0.0180 -0.0873 -0.0218 -0.5381 -0.0005
ε∞ 3.251661 3.144098 3.332531 -0.172893 0.125989 0.207014
Al1 0.02690 0.00991 0.03836
Al2 -0.02786 -0.00933 -0.04037
Al3 0.05153 0.00369 0.03862
Al4 -0.03002 -0.01758 -0.02365
Al5 0.05625 0.03064 0.02916
Al6 -0.02924 -0.01592 -0.02981
Al7 0.03525 0.02055 0.02517
Al8 0.03731 0.01457 0.03204
Al9 0.03033 0.02219 0.01528
Al10 -0.03235 -0.01023 -0.02425
Cl1 -0.04254 0.00241 -0.00608
Cl2 0.06394 -0.00064 -0.00379
Cl3 -0.02066 0.00243 -0.05104
Cl4 -0.07643 0.00865 0.07997
Cl5 0.00600 0.00529 0.00983
Cl6 0.06246 -0.00209 -0.01244
Cl7 -0.04335 -0.00025 0.00999
Cl8 0.06679 -0.00019 -0.00173
Cl9 -0.02764 0.00683 -0.05672
Cl10 -0.06526 0.00734 0.08440
Cl11 0.01011 -0.00669 0.05030
Cl12 0.06665 -0.00650 -0.08255
Cl13 -0.06765 -0.01324 0.00926
Cl14 0.06994 0.01856 -0.00102
Cl15 -0.01010 -0.01278 -0.01221
Cl16 -0.08562 0.00865 0.01531
Cl17 0.02116 -0.00492 0.05944
Cl18 0.06758 -0.01142 -0.07589
Cl19 -0.04496 0.00287 0.00778
Cl20 0.03655 -0.00214 0.00220
Cl21 -0.00951 0.00687 0.01746
Cl22 -0.07139 0.00305 0.01165
Cl23 0.02865 -0.01074 0.04711
Cl24 0.02739 0.00689 -0.05903
Cl25 0.02798 0.00457 -0.01072
Cl26 0.04082 -0.00855 0.00798
Cl27 -0.01954 0.00376 0.00400
Cl28 -0.05600 -0.00264 0.02131
Cl29 0.01575 -0.00755 0.04186
Cl30 0.01158 0.00268 -0.06676
Cl31 0.02468 0.00892 -0.02174
Cl32 -0.01507 -0.00172 0.01748
Cl33 -0.01356 0.00195 -0.05078
Cl34 -0.07691 0.00184 0.06976
Cl35 0.00576 -0.01568 0.06520
Cl36 -0.00695 0.00063 -0.07246
Cl37 0.01286 0.01186 -0.00951
Cl38 0.04128 -0.00179 -0.00928
Cl39 -0.02146 0.00733 -0.05374
Cl40 -0.03221 -0.00847 0.05507
Cl41 0.01113 -0.00816 0.06463
Cl42 0.07045 -0.00389 -0.07352
Bi1 -0.05960 -0.02928 0.00698
Bi2 0.06075 0.03772 0.00043
Bi3 -0.05181 -0.01951 -0.04051
Bi4 -0.05014 -0.03076 -0.04844

strain xy +2%
stress 0.0639 0.0224 0.0209 -0.0039 -0.0008 0.5476
ε∞ 3.258630 3.154615 3.337549 -0.167891 0.129955 0.207765
Al1 0.02957 0.02375 -0.02477
Al2 -0.01588 -0.02351 0.01040
Al3 0.01704 0.03024 -0.00833
Al4 -0.03111 -0.02067 0.03249
Al5 0.02509 0.01201 0.00641
Al6 -0.02929 -0.03213 0.00940
Al7 0.02359 0.02074 -0.01408
Al8 0.01857 0.02434 -0.00853
Al9 0.03715 0.02472 -0.03159
Al10 -0.00996 -0.01968 0.00785
Cl1 0.06998 -0.00362 0.00281
Cl2 -0.01630 0.02709 0.00896
Cl3 -0.07112 0.07910 -0.00506
Cl4 0.03064 -0.04959 -0.01228
Cl5 0.00917 -0.01453 0.00649
Cl6 0.00021 -0.02192 0.00297
Cl7 0.06450 -0.01002 0.00305
Cl8 -0.01506 -0.00518 0.00254
Cl9 -0.06869 0.08075 -0.01202
Cl10 0.02719 -0.05466 -0.00841
Cl11 0.07081 -0.07320 0.00548
Cl12 -0.02020 0.04350 0.00462
Cl13 0.02297 -0.04986 0.00106
Cl14 -0.00849 -0.00361 -0.00371
Cl15 -0.04926 0.03406 -0.01043
Cl16 0.00397 0.00304 -0.00893
Cl17 0.06555 -0.07631 0.00927
Cl18 -0.03456 0.05111 0.01556
Cl19 0.06966 -0.01164 -0.00160
Cl20 -0.06867 0.00167 -0.00113
Cl21 -0.05444 0.02080 -0.01690
Cl22 0.00459 0.00421 -0.00377
Cl23 0.07591 -0.06991 0.01071
Cl24 -0.02219 0.06144 0.00121
Cl25 0.05085 0.01155 0.01415
Cl26 -0.07510 0.00241 0.00654
Cl27 -0.02901 0.03698 0.00228
Cl28 0.00927 -0.00065 -0.01083
Cl29 0.07406 -0.07626 0.01028
Cl30 -0.00901 0.05511 -0.00913
Cl31 0.05542 -0.00240 0.01444
Cl32 -0.06099 -0.01419 -0.00663
Cl33 -0.08905 0.08144 -0.00345
Cl34 0.02052 -0.06218 -0.00472
Cl35 0.01185 -0.07583 0.00133
Cl36 0.00643 0.06119 -0.00811
Cl37 0.07034 -0.00773 -0.00262
Cl38 -0.06367 0.01170 -0.00028
Cl39 -0.08764 0.06937 -0.00489
Cl40 0.00692 -0.06165 0.00251
Cl41 0.01882 -0.05744 0.00279
Cl42 -0.02476 0.05096 0.00112
Bi1 0.02223 -0.05625 0.02014
Bi2 0.00195 0.06158 -0.02241
Bi3 -0.01205 -0.02578 0.02075
Bi4 -0.04833 -0.00447 0.00697

strain xy -2%
stress -0.0900 -0.0409 -0.0160 0.0168 0.0008 -0.5527
ε∞ 3.250238 3.142514 3.331313 -0.175388 0.136898 0.199337
Al1 -0.03050 -0.02492 0.02819
Al2 0.01734 0.02457 -0.01284
Al3 -0.01843 -0.03223 0.00890
Al4 0.03176 0.02272 -0.03170
Al5 -0.02761 -0.01332 -0.00404
Al6 0.02976 0.03302 -0.01038
Al7 -0.02485 -0.02211 0.01437
Al8 -0.01962 -0.02485 0.01041
Al9 -0.03678 -0.02596 0.03112
Al10 0.01129 0.02032 -0.00691
Cl1 -0.07020 0.00198 -0.00091
Cl2 0.01688 -0.03046 -0.00961
Cl3 0.06918 -0.07757 0.00397
Cl4 -0.02810 0.04990 0.01282
Cl5 -0.00951 0.01434 -0.00681
Cl6 0.00350 0.02000 -0.00401
Cl7 -0.06462 0.00825 0.00047
Cl8 0.01486 0.00379 -0.00497
Cl9 0.06609 -0.07981 0.01093
Cl10 -0.02414 0.05551 0.01064
Cl11 -0.06907 0.07076 -0.00532
Cl12 0.01727 -0.04538 -0.00674
Cl13 -0.02278 0.05077 0.00036
Cl14 0.00740 -0.00048 0.00427
Cl15 0.05072 -0.03067 0.00864
Cl16 -0.00602 -0.00444 0.00947
Cl17 -0.06421 0.07393 -0.00761
Cl18 0.03226 -0.05157 -0.01636
Cl19 -0.06968 0.00935 0.00422
Cl20 0.06926 0.00153 -0.00326
Cl21 0.05542 -0.01769 0.01558
Cl22 -0.00625 -0.00373 0.00546
Cl23 -0.07351 0.06811 -0.00942
Cl24 0.01771 -0.06304 -0.00265
Cl25 -0.05212 -0.01396 -0.01324
Cl26 0.07594 0.00032 -0.00817
Cl27 0.03096 -0.03717 -0.00085
Cl28 -0.00851 0.00491 0.01294
Cl29 -0.07171 0.07484 -0.00889
Cl30 0.00421 -0.05632 0.00824
Cl31 -0.05636 -0.00122 -0.01338
Cl32 0.06221 0.01713 0.00502
Cl33 0.08579 -0.07850 0.00272
Cl34 -0.01633 0.06382 0.00538
Cl35 -0.00870 0.07717 -0.00326
Cl36 -0.01040 -0.06197 0.00875
Cl37 -0.07057 0.00487 0.00635
Cl38 0.06443 -0.01021 -0.00302
Cl39 0.08544 -0.06675 0.00405
Cl40 -0.00353 0.06320 -0.00169
Cl41 -0.01590 0.05776 -0.00281
Cl42 0.02212 -0.05309 -0.00288
Bi1 -0.02343 0.05789 -0.02099
Bi2 -0.00350 -0.06083 0.02174
Bi3 0.01561 0.02951 -0.02096
Bi4 0.04952 0.00798 -0.01133
```

For the strain xx, ε∞ xx has the slope (3.253298 − 3.254633)/0.02 = -0.0668. The slope of the inverse is −ε∞⁻¹ (slope) ε∞⁻¹. Here and for the indices, ε∞ is the unstrained one of the permittivity's run, from a mesh of 2×2×2, whose xx, yy, zz, yz, xz and xy are 3.2634, 3.1545, 3.3373, -0.1718, 0.1340, 0.2078. With the light's pairs xx, yy, zz, yz, xz and xy as rows and the strains as columns, and averaged over the symmetry, p with the atoms held is:

```
 0.010   0.153   0.128   0.028  -0.011  -0.019
 0.152   0.037   0.136   0.030  -0.025  -0.030
 0.135   0.128   0.003  -0.001  -0.006  -0.018
 0.016   0.036   0.004  -0.034  -0.006  -0.021
-0.016  -0.018  -0.012  -0.011  -0.032   0.018
-0.024  -0.037  -0.016  -0.019   0.018  -0.016
```

The strain's forces shift the atoms by the inverse of the force constants times those forces, and the Raman tensors turn the shifts into a further change of ε∞, 4π/V times their product. That adds:

```
 0.176   0.117   0.094   0.014  -0.018  -0.033
 0.114   0.209   0.120   0.001  -0.011  -0.047
 0.095   0.096   0.136   0.038  -0.011  -0.013
 0.009   0.023   0.048   0.009  -0.014  -0.019
-0.028  -0.007  -0.033  -0.022  -0.011   0.022
-0.057  -0.066  -0.012  -0.014   0.018   0.023
```

So the whole tensor is:

```
 0.186   0.271   0.222   0.041  -0.029  -0.052
 0.266   0.247   0.257   0.032  -0.036  -0.077
 0.230   0.225   0.139   0.037  -0.017  -0.031
 0.025   0.059   0.052  -0.026  -0.020  -0.040
-0.044  -0.026  -0.045  -0.033  -0.043   0.040
-0.081  -0.103  -0.028  -0.033   0.036   0.008
```

The strain yy was repeated from a mesh of 3×3×2, which returned these values of ε∞ for its two senses:

```
3.244871 3.149453 3.320640 -0.174157 0.133848 0.208645
3.276832 3.155757 3.348232 -0.168831 0.133177 0.204212
```

Its largest entry is p₁₂ = 0.271. The tests of the frequencies move the ions' part by up to 0.0001, and the Raman tensors' error by up to 0.0024. That repeat moves its column by up to 0.0022. In quadrature, and rounded up, that is ±0.004. The cutoff and the size of the strains weren't tested.

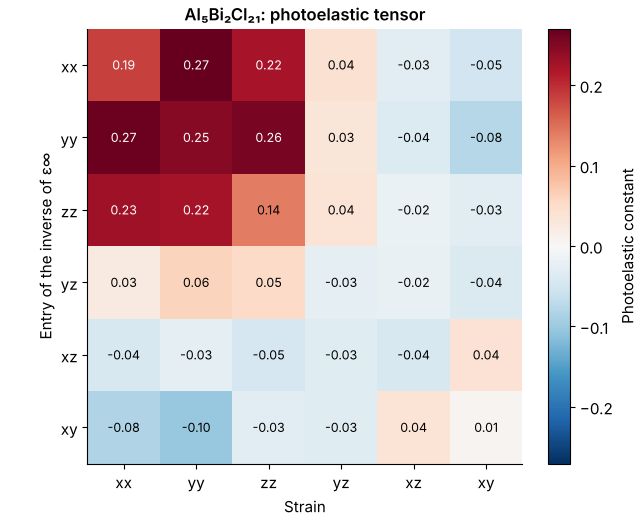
The photoelastic constants of ordering F1-3 (P1), with the atoms free: the change of each entry of the inverse of ε∞ for each strain.

The same stresses and forces give the elastic constants in GPa, with the atoms free:

```
32.1  16.6  17.9  -1.7   5.6   9.3
16.6  23.6  15.9  -4.9   0.2   6.4
17.9  15.9  39.8  -9.9   7.1   5.1
-1.7  -4.9  -9.9  11.5   0.1  -3.5
 5.6   0.2   7.1   0.1  10.4   2.0
 9.3   6.4   5.1  -3.5   2.0  14.0
```

Their inverse gives the strains for a pressure of 1 GPa as -1.6964, -3.0077, -1.7404, -2.3515, 1.7575, 2.3057%. Through p, ε∞ then changes by 0.17966, 0.18322 and 0.16061 along x, y and z, and over 2n that is 0.04973, 0.05158 and 0.04396 in the index for each GPa.

Sound bends light in proportion to n⁶p²/ρv³. The density ρ is 3109 kg/m³, and the speed v of a compression along each axis, taken as √(C/ρ) with that axis's own constant, is 3213, 2756 and 3579 m/s. With the light's polarisation as rows and the sound's direction as columns, the figures in 10⁻¹⁵ s³/kg are:

```
11.63  39.11  12.05
21.50  29.34  14.50
19.01  28.89   5.05
```

That leaves out the coupling to shear waves along an axis of low symmetry.

The error bars are numerical, and rounded up. They leave out the functional's own error, which is usually the larger, and all effects of temperature.

### Ordering F1-28 (P1)

It stands for 11% of the polymorph at 300 K. Its modes are its own, so what follows isn't averaged with other orderings.

The modes are from r²SCAN+rVV10, and the response to a field from r²SCAN, in our DFT code.

A strain changes the refractive indices. The photoelastic tensor p is the slope of the inverse of ε∞ against the strain.

The relaxed cell was strained in each of the six ways, in both senses, with the atoms held at their fractional places. The stress in GPa, positive in tension, and the forces in eV/Å are from r²SCAN+rVV10 on a mesh of 3×3×2 k-points. ε∞ is from r²SCAN on a mesh of 2×2×2. Shears are engineering strains, and tensors are listed as xx, yy, zz, yz, xz and xy. Our DFT code returned:

```
strain xx +1%
stress 1.0844 0.2972 0.2920 0.0062 0.0285 0.0362
ε∞ 3.244180 3.128663 3.296699 -0.152317 0.139807 0.229646
Al1 -0.00383 0.01586 -0.05029
Al2 0.00496 -0.02892 0.05087
Al3 -0.01864 0.03060 -0.04743
Al4 -0.00448 -0.02575 0.04731
Al5 0.00577 0.02683 -0.05154
Al6 -0.00614 -0.03183 0.04799
Al7 -0.00510 0.03223 -0.05036
Al8 -0.00025 -0.03185 0.05219
Al9 0.01013 0.02849 -0.03302
Al10 0.01615 -0.02051 0.04529
Bi1 -0.02214 -0.01208 0.05625
Bi2 0.00865 0.05690 -0.06172
Bi3 0.03312 -0.04689 0.03058
Bi4 -0.01633 0.04370 -0.05081
Cl1 0.00333 0.02739 0.02261
Cl2 0.00880 -0.03120 -0.01338
Cl3 0.11420 -0.02797 0.02795
Cl4 -0.13330 0.02431 0.03276
Cl5 -0.11674 0.03710 -0.01186
Cl6 0.12028 -0.01433 -0.01643
Cl7 0.00393 0.00269 0.00149
Cl8 0.00239 -0.04128 -0.01551
Cl9 0.11495 -0.02634 0.00272
Cl10 -0.12093 0.00285 0.04400
Cl11 -0.11066 0.04293 -0.01075
Cl12 0.12339 -0.01398 -0.03112
Cl13 -0.00191 0.03504 -0.00005
Cl14 0.00021 -0.03190 0.00453
Cl15 0.10992 -0.04496 0.00422
Cl16 -0.10746 0.01499 0.04599
Cl17 -0.12154 0.03148 -0.00408
Cl18 0.11881 -0.00709 -0.04350
Cl19 -0.00458 0.02999 0.01683
Cl20 0.00253 -0.02731 -0.02109
Cl21 0.11009 -0.01730 0.00341
Cl22 -0.12173 -0.00134 0.02498
Cl23 -0.11081 0.02674 0.00561
Cl24 0.10348 -0.00747 -0.04677
Cl25 0.00734 0.03526 0.01494
Cl26 -0.00002 -0.00686 -0.00507
Cl27 0.11533 -0.03714 0.00993
Cl28 -0.11029 0.01574 0.03916
Cl29 -0.14308 0.03069 -0.00259
Cl30 0.13445 -0.01712 -0.03030
Cl31 -0.00226 0.04074 0.01875
Cl32 0.00094 -0.01311 -0.03484
Cl33 0.11793 -0.04450 0.01759
Cl34 -0.11225 0.01064 0.02173
Cl35 -0.11205 0.04830 -0.00956
Cl36 0.11905 -0.01793 -0.03714
Cl37 -0.00614 0.00881 0.02987
Cl38 -0.01100 -0.03043 -0.01953
Cl39 0.13997 -0.03703 -0.00390
Cl40 -0.12902 -0.00718 0.03322
Cl41 -0.13841 0.02262 -0.01943
Cl42 0.14102 -0.02133 -0.03071

strain xx -1%
stress -1.2130 -0.3127 -0.3065 -0.0074 -0.0305 -0.0413
ε∞ 3.245554 3.158236 3.325685 -0.152057 0.138044 0.226894
Al1 0.00473 -0.01327 0.05203
Al2 -0.00427 0.02899 -0.05467
Al3 0.02155 -0.03267 0.04864
Al4 0.00155 0.02571 -0.05057
Al5 -0.00714 -0.02614 0.05149
Al6 0.00633 0.03270 -0.04737
Al7 0.00341 -0.03361 0.05183
Al8 -0.00097 0.03302 -0.05332
Al9 -0.00967 -0.02758 0.03255
Al10 -0.01400 0.02069 -0.04070
Bi1 0.02402 0.01148 -0.06461
Bi2 -0.01138 -0.06343 0.06663
Bi3 -0.03750 0.05350 -0.03015
Bi4 0.01890 -0.05250 0.05954
Cl1 -0.00332 -0.02895 -0.02473
Cl2 -0.00894 0.03189 0.01334
Cl3 -0.12656 0.02630 -0.03006
Cl4 0.14868 -0.02624 -0.03210
Cl5 0.13192 -0.03791 0.01273
Cl6 -0.13492 0.01422 0.01579
Cl7 -0.00463 -0.00034 -0.00308
Cl8 -0.00324 0.04114 0.01566
Cl9 -0.13081 0.02620 -0.00234
Cl10 0.13618 -0.00325 -0.04214
Cl11 0.12553 -0.04218 0.00922
Cl12 -0.14092 0.01475 0.03219
Cl13 0.00282 -0.03662 -0.00054
Cl14 0.00044 0.03148 -0.00547
Cl15 -0.12332 0.04489 -0.00413
Cl16 0.12209 -0.01652 -0.04667
Cl17 0.13644 -0.03123 0.00523
Cl18 -0.13341 0.00772 0.04439
Cl19 0.00571 -0.03045 -0.01682
Cl20 -0.00374 0.02848 0.02151
Cl21 -0.12419 0.01692 -0.00311
Cl22 0.13599 0.00280 -0.02706
Cl23 0.12558 -0.02661 -0.00619
Cl24 -0.11753 0.00755 0.04669
Cl25 -0.00704 -0.03630 -0.01580
Cl26 -0.00123 0.00840 0.00431
Cl27 -0.13030 0.03708 -0.00987
Cl28 0.12642 -0.01597 -0.03857
Cl29 0.16199 -0.02890 0.00179
Cl30 -0.14964 0.02039 0.02784
Cl31 0.00121 -0.04245 -0.01978
Cl32 -0.00172 0.01256 0.03676
Cl33 -0.13230 0.04499 -0.01658
Cl34 0.12649 -0.01142 -0.02367
Cl35 0.12752 -0.04817 0.00897
Cl36 -0.13347 0.01887 0.03645
Cl37 0.00604 -0.00912 -0.02992
Cl38 0.01127 0.03102 0.02097
Cl39 -0.16007 0.03719 0.00683
Cl40 0.14667 0.00928 -0.03270
Cl41 0.15557 -0.02074 0.01927
Cl42 -0.15884 0.02236 0.03007

strain yy +1%
stress 0.2985 1.0313 0.3246 -0.0711 -0.0088 0.0298
ε∞ 3.229465 3.140856 3.297224 -0.154587 0.139310 0.230647
Al1 0.03761 0.03453 0.02136
Al2 -0.03170 -0.01061 -0.03783
Al3 0.03902 0.00620 0.02155
Al4 -0.03753 -0.00848 -0.02279
Al5 0.02510 0.00871 0.03946
Al6 -0.03094 -0.01516 -0.02053
Al7 0.03556 0.01481 0.02965
Al8 -0.03873 -0.01238 -0.03169
Al9 0.03015 0.02167 0.01373
Al10 -0.03090 -0.01862 -0.02214
Bi1 -0.06428 -0.00760 -0.02121
Bi2 0.05468 0.02610 0.05595
Bi3 -0.01784 -0.03380 -0.06871
Bi4 0.03379 0.04278 0.02797
Cl1 -0.00371 0.13582 0.03347
Cl2 0.00544 -0.14230 -0.03716
Cl3 0.02489 -0.12039 0.02180
Cl4 -0.00015 0.03194 0.03330
Cl5 -0.04086 0.11064 -0.01664
Cl6 0.03113 -0.00543 -0.01304
Cl7 0.00139 0.14199 0.00452
Cl8 -0.00125 -0.14649 -0.02719
Cl9 0.02534 -0.13194 0.01349
Cl10 -0.02504 0.01449 0.02131
Cl11 -0.04367 0.11143 -0.01187
Cl12 0.02807 0.00156 -0.01215
Cl13 -0.00850 0.12204 0.01425
Cl14 0.00231 -0.13169 -0.01146
Cl15 0.04721 -0.10842 0.01032
Cl16 -0.02640 0.02614 0.02393
Cl17 -0.02644 0.12612 -0.03346
Cl18 0.03021 -0.01862 -0.02060
Cl19 -0.00196 0.14012 0.03739
Cl20 0.00346 -0.13842 -0.03551
Cl21 0.03227 -0.14171 0.03004
Cl22 -0.03341 -0.00709 0.00795
Cl23 -0.03696 0.13087 -0.00568
Cl24 0.02427 -0.01583 -0.02941
Cl25 0.00337 0.14087 0.03439
Cl26 0.01783 -0.14020 -0.00156
Cl27 0.04433 -0.11049 0.01994
Cl28 -0.02563 0.02254 0.02731
Cl29 -0.01896 0.10757 -0.00689
Cl30 0.00279 -0.02864 -0.03080
Cl31 0.00025 0.14056 0.02610
Cl32 -0.01323 -0.15350 0.00310
Cl33 0.04268 -0.10562 0.01396
Cl34 -0.03181 0.00777 0.01518
Cl35 -0.03862 0.10777 -0.01498
Cl36 0.02239 -0.02327 -0.02790
Cl37 -0.01325 0.14743 0.00282
Cl38 -0.00160 -0.14140 -0.03101
Cl39 0.01732 -0.11015 0.00436
Cl40 0.00177 0.02542 0.03301
Cl41 -0.02456 0.11049 -0.01548
Cl42 0.00329 -0.03015 -0.03394

strain yy -1%
stress -0.3114 -1.1421 -0.3454 0.0897 0.0094 -0.0343
ε∞ 3.260435 3.146048 3.325062 -0.149695 0.138531 0.225885
Al1 -0.03753 -0.03584 -0.02065
Al2 0.03268 0.01212 0.03766
Al3 -0.03923 -0.00684 -0.02134
Al4 0.03581 0.00740 0.02047
Al5 -0.02624 -0.00960 -0.04247
Al6 0.03129 0.01512 0.02205
Al7 -0.03836 -0.01664 -0.03032
Al8 0.03893 0.01354 0.03269
Al9 -0.03024 -0.02091 -0.01325
Al10 0.03450 0.02057 0.02732
Bi1 0.06829 0.00784 0.01635
Bi2 -0.05924 -0.03298 -0.05715
Bi3 0.01784 0.04075 0.07345
Bi4 -0.03434 -0.05098 -0.02113
Cl1 0.00395 -0.14944 -0.03327
Cl2 -0.00537 0.15569 0.03496
Cl3 -0.02282 0.13459 -0.02477
Cl4 -0.00250 -0.03366 -0.03437
Cl5 0.04051 -0.12443 0.01988
Cl6 -0.03131 0.00486 0.01207
Cl7 -0.00173 -0.15399 -0.00156
Cl8 -0.00004 0.15756 0.02419
Cl9 -0.02454 0.14776 -0.01593
Cl10 0.02604 -0.01540 -0.02085
Cl11 0.04430 -0.12373 0.01400
Cl12 -0.03016 -0.00204 0.01313
Cl13 0.00919 -0.13537 -0.01278
Cl14 -0.00196 0.14409 0.00770
Cl15 -0.04607 0.12148 -0.01276
Cl16 0.02720 -0.02817 -0.02488
Cl17 0.02385 -0.13923 0.03884
Cl18 -0.03074 0.01944 0.02283
Cl19 0.00340 -0.15304 -0.03474
Cl20 -0.00497 0.15251 0.03346
Cl21 -0.03141 0.15909 -0.03429
Cl22 0.03300 0.00844 -0.01074
Cl23 0.03590 -0.14736 0.00659
Cl24 -0.02456 0.01706 0.02988
Cl25 -0.00300 -0.15408 -0.03266
Cl26 -0.02067 0.15551 -0.00372
Cl27 -0.04419 0.12359 -0.02283
Cl28 0.02769 -0.02321 -0.02774
Cl29 0.01871 -0.12026 0.00824
Cl30 -0.00126 0.03194 0.03115
Cl31 -0.00076 -0.15289 -0.02402
Cl32 0.01412 0.16638 -0.00747
Cl33 -0.04222 0.11838 -0.01633
Cl34 0.03240 -0.00811 -0.01730
Cl35 0.03897 -0.12071 0.01743
Cl36 -0.02230 0.02438 0.02802
Cl37 0.01392 -0.16016 0.00312
Cl38 0.00133 0.15379 0.02973
Cl39 -0.01775 0.12392 -0.00505
Cl40 -0.00063 -0.02670 -0.03395
Cl41 0.02503 -0.12357 0.01788
Cl42 -0.00268 0.03149 0.03518

strain zz +1%
stress 0.2925 0.3247 1.0773 0.0280 0.0281 0.0067
ε∞ 3.231420 3.129835 3.310831 -0.151783 0.139538 0.227759
Al1 -0.03518 -0.04117 0.01977
Al2 0.03903 0.03702 -0.01482
Al3 -0.02309 -0.04578 0.02079
Al4 0.03864 0.03025 -0.02209
Al5 -0.03957 -0.03175 0.01796
Al6 0.02616 0.04308 -0.03192
Al7 -0.03971 -0.04454 0.02016
Al8 0.03440 0.04663 -0.01192
Al9 -0.02716 -0.03803 0.01651
Al10 0.02185 0.03999 -0.02081
Bi1 0.03850 0.06831 -0.03651
Bi2 -0.04300 -0.04567 0.02586
Bi3 0.07458 0.05099 -0.05738
Bi4 -0.06162 -0.05250 0.03517
Cl1 0.00325 0.05475 0.08494
Cl2 0.00913 -0.05059 -0.08082
Cl3 0.00876 -0.03021 0.03178
Cl4 -0.02084 0.01784 0.10112
Cl5 -0.02268 0.03461 -0.02661
Cl6 0.02780 -0.04367 -0.12650
Cl7 0.00507 0.05892 0.11754
Cl8 0.00311 -0.04661 -0.07669
Cl9 0.03282 -0.00286 -0.00229
Cl10 -0.04400 0.01897 0.10063
Cl11 -0.02602 0.02406 -0.01111
Cl12 0.02197 -0.03451 -0.09977
Cl13 -0.02077 0.05817 0.11074
Cl14 0.00714 -0.06150 -0.10595
Cl15 0.02294 -0.02697 0.01293
Cl16 -0.03831 0.02691 0.10254
Cl17 -0.02894 0.00387 -0.00393
Cl18 0.04160 -0.02183 -0.09992
Cl19 -0.00439 0.05237 0.07797
Cl20 0.00117 -0.05562 -0.08554
Cl21 0.03689 -0.00355 -0.00360
Cl22 -0.02987 0.02370 0.12656
Cl23 -0.02498 0.00347 0.01039
Cl24 0.04190 -0.02107 -0.11078
Cl25 -0.00338 0.04648 0.08222
Cl26 0.01682 -0.05658 -0.11865
Cl27 0.02322 -0.03525 0.02935
Cl28 -0.04161 0.01547 0.11209
Cl29 -0.00051 0.03492 -0.02007
Cl30 0.02365 -0.02249 -0.11095
Cl31 -0.00240 0.05199 0.07514
Cl32 -0.00574 -0.04376 -0.10323
Cl33 0.02598 -0.01936 0.01445
Cl34 -0.02717 0.03734 0.11864
Cl35 -0.02676 0.01910 -0.01249
Cl36 0.04419 -0.01180 -0.10701
Cl37 -0.00919 0.04876 0.10387
Cl38 -0.00537 -0.05171 -0.07135
Cl39 -0.00464 -0.03635 0.01919
Cl40 -0.02396 0.01065 0.12377
Cl41 -0.00674 0.03248 -0.03057
Cl42 0.01705 -0.01541 -0.10878

strain zz -1%
stress -0.3060 -0.3453 -1.1919 -0.0456 -0.0307 -0.0095
ε∞ 3.258441 3.157102 3.311604 -0.152743 0.138306 0.228796
Al1 0.03684 0.04470 -0.02046
Al2 -0.03860 -0.03786 0.01368
Al3 0.02455 0.04690 -0.02233
Al4 -0.04314 -0.03111 0.02050
Al5 0.04007 0.03273 -0.02030
Al6 -0.02710 -0.04511 0.03662
Al7 0.03882 0.04547 -0.02204
Al8 -0.03681 -0.04797 0.01311
Al9 0.02855 0.04024 -0.01672
Al10 -0.01810 -0.04080 0.02647
Bi1 -0.04072 -0.07027 0.03480
Bi2 0.04413 0.04367 -0.02576
Bi3 -0.08088 -0.04948 0.06331
Bi4 0.06649 0.04905 -0.03102
Cl1 -0.00287 -0.05805 -0.09940
Cl2 -0.00987 0.05247 0.09324
Cl3 -0.00741 0.03121 -0.03354
Cl4 0.01755 -0.02059 -0.11260
Cl5 0.02304 -0.03655 0.02880
Cl6 -0.02595 0.04969 0.13850
Cl7 -0.00573 -0.06069 -0.13412
Cl8 -0.00374 0.04774 0.08767
Cl9 -0.03509 0.00279 0.00292
Cl10 0.04486 -0.02117 -0.11267
Cl11 0.02736 -0.02424 0.01138
Cl12 -0.02103 0.03950 0.11136
Cl13 0.02471 -0.06213 -0.12701
Cl14 -0.00728 0.06406 0.12081
Cl15 -0.02256 0.02784 -0.01418
Cl16 0.03797 -0.03177 -0.11444
Cl17 0.02937 -0.00277 0.00477
Cl18 -0.04182 0.02423 0.11469
Cl19 0.00581 -0.05450 -0.08979
Cl20 -0.00273 0.05879 0.09844
Cl21 -0.03772 0.00381 0.00425
Cl22 0.02698 -0.02669 -0.14367
Cl23 0.02599 -0.00367 -0.01163
Cl24 -0.04138 0.02461 0.12237
Cl25 0.00443 -0.04824 -0.09489
Cl26 -0.01975 0.06204 0.13272
Cl27 -0.02394 0.03629 -0.03088
Cl28 0.04322 -0.01794 -0.12496
Cl29 0.00113 -0.03576 0.02082
Cl30 -0.02163 0.02703 0.12324
Cl31 0.00110 -0.05523 -0.08699
Cl32 0.00468 0.04488 0.11715
Cl33 -0.02623 0.02051 -0.01474
Cl34 0.02516 -0.04292 -0.13371
Cl35 0.02858 -0.01938 0.01291
Cl36 -0.04389 0.01450 0.11925
Cl37 0.00926 -0.05137 -0.11620
Cl38 0.00552 0.05331 0.08357
Cl39 0.00325 0.03808 -0.01910
Cl40 0.02491 -0.01347 -0.13720
Cl41 0.00751 -0.03403 0.03170
Cl42 -0.01586 0.01758 0.12128

strain yz +2%
stress 0.0147 -0.1807 0.0511 0.6108 0.0145 -0.0215
ε∞ 3.241294 3.138334 3.311780 -0.143924 0.141566 0.231154
Al1 -0.01458 -0.02204 -0.05823
Al2 0.01135 -0.00885 0.04873
Al3 -0.04526 -0.01135 -0.03429
Al4 0.04832 0.01621 0.04648
Al5 -0.03305 0.00057 -0.04772
Al6 0.04559 0.01351 0.03959
Al7 -0.03946 -0.00323 -0.04464
Al8 0.04408 0.00202 0.04835
Al9 -0.04910 -0.01718 -0.05381
Al10 0.02293 0.01345 0.05312
Bi1 0.05460 0.01424 0.05962
Bi2 -0.04895 0.02959 -0.05408
Bi3 0.04864 -0.03510 0.07661
Bi4 -0.06291 -0.01004 -0.06167
Cl1 0.00412 0.05643 0.10037
Cl2 0.00592 -0.05524 -0.08935
Cl3 -0.02453 0.05255 -0.07161
Cl4 -0.01866 0.06378 0.02336
Cl5 0.01030 -0.03882 0.06968
Cl6 0.01218 -0.02711 -0.06856
Cl7 0.00357 -0.02094 0.10220
Cl8 0.00467 -0.04308 -0.08472
Cl9 0.01694 0.05212 0.00001
Cl10 -0.00507 0.04681 0.03576
Cl11 0.00948 -0.03445 0.04908
Cl12 0.00205 -0.01019 -0.07244
Cl13 -0.00327 0.01958 0.11584
Cl14 -0.00003 -0.01099 -0.11145
Cl15 -0.00950 0.02442 -0.05636
Cl16 -0.01648 0.05023 0.05386
Cl17 -0.00145 -0.05723 0.00478
Cl18 0.00722 -0.04544 -0.03486
Cl19 0.00052 0.06156 0.08892
Cl20 -0.00271 -0.06132 -0.10036
Cl21 0.00043 0.06509 -0.00908
Cl22 0.00784 0.00594 0.04726
Cl23 -0.00722 -0.03928 -0.00820
Cl24 0.00721 -0.05996 -0.04007
Cl25 -0.00107 0.05853 0.08257
Cl26 -0.00250 0.02516 -0.09424
Cl27 -0.00880 0.04489 -0.06851
Cl28 -0.01516 0.05704 0.02202
Cl29 0.01722 -0.02289 0.06762
Cl30 0.00719 -0.07009 -0.03556
Cl31 -0.00631 0.03889 0.09994
Cl32 0.00261 -0.02252 -0.05489
Cl33 -0.00735 0.04013 -0.04360
Cl34 -0.00201 0.02695 0.08028
Cl35 0.00508 -0.03873 0.04294
Cl36 0.00899 -0.05384 -0.02901
Cl37 0.00109 0.01328 0.06059
Cl38 -0.00402 -0.04991 -0.09283
Cl39 -0.00591 0.02637 -0.06835
Cl40 -0.00403 0.06713 0.02056
Cl41 0.01415 -0.04800 0.06738
Cl42 0.01513 -0.06868 -0.01905

strain yz -2%
stress -0.0125 0.1391 -0.0943 -0.6081 -0.0150 0.0187
ε∞ 3.248912 3.148998 3.311250 -0.160434 0.136341 0.225475
Al1 0.01582 0.02712 0.05890
Al2 -0.01074 0.00498 -0.04823
Al3 0.04627 0.01260 0.03671
Al4 -0.05096 -0.01639 -0.04721
Al5 0.03218 0.00329 0.04394
Al6 -0.04587 -0.01594 -0.03955
Al7 0.03765 0.00569 0.04501
Al8 -0.04554 -0.00452 -0.04822
Al9 0.05051 0.01749 0.05246
Al10 -0.01917 -0.01517 -0.04720
Bi1 -0.05534 -0.01678 -0.06651
Bi2 0.04702 -0.02790 0.05083
Bi3 -0.04998 0.03131 -0.07437
Bi4 0.06361 0.00649 0.06797
Cl1 -0.00343 -0.06403 -0.10327
Cl2 -0.00676 0.06168 0.09162
Cl3 0.02653 -0.04700 0.06978
Cl4 0.01526 -0.06636 -0.03131
Cl5 -0.01143 0.03227 -0.06727
Cl6 -0.00938 0.02838 0.07517
Cl7 -0.00344 0.02020 -0.10768
Cl8 -0.00567 0.04993 0.08688
Cl9 -0.01656 -0.05155 0.00206
Cl10 0.00499 -0.04855 -0.03939
Cl11 -0.00961 0.02946 -0.04731
Cl12 -0.00348 0.01002 0.07486
Cl13 0.00454 -0.02325 -0.11643
Cl14 -0.00017 0.01425 0.10954
Cl15 0.01158 -0.02031 0.05398
Cl16 0.01477 -0.05374 -0.06086
Cl17 -0.00086 0.05618 -0.00409
Cl18 -0.00628 0.04718 0.04150
Cl19 0.00085 -0.06852 -0.09093
Cl20 0.00128 0.06816 0.10182
Cl21 0.00005 -0.06228 0.00992
Cl22 -0.00909 -0.00483 -0.04885
Cl23 0.00680 0.04084 0.00760
Cl24 -0.00639 0.06213 0.04524
Cl25 0.00232 -0.06503 -0.08517
Cl26 0.00041 -0.02004 0.09594
Cl27 0.00981 -0.03934 0.06640
Cl28 0.01578 -0.05812 -0.02879
Cl29 -0.01701 0.01865 -0.06586
Cl30 -0.00524 0.07347 0.04157
Cl31 0.00504 -0.04749 -0.10283
Cl32 -0.00361 0.02708 0.06024
Cl33 0.00898 -0.03348 0.04183
Cl34 0.00074 -0.02765 -0.08642
Cl35 -0.00577 0.03555 -0.04211
Cl36 -0.00723 0.05504 0.03573
Cl37 -0.00048 -0.02026 -0.06472
Cl38 0.00368 0.05728 0.09470
Cl39 0.00539 -0.02139 0.06781
Cl40 0.00476 -0.06816 -0.02755
Cl41 -0.01350 0.04084 -0.06544
Cl42 -0.01367 0.07047 0.02754

strain xz +2%
stress 0.0468 -0.0159 0.0503 0.0080 0.5335 0.0038
ε∞ 3.248003 3.147801 3.312543 -0.150993 0.146174 0.225273
Al1 -0.02919 0.00154 -0.01988
Al2 0.04291 0.02557 0.01600
Al3 -0.04464 -0.01109 -0.01176
Al4 0.02995 0.01304 0.03094
Al5 -0.04142 -0.02204 -0.03953
Al6 0.04340 0.01944 0.01994
Al7 -0.03555 -0.02393 -0.01452
Al8 0.03723 0.00431 0.03148
Al9 -0.03579 0.00009 -0.03860
Al10 0.03901 0.01593 0.02809
Bi1 0.05079 0.01441 0.01426
Bi2 -0.04748 -0.01566 -0.03226
Bi3 0.00287 0.00844 0.06765
Bi4 -0.02932 -0.01932 -0.04650
Cl1 0.04127 0.00359 -0.00717
Cl2 -0.02972 0.01068 0.01559
Cl3 0.04756 -0.01415 -0.00278
Cl4 0.04166 -0.00941 -0.03424
Cl5 -0.01911 0.00804 -0.04642
Cl6 -0.01680 -0.00343 0.05816
Cl7 -0.00188 0.00598 0.02592
Cl8 -0.03662 0.00627 -0.00045
Cl9 -0.00096 -0.00358 0.07275
Cl10 0.07576 -0.00546 -0.07455
Cl11 -0.01928 0.00126 -0.05130
Cl12 -0.01248 0.00298 0.06588
Cl13 0.00489 -0.00978 0.00299
Cl14 0.01552 0.00443 0.00136
Cl15 0.00818 -0.00399 0.04716
Cl16 0.07762 -0.00937 -0.07396
Cl17 -0.00110 0.01286 -0.06503
Cl18 -0.07803 0.00550 0.08015
Cl19 0.03822 -0.00908 -0.00096
Cl20 -0.04404 0.00206 -0.00510
Cl21 0.00361 -0.00060 0.06943
Cl22 0.02619 0.00778 -0.06261
Cl23 0.00441 -0.00153 -0.06283
Cl24 -0.08673 0.00340 0.07144
Cl25 0.03693 0.00170 -0.01008
Cl26 -0.00565 0.00537 -0.00471
Cl27 0.02414 -0.00718 0.05397
Cl28 0.07362 -0.00771 -0.08099
Cl29 -0.01939 0.00124 0.00638
Cl30 -0.05655 0.00132 0.02069
Cl31 0.03646 -0.00398 -0.00899
Cl32 -0.06853 -0.01020 -0.00033
Cl33 0.03033 -0.00315 0.05208
Cl34 0.01394 -0.00610 -0.06966
Cl35 -0.01143 0.01147 -0.05998
Cl36 -0.06892 0.00905 0.07403
Cl37 0.06799 0.00696 -0.00585
Cl38 -0.03810 -0.01230 0.00044
Cl39 0.00016 -0.00445 -0.00430
Cl40 0.07358 -0.00657 -0.01027
Cl41 -0.04809 -0.00007 -0.00421
Cl42 -0.06142 0.00937 0.02305

strain xz -2%
stress -0.0711 0.0206 -0.0672 -0.0215 -0.5355 -0.0070
ε∞ 3.242393 3.139542 3.310334 -0.153438 0.131612 0.231292
Al1 0.03129 0.00103 0.02111
Al2 -0.04371 -0.02659 -0.01817
Al3 0.04651 0.01065 0.01256
Al4 -0.03423 -0.01330 -0.03443
Al5 0.04268 0.02266 0.03802
Al6 -0.04464 -0.02014 -0.01916
Al7 0.03458 0.02401 0.01518
Al8 -0.03907 -0.00509 -0.03172
Al9 0.03733 0.00163 0.03954
Al10 -0.03731 -0.01585 -0.02404
Bi1 -0.05227 -0.01389 -0.02185
Bi2 0.04915 0.01369 0.03653
Bi3 -0.00500 -0.00678 -0.06889
Bi4 0.03269 0.01439 0.05641
Cl1 -0.04143 -0.00362 0.00176
Cl2 0.02941 -0.01155 -0.01188
Cl3 -0.04359 0.01315 0.00567
Cl4 -0.04389 0.00751 0.03227
Cl5 0.02217 -0.00703 0.04562
Cl6 0.01284 0.00308 -0.06006
Cl7 0.00105 -0.00246 -0.02559
Cl8 0.03614 -0.00642 0.00438
Cl9 -0.00543 0.00286 -0.07388
Cl10 -0.07248 0.00336 0.07304
Cl11 0.02338 0.00224 0.04927
Cl12 0.00772 -0.00259 -0.06632
Cl13 -0.00484 0.01097 -0.00673
Cl14 -0.01557 -0.00733 -0.00307
Cl15 -0.01044 0.00140 -0.04622
Cl16 -0.07470 0.00662 0.07193
Cl17 0.00481 -0.01198 0.06712
Cl18 0.07597 -0.00356 -0.07691
Cl19 -0.03806 0.00910 -0.00254
Cl20 0.04402 -0.00239 0.00916
Cl21 -0.00760 0.00001 -0.06937
Cl22 -0.02417 -0.00689 0.06159
Cl23 0.00005 0.00257 0.06261
Cl24 0.08384 -0.00125 -0.06990
Cl25 -0.03578 -0.00119 0.00613
Cl26 0.00525 -0.00478 0.00330
Cl27 -0.02844 0.00575 -0.05285
Cl28 -0.06942 0.00628 0.08114
Cl29 0.01810 0.00161 -0.00789
Cl30 0.05883 0.00198 -0.01827
Cl31 -0.03769 0.00279 0.00446
Cl32 0.06851 0.01071 0.00463
Cl33 -0.03281 0.00114 -0.05038
Cl34 -0.01045 0.00545 0.06980
Cl35 0.01690 -0.00888 0.05876
Cl36 0.06620 -0.00711 -0.07351
Cl37 -0.06898 -0.00791 0.00273
Cl38 0.03817 0.01166 0.00404
Cl39 -0.00097 0.00221 0.00580
Cl40 -0.07362 0.00488 0.00794
Cl41 0.04599 0.00092 0.00250
Cl42 0.06302 -0.00775 -0.02135

strain xy +2%
stress 0.0650 0.0555 0.0185 -0.0140 0.0053 0.5389
ε∞ 3.250328 3.150617 3.314824 -0.149172 0.136194 0.233299
Al1 0.00904 0.02894 -0.01413
Al2 -0.02049 -0.02252 0.00890
Al3 0.02853 0.03110 0.00256
Al4 -0.03474 -0.02543 0.02540
Al5 0.02798 0.00878 -0.00771
Al6 -0.03066 -0.03316 0.00146
Al7 0.02172 0.02173 -0.01021
Al8 -0.01038 -0.02185 0.00952
Al9 0.01937 0.03379 -0.01565
Al10 -0.01150 -0.03668 0.00205
Bi1 0.00104 -0.05621 0.02857
Bi2 0.03442 0.03944 -0.02048
Bi3 -0.04085 0.00109 -0.00302
Bi4 0.05640 0.02604 -0.03234
Cl1 0.06107 -0.00212 0.00348
Cl2 -0.06855 0.00728 0.00633
Cl3 -0.05884 0.01528 -0.00995
Cl4 0.02020 -0.00313 -0.01305
Cl5 0.07590 -0.07260 0.00856
Cl6 -0.01416 0.05644 -0.00265
Cl7 -0.00996 0.01457 0.00904
Cl8 -0.08151 -0.00581 0.00964
Cl9 -0.02631 0.06129 0.00488
Cl10 0.00447 -0.05120 -0.00776
Cl11 0.07748 -0.07710 0.00422
Cl12 -0.01537 0.06480 -0.00880
Cl13 0.07127 -0.01459 0.00642
Cl14 -0.05935 -0.00459 -0.00037
Cl15 -0.08470 0.08059 -0.00630
Cl16 0.02532 -0.05508 -0.00698
Cl17 0.01916 -0.05966 -0.00082
Cl18 -0.01449 0.06041 0.00810
Cl19 0.06183 0.00062 -0.00768
Cl20 -0.05905 0.00881 -0.00158
Cl21 -0.02017 0.05331 0.00409
Cl22 -0.00450 -0.06508 0.01667
Cl23 0.03539 -0.04763 0.00308
Cl24 -0.02075 0.04684 0.00150
Cl25 0.06722 -0.00106 0.00398
Cl26 -0.01982 -0.00155 0.00295
Cl27 -0.06599 0.08252 -0.01046
Cl28 0.03301 -0.05398 -0.01040
Cl29 0.07145 -0.01565 0.00485
Cl30 -0.00797 -0.00323 0.01460
Cl31 0.07975 0.00536 -0.00634
Cl32 -0.02239 -0.02624 0.00224
Cl33 -0.07550 0.07932 -0.00786
Cl34 0.01004 -0.06358 0.00356
Cl35 0.07836 -0.07036 0.00722
Cl36 -0.03064 0.04791 0.00453
Cl37 0.01053 -0.00860 -0.00819
Cl38 -0.06362 -0.00008 -0.00959
Cl39 -0.04771 0.02682 -0.01066
Cl40 -0.00674 0.01090 -0.00014
Cl41 0.04493 -0.01938 0.00844
Cl42 -0.01923 0.00417 0.01628

strain xy -2%
stress -0.0898 -0.0724 -0.0138 0.0262 -0.0048 -0.5431
ε∞ 3.240390 3.137015 3.307974 -0.155369 0.141609 0.223342
Al1 -0.00874 -0.02832 0.01488
Al2 0.02277 0.02386 -0.01090
Al3 -0.02807 -0.03199 -0.00167
Al4 0.03257 0.02644 -0.02788
Al5 -0.03034 -0.00906 0.00683
Al6 0.03068 0.03301 -0.00089
Al7 -0.02475 -0.02334 0.01099
Al8 0.00991 0.02282 -0.01002
Al9 -0.01954 -0.03375 0.01672
Al10 0.01608 0.03847 0.00213
Bi1 -0.00050 0.05947 -0.03529
Bi2 -0.03903 -0.04496 0.02335
Bi3 0.04384 0.00379 0.00185
Bi4 -0.05832 -0.03373 0.04069
Cl1 -0.06077 -0.00005 -0.00167
Cl2 0.07003 -0.00509 -0.00959
Cl3 0.06122 -0.01189 0.00890
Cl4 -0.02355 0.00417 0.01397
Cl5 -0.07357 0.07090 -0.00668
Cl6 0.01033 -0.05700 0.00198
Cl7 0.00980 -0.00935 -0.01094
Cl8 0.08160 0.00639 -0.01346
Cl9 0.02305 -0.06128 -0.00402
Cl10 -0.00172 0.05380 0.01127
Cl11 -0.07420 0.07579 -0.00287
Cl12 0.00890 -0.06477 0.01101
Cl13 -0.07166 0.01052 -0.00533
Cl14 0.06168 0.00594 -0.00259
Cl15 0.08284 -0.07812 0.00519
Cl16 -0.02095 0.05615 0.00687
Cl17 -0.01564 0.06083 0.00119
Cl18 0.01110 -0.06334 -0.00851
Cl19 -0.06148 -0.00198 0.01171
Cl20 0.05817 -0.00638 -0.00184
Cl21 0.01730 -0.05503 -0.00419
Cl22 0.00735 0.06748 -0.01855
Cl23 -0.03109 0.04728 -0.00298
Cl24 0.01761 -0.04871 -0.00326
Cl25 -0.06739 -0.00066 -0.00117
Cl26 0.01950 0.00216 -0.00483
Cl27 0.06306 -0.08164 0.00926
Cl28 -0.02801 0.05503 0.01198
Cl29 -0.07277 0.01317 -0.00485
Cl30 0.01284 0.00211 -0.01578
Cl31 -0.08139 -0.00754 0.00930
Cl32 0.01975 0.02305 -0.00230
Cl33 0.07314 -0.07585 0.00610
Cl34 -0.00574 0.06336 -0.00657
Cl35 -0.07514 0.06783 -0.00626
Cl36 0.02786 -0.04829 -0.00668
Cl37 -0.01129 0.01187 0.00932
Cl38 0.06309 0.00073 0.00717
Cl39 0.04810 -0.02348 0.01092
Cl40 0.00574 -0.01125 0.00168
Cl41 -0.04542 0.01513 -0.00682
Cl42 0.02113 -0.00474 -0.01685
```

For the strain xx, ε∞ xx has the slope (3.244180 − 3.245554)/0.02 = -0.0687. The slope of the inverse is −ε∞⁻¹ (slope) ε∞⁻¹. Here and for the indices, ε∞ is the unstrained one of the permittivity's run, from a mesh of 2×2×2, whose xx, yy, zz, yz, xz and xy are 3.2541, 3.1496, 3.3147, -0.1521, 0.1396, 0.2328. With the light's pairs xx, yy, zz, yz, xz and xy as rows and the strains as columns, and averaged over the symmetry, p with the atoms held is:

```
 0.010   0.153   0.130   0.021  -0.013  -0.022
 0.154   0.034   0.139   0.025  -0.024  -0.033
 0.134   0.131   0.004  -0.004  -0.003  -0.018
 0.017   0.034   0.003  -0.037  -0.005  -0.017
-0.016  -0.020  -0.012  -0.011  -0.032   0.015
-0.026  -0.039  -0.015  -0.016   0.016  -0.019
```

The strain's forces shift the atoms by the inverse of the force constants times those forces, and the Raman tensors turn the shifts into a further change of ε∞, 4π/V times their product. That adds:

```
 0.167   0.107   0.086   0.020  -0.016  -0.029
 0.111   0.213   0.118   0.008  -0.014  -0.037
 0.099   0.097   0.141   0.039  -0.013  -0.007
 0.011   0.025   0.057   0.009  -0.020  -0.020
-0.031  -0.007  -0.026  -0.025  -0.004   0.019
-0.049  -0.056  -0.003  -0.018   0.018   0.010
```

So the whole tensor is:

```
 0.178   0.259   0.216   0.041  -0.029  -0.051
 0.265   0.246   0.257   0.033  -0.038  -0.070
 0.233   0.228   0.146   0.035  -0.015  -0.026
 0.028   0.059   0.060  -0.028  -0.025  -0.037
-0.047  -0.027  -0.037  -0.035  -0.037   0.034
-0.075  -0.094  -0.018  -0.034   0.034  -0.008
```

The strain yy was repeated from a mesh of 3×3×2, which returned these values of ε∞ for its two senses:

```
3.235855 3.144992 3.297632 -0.154417 0.139532 0.233684
3.267314 3.150559 3.325495 -0.149499 0.138740 0.229163
```

Its largest entry is p₂₁ = 0.265. The tests of the frequencies move the ions' part by up to 0.0001, and the Raman tensors' error by up to 0.0026. That repeat moves its column by up to 0.0022. In quadrature, and rounded up, that is ±0.004. The cutoff and the size of the strains weren't tested.

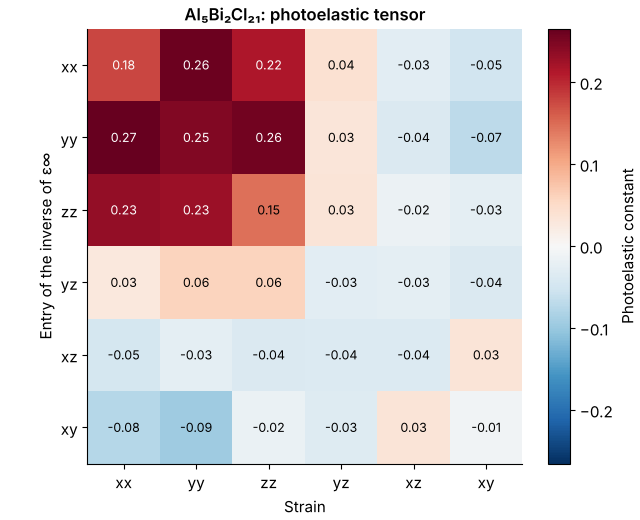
The photoelastic constants of ordering F1-28 (P1), with the atoms free: the change of each entry of the inverse of ε∞ for each strain.

The same stresses and forces give the elastic constants in GPa, with the atoms free:

```
31.8  16.3  17.8  -1.7   5.5   9.7
16.3  24.2  15.9  -4.4  -0.6   5.8
17.8  15.9  39.4  -9.2   7.6   5.8
-1.7  -4.4  -9.2  10.8  -0.4  -3.9
 5.5  -0.6   7.6  -0.4  11.2   2.0
 9.7   5.8   5.8  -3.9   2.0  12.7
```

Their inverse gives the strains for a pressure of 1 GPa as -2.0531, -2.6139, -1.6392, -1.7613, 1.4231, 2.7276%. Through p, ε∞ then changes by 0.16548, 0.18002 and 0.15489 along x, y and z, and over 2n that is 0.04587, 0.05072 and 0.04254 in the index for each GPa.

Sound bends light in proportion to n⁶p²/ρv³. The density ρ is 3105 kg/m³, and the speed v of a compression along each axis, taken as √(C/ρ) with that axis's own constant, is 3200, 2790 and 3563 m/s. With the light's polarisation as rows and the sound's direction as columns, the figures in 10⁻¹⁵ s³/kg are:

```
10.71  34.41  11.40
21.64  28.16  14.70
19.48  27.98   5.49
```

That leaves out the coupling to shear waves along an axis of low symmetry.

The error bars are numerical, and rounded up. They leave out the functional's own error, which is usually the larger, and all effects of temperature.


```
Our DFT code, r²SCAN+rVV10, the stress and forces of a strained cell: 56 atoms (P1 at rest), 3×3×2 k-points, 500 eV, 16 s (median of 12 runs) on one NVIDIA GB200 GPU
Our DFT code, r²SCAN, ε∞ of a strained cell: 56 atoms (P1 at rest), 2×2×2 k-points, 500 eV, 57 s (median of 12 runs) on one NVIDIA GB200 GPU
Our DFT code, r²SCAN, ε∞ of a strained cell, from a finer mesh: 56 atoms (P1 at rest), 3×3×2 k-points, 500 eV, 103 s (median of 2 runs) on one NVIDIA GB200 GPU
```

## Thermal expansion and heat capacity of polymorph F1

The phonons here are calculated in the learned interatomic potential that was used for the structure search.

A harmonic crystal doesn't expand. A real one does because its frequencies change with strain, so that straining it can lower the phonons' free energy at the cost of some elastic energy. Two routes are taken. The first expands to first order about the static structure, which gives every direction. The second finds the least of the free energy over several volumes, which also gives the bulk modulus against temperature, but it keeps the static shape of the cell at each volume. Neither includes the change of frequency that the phonons' own amplitudes bring.

Polymorph F1 is an ensemble of orderings. The values are for ordering F1-1 (P1, 56 atoms), ordering F1-3 (P1, 56 atoms) and ordering F1-28 (P1, 56 atoms), which stand for 50%, 39% and 11% of its weight at 300 K, each for itself and for any uncalculated orderings that are assigned to it. Its values are their averages with those weights, scaled to add up to one, at every temperature, and a spread is their weighted standard deviation. Each is a periodic ordering, so disorder within a crystal isn't included.

### Ordering F1-1

The ordering (P1, 56 atoms) was taken from DFT and relaxed again in the learned potential, since phonons need a structure at rest in the forces that are used. Its volume went from 24.700 to 24.461 Å³ per atom, a change of −1.0%, and the furthest that an atom moved within the cell was 0.045 Å. The conventional cell is then a = 10.098, b = 10.734 and c = 13.038 Å, with α = 87.6°, β = 89.6° and γ = 76.0°.

The force constants come from moving each of the 56 atoms of the primitive cell by ±0.02 Å along three axes, in a supercell of 1904 atoms whose shortest repeat is 36.0 Å. On a mesh of 8×8×6 wave vectors, which avoids Γ, the frequencies reach 13.96 THz and average 6.16 THz. The lowest is 0.04 THz, so none is imaginary.

The mesh's modes are spread as follows, per atom of the crystal. Each mode is divided among the elements by their shares of its kinetic energy.

| Frequency (THz) | All | Al | Cl | Bi |
| --- | --- | --- | --- | --- |
| 0.00 to 0.47 | 0.0076 | 0.0007 | 0.0042 | 0.0027 |
| 0.47 to 0.93 | 0.0811 | 0.0051 | 0.0384 | 0.0376 |
| 0.93 to 1.40 | 0.1123 | 0.0081 | 0.0586 | 0.0456 |
| 1.40 to 1.86 | 0.0983 | 0.0092 | 0.0649 | 0.0241 |
| 1.86 to 2.33 | 0.1044 | 0.0070 | 0.0765 | 0.0209 |
| 2.33 to 2.79 | 0.1035 | 0.0058 | 0.0772 | 0.0205 |
| 2.79 to 3.26 | 0.1709 | 0.0084 | 0.1472 | 0.0153 |
| 3.26 to 3.72 | 0.1613 | 0.0130 | 0.1381 | 0.0102 |
| 3.72 to 4.19 | 0.1579 | 0.0203 | 0.1311 | 0.0065 |
| 4.19 to 4.65 | 0.1213 | 0.0084 | 0.1093 | 0.0036 |
| 4.65 to 5.12 | 0.1137 | 0.0098 | 0.1004 | 0.0036 |
| 5.12 to 5.58 | 0.1390 | 0.0168 | 0.1199 | 0.0024 |
| 5.58 to 6.05 | 0.1469 | 0.0128 | 0.1321 | 0.0020 |
| 6.05 to 6.51 | 0.1746 | 0.0154 | 0.1554 | 0.0038 |
| 6.51 to 6.98 | 0.1279 | 0.0151 | 0.1100 | 0.0027 |
| 6.98 to 7.45 | 0.1419 | 0.0070 | 0.1315 | 0.0035 |
| 7.45 to 7.91 | 0.1629 | 0.0070 | 0.1529 | 0.0029 |
| 7.91 to 8.38 | 0.1168 | 0.0052 | 0.1101 | 0.0015 |
| 8.38 to 8.84 | 0.0434 | 0.0020 | 0.0408 | 0.0006 |
| 8.84 to 9.31 | 0.1786 | 0.0160 | 0.1624 | 0.0002 |
| 9.31 to 9.77 | 0.0536 | 0.0174 | 0.0358 | 0.0004 |
| 9.77 to 10.24 | 0.0810 | 0.0432 | 0.0368 | 0.0011 |
| 10.24 to 10.70 | 0.0778 | 0.0470 | 0.0299 | 0.0010 |
| 10.70 to 11.17 | 0.0451 | 0.0298 | 0.0148 | 0.0005 |
| 11.17 to 11.63 | 0.0395 | 0.0269 | 0.0122 | 0.0003 |
| 11.63 to 12.10 | 0.0607 | 0.0441 | 0.0163 | 0.0003 |
| 12.10 to 12.56 | 0.0778 | 0.0577 | 0.0199 | 0.0003 |
| 12.56 to 13.03 | 0.0531 | 0.0404 | 0.0125 | 0.0001 |
| 13.03 to 13.50 | 0.0309 | 0.0240 | 0.0069 | 0.0001 |
| 13.50 to 13.96 | 0.0161 | 0.0122 | 0.0039 | 0.0001 |

#### Heat capacity and entropy

With x = hν/kT, a mode adds k·x²eˣ/(eˣ − 1)² to the heat capacity, k[x/(eˣ − 1) − ln(1 − e⁻ˣ)] to the entropy, and hν/2 + kT ln(1 − e⁻ˣ) to the free energy. These are averaged over the mesh, and given per atom. The mean square frequency is 48.90 THz², which corresponds to a Debye temperature of (h/k)·√(5⟨ν²⟩/3) = 433 K.

| T (K) | Free energy (meV) | Energy (meV) | Entropy (k) | Cv (k) | Cv (J/(g K)) |
| --- | --- | --- | --- | --- | --- |
| 0 | 38.22 | 38.22 | 0.0000 | 0.0000 | 0.0000 |
| 30 | 38.03 | 38.59 | 0.2150 | 0.3720 | 0.0667 |
| 40 | 37.79 | 38.99 | 0.3475 | 0.5604 | 0.1006 |
| 50 | 37.43 | 39.56 | 0.4935 | 0.7552 | 0.1355 |
| 75 | 35.95 | 41.70 | 0.8898 | 1.2223 | 0.2193 |
| 100 | 33.59 | 44.77 | 1.2972 | 1.6139 | 0.2896 |
| 125 | 30.37 | 48.59 | 1.6914 | 1.9170 | 0.3440 |
| 150 | 26.32 | 52.97 | 2.0620 | 2.1444 | 0.3848 |
| 200 | 15.97 | 62.91 | 2.7237 | 2.4418 | 0.4382 |
| 250 | 2.99 | 73.84 | 3.2888 | 2.6140 | 0.4691 |
| 300 | −12.26 | 85.34 | 3.7754 | 2.7196 | 0.4880 |
| 350 | −29.46 | 97.22 | 4.2002 | 2.7881 | 0.5003 |
| 400 | −48.38 | 109.34 | 4.5757 | 2.8347 | 0.5087 |
| 450 | −68.83 | 121.63 | 4.9116 | 2.8676 | 0.5146 |
| 500 | −90.66 | 134.04 | 5.2150 | 2.8917 | 0.5189 |
| 600 | −137.95 | 159.11 | 5.7453 | 2.9238 | 0.5247 |
| 700 | −189.46 | 184.39 | 6.1976 | 2.9436 | 0.5282 |
| 800 | −244.60 | 209.82 | 6.5916 | 2.9565 | 0.5306 |
| 900 | −302.93 | 235.34 | 6.9404 | 2.9655 | 0.5322 |
| 1000 | −364.11 | 260.92 | 7.2532 | 2.9720 | 0.5333 |

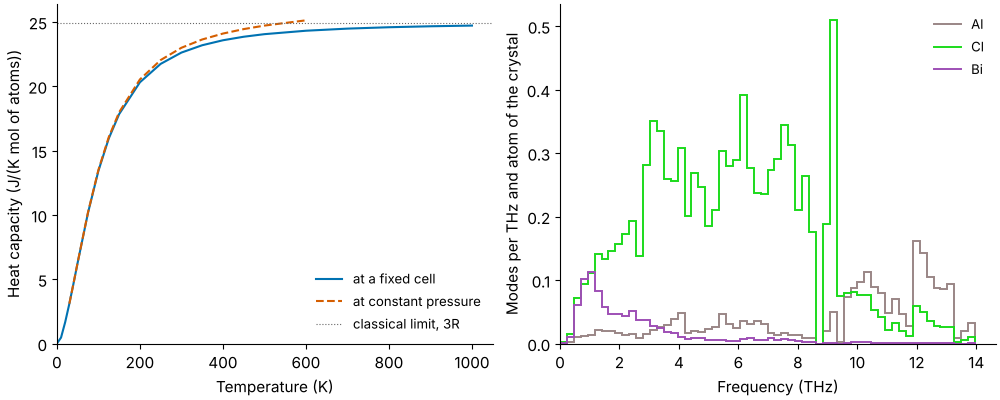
The lattice's heat capacity in ordering F1-1 (left), and the density of the phonons from which it comes, divided among the elements by their shares of each mode's kinetic energy (right). The curve at constant pressure ends before the strain from warming passes 1.7% in the mean or 3% in one direction.

#### Stiffness

The cell was strained by ±0.6% in each of the six Voigt directions, with shears as engineering strains, and its atoms were relaxed each time. x, y and z are the Cartesian axes in which the conventional cell's unit vectors are a = (1.000, 0.000, 0.000), b = (0.242, 0.970, 0.000), c = (0.007, 0.041, 0.999). Stresses are in GPa, and positive in tension.

| Strain | xx | yy | zz | yz | xz | xy | Energy (meV/atom) | Largest shift (Å) |
| --- | --- | --- | --- | --- | --- | --- | --- | --- |
| +xx | 0.186 | 0.100 | 0.107 | −0.011 | 0.035 | 0.058 | 0.089 | 0.023 |
| −xx | −0.192 | −0.105 | −0.111 | 0.010 | −0.035 | −0.057 | 0.091 | 0.023 |
| +yy | 0.100 | 0.133 | 0.093 | −0.031 | 0.000 | 0.041 | 0.065 | 0.023 |
| −yy | −0.105 | −0.138 | −0.097 | 0.029 | 0.000 | −0.040 | 0.066 | 0.024 |
| +zz | 0.107 | 0.093 | 0.237 | −0.057 | 0.047 | 0.033 | 0.112 | 0.022 |
| −zz | −0.112 | −0.097 | −0.242 | 0.057 | −0.047 | −0.033 | 0.114 | 0.022 |
| +yz | −0.011 | −0.031 | −0.057 | 0.066 | 0.000 | −0.022 | 0.034 | 0.015 |
| −yz | 0.010 | 0.029 | 0.056 | −0.067 | 0.001 | 0.022 | 0.034 | 0.014 |
| +xz | 0.035 | 0.000 | 0.046 | 0.000 | 0.063 | 0.013 | 0.032 | 0.016 |
| −xz | −0.035 | 0.000 | −0.047 | 0.001 | −0.061 | −0.013 | 0.031 | 0.017 |
| +xy | 0.057 | 0.040 | 0.033 | −0.021 | 0.013 | 0.083 | 0.041 | 0.015 |
| −xy | −0.059 | −0.041 | −0.034 | 0.022 | −0.013 | −0.081 | 0.040 | 0.016 |

Each column of the stiffness is the difference between two such stresses over 0.012. So C₁₁ = (0.186 − (−0.192))/0.012 = 31.6 GPa. Making the matrix symmetric and giving it the relaxed structure's symmetry changes no entry by more than 0.1 GPa.

| C (GPa) | xx | yy | zz | yz | xz | xy |
| --- | --- | --- | --- | --- | --- | --- |
| xx | 31.6 | 17.1 | 18.2 | −1.8 | 5.8 | 9.7 |
| yy | 17.1 | 22.6 | 15.8 | −5.0 | 0.0 | 6.7 |
| zz | 18.2 | 15.8 | 39.9 | −9.5 | 7.8 | 5.5 |
| yz | −1.8 | −5.0 | −9.5 | 11.1 | −0.1 | −3.6 |
| xz | 5.8 | 0.0 | 7.8 | −0.1 | 10.3 | 2.2 |
| xy | 9.7 | 6.7 | 5.5 | −3.6 | 2.2 | 13.6 |

Its least eigenvalue is 4.7 GPa, so it resists every strain. Its inverse is the compliance S, and one over the sum of S's upper left nine entries is the static bulk modulus under even pressure, 15.1 GPa.

#### Grüneisen parameters

The force constants were calculated again in each of the twelve strained cells. A mode with eigenvector e and angular frequency ω then has γᵢ = −⟨e|∂D/∂εᵢ|e⟩/(2ω²) = −∂ln ω/∂εᵢ, where D is the dynamical matrix, and its volume parameter is the mean of γ along x, y and z. The optical modes at Γ are these. Modes within 0.005 THz share their mean. No separate long-range electric term is added to the phonons, so the splitting of longitudinal from transverse optical modes is missing at Γ and rough near it.

| Mode | THz | Mostly | γ xx | γ yy | γ zz | γ volume |
| --- | --- | --- | --- | --- | --- | --- |
| 4 | 0.76 | Bi 48% | 1.06 | 2.17 | 1.01 | 1.42 |
| 5 | 0.85 | Bi 60% | 1.28 | 1.10 | 0.48 | 0.96 |
| 6 | 0.98 | Bi 62% | 1.51 | 0.96 | 0.49 | 0.99 |
| 7 | 1.07 | Cl 50% | 1.63 | 1.62 | −0.19 | 1.02 |
| 8 | 1.18 | Cl 52% | 2.18 | 1.85 | 1.04 | 1.69 |
| 9 | 1.22 | Cl 54% | 1.09 | 0.85 | 0.55 | 0.83 |
| 10 | 1.33 | Cl 47% | 1.27 | 1.34 | 0.44 | 1.02 |
| 11 | 1.39 | Cl 63% | 1.42 | 0.86 | 1.01 | 1.10 |
| 12 | 1.40 | Cl 71% | 2.14 | 1.75 | 1.07 | 1.65 |
| 13 | 1.50 | Cl 50% | 1.08 | 0.88 | 1.47 | 1.15 |
| 14 | 1.52 | Bi 48% | 2.07 | 1.69 | 1.00 | 1.59 |
| 15 | 1.78 | Cl 69% | 0.59 | 1.51 | 0.97 | 1.02 |
| 16 | 1.84 | Cl 81% | 2.60 | 2.21 | 1.91 | 2.24 |
| 17 | 1.93 | Cl 74% | 1.12 | 1.55 | 0.85 | 1.17 |
| 18 | 2.03 | Cl 84% | 2.26 | 2.10 | 0.91 | 1.76 |
| 19 | 2.09 | Cl 76% | 1.30 | 1.51 | 1.28 | 1.36 |
| 20 | 2.12 | Cl 73% | 1.11 | 1.46 | 0.86 | 1.14 |
| 21 | 2.20 | Cl 59% | 0.88 | 1.34 | 0.61 | 0.94 |
| 22 | 2.24 | Cl 79% | 1.20 | 1.17 | 0.42 | 0.93 |
| 23 | 2.32 | Cl 63% | 1.20 | 0.92 | 0.97 | 1.03 |
| 24 | 2.41 | Cl 76% | 1.43 | 1.04 | 0.52 | 0.99 |
| 25 | 2.47 | Cl 75% | 1.35 | 1.50 | 0.97 | 1.27 |
| 26 | 2.49 | Cl 68% | 1.24 | 1.14 | 0.63 | 1.00 |
| 27 | 2.56 | Cl 71% | 1.07 | 1.33 | 1.29 | 1.23 |
| 28 | 2.61 | Cl 74% | 0.36 | 0.90 | 1.03 | 0.76 |
| 29 | 2.79 | Cl 79% | 1.05 | 1.01 | 0.77 | 0.94 |
| 30 | 2.83 | Cl 80% | 1.18 | 1.15 | 1.31 | 1.21 |
| 31 | 2.85 | Cl 86% | 1.16 | 0.68 | 1.47 | 1.10 |
| 32 | 2.97 | Cl 88% | 1.12 | 1.18 | 1.05 | 1.12 |
| 33 | 3.01 | Cl 81% | 1.20 | 1.09 | 1.18 | 1.15 |
| 34 | 3.05 | Cl 94% | 1.07 | 0.89 | 0.86 | 0.94 |
| 35 | 3.10 | Cl 92% | 1.19 | 1.12 | 0.99 | 1.10 |
| 36 | 3.16 | Cl 86% | 1.10 | 0.94 | 1.22 | 1.09 |
| 37 | 3.19 | Cl 93% | 1.09 | 1.12 | 0.95 | 1.05 |
| 38 | 3.21 | Cl 91% | 1.27 | 1.03 | 1.01 | 1.11 |
| 39 | 3.24 | Cl 87% | 1.08 | 0.92 | 1.10 | 1.03 |
| 40 | 3.32 | Cl 90% | 0.99 | 0.75 | 1.10 | 0.95 |
| 41 | 3.37 | Cl 84% | 1.47 | 1.23 | 1.37 | 1.36 |
| 42 | 3.40 | Cl 83% | 1.30 | 1.28 | 0.99 | 1.19 |
| 43 | 3.42 | Cl 89% | 1.12 | 1.06 | 1.20 | 1.13 |
| 44 | 3.52 | Cl 81% | 1.00 | 0.91 | 1.33 | 1.08 |
| 45 | 3.57 | Cl 92% | 1.03 | 0.78 | 1.27 | 1.03 |
| 46 | 3.63 | Cl 76% | 1.08 | 1.01 | 1.17 | 1.08 |
| 47 | 3.67 | Cl 92% | 1.31 | 0.97 | 0.96 | 1.08 |
| 48 | 3.79 | Cl 85% | 1.04 | 0.87 | 1.15 | 1.02 |
| 49 | 3.80 | Cl 77% | 1.04 | 0.80 | 1.09 | 0.98 |
| 50 | 3.86 | Cl 80% | 0.89 | 0.87 | 1.44 | 1.07 |
| 51 | 3.93 | Cl 82% | 0.93 | 0.92 | 1.22 | 1.03 |
| 52 | 3.97 | Cl 78% | 1.03 | 0.98 | 1.11 | 1.04 |
| 53 | 4.01 | Cl 91% | 0.97 | 0.89 | 0.84 | 0.90 |
| 54 | 4.11 | Cl 87% | 1.00 | 0.74 | 1.24 | 0.99 |
| 55 | 4.15 | Cl 74% | 0.77 | 0.69 | 0.71 | 0.72 |
| 56 | 4.17 | Cl 88% | 0.99 | 0.95 | 1.15 | 1.03 |
| 57 | 4.26 | Cl 90% | 1.06 | 0.92 | 0.89 | 0.95 |
| 58 | 4.31 | Cl 91% | 1.02 | 1.01 | 1.11 | 1.05 |
| 59 | 4.34 | Cl 89% | 1.01 | 1.06 | 0.93 | 1.00 |
| 60 | 4.41 | Cl 94% | 1.00 | 0.65 | 1.04 | 0.90 |
| 61 | 4.52 | Cl 92% | 1.07 | 0.91 | 1.17 | 1.05 |
| 62 | 4.59 | Cl 93% | 1.04 | 0.83 | 1.14 | 1.00 |
| 63 | 4.61 | Cl 92% | 1.05 | 1.02 | 1.22 | 1.10 |
| 64 | 4.71 | Cl 86% | 1.02 | 0.83 | 1.00 | 0.95 |
| 65 | 4.78 | Cl 86% | 0.96 | 0.72 | 1.05 | 0.91 |
| 66 | 4.82 | Cl 90% | 0.90 | 0.85 | 1.04 | 0.93 |
| 67 | 4.86 | Cl 93% | 1.21 | 0.97 | 1.27 | 1.15 |
| 68 | 4.99 | Cl 83% | 0.84 | 0.93 | 0.88 | 0.89 |
| 69 | 5.05 | Cl 89% | 1.02 | 0.93 | 1.25 | 1.07 |
| 70 | 5.09 | Cl 86% | 0.78 | 0.79 | 1.08 | 0.88 |
| 71 | 5.22 | Cl 89% | 0.82 | 0.80 | 1.08 | 0.90 |
| 72 | 5.32 | Cl 85% | 0.65 | 0.63 | 0.84 | 0.71 |
| 73 | 5.36 | Cl 83% | 0.72 | 0.57 | 0.88 | 0.72 |
| 74 | 5.39 | Cl 84% | 0.55 | 0.59 | 0.87 | 0.67 |
| 75 | 5.41 | Cl 85% | 0.81 | 0.75 | 0.86 | 0.80 |
| 76 | 5.53 | Cl 84% | 0.51 | 0.52 | 0.60 | 0.54 |
| 77 | 5.58 | Cl 84% | 0.60 | 0.60 | 0.67 | 0.62 |
| 78 | 5.61 | Cl 92% | 0.68 | 0.66 | 0.80 | 0.71 |
| 79 | 5.69 | Cl 89% | 0.93 | 0.63 | 0.76 | 0.77 |
| 80 | 5.78 | Cl 87% | 0.65 | 0.52 | 0.77 | 0.65 |
| 81 | 5.82 | Cl 95% | 0.64 | 0.60 | 0.86 | 0.70 |
| 82 | 5.83 | Cl 87% | 0.74 | 0.59 | 0.75 | 0.69 |
| 83 | 5.91 | Cl 89% | 0.79 | 0.61 | 0.83 | 0.74 |
| 84 | 5.95 | Cl 92% | 0.89 | 0.57 | 0.87 | 0.78 |
| 85 | 5.99 | Cl 89% | 0.75 | 0.59 | 0.75 | 0.70 |
| 86 | 6.06 | Cl 89% | 0.58 | 0.53 | 0.74 | 0.61 |
| 87 | 6.12 | Cl 89% | 0.84 | 0.61 | 0.76 | 0.73 |
| 88 | 6.15 | Cl 92% | 0.68 | 0.60 | 0.81 | 0.70 |
| 89 | 6.19 | Cl 90% | 0.70 | 0.53 | 0.63 | 0.62 |
| 90 | 6.23 | Cl 87% | 0.65 | 0.53 | 0.59 | 0.59 |
| 91 | 6.27 | Cl 91% | 0.76 | 0.57 | 0.62 | 0.65 |
| 92 | 6.28 | Cl 90% | 0.57 | 0.59 | 0.73 | 0.63 |
| 93 | 6.32 | Cl 87% | 0.61 | 0.53 | 0.53 | 0.56 |
| 94 | 6.40 | Cl 91% | 0.72 | 0.55 | 0.78 | 0.68 |
| 95 | 6.44 | Cl 88% | 0.62 | 0.49 | 0.90 | 0.67 |
| 96 | 6.51 | Cl 86% | 0.52 | 0.38 | 0.79 | 0.56 |
| 97 | 6.60 | Cl 88% | 0.51 | 0.41 | 0.57 | 0.50 |
| 98 | 6.69 | Cl 87% | 0.72 | 0.45 | 0.54 | 0.57 |
| 99 | 6.73 | Cl 85% | 0.51 | 0.44 | 0.57 | 0.50 |
| 100 | 6.76 | Cl 82% | 0.53 | 0.50 | 0.57 | 0.53 |
| 101 | 6.87 | Cl 90% | 0.54 | 0.49 | 0.43 | 0.48 |
| 102 | 6.93 | Cl 85% | 0.57 | 0.43 | 0.41 | 0.47 |
| 103 | 6.99 | Cl 87% | 0.51 | 0.55 | 0.54 | 0.53 |
| 104 | 7.06 | Cl 88% | 0.47 | 0.42 | 0.46 | 0.45 |
| 105 | 7.14 | Cl 96% | 0.74 | 0.46 | 0.62 | 0.61 |
| 106 | 7.19 | Cl 92% | 0.56 | 0.42 | 0.66 | 0.55 |
| 107 | 7.29 | Cl 96% | 0.54 | 0.43 | 0.80 | 0.59 |
| 108 | 7.37 | Cl 92% | 0.48 | 0.37 | 0.67 | 0.51 |
| 109 | 7.40 | Cl 94% | 0.50 | 0.40 | 0.45 | 0.45 |
| 110 | 7.41 | Cl 90% | 0.45 | 0.32 | 0.48 | 0.42 |
| 111 | 7.44 | Cl 94% | 0.42 | 0.41 | 0.55 | 0.46 |
| 112 | 7.52 | Cl 91% | 0.44 | 0.31 | 0.42 | 0.39 |
| 113 | 7.53 | Cl 94% | 0.66 | 0.44 | 0.59 | 0.56 |
| 114 | 7.62 | Cl 94% | 0.60 | 0.39 | 0.57 | 0.52 |
| 115 | 7.67 | Cl 94% | 0.43 | 0.36 | 0.56 | 0.45 |
| 116 | 7.71 | Cl 96% | 0.54 | 0.47 | 0.53 | 0.51 |
| 117 | 7.76 | Cl 95% | 0.48 | 0.39 | 0.50 | 0.46 |
| 118 | 7.84 | Cl 97% | 0.46 | 0.44 | 0.58 | 0.49 |
| 119 | 7.86 | Cl 94% | 0.39 | 0.42 | 0.62 | 0.47 |
| 120 | 7.91 | Cl 93% | 0.41 | 0.29 | 0.59 | 0.43 |
| 121 | 8.02 | Cl 93% | 0.28 | 0.26 | 0.63 | 0.39 |
| 122 | 8.13 | Cl 90% | 0.32 | 0.28 | 0.44 | 0.35 |
| 123 | 8.19 | Cl 93% | 0.42 | 0.27 | 0.48 | 0.39 |
| 124 | 8.20 | Cl 97% | 0.32 | 0.36 | 0.50 | 0.39 |
| 125 | 8.29 | Cl 98% | 0.42 | 0.29 | 0.46 | 0.39 |
| 126 | 8.39 | Cl 96% | 0.52 | 0.31 | 0.59 | 0.47 |
| 127 | 8.42 | Cl 97% | 0.47 | 0.42 | 0.51 | 0.47 |
| 128 | 8.47 | Cl 90% | 0.24 | 0.27 | 0.44 | 0.32 |
| 129 | 8.98 | Cl 94% | 0.33 | 0.29 | 0.48 | 0.37 |
| 130 | 8.99 | Cl 94% | 0.44 | 0.28 | 0.21 | 0.31 |
| 131 | 9.06 | Cl 85% | 0.41 | 0.32 | 0.42 | 0.38 |
| 132 | 9.08 | Cl 83% | 0.55 | 0.36 | 0.42 | 0.44 |
| 133 | 9.10 | Cl 92% | 0.33 | 0.28 | 0.26 | 0.29 |
| 134 | 9.13 | Cl 93% | 0.37 | 0.34 | 0.35 | 0.35 |
| 135 | 9.17 | Cl 93% | 0.30 | 0.29 | 0.37 | 0.32 |
| 136 | 9.19 | Cl 92% | 0.24 | 0.31 | 0.34 | 0.30 |
| 137 | 9.23 | Cl 82% | 0.43 | 0.45 | 0.56 | 0.48 |
| 138 | 9.28 | Cl 99% | 0.31 | 0.23 | 0.20 | 0.25 |
| 139 | 9.36 | Cl 97% | 0.32 | 0.32 | 0.39 | 0.34 |
| 140 | 9.64 | Cl 52% | 0.89 | 0.62 | 0.80 | 0.77 |
| 141 | 9.70 | Al 50% | 0.84 | 0.58 | 0.75 | 0.72 |
| 142 | 9.77 | Cl 53% | 0.69 | 0.59 | 0.95 | 0.74 |
| 143 | 9.88 | Al 53% | 0.57 | 0.64 | 0.96 | 0.72 |
| 144 | 9.99 | Al 55% | 0.89 | 0.53 | 0.49 | 0.64 |
| 145 | 10.17 | Al 54% | 0.68 | 0.44 | 0.45 | 0.53 |
| 146 | 10.20 | Al 58% | 0.93 | 0.44 | 0.48 | 0.62 |
| 147 | 10.33 | Al 56% | 0.44 | 0.39 | 0.48 | 0.44 |
| 148 | 10.40 | Al 64% | 0.15 | 0.32 | 0.78 | 0.42 |
| 149 | 10.53 | Al 60% | 0.74 | 0.40 | 0.32 | 0.49 |
| 150 | 10.61 | Al 62% | 0.55 | 0.42 | 0.62 | 0.53 |
| 151 | 10.77 | Al 63% | 0.19 | 0.51 | 0.62 | 0.44 |
| 152 | 10.87 | Al 65% | 0.36 | 0.31 | 0.81 | 0.49 |
| 153 | 11.05 | Al 70% | 0.40 | 0.03 | 0.08 | 0.17 |
| 154 | 11.36 | Al 67% | 0.24 | 0.42 | 0.76 | 0.47 |
| 155 | 11.49 | Al 69% | 0.44 | 0.22 | 0.54 | 0.40 |
| 156 | 11.85 | Al 72% | 0.45 | 0.25 | 0.65 | 0.45 |
| 157 | 11.97 | Al 73% | 0.48 | 0.31 | 0.21 | 0.34 |
| 158 | 12.03 | Al 73% | 0.37 | 0.43 | 0.61 | 0.47 |
| 159 | 12.15 | Al 74% | 0.39 | 0.35 | 0.37 | 0.37 |
| 160 | 12.21 | Al 73% | 0.52 | 0.29 | 0.38 | 0.39 |
| 161 | 12.25 | Al 74% | 0.52 | 0.27 | 0.32 | 0.37 |
| 162 | 12.36 | Al 75% | 0.15 | 0.27 | 0.51 | 0.31 |
| 163 | 12.54 | Al 75% | 0.47 | 0.45 | 0.28 | 0.40 |
| 164 | 12.58 | Al 76% | 0.27 | 0.41 | 0.38 | 0.35 |
| 165 | 12.66 | Al 76% | 0.47 | 0.33 | 0.38 | 0.39 |
| 166 | 13.04 | Al 78% | 0.44 | 0.40 | 0.46 | 0.43 |
| 167 | 13.09 | Al 77% | 0.43 | 0.36 | 0.41 | 0.40 |
| 168 | 13.26 | Al 78% | 0.34 | 0.24 | 0.47 | 0.35 |

Over the whole mesh, with the branches numbered by frequency at each wave vector:

| Branch | Range (THz) | Mean γ | Its standard deviation | Heat capacity at 300 K (k) | Mostly |
| --- | --- | --- | --- | --- | --- |
| 1 | 0.04 to 0.68 | 1.71 | 0.72 | 0.989 | Cl 51% |
| 2 | 0.17 to 0.75 | 1.41 | 0.72 | 0.999 | Cl 50% |
| 3 | 0.31 to 0.82 | 1.52 | 0.57 | 0.999 | Cl 49% |
| 4 | 0.71 to 0.88 | 1.59 | 0.33 | 0.999 | Bi 49% |
| 5 | 0.80 to 0.95 | 1.44 | 0.29 | 0.998 | Bi 51% |
| 6 | 0.91 to 1.03 | 1.31 | 0.26 | 0.998 | Bi 55% |
| 7 | 0.98 to 1.10 | 1.32 | 0.24 | 0.998 | Bi 48% |
| 8 | 1.03 to 1.20 | 1.34 | 0.22 | 0.997 | Cl 53% |
| 9 | 1.13 to 1.26 | 1.34 | 0.24 | 0.997 | Cl 56% |
| 10 | 1.19 to 1.32 | 1.49 | 0.26 | 0.997 | Cl 58% |
| 11 | 1.26 to 1.40 | 1.34 | 0.31 | 0.996 | Cl 58% |
| 12 | 1.35 to 1.50 | 1.22 | 0.30 | 0.996 | Cl 61% |
| 13 | 1.40 to 1.57 | 1.30 | 0.30 | 0.995 | Cl 63% |
| 14 | 1.48 to 1.68 | 1.27 | 0.33 | 0.995 | Cl 63% |
| 15 | 1.54 to 1.79 | 1.37 | 0.35 | 0.994 | Cl 69% |
| 16 | 1.67 to 1.85 | 1.31 | 0.29 | 0.993 | Cl 69% |
| 17 | 1.74 to 1.95 | 1.30 | 0.22 | 0.993 | Cl 70% |
| 18 | 1.82 to 2.03 | 1.34 | 0.29 | 0.992 | Cl 73% |
| 19 | 1.92 to 2.10 | 1.21 | 0.28 | 0.992 | Cl 71% |
| 20 | 2.00 to 2.14 | 1.14 | 0.21 | 0.991 | Cl 71% |
| 21 | 2.11 to 2.23 | 1.24 | 0.21 | 0.990 | Cl 75% |
| 22 | 2.20 to 2.31 | 1.21 | 0.17 | 0.989 | Cl 77% |
| 23 | 2.26 to 2.41 | 1.05 | 0.15 | 0.989 | Cl 73% |
| 24 | 2.32 to 2.45 | 1.06 | 0.12 | 0.988 | Cl 76% |
| 25 | 2.42 to 2.51 | 0.97 | 0.12 | 0.987 | Cl 72% |
| 26 | 2.47 to 2.57 | 0.97 | 0.09 | 0.987 | Cl 76% |
| 27 | 2.54 to 2.65 | 0.98 | 0.15 | 0.986 | Cl 72% |
| 28 | 2.60 to 2.75 | 0.98 | 0.13 | 0.985 | Cl 76% |
| 29 | 2.73 to 2.85 | 1.13 | 0.14 | 0.983 | Cl 81% |
| 30 | 2.80 to 2.90 | 1.12 | 0.13 | 0.983 | Cl 82% |
| 31 | 2.85 to 2.97 | 1.01 | 0.07 | 0.982 | Cl 84% |
| 32 | 2.92 to 3.02 | 1.05 | 0.10 | 0.981 | Cl 86% |
| 33 | 2.96 to 3.05 | 1.05 | 0.07 | 0.981 | Cl 87% |
| 34 | 3.03 to 3.09 | 1.08 | 0.09 | 0.980 | Cl 89% |
| 35 | 3.09 to 3.15 | 1.13 | 0.07 | 0.980 | Cl 88% |
| 36 | 3.14 to 3.18 | 1.04 | 0.06 | 0.979 | Cl 85% |
| 37 | 3.17 to 3.23 | 1.08 | 0.07 | 0.978 | Cl 89% |
| 38 | 3.21 to 3.27 | 1.06 | 0.08 | 0.978 | Cl 88% |
| 39 | 3.24 to 3.31 | 0.98 | 0.07 | 0.977 | Cl 89% |
| 40 | 3.29 to 3.34 | 1.02 | 0.06 | 0.977 | Cl 89% |
| 41 | 3.32 to 3.40 | 1.05 | 0.09 | 0.976 | Cl 86% |
| 42 | 3.37 to 3.45 | 1.14 | 0.09 | 0.976 | Cl 85% |
| 43 | 3.42 to 3.50 | 1.18 | 0.09 | 0.975 | Cl 84% |
| 44 | 3.47 to 3.56 | 1.04 | 0.05 | 0.974 | Cl 83% |
| 45 | 3.54 to 3.61 | 1.06 | 0.05 | 0.973 | Cl 84% |
| 46 | 3.58 to 3.64 | 1.05 | 0.05 | 0.973 | Cl 85% |
| 47 | 3.64 to 3.69 | 1.04 | 0.07 | 0.972 | Cl 86% |
| 48 | 3.72 to 3.79 | 1.08 | 0.04 | 0.970 | Cl 82% |
| 49 | 3.79 to 3.84 | 0.99 | 0.06 | 0.970 | Cl 81% |
| 50 | 3.84 to 3.90 | 0.99 | 0.05 | 0.969 | Cl 82% |
| 51 | 3.87 to 3.96 | 1.01 | 0.06 | 0.968 | Cl 83% |
| 52 | 3.95 to 4.00 | 0.98 | 0.06 | 0.967 | Cl 83% |
| 53 | 4.00 to 4.06 | 0.98 | 0.03 | 0.966 | Cl 87% |
| 54 | 4.05 to 4.13 | 1.00 | 0.05 | 0.965 | Cl 86% |
| 55 | 4.12 to 4.16 | 0.86 | 0.07 | 0.964 | Cl 82% |
| 56 | 4.14 to 4.20 | 0.88 | 0.06 | 0.964 | Cl 81% |
| 57 | 4.21 to 4.30 | 1.06 | 0.07 | 0.962 | Cl 90% |
| 58 | 4.30 to 4.39 | 1.05 | 0.05 | 0.961 | Cl 88% |
| 59 | 4.34 to 4.44 | 1.02 | 0.05 | 0.960 | Cl 90% |
| 60 | 4.42 to 4.53 | 0.95 | 0.05 | 0.958 | Cl 92% |
| 61 | 4.49 to 4.56 | 0.96 | 0.04 | 0.957 | Cl 92% |
| 62 | 4.54 to 4.62 | 0.95 | 0.03 | 0.956 | Cl 90% |
| 63 | 4.59 to 4.68 | 0.97 | 0.06 | 0.955 | Cl 88% |
| 64 | 4.64 to 4.75 | 0.96 | 0.04 | 0.954 | Cl 89% |
| 65 | 4.74 to 4.81 | 0.99 | 0.06 | 0.953 | Cl 90% |
| 66 | 4.77 to 4.89 | 1.06 | 0.05 | 0.952 | Cl 90% |
| 67 | 4.85 to 4.96 | 1.02 | 0.07 | 0.950 | Cl 90% |
| 68 | 4.94 to 5.03 | 0.78 | 0.10 | 0.949 | Cl 82% |
| 69 | 5.03 to 5.13 | 1.01 | 0.07 | 0.947 | Cl 88% |
| 70 | 5.09 to 5.24 | 0.96 | 0.05 | 0.945 | Cl 88% |
| 71 | 5.19 to 5.29 | 0.87 | 0.05 | 0.943 | Cl 87% |
| 72 | 5.27 to 5.36 | 0.78 | 0.06 | 0.942 | Cl 87% |
| 73 | 5.32 to 5.42 | 0.75 | 0.05 | 0.941 | Cl 86% |
| 74 | 5.38 to 5.47 | 0.72 | 0.06 | 0.940 | Cl 86% |
| 75 | 5.42 to 5.51 | 0.68 | 0.05 | 0.939 | Cl 85% |
| 76 | 5.49 to 5.57 | 0.64 | 0.05 | 0.937 | Cl 84% |
| 77 | 5.52 to 5.60 | 0.67 | 0.09 | 0.936 | Cl 87% |
| 78 | 5.57 to 5.67 | 0.69 | 0.05 | 0.935 | Cl 88% |
| 79 | 5.64 to 5.71 | 0.71 | 0.05 | 0.934 | Cl 89% |
| 80 | 5.69 to 5.79 | 0.69 | 0.04 | 0.933 | Cl 89% |
| 81 | 5.72 to 5.85 | 0.70 | 0.03 | 0.931 | Cl 90% |
| 82 | 5.80 to 5.89 | 0.71 | 0.02 | 0.930 | Cl 91% |
| 83 | 5.87 to 5.94 | 0.72 | 0.03 | 0.929 | Cl 91% |
| 84 | 5.92 to 5.99 | 0.73 | 0.03 | 0.928 | Cl 92% |
| 85 | 5.98 to 6.06 | 0.68 | 0.04 | 0.926 | Cl 90% |
| 86 | 6.03 to 6.09 | 0.67 | 0.05 | 0.925 | Cl 90% |
| 87 | 6.08 to 6.13 | 0.65 | 0.04 | 0.924 | Cl 91% |
| 88 | 6.10 to 6.16 | 0.66 | 0.04 | 0.924 | Cl 91% |
| 89 | 6.14 to 6.21 | 0.64 | 0.04 | 0.923 | Cl 89% |
| 90 | 6.20 to 6.26 | 0.62 | 0.05 | 0.921 | Cl 90% |
| 91 | 6.23 to 6.32 | 0.62 | 0.05 | 0.920 | Cl 88% |
| 92 | 6.28 to 6.36 | 0.63 | 0.04 | 0.919 | Cl 88% |
| 93 | 6.33 to 6.41 | 0.63 | 0.04 | 0.918 | Cl 89% |
| 94 | 6.37 to 6.47 | 0.59 | 0.05 | 0.916 | Cl 87% |
| 95 | 6.44 to 6.55 | 0.59 | 0.03 | 0.915 | Cl 86% |
| 96 | 6.51 to 6.63 | 0.55 | 0.05 | 0.913 | Cl 86% |
| 97 | 6.61 to 6.69 | 0.50 | 0.05 | 0.911 | Cl 84% |
| 98 | 6.66 to 6.75 | 0.49 | 0.05 | 0.909 | Cl 86% |
| 99 | 6.71 to 6.79 | 0.49 | 0.05 | 0.908 | Cl 85% |
| 100 | 6.76 to 6.85 | 0.49 | 0.04 | 0.907 | Cl 86% |
| 101 | 6.83 to 6.94 | 0.49 | 0.04 | 0.905 | Cl 87% |
| 102 | 6.90 to 7.00 | 0.50 | 0.05 | 0.903 | Cl 88% |
| 103 | 6.97 to 7.07 | 0.56 | 0.03 | 0.901 | Cl 90% |
| 104 | 7.02 to 7.13 | 0.58 | 0.04 | 0.900 | Cl 91% |
| 105 | 7.07 to 7.18 | 0.61 | 0.03 | 0.898 | Cl 93% |
| 106 | 7.14 to 7.23 | 0.56 | 0.03 | 0.897 | Cl 93% |
| 107 | 7.20 to 7.31 | 0.55 | 0.03 | 0.895 | Cl 94% |
| 108 | 7.25 to 7.37 | 0.52 | 0.03 | 0.893 | Cl 94% |
| 109 | 7.32 to 7.42 | 0.48 | 0.04 | 0.892 | Cl 93% |
| 110 | 7.39 to 7.47 | 0.48 | 0.04 | 0.890 | Cl 93% |
| 111 | 7.44 to 7.54 | 0.49 | 0.03 | 0.889 | Cl 93% |
| 112 | 7.48 to 7.58 | 0.49 | 0.03 | 0.887 | Cl 93% |
| 113 | 7.51 to 7.62 | 0.49 | 0.03 | 0.886 | Cl 93% |
| 114 | 7.59 to 7.67 | 0.48 | 0.04 | 0.885 | Cl 93% |
| 115 | 7.64 to 7.71 | 0.48 | 0.03 | 0.883 | Cl 94% |
| 116 | 7.69 to 7.77 | 0.45 | 0.04 | 0.882 | Cl 94% |
| 117 | 7.73 to 7.81 | 0.46 | 0.04 | 0.881 | Cl 93% |
| 118 | 7.79 to 7.85 | 0.48 | 0.04 | 0.879 | Cl 95% |
| 119 | 7.85 to 7.93 | 0.46 | 0.02 | 0.878 | Cl 95% |
| 120 | 7.90 to 7.98 | 0.43 | 0.02 | 0.876 | Cl 94% |
| 121 | 7.98 to 8.04 | 0.43 | 0.02 | 0.874 | Cl 93% |
| 122 | 8.10 to 8.15 | 0.35 | 0.01 | 0.871 | Cl 90% |
| 123 | 8.18 to 8.20 | 0.41 | 0.02 | 0.869 | Cl 96% |
| 124 | 8.20 to 8.23 | 0.38 | 0.02 | 0.868 | Cl 94% |
| 125 | 8.29 to 8.33 | 0.38 | 0.01 | 0.865 | Cl 97% |
| 126 | 8.34 to 8.40 | 0.45 | 0.02 | 0.863 | Cl 97% |
| 127 | 8.39 to 8.44 | 0.48 | 0.01 | 0.862 | Cl 97% |
| 128 | 8.44 to 8.50 | 0.28 | 0.02 | 0.860 | Cl 89% |
| 129 | 8.97 to 8.99 | 0.37 | 0.01 | 0.844 | Cl 94% |
| 130 | 8.99 to 9.02 | 0.33 | 0.01 | 0.844 | Cl 94% |
| 131 | 9.05 to 9.08 | 0.44 | 0.05 | 0.842 | Cl 82% |
| 132 | 9.08 to 9.11 | 0.36 | 0.05 | 0.841 | Cl 89% |
| 133 | 9.10 to 9.13 | 0.32 | 0.03 | 0.840 | Cl 93% |
| 134 | 9.13 to 9.15 | 0.34 | 0.02 | 0.839 | Cl 93% |
| 135 | 9.15 to 9.18 | 0.33 | 0.04 | 0.839 | Cl 93% |
| 136 | 9.18 to 9.21 | 0.30 | 0.03 | 0.838 | Cl 94% |
| 137 | 9.22 to 9.24 | 0.51 | 0.03 | 0.837 | Cl 79% |
| 138 | 9.28 to 9.29 | 0.25 | 0.00 | 0.835 | Cl 99% |
| 139 | 9.36 to 9.37 | 0.35 | 0.00 | 0.832 | Cl 97% |
| 140 | 9.62 to 9.67 | 0.78 | 0.01 | 0.823 | Cl 54% |
| 141 | 9.69 to 9.73 | 0.71 | 0.01 | 0.821 | Al 50% |
| 142 | 9.78 to 9.85 | 0.73 | 0.01 | 0.817 | Al 50% |
| 143 | 9.83 to 9.96 | 0.70 | 0.02 | 0.815 | Al 52% |
| 144 | 9.98 to 10.05 | 0.63 | 0.02 | 0.811 | Al 54% |
| 145 | 10.13 to 10.21 | 0.55 | 0.03 | 0.806 | Al 56% |
| 146 | 10.19 to 10.33 | 0.50 | 0.05 | 0.803 | Al 56% |
| 147 | 10.29 to 10.39 | 0.49 | 0.03 | 0.800 | Al 59% |
| 148 | 10.38 to 10.48 | 0.48 | 0.02 | 0.797 | Al 60% |
| 149 | 10.45 to 10.63 | 0.46 | 0.04 | 0.794 | Al 62% |
| 150 | 10.56 to 10.78 | 0.46 | 0.03 | 0.790 | Al 63% |
| 151 | 10.71 to 10.92 | 0.45 | 0.05 | 0.785 | Al 65% |
| 152 | 10.82 to 11.09 | 0.40 | 0.08 | 0.779 | Al 66% |
| 153 | 11.06 to 11.32 | 0.35 | 0.08 | 0.771 | Al 68% |
| 154 | 11.31 to 11.62 | 0.42 | 0.04 | 0.764 | Al 68% |
| 155 | 11.47 to 11.81 | 0.40 | 0.02 | 0.756 | Al 69% |
| 156 | 11.84 to 11.99 | 0.40 | 0.03 | 0.746 | Al 73% |
| 157 | 11.95 to 12.03 | 0.36 | 0.02 | 0.743 | Al 73% |
| 158 | 12.01 to 12.13 | 0.41 | 0.03 | 0.740 | Al 73% |
| 159 | 12.07 to 12.22 | 0.36 | 0.03 | 0.736 | Al 73% |
| 160 | 12.19 to 12.28 | 0.37 | 0.01 | 0.734 | Al 74% |
| 161 | 12.26 to 12.42 | 0.38 | 0.02 | 0.730 | Al 74% |
| 162 | 12.36 to 12.60 | 0.38 | 0.03 | 0.725 | Al 75% |
| 163 | 12.43 to 12.70 | 0.39 | 0.01 | 0.721 | Al 75% |
| 164 | 12.59 to 12.93 | 0.39 | 0.02 | 0.715 | Al 76% |
| 165 | 12.66 to 13.02 | 0.40 | 0.02 | 0.710 | Al 77% |
| 166 | 12.96 to 13.18 | 0.40 | 0.02 | 0.704 | Al 77% |
| 167 | 13.09 to 13.31 | 0.39 | 0.02 | 0.699 | Al 78% |
| 168 | 13.30 to 13.96 | 0.37 | 0.01 | 0.680 | Al 76% |

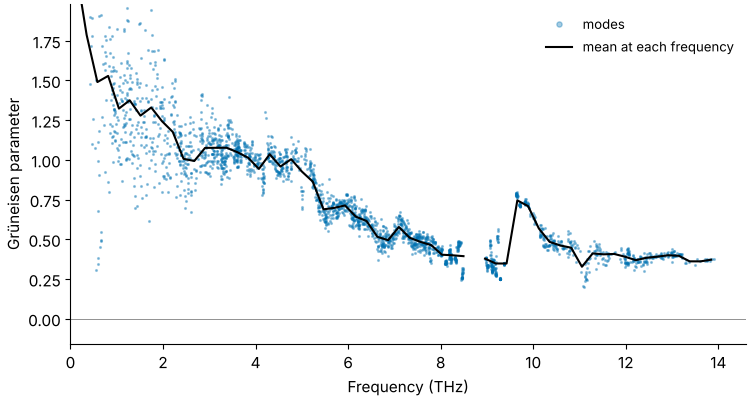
The volume Grüneisen parameters of 2,500 modes of ordering F1-1 picked at random from the mesh, of which 14 lie outside the plot. A positive one softens as the crystal swells. Modes with a negative one hold 0.0% of the heat capacity at 300 K.

#### Expansion to first order

Warming at a fixed cell builds up a thermal pressure, positive in compression, whose slope with temperature is Σ c·γᵢ/V over the modes, where c is a mode's heat capacity. Letting the cell yield turns that into α = S·Σ c·γ/V. At 300 K, Cv = 2.7196 k per atom and V = 24.461 Å³ per atom, so Cv/V = 1.5351 MPa/K.

| Direction | γ, weighted by heat capacity | Thermal pressure's slope (MPa/K) | α (10⁻⁶/K) |
| --- | --- | --- | --- |
| xx | 0.825 | 1.267 | 23.34 |
| yy | 0.771 | 1.183 | 34.67 |
| zz | 0.777 | 1.193 | 15.95 |
| yz | −0.052 | −0.080 | 17.61 |
| xz | 0.036 | 0.056 | −14.38 |
| xy | 0.075 | 0.115 | −24.59 |

The first three add up to a volume coefficient of 74.0×10⁻⁶/K, and the shears are engineering strains. The tensor's principal values are 11.4, 15.8, 46.7×10⁻⁶/K. Zero-point motion alone swells the static cell by 0.74% in volume. The heat capacity at constant pressure adds T·V·α·C·α, which is 0.0449 k per atom at 300 K.

| T (K) | γ = αBV/Cv | α along a (10⁻⁶/K) | along b | along c | α volume | Volume over the static one (%) | Cp (J/(K mol of atoms)) |
| --- | --- | --- | --- | --- | --- | --- | --- |
| 30 | 1.749 | 7.55 | 9.78 | 2.77 | 24.25 | 0.773 | 3.097 |
| 40 | 1.508 | 9.67 | 12.71 | 4.40 | 31.52 | 0.801 | 4.670 |
| 50 | 1.337 | 11.48 | 15.12 | 5.94 | 37.64 | 0.836 | 6.296 |
| 75 | 1.078 | 15.03 | 19.46 | 9.11 | 49.14 | 0.945 | 10.204 |
| 100 | 0.944 | 17.51 | 22.23 | 11.37 | 56.80 | 1.079 | 13.491 |
| 125 | 0.867 | 19.24 | 24.06 | 12.94 | 62.00 | 1.227 | 16.046 |
| 150 | 0.821 | 20.46 | 25.32 | 14.04 | 65.62 | 1.387 | 17.975 |
| 200 | 0.769 | 21.98 | 26.86 | 15.40 | 70.05 | 1.728 | 20.525 |
| 250 | 0.744 | 22.83 | 27.71 | 16.15 | 72.49 | 2.084 | 22.033 |
| 300 | 0.729 | 23.34 | 28.22 | 16.60 | 73.95 | 2.451 | 22.986 |
| 350 | 0.720 | 23.66 | 28.55 | 16.88 | 74.89 | 2.823 | 23.630 |
| 400 | 0.714 | 23.88 | 28.77 | 17.08 | 75.52 | 3.199 | 24.090 |
| 450 | 0.710 | 24.04 | 28.92 | 17.21 | 75.96 | 3.578 | 24.436 |
| 500 | 0.707 | 24.15 | 29.03 | 17.31 | 76.28 | 3.959 | 24.709 |
| 600 | 0.704 | 24.30 | 29.18 | 17.44 | 76.71 | 4.724 | 25.118 |

Under 30 K the mesh is too coarse for the few modes that count. By 700 K the strain from warming has passed 1.7% in the mean or 3% in one direction, and a theory of first order gives no value.

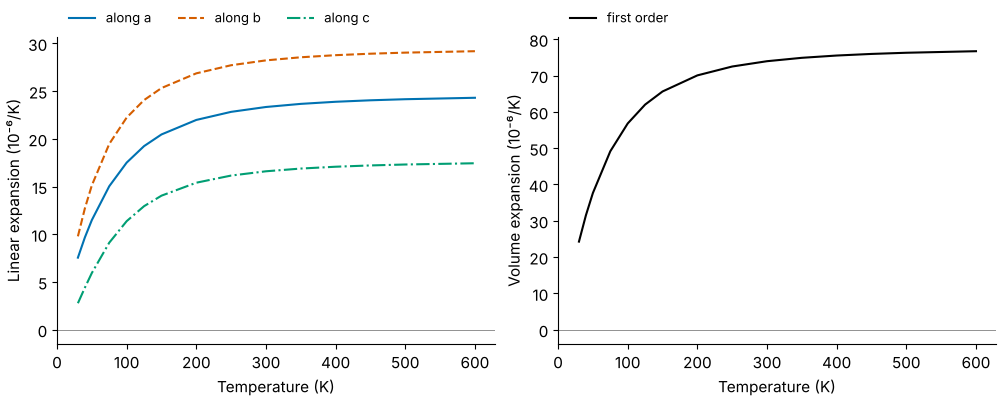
The coefficients of thermal expansion of ordering F1-1, along the conventional cell's axes to first order (left) and of its volume (right). The first-order curves end before the strain from warming passes 1.7% in the mean or 3% in one direction.

#### The quasi-harmonic approximation over volume

At each of these volumes the cell's shape and the atoms were relaxed in the static potential, and the phonons were calculated again. Energies are in meV per atom, the static one being measured from the static minimum.

| Change (%) | Volume (Å³/atom) | Static energy | Static pressure (GPa) | Lowest mode (THz) | Mean (THz) | Phonons' free energy at 0 K | 300 K | 600 K | 900 K | In the fit |
| --- | --- | --- | --- | --- | --- | --- | --- | --- | --- | --- |
| −3.5 | 23.605 | 1.62 | 0.647 | 0.09 | 6.272 | 38.91 | −10.12 | −133.85 | −296.83 | no |
| −2.0 | 23.972 | 0.50 | 0.340 | 0.08 | 6.221 | 38.59 | −11.07 | −135.67 | −299.55 | no |
| −1.0 | 24.216 | 0.12 | 0.161 | 0.06 | 6.190 | 38.40 | −11.68 | −136.84 | −301.28 | no |
| 0.0 | 24.461 | 0.00 | 0.000 | 0.04 | 6.161 | 38.22 | −12.26 | −137.95 | −302.93 | no |
| 1.0 | 24.705 | 0.11 | −0.143 | 0.02i | 6.135 | 38.06 | −12.81 | −139.02 | −304.52 | no |
| 2.0 | 24.950 | 0.43 | −0.269 | 0.05i | 6.111 | 37.91 | −13.34 | −140.03 | −306.03 | no |
| 3.5 | 25.317 | 1.23 | −0.428 | 0.06i | 6.079 | 37.71 | −14.04 | −141.40 | −308.07 | no |
| 5.0 | 25.684 | 2.36 | −0.556 | 0.07i | 6.051 | 37.54 | −14.67 | −142.60 | −309.86 | no |
| 7.0 | 26.173 | 4.27 | −0.682 | 0.08i | 6.023 | 37.36 | −15.44 | −144.10 | −312.09 | no |
| 9.5 | 26.785 | 7.07 | −0.775 | 0.08i | 5.997 | 37.20 | −16.26 | −145.71 | −314.49 | no |

Modes that are imaginary or under 0.1 THz are left out of the sums, and take their entropy with them. So the fit uses the longest run of volumes round the static one in which a real lowest mode keeps a third of its frequency, the share that is left out changes by under 0.05%, the cell relaxed, and the results lie on smooth curves.

Fewer than five volumes remain, or the least free energy lies outside them even at 0 K, so this route gives no value.

#### Error bars

The first-order calculation was repeated with a supercell of 840 atoms, a mesh of 6×6×4 and strains of ±1.0%. Its lowest mode is 0.64i THz. At 300 K the two runs give the following.

| Run | α along a (10⁻⁶/K) | along b | along c | α volume | γ = αBV/Cv | Static B (GPa) | Cp (J/(K mol of atoms)) | Entropy (J/(K mol of atoms)) |
| --- | --- | --- | --- | --- | --- | --- | --- | --- |
| Main | 23.34 | 28.22 | 16.60 | 73.95 | 0.73 | 15.14 | 22.99 | 31.39 |
| Repeated | 22.56 | 30.17 | 16.97 | 75.91 | 0.75 | 15.19 | 22.98 | 31.32 |

The potential was tested against r²SCAN+rVV10 in a cell of 56 atoms of ordering F1-1, at rest and with every atom moved at random by about 0.06 Å along each axis, one way and then the opposite way. The part of the forces that changes sign is harmonic, and the part that keeps its sign is anharmonic.

| Part | DFT's rms force (eV/Å) | The potential's over DFT's, by least squares | Rms miss |
| --- | --- | --- | --- |
| Harmonic | 0.5036 | 0.99 | 4% |
| Anharmonic | 0.1397 | 1.00 | 2% |

Scaling each set of constants to match DFT gives a further row. The expansion goes as the cubic constants over the square of the harmonic ones, γ as their plain ratio, B as the harmonic ones, and the entropy as −1.5R times their logarithm.

| Value | Source | Arithmetic | Change |
| --- | --- | --- | --- |
| Volume expansion, first order (10⁻⁶/K) | supercell, mesh and strain | 75.91 − 73.95 | 1.96 |
| Volume expansion, first order (10⁻⁶/K) | the potential against DFT | 73.95 × (0.99²/1.00 − 1) | −1.47 |
| Grüneisen parameter, αBV/Cv | supercell, mesh and strain | 0.75 − 0.73 | 0.02 |
| Grüneisen parameter, αBV/Cv | the potential against DFT | 0.73 × (0.99/1.00 − 1) | −0.01 |
| Cp (J/(K mol of atoms)) | supercell, mesh and strain | 22.98 − 22.99 | −0.01 |
| Cp (J/(K mol of atoms)) | the expansion's bar | 2 × 2.45/73.95 × 0.37, which is Cp − Cv | 0.02 |
| Vibrational entropy (J/(K mol of atoms)) | supercell, mesh and strain | 31.32 − 31.39 | −0.07 |
| Vibrational entropy (J/(K mol of atoms)) | the potential against DFT | 1.5R × ln 0.99 | −0.13 |
| Static bulk modulus (GPa) | supercell, mesh and strain | 15.19 − 15.14 | 0.05 |
| Static bulk modulus (GPa) | the potential against DFT | 15.14 × (1/0.99 − 1) | 0.15 |

A value's bar is the root of the sum of the squares of its changes, and at least one in the last place that is printed.

### Ordering F1-3

The ordering (P1, 56 atoms) was taken from DFT and relaxed again in the learned potential, since phonons need a structure at rest in the forces that are used. Its volume went from 24.712 to 24.490 Å³ per atom, a change of −0.9%, and the furthest that an atom moved within the cell was 0.031 Å. The conventional cell is then a = 10.128, b = 10.728 and c = 13.026 Å, with α = 87.5°, β = 89.7° and γ = 75.9°.

The force constants come from moving each of the 56 atoms of the primitive cell by ±0.02 Å along three axes, in a supercell of 1904 atoms whose shortest repeat is 36.0 Å. On a mesh of 8×8×6 wave vectors, which avoids Γ, the frequencies reach 13.98 THz and average 6.15 THz. The lowest is 0.08 THz, so none is imaginary.

The mesh's modes are spread as follows, per atom of the crystal. Each mode is divided among the elements by their shares of its kinetic energy.

| Frequency (THz) | All | Al | Cl | Bi |
| --- | --- | --- | --- | --- |
| 0.00 to 0.47 | 0.0086 | 0.0008 | 0.0047 | 0.0031 |
| 0.47 to 0.93 | 0.0847 | 0.0052 | 0.0405 | 0.0391 |
| 0.93 to 1.40 | 0.1090 | 0.0079 | 0.0569 | 0.0442 |
| 1.40 to 1.86 | 0.0977 | 0.0093 | 0.0656 | 0.0229 |
| 1.86 to 2.33 | 0.1048 | 0.0068 | 0.0778 | 0.0203 |
| 2.33 to 2.80 | 0.1175 | 0.0060 | 0.0888 | 0.0227 |
| 2.80 to 3.26 | 0.1692 | 0.0094 | 0.1455 | 0.0142 |
| 3.26 to 3.73 | 0.1474 | 0.0127 | 0.1240 | 0.0107 |
| 3.73 to 4.19 | 0.1557 | 0.0181 | 0.1310 | 0.0066 |
| 4.19 to 4.66 | 0.1302 | 0.0103 | 0.1163 | 0.0037 |
| 4.66 to 5.13 | 0.1081 | 0.0099 | 0.0952 | 0.0030 |
| 5.13 to 5.59 | 0.1361 | 0.0154 | 0.1185 | 0.0021 |
| 5.59 to 6.06 | 0.1738 | 0.0153 | 0.1559 | 0.0026 |
| 6.06 to 6.52 | 0.1454 | 0.0129 | 0.1291 | 0.0034 |
| 6.52 to 6.99 | 0.1364 | 0.0159 | 0.1175 | 0.0031 |
| 6.99 to 7.46 | 0.1412 | 0.0069 | 0.1307 | 0.0036 |
| 7.46 to 7.92 | 0.1542 | 0.0073 | 0.1440 | 0.0029 |
| 7.92 to 8.39 | 0.1317 | 0.0060 | 0.1241 | 0.0015 |
| 8.39 to 8.85 | 0.0340 | 0.0012 | 0.0324 | 0.0004 |
| 8.85 to 9.32 | 0.1786 | 0.0160 | 0.1624 | 0.0002 |
| 9.32 to 9.79 | 0.0705 | 0.0254 | 0.0446 | 0.0005 |
| 9.79 to 10.25 | 0.0556 | 0.0299 | 0.0249 | 0.0008 |
| 10.25 to 10.72 | 0.0887 | 0.0536 | 0.0341 | 0.0011 |
| 10.72 to 11.18 | 0.0492 | 0.0328 | 0.0159 | 0.0005 |
| 11.18 to 11.65 | 0.0272 | 0.0189 | 0.0081 | 0.0002 |
| 11.65 to 12.12 | 0.0687 | 0.0491 | 0.0193 | 0.0004 |
| 12.12 to 12.58 | 0.0791 | 0.0589 | 0.0199 | 0.0003 |
| 12.58 to 13.05 | 0.0549 | 0.0417 | 0.0130 | 0.0001 |
| 13.05 to 13.51 | 0.0257 | 0.0200 | 0.0057 | 0.0000 |
| 13.51 to 13.98 | 0.0162 | 0.0122 | 0.0039 | 0.0001 |

#### Heat capacity and entropy

With x = hν/kT, a mode adds k·x²eˣ/(eˣ − 1)² to the heat capacity, k[x/(eˣ − 1) − ln(1 − e⁻ˣ)] to the entropy, and hν/2 + kT ln(1 − e⁻ˣ) to the free energy. These are averaged over the mesh, and given per atom. The mean square frequency is 48.83 THz², which corresponds to a Debye temperature of (h/k)·√(5⟨ν²⟩/3) = 433 K.

| T (K) | Free energy (meV) | Energy (meV) | Entropy (k) | Cv (k) | Cv (J/(g K)) |
| --- | --- | --- | --- | --- | --- |
| 0 | 38.18 | 38.18 | 0.0000 | 0.0000 | 0.0000 |
| 30 | 37.99 | 38.55 | 0.2190 | 0.3749 | 0.0673 |
| 40 | 37.74 | 38.96 | 0.3524 | 0.5632 | 0.1011 |
| 50 | 37.37 | 39.52 | 0.4989 | 0.7576 | 0.1359 |
| 75 | 35.88 | 41.67 | 0.8960 | 1.2241 | 0.2197 |
| 100 | 33.51 | 44.74 | 1.3039 | 1.6153 | 0.2899 |
| 125 | 30.27 | 48.56 | 1.6984 | 1.9182 | 0.3442 |
| 150 | 26.21 | 52.95 | 2.0693 | 2.1454 | 0.3850 |
| 200 | 15.83 | 62.90 | 2.7312 | 2.4425 | 0.4383 |
| 250 | 2.81 | 73.82 | 3.2963 | 2.6145 | 0.4692 |
| 300 | −12.47 | 85.33 | 3.7831 | 2.7200 | 0.4881 |
| 350 | −29.70 | 97.21 | 4.2079 | 2.7884 | 0.5004 |
| 400 | −48.66 | 109.33 | 4.5834 | 2.8349 | 0.5087 |
| 450 | −69.14 | 121.62 | 4.9193 | 2.8678 | 0.5146 |
| 500 | −91.00 | 134.03 | 5.2228 | 2.8919 | 0.5190 |
| 600 | −138.36 | 159.10 | 5.7531 | 2.9239 | 0.5247 |
| 700 | −189.93 | 184.39 | 6.2055 | 2.9436 | 0.5282 |
| 800 | −245.14 | 209.82 | 6.5994 | 2.9566 | 0.5306 |
| 900 | −303.54 | 235.33 | 6.9482 | 2.9655 | 0.5322 |
| 1000 | −364.79 | 260.92 | 7.2610 | 2.9720 | 0.5333 |

#### Stiffness

The cell was strained by ±0.6% in each of the six Voigt directions, with shears as engineering strains, and its atoms were relaxed each time. x, y and z are the Cartesian axes in which the conventional cell's unit vectors are a = (1.000, 0.000, 0.000), b = (0.243, 0.970, 0.000), c = (0.005, 0.044, 0.999). Stresses are in GPa, and positive in tension.

| Strain | xx | yy | zz | yz | xz | xy | Energy (meV/atom) | Largest shift (Å) |
| --- | --- | --- | --- | --- | --- | --- | --- | --- |
| +xx | 0.185 | 0.098 | 0.107 | −0.010 | 0.036 | 0.060 | 0.088 | 0.022 |
| −xx | −0.192 | −0.104 | −0.110 | 0.009 | −0.036 | −0.059 | 0.091 | 0.022 |
| +yy | 0.099 | 0.131 | 0.095 | −0.031 | 0.000 | 0.041 | 0.061 | 0.023 |
| −yy | −0.103 | −0.137 | −0.099 | 0.030 | 0.000 | −0.040 | 0.066 | 0.023 |
| +zz | 0.106 | 0.095 | 0.234 | −0.060 | 0.046 | 0.032 | 0.111 | 0.023 |
| −zz | −0.111 | −0.099 | −0.238 | 0.062 | −0.046 | −0.032 | 0.112 | 0.024 |
| +yz | −0.010 | −0.031 | −0.061 | 0.065 | 0.000 | −0.022 | 0.033 | 0.014 |
| −yz | 0.009 | 0.030 | 0.061 | −0.066 | 0.000 | 0.022 | 0.033 | 0.014 |
| +xz | 0.035 | 0.000 | 0.045 | 0.000 | 0.059 | 0.013 | 0.030 | 0.016 |
| −xz | −0.036 | −0.001 | −0.046 | 0.000 | −0.058 | −0.013 | 0.030 | 0.016 |
| +xy | 0.058 | 0.040 | 0.032 | −0.022 | 0.013 | 0.083 | 0.041 | 0.014 |
| −xy | −0.060 | −0.041 | −0.033 | 0.023 | −0.013 | −0.082 | 0.041 | 0.014 |

Each column of the stiffness is the difference between two such stresses over 0.012. So C₁₁ = (0.185 − (−0.192))/0.012 = 31.4 GPa. Making the matrix symmetric and giving it the relaxed structure's symmetry changes no entry by more than 0.1 GPa.

| C (GPa) | xx | yy | zz | yz | xz | xy |
| --- | --- | --- | --- | --- | --- | --- |
| xx | 31.4 | 16.8 | 18.1 | −1.6 | 5.9 | 9.9 |
| yy | 16.8 | 22.4 | 16.1 | −5.1 | 0.1 | 6.7 |
| zz | 18.1 | 16.1 | 39.3 | −10.1 | 7.6 | 5.4 |
| yz | −1.6 | −5.1 | −10.1 | 10.9 | 0.0 | −3.7 |
| xz | 5.9 | 0.1 | 7.6 | 0.0 | 9.7 | 2.2 |
| xy | 9.9 | 6.7 | 5.4 | −3.7 | 2.2 | 13.7 |

Its least eigenvalue is 4.0 GPa, so it resists every strain. Its inverse is the compliance S, and one over the sum of S's upper left nine entries is the static bulk modulus under even pressure, 14.8 GPa.

#### Grüneisen parameters

The force constants were calculated again in each of the twelve strained cells. A mode with eigenvector e and angular frequency ω then has γᵢ = −⟨e|∂D/∂εᵢ|e⟩/(2ω²) = −∂ln ω/∂εᵢ, where D is the dynamical matrix, and its volume parameter is the mean of γ along x, y and z. The optical modes at Γ are these. Modes within 0.005 THz share their mean. No separate long-range electric term is added to the phonons, so the splitting of longitudinal from transverse optical modes is missing at Γ and rough near it.

| Mode | THz | Mostly | γ xx | γ yy | γ zz | γ volume |
| --- | --- | --- | --- | --- | --- | --- |
| 4 | 0.71 | Cl 48% | 0.53 | 1.59 | −0.47 | 0.55 |
| 5 | 0.91 | Bi 56% | 0.39 | 1.66 | −0.01 | 0.68 |
| 6 | 0.97 | Bi 59% | 1.39 | 1.28 | 0.93 | 1.20 |
| 7 | 1.03 | Bi 58% | 1.27 | 1.51 | −0.05 | 0.91 |
| 8 | 1.14 | Cl 54% | 1.81 | 1.94 | 0.21 | 1.32 |
| 9 | 1.15 | Cl 51% | 1.11 | 0.67 | 0.72 | 0.83 |
| 10 | 1.29 | Cl 55% | 0.96 | 1.08 | 1.02 | 1.02 |
| 11 | 1.31 | Cl 63% | 0.58 | 0.94 | 1.26 | 0.92 |
| 12 | 1.44 | Cl 59% | 1.61 | 1.93 | 0.96 | 1.50 |
| 13 | 1.54 | Bi 55% | 1.64 | 1.13 | 0.94 | 1.24 |
| 14 | 1.56 | Cl 65% | 1.72 | 1.39 | 0.95 | 1.35 |
| 15 | 1.80 | Cl 78% | 1.72 | 2.34 | 1.93 | 2.00 |
| 16 | 1.85 | Cl 78% | 1.66 | 1.61 | 1.75 | 1.68 |
| 17 | 1.92 | Cl 75% | 1.46 | 1.90 | 1.02 | 1.46 |
| 18 | 1.97 | Cl 86% | 1.61 | 1.84 | 0.52 | 1.32 |
| 19 | 2.02 | Cl 78% | 0.68 | 2.07 | 0.61 | 1.12 |
| 20 | 2.07 | Cl 82% | 1.90 | 1.67 | 0.80 | 1.46 |
| 21 | 2.18 | Cl 62% | 0.54 | 0.74 | 0.19 | 0.49 |
| 22 | 2.29 | Cl 73% | 1.13 | 0.81 | 0.39 | 0.78 |
| 23 | 2.33 | Cl 57% | 0.90 | 0.88 | 0.47 | 0.75 |
| 24 | 2.41 | Cl 79% | 1.16 | 1.39 | 0.87 | 1.14 |
| 25 | 2.46 | Cl 75% | 1.16 | 0.72 | 0.80 | 0.89 |
| 26 | 2.51 | Cl 64% | 0.96 | 1.00 | 0.82 | 0.93 |
| 27 | 2.60 | Cl 75% | 0.91 | 0.78 | 1.06 | 0.92 |
| 28 | 2.63 | Cl 77% | 0.85 | 1.31 | 1.32 | 1.16 |
| 29 | 2.73 | Cl 65% | 0.76 | 0.88 | 0.30 | 0.65 |
| 30 | 2.79 | Cl 84% | 1.19 | 0.92 | 0.90 | 1.00 |
| 31 | 2.86 | Cl 91% | 1.02 | 0.84 | 1.07 | 0.97 |
| 32 | 2.89 | Cl 88% | 1.22 | 0.94 | 1.28 | 1.15 |
| 33 | 2.95 | Cl 82% | 1.21 | 1.34 | 1.04 | 1.20 |
| 34 | 3.00 | Cl 90% | 1.25 | 1.12 | 1.26 | 1.21 |
| 35 | 3.04 | Cl 89% | 1.02 | 1.17 | 1.20 | 1.13 |
| 36 | 3.11 | Cl 90% | 1.17 | 0.85 | 1.08 | 1.04 |
| 37 | 3.14 | Cl 79% | 0.96 | 0.96 | 1.13 | 1.02 |
| 38 | 3.18 | Cl 92% | 1.20 | 0.90 | 0.93 | 1.01 |
| 39 | 3.24 | Cl 86% | 1.01 | 1.03 | 1.28 | 1.11 |
| 40 | 3.29 | Cl 88% | 1.13 | 0.78 | 1.14 | 1.02 |
| 41 | 3.33 | Cl 83% | 1.13 | 1.02 | 1.25 | 1.13 |
| 42 | 3.41 | Cl 89% | 1.01 | 0.99 | 1.23 | 1.08 |
| 43 | 3.44 | Cl 89% | 1.08 | 1.06 | 1.11 | 1.09 |
| 44 | 3.55 | Cl 85% | 0.86 | 0.88 | 1.19 | 0.97 |
| 45 | 3.61 | Cl 81% | 1.15 | 0.89 | 1.23 | 1.09 |
| 46 | 3.64 | Cl 79% | 0.99 | 0.82 | 1.44 | 1.09 |
| 47 | 3.69 | Cl 86% | 0.90 | 0.93 | 1.09 | 0.97 |
| 48 | 3.79 | Cl 85% | 1.11 | 0.86 | 1.47 | 1.15 |
| 49 | 3.84 | Cl 87% | 1.07 | 0.84 | 1.30 | 1.07 |
| 50 | 3.87 | Cl 83% | 0.97 | 1.09 | 1.14 | 1.07 |
| 51 | 3.91 | Cl 82% | 0.99 | 0.81 | 0.93 | 0.91 |
| 52 | 3.98 | Cl 81% | 0.98 | 0.95 | 0.96 | 0.96 |
| 53 | 4.04 | Cl 84% | 1.00 | 0.78 | 0.92 | 0.90 |
| 54 | 4.06 | Cl 88% | 0.94 | 0.78 | 0.86 | 0.86 |
| 55 | 4.12 | Cl 86% | 0.98 | 0.98 | 0.91 | 0.95 |
| 56 | 4.19 | Cl 90% | 0.92 | 0.96 | 1.00 | 0.96 |
| 57 | 4.23 | Cl 75% | 0.95 | 0.50 | 0.86 | 0.77 |
| 58 | 4.31 | Cl 90% | 1.02 | 0.89 | 1.09 | 1.00 |
| 59 | 4.34 | Cl 92% | 0.96 | 0.74 | 1.03 | 0.91 |
| 60 | 4.43 | Cl 96% | 0.86 | 0.99 | 1.12 | 0.99 |
| 61 | 4.51 | Cl 91% | 0.98 | 0.88 | 0.87 | 0.91 |
| 62 | 4.56 | Cl 88% | 0.99 | 0.84 | 1.16 | 1.00 |
| 63 | 4.62 | Cl 89% | 1.00 | 0.83 | 1.35 | 1.06 |
| 64 | 4.68 | Cl 89% | 1.00 | 1.01 | 0.99 | 1.00 |
| 65 | 4.74 | Cl 89% | 1.00 | 0.88 | 1.08 | 0.99 |
| 66 | 4.77 | Cl 87% | 1.01 | 0.81 | 1.02 | 0.95 |
| 67 | 4.88 | Cl 90% | 1.03 | 1.11 | 1.09 | 1.08 |
| 68 | 4.93 | Cl 92% | 0.93 | 0.91 | 1.23 | 1.03 |
| 69 | 5.05 | Cl 82% | 0.74 | 0.75 | 0.71 | 0.73 |
| 70 | 5.12 | Cl 86% | 0.83 | 0.80 | 1.06 | 0.90 |
| 71 | 5.29 | Cl 88% | 0.69 | 0.76 | 0.98 | 0.81 |
| 72 | 5.32 | Cl 89% | 0.83 | 0.74 | 0.84 | 0.80 |
| 73 | 5.38 | Cl 81% | 0.46 | 0.48 | 0.73 | 0.55 |
| 74 | 5.39 | Cl 87% | 0.77 | 0.76 | 0.92 | 0.82 |
| 75 | 5.49 | Cl 89% | 0.63 | 0.56 | 0.55 | 0.58 |
| 76 | 5.52 | Cl 84% | 0.66 | 0.65 | 0.72 | 0.67 |
| 77 | 5.59 | Cl 88% | 0.41 | 0.42 | 0.66 | 0.50 |
| 78 | 5.64 | Cl 82% | 0.51 | 0.45 | 0.60 | 0.52 |
| 79 | 5.72 | Cl 85% | 0.62 | 0.55 | 0.75 | 0.64 |
| 80 | 5.76 | Cl 88% | 0.75 | 0.63 | 0.85 | 0.74 |
| 81 | 5.82 | Cl 94% | 0.65 | 0.65 | 0.83 | 0.71 |
| 82 | 5.86 | Cl 89% | 0.67 | 0.59 | 0.61 | 0.62 |
| 83 | 5.88 | Cl 92% | 0.77 | 0.61 | 0.83 | 0.73 |
| 84 | 5.91 | Cl 93% | 0.86 | 0.71 | 0.80 | 0.79 |
| 85 | 5.99 | Cl 91% | 0.72 | 0.69 | 0.83 | 0.75 |
| 86 | 6.01 | Cl 92% | 0.72 | 0.55 | 0.81 | 0.69 |
| 87 | 6.09 | Cl 92% | 0.75 | 0.61 | 0.83 | 0.73 |
| 88 | 6.11 | Cl 91% | 0.77 | 0.57 | 0.86 | 0.74 |
| 89 | 6.15 | Cl 89% | 0.72 | 0.62 | 0.58 | 0.64 |
| 90 | 6.22 | Cl 87% | 0.54 | 0.55 | 0.55 | 0.55 |
| 91 | 6.25 | Cl 87% | 0.70 | 0.61 | 0.66 | 0.66 |
| 92 | 6.29 | Cl 90% | 0.58 | 0.52 | 0.81 | 0.64 |
| 93 | 6.37 | Cl 89% | 0.76 | 0.62 | 0.75 | 0.71 |
| 94 | 6.42 | Cl 91% | 0.55 | 0.62 | 0.71 | 0.63 |
| 95 | 6.48 | Cl 88% | 0.82 | 0.39 | 0.65 | 0.62 |
| 96 | 6.51 | Cl 88% | 0.61 | 0.53 | 0.83 | 0.65 |
| 97 | 6.58 | Cl 80% | 0.30 | 0.28 | 0.49 | 0.36 |
| 98 | 6.61 | Cl 90% | 0.53 | 0.50 | 0.59 | 0.54 |
| 99 | 6.67 | Cl 82% | 0.46 | 0.37 | 0.40 | 0.41 |
| 100 | 6.76 | Cl 87% | 0.52 | 0.44 | 0.67 | 0.54 |
| 101 | 6.79 | Cl 81% | 0.53 | 0.39 | 0.44 | 0.46 |
| 102 | 6.95 | Cl 88% | 0.50 | 0.46 | 0.51 | 0.49 |
| 103 | 7.05 | Cl 87% | 0.60 | 0.62 | 0.36 | 0.53 |
| 104 | 7.09 | Cl 90% | 0.55 | 0.43 | 0.73 | 0.57 |
| 105 | 7.14 | Cl 93% | 0.66 | 0.45 | 0.53 | 0.55 |
| 106 | 7.20 | Cl 94% | 0.66 | 0.41 | 0.46 | 0.51 |
| 107 | 7.30 | Cl 96% | 0.43 | 0.43 | 0.77 | 0.54 |
| 108 | 7.31 | Cl 92% | 0.45 | 0.39 | 0.62 | 0.49 |
| 109 | 7.39 | Cl 95% | 0.58 | 0.41 | 0.68 | 0.56 |
| 110 | 7.41 | Cl 92% | 0.49 | 0.29 | 0.46 | 0.41 |
| 111 | 7.45 | Cl 94% | 0.50 | 0.41 | 0.45 | 0.45 |
| 112 | 7.49 | Cl 91% | 0.51 | 0.36 | 0.60 | 0.49 |
| 113 | 7.57 | Cl 93% | 0.44 | 0.35 | 0.61 | 0.47 |
| 114 | 7.62 | Cl 91% | 0.38 | 0.28 | 0.43 | 0.37 |
| 115 | 7.69 | Cl 95% | 0.47 | 0.36 | 0.49 | 0.44 |
| 116 | 7.75 | Cl 96% | 0.62 | 0.58 | 0.58 | 0.59 |
| 117 | 7.77 | Cl 94% | 0.54 | 0.44 | 0.49 | 0.49 |
| 118 | 7.86 | Cl 95% | 0.33 | 0.47 | 0.59 | 0.46 |
| 119 | 7.94 | Cl 92% | 0.41 | 0.28 | 0.52 | 0.40 |
| 120 | 7.96 | Cl 91% | 0.39 | 0.29 | 0.54 | 0.40 |
| 121 | 7.97 | Cl 94% | 0.46 | 0.33 | 0.64 | 0.48 |
| 122 | 8.08 | Cl 93% | 0.43 | 0.32 | 0.50 | 0.42 |
| 123 | 8.20 | Cl 95% | 0.34 | 0.26 | 0.44 | 0.35 |
| 124 | 8.23 | Cl 95% | 0.32 | 0.34 | 0.53 | 0.40 |
| 125 | 8.29 | Cl 92% | 0.31 | 0.27 | 0.50 | 0.36 |
| 126 | 8.38 | Cl 98% | 0.46 | 0.40 | 0.53 | 0.46 |
| 127 | 8.40 | Cl 96% | 0.52 | 0.33 | 0.37 | 0.41 |
| 128 | 8.42 | Cl 94% | 0.33 | 0.36 | 0.38 | 0.36 |
| 129 | 8.92 | Cl 92% | 0.35 | 0.34 | 0.42 | 0.37 |
| 130 | 8.96 | Cl 83% | 0.57 | 0.38 | 0.51 | 0.49 |
| 131 | 8.97 | Cl 74% | 0.57 | 0.38 | 0.51 | 0.49 |
| 132 | 9.05 | Cl 94% | 0.41 | 0.33 | 0.35 | 0.36 |
| 133 | 9.09 | Cl 93% | 0.30 | 0.24 | 0.27 | 0.27 |
| 134 | 9.11 | Cl 93% | 0.35 | 0.34 | 0.40 | 0.36 |
| 135 | 9.13 | Cl 91% | 0.33 | 0.31 | 0.32 | 0.32 |
| 136 | 9.18 | Cl 93% | 0.29 | 0.30 | 0.34 | 0.31 |
| 137 | 9.28 | Cl 99% | 0.24 | 0.21 | 0.22 | 0.22 |
| 138 | 9.29 | Cl 96% | 0.26 | 0.24 | 0.35 | 0.28 |
| 139 | 9.37 | Cl 98% | 0.31 | 0.28 | 0.40 | 0.33 |
| 140 | 9.61 | Cl 53% | 0.49 | 0.52 | 1.07 | 0.69 |
| 141 | 9.65 | Cl 54% | 0.72 | 0.53 | 0.83 | 0.69 |
| 142 | 9.70 | Al 51% | 0.67 | 0.54 | 0.81 | 0.67 |
| 143 | 9.86 | Cl 50% | 0.98 | 0.58 | 0.64 | 0.73 |
| 144 | 10.04 | Al 58% | 0.84 | 0.48 | 0.51 | 0.61 |
| 145 | 10.15 | Al 55% | 0.28 | 0.57 | 0.74 | 0.53 |
| 146 | 10.21 | Al 56% | 0.81 | 0.37 | 0.60 | 0.59 |
| 147 | 10.33 | Al 55% | 0.54 | 0.46 | 0.63 | 0.54 |
| 148 | 10.43 | Al 60% | 0.74 | 0.33 | 0.30 | 0.45 |
| 149 | 10.51 | Al 66% | 0.02 | 0.24 | 0.64 | 0.30 |
| 150 | 10.59 | Al 61% | 0.38 | 0.27 | 0.63 | 0.42 |
| 151 | 10.74 | Al 63% | 0.62 | 0.42 | 0.43 | 0.49 |
| 152 | 11.01 | Al 69% | 0.35 | 0.41 | 0.48 | 0.41 |
| 153 | 11.10 | Al 66% | 0.23 | 0.50 | 0.82 | 0.52 |
| 154 | 11.49 | Al 69% | 0.36 | 0.34 | 0.49 | 0.40 |
| 155 | 11.55 | Al 71% | 0.70 | 0.26 | 0.06 | 0.34 |
| 156 | 11.72 | Al 70% | 0.41 | 0.35 | 0.55 | 0.44 |
| 157 | 11.84 | Al 71% | 0.25 | 0.33 | 0.66 | 0.41 |
| 158 | 12.06 | Al 73% | 0.53 | 0.29 | 0.38 | 0.40 |
| 159 | 12.12 | Al 73% | 0.58 | 0.36 | 0.27 | 0.40 |
| 160 | 12.18 | Al 73% | 0.40 | 0.26 | 0.41 | 0.36 |
| 161 | 12.26 | Al 75% | 0.34 | 0.32 | 0.35 | 0.33 |
| 162 | 12.38 | Al 75% | 0.30 | 0.33 | 0.54 | 0.39 |
| 163 | 12.50 | Al 76% | 0.33 | 0.42 | 0.41 | 0.39 |
| 164 | 12.57 | Al 76% | 0.59 | 0.33 | 0.28 | 0.40 |
| 165 | 12.69 | Al 76% | 0.21 | 0.18 | 0.59 | 0.33 |
| 166 | 12.97 | Al 77% | 0.39 | 0.48 | 0.48 | 0.45 |
| 167 | 13.15 | Al 78% | 0.40 | 0.33 | 0.46 | 0.40 |
| 168 | 13.27 | Al 77% | 0.32 | 0.25 | 0.48 | 0.35 |

Over the whole mesh, with the branches numbered by frequency at each wave vector:

| Branch | Range (THz) | Mean γ | Its standard deviation | Heat capacity at 300 K (k) | Mostly |
| --- | --- | --- | --- | --- | --- |
| 1 | 0.08 to 0.64 | 1.75 | 0.98 | 0.989 | Cl 51% |
| 2 | 0.18 to 0.71 | 1.41 | 0.73 | 0.999 | Cl 51% |
| 3 | 0.31 to 0.81 | 1.40 | 0.59 | 0.999 | Cl 49% |
| 4 | 0.69 to 0.88 | 1.40 | 0.44 | 0.999 | Bi 48% |
| 5 | 0.80 to 0.95 | 1.29 | 0.35 | 0.998 | Bi 50% |
| 6 | 0.88 to 1.01 | 1.28 | 0.24 | 0.998 | Bi 50% |
| 7 | 0.95 to 1.06 | 1.01 | 0.22 | 0.998 | Bi 55% |
| 8 | 1.02 to 1.18 | 1.32 | 0.31 | 0.997 | Cl 52% |
| 9 | 1.09 to 1.25 | 1.40 | 0.32 | 0.997 | Cl 57% |
| 10 | 1.16 to 1.33 | 1.32 | 0.31 | 0.997 | Cl 58% |
| 11 | 1.23 to 1.39 | 1.26 | 0.29 | 0.996 | Cl 57% |
| 12 | 1.35 to 1.51 | 1.21 | 0.30 | 0.996 | Cl 60% |
| 13 | 1.42 to 1.60 | 1.35 | 0.42 | 0.995 | Cl 62% |
| 14 | 1.46 to 1.69 | 1.31 | 0.32 | 0.995 | Cl 67% |
| 15 | 1.56 to 1.80 | 1.38 | 0.33 | 0.994 | Cl 71% |
| 16 | 1.64 to 1.88 | 1.33 | 0.20 | 0.994 | Cl 72% |
| 17 | 1.72 to 1.93 | 1.16 | 0.30 | 0.993 | Cl 71% |
| 18 | 1.83 to 1.98 | 1.09 | 0.19 | 0.992 | Cl 74% |
| 19 | 1.92 to 2.07 | 1.25 | 0.19 | 0.992 | Cl 75% |
| 20 | 1.97 to 2.16 | 1.25 | 0.17 | 0.991 | Cl 75% |
| 21 | 2.07 to 2.24 | 1.11 | 0.22 | 0.990 | Cl 74% |
| 22 | 2.14 to 2.32 | 0.91 | 0.12 | 0.989 | Cl 71% |
| 23 | 2.26 to 2.40 | 0.92 | 0.18 | 0.989 | Cl 73% |
| 24 | 2.34 to 2.44 | 1.00 | 0.14 | 0.988 | Cl 77% |
| 25 | 2.40 to 2.50 | 0.92 | 0.11 | 0.987 | Cl 75% |
| 26 | 2.49 to 2.61 | 1.01 | 0.11 | 0.986 | Cl 78% |
| 27 | 2.57 to 2.66 | 0.88 | 0.16 | 0.986 | Cl 72% |
| 28 | 2.61 to 2.73 | 0.93 | 0.10 | 0.985 | Cl 73% |
| 29 | 2.68 to 2.78 | 0.97 | 0.12 | 0.984 | Cl 78% |
| 30 | 2.75 to 2.85 | 1.03 | 0.08 | 0.983 | Cl 85% |
| 31 | 2.81 to 2.90 | 1.02 | 0.09 | 0.983 | Cl 84% |
| 32 | 2.87 to 2.96 | 1.06 | 0.10 | 0.982 | Cl 84% |
| 33 | 2.92 to 3.00 | 1.12 | 0.12 | 0.981 | Cl 88% |
| 34 | 2.96 to 3.06 | 1.08 | 0.09 | 0.981 | Cl 86% |
| 35 | 3.03 to 3.11 | 1.08 | 0.09 | 0.980 | Cl 85% |
| 36 | 3.10 to 3.17 | 1.01 | 0.06 | 0.979 | Cl 85% |
| 37 | 3.15 to 3.22 | 1.03 | 0.07 | 0.979 | Cl 86% |
| 38 | 3.18 to 3.25 | 1.03 | 0.07 | 0.978 | Cl 89% |
| 39 | 3.23 to 3.28 | 1.03 | 0.06 | 0.978 | Cl 87% |
| 40 | 3.28 to 3.35 | 1.11 | 0.08 | 0.977 | Cl 85% |
| 41 | 3.32 to 3.40 | 1.08 | 0.08 | 0.976 | Cl 85% |
| 42 | 3.35 to 3.43 | 1.08 | 0.09 | 0.976 | Cl 85% |
| 43 | 3.42 to 3.48 | 1.04 | 0.07 | 0.975 | Cl 86% |
| 44 | 3.47 to 3.58 | 1.03 | 0.07 | 0.974 | Cl 85% |
| 45 | 3.57 to 3.63 | 1.04 | 0.06 | 0.973 | Cl 82% |
| 46 | 3.62 to 3.69 | 0.95 | 0.04 | 0.972 | Cl 82% |
| 47 | 3.67 to 3.74 | 0.93 | 0.05 | 0.971 | Cl 82% |
| 48 | 3.71 to 3.82 | 1.01 | 0.09 | 0.970 | Cl 84% |
| 49 | 3.79 to 3.86 | 1.02 | 0.07 | 0.969 | Cl 84% |
| 50 | 3.84 to 3.92 | 1.04 | 0.09 | 0.969 | Cl 85% |
| 51 | 3.89 to 3.96 | 1.04 | 0.13 | 0.968 | Cl 85% |
| 52 | 3.94 to 4.02 | 0.94 | 0.05 | 0.967 | Cl 82% |
| 53 | 4.02 to 4.07 | 0.97 | 0.06 | 0.966 | Cl 85% |
| 54 | 4.06 to 4.12 | 0.85 | 0.05 | 0.965 | Cl 83% |
| 55 | 4.10 to 4.15 | 0.95 | 0.05 | 0.964 | Cl 86% |
| 56 | 4.14 to 4.22 | 0.90 | 0.07 | 0.963 | Cl 83% |
| 57 | 4.20 to 4.28 | 0.96 | 0.10 | 0.962 | Cl 85% |
| 58 | 4.26 to 4.34 | 1.00 | 0.03 | 0.961 | Cl 91% |
| 59 | 4.34 to 4.41 | 0.96 | 0.04 | 0.960 | Cl 91% |
| 60 | 4.40 to 4.50 | 0.93 | 0.05 | 0.959 | Cl 91% |
| 61 | 4.49 to 4.54 | 0.91 | 0.04 | 0.958 | Cl 91% |
| 62 | 4.52 to 4.61 | 0.97 | 0.04 | 0.957 | Cl 89% |
| 63 | 4.59 to 4.67 | 0.99 | 0.04 | 0.956 | Cl 90% |
| 64 | 4.65 to 4.73 | 0.99 | 0.03 | 0.954 | Cl 90% |
| 65 | 4.73 to 4.82 | 0.89 | 0.06 | 0.953 | Cl 87% |
| 66 | 4.77 to 4.90 | 0.81 | 0.11 | 0.951 | Cl 83% |
| 67 | 4.87 to 4.96 | 0.95 | 0.10 | 0.950 | Cl 89% |
| 68 | 4.92 to 5.02 | 1.01 | 0.07 | 0.949 | Cl 91% |
| 69 | 5.00 to 5.10 | 0.96 | 0.11 | 0.947 | Cl 88% |
| 70 | 5.10 to 5.25 | 0.94 | 0.06 | 0.945 | Cl 88% |
| 71 | 5.22 to 5.32 | 0.83 | 0.07 | 0.943 | Cl 87% |
| 72 | 5.30 to 5.36 | 0.76 | 0.05 | 0.941 | Cl 87% |
| 73 | 5.35 to 5.41 | 0.74 | 0.05 | 0.940 | Cl 86% |
| 74 | 5.39 to 5.48 | 0.69 | 0.05 | 0.939 | Cl 87% |
| 75 | 5.46 to 5.53 | 0.68 | 0.06 | 0.938 | Cl 87% |
| 76 | 5.51 to 5.58 | 0.65 | 0.04 | 0.937 | Cl 87% |
| 77 | 5.55 to 5.62 | 0.59 | 0.06 | 0.936 | Cl 87% |
| 78 | 5.59 to 5.66 | 0.63 | 0.09 | 0.935 | Cl 86% |
| 79 | 5.64 to 5.75 | 0.65 | 0.05 | 0.934 | Cl 88% |
| 80 | 5.69 to 5.80 | 0.66 | 0.04 | 0.932 | Cl 89% |
| 81 | 5.77 to 5.85 | 0.68 | 0.03 | 0.931 | Cl 90% |
| 82 | 5.82 to 5.88 | 0.70 | 0.02 | 0.930 | Cl 92% |
| 83 | 5.87 to 5.92 | 0.69 | 0.03 | 0.929 | Cl 91% |
| 84 | 5.91 to 5.97 | 0.69 | 0.04 | 0.928 | Cl 90% |
| 85 | 5.95 to 6.02 | 0.68 | 0.03 | 0.927 | Cl 91% |
| 86 | 5.99 to 6.05 | 0.67 | 0.04 | 0.926 | Cl 91% |
| 87 | 6.03 to 6.09 | 0.69 | 0.04 | 0.925 | Cl 91% |
| 88 | 6.07 to 6.15 | 0.67 | 0.04 | 0.924 | Cl 90% |
| 89 | 6.10 to 6.19 | 0.65 | 0.04 | 0.923 | Cl 90% |
| 90 | 6.16 to 6.24 | 0.63 | 0.04 | 0.922 | Cl 89% |
| 91 | 6.21 to 6.29 | 0.63 | 0.04 | 0.921 | Cl 88% |
| 92 | 6.27 to 6.37 | 0.60 | 0.05 | 0.919 | Cl 88% |
| 93 | 6.33 to 6.44 | 0.60 | 0.06 | 0.917 | Cl 87% |
| 94 | 6.41 to 6.50 | 0.60 | 0.04 | 0.916 | Cl 88% |
| 95 | 6.48 to 6.58 | 0.62 | 0.04 | 0.914 | Cl 87% |
| 96 | 6.50 to 6.64 | 0.56 | 0.05 | 0.913 | Cl 86% |
| 97 | 6.57 to 6.67 | 0.50 | 0.06 | 0.911 | Cl 85% |
| 98 | 6.62 to 6.72 | 0.45 | 0.05 | 0.910 | Cl 84% |
| 99 | 6.67 to 6.79 | 0.48 | 0.05 | 0.909 | Cl 86% |
| 100 | 6.74 to 6.86 | 0.46 | 0.05 | 0.907 | Cl 85% |
| 101 | 6.78 to 6.93 | 0.53 | 0.04 | 0.905 | Cl 87% |
| 102 | 6.92 to 6.99 | 0.53 | 0.03 | 0.903 | Cl 89% |
| 103 | 6.96 to 7.08 | 0.54 | 0.03 | 0.901 | Cl 90% |
| 104 | 7.03 to 7.12 | 0.57 | 0.03 | 0.900 | Cl 92% |
| 105 | 7.09 to 7.16 | 0.58 | 0.04 | 0.898 | Cl 92% |
| 106 | 7.13 to 7.23 | 0.58 | 0.04 | 0.897 | Cl 93% |
| 107 | 7.22 to 7.29 | 0.55 | 0.03 | 0.895 | Cl 93% |
| 108 | 7.26 to 7.35 | 0.50 | 0.04 | 0.893 | Cl 93% |
| 109 | 7.34 to 7.42 | 0.48 | 0.05 | 0.892 | Cl 94% |
| 110 | 7.39 to 7.48 | 0.52 | 0.04 | 0.890 | Cl 94% |
| 111 | 7.42 to 7.51 | 0.48 | 0.04 | 0.889 | Cl 94% |
| 112 | 7.49 to 7.58 | 0.47 | 0.03 | 0.887 | Cl 93% |
| 113 | 7.54 to 7.63 | 0.46 | 0.03 | 0.886 | Cl 93% |
| 114 | 7.61 to 7.68 | 0.44 | 0.04 | 0.884 | Cl 93% |
| 115 | 7.64 to 7.74 | 0.47 | 0.03 | 0.883 | Cl 94% |
| 116 | 7.68 to 7.79 | 0.50 | 0.04 | 0.881 | Cl 94% |
| 117 | 7.77 to 7.86 | 0.48 | 0.03 | 0.879 | Cl 95% |
| 118 | 7.85 to 7.90 | 0.41 | 0.04 | 0.878 | Cl 92% |
| 119 | 7.88 to 7.95 | 0.43 | 0.04 | 0.876 | Cl 93% |
| 120 | 7.92 to 8.00 | 0.47 | 0.04 | 0.876 | Cl 94% |
| 121 | 7.96 to 8.03 | 0.40 | 0.04 | 0.874 | Cl 93% |
| 122 | 8.05 to 8.09 | 0.41 | 0.03 | 0.872 | Cl 93% |
| 123 | 8.18 to 8.22 | 0.34 | 0.02 | 0.868 | Cl 93% |
| 124 | 8.22 to 8.26 | 0.44 | 0.03 | 0.867 | Cl 97% |
| 125 | 8.27 to 8.33 | 0.39 | 0.02 | 0.865 | Cl 96% |
| 126 | 8.33 to 8.39 | 0.38 | 0.04 | 0.863 | Cl 94% |
| 127 | 8.38 to 8.43 | 0.40 | 0.04 | 0.862 | Cl 95% |
| 128 | 8.42 to 8.46 | 0.37 | 0.04 | 0.861 | Cl 95% |
| 129 | 8.91 to 8.95 | 0.40 | 0.03 | 0.846 | Cl 90% |
| 130 | 8.95 to 8.98 | 0.48 | 0.05 | 0.845 | Cl 78% |
| 131 | 8.97 to 9.00 | 0.46 | 0.06 | 0.844 | Cl 83% |
| 132 | 9.01 to 9.06 | 0.37 | 0.01 | 0.843 | Cl 92% |
| 133 | 9.08 to 9.12 | 0.30 | 0.01 | 0.841 | Cl 93% |
| 134 | 9.11 to 9.14 | 0.35 | 0.03 | 0.840 | Cl 92% |
| 135 | 9.13 to 9.17 | 0.33 | 0.03 | 0.839 | Cl 92% |
| 136 | 9.17 to 9.19 | 0.30 | 0.02 | 0.838 | Cl 93% |
| 137 | 9.27 to 9.28 | 0.22 | 0.01 | 0.835 | Cl 99% |
| 138 | 9.28 to 9.30 | 0.29 | 0.01 | 0.835 | Cl 96% |
| 139 | 9.37 to 9.38 | 0.33 | 0.00 | 0.832 | Cl 98% |
| 140 | 9.55 to 9.61 | 0.69 | 0.01 | 0.826 | Cl 53% |
| 141 | 9.66 to 9.73 | 0.69 | 0.02 | 0.821 | Cl 52% |
| 142 | 9.70 to 9.80 | 0.67 | 0.02 | 0.820 | Al 51% |
| 143 | 9.78 to 9.89 | 0.70 | 0.03 | 0.817 | Al 49% |
| 144 | 10.04 to 10.10 | 0.63 | 0.01 | 0.809 | Al 57% |
| 145 | 10.13 to 10.17 | 0.54 | 0.01 | 0.806 | Al 55% |
| 146 | 10.22 to 10.35 | 0.54 | 0.03 | 0.802 | Al 57% |
| 147 | 10.32 to 10.41 | 0.50 | 0.03 | 0.799 | Al 58% |
| 148 | 10.39 to 10.52 | 0.46 | 0.04 | 0.796 | Al 60% |
| 149 | 10.50 to 10.66 | 0.41 | 0.06 | 0.792 | Al 63% |
| 150 | 10.59 to 10.73 | 0.44 | 0.04 | 0.789 | Al 63% |
| 151 | 10.69 to 10.98 | 0.39 | 0.05 | 0.784 | Al 66% |
| 152 | 10.84 to 11.13 | 0.40 | 0.05 | 0.779 | Al 67% |
| 153 | 10.99 to 11.40 | 0.48 | 0.03 | 0.773 | Al 67% |
| 154 | 11.31 to 11.53 | 0.41 | 0.03 | 0.762 | Al 69% |
| 155 | 11.56 to 11.76 | 0.38 | 0.03 | 0.754 | Al 70% |
| 156 | 11.71 to 11.90 | 0.40 | 0.02 | 0.749 | Al 70% |
| 157 | 11.84 to 12.03 | 0.40 | 0.02 | 0.744 | Al 72% |
| 158 | 12.03 to 12.12 | 0.40 | 0.02 | 0.740 | Al 73% |
| 159 | 12.09 to 12.21 | 0.38 | 0.02 | 0.737 | Al 73% |
| 160 | 12.15 to 12.34 | 0.37 | 0.02 | 0.733 | Al 74% |
| 161 | 12.26 to 12.48 | 0.38 | 0.02 | 0.729 | Al 75% |
| 162 | 12.37 to 12.59 | 0.38 | 0.01 | 0.725 | Al 75% |
| 163 | 12.49 to 12.74 | 0.39 | 0.02 | 0.721 | Al 75% |
| 164 | 12.55 to 12.79 | 0.38 | 0.01 | 0.717 | Al 76% |
| 165 | 12.69 to 12.97 | 0.38 | 0.02 | 0.712 | Al 76% |
| 166 | 12.95 to 13.18 | 0.42 | 0.02 | 0.705 | Al 77% |
| 167 | 13.11 to 13.26 | 0.40 | 0.01 | 0.700 | Al 78% |
| 168 | 13.31 to 13.98 | 0.36 | 0.01 | 0.679 | Al 76% |

#### Expansion to first order

Warming at a fixed cell builds up a thermal pressure, positive in compression, whose slope with temperature is Σ c·γᵢ/V over the modes, where c is a mode's heat capacity. Letting the cell yield turns that into α = S·Σ c·γ/V. At 300 K, Cv = 2.7200 k per atom and V = 24.490 Å³ per atom, so Cv/V = 1.5334 MPa/K.

| Direction | γ, weighted by heat capacity | Thermal pressure's slope (MPa/K) | α (10⁻⁶/K) |
| --- | --- | --- | --- |
| xx | 0.785 | 1.204 | 21.34 |
| yy | 0.760 | 1.165 | 37.25 |
| zz | 0.757 | 1.160 | 13.19 |
| yz | −0.076 | −0.116 | 13.44 |
| xz | 0.056 | 0.085 | −9.24 |
| xy | 0.071 | 0.108 | −25.74 |

The first three add up to a volume coefficient of 71.8×10⁻⁶/K, and the shears are engineering strains. The tensor's principal values are 11.0, 14.3, 46.4×10⁻⁶/K. Zero-point motion alone swells the static cell by 0.72% in volume. The heat capacity at constant pressure adds T·V·α·C·α, which is 0.0422 k per atom at 300 K.

| T (K) | γ = αBV/Cv | α along a (10⁻⁶/K) | along b | along c | α volume | Volume over the static one (%) | Cp (J/(K mol of atoms)) |
| --- | --- | --- | --- | --- | --- | --- | --- |
| 30 | 1.638 | 7.09 | 11.18 | 0.27 | 23.37 | 0.753 | 3.121 |
| 40 | 1.420 | 9.04 | 14.15 | 1.79 | 30.42 | 0.780 | 4.692 |
| 50 | 1.262 | 10.71 | 16.58 | 3.30 | 36.39 | 0.814 | 6.315 |
| 75 | 1.022 | 13.92 | 21.03 | 6.44 | 47.59 | 0.920 | 10.216 |
| 100 | 0.896 | 16.14 | 23.91 | 8.65 | 55.06 | 1.049 | 13.498 |
| 125 | 0.824 | 17.69 | 25.84 | 10.19 | 60.12 | 1.193 | 16.049 |
| 150 | 0.780 | 18.78 | 27.17 | 11.27 | 63.64 | 1.348 | 17.974 |
| 200 | 0.731 | 20.13 | 28.80 | 12.60 | 67.97 | 1.678 | 20.516 |
| 250 | 0.707 | 20.89 | 29.69 | 13.34 | 70.35 | 2.025 | 22.018 |
| 300 | 0.693 | 21.34 | 30.23 | 13.78 | 71.78 | 2.380 | 22.966 |
| 350 | 0.685 | 21.63 | 30.57 | 14.07 | 72.69 | 2.742 | 23.604 |
| 400 | 0.680 | 21.83 | 30.80 | 14.26 | 73.31 | 3.107 | 24.060 |
| 450 | 0.676 | 21.97 | 30.96 | 14.39 | 73.74 | 3.474 | 24.402 |
| 500 | 0.673 | 22.07 | 31.08 | 14.49 | 74.05 | 3.844 | 24.670 |
| 600 | 0.669 | 22.20 | 31.23 | 14.62 | 74.47 | 4.587 | 25.070 |

Under 30 K the mesh is too coarse for the few modes that count. By 700 K the strain from warming has passed 1.7% in the mean or 3% in one direction, and a theory of first order gives no value.

#### The quasi-harmonic approximation over volume

At each of these volumes the cell's shape and the atoms were relaxed in the static potential, and the phonons were calculated again. Energies are in meV per atom, the static one being measured from the static minimum.

| Change (%) | Volume (Å³/atom) | Static energy | Static pressure (GPa) | Lowest mode (THz) | Mean (THz) | Phonons' free energy at 0 K | 300 K | 600 K | 900 K | In the fit |
| --- | --- | --- | --- | --- | --- | --- | --- | --- | --- | --- |
| −3.5 | 23.633 | 1.59 | 0.633 | 0.11 | 6.261 | 38.84 | −10.43 | −134.46 | −297.75 | yes |
| −2.0 | 24.000 | 0.49 | 0.332 | 0.10 | 6.213 | 38.54 | −11.32 | −136.15 | −300.26 | yes |
| −1.0 | 24.245 | 0.12 | 0.157 | 0.09 | 6.182 | 38.35 | −11.92 | −137.31 | −301.98 | yes |
| 0.0 | 24.490 | 0.00 | 0.000 | 0.08 | 6.155 | 38.18 | −12.47 | −138.36 | −303.54 | yes |
| 1.0 | 24.735 | 0.11 | −0.140 | 0.06 | 6.129 | 38.02 | −12.99 | −139.37 | −305.05 | yes |
| 2.0 | 24.980 | 0.42 | −0.264 | 0.05 | 6.106 | 37.88 | −13.49 | −140.34 | −306.49 | yes |
| 3.5 | 25.347 | 1.21 | −0.422 | 0.05 | 6.075 | 37.69 | −14.16 | −141.62 | −308.39 | yes |
| 5.0 | 25.714 | 2.33 | −0.549 | 0.04 | 6.049 | 37.53 | −14.79 | −142.84 | −310.22 | yes |
| 7.0 | 26.204 | 4.21 | −0.674 | 0.03i | 6.021 | 37.35 | −15.52 | −144.26 | −312.33 | no |
| 9.5 | 26.816 | 6.98 | −0.765 | 0.14i | 5.997 | 37.20 | −16.29 | −145.76 | −314.56 | no |

Modes that are imaginary or under 0.1 THz are left out of the sums, and take their entropy with them. So the fit uses the longest run of volumes round the static one in which a real lowest mode keeps a third of its frequency, the share that is left out changes by under 0.05%, the cell relaxed, and the results lie on smooth curves.

The static energy is fitted by a third-order Birch–Murnaghan curve, which gives the calculated pressures within 0.01 GPa, and the phonons' free energy by a parabola, which misses it at 300 K by at most 0.023 meV per atom. Their sum F is least at the equilibrium volume. There B = V·∂²F/∂V², α = (∂s/∂V)/B with s the entropy, and Cp = Cv + T·V·B·α².

| T (K) | Volume (Å³/atom) | B (GPa) | α volume (10⁻⁶/K) | The same to first order | Cp (J/(K mol of atoms)) |
| --- | --- | --- | --- | --- | --- |
| 0 | 24.6645 | 14.6 | 0.0 | 0.0 | 0.000 |
| 50 | 24.6869 | 14.4 | 36.1 | 36.4 | 6.359 |
| 75 | 24.7129 | 14.3 | 47.1 | 47.6 | 10.265 |
| 100 | 24.7447 | 14.2 | 54.5 | 55.1 | 13.546 |
| 125 | 24.7801 | 14.1 | 59.5 | 60.1 | 16.093 |
| 150 | 24.8181 | 13.9 | 63.0 | 63.6 | 18.010 |
| 200 | 24.8992 | 13.7 | 67.2 | 68.0 | 20.535 |
| 250 | 24.9846 | 13.4 | 69.3 | 70.4 | 22.017 |
| 300 | 25.0720 | 13.2 | 70.5 | 71.8 | 22.943 |
| 350 | 25.1610 | 13.0 | 71.0 | 72.7 | 23.557 |
| 400 | 25.2505 | 12.8 | 71.1 | 73.3 | 23.986 |
| 450 | 25.3400 | 12.6 | 70.9 | 73.7 | 24.299 |
| 500 | 25.4301 | 12.4 | 70.5 | 74.1 | 24.535 |
| 600 | 25.6080 | 12.1 | 69.2 | 74.5 | 24.862 |

By 700 K the least free energy has left the volumes in the fit, and no value is given.

#### Error bars

The first-order calculation was repeated with a supercell of 840 atoms, a mesh of 6×6×4 and strains of ±1.0%. Its lowest mode is 0.64i THz. At 300 K the two runs give the following.

| Run | α along a (10⁻⁶/K) | along b | along c | α volume | γ = αBV/Cv | Static B (GPa) | Cp (J/(K mol of atoms)) | Entropy (J/(K mol of atoms)) |
| --- | --- | --- | --- | --- | --- | --- | --- | --- |
| Main | 21.34 | 30.23 | 13.78 | 71.78 | 0.69 | 14.82 | 22.97 | 31.45 |
| Repeated | 20.34 | 31.67 | 14.85 | 73.44 | 0.71 | 14.86 | 22.96 | 31.39 |

The fit over volume was repeated without an outer volume.

| Fit | B (GPa) | α volume (10⁻⁶/K) |
| --- | --- | --- |
| All volumes | 13.20 | 70.45 |
| Without the smallest | 13.40 | 69.21 |
| Without the largest | 13.21 | 70.53 |

The potential was tested against r²SCAN+rVV10 in a cell of 56 atoms of ordering F1-3, at rest and with every atom moved at random by about 0.06 Å along each axis, one way and then the opposite way. The part of the forces that changes sign is harmonic, and the part that keeps its sign is anharmonic.

| Part | DFT's rms force (eV/Å) | The potential's over DFT's, by least squares | Rms miss |
| --- | --- | --- | --- |
| Harmonic | 0.4568 | 0.98 | 6% |
| Anharmonic | 0.1075 | 0.99 | 4% |

Scaling each set of constants to match DFT gives a further row. The expansion goes as the cubic constants over the square of the harmonic ones, γ as their plain ratio, B as the harmonic ones, and the entropy as −1.5R times their logarithm.

| Value | Source | Arithmetic | Change |
| --- | --- | --- | --- |
| Volume expansion, first order (10⁻⁶/K) | supercell, mesh and strain | 73.44 − 71.78 | 1.66 |
| Volume expansion, first order (10⁻⁶/K) | the two theories | 70.45 − 71.78 | −1.33 |
| Volume expansion, first order (10⁻⁶/K) | the potential against DFT | 71.78 × (0.98²/0.99 − 1) | −2.15 |
| Volume expansion, quasi-harmonic over volume (10⁻⁶/K) | the two theories | 71.78 − 70.45 | 1.33 |
| Volume expansion, quasi-harmonic over volume (10⁻⁶/K) | the fit's range | 69.21 − 70.45 | −1.24 |
| Volume expansion, quasi-harmonic over volume (10⁻⁶/K) | the potential against DFT | 70.45 × (0.98²/0.99 − 1) | −2.11 |
| Grüneisen parameter, αBV/Cv | supercell, mesh and strain | 0.71 − 0.69 | 0.02 |
| Grüneisen parameter, αBV/Cv | the two theories | −1.33 × 0.0097, which is BV/Cv in 10⁶ K | −0.01 |
| Grüneisen parameter, αBV/Cv | the potential against DFT | 0.69 × (0.98/0.99 − 1) | −0.01 |
| Cp (J/(K mol of atoms)) | supercell, mesh and strain | 22.96 − 22.97 | −0.01 |
| Cp (J/(K mol of atoms)) | the expansion's bar | 2 × 3.02/71.78 × 0.35, which is Cp − Cv | 0.03 |
| Vibrational entropy (J/(K mol of atoms)) | supercell, mesh and strain | 31.39 − 31.45 | −0.06 |
| Vibrational entropy (J/(K mol of atoms)) | the potential against DFT | 1.5R × ln 0.98 | −0.25 |
| Static bulk modulus (GPa) | supercell, mesh and strain | 14.86 − 14.82 | 0.04 |
| Static bulk modulus (GPa) | the potential against DFT | 14.82 × (1/0.98 − 1) | 0.30 |
| Bulk modulus, quasi-harmonic over volume (GPa) | the fit's range | 13.40 − 13.20 | 0.20 |
| Bulk modulus, quasi-harmonic over volume (GPa) | the potential against DFT | 13.20 × (1/0.98 − 1) | 0.27 |

A value's bar is the root of the sum of the squares of its changes, and at least one in the last place that is printed.

### Ordering F1-28

The ordering (P1, 56 atoms) was taken from DFT and relaxed again in the learned potential, since phonons need a structure at rest in the forces that are used. Its volume went from 24.743 to 24.535 Å³ per atom, a change of −0.8%, and the furthest that an atom moved within the cell was 0.050 Å. The conventional cell is then a = 10.150, b = 10.834 and c = 12.932 Å, with α = 86.3°, β = 89.4° and γ = 75.5°.

The force constants come from moving each of the 56 atoms of the primitive cell by ±0.02 Å along three axes, in a supercell of 1792 atoms whose shortest repeat is 37.8 Å. On a mesh of 8×8×6 wave vectors, which avoids Γ, the frequencies reach 13.90 THz and average 6.14 THz. As interpolated, the lowest is imaginary, at 0.03i THz, and the 0.01% of the modes that are imaginary or under 0.1 THz are left out of every sum.

The softest interpolated modes were calculated again in supercells that hold their wave vectors, which are given in the conventional cell's reciprocal axes.

| q | Atoms in the supercell | Lowest mode as interpolated (THz) | Calculated directly (THz) |
| --- | --- | --- | --- |
| (1/14, −1/14, −1/14) | 784 | 0.10i | 0.11 |

The mesh's modes are spread as follows, per atom of the crystal. Each mode is divided among the elements by their shares of its kinetic energy.

| Frequency (THz) | All | Al | Bi | Cl |
| --- | --- | --- | --- | --- |
| 0.00 to 0.46 | 0.0084 | 0.0008 | 0.0031 | 0.0045 |
| 0.46 to 0.93 | 0.0868 | 0.0050 | 0.0414 | 0.0403 |
| 0.93 to 1.39 | 0.1101 | 0.0084 | 0.0423 | 0.0595 |
| 1.39 to 1.85 | 0.0917 | 0.0094 | 0.0203 | 0.0621 |
| 1.85 to 2.32 | 0.1137 | 0.0070 | 0.0254 | 0.0813 |
| 2.32 to 2.78 | 0.1018 | 0.0055 | 0.0172 | 0.0791 |
| 2.78 to 3.24 | 0.1644 | 0.0077 | 0.0165 | 0.1403 |
| 3.24 to 3.71 | 0.1669 | 0.0145 | 0.0109 | 0.1415 |
| 3.71 to 4.17 | 0.1479 | 0.0160 | 0.0055 | 0.1264 |
| 4.17 to 4.64 | 0.1327 | 0.0125 | 0.0035 | 0.1167 |
| 4.64 to 5.10 | 0.1077 | 0.0082 | 0.0036 | 0.0959 |
| 5.10 to 5.56 | 0.1354 | 0.0169 | 0.0022 | 0.1164 |
| 5.56 to 6.03 | 0.1610 | 0.0141 | 0.0020 | 0.1450 |
| 6.03 to 6.49 | 0.1493 | 0.0150 | 0.0028 | 0.1315 |
| 6.49 to 6.95 | 0.1412 | 0.0137 | 0.0044 | 0.1231 |
| 6.95 to 7.42 | 0.1350 | 0.0081 | 0.0038 | 0.1231 |
| 7.42 to 7.88 | 0.1493 | 0.0063 | 0.0028 | 0.1402 |
| 7.88 to 8.34 | 0.1289 | 0.0071 | 0.0016 | 0.1202 |
| 8.34 to 8.81 | 0.0535 | 0.0019 | 0.0006 | 0.0509 |
| 8.81 to 9.27 | 0.1568 | 0.0154 | 0.0004 | 0.1410 |
| 9.27 to 9.73 | 0.0973 | 0.0296 | 0.0010 | 0.0667 |
| 9.73 to 10.20 | 0.0493 | 0.0251 | 0.0005 | 0.0236 |
| 10.20 to 10.66 | 0.0745 | 0.0446 | 0.0009 | 0.0291 |
| 10.66 to 11.12 | 0.0520 | 0.0344 | 0.0006 | 0.0170 |
| 11.12 to 11.59 | 0.0419 | 0.0284 | 0.0004 | 0.0131 |
| 11.59 to 12.05 | 0.0551 | 0.0389 | 0.0004 | 0.0158 |
| 12.05 to 12.51 | 0.0830 | 0.0614 | 0.0003 | 0.0213 |
| 12.51 to 12.98 | 0.0571 | 0.0436 | 0.0001 | 0.0133 |
| 12.98 to 13.44 | 0.0317 | 0.0244 | 0.0001 | 0.0073 |
| 13.44 to 13.91 | 0.0157 | 0.0118 | 0.0001 | 0.0038 |

#### Heat capacity and entropy

With x = hν/kT, a mode adds k·x²eˣ/(eˣ − 1)² to the heat capacity, k[x/(eˣ − 1) − ln(1 − e⁻ˣ)] to the entropy, and hν/2 + kT ln(1 − e⁻ˣ) to the free energy. These are averaged over the mesh, and given per atom. The mean square frequency is 48.66 THz², which corresponds to a Debye temperature of (h/k)·√(5⟨ν²⟩/3) = 432 K.

| T (K) | Free energy (meV) | Energy (meV) | Entropy (k) | Cv (k) | Cv (J/(g K)) |
| --- | --- | --- | --- | --- | --- |
| 0 | 38.11 | 38.11 | 0.0000 | 0.0000 | 0.0000 |
| 30 | 37.91 | 38.49 | 0.2212 | 0.3755 | 0.0674 |
| 40 | 37.67 | 38.89 | 0.3548 | 0.5644 | 0.1013 |
| 50 | 37.30 | 39.46 | 0.5017 | 0.7595 | 0.1363 |
| 75 | 35.79 | 41.61 | 0.8998 | 1.2266 | 0.2201 |
| 100 | 33.41 | 44.69 | 1.3084 | 1.6178 | 0.2903 |
| 125 | 30.17 | 48.52 | 1.7035 | 1.9205 | 0.3446 |
| 150 | 26.09 | 52.91 | 2.0747 | 2.1475 | 0.3854 |
| 200 | 15.69 | 62.86 | 2.7371 | 2.4440 | 0.4386 |
| 250 | 2.64 | 73.79 | 3.3026 | 2.6157 | 0.4694 |
| 300 | −12.66 | 85.31 | 3.7895 | 2.7209 | 0.4883 |
| 350 | −29.92 | 97.19 | 4.2144 | 2.7891 | 0.5005 |
| 400 | −48.91 | 109.31 | 4.5901 | 2.8354 | 0.5088 |
| 450 | −69.42 | 121.60 | 4.9260 | 2.8683 | 0.5147 |
| 500 | −91.31 | 134.01 | 5.2295 | 2.8922 | 0.5190 |
| 600 | −138.72 | 159.09 | 5.7599 | 2.9242 | 0.5247 |
| 700 | −190.36 | 184.38 | 6.2123 | 2.9438 | 0.5283 |
| 800 | −245.62 | 209.80 | 6.6063 | 2.9567 | 0.5306 |
| 900 | −304.08 | 235.32 | 6.9551 | 2.9657 | 0.5322 |
| 1000 | −365.39 | 260.91 | 7.2679 | 2.9721 | 0.5333 |

#### Stiffness

The cell was strained by ±0.6% in each of the six Voigt directions, with shears as engineering strains, and its atoms were relaxed each time. x, y and z are the Cartesian axes in which the conventional cell's unit vectors are a = (−1.000, 0.004, −0.008), b = (−0.246, 0.969, −0.005), c = (−0.003, 0.061, −0.998). Stresses are in GPa, and positive in tension.

| Strain | xx | yy | zz | yz | xz | xy | Energy (meV/atom) | Largest shift (Å) |
| --- | --- | --- | --- | --- | --- | --- | --- | --- |
| +xx | 0.181 | 0.098 | 0.106 | 0.009 | 0.034 | −0.061 | 0.087 | 0.022 |
| −xx | −0.186 | −0.102 | −0.110 | −0.008 | −0.033 | 0.060 | 0.088 | 0.021 |
| +yy | 0.098 | 0.135 | 0.096 | 0.031 | −0.004 | −0.037 | 0.066 | 0.020 |
| −yy | −0.102 | −0.141 | −0.100 | −0.029 | 0.005 | 0.036 | 0.068 | 0.020 |
| +zz | 0.106 | 0.096 | 0.236 | 0.057 | 0.049 | −0.037 | 0.112 | 0.026 |
| −zz | −0.110 | −0.099 | −0.240 | −0.058 | −0.049 | 0.037 | 0.113 | 0.026 |
| +yz | 0.008 | 0.030 | 0.057 | 0.062 | 0.001 | −0.024 | 0.032 | 0.015 |
| −yz | −0.009 | −0.030 | −0.058 | −0.061 | −0.001 | 0.024 | 0.031 | 0.015 |
| +xz | 0.033 | −0.005 | 0.048 | 0.001 | 0.066 | −0.013 | 0.033 | 0.018 |
| −xz | −0.034 | 0.005 | −0.049 | −0.001 | −0.064 | 0.013 | 0.033 | 0.019 |
| +xy | −0.061 | −0.036 | −0.038 | −0.025 | −0.013 | 0.074 | 0.037 | 0.016 |
| −xy | 0.060 | 0.036 | 0.037 | 0.024 | 0.013 | −0.075 | 0.037 | 0.016 |

Each column of the stiffness is the difference between two such stresses over 0.012. So C₁₁ = (0.181 − (−0.186))/0.012 = 30.6 GPa. Making the matrix symmetric and giving it the relaxed structure's symmetry changes no entry by more than 0.1 GPa.

| C (GPa) | xx | yy | zz | yz | xz | xy |
| --- | --- | --- | --- | --- | --- | --- |
| xx | 30.6 | 16.7 | 18.0 | 1.5 | 5.6 | −10.0 |
| yy | 16.7 | 23.1 | 16.3 | 5.0 | −0.8 | −6.1 |
| zz | 18.0 | 16.3 | 39.7 | 9.6 | 8.1 | −6.2 |
| yz | 1.5 | 5.0 | 9.6 | 10.3 | 0.2 | −4.1 |
| xz | 5.6 | −0.8 | 8.1 | 0.2 | 10.9 | −2.2 |
| xy | −10.0 | −6.1 | −6.2 | −4.1 | −2.2 | 12.5 |

Its least eigenvalue is 3.7 GPa, so it resists every strain. Its inverse is the compliance S, and one over the sum of S's upper left nine entries is the static bulk modulus under even pressure, 15.2 GPa.

#### Grüneisen parameters

The force constants were calculated again in each of the twelve strained cells. A mode with eigenvector e and angular frequency ω then has γᵢ = −⟨e|∂D/∂εᵢ|e⟩/(2ω²) = −∂ln ω/∂εᵢ, where D is the dynamical matrix, and its volume parameter is the mean of γ along x, y and z. The optical modes at Γ are these. Modes within 0.005 THz share their mean. No separate long-range electric term is added to the phonons, so the splitting of longitudinal from transverse optical modes is missing at Γ and rough near it.

| Mode | THz | Mostly | γ xx | γ yy | γ zz | γ volume |
| --- | --- | --- | --- | --- | --- | --- |
| 4 | 0.74 | Bi 61% | 0.96 | 1.42 | 1.30 | 1.23 |
| 5 | 0.80 | Bi 58% | −0.18 | 2.35 | −1.92 | 0.08 |
| 6 | 0.97 | Bi 58% | 0.26 | 0.78 | 0.05 | 0.36 |
| 7 | 1.03 | Cl 48% | 1.48 | 2.00 | 0.42 | 1.30 |
| 8 | 1.14 | Cl 57% | 0.96 | 0.83 | 0.93 | 0.91 |
| 9 | 1.22 | Bi 49% | 0.70 | 0.90 | 0.59 | 0.73 |
| 10 | 1.27 | Cl 57% | 1.30 | 1.70 | 0.58 | 1.19 |
| 11 | 1.36 | Cl 52% | 1.68 | 0.98 | 0.48 | 1.04 |
| 12 | 1.44 | Cl 51% | 1.19 | 1.50 | 0.47 | 1.05 |
| 13 | 1.54 | Cl 66% | 1.54 | 1.47 | 1.66 | 1.56 |
| 14 | 1.63 | Cl 72% | 0.71 | 1.32 | 1.66 | 1.23 |
| 15 | 1.74 | Cl 83% | 2.13 | 3.03 | 1.41 | 2.19 |
| 16 | 1.82 | Cl 77% | 1.75 | 2.68 | 1.26 | 1.90 |
| 17 | 1.85 | Cl 74% | 1.65 | 1.18 | 1.40 | 1.41 |
| 18 | 2.01 | Cl 71% | 1.09 | 1.19 | 0.69 | 0.99 |
| 19 | 2.06 | Cl 58% | 0.68 | 0.98 | 0.75 | 0.80 |
| 20 | 2.14 | Cl 66% | 0.92 | 0.65 | 0.49 | 0.69 |
| 21 | 2.20 | Cl 61% | 0.68 | 0.91 | 0.58 | 0.72 |
| 22 | 2.26 | Cl 80% | 0.80 | 1.10 | 0.76 | 0.89 |
| 23 | 2.28 | Cl 87% | 2.11 | 1.56 | 2.31 | 1.99 |
| 24 | 2.35 | Cl 57% | 0.85 | 0.85 | 0.48 | 0.72 |
| 25 | 2.39 | Cl 78% | 1.05 | 1.22 | 0.76 | 1.01 |
| 26 | 2.53 | Cl 82% | 1.14 | 0.98 | 1.18 | 1.10 |
| 27 | 2.60 | Cl 75% | 0.68 | 0.89 | 0.96 | 0.84 |
| 28 | 2.65 | Cl 76% | 0.92 | 1.24 | 1.39 | 1.19 |
| 29 | 2.71 | Cl 77% | 1.02 | 1.05 | 1.49 | 1.19 |
| 30 | 2.81 | Cl 84% | 1.00 | 1.24 | 1.32 | 1.19 |
| 31 | 2.90 | Cl 90% | 1.07 | 0.92 | 1.12 | 1.04 |
| 32 | 2.94 | Cl 84% | 0.94 | 0.78 | 1.29 | 1.00 |
| 33 | 3.00 | Cl 89% | 1.02 | 0.64 | 1.08 | 0.91 |
| 34 | 3.03 | Cl 89% | 0.96 | 0.79 | 1.15 | 0.97 |
| 35 | 3.07 | Cl 84% | 1.09 | 0.90 | 1.25 | 1.08 |
| 36 | 3.09 | Cl 82% | 1.07 | 0.66 | 0.97 | 0.90 |
| 37 | 3.18 | Cl 90% | 0.84 | 0.79 | 1.27 | 0.97 |
| 38 | 3.23 | Cl 86% | 1.20 | 0.99 | 1.47 | 1.22 |
| 39 | 3.26 | Cl 90% | 0.99 | 1.23 | 1.24 | 1.15 |
| 40 | 3.32 | Cl 84% | 0.95 | 0.99 | 1.07 | 1.00 |
| 41 | 3.35 | Cl 90% | 0.93 | 0.75 | 1.05 | 0.91 |
| 42 | 3.38 | Cl 90% | 1.03 | 1.16 | 1.27 | 1.15 |
| 43 | 3.46 | Cl 83% | 1.16 | 0.83 | 0.94 | 0.98 |
| 44 | 3.50 | Cl 84% | 0.99 | 0.89 | 0.93 | 0.94 |
| 45 | 3.55 | Cl 80% | 0.88 | 1.02 | 1.27 | 1.06 |
| 46 | 3.59 | Cl 83% | 0.87 | 0.60 | 0.89 | 0.79 |
| 47 | 3.66 | Cl 79% | 1.10 | 0.83 | 1.31 | 1.08 |
| 48 | 3.70 | Cl 84% | 0.91 | 0.75 | 1.04 | 0.90 |
| 49 | 3.78 | Cl 87% | 0.83 | 0.83 | 0.84 | 0.83 |
| 50 | 3.81 | Cl 89% | 1.09 | 0.83 | 1.12 | 1.01 |
| 51 | 3.88 | Cl 80% | 0.99 | 0.78 | 1.24 | 1.00 |
| 52 | 3.94 | Cl 87% | 0.85 | 0.86 | 0.97 | 0.89 |
| 53 | 4.00 | Cl 90% | 0.90 | 0.91 | 1.34 | 1.05 |
| 54 | 4.03 | Cl 85% | 0.86 | 0.89 | 1.04 | 0.93 |
| 55 | 4.12 | Cl 86% | 1.03 | 0.81 | 1.06 | 0.97 |
| 56 | 4.15 | Cl 87% | 0.96 | 0.69 | 1.02 | 0.89 |
| 57 | 4.27 | Cl 95% | 0.72 | 0.82 | 1.36 | 0.97 |
| 58 | 4.35 | Cl 83% | 0.95 | 0.72 | 0.95 | 0.87 |
| 59 | 4.39 | Cl 92% | 0.73 | 0.75 | 1.24 | 0.91 |
| 60 | 4.42 | Cl 87% | 0.70 | 0.80 | 1.11 | 0.87 |
| 61 | 4.43 | Cl 86% | 0.82 | 0.84 | 0.95 | 0.87 |
| 62 | 4.48 | Cl 89% | 0.96 | 0.71 | 1.10 | 0.92 |
| 63 | 4.60 | Cl 84% | 0.98 | 0.86 | 1.07 | 0.97 |
| 64 | 4.66 | Cl 91% | 0.83 | 0.85 | 1.32 | 1.00 |
| 65 | 4.72 | Cl 88% | 0.97 | 0.79 | 1.02 | 0.93 |
| 66 | 4.84 | Cl 93% | 0.95 | 0.87 | 1.25 | 1.03 |
| 67 | 4.94 | Cl 89% | 1.01 | 0.88 | 1.10 | 1.00 |
| 68 | 4.98 | Cl 91% | 0.76 | 0.72 | 1.11 | 0.86 |
| 69 | 5.06 | Cl 86% | 0.73 | 0.76 | 1.09 | 0.86 |
| 70 | 5.09 | Cl 89% | 0.92 | 0.87 | 0.98 | 0.92 |
| 71 | 5.19 | Cl 87% | 0.82 | 0.82 | 0.80 | 0.81 |
| 72 | 5.24 | Cl 85% | 0.75 | 0.74 | 0.73 | 0.74 |
| 73 | 5.33 | Cl 86% | 0.64 | 0.57 | 0.87 | 0.69 |
| 74 | 5.37 | Cl 84% | 0.55 | 0.45 | 0.80 | 0.60 |
| 75 | 5.43 | Cl 87% | 0.63 | 0.55 | 0.69 | 0.62 |
| 76 | 5.46 | Cl 84% | 0.67 | 0.71 | 0.62 | 0.67 |
| 77 | 5.54 | Cl 84% | 0.55 | 0.56 | 0.46 | 0.53 |
| 78 | 5.60 | Cl 89% | 0.69 | 0.56 | 0.76 | 0.67 |
| 79 | 5.63 | Cl 88% | 0.71 | 0.59 | 0.79 | 0.70 |
| 80 | 5.73 | Cl 84% | 0.61 | 0.58 | 0.63 | 0.61 |
| 81 | 5.78 | Cl 92% | 0.69 | 0.56 | 0.67 | 0.64 |
| 82 | 5.81 | Cl 92% | 0.62 | 0.56 | 0.61 | 0.60 |
| 83 | 5.86 | Cl 91% | 0.79 | 0.50 | 0.78 | 0.69 |
| 84 | 5.93 | Cl 91% | 0.64 | 0.63 | 0.80 | 0.69 |
| 85 | 5.95 | Cl 95% | 0.68 | 0.57 | 0.89 | 0.71 |
| 86 | 6.00 | Cl 90% | 0.66 | 0.66 | 0.83 | 0.72 |
| 87 | 6.02 | Cl 92% | 0.75 | 0.77 | 0.75 | 0.76 |
| 88 | 6.15 | Cl 86% | 0.73 | 0.65 | 0.67 | 0.68 |
| 89 | 6.16 | Cl 89% | 0.68 | 0.54 | 0.60 | 0.61 |
| 90 | 6.19 | Cl 86% | 0.58 | 0.54 | 0.76 | 0.63 |
| 91 | 6.22 | Cl 87% | 0.64 | 0.48 | 0.80 | 0.64 |
| 92 | 6.36 | Cl 85% | 0.48 | 0.42 | 0.70 | 0.53 |
| 93 | 6.38 | Cl 90% | 0.60 | 0.59 | 0.64 | 0.61 |
| 94 | 6.46 | Cl 88% | 0.70 | 0.48 | 0.71 | 0.63 |
| 95 | 6.53 | Cl 84% | 0.52 | 0.31 | 0.63 | 0.49 |
| 96 | 6.59 | Cl 85% | 0.64 | 0.58 | 0.68 | 0.63 |
| 97 | 6.64 | Cl 86% | 0.40 | 0.43 | 0.57 | 0.47 |
| 98 | 6.67 | Cl 88% | 0.57 | 0.54 | 0.66 | 0.59 |
| 99 | 6.71 | Cl 86% | 0.52 | 0.50 | 0.64 | 0.55 |
| 100 | 6.78 | Cl 89% | 0.58 | 0.53 | 0.75 | 0.62 |
| 101 | 6.83 | Cl 90% | 0.27 | 0.34 | 0.74 | 0.45 |
| 102 | 6.88 | Cl 89% | 0.53 | 0.40 | 0.62 | 0.52 |
| 103 | 6.98 | Cl 81% | 0.40 | 0.33 | 0.53 | 0.42 |
| 104 | 7.03 | Cl 89% | 0.51 | 0.47 | 0.47 | 0.48 |
| 105 | 7.14 | Cl 92% | 0.58 | 0.57 | 0.86 | 0.67 |
| 106 | 7.19 | Cl 93% | 0.61 | 0.55 | 0.48 | 0.55 |
| 107 | 7.24 | Cl 95% | 0.65 | 0.40 | 0.61 | 0.55 |
| 108 | 7.32 | Cl 92% | 0.49 | 0.45 | 0.57 | 0.50 |
| 109 | 7.37 | Cl 92% | 0.49 | 0.41 | 0.60 | 0.50 |
| 110 | 7.43 | Cl 96% | 0.42 | 0.47 | 0.56 | 0.49 |
| 111 | 7.47 | Cl 95% | 0.38 | 0.36 | 0.70 | 0.48 |
| 112 | 7.51 | Cl 91% | 0.50 | 0.50 | 0.50 | 0.50 |
| 113 | 7.55 | Cl 93% | 0.50 | 0.37 | 0.53 | 0.47 |
| 114 | 7.62 | Cl 91% | 0.43 | 0.36 | 0.48 | 0.43 |
| 115 | 7.65 | Cl 96% | 0.53 | 0.39 | 0.56 | 0.49 |
| 116 | 7.73 | Cl 95% | 0.44 | 0.41 | 0.68 | 0.51 |
| 117 | 7.76 | Cl 96% | 0.58 | 0.36 | 0.59 | 0.51 |
| 118 | 7.81 | Cl 96% | 0.46 | 0.39 | 0.50 | 0.45 |
| 119 | 7.91 | Cl 95% | 0.48 | 0.46 | 0.41 | 0.45 |
| 120 | 7.98 | Cl 94% | 0.47 | 0.31 | 0.41 | 0.40 |
| 121 | 8.01 | Cl 91% | 0.32 | 0.26 | 0.41 | 0.33 |
| 122 | 8.10 | Cl 89% | 0.34 | 0.27 | 0.27 | 0.29 |
| 123 | 8.21 | Cl 90% | 0.28 | 0.34 | 0.45 | 0.36 |
| 124 | 8.24 | Cl 97% | 0.39 | 0.28 | 0.25 | 0.31 |
| 125 | 8.29 | Cl 96% | 0.55 | 0.41 | 0.39 | 0.45 |
| 126 | 8.38 | Cl 93% | 0.33 | 0.31 | 0.43 | 0.36 |
| 127 | 8.41 | Cl 98% | 0.52 | 0.48 | 0.41 | 0.47 |
| 128 | 8.49 | Cl 95% | 0.40 | 0.38 | 0.28 | 0.35 |
| 129 | 8.94 | Cl 91% | 0.35 | 0.28 | 0.32 | 0.32 |
| 130 | 8.95 | Cl 91% | 0.32 | 0.34 | 0.31 | 0.32 |
| 131 | 9.04 | Cl 83% | 0.28 | 0.36 | 0.62 | 0.42 |
| 132 | 9.06 | Cl 81% | 0.39 | 0.37 | 0.57 | 0.44 |
| 133 | 9.09 | Cl 93% | 0.29 | 0.24 | 0.25 | 0.26 |
| 134 | 9.12 | Cl 93% | 0.35 | 0.32 | 0.54 | 0.40 |
| 135 | 9.16 | Cl 94% | 0.27 | 0.24 | 0.32 | 0.27 |
| 136 | 9.19 | Cl 95% | 0.28 | 0.24 | 0.37 | 0.29 |
| 137 | 9.22 | Cl 76% | 0.51 | 0.40 | 0.57 | 0.49 |
| 138 | 9.31 | Cl 79% | 0.48 | 0.48 | 0.62 | 0.52 |
| 139 | 9.35 | Cl 91% | 0.34 | 0.35 | 0.46 | 0.39 |
| 140 | 9.38 | Cl 68% | 0.31 | 0.39 | 0.92 | 0.54 |
| 141 | 9.50 | Cl 58% | 0.61 | 0.51 | 0.91 | 0.68 |
| 142 | 9.57 | Cl 58% | 0.67 | 0.65 | 1.01 | 0.78 |
| 143 | 9.68 | Cl 51% | 0.64 | 0.61 | 0.73 | 0.66 |
| 144 | 9.87 | Al 50% | 0.75 | 0.53 | 0.79 | 0.69 |
| 145 | 10.09 | Al 54% | 0.72 | 0.38 | 0.77 | 0.62 |
| 146 | 10.27 | Al 57% | 0.63 | 0.41 | 0.54 | 0.53 |
| 147 | 10.38 | Al 56% | 0.24 | 0.50 | 0.85 | 0.53 |
| 148 | 10.46 | Al 61% | 0.66 | 0.64 | 0.33 | 0.54 |
| 149 | 10.60 | Al 66% | 0.63 | 0.46 | 0.06 | 0.38 |
| 150 | 10.67 | Al 63% | 0.35 | 0.21 | 0.48 | 0.35 |
| 151 | 10.84 | Al 63% | 0.60 | 0.21 | 0.38 | 0.40 |
| 152 | 11.03 | Al 69% | 0.37 | 0.31 | 0.28 | 0.32 |
| 153 | 11.11 | Al 66% | 0.46 | 0.36 | 0.31 | 0.38 |
| 154 | 11.23 | Al 68% | 0.36 | 0.32 | 0.34 | 0.34 |
| 155 | 11.53 | Al 69% | 0.33 | 0.45 | 0.31 | 0.37 |
| 156 | 11.62 | Al 68% | 0.31 | 0.34 | 0.58 | 0.41 |
| 157 | 11.72 | Al 72% | 0.26 | 0.39 | 0.59 | 0.41 |
| 158 | 11.98 | Al 72% | 0.45 | 0.23 | 0.39 | 0.36 |
| 159 | 12.08 | Al 73% | 0.41 | 0.37 | 0.49 | 0.43 |
| 160 | 12.22 | Al 74% | 0.51 | 0.32 | 0.39 | 0.41 |
| 161 | 12.30 | Al 74% | 0.29 | 0.31 | 0.41 | 0.34 |
| 162 | 12.40 | Al 75% | 0.43 | 0.24 | 0.51 | 0.39 |
| 163 | 12.47 | Al 75% | 0.39 | 0.36 | 0.34 | 0.37 |
| 164 | 12.54 | Al 76% | 0.27 | 0.30 | 0.55 | 0.37 |
| 165 | 12.85 | Al 77% | 0.28 | 0.27 | 0.69 | 0.41 |
| 166 | 12.93 | Al 77% | 0.43 | 0.31 | 0.64 | 0.46 |
| 167 | 13.06 | Al 77% | 0.35 | 0.36 | 0.60 | 0.44 |
| 168 | 13.22 | Al 77% | 0.30 | 0.31 | 0.55 | 0.39 |

Over the whole mesh, with the branches numbered by frequency at each wave vector:

| Branch | Range (THz) | Mean γ | Its standard deviation | Heat capacity at 300 K (k) | Mostly |
| --- | --- | --- | --- | --- | --- |
| 1 | 0.03i to 0.63 | 1.15 | 1.15 | 0.989 | Cl 49% |
| 2 | 0.13 to 0.69 | 0.87 | 0.86 | 0.999 | Cl 49% |
| 3 | 0.28 to 0.79 | 0.88 | 0.74 | 0.999 | Cl 47% |
| 4 | 0.67 to 0.87 | 1.03 | 0.46 | 0.999 | Bi 50% |
| 5 | 0.74 to 0.97 | 1.11 | 0.39 | 0.998 | Bi 49% |
| 6 | 0.82 to 1.01 | 1.08 | 0.30 | 0.998 | Bi 51% |
| 7 | 0.92 to 1.07 | 1.13 | 0.24 | 0.998 | Cl 47% |
| 8 | 1.00 to 1.15 | 1.18 | 0.25 | 0.998 | Cl 50% |
| 9 | 1.06 to 1.23 | 1.20 | 0.28 | 0.997 | Cl 55% |
| 10 | 1.13 to 1.30 | 1.21 | 0.28 | 0.997 | Cl 59% |
| 11 | 1.22 to 1.37 | 1.16 | 0.28 | 0.996 | Cl 61% |
| 12 | 1.31 to 1.47 | 1.22 | 0.25 | 0.996 | Cl 64% |
| 13 | 1.38 to 1.57 | 1.25 | 0.32 | 0.995 | Cl 65% |
| 14 | 1.50 to 1.74 | 1.18 | 0.30 | 0.995 | Cl 64% |
| 15 | 1.57 to 1.78 | 1.45 | 0.41 | 0.994 | Cl 70% |
| 16 | 1.68 to 1.85 | 1.50 | 0.41 | 0.993 | Cl 71% |
| 17 | 1.76 to 1.94 | 1.33 | 0.35 | 0.993 | Cl 72% |
| 18 | 1.83 to 2.01 | 1.16 | 0.22 | 0.992 | Cl 73% |
| 19 | 1.94 to 2.09 | 1.07 | 0.20 | 0.991 | Cl 72% |
| 20 | 2.02 to 2.15 | 0.98 | 0.21 | 0.991 | Cl 69% |
| 21 | 2.10 to 2.21 | 0.95 | 0.16 | 0.990 | Cl 68% |
| 22 | 2.18 to 2.28 | 1.08 | 0.21 | 0.989 | Cl 69% |
| 23 | 2.25 to 2.32 | 1.45 | 0.31 | 0.989 | Cl 78% |
| 24 | 2.33 to 2.42 | 1.00 | 0.18 | 0.988 | Cl 73% |
| 25 | 2.39 to 2.55 | 0.89 | 0.18 | 0.987 | Cl 74% |
| 26 | 2.46 to 2.59 | 0.95 | 0.17 | 0.986 | Cl 75% |
| 27 | 2.57 to 2.68 | 0.97 | 0.12 | 0.985 | Cl 82% |
| 28 | 2.66 to 2.73 | 1.05 | 0.10 | 0.985 | Cl 82% |
| 29 | 2.71 to 2.82 | 1.21 | 0.20 | 0.984 | Cl 81% |
| 30 | 2.79 to 2.90 | 1.12 | 0.13 | 0.983 | Cl 84% |
| 31 | 2.85 to 2.95 | 0.99 | 0.10 | 0.982 | Cl 83% |
| 32 | 2.92 to 2.99 | 0.95 | 0.06 | 0.982 | Cl 86% |
| 33 | 2.96 to 3.04 | 0.94 | 0.07 | 0.981 | Cl 85% |
| 34 | 2.99 to 3.07 | 0.97 | 0.06 | 0.981 | Cl 86% |
| 35 | 3.04 to 3.12 | 1.00 | 0.07 | 0.980 | Cl 85% |
| 36 | 3.08 to 3.18 | 0.91 | 0.08 | 0.979 | Cl 84% |
| 37 | 3.15 to 3.23 | 0.98 | 0.07 | 0.979 | Cl 87% |
| 38 | 3.21 to 3.25 | 1.07 | 0.09 | 0.978 | Cl 88% |
| 39 | 3.25 to 3.29 | 1.08 | 0.11 | 0.978 | Cl 86% |
| 40 | 3.27 to 3.34 | 1.02 | 0.06 | 0.977 | Cl 86% |
| 41 | 3.31 to 3.36 | 1.01 | 0.08 | 0.977 | Cl 87% |
| 42 | 3.35 to 3.42 | 1.03 | 0.06 | 0.976 | Cl 87% |
| 43 | 3.41 to 3.50 | 0.99 | 0.05 | 0.975 | Cl 85% |
| 44 | 3.47 to 3.54 | 1.03 | 0.09 | 0.974 | Cl 85% |
| 45 | 3.50 to 3.61 | 0.99 | 0.07 | 0.974 | Cl 83% |
| 46 | 3.58 to 3.65 | 0.97 | 0.06 | 0.973 | Cl 83% |
| 47 | 3.63 to 3.70 | 0.96 | 0.05 | 0.972 | Cl 83% |
| 48 | 3.67 to 3.76 | 0.98 | 0.06 | 0.971 | Cl 84% |
| 49 | 3.71 to 3.80 | 0.99 | 0.05 | 0.970 | Cl 87% |
| 50 | 3.79 to 3.88 | 0.91 | 0.05 | 0.969 | Cl 87% |
| 51 | 3.86 to 3.93 | 0.90 | 0.05 | 0.968 | Cl 82% |
| 52 | 3.92 to 3.98 | 0.90 | 0.05 | 0.967 | Cl 83% |
| 53 | 3.95 to 4.02 | 0.89 | 0.07 | 0.967 | Cl 85% |
| 54 | 4.02 to 4.13 | 0.91 | 0.07 | 0.965 | Cl 87% |
| 55 | 4.07 to 4.17 | 0.88 | 0.05 | 0.965 | Cl 88% |
| 56 | 4.12 to 4.22 | 0.89 | 0.04 | 0.964 | Cl 88% |
| 57 | 4.21 to 4.30 | 0.95 | 0.05 | 0.962 | Cl 89% |
| 58 | 4.28 to 4.35 | 0.92 | 0.06 | 0.961 | Cl 87% |
| 59 | 4.35 to 4.40 | 0.91 | 0.05 | 0.960 | Cl 88% |
| 60 | 4.39 to 4.47 | 0.95 | 0.06 | 0.959 | Cl 88% |
| 61 | 4.43 to 4.53 | 0.90 | 0.03 | 0.958 | Cl 88% |
| 62 | 4.48 to 4.59 | 0.93 | 0.03 | 0.957 | Cl 90% |
| 63 | 4.57 to 4.64 | 0.93 | 0.02 | 0.956 | Cl 86% |
| 64 | 4.65 to 4.71 | 1.00 | 0.03 | 0.955 | Cl 91% |
| 65 | 4.71 to 4.79 | 0.96 | 0.03 | 0.953 | Cl 88% |
| 66 | 4.75 to 4.85 | 1.00 | 0.03 | 0.952 | Cl 91% |
| 67 | 4.85 to 4.96 | 1.03 | 0.06 | 0.950 | Cl 91% |
| 68 | 4.94 to 5.05 | 0.84 | 0.07 | 0.949 | Cl 87% |
| 69 | 5.02 to 5.08 | 0.81 | 0.05 | 0.947 | Cl 86% |
| 70 | 5.09 to 5.19 | 0.78 | 0.07 | 0.946 | Cl 87% |
| 71 | 5.15 to 5.26 | 0.72 | 0.06 | 0.944 | Cl 85% |
| 72 | 5.24 to 5.33 | 0.75 | 0.05 | 0.943 | Cl 86% |
| 73 | 5.31 to 5.41 | 0.69 | 0.04 | 0.941 | Cl 86% |
| 74 | 5.36 to 5.44 | 0.66 | 0.04 | 0.940 | Cl 86% |
| 75 | 5.41 to 5.50 | 0.67 | 0.04 | 0.939 | Cl 86% |
| 76 | 5.46 to 5.56 | 0.69 | 0.04 | 0.938 | Cl 85% |
| 77 | 5.53 to 5.59 | 0.67 | 0.05 | 0.937 | Cl 87% |
| 78 | 5.56 to 5.66 | 0.66 | 0.05 | 0.935 | Cl 88% |
| 79 | 5.62 to 5.70 | 0.66 | 0.04 | 0.934 | Cl 89% |
| 80 | 5.67 to 5.76 | 0.64 | 0.04 | 0.933 | Cl 89% |
| 81 | 5.73 to 5.80 | 0.66 | 0.03 | 0.932 | Cl 90% |
| 82 | 5.78 to 5.83 | 0.67 | 0.04 | 0.931 | Cl 92% |
| 83 | 5.80 to 5.89 | 0.66 | 0.04 | 0.930 | Cl 91% |
| 84 | 5.87 to 5.94 | 0.66 | 0.04 | 0.929 | Cl 91% |
| 85 | 5.92 to 6.01 | 0.69 | 0.03 | 0.927 | Cl 92% |
| 86 | 5.98 to 6.08 | 0.70 | 0.03 | 0.926 | Cl 91% |
| 87 | 6.02 to 6.11 | 0.70 | 0.03 | 0.925 | Cl 91% |
| 88 | 6.09 to 6.16 | 0.65 | 0.03 | 0.924 | Cl 89% |
| 89 | 6.14 to 6.21 | 0.62 | 0.03 | 0.923 | Cl 87% |
| 90 | 6.19 to 6.25 | 0.62 | 0.04 | 0.922 | Cl 88% |
| 91 | 6.22 to 6.31 | 0.59 | 0.06 | 0.920 | Cl 87% |
| 92 | 6.29 to 6.37 | 0.58 | 0.04 | 0.919 | Cl 88% |
| 93 | 6.35 to 6.42 | 0.57 | 0.04 | 0.917 | Cl 87% |
| 94 | 6.40 to 6.50 | 0.57 | 0.04 | 0.916 | Cl 86% |
| 95 | 6.48 to 6.59 | 0.58 | 0.04 | 0.914 | Cl 86% |
| 96 | 6.54 to 6.64 | 0.59 | 0.03 | 0.912 | Cl 88% |
| 97 | 6.62 to 6.73 | 0.56 | 0.04 | 0.910 | Cl 88% |
| 98 | 6.66 to 6.77 | 0.56 | 0.04 | 0.909 | Cl 87% |
| 99 | 6.70 to 6.81 | 0.55 | 0.04 | 0.908 | Cl 87% |
| 100 | 6.77 to 6.87 | 0.55 | 0.04 | 0.906 | Cl 87% |
| 101 | 6.83 to 6.92 | 0.52 | 0.04 | 0.905 | Cl 88% |
| 102 | 6.89 to 6.97 | 0.53 | 0.05 | 0.903 | Cl 87% |
| 103 | 6.95 to 7.02 | 0.52 | 0.06 | 0.902 | Cl 86% |
| 104 | 7.01 to 7.09 | 0.56 | 0.03 | 0.900 | Cl 90% |
| 105 | 7.06 to 7.15 | 0.56 | 0.04 | 0.899 | Cl 90% |
| 106 | 7.13 to 7.26 | 0.56 | 0.04 | 0.897 | Cl 91% |
| 107 | 7.21 to 7.29 | 0.53 | 0.03 | 0.895 | Cl 94% |
| 108 | 7.25 to 7.35 | 0.51 | 0.04 | 0.893 | Cl 93% |
| 109 | 7.32 to 7.39 | 0.49 | 0.04 | 0.892 | Cl 94% |
| 110 | 7.39 to 7.47 | 0.48 | 0.04 | 0.890 | Cl 94% |
| 111 | 7.44 to 7.52 | 0.49 | 0.03 | 0.889 | Cl 93% |
| 112 | 7.47 to 7.55 | 0.48 | 0.04 | 0.888 | Cl 93% |
| 113 | 7.50 to 7.59 | 0.50 | 0.04 | 0.887 | Cl 93% |
| 114 | 7.56 to 7.67 | 0.48 | 0.03 | 0.885 | Cl 93% |
| 115 | 7.62 to 7.70 | 0.49 | 0.02 | 0.883 | Cl 95% |
| 116 | 7.69 to 7.77 | 0.48 | 0.02 | 0.882 | Cl 95% |
| 117 | 7.72 to 7.80 | 0.48 | 0.02 | 0.881 | Cl 95% |
| 118 | 7.82 to 7.91 | 0.44 | 0.02 | 0.878 | Cl 94% |
| 119 | 7.88 to 7.95 | 0.42 | 0.02 | 0.876 | Cl 94% |
| 120 | 7.94 to 8.00 | 0.41 | 0.02 | 0.875 | Cl 94% |
| 121 | 8.01 to 8.07 | 0.38 | 0.02 | 0.873 | Cl 90% |
| 122 | 8.09 to 8.14 | 0.33 | 0.02 | 0.871 | Cl 90% |
| 123 | 8.17 to 8.22 | 0.34 | 0.02 | 0.868 | Cl 93% |
| 124 | 8.23 to 8.26 | 0.34 | 0.02 | 0.867 | Cl 96% |
| 125 | 8.27 to 8.33 | 0.39 | 0.03 | 0.865 | Cl 95% |
| 126 | 8.34 to 8.39 | 0.35 | 0.03 | 0.863 | Cl 93% |
| 127 | 8.38 to 8.42 | 0.42 | 0.03 | 0.862 | Cl 96% |
| 128 | 8.45 to 8.49 | 0.40 | 0.02 | 0.860 | Cl 96% |
| 129 | 8.94 to 8.97 | 0.35 | 0.02 | 0.845 | Cl 91% |
| 130 | 8.95 to 8.99 | 0.32 | 0.02 | 0.845 | Cl 93% |
| 131 | 9.03 to 9.06 | 0.42 | 0.05 | 0.842 | Cl 82% |
| 132 | 9.06 to 9.08 | 0.36 | 0.04 | 0.842 | Cl 86% |
| 133 | 9.08 to 9.11 | 0.32 | 0.03 | 0.841 | Cl 92% |
| 134 | 9.12 to 9.14 | 0.32 | 0.04 | 0.840 | Cl 91% |
| 135 | 9.13 to 9.16 | 0.31 | 0.04 | 0.839 | Cl 94% |
| 136 | 9.18 to 9.20 | 0.29 | 0.01 | 0.838 | Cl 96% |
| 137 | 9.23 to 9.28 | 0.45 | 0.03 | 0.836 | Cl 82% |
| 138 | 9.30 to 9.34 | 0.47 | 0.04 | 0.834 | Cl 85% |
| 139 | 9.35 to 9.38 | 0.44 | 0.09 | 0.832 | Cl 83% |
| 140 | 9.39 to 9.45 | 0.64 | 0.03 | 0.830 | Cl 62% |
| 141 | 9.46 to 9.53 | 0.66 | 0.01 | 0.828 | Cl 57% |
| 142 | 9.56 to 9.63 | 0.71 | 0.03 | 0.825 | Cl 56% |
| 143 | 9.69 to 9.80 | 0.70 | 0.02 | 0.820 | Cl 53% |
| 144 | 9.82 to 9.93 | 0.65 | 0.02 | 0.816 | Cl 50% |
| 145 | 10.08 to 10.20 | 0.60 | 0.01 | 0.807 | Al 57% |
| 146 | 10.20 to 10.34 | 0.58 | 0.02 | 0.803 | Al 55% |
| 147 | 10.30 to 10.39 | 0.52 | 0.02 | 0.800 | Al 59% |
| 148 | 10.37 to 10.54 | 0.47 | 0.03 | 0.796 | Al 61% |
| 149 | 10.48 to 10.68 | 0.40 | 0.02 | 0.791 | Al 64% |
| 150 | 10.58 to 10.88 | 0.39 | 0.03 | 0.787 | Al 65% |
| 151 | 10.79 to 10.99 | 0.33 | 0.07 | 0.781 | Al 66% |
| 152 | 10.98 to 11.17 | 0.32 | 0.06 | 0.776 | Al 67% |
| 153 | 11.09 to 11.27 | 0.39 | 0.03 | 0.772 | Al 67% |
| 154 | 11.20 to 11.39 | 0.39 | 0.04 | 0.767 | Al 68% |
| 155 | 11.53 to 11.67 | 0.39 | 0.02 | 0.756 | Al 70% |
| 156 | 11.62 to 11.78 | 0.40 | 0.02 | 0.753 | Al 70% |
| 157 | 11.69 to 12.02 | 0.38 | 0.02 | 0.747 | Al 71% |
| 158 | 11.96 to 12.16 | 0.37 | 0.03 | 0.740 | Al 72% |
| 159 | 12.07 to 12.19 | 0.38 | 0.02 | 0.737 | Al 73% |
| 160 | 12.18 to 12.32 | 0.40 | 0.02 | 0.734 | Al 74% |
| 161 | 12.23 to 12.44 | 0.37 | 0.02 | 0.730 | Al 74% |
| 162 | 12.37 to 12.55 | 0.37 | 0.02 | 0.726 | Al 75% |
| 163 | 12.46 to 12.74 | 0.38 | 0.02 | 0.722 | Al 75% |
| 164 | 12.54 to 12.84 | 0.40 | 0.02 | 0.716 | Al 76% |
| 165 | 12.83 to 12.95 | 0.44 | 0.02 | 0.711 | Al 77% |
| 166 | 12.91 to 13.16 | 0.41 | 0.03 | 0.706 | Al 77% |
| 167 | 13.06 to 13.37 | 0.41 | 0.02 | 0.699 | Al 77% |
| 168 | 13.23 to 13.90 | 0.39 | 0.01 | 0.683 | Al 75% |

#### Expansion to first order

Warming at a fixed cell builds up a thermal pressure, positive in compression, whose slope with temperature is Σ c·γᵢ/V over the modes, where c is a mode's heat capacity. Letting the cell yield turns that into α = S·Σ c·γ/V. At 300 K, Cv = 2.7209 k per atom and V = 24.535 Å³ per atom, so Cv/V = 1.5311 MPa/K.

| Direction | γ, weighted by heat capacity | Thermal pressure's slope (MPa/K) | α (10⁻⁶/K) |
| --- | --- | --- | --- |
| xx | 0.713 | 1.091 | 19.89 |
| yy | 0.742 | 1.136 | 31.82 |
| zz | 0.774 | 1.185 | 16.29 |
| yz | 0.096 | 0.147 | −8.48 |
| xz | 0.024 | 0.037 | −11.22 |
| xy | −0.068 | −0.104 | 26.49 |

The first three add up to a volume coefficient of 68.0×10⁻⁶/K, and the shears are engineering strains. The tensor's principal values are 10.1, 15.8, 42.1×10⁻⁶/K. Zero-point motion alone swells the static cell by 0.70% in volume. The heat capacity at constant pressure adds T·V·α·C·α, which is 0.0388 k per atom at 300 K.

| T (K) | γ = αBV/Cv | α along a (10⁻⁶/K) | along b | along c | α volume | Volume over the static one (%) | Cp (J/(K mol of atoms)) |
| --- | --- | --- | --- | --- | --- | --- | --- |
| 30 | 1.541 | 3.02 | 11.22 | 3.41 | 21.42 | 0.727 | 3.126 |
| 40 | 1.348 | 5.50 | 12.95 | 5.04 | 28.16 | 0.751 | 4.701 |
| 50 | 1.204 | 7.63 | 14.42 | 6.55 | 33.85 | 0.783 | 6.328 |
| 75 | 0.981 | 11.56 | 17.38 | 9.60 | 44.57 | 0.881 | 10.233 |
| 100 | 0.864 | 14.11 | 19.55 | 11.75 | 51.76 | 1.002 | 13.513 |
| 125 | 0.797 | 15.81 | 21.10 | 13.26 | 56.66 | 1.138 | 16.059 |
| 150 | 0.756 | 16.99 | 22.20 | 14.32 | 60.08 | 1.285 | 17.979 |
| 200 | 0.710 | 18.42 | 23.58 | 15.64 | 64.28 | 1.597 | 20.511 |
| 250 | 0.688 | 19.21 | 24.35 | 16.38 | 66.60 | 1.924 | 22.005 |
| 300 | 0.675 | 19.69 | 24.81 | 16.83 | 67.99 | 2.261 | 22.945 |
| 350 | 0.667 | 19.99 | 25.11 | 17.11 | 68.88 | 2.603 | 23.576 |
| 400 | 0.662 | 20.19 | 25.31 | 17.31 | 69.48 | 2.949 | 24.026 |
| 450 | 0.658 | 20.33 | 25.45 | 17.44 | 69.90 | 3.298 | 24.361 |
| 500 | 0.656 | 20.44 | 25.55 | 17.54 | 70.21 | 3.648 | 24.623 |
| 600 | 0.652 | 20.58 | 25.68 | 17.67 | 70.62 | 4.353 | 25.013 |
| 700 | 0.650 | 20.66 | 25.77 | 17.75 | 70.86 | 5.060 | 25.299 |

Under 30 K the mesh is too coarse for the few modes that count. By 800 K the strain from warming has passed 1.7% in the mean or 3% in one direction, and a theory of first order gives no value.

#### The quasi-harmonic approximation over volume

At each of these volumes the cell's shape and the atoms were relaxed in the static potential, and the phonons were calculated again. Energies are in meV per atom, the static one being measured from the static minimum.

| Change (%) | Volume (Å³/atom) | Static energy | Static pressure (GPa) | Lowest mode (THz) | Mean (THz) | Phonons' free energy at 0 K | 300 K | 600 K | 900 K | In the fit |
| --- | --- | --- | --- | --- | --- | --- | --- | --- | --- | --- |
| −3.5 | 23.677 | 1.62 | 0.645 | 0.08 | 6.249 | 38.76 | −10.69 | −134.96 | −298.48 | yes |
| −2.0 | 24.045 | 0.50 | 0.340 | 0.06 | 6.200 | 38.46 | −11.58 | −136.66 | −301.01 | yes |
| −1.0 | 24.290 | 0.12 | 0.161 | 0.03 | 6.171 | 38.28 | −12.13 | −137.70 | −302.56 | yes |
| 0.0 | 24.535 | 0.00 | 0.000 | 0.02i | 6.144 | 38.11 | −12.66 | −138.72 | −304.08 | yes |
| 1.0 | 24.781 | 0.11 | −0.144 | 0.06i | 6.118 | 37.95 | −13.17 | −139.70 | −305.54 | yes |
| 2.0 | 25.026 | 0.43 | −0.271 | 0.08i | 6.095 | 37.81 | −13.67 | −140.67 | −306.98 | yes |
| 3.5 | 25.394 | 1.25 | −0.430 | 0.08i | 6.064 | 37.62 | −14.35 | −141.99 | −308.94 | yes |
| 5.0 | 25.762 | 2.38 | −0.556 | 0.10i | 6.039 | 37.46 | −14.95 | −143.15 | −310.66 | yes |
| 7.0 | 26.253 | 4.28 | −0.676 | 0.13i | 6.012 | 37.30 | −15.69 | −144.57 | −312.79 | yes |
| 9.5 | 26.866 | 7.05 | −0.761 | 0.15i | 5.991 | 37.17 | −16.36 | −145.89 | −314.75 | yes |

Modes that are imaginary or under 0.1 THz are left out of the sums, and take their entropy with them. So the fit uses the longest run of volumes round the static one in which a real lowest mode keeps a third of its frequency, the share that is left out changes by under 0.05%, the cell relaxed, and the results lie on smooth curves.

The static energy is fitted by a third-order Birch–Murnaghan curve, which gives the calculated pressures within 0.02 GPa, and the phonons' free energy by a parabola, which misses it at 300 K by at most 0.031 meV per atom. Their sum F is least at the equilibrium volume. There B = V·∂²F/∂V², α = (∂s/∂V)/B with s the entropy, and Cp = Cv + T·V·B·α².

| T (K) | Volume (Å³/atom) | B (GPa) | α volume (10⁻⁶/K) | The same to first order | Cp (J/(K mol of atoms)) |
| --- | --- | --- | --- | --- | --- |
| 0 | 24.6989 | 14.9 | 0.0 | 0.0 | 0.000 |
| 50 | 24.7205 | 14.8 | 34.1 | 33.8 | 6.372 |
| 75 | 24.7452 | 14.6 | 44.7 | 44.6 | 10.281 |
| 100 | 24.7747 | 14.5 | 51.9 | 51.8 | 13.559 |
| 125 | 24.8090 | 14.3 | 56.8 | 56.7 | 16.102 |
| 150 | 24.8449 | 14.2 | 60.2 | 60.1 | 18.016 |
| 200 | 24.9230 | 13.9 | 64.4 | 64.3 | 20.534 |
| 250 | 25.0051 | 13.6 | 66.7 | 66.6 | 22.010 |
| 300 | 25.0897 | 13.4 | 68.0 | 68.0 | 22.932 |
| 350 | 25.1750 | 13.1 | 68.7 | 68.9 | 23.543 |
| 400 | 25.2619 | 12.9 | 69.0 | 69.5 | 23.970 |
| 450 | 25.3496 | 12.7 | 69.0 | 69.9 | 24.281 |
| 500 | 25.4373 | 12.5 | 68.8 | 70.2 | 24.515 |
| 600 | 25.6120 | 12.1 | 67.9 | 70.6 | 24.842 |
| 700 | 25.7842 | 11.8 | 66.5 | 70.9 | 25.052 |
| 800 | 25.9540 | 11.6 | 64.5 | none | 25.192 |
| 900 | 26.1191 | 11.4 | 62.2 | none | 25.286 |
| 1000 | 26.2786 | 11.3 | 59.4 | none | 25.346 |

#### Error bars

The first-order calculation was repeated with a supercell of 840 atoms, a mesh of 6×6×4 and strains of ±1.0%. Its lowest mode is 0.64i THz. At 300 K the two runs give the following.

| Run | α along a (10⁻⁶/K) | along b | along c | α volume | γ = αBV/Cv | Static B (GPa) | Cp (J/(K mol of atoms)) | Entropy (J/(K mol of atoms)) |
| --- | --- | --- | --- | --- | --- | --- | --- | --- |
| Main | 19.69 | 24.81 | 16.83 | 67.99 | 0.67 | 15.20 | 22.94 | 31.51 |
| Repeated | 21.33 | 23.46 | 17.02 | 68.68 | 0.69 | 15.24 | 22.91 | 31.37 |

The fit over volume was repeated without an outer volume.

| Fit | B (GPa) | α volume (10⁻⁶/K) |
| --- | --- | --- |
| All volumes | 13.37 | 67.99 |
| Without the smallest | 13.50 | 67.72 |
| Without the largest | 13.24 | 69.17 |

The potential was tested against r²SCAN+rVV10 in a cell of 56 atoms of ordering F1-28, at rest and with every atom moved at random by about 0.06 Å along each axis, one way and then the opposite way. The part of the forces that changes sign is harmonic, and the part that keeps its sign is anharmonic.

| Part | DFT's rms force (eV/Å) | The potential's over DFT's, by least squares | Rms miss |
| --- | --- | --- | --- |
| Harmonic | 0.4820 | 0.99 | 4% |
| Anharmonic | 0.1361 | 1.00 | 2% |

Scaling each set of constants to match DFT gives a further row. The expansion goes as the cubic constants over the square of the harmonic ones, γ as their plain ratio, B as the harmonic ones, and the entropy as −1.5R times their logarithm.

| Value | Source | Arithmetic | Change |
| --- | --- | --- | --- |
| Volume expansion, first order (10⁻⁶/K) | supercell, mesh and strain | 68.68 − 67.99 | 0.69 |
| Volume expansion, first order (10⁻⁶/K) | the two theories | 67.99 − 67.99 | 0.00 |
| Volume expansion, first order (10⁻⁶/K) | the potential against DFT | 67.99 × (0.99²/1.00 − 1) | −1.35 |
| Volume expansion, quasi-harmonic over volume (10⁻⁶/K) | the two theories | 67.99 − 67.99 | 0.00 |
| Volume expansion, quasi-harmonic over volume (10⁻⁶/K) | the fit's range | 69.17 − 67.99 | 1.18 |
| Volume expansion, quasi-harmonic over volume (10⁻⁶/K) | the potential against DFT | 67.99 × (0.99²/1.00 − 1) | −1.35 |
| Grüneisen parameter, αBV/Cv | supercell, mesh and strain | 0.69 − 0.67 | 0.02 |
| Grüneisen parameter, αBV/Cv | the two theories | 0.00 × 0.0099, which is BV/Cv in 10⁶ K | 0.00 |
| Grüneisen parameter, αBV/Cv | the potential against DFT | 0.67 × (0.99/1.00 − 1) | −0.01 |
| Cp (J/(K mol of atoms)) | supercell, mesh and strain | 22.91 − 22.94 | −0.03 |
| Cp (J/(K mol of atoms)) | the expansion's bar | 2 × 1.52/67.99 × 0.32, which is Cp − Cv | 0.01 |
| Vibrational entropy (J/(K mol of atoms)) | supercell, mesh and strain | 31.37 − 31.51 | −0.14 |
| Vibrational entropy (J/(K mol of atoms)) | the potential against DFT | 1.5R × ln 0.99 | −0.13 |
| Static bulk modulus (GPa) | supercell, mesh and strain | 15.24 − 15.20 | 0.04 |
| Static bulk modulus (GPa) | the potential against DFT | 15.20 × (1/0.99 − 1) | 0.15 |
| Bulk modulus, quasi-harmonic over volume (GPa) | the fit's range | 13.50 − 13.37 | 0.13 |
| Bulk modulus, quasi-harmonic over volume (GPa) | the potential against DFT | 13.37 × (1/0.99 − 1) | 0.14 |

A value's bar is the root of the sum of the squares of its changes, and at least one in the last place that is printed.

### The polymorph's values

| At 300 K | Value | Error bar | The bar covers | Spread among orderings |
| --- | --- | --- | --- | --- |
| Volume expansion, first order (10⁻⁶/K) | 72.5 | ±2.6 | supercell, mesh and strain; the potential against DFT; the two theories (for some orderings) | 1.9 |
| Grüneisen parameter, αBV/Cv | 0.71 | ±0.02 | supercell, mesh and strain; the potential against DFT; the two theories (for some orderings) | 0.02 |
| Cp (J/(K mol of atoms)) | 22.97 | ±0.03 | supercell, mesh and strain; the expansion's bar | 0.01 |
| Vibrational entropy (J/(K mol of atoms)) | 31.43 | ±0.19 | supercell, mesh and strain; the potential against DFT | 0.04 |
| Static bulk modulus (GPa) | 15.0 | ±0.2 | supercell, mesh and strain; the potential against DFT | 0.2 |
| Cp (J/(g K)) | 0.496 | ±0.001 | supercell, mesh and strain; the expansion's bar | 0.000 |
| Debye temperature of the hot limit, from the mean square frequency (K) | 433 | not calculated | nothing | 0 |

The linear expansion of ordering F1-1 at 300 K, to first order and in 10⁻⁶/K, is:

| Run | Along a | Along b | Along c | Least principal value | Middle | Greatest |
| --- | --- | --- | --- | --- | --- | --- |
| Main | 23.3 | 28.2 | 16.6 | 11.4 | 15.8 | 46.7 |
| Repeated with other settings | 22.6 | 30.2 | 17.0 | 11.4 | 15.5 | 49.0 |

As a test, six supercells were drawn from the harmonic phonons' own distribution of displacements, with zero-point motion. This is the rms force that the harmonic constants miss in them, as a share of the whole, at the first of 100, 300 and 600 K where it passes 40%. The test's supercell is smaller than the phonons', and has harmonic constants of its own. A large share need not shift an element's mean frequency much.

| T (K) | All atoms of ordering F1-3 | Al | Cl | Bi |
| --- | --- | --- | --- | --- |
| 600 | 39% | 42% | 38% | 44% |

| T (K) | All atoms of ordering F1-28 | Al | Bi | Cl |
| --- | --- | --- | --- | --- |
| 600 | 40% | 43% | 40% | 39% |

Each error bar is the weighted mean of the orderings' own. No bar covers anharmonicity beyond the quasi-harmonic level or the functional's error. The test against DFT enters only as overall ratios of the forces in a fixed cell, and strains nothing, so the potential's error can be far over these bars, most of all in the bulk modulus. For ordering F1-1 the route over volume gave too little to compare with, so the expansion's bar lacks the two theories' difference, which may be its largest part. With the force constants interpolated between the supercell's own wave vectors, ordering F1-28 has imaginary modes down to 0.10i THz, which are left out of any sum that meets them. At q = (1/14, −1/14, −1/14) in the conventional cell's reciprocal axes, interpolation gives 0.10i THz, and a supercell that holds that wave vector gives 0.11 THz. So that mode is an artefact of the interpolation. For Bi in ordering F1-3 44% of the rms force isn't harmonic at 600 K, so that element's motion is rough from there. In ordering F1-28 40% of the rms force at 600 K isn't harmonic, so its values at that temperature and above are rough. No separate long-range electric term is added to the phonons, so the splitting of longitudinal from transverse optical modes is missing at Γ and rough near it. Values above room temperature assume that the phase survives.

## Thermal conductivity of the lattice of polymorph F1

The phonons here are calculated in the learned interatomic potential that was used for the structure search.

Phonons carry heat in two ways. Each mode travels as a particle until it is scattered, which gives κ = Σ c·v·v·τ/V from its heat capacity c, group velocity v and lifetime τ. Where branches lie closer together than their widths, heat also passes between them like a wave. That second part, the coherence, comes from the terms of the Green–Kubo formula that join two different branches at one wave vector, each weighted by a Lorentzian of their difference in frequency with the sum of their widths. It is negligible in simple crystals, but its share grows with temperature, and it can dominate in large or soft cells. Both need the modes' widths, and so the cubic part of the energy.

Polymorph F1 is an ensemble of orderings. The values are for ordering F1-1 (P1, 56 atoms), ordering F1-3 (P1, 56 atoms) and ordering F1-28 (P1, 56 atoms), which stand for 50%, 39% and 11% of its weight at 300 K, each for itself and for any uncalculated orderings that are assigned to it. Its values are their averages with those weights, scaled to add up to one, at every temperature, and a spread is their weighted standard deviation. Each is a periodic ordering, so disorder within a crystal isn't included.

### Ordering F1-1

The structure (56 atoms in the primitive cell) is at rest in the potential, and its harmonic constants come from a supercell of 1904 atoms.

#### How anharmonic it is

Six supercells were drawn at each temperature from the harmonic phonons' own distribution of displacements, with zero-point motion and without modes under 0.3 THz. The measure is the rms of the force that the harmonic constants miss, over the rms of the whole force. The test's supercell is smaller than the phonons', and has harmonic constants of its own. Perturbation theory is taken here to be rough where that passes 0.4.

| T (K) | All atoms | Al | Cl | Bi |
| --- | --- | --- | --- | --- |
| 100 | 0.204 | 0.210 | 0.203 | 0.171 |
| 300 | 0.274 | 0.283 | 0.270 | 0.272 |
| 600 | 0.360 | 0.384 | 0.352 | 0.335 |

#### Third-order force constants

Each atom of the primitive cell was moved by ±0.03 Å along each axis, together with each atom within 6.32 Å of it, in a supercell of 168 atoms. That took 94,752 supercells. From the force F on a third atom, Φ = −[F(+,+) − F(+,−) − F(−,+) + F(−,−)]/(4h²), where h is the step. The constants were kept for the 59,360 ordered sets of three atoms, the first in the primitive cell, that all lie within that range of one another. They should not depend on the order of the three, and averaging over the orders changed them by 0.69%. They should also sum to zero over any one atom, since moving the whole crystal costs nothing. The cut-off breaks that rule slightly, and restoring it changed them by 1.04%.

#### Widths

A mode decays into two others, or merges with one, at a rate given by the golden rule, and its width is that rate over 2π. The sum runs over a mesh of 80 wave vectors, of which 42 are distinct, with tetrahedra for the conservation of energy. Natural isotopes add a width that doesn't depend on temperature. Widths here are full widths in THz, and a lifetime is τ = 1/(2π × width). These are the optical modes at Γ. The rule fails for a mode that is wider than its frequency, and overstates the isotopes' width in a flat branch. No separate long-range electric term is added to the phonons, so the splitting of longitudinal from transverse optical modes is missing at Γ and rough near it.

| Mode | THz | Width at 100 K | 300 K | 600 K | From isotopes | Lifetime at 300 K (ps) |
| --- | --- | --- | --- | --- | --- | --- |
| 4 | 0.76 | 0.0098 | 0.0325 | 0.0659 | 0.0000 | 4.89 |
| 5 | 0.85 | 0.0075 | 0.0248 | 0.0502 | 0.0000 | 6.41 |
| 6 | 0.98 | 0.0090 | 0.0300 | 0.0606 | 0.0000 | 5.31 |
| 7 | 1.07 | 0.0117 | 0.0387 | 0.0783 | 0.0000 | 4.12 |
| 8 | 1.18 | 0.0087 | 0.0294 | 0.0596 | 0.0001 | 5.41 |
| 9 | 1.22 | 0.0100 | 0.0335 | 0.0680 | 0.0000 | 4.75 |
| 10 | 1.33 | 0.0117 | 0.0394 | 0.0801 | 0.0001 | 4.02 |
| 11 | 1.39 | 0.0119 | 0.0403 | 0.0818 | 0.0001 | 3.95 |
| 12 | 1.40 | 0.0131 | 0.0443 | 0.0902 | 0.0002 | 3.57 |
| 13 | 1.50 | 0.0117 | 0.0408 | 0.0833 | 0.0001 | 3.89 |
| 14 | 1.52 | 0.0117 | 0.0407 | 0.0831 | 0.0002 | 3.89 |
| 15 | 1.78 | 0.0210 | 0.0686 | 0.1387 | 0.0002 | 2.31 |
| 16 | 1.84 | 0.0189 | 0.0609 | 0.1231 | 0.0005 | 2.59 |
| 17 | 1.93 | 0.0183 | 0.0636 | 0.1300 | 0.0006 | 2.48 |
| 18 | 2.03 | 0.0255 | 0.0832 | 0.1684 | 0.0017 | 1.88 |
| 19 | 2.09 | 0.0197 | 0.0695 | 0.1422 | 0.0007 | 2.27 |
| 20 | 2.12 | 0.0188 | 0.0624 | 0.1268 | 0.0003 | 2.54 |
| 21 | 2.20 | 0.0180 | 0.0609 | 0.1238 | 0.0006 | 2.59 |
| 22 | 2.24 | 0.0206 | 0.0685 | 0.1390 | 0.0029 | 2.23 |
| 23 | 2.32 | 0.0171 | 0.0620 | 0.1275 | 0.0016 | 2.50 |
| 24 | 2.41 | 0.0193 | 0.0700 | 0.1443 | 0.0011 | 2.24 |
| 25 | 2.47 | 0.0288 | 0.0988 | 0.2015 | 0.0009 | 1.60 |
| 26 | 2.49 | 0.0155 | 0.0553 | 0.1135 | 0.0002 | 2.87 |
| 27 | 2.56 | 0.0196 | 0.0721 | 0.1483 | 0.0002 | 2.20 |
| 28 | 2.61 | 0.0196 | 0.0717 | 0.1476 | 0.0019 | 2.16 |
| 29 | 2.79 | 0.0205 | 0.0726 | 0.1487 | 0.0019 | 2.14 |
| 30 | 2.83 | 0.0294 | 0.1081 | 0.2227 | 0.0020 | 1.45 |
| 31 | 2.85 | 0.0240 | 0.0925 | 0.1913 | 0.0086 | 1.57 |
| 32 | 2.97 | 0.0322 | 0.1214 | 0.2503 | 0.0041 | 1.27 |
| 33 | 3.01 | 0.0274 | 0.1126 | 0.2359 | 0.0052 | 1.35 |
| 34 | 3.05 | 0.0221 | 0.0843 | 0.1741 | 0.0044 | 1.80 |
| 35 | 3.10 | 0.0262 | 0.0999 | 0.2073 | 0.0052 | 1.51 |
| 36 | 3.16 | 0.0225 | 0.0917 | 0.1917 | 0.0083 | 1.59 |
| 37 | 3.19 | 0.0213 | 0.0848 | 0.1773 | 0.0045 | 1.78 |
| 38 | 3.21 | 0.0214 | 0.0827 | 0.1714 | 0.0074 | 1.77 |
| 39 | 3.24 | 0.0216 | 0.0935 | 0.1979 | 0.0041 | 1.63 |
| 40 | 3.32 | 0.0204 | 0.0804 | 0.1674 | 0.0168 | 1.64 |
| 41 | 3.37 | 0.0271 | 0.1106 | 0.2306 | 0.0048 | 1.38 |
| 42 | 3.40 | 0.0274 | 0.1121 | 0.2340 | 0.0038 | 1.37 |
| 43 | 3.42 | 0.0319 | 0.1231 | 0.2561 | 0.0031 | 1.26 |
| 44 | 3.52 | 0.0221 | 0.0937 | 0.1968 | 0.0064 | 1.59 |
| 45 | 3.57 | 0.0227 | 0.0878 | 0.1817 | 0.0055 | 1.71 |
| 46 | 3.63 | 0.0238 | 0.0982 | 0.2050 | 0.0009 | 1.61 |
| 47 | 3.67 | 0.0253 | 0.0929 | 0.1913 | 0.0117 | 1.52 |
| 48 | 3.79 | 0.0232 | 0.0892 | 0.1849 | 0.0003 | 1.78 |
| 49 | 3.80 | 0.0245 | 0.0996 | 0.2075 | 0.0012 | 1.58 |
| 50 | 3.86 | 0.0243 | 0.0993 | 0.2070 | 0.0069 | 1.50 |
| 51 | 3.93 | 0.0219 | 0.0899 | 0.1881 | 0.0043 | 1.69 |
| 52 | 3.97 | 0.0275 | 0.1137 | 0.2377 | 0.0131 | 1.26 |
| 53 | 4.01 | 0.0240 | 0.0895 | 0.1847 | 0.0027 | 1.73 |
| 54 | 4.11 | 0.0313 | 0.1142 | 0.2349 | 0.0062 | 1.32 |
| 55 | 4.15 | 0.0232 | 0.0948 | 0.1984 | 0.0121 | 1.49 |
| 56 | 4.17 | 0.0284 | 0.1048 | 0.2162 | 0.0078 | 1.41 |
| 57 | 4.26 | 0.0430 | 0.1603 | 0.3304 | 0.0097 | 0.936 |
| 58 | 4.31 | 0.0382 | 0.1371 | 0.2813 | 0.0000 | 1.16 |
| 59 | 4.34 | 0.0364 | 0.1293 | 0.2648 | 0.0067 | 1.17 |
| 60 | 4.41 | 0.0227 | 0.0852 | 0.1760 | 0.0203 | 1.51 |
| 61 | 4.52 | 0.0298 | 0.1108 | 0.2290 | 0.0160 | 1.26 |
| 62 | 4.59 | 0.0263 | 0.0975 | 0.2010 | 0.0138 | 1.43 |
| 63 | 4.61 | 0.0366 | 0.1460 | 0.3040 | 0.0001 | 1.09 |
| 64 | 4.71 | 0.0352 | 0.1386 | 0.2887 | 0.0083 | 1.08 |
| 65 | 4.78 | 0.0318 | 0.1288 | 0.2693 | 0.0070 | 1.17 |
| 66 | 4.82 | 0.0332 | 0.1274 | 0.2640 | 0.0049 | 1.20 |
| 67 | 4.86 | 0.0402 | 0.1495 | 0.3086 | 0.0021 | 1.05 |
| 68 | 4.99 | 0.0454 | 0.1777 | 0.3700 | 0.0115 | 0.841 |
| 69 | 5.05 | 0.0551 | 0.2270 | 0.4738 | 0.0016 | 0.696 |
| 70 | 5.09 | 0.0418 | 0.1728 | 0.3617 | 0.0028 | 0.906 |
| 71 | 5.22 | 0.0486 | 0.2115 | 0.4451 | 0.0025 | 0.744 |
| 72 | 5.32 | 0.0411 | 0.1613 | 0.3363 | 0.0069 | 0.946 |
| 73 | 5.36 | 0.0373 | 0.1424 | 0.2956 | 0.0119 | 1.03 |
| 74 | 5.39 | 0.0341 | 0.1417 | 0.2971 | 0.0050 | 1.09 |
| 75 | 5.41 | 0.0383 | 0.1593 | 0.3337 | 0.0090 | 0.946 |
| 76 | 5.53 | 0.0436 | 0.1692 | 0.3525 | 0.0106 | 0.885 |
| 77 | 5.58 | 0.0381 | 0.1509 | 0.3142 | 0.0117 | 0.979 |
| 78 | 5.61 | 0.0392 | 0.1561 | 0.3257 | 0.0061 | 0.981 |
| 79 | 5.69 | 0.0431 | 0.1745 | 0.3648 | 0.0056 | 0.884 |
| 80 | 5.78 | 0.0528 | 0.2068 | 0.4305 | 0.0063 | 0.747 |
| 81 | 5.82 | 0.0486 | 0.2062 | 0.4334 | 0.0035 | 0.759 |
| 82 | 5.83 | 0.0397 | 0.1584 | 0.3304 | 0.0041 | 0.979 |
| 83 | 5.91 | 0.0530 | 0.2202 | 0.4620 | 0.0232 | 0.654 |
| 84 | 5.95 | 0.0442 | 0.1867 | 0.3919 | 0.0234 | 0.758 |
| 85 | 5.99 | 0.0456 | 0.1667 | 0.3444 | 0.0011 | 0.949 |
| 86 | 6.06 | 0.0472 | 0.1891 | 0.3950 | 0.0090 | 0.803 |
| 87 | 6.12 | 0.0503 | 0.2052 | 0.4294 | 0.0083 | 0.745 |
| 88 | 6.15 | 0.0457 | 0.1717 | 0.3562 | 0.0065 | 0.893 |
| 89 | 6.19 | 0.0492 | 0.1917 | 0.3994 | 0.0001 | 0.830 |
| 90 | 6.23 | 0.0428 | 0.1726 | 0.3611 | 0.0089 | 0.877 |
| 91 | 6.27 | 0.0580 | 0.2230 | 0.4630 | 0.0131 | 0.674 |
| 92 | 6.28 | 0.0641 | 0.2134 | 0.4355 | 0.0096 | 0.714 |
| 93 | 6.32 | 0.0586 | 0.2044 | 0.4201 | 0.0172 | 0.718 |
| 94 | 6.40 | 0.0628 | 0.2275 | 0.4698 | 0.0043 | 0.687 |
| 95 | 6.44 | 0.0548 | 0.2062 | 0.4279 | 0.0135 | 0.724 |
| 96 | 6.51 | 0.0463 | 0.1819 | 0.3794 | 0.0099 | 0.830 |
| 97 | 6.60 | 0.0517 | 0.1988 | 0.4140 | 0.0029 | 0.789 |
| 98 | 6.69 | 0.0616 | 0.2269 | 0.4695 | 0.0132 | 0.663 |
| 99 | 6.73 | 0.0500 | 0.1821 | 0.3766 | 0.0110 | 0.824 |
| 100 | 6.76 | 0.0643 | 0.2301 | 0.4746 | 0.0059 | 0.674 |
| 101 | 6.87 | 0.0610 | 0.2180 | 0.4492 | 0.0193 | 0.671 |
| 102 | 6.93 | 0.0460 | 0.1699 | 0.3520 | 0.0057 | 0.906 |
| 103 | 6.99 | 0.0668 | 0.2266 | 0.4642 | 0.0023 | 0.695 |
| 104 | 7.06 | 0.0614 | 0.1955 | 0.3969 | 0.0236 | 0.726 |
| 105 | 7.14 | 0.0546 | 0.1908 | 0.3928 | 0.0273 | 0.730 |
| 106 | 7.19 | 0.0712 | 0.2387 | 0.4878 | 0.0301 | 0.592 |
| 107 | 7.29 | 0.0585 | 0.1956 | 0.4002 | 0.0052 | 0.793 |
| 108 | 7.37 | 0.0643 | 0.2049 | 0.4160 | 0.0093 | 0.743 |
| 109 | 7.40 | 0.0574 | 0.1944 | 0.3977 | 0.0064 | 0.793 |
| 110 | 7.41 | 0.0481 | 0.1642 | 0.3368 | 0.0113 | 0.907 |
| 111 | 7.44 | 0.0658 | 0.2075 | 0.4215 | 0.0131 | 0.721 |
| 112 | 7.52 | 0.0500 | 0.1665 | 0.3404 | 0.0180 | 0.863 |
| 113 | 7.53 | 0.0649 | 0.2028 | 0.4111 | 0.0169 | 0.724 |
| 114 | 7.62 | 0.0641 | 0.2037 | 0.4140 | 0.0203 | 0.711 |
| 115 | 7.67 | 0.0694 | 0.2141 | 0.4332 | 0.0330 | 0.644 |
| 116 | 7.71 | 0.0660 | 0.2029 | 0.4101 | 0.0327 | 0.676 |
| 117 | 7.76 | 0.0623 | 0.1838 | 0.3694 | 0.0386 | 0.716 |
| 118 | 7.84 | 0.0773 | 0.2306 | 0.4643 | 0.0368 | 0.595 |
| 119 | 7.86 | 0.0827 | 0.2283 | 0.4544 | 0.0256 | 0.627 |
| 120 | 7.91 | 0.0660 | 0.1863 | 0.3719 | 0.0106 | 0.808 |
| 121 | 8.02 | 0.0789 | 0.2168 | 0.4314 | 0.0865 | 0.525 |
| 122 | 8.13 | 0.0637 | 0.1744 | 0.3468 | 0.0192 | 0.822 |
| 123 | 8.19 | 0.0700 | 0.1963 | 0.3917 | 0.0669 | 0.605 |
| 124 | 8.20 | 0.0909 | 0.2349 | 0.4627 | 0.0062 | 0.660 |
| 125 | 8.29 | 0.0895 | 0.2289 | 0.4504 | 0.0004 | 0.694 |
| 126 | 8.39 | 0.1031 | 0.2635 | 0.5184 | 0.0428 | 0.520 |
| 127 | 8.42 | 0.1228 | 0.3130 | 0.6155 | 0.1007 | 0.385 |
| 128 | 8.47 | 0.0844 | 0.2254 | 0.4467 | 0.0777 | 0.525 |
| 129 | 8.98 | 0.1009 | 0.2711 | 0.5377 | the rule fails | none |
| 130 | 8.99 | 0.0888 | 0.2407 | 0.4781 | 0.0004 | 0.660 |
| 131 | 9.06 | 0.0996 | 0.2929 | 0.5894 | 0.0471 | 0.468 |
| 132 | 9.08 | 0.1313 | 0.3943 | 0.7957 | 0.0339 | 0.372 |
| 133 | 9.10 | 0.0801 | 0.2230 | 0.4452 | 0.0101 | 0.683 |
| 134 | 9.13 | 0.0937 | 0.2474 | 0.4897 | 0.2084 | 0.349 |
| 135 | 9.17 | 0.1011 | 0.2632 | 0.5200 | 0.1412 | 0.394 |
| 136 | 9.19 | 0.0888 | 0.2392 | 0.4751 | 0.0293 | 0.593 |
| 137 | 9.23 | 0.1275 | 0.3924 | 0.7945 | 0.4068 | 0.199 |
| 138 | 9.28 | 0.0747 | 0.1839 | 0.3602 | 0.2603 | 0.358 |
| 139 | 9.36 | 0.1002 | 0.2486 | 0.4876 | the rule fails | none |
| 140 | 9.64 | 0.1231 | 0.3899 | 0.7921 | 0.1241 | 0.310 |
| 141 | 9.70 | 0.1368 | 0.3977 | 0.7986 | 0.0471 | 0.358 |
| 142 | 9.77 | 0.1563 | 0.4264 | 0.8485 | 0.0000 | 0.373 |
| 143 | 9.88 | 0.1732 | 0.4465 | 0.8807 | 0.0168 | 0.344 |
| 144 | 9.99 | 0.1842 | 0.4655 | 0.9156 | 0.0007 | 0.341 |
| 145 | 10.17 | 0.1901 | 0.4645 | 0.9088 | 0.0197 | 0.329 |
| 146 | 10.20 | 0.2071 | 0.5126 | 1.0053 | 0.0027 | 0.309 |
| 147 | 10.33 | 0.1595 | 0.3957 | 0.7760 | 0.0098 | 0.392 |
| 148 | 10.40 | 0.2274 | 0.5351 | 1.0408 | 0.0105 | 0.292 |
| 149 | 10.53 | 0.1884 | 0.4549 | 0.8886 | 0.0065 | 0.345 |
| 150 | 10.61 | 0.1716 | 0.4322 | 0.8498 | 0.0021 | 0.366 |
| 151 | 10.77 | 0.1593 | 0.3919 | 0.7675 | 0.0031 | 0.403 |
| 152 | 10.87 | 0.2211 | 0.5069 | 0.9816 | 0.0015 | 0.313 |
| 153 | 11.05 | 0.2787 | 0.6103 | 1.1732 | 0.0053 | 0.259 |
| 154 | 11.36 | 0.2504 | 0.5620 | 1.0842 | 0.0106 | 0.278 |
| 155 | 11.49 | 0.2242 | 0.4988 | 0.9609 | 0.0001 | 0.319 |
| 156 | 11.85 | 0.2248 | 0.4891 | 0.9387 | 0.0023 | 0.324 |
| 157 | 11.97 | 0.2314 | 0.4923 | 0.9413 | 0.0213 | 0.310 |
| 158 | 12.03 | 0.2681 | 0.5718 | 1.0934 | 0.0110 | 0.273 |
| 159 | 12.15 | 0.2385 | 0.5121 | 0.9801 | 0.0060 | 0.307 |
| 160 | 12.21 | 0.2231 | 0.4757 | 0.9094 | 0.0009 | 0.334 |
| 161 | 12.25 | 0.2463 | 0.5244 | 1.0022 | 0.0145 | 0.295 |
| 162 | 12.36 | 0.2882 | 0.6035 | 1.1502 | 0.0014 | 0.263 |
| 163 | 12.54 | 0.2670 | 0.5640 | 1.0760 | 0.0037 | 0.280 |
| 164 | 12.58 | 0.2488 | 0.5228 | 0.9967 | 0.0013 | 0.304 |
| 165 | 12.66 | 0.2967 | 0.6205 | 1.1818 | 0.0032 | 0.255 |
| 166 | 13.04 | 0.3916 | 0.8112 | 1.5412 | 0.0053 | 0.195 |
| 167 | 13.09 | 0.3575 | 0.7300 | 1.3841 | 0.0015 | 0.218 |
| 168 | 13.26 | 0.3599 | 0.7339 | 1.3908 | 0.0003 | 0.217 |

Over the whole mesh at 300 K, with the branches numbered by frequency and the means weighted by heat capacity:

| Branch | Mean THz | Heat capacity (kJ/(m³ K)) | Mean speed (km/s) | Mean width (THz) | Particle conductivity (mW/(m K)) |
| --- | --- | --- | --- | --- | --- |
| 1 | 0.50 | 9.9 | 0.931 | 0.0129 | 89.4 |
| 2 | 0.61 | 9.9 | 0.882 | 0.0153 | 57.0 |
| 3 | 0.72 | 9.9 | 0.703 | 0.0199 | 28.7 |
| 4 | 0.81 | 10.1 | 0.545 | 0.0217 | 15.4 |
| 5 | 0.89 | 10.1 | 0.451 | 0.0226 | 6.6 |
| 6 | 0.96 | 10.1 | 0.360 | 0.0243 | 4.7 |
| 7 | 1.03 | 10.1 | 0.472 | 0.0254 | 8.2 |
| 8 | 1.12 | 10.1 | 0.542 | 0.0285 | 8.5 |
| 9 | 1.19 | 10.0 | 0.389 | 0.0315 | 4.5 |
| 10 | 1.26 | 10.0 | 0.546 | 0.0334 | 7.4 |
| 11 | 1.32 | 10.0 | 0.526 | 0.0360 | 6.0 |
| 12 | 1.42 | 10.0 | 0.563 | 0.0412 | 5.3 |
| 13 | 1.50 | 10.0 | 0.475 | 0.0461 | 3.8 |
| 14 | 1.59 | 10.0 | 0.557 | 0.0472 | 4.7 |
| 15 | 1.67 | 10.0 | 0.560 | 0.0536 | 4.3 |
| 16 | 1.76 | 10.0 | 0.485 | 0.0558 | 3.6 |
| 17 | 1.84 | 10.0 | 0.527 | 0.0595 | 4.0 |
| 18 | 1.93 | 10.0 | 0.660 | 0.0631 | 5.3 |
| 19 | 2.00 | 10.0 | 0.392 | 0.0676 | 1.8 |
| 20 | 2.08 | 10.0 | 0.410 | 0.0652 | 2.2 |
| 21 | 2.17 | 10.0 | 0.341 | 0.0714 | 1.5 |
| 22 | 2.25 | 10.0 | 0.345 | 0.0742 | 1.2 |
| 23 | 2.32 | 10.0 | 0.366 | 0.0734 | 1.2 |
| 24 | 2.39 | 10.0 | 0.349 | 0.0745 | 1.2 |
| 25 | 2.46 | 10.0 | 0.263 | 0.0734 | 0.7 |
| 26 | 2.52 | 9.9 | 0.241 | 0.0739 | 0.5 |
| 27 | 2.60 | 9.9 | 0.376 | 0.0770 | 1.2 |
| 28 | 2.68 | 9.9 | 0.341 | 0.0849 | 1.0 |
| 29 | 2.80 | 9.9 | 0.234 | 0.0917 | 0.4 |
| 30 | 2.85 | 9.9 | 0.187 | 0.0972 | 0.3 |
| 31 | 2.91 | 9.9 | 0.256 | 0.0934 | 0.5 |
| 32 | 2.97 | 9.9 | 0.248 | 0.1004 | 0.4 |
| 33 | 3.01 | 9.9 | 0.153 | 0.1039 | 0.2 |
| 34 | 3.06 | 9.9 | 0.156 | 0.1045 | 0.2 |
| 35 | 3.11 | 9.9 | 0.119 | 0.1106 | 0.1 |
| 36 | 3.16 | 9.9 | 0.130 | 0.0989 | 0.1 |
| 37 | 3.20 | 9.9 | 0.146 | 0.1002 | 0.1 |
| 38 | 3.24 | 9.9 | 0.171 | 0.0935 | 0.2 |
| 39 | 3.28 | 9.9 | 0.134 | 0.0955 | 0.1 |
| 40 | 3.32 | 9.8 | 0.107 | 0.1055 | 0.1 |
| 41 | 3.36 | 9.8 | 0.174 | 0.0988 | 0.2 |
| 42 | 3.41 | 9.8 | 0.179 | 0.1032 | 0.2 |
| 43 | 3.46 | 9.8 | 0.242 | 0.1143 | 0.3 |
| 44 | 3.52 | 9.8 | 0.226 | 0.0957 | 0.4 |
| 45 | 3.58 | 9.8 | 0.162 | 0.0992 | 0.2 |
| 46 | 3.61 | 9.8 | 0.185 | 0.0952 | 0.3 |
| 47 | 3.67 | 9.8 | 0.128 | 0.1011 | 0.1 |
| 48 | 3.76 | 9.8 | 0.183 | 0.1066 | 0.2 |
| 49 | 3.81 | 9.8 | 0.171 | 0.0973 | 0.2 |
| 50 | 3.86 | 9.8 | 0.202 | 0.1006 | 0.3 |
| 51 | 3.92 | 9.8 | 0.222 | 0.1003 | 0.4 |
| 52 | 3.97 | 9.7 | 0.119 | 0.1114 | 0.1 |
| 53 | 4.03 | 9.7 | 0.123 | 0.1069 | 0.1 |
| 54 | 4.10 | 9.7 | 0.189 | 0.1205 | 0.2 |
| 55 | 4.14 | 9.7 | 0.098 | 0.1035 | 0.1 |
| 56 | 4.18 | 9.7 | 0.134 | 0.1040 | 0.1 |
| 57 | 4.26 | 9.7 | 0.208 | 0.1427 | 0.2 |
| 58 | 4.34 | 9.7 | 0.203 | 0.1560 | 0.2 |
| 59 | 4.41 | 9.7 | 0.212 | 0.1458 | 0.2 |
| 60 | 4.47 | 9.7 | 0.223 | 0.1193 | 0.3 |
| 61 | 4.53 | 9.7 | 0.182 | 0.1179 | 0.2 |
| 62 | 4.58 | 9.6 | 0.150 | 0.1162 | 0.1 |
| 63 | 4.65 | 9.6 | 0.242 | 0.1292 | 0.3 |
| 64 | 4.69 | 9.6 | 0.238 | 0.1231 | 0.3 |
| 65 | 4.77 | 9.6 | 0.162 | 0.1473 | 0.1 |
| 66 | 4.83 | 9.6 | 0.289 | 0.1547 | 0.3 |
| 67 | 4.91 | 9.6 | 0.312 | 0.1553 | 0.4 |
| 68 | 4.99 | 9.6 | 0.217 | 0.1509 | 0.2 |
| 69 | 5.07 | 9.5 | 0.242 | 0.2054 | 0.2 |
| 70 | 5.18 | 9.5 | 0.321 | 0.1912 | 0.3 |
| 71 | 5.25 | 9.5 | 0.277 | 0.1941 | 0.3 |
| 72 | 5.31 | 9.5 | 0.276 | 0.1817 | 0.3 |
| 73 | 5.37 | 9.5 | 0.264 | 0.1752 | 0.3 |
| 74 | 5.42 | 9.5 | 0.218 | 0.1674 | 0.2 |
| 75 | 5.47 | 9.5 | 0.237 | 0.1693 | 0.2 |
| 76 | 5.52 | 9.4 | 0.199 | 0.1586 | 0.2 |
| 77 | 5.57 | 9.4 | 0.218 | 0.1665 | 0.2 |
| 78 | 5.63 | 9.4 | 0.234 | 0.1712 | 0.2 |
| 79 | 5.68 | 9.4 | 0.210 | 0.1872 | 0.2 |
| 80 | 5.74 | 9.4 | 0.348 | 0.1804 | 0.4 |
| 81 | 5.79 | 9.4 | 0.324 | 0.1866 | 0.4 |
| 82 | 5.85 | 9.4 | 0.307 | 0.1962 | 0.3 |
| 83 | 5.91 | 9.4 | 0.225 | 0.2082 | 0.2 |
| 84 | 5.96 | 9.3 | 0.212 | 0.2023 | 0.1 |
| 85 | 6.02 | 9.3 | 0.192 | 0.2032 | 0.1 |
| 86 | 6.07 | 9.3 | 0.183 | 0.2045 | 0.1 |
| 87 | 6.10 | 9.3 | 0.176 | 0.2003 | 0.1 |
| 88 | 6.13 | 9.3 | 0.131 | 0.1976 | 0.1 |
| 89 | 6.17 | 9.3 | 0.230 | 0.1913 | 0.2 |
| 90 | 6.23 | 9.3 | 0.169 | 0.2104 | 0.1 |
| 91 | 6.28 | 9.3 | 0.220 | 0.2118 | 0.1 |
| 92 | 6.32 | 9.3 | 0.204 | 0.2122 | 0.1 |
| 93 | 6.37 | 9.3 | 0.268 | 0.2310 | 0.2 |
| 94 | 6.43 | 9.2 | 0.267 | 0.2461 | 0.2 |
| 95 | 6.50 | 9.2 | 0.290 | 0.2296 | 0.2 |
| 96 | 6.58 | 9.2 | 0.279 | 0.2066 | 0.2 |
| 97 | 6.64 | 9.2 | 0.194 | 0.2018 | 0.1 |
| 98 | 6.71 | 9.2 | 0.216 | 0.2048 | 0.2 |
| 99 | 6.75 | 9.2 | 0.237 | 0.2025 | 0.2 |
| 100 | 6.80 | 9.1 | 0.296 | 0.2150 | 0.2 |
| 101 | 6.88 | 9.1 | 0.250 | 0.2042 | 0.2 |
| 102 | 6.95 | 9.1 | 0.261 | 0.2113 | 0.2 |
| 103 | 7.02 | 9.1 | 0.236 | 0.2211 | 0.2 |
| 104 | 7.08 | 9.1 | 0.299 | 0.2473 | 0.3 |
| 105 | 7.13 | 9.1 | 0.222 | 0.2602 | 0.1 |
| 106 | 7.20 | 9.0 | 0.232 | 0.2321 | 0.2 |
| 107 | 7.26 | 9.0 | 0.292 | 0.2153 | 0.2 |
| 108 | 7.32 | 9.0 | 0.277 | 0.2147 | 0.2 |
| 109 | 7.37 | 9.0 | 0.233 | 0.2187 | 0.1 |
| 110 | 7.43 | 9.0 | 0.223 | 0.2165 | 0.2 |
| 111 | 7.48 | 9.0 | 0.221 | 0.2055 | 0.2 |
| 112 | 7.53 | 8.9 | 0.217 | 0.2107 | 0.1 |
| 113 | 7.58 | 8.9 | 0.237 | 0.2097 | 0.2 |
| 114 | 7.63 | 8.9 | 0.173 | 0.2235 | 0.1 |
| 115 | 7.67 | 8.9 | 0.180 | 0.2176 | 0.1 |
| 116 | 7.73 | 8.9 | 0.201 | 0.2203 | 0.1 |
| 117 | 7.76 | 8.9 | 0.183 | 0.2146 | 0.1 |
| 118 | 7.83 | 8.9 | 0.125 | 0.2302 | 0.0 |
| 119 | 7.88 | 8.8 | 0.137 | 0.2545 | 0.0 |
| 120 | 7.94 | 8.8 | 0.150 | 0.2392 | 0.1 |
| 121 | 8.01 | 8.8 | 0.088 | 0.2830 | 0.0 |
| 122 | 8.11 | 8.8 | 0.068 | 0.2413 | 0.0 |
| 123 | 8.19 | 8.8 | 0.043 | 0.4805 | 0.0 |
| 124 | 8.22 | 8.7 | 0.062 | 0.3491 | 0.0 |
| 125 | 8.31 | 8.7 | 0.103 | 0.3428 | 0.0 |
| 126 | 8.37 | 8.7 | 0.111 | 0.3875 | 0.0 |
| 127 | 8.41 | 8.7 | 0.087 | 0.4069 | 0.0 |
| 128 | 8.47 | 8.7 | 0.095 | 0.2681 | 0.0 |
| 129 | 8.98 | 8.5 | 0.036 | the rule fails | 0.0 |
| 130 | 9.01 | 8.5 | 0.055 | 0.4961 | 0.0 |
| 131 | 9.07 | 8.5 | 0.070 | 0.4387 | 0.0 |
| 132 | 9.09 | 8.5 | 0.059 | 0.4747 | 0.0 |
| 133 | 9.11 | 8.5 | 0.059 | 0.3720 | 0.0 |
| 134 | 9.14 | 8.5 | 0.049 | 0.4286 | 0.0 |
| 135 | 9.17 | 8.5 | 0.080 | 0.3722 | 0.0 |
| 136 | 9.19 | 8.4 | 0.064 | 0.3974 | 0.0 |
| 137 | 9.23 | 8.4 | 0.051 | 0.6146 | 0.0 |
| 138 | 9.28 | 8.4 | 0.020 | 1.1562 | 0.0 |
| 139 | 9.36 | 8.4 | 0.019 | the rule fails | 0.0 |
| 140 | 9.64 | 8.3 | 0.069 | 0.4987 | 0.0 |
| 141 | 9.72 | 8.3 | 0.084 | 0.4782 | 0.0 |
| 142 | 9.82 | 8.2 | 0.108 | 0.4861 | 0.0 |
| 143 | 9.90 | 8.2 | 0.196 | 0.4658 | 0.0 |
| 144 | 10.02 | 8.2 | 0.126 | 0.4605 | 0.0 |
| 145 | 10.17 | 8.1 | 0.145 | 0.4540 | 0.0 |
| 146 | 10.24 | 8.1 | 0.265 | 0.4591 | 0.1 |
| 147 | 10.34 | 8.1 | 0.225 | 0.4612 | 0.1 |
| 148 | 10.42 | 8.0 | 0.204 | 0.4920 | 0.0 |
| 149 | 10.51 | 8.0 | 0.317 | 0.5029 | 0.1 |
| 150 | 10.65 | 8.0 | 0.460 | 0.4748 | 0.2 |
| 151 | 10.79 | 7.9 | 0.334 | 0.5018 | 0.1 |
| 152 | 10.95 | 7.9 | 0.635 | 0.5086 | 0.5 |
| 153 | 11.19 | 7.8 | 0.504 | 0.5360 | 0.4 |
| 154 | 11.38 | 7.7 | 0.424 | 0.5195 | 0.3 |
| 155 | 11.61 | 7.6 | 0.665 | 0.5086 | 0.4 |
| 156 | 11.91 | 7.5 | 0.247 | 0.5118 | 0.1 |
| 157 | 11.99 | 7.5 | 0.156 | 0.5249 | 0.0 |
| 158 | 12.05 | 7.5 | 0.234 | 0.5463 | 0.1 |
| 159 | 12.16 | 7.4 | 0.281 | 0.5443 | 0.1 |
| 160 | 12.24 | 7.4 | 0.224 | 0.6083 | 0.0 |
| 161 | 12.33 | 7.4 | 0.325 | 0.5985 | 0.1 |
| 162 | 12.47 | 7.3 | 0.511 | 0.6445 | 0.3 |
| 163 | 12.58 | 7.3 | 0.453 | 0.6167 | 0.2 |
| 164 | 12.75 | 7.2 | 0.655 | 0.5796 | 0.4 |
| 165 | 12.88 | 7.2 | 0.727 | 0.6335 | 0.5 |
| 166 | 13.05 | 7.1 | 0.386 | 0.6504 | 0.1 |
| 167 | 13.19 | 7.0 | 0.376 | 0.6240 | 0.1 |
| 168 | 13.71 | 6.9 | 1.070 | 0.7574 | 0.7 |

The heat capacity comes to 1.53 MJ/(m³ K), and the last column to 0.303 W/(m K). The mean mode moves at 0.27 km/s and has a width of 0.23 THz, against a mean spacing between branches of 13.96/168 = 0.083 THz. Weighted by the particle conductivity, the median speed is 1.27 km/s, the median lifetime 11 ps and the median mean free path 13 nm.

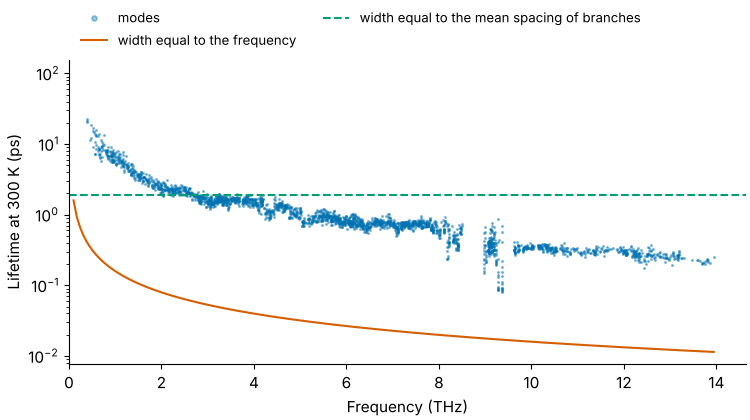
The lifetimes at 300 K of 2,500 modes of ordering F1-1, picked at random from the mesh's distinct wave vectors. Modes below the dashed line overlap their neighbours, as do some above it where branches crowd. Below the solid line a mode would hardly oscillate, and none of those drawn lies there. The short lifetimes in flat branches from 9.0 THz up are probably artefacts of the rule for isotopes, which fails there.

#### The conductivity

Conductivities are in W/(m K). x, y and z are the Cartesian axes in which the conventional cell's unit vectors are a = (1.000, 0.000, 0.000), b = (0.242, 0.970, 0.000), c = (0.007, 0.041, 0.999).

| T (K) | xx | yy | zz | yz | xz | xy | Mean as particles | Mean between branches | Mean in total | Width ÷ frequency, capped at 100%, mean by heat capacity |
| --- | --- | --- | --- | --- | --- | --- | --- | --- | --- | --- |
| 50 | 2.212 | 1.537 | 2.675 | −0.329 | 0.520 | 0.342 | 2.105 | 0.037 | 2.142 | 0.3% |
| 100 | 1.132 | 0.802 | 1.325 | −0.191 | 0.259 | 0.234 | 0.954 | 0.133 | 1.086 | 0.9% |
| 150 | 0.867 | 0.628 | 0.994 | −0.162 | 0.196 | 0.213 | 0.617 | 0.212 | 0.830 | 1.4% |
| 200 | 0.758 | 0.560 | 0.855 | −0.151 | 0.170 | 0.208 | 0.458 | 0.266 | 0.724 | 2.0% |
| 300 | 0.665 | 0.504 | 0.734 | −0.141 | 0.146 | 0.206 | 0.303 | 0.331 | 0.634 | 3.2% |
| 400 | 0.625 | 0.482 | 0.680 | −0.137 | 0.135 | 0.206 | 0.227 | 0.369 | 0.596 | 4.3% |
| 500 | 0.603 | 0.471 | 0.651 | −0.134 | 0.128 | 0.205 | 0.182 | 0.394 | 0.575 | 5.4% |
| 600 | 0.590 | 0.466 | 0.634 | −0.132 | 0.123 | 0.204 | 0.151 | 0.412 | 0.563 | 6.5% |
| 750 | 0.578 | 0.464 | 0.618 | −0.129 | 0.118 | 0.202 | 0.121 | 0.432 | 0.553 | 8.1% |
| 900 | 0.571 | 0.464 | 0.609 | −0.127 | 0.114 | 0.198 | 0.101 | 0.447 | 0.548 | 9.7% |

At 300 K the principal values are 0.276, 0.775 and 0.852, and the terms between branches give 52% of the mean. From 300 to 600 K the mean goes as T to the power −0.17, where particles with a classical heat capacity would give −1. The value at 50 K hangs on few modes, and is the least sure.

With the heat capacity C, the mean conductivity gives the diffusivity κ/C, which sets how fast a change of temperature spreads, and the effusivity √(κC), which sets how much heat a surface takes up.

| T (K) | κ (W/(m K)) | C (MJ/(m³ K)) | Diffusivity (mm²/s) | Effusivity (W √s/(m² K)) |
| --- | --- | --- | --- | --- |
| 100 | 1.09 | 0.911 | 1.19 | 990 |
| 300 | 0.634 | 1.53 | 0.413 | 990 |
| 600 | 0.563 | 1.65 | 0.341 | 960 |

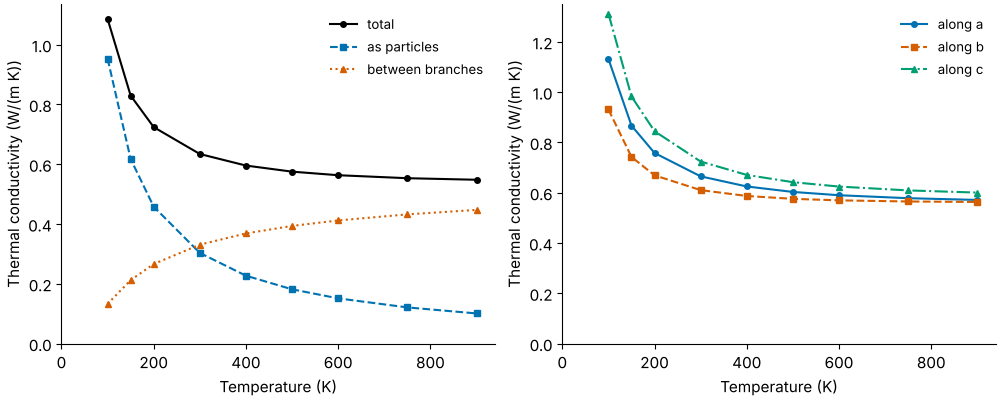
The lattice's thermal conductivity of ordering F1-1, from the first run (on a mesh, with Lorentzian lines), as the mean over directions with its two parts (left), and in total along the conventional cell's axes (right).

#### Which phonons carry it

| Frequency (THz) | Particle conductivity at 300 K (mW/(m K)) |
| --- | --- |
| 0.00 to 0.70 | 166.6 |
| 0.70 to 1.39 | 71.0 |
| 1.39 to 2.09 | 33.1 |
| 2.09 to 2.79 | 9.4 |
| 2.79 to 3.49 | 3.2 |
| 3.49 to 4.18 | 2.6 |
| 4.18 to 4.88 | 2.4 |
| 4.88 to 5.58 | 2.6 |
| 5.58 to 6.28 | 2.5 |
| 6.28 to 6.97 | 2.2 |
| 6.97 to 7.67 | 2.1 |
| 7.67 to 8.37 | 0.5 |
| 8.37 to 9.06 | 0.0 |
| 9.06 to 9.76 | 0.1 |
| 9.76 to 10.46 | 0.3 |
| 10.46 to 11.16 | 1.0 |
| 11.16 to 11.85 | 1.1 |
| 11.85 to 12.55 | 0.7 |
| 12.55 to 13.25 | 1.2 |
| 13.25 to 13.95 | 0.7 |

| Mean free path up to (nm) | Share of the particle conductivity |
| --- | --- |
| 0.12 | 0.5% |
| 0.24 | 2.2% |
| 0.48 | 6.1% |
| 0.96 | 9.2% |
| 1.9 | 14.2% |
| 3.9 | 24.8% |
| 7.7 | 37.7% |
| 15 | 51.3% |
| 31 | 69.0% |
| 62 | 84.1% |

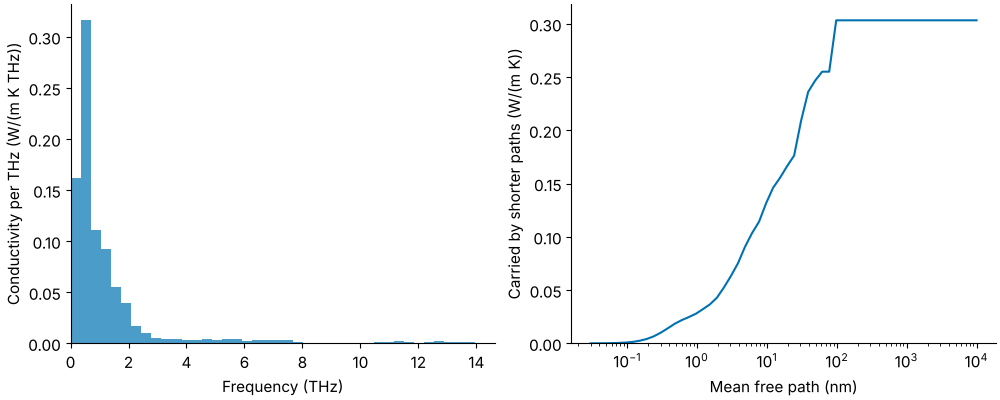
Which phonons of ordering F1-1 carry the particle part of the conductivity at 300 K, by frequency (left) and accumulated over mean free path (right). Half of it comes from under 0.7 THz, and half from paths shorter than 13 nm.

Walls a distance L apart add a rate of about v/L to each mode. This is the mean conductivity with them, taking the terms between branches as unchanged, beside that of an isotopically pure crystal.

| T (K) | Large crystal | L = 10 nm | L = 30 nm | L = 100 nm | L = 1,000 nm | No isotopes |
| --- | --- | --- | --- | --- | --- | --- |
| 100 | 1.09 | 0.380 | 0.542 | 0.741 | 1.01 | 1.10 |
| 300 | 0.634 | 0.472 | 0.528 | 0.581 | 0.627 | 0.636 |
| 600 | 0.563 | 0.501 | 0.527 | 0.548 | 0.561 | 0.564 |

#### Convergence

At 300 K, as means over directions in W/(m K):

| Run | Wave vectors | Range of the constants (Å) | As particles | Between branches | Total |
| --- | --- | --- | --- | --- | --- |
| Main | 80 | 6.32 | 0.303 | 0.331 | 0.634 |
| Coarser mesh | 27 | 6.32 | 0.239 | 0.327 | 0.566 |
| Coarser mesh and shorter range | 27 | 5.17 | 0.183 | 0.338 | 0.522 |

The bar below also uses the test against r²SCAN+rVV10 that was made for the thermal expansion, in which the potential's harmonic forces were 0.99 times DFT's, and its anharmonic ones 1.00 times.

The runs' differences give an error bar on the mean at 300 K. Where the finer mesh gives more, what a mesh misses is taken to go as its spacing. The particle part goes as the harmonic constants to the power 3.5, over the square of the cubic ones, and the coherence roughly as the root of the harmonic ones. Scaling each set to match DFT's forces gives the last two rows.

| Source | Arithmetic | Change (W/(m K)) |
| --- | --- | --- |
| Mesh, carried on to an endless one | (0.634 − 0.566)/(∛(80/27) − 1) | 0.156 |
| Range of the constants | 0.522 − 0.566 | −0.044 |
| The potential against DFT, in the particle part | 0.303 × (1.00²/0.99^3.5 − 1) | 0.011 |
| The potential against DFT, in the coherence | 0.331 × (1/√0.99 − 1) | 0.002 |

The root of the sum of their squares is 0.162 W/(m K).

A finite mesh misses the longest sound waves, and relaxation times treat collisions that keep the crystal momentum as if they resisted the flow. Both tend to make the value too low, and leaving out four-phonon scattering and defects makes it too high.

### Ordering F1-3

The structure (56 atoms in the primitive cell) is at rest in the potential, and its harmonic constants come from a supercell of 1904 atoms.

#### How anharmonic it is

Six supercells were drawn at each temperature from the harmonic phonons' own distribution of displacements, with zero-point motion and without modes under 0.3 THz. The measure is the rms of the force that the harmonic constants miss, over the rms of the whole force. The test's supercell is smaller than the phonons', and has harmonic constants of its own. Perturbation theory is taken here to be rough where that passes 0.4.

| T (K) | All atoms | Al | Cl | Bi |
| --- | --- | --- | --- | --- |
| 100 | 0.199 | 0.200 | 0.202 | 0.176 |
| 300 | 0.295 | 0.325 | 0.285 | 0.263 |
| 600 | 0.393 | 0.417 | 0.377 | 0.441 |

#### Third-order force constants

Each atom of the primitive cell was moved by ±0.03 Å along each axis, together with each atom within 6.02 Å of it, in a supercell of 112 atoms. That took 78,264 supercells. From the force F on a third atom, Φ = −[F(+,+) − F(+,−) − F(−,+) + F(−,−)]/(4h²), where h is the step. The constants were kept for the 42,170 ordered sets of three atoms, the first in the primitive cell, that all lie within that range of one another. They should not depend on the order of the three, and averaging over the orders changed them by 0.59%. They should also sum to zero over any one atom, since moving the whole crystal costs nothing. The cut-off breaks that rule slightly, and restoring it changed them by 1.36%.

#### Widths

A mode decays into two others, or merges with one, at a rate given by the golden rule, and its width is that rate over 2π. The sum runs over a mesh of 80 wave vectors, of which 42 are distinct, with tetrahedra for the conservation of energy. Natural isotopes add a width that doesn't depend on temperature. Widths here are full widths in THz, and a lifetime is τ = 1/(2π × width). These are the optical modes at Γ. The rule fails for a mode that is wider than its frequency, and overstates the isotopes' width in a flat branch. No separate long-range electric term is added to the phonons, so the splitting of longitudinal from transverse optical modes is missing at Γ and rough near it.

| Mode | THz | Width at 100 K | 300 K | 600 K | From isotopes | Lifetime at 300 K (ps) |
| --- | --- | --- | --- | --- | --- | --- |
| 4 | 0.71 | 0.0109 | 0.0356 | 0.0719 | 0.0000 | 4.47 |
| 5 | 0.91 | 0.0101 | 0.0327 | 0.0661 | 0.0000 | 4.86 |
| 6 | 0.97 | 0.0103 | 0.0340 | 0.0688 | 0.0000 | 4.68 |
| 7 | 1.03 | 0.0108 | 0.0356 | 0.0721 | 0.0000 | 4.46 |
| 8 | 1.14 | 0.0108 | 0.0360 | 0.0730 | 0.0001 | 4.41 |
| 9 | 1.15 | 0.0109 | 0.0361 | 0.0731 | 0.0001 | 4.40 |
| 10 | 1.29 | 0.0155 | 0.0503 | 0.1016 | 0.0001 | 3.16 |
| 11 | 1.31 | 0.0144 | 0.0474 | 0.0961 | 0.0001 | 3.35 |
| 12 | 1.44 | 0.0150 | 0.0498 | 0.1012 | 0.0001 | 3.19 |
| 13 | 1.54 | 0.0121 | 0.0416 | 0.0848 | 0.0001 | 3.82 |
| 14 | 1.56 | 0.0155 | 0.0519 | 0.1053 | 0.0002 | 3.06 |
| 15 | 1.80 | 0.0166 | 0.0549 | 0.1113 | 0.0003 | 2.88 |
| 16 | 1.85 | 0.0189 | 0.0627 | 0.1273 | 0.0007 | 2.51 |
| 17 | 1.92 | 0.0229 | 0.0781 | 0.1589 | 0.0007 | 2.02 |
| 18 | 1.97 | 0.0228 | 0.0738 | 0.1492 | 0.0022 | 2.10 |
| 19 | 2.02 | 0.0239 | 0.0777 | 0.1572 | 0.0004 | 2.04 |
| 20 | 2.07 | 0.0222 | 0.0762 | 0.1557 | 0.0025 | 2.02 |
| 21 | 2.18 | 0.0215 | 0.0711 | 0.1443 | 0.0005 | 2.22 |
| 22 | 2.29 | 0.0237 | 0.0809 | 0.1647 | 0.0014 | 1.93 |
| 23 | 2.33 | 0.0185 | 0.0669 | 0.1376 | 0.0006 | 2.36 |
| 24 | 2.41 | 0.0224 | 0.0780 | 0.1595 | 0.0011 | 2.01 |
| 25 | 2.46 | 0.0170 | 0.0633 | 0.1304 | 0.0015 | 2.46 |
| 26 | 2.51 | 0.0200 | 0.0716 | 0.1468 | 0.0006 | 2.21 |
| 27 | 2.60 | 0.0218 | 0.0795 | 0.1635 | 0.0014 | 1.97 |
| 28 | 2.63 | 0.0275 | 0.0968 | 0.1980 | 0.0004 | 1.64 |
| 29 | 2.73 | 0.0234 | 0.0822 | 0.1685 | 0.0016 | 1.90 |
| 30 | 2.79 | 0.0221 | 0.0829 | 0.1713 | 0.0020 | 1.87 |
| 31 | 2.86 | 0.0216 | 0.0800 | 0.1648 | 0.0048 | 1.88 |
| 32 | 2.89 | 0.0234 | 0.0895 | 0.1853 | 0.0013 | 1.75 |
| 33 | 2.95 | 0.0302 | 0.1151 | 0.2384 | 0.0029 | 1.35 |
| 34 | 3.00 | 0.0259 | 0.0998 | 0.2067 | 0.0039 | 1.53 |
| 35 | 3.04 | 0.0257 | 0.1000 | 0.2074 | 0.0015 | 1.57 |
| 36 | 3.11 | 0.0290 | 0.1180 | 0.2465 | 0.0002 | 1.35 |
| 37 | 3.14 | 0.0201 | 0.0808 | 0.1682 | 0.0067 | 1.82 |
| 38 | 3.18 | 0.0212 | 0.0847 | 0.1766 | 0.0103 | 1.68 |
| 39 | 3.24 | 0.0242 | 0.0927 | 0.1920 | 0.0013 | 1.69 |
| 40 | 3.29 | 0.0250 | 0.1031 | 0.2162 | 0.0000 | 1.54 |
| 41 | 3.33 | 0.0305 | 0.1172 | 0.2430 | 0.0012 | 1.34 |
| 42 | 3.41 | 0.0231 | 0.0918 | 0.1917 | 0.0204 | 1.42 |
| 43 | 3.44 | 0.0272 | 0.1135 | 0.2388 | 0.0037 | 1.36 |
| 44 | 3.55 | 0.0291 | 0.1068 | 0.2198 | 0.0017 | 1.47 |
| 45 | 3.61 | 0.0307 | 0.1240 | 0.2583 | 0.0100 | 1.19 |
| 46 | 3.64 | 0.0256 | 0.1045 | 0.2176 | 0.0025 | 1.49 |
| 47 | 3.69 | 0.0180 | 0.0718 | 0.1494 | 0.0013 | 2.18 |
| 48 | 3.79 | 0.0287 | 0.1080 | 0.2232 | 0.0050 | 1.41 |
| 49 | 3.84 | 0.0266 | 0.0998 | 0.2060 | 0.0046 | 1.52 |
| 50 | 3.87 | 0.0283 | 0.1079 | 0.2236 | 0.0076 | 1.38 |
| 51 | 3.91 | 0.0288 | 0.1087 | 0.2246 | 0.0015 | 1.44 |
| 52 | 3.98 | 0.0267 | 0.1066 | 0.2222 | 0.0070 | 1.40 |
| 53 | 4.04 | 0.0270 | 0.1080 | 0.2250 | 0.0118 | 1.33 |
| 54 | 4.06 | 0.0195 | 0.0788 | 0.1648 | 0.0028 | 1.95 |
| 55 | 4.12 | 0.0396 | 0.1482 | 0.3059 | 0.0142 | 0.980 |
| 56 | 4.19 | 0.0299 | 0.1090 | 0.2242 | 0.0101 | 1.34 |
| 57 | 4.23 | 0.0275 | 0.1103 | 0.2301 | 0.0035 | 1.40 |
| 58 | 4.31 | 0.0299 | 0.1087 | 0.2234 | 0.0246 | 1.19 |
| 59 | 4.34 | 0.0289 | 0.1131 | 0.2344 | 0.0000 | 1.41 |
| 60 | 4.43 | 0.0307 | 0.1123 | 0.2311 | 0.0072 | 1.33 |
| 61 | 4.51 | 0.0286 | 0.1124 | 0.2337 | 0.0232 | 1.17 |
| 62 | 4.56 | 0.0342 | 0.1330 | 0.2763 | 0.0063 | 1.14 |
| 63 | 4.62 | 0.0343 | 0.1308 | 0.2707 | 0.0081 | 1.15 |
| 64 | 4.68 | 0.0401 | 0.1599 | 0.3330 | 0.0053 | 0.964 |
| 65 | 4.74 | 0.0334 | 0.1203 | 0.2475 | 0.0050 | 1.27 |
| 66 | 4.77 | 0.0423 | 0.1711 | 0.3573 | 0.0035 | 0.912 |
| 67 | 4.88 | 0.0556 | 0.2171 | 0.4509 | 0.0014 | 0.728 |
| 68 | 4.93 | 0.0338 | 0.1233 | 0.2541 | 0.0102 | 1.19 |
| 69 | 5.05 | 0.0420 | 0.1691 | 0.3531 | 0.0088 | 0.895 |
| 70 | 5.12 | 0.0447 | 0.1793 | 0.3739 | 0.0003 | 0.886 |
| 71 | 5.29 | 0.0431 | 0.1823 | 0.3829 | 0.0015 | 0.866 |
| 72 | 5.32 | 0.0456 | 0.1900 | 0.3981 | 0.0084 | 0.802 |
| 73 | 5.38 | 0.0355 | 0.1324 | 0.2741 | 0.0117 | 1.10 |
| 74 | 5.39 | 0.0453 | 0.1873 | 0.3925 | 0.0119 | 0.799 |
| 75 | 5.49 | 0.0385 | 0.1619 | 0.3402 | 0.0143 | 0.903 |
| 76 | 5.52 | 0.0429 | 0.1747 | 0.3656 | 0.0014 | 0.904 |
| 77 | 5.59 | 0.0552 | 0.2182 | 0.4545 | 0.0192 | 0.670 |
| 78 | 5.64 | 0.0384 | 0.1625 | 0.3428 | 0.0052 | 0.949 |
| 79 | 5.72 | 0.0422 | 0.1727 | 0.3615 | 0.0052 | 0.894 |
| 80 | 5.76 | 0.0496 | 0.1829 | 0.3777 | 0.0064 | 0.841 |
| 81 | 5.82 | 0.0476 | 0.1943 | 0.4063 | 0.0080 | 0.787 |
| 82 | 5.86 | 0.0458 | 0.1781 | 0.3705 | 0.0083 | 0.854 |
| 83 | 5.88 | 0.0486 | 0.1932 | 0.4036 | 0.0050 | 0.803 |
| 84 | 5.91 | 0.0423 | 0.1782 | 0.3743 | 0.0067 | 0.861 |
| 85 | 5.99 | 0.0455 | 0.1859 | 0.3902 | 0.0125 | 0.802 |
| 86 | 6.01 | 0.0420 | 0.1662 | 0.3470 | 0.0067 | 0.920 |
| 87 | 6.09 | 0.0454 | 0.1703 | 0.3531 | 0.0171 | 0.850 |
| 88 | 6.11 | 0.0470 | 0.1952 | 0.4100 | 0.0180 | 0.747 |
| 89 | 6.15 | 0.0407 | 0.1558 | 0.3234 | 0.0091 | 0.965 |
| 90 | 6.22 | 0.0478 | 0.1805 | 0.3750 | 0.0037 | 0.864 |
| 91 | 6.25 | 0.0533 | 0.1890 | 0.3883 | 0.0182 | 0.768 |
| 92 | 6.29 | 0.0544 | 0.2099 | 0.4369 | 0.0016 | 0.753 |
| 93 | 6.37 | 0.0686 | 0.2441 | 0.5024 | 0.0082 | 0.631 |
| 94 | 6.42 | 0.0754 | 0.2512 | 0.5132 | 0.0000 | 0.633 |
| 95 | 6.48 | 0.0589 | 0.2279 | 0.4745 | 0.0013 | 0.694 |
| 96 | 6.51 | 0.0579 | 0.2208 | 0.4597 | 0.0078 | 0.696 |
| 97 | 6.58 | 0.0502 | 0.1811 | 0.3742 | 0.0080 | 0.842 |
| 98 | 6.61 | 0.0609 | 0.2274 | 0.4710 | 0.0075 | 0.678 |
| 99 | 6.67 | 0.0434 | 0.1691 | 0.3532 | 0.0064 | 0.907 |
| 100 | 6.76 | 0.0521 | 0.1931 | 0.4000 | 0.0053 | 0.802 |
| 101 | 6.79 | 0.0435 | 0.1530 | 0.3152 | 0.0127 | 0.960 |
| 102 | 6.95 | 0.0559 | 0.2077 | 0.4304 | 0.0206 | 0.697 |
| 103 | 7.05 | 0.0822 | 0.2463 | 0.4959 | 0.0146 | 0.610 |
| 104 | 7.09 | 0.0631 | 0.2229 | 0.4597 | 0.0184 | 0.660 |
| 105 | 7.14 | 0.0590 | 0.2265 | 0.4712 | 0.0099 | 0.673 |
| 106 | 7.20 | 0.0564 | 0.2003 | 0.4122 | 0.0116 | 0.751 |
| 107 | 7.30 | 0.0681 | 0.2256 | 0.4610 | 0.0160 | 0.659 |
| 108 | 7.31 | 0.0615 | 0.2069 | 0.4235 | 0.0198 | 0.702 |
| 109 | 7.39 | 0.0795 | 0.2390 | 0.4814 | 0.0062 | 0.649 |
| 110 | 7.41 | 0.0509 | 0.1626 | 0.3303 | 0.0093 | 0.926 |
| 111 | 7.45 | 0.0637 | 0.2075 | 0.4231 | 0.0112 | 0.728 |
| 112 | 7.49 | 0.0563 | 0.1822 | 0.3712 | 0.0031 | 0.859 |
| 113 | 7.57 | 0.0580 | 0.1973 | 0.4047 | 0.0146 | 0.751 |
| 114 | 7.62 | 0.0597 | 0.1864 | 0.3778 | 0.0097 | 0.811 |
| 115 | 7.69 | 0.0738 | 0.2317 | 0.4700 | 0.0159 | 0.643 |
| 116 | 7.75 | 0.0660 | 0.2044 | 0.4135 | 0.0268 | 0.688 |
| 117 | 7.77 | 0.0826 | 0.2376 | 0.4761 | 0.0011 | 0.667 |
| 118 | 7.86 | 0.0687 | 0.1965 | 0.3930 | 0.0223 | 0.727 |
| 119 | 7.94 | 0.0692 | 0.1932 | 0.3853 | 0.0334 | 0.702 |
| 120 | 7.96 | 0.0686 | 0.1953 | 0.3906 | 0.0080 | 0.783 |
| 121 | 7.97 | 0.0723 | 0.2100 | 0.4209 | 0.0152 | 0.707 |
| 122 | 8.08 | 0.0743 | 0.2098 | 0.4191 | 0.0783 | 0.552 |
| 123 | 8.20 | 0.0749 | 0.2007 | 0.3976 | 0.1064 | 0.518 |
| 124 | 8.23 | 0.0897 | 0.2382 | 0.4713 | 0.1349 | 0.427 |
| 125 | 8.29 | 0.0860 | 0.2300 | 0.4558 | 0.0577 | 0.553 |
| 126 | 8.38 | 0.1217 | 0.3101 | 0.6095 | 0.0004 | 0.513 |
| 127 | 8.40 | 0.1100 | 0.2774 | 0.5447 | 0.1182 | 0.402 |
| 128 | 8.42 | 0.0966 | 0.2470 | 0.4861 | 0.0090 | 0.622 |
| 129 | 8.92 | 0.1122 | 0.2992 | 0.5930 | 0.0043 | 0.524 |
| 130 | 8.96 | 0.1190 | 0.3497 | 0.7035 | 0.1415 | 0.324 |
| 131 | 8.97 | 0.1240 | 0.4054 | 0.8272 | 0.1611 | 0.281 |
| 132 | 9.05 | 0.0935 | 0.2511 | 0.4981 | 0.2908 | 0.294 |
| 133 | 9.09 | 0.0868 | 0.2394 | 0.4771 | 0.1628 | 0.396 |
| 134 | 9.11 | 0.1028 | 0.2755 | 0.5464 | 0.0000 | 0.578 |
| 135 | 9.13 | 0.0913 | 0.2460 | 0.4883 | 0.1624 | 0.390 |
| 136 | 9.18 | 0.0848 | 0.2321 | 0.4619 | 0.3570 | 0.270 |
| 137 | 9.28 | 0.0618 | 0.1528 | 0.2995 | the rule fails | none |
| 138 | 9.29 | 0.1053 | 0.2686 | 0.5294 | the rule fails | none |
| 139 | 9.37 | 0.1041 | 0.2575 | 0.5050 | 0.0372 | 0.540 |
| 140 | 9.61 | 0.1444 | 0.4197 | 0.8424 | 0.0000 | 0.379 |
| 141 | 9.65 | 0.1392 | 0.4107 | 0.8257 | 0.0000 | 0.388 |
| 142 | 9.70 | 0.1374 | 0.4050 | 0.8145 | 0.0284 | 0.367 |
| 143 | 9.86 | 0.1678 | 0.5024 | 1.0136 | 0.0103 | 0.310 |
| 144 | 10.04 | 0.1878 | 0.4747 | 0.9336 | 0.0000 | 0.335 |
| 145 | 10.15 | 0.1832 | 0.4510 | 0.8835 | 0.1114 | 0.283 |
| 146 | 10.21 | 0.1531 | 0.4146 | 0.8245 | 0.0000 | 0.384 |
| 147 | 10.33 | 0.1716 | 0.4468 | 0.8832 | 0.0018 | 0.355 |
| 148 | 10.43 | 0.1902 | 0.4571 | 0.8923 | 0.0100 | 0.341 |
| 149 | 10.51 | 0.2517 | 0.5752 | 1.1135 | 0.0004 | 0.277 |
| 150 | 10.59 | 0.2114 | 0.5019 | 0.9774 | 0.0044 | 0.314 |
| 151 | 10.74 | 0.1675 | 0.4189 | 0.8222 | 0.0009 | 0.379 |
| 152 | 11.01 | 0.2297 | 0.5269 | 1.0201 | 0.0029 | 0.300 |
| 153 | 11.10 | 0.2215 | 0.5151 | 0.9990 | 0.0038 | 0.307 |
| 154 | 11.49 | 0.2291 | 0.5113 | 0.9857 | 0.0023 | 0.310 |
| 155 | 11.55 | 0.2433 | 0.5308 | 1.0194 | 0.0000 | 0.300 |
| 156 | 11.72 | 0.2110 | 0.4713 | 0.9082 | 0.0024 | 0.336 |
| 157 | 11.84 | 0.2782 | 0.6068 | 1.1648 | 0.0030 | 0.261 |
| 158 | 12.06 | 0.2996 | 0.6401 | 1.2244 | 0.0124 | 0.244 |
| 159 | 12.12 | 0.2794 | 0.6005 | 1.1495 | 0.0053 | 0.263 |
| 160 | 12.18 | 0.2729 | 0.5816 | 1.1118 | 0.0064 | 0.271 |
| 161 | 12.26 | 0.2589 | 0.5471 | 1.0443 | 0.0031 | 0.289 |
| 162 | 12.38 | 0.3658 | 0.7653 | 1.4583 | 0.0026 | 0.207 |
| 163 | 12.50 | 0.3681 | 0.7689 | 1.4646 | 0.0027 | 0.206 |
| 164 | 12.57 | 0.2968 | 0.6244 | 1.1906 | 0.0022 | 0.254 |
| 165 | 12.69 | 0.3294 | 0.6774 | 1.2870 | 0.0027 | 0.234 |
| 166 | 12.97 | 0.3996 | 0.8241 | 1.5651 | 0.0029 | 0.192 |
| 167 | 13.15 | 0.4158 | 0.8552 | 1.6228 | 0.0066 | 0.185 |
| 168 | 13.27 | 0.3686 | 0.7542 | 1.4301 | 0.0000 | 0.211 |

Over the whole mesh at 300 K, with the branches numbered by frequency and the means weighted by heat capacity:

| Branch | Mean THz | Heat capacity (kJ/(m³ K)) | Mean speed (km/s) | Mean width (THz) | Particle conductivity (mW/(m K)) |
| --- | --- | --- | --- | --- | --- |
| 1 | 0.48 | 9.9 | 0.979 | 0.0166 | 70.9 |
| 2 | 0.60 | 9.9 | 0.824 | 0.0190 | 42.6 |
| 3 | 0.70 | 9.9 | 0.620 | 0.0238 | 17.4 |
| 4 | 0.79 | 10.1 | 0.617 | 0.0241 | 14.4 |
| 5 | 0.88 | 10.1 | 0.414 | 0.0279 | 4.5 |
| 6 | 0.95 | 10.0 | 0.448 | 0.0270 | 5.1 |
| 7 | 1.01 | 10.0 | 0.289 | 0.0297 | 1.9 |
| 8 | 1.09 | 10.0 | 0.491 | 0.0321 | 9.0 |
| 9 | 1.17 | 10.0 | 0.442 | 0.0352 | 4.7 |
| 10 | 1.25 | 10.0 | 0.609 | 0.0383 | 7.2 |
| 11 | 1.31 | 10.0 | 0.545 | 0.0419 | 5.8 |
| 12 | 1.41 | 10.0 | 0.557 | 0.0477 | 4.5 |
| 13 | 1.51 | 10.0 | 0.516 | 0.0492 | 3.7 |
| 14 | 1.58 | 10.0 | 0.580 | 0.0560 | 4.1 |
| 15 | 1.67 | 10.0 | 0.459 | 0.0593 | 2.4 |
| 16 | 1.74 | 10.0 | 0.527 | 0.0607 | 3.7 |
| 17 | 1.83 | 10.0 | 0.559 | 0.0612 | 3.8 |
| 18 | 1.92 | 10.0 | 0.473 | 0.0664 | 2.7 |
| 19 | 1.99 | 10.0 | 0.347 | 0.0702 | 1.2 |
| 20 | 2.07 | 10.0 | 0.439 | 0.0732 | 2.8 |
| 21 | 2.15 | 10.0 | 0.408 | 0.0733 | 2.0 |
| 22 | 2.24 | 10.0 | 0.481 | 0.0688 | 2.6 |
| 23 | 2.32 | 10.0 | 0.318 | 0.0716 | 1.1 |
| 24 | 2.39 | 9.9 | 0.292 | 0.0794 | 0.8 |
| 25 | 2.45 | 9.9 | 0.296 | 0.0761 | 0.9 |
| 26 | 2.54 | 9.9 | 0.285 | 0.0813 | 0.7 |
| 27 | 2.61 | 9.9 | 0.305 | 0.0806 | 0.8 |
| 28 | 2.68 | 9.9 | 0.298 | 0.0877 | 0.8 |
| 29 | 2.74 | 9.9 | 0.257 | 0.0904 | 0.5 |
| 30 | 2.81 | 9.9 | 0.236 | 0.0906 | 0.4 |
| 31 | 2.86 | 9.9 | 0.220 | 0.0940 | 0.4 |
| 32 | 2.91 | 9.9 | 0.208 | 0.0942 | 0.3 |
| 33 | 2.96 | 9.9 | 0.157 | 0.1017 | 0.2 |
| 34 | 3.01 | 9.9 | 0.243 | 0.1017 | 0.4 |
| 35 | 3.07 | 9.9 | 0.224 | 0.1081 | 0.3 |
| 36 | 3.14 | 9.9 | 0.151 | 0.0963 | 0.2 |
| 37 | 3.18 | 9.9 | 0.179 | 0.0963 | 0.2 |
| 38 | 3.22 | 9.8 | 0.138 | 0.0992 | 0.1 |
| 39 | 3.25 | 9.8 | 0.151 | 0.0996 | 0.2 |
| 40 | 3.31 | 9.8 | 0.182 | 0.1109 | 0.2 |
| 41 | 3.36 | 9.8 | 0.178 | 0.1144 | 0.2 |
| 42 | 3.40 | 9.8 | 0.164 | 0.1152 | 0.2 |
| 43 | 3.45 | 9.8 | 0.170 | 0.1118 | 0.2 |
| 44 | 3.52 | 9.8 | 0.281 | 0.1051 | 0.5 |
| 45 | 3.60 | 9.8 | 0.165 | 0.1063 | 0.2 |
| 46 | 3.66 | 9.8 | 0.189 | 0.0971 | 0.2 |
| 47 | 3.71 | 9.8 | 0.159 | 0.1019 | 0.2 |
| 48 | 3.78 | 9.8 | 0.215 | 0.1079 | 0.3 |
| 49 | 3.82 | 9.8 | 0.150 | 0.1063 | 0.1 |
| 50 | 3.87 | 9.8 | 0.166 | 0.1052 | 0.2 |
| 51 | 3.92 | 9.7 | 0.171 | 0.1043 | 0.2 |
| 52 | 3.99 | 9.7 | 0.189 | 0.1026 | 0.2 |
| 53 | 4.05 | 9.7 | 0.144 | 0.1080 | 0.1 |
| 54 | 4.09 | 9.7 | 0.155 | 0.0985 | 0.2 |
| 55 | 4.13 | 9.7 | 0.112 | 0.1131 | 0.1 |
| 56 | 4.18 | 9.7 | 0.159 | 0.1328 | 0.1 |
| 57 | 4.24 | 9.7 | 0.149 | 0.1423 | 0.1 |
| 58 | 4.31 | 9.7 | 0.155 | 0.1265 | 0.1 |
| 59 | 4.38 | 9.7 | 0.132 | 0.1236 | 0.1 |
| 60 | 4.44 | 9.7 | 0.233 | 0.1190 | 0.3 |
| 61 | 4.51 | 9.6 | 0.144 | 0.1259 | 0.1 |
| 62 | 4.57 | 9.6 | 0.231 | 0.1304 | 0.3 |
| 63 | 4.63 | 9.6 | 0.251 | 0.1295 | 0.4 |
| 64 | 4.69 | 9.6 | 0.184 | 0.1424 | 0.2 |
| 65 | 4.76 | 9.6 | 0.211 | 0.1469 | 0.2 |
| 66 | 4.84 | 9.6 | 0.344 | 0.1683 | 0.4 |
| 67 | 4.92 | 9.6 | 0.269 | 0.1636 | 0.3 |
| 68 | 4.97 | 9.6 | 0.277 | 0.1675 | 0.3 |
| 69 | 5.06 | 9.5 | 0.264 | 0.2095 | 0.2 |
| 70 | 5.18 | 9.5 | 0.379 | 0.2059 | 0.4 |
| 71 | 5.27 | 9.5 | 0.272 | 0.1897 | 0.3 |
| 72 | 5.33 | 9.5 | 0.214 | 0.1798 | 0.2 |
| 73 | 5.38 | 9.5 | 0.235 | 0.1793 | 0.2 |
| 74 | 5.44 | 9.5 | 0.224 | 0.1752 | 0.2 |
| 75 | 5.50 | 9.4 | 0.187 | 0.1858 | 0.1 |
| 76 | 5.54 | 9.4 | 0.194 | 0.1846 | 0.1 |
| 77 | 5.59 | 9.4 | 0.194 | 0.1915 | 0.1 |
| 78 | 5.63 | 9.4 | 0.189 | 0.1932 | 0.1 |
| 79 | 5.69 | 9.4 | 0.270 | 0.1915 | 0.2 |
| 80 | 5.75 | 9.4 | 0.297 | 0.1942 | 0.3 |
| 81 | 5.81 | 9.4 | 0.271 | 0.1854 | 0.3 |
| 82 | 5.85 | 9.4 | 0.217 | 0.1983 | 0.2 |
| 83 | 5.90 | 9.4 | 0.171 | 0.1908 | 0.1 |
| 84 | 5.93 | 9.3 | 0.204 | 0.1933 | 0.1 |
| 85 | 5.98 | 9.3 | 0.171 | 0.1985 | 0.1 |
| 86 | 6.02 | 9.3 | 0.157 | 0.1996 | 0.1 |
| 87 | 6.06 | 9.3 | 0.152 | 0.2032 | 0.1 |
| 88 | 6.10 | 9.3 | 0.228 | 0.1912 | 0.2 |
| 89 | 6.16 | 9.3 | 0.254 | 0.1958 | 0.2 |
| 90 | 6.20 | 9.3 | 0.228 | 0.1862 | 0.2 |
| 91 | 6.25 | 9.3 | 0.263 | 0.2118 | 0.2 |
| 92 | 6.31 | 9.3 | 0.273 | 0.2181 | 0.2 |
| 93 | 6.38 | 9.2 | 0.264 | 0.2208 | 0.2 |
| 94 | 6.46 | 9.2 | 0.250 | 0.2719 | 0.2 |
| 95 | 6.52 | 9.2 | 0.272 | 0.2414 | 0.2 |
| 96 | 6.58 | 9.2 | 0.265 | 0.2189 | 0.2 |
| 97 | 6.63 | 9.2 | 0.258 | 0.2026 | 0.2 |
| 98 | 6.68 | 9.2 | 0.182 | 0.1940 | 0.1 |
| 99 | 6.74 | 9.1 | 0.271 | 0.1973 | 0.3 |
| 100 | 6.79 | 9.1 | 0.343 | 0.1850 | 0.4 |
| 101 | 6.87 | 9.1 | 0.324 | 0.2066 | 0.3 |
| 102 | 6.95 | 9.1 | 0.169 | 0.2291 | 0.1 |
| 103 | 7.02 | 9.1 | 0.303 | 0.2396 | 0.2 |
| 104 | 7.08 | 9.1 | 0.277 | 0.2642 | 0.2 |
| 105 | 7.12 | 9.0 | 0.229 | 0.2647 | 0.1 |
| 106 | 7.18 | 9.0 | 0.234 | 0.2526 | 0.1 |
| 107 | 7.25 | 9.0 | 0.240 | 0.2406 | 0.2 |
| 108 | 7.31 | 9.0 | 0.224 | 0.2245 | 0.1 |
| 109 | 7.37 | 9.0 | 0.220 | 0.2249 | 0.1 |
| 110 | 7.43 | 9.0 | 0.214 | 0.2264 | 0.1 |
| 111 | 7.47 | 8.9 | 0.189 | 0.2263 | 0.1 |
| 112 | 7.53 | 8.9 | 0.228 | 0.2195 | 0.1 |
| 113 | 7.58 | 8.9 | 0.206 | 0.2212 | 0.1 |
| 114 | 7.64 | 8.9 | 0.193 | 0.2239 | 0.1 |
| 115 | 7.68 | 8.9 | 0.170 | 0.2242 | 0.1 |
| 116 | 7.74 | 8.9 | 0.240 | 0.2260 | 0.2 |
| 117 | 7.82 | 8.9 | 0.192 | 0.2442 | 0.1 |
| 118 | 7.87 | 8.8 | 0.136 | 0.2237 | 0.0 |
| 119 | 7.91 | 8.8 | 0.131 | 0.2419 | 0.0 |
| 120 | 7.94 | 8.8 | 0.118 | 0.2395 | 0.0 |
| 121 | 7.99 | 8.8 | 0.111 | 0.2352 | 0.0 |
| 122 | 8.07 | 8.8 | 0.075 | 0.2742 | 0.0 |
| 123 | 8.20 | 8.7 | 0.065 | 0.2650 | 0.0 |
| 124 | 8.24 | 8.7 | 0.072 | 0.3817 | 0.0 |
| 125 | 8.30 | 8.7 | 0.115 | 0.3328 | 0.0 |
| 126 | 8.36 | 8.7 | 0.122 | 0.3280 | 0.0 |
| 127 | 8.40 | 8.7 | 0.097 | 0.3764 | 0.0 |
| 128 | 8.44 | 8.7 | 0.097 | 0.3500 | 0.0 |
| 129 | 8.93 | 8.5 | 0.081 | 0.4644 | 0.0 |
| 130 | 8.96 | 8.5 | 0.054 | 0.4784 | 0.0 |
| 131 | 8.99 | 8.5 | 0.060 | 0.4709 | 0.0 |
| 132 | 9.04 | 8.5 | 0.083 | 0.4234 | 0.0 |
| 133 | 9.10 | 8.5 | 0.063 | 0.4352 | 0.0 |
| 134 | 9.13 | 8.5 | 0.055 | 0.4177 | 0.0 |
| 135 | 9.14 | 8.4 | 0.078 | 0.3887 | 0.0 |
| 136 | 9.18 | 8.4 | 0.035 | 0.6261 | 0.0 |
| 137 | 9.27 | 8.4 | 0.023 | the rule fails | 0.0 |
| 138 | 9.29 | 8.4 | 0.022 | the rule fails | 0.0 |
| 139 | 9.37 | 8.4 | 0.015 | 2.0516 | 0.0 |
| 140 | 9.57 | 8.3 | 0.124 | 0.4888 | 0.0 |
| 141 | 9.70 | 8.3 | 0.143 | 0.4846 | 0.0 |
| 142 | 9.75 | 8.3 | 0.177 | 0.4669 | 0.0 |
| 143 | 9.83 | 8.2 | 0.199 | 0.4998 | 0.0 |
| 144 | 10.07 | 8.1 | 0.134 | 0.4963 | 0.0 |
| 145 | 10.15 | 8.1 | 0.067 | 0.4985 | 0.0 |
| 146 | 10.28 | 8.1 | 0.233 | 0.4559 | 0.1 |
| 147 | 10.36 | 8.0 | 0.231 | 0.4678 | 0.1 |
| 148 | 10.45 | 8.0 | 0.350 | 0.4792 | 0.1 |
| 149 | 10.57 | 8.0 | 0.324 | 0.5242 | 0.1 |
| 150 | 10.66 | 7.9 | 0.305 | 0.5031 | 0.1 |
| 151 | 10.82 | 7.9 | 0.630 | 0.5308 | 0.5 |
| 152 | 10.96 | 7.8 | 0.543 | 0.5556 | 0.3 |
| 153 | 11.13 | 7.8 | 0.722 | 0.5270 | 0.7 |
| 154 | 11.43 | 7.7 | 0.411 | 0.5318 | 0.2 |
| 155 | 11.67 | 7.6 | 0.311 | 0.5321 | 0.1 |
| 156 | 11.80 | 7.5 | 0.398 | 0.5304 | 0.2 |
| 157 | 11.94 | 7.5 | 0.391 | 0.5726 | 0.2 |
| 158 | 12.07 | 7.4 | 0.238 | 0.5931 | 0.1 |
| 159 | 12.14 | 7.4 | 0.241 | 0.6004 | 0.0 |
| 160 | 12.25 | 7.4 | 0.368 | 0.6117 | 0.1 |
| 161 | 12.36 | 7.3 | 0.418 | 0.6562 | 0.2 |
| 162 | 12.49 | 7.3 | 0.465 | 0.6322 | 0.2 |
| 163 | 12.58 | 7.3 | 0.440 | 0.6436 | 0.2 |
| 164 | 12.69 | 7.2 | 0.533 | 0.6575 | 0.2 |
| 165 | 12.83 | 7.2 | 0.520 | 0.6502 | 0.2 |
| 166 | 13.03 | 7.1 | 0.360 | 0.7278 | 0.1 |
| 167 | 13.17 | 7.0 | 0.299 | 0.7677 | 0.1 |
| 168 | 13.74 | 6.8 | 1.057 | 0.7741 | 0.7 |

The heat capacity comes to 1.53 MJ/(m³ K), and the last column to 0.245 W/(m K). The mean mode moves at 0.27 km/s and has a width of 0.24 THz, against a mean spacing between branches of 13.98/168 = 0.083 THz. Weighted by the particle conductivity, the median speed is 1.24 km/s, the median lifetime 8.5 ps and the median mean free path 9.0 nm.

#### The conductivity

Conductivities are in W/(m K). x, y and z are the Cartesian axes in which the conventional cell's unit vectors are a = (1.000, 0.000, 0.000), b = (0.243, 0.970, 0.000), c = (0.005, 0.044, 0.999).

| T (K) | xx | yy | zz | yz | xz | xy | Mean as particles | Mean between branches | Mean in total | Width ÷ frequency, capped at 100%, mean by heat capacity |
| --- | --- | --- | --- | --- | --- | --- | --- | --- | --- | --- |
| 50 | 1.748 | 1.289 | 1.895 | −0.214 | 0.250 | 0.239 | 1.605 | 0.039 | 1.644 | 0.4% |
| 100 | 0.953 | 0.717 | 1.012 | −0.148 | 0.146 | 0.193 | 0.756 | 0.138 | 0.894 | 0.9% |
| 150 | 0.759 | 0.582 | 0.801 | −0.138 | 0.125 | 0.189 | 0.495 | 0.219 | 0.714 | 1.5% |
| 200 | 0.682 | 0.530 | 0.717 | −0.136 | 0.117 | 0.191 | 0.369 | 0.274 | 0.643 | 2.1% |
| 300 | 0.617 | 0.488 | 0.649 | −0.135 | 0.112 | 0.194 | 0.245 | 0.339 | 0.585 | 3.3% |
| 400 | 0.590 | 0.472 | 0.621 | −0.135 | 0.111 | 0.196 | 0.184 | 0.377 | 0.561 | 4.4% |
| 500 | 0.575 | 0.465 | 0.607 | −0.134 | 0.109 | 0.196 | 0.147 | 0.402 | 0.549 | 5.6% |
| 600 | 0.567 | 0.463 | 0.600 | −0.133 | 0.108 | 0.196 | 0.123 | 0.421 | 0.543 | 6.7% |
| 750 | 0.561 | 0.462 | 0.595 | −0.131 | 0.107 | 0.194 | 0.098 | 0.441 | 0.539 | 8.4% |
| 900 | 0.557 | 0.463 | 0.592 | −0.129 | 0.105 | 0.191 | 0.082 | 0.456 | 0.538 | 10.1% |

At 300 K the principal values are 0.267, 0.725 and 0.761, and the terms between branches give 58% of the mean. From 300 to 600 K the mean goes as T to the power −0.11, where particles with a classical heat capacity would give −1. The value at 50 K hangs on few modes, and is the least sure.

With the heat capacity C, the mean conductivity gives the diffusivity κ/C, which sets how fast a change of temperature spreads, and the effusivity √(κC), which sets how much heat a surface takes up.

| T (K) | κ (W/(m K)) | C (MJ/(m³ K)) | Diffusivity (mm²/s) | Effusivity (W √s/(m² K)) |
| --- | --- | --- | --- | --- |
| 100 | 0.894 | 0.910 | 0.982 | 900 |
| 300 | 0.585 | 1.53 | 0.381 | 950 |
| 600 | 0.543 | 1.65 | 0.330 | 950 |

#### Which phonons carry it

| Frequency (THz) | Particle conductivity at 300 K (mW/(m K)) |
| --- | --- |
| 0.00 to 0.70 | 127.2 |
| 0.70 to 1.40 | 57.2 |
| 1.40 to 2.10 | 27.6 |
| 2.10 to 2.79 | 10.7 |
| 2.79 to 3.49 | 3.4 |
| 3.49 to 4.19 | 2.4 |
| 4.19 to 4.89 | 2.2 |
| 4.89 to 5.59 | 2.4 |
| 5.59 to 6.29 | 2.5 |
| 6.29 to 6.99 | 2.4 |
| 6.99 to 7.68 | 1.7 |
| 7.68 to 8.38 | 0.5 |
| 8.38 to 9.08 | 0.1 |
| 9.08 to 9.78 | 0.1 |
| 9.78 to 10.48 | 0.3 |
| 10.48 to 11.18 | 1.4 |
| 11.18 to 11.87 | 0.8 |
| 11.87 to 12.57 | 0.8 |
| 12.57 to 13.27 | 0.7 |
| 13.27 to 13.97 | 0.7 |

| Mean free path up to (nm) | Share of the particle conductivity |
| --- | --- |
| 0.12 | 0.6% |
| 0.24 | 2.9% |
| 0.48 | 7.4% |
| 0.96 | 11.3% |
| 1.9 | 18.0% |
| 3.9 | 32.1% |
| 7.7 | 46.9% |
| 15 | 57.0% |
| 31 | 78.1% |
| 62 | 94.1% |

Walls a distance L apart add a rate of about v/L to each mode. This is the mean conductivity with them, taking the terms between branches as unchanged, beside that of an isotopically pure crystal.

| T (K) | Large crystal | L = 10 nm | L = 30 nm | L = 100 nm | L = 1,000 nm | No isotopes |
| --- | --- | --- | --- | --- | --- | --- |
| 100 | 0.894 | 0.370 | 0.506 | 0.661 | 0.849 | 0.906 |
| 300 | 0.585 | 0.467 | 0.511 | 0.550 | 0.580 | 0.586 |
| 600 | 0.543 | 0.499 | 0.519 | 0.533 | 0.542 | 0.544 |

#### Convergence

At 300 K, as means over directions in W/(m K):

| Run | Wave vectors | Range of the constants (Å) | As particles | Between branches | Total |
| --- | --- | --- | --- | --- | --- |
| Main | 80 | 6.02 | 0.245 | 0.339 | 0.585 |
| Coarser mesh | 27 | 6.02 | 0.202 | 0.336 | 0.538 |
| Coarser mesh and shorter range | 27 | 4.95 | 0.171 | 0.345 | 0.515 |

The bar below also uses the test against r²SCAN+rVV10 that was made for the thermal expansion, in which the potential's harmonic forces were 0.98 times DFT's, and its anharmonic ones 0.99 times.

The runs' differences give an error bar on the mean at 300 K. Where the finer mesh gives more, what a mesh misses is taken to go as its spacing. The particle part goes as the harmonic constants to the power 3.5, over the square of the cubic ones, and the coherence roughly as the root of the harmonic ones. Scaling each set to match DFT's forces gives the last two rows.

| Source | Arithmetic | Change (W/(m K)) |
| --- | --- | --- |
| Mesh, carried on to an endless one | (0.585 − 0.538)/(∛(80/27) − 1) | 0.108 |
| Range of the constants | 0.515 − 0.538 | −0.023 |
| The potential against DFT, in the particle part | 0.245 × (0.99²/0.98^3.5 − 1) | 0.013 |
| The potential against DFT, in the coherence | 0.339 × (1/√0.98 − 1) | 0.003 |

The root of the sum of their squares is 0.111 W/(m K).

A finite mesh misses the longest sound waves, and relaxation times treat collisions that keep the crystal momentum as if they resisted the flow. Both tend to make the value too low, and leaving out four-phonon scattering and defects makes it too high.

### Ordering F1-28

The structure (56 atoms in the primitive cell) is at rest in the potential, and its harmonic constants come from a supercell of 1792 atoms.

#### How anharmonic it is

Six supercells were drawn at each temperature from the harmonic phonons' own distribution of displacements, with zero-point motion and without modes under 0.3 THz. The measure is the rms of the force that the harmonic constants miss, over the rms of the whole force. The test's supercell is smaller than the phonons', and has harmonic constants of its own. Perturbation theory is taken here to be rough where that passes 0.4.

| T (K) | All atoms | Al | Bi | Cl |
| --- | --- | --- | --- | --- |
| 100 | 0.201 | 0.197 | 0.196 | 0.205 |
| 300 | 0.279 | 0.301 | 0.257 | 0.271 |
| 600 | 0.401 | 0.431 | 0.398 | 0.386 |

#### Third-order force constants

Each atom of the primitive cell was moved by ±0.03 Å along each axis, together with each atom within 6.21 Å of it, in a supercell of 168 atoms. That took 88,776 supercells. From the force F on a third atom, Φ = −[F(+,+) − F(+,−) − F(−,+) + F(−,−)]/(4h²), where h is the step. The constants were kept for the 51,566 ordered sets of three atoms, the first in the primitive cell, that all lie within that range of one another. They should not depend on the order of the three, and averaging over the orders changed them by 0.64%. They should also sum to zero over any one atom, since moving the whole crystal costs nothing. The cut-off breaks that rule slightly, and restoring it changed them by 1.06%.

#### Widths

A mode decays into two others, or merges with one, at a rate given by the golden rule, and its width is that rate over 2π. The sum runs over a mesh of 80 wave vectors, of which 42 are distinct, with tetrahedra for the conservation of energy. Natural isotopes add a width that doesn't depend on temperature. Widths here are full widths in THz, and a lifetime is τ = 1/(2π × width). These are the optical modes at Γ. The rule fails for a mode that is wider than its frequency, and overstates the isotopes' width in a flat branch. No separate long-range electric term is added to the phonons, so the splitting of longitudinal from transverse optical modes is missing at Γ and rough near it.

| Mode | THz | Width at 100 K | 300 K | 600 K | From isotopes | Lifetime at 300 K (ps) |
| --- | --- | --- | --- | --- | --- | --- |
| 4 | 0.74 | 0.0079 | 0.0261 | 0.0529 | 0.0000 | 6.08 |
| 5 | 0.80 | 0.0089 | 0.0289 | 0.0584 | 0.0000 | 5.50 |
| 6 | 0.97 | 0.0079 | 0.0261 | 0.0528 | 0.0000 | 6.10 |
| 7 | 1.03 | 0.0101 | 0.0333 | 0.0674 | 0.0001 | 4.77 |
| 8 | 1.14 | 0.0129 | 0.0425 | 0.0860 | 0.0001 | 3.74 |
| 9 | 1.22 | 0.0114 | 0.0378 | 0.0766 | 0.0000 | 4.20 |
| 10 | 1.27 | 0.0136 | 0.0446 | 0.0903 | 0.0000 | 3.57 |
| 11 | 1.36 | 0.0120 | 0.0403 | 0.0819 | 0.0001 | 3.94 |
| 12 | 1.44 | 0.0178 | 0.0579 | 0.1172 | 0.0001 | 2.74 |
| 13 | 1.54 | 0.0129 | 0.0438 | 0.0891 | 0.0002 | 3.62 |
| 14 | 1.63 | 0.0140 | 0.0471 | 0.0957 | 0.0002 | 3.37 |
| 15 | 1.74 | 0.0181 | 0.0593 | 0.1200 | 0.0003 | 2.67 |
| 16 | 1.82 | 0.0164 | 0.0549 | 0.1115 | 0.0003 | 2.89 |
| 17 | 1.85 | 0.0250 | 0.0818 | 0.1655 | 0.0009 | 1.93 |
| 18 | 2.01 | 0.0166 | 0.0572 | 0.1167 | 0.0006 | 2.76 |
| 19 | 2.06 | 0.0185 | 0.0620 | 0.1261 | 0.0001 | 2.56 |
| 20 | 2.14 | 0.0183 | 0.0640 | 0.1308 | 0.0006 | 2.47 |
| 21 | 2.20 | 0.0171 | 0.0594 | 0.1212 | 0.0002 | 2.67 |
| 22 | 2.26 | 0.0221 | 0.0738 | 0.1499 | 0.0009 | 2.13 |
| 23 | 2.28 | 0.0185 | 0.0618 | 0.1255 | 0.0072 | 2.31 |
| 24 | 2.35 | 0.0178 | 0.0620 | 0.1266 | 0.0005 | 2.55 |
| 25 | 2.39 | 0.0221 | 0.0756 | 0.1540 | 0.0011 | 2.08 |
| 26 | 2.53 | 0.0226 | 0.0819 | 0.1684 | 0.0016 | 1.91 |
| 27 | 2.60 | 0.0244 | 0.0873 | 0.1791 | 0.0009 | 1.80 |
| 28 | 2.65 | 0.0206 | 0.0785 | 0.1625 | 0.0007 | 2.01 |
| 29 | 2.71 | 0.0247 | 0.0966 | 0.2004 | 0.0021 | 1.61 |
| 30 | 2.81 | 0.0282 | 0.1075 | 0.2221 | 0.0006 | 1.47 |
| 31 | 2.90 | 0.0269 | 0.0965 | 0.1980 | 0.0030 | 1.60 |
| 32 | 2.94 | 0.0239 | 0.0976 | 0.2038 | 0.0017 | 1.60 |
| 33 | 3.00 | 0.0206 | 0.0818 | 0.1701 | 0.0059 | 1.82 |
| 34 | 3.03 | 0.0222 | 0.0830 | 0.1712 | 0.0042 | 1.82 |
| 35 | 3.07 | 0.0262 | 0.0989 | 0.2043 | 0.0037 | 1.55 |
| 36 | 3.09 | 0.0289 | 0.1063 | 0.2193 | 0.0048 | 1.43 |
| 37 | 3.18 | 0.0246 | 0.1029 | 0.2163 | 0.0066 | 1.45 |
| 38 | 3.23 | 0.0288 | 0.1143 | 0.2376 | 0.0081 | 1.30 |
| 39 | 3.26 | 0.0233 | 0.0968 | 0.2027 | 0.0007 | 1.63 |
| 40 | 3.32 | 0.0257 | 0.1058 | 0.2210 | 0.0058 | 1.43 |
| 41 | 3.35 | 0.0233 | 0.0888 | 0.1836 | 0.0051 | 1.69 |
| 42 | 3.38 | 0.0274 | 0.1135 | 0.2381 | 0.0054 | 1.34 |
| 43 | 3.46 | 0.0215 | 0.0850 | 0.1769 | 0.0027 | 1.82 |
| 44 | 3.50 | 0.0269 | 0.1027 | 0.2121 | 0.0089 | 1.43 |
| 45 | 3.55 | 0.0259 | 0.1047 | 0.2187 | 0.0038 | 1.47 |
| 46 | 3.59 | 0.0240 | 0.0927 | 0.1922 | 0.0006 | 1.71 |
| 47 | 3.66 | 0.0276 | 0.1066 | 0.2208 | 0.0059 | 1.41 |
| 48 | 3.70 | 0.0245 | 0.1017 | 0.2125 | 0.0017 | 1.54 |
| 49 | 3.78 | 0.0236 | 0.0926 | 0.1920 | 0.0071 | 1.60 |
| 50 | 3.81 | 0.0250 | 0.0965 | 0.2003 | 0.0060 | 1.55 |
| 51 | 3.88 | 0.0233 | 0.0960 | 0.2007 | 0.0005 | 1.65 |
| 52 | 3.94 | 0.0259 | 0.0984 | 0.2040 | 0.0115 | 1.45 |
| 53 | 4.00 | 0.0342 | 0.1289 | 0.2663 | 0.0087 | 1.16 |
| 54 | 4.03 | 0.0295 | 0.1140 | 0.2365 | 0.0009 | 1.38 |
| 55 | 4.12 | 0.0312 | 0.1247 | 0.2596 | 0.0059 | 1.22 |
| 56 | 4.15 | 0.0235 | 0.0910 | 0.1890 | 0.0061 | 1.64 |
| 57 | 4.27 | 0.0287 | 0.1032 | 0.2117 | 0.0243 | 1.25 |
| 58 | 4.35 | 0.0288 | 0.1132 | 0.2354 | 0.0000 | 1.41 |
| 59 | 4.39 | 0.0387 | 0.1407 | 0.2890 | 0.0039 | 1.10 |
| 60 | 4.42 | 0.0283 | 0.1067 | 0.2208 | 0.0123 | 1.34 |
| 61 | 4.43 | 0.0336 | 0.1241 | 0.2561 | 0.0040 | 1.24 |
| 62 | 4.48 | 0.0281 | 0.1059 | 0.2191 | 0.0062 | 1.42 |
| 63 | 4.60 | 0.0326 | 0.1249 | 0.2589 | 0.0176 | 1.12 |
| 64 | 4.66 | 0.0392 | 0.1465 | 0.3027 | 0.0093 | 1.02 |
| 65 | 4.72 | 0.0337 | 0.1256 | 0.2594 | 0.0003 | 1.26 |
| 66 | 4.84 | 0.0356 | 0.1272 | 0.2614 | 0.0000 | 1.25 |
| 67 | 4.94 | 0.0393 | 0.1713 | 0.3610 | 0.0031 | 0.913 |
| 68 | 4.98 | 0.0479 | 0.1946 | 0.4063 | 0.0068 | 0.790 |
| 69 | 5.06 | 0.0440 | 0.1720 | 0.3576 | 0.0072 | 0.888 |
| 70 | 5.09 | 0.0485 | 0.2031 | 0.4250 | 0.0000 | 0.783 |
| 71 | 5.19 | 0.0425 | 0.1896 | 0.4006 | 0.0038 | 0.823 |
| 72 | 5.24 | 0.0337 | 0.1333 | 0.2784 | 0.0005 | 1.19 |
| 73 | 5.33 | 0.0355 | 0.1466 | 0.3070 | 0.0038 | 1.06 |
| 74 | 5.37 | 0.0324 | 0.1372 | 0.2883 | 0.0054 | 1.12 |
| 75 | 5.43 | 0.0355 | 0.1395 | 0.2907 | 0.0025 | 1.12 |
| 76 | 5.46 | 0.0466 | 0.1910 | 0.3992 | 0.0049 | 0.812 |
| 77 | 5.54 | 0.0361 | 0.1529 | 0.3215 | 0.0043 | 1.01 |
| 78 | 5.60 | 0.0465 | 0.1928 | 0.4040 | 0.0036 | 0.810 |
| 79 | 5.63 | 0.0410 | 0.1597 | 0.3322 | 0.0099 | 0.938 |
| 80 | 5.73 | 0.0409 | 0.1662 | 0.3476 | 0.0024 | 0.944 |
| 81 | 5.78 | 0.0460 | 0.2036 | 0.4304 | 0.0156 | 0.726 |
| 82 | 5.81 | 0.0448 | 0.2056 | 0.4353 | 0.0253 | 0.689 |
| 83 | 5.86 | 0.0437 | 0.1805 | 0.3777 | 0.0108 | 0.832 |
| 84 | 5.93 | 0.0482 | 0.2037 | 0.4281 | 0.0005 | 0.780 |
| 85 | 5.95 | 0.0486 | 0.1985 | 0.4153 | 0.0105 | 0.761 |
| 86 | 6.00 | 0.0497 | 0.2109 | 0.4438 | 0.0062 | 0.733 |
| 87 | 6.02 | 0.0462 | 0.1846 | 0.3853 | 0.0114 | 0.812 |
| 88 | 6.15 | 0.0424 | 0.1583 | 0.3279 | 0.0000 | 1.01 |
| 89 | 6.16 | 0.0462 | 0.1799 | 0.3743 | 0.0139 | 0.821 |
| 90 | 6.19 | 0.0569 | 0.2244 | 0.4686 | 0.0014 | 0.705 |
| 91 | 6.22 | 0.0486 | 0.1871 | 0.3890 | 0.0215 | 0.763 |
| 92 | 6.36 | 0.0501 | 0.1844 | 0.3818 | 0.0009 | 0.859 |
| 93 | 6.38 | 0.0460 | 0.1703 | 0.3527 | 0.0154 | 0.857 |
| 94 | 6.46 | 0.0510 | 0.1894 | 0.3919 | 0.0066 | 0.812 |
| 95 | 6.53 | 0.0407 | 0.1570 | 0.3267 | 0.0063 | 0.974 |
| 96 | 6.59 | 0.0563 | 0.2134 | 0.4430 | 0.0082 | 0.718 |
| 97 | 6.64 | 0.0580 | 0.2116 | 0.4370 | 0.0038 | 0.739 |
| 98 | 6.67 | 0.0669 | 0.2507 | 0.5202 | 0.0091 | 0.613 |
| 99 | 6.71 | 0.0459 | 0.1575 | 0.3230 | 0.0079 | 0.962 |
| 100 | 6.78 | 0.0635 | 0.2236 | 0.4601 | 0.0110 | 0.678 |
| 101 | 6.83 | 0.0841 | 0.2682 | 0.5452 | 0.0303 | 0.533 |
| 102 | 6.88 | 0.0620 | 0.2301 | 0.4770 | 0.0165 | 0.645 |
| 103 | 6.98 | 0.0470 | 0.1615 | 0.3315 | 0.0251 | 0.853 |
| 104 | 7.03 | 0.0490 | 0.1787 | 0.3697 | 0.0177 | 0.810 |
| 105 | 7.14 | 0.1011 | 0.2974 | 0.5977 | 0.0168 | 0.507 |
| 106 | 7.19 | 0.0528 | 0.1845 | 0.3788 | 0.0168 | 0.791 |
| 107 | 7.24 | 0.0612 | 0.2126 | 0.4373 | 0.0072 | 0.724 |
| 108 | 7.32 | 0.0628 | 0.2199 | 0.4526 | 0.0145 | 0.679 |
| 109 | 7.37 | 0.0558 | 0.1880 | 0.3845 | 0.0198 | 0.766 |
| 110 | 7.43 | 0.0702 | 0.2323 | 0.4743 | 0.0244 | 0.620 |
| 111 | 7.47 | 0.0652 | 0.2024 | 0.4096 | 0.0190 | 0.719 |
| 112 | 7.51 | 0.0588 | 0.1837 | 0.3721 | 0.0261 | 0.758 |
| 113 | 7.55 | 0.0597 | 0.1924 | 0.3914 | 0.0166 | 0.762 |
| 114 | 7.62 | 0.0561 | 0.1719 | 0.3474 | 0.0163 | 0.846 |
| 115 | 7.65 | 0.0781 | 0.2306 | 0.4636 | 0.0152 | 0.648 |
| 116 | 7.73 | 0.0601 | 0.1964 | 0.4003 | 0.0348 | 0.688 |
| 117 | 7.76 | 0.0741 | 0.2115 | 0.4230 | 0.0355 | 0.644 |
| 118 | 7.81 | 0.0759 | 0.2219 | 0.4456 | 0.0000 | 0.717 |
| 119 | 7.91 | 0.0768 | 0.2128 | 0.4238 | 0.0536 | 0.598 |
| 120 | 7.98 | 0.0726 | 0.2083 | 0.4172 | 0.0497 | 0.617 |
| 121 | 8.01 | 0.0600 | 0.1759 | 0.3532 | 0.0030 | 0.890 |
| 122 | 8.10 | 0.0651 | 0.1920 | 0.3862 | 0.0000 | 0.829 |
| 123 | 8.21 | 0.0748 | 0.2087 | 0.4164 | 0.0320 | 0.661 |
| 124 | 8.24 | 0.0926 | 0.2374 | 0.4673 | 0.3947 | 0.252 |
| 125 | 8.29 | 0.0830 | 0.2157 | 0.4254 | 0.0513 | 0.596 |
| 126 | 8.38 | 0.0997 | 0.2613 | 0.5163 | 0.0425 | 0.524 |
| 127 | 8.41 | 0.1133 | 0.2869 | 0.5635 | 0.1167 | 0.394 |
| 128 | 8.49 | 0.1082 | 0.2770 | 0.5453 | 0.0000 | 0.575 |
| 129 | 8.94 | 0.1068 | 0.2843 | 0.5634 | 0.0037 | 0.553 |
| 130 | 8.95 | 0.1010 | 0.2702 | 0.5359 | 0.1528 | 0.376 |
| 131 | 9.04 | 0.1382 | 0.3581 | 0.7069 | 0.1214 | 0.332 |
| 132 | 9.06 | 0.1072 | 0.2975 | 0.5935 | 0.0069 | 0.523 |
| 133 | 9.09 | 0.1147 | 0.3001 | 0.5932 | 0.0973 | 0.401 |
| 134 | 9.12 | 0.1344 | 0.3428 | 0.6755 | 0.0000 | 0.464 |
| 135 | 9.16 | 0.1055 | 0.2678 | 0.5271 | 0.0144 | 0.564 |
| 136 | 9.19 | 0.0739 | 0.1940 | 0.3837 | the rule fails | none |
| 137 | 9.22 | 0.1126 | 0.3226 | 0.6466 | 0.0000 | 0.493 |
| 138 | 9.31 | 0.0990 | 0.2810 | 0.5628 | 0.0673 | 0.457 |
| 139 | 9.35 | 0.0817 | 0.2133 | 0.4218 | 0.2966 | 0.312 |
| 140 | 9.38 | 0.1429 | 0.3644 | 0.7178 | 0.0000 | 0.437 |
| 141 | 9.50 | 0.1529 | 0.4158 | 0.8269 | 0.0787 | 0.322 |
| 142 | 9.57 | 0.1274 | 0.3798 | 0.7656 | 0.0017 | 0.417 |
| 143 | 9.68 | 0.1372 | 0.4302 | 0.8734 | 0.0000 | 0.370 |
| 144 | 9.87 | 0.1576 | 0.4549 | 0.9128 | 0.0175 | 0.337 |
| 145 | 10.09 | 0.1838 | 0.4725 | 0.9318 | 0.0017 | 0.336 |
| 146 | 10.27 | 0.2267 | 0.5483 | 1.0708 | 0.0132 | 0.283 |
| 147 | 10.38 | 0.1894 | 0.4704 | 0.9223 | 0.0053 | 0.335 |
| 148 | 10.46 | 0.1884 | 0.4553 | 0.8893 | 0.0042 | 0.346 |
| 149 | 10.60 | 0.2750 | 0.6272 | 1.2137 | 0.0079 | 0.251 |
| 150 | 10.67 | 0.2010 | 0.4779 | 0.9309 | 0.0017 | 0.332 |
| 151 | 10.84 | 0.1758 | 0.4162 | 0.8096 | 0.0023 | 0.380 |
| 152 | 11.03 | 0.2426 | 0.5470 | 1.0565 | 0.0123 | 0.285 |
| 153 | 11.11 | 0.2579 | 0.5805 | 1.1207 | 0.0027 | 0.273 |
| 154 | 11.23 | 0.2121 | 0.4784 | 0.9238 | 0.0016 | 0.332 |
| 155 | 11.53 | 0.2729 | 0.5984 | 1.1504 | 0.0000 | 0.266 |
| 156 | 11.62 | 0.2136 | 0.4672 | 0.8976 | 0.0060 | 0.336 |
| 157 | 11.72 | 0.2923 | 0.6240 | 1.1943 | 0.0129 | 0.250 |
| 158 | 11.98 | 0.2411 | 0.5221 | 1.0010 | 0.0016 | 0.304 |
| 159 | 12.08 | 0.2727 | 0.5784 | 1.1052 | 0.0025 | 0.274 |
| 160 | 12.22 | 0.2567 | 0.5463 | 1.0440 | 0.0115 | 0.285 |
| 161 | 12.30 | 0.2685 | 0.5631 | 1.0738 | 0.0023 | 0.282 |
| 162 | 12.40 | 0.3399 | 0.7124 | 1.3580 | 0.0009 | 0.223 |
| 163 | 12.47 | 0.2873 | 0.6083 | 1.1612 | 0.0043 | 0.260 |
| 164 | 12.54 | 0.2885 | 0.5993 | 1.1406 | 0.0021 | 0.265 |
| 165 | 12.85 | 0.2849 | 0.5986 | 1.1402 | 0.0148 | 0.259 |
| 166 | 12.93 | 0.2921 | 0.6006 | 1.1405 | 0.0003 | 0.265 |
| 167 | 13.06 | 0.3391 | 0.7043 | 1.3387 | 0.0007 | 0.226 |
| 168 | 13.22 | 0.3478 | 0.7023 | 1.3292 | 0.0025 | 0.226 |

Over the whole mesh at 300 K, with the branches numbered by frequency and the means weighted by heat capacity:

| Branch | Mean THz | Heat capacity (kJ/(m³ K)) | Mean speed (km/s) | Mean width (THz) | Particle conductivity (mW/(m K)) |
| --- | --- | --- | --- | --- | --- |
| 1 | 0.47 | 9.9 | 0.895 | 0.0149 | 68.6 |
| 2 | 0.59 | 9.9 | 0.797 | 0.0175 | 56.4 |
| 3 | 0.70 | 9.9 | 0.602 | 0.0204 | 45.6 |
| 4 | 0.77 | 10.0 | 0.383 | 0.0230 | 5.6 |
| 5 | 0.85 | 10.0 | 0.524 | 0.0224 | 14.3 |
| 6 | 0.93 | 10.0 | 0.373 | 0.0251 | 3.9 |
| 7 | 1.01 | 10.0 | 0.450 | 0.0276 | 5.2 |
| 8 | 1.08 | 10.0 | 0.502 | 0.0296 | 7.8 |
| 9 | 1.15 | 10.0 | 0.493 | 0.0332 | 6.1 |
| 10 | 1.23 | 10.0 | 0.457 | 0.0384 | 3.9 |
| 11 | 1.31 | 10.0 | 0.477 | 0.0403 | 4.8 |
| 12 | 1.39 | 10.0 | 0.594 | 0.0432 | 7.2 |
| 13 | 1.48 | 10.0 | 0.682 | 0.0481 | 7.2 |
| 14 | 1.60 | 10.0 | 0.750 | 0.0499 | 10.2 |
| 15 | 1.69 | 10.0 | 0.553 | 0.0539 | 4.0 |
| 16 | 1.78 | 10.0 | 0.507 | 0.0578 | 4.4 |
| 17 | 1.85 | 10.0 | 0.514 | 0.0607 | 3.2 |
| 18 | 1.93 | 10.0 | 0.492 | 0.0608 | 2.8 |
| 19 | 2.01 | 10.0 | 0.459 | 0.0623 | 2.3 |
| 20 | 2.09 | 10.0 | 0.370 | 0.0654 | 1.5 |
| 21 | 2.16 | 9.9 | 0.350 | 0.0662 | 1.3 |
| 22 | 2.23 | 9.9 | 0.358 | 0.0691 | 1.4 |
| 23 | 2.29 | 9.9 | 0.228 | 0.0784 | 0.5 |
| 24 | 2.37 | 9.9 | 0.342 | 0.0752 | 1.2 |
| 25 | 2.46 | 9.9 | 0.397 | 0.0793 | 1.5 |
| 26 | 2.54 | 9.9 | 0.382 | 0.0789 | 1.3 |
| 27 | 2.63 | 9.9 | 0.378 | 0.0830 | 1.2 |
| 28 | 2.69 | 9.9 | 0.210 | 0.0933 | 0.4 |
| 29 | 2.77 | 9.9 | 0.313 | 0.1067 | 0.7 |
| 30 | 2.84 | 9.9 | 0.277 | 0.1017 | 0.5 |
| 31 | 2.90 | 9.9 | 0.267 | 0.0929 | 0.6 |
| 32 | 2.96 | 9.9 | 0.220 | 0.0894 | 0.4 |
| 33 | 3.00 | 9.9 | 0.171 | 0.0937 | 0.2 |
| 34 | 3.03 | 9.9 | 0.193 | 0.0917 | 0.3 |
| 35 | 3.08 | 9.8 | 0.200 | 0.0942 | 0.3 |
| 36 | 3.13 | 9.8 | 0.211 | 0.0972 | 0.3 |
| 37 | 3.19 | 9.8 | 0.158 | 0.0992 | 0.2 |
| 38 | 3.23 | 9.8 | 0.137 | 0.1076 | 0.1 |
| 39 | 3.27 | 9.8 | 0.134 | 0.1107 | 0.1 |
| 40 | 3.31 | 9.8 | 0.171 | 0.1057 | 0.2 |
| 41 | 3.34 | 9.8 | 0.190 | 0.1018 | 0.3 |
| 42 | 3.38 | 9.8 | 0.165 | 0.1043 | 0.2 |
| 43 | 3.45 | 9.8 | 0.243 | 0.0995 | 0.4 |
| 44 | 3.50 | 9.8 | 0.195 | 0.1054 | 0.2 |
| 45 | 3.55 | 9.8 | 0.260 | 0.1054 | 0.4 |
| 46 | 3.61 | 9.8 | 0.212 | 0.1065 | 0.3 |
| 47 | 3.67 | 9.8 | 0.182 | 0.1054 | 0.2 |
| 48 | 3.73 | 9.8 | 0.243 | 0.1014 | 0.4 |
| 49 | 3.77 | 9.7 | 0.233 | 0.1062 | 0.4 |
| 50 | 3.83 | 9.7 | 0.256 | 0.0951 | 0.5 |
| 51 | 3.91 | 9.7 | 0.155 | 0.1010 | 0.2 |
| 52 | 3.94 | 9.7 | 0.135 | 0.1047 | 0.1 |
| 53 | 3.99 | 9.7 | 0.195 | 0.1092 | 0.2 |
| 54 | 4.07 | 9.7 | 0.268 | 0.1174 | 0.4 |
| 55 | 4.11 | 9.7 | 0.258 | 0.1133 | 0.4 |
| 56 | 4.17 | 9.7 | 0.278 | 0.1122 | 0.4 |
| 57 | 4.26 | 9.7 | 0.230 | 0.1438 | 0.3 |
| 58 | 4.32 | 9.7 | 0.189 | 0.1353 | 0.2 |
| 59 | 4.38 | 9.6 | 0.185 | 0.1330 | 0.2 |
| 60 | 4.42 | 9.6 | 0.199 | 0.1314 | 0.2 |
| 61 | 4.48 | 9.6 | 0.279 | 0.1198 | 0.4 |
| 62 | 4.53 | 9.6 | 0.227 | 0.1365 | 0.2 |
| 63 | 4.60 | 9.6 | 0.149 | 0.1264 | 0.1 |
| 64 | 4.68 | 9.6 | 0.154 | 0.1448 | 0.1 |
| 65 | 4.74 | 9.6 | 0.178 | 0.1473 | 0.2 |
| 66 | 4.80 | 9.6 | 0.292 | 0.1477 | 0.4 |
| 67 | 4.90 | 9.5 | 0.276 | 0.1930 | 0.2 |
| 68 | 4.99 | 9.5 | 0.287 | 0.1784 | 0.3 |
| 69 | 5.05 | 9.5 | 0.244 | 0.1680 | 0.2 |
| 70 | 5.14 | 9.5 | 0.240 | 0.1894 | 0.2 |
| 71 | 5.21 | 9.5 | 0.328 | 0.1728 | 0.4 |
| 72 | 5.28 | 9.5 | 0.239 | 0.1685 | 0.2 |
| 73 | 5.36 | 9.5 | 0.257 | 0.1728 | 0.2 |
| 74 | 5.40 | 9.4 | 0.229 | 0.1679 | 0.2 |
| 75 | 5.45 | 9.4 | 0.212 | 0.1725 | 0.2 |
| 76 | 5.51 | 9.4 | 0.247 | 0.1865 | 0.2 |
| 77 | 5.56 | 9.4 | 0.197 | 0.1888 | 0.1 |
| 78 | 5.62 | 9.4 | 0.247 | 0.1896 | 0.2 |
| 79 | 5.66 | 9.4 | 0.210 | 0.1943 | 0.1 |
| 80 | 5.71 | 9.4 | 0.267 | 0.1876 | 0.2 |
| 81 | 5.77 | 9.4 | 0.272 | 0.1992 | 0.3 |
| 82 | 5.81 | 9.4 | 0.169 | 0.2039 | 0.1 |
| 83 | 5.85 | 9.3 | 0.217 | 0.1971 | 0.2 |
| 84 | 5.90 | 9.3 | 0.137 | 0.1860 | 0.1 |
| 85 | 5.97 | 9.3 | 0.200 | 0.2034 | 0.1 |
| 86 | 6.02 | 9.3 | 0.277 | 0.1991 | 0.2 |
| 87 | 6.06 | 9.3 | 0.250 | 0.1932 | 0.2 |
| 88 | 6.12 | 9.3 | 0.200 | 0.2031 | 0.1 |
| 89 | 6.17 | 9.3 | 0.193 | 0.1972 | 0.1 |
| 90 | 6.22 | 9.3 | 0.201 | 0.2040 | 0.1 |
| 91 | 6.27 | 9.2 | 0.350 | 0.2016 | 0.4 |
| 92 | 6.33 | 9.2 | 0.215 | 0.1956 | 0.2 |
| 93 | 6.39 | 9.2 | 0.220 | 0.2010 | 0.2 |
| 94 | 6.45 | 9.2 | 0.266 | 0.2033 | 0.2 |
| 95 | 6.54 | 9.2 | 0.210 | 0.2068 | 0.1 |
| 96 | 6.60 | 9.2 | 0.272 | 0.2204 | 0.2 |
| 97 | 6.67 | 9.1 | 0.291 | 0.2205 | 0.2 |
| 98 | 6.72 | 9.1 | 0.314 | 0.2223 | 0.3 |
| 99 | 6.77 | 9.1 | 0.295 | 0.2405 | 0.2 |
| 100 | 6.82 | 9.1 | 0.243 | 0.2444 | 0.2 |
| 101 | 6.87 | 9.1 | 0.284 | 0.2482 | 0.2 |
| 102 | 6.94 | 9.1 | 0.214 | 0.2202 | 0.1 |
| 103 | 6.99 | 9.1 | 0.211 | 0.2177 | 0.1 |
| 104 | 7.05 | 9.0 | 0.219 | 0.2518 | 0.1 |
| 105 | 7.11 | 9.0 | 0.198 | 0.2630 | 0.1 |
| 106 | 7.18 | 9.0 | 0.285 | 0.2298 | 0.2 |
| 107 | 7.26 | 9.0 | 0.204 | 0.2320 | 0.1 |
| 108 | 7.31 | 9.0 | 0.264 | 0.2247 | 0.2 |
| 109 | 7.36 | 9.0 | 0.215 | 0.2230 | 0.1 |
| 110 | 7.42 | 8.9 | 0.138 | 0.2179 | 0.1 |
| 111 | 7.48 | 8.9 | 0.169 | 0.2077 | 0.1 |
| 112 | 7.51 | 8.9 | 0.212 | 0.2099 | 0.1 |
| 113 | 7.56 | 8.9 | 0.185 | 0.2118 | 0.1 |
| 114 | 7.62 | 8.9 | 0.218 | 0.2066 | 0.1 |
| 115 | 7.67 | 8.9 | 0.217 | 0.2264 | 0.1 |
| 116 | 7.72 | 8.9 | 0.166 | 0.2304 | 0.1 |
| 117 | 7.77 | 8.9 | 0.171 | 0.2263 | 0.1 |
| 118 | 7.86 | 8.8 | 0.191 | 0.2268 | 0.1 |
| 119 | 7.92 | 8.8 | 0.140 | 0.2441 | 0.0 |
| 120 | 7.97 | 8.8 | 0.125 | 0.2535 | 0.0 |
| 121 | 8.04 | 8.8 | 0.113 | 0.2462 | 0.0 |
| 122 | 8.12 | 8.7 | 0.089 | 0.2405 | 0.0 |
| 123 | 8.20 | 8.7 | 0.084 | 0.2848 | 0.0 |
| 124 | 8.24 | 8.7 | 0.068 | 0.4733 | 0.0 |
| 125 | 8.30 | 8.7 | 0.113 | 0.3338 | 0.0 |
| 126 | 8.36 | 8.7 | 0.093 | 0.2978 | 0.0 |
| 127 | 8.40 | 8.7 | 0.076 | 0.3607 | 0.0 |
| 128 | 8.46 | 8.6 | 0.080 | 0.4249 | 0.0 |
| 129 | 8.96 | 8.5 | 0.060 | 0.4816 | 0.0 |
| 130 | 8.97 | 8.5 | 0.050 | 0.5280 | 0.0 |
| 131 | 9.04 | 8.5 | 0.046 | 0.4422 | 0.0 |
| 132 | 9.07 | 8.5 | 0.065 | 0.4079 | 0.0 |
| 133 | 9.09 | 8.4 | 0.070 | 0.3830 | 0.0 |
| 134 | 9.13 | 8.4 | 0.058 | 0.4031 | 0.0 |
| 135 | 9.15 | 8.4 | 0.053 | 0.3852 | 0.0 |
| 136 | 9.19 | 8.4 | 0.031 | the rule fails | 0.0 |
| 137 | 9.26 | 8.4 | 0.124 | 0.3602 | 0.0 |
| 138 | 9.32 | 8.4 | 0.081 | 0.4315 | 0.0 |
| 139 | 9.36 | 8.4 | 0.067 | 0.4985 | 0.0 |
| 140 | 9.42 | 8.3 | 0.141 | 0.4230 | 0.0 |
| 141 | 9.50 | 8.3 | 0.142 | 0.4286 | 0.0 |
| 142 | 9.60 | 8.3 | 0.169 | 0.4083 | 0.0 |
| 143 | 9.75 | 8.2 | 0.193 | 0.4665 | 0.0 |
| 144 | 9.87 | 8.2 | 0.193 | 0.5036 | 0.0 |
| 145 | 10.13 | 8.1 | 0.259 | 0.4839 | 0.1 |
| 146 | 10.25 | 8.1 | 0.204 | 0.4635 | 0.0 |
| 147 | 10.35 | 8.0 | 0.169 | 0.4643 | 0.0 |
| 148 | 10.45 | 8.0 | 0.408 | 0.4565 | 0.2 |
| 149 | 10.59 | 8.0 | 0.381 | 0.5126 | 0.2 |
| 150 | 10.72 | 7.9 | 0.484 | 0.5138 | 0.2 |
| 151 | 10.89 | 7.8 | 0.433 | 0.5059 | 0.2 |
| 152 | 11.05 | 7.8 | 0.315 | 0.5288 | 0.1 |
| 153 | 11.16 | 7.8 | 0.325 | 0.5137 | 0.1 |
| 154 | 11.31 | 7.7 | 0.322 | 0.5396 | 0.1 |
| 155 | 11.60 | 7.6 | 0.302 | 0.5603 | 0.1 |
| 156 | 11.70 | 7.6 | 0.279 | 0.6085 | 0.1 |
| 157 | 11.86 | 7.5 | 0.559 | 0.5431 | 0.3 |
| 158 | 12.05 | 7.4 | 0.345 | 0.5381 | 0.1 |
| 159 | 12.14 | 7.4 | 0.278 | 0.5669 | 0.1 |
| 160 | 12.24 | 7.4 | 0.292 | 0.5588 | 0.1 |
| 161 | 12.34 | 7.3 | 0.412 | 0.6023 | 0.2 |
| 162 | 12.46 | 7.3 | 0.364 | 0.6408 | 0.1 |
| 163 | 12.57 | 7.3 | 0.480 | 0.6099 | 0.2 |
| 164 | 12.71 | 7.2 | 0.630 | 0.6249 | 0.4 |
| 165 | 12.87 | 7.1 | 0.239 | 0.6660 | 0.0 |
| 166 | 13.00 | 7.1 | 0.444 | 0.6755 | 0.1 |
| 167 | 13.19 | 7.0 | 0.651 | 0.6442 | 0.3 |
| 168 | 13.63 | 6.9 | 1.114 | 0.6289 | 0.9 |

The heat capacity comes to 1.53 MJ/(m³ K), and the last column to 0.299 W/(m K). The mean mode moves at 0.27 km/s and has a width of 0.23 THz, against a mean spacing between branches of 13.90/168 = 0.083 THz. Weighted by the particle conductivity, the median speed is 1.45 km/s, the median lifetime 13 ps and the median mean free path 16 nm.

#### The conductivity

Conductivities are in W/(m K). x, y and z are the Cartesian axes in which the conventional cell's unit vectors are a = (−1.000, 0.004, −0.008), b = (−0.246, 0.969, −0.005), c = (−0.003, 0.061, −0.998).

| T (K) | xx | yy | zz | yz | xz | xy | Mean as particles | Mean between branches | Mean in total | Width ÷ frequency, capped at 100%, mean by heat capacity |
| --- | --- | --- | --- | --- | --- | --- | --- | --- | --- | --- |
| 50 | 2.144 | 1.693 | 2.331 | 0.300 | 0.330 | −0.617 | 2.016 | 0.039 | 2.056 | 0.3% |
| 100 | 1.083 | 0.873 | 1.263 | 0.206 | 0.198 | −0.328 | 0.934 | 0.139 | 1.073 | 0.9% |
| 150 | 0.818 | 0.672 | 0.997 | 0.190 | 0.163 | −0.257 | 0.607 | 0.222 | 0.829 | 1.5% |
| 200 | 0.708 | 0.590 | 0.888 | 0.185 | 0.150 | −0.229 | 0.451 | 0.278 | 0.729 | 2.1% |
| 300 | 0.614 | 0.521 | 0.792 | 0.182 | 0.138 | −0.205 | 0.299 | 0.344 | 0.643 | 3.2% |
| 400 | 0.575 | 0.493 | 0.748 | 0.179 | 0.133 | −0.195 | 0.224 | 0.381 | 0.605 | 4.3% |
| 500 | 0.554 | 0.478 | 0.723 | 0.176 | 0.129 | −0.189 | 0.179 | 0.406 | 0.585 | 5.5% |
| 600 | 0.542 | 0.470 | 0.705 | 0.172 | 0.126 | −0.185 | 0.149 | 0.423 | 0.572 | 6.6% |
| 750 | 0.533 | 0.464 | 0.687 | 0.167 | 0.122 | −0.180 | 0.119 | 0.442 | 0.562 | 8.3% |
| 900 | 0.528 | 0.463 | 0.675 | 0.162 | 0.118 | −0.176 | 0.099 | 0.456 | 0.555 | 9.9% |

At 300 K the principal values are 0.260, 0.778 and 0.890, and the terms between branches give 54% of the mean. From 300 to 600 K the mean goes as T to the power −0.17, where particles with a classical heat capacity would give −1. The value at 50 K hangs on few modes, and is the least sure.

With the heat capacity C, the mean conductivity gives the diffusivity κ/C, which sets how fast a change of temperature spreads, and the effusivity √(κC), which sets how much heat a surface takes up.

| T (K) | κ (W/(m K)) | C (MJ/(m³ K)) | Diffusivity (mm²/s) | Effusivity (W √s/(m² K)) |
| --- | --- | --- | --- | --- |
| 100 | 1.07 | 0.910 | 1.18 | 990 |
| 300 | 0.643 | 1.53 | 0.420 | 990 |
| 600 | 0.572 | 1.65 | 0.348 | 970 |

#### Which phonons carry it

| Frequency (THz) | Particle conductivity at 300 K (mW/(m K)) |
| --- | --- |
| 0.00 to 0.69 | 167.7 |
| 0.69 to 1.39 | 60.2 |
| 1.39 to 2.08 | 36.1 |
| 2.08 to 2.78 | 10.2 |
| 2.78 to 3.47 | 4.1 |
| 3.47 to 4.16 | 4.0 |
| 4.16 to 4.86 | 2.5 |
| 4.86 to 5.55 | 2.5 |
| 5.55 to 6.24 | 2.3 |
| 6.24 to 6.94 | 2.4 |
| 6.94 to 7.63 | 1.6 |
| 7.63 to 8.33 | 0.6 |
| 8.33 to 9.02 | 0.0 |
| 9.02 to 9.71 | 0.2 |
| 9.71 to 10.41 | 0.3 |
| 10.41 to 11.10 | 0.9 |
| 11.10 to 11.79 | 0.5 |
| 11.79 to 12.49 | 0.7 |
| 12.49 to 13.18 | 0.9 |
| 13.18 to 13.88 | 1.1 |

| Mean free path up to (nm) | Share of the particle conductivity |
| --- | --- |
| 0.12 | 0.5% |
| 0.24 | 2.3% |
| 0.48 | 6.1% |
| 0.96 | 9.7% |
| 1.9 | 15.9% |
| 3.9 | 26.6% |
| 7.7 | 38.7% |
| 15 | 49.4% |
| 31 | 63.3% |
| 62 | 88.3% |

Walls a distance L apart add a rate of about v/L to each mode. This is the mean conductivity with them, taking the terms between branches as unchanged, beside that of an isotopically pure crystal.

| T (K) | Large crystal | L = 10 nm | L = 30 nm | L = 100 nm | L = 1,000 nm | No isotopes |
| --- | --- | --- | --- | --- | --- | --- |
| 100 | 1.07 | 0.385 | 0.538 | 0.730 | 1.00 | 1.09 |
| 300 | 0.643 | 0.482 | 0.536 | 0.590 | 0.635 | 0.644 |
| 600 | 0.572 | 0.510 | 0.536 | 0.557 | 0.571 | 0.573 |

#### Convergence

At 300 K, as means over directions in W/(m K):

| Run | Wave vectors | Range of the constants (Å) | As particles | Between branches | Total |
| --- | --- | --- | --- | --- | --- |
| Main | 80 | 6.21 | 0.299 | 0.344 | 0.643 |
| Coarser mesh | 27 | 6.21 | 0.238 | 0.341 | 0.578 |
| Coarser mesh and shorter range | 27 | 5.09 | 0.194 | 0.350 | 0.543 |

The bar below also uses the test against r²SCAN+rVV10 that was made for the thermal expansion, in which the potential's harmonic forces were 0.99 times DFT's, and its anharmonic ones 1.00 times.

The runs' differences give an error bar on the mean at 300 K. Where the finer mesh gives more, what a mesh misses is taken to go as its spacing. The particle part goes as the harmonic constants to the power 3.5, over the square of the cubic ones, and the coherence roughly as the root of the harmonic ones. Scaling each set to match DFT's forces gives the last two rows.

| Source | Arithmetic | Change (W/(m K)) |
| --- | --- | --- |
| Mesh, carried on to an endless one | (0.643 − 0.578)/(∛(80/27) − 1) | 0.149 |
| Range of the constants | 0.543 − 0.578 | −0.035 |
| The potential against DFT, in the particle part | 0.299 × (1.00²/0.99^3.5 − 1) | 0.011 |
| The potential against DFT, in the coherence | 0.344 × (1/√0.99 − 1) | 0.002 |

The root of the sum of their squares is 0.153 W/(m K).

A finite mesh misses the longest sound waves, and relaxation times treat collisions that keep the crystal momentum as if they resisted the flow. Both tend to make the value too low, and leaving out four-phonon scattering and defects makes it too high.

### The polymorph's values

| T (K) | Mean over directions (W/(m K)) | Share from coherence between branches | Spread among orderings |
| --- | --- | --- | --- |
| 100 | 1.01 | 13% | 0.093 |
| 200 | 0.693 | 39% | 0.040 |
| 300 | 0.616 | 54% | 0.025 |
| 600 | 0.557 | 75% | 0.011 |
| 900 | 0.545 | 83% | 0.0061 |

At 300 K the mean is 0.62 ± 0.14 W/(m K). That bar is the mean's alone, and covers the mesh and the range of the third-order constants, and the potential's difference from DFT. It doesn't cover the harmonic supercell's size, four-phonon scattering, the shift of frequencies with temperature or defects, which may matter more.

At 300 K ordering F1-1 conducts 0.665, 0.610 and 0.724 W/(m K) along its conventional axes a, b and c. Half of its particle part comes from mean free paths under 13 nm, and grains of 30 nm would bring the average over the orderings down to 0.522 W/(m K).

The error bar is the weighted mean of the orderings' own, which are 0.162 for ordering F1-1, 0.111 for ordering F1-3 and 0.153 for ordering F1-28. The formula for the coherence counts beating within one layer, chain or molecular unit as flow, even where no force joins that unit to the next. So it can overstate the conductivity across weak bonds, and with it the mean, which the bar doesn't cover. In ordering F1-1 a coarser mesh changes the value at 300 K by −11%, so it isn't converged to better than that. In ordering F1-28 a coarser mesh changes the value at 300 K by −10%, so it isn't converged to better than that. With the force constants interpolated between the supercell's own wave vectors, ordering F1-28 has imaginary modes down to 0.10i THz, which are left out of any sum that meets them. At q = (1/14, −1/14, −1/14) in the conventional cell's reciprocal axes, interpolation gives 0.10i THz, and a supercell that holds that wave vector gives 0.11 THz. So that mode is an artefact of the interpolation. For Bi in ordering F1-3 44% of the rms force isn't harmonic at 600 K, so that element's motion is rough from there. In ordering F1-28 40% of the rms force at 600 K isn't harmonic, so its values at that temperature and above are rough. No separate long-range electric term is added to the phonons, so the splitting of longitudinal from transverse optical modes is missing at Γ and rough near it. The values are for a perfect crystal, and assume that the phase survives at each temperature.



Further known sources of error: the mesh of k-points or wave vectors.

## Powder patterns and thermal motion of polymorph F1

DFT here is VASP in r²SCAN+rVV10.

The phonons here are calculated in the learned interatomic potential that was used for the structure search.

A powder pattern is how a laboratory would recognise the phase. The lines' places follow from the cell by Bragg's law, λ = 2d sin θ, and their strengths from the structure factor F = Σ f·exp(−2π² g·U·g)·exp(2πi g·r), summed over the atoms. Here g is the reciprocal vector of length 1/d, r an atom's place, U its tensor of mean square displacements, and f its scattering strength. For X-rays f starts at the atomic number and falls with sin θ/λ, and for neutrons it's a fixed length, which doesn't grow with the atomic number. Both come from standard tables for neutral, natural atoms. The wavelength is set to λ = 1.5406 Å (copper Kα₁) throughout.

Polymorph F1 is an ensemble of orderings. Patterns were simulated for ordering F1-1 (P1, 56 atoms), ordering F1-3 (P1, 56 atoms) and ordering F1-28 (P1, 56 atoms), which stand for 50%, 39% and 11% of its weight at 300 K, each for itself and for any uncalculated orderings that are assigned to it. The drawn pattern is their sum with those weights. Each is a periodic ordering, so disorder within a crystal isn't included.

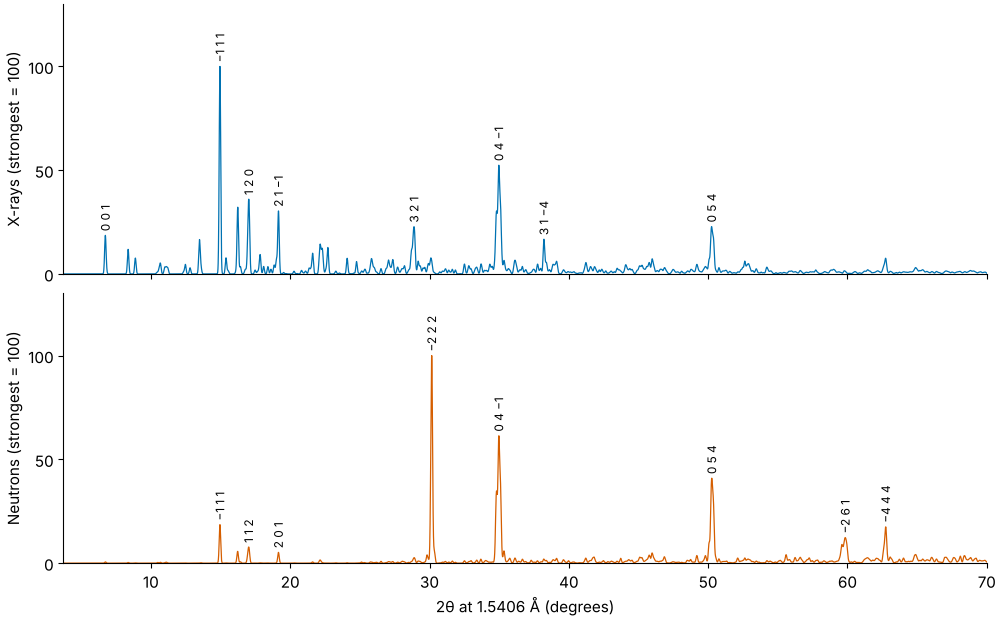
The calculated powder pattern of ordering F1-1, ordering F1-3 and ordering F1-28, added by their weights as separate crystallites, for X-rays (top) and neutrons (bottom). Lines are given a full width of 0.12°, and some strong peaks are labelled, in the conventional cell of ordering F1-1, by the reflection that adds the most at their top.

### Ordering F1-1

DFT's static cell, in P1, has a = 10.136, b = 10.767 and c = 13.074 Å, with α = 87.6°, β = 89.6° and γ = 76.0°. The thermal strain comes from the learned potential's phonons in twelve strained cells. To first order it is the elastic compliance times Σ E·γ/V, where E is a mode's energy with its zero-point part, γ its Grüneisen tensor and V the volume. At 300 K that gives 0.78%, 0.93% and 0.57% along a, b and c. The cell then has a = 10.216, b = 10.868 and c = 13.148 Å, with α = 87.4°, β = 89.9° and γ = 76.4°, which is 2.5% larger in volume. The fractional coordinates are left as DFT's.

#### Thermal motion

An atom of mass m has U = Σ E·e·e*/(m·ω²), averaged over the mesh's wave vectors and summed over the branches, where E is a mode's energy with its zero-point part and e the atom's part of its eigenvector. These come from the learned potential's harmonic phonons, on a mesh of 8×8×6. A finite mesh misses a little of the longest waves' motion. At 300 K the distinct sites have the following, in Å², with B = 8π²U for the mean.

| Element and Wyckoff letter | x | y | z | Least U | Middle | Greatest | Mean U | B |
| --- | --- | --- | --- | --- | --- | --- | --- | --- |
| Al a | 0.2707 | 0.9343 | 0.3272 | 0.0147 | 0.0173 | 0.0224 | 0.0181 | 1.43 |
| Al a | 0.1635 | 0.3417 | 0.8186 | 0.0139 | 0.0142 | 0.0216 | 0.0166 | 1.31 |
| Al a | 0.7493 | 0.0645 | 0.6826 | 0.0136 | 0.0193 | 0.0210 | 0.0180 | 1.42 |
| Al a | 0.1226 | 0.5242 | 0.5960 | 0.0135 | 0.0146 | 0.0214 | 0.0165 | 1.30 |
| Al a | 0.3840 | 0.3760 | 0.0070 | 0.0139 | 0.0168 | 0.0233 | 0.0180 | 1.42 |
| Al a | 0.3047 | 0.7511 | 0.5491 | 0.0144 | 0.0160 | 0.0205 | 0.0170 | 1.34 |
| Al a | 0.7134 | 0.2442 | 0.4559 | 0.0141 | 0.0188 | 0.0214 | 0.0181 | 1.43 |
| Al a | 0.5746 | 0.5983 | 0.9796 | 0.0163 | 0.0194 | 0.0225 | 0.0194 | 1.53 |
| Al a | 0.9760 | 0.1176 | 0.8620 | 0.0139 | 0.0171 | 0.0222 | 0.0178 | 1.40 |
| Al a | 0.8957 | 0.4731 | 0.4194 | 0.0145 | 0.0161 | 0.0230 | 0.0179 | 1.41 |
| Cl a | 0.9199 | 0.4290 | 0.2454 | 0.0173 | 0.0233 | 0.0341 | 0.0249 | 1.96 |
| Cl a | 0.9509 | 0.1774 | 0.0312 | 0.0177 | 0.0217 | 0.0352 | 0.0249 | 1.96 |
| Cl a | 0.2228 | 0.1563 | 0.2925 | 0.0171 | 0.0228 | 0.0367 | 0.0255 | 2.02 |
| Cl a | 0.7396 | 0.1945 | 0.2855 | 0.0170 | 0.0217 | 0.0361 | 0.0249 | 1.97 |
| Cl a | 0.6132 | 0.3779 | 0.0103 | 0.0153 | 0.0215 | 0.0300 | 0.0223 | 1.76 |
| Cl a | 0.1532 | 0.3903 | 0.9910 | 0.0159 | 0.0177 | 0.0254 | 0.0197 | 1.55 |
| Cl a | 0.1891 | 0.3078 | 0.6448 | 0.0152 | 0.0163 | 0.0249 | 0.0188 | 1.48 |
| Cl a | 0.2542 | 0.9676 | 0.5018 | 0.0162 | 0.0183 | 0.0282 | 0.0209 | 1.65 |
| Cl a | 0.5202 | 0.0663 | 0.6871 | 0.0159 | 0.0249 | 0.0423 | 0.0277 | 2.19 |
| Cl a | 0.9799 | 0.0629 | 0.6917 | 0.0154 | 0.0170 | 0.0247 | 0.0190 | 1.50 |
| Cl a | 0.9409 | 0.2551 | 0.4605 | 0.0157 | 0.0163 | 0.0253 | 0.0191 | 1.51 |
| Cl a | 0.4811 | 0.2524 | 0.4424 | 0.0161 | 0.0253 | 0.0352 | 0.0255 | 2.02 |
| Cl a | 0.4410 | 0.1583 | 0.0416 | 0.0162 | 0.0211 | 0.0413 | 0.0262 | 2.07 |
| Cl a | 0.5192 | 0.8191 | 0.9516 | 0.0190 | 0.0252 | 0.0444 | 0.0295 | 2.33 |
| Cl a | 0.7491 | 0.9304 | 0.1250 | 0.0269 | 0.0318 | 0.0512 | 0.0367 | 2.89 |
| Cl a | 0.2869 | 0.8981 | 0.1531 | 0.0166 | 0.0281 | 0.0362 | 0.0270 | 2.13 |
| Cl a | 0.2054 | 0.1217 | 0.8548 | 0.0155 | 0.0171 | 0.0267 | 0.0198 | 1.56 |
| Cl a | 0.7459 | 0.1184 | 0.8533 | 0.0155 | 0.0206 | 0.0284 | 0.0215 | 1.70 |
| Cl a | 0.7691 | 0.0284 | 0.5079 | 0.0151 | 0.0218 | 0.0262 | 0.0210 | 1.66 |
| Cl a | 0.8285 | 0.6917 | 0.3808 | 0.0168 | 0.0215 | 0.0355 | 0.0246 | 1.94 |
| Cl a | 0.0774 | 0.7426 | 0.5543 | 0.0149 | 0.0164 | 0.0255 | 0.0189 | 1.50 |
| Cl a | 0.5379 | 0.7386 | 0.5515 | 0.0167 | 0.0245 | 0.0287 | 0.0233 | 1.84 |
| Cl a | 0.5029 | 0.9249 | 0.3262 | 0.0167 | 0.0202 | 0.0432 | 0.0267 | 2.11 |
| Cl a | 0.0391 | 0.9483 | 0.3252 | 0.0158 | 0.0223 | 0.0365 | 0.0249 | 1.96 |
| Cl a | 0.0406 | 0.9019 | 0.9143 | 0.0156 | 0.0257 | 0.0373 | 0.0262 | 2.07 |
| Cl a | 0.1030 | 0.5590 | 0.7701 | 0.0147 | 0.0162 | 0.0258 | 0.0189 | 1.49 |
| Cl a | 0.3466 | 0.5971 | 0.9733 | 0.0157 | 0.0176 | 0.0266 | 0.0200 | 1.58 |
| Cl a | 0.8071 | 0.5880 | 0.9841 | 0.0181 | 0.0243 | 0.0498 | 0.0307 | 2.43 |
| Cl a | 0.8071 | 0.8452 | 0.7221 | 0.0167 | 0.0247 | 0.0386 | 0.0267 | 2.11 |
| Cl a | 0.2865 | 0.8072 | 0.7193 | 0.0167 | 0.0235 | 0.0312 | 0.0238 | 1.88 |
| Cl a | 0.3192 | 0.7169 | 0.3734 | 0.0171 | 0.0173 | 0.0279 | 0.0208 | 1.64 |
| Cl a | 0.3576 | 0.4121 | 0.1824 | 0.0169 | 0.0223 | 0.0346 | 0.0246 | 1.94 |
| Cl a | 0.6685 | 0.4635 | 0.4193 | 0.0160 | 0.0190 | 0.0275 | 0.0209 | 1.65 |
| Cl a | 0.1253 | 0.4711 | 0.4253 | 0.0165 | 0.0171 | 0.0261 | 0.0199 | 1.57 |
| Cl a | 0.0696 | 0.6789 | 0.1427 | 0.0247 | 0.0290 | 0.0491 | 0.0342 | 2.70 |
| Cl a | 0.5576 | 0.6283 | 0.1556 | 0.0181 | 0.0225 | 0.0373 | 0.0260 | 2.05 |
| Cl a | 0.6031 | 0.5637 | 0.8046 | 0.0174 | 0.0275 | 0.0343 | 0.0264 | 2.09 |
| Cl a | 0.6877 | 0.2811 | 0.6299 | 0.0156 | 0.0190 | 0.0254 | 0.0200 | 1.58 |
| Cl a | 0.9360 | 0.3347 | 0.8166 | 0.0151 | 0.0161 | 0.0253 | 0.0188 | 1.49 |
| Cl a | 0.3921 | 0.3382 | 0.8326 | 0.0151 | 0.0184 | 0.0251 | 0.0195 | 1.54 |
| Cl a | 0.3496 | 0.5333 | 0.5888 | 0.0154 | 0.0163 | 0.0274 | 0.0197 | 1.56 |
| Cl a | 0.8926 | 0.5247 | 0.5906 | 0.0152 | 0.0166 | 0.0248 | 0.0189 | 1.49 |
| Bi a | 0.5489 | 0.8133 | 0.7431 | 0.0135 | 0.0171 | 0.0387 | 0.0231 | 1.83 |
| Bi a | 0.4772 | 0.1712 | 0.2506 | 0.0139 | 0.0149 | 0.0370 | 0.0219 | 1.73 |
| Bi a | 0.8091 | 0.6683 | 0.1759 | 0.0151 | 0.0164 | 0.0369 | 0.0228 | 1.80 |
| Bi a | 0.0165 | 0.9355 | 0.1182 | 0.0146 | 0.0182 | 0.0351 | 0.0226 | 1.79 |

| T (K) | Mean U of Al | Mean U of Cl | Mean U of Bi |
| --- | --- | --- | --- |
| 0 | 0.0031 | 0.0036 | 0.0017 |
| 100 | 0.0069 | 0.0087 | 0.0077 |
| 200 | 0.0122 | 0.0160 | 0.0151 |
| 300 | 0.0177 | 0.0236 | 0.0226 |
| 400 | 0.0234 | 0.0312 | 0.0301 |
| 600 | 0.0347 | 0.0466 | 0.0451 |
| 900 | 0.0519 | 0.0697 | 0.0677 |

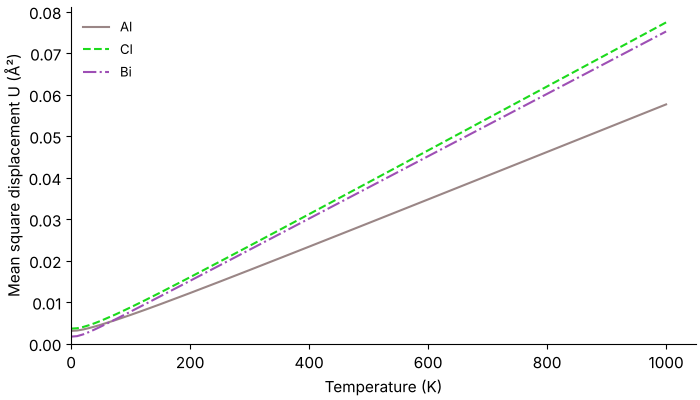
The harmonic mean square displacement along one direction in ordering F1-1, averaged over directions and over each element's atoms. What remains at 0 K is zero-point motion.

#### The strongest X-ray line, worked through

For −1 1 1, d = 5.9150 Å, so 2θ = 14.97° and sin θ/λ = 0.0845 per Å. Each element's sum is over its atoms in the calculated cell of 56, and holds their phases and thermal factors.

| Element | f (electrons) | Sum, real part | Imaginary part |
| --- | --- | --- | --- |
| Al | 11.63 | 9.872 | −0.198 |
| Cl | 15.69 | 4.160 | −0.160 |
| Bi | 79.63 | 3.808 | 0.153 |

Adding f times each sum gives |F| = 483.4 electrons. The line's strength is |F|² times the number of equivalent reflections, 2, times the Lorentz and polarisation factor (1 + cos²2θ)/(sin²θ·cos θ) = 115.0. Neutrons have the same form without the factor 1 + cos²2θ.

#### Lines

From 2θ = 3.1° to 70°, 371 distinct reflections reach 1% of the strongest for X-rays or for neutrons. These are the 150 strongest. Reflections that overlap are listed apart.

| h k l | d (Å) | 2θ (°) | Equivalents | X-ray F (electrons) | X-ray strength (strongest = 100) | Neutron F (fm) | Neutron strength (strongest = 100) |
| --- | --- | --- | --- | --- | --- | --- | --- |
| 0 0 1 | 13.1337 | 6.72 | 2 | 98.5 | 20.9 | 9.6 | 1.6 |
| 0 1 0 | 10.5523 | 8.37 | 2 | 93.7 | 12.2 | 8.6 | 0.8 |
| 1 0 0 | 9.9298 | 8.90 | 2 | 62.3 | 4.8 | 4.0 | 0.2 |
| 1 1 0 | 8.2650 | 10.70 | 2 | 57.7 | 2.8 | 11.2 | 0.9 |
| 0 1 −1 | 8.0442 | 10.99 | 2 | 75.3 | 4.5 | 11.1 | 0.8 |
| 1 0 −1 | 7.9571 | 11.11 | 2 | 64.8 | 3.3 | 12.5 | 1.0 |
| 1 0 1 | 7.8849 | 11.21 | 2 | 72.4 | 4.0 | 6.3 | 0.2 |
| 1 1 1 | 7.0878 | 12.48 | 2 | 111.5 | 7.7 | 7.1 | 0.3 |
| 1 1 −1 | 6.9060 | 12.81 | 2 | 75.6 | 3.4 | 4.7 | 0.1 |
| 0 0 2 | 6.5669 | 13.47 | 2 | 182.7 | 17.7 | 2.8 | 0.0 |
| 1 −1 0 | 6.5087 | 13.59 | 2 | 72.1 | 2.7 | 10.7 | 0.5 |
| −1 1 1 | 5.9150 | 14.97 | 2 | 483.4 | 100.0 | 106.4 | 39.6 |
| 1 −1 1 | 5.7520 | 15.39 | 2 | 139.1 | 7.8 | 7.3 | 0.2 |
| 0 1 −2 | 5.4618 | 16.22 | 2 | 249.3 | 22.6 | 69.1 | 14.3 |
| 1 0 2 | 5.4537 | 16.24 | 2 | 183.5 | 12.2 | 3.0 | 0.0 |
| 1 1 2 | 5.2152 | 16.99 | 2 | 261.3 | 22.6 | 64.0 | 11.2 |
| 1 2 0 | 5.1919 | 17.06 | 2 | 274.3 | 24.6 | 64.8 | 11.3 |
| 1 1 −2 | 5.0708 | 17.47 | 2 | 93.6 | 2.7 | 8.1 | 0.2 |
| 2 0 0 | 4.9649 | 17.85 | 2 | 128.5 | 4.9 | 9.1 | 0.2 |
| 2 1 0 | 4.9640 | 17.85 | 2 | 157.6 | 7.4 | 8.6 | 0.2 |
| 1 2 1 | 4.8977 | 18.10 | 2 | 139.5 | 5.6 | 4.8 | 0.1 |
| 0 2 −1 | 4.8184 | 18.40 | 2 | 139.3 | 5.4 | 8.0 | 0.1 |
| −1 1 2 | 4.7061 | 18.84 | 2 | 116.5 | 3.6 | 2.1 | 0.0 |
| 2 0 1 | 4.6297 | 19.16 | 2 | 215.8 | 12.0 | 52.5 | 5.9 |
| 2 1 −1 | 4.6242 | 19.18 | 2 | 268.0 | 18.5 | 51.8 | 5.8 |
| 0 1 3 | 4.1125 | 21.59 | 2 | 188.5 | 7.2 | 28.1 | 1.3 |
| −1 2 1 | 4.1055 | 21.63 | 2 | 138.4 | 3.8 | 5.2 | 0.0 |
| 1 0 −3 | 4.0199 | 22.09 | 2 | 162.2 | 5.1 | 36.2 | 2.1 |
| 1 −2 1 | 4.0056 | 22.17 | 2 | 198.3 | 7.5 | 35.1 | 2.0 |
| 1 2 −2 | 3.9936 | 22.24 | 2 | 121.3 | 2.8 | 8.8 | 0.1 |
| 1 0 3 | 3.9919 | 22.25 | 2 | 119.4 | 2.7 | 4.4 | 0.0 |
| 2 −1 1 | 3.9139 | 22.70 | 2 | 197.8 | 7.1 | 4.4 | 0.0 |
| 2 2 −1 | 3.9098 | 22.73 | 2 | 172.2 | 5.4 | 5.9 | 0.1 |
| −1 1 3 | 3.6932 | 24.08 | 2 | 221.9 | 7.9 | 18.8 | 0.5 |
| 1 3 0 | 3.5917 | 24.77 | 2 | 201.3 | 6.1 | 7.5 | 0.1 |
| 0 2 3 | 3.4495 | 25.81 | 2 | 178.9 | 4.4 | 13.6 | 0.2 |
| 0 3 1 | 3.4382 | 25.89 | 2 | 166.4 | 3.8 | 23.3 | 0.7 |
| 1 2 3 | 3.4169 | 26.06 | 2 | 137.8 | 2.6 | 16.2 | 0.3 |
| 0 3 −1 | 3.3586 | 26.52 | 2 | 158.7 | 3.3 | 42.6 | 2.1 |
| 0 2 −3 | 3.2941 | 27.05 | 2 | 172.4 | 3.7 | 24.6 | 0.7 |
| 3 1 1 | 3.2904 | 27.08 | 2 | 183.7 | 4.2 | 32.5 | 1.2 |
| 2 3 0 | 3.2531 | 27.39 | 2 | 160.3 | 3.1 | 7.6 | 0.1 |
| 3 0 −1 | 3.2168 | 27.71 | 2 | 168.9 | 3.4 | 30.9 | 1.0 |
| 0 3 2 | 3.1630 | 28.19 | 2 | 159.9 | 2.9 | 25.3 | 0.7 |
| 1 0 4 | 3.1087 | 28.69 | 2 | 341.6 | 12.9 | 42.2 | 1.8 |
| 1 −3 0 | 3.0947 | 28.83 | 2 | 168.2 | 3.1 | 29.3 | 0.8 |
| 1 3 −2 | 3.0938 | 28.83 | 2 | 344.2 | 13.0 | 51.2 | 2.6 |
| 3 2 1 | 3.0834 | 28.93 | 2 | 361.0 | 14.2 | 61.0 | 3.6 |
| 1 1 4 | 3.0821 | 28.95 | 2 | 166.6 | 3.0 | 35.4 | 1.2 |
| 3 2 −1 | 3.0569 | 29.19 | 2 | 234.0 | 5.8 | 44.6 | 1.9 |
| 3 1 −2 | 3.0086 | 29.67 | 2 | 166.3 | 2.9 | 34.9 | 1.1 |
| 1 −2 3 | 2.9921 | 29.84 | 2 | 137.4 | 1.9 | 52.9 | 2.6 |
| 1 −3 1 | 2.9829 | 29.93 | 2 | 167.6 | 2.8 | 54.4 | 2.7 |
| 2 −1 3 | 2.9671 | 30.09 | 2 | 79.6 | 0.6 | 261.9 | 61.9 |
| 3 0 −2 | 2.9670 | 30.10 | 2 | 184.6 | 3.4 | 5.9 | 0.0 |
| 2 2 −3 | 2.9628 | 30.14 | 2 | 87.8 | 0.8 | 263.4 | 62.5 |
| 2 3 2 | 2.9591 | 30.18 | 2 | 94.0 | 0.9 | 268.7 | 64.9 |
| −2 2 2 | 2.9575 | 30.19 | 2 | 166.4 | 2.7 | 304.6 | 83.3 |
| 2 3 3 | 2.6588 | 33.68 | 2 | 196.4 | 3.0 | 74.5 | 4.1 |
| 0 4 1 | 2.6101 | 34.33 | 2 | 227.9 | 3.9 | 31.5 | 0.7 |
| 3 2 3 | 2.5843 | 34.68 | 2 | 231.8 | 4.0 | 61.3 | 2.6 |
| 0 1 5 | 2.5774 | 34.78 | 2 | 740.9 | 40.1 | 380.8 | 100.0 |
| 3 3 2 | 2.5670 | 34.92 | 2 | 127.5 | 1.2 | 69.9 | 3.3 |
| 2 3 −3 | 2.5659 | 34.94 | 2 | 137.1 | 1.4 | 80.7 | 4.5 |
| 0 4 −1 | 2.5633 | 34.98 | 2 | 717.1 | 37.1 | 372.0 | 94.4 |
| 4 1 0 | 2.5539 | 35.11 | 2 | 726.6 | 37.8 | 377.2 | 96.4 |
| 3 −2 0 | 2.5474 | 35.20 | 2 | 262.8 | 4.9 | 56.7 | 2.2 |
| 2 −1 4 | 2.5389 | 35.32 | 2 | 231.9 | 3.8 | 121.9 | 9.9 |
| 2 2 −4 | 2.5354 | 35.37 | 2 | 177.0 | 2.2 | 78.6 | 4.1 |
| 4 1 1 | 2.5077 | 35.78 | 2 | 77.0 | 0.4 | 83.1 | 4.5 |
| 1 1 −5 | 2.4828 | 36.15 | 2 | 234.1 | 3.7 | 46.8 | 1.4 |
| 4 0 0 | 2.4824 | 36.15 | 2 | 232.2 | 3.6 | 64.3 | 2.7 |
| 2 4 2 | 2.4489 | 36.67 | 2 | 162.8 | 1.7 | 68.7 | 3.0 |
| 0 4 −2 | 2.4092 | 37.29 | 2 | 55.7 | 0.2 | 82.6 | 4.1 |
| 4 1 −2 | 2.3789 | 37.79 | 2 | 222.7 | 3.0 | 41.6 | 1.0 |
| 2 3 4 | 2.3551 | 38.18 | 2 | 251.4 | 3.8 | 66.4 | 2.6 |
| 1 4 3 | 2.3544 | 38.19 | 2 | 229.0 | 3.1 | 6.5 | 0.0 |
| 3 1 −4 | 2.3536 | 38.21 | 2 | 238.1 | 3.4 | 9.3 | 0.1 |
| −2 2 4 | 2.3530 | 38.22 | 2 | 210.1 | 2.6 | 28.1 | 0.5 |
| 3 −2 2 | 2.3514 | 38.25 | 2 | 251.9 | 3.8 | 12.6 | 0.1 |
| 0 3 −4 | 2.3460 | 38.34 | 2 | 248.5 | 3.6 | 60.4 | 2.1 |
| 3 0 −4 | 2.3422 | 38.40 | 2 | 222.0 | 2.9 | 49.7 | 1.4 |
| 4 0 2 | 2.3148 | 38.87 | 2 | 230.2 | 3.0 | 66.0 | 2.5 |
| 3 3 −3 | 2.3020 | 39.10 | 2 | 119.1 | 0.8 | 72.1 | 2.9 |
| 2 −2 4 | 2.2718 | 39.64 | 2 | 155.7 | 1.3 | 70.9 | 2.7 |
| 0 1 6 | 2.1636 | 41.71 | 2 | 32.1 | 0.1 | 107.9 | 5.8 |
| 1 5 1 | 2.1577 | 41.83 | 2 | 201.2 | 2.0 | 83.5 | 3.4 |
| 0 5 −1 | 2.0686 | 43.72 | 2 | 40.3 | 0.1 | 97.8 | 4.4 |
| 4 4 −1 | 2.0322 | 44.55 | 2 | 215.4 | 2.0 | 77.4 | 2.6 |
| 2 1 6 | 2.0122 | 45.02 | 2 | 230.9 | 2.2 | 79.8 | 2.8 |
| 2 0 −6 | 2.0100 | 45.07 | 2 | 267.0 | 2.9 | 90.8 | 3.6 |
| −1 2 6 | 1.9813 | 45.76 | 2 | 365.8 | 5.3 | 142.2 | 8.5 |
| 1 −5 0 | 1.9723 | 45.98 | 2 | 337.7 | 4.5 | 127.8 | 6.8 |
| 5 0 −1 | 1.9664 | 46.12 | 2 | 331.2 | 4.3 | 118.6 | 5.9 |
| 5 2 2 | 1.9368 | 46.87 | 2 | 189.0 | 1.3 | 106.6 | 4.6 |
| 5 3 0 | 1.9348 | 46.92 | 2 | 258.7 | 2.5 | 86.1 | 3.0 |
| 0 0 7 | 1.8762 | 48.48 | 2 | 179.4 | 1.1 | 106.9 | 4.4 |
| 0 5 −3 | 1.8672 | 48.73 | 2 | 183.9 | 1.2 | 95.0 | 3.4 |
| 5 1 −3 | 1.8501 | 49.21 | 2 | 122.8 | 0.5 | 83.7 | 2.6 |
| 0 3 −6 | 1.8206 | 50.06 | 2 | 504.4 | 8.2 | 267.0 | 25.8 |
| 4 2 5 | 1.8155 | 50.21 | 2 | 526.8 | 8.9 | 281.5 | 28.6 |
| 0 5 4 | 1.8144 | 50.24 | 2 | 537.1 | 9.3 | 336.0 | 40.7 |
| 4 0 −5 | 1.8128 | 50.29 | 2 | 529.2 | 9.0 | 329.0 | 38.9 |
| 4 −3 1 | 1.8098 | 50.38 | 2 | 519.9 | 8.6 | 321.2 | 37.0 |
| 4 5 −1 | 1.8086 | 50.42 | 2 | 499.1 | 7.9 | 275.2 | 27.1 |
| 4 −3 2 | 1.7533 | 52.12 | 2 | 132.6 | 0.5 | 130.0 | 5.7 |
| 1 2 −7 | 1.7418 | 52.49 | 2 | 306.1 | 2.7 | 90.8 | 2.8 |
| 3 3 6 | 1.7384 | 52.60 | 2 | 311.8 | 2.8 | 89.3 | 2.7 |
| 1 4 −6 | 1.6668 | 55.05 | 2 | 75.3 | 0.1 | 103.2 | 3.3 |
| 4 2 6 | 1.6520 | 55.59 | 2 | 100.5 | 0.3 | 167.5 | 8.6 |
| 0 4 −6 | 1.6471 | 55.77 | 2 | 73.0 | 0.1 | 103.0 | 3.2 |
| 5 5 −1 | 1.6342 | 56.24 | 2 | 97.1 | 0.2 | 129.6 | 5.0 |
| 1 3 −7 | 1.6335 | 56.27 | 2 | 85.4 | 0.2 | 96.5 | 2.8 |
| 4 6 0 | 1.6266 | 56.53 | 2 | 90.1 | 0.2 | 104.1 | 3.2 |
| 0 3 −7 | 1.6242 | 56.62 | 2 | 91.7 | 0.2 | 152.6 | 6.9 |
| 4 6 −1 | 1.6070 | 57.29 | 2 | 105.0 | 0.3 | 119.6 | 4.2 |
| 2 0 8 | 1.5543 | 59.42 | 2 | 92.0 | 0.2 | 122.8 | 4.2 |
| 2 1 −8 | 1.5529 | 59.48 | 2 | 42.1 | 0.0 | 146.5 | 5.9 |
| 2 4 7 | 1.5513 | 59.55 | 2 | 42.9 | 0.0 | 158.2 | 6.9 |
| −2 3 7 | 1.5502 | 59.59 | 2 | 61.3 | 0.1 | 210.7 | 12.2 |
| 2 −5 4 | 1.5479 | 59.69 | 2 | 44.0 | 0.0 | 139.2 | 5.3 |
| 2 6 −4 | 1.5469 | 59.73 | 2 | 67.0 | 0.1 | 121.0 | 4.0 |
| −2 6 1 | 1.5447 | 59.83 | 2 | 60.2 | 0.1 | 201.7 | 11.1 |
| 2 7 1 | 1.5445 | 59.83 | 2 | 21.2 | 0.0 | 155.3 | 6.6 |
| 6 0 3 | 1.5432 | 59.89 | 2 | 40.1 | 0.0 | 147.9 | 6.0 |
| 6 4 2 | 1.5417 | 59.95 | 2 | 64.9 | 0.1 | 132.8 | 4.8 |
| 6 3 −3 | 1.5414 | 59.97 | 2 | 22.7 | 0.0 | 153.2 | 6.4 |
| −6 1 2 | 1.5410 | 59.98 | 2 | 54.2 | 0.1 | 204.0 | 11.3 |
| 5 6 1 | 1.4994 | 61.83 | 2 | 153.2 | 0.5 | 112.1 | 3.3 |
| 4 −2 6 | 1.4835 | 62.56 | 2 | 389.0 | 3.0 | 213.1 | 11.6 |
| 4 4 −6 | 1.4814 | 62.66 | 2 | 369.2 | 2.7 | 210.9 | 11.3 |
| 4 6 4 | 1.4795 | 62.75 | 2 | 394.0 | 3.0 | 229.6 | 13.4 |
| −4 4 4 | 1.4788 | 62.79 | 2 | 418.0 | 3.4 | 315.4 | 25.2 |
| 6 0 4 | 1.4723 | 63.10 | 2 | 157.4 | 0.5 | 141.6 | 5.1 |
| 2 −5 5 | 1.4537 | 64.00 | 2 | 140.4 | 0.4 | 130.4 | 4.2 |
| 2 6 −5 | 1.4527 | 64.04 | 2 | 119.3 | 0.3 | 104.0 | 2.7 |
| −1 6 5 | 1.4370 | 64.83 | 2 | 272.4 | 1.3 | 155.9 | 5.9 |
| −5 1 6 | 1.4356 | 64.90 | 2 | 263.2 | 1.3 | 146.9 | 5.2 |
| 5 −4 0 | 1.4331 | 65.03 | 2 | 251.7 | 1.1 | 137.5 | 4.6 |
| 2 4 8 | 1.4141 | 66.01 | 2 | 201.9 | 0.7 | 144.0 | 4.9 |
| 2 0 9 | 1.3965 | 66.95 | 2 | 231.3 | 0.9 | 177.1 | 7.3 |
| 2 1 −9 | 1.3953 | 67.02 | 2 | 175.7 | 0.5 | 131.2 | 4.0 |
| 5 6 4 | 1.3844 | 67.62 | 2 | 89.0 | 0.1 | 118.0 | 3.2 |
| 4 5 −6 | 1.3833 | 67.68 | 2 | 126.2 | 0.3 | 126.7 | 3.7 |
| 2 7 −4 | 1.3757 | 68.10 | 2 | 129.2 | 0.3 | 125.1 | 3.5 |
| 4 −2 7 | 1.3715 | 68.34 | 2 | 134.8 | 0.3 | 189.6 | 8.1 |
| 4 4 −7 | 1.3695 | 68.45 | 2 | 76.8 | 0.1 | 117.3 | 3.1 |
| 7 4 2 | 1.3673 | 68.58 | 2 | 165.5 | 0.4 | 124.6 | 3.5 |
| 7 3 −3 | 1.3623 | 68.87 | 2 | 174.0 | 0.5 | 130.0 | 3.8 |
| 2 8 1 | 1.3555 | 69.26 | 2 | 144.8 | 0.3 | 116.8 | 3.0 |

### Ordering F1-3

DFT's static cell, in P1, has a = 10.158, b = 10.767 and c = 13.055 Å, with α = 87.5°, β = 89.7° and γ = 76.0°. The thermal strain comes from the learned potential's phonons in twelve strained cells. To first order it is the elastic compliance times Σ E·γ/V, where E is a mode's energy with its zero-point part, γ its Grüneisen tensor and V the volume. At 300 K that gives 0.71%, 0.99% and 0.48% along a, b and c. The cell then has a = 10.231, b = 10.874 and c = 13.119 Å, with α = 87.3°, β = 89.9° and γ = 76.4°, which is 2.4% larger in volume. The fractional coordinates are left as DFT's.

#### Thermal motion

An atom of mass m has U = Σ E·e·e*/(m·ω²), averaged over the mesh's wave vectors and summed over the branches, where E is a mode's energy with its zero-point part and e the atom's part of its eigenvector. These come from the learned potential's harmonic phonons, on a mesh of 8×8×6. A finite mesh misses a little of the longest waves' motion. At 300 K the distinct sites have the following, in Å², with B = 8π²U for the mean.

| Element and Wyckoff letter | x | y | z | Least U | Middle | Greatest | Mean U | B |
| --- | --- | --- | --- | --- | --- | --- | --- | --- |
| Al a | 0.2786 | 0.9676 | 0.3030 | 0.0159 | 0.0201 | 0.0226 | 0.0195 | 1.54 |
| Al a | 0.1436 | 0.3234 | 0.8239 | 0.0144 | 0.0193 | 0.0226 | 0.0188 | 1.48 |
| Al a | 0.5568 | 0.8309 | 0.7296 | 0.0150 | 0.0189 | 0.0228 | 0.0189 | 1.49 |
| Al a | 0.4687 | 0.1905 | 0.2737 | 0.0144 | 0.0161 | 0.0233 | 0.0179 | 1.41 |
| Al a | 0.8437 | 0.6513 | 0.1917 | 0.0146 | 0.0164 | 0.0235 | 0.0182 | 1.44 |
| Al a | 0.7369 | 0.0556 | 0.6771 | 0.0138 | 0.0151 | 0.0227 | 0.0172 | 1.36 |
| Al a | 0.1061 | 0.5065 | 0.5985 | 0.0137 | 0.0193 | 0.0211 | 0.0180 | 1.42 |
| Al a | 0.6939 | 0.2382 | 0.4541 | 0.0137 | 0.0141 | 0.0220 | 0.0166 | 1.31 |
| Al a | 0.9606 | 0.0959 | 0.8608 | 0.0143 | 0.0173 | 0.0244 | 0.0187 | 1.47 |
| Al a | 0.8801 | 0.4654 | 0.4141 | 0.0135 | 0.0157 | 0.0213 | 0.0169 | 1.33 |
| Cl a | 0.8949 | 0.4332 | 0.2380 | 0.0166 | 0.0179 | 0.0286 | 0.0211 | 1.66 |
| Cl a | 0.9380 | 0.1290 | 0.0368 | 0.0169 | 0.0238 | 0.0354 | 0.0254 | 2.00 |
| Cl a | 0.2397 | 0.1873 | 0.2696 | 0.0168 | 0.0202 | 0.0302 | 0.0224 | 1.77 |
| Cl a | 0.6980 | 0.1876 | 0.2830 | 0.0163 | 0.0174 | 0.0269 | 0.0202 | 1.60 |
| Cl a | 0.6434 | 0.3940 | 0.0023 | 0.0247 | 0.0305 | 0.0502 | 0.0351 | 2.77 |
| Cl a | 0.1236 | 0.3659 | 0.9970 | 0.0186 | 0.0250 | 0.0368 | 0.0268 | 2.11 |
| Cl a | 0.1632 | 0.2897 | 0.6489 | 0.0160 | 0.0185 | 0.0266 | 0.0204 | 1.61 |
| Cl a | 0.2435 | 0.0059 | 0.4773 | 0.0189 | 0.0281 | 0.0344 | 0.0271 | 2.14 |
| Cl a | 0.5099 | 0.0461 | 0.6778 | 0.0163 | 0.0173 | 0.0277 | 0.0204 | 1.61 |
| Cl a | 0.9660 | 0.0536 | 0.6864 | 0.0158 | 0.0178 | 0.0265 | 0.0200 | 1.58 |
| Cl a | 0.9207 | 0.2464 | 0.4478 | 0.0147 | 0.0165 | 0.0263 | 0.0192 | 1.51 |
| Cl a | 0.4648 | 0.2386 | 0.4452 | 0.0151 | 0.0177 | 0.0251 | 0.0193 | 1.52 |
| Cl a | 0.4984 | 0.1419 | 0.1014 | 0.0176 | 0.0222 | 0.0355 | 0.0251 | 1.98 |
| Cl a | 0.5385 | 0.8934 | 0.8993 | 0.0187 | 0.0213 | 0.0457 | 0.0286 | 2.26 |
| Cl a | 0.7937 | 0.8729 | 0.1549 | 0.0171 | 0.0228 | 0.0376 | 0.0258 | 2.04 |
| Cl a | 0.3025 | 0.9274 | 0.1290 | 0.0186 | 0.0212 | 0.0437 | 0.0278 | 2.20 |
| Cl a | 0.1875 | 0.1041 | 0.8602 | 0.0156 | 0.0209 | 0.0295 | 0.0220 | 1.74 |
| Cl a | 0.7300 | 0.1081 | 0.8486 | 0.0170 | 0.0176 | 0.0256 | 0.0201 | 1.59 |
| Cl a | 0.7594 | 0.0206 | 0.5031 | 0.0152 | 0.0167 | 0.0263 | 0.0194 | 1.53 |
| Cl a | 0.8271 | 0.6821 | 0.3671 | 0.0158 | 0.0182 | 0.0282 | 0.0207 | 1.64 |
| Cl a | 0.0511 | 0.7264 | 0.5619 | 0.0168 | 0.0244 | 0.0374 | 0.0262 | 2.07 |
| Cl a | 0.5705 | 0.7669 | 0.5606 | 0.0179 | 0.0235 | 0.0341 | 0.0252 | 1.99 |
| Cl a | 0.5060 | 0.9716 | 0.3153 | 0.0163 | 0.0170 | 0.0271 | 0.0201 | 1.59 |
| Cl a | 0.0467 | 0.9789 | 0.2913 | 0.0175 | 0.0244 | 0.0401 | 0.0273 | 2.16 |
| Cl a | 0.0215 | 0.8778 | 0.8948 | 0.0166 | 0.0212 | 0.0391 | 0.0256 | 2.02 |
| Cl a | 0.0853 | 0.5403 | 0.7746 | 0.0157 | 0.0221 | 0.0281 | 0.0220 | 1.73 |
| Cl a | 0.3175 | 0.6408 | 0.9863 | 0.0270 | 0.0322 | 0.0558 | 0.0383 | 3.03 |
| Cl a | 0.8551 | 0.6176 | 0.0147 | 0.0182 | 0.0261 | 0.0371 | 0.0271 | 2.14 |
| Cl a | 0.7824 | 0.8382 | 0.7205 | 0.0163 | 0.0178 | 0.0266 | 0.0202 | 1.60 |
| Cl a | 0.3279 | 0.8309 | 0.7360 | 0.0177 | 0.0295 | 0.0439 | 0.0304 | 2.40 |
| Cl a | 0.3299 | 0.7474 | 0.3362 | 0.0187 | 0.0283 | 0.0396 | 0.0289 | 2.28 |
| Cl a | 0.4038 | 0.4089 | 0.2329 | 0.0165 | 0.0233 | 0.0387 | 0.0261 | 2.06 |
| Cl a | 0.6506 | 0.4591 | 0.4194 | 0.0146 | 0.0166 | 0.0259 | 0.0190 | 1.50 |
| Cl a | 0.1117 | 0.4558 | 0.4267 | 0.0160 | 0.0190 | 0.0253 | 0.0201 | 1.59 |
| Cl a | 0.0730 | 0.6410 | 0.1895 | 0.0162 | 0.0197 | 0.0423 | 0.0261 | 2.06 |
| Cl a | 0.6135 | 0.6630 | 0.1904 | 0.0158 | 0.0225 | 0.0377 | 0.0253 | 2.00 |
| Cl a | 0.6220 | 0.6149 | 0.7820 | 0.0168 | 0.0266 | 0.0438 | 0.0291 | 2.30 |
| Cl a | 0.6736 | 0.2718 | 0.6281 | 0.0149 | 0.0161 | 0.0265 | 0.0192 | 1.51 |
| Cl a | 0.9167 | 0.3162 | 0.8247 | 0.0160 | 0.0167 | 0.0275 | 0.0201 | 1.59 |
| Cl a | 0.3752 | 0.3146 | 0.8306 | 0.0167 | 0.0265 | 0.0400 | 0.0277 | 2.19 |
| Cl a | 0.3353 | 0.5032 | 0.5959 | 0.0162 | 0.0260 | 0.0404 | 0.0275 | 2.17 |
| Cl a | 0.8755 | 0.5105 | 0.5865 | 0.0155 | 0.0164 | 0.0251 | 0.0190 | 1.50 |
| Bi a | 0.0473 | 0.8861 | 0.1044 | 0.0143 | 0.0153 | 0.0360 | 0.0219 | 1.73 |
| Bi a | 0.3832 | 0.3810 | 0.0273 | 0.0142 | 0.0175 | 0.0391 | 0.0236 | 1.86 |
| Bi a | 0.3085 | 0.7572 | 0.5435 | 0.0137 | 0.0200 | 0.0415 | 0.0251 | 1.98 |
| Bi a | 0.5878 | 0.6515 | 0.9842 | 0.0154 | 0.0184 | 0.0358 | 0.0232 | 1.83 |

| T (K) | Mean U of Al | Mean U of Cl | Mean U of Bi |
| --- | --- | --- | --- |
| 0 | 0.0031 | 0.0036 | 0.0017 |
| 100 | 0.0070 | 0.0090 | 0.0080 |
| 200 | 0.0124 | 0.0165 | 0.0157 |
| 300 | 0.0181 | 0.0242 | 0.0234 |
| 400 | 0.0238 | 0.0321 | 0.0312 |
| 600 | 0.0354 | 0.0479 | 0.0467 |
| 900 | 0.0529 | 0.0717 | 0.0701 |

#### The strongest X-ray line, worked through

For −1 1 1, d = 5.9197 Å, so 2θ = 14.95° and sin θ/λ = 0.0845 per Å. Each element's sum is over its atoms in the calculated cell of 56, and holds their phases and thermal factors.

| Element | f (electrons) | Sum, real part | Imaginary part |
| --- | --- | --- | --- |
| Al | 11.63 | 9.872 | −0.106 |
| Cl | 15.69 | 4.250 | −0.100 |
| Bi | 79.64 | 3.797 | 0.055 |

Adding f times each sum gives |F| = 483.9 electrons. The line's strength is |F|² times the number of equivalent reflections, 2, times the Lorentz and polarisation factor (1 + cos²2θ)/(sin²θ·cos θ) = 115.2. Neutrons have the same form without the factor 1 + cos²2θ.

#### Lines

From 2θ = 3.1° to 70°, 355 distinct reflections reach 1% of the strongest for X-rays or for neutrons. These are the 150 strongest. Reflections that overlap are listed apart.

| h k l | d (Å) | 2θ (°) | Equivalents | X-ray F (electrons) | X-ray strength (strongest = 100) | Neutron F (fm) | Neutron strength (strongest = 100) |
| --- | --- | --- | --- | --- | --- | --- | --- |
| 0 0 1 | 13.1035 | 6.74 | 2 | 94.8 | 19.2 | 8.5 | 1.3 |
| 0 1 0 | 10.5582 | 8.37 | 2 | 97.8 | 13.2 | 7.9 | 0.7 |
| 1 0 0 | 9.9450 | 8.88 | 2 | 91.2 | 10.2 | 5.8 | 0.3 |
| 1 1 0 | 8.2729 | 10.69 | 2 | 97.5 | 8.0 | 12.2 | 1.0 |
| 1 1 −1 | 6.9035 | 12.81 | 2 | 68.5 | 2.7 | 4.0 | 0.1 |
| 0 0 2 | 6.5518 | 13.50 | 2 | 194.3 | 19.8 | 7.1 | 0.2 |
| −1 1 1 | 5.9197 | 14.95 | 2 | 483.9 | 100.0 | 107.1 | 41.2 |
| 1 −1 1 | 5.7529 | 15.39 | 2 | 150.7 | 9.1 | 9.8 | 0.3 |
| 0 1 −2 | 5.4511 | 16.25 | 2 | 272.9 | 26.8 | 68.4 | 14.2 |
| 1 0 2 | 5.4474 | 16.26 | 2 | 186.7 | 12.6 | 1.3 | 0.0 |
| 0 2 0 | 5.2791 | 16.78 | 2 | 98.9 | 3.3 | 2.9 | 0.0 |
| 1 1 2 | 5.2120 | 17.00 | 2 | 269.5 | 23.9 | 64.7 | 11.7 |
| 1 2 0 | 5.1950 | 17.05 | 2 | 287.9 | 27.1 | 64.5 | 11.5 |
| −1 1 2 | 4.7052 | 18.84 | 2 | 112.5 | 3.4 | 1.5 | 0.0 |
| 2 1 1 | 4.6678 | 19.00 | 2 | 157.7 | 6.5 | 7.2 | 0.1 |
| 2 0 −1 | 4.6638 | 19.01 | 2 | 129.8 | 4.4 | 3.8 | 0.0 |
| 2 0 1 | 4.6344 | 19.14 | 2 | 234.5 | 14.2 | 50.9 | 5.7 |
| 2 1 −1 | 4.6275 | 19.16 | 2 | 280.7 | 20.2 | 52.5 | 6.1 |
| 1 2 2 | 4.1570 | 21.36 | 2 | 154.8 | 4.9 | 5.3 | 0.1 |
| −1 2 1 | 4.1091 | 21.61 | 2 | 142.3 | 4.1 | 5.7 | 0.1 |
| 0 1 3 | 4.1063 | 21.62 | 2 | 186.3 | 6.9 | 28.9 | 1.5 |
| 0 2 −2 | 4.0176 | 22.11 | 2 | 157.4 | 4.7 | 4.1 | 0.0 |
| 1 0 −3 | 4.0132 | 22.13 | 2 | 202.0 | 7.8 | 36.3 | 2.2 |
| 1 −2 1 | 4.0067 | 22.17 | 2 | 230.8 | 10.1 | 37.7 | 2.4 |
| −2 1 1 | 3.9780 | 22.33 | 2 | 142.5 | 3.8 | 5.2 | 0.0 |
| 2 −1 1 | 3.9174 | 22.68 | 2 | 200.8 | 7.3 | 5.9 | 0.1 |
| 2 2 −1 | 3.9114 | 22.72 | 2 | 175.5 | 5.6 | 12.1 | 0.2 |
| −1 1 3 | 3.6898 | 24.10 | 2 | 238.6 | 9.1 | 18.6 | 0.5 |
| 1 3 0 | 3.5936 | 24.76 | 2 | 219.0 | 7.2 | 13.3 | 0.2 |
| 0 2 3 | 3.4475 | 25.82 | 2 | 190.2 | 5.0 | 19.1 | 0.5 |
| 0 3 1 | 3.4405 | 25.88 | 2 | 194.9 | 5.2 | 27.6 | 0.9 |
| 3 0 0 | 3.3150 | 26.87 | 2 | 160.7 | 3.3 | 29.2 | 1.0 |
| 3 1 1 | 3.2946 | 27.04 | 2 | 163.3 | 3.3 | 25.5 | 0.7 |
| 0 0 4 | 3.2759 | 27.20 | 2 | 158.9 | 3.1 | 28.6 | 0.9 |
| 2 −2 0 | 3.2581 | 27.35 | 2 | 157.7 | 3.0 | 32.8 | 1.2 |
| 2 3 0 | 3.2555 | 27.37 | 2 | 172.0 | 3.6 | 21.8 | 0.5 |
| 1 0 4 | 3.1027 | 28.75 | 2 | 340.9 | 12.8 | 43.1 | 1.9 |
| 1 3 −2 | 3.0919 | 28.85 | 2 | 345.3 | 13.0 | 49.6 | 2.5 |
| 0 1 −4 | 3.0871 | 28.90 | 2 | 174.3 | 3.3 | 39.1 | 1.5 |
| 3 2 1 | 3.0870 | 28.90 | 2 | 356.8 | 13.8 | 58.8 | 3.5 |
| 1 1 4 | 3.0772 | 28.99 | 2 | 162.9 | 2.9 | 33.4 | 1.1 |
| 3 2 −1 | 3.0595 | 29.16 | 2 | 249.8 | 6.6 | 50.0 | 2.5 |
| 0 3 −2 | 3.0402 | 29.35 | 2 | 177.1 | 3.3 | 41.3 | 1.7 |
| 3 1 −2 | 3.0101 | 29.65 | 2 | 181.1 | 3.4 | 36.2 | 1.2 |
| 1 −3 1 | 2.9840 | 29.92 | 2 | 217.3 | 4.8 | 54.3 | 2.8 |
| 3 0 −2 | 2.9693 | 30.07 | 2 | 213.3 | 4.5 | 29.2 | 0.8 |
| 2 −1 3 | 2.9653 | 30.11 | 2 | 78.9 | 0.6 | 262.6 | 63.7 |
| 2 3 2 | 2.9608 | 30.16 | 2 | 97.9 | 0.9 | 268.0 | 66.2 |
| −2 2 2 | 2.9599 | 30.17 | 2 | 166.5 | 2.7 | 304.3 | 85.2 |
| 2 2 −3 | 2.9598 | 30.17 | 2 | 86.3 | 0.7 | 264.6 | 64.5 |
| 0 3 3 | 2.8071 | 31.85 | 2 | 200.3 | 3.5 | 40.6 | 1.4 |
| 0 2 −4 | 2.7255 | 32.83 | 2 | 184.4 | 2.8 | 39.3 | 1.2 |
| 3 1 3 | 2.6899 | 33.28 | 2 | 197.0 | 3.1 | 32.6 | 0.8 |
| 2 3 3 | 2.6593 | 33.68 | 2 | 184.9 | 2.7 | 74.8 | 4.2 |
| 0 4 1 | 2.6119 | 34.30 | 2 | 252.4 | 4.8 | 44.4 | 1.4 |
| 3 2 3 | 2.5852 | 34.67 | 2 | 258.7 | 4.9 | 65.7 | 3.1 |
| 0 1 5 | 2.5725 | 34.85 | 2 | 726.2 | 38.3 | 375.0 | 99.0 |
| 3 3 2 | 2.5691 | 34.90 | 2 | 130.5 | 1.2 | 73.8 | 3.8 |
| 0 4 −1 | 2.5639 | 34.97 | 2 | 726.3 | 38.0 | 378.1 | 100.0 |
| 2 3 −3 | 2.5638 | 34.97 | 2 | 178.0 | 2.3 | 94.8 | 6.3 |
| 4 1 0 | 2.5577 | 35.06 | 2 | 729.3 | 38.1 | 377.1 | 99.0 |
| 3 −2 0 | 2.5507 | 35.15 | 2 | 274.0 | 5.3 | 59.2 | 2.4 |
| 2 −1 4 | 2.5361 | 35.36 | 2 | 218.1 | 3.3 | 113.3 | 8.8 |
| 4 1 1 | 2.5112 | 35.73 | 2 | 30.8 | 0.1 | 71.8 | 3.5 |
| 4 0 0 | 2.4863 | 36.10 | 2 | 224.9 | 3.4 | 62.2 | 2.6 |
| 1 1 −5 | 2.4773 | 36.23 | 2 | 222.0 | 3.3 | 38.1 | 0.9 |
| 2 4 2 | 2.4504 | 36.64 | 2 | 173.3 | 2.0 | 70.8 | 3.2 |
| 4 1 −2 | 2.3811 | 37.75 | 2 | 226.6 | 3.1 | 41.5 | 1.0 |
| 1 4 3 | 2.3551 | 38.18 | 2 | 216.6 | 2.8 | 7.4 | 0.0 |
| 2 3 4 | 2.3545 | 38.19 | 2 | 260.6 | 4.0 | 62.2 | 2.3 |
| 3 −2 2 | 2.3528 | 38.22 | 2 | 254.9 | 3.8 | 11.4 | 0.1 |
| −2 2 4 | 2.3526 | 38.22 | 2 | 231.3 | 3.2 | 34.2 | 0.7 |
| 3 1 −4 | 2.3520 | 38.23 | 2 | 240.6 | 3.4 | 3.3 | 0.0 |
| 0 3 −4 | 2.3425 | 38.40 | 2 | 257.1 | 3.9 | 65.4 | 2.5 |
| 4 0 2 | 2.3172 | 38.83 | 2 | 249.5 | 3.6 | 62.9 | 2.3 |
| 0 4 3 | 2.3086 | 38.98 | 2 | 214.8 | 2.6 | 46.0 | 1.2 |
| 3 3 −3 | 2.3012 | 39.11 | 2 | 155.4 | 1.4 | 75.8 | 3.3 |
| 3 4 −1 | 2.2999 | 39.14 | 2 | 241.0 | 3.3 | 62.2 | 2.2 |
| 3 2 −4 | 2.2528 | 39.99 | 2 | 111.8 | 0.7 | 75.4 | 3.1 |
| 2 −1 5 | 2.1880 | 41.23 | 2 | 255.8 | 3.3 | 85.2 | 3.8 |
| 2 2 −5 | 2.1847 | 41.29 | 2 | 233.2 | 2.7 | 56.1 | 1.6 |
| 0 1 6 | 2.1593 | 41.80 | 2 | 46.3 | 0.1 | 110.0 | 6.1 |
| 1 5 1 | 2.1590 | 41.81 | 2 | 195.6 | 1.9 | 83.4 | 3.5 |
| 1 5 −1 | 2.1264 | 42.48 | 2 | 29.9 | 0.0 | 72.7 | 2.6 |
| 0 5 −1 | 2.0692 | 43.71 | 2 | 30.9 | 0.0 | 101.9 | 4.9 |
| 5 1 0 | 2.0438 | 44.28 | 2 | 6.2 | 0.0 | 88.1 | 3.5 |
| 2 1 6 | 2.0091 | 45.09 | 2 | 210.0 | 1.8 | 78.2 | 2.7 |
| 2 0 −6 | 2.0066 | 45.15 | 2 | 246.2 | 2.5 | 91.4 | 3.7 |
| −1 2 6 | 1.9787 | 45.82 | 2 | 349.8 | 4.8 | 138.0 | 8.2 |
| 1 −5 0 | 1.9736 | 45.95 | 2 | 341.0 | 4.6 | 131.8 | 7.5 |
| 5 0 −1 | 1.9693 | 46.05 | 2 | 339.8 | 4.5 | 122.7 | 6.4 |
| 5 2 2 | 1.9392 | 46.81 | 2 | 195.7 | 1.4 | 110.3 | 5.1 |
| 5 3 0 | 1.9373 | 46.86 | 2 | 263.3 | 2.6 | 89.9 | 3.4 |
| 0 0 7 | 1.8719 | 48.60 | 2 | 201.4 | 1.4 | 101.7 | 4.0 |
| 0 5 −3 | 1.8664 | 48.75 | 2 | 201.3 | 1.4 | 96.1 | 3.6 |
| 5 −1 1 | 1.8527 | 49.14 | 2 | 231.3 | 1.8 | 86.4 | 2.9 |
| 5 1 −3 | 1.8515 | 49.17 | 2 | 150.1 | 0.8 | 87.3 | 2.9 |
| 4 1 −5 | 1.8288 | 49.82 | 2 | 105.7 | 0.4 | 90.8 | 3.1 |
| 0 3 −6 | 1.8170 | 50.17 | 2 | 517.6 | 8.6 | 272.4 | 27.5 |
| 4 2 5 | 1.8152 | 50.22 | 2 | 511.4 | 8.4 | 274.7 | 27.9 |
| 0 5 4 | 1.8149 | 50.23 | 2 | 517.1 | 8.6 | 330.1 | 40.2 |
| 4 0 −5 | 1.8123 | 50.31 | 2 | 525.3 | 8.8 | 325.7 | 39.1 |
| 4 −3 1 | 1.8118 | 50.32 | 2 | 531.3 | 9.0 | 327.1 | 39.4 |
| 4 5 −1 | 1.8097 | 50.38 | 2 | 503.4 | 8.1 | 278.3 | 28.4 |
| 4 −3 2 | 1.7547 | 52.08 | 2 | 113.9 | 0.4 | 114.2 | 4.5 |
| 1 2 −7 | 1.7378 | 52.62 | 2 | 309.0 | 2.8 | 89.6 | 2.7 |
| 3 6 0 | 1.7317 | 52.82 | 2 | 286.5 | 2.3 | 89.4 | 2.7 |
| 1 4 −6 | 1.6639 | 55.15 | 2 | 96.9 | 0.2 | 91.1 | 2.6 |
| 4 2 6 | 1.6513 | 55.61 | 2 | 105.3 | 0.3 | 166.4 | 8.7 |
| 0 4 −6 | 1.6443 | 55.87 | 2 | 71.1 | 0.1 | 128.8 | 5.1 |
| 5 5 −1 | 1.6355 | 56.20 | 2 | 83.9 | 0.2 | 123.4 | 4.7 |
| 1 3 −7 | 1.6300 | 56.40 | 2 | 79.7 | 0.2 | 109.4 | 3.7 |
| 4 6 0 | 1.6277 | 56.49 | 2 | 87.4 | 0.2 | 100.5 | 3.1 |
| 0 3 −7 | 1.6208 | 56.75 | 2 | 66.5 | 0.1 | 128.9 | 5.0 |
| 4 6 −1 | 1.6078 | 57.25 | 2 | 104.0 | 0.3 | 129.6 | 5.0 |
| 2 0 8 | 1.5513 | 59.54 | 2 | 90.7 | 0.2 | 119.2 | 4.0 |
| 2 4 7 | 1.5500 | 59.60 | 2 | 25.8 | 0.0 | 153.2 | 6.6 |
| 2 1 −8 | 1.5496 | 59.61 | 2 | 43.2 | 0.0 | 144.2 | 5.8 |
| −2 3 7 | 1.5490 | 59.64 | 2 | 57.6 | 0.1 | 204.8 | 11.8 |
| 2 −5 4 | 1.5474 | 59.71 | 2 | 44.9 | 0.0 | 146.8 | 6.0 |
| −2 6 1 | 1.5460 | 59.77 | 2 | 60.9 | 0.1 | 208.1 | 12.1 |
| 2 6 −4 | 1.5460 | 59.77 | 2 | 69.9 | 0.1 | 128.5 | 4.6 |
| 2 7 1 | 1.5455 | 59.79 | 2 | 12.2 | 0.0 | 159.3 | 7.1 |
| 6 0 3 | 1.5448 | 59.82 | 2 | 47.0 | 0.0 | 146.4 | 6.0 |
| 6 4 2 | 1.5435 | 59.87 | 2 | 64.1 | 0.1 | 129.8 | 4.7 |
| −6 1 2 | 1.5431 | 59.89 | 2 | 47.0 | 0.0 | 202.7 | 11.5 |
| 6 3 −3 | 1.5425 | 59.92 | 2 | 31.7 | 0.0 | 151.6 | 6.4 |
| 5 6 1 | 1.5008 | 61.76 | 2 | 158.6 | 0.5 | 118.6 | 3.7 |
| 4 −2 6 | 1.4826 | 62.60 | 2 | 398.4 | 3.1 | 215.2 | 12.1 |
| 4 6 4 | 1.4804 | 62.71 | 2 | 369.0 | 2.6 | 220.8 | 12.7 |
| −4 4 4 | 1.4799 | 62.73 | 2 | 410.2 | 3.3 | 312.8 | 25.5 |
| 4 4 −6 | 1.4799 | 62.73 | 2 | 383.5 | 2.9 | 216.4 | 12.2 |
| 5 0 −6 | 1.4775 | 62.84 | 2 | 136.4 | 0.4 | 110.9 | 3.2 |
| 6 0 4 | 1.4733 | 63.04 | 2 | 148.7 | 0.4 | 131.7 | 4.5 |
| 2 −5 5 | 1.4528 | 64.04 | 2 | 120.2 | 0.3 | 107.2 | 2.9 |
| −1 6 5 | 1.4375 | 64.81 | 2 | 254.8 | 1.2 | 152.6 | 5.8 |
| −5 1 6 | 1.4356 | 64.90 | 2 | 259.9 | 1.2 | 145.2 | 5.2 |
| 5 −4 0 | 1.4349 | 64.94 | 2 | 260.3 | 1.2 | 142.6 | 5.0 |
| 2 4 8 | 1.4127 | 66.09 | 2 | 179.8 | 0.6 | 145.9 | 5.1 |
| 4 6 5 | 1.4070 | 66.39 | 2 | 81.1 | 0.1 | 113.3 | 3.1 |
| 2 0 9 | 1.3937 | 67.10 | 2 | 220.2 | 0.8 | 173.2 | 7.1 |
| 2 1 −9 | 1.3923 | 67.18 | 2 | 160.9 | 0.4 | 114.7 | 3.1 |
| 5 6 4 | 1.3853 | 67.56 | 2 | 110.7 | 0.2 | 121.4 | 3.5 |
| 4 5 −6 | 1.3820 | 67.75 | 2 | 123.8 | 0.3 | 153.2 | 5.5 |
| 2 −6 4 | 1.3762 | 68.08 | 2 | 184.2 | 0.6 | 122.5 | 3.5 |
| 2 7 −4 | 1.3751 | 68.14 | 2 | 188.4 | 0.6 | 153.8 | 5.5 |
| 4 −2 7 | 1.3703 | 68.41 | 2 | 123.2 | 0.2 | 180.7 | 7.5 |
| 7 4 2 | 1.3690 | 68.48 | 2 | 160.6 | 0.4 | 129.8 | 3.9 |
| 7 3 −3 | 1.3635 | 68.80 | 2 | 185.4 | 0.5 | 129.5 | 3.8 |
| 2 8 1 | 1.3563 | 69.21 | 2 | 160.2 | 0.4 | 125.2 | 3.6 |

### Ordering F1-28

DFT's static cell, in P1, has a = 10.196, b = 10.866 and c = 12.943 Å, with α = 86.5°, β = 89.3° and γ = 75.5°. The thermal strain comes from the learned potential's phonons in twelve strained cells. To first order it is the elastic compliance times Σ E·γ/V, where E is a mode's energy with its zero-point part, γ its Grüneisen tensor and V the volume. At 300 K that gives 0.67%, 0.82% and 0.58% along a, b and c. The cell then has a = 10.264, b = 10.954 and c = 13.017 Å, with α = 86.4°, β = 89.5° and γ = 76.0°, which is 2.3% larger in volume. The fractional coordinates are left as DFT's.

#### Thermal motion

An atom of mass m has U = Σ E·e·e*/(m·ω²), averaged over the mesh's wave vectors and summed over the branches, where E is a mode's energy with its zero-point part and e the atom's part of its eigenvector. These come from the learned potential's harmonic phonons, on a mesh of 8×8×6. A finite mesh misses a little of the longest waves' motion. At 300 K the distinct sites have the following, in Å², with B = 8π²U for the mean.

| Element and Wyckoff letter | x | y | z | Least U | Middle | Greatest | Mean U | B |
| --- | --- | --- | --- | --- | --- | --- | --- | --- |
| Al a | 0.2411 | 0.9435 | 0.2955 | 0.0151 | 0.0178 | 0.0207 | 0.0179 | 1.41 |
| Bi a | 0.1831 | 0.3140 | 0.8462 | 0.0168 | 0.0184 | 0.0341 | 0.0231 | 1.82 |
| Bi a | 0.5543 | 0.8140 | 0.7327 | 0.0144 | 0.0174 | 0.0423 | 0.0247 | 1.95 |
| Bi a | 0.4351 | 0.1981 | 0.2749 | 0.0156 | 0.0185 | 0.0325 | 0.0222 | 1.75 |
| Al a | 0.7540 | 0.0614 | 0.6971 | 0.0149 | 0.0173 | 0.0228 | 0.0183 | 1.45 |
| Bi a | 0.1262 | 0.5231 | 0.5850 | 0.0178 | 0.0211 | 0.0474 | 0.0287 | 2.27 |
| Al a | 0.7002 | 0.2441 | 0.4646 | 0.0151 | 0.0173 | 0.0224 | 0.0183 | 1.44 |
| Al a | 0.6062 | 0.6181 | 0.9849 | 0.0155 | 0.0176 | 0.0227 | 0.0186 | 1.47 |
| Al a | 0.9719 | 0.0782 | 0.8942 | 0.0152 | 0.0167 | 0.0223 | 0.0181 | 1.43 |
| Al a | 0.8733 | 0.4720 | 0.3942 | 0.0157 | 0.0179 | 0.0256 | 0.0197 | 1.56 |
| Cl a | 0.8848 | 0.4433 | 0.2180 | 0.0161 | 0.0187 | 0.0270 | 0.0206 | 1.63 |
| Cl a | 0.9440 | 0.1054 | 0.0706 | 0.0160 | 0.0180 | 0.0262 | 0.0201 | 1.58 |
| Cl a | 0.1798 | 0.1575 | 0.2487 | 0.0169 | 0.0219 | 0.0359 | 0.0249 | 1.96 |
| Cl a | 0.7013 | 0.1806 | 0.2944 | 0.0177 | 0.0242 | 0.0343 | 0.0254 | 2.00 |
| Cl a | 0.6496 | 0.4011 | 0.0310 | 0.0169 | 0.0174 | 0.0268 | 0.0204 | 1.61 |
| Cl a | 0.1950 | 0.3980 | 0.0369 | 0.0189 | 0.0259 | 0.0371 | 0.0273 | 2.15 |
| Cl a | 0.1931 | 0.2686 | 0.6426 | 0.0259 | 0.0334 | 0.0475 | 0.0356 | 2.81 |
| Cl a | 0.2331 | 0.9909 | 0.4696 | 0.0160 | 0.0228 | 0.0302 | 0.0230 | 1.82 |
| Cl a | 0.5238 | 0.0681 | 0.7037 | 0.0176 | 0.0234 | 0.0333 | 0.0247 | 1.95 |
| Cl a | 0.9821 | 0.0502 | 0.7160 | 0.0162 | 0.0186 | 0.0298 | 0.0215 | 1.70 |
| Cl a | 0.9238 | 0.2554 | 0.4430 | 0.0166 | 0.0183 | 0.0310 | 0.0220 | 1.74 |
| Cl a | 0.4722 | 0.2545 | 0.4768 | 0.0177 | 0.0213 | 0.0357 | 0.0249 | 1.97 |
| Cl a | 0.4867 | 0.1777 | 0.0734 | 0.0178 | 0.0240 | 0.0351 | 0.0256 | 2.02 |
| Cl a | 0.5413 | 0.8353 | 0.9403 | 0.0163 | 0.0307 | 0.0362 | 0.0278 | 2.19 |
| Cl a | 0.7829 | 0.8818 | 0.1327 | 0.0157 | 0.0166 | 0.0274 | 0.0199 | 1.57 |
| Cl a | 0.2402 | 0.8816 | 0.1277 | 0.0166 | 0.0174 | 0.0249 | 0.0196 | 1.55 |
| Cl a | 0.2027 | 0.0626 | 0.8975 | 0.0171 | 0.0219 | 0.0346 | 0.0246 | 1.94 |
| Cl a | 0.7425 | 0.0942 | 0.8732 | 0.0160 | 0.0172 | 0.0304 | 0.0212 | 1.67 |
| Cl a | 0.7699 | 0.0302 | 0.5208 | 0.0172 | 0.0194 | 0.0299 | 0.0222 | 1.75 |
| Cl a | 0.8109 | 0.6888 | 0.3441 | 0.0172 | 0.0185 | 0.0303 | 0.0220 | 1.74 |
| Cl a | 0.0776 | 0.7739 | 0.5398 | 0.0190 | 0.0264 | 0.0383 | 0.0279 | 2.20 |
| Cl a | 0.5326 | 0.7860 | 0.5259 | 0.0186 | 0.0269 | 0.0477 | 0.0311 | 2.45 |
| Cl a | 0.4706 | 0.9431 | 0.2826 | 0.0174 | 0.0229 | 0.0344 | 0.0249 | 1.97 |
| Cl a | 0.0127 | 0.9374 | 0.2946 | 0.0163 | 0.0168 | 0.0257 | 0.0196 | 1.55 |
| Cl a | 0.0208 | 0.8609 | 0.9438 | 0.0161 | 0.0176 | 0.0275 | 0.0204 | 1.61 |
| Cl a | 0.0856 | 0.5636 | 0.7884 | 0.0268 | 0.0350 | 0.0543 | 0.0387 | 3.05 |
| Cl a | 0.3787 | 0.6134 | 0.9837 | 0.0171 | 0.0207 | 0.0297 | 0.0225 | 1.78 |
| Cl a | 0.8351 | 0.6146 | 0.9959 | 0.0161 | 0.0184 | 0.0272 | 0.0206 | 1.62 |
| Cl a | 0.8098 | 0.8391 | 0.7269 | 0.0173 | 0.0260 | 0.0355 | 0.0263 | 2.07 |
| Cl a | 0.2860 | 0.8348 | 0.7024 | 0.0187 | 0.0249 | 0.0603 | 0.0346 | 2.74 |
| Cl a | 0.3125 | 0.7308 | 0.3586 | 0.0161 | 0.0188 | 0.0273 | 0.0207 | 1.64 |
| Cl a | 0.4017 | 0.4437 | 0.2037 | 0.0177 | 0.0236 | 0.0352 | 0.0255 | 2.01 |
| Cl a | 0.6499 | 0.4597 | 0.4099 | 0.0169 | 0.0184 | 0.0298 | 0.0217 | 1.71 |
| Cl a | 0.1054 | 0.4607 | 0.3868 | 0.0188 | 0.0258 | 0.0405 | 0.0284 | 2.24 |
| Cl a | 0.0540 | 0.6719 | 0.1608 | 0.0152 | 0.0173 | 0.0260 | 0.0195 | 1.54 |
| Cl a | 0.5992 | 0.6671 | 0.1579 | 0.0165 | 0.0183 | 0.0249 | 0.0199 | 1.57 |
| Cl a | 0.6374 | 0.5695 | 0.8126 | 0.0182 | 0.0257 | 0.0370 | 0.0270 | 2.13 |
| Cl a | 0.7020 | 0.2779 | 0.6428 | 0.0162 | 0.0191 | 0.0277 | 0.0210 | 1.66 |
| Cl a | 0.9252 | 0.2993 | 0.8651 | 0.0171 | 0.0239 | 0.0359 | 0.0257 | 2.03 |
| Cl a | 0.4393 | 0.3481 | 0.8574 | 0.0181 | 0.0225 | 0.0364 | 0.0257 | 2.03 |
| Cl a | 0.3793 | 0.5642 | 0.5825 | 0.0190 | 0.0297 | 0.0519 | 0.0335 | 2.65 |
| Cl a | 0.8617 | 0.5304 | 0.5660 | 0.0184 | 0.0320 | 0.0400 | 0.0301 | 2.38 |
| Al a | 0.8280 | 0.6619 | 0.1682 | 0.0145 | 0.0165 | 0.0210 | 0.0173 | 1.37 |
| Al a | 0.0093 | 0.8899 | 0.1221 | 0.0145 | 0.0153 | 0.0204 | 0.0167 | 1.32 |
| Al a | 0.4237 | 0.3972 | 0.0299 | 0.0165 | 0.0192 | 0.0217 | 0.0191 | 1.51 |
| Al a | 0.3064 | 0.7789 | 0.5316 | 0.0168 | 0.0209 | 0.0234 | 0.0204 | 1.61 |

| T (K) | Mean U of Al | Mean U of Bi | Mean U of Cl |
| --- | --- | --- | --- |
| 0 | 0.0031 | 0.0017 | 0.0036 |
| 100 | 0.0071 | 0.0084 | 0.0091 |
| 200 | 0.0127 | 0.0165 | 0.0168 |
| 300 | 0.0184 | 0.0247 | 0.0247 |
| 400 | 0.0243 | 0.0329 | 0.0327 |
| 600 | 0.0362 | 0.0493 | 0.0489 |
| 900 | 0.0540 | 0.0739 | 0.0732 |

#### The strongest X-ray line, worked through

For −1 1 1, d = 5.9277 Å, so 2θ = 14.93° and sin θ/λ = 0.0844 per Å. Each element's sum is over its atoms in the calculated cell of 56, and holds their phases and thermal factors.

| Element | f (electrons) | Sum, real part | Imaginary part |
| --- | --- | --- | --- |
| Al | 11.63 | 9.875 | 0.083 |
| Bi | 79.64 | 3.868 | −0.066 |
| Cl | 15.69 | 4.237 | 0.049 |

Adding f times each sum gives |F| = 489.5 electrons. The line's strength is |F|² times the number of equivalent reflections, 2, times the Lorentz and polarisation factor (1 + cos²2θ)/(sin²θ·cos θ) = 115.5. Neutrons have the same form without the factor 1 + cos²2θ.

#### Lines

From 2θ = 3.1° to 70°, 366 distinct reflections reach 1% of the strongest for X-rays or for neutrons. These are the 150 strongest. Reflections that overlap are listed apart.

| h k l | d (Å) | 2θ (°) | Equivalents | X-ray F (electrons) | X-ray strength (strongest = 100) | Neutron F (fm) | Neutron strength (strongest = 100) |
| --- | --- | --- | --- | --- | --- | --- | --- |
| 0 0 1 | 12.9911 | 6.80 | 2 | 72.1 | 10.6 | 7.6 | 0.9 |
| 0 1 0 | 10.6069 | 8.33 | 2 | 60.4 | 5.0 | 1.8 | 0.0 |
| 1 0 0 | 9.9578 | 8.87 | 2 | 97.8 | 11.4 | 6.9 | 0.5 |
| 0 1 1 | 8.4810 | 10.42 | 2 | 69.4 | 4.2 | 9.3 | 0.6 |
| 1 1 0 | 8.3379 | 10.60 | 2 | 158.9 | 21.1 | 12.4 | 1.0 |
| 0 1 −1 | 7.9747 | 11.09 | 2 | 87.3 | 5.8 | 9.2 | 0.5 |
| 1 1 1 | 7.1582 | 12.36 | 2 | 121.0 | 9.0 | 7.4 | 0.3 |
| 0 0 2 | 6.4956 | 13.62 | 2 | 100.4 | 5.1 | 3.5 | 0.1 |
| −1 1 1 | 5.9277 | 14.93 | 2 | 489.5 | 100.0 | 107.6 | 40.1 |
| 1 −1 1 | 5.7246 | 15.47 | 2 | 90.8 | 3.2 | 8.6 | 0.2 |
| 1 0 −2 | 5.4593 | 16.22 | 2 | 88.9 | 2.8 | 4.1 | 0.0 |
| 1 0 2 | 5.4217 | 16.34 | 2 | 134.6 | 6.3 | 7.0 | 0.1 |
| 0 1 −2 | 5.3908 | 16.43 | 2 | 293.8 | 29.6 | 65.7 | 12.4 |
| 0 2 0 | 5.3035 | 16.70 | 2 | 85.7 | 2.4 | 6.1 | 0.1 |
| 1 2 0 | 5.2371 | 16.92 | 2 | 245.8 | 19.5 | 65.1 | 11.5 |
| 1 1 2 | 5.2344 | 16.92 | 2 | 245.0 | 19.4 | 66.4 | 11.9 |
| 0 2 1 | 5.0216 | 17.65 | 2 | 150.0 | 6.7 | 7.0 | 0.1 |
| 2 1 0 | 4.9969 | 17.74 | 2 | 151.6 | 6.7 | 4.7 | 0.1 |
| 2 0 0 | 4.9789 | 17.80 | 2 | 113.7 | 3.8 | 7.3 | 0.1 |
| 1 2 1 | 4.9580 | 17.88 | 2 | 111.7 | 3.6 | 6.8 | 0.1 |
| 1 2 −1 | 4.7624 | 18.62 | 2 | 118.9 | 3.8 | 4.1 | 0.0 |
| 2 1 1 | 4.6985 | 18.87 | 2 | 177.7 | 8.2 | 6.1 | 0.1 |
| 2 0 −1 | 4.6610 | 19.03 | 2 | 186.3 | 8.8 | 5.0 | 0.1 |
| 2 0 1 | 4.6375 | 19.12 | 2 | 224.8 | 12.7 | 48.7 | 5.1 |
| 2 1 −1 | 4.6298 | 19.15 | 2 | 202.7 | 10.3 | 50.5 | 5.4 |
| 1 −2 0 | 4.2712 | 20.78 | 2 | 107.3 | 2.4 | 5.8 | 0.1 |
| 0 2 2 | 4.2405 | 20.93 | 2 | 138.5 | 4.0 | 6.6 | 0.1 |
| 1 2 2 | 4.1977 | 21.15 | 2 | 154.2 | 4.9 | 14.4 | 0.4 |
| 0 1 3 | 4.1002 | 21.66 | 2 | 163.7 | 5.2 | 16.5 | 0.5 |
| 1 −2 1 | 3.9943 | 22.24 | 2 | 225.3 | 9.3 | 41.1 | 2.7 |
| 0 2 −2 | 3.9874 | 22.28 | 2 | 167.3 | 5.1 | 1.5 | 0.0 |
| 1 0 −3 | 3.9821 | 22.31 | 2 | 249.3 | 11.4 | 39.9 | 2.5 |
| −2 1 1 | 3.9782 | 22.33 | 2 | 125.3 | 2.9 | 5.1 | 0.0 |
| 0 1 −3 | 3.9239 | 22.64 | 2 | 128.8 | 2.9 | 3.6 | 0.0 |
| 2 2 −1 | 3.9208 | 22.66 | 2 | 118.5 | 2.5 | 15.5 | 0.4 |
| 2 −1 1 | 3.9081 | 22.74 | 2 | 142.1 | 3.5 | 6.3 | 0.1 |
| 1 1 −3 | 3.7771 | 23.53 | 2 | 156.1 | 4.0 | 3.4 | 0.0 |
| 1 3 0 | 3.6199 | 24.57 | 2 | 160.8 | 3.9 | 16.6 | 0.4 |
| 0 3 0 | 3.5356 | 25.17 | 2 | 160.1 | 3.6 | 32.2 | 1.3 |
| 1 −2 2 | 3.4838 | 25.55 | 2 | 152.8 | 3.2 | 14.6 | 0.3 |
| 0 3 1 | 3.4671 | 25.67 | 2 | 161.5 | 3.5 | 14.4 | 0.2 |
| 0 2 3 | 3.4624 | 25.71 | 2 | 137.2 | 2.6 | 17.2 | 0.4 |
| 3 1 0 | 3.4122 | 26.09 | 2 | 144.0 | 2.7 | 46.2 | 2.5 |
| 3 0 0 | 3.3193 | 26.84 | 2 | 201.5 | 5.0 | 41.7 | 1.9 |
| 2 3 0 | 3.2826 | 27.14 | 2 | 148.4 | 2.7 | 39.1 | 1.7 |
| 3 0 −1 | 3.2218 | 27.67 | 2 | 199.8 | 4.6 | 31.0 | 1.0 |
| 0 1 4 | 3.1615 | 28.20 | 2 | 165.5 | 3.1 | 49.2 | 2.4 |
| 3 2 1 | 3.1123 | 28.66 | 2 | 358.9 | 13.9 | 56.3 | 3.1 |
| 1 3 −2 | 3.0825 | 28.94 | 2 | 348.3 | 12.8 | 52.1 | 2.6 |
| 1 0 4 | 3.0808 | 28.96 | 2 | 340.2 | 12.2 | 46.5 | 2.1 |
| 0 1 −4 | 3.0523 | 29.24 | 2 | 214.8 | 4.8 | 39.6 | 1.5 |
| 0 3 −2 | 3.0267 | 29.49 | 2 | 158.7 | 2.6 | 33.6 | 1.0 |
| 3 1 −2 | 3.0055 | 29.70 | 2 | 156.6 | 2.4 | 20.9 | 0.4 |
| 2 3 2 | 2.9947 | 29.81 | 2 | 66.8 | 0.4 | 254.1 | 58.5 |
| 1 1 −4 | 2.9832 | 29.93 | 2 | 175.7 | 3.0 | 44.9 | 1.8 |
| 1 −3 1 | 2.9798 | 29.96 | 2 | 211.1 | 4.4 | 36.8 | 1.2 |
| −2 2 2 | 2.9638 | 30.13 | 2 | 149.3 | 2.2 | 303.0 | 81.6 |
| 1 −2 3 | 2.9623 | 30.14 | 2 | 166.7 | 2.7 | 20.8 | 0.4 |
| 2 −1 3 | 2.9467 | 30.31 | 2 | 98.7 | 0.9 | 272.7 | 65.3 |
| 2 2 −3 | 2.9408 | 30.37 | 2 | 103.5 | 1.0 | 275.7 | 66.5 |
| −1 3 2 | 2.8648 | 31.20 | 2 | 184.0 | 3.0 | 41.8 | 1.5 |
| 0 3 3 | 2.8270 | 31.62 | 2 | 222.1 | 4.3 | 43.4 | 1.5 |
| 2 1 4 | 2.7509 | 32.52 | 2 | 220.3 | 4.0 | 52.5 | 2.1 |
| 2 0 −4 | 2.7297 | 32.78 | 2 | 187.1 | 2.8 | 46.9 | 1.7 |
| −3 1 2 | 2.7257 | 32.83 | 2 | 191.5 | 3.0 | 25.6 | 0.5 |
| 3 0 3 | 2.6248 | 34.13 | 2 | 241.4 | 4.3 | 67.5 | 3.2 |
| 3 3 2 | 2.5959 | 34.52 | 2 | 187.9 | 2.5 | 89.0 | 5.5 |
| −1 3 3 | 2.5939 | 34.55 | 2 | 192.1 | 2.7 | 34.0 | 0.8 |
| −2 1 4 | 2.5938 | 34.55 | 2 | 185.6 | 2.5 | 10.0 | 0.1 |
| 0 4 −1 | 2.5668 | 34.93 | 2 | 745.5 | 39.1 | 385.0 | 100.0 |
| 4 1 0 | 2.5659 | 34.94 | 2 | 732.3 | 37.7 | 375.3 | 95.0 |
| 0 1 5 | 2.5610 | 35.01 | 2 | 738.5 | 38.2 | 381.9 | 98.0 |
| 3 2 −3 | 2.5276 | 35.49 | 2 | 166.0 | 1.9 | 64.0 | 2.7 |
| 2 −3 1 | 2.5257 | 35.51 | 2 | 200.8 | 2.7 | 38.4 | 1.0 |
| 1 0 −5 | 2.5187 | 35.62 | 2 | 196.7 | 2.6 | 36.0 | 0.8 |
| 2 −1 4 | 2.5175 | 35.63 | 2 | 121.1 | 1.0 | 70.5 | 3.2 |
| 2 2 −4 | 2.5103 | 35.74 | 2 | 127.4 | 1.1 | 64.3 | 2.7 |
| 3 −1 3 | 2.4216 | 37.10 | 2 | 181.0 | 2.0 | 64.3 | 2.5 |
| 1 4 3 | 2.3790 | 37.79 | 2 | 250.7 | 3.7 | 1.9 | 0.0 |
| 3 −2 2 | 2.3447 | 38.36 | 2 | 249.2 | 3.6 | 5.4 | 0.0 |
| 3 1 −4 | 2.3381 | 38.47 | 2 | 239.0 | 3.2 | 2.4 | 0.0 |
| 0 3 −4 | 2.3204 | 38.78 | 2 | 208.7 | 2.4 | 47.1 | 1.2 |
| 4 2 −2 | 2.3149 | 38.87 | 2 | 243.6 | 3.3 | 62.7 | 2.2 |
| 3 4 −1 | 2.3117 | 38.93 | 2 | 213.9 | 2.5 | 58.3 | 1.9 |
| 2 4 3 | 2.3006 | 39.12 | 2 | 133.7 | 1.0 | 69.2 | 2.6 |
| 3 3 −3 | 2.2946 | 39.23 | 2 | 223.9 | 2.7 | 60.3 | 2.0 |
| 3 4 2 | 2.2644 | 39.78 | 2 | 278.9 | 4.1 | 110.0 | 6.4 |
| 1 3 5 | 2.1751 | 41.48 | 2 | 246.7 | 2.9 | 75.1 | 2.8 |
| 0 1 6 | 2.1480 | 42.03 | 2 | 33.8 | 0.1 | 76.4 | 2.8 |
| 0 5 0 | 2.1214 | 42.58 | 2 | 61.7 | 0.2 | 72.4 | 2.5 |
| 5 1 0 | 2.0495 | 44.15 | 2 | 9.4 | 0.0 | 89.3 | 3.5 |
| 5 2 0 | 2.0337 | 44.52 | 2 | 59.2 | 0.1 | 79.2 | 2.7 |
| 2 5 −2 | 2.0040 | 45.21 | 2 | 165.0 | 1.1 | 87.2 | 3.2 |
| 2 1 6 | 2.0028 | 45.24 | 2 | 153.6 | 0.9 | 81.2 | 2.8 |
| 2 −4 2 | 1.9971 | 45.37 | 2 | 187.7 | 1.4 | 92.1 | 3.6 |
| 2 0 −6 | 1.9911 | 45.52 | 2 | 132.0 | 0.7 | 82.9 | 2.9 |
| 1 −5 0 | 1.9794 | 45.80 | 2 | 367.8 | 5.2 | 133.9 | 7.4 |
| −1 2 6 | 1.9745 | 45.92 | 2 | 367.8 | 5.2 | 137.6 | 7.8 |
| 5 0 −1 | 1.9708 | 46.02 | 2 | 357.6 | 4.9 | 129.4 | 6.9 |
| 5 2 2 | 1.9499 | 46.54 | 2 | 228.3 | 1.9 | 97.4 | 3.8 |
| 5 3 0 | 1.9489 | 46.56 | 2 | 197.4 | 1.4 | 103.2 | 4.3 |
| 0 5 −3 | 1.8595 | 48.94 | 2 | 245.8 | 2.0 | 84.7 | 2.7 |
| 5 −1 1 | 1.8526 | 49.14 | 2 | 189.0 | 1.2 | 84.3 | 2.6 |
| 5 1 −3 | 1.8494 | 49.23 | 2 | 239.8 | 1.9 | 84.4 | 2.6 |
| 0 5 4 | 1.8294 | 49.80 | 2 | 544.4 | 9.4 | 316.7 | 36.2 |
| 4 2 5 | 1.8210 | 50.05 | 2 | 506.1 | 8.1 | 266.5 | 25.4 |
| 4 5 −1 | 1.8203 | 50.07 | 2 | 510.1 | 8.2 | 271.5 | 26.3 |
| 4 −3 1 | 1.8091 | 50.40 | 2 | 560.3 | 9.7 | 343.4 | 41.7 |
| 4 0 −5 | 1.8044 | 50.54 | 2 | 556.7 | 9.5 | 344.8 | 41.8 |
| 0 3 −6 | 1.7969 | 50.77 | 2 | 533.1 | 8.7 | 308.7 | 33.3 |
| 1 2 7 | 1.7821 | 51.22 | 2 | 138.5 | 0.6 | 88.1 | 2.7 |
| 4 3 5 | 1.7593 | 51.93 | 2 | 140.1 | 0.6 | 88.5 | 2.6 |
| 3 6 0 | 1.7457 | 52.37 | 2 | 302.7 | 2.6 | 81.4 | 2.2 |
| 3 3 6 | 1.7448 | 52.40 | 2 | 313.5 | 2.8 | 92.8 | 2.9 |
| 4 2 6 | 1.6543 | 55.50 | 2 | 80.0 | 0.2 | 91.7 | 2.5 |
| 5 5 −1 | 1.6451 | 55.84 | 2 | 58.0 | 0.1 | 117.0 | 4.1 |
| 4 6 0 | 1.6413 | 55.98 | 2 | 48.4 | 0.1 | 91.7 | 2.5 |
| 5 2 5 | 1.6143 | 57.00 | 2 | 41.4 | 0.0 | 115.5 | 3.9 |
| 0 3 −7 | 1.6024 | 57.46 | 2 | 104.9 | 0.3 | 110.0 | 3.5 |
| 5 3 5 | 1.5798 | 58.36 | 2 | 32.3 | 0.0 | 103.8 | 3.0 |
| 2 7 1 | 1.5591 | 59.22 | 2 | 66.1 | 0.1 | 136.5 | 5.1 |
| 2 4 7 | 1.5573 | 59.29 | 2 | 66.0 | 0.1 | 133.2 | 4.8 |
| 6 4 2 | 1.5561 | 59.34 | 2 | 98.2 | 0.2 | 109.0 | 3.2 |
| −2 6 1 | 1.5512 | 59.55 | 2 | 25.5 | 0.0 | 202.7 | 11.1 |
| −2 3 7 | 1.5477 | 59.69 | 2 | 23.8 | 0.0 | 201.7 | 11.0 |
| 6 0 3 | 1.5458 | 59.78 | 2 | 46.8 | 0.0 | 148.3 | 5.9 |
| 6 3 −3 | 1.5433 | 59.89 | 2 | 35.1 | 0.0 | 153.5 | 6.3 |
| −6 1 2 | 1.5431 | 59.89 | 2 | 34.8 | 0.0 | 206.9 | 11.5 |
| 2 6 −4 | 1.5412 | 59.97 | 2 | 49.7 | 0.1 | 149.5 | 6.0 |
| 2 0 8 | 1.5404 | 60.01 | 2 | 54.3 | 0.1 | 141.2 | 5.3 |
| 2 −5 4 | 1.5387 | 60.08 | 2 | 15.0 | 0.0 | 179.0 | 8.6 |
| 2 1 −8 | 1.5345 | 60.26 | 2 | 12.2 | 0.0 | 178.6 | 8.5 |
| 4 6 4 | 1.4973 | 61.92 | 2 | 384.3 | 2.9 | 196.3 | 9.8 |
| −4 4 4 | 1.4819 | 62.64 | 2 | 454.6 | 3.9 | 320.9 | 25.9 |
| 2 −3 7 | 1.4761 | 62.91 | 2 | 132.0 | 0.3 | 111.9 | 3.1 |
| 2 4 −7 | 1.4744 | 63.00 | 2 | 107.6 | 0.2 | 108.6 | 2.9 |
| 4 −2 6 | 1.4734 | 63.04 | 2 | 403.3 | 3.0 | 240.8 | 14.4 |
| 4 4 −6 | 1.4704 | 63.18 | 2 | 402.0 | 3.0 | 246.8 | 15.1 |
| −1 6 5 | 1.4467 | 64.34 | 2 | 302.6 | 1.6 | 152.4 | 5.6 |
| 5 −4 0 | 1.4343 | 64.97 | 2 | 293.3 | 1.5 | 153.0 | 5.6 |
| −5 1 6 | 1.4311 | 65.13 | 2 | 290.0 | 1.5 | 154.4 | 5.7 |
| 3 5 7 | 1.4071 | 66.38 | 2 | 194.0 | 0.6 | 105.7 | 2.6 |
| 5 6 4 | 1.4007 | 66.73 | 2 | 71.0 | 0.1 | 123.8 | 3.5 |
| 2 0 9 | 1.3836 | 67.66 | 2 | 116.5 | 0.2 | 105.3 | 2.5 |
| 7 1 3 | 1.3815 | 67.78 | 2 | 208.2 | 0.7 | 109.8 | 2.7 |
| 7 4 2 | 1.3789 | 67.92 | 2 | 184.3 | 0.5 | 134.0 | 4.0 |
| 7 3 −3 | 1.3648 | 68.72 | 2 | 164.7 | 0.4 | 111.9 | 2.8 |
| 4 −2 7 | 1.3609 | 68.95 | 2 | 102.9 | 0.2 | 113.6 | 2.8 |
| 4 4 −7 | 1.3574 | 69.15 | 2 | 126.0 | 0.2 | 105.8 | 2.4 |
| 7 0 3 | 1.3485 | 69.67 | 2 | 180.2 | 0.5 | 119.9 | 3.1 |

### Limits

As a test, six supercells were drawn from the harmonic phonons' own distribution of displacements, with zero-point motion. This is the rms force that the harmonic constants miss in them, as a share of the whole, at the first of 100, 300 and 600 K where it passes 40%. The test's supercell is smaller than the phonons', and has harmonic constants of its own. A large share need not shift an element's mean frequency much.

| T (K) | All atoms of ordering F1-3 | Al | Cl | Bi |
| --- | --- | --- | --- | --- |
| 600 | 39% | 42% | 38% | 44% |

| T (K) | All atoms of ordering F1-28 | Al | Bi | Cl |
| --- | --- | --- | --- | --- |
| 600 | 40% | 43% | 40% | 39% |

Texture, absorption, anomalous scattering and diffuse scattering are left out. Each ordering is periodic, so lines that come only from its order would be weaker, broader or absent in a disordered sample. With the force constants interpolated between the supercell's own wave vectors, ordering F1-28 has imaginary modes down to 0.10i THz, which are left out of any sum that meets them. At q = (1/14, −1/14, −1/14) in the conventional cell's reciprocal axes, interpolation gives 0.10i THz, and a supercell that holds that wave vector gives 0.11 THz. So that mode is an artefact of the interpolation. For Bi in ordering F1-3 44% of the rms force isn't harmonic at 600 K, so that element's motion is rough from there. In ordering F1-28 40% of the rms force at 600 K isn't harmonic, so its values at that temperature and above are rough. No separate long-range electric term is added to the phonons, so the splitting of longitudinal from transverse optical modes is missing at Γ and rough near it.

## Local structure and the atoms' vibrations of polymorph F1

The phonons here are calculated in the learned interatomic potential that was used for the structure search.

Total scattering and X-ray absorption fine structure see distances between atoms, blurred by vibration. Neighbours tend to move together, so the blur is less than their separate motions would give. For two atoms joined by the unit vector d, the mean square relative displacement is σ² = d·U₁·d + d·U₂·d − 2⟨(d·u₁)(d·u₂)⟩, where U is an atom's own mean square displacement and the last term is summed over all the phonons with their phases.

Polymorph F1 is an ensemble of orderings. This covers ordering F1-1 (P1, 56 atoms), ordering F1-3 (P1, 56 atoms) and ordering F1-28 (P1, 56 atoms), which stand for 50%, 39% and 11% of its weight at 300 K, each for itself and for any uncalculated orderings that are assigned to it.

### Ordering F1-1

The phonons are the learned potential's, from a supercell of 1904 atoms and a mesh of 8×8×6 wave vectors. Distances are those of its static structure, with no thermal expansion.

#### Near contacts

Each row is a set of contacts that symmetry makes equal, in the first shell of its two elements. Two elements are listed if their shortest distance is within 1.25 times the larger of their nearest-neighbour distances. A shell ends at the widest gap in their distances that begins within 1.35 times the shortest. σ² is in Å². The last column is the share of the two atoms' separate motion at 300 K that their moving together removes.

| Pair | Length (Å) | In the primitive cell | σ² at 20 K | σ² at 100 K | σ² at 200 K | σ² at 300 K | σ² at 450 K | σ² at 600 K | Correlation |
| --- | --- | --- | --- | --- | --- | --- | --- | --- | --- |
| Al–Cl | 2.284 | 1 | 0.0034 | 0.0036 | 0.0044 | 0.0057 | 0.0079 | 0.0102 | 83% |
| Al–Cl | 2.291 | 1 | 0.0034 | 0.0036 | 0.0046 | 0.0059 | 0.0082 | 0.0106 | 84% |
| Al–Cl | 2.303 | 1 | 0.0033 | 0.0035 | 0.0044 | 0.0056 | 0.0078 | 0.0100 | 84% |
| Al–Cl | 2.304 | 1 | 0.0033 | 0.0035 | 0.0043 | 0.0055 | 0.0076 | 0.0098 | 83% |
| Al–Cl | 2.304 | 1 | 0.0035 | 0.0038 | 0.0049 | 0.0064 | 0.0089 | 0.0115 | 85% |
| Al–Cl | 2.305 | 1 | 0.0036 | 0.0038 | 0.0049 | 0.0064 | 0.0089 | 0.0116 | 81% |
| Al–Cl | 2.305 | 1 | 0.0033 | 0.0035 | 0.0044 | 0.0056 | 0.0078 | 0.0100 | 83% |
| Al–Cl | 2.305 | 1 | 0.0036 | 0.0039 | 0.0050 | 0.0065 | 0.0091 | 0.0118 | 80% |
| Al–Cl | 2.306 | 1 | 0.0036 | 0.0039 | 0.0051 | 0.0066 | 0.0093 | 0.0120 | 83% |
| Al–Cl | 2.306 | 1 | 0.0035 | 0.0038 | 0.0048 | 0.0063 | 0.0088 | 0.0113 | 82% |
| Al–Cl | 2.307 | 1 | 0.0034 | 0.0036 | 0.0044 | 0.0057 | 0.0079 | 0.0102 | 83% |
| Al–Cl | 2.308 | 1 | 0.0033 | 0.0035 | 0.0044 | 0.0056 | 0.0078 | 0.0100 | 84% |
| Al–Cl | 2.309 | 1 | 0.0034 | 0.0035 | 0.0044 | 0.0057 | 0.0078 | 0.0101 | 83% |
| Al–Cl | 2.309 | 1 | 0.0034 | 0.0036 | 0.0045 | 0.0058 | 0.0081 | 0.0104 | 82% |
| Al–Cl | 2.310 | 1 | 0.0034 | 0.0036 | 0.0044 | 0.0057 | 0.0079 | 0.0102 | 83% |
| Al–Cl | 2.310 | 1 | 0.0037 | 0.0040 | 0.0051 | 0.0068 | 0.0094 | 0.0123 | 81% |
| Al–Cl | 2.312 | 1 | 0.0034 | 0.0036 | 0.0045 | 0.0059 | 0.0081 | 0.0105 | 82% |
| Al–Cl | 2.313 | 1 | 0.0034 | 0.0036 | 0.0045 | 0.0058 | 0.0080 | 0.0103 | 84% |
| Al–Cl | 2.313 | 1 | 0.0034 | 0.0036 | 0.0046 | 0.0059 | 0.0082 | 0.0105 | 83% |
| Al–Cl | 2.314 | 1 | 0.0034 | 0.0036 | 0.0045 | 0.0058 | 0.0080 | 0.0103 | 82% |
| Al–Cl | 2.314 | 1 | 0.0034 | 0.0036 | 0.0045 | 0.0059 | 0.0081 | 0.0105 | 81% |
| Al–Cl | 2.315 | 1 | 0.0035 | 0.0037 | 0.0046 | 0.0060 | 0.0083 | 0.0107 | 84% |
| Al–Cl | 2.315 | 1 | 0.0034 | 0.0036 | 0.0045 | 0.0058 | 0.0081 | 0.0104 | 83% |
| Al–Cl | 2.315 | 1 | 0.0034 | 0.0036 | 0.0046 | 0.0059 | 0.0081 | 0.0105 | 82% |
| Al–Cl | 2.315 | 1 | 0.0036 | 0.0039 | 0.0051 | 0.0067 | 0.0093 | 0.0121 | 81% |
| Al–Cl | 2.315 | 1 | 0.0034 | 0.0036 | 0.0045 | 0.0059 | 0.0081 | 0.0105 | 84% |
| Al–Cl | 2.315 | 1 | 0.0034 | 0.0037 | 0.0047 | 0.0060 | 0.0084 | 0.0108 | 83% |
| Al–Cl | 2.316 | 1 | 0.0034 | 0.0037 | 0.0046 | 0.0059 | 0.0082 | 0.0107 | 84% |
| Al–Cl | 2.316 | 1 | 0.0034 | 0.0036 | 0.0046 | 0.0059 | 0.0082 | 0.0106 | 84% |
| Al–Cl | 2.317 | 1 | 0.0037 | 0.0040 | 0.0053 | 0.0070 | 0.0097 | 0.0127 | 80% |
| Al–Cl | 2.317 | 1 | 0.0034 | 0.0036 | 0.0046 | 0.0059 | 0.0082 | 0.0105 | 85% |
| Al–Cl | 2.317 | 1 | 0.0034 | 0.0036 | 0.0046 | 0.0059 | 0.0081 | 0.0105 | 82% |
| Al–Cl | 2.317 | 1 | 0.0034 | 0.0037 | 0.0046 | 0.0059 | 0.0082 | 0.0106 | 84% |
| Al–Cl | 2.317 | 1 | 0.0035 | 0.0037 | 0.0047 | 0.0061 | 0.0084 | 0.0109 | 83% |
| Al–Cl | 2.317 | 1 | 0.0034 | 0.0037 | 0.0047 | 0.0060 | 0.0084 | 0.0108 | 85% |
| Al–Cl | 2.317 | 1 | 0.0034 | 0.0037 | 0.0046 | 0.0060 | 0.0083 | 0.0107 | 81% |
| Al–Cl | 2.318 | 1 | 0.0034 | 0.0037 | 0.0046 | 0.0060 | 0.0083 | 0.0107 | 84% |
| Al–Cl | 2.318 | 1 | 0.0037 | 0.0040 | 0.0053 | 0.0070 | 0.0098 | 0.0127 | 79% |
| Al–Cl | 2.319 | 1 | 0.0035 | 0.0037 | 0.0047 | 0.0060 | 0.0084 | 0.0108 | 81% |
| Al–Cl | 2.319 | 1 | 0.0035 | 0.0037 | 0.0046 | 0.0060 | 0.0083 | 0.0107 | 82% |
| Al–Cl | 2.320 | 1 | 0.0035 | 0.0037 | 0.0047 | 0.0061 | 0.0084 | 0.0109 | 81% |
| Al–Cl | 2.320 | 1 | 0.0035 | 0.0037 | 0.0047 | 0.0060 | 0.0083 | 0.0108 | 83% |
| Al–Cl | 2.321 | 1 | 0.0037 | 0.0040 | 0.0052 | 0.0068 | 0.0095 | 0.0123 | 80% |
| Al–Cl | 2.321 | 1 | 0.0035 | 0.0037 | 0.0047 | 0.0061 | 0.0084 | 0.0109 | 84% |
| Al–Cl | 2.322 | 1 | 0.0035 | 0.0037 | 0.0046 | 0.0060 | 0.0083 | 0.0107 | 81% |
| Al–Cl | 2.323 | 1 | 0.0035 | 0.0037 | 0.0047 | 0.0061 | 0.0084 | 0.0109 | 84% |
| Al–Cl | 2.325 | 1 | 0.0038 | 0.0042 | 0.0056 | 0.0074 | 0.0105 | 0.0136 | 80% |
| Al–Cl | 2.326 | 1 | 0.0036 | 0.0038 | 0.0048 | 0.0063 | 0.0087 | 0.0113 | 81% |
| Al–Cl | 2.327 | 1 | 0.0035 | 0.0038 | 0.0048 | 0.0063 | 0.0088 | 0.0113 | 81% |
| Al–Cl | 2.327 | 1 | 0.0036 | 0.0038 | 0.0049 | 0.0064 | 0.0089 | 0.0115 | 82% |
| Al–Cl | 2.327 | 1 | 0.0037 | 0.0040 | 0.0052 | 0.0068 | 0.0095 | 0.0123 | 82% |
| Al–Cl | 2.328 | 1 | 0.0035 | 0.0038 | 0.0048 | 0.0062 | 0.0087 | 0.0112 | 83% |
| Al–Cl | 2.329 | 1 | 0.0036 | 0.0038 | 0.0049 | 0.0064 | 0.0089 | 0.0115 | 82% |
| Al–Cl | 2.332 | 1 | 0.0038 | 0.0041 | 0.0054 | 0.0072 | 0.0100 | 0.0131 | 79% |
| Al–Cl | 2.334 | 1 | 0.0036 | 0.0039 | 0.0051 | 0.0066 | 0.0092 | 0.0120 | 80% |
| Al–Cl | 2.336 | 1 | 0.0039 | 0.0043 | 0.0057 | 0.0076 | 0.0107 | 0.0139 | 79% |
| Al–Cl | 2.340 | 1 | 0.0039 | 0.0043 | 0.0057 | 0.0075 | 0.0106 | 0.0138 | 80% |
| Al–Cl | 2.340 | 1 | 0.0039 | 0.0043 | 0.0057 | 0.0076 | 0.0106 | 0.0139 | 79% |
| Al–Cl | 2.342 | 1 | 0.0039 | 0.0042 | 0.0056 | 0.0074 | 0.0105 | 0.0136 | 78% |
| Al–Cl | 2.347 | 1 | 0.0039 | 0.0042 | 0.0056 | 0.0075 | 0.0105 | 0.0137 | 80% |
| Bi–Cl | 2.645 | 1 | 0.0026 | 0.0030 | 0.0045 | 0.0062 | 0.0089 | 0.0118 | 86% |
| Bi–Cl | 2.648 | 1 | 0.0026 | 0.0033 | 0.0049 | 0.0068 | 0.0099 | 0.0130 | 85% |
| Bi–Cl | 2.653 | 1 | 0.0025 | 0.0031 | 0.0045 | 0.0062 | 0.0090 | 0.0118 | 86% |
| Bi–Cl | 2.666 | 1 | 0.0026 | 0.0032 | 0.0047 | 0.0066 | 0.0095 | 0.0125 | 86% |
| Bi–Cl | 2.667 | 1 | 0.0026 | 0.0031 | 0.0046 | 0.0064 | 0.0092 | 0.0121 | 86% |
| Bi–Cl | 2.670 | 1 | 0.0029 | 0.0035 | 0.0054 | 0.0076 | 0.0110 | 0.0145 | 85% |
| Bi–Cl | 2.680 | 1 | 0.0027 | 0.0033 | 0.0050 | 0.0070 | 0.0102 | 0.0134 | 85% |
| Bi–Cl | 2.680 | 1 | 0.0027 | 0.0033 | 0.0050 | 0.0070 | 0.0101 | 0.0133 | 87% |
| Bi–Cl | 2.682 | 1 | 0.0027 | 0.0032 | 0.0048 | 0.0067 | 0.0097 | 0.0127 | 85% |
| Bi–Cl | 2.693 | 1 | 0.0030 | 0.0037 | 0.0057 | 0.0080 | 0.0117 | 0.0154 | 85% |
| Bi–Cl | 2.694 | 1 | 0.0027 | 0.0034 | 0.0052 | 0.0073 | 0.0106 | 0.0139 | 83% |
| Bi–Cl | 2.695 | 1 | 0.0027 | 0.0034 | 0.0051 | 0.0071 | 0.0103 | 0.0135 | 85% |
| Bi–Cl | 2.697 | 1 | 0.0032 | 0.0043 | 0.0069 | 0.0098 | 0.0143 | 0.0189 | 81% |
| Bi–Cl | 2.709 | 1 | 0.0027 | 0.0033 | 0.0049 | 0.0068 | 0.0099 | 0.0130 | 83% |
| Bi–Cl | 2.711 | 1 | 0.0029 | 0.0038 | 0.0060 | 0.0085 | 0.0123 | 0.0163 | 83% |
| Bi–Cl | 2.723 | 1 | 0.0028 | 0.0035 | 0.0053 | 0.0075 | 0.0108 | 0.0143 | 82% |
| Bi–Cl | 2.723 | 1 | 0.0028 | 0.0035 | 0.0054 | 0.0076 | 0.0110 | 0.0145 | 83% |
| Bi–Cl | 2.727 | 1 | 0.0028 | 0.0035 | 0.0054 | 0.0076 | 0.0111 | 0.0146 | 81% |
| Bi–Cl | 2.735 | 1 | 0.0028 | 0.0036 | 0.0055 | 0.0077 | 0.0113 | 0.0148 | 84% |
| Bi–Cl | 2.737 | 1 | 0.0029 | 0.0037 | 0.0057 | 0.0080 | 0.0117 | 0.0154 | 79% |
| Bi–Cl | 2.745 | 1 | 0.0029 | 0.0038 | 0.0059 | 0.0083 | 0.0121 | 0.0160 | 82% |
| Bi–Cl | 2.775 | 1 | 0.0030 | 0.0038 | 0.0059 | 0.0084 | 0.0122 | 0.0161 | 79% |
| Bi–Cl | 2.779 | 1 | 0.0030 | 0.0038 | 0.0059 | 0.0083 | 0.0121 | 0.0160 | 78% |
| Bi–Cl | 2.796 | 1 | 0.0037 | 0.0052 | 0.0085 | 0.0123 | 0.0180 | 0.0239 | 76% |

Where a shell is narrow, a measurement sees its thermal σ² and the static variance of its lengths added together. By kind, and split at any gap of over 0.2 Å, these are:

| Pair | Contacts in the primitive cell | Mean length (Å) | Static variance (Å²) | Thermal σ² at 20 K (Å²) | At 300 K | Range of lengths (Å) | Range of σ² at 300 K |
| --- | --- | --- | --- | --- | --- | --- | --- |
| Al–Cl | 60 | 2.317 | 0.0001 | 0.0035 | 0.0063 | 2.284 to 2.347 | 0.0055 to 0.0076 |
| Bi–Cl | 24 | 2.705 | 0.0016 | 0.0028 | 0.0077 | 2.645 to 2.796 | 0.0062 to 0.0123 |

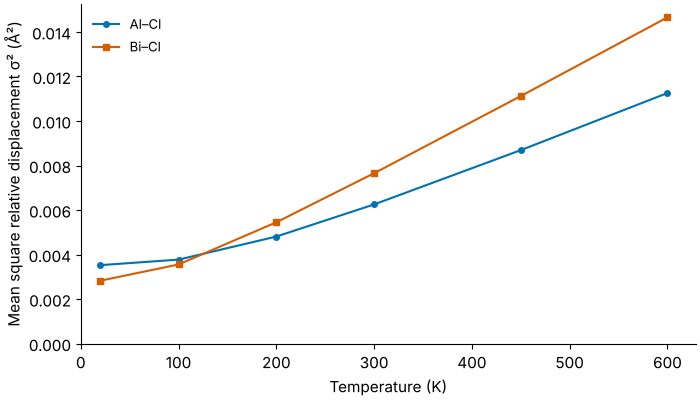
The mean σ² of each kind of near contact in ordering F1-1. A stiff bond has a small value that rises slowly.

#### Pair distribution

Every pair within 13.5 Å adds a Gaussian of variance σ² at its distance. With ρᵢⱼ(r) the pairs of two elements per Å and per atom, each counted from both of its atoms, ρ the atoms per Å³ and w an element's weight, G(r) = Σ wᵢ·wⱼ·ρᵢⱼ(r)/(⟨w⟩²·r) − 4πr·ρ. Here ρ = 1/24.461. For X-rays w is taken as the atomic number, and for neutrons it is the natural element's scattering length in pymatgen's table. At 300 K, in 1/Å²:

| r (Å) | X-rays | neutrons |
| --- | --- | --- |
| 1.20 | −0.62 | −0.62 |
| 1.30 | −0.67 | −0.67 |
| 1.40 | −0.72 | −0.72 |
| 1.50 | −0.77 | −0.77 |
| 1.60 | −0.82 | −0.82 |
| 1.70 | −0.87 | −0.87 |
| 1.80 | −0.92 | −0.92 |
| 1.90 | −0.98 | −0.98 |
| 2.00 | −1.03 | −1.03 |
| 2.10 | −1.02 | −1.02 |
| 2.20 | −0.30 | −0.36 |
| 2.30 | 1.11 | 0.95 |
| 2.40 | 0.08 | −0.02 |
| 2.50 | −0.71 | −0.99 |
| 2.60 | 1.18 | −0.42 |
| 2.70 | 2.87 | 0.15 |
| 2.80 | 0.93 | −0.58 |
| 2.90 | −0.95 | −1.27 |
| 3.00 | −1.27 | −1.10 |
| 3.10 | −0.62 | 0.31 |
| 3.20 | 0.37 | 2.32 |
| 3.30 | 1.05 | 3.61 |
| 3.40 | 0.66 | 2.69 |
| 3.50 | −0.20 | 1.08 |
| 3.60 | −0.39 | 0.48 |
| 3.70 | 0.10 | 0.48 |
| 3.80 | 0.22 | 0.36 |
| 3.90 | −0.10 | 0.05 |
| 4.00 | −0.21 | −0.22 |
| 4.10 | −0.36 | −0.37 |
| 4.20 | −0.52 | −0.54 |
| 4.30 | −0.67 | −0.80 |
| 4.40 | −0.76 | −0.98 |
| 4.50 | −0.56 | −0.67 |
| 4.60 | −0.27 | −0.10 |
| 4.70 | −0.55 | −0.44 |
| 4.80 | −1.15 | −1.21 |
| 4.90 | −1.53 | −1.55 |
| 5.00 | −1.70 | −1.64 |
| 5.10 | −1.61 | −1.55 |
| 5.20 | −1.19 | −1.16 |
| 5.30 | −0.63 | −0.65 |
| 5.40 | −0.09 | −0.43 |
| 5.50 | 0.76 | −0.20 |
| 5.60 | 1.83 | 0.44 |
| 5.70 | 2.42 | 1.31 |
| 5.80 | 2.50 | 2.06 |
| 5.90 | 2.32 | 2.31 |
| 6.00 | 1.88 | 1.98 |
| 6.10 | 1.35 | 1.47 |
| 6.20 | 0.83 | 1.04 |
| 6.30 | 0.22 | 0.63 |
| 6.40 | −0.46 | 0.23 |
| 6.50 | −1.04 | −0.11 |
| 6.60 | −1.43 | −0.39 |
| 6.70 | −1.59 | −0.65 |
| 6.80 | −1.54 | −0.82 |
| 6.90 | −1.29 | −0.84 |
| 7.00 | −0.90 | −0.78 |
| 7.10 | −0.44 | −0.68 |
| 7.20 | 0.03 | −0.54 |
| 7.30 | 0.44 | −0.34 |
| 7.40 | 0.77 | −0.14 |
| 7.50 | 1.02 | −0.03 |
| 7.60 | 1.24 | 0.09 |
| 7.70 | 1.34 | 0.29 |
| 7.80 | 1.27 | 0.51 |
| 7.90 | 1.05 | 0.66 |
| 8.00 | 0.80 | 0.69 |

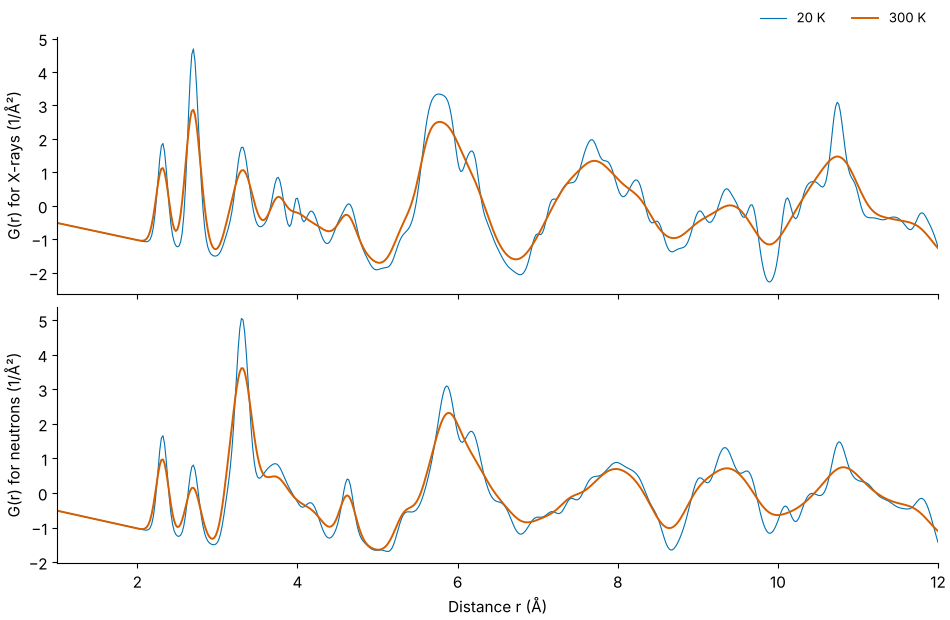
The reduced pair distribution function of ordering F1-1 at 20 and 300 K, weighted for X-rays and for neutrons. The peaks' widths come from harmonic vibration alone, with no instrument's blur.

#### Kinetic energies and isotopes

An atom's kinetic energy K is half of its share of every mode's energy, and its mean force constant is its mass times its mean square angular frequency. K exceeds the classical 3kT/2 by an amount that, when hot, goes as the force constant over the mass, so among one element's sites the stiffest draws the heavy isotopes most. Modes too soft to count elsewhere are given their classical energy here. For a nominal isotope one unit heavier than the element's mean mass m, whether or not it has one, ln β = (K/kT − 3/2)/(m + 1), to first order in the mass. For the first site below at 300 K that is (46.230/25.852 − 1.5)/(26.98 + 1) = 10.30×10⁻³. Between two phases at equilibrium the difference of their 1000 ln β is the vibrational part of the fractionation, per thousand. In the heaviest elements the nucleus's size matters more.

| Element | Atoms | Nearest neighbour (Å) | K at 20 K (meV) | K at 300 K | K at 600 K | Force constant (N/m) | 1000 ln β at 300 K | At 600 K |
| --- | --- | --- | --- | --- | --- | --- | --- | --- |
| Al | 1 | 2.305 | 28.242 | 46.230 | 81.423 | 168 | 10.30 | 2.67 |
| Al | 1 | 2.305 | 29.015 | 46.670 | 81.666 | 178 | 10.91 | 2.84 |
| Al | 1 | 2.305 | 28.403 | 46.322 | 81.475 | 170 | 10.43 | 2.71 |
| Al | 1 | 2.310 | 28.994 | 46.662 | 81.661 | 178 | 10.90 | 2.84 |
| Al | 1 | 2.284 | 28.601 | 46.436 | 81.537 | 173 | 10.59 | 2.75 |
| Al | 1 | 2.304 | 28.593 | 46.434 | 81.536 | 173 | 10.58 | 2.75 |
| Al | 1 | 2.291 | 28.484 | 46.377 | 81.505 | 171 | 10.50 | 2.73 |
| Al | 1 | 2.303 | 28.211 | 46.220 | 81.418 | 167 | 10.29 | 2.67 |
| Al | 1 | 2.310 | 28.468 | 46.359 | 81.495 | 171 | 10.48 | 2.72 |
| Al | 1 | 2.306 | 28.637 | 46.462 | 81.551 | 173 | 10.62 | 2.76 |
| Cl | 1 | 2.340 | 17.389 | 41.799 | 79.095 | 87 | 3.21 | 0.82 |
| Cl | 1 | 2.310 | 16.912 | 41.692 | 79.041 | 84 | 3.09 | 0.79 |
| Cl | 1 | 2.347 | 17.376 | 41.828 | 79.110 | 88 | 3.24 | 0.82 |
| Cl | 1 | 2.291 | 16.898 | 41.697 | 79.044 | 84 | 3.10 | 0.79 |
| Cl | 1 | 2.317 | 19.334 | 42.538 | 79.481 | 109 | 3.99 | 1.02 |
| Cl | 1 | 2.308 | 19.414 | 42.554 | 79.490 | 110 | 4.01 | 1.03 |
| Cl | 1 | 2.309 | 19.484 | 42.577 | 79.502 | 110 | 4.03 | 1.03 |
| Cl | 1 | 2.307 | 19.255 | 42.534 | 79.480 | 109 | 3.99 | 1.02 |
| Cl | 1 | 2.305 | 16.778 | 41.676 | 79.033 | 84 | 3.08 | 0.78 |
| Cl | 1 | 2.315 | 19.436 | 42.542 | 79.483 | 109 | 3.99 | 1.02 |
| Cl | 1 | 2.309 | 19.534 | 42.575 | 79.500 | 110 | 4.03 | 1.03 |
| Cl | 1 | 2.342 | 17.071 | 41.712 | 79.050 | 85 | 3.11 | 0.79 |
| Cl | 1 | 2.284 | 16.880 | 41.726 | 79.060 | 85 | 3.13 | 0.80 |
| Cl | 1 | 2.304 | 16.589 | 41.634 | 79.011 | 82 | 3.03 | 0.77 |
| Cl | 1 | 2.697 | 13.114 | 40.609 | 78.483 | 52 | 1.94 | 0.49 |
| Cl | 1 | 2.306 | 17.152 | 41.802 | 79.098 | 87 | 3.21 | 0.82 |
| Cl | 1 | 2.319 | 19.062 | 42.421 | 79.420 | 106 | 3.87 | 0.99 |
| Cl | 1 | 2.317 | 19.028 | 42.450 | 79.436 | 107 | 3.90 | 1.00 |
| Cl | 1 | 2.316 | 18.927 | 42.401 | 79.410 | 105 | 3.84 | 0.98 |
| Cl | 1 | 2.306 | 17.160 | 41.784 | 79.088 | 87 | 3.19 | 0.81 |
| Cl | 1 | 2.314 | 19.518 | 42.576 | 79.501 | 110 | 4.03 | 1.03 |
| Cl | 1 | 2.332 | 17.620 | 41.885 | 79.140 | 90 | 3.30 | 0.84 |
| Cl | 1 | 2.318 | 16.804 | 41.653 | 79.020 | 83 | 3.05 | 0.78 |
| Cl | 1 | 2.305 | 17.216 | 41.800 | 79.097 | 87 | 3.21 | 0.82 |
| Cl | 1 | 2.321 | 16.891 | 41.681 | 79.035 | 84 | 3.08 | 0.78 |
| Cl | 1 | 2.310 | 19.282 | 42.499 | 79.461 | 108 | 3.95 | 1.01 |
| Cl | 1 | 2.303 | 19.322 | 42.521 | 79.472 | 109 | 3.97 | 1.02 |
| Cl | 1 | 2.327 | 17.101 | 41.810 | 79.102 | 87 | 3.22 | 0.82 |
| Cl | 1 | 2.317 | 16.701 | 41.637 | 79.013 | 82 | 3.03 | 0.77 |
| Cl | 1 | 2.315 | 17.418 | 41.846 | 79.120 | 88 | 3.26 | 0.83 |
| Cl | 1 | 2.315 | 19.007 | 42.412 | 79.416 | 105 | 3.86 | 0.99 |
| Cl | 1 | 2.340 | 17.073 | 41.688 | 79.037 | 84 | 3.09 | 0.79 |
| Cl | 1 | 2.315 | 19.318 | 42.533 | 79.479 | 109 | 3.99 | 1.02 |
| Cl | 1 | 2.313 | 19.300 | 42.524 | 79.474 | 109 | 3.98 | 1.02 |
| Cl | 1 | 2.670 | 14.830 | 41.088 | 78.728 | 66 | 2.45 | 0.62 |
| Cl | 1 | 2.325 | 17.204 | 41.775 | 79.083 | 86 | 3.18 | 0.81 |
| Cl | 1 | 2.336 | 17.080 | 41.718 | 79.053 | 85 | 3.12 | 0.79 |
| Cl | 1 | 2.317 | 19.234 | 42.476 | 79.448 | 107 | 3.92 | 1.00 |
| Cl | 1 | 2.312 | 19.674 | 42.625 | 79.526 | 112 | 4.08 | 1.05 |
| Cl | 1 | 2.305 | 19.602 | 42.623 | 79.526 | 112 | 4.08 | 1.05 |
| Cl | 1 | 2.304 | 19.396 | 42.578 | 79.503 | 110 | 4.03 | 1.03 |
| Cl | 1 | 2.313 | 19.451 | 42.551 | 79.488 | 109 | 4.00 | 1.02 |
| Bi | 1 | 2.653 | 8.122 | 39.661 | 78.005 | 149 | 0.16 | 0.04 |
| Bi | 1 | 2.645 | 7.938 | 39.617 | 77.982 | 142 | 0.15 | 0.04 |
| Bi | 1 | 2.648 | 8.066 | 39.651 | 77.999 | 147 | 0.16 | 0.04 |
| Bi | 1 | 2.670 | 8.012 | 39.629 | 77.988 | 144 | 0.16 | 0.04 |

### Ordering F1-3

The phonons are the learned potential's, from a supercell of 1904 atoms and a mesh of 8×8×6 wave vectors. Distances are those of its static structure, with no thermal expansion.

#### Near contacts

Each row is a set of contacts that symmetry makes equal, in the first shell of its two elements. Two elements are listed if their shortest distance is within 1.25 times the larger of their nearest-neighbour distances. A shell ends at the widest gap in their distances that begins within 1.35 times the shortest. σ² is in Å². The last column is the share of the two atoms' separate motion at 300 K that their moving together removes.

| Pair | Length (Å) | In the primitive cell | σ² at 20 K | σ² at 100 K | σ² at 200 K | σ² at 300 K | σ² at 450 K | σ² at 600 K | Correlation |
| --- | --- | --- | --- | --- | --- | --- | --- | --- | --- |
| Al–Cl | 2.285 | 1 | 0.0034 | 0.0036 | 0.0044 | 0.0057 | 0.0079 | 0.0102 | 84% |
| Al–Cl | 2.291 | 1 | 0.0034 | 0.0037 | 0.0046 | 0.0060 | 0.0083 | 0.0107 | 82% |
| Al–Cl | 2.299 | 1 | 0.0035 | 0.0037 | 0.0048 | 0.0062 | 0.0086 | 0.0112 | 81% |
| Al–Cl | 2.304 | 1 | 0.0033 | 0.0035 | 0.0043 | 0.0055 | 0.0076 | 0.0098 | 85% |
| Al–Cl | 2.305 | 1 | 0.0033 | 0.0035 | 0.0044 | 0.0057 | 0.0078 | 0.0101 | 83% |
| Al–Cl | 2.307 | 1 | 0.0036 | 0.0039 | 0.0051 | 0.0066 | 0.0093 | 0.0120 | 80% |
| Al–Cl | 2.307 | 1 | 0.0033 | 0.0035 | 0.0044 | 0.0056 | 0.0077 | 0.0100 | 83% |
| Al–Cl | 2.307 | 1 | 0.0033 | 0.0035 | 0.0044 | 0.0056 | 0.0077 | 0.0099 | 82% |
| Al–Cl | 2.308 | 1 | 0.0036 | 0.0038 | 0.0049 | 0.0064 | 0.0089 | 0.0115 | 81% |
| Al–Cl | 2.308 | 1 | 0.0034 | 0.0036 | 0.0045 | 0.0057 | 0.0079 | 0.0102 | 83% |
| Al–Cl | 2.309 | 1 | 0.0036 | 0.0039 | 0.0050 | 0.0066 | 0.0092 | 0.0120 | 84% |
| Al–Cl | 2.309 | 1 | 0.0034 | 0.0036 | 0.0045 | 0.0057 | 0.0079 | 0.0102 | 83% |
| Al–Cl | 2.309 | 1 | 0.0033 | 0.0035 | 0.0044 | 0.0056 | 0.0078 | 0.0100 | 82% |
| Al–Cl | 2.309 | 1 | 0.0034 | 0.0036 | 0.0045 | 0.0057 | 0.0079 | 0.0102 | 83% |
| Al–Cl | 2.309 | 1 | 0.0034 | 0.0036 | 0.0044 | 0.0057 | 0.0079 | 0.0102 | 85% |
| Al–Cl | 2.310 | 1 | 0.0034 | 0.0036 | 0.0045 | 0.0057 | 0.0079 | 0.0102 | 83% |
| Al–Cl | 2.310 | 1 | 0.0034 | 0.0036 | 0.0044 | 0.0057 | 0.0079 | 0.0102 | 84% |
| Al–Cl | 2.310 | 1 | 0.0034 | 0.0036 | 0.0045 | 0.0058 | 0.0081 | 0.0104 | 82% |
| Al–Cl | 2.311 | 1 | 0.0037 | 0.0040 | 0.0052 | 0.0068 | 0.0096 | 0.0124 | 82% |
| Al–Cl | 2.312 | 1 | 0.0034 | 0.0036 | 0.0045 | 0.0058 | 0.0080 | 0.0103 | 85% |
| Al–Cl | 2.313 | 1 | 0.0034 | 0.0037 | 0.0046 | 0.0059 | 0.0082 | 0.0106 | 83% |
| Al–Cl | 2.314 | 1 | 0.0037 | 0.0040 | 0.0052 | 0.0068 | 0.0096 | 0.0124 | 83% |
| Al–Cl | 2.314 | 1 | 0.0034 | 0.0036 | 0.0046 | 0.0059 | 0.0082 | 0.0106 | 85% |
| Al–Cl | 2.314 | 1 | 0.0034 | 0.0036 | 0.0046 | 0.0059 | 0.0082 | 0.0106 | 83% |
| Al–Cl | 2.314 | 1 | 0.0034 | 0.0037 | 0.0046 | 0.0059 | 0.0082 | 0.0106 | 83% |
| Al–Cl | 2.314 | 1 | 0.0037 | 0.0040 | 0.0052 | 0.0068 | 0.0096 | 0.0124 | 81% |
| Al–Cl | 2.316 | 1 | 0.0034 | 0.0037 | 0.0046 | 0.0059 | 0.0082 | 0.0106 | 84% |
| Al–Cl | 2.316 | 1 | 0.0034 | 0.0036 | 0.0046 | 0.0059 | 0.0082 | 0.0106 | 85% |
| Al–Cl | 2.317 | 1 | 0.0034 | 0.0037 | 0.0046 | 0.0059 | 0.0082 | 0.0106 | 85% |
| Al–Cl | 2.317 | 1 | 0.0034 | 0.0036 | 0.0046 | 0.0059 | 0.0081 | 0.0105 | 84% |
| Al–Cl | 2.317 | 1 | 0.0034 | 0.0036 | 0.0046 | 0.0059 | 0.0082 | 0.0105 | 82% |
| Al–Cl | 2.317 | 1 | 0.0035 | 0.0037 | 0.0046 | 0.0060 | 0.0083 | 0.0107 | 82% |
| Al–Cl | 2.318 | 1 | 0.0035 | 0.0037 | 0.0046 | 0.0060 | 0.0082 | 0.0107 | 83% |
| Al–Cl | 2.319 | 1 | 0.0035 | 0.0037 | 0.0047 | 0.0061 | 0.0085 | 0.0110 | 84% |
| Al–Cl | 2.319 | 1 | 0.0035 | 0.0037 | 0.0047 | 0.0060 | 0.0084 | 0.0108 | 83% |
| Al–Cl | 2.319 | 1 | 0.0035 | 0.0037 | 0.0046 | 0.0060 | 0.0082 | 0.0107 | 84% |
| Al–Cl | 2.320 | 1 | 0.0038 | 0.0042 | 0.0055 | 0.0073 | 0.0102 | 0.0133 | 81% |
| Al–Cl | 2.320 | 1 | 0.0037 | 0.0040 | 0.0052 | 0.0068 | 0.0096 | 0.0124 | 83% |
| Al–Cl | 2.320 | 1 | 0.0035 | 0.0037 | 0.0047 | 0.0062 | 0.0086 | 0.0111 | 83% |
| Al–Cl | 2.321 | 1 | 0.0037 | 0.0041 | 0.0054 | 0.0071 | 0.0100 | 0.0130 | 80% |
| Al–Cl | 2.322 | 1 | 0.0035 | 0.0037 | 0.0047 | 0.0061 | 0.0085 | 0.0110 | 82% |
| Al–Cl | 2.322 | 1 | 0.0035 | 0.0037 | 0.0047 | 0.0061 | 0.0085 | 0.0110 | 82% |
| Al–Cl | 2.323 | 1 | 0.0036 | 0.0039 | 0.0051 | 0.0066 | 0.0093 | 0.0120 | 82% |
| Al–Cl | 2.323 | 1 | 0.0035 | 0.0038 | 0.0048 | 0.0062 | 0.0086 | 0.0112 | 82% |
| Al–Cl | 2.324 | 1 | 0.0035 | 0.0037 | 0.0047 | 0.0062 | 0.0086 | 0.0111 | 84% |
| Al–Cl | 2.324 | 1 | 0.0035 | 0.0037 | 0.0047 | 0.0061 | 0.0084 | 0.0109 | 81% |
| Al–Cl | 2.324 | 1 | 0.0035 | 0.0038 | 0.0048 | 0.0062 | 0.0086 | 0.0111 | 80% |
| Al–Cl | 2.325 | 1 | 0.0037 | 0.0040 | 0.0052 | 0.0069 | 0.0097 | 0.0126 | 81% |
| Al–Cl | 2.325 | 1 | 0.0035 | 0.0038 | 0.0048 | 0.0063 | 0.0087 | 0.0113 | 83% |
| Al–Cl | 2.326 | 1 | 0.0038 | 0.0041 | 0.0055 | 0.0072 | 0.0102 | 0.0132 | 81% |
| Al–Cl | 2.327 | 1 | 0.0036 | 0.0038 | 0.0049 | 0.0064 | 0.0089 | 0.0115 | 81% |
| Al–Cl | 2.327 | 1 | 0.0036 | 0.0038 | 0.0049 | 0.0064 | 0.0089 | 0.0115 | 82% |
| Al–Cl | 2.330 | 1 | 0.0035 | 0.0038 | 0.0048 | 0.0063 | 0.0088 | 0.0114 | 81% |
| Al–Cl | 2.333 | 1 | 0.0036 | 0.0039 | 0.0050 | 0.0065 | 0.0090 | 0.0117 | 84% |
| Al–Cl | 2.335 | 1 | 0.0037 | 0.0041 | 0.0053 | 0.0070 | 0.0098 | 0.0128 | 81% |
| Al–Cl | 2.337 | 1 | 0.0039 | 0.0043 | 0.0057 | 0.0076 | 0.0107 | 0.0140 | 81% |
| Al–Cl | 2.338 | 1 | 0.0036 | 0.0039 | 0.0050 | 0.0066 | 0.0092 | 0.0119 | 81% |
| Al–Cl | 2.342 | 1 | 0.0039 | 0.0042 | 0.0056 | 0.0074 | 0.0104 | 0.0136 | 80% |
| Al–Cl | 2.342 | 1 | 0.0039 | 0.0043 | 0.0056 | 0.0075 | 0.0105 | 0.0137 | 80% |
| Al–Cl | 2.347 | 1 | 0.0040 | 0.0045 | 0.0061 | 0.0082 | 0.0116 | 0.0151 | 79% |
| Bi–Cl | 2.648 | 1 | 0.0025 | 0.0030 | 0.0044 | 0.0061 | 0.0088 | 0.0115 | 87% |
| Bi–Cl | 2.660 | 1 | 0.0027 | 0.0035 | 0.0053 | 0.0075 | 0.0109 | 0.0143 | 85% |
| Bi–Cl | 2.666 | 1 | 0.0027 | 0.0032 | 0.0049 | 0.0068 | 0.0098 | 0.0129 | 85% |
| Bi–Cl | 2.667 | 1 | 0.0027 | 0.0032 | 0.0048 | 0.0067 | 0.0097 | 0.0128 | 85% |
| Bi–Cl | 2.674 | 1 | 0.0029 | 0.0036 | 0.0054 | 0.0076 | 0.0111 | 0.0146 | 85% |
| Bi–Cl | 2.675 | 1 | 0.0027 | 0.0033 | 0.0051 | 0.0071 | 0.0102 | 0.0135 | 88% |
| Bi–Cl | 2.678 | 1 | 0.0027 | 0.0032 | 0.0049 | 0.0068 | 0.0098 | 0.0129 | 87% |
| Bi–Cl | 2.684 | 1 | 0.0027 | 0.0034 | 0.0051 | 0.0071 | 0.0103 | 0.0136 | 87% |
| Bi–Cl | 2.684 | 1 | 0.0027 | 0.0033 | 0.0049 | 0.0068 | 0.0099 | 0.0130 | 85% |
| Bi–Cl | 2.687 | 1 | 0.0029 | 0.0037 | 0.0057 | 0.0080 | 0.0116 | 0.0153 | 86% |
| Bi–Cl | 2.687 | 1 | 0.0027 | 0.0033 | 0.0049 | 0.0068 | 0.0099 | 0.0130 | 86% |
| Bi–Cl | 2.688 | 1 | 0.0028 | 0.0036 | 0.0056 | 0.0078 | 0.0114 | 0.0150 | 83% |
| Bi–Cl | 2.707 | 1 | 0.0027 | 0.0034 | 0.0053 | 0.0074 | 0.0107 | 0.0141 | 84% |
| Bi–Cl | 2.713 | 1 | 0.0027 | 0.0033 | 0.0051 | 0.0071 | 0.0102 | 0.0135 | 84% |
| Bi–Cl | 2.714 | 1 | 0.0028 | 0.0036 | 0.0056 | 0.0079 | 0.0115 | 0.0151 | 87% |
| Bi–Cl | 2.715 | 1 | 0.0028 | 0.0034 | 0.0052 | 0.0073 | 0.0106 | 0.0139 | 83% |
| Bi–Cl | 2.717 | 1 | 0.0028 | 0.0036 | 0.0055 | 0.0077 | 0.0113 | 0.0148 | 82% |
| Bi–Cl | 2.721 | 1 | 0.0028 | 0.0035 | 0.0053 | 0.0074 | 0.0107 | 0.0141 | 83% |
| Bi–Cl | 2.724 | 1 | 0.0033 | 0.0045 | 0.0073 | 0.0105 | 0.0154 | 0.0203 | 80% |
| Bi–Cl | 2.735 | 1 | 0.0029 | 0.0036 | 0.0056 | 0.0079 | 0.0115 | 0.0152 | 84% |
| Bi–Cl | 2.756 | 1 | 0.0030 | 0.0038 | 0.0059 | 0.0084 | 0.0122 | 0.0161 | 78% |
| Bi–Cl | 2.762 | 1 | 0.0029 | 0.0036 | 0.0056 | 0.0078 | 0.0113 | 0.0150 | 80% |
| Bi–Cl | 2.768 | 1 | 0.0030 | 0.0038 | 0.0059 | 0.0084 | 0.0122 | 0.0161 | 78% |
| Bi–Cl | 2.771 | 1 | 0.0036 | 0.0051 | 0.0083 | 0.0120 | 0.0176 | 0.0233 | 77% |

Where a shell is narrow, a measurement sees its thermal σ² and the static variance of its lengths added together. By kind, and split at any gap of over 0.2 Å, these are:

| Pair | Contacts in the primitive cell | Mean length (Å) | Static variance (Å²) | Thermal σ² at 20 K (Å²) | At 300 K | Range of lengths (Å) | Range of σ² at 300 K |
| --- | --- | --- | --- | --- | --- | --- | --- |
| Al–Cl | 60 | 2.318 | 0.0001 | 0.0035 | 0.0063 | 2.285 to 2.347 | 0.0055 to 0.0082 |
| Bi–Cl | 24 | 2.704 | 0.0012 | 0.0028 | 0.0077 | 2.648 to 2.771 | 0.0061 to 0.0120 |

#### Pair distribution

Every pair within 13.5 Å adds a Gaussian of variance σ² at its distance. With ρᵢⱼ(r) the pairs of two elements per Å and per atom, each counted from both of its atoms, ρ the atoms per Å³ and w an element's weight, G(r) = Σ wᵢ·wⱼ·ρᵢⱼ(r)/(⟨w⟩²·r) − 4πr·ρ. Here ρ = 1/24.490. For X-rays w is taken as the atomic number, and for neutrons it is the natural element's scattering length in pymatgen's table. At 300 K, in 1/Å²:

| r (Å) | X-rays | neutrons |
| --- | --- | --- |
| 1.20 | −0.62 | −0.62 |
| 1.30 | −0.67 | −0.67 |
| 1.40 | −0.72 | −0.72 |
| 1.50 | −0.77 | −0.77 |
| 1.60 | −0.82 | −0.82 |
| 1.70 | −0.87 | −0.87 |
| 1.80 | −0.92 | −0.92 |
| 1.90 | −0.97 | −0.97 |
| 2.00 | −1.03 | −1.03 |
| 2.10 | −1.02 | −1.02 |
| 2.20 | −0.30 | −0.36 |
| 2.30 | 1.11 | 0.95 |
| 2.40 | 0.08 | −0.02 |
| 2.50 | −0.71 | −0.98 |
| 2.60 | 1.17 | −0.43 |
| 2.70 | 2.95 | 0.18 |
| 2.80 | 0.93 | −0.58 |
| 2.90 | −0.99 | −1.28 |
| 3.00 | −1.28 | −1.10 |
| 3.10 | −0.61 | 0.34 |
| 3.20 | 0.38 | 2.34 |
| 3.30 | 1.04 | 3.58 |
| 3.40 | 0.63 | 2.63 |
| 3.50 | −0.24 | 1.01 |
| 3.60 | −0.44 | 0.41 |
| 3.70 | 0.11 | 0.46 |
| 3.80 | 0.29 | 0.40 |
| 3.90 | −0.05 | 0.10 |
| 4.00 | −0.21 | −0.16 |
| 4.10 | −0.39 | −0.34 |
| 4.20 | −0.53 | −0.52 |
| 4.30 | −0.64 | −0.77 |
| 4.40 | −0.72 | −0.94 |
| 4.50 | −0.56 | −0.65 |
| 4.60 | −0.30 | −0.10 |
| 4.70 | −0.56 | −0.44 |
| 4.80 | −1.13 | −1.20 |
| 4.90 | −1.51 | −1.55 |
| 5.00 | −1.70 | −1.65 |
| 5.10 | −1.64 | −1.59 |
| 5.20 | −1.23 | −1.22 |
| 5.30 | −0.64 | −0.69 |
| 5.40 | −0.04 | −0.41 |
| 5.50 | 0.86 | −0.14 |
| 5.60 | 1.89 | 0.48 |
| 5.70 | 2.34 | 1.26 |
| 5.80 | 2.37 | 1.97 |
| 5.90 | 2.24 | 2.24 |
| 6.00 | 1.84 | 1.93 |
| 6.10 | 1.32 | 1.42 |
| 6.20 | 0.89 | 1.01 |
| 6.30 | 0.44 | 0.68 |
| 6.40 | −0.17 | 0.34 |
| 6.50 | −0.83 | 0.03 |
| 6.60 | −1.32 | −0.27 |
| 6.70 | −1.57 | −0.56 |
| 6.80 | −1.57 | −0.78 |
| 6.90 | −1.36 | −0.87 |
| 7.00 | −1.03 | −0.83 |
| 7.10 | −0.65 | −0.75 |
| 7.20 | −0.24 | −0.61 |
| 7.30 | 0.20 | −0.39 |
| 7.40 | 0.62 | −0.14 |
| 7.50 | 0.96 | 0.01 |
| 7.60 | 1.20 | 0.11 |
| 7.70 | 1.31 | 0.23 |
| 7.80 | 1.26 | 0.38 |
| 7.90 | 1.08 | 0.52 |
| 8.00 | 0.87 | 0.64 |

#### Kinetic energies and isotopes

An atom's kinetic energy K is half of its share of every mode's energy, and its mean force constant is its mass times its mean square angular frequency. K exceeds the classical 3kT/2 by an amount that, when hot, goes as the force constant over the mass, so among one element's sites the stiffest draws the heavy isotopes most. Modes too soft to count elsewhere are given their classical energy here. For a nominal isotope one unit heavier than the element's mean mass m, whether or not it has one, ln β = (K/kT − 3/2)/(m + 1), to first order in the mass. For the first site below at 300 K that is (46.152/25.852 − 1.5)/(26.98 + 1) = 10.19×10⁻³. Between two phases at equilibrium the difference of their 1000 ln β is the vibrational part of the fractionation, per thousand. In the heaviest elements the nucleus's size matters more.

| Element | Atoms | Nearest neighbour (Å) | K at 20 K (meV) | K at 300 K | K at 600 K | Force constant (N/m) | 1000 ln β at 300 K | At 600 K |
| --- | --- | --- | --- | --- | --- | --- | --- | --- |
| Al | 1 | 2.309 | 28.085 | 46.152 | 81.381 | 166 | 10.19 | 2.64 |
| Al | 1 | 2.311 | 28.602 | 46.434 | 81.535 | 173 | 10.58 | 2.75 |
| Al | 1 | 2.304 | 28.311 | 46.264 | 81.442 | 168 | 10.35 | 2.69 |
| Al | 1 | 2.308 | 28.543 | 46.406 | 81.520 | 172 | 10.54 | 2.74 |
| Al | 1 | 2.291 | 28.202 | 46.219 | 81.418 | 167 | 10.29 | 2.67 |
| Al | 1 | 2.305 | 29.086 | 46.712 | 81.688 | 179 | 10.97 | 2.86 |
| Al | 1 | 2.307 | 28.347 | 46.293 | 81.459 | 169 | 10.39 | 2.70 |
| Al | 1 | 2.307 | 28.914 | 46.620 | 81.639 | 177 | 10.84 | 2.82 |
| Al | 1 | 2.285 | 28.591 | 46.434 | 81.536 | 173 | 10.58 | 2.75 |
| Al | 1 | 2.307 | 28.734 | 46.529 | 81.590 | 175 | 10.71 | 2.79 |
| Cl | 1 | 2.319 | 18.900 | 42.375 | 79.396 | 104 | 3.82 | 0.98 |
| Cl | 1 | 2.342 | 17.052 | 41.691 | 79.039 | 84 | 3.09 | 0.79 |
| Cl | 1 | 2.314 | 19.153 | 42.486 | 79.454 | 108 | 3.93 | 1.01 |
| Cl | 1 | 2.309 | 19.209 | 42.513 | 79.469 | 108 | 3.96 | 1.02 |
| Cl | 1 | 2.674 | 14.860 | 41.092 | 78.730 | 66 | 2.46 | 0.62 |
| Cl | 1 | 2.311 | 17.139 | 41.773 | 79.083 | 86 | 3.18 | 0.81 |
| Cl | 1 | 2.319 | 19.323 | 42.510 | 79.467 | 108 | 3.96 | 1.01 |
| Cl | 1 | 2.337 | 16.928 | 41.675 | 79.031 | 83 | 3.07 | 0.78 |
| Cl | 1 | 2.310 | 19.378 | 42.542 | 79.483 | 109 | 3.99 | 1.02 |
| Cl | 1 | 2.314 | 19.375 | 42.520 | 79.471 | 109 | 3.97 | 1.02 |
| Cl | 1 | 2.307 | 19.564 | 42.610 | 79.520 | 111 | 4.07 | 1.04 |
| Cl | 1 | 2.309 | 19.529 | 42.596 | 79.512 | 111 | 4.05 | 1.04 |
| Cl | 1 | 2.321 | 17.278 | 41.776 | 79.083 | 86 | 3.18 | 0.81 |
| Cl | 1 | 2.320 | 16.819 | 41.672 | 79.030 | 83 | 3.07 | 0.78 |
| Cl | 1 | 2.342 | 17.193 | 41.772 | 79.081 | 86 | 3.18 | 0.81 |
| Cl | 1 | 2.314 | 16.745 | 41.630 | 79.009 | 82 | 3.03 | 0.77 |
| Cl | 1 | 2.312 | 19.370 | 42.558 | 79.492 | 110 | 4.01 | 1.03 |
| Cl | 1 | 2.309 | 19.525 | 42.579 | 79.503 | 110 | 4.03 | 1.03 |
| Cl | 1 | 2.310 | 19.250 | 42.487 | 79.455 | 108 | 3.94 | 1.01 |
| Cl | 1 | 2.310 | 19.310 | 42.533 | 79.479 | 109 | 3.98 | 1.02 |
| Cl | 1 | 2.314 | 16.929 | 41.706 | 79.048 | 84 | 3.11 | 0.79 |
| Cl | 1 | 2.326 | 17.208 | 41.776 | 79.083 | 86 | 3.18 | 0.81 |
| Cl | 1 | 2.313 | 19.259 | 42.489 | 79.455 | 108 | 3.94 | 1.01 |
| Cl | 1 | 2.335 | 17.422 | 41.872 | 79.133 | 89 | 3.28 | 0.84 |
| Cl | 1 | 2.285 | 17.012 | 41.762 | 79.079 | 86 | 3.17 | 0.81 |
| Cl | 1 | 2.317 | 18.693 | 42.316 | 79.366 | 103 | 3.75 | 0.96 |
| Cl | 1 | 2.724 | 12.927 | 40.570 | 78.463 | 51 | 1.90 | 0.48 |
| Cl | 1 | 2.347 | 17.069 | 41.739 | 79.064 | 85 | 3.14 | 0.80 |
| Cl | 1 | 2.304 | 19.846 | 42.728 | 79.581 | 115 | 4.19 | 1.07 |
| Cl | 1 | 2.320 | 17.136 | 41.799 | 79.096 | 87 | 3.21 | 0.82 |
| Cl | 1 | 2.309 | 16.947 | 41.720 | 79.055 | 85 | 3.12 | 0.80 |
| Cl | 1 | 2.308 | 16.939 | 41.712 | 79.051 | 85 | 3.11 | 0.79 |
| Cl | 1 | 2.324 | 18.883 | 42.327 | 79.371 | 103 | 3.77 | 0.96 |
| Cl | 1 | 2.319 | 19.185 | 42.469 | 79.445 | 107 | 3.92 | 1.00 |
| Cl | 1 | 2.291 | 16.944 | 41.736 | 79.065 | 85 | 3.14 | 0.80 |
| Cl | 1 | 2.299 | 17.389 | 41.877 | 79.137 | 89 | 3.29 | 0.84 |
| Cl | 1 | 2.323 | 17.007 | 41.755 | 79.073 | 86 | 3.16 | 0.81 |
| Cl | 1 | 2.307 | 19.538 | 42.607 | 79.518 | 111 | 4.06 | 1.04 |
| Cl | 1 | 2.314 | 19.492 | 42.566 | 79.496 | 110 | 4.02 | 1.03 |
| Cl | 1 | 2.325 | 16.975 | 41.717 | 79.053 | 85 | 3.12 | 0.79 |
| Cl | 1 | 2.307 | 16.769 | 41.664 | 79.027 | 83 | 3.06 | 0.78 |
| Cl | 1 | 2.308 | 19.459 | 42.553 | 79.489 | 110 | 4.01 | 1.03 |
| Bi | 1 | 2.648 | 7.975 | 39.626 | 77.986 | 143 | 0.16 | 0.04 |
| Bi | 1 | 2.687 | 8.031 | 39.638 | 77.992 | 145 | 0.16 | 0.04 |
| Bi | 1 | 2.675 | 8.134 | 39.664 | 78.006 | 150 | 0.16 | 0.04 |
| Bi | 1 | 2.660 | 8.048 | 39.642 | 77.994 | 146 | 0.16 | 0.04 |

### Ordering F1-28

The phonons are the learned potential's, from a supercell of 1792 atoms and a mesh of 8×8×6 wave vectors. Distances are those of its static structure, with no thermal expansion.

#### Near contacts

Each row is a set of contacts that symmetry makes equal, in the first shell of its two elements. Two elements are listed if their shortest distance is within 1.25 times the larger of their nearest-neighbour distances. A shell ends at the widest gap in their distances that begins within 1.35 times the shortest. σ² is in Å². The last column is the share of the two atoms' separate motion at 300 K that their moving together removes.

| Pair | Length (Å) | In the primitive cell | σ² at 20 K | σ² at 100 K | σ² at 200 K | σ² at 300 K | σ² at 450 K | σ² at 600 K | Correlation |
| --- | --- | --- | --- | --- | --- | --- | --- | --- | --- |
| Al–Cl | 2.281 | 1 | 0.0033 | 0.0035 | 0.0044 | 0.0057 | 0.0078 | 0.0101 | 83% |
| Al–Cl | 2.281 | 1 | 0.0033 | 0.0035 | 0.0044 | 0.0056 | 0.0078 | 0.0100 | 84% |
| Al–Cl | 2.303 | 1 | 0.0033 | 0.0035 | 0.0043 | 0.0055 | 0.0076 | 0.0098 | 84% |
| Al–Cl | 2.304 | 1 | 0.0033 | 0.0035 | 0.0043 | 0.0055 | 0.0076 | 0.0098 | 85% |
| Al–Cl | 2.304 | 1 | 0.0033 | 0.0035 | 0.0044 | 0.0056 | 0.0078 | 0.0100 | 84% |
| Al–Cl | 2.305 | 1 | 0.0033 | 0.0035 | 0.0044 | 0.0056 | 0.0078 | 0.0100 | 85% |
| Al–Cl | 2.306 | 1 | 0.0036 | 0.0039 | 0.0050 | 0.0065 | 0.0091 | 0.0118 | 81% |
| Al–Cl | 2.306 | 1 | 0.0033 | 0.0035 | 0.0044 | 0.0056 | 0.0078 | 0.0100 | 84% |
| Al–Cl | 2.307 | 1 | 0.0034 | 0.0036 | 0.0044 | 0.0057 | 0.0079 | 0.0102 | 84% |
| Al–Cl | 2.308 | 1 | 0.0036 | 0.0039 | 0.0051 | 0.0066 | 0.0093 | 0.0120 | 83% |
| Al–Cl | 2.308 | 1 | 0.0036 | 0.0039 | 0.0050 | 0.0065 | 0.0091 | 0.0118 | 82% |
| Al–Cl | 2.308 | 1 | 0.0036 | 0.0038 | 0.0049 | 0.0064 | 0.0089 | 0.0115 | 85% |
| Al–Cl | 2.310 | 1 | 0.0034 | 0.0036 | 0.0046 | 0.0059 | 0.0081 | 0.0105 | 84% |
| Al–Cl | 2.310 | 1 | 0.0036 | 0.0039 | 0.0050 | 0.0065 | 0.0091 | 0.0118 | 83% |
| Al–Cl | 2.310 | 1 | 0.0034 | 0.0036 | 0.0044 | 0.0057 | 0.0079 | 0.0102 | 82% |
| Al–Cl | 2.311 | 1 | 0.0034 | 0.0036 | 0.0045 | 0.0058 | 0.0080 | 0.0104 | 84% |
| Al–Cl | 2.312 | 1 | 0.0034 | 0.0036 | 0.0045 | 0.0058 | 0.0080 | 0.0104 | 83% |
| Al–Cl | 2.312 | 1 | 0.0034 | 0.0036 | 0.0046 | 0.0059 | 0.0082 | 0.0106 | 84% |
| Al–Cl | 2.312 | 1 | 0.0034 | 0.0036 | 0.0045 | 0.0058 | 0.0081 | 0.0104 | 85% |
| Al–Cl | 2.312 | 1 | 0.0037 | 0.0040 | 0.0052 | 0.0069 | 0.0096 | 0.0125 | 83% |
| Al–Cl | 2.313 | 1 | 0.0034 | 0.0036 | 0.0045 | 0.0058 | 0.0081 | 0.0104 | 84% |
| Al–Cl | 2.313 | 1 | 0.0034 | 0.0036 | 0.0045 | 0.0058 | 0.0080 | 0.0103 | 84% |
| Al–Cl | 2.313 | 1 | 0.0034 | 0.0036 | 0.0045 | 0.0058 | 0.0080 | 0.0104 | 82% |
| Al–Cl | 2.314 | 1 | 0.0034 | 0.0036 | 0.0045 | 0.0059 | 0.0081 | 0.0105 | 84% |
| Al–Cl | 2.315 | 1 | 0.0037 | 0.0040 | 0.0052 | 0.0068 | 0.0095 | 0.0124 | 82% |
| Al–Cl | 2.315 | 1 | 0.0035 | 0.0037 | 0.0046 | 0.0060 | 0.0083 | 0.0107 | 82% |
| Al–Cl | 2.316 | 1 | 0.0034 | 0.0036 | 0.0046 | 0.0059 | 0.0081 | 0.0105 | 84% |
| Al–Cl | 2.316 | 1 | 0.0035 | 0.0037 | 0.0047 | 0.0060 | 0.0084 | 0.0108 | 82% |
| Al–Cl | 2.317 | 1 | 0.0034 | 0.0037 | 0.0047 | 0.0060 | 0.0084 | 0.0108 | 83% |
| Al–Cl | 2.319 | 1 | 0.0034 | 0.0037 | 0.0046 | 0.0059 | 0.0082 | 0.0106 | 84% |
| Al–Cl | 2.319 | 1 | 0.0037 | 0.0040 | 0.0051 | 0.0067 | 0.0094 | 0.0122 | 80% |
| Al–Cl | 2.319 | 1 | 0.0035 | 0.0037 | 0.0046 | 0.0060 | 0.0083 | 0.0107 | 82% |
| Al–Cl | 2.320 | 1 | 0.0035 | 0.0037 | 0.0047 | 0.0061 | 0.0085 | 0.0110 | 86% |
| Al–Cl | 2.321 | 1 | 0.0035 | 0.0037 | 0.0047 | 0.0061 | 0.0085 | 0.0110 | 83% |
| Al–Cl | 2.321 | 1 | 0.0035 | 0.0037 | 0.0047 | 0.0061 | 0.0084 | 0.0109 | 84% |
| Al–Cl | 2.321 | 1 | 0.0035 | 0.0037 | 0.0046 | 0.0060 | 0.0083 | 0.0108 | 85% |
| Al–Cl | 2.321 | 1 | 0.0037 | 0.0041 | 0.0053 | 0.0070 | 0.0098 | 0.0128 | 81% |
| Al–Cl | 2.321 | 1 | 0.0035 | 0.0037 | 0.0046 | 0.0060 | 0.0083 | 0.0108 | 83% |
| Al–Cl | 2.322 | 1 | 0.0035 | 0.0037 | 0.0047 | 0.0061 | 0.0085 | 0.0110 | 84% |
| Al–Cl | 2.322 | 1 | 0.0035 | 0.0037 | 0.0047 | 0.0061 | 0.0085 | 0.0109 | 82% |
| Al–Cl | 2.323 | 1 | 0.0035 | 0.0037 | 0.0047 | 0.0061 | 0.0085 | 0.0110 | 82% |
| Al–Cl | 2.324 | 1 | 0.0035 | 0.0038 | 0.0048 | 0.0063 | 0.0087 | 0.0113 | 82% |
| Al–Cl | 2.325 | 1 | 0.0037 | 0.0040 | 0.0053 | 0.0069 | 0.0097 | 0.0126 | 81% |
| Al–Cl | 2.325 | 1 | 0.0038 | 0.0041 | 0.0055 | 0.0072 | 0.0102 | 0.0132 | 82% |
| Al–Cl | 2.326 | 1 | 0.0035 | 0.0038 | 0.0048 | 0.0062 | 0.0086 | 0.0111 | 81% |
| Al–Cl | 2.328 | 1 | 0.0035 | 0.0038 | 0.0049 | 0.0063 | 0.0088 | 0.0114 | 83% |
| Al–Cl | 2.329 | 1 | 0.0037 | 0.0039 | 0.0051 | 0.0066 | 0.0092 | 0.0120 | 81% |
| Al–Cl | 2.329 | 1 | 0.0036 | 0.0038 | 0.0049 | 0.0064 | 0.0089 | 0.0115 | 83% |
| Al–Cl | 2.331 | 1 | 0.0038 | 0.0041 | 0.0053 | 0.0070 | 0.0099 | 0.0128 | 81% |
| Al–Cl | 2.332 | 1 | 0.0036 | 0.0039 | 0.0051 | 0.0067 | 0.0093 | 0.0121 | 81% |
| Al–Cl | 2.334 | 1 | 0.0036 | 0.0039 | 0.0050 | 0.0065 | 0.0091 | 0.0118 | 81% |
| Al–Cl | 2.335 | 1 | 0.0036 | 0.0039 | 0.0050 | 0.0065 | 0.0091 | 0.0118 | 81% |
| Al–Cl | 2.335 | 1 | 0.0036 | 0.0039 | 0.0050 | 0.0066 | 0.0092 | 0.0119 | 81% |
| Al–Cl | 2.337 | 1 | 0.0039 | 0.0043 | 0.0056 | 0.0075 | 0.0105 | 0.0137 | 79% |
| Al–Cl | 2.337 | 1 | 0.0039 | 0.0043 | 0.0057 | 0.0075 | 0.0106 | 0.0137 | 80% |
| Al–Cl | 2.339 | 1 | 0.0038 | 0.0042 | 0.0056 | 0.0074 | 0.0104 | 0.0135 | 81% |
| Al–Cl | 2.345 | 1 | 0.0038 | 0.0042 | 0.0055 | 0.0073 | 0.0102 | 0.0133 | 81% |
| Al–Cl | 2.348 | 1 | 0.0038 | 0.0042 | 0.0055 | 0.0072 | 0.0101 | 0.0131 | 80% |
| Al–Cl | 2.349 | 1 | 0.0041 | 0.0046 | 0.0063 | 0.0084 | 0.0120 | 0.0156 | 79% |
| Al–Cl | 2.350 | 1 | 0.0040 | 0.0044 | 0.0058 | 0.0078 | 0.0110 | 0.0143 | 79% |
| Bi–Cl | 2.631 | 1 | 0.0025 | 0.0029 | 0.0042 | 0.0058 | 0.0084 | 0.0110 | 87% |
| Bi–Cl | 2.653 | 1 | 0.0027 | 0.0033 | 0.0050 | 0.0070 | 0.0102 | 0.0134 | 88% |
| Bi–Cl | 2.659 | 1 | 0.0026 | 0.0031 | 0.0046 | 0.0064 | 0.0093 | 0.0122 | 87% |
| Bi–Cl | 2.661 | 1 | 0.0026 | 0.0031 | 0.0045 | 0.0063 | 0.0091 | 0.0119 | 87% |
| Bi–Cl | 2.672 | 1 | 0.0026 | 0.0032 | 0.0048 | 0.0066 | 0.0096 | 0.0126 | 90% |
| Bi–Cl | 2.673 | 1 | 0.0026 | 0.0031 | 0.0047 | 0.0065 | 0.0094 | 0.0123 | 87% |
| Bi–Cl | 2.680 | 1 | 0.0027 | 0.0033 | 0.0049 | 0.0069 | 0.0099 | 0.0131 | 86% |
| Bi–Cl | 2.680 | 1 | 0.0027 | 0.0032 | 0.0049 | 0.0068 | 0.0098 | 0.0129 | 85% |
| Bi–Cl | 2.687 | 1 | 0.0031 | 0.0039 | 0.0062 | 0.0088 | 0.0128 | 0.0169 | 83% |
| Bi–Cl | 2.689 | 1 | 0.0030 | 0.0038 | 0.0059 | 0.0084 | 0.0122 | 0.0161 | 87% |
| Bi–Cl | 2.691 | 1 | 0.0027 | 0.0033 | 0.0050 | 0.0070 | 0.0102 | 0.0134 | 87% |
| Bi–Cl | 2.693 | 1 | 0.0030 | 0.0038 | 0.0060 | 0.0084 | 0.0122 | 0.0162 | 84% |
| Bi–Cl | 2.694 | 1 | 0.0028 | 0.0035 | 0.0054 | 0.0075 | 0.0109 | 0.0144 | 85% |
| Bi–Cl | 2.700 | 1 | 0.0028 | 0.0034 | 0.0051 | 0.0072 | 0.0104 | 0.0137 | 83% |
| Bi–Cl | 2.705 | 1 | 0.0027 | 0.0034 | 0.0052 | 0.0072 | 0.0105 | 0.0138 | 86% |
| Bi–Cl | 2.711 | 1 | 0.0028 | 0.0036 | 0.0056 | 0.0078 | 0.0113 | 0.0150 | 85% |
| Bi–Cl | 2.721 | 1 | 0.0028 | 0.0035 | 0.0054 | 0.0076 | 0.0111 | 0.0146 | 83% |
| Bi–Cl | 2.722 | 1 | 0.0028 | 0.0035 | 0.0054 | 0.0076 | 0.0111 | 0.0146 | 83% |
| Bi–Cl | 2.724 | 1 | 0.0028 | 0.0035 | 0.0054 | 0.0075 | 0.0109 | 0.0144 | 85% |
| Bi–Cl | 2.724 | 1 | 0.0029 | 0.0037 | 0.0057 | 0.0081 | 0.0118 | 0.0155 | 87% |
| Bi–Cl | 2.734 | 1 | 0.0028 | 0.0035 | 0.0054 | 0.0076 | 0.0110 | 0.0145 | 82% |
| Bi–Cl | 2.738 | 1 | 0.0033 | 0.0044 | 0.0071 | 0.0101 | 0.0147 | 0.0195 | 83% |
| Bi–Cl | 2.781 | 1 | 0.0030 | 0.0038 | 0.0059 | 0.0083 | 0.0121 | 0.0160 | 80% |
| Bi–Cl | 2.786 | 1 | 0.0030 | 0.0038 | 0.0059 | 0.0083 | 0.0121 | 0.0160 | 80% |

Where a shell is narrow, a measurement sees its thermal σ² and the static variance of its lengths added together. By kind, and split at any gap of over 0.2 Å, these are:

| Pair | Contacts in the primitive cell | Mean length (Å) | Static variance (Å²) | Thermal σ² at 20 K (Å²) | At 300 K | Range of lengths (Å) | Range of σ² at 300 K |
| --- | --- | --- | --- | --- | --- | --- | --- |
| Al–Cl | 60 | 2.319 | 0.0002 | 0.0035 | 0.0063 | 2.281 to 2.350 | 0.0055 to 0.0084 |
| Bi–Cl | 24 | 2.700 | 0.0013 | 0.0028 | 0.0075 | 2.631 to 2.786 | 0.0058 to 0.0101 |

#### Pair distribution

Every pair within 13.5 Å adds a Gaussian of variance σ² at its distance. With ρᵢⱼ(r) the pairs of two elements per Å and per atom, each counted from both of its atoms, ρ the atoms per Å³ and w an element's weight, G(r) = Σ wᵢ·wⱼ·ρᵢⱼ(r)/(⟨w⟩²·r) − 4πr·ρ. Here ρ = 1/24.535. For X-rays w is taken as the atomic number, and for neutrons it is the natural element's scattering length in pymatgen's table. At 300 K, in 1/Å²:

| r (Å) | X-rays | neutrons |
| --- | --- | --- |
| 1.20 | −0.61 | −0.61 |
| 1.30 | −0.67 | −0.67 |
| 1.40 | −0.72 | −0.72 |
| 1.50 | −0.77 | −0.77 |
| 1.60 | −0.82 | −0.82 |
| 1.70 | −0.87 | −0.87 |
| 1.80 | −0.92 | −0.92 |
| 1.90 | −0.97 | −0.97 |
| 2.00 | −1.02 | −1.02 |
| 2.10 | −1.02 | −1.02 |
| 2.20 | −0.31 | −0.37 |
| 2.30 | 1.08 | 0.93 |
| 2.40 | 0.11 | 0.01 |
| 2.50 | −0.67 | −0.96 |
| 2.60 | 1.30 | −0.38 |
| 2.70 | 2.95 | 0.18 |
| 2.80 | 0.84 | −0.61 |
| 2.90 | −1.02 | −1.28 |
| 3.00 | −1.25 | −1.02 |
| 3.10 | −0.59 | 0.38 |
| 3.20 | 0.26 | 2.12 |
| 3.30 | 0.89 | 3.32 |
| 3.40 | 0.60 | 2.62 |
| 3.50 | −0.19 | 1.11 |
| 3.60 | −0.37 | 0.43 |
| 3.70 | 0.20 | 0.46 |
| 3.80 | 0.39 | 0.46 |
| 3.90 | 0.08 | 0.24 |
| 4.00 | −0.30 | −0.05 |
| 4.10 | −0.52 | −0.31 |
| 4.20 | −0.52 | −0.54 |
| 4.30 | −0.50 | −0.76 |
| 4.40 | −0.50 | −0.89 |
| 4.50 | −0.40 | −0.62 |
| 4.60 | −0.29 | −0.13 |
| 4.70 | −0.68 | −0.50 |
| 4.80 | −1.28 | −1.29 |
| 4.90 | −1.61 | −1.63 |
| 5.00 | −1.75 | −1.69 |
| 5.10 | −1.68 | −1.57 |
| 5.20 | −1.31 | −1.18 |
| 5.30 | −0.75 | −0.65 |
| 5.40 | −0.12 | −0.36 |
| 5.50 | 0.79 | −0.10 |
| 5.60 | 1.70 | 0.43 |
| 5.70 | 2.08 | 1.05 |
| 5.80 | 2.16 | 1.63 |
| 5.90 | 2.27 | 2.04 |
| 6.00 | 2.25 | 2.09 |
| 6.10 | 1.90 | 1.81 |
| 6.20 | 1.25 | 1.37 |
| 6.30 | 0.47 | 0.88 |
| 6.40 | −0.26 | 0.41 |
| 6.50 | −0.89 | −0.02 |
| 6.60 | −1.37 | −0.39 |
| 6.70 | −1.63 | −0.70 |
| 6.80 | −1.68 | −0.92 |
| 6.90 | −1.55 | −1.06 |
| 7.00 | −1.28 | −1.08 |
| 7.10 | −0.84 | −0.94 |
| 7.20 | −0.23 | −0.62 |
| 7.30 | 0.42 | −0.20 |
| 7.40 | 0.89 | 0.11 |
| 7.50 | 1.05 | 0.18 |
| 7.60 | 1.01 | 0.12 |
| 7.70 | 0.96 | 0.18 |
| 7.80 | 0.98 | 0.41 |
| 7.90 | 1.01 | 0.68 |
| 8.00 | 1.00 | 0.85 |

#### Kinetic energies and isotopes

An atom's kinetic energy K is half of its share of every mode's energy, and its mean force constant is its mass times its mean square angular frequency. K exceeds the classical 3kT/2 by an amount that, when hot, goes as the force constant over the mass, so among one element's sites the stiffest draws the heavy isotopes most. Modes too soft to count elsewhere are given their classical energy here. For a nominal isotope one unit heavier than the element's mean mass m, whether or not it has one, ln β = (K/kT − 3/2)/(m + 1), to first order in the mass. For the first site below at 300 K that is (46.357/25.852 − 1.5)/(26.98 + 1) = 10.48×10⁻³. Between two phases at equilibrium the difference of their 1000 ln β is the vibrational part of the fractionation, per thousand. In the heaviest elements the nucleus's size matters more.

| Element | Atoms | Nearest neighbour (Å) | K at 20 K (meV) | K at 300 K | K at 600 K | Force constant (N/m) | 1000 ln β at 300 K | At 600 K |
| --- | --- | --- | --- | --- | --- | --- | --- | --- |
| Al | 1 | 2.281 | 28.446 | 46.357 | 81.495 | 171 | 10.48 | 2.72 |
| Al | 1 | 2.304 | 28.360 | 46.317 | 81.473 | 170 | 10.42 | 2.71 |
| Al | 1 | 2.281 | 28.209 | 46.246 | 81.436 | 168 | 10.32 | 2.68 |
| Al | 1 | 2.308 | 28.531 | 46.394 | 81.514 | 172 | 10.53 | 2.74 |
| Al | 1 | 2.306 | 28.453 | 46.355 | 81.493 | 171 | 10.47 | 2.72 |
| Al | 1 | 2.310 | 28.411 | 46.343 | 81.487 | 170 | 10.46 | 2.72 |
| Al | 1 | 2.303 | 28.873 | 46.601 | 81.629 | 177 | 10.82 | 2.82 |
| Al | 1 | 2.310 | 28.715 | 46.512 | 81.581 | 175 | 10.69 | 2.78 |
| Al | 1 | 2.305 | 28.362 | 46.299 | 81.461 | 169 | 10.40 | 2.70 |
| Al | 1 | 2.308 | 28.165 | 46.196 | 81.405 | 167 | 10.25 | 2.66 |
| Cl | 1 | 2.310 | 19.076 | 42.435 | 79.428 | 106 | 3.88 | 0.99 |
| Cl | 1 | 2.313 | 19.316 | 42.543 | 79.484 | 109 | 4.00 | 1.02 |
| Cl | 1 | 2.281 | 17.096 | 41.775 | 79.085 | 87 | 3.18 | 0.81 |
| Cl | 1 | 2.350 | 17.127 | 41.729 | 79.059 | 85 | 3.13 | 0.80 |
| Cl | 1 | 2.307 | 19.646 | 42.638 | 79.533 | 112 | 4.10 | 1.05 |
| Cl | 1 | 2.315 | 17.175 | 41.805 | 79.099 | 87 | 3.21 | 0.82 |
| Cl | 1 | 2.687 | 13.891 | 40.821 | 78.592 | 58 | 2.17 | 0.55 |
| Cl | 1 | 2.320 | 18.898 | 42.381 | 79.399 | 104 | 3.82 | 0.98 |
| Cl | 1 | 2.325 | 17.364 | 41.791 | 79.091 | 87 | 3.20 | 0.81 |
| Cl | 1 | 2.304 | 19.341 | 42.547 | 79.487 | 109 | 4.00 | 1.02 |
| Cl | 1 | 2.312 | 19.141 | 42.493 | 79.459 | 108 | 3.94 | 1.01 |
| Cl | 1 | 2.281 | 16.981 | 41.741 | 79.068 | 86 | 3.14 | 0.80 |
| Cl | 1 | 2.345 | 17.469 | 41.857 | 79.125 | 89 | 3.27 | 0.83 |
| Cl | 1 | 2.319 | 16.988 | 41.715 | 79.052 | 85 | 3.12 | 0.79 |
| Cl | 1 | 2.319 | 19.054 | 42.428 | 79.424 | 106 | 3.87 | 0.99 |
| Cl | 1 | 2.304 | 19.428 | 42.568 | 79.498 | 110 | 4.02 | 1.03 |
| Cl | 1 | 2.306 | 17.028 | 41.728 | 79.060 | 85 | 3.13 | 0.80 |
| Cl | 1 | 2.312 | 19.373 | 42.582 | 79.505 | 110 | 4.04 | 1.03 |
| Cl | 1 | 2.314 | 19.084 | 42.503 | 79.464 | 108 | 3.95 | 1.01 |
| Cl | 1 | 2.303 | 19.222 | 42.531 | 79.479 | 109 | 3.98 | 1.02 |
| Cl | 1 | 2.349 | 17.303 | 41.794 | 79.092 | 87 | 3.20 | 0.82 |
| Cl | 1 | 2.312 | 16.827 | 41.688 | 79.039 | 84 | 3.09 | 0.79 |
| Cl | 1 | 2.337 | 17.304 | 41.787 | 79.089 | 87 | 3.19 | 0.81 |
| Cl | 1 | 2.315 | 19.136 | 42.436 | 79.428 | 106 | 3.88 | 0.99 |
| Cl | 1 | 2.324 | 18.850 | 42.332 | 79.374 | 103 | 3.77 | 0.96 |
| Cl | 1 | 2.689 | 14.264 | 40.943 | 78.654 | 62 | 2.30 | 0.58 |
| Cl | 1 | 2.305 | 19.186 | 42.507 | 79.466 | 108 | 3.96 | 1.01 |
| Cl | 1 | 2.306 | 19.302 | 42.541 | 79.484 | 109 | 3.99 | 1.02 |
| Cl | 1 | 2.337 | 17.206 | 41.771 | 79.081 | 86 | 3.18 | 0.81 |
| Cl | 1 | 2.310 | 16.937 | 41.777 | 79.086 | 87 | 3.18 | 0.81 |
| Cl | 1 | 2.317 | 19.106 | 42.430 | 79.424 | 106 | 3.88 | 0.99 |
| Cl | 1 | 2.321 | 17.180 | 41.759 | 79.075 | 86 | 3.16 | 0.81 |
| Cl | 1 | 2.312 | 19.176 | 42.503 | 79.464 | 108 | 3.95 | 1.01 |
| Cl | 1 | 2.325 | 16.742 | 41.627 | 79.007 | 82 | 3.02 | 0.77 |
| Cl | 1 | 2.310 | 19.423 | 42.551 | 79.489 | 110 | 4.00 | 1.03 |
| Cl | 1 | 2.311 | 19.569 | 42.584 | 79.505 | 110 | 4.04 | 1.03 |
| Cl | 1 | 2.308 | 16.847 | 41.682 | 79.036 | 84 | 3.08 | 0.79 |
| Cl | 1 | 2.329 | 18.488 | 42.205 | 79.307 | 99 | 3.64 | 0.93 |
| Cl | 1 | 2.331 | 17.372 | 41.839 | 79.116 | 88 | 3.25 | 0.83 |
| Cl | 1 | 2.308 | 17.032 | 41.720 | 79.055 | 85 | 3.12 | 0.80 |
| Cl | 1 | 2.308 | 16.768 | 41.693 | 79.042 | 84 | 3.09 | 0.79 |
| Cl | 1 | 2.339 | 17.033 | 41.704 | 79.046 | 84 | 3.11 | 0.79 |
| Bi | 1 | 2.661 | 8.091 | 39.656 | 78.001 | 148 | 0.16 | 0.04 |
| Bi | 1 | 2.673 | 8.161 | 39.673 | 78.011 | 151 | 0.16 | 0.04 |
| Bi | 1 | 2.631 | 8.063 | 39.652 | 78.000 | 148 | 0.16 | 0.04 |
| Bi | 1 | 2.653 | 8.067 | 39.659 | 78.003 | 149 | 0.16 | 0.04 |

### Limits

As a test, six supercells were drawn from the harmonic phonons' own distribution of displacements, with zero-point motion. This is the rms force that the harmonic constants miss in them, as a share of the whole, at the first of 100, 300 and 600 K where it passes 40%. The test's supercell is smaller than the phonons', and has harmonic constants of its own. A large share need not shift an element's mean frequency much.

| T (K) | All atoms of ordering F1-3 | Al | Cl | Bi |
| --- | --- | --- | --- | --- |
| 600 | 39% | 42% | 38% | 44% |

| T (K) | All atoms of ordering F1-28 | Al | Bi | Cl |
| --- | --- | --- | --- | --- |
| 600 | 40% | 43% | 40% | 39% |

The motion is harmonic, so the peaks are symmetric. These values have no error bar of their own. With the force constants interpolated between the supercell's own wave vectors, ordering F1-28 has imaginary modes down to 0.10i THz, which are left out of any sum that meets them. At q = (1/14, −1/14, −1/14) in the conventional cell's reciprocal axes, interpolation gives 0.10i THz, and a supercell that holds that wave vector gives 0.11 THz. So that mode is an artefact of the interpolation. For Bi in ordering F1-3 44% of the rms force isn't harmonic at 600 K, so that element's motion is rough from there. In ordering F1-28 40% of the rms force at 600 K isn't harmonic, so its values at that temperature and above are rough. No separate long-range electric term is added to the phonons, so the splitting of longitudinal from transverse optical modes is missing at Γ and rough near it.
